# Simulated properties of GdHoScSnBr11, polymorph F1 (part 1 of 4)

The nominal charges in GdHoScSnBr11 are Gd +3, Ho +3, Sc +3, Sn +2 and Br -1. A structure search gave the polymorphs and their orderings their names. “The learned potential” is the interatomic potential of that search. PET-MAD and PET-OMat are open learned potentials, and are named wherever they're used. Our DFT code, like VASP, is a plane-wave DFT code. These logs supplement a report on the compound, whose other calculations supply the inputs that aren't derived here.

F1-1, one ordering of polymorph F1, as partly relaxed in r²SCAN+rVV10 with no U, in fractional coordinates:
P-1; a 6.743, b 15.455, c 18.135, α 93.2, β 97.9, γ 97.3
Gd 2i 0.721 0.200 0.621
Gd 2i 0.773 0.300 0.381
Ho 2i 0.517 0.157 0.135
Ho 2i 0.772 0.411 0.136
Sc 2i 0.968 0.338 0.862
Sc 2i 0.725 0.095 0.861
Sn 2i 0.559 0.049 0.386
Sn 2i 0.940 0.450 0.614
Br 2i 0.836 0.068 0.729
Br 2i 0.336 0.427 0.902
Br 2i 0.428 0.203 0.274
Br 2i 0.141 0.053 0.098
Br 2i 0.329 0.122 0.635
Br 2i 0.488 0.217 0.469
Br 2i 0.366 0.001 0.816
Br 2i 0.148 0.512 0.184
Br 2i 0.617 0.121 0.995
Br 2i 0.777 0.044 0.533
Br 2i 0.930 0.140 0.359
Br 2i 0.063 0.297 0.730
Br 2i 0.083 0.189 0.910
Br 2i 0.657 0.433 0.274
Br 2i 0.396 0.313 0.088
Br 2i 0.565 0.360 0.640
Br 2i 0.724 0.457 0.469
Br 2i 0.603 0.245 0.820
Br 2i 0.900 0.253 0.177
Br 2i 0.871 0.379 0.995
Br 2i 0.008 0.282 0.532
Br 2i 0.165 0.377 0.364
Gd has 7 Br at 2.82–3.02 Å; Ho has 6 Br at 2.75–2.81 Å; Sc has 6 Br at 2.63–2.68 Å; Sn has 6 or 7 Br at 2.83–3.40 Å (uncounted ones from 3.41).
By those neighbours, the Gd polyhedra share edges with one another and form isolated groups; the Ho polyhedra share edges with one another and form isolated groups; the Sc polyhedra share edges with one another and form isolated groups; the Sn polyhedra share edges with one another and form isolated groups. All the bonds between cations and anions together form sheets.

F1-156, an ordering of polymorph F1, as partly relaxed in r²SCAN+rVV10 with no U, in fractional coordinates:
P1; a 6.735, b 15.469, c 18.136, α 93.1, β 98.0, γ 97.2
Gd 0.971 0.449 0.622
Gd 0.775 0.301 0.382
Gd 0.277 0.801 0.380
Gd 0.483 0.841 0.865
Ho 0.772 0.408 0.135
Ho 0.026 0.662 0.135
Ho 0.472 0.950 0.618
Ho 0.520 0.156 0.134
Sc 0.222 0.585 0.861
Sc 0.976 0.341 0.861
Sc 0.273 0.909 0.140
Sc 0.729 0.094 0.860
Sn 0.199 0.704 0.614
Sn 0.053 0.546 0.388
Sn 0.695 0.203 0.615
Sn 0.554 0.046 0.387
Br 0.088 0.316 0.729
Br 0.590 0.675 0.902
Br 0.658 0.433 0.274
Br 0.393 0.311 0.088
Br 0.580 0.372 0.641
Br 0.727 0.456 0.470
Br 0.615 0.245 0.816
Br 0.404 0.760 0.181
Br 0.871 0.375 0.994
Br 0.022 0.294 0.533
Br 0.165 0.378 0.361
Br 0.317 0.546 0.729
Br 0.336 0.436 0.907
Br 0.932 0.704 0.275
Br 0.645 0.566 0.095
Br 0.818 0.610 0.635
Br 0.987 0.720 0.470
Br 0.857 0.492 0.818
Br 0.148 0.506 0.183
Br 0.125 0.624 0.995
Br 0.263 0.531 0.534
Br 0.432 0.641 0.366
Br 0.600 0.821 0.723
Br 0.092 0.189 0.900
Br 0.161 0.933 0.271
Br 0.911 0.819 0.089
Br 0.093 0.874 0.643
Br 0.226 0.956 0.469
Br 0.103 0.735 0.816
Br 0.902 0.252 0.180
Br 0.378 0.877 0.006
Br 0.522 0.796 0.532
Br 0.668 0.878 0.361
Br 0.811 0.049 0.727
Br 0.861 0.948 0.908
Br 0.432 0.203 0.274
Br 0.143 0.056 0.098
Br 0.317 0.107 0.634
Br 0.485 0.218 0.469
Br 0.362 0.004 0.822
Br 0.635 0.000 0.185
Br 0.631 0.126 0.995
Br 0.762 0.030 0.533
Br 0.933 0.141 0.367
Gd has 6 or 7 Br at 2.80–3.03 Å; Ho has 6 or 7 Br at 2.76–3.01 Å; Sc has 6 Br at 2.62–2.68 Å; Sn has 7 Br at 2.84–3.40 Å.
By those neighbours, the Gd polyhedra share edges with one another and form isolated groups; the Ho polyhedra share edges with one another and form isolated groups; the Sc polyhedra share edges with one another and form isolated groups; the Sn polyhedra share edges with one another and form isolated groups. All the bonds between cations and anions together form sheets.

A calculation below may use another cell or other axes, or relax the structure again.

## Magnetism of GdHoScSnBr11, polymorph F1

The report has this polymorph's magnetic study, which fixed its Hubbard U as follows.

Our DFT code, linear response in r²SCAN+U, polymorph F1, in a first state, with U in = Gd 4.0 eV, Ho 4.0 eV, cell repeated 1×1×1
Crystal: 60 atoms, lattice volume = 1851.758 Å³
Gd (atom 52 and its equivalents): n₀ = 7.0325, χ₀ = -0.0123 eV⁻¹, χ = -0.0119 eV⁻¹, U = 2.464 eV
Gd (atom 53 and its equivalents): n₀ = 7.0325, χ₀ = -0.0123 eV⁻¹, χ = -0.0119 eV⁻¹, U = 2.464 eV
Ho (atom 56 and its equivalents): n₀ = 10.0069, χ₀ = -0.0239 eV⁻¹, χ = -0.0235 eV⁻¹, U = 0.703 eV
Ho (atom 57 and its equivalents): n₀ = 10.0070, χ₀ = -0.0239 eV⁻¹, χ = -0.0235 eV⁻¹, U = 0.705 eV

U by element, polymorph F1. The U used comes from the state before the last search, as the mean over that element's sites, and the last column is how far it moves when recalculated in that search's lowest state
element  U used (eV)  from              change (eV)
Gd       3.78         matched to HSE06  0.0
Ho       3.94         matched to HSE06  0.03

## The Hubbard U of GdHoScSnBr11, polymorph F1

Semilocal functionals spread the electrons of a partly filled d or f shell too far, because each electron partly repels itself. DFT+U adds a penalty on fractional occupations of that shell, and its strength U has to come from somewhere. Here it is calculated in two ways, in VASP 6.6.1 with r²SCAN.

The structure is state F1-1 of polymorph F1. These are its lattice vectors in Å, and its atoms with their fractional coordinates:

```
   6.7427   -0.0102    0.0060
  -1.9307   15.3339   -0.0073
  -2.5142   -1.3145   17.9117
1 Sc 0.9677 0.3378 0.8620
2 Sc 0.7255 0.0948 0.8611
3 Sc 0.0323 0.6622 0.1380
4 Sc 0.2745 0.9052 0.1389
5 Br 0.8355 0.0684 0.7290
6 Br 0.3361 0.4267 0.9020
7 Br 0.4284 0.2032 0.2738
8 Br 0.1415 0.0535 0.0981
9 Br 0.3288 0.1219 0.6351
10 Br 0.4878 0.2172 0.4694
11 Br 0.3656 0.0005 0.8159
12 Br 0.1478 0.5121 0.1841
13 Br 0.6167 0.1212 0.9947
14 Br 0.7774 0.0442 0.5331
15 Br 0.9304 0.1404 0.3591
16 Br 0.0634 0.2972 0.7299
17 Br 0.0825 0.1893 0.9095
18 Br 0.6568 0.4329 0.2744
19 Br 0.3956 0.3134 0.0879
20 Br 0.5647 0.3603 0.6402
21 Br 0.7240 0.4572 0.4686
22 Br 0.6027 0.2447 0.8201
23 Br 0.8999 0.2534 0.1767
24 Br 0.8706 0.3790 0.9945
25 Br 0.0083 0.2821 0.5324
26 Br 0.1645 0.3773 0.3642
27 Br 0.3432 0.5671 0.7256
28 Br 0.8585 0.9465 0.9019
29 Br 0.9366 0.7028 0.2701
30 Br 0.6639 0.5733 0.0980
31 Br 0.8355 0.6227 0.6358
32 Br 0.9917 0.7179 0.4676
33 Br 0.8522 0.4879 0.8159
34 Br 0.6344 0.9995 0.1841
35 Br 0.1294 0.6210 0.0055
36 Br 0.2760 0.5428 0.5314
37 Br 0.4353 0.6397 0.3598
38 Br 0.5716 0.7968 0.7262
39 Br 0.6044 0.6866 0.9121
40 Br 0.1645 0.9316 0.2710
41 Br 0.9175 0.8107 0.0905
42 Br 0.0696 0.8596 0.6409
43 Br 0.2226 0.9558 0.4669
44 Br 0.1001 0.7466 0.8233
45 Br 0.3973 0.7553 0.1799
46 Br 0.3833 0.8788 0.0053
47 Br 0.5122 0.7828 0.5306
48 Br 0.6712 0.8781 0.3649
49 Sn 0.5594 0.0493 0.3865
50 Sn 0.9398 0.4504 0.6145
51 Sn 0.0602 0.5496 0.3855
52 Sn 0.4406 0.9507 0.6135
53 Gd 0.7209 0.2004 0.6210
54 Gd 0.7728 0.2999 0.3811
55 Gd 0.2272 0.7001 0.6189
56 Gd 0.2791 0.7996 0.3790
57 Ho 0.5166 0.1566 0.1345
58 Ho 0.7724 0.4113 0.1356
59 Ho 0.4834 0.8434 0.8655
60 Ho 0.2276 0.5887 0.8644
```

### The U that matches a hybrid functional

A hybrid functional removes part of the same self-interaction error as a U does, with no parameter for each element. So one way to fix U is to ask at which value r²SCAN+U leaves the same moment on the open shell as HSE06 does. That moment measures how far the shell's electrons are shared with its neighbours. All these runs have the cell of 60 atoms, a 2×1×1 k-mesh and a cutoff of 500 eV, so that they can be compared directly. The U has Dudarev's form, in which it stands for U − J. Every run starts from the orbitals at U = 4 eV, directly or through its neighbours in U, and is restarted if it doesn't settle, sometimes from free atoms. The inputs shown are excerpts, and the cycles shown are the last start's last. HSE06 has PRECFOCK = Fast. In the tables of moments, ion 53 is Gd, ion 54 is Gd, ion 55 is Gd, ion 56 is Gd.

#### r²SCAN+U at U = 0 eV

```
DAV:   9    -0.114118910980E+04   -0.90619E-05   -0.21320E-03  5130   0.182E-01    0.118E-01
DAV:  10    -0.114118909972E+04    0.10075E-04   -0.55830E-04  4305   0.117E-01
   1 F= -.11411891E+04 E0= -.11411891E+04  d E =-.361178E-12  mag=    28.0000

 magnetization (x)
# of ion       s       p       d       f       tot
   53       -0.029  -0.366   0.044   6.796   6.444
   54       -0.030  -0.366   0.043   6.796   6.444
   55       -0.030  -0.366   0.043   6.796   6.444
   56       -0.029  -0.366   0.044   6.796   6.444
```

| Spin | Highest filled level (eV) | Lowest empty level (eV) |
| --- | --- | --- |
| 1 | 1.0928 | 3.2426 |
| 2 | 1.0682 | 3.1708 |

The gap is 3.1708 − (1.0928) = 2.0780 eV.

#### r²SCAN+U at U = 2 eV

```
DAV:  13    -0.114046529650E+04    0.13938E-03   -0.68783E-04  4230   0.102E-01    0.198E-01
DAV:  14    -0.114046526116E+04    0.35339E-04   -0.89024E-05  2625   0.699E-02
   1 F= -.11404653E+04 E0= -.11404653E+04  d E =-.617040E-44  mag=    28.0000

 magnetization (x)
# of ion       s       p       d       f       tot
   53       -0.029  -0.364   0.045   6.829   6.480
   54       -0.029  -0.364   0.045   6.829   6.480
   55       -0.029  -0.364   0.045   6.829   6.480
   56       -0.029  -0.364   0.045   6.829   6.480
```

| Spin | Highest filled level (eV) | Lowest empty level (eV) |
| --- | --- | --- |
| 1 | 1.0978 | 3.2437 |
| 2 | 1.0760 | 3.2440 |

The gap is 3.2437 − (1.0978) = 2.1459 eV.

#### r²SCAN+U at U = 4 eV

```
ENCUT = 500
LASPH = True
LMAXMIX = 6
EDIFF = 5.9999999999999995e-05
ISMEAR = 0
SIGMA = 0.03
ISPIN = 2
LDAU = True
LDAUTYPE = 2
LDAUL = -1 -1 -1 3 -1
LDAUU = 0 0 0 4 0
LDAUJ = 0 0 0 0 0
METAGGA = R2SCAN
ISTART = 0
ICHARG = 2
```

```
DAV:  25    -0.113984739989E+04   -0.66048E-04   -0.68211E-04  3375   0.868E-02    0.182E-02
DAV:  26    -0.113984744118E+04   -0.41289E-04   -0.42559E-04  3135   0.664E-02
   1 F= -.11398474E+04 E0= -.11398474E+04  d E =-.551666E-13  mag=    28.0000

 magnetization (x)
# of ion       s       p       d       f       tot
   53       -0.027  -0.361   0.045   6.851   6.508
   54       -0.027  -0.361   0.045   6.851   6.508
   55       -0.027  -0.361   0.045   6.851   6.508
   56       -0.027  -0.361   0.045   6.851   6.508
```

| Spin | Highest filled level (eV) | Lowest empty level (eV) |
| --- | --- | --- |
| 1 | 1.1009 | 3.2438 |
| 2 | 1.0809 | 3.2442 |

The gap is 3.2438 − (1.1009) = 2.1429 eV.

#### r²SCAN+U at U = 6 eV

```
DAV:  12    -0.113930845211E+04    0.97035E-04   -0.25621E-04  3210   0.863E-02    0.123E-01
DAV:  13    -0.113930843029E+04    0.21816E-04   -0.72506E-05  2535   0.788E-02
   1 F= -.11393084E+04 E0= -.11393084E+04  d E =-.582592E-43  mag=    28.0000

 magnetization (x)
# of ion       s       p       d       f       tot
   53       -0.028  -0.358   0.045   6.869   6.527
   54       -0.028  -0.358   0.045   6.869   6.527
   55       -0.028  -0.358   0.045   6.869   6.527
   56       -0.028  -0.358   0.045   6.869   6.527
```

| Spin | Highest filled level (eV) | Lowest empty level (eV) |
| --- | --- | --- |
| 1 | 1.1016 | 3.2463 |
| 2 | 1.0829 | 3.2466 |

The gap is 3.2463 − (1.1016) = 2.1447 eV.

#### r²SCAN+U at U = 8 eV

```
DAV:  13    -0.113883276488E+04    0.66884E-04   -0.13892E-04  2805   0.889E-02    0.115E-01
DAV:  14    -0.113883272724E+04    0.37638E-04   -0.94671E-05  2580   0.929E-02
   1 F= -.11388327E+04 E0= -.11388327E+04  d E =-.131937E-41  mag=    28.0000

 magnetization (x)
# of ion       s       p       d       f       tot
   53       -0.028  -0.356   0.046   6.883   6.545
   54       -0.028  -0.356   0.045   6.883   6.545
   55       -0.028  -0.356   0.045   6.883   6.545
   56       -0.028  -0.356   0.046   6.883   6.545
```

| Spin | Highest filled level (eV) | Lowest empty level (eV) |
| --- | --- | --- |
| 1 | 1.1027 | 3.2445 |
| 2 | 1.0851 | 3.2448 |

The gap is 3.2445 − (1.1027) = 2.1418 eV.

#### r²SCAN+U at U = 10 eV

```
DAV:  13    -0.113841244516E+04    0.58432E-04   -0.72873E-04  4575   0.109E-01    0.293E-02
DAV:  14    -0.113841244582E+04   -0.65869E-06   -0.53317E-05  2550   0.523E-02
   1 F= -.11384124E+04 E0= -.11384124E+04  d E =-.520176E-43  mag=    28.0000

 magnetization (x)
# of ion       s       p       d       f       tot
   53       -0.028  -0.352   0.046   6.897   6.562
   54       -0.028  -0.352   0.045   6.897   6.562
   55       -0.028  -0.352   0.045   6.897   6.562
   56       -0.028  -0.352   0.046   6.897   6.562
```

| Spin | Highest filled level (eV) | Lowest empty level (eV) |
| --- | --- | --- |
| 1 | 1.1030 | 3.2446 |
| 2 | 1.0864 | 3.2449 |

The gap is 3.2446 − (1.1030) = 2.1416 eV.

#### HSE06

```
ENCUT = 500
LASPH = True
LMAXMIX = 6
EDIFF = 0.00023999999999999998
ISMEAR = 0
SIGMA = 0.03
ISPIN = 2
GGA = PE
LHFCALC = True
HFSCREEN = 0.20787
PRECFOCK = Fast
ISTART = 1
ICHARG = 0
```

```
DAV:   4    -0.377624319582E+03    0.14943E-04   -0.49372E-04  1816   0.141E-01    0.437E-02
DAV:   5    -0.377624311607E+03    0.79749E-05   -0.37910E-04  1784   0.121E-01
   1 F= -.37762431E+03 E0= -.37762431E+03  d E =-.863090E-14  mag=    28.0000

 magnetization (x)
# of ion       s       p       d       f       tot
   53        0.005  -0.053   0.041   6.835   6.828
   54        0.005  -0.053   0.041   6.835   6.829
   55        0.005  -0.053   0.041   6.835   6.829
   56        0.005  -0.053   0.041   6.835   6.828
```

| Spin | Highest filled level (eV) | Lowest empty level (eV) |
| --- | --- | --- |
| 1 | 0.8274 | 3.7097 |
| 2 | 0.8067 | 3.7102 |

The gap is 3.7097 − (0.8274) = 2.8823 eV.

#### Matching

HSE06's gap is 2.8823 eV, and the scan's gaps run from 2.0780 to 2.1459 eV. No two neighbouring runs with a gap and HSE06's spin state lie on either side of it, so the gap fixes no U.

Gd's mean moment is 6.8350 μB in HSE06, and 6.8290 and 6.8510 at U = 2 and 4 eV. So U = 2 + 2 × (6.8350 − 6.8290) / (6.8510 − 6.8290) = 2.55 eV. Atom by atom the same working gives 2.55, 2.55, 2.55, 2.55, and those that match have a standard deviation of 0.00 eV. The moment changes by 0.0110 μB per eV there, so its last printed digit is worth 0.09 eV. In quadrature these give ± 0.09 eV, which is numerical only.

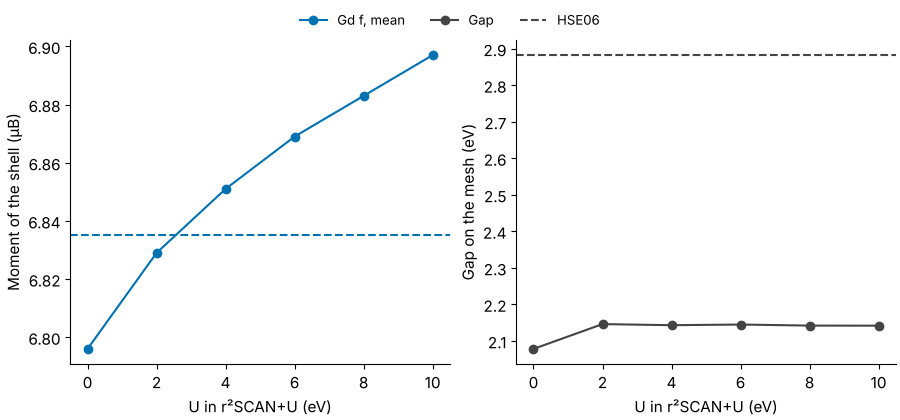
The open shell's moment (left) and the gap (right) in r²SCAN+U against U. The dashed lines are HSE06's values on the same cell and k-mesh.

### Linear response

The exact energy is straight between whole numbers of electrons, and a semilocal functional's is curved. DFT+U assumes that the same should hold for one shell. Linear response measures that curvature. The levels of one atom's shell are lowered by a small amount α, and the shell's electrons N are counted. With the density held the answer is χ₀ = dN/dα, which comes from the orbitals mixing anew, and in a metal also from their refilling. Once the density is self-consistent it is χ, which the electrons' repulsion has made smaller. Then U = 1/χ − 1/χ₀. In VASP the shift is LDAUTYPE = 3, whose LDAUU and LDAUJ lower the two spins' levels. It can't be joined with a U, so the state that answers is plain r²SCAN's. A meta-GGA's potential depends on the kinetic-energy density too, so that is held along with the density. The occupation matrices are held with them, which is why the bare count is read from the table of charges. Only the shifted atom's own answer is inverted, and not the matrix over all sites.

#### Gd (atom 53), in a cell of 60 atoms

The cell is the primitive one, which puts the shifted atom's nearest image 6.74 Å away, and the k-mesh is 3×1×1. The shifted atom is made a species of its own, so these outputs number the ions anew, with it as ion 1. Of the other Gd, ion 58 lies 4.73 Å from it, ion 59 lies 8.02 Å from it, ion 60 lies 7.43 Å from it.

The main lines of the ground state's input and its cycles, both from its last start if it needed several, the shell's occupation matrix for each spin, and the charges and moments:

```
ENCUT = 500
LASPH = True
LMAXMIX = 6
EDIFF = 1.2e-06
ISMEAR = 0
SIGMA = 0.03
ISPIN = 2
METAGGA = R2SCAN
LDAU = True
LDAUTYPE = 3
LDAUL = 3 -1 -1 -1 -1 3
LDAUU = 0 0 0 0 0 0
LDAUJ = 0 0 0 0 0 0
ISTART = 0
ICHARG = 2
```

```
       N       E                     dE             d eps       ncg     rms          rms(c)
DAV:   1     0.594963764344E+04    0.59496E+04   -0.18611E+05  5025   0.405E+03
DAV:   2     0.965520931767E+03   -0.49841E+04   -0.45368E+04  5520   0.125E+03
DAV:   3    -0.796517223962E+03   -0.17620E+04   -0.16583E+04  5520   0.452E+02
DAV:   4    -0.117747066580E+04   -0.38095E+03   -0.36995E+03  5370   0.239E+02
DAV:   5    -0.124640697324E+04   -0.68936E+02   -0.68105E+02  5520   0.106E+02
DAV:   6    -0.125787686411E+04   -0.11470E+02   -0.11330E+02  5520   0.532E+01    0.247E+02
DAV:   7    -0.114297696710E+04    0.11490E+03   -0.78688E+01  5175   0.510E+01    0.121E+02
DAV:   8    -0.114224652727E+04    0.73044E+00   -0.20440E+01  5430   0.205E+01    0.111E+02
DAV:   9    -0.113981493990E+04    0.24316E+01   -0.23010E+01  5265   0.176E+01    0.706E+01
DAV:  10    -0.114096681582E+04   -0.11519E+01   -0.86008E+00  5400   0.118E+01    0.451E+01
DAV:  11    -0.114115861074E+04   -0.19179E+00   -0.15567E+00  5520   0.516E+00    0.135E+01
DAV:  12    -0.114117613130E+04   -0.17521E-01   -0.40524E-01  5520   0.247E+00    0.974E+00
DAV:  13    -0.114119027470E+04   -0.14143E-01   -0.17637E-01  5520   0.162E+00    0.337E+00
DAV:  14    -0.114118739150E+04    0.28832E-02   -0.11732E-01  5490   0.114E+00    0.418E+00
DAV:  15    -0.114119599640E+04   -0.86049E-02   -0.73078E-02  5490   0.876E-01    0.524E-01
DAV:  16    -0.114119881575E+04   -0.28193E-02   -0.38235E-02  5520   0.654E-01    0.332E-01
DAV:  17    -0.114120071391E+04   -0.18982E-02   -0.22566E-02  5490   0.477E-01    0.241E-01
DAV:  18    -0.114120206606E+04   -0.13521E-02   -0.14398E-02  5520   0.395E-01    0.119E-01
DAV:  19    -0.114120294229E+04   -0.87623E-03   -0.92053E-03  5520   0.312E-01    0.109E-01
DAV:  20    -0.114120353272E+04   -0.59043E-03   -0.60473E-03  5520   0.250E-01    0.795E-02
DAV:  21    -0.114120392844E+04   -0.39572E-03   -0.39948E-03  5520   0.201E-01    0.457E-02
DAV:  22    -0.114120418446E+04   -0.25602E-03   -0.25726E-03  5520   0.162E-01    0.334E-02
DAV:  23    -0.114120435238E+04   -0.16792E-03   -0.16874E-03  5520   0.130E-01    0.495E-02
DAV:  24    -0.114120446246E+04   -0.11007E-03   -0.11065E-03  5520   0.107E-01    0.519E-02
DAV:  25    -0.114120453513E+04   -0.72677E-04   -0.72918E-04  5520   0.841E-02    0.568E-02
DAV:  26    -0.114120458028E+04   -0.45145E-04   -0.45397E-04  5520   0.709E-02    0.488E-02
DAV:  27    -0.114120460874E+04   -0.28460E-04   -0.28047E-04  5520   0.548E-02    0.314E-02
DAV:  28    -0.114120462577E+04   -0.17032E-04   -0.18136E-04  5520   0.458E-02    0.253E-02
DAV:  29    -0.114120463667E+04   -0.10903E-04   -0.11419E-04  5400   0.344E-02    0.158E-02
DAV:  30    -0.114120464320E+04   -0.65218E-05   -0.72974E-05  5280   0.287E-02    0.894E-03
DAV:  31    -0.114120464727E+04   -0.40726E-05   -0.47648E-05  5115   0.231E-02    0.656E-03
DAV:  32    -0.114120464984E+04   -0.25662E-05   -0.29173E-05  4530   0.199E-02    0.504E-03
DAV:  33    -0.114120465137E+04   -0.15339E-05   -0.17493E-05  3690   0.151E-02    0.538E-03
DAV:  34    -0.114120465221E+04   -0.84535E-06   -0.10582E-05  3345   0.128E-02
   1 F= -.11412047E+04 E0= -.11412047E+04  d E =-.755175E-25  mag=    28.0000
```

```
spin component  1
  0.9804 -0.0001 -0.0001  0.0002 -0.0001 -0.0001 -0.0001
 -0.0001  0.9809  0.0002 -0.0001 -0.0000  0.0005 -0.0002
 -0.0001  0.0002  0.9802 -0.0000 -0.0001  0.0001 -0.0001
  0.0002 -0.0001 -0.0000  0.9805  0.0001  0.0001 -0.0002
 -0.0001 -0.0000 -0.0001  0.0001  0.9805  0.0001 -0.0000
 -0.0001  0.0005  0.0001  0.0001  0.0001  0.9805 -0.0001
 -0.0001 -0.0002 -0.0001 -0.0002 -0.0000 -0.0001  0.9804
spin component  2
  0.0102 -0.0019 -0.0009  0.0023 -0.0019 -0.0007  0.0002
 -0.0019  0.0122  0.0020 -0.0012 -0.0008  0.0052 -0.0019
 -0.0009  0.0020  0.0074 -0.0003 -0.0010  0.0007 -0.0020
  0.0023 -0.0012 -0.0003  0.0078  0.0016  0.0015 -0.0021
 -0.0019 -0.0008 -0.0010  0.0016  0.0090  0.0011  0.0007
 -0.0007  0.0052  0.0007  0.0015  0.0011  0.0077 -0.0018
  0.0002 -0.0019 -0.0020 -0.0021  0.0007 -0.0018  0.0103
```

```
 total charge
# of ion       s       p       d       f       tot
    1        1.945   5.325   0.336   6.924  14.530
   58        1.945   5.325   0.335   6.924  14.529
   59        1.945   5.325   0.335   6.924  14.529
   60        1.945   5.325   0.336   6.924  14.530

 magnetization (x)
# of ion       s       p       d       f       tot
    1       -0.030  -0.366   0.044   6.796   6.444
   58       -0.030  -0.366   0.043   6.796   6.444
   59       -0.030  -0.366   0.043   6.796   6.444
   60       -0.030  -0.366   0.044   6.796   6.444
```

The two traces add to 6.8634 + 0.0646 = 6.9280 f electrons. The table of charges is a slightly different projection, and has 6.924. A run with the density held has this input, and a self-consistent one ICHARG = 1 in place of 11:

```
ENCUT = 500
LASPH = True
LMAXMIX = 6
EDIFF = 1.2e-06
ISMEAR = 0
SIGMA = 0.03
ISPIN = 2
METAGGA = R2SCAN
LDAU = True
LDAUTYPE = 3
LDAUL = 3 -1 -1 -1 -1 3
LDAUU = 0.4 0.0 0.0 0.0 0.0 0.0
LDAUJ = 0.4 0.0 0.0 0.0 0.0 0.0
ISTART = 1
ICHARG = 11
```

With the density held, and LDAUU = 0 and LDAUJ = 0, which should give back the ground state:

```
DAV:   5    -0.114120465274E+04   -0.39872E-07   -0.40091E-07  2070   0.633E-03
DAV:   6    -0.114120465278E+04   -0.36649E-07   -0.36363E-07  2055   0.616E-03
   1 F= -.11412047E+04 E0= -.11412047E+04  d E =-.182477E-13  mag=    28.0000

 total charge
# of ion       s       p       d       f       tot
    1        1.945   5.325   0.336   6.924  14.530
   58        1.945   5.325   0.335   6.924  14.529
   59        1.945   5.325   0.335   6.924  14.529
   60        1.945   5.325   0.336   6.924  14.530

 magnetization (x)
# of ion       s       p       d       f       tot
    1       -0.030  -0.366   0.044   6.796   6.444
   58       -0.030  -0.366   0.043   6.796   6.444
   59       -0.030  -0.366   0.043   6.796   6.444
   60       -0.030  -0.366   0.044   6.796   6.444
```

With the density held, and LDAUU = 0.4 and LDAUJ = 0.4:

```
DAV:   5    -0.114397969372E+04   -0.17293E-06   -0.17296E-06  2175   0.118E-02
DAV:   6    -0.114397969383E+04   -0.11209E-06   -0.11162E-06  2100   0.899E-03
   1 F= -.11439797E+04 E0= -.11439797E+04  d E =-.173680E-13  mag=    28.0000

 total charge
# of ion       s       p       d       f       tot
    1        1.945   5.324   0.336   6.944  14.549
   58        1.945   5.325   0.335   6.924  14.529
   59        1.945   5.325   0.335   6.924  14.529
   60        1.945   5.325   0.336   6.924  14.530

 magnetization (x)
# of ion       s       p       d       f       tot
    1       -0.030  -0.366   0.044   6.785   6.433
   58       -0.030  -0.366   0.043   6.796   6.444
   59       -0.030  -0.366   0.043   6.796   6.444
   60       -0.030  -0.366   0.044   6.796   6.444
```

With the density held, and LDAUU = -0.4 and LDAUJ = -0.4:

```
DAV:   5    -0.113843670642E+04   -0.17143E-06   -0.17067E-06  2265   0.118E-02
DAV:   6    -0.113843670654E+04   -0.11264E-06   -0.11266E-06  2130   0.983E-03
   1 F= -.11384367E+04 E0= -.11384367E+04  d E =-.166583E-13  mag=    28.0000

 total charge
# of ion       s       p       d       f       tot
    1        1.945   5.325   0.336   6.908  14.514
   58        1.945   5.325   0.335   6.924  14.529
   59        1.945   5.325   0.335   6.924  14.529
   60        1.945   5.325   0.336   6.924  14.530

 magnetization (x)
# of ion       s       p       d       f       tot
    1       -0.030  -0.366   0.044   6.803   6.450
   58       -0.030  -0.366   0.043   6.796   6.444
   59       -0.030  -0.366   0.043   6.796   6.444
   60       -0.030  -0.366   0.044   6.796   6.444
```

Self-consistent, with LDAUU = 0.4 and LDAUJ = 0.4:

```
DAV:  15    -0.114397886205E+04   -0.66528E-05   -0.43908E-06  2940   0.105E-02    0.113E+00
DAV:  16    -0.114397886301E+04   -0.96083E-06   -0.14340E-06  2310   0.105E-02
   1 F= -.11439789E+04 E0= -.11439789E+04  d E =-.998194E-11  mag=    28.0000

spin component  1
  0.9810 -0.0001 -0.0001  0.0002 -0.0001 -0.0001 -0.0001
 -0.0001  0.9814  0.0002 -0.0001 -0.0000  0.0005 -0.0002
 -0.0001  0.0002  0.9808 -0.0000 -0.0001  0.0001 -0.0001
  0.0002 -0.0001 -0.0000  0.9810  0.0001  0.0001 -0.0002
 -0.0001 -0.0000 -0.0001  0.0001  0.9811  0.0001 -0.0000
 -0.0001  0.0005  0.0001  0.0001  0.0001  0.9810 -0.0001
 -0.0001 -0.0002 -0.0001 -0.0002 -0.0000 -0.0001  0.9809
spin component  2
  0.0120 -0.0022 -0.0010  0.0027 -0.0021 -0.0008  0.0004
 -0.0022  0.0143  0.0024 -0.0014 -0.0009  0.0061 -0.0022
 -0.0010  0.0024  0.0087 -0.0003 -0.0013  0.0008 -0.0022
  0.0027 -0.0014 -0.0003  0.0091  0.0019  0.0018 -0.0025
 -0.0021 -0.0009 -0.0013  0.0019  0.0107  0.0013  0.0008
 -0.0008  0.0061  0.0008  0.0018  0.0013  0.0089 -0.0020
  0.0004 -0.0022 -0.0022 -0.0025  0.0008 -0.0020  0.0122
```

The traces are 6.8672 + 0.0759 = 6.9431.

Self-consistent, with LDAUU = -0.4 and LDAUJ = -0.4:

```
DAV:  13    -0.113843620358E+04   -0.23117E-05   -0.89160E-06  2940   0.193E-02    0.107E+00
DAV:  14    -0.113843620447E+04   -0.88716E-06   -0.32444E-06  2970   0.135E-02
   1 F= -.11384362E+04 E0= -.11384362E+04  d E =-.244967E-11  mag=    28.0000

spin component  1
  0.9799 -0.0001 -0.0001  0.0002 -0.0000 -0.0001 -0.0001
 -0.0001  0.9804  0.0002 -0.0001 -0.0000  0.0005 -0.0001
 -0.0001  0.0002  0.9797 -0.0000 -0.0001  0.0001 -0.0001
  0.0002 -0.0001 -0.0000  0.9800  0.0001  0.0001 -0.0002
 -0.0000 -0.0000 -0.0001  0.0001  0.9800  0.0001 -0.0000
 -0.0001  0.0005  0.0001  0.0001  0.0001  0.9800 -0.0001
 -0.0001 -0.0001 -0.0001 -0.0002 -0.0000 -0.0001  0.9799
spin component  2
  0.0088 -0.0016 -0.0008  0.0019 -0.0017 -0.0006  0.0002
 -0.0016  0.0105  0.0017 -0.0011 -0.0006  0.0045 -0.0016
 -0.0008  0.0017  0.0064 -0.0002 -0.0008  0.0006 -0.0018
  0.0019 -0.0011 -0.0002  0.0067  0.0013  0.0013 -0.0018
 -0.0017 -0.0006 -0.0008  0.0013  0.0078  0.0010  0.0006
 -0.0006  0.0045  0.0006  0.0013  0.0010  0.0066 -0.0015
  0.0002 -0.0016 -0.0018 -0.0018  0.0006 -0.0015  0.0089
```

The traces are 6.8599 + 0.0557 = 6.9156.

With the density held, and LDAUU = 0.2 and LDAUJ = 0.2:

```
DAV:   5    -0.114259117443E+04   -0.24677E-06   -0.24722E-06  2130   0.145E-02
DAV:   6    -0.114259117462E+04   -0.19009E-06   -0.19010E-06  2055   0.117E-02
   1 F= -.11425912E+04 E0= -.11425912E+04  d E =-.165761E-13  mag=    28.0000

 total charge
# of ion       s       p       d       f       tot
    1        1.945   5.325   0.336   6.933  14.539
   58        1.945   5.325   0.335   6.924  14.529
   59        1.945   5.325   0.335   6.924  14.529
   60        1.945   5.325   0.336   6.924  14.530

 magnetization (x)
# of ion       s       p       d       f       tot
    1       -0.030  -0.366   0.044   6.792   6.439
   58       -0.030  -0.366   0.043   6.796   6.444
   59       -0.030  -0.366   0.043   6.796   6.444
   60       -0.030  -0.366   0.044   6.796   6.444
```

With the density held, and LDAUU = -0.2 and LDAUJ = -0.2:

```
DAV:   5    -0.113981989157E+04   -0.13979E-06   -0.14003E-06  2130   0.111E-02
DAV:   6    -0.113981989168E+04   -0.10373E-06   -0.10386E-06  2055   0.920E-03
   1 F= -.11398199E+04 E0= -.11398199E+04  d E =-.170517E-13  mag=    28.0000

 total charge
# of ion       s       p       d       f       tot
    1        1.945   5.325   0.336   6.916  14.522
   58        1.945   5.325   0.335   6.924  14.529
   59        1.945   5.325   0.335   6.924  14.529
   60        1.945   5.325   0.336   6.924  14.530

 magnetization (x)
# of ion       s       p       d       f       tot
    1       -0.030  -0.366   0.044   6.800   6.448
   58       -0.030  -0.366   0.043   6.796   6.444
   59       -0.030  -0.366   0.043   6.796   6.444
   60       -0.030  -0.366   0.044   6.796   6.444
```

Self-consistent, with LDAUU = 0.2 and LDAUJ = 0.2:

```
DAV:  10    -0.114259097863E+04    0.10493E-04   -0.11351E-05  3285   0.166E-02    0.113E+00
DAV:  11    -0.114259097763E+04    0.99716E-06   -0.44206E-06  3120   0.952E-03
   1 F= -.11425910E+04 E0= -.11425910E+04  d E =-.203798E-44  mag=    28.0000

spin component  1
  0.9807 -0.0001 -0.0001  0.0002 -0.0001 -0.0001 -0.0001
 -0.0001  0.9811  0.0002 -0.0001 -0.0000  0.0005 -0.0001
 -0.0001  0.0002  0.9805 -0.0000 -0.0001  0.0001 -0.0001
  0.0002 -0.0001 -0.0000  0.9807  0.0001  0.0001 -0.0002
 -0.0001 -0.0000 -0.0001  0.0001  0.9807  0.0001 -0.0000
 -0.0001  0.0005  0.0001  0.0001  0.0001  0.9807 -0.0001
 -0.0001 -0.0001 -0.0001 -0.0002 -0.0000 -0.0001  0.9806
spin component  2
  0.0111 -0.0020 -0.0009  0.0025 -0.0020 -0.0007  0.0003
 -0.0020  0.0132  0.0022 -0.0013 -0.0008  0.0057 -0.0021
 -0.0009  0.0022  0.0080 -0.0003 -0.0012  0.0007 -0.0021
  0.0025 -0.0013 -0.0003  0.0084  0.0017  0.0017 -0.0023
 -0.0020 -0.0008 -0.0012  0.0017  0.0098  0.0012  0.0007
 -0.0007  0.0057  0.0007  0.0017  0.0012  0.0083 -0.0019
  0.0003 -0.0021 -0.0021 -0.0023  0.0007 -0.0019  0.0112
```

The traces are 6.8650 + 0.0700 = 6.9350.

Self-consistent, with LDAUU = -0.2 and LDAUJ = -0.2:

```
DAV:   9    -0.113981975793E+04   -0.68166E-06   -0.14350E-05  3825   0.141E-02    0.643E-01
DAV:  10    -0.113981975831E+04   -0.38297E-06   -0.29504E-06  3060   0.871E-03
   1 F= -.11398198E+04 E0= -.11398198E+04  d E =-.337152E-46  mag=    28.0000

spin component  1
  0.9802 -0.0001 -0.0001  0.0002 -0.0001 -0.0001 -0.0001
 -0.0001  0.9806  0.0002 -0.0001 -0.0000  0.0005 -0.0002
 -0.0001  0.0002  0.9800 -0.0000 -0.0001  0.0001 -0.0001
  0.0002 -0.0001 -0.0000  0.9803  0.0001  0.0001 -0.0002
 -0.0001 -0.0000 -0.0001  0.0001  0.9803  0.0001 -0.0000
 -0.0001  0.0005  0.0001  0.0001  0.0001  0.9802 -0.0001
 -0.0001 -0.0002 -0.0001 -0.0002 -0.0000 -0.0001  0.9802
spin component  2
  0.0095 -0.0017 -0.0009  0.0021 -0.0018 -0.0006  0.0002
 -0.0017  0.0113  0.0018 -0.0011 -0.0007  0.0049 -0.0018
 -0.0009  0.0018  0.0069 -0.0003 -0.0009  0.0006 -0.0019
  0.0021 -0.0011 -0.0003  0.0072  0.0014  0.0014 -0.0019
 -0.0018 -0.0007 -0.0009  0.0014  0.0084  0.0010  0.0006
 -0.0006  0.0049  0.0006  0.0014  0.0010  0.0071 -0.0016
  0.0002 -0.0018 -0.0019 -0.0019  0.0006 -0.0016  0.0096
```

The traces are 6.8618 + 0.0600 = 6.9218.

With the density held, and LDAUU = 0.4 and LDAUJ = -0.4:

```
DAV:   5    -0.114392739552E+04   -0.16366E-06   -0.16385E-06  2265   0.115E-02
DAV:   6    -0.114392739563E+04   -0.10556E-06   -0.10510E-06  2130   0.910E-03
   1 F= -.11439274E+04 E0= -.11439274E+04  d E =-.151288E-13  mag=    28.0000

 total charge
# of ion       s       p       d       f       tot
    1        1.945   5.325   0.336   6.918  14.523
   58        1.945   5.325   0.335   6.924  14.529
   59        1.945   5.325   0.335   6.924  14.529
   60        1.945   5.325   0.336   6.924  14.530

 magnetization (x)
# of ion       s       p       d       f       tot
    1       -0.030  -0.366   0.043   6.812   6.459
   58       -0.030  -0.366   0.043   6.796   6.444
   59       -0.030  -0.366   0.043   6.796   6.444
   60       -0.030  -0.366   0.044   6.796   6.444
```

With the density held, and LDAUU = -0.4 and LDAUJ = 0.4:

```
DAV:   5    -0.113848900462E+04   -0.17961E-06   -0.17978E-06  2175   0.121E-02
DAV:   6    -0.113848900474E+04   -0.11870E-06   -0.11917E-06  2100   0.971E-03
   1 F= -.11384890E+04 E0= -.11384890E+04  d E =-.191191E-13  mag=    28.0000

 total charge
# of ion       s       p       d       f       tot
    1        1.945   5.324   0.336   6.935  14.540
   58        1.945   5.325   0.335   6.924  14.529
   59        1.945   5.325   0.335   6.924  14.529
   60        1.945   5.325   0.336   6.924  14.530

 magnetization (x)
# of ion       s       p       d       f       tot
    1       -0.030  -0.366   0.044   6.776   6.424
   58       -0.030  -0.366   0.043   6.796   6.444
   59       -0.030  -0.366   0.043   6.796   6.444
   60       -0.030  -0.366   0.044   6.796   6.444
```

Self-consistent, with LDAUU = 0.4 and LDAUJ = -0.4:

```
DAV:   9    -0.114392722806E+04   -0.17270E-05   -0.31614E-06  3150   0.104E-02    0.209E-01
DAV:  10    -0.114392722841E+04   -0.35038E-06   -0.11690E-06  2415   0.930E-03
   1 F= -.11439272E+04 E0= -.11439272E+04  d E =-.367983E-46  mag=    28.0000

spin component  1
  0.9811 -0.0001 -0.0001  0.0002 -0.0001 -0.0001 -0.0001
 -0.0001  0.9815  0.0002 -0.0001 -0.0000  0.0005 -0.0002
 -0.0001  0.0002  0.9809 -0.0000 -0.0001  0.0001 -0.0001
  0.0002 -0.0001 -0.0000  0.9812  0.0001  0.0001 -0.0002
 -0.0001 -0.0000 -0.0001  0.0001  0.9812  0.0001 -0.0000
 -0.0001  0.0005  0.0001  0.0001  0.0001  0.9811 -0.0001
 -0.0001 -0.0002 -0.0001 -0.0002 -0.0000 -0.0001  0.9811
spin component  2
  0.0087 -0.0016 -0.0008  0.0019 -0.0017 -0.0006  0.0001
 -0.0016  0.0104  0.0017 -0.0010 -0.0006  0.0044 -0.0016
 -0.0008  0.0017  0.0063 -0.0002 -0.0008  0.0006 -0.0017
  0.0019 -0.0010 -0.0002  0.0066  0.0013  0.0013 -0.0018
 -0.0017 -0.0006 -0.0008  0.0013  0.0076  0.0010  0.0006
 -0.0006  0.0044  0.0006  0.0013  0.0010  0.0065 -0.0015
  0.0001 -0.0016 -0.0017 -0.0018  0.0006 -0.0015  0.0087
```

The traces are 6.8681 + 0.0548 = 6.9229.

Self-consistent, with LDAUU = -0.4 and LDAUJ = 0.4:

```
DAV:   9    -0.113848859720E+04    0.38201E-06   -0.27970E-06  2775   0.101E-02    0.389E-01
DAV:  10    -0.113848859663E+04    0.57674E-06   -0.17591E-06  2595   0.118E-02
   1 F= -.11384886E+04 E0= -.11384886E+04  d E =-.195362E-47  mag=    28.0000

spin component  1
  0.9797 -0.0001 -0.0001  0.0002 -0.0000 -0.0001 -0.0001
 -0.0001  0.9801  0.0002 -0.0001  0.0000  0.0005 -0.0001
 -0.0001  0.0002  0.9795 -0.0000 -0.0001  0.0001 -0.0001
  0.0002 -0.0001 -0.0000  0.9798  0.0000  0.0001 -0.0002
 -0.0000  0.0000 -0.0001  0.0000  0.9798  0.0001 -0.0000
 -0.0001  0.0005  0.0001  0.0001  0.0001  0.9797 -0.0001
 -0.0001 -0.0001 -0.0001 -0.0002 -0.0000 -0.0001  0.9796
spin component  2
  0.0122 -0.0022 -0.0010  0.0027 -0.0021 -0.0008  0.0004
 -0.0022  0.0145  0.0024 -0.0015 -0.0009  0.0062 -0.0023
 -0.0010  0.0024  0.0089 -0.0003 -0.0013  0.0008 -0.0023
  0.0027 -0.0015 -0.0003  0.0093  0.0019  0.0018 -0.0026
 -0.0021 -0.0009 -0.0013  0.0019  0.0109  0.0013  0.0008
 -0.0008  0.0062  0.0008  0.0018  0.0013  0.0091 -0.0021
  0.0004 -0.0023 -0.0023 -0.0026  0.0008 -0.0021  0.0124
```

The traces are 6.8582 + 0.0773 = 6.9355.

For shifts of ±0.4 eV, χ₀ = (6.944 − 6.908) / 0.8 = 0.04500 and χ = (6.9431 − 6.9156) / 0.8 = 0.03437 electrons per eV. So U = 1/χ − 1/χ₀ = 29.09 − 22.22 = 6.87 eV, which the rounding of the printed numbers leaves uncertain by 0.30.

The energy falls by Nα + χα²/2, so the last cycles' energies give the same quantities by another road: χ₀ = (2 × (-1141.2046528) − (-1143.9796938) − (-1138.4367065)) / 0.4² = 0.04434, and χ = (2 × (-1141.2046522) − (-1143.9788630) − (-1138.4362045)) / 0.4² = 0.03602. From these U = 5.21 eV.

For shifts of ±0.2 eV, χ₀ = (6.933 − 6.916) / 0.4 = 0.04250 and χ = (6.9350 − 6.9218) / 0.4 = 0.03300 electrons per eV. So U = 1/χ − 1/χ₀ = 30.30 − 23.53 = 6.77 eV, which the rounding of the printed numbers leaves uncertain by 0.67.

The energy falls by Nα + χα²/2, so the last cycles' energies give the same quantities by another road: χ₀ = (2 × (-1141.2046528) − (-1142.5911746) − (-1139.8198917)) / 0.2² = 0.04402, and χ = (2 × (-1141.2046522) − (-1142.5909776) − (-1139.8197583)) / 0.2² = 0.03579. From these U = 5.22 eV.

For Hund's J the two spins are counted apart. With the density held they are half the sum and half the difference of the charge and the moment.

| Run | Lowering of ↑ (eV) | Of ↓ (eV) | ↑ electrons | ↓ electrons |
| --- | --- | --- | --- | --- |
| bare | 0.4 | 0.4 | 6.8645 | 0.0795 |
| bare | -0.4 | -0.4 | 6.8555 | 0.0525 |
| bare | 0.4 | -0.4 | 6.8650 | 0.0530 |
| bare | -0.4 | 0.4 | 6.8555 | 0.0795 |
| screened | 0.4 | 0.4 | 6.8672 | 0.0759 |
| screened | -0.4 | -0.4 | 6.8599 | 0.0557 |
| screened | 0.4 | -0.4 | 6.8681 | 0.0548 |
| screened | -0.4 | 0.4 | 6.8582 | 0.0773 |

Half the sum of the two kinds of shift's slopes is the answer to ↑ alone, and half their difference that to ↓ alone. With a row for each spin that answers and a column for each that is shifted, χ₀ = [[0.0116, -0.0003], [0.0003, 0.0334]] and χ = [[0.0108, -0.0016], [-0.0014, 0.0267]]. Moving the printed numbers at random by their rounding moves J by more than 0.3 eV, so these matrices give none.

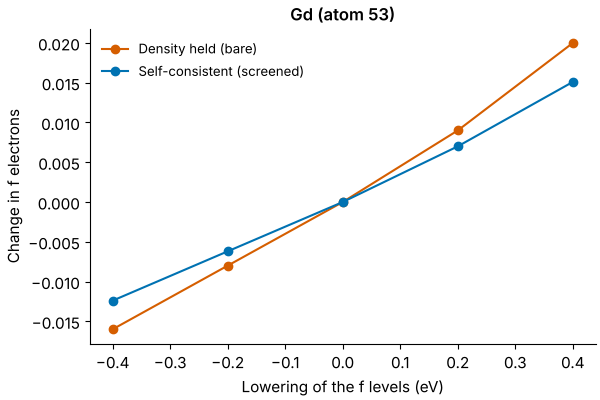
The electrons that one atom's shell gains as its levels are lowered, in the cell of 60 atoms. U is the inverse slope of the screened line less that of the bare one.

#### Results of the linear response

Gd (atom 53) has U = 5.21 eV in the cell of 60 atoms, from the energies, since the counts have too few digits. Its errors are 1.66 eV from the difference between counts and energies, 0.01 eV from halving the shift (by the energies), or 1.66 eV in quadrature.

### The U that is adopted

All of this crystal's polymorphs share one U for each element, so that their results can be compared. It was fixed on polymorph F1, and is rounded to 0.1 eV. Gd takes the U of its linear response, since the gap doesn't fix this shell's own U, and by convention an f shell's response goes before the match of its moment.

| Element | U (eV) | Fixed by |
| --- | --- | --- |
| Gd | 5.2 | linear response |

```
```

### Limits

The open shells' moments start parallel. That need not be the lowest spin order, so gaps in another order or on another k-mesh will differ. There is no spin–orbit coupling, and the atoms are held where r²SCAN+rVV10 put them. The runs leave out rVV10. A U belongs to the projectors on which it acts, here those of VASP's Gd_h, and doesn't carry over to another code or another PAW file. Only the atoms named were shifted. Any other kind of site may answer differently, which the errors leave out. A matched U is a fit to HSE06, and the linear response's is a curvature of r²SCAN's energy, so the two need not agree, and neither's error covers their difference. The response is from one cell only, whose size is untested, for Gd (atom 53). The response's U is taken from the energies, as the counts have too few digits, for Gd (atom 53). The moment on Gd changes by only 0.0110 μB per eV, so it fixes the Hubbard U poorly.

## Charges and bonding of GdHoScSnBr11 in polymorph F1

Values are weighted means over 2 orderings of this polymorph, ordering F1-156 (P1) (53%) and ordering F1-1 (P-1) (44%), which together stand for 97% of its weight at 300 K. Each one's share includes the orderings that it stands for, which have no DFT of their own.

Bader's analysis divides space at the surfaces across which the electron density has no gradient, so that each nucleus has a basin. The basins were found in the density of all electrons, rebuilt from the projector-augmented waves, with the weights of Yu and Trinkle in critic2. The smooth valence density was then added up in them, since a grid can't resolve the cusps at the nuclei.

### Ordering F1-156 (P1)

The cell has 60 atoms, and these vectors in Å, which fix the axes x, y and z and all fractional coordinates: a₁ = (6.7347, -0.0098, 0.0086); a₂ = (-1.9208, 15.3489, -0.0207); a₃ = (-2.5432, -1.2978, 17.9101). The 4f electrons of Ho are kept in the core, so their levels, moments and transitions are left out. The density is that of r²SCAN+rVV10 in VASP at 600 eV, on a 3×1×1 mesh of k-points, and is tabulated on a grid of 100×240×270 points. A Hubbard U − J of 5.2 eV on the f shell of Gd is added, as calculated in VASP for this composition, from linear response, and the structure is kept as it was relaxed, without a U and with the relaxation's own spins. The spins are parallel, as in the relaxation, which need not be the lowest order.

```
       N       E                     dE             d eps       ncg     rms          rms(c)
DAV:   1     0.665458033516E+04    0.66546E+04   -0.20379E+05  4965   0.448E+03
DAV:   2     0.127139380254E+04   -0.53832E+04   -0.49055E+04  5520   0.134E+03
DAV:   3    -0.677304755843E+03   -0.19487E+04   -0.18329E+04  5520   0.480E+02
DAV:   4    -0.113587896363E+04   -0.45857E+03   -0.44401E+03  5430   0.268E+02
DAV:   5    -0.121408464919E+04   -0.78206E+02   -0.77129E+02  5520   0.114E+02
DAV:   6    -0.122827691660E+04   -0.14192E+02   -0.13997E+02  5520   0.615E+01    0.217E+02
DAV:   7    -0.112311612407E+04    0.10516E+03   -0.80252E+01  4995   0.684E+01    0.111E+02
DAV:   8    -0.112471994440E+04   -0.16038E+01   -0.31199E+01  5400   0.185E+01    0.109E+02
DAV:   9    -0.112448002726E+04    0.23992E+00   -0.72659E+00  5520   0.109E+01    0.987E+01
DAV:  10    -0.112332038237E+04    0.11596E+01   -0.96798E+00  5295   0.108E+01    0.232E+01
DAV:  11    -0.112411058599E+04   -0.79020E+00   -0.46462E+00  5520   0.671E+00    0.257E+01
DAV:  12    -0.112420217082E+04   -0.91585E-01   -0.10599E+00  5475   0.508E+00    0.652E+00
DAV:  13    -0.112416758457E+04    0.34586E-01   -0.31961E-01  5400   0.228E+00    0.270E+00
DAV:  14    -0.112417163300E+04   -0.40484E-02   -0.18365E-01  5490   0.148E+00    0.283E+00
DAV:  15    -0.112417870064E+04   -0.70676E-02   -0.88946E-02  5520   0.101E+00    0.248E+00
DAV:  16    -0.112418374106E+04   -0.50404E-02   -0.51430E-02  5520   0.736E-01    0.235E+00
DAV:  17    -0.112418728981E+04   -0.35487E-02   -0.36682E-02  5520   0.678E-01    0.156E+00
DAV:  18    -0.112418999135E+04   -0.27015E-02   -0.26930E-02  5490   0.539E-01    0.144E+00
DAV:  19    -0.112419171246E+04   -0.17211E-02   -0.17014E-02  5520   0.447E-01    0.204E-01
DAV:  20    -0.112419272802E+04   -0.10156E-02   -0.10578E-02  5520   0.308E-01    0.129E-01
DAV:  21    -0.112419342748E+04   -0.69945E-03   -0.72944E-03  5505   0.279E-01    0.163E-01
DAV:  22    -0.112419386808E+04   -0.44060E-03   -0.48739E-03  5520   0.211E-01    0.232E-01
DAV:  23    -0.112419418052E+04   -0.31245E-03   -0.34095E-03  5490   0.182E-01    0.993E-02
DAV:  24    -0.112419440396E+04   -0.22343E-03   -0.23237E-03  5520   0.142E-01    0.301E-02
DAV:  25    -0.112419455628E+04   -0.15233E-03   -0.15948E-03  5460   0.119E-01    0.327E-02
DAV:  26    -0.112419466344E+04   -0.10715E-03   -0.10983E-03  5175   0.946E-02    0.415E-02
DAV:  27    -0.112419473152E+04   -0.68080E-04   -0.73605E-04  4650   0.831E-02    0.361E-02
DAV:  28    -0.112419478019E+04   -0.48674E-04   -0.48684E-04  3810   0.638E-02    0.227E-02
DAV:  29    -0.112419481043E+04   -0.30242E-04   -0.31491E-04  3360   0.563E-02    0.134E-02
DAV:  30    -0.112419483180E+04   -0.21366E-04   -0.20634E-04  3120   0.398E-02    0.109E-02
DAV:  31    -0.112419484482E+04   -0.13026E-04   -0.13282E-04  2790   0.395E-02
   1 F= -.11241948E+04 E0= -.11241948E+04  d E =-.193187E-47  mag=    28.0000
```

This is critic2's table, with the atoms in order of atomic number. Volumes are in bohr³, each of 0.14818 Å³. The last column has the valence electrons in each basin, and the columns cp, ncp and mult, which label the sites, aren't used. Nor are Pop and Lap, the sums of the whole density and its Laplacian, which the cusps spoil.

```
* Integrated atomic properties
# Integrable properties 1 to 4
# Id   cp   ncp   Name  Z   mult     Volume            Pop             Lap          electrons
  1    1    1      Sc   21  --   7.17729789E+01  1.83106597E+01  8.07863668E-02  9.08242870E+00
  2    2    2      Sc   21  --   7.19221888E+01  1.83062823E+01  3.57914266E-01  9.08134696E+00
  3    3    3      Sc   21  --   7.11795186E+01  1.92218549E+01  2.12936750E-01  9.08527786E+00
  4    4    4      Sc   21  --   7.18614192E+01  1.86025028E+01  8.37537545E-02  9.08299973E+00
  5    5    5      Br   35  --   2.35805168E+02  3.74788242E+01  1.96223538E-01  7.65808795E+00
  6    6    6      Br   35  --   2.63940901E+02  3.47581895E+01  5.27047495E-01  7.65571068E+00
  7    7    7      Br   35  --   2.39991528E+02  3.88952490E+01  5.96641969E-01  7.66943264E+00
  8    8    8      Br   35  --   2.56354942E+02  3.41947938E+01 -5.81791175E-02  7.64691640E+00
  9    9    9      Br   35  --   2.37559433E+02  3.73931340E+01 -5.82451141E-01  7.62288700E+00
  10   10   10     Br   35  --   2.24275527E+02  3.42977986E+01 -5.26881686E-02  7.65205243E+00
  11   11   11     Br   35  --   2.46697434E+02  3.41182337E+01  5.64945731E-01  7.64479176E+00
  12   12   12     Br   35  --   2.43935659E+02  3.41731738E+01  1.38325814E-01  7.65427842E+00
  13   13   13     Br   35  --   2.52717367E+02  3.65889185E+01  5.16401736E-01  7.67175118E+00
  14   14   14     Br   35  --   2.25124156E+02  3.48864545E+01 -4.01229041E-01  7.65383191E+00
  15   15   15     Br   35  --   2.38943192E+02  3.40495090E+01  4.94781224E-01  7.62360027E+00
  16   16   16     Br   35  --   2.33564661E+02  3.61189471E+01 -3.29479419E-01  7.65865506E+00
  17   17   17     Br   35  --   2.51632660E+02  3.41984966E+01 -3.96673767E-01  7.63542358E+00
  18   18   18     Br   35  --   2.36984056E+02  4.06892591E+01  7.85482480E-02  7.66854747E+00
  19   19   19     Br   35  --   2.61583837E+02  3.42926043E+01 -2.97970085E-01  7.64866007E+00
  20   20   20     Br   35  --   2.51710572E+02  3.40821177E+01  2.11508701E+00  7.62303300E+00
  21   21   21     Br   35  --   2.23266167E+02  3.55937244E+01  3.50214221E-01  7.60921355E+00
  22   22   22     Br   35  --   2.40164941E+02  3.70198972E+01 -2.46606470E+00  7.65069047E+00
  23   23   23     Br   35  --   2.52204796E+02  3.41227498E+01  2.72169842E-01  7.65423691E+00
  24   24   24     Br   35  --   2.53445611E+02  3.41715694E+01  2.48251837E-02  7.67268132E+00
  25   25   25     Br   35  --   2.23388813E+02  3.45066193E+01  6.04534670E-01  7.61030446E+00
  26   26   26     Br   35  --   2.53518552E+02  3.59688154E+01  5.92469911E-02  7.62476605E+00
  27   27   27     Br   35  --   2.40428540E+02  3.58957246E+01  3.43906640E-01  7.67080362E+00
  28   28   28     Br   35  --   2.57598113E+02  3.48542897E+01  4.78782322E-02  7.63777675E+00
  29   29   29     Br   35  --   2.36820028E+02  3.66473279E+01  4.76438981E-01  7.66082269E+00
  30   30   30     Br   35  --   2.54539589E+02  3.49490872E+01 -1.12378608E-01  7.64263626E+00
  31   31   31     Br   35  --   2.39230752E+02  3.42064608E+01  3.24482375E+00  7.61545831E+00
  32   32   32     Br   35  --   2.23595848E+02  3.40666720E+01 -5.55330472E-01  7.64836856E+00
  33   33   33     Br   35  --   2.55441617E+02  3.41796976E+01  2.31149374E-01  7.66497361E+00
  34   34   34     Br   35  --   2.47557521E+02  3.41344166E+01  4.27119166E-01  7.65877521E+00
  35   35   35     Br   35  --   2.55065994E+02  3.43361169E+01 -1.26745376E-01  7.67991803E+00
  36   36   36     Br   35  --   2.22739614E+02  3.46135205E+01 -1.58261670E+00  7.64571101E+00
  37   37   37     Br   35  --   2.36240433E+02  3.42411284E+01 -1.61597669E-01  7.62248636E+00
  38   38   38     Br   35  --   2.32487497E+02  3.46584986E+01  7.81785205E-01  7.65453949E+00
  39   39   39     Br   35  --   2.57803644E+02  3.43879667E+01  6.70903139E-01  7.65290983E+00
  40   40   40     Br   35  --   2.36265927E+02  3.53062717E+01 -5.74230711E-01  7.66950094E+00
  41   41   41     Br   35  --   2.58132589E+02  3.40945090E+01 -5.38702567E-02  7.64065351E+00
  42   42   42     Br   35  --   2.50248080E+02  3.42498641E+01 -5.68593783E-01  7.61301375E+00
  43   43   43     Br   35  --   2.22839959E+02  3.40111208E+01 -1.15823110E-02  7.61057532E+00
  44   44   44     Br   35  --   2.46020406E+02  4.19452501E+01  3.53318649E-02  7.65879799E+00
  45   45   45     Br   35  --   2.46439096E+02  3.47599723E+01 -5.47213109E-01  7.64631560E+00
  46   46   46     Br   35  --   2.54556221E+02  3.47553914E+01  3.95782975E-01  7.67291802E+00
  47   47   47     Br   35  --   2.22413349E+02  3.89711045E+01  8.67106810E-02  7.60445498E+00
  48   48   48     Br   35  --   2.53067663E+02  3.54689040E+01  4.23915047E-01  7.62294339E+00
  49   49   49     Sn   50  --   1.55414445E+02  6.98552995E+01 -2.08872425E+00  1.28029785E+01
  50   50   50     Sn   50  --   1.55297459E+02  4.93580035E+01 -4.40297536E-01  1.28049823E+01
  51   51   51     Sn   50  --   1.53302598E+02  4.72761533E+01 -5.04273572E-01  1.28018181E+01
  52   52   52     Sn   50  --   1.54175553E+02  4.68999412E+01 -2.19638953E-02  1.28050445E+01
  53   53   53     Gd   64  --   1.15762976E+02  6.59359966E+01  1.65329016E+00  1.59798893E+01
  54   54   54     Gd   64  --   1.15985009E+02  5.99374370E+01 -5.33476903E-01  1.59791299E+01
  55   55   55     Gd   64  --   1.15788239E+02  5.94688856E+01 -6.71642591E-01  1.59805634E+01
  56   56   56     Gd   64  --   1.17121608E+02  5.91770621E+01 -9.94304388E-01  1.59689536E+01
  57   57   57     Ho   67  --   1.06174296E+02  6.29588919E+01 -4.47965300E-01  7.03595312E+00
  58   58   58     Ho   67  --   1.06170280E+02  6.11811844E+01 -2.15999995E-01  7.03747909E+00
  59   59   59     Ho   67  --   1.07954064E+02  6.79085680E+01 -9.62326630E-01  7.02952292E+00
  60   60   60     Ho   67  --   1.06366125E+02  6.26279303E+01 -3.33550529E-01  7.03772704E+00
------------------------------------------------------------------------------------------------
  Sum                            1.24925912E+04  2.34335903E+03  4.80815388E-12  5.16000001E+02
```

critic2 took 16.5 s, reading the grids included, with 16 threads (AMD EPYC).

The basins hold 516.000 of the cell's 516 valence electrons, and fill 1851.21 of its 1851.21 Å³. An atom's charge is the valence count that the calculation gives it, less the electrons N in its basin. Its radius is that of a sphere of the basin's volume.

The moments are sums of VASP's spin density in soft-edged spheres round the atoms, as large as can be without overlapping (radii Gd 1.27 Å). They miss the spin between the spheres, so they can lie below VASP's projected moments.

| Site | Atoms | Fractional position | Valence | N | Charge (e) | Volume (Å³) | Radius (Å) | Moment in a sphere (μB) |
| --- | --- | --- | --- | --- | --- | --- | --- | --- |
| Gd1 | 1 | 0.971 0.449 0.622 | 18 | 15.980 | +2.020 | 17.15 | 1.60 | +7.03 |
| Gd2 | 1 | 0.775 0.301 0.382 | 18 | 15.979 | +2.021 | 17.19 | 1.60 | +7.03 |
| Gd3 | 1 | 0.277 0.801 0.380 | 18 | 15.981 | +2.019 | 17.16 | 1.60 | +7.03 |
| Gd4 | 1 | 0.483 0.841 0.865 | 18 | 15.969 | +2.031 | 17.36 | 1.61 | +7.02 |
| Ho1 | 1 | 0.772 0.408 0.135 | 9 | 7.036 | +1.964 | 15.73 | 1.55 | 0.00 |
| Ho2 | 1 | 0.026 0.662 0.135 | 9 | 7.037 | +1.963 | 15.73 | 1.55 | 0.00 |
| Ho3 | 1 | 0.472 0.950 0.618 | 9 | 7.029 | +1.971 | 16.00 | 1.56 | 0.00 |
| Ho4 | 1 | 0.520 0.156 0.134 | 9 | 7.038 | +1.962 | 15.76 | 1.56 | 0.00 |
| Sc1 | 1 | 0.222 0.585 0.861 | 11 | 9.082 | +1.918 | 10.64 | 1.36 | 0.00 |
| Sc2 | 1 | 0.976 0.341 0.861 | 11 | 9.081 | +1.919 | 10.66 | 1.37 | 0.00 |
| Sc3 | 1 | 0.273 0.909 0.140 | 11 | 9.085 | +1.915 | 10.55 | 1.36 | 0.00 |
| Sc4 | 1 | 0.729 0.094 0.860 | 11 | 9.083 | +1.917 | 10.65 | 1.36 | 0.00 |
| Sn1 | 1 | 0.199 0.704 0.614 | 14 | 12.803 | +1.197 | 23.03 | 1.76 | 0.00 |
| Sn2 | 1 | 0.053 0.546 0.388 | 14 | 12.805 | +1.195 | 23.01 | 1.76 | 0.00 |
| Sn3 | 1 | 0.695 0.203 0.615 | 14 | 12.802 | +1.198 | 22.72 | 1.76 | 0.00 |
| Sn4 | 1 | 0.554 0.046 0.387 | 14 | 12.805 | +1.195 | 22.85 | 1.76 | 0.00 |
| Br1 | 1 | 0.088 0.316 0.729 | 7 | 7.658 | -0.658 | 34.94 | 2.03 | -0.01 |
| Br2 | 1 | 0.590 0.675 0.902 | 7 | 7.656 | -0.656 | 39.11 | 2.11 | -0.01 |
| Br3 | 1 | 0.658 0.433 0.274 | 7 | 7.669 | -0.669 | 35.56 | 2.04 | -0.01 |
| Br4 | 1 | 0.393 0.311 0.088 | 7 | 7.647 | -0.647 | 37.99 | 2.09 | 0.00 |
| Br5 | 1 | 0.580 0.372 0.641 | 7 | 7.623 | -0.623 | 35.20 | 2.03 | -0.02 |
| Br6 | 1 | 0.727 0.456 0.470 | 7 | 7.652 | -0.652 | 33.23 | 1.99 | -0.02 |
| Br7 | 1 | 0.615 0.245 0.816 | 7 | 7.645 | -0.645 | 36.56 | 2.06 | 0.00 |
| Br8 | 1 | 0.404 0.760 0.181 | 7 | 7.654 | -0.654 | 36.15 | 2.05 | 0.00 |
| Br9 | 1 | 0.871 0.375 0.994 | 7 | 7.672 | -0.672 | 37.45 | 2.08 | 0.00 |
| Br10 | 1 | 0.022 0.294 0.533 | 7 | 7.654 | -0.654 | 33.36 | 2.00 | -0.02 |
| Br11 | 1 | 0.165 0.378 0.361 | 7 | 7.624 | -0.624 | 35.41 | 2.04 | -0.02 |
| Br12 | 1 | 0.317 0.546 0.729 | 7 | 7.659 | -0.659 | 34.61 | 2.02 | -0.01 |
| Br13 | 1 | 0.336 0.436 0.907 | 7 | 7.635 | -0.635 | 37.29 | 2.07 | 0.00 |
| Br14 | 1 | 0.932 0.704 0.275 | 7 | 7.668 | -0.668 | 35.12 | 2.03 | -0.01 |
| Br15 | 1 | 0.645 0.566 0.095 | 7 | 7.649 | -0.649 | 38.76 | 2.10 | 0.00 |
| Br16 | 1 | 0.818 0.610 0.635 | 7 | 7.623 | -0.623 | 37.30 | 2.07 | -0.02 |
| Br17 | 1 | 0.987 0.720 0.470 | 7 | 7.609 | -0.609 | 33.08 | 1.99 | -0.01 |
| Br18 | 1 | 0.857 0.492 0.818 | 7 | 7.651 | -0.651 | 35.59 | 2.04 | 0.00 |
| Br19 | 1 | 0.148 0.506 0.183 | 7 | 7.654 | -0.654 | 37.37 | 2.07 | 0.00 |
| Br20 | 1 | 0.125 0.624 0.995 | 7 | 7.673 | -0.673 | 37.56 | 2.08 | 0.00 |
| Br21 | 1 | 0.263 0.531 0.534 | 7 | 7.610 | -0.610 | 33.10 | 1.99 | -0.01 |
| Br22 | 1 | 0.432 0.641 0.366 | 7 | 7.625 | -0.625 | 37.57 | 2.08 | -0.02 |
| Br23 | 1 | 0.600 0.822 0.723 | 7 | 7.671 | -0.671 | 35.63 | 2.04 | -0.02 |
| Br24 | 1 | 0.092 0.189 0.900 | 7 | 7.638 | -0.638 | 38.17 | 2.09 | 0.00 |
| Br25 | 1 | 0.161 0.933 0.271 | 7 | 7.661 | -0.661 | 35.09 | 2.03 | -0.01 |
| Br26 | 1 | 0.911 0.819 0.089 | 7 | 7.643 | -0.643 | 37.72 | 2.08 | 0.00 |
| Br27 | 1 | 0.093 0.874 0.643 | 7 | 7.615 | -0.615 | 35.45 | 2.04 | 0.00 |
| Br28 | 1 | 0.226 0.956 0.469 | 7 | 7.648 | -0.648 | 33.13 | 1.99 | -0.01 |
| Br29 | 1 | 0.103 0.735 0.816 | 7 | 7.665 | -0.665 | 37.85 | 2.08 | -0.01 |
| Br30 | 1 | 0.902 0.252 0.180 | 7 | 7.659 | -0.659 | 36.68 | 2.06 | 0.00 |
| Br31 | 1 | 0.378 0.877 0.006 | 7 | 7.680 | -0.680 | 37.80 | 2.08 | -0.01 |
| Br32 | 1 | 0.522 0.796 0.532 | 7 | 7.646 | -0.646 | 33.01 | 1.99 | -0.01 |
| Br33 | 1 | 0.668 0.878 0.361 | 7 | 7.622 | -0.622 | 35.01 | 2.03 | -0.02 |
| Br34 | 1 | 0.811 0.049 0.727 | 7 | 7.654 | -0.654 | 34.45 | 2.02 | 0.00 |
| Br35 | 1 | 0.861 0.948 0.908 | 7 | 7.653 | -0.653 | 38.20 | 2.09 | -0.01 |
| Br36 | 1 | 0.432 0.203 0.274 | 7 | 7.670 | -0.670 | 35.01 | 2.03 | -0.01 |
| Br37 | 1 | 0.143 0.056 0.098 | 7 | 7.641 | -0.641 | 38.25 | 2.09 | 0.00 |
| Br38 | 1 | 0.317 0.107 0.634 | 7 | 7.613 | -0.613 | 37.08 | 2.07 | 0.00 |
| Br39 | 1 | 0.485 0.218 0.469 | 7 | 7.611 | -0.611 | 33.02 | 1.99 | -0.01 |
| Br40 | 1 | 0.362 0.004 0.822 | 7 | 7.659 | -0.659 | 36.46 | 2.06 | -0.01 |
| Br41 | 1 | 0.635 0.000 0.185 | 7 | 7.646 | -0.646 | 36.52 | 2.06 | 0.00 |
| Br42 | 1 | 0.631 0.126 0.995 | 7 | 7.673 | -0.673 | 37.72 | 2.08 | 0.00 |
| Br43 | 1 | 0.762 0.030 0.533 | 7 | 7.604 | -0.604 | 32.96 | 1.99 | 0.00 |
| Br44 | 1 | 0.933 0.141 0.367 | 7 | 7.623 | -0.623 | 37.50 | 2.08 | -0.02 |

For an error bar the charges were found again in r²SCAN+U with lighter settings: 500 eV, a 2×1×1 mesh, a grid of 80×192×216 points and no rVV10.

```
* Integrated atomic properties
# Integrable properties 1 to 4
# Id   cp   ncp   Name  Z   mult     Volume            Pop             Lap          electrons
  1    1    1      Sc   21  --   7.20168357E+01  1.88489650E+01 -4.39773191E-02  9.08303136E+00
  2    2    2      Sc   21  --   7.21687246E+01  1.89761557E+01 -1.58130072E-02  9.08200827E+00
  3    3    3      Sc   21  --   7.14211818E+01  1.83307826E+01 -2.39182670E-01  9.08588577E+00
  4    4    4      Sc   21  --   7.21061822E+01  1.89757370E+01 -1.39743755E-01  9.08363575E+00
  5    5    5      Br   35  --   2.35711792E+02  3.40344001E+01 -1.98923727E-01  7.65799614E+00
  6    6    6      Br   35  --   2.63857992E+02  3.41865724E+01  8.07464236E-02  7.65569912E+00
  7    7    7      Br   35  --   2.39906667E+02  3.42403382E+01  8.25637017E-01  7.66932223E+00
  8    8    8      Br   35  --   2.56265467E+02  3.41612755E+01 -1.17497130E-01  7.64605996E+00
  9    9    9      Br   35  --   2.37548553E+02  3.39377426E+01  1.07015802E-01  7.62393274E+00
  10   10   10     Br   35  --   2.24238392E+02  3.40101357E+01 -7.99513058E-01  7.65317791E+00
  11   11   11     Br   35  --   2.46616503E+02  3.59875385E+01 -4.20442832E-01  7.64442089E+00
  12   12   12     Br   35  --   2.43875644E+02  3.54157413E+01  1.28562828E+00  7.65385239E+00
  13   13   13     Br   35  --   2.52592769E+02  3.44765782E+01  7.96312567E-01  7.67123768E+00
  14   14   14     Br   35  --   2.25084173E+02  3.40901475E+01 -6.48231729E-02  7.65488259E+00
  15   15   15     Br   35  --   2.38937277E+02  3.42015435E+01 -1.28204361E-01  7.62474323E+00
  16   16   16     Br   35  --   2.33452620E+02  3.40173181E+01  8.97712764E-02  7.65828268E+00
  17   17   17     Br   35  --   2.51556035E+02  3.53030594E+01 -3.49511715E-01  7.63502633E+00
  18   18   18     Br   35  --   2.36868201E+02  3.40449889E+01  2.42707619E+00  7.66798852E+00
  19   19   19     Br   35  --   2.61500260E+02  3.39981848E+01 -5.72452316E-01  7.64786769E+00
  20   20   20     Br   35  --   2.51724411E+02  3.42591932E+01  1.03747113E+00  7.62425577E+00
  21   21   21     Br   35  --   2.23256570E+02  3.41890699E+01 -7.28381699E-02  7.61037985E+00
  22   22   22     Br   35  --   2.40085696E+02  3.39885996E+01  4.37434883E-01  7.65035777E+00
  23   23   23     Br   35  --   2.52140244E+02  3.44395835E+01 -3.42175182E-01  7.65367020E+00
  24   24   24     Br   35  --   2.53322948E+02  3.94132285E+01  4.74767245E+00  7.67227653E+00
  25   25   25     Br   35  --   2.23381641E+02  3.56166909E+01  5.72416495E-01  7.61151336E+00
  26   26   26     Br   35  --   2.53535321E+02  3.43244696E+01  1.09688923E+00  7.62606307E+00
  27   27   27     Br   35  --   2.40341683E+02  3.49429767E+01  1.47069663E-01  7.67087742E+00
  28   28   28     Br   35  --   2.57520513E+02  3.40022277E+01  2.01175101E-01  7.63740685E+00
  29   29   29     Br   35  --   2.36737361E+02  3.48072991E+01  5.74595498E-01  7.66089876E+00
  30   30   30     Br   35  --   2.54466145E+02  3.46507240E+01 -3.12078591E+00  7.64211217E+00
  31   31   31     Br   35  --   2.39221307E+02  3.40972171E+01  1.53769661E-01  7.61602499E+00
  32   32   32     Br   35  --   2.23558172E+02  3.43120835E+01  2.93575499E-02  7.64928745E+00
  33   33   33     Br   35  --   2.55384287E+02  3.50147513E+01 -1.58938282E+00  7.66510965E+00
  34   34   34     Br   35  --   2.47485376E+02  3.44318170E+01 -9.23005809E-01  7.65806907E+00
  35   35   35     Br   35  --   2.54961537E+02  3.41014326E+01 -1.43799541E-01  7.68001569E+00
  36   36   36     Br   35  --   2.22697564E+02  3.67332970E+01 -9.95032295E-02  7.64635963E+00
  37   37   37     Br   35  --   2.36229479E+02  3.39922858E+01  9.52580002E-02  7.62356507E+00
  38   38   38     Br   35  --   2.32381808E+02  3.43206091E+01 -8.63010735E-01  7.65415340E+00
  39   39   39     Br   35  --   2.57726963E+02  4.00578835E+01 -3.52199343E-01  7.65281258E+00
  40   40   40     Br   35  --   2.36150509E+02  3.41596505E+01  1.42555856E-01  7.66899666E+00
  41   41   41     Br   35  --   2.58064216E+02  3.41750464E+01  4.22342030E-01  7.64014720E+00
  42   42   42     Br   35  --   2.50247999E+02  3.40276618E+01  4.16571651E-03  7.61346472E+00
  43   43   43     Br   35  --   2.22829874E+02  3.47462658E+01  2.26023058E-01  7.61175627E+00
  44   44   44     Br   35  --   2.45931110E+02  3.41806009E+01  4.73800777E-01  7.65868062E+00
  45   45   45     Br   35  --   2.46358073E+02  4.73647153E+01 -2.96603875E+00  7.64583985E+00
  46   46   46     Br   35  --   2.54434236E+02  3.42189488E+01  2.08832981E+00  7.67235938E+00
  47   47   47     Br   35  --   2.22393619E+02  3.60120549E+01  7.31879990E-01  7.60517914E+00
  48   48   48     Br   35  --   2.53082379E+02  3.42607036E+01  4.55007095E-01  7.62411805E+00
  49   49   49     Sn   50  --   1.55344916E+02  4.80900956E+01 -6.86536059E-02  1.27994567E+01
  50   50   50     Sn   50  --   1.55217781E+02  5.03344866E+01 -1.24999269E+00  1.28013483E+01
  51   51   51     Sn   50  --   1.53237547E+02  4.74134457E+01 -2.86173190E-01  1.27981998E+01
  52   52   52     Sn   50  --   1.54105713E+02  4.64865706E+01  1.11403261E+00  1.28014357E+01
  53   53   53     Gd   64  --   1.15980601E+02  5.65279949E+01 -3.54163999E-01  1.59789077E+01
  54   54   54     Gd   64  --   1.16199979E+02  6.01040382E+01 -5.85428229E-01  1.59781274E+01
  55   55   55     Gd   64  --   1.16001609E+02  6.57181465E+01 -2.83029922E+00  1.59795512E+01
  56   56   56     Gd   64  --   1.17352614E+02  5.77419873E+01  2.53000289E-01  1.59680325E+01
  57   57   57     Ho   67  --   1.06458141E+02  6.31103372E+01 -7.05001163E-01  7.03848291E+00
  58   58   58     Ho   67  --   1.06457668E+02  8.53744865E+01 -2.94438952E-01  7.04006516E+00
  59   59   59     Ho   67  --   1.08207511E+02  5.88324879E+01  1.64638269E-01  7.03131908E+00
  60   60   60     Ho   67  --   1.06650822E+02  6.54339743E+01 -8.44097109E-01  7.04026806E+00
------------------------------------------------------------------------------------------------
  Sum                            1.24925912E+04  2.32124634E+03  3.32689432E-12  5.15999997E+02
```

critic2 took 9.4 s, reading the grids included, with 16 threads (AMD EPYC).

Then they were found with those settings in the hybrid HSE06, with no U.

```
       N       E                     dE             d eps       ncg     rms          rms(c)
DAV:   1    -0.377400649138E+03   -0.37740E+03   -0.13702E+01  4320   0.132E+01    0.875E+01
DAV:   2    -0.377544987817E+03   -0.14434E+00   -0.13396E+00  5280   0.494E+00    0.626E+01
DAV:   3    -0.377541123682E+03    0.38641E-02   -0.12717E-01  5010   0.138E+00    0.446E+01
DAV:   4    -0.377540747795E+03    0.37589E-03   -0.38873E-02  4260   0.669E-01    0.327E+01
DAV:   5    -0.377540791943E+03   -0.44148E-04   -0.16226E-02  2760   0.431E-01    0.243E+01
DAV:   6    -0.377540903673E+03   -0.11173E-03   -0.10651E-02  2565   0.452E-01    0.181E+01
DAV:   7    -0.377541135103E+03   -0.23143E-03   -0.76569E-03  2460   0.492E-01    0.135E+01
DAV:   8    -0.377541488260E+03   -0.35316E-03   -0.64444E-03  2460   0.506E-01    0.101E+01
DAV:   9    -0.377541927897E+03   -0.43964E-03   -0.56878E-03  2400   0.507E-01    0.759E+00
DAV:  10    -0.377542303968E+03   -0.37607E-03   -0.40020E-03  2145   0.489E-01    0.570E+00
DAV:  11    -0.377542628029E+03   -0.32406E-03   -0.31759E-03  2085   0.485E-01    0.427E+00
DAV:  12    -0.377542914974E+03   -0.28695E-03   -0.27050E-03  1965   0.460E-01    0.320E+00
DAV:  13    -0.377543163830E+03   -0.24886E-03   -0.22942E-03  1950   0.454E-01    0.240E+00
DAV:  14    -0.377543363441E+03   -0.19961E-03   -0.18202E-03  1740   0.416E-01
   1 F= -.37754336E+03 E0= -.37754336E+03  d E =-.776367E-27  mag=    28.0000
```

```
* Integrated atomic properties
# Integrable properties 1 to 4
# Id   cp   ncp   Name  Z   mult     Volume            Pop             Lap          electrons
  1    1    1      Sc   21  --   7.14314265E+01  1.87991606E+01 -6.75853183E-02  9.03385857E+00
  2    2    2      Sc   21  --   7.15804838E+01  1.89262265E+01 -5.26072164E-02  9.03275009E+00
  3    3    3      Sc   21  --   7.08599890E+01  1.82815770E+01 -1.90565391E-01  9.03723512E+00
  4    4    4      Sc   21  --   7.15231306E+01  1.89259219E+01 -9.91804928E-02  9.03446253E+00
  5    5    5      Br   35  --   2.35987374E+02  3.40478918E+01 -1.73157421E-01  7.67179747E+00
  6    6    6      Br   35  --   2.63996022E+02  3.41962944E+01  7.55714228E-02  7.66626269E+00
  7    7    7      Br   35  --   2.40013194E+02  3.42459109E+01  7.83178488E-01  7.67432945E+00
  8    8    8      Br   35  --   2.56240035E+02  3.41634198E+01 -5.99105112E-02  7.64856535E+00
  9    9    9      Br   35  --   2.37763399E+02  3.39463365E+01  7.63895634E-02  7.63212380E+00
  10   10   10     Br   35  --   2.24389351E+02  3.40176694E+01 -8.07413362E-01  7.65971048E+00
  11   11   11     Br   35  --   2.46865630E+02  3.60030592E+01 -4.60080212E-01  7.66074247E+00
  12   12   12     Br   35  --   2.43954289E+02  3.54244725E+01  1.02482164E+00  7.66245365E+00
  13   13   13     Br   35  --   2.52635378E+02  3.44855873E+01  7.91904062E-01  7.68074972E+00
  14   14   14     Br   35  --   2.25253395E+02  3.40977980E+01 -4.26758356E-02  7.66176708E+00
  15   15   15     Br   35  --   2.39133201E+02  3.42097357E+01 -1.39144571E-01  7.63200048E+00
  16   16   16     Br   35  --   2.33693147E+02  3.40308740E+01  4.45958252E-02  7.67188866E+00
  17   17   17     Br   35  --   2.51810386E+02  3.53188788E+01 -3.34362065E-01  7.65167382E+00
  18   18   18     Br   35  --   2.36935111E+02  3.40507411E+01  2.32923316E+00  7.67320775E+00
  19   19   19     Br   35  --   2.61490764E+02  3.40005088E+01 -4.76030690E-01  7.65046863E+00
  20   20   20     Br   35  --   2.51996248E+02  3.42679536E+01  1.01656224E+00  7.63247853E+00
  21   21   21     Br   35  --   2.23495003E+02  3.41990231E+01 -7.70124080E-02  7.61936233E+00
  22   22   22     Br   35  --   2.40259881E+02  3.40033717E+01  4.23879777E-01  7.66571476E+00
  23   23   23     Br   35  --   2.52139035E+02  3.44422845E+01 -4.56687642E-01  7.65622822E+00
  24   24   24     Br   35  --   2.53346327E+02  3.94221247E+01  4.65868715E+00  7.68149678E+00
  25   25   25     Br   35  --   2.23630112E+02  3.56267255E+01  5.58345635E-01  7.62064927E+00
  26   26   26     Br   35  --   2.53820367E+02  3.43332778E+01  1.00774094E+00  7.63398614E+00
  27   27   27     Br   35  --   2.40462923E+02  3.49486986E+01  9.49111232E-02  7.67656134E+00
  28   28   28     Br   35  --   2.57802503E+02  3.40179805E+01  1.88766701E-01  7.65416205E+00
  29   29   29     Br   35  --   2.37015249E+02  3.48207849E+01  3.71541624E-01  7.67408455E+00
  30   30   30     Br   35  --   2.54563371E+02  3.46595852E+01 -2.91486915E+00  7.65126485E+00
  31   31   31     Br   35  --   2.39450630E+02  3.41050164E+01  1.41664294E-01  7.62323180E+00
  32   32   32     Br   35  --   2.23699062E+02  3.43188485E+01  1.99394269E-02  7.65513238E+00
  33   33   33     Br   35  --   2.55586884E+02  3.50245978E+01 -1.45217112E+00  7.67555099E+00
  34   34   34     Br   35  --   2.47457512E+02  3.44341404E+01 -8.25243429E-01  7.66029121E+00
  35   35   35     Br   35  --   2.55015731E+02  3.41108544E+01 -2.22772476E-01  7.68984551E+00
  36   36   36     Br   35  --   2.22841738E+02  3.67402201E+01 -5.12934122E-02  7.65230466E+00
  37   37   37     Br   35  --   2.36408721E+02  3.40006066E+01  5.23092902E-02  7.63106582E+00
  38   38   38     Br   35  --   2.32626504E+02  3.43340403E+01 -8.09534043E-01  7.66756829E+00
  39   39   39     Br   35  --   2.57886559E+02  4.00676961E+01 -3.84450489E-01  7.66340249E+00
  40   40   40     Br   35  --   2.36211039E+02  3.41653543E+01  1.07189307E-01  7.67421495E+00
  41   41   41     Br   35  --   2.58191061E+02  3.41840830E+01  4.67245372E-01  7.64964454E+00
  42   42   42     Br   35  --   2.50514676E+02  3.40356076E+01  1.30346889E-02  7.62107652E+00
  43   43   43     Br   35  --   2.23073597E+02  3.47562626E+01  1.95374969E-01  7.62094638E+00
  44   44   44     Br   35  --   2.46018845E+02  3.41900047E+01  4.78091744E-01  7.66862188E+00
  45   45   45     Br   35  --   2.46432218E+02  4.73737932E+01 -2.92793090E+00  7.65511312E+00
  46   46   46     Br   35  --   2.54471507E+02  3.42276253E+01  2.04345735E+00  7.68157349E+00
  47   47   47     Br   35  --   2.22641533E+02  3.60214180E+01  7.48184167E-01  7.61373414E+00
  48   48   48     Br   35  --   2.53362862E+02  3.42692863E+01  4.56159474E-01  7.63198965E+00
  49   49   49     Sn   50  --   1.54190293E+02  4.80607768E+01 -1.68441694E-01  1.27703501E+01
  50   50   50     Sn   50  --   1.54075510E+02  5.03053563E+01 -9.07419367E-01  1.27721631E+01
  51   51   51     Sn   50  --   1.52094592E+02  4.73840715E+01 -2.66516163E-01  1.27692018E+01
  52   52   52     Sn   50  --   1.52977283E+02  4.64575613E+01  1.15656690E+00  1.27725210E+01
  53   53   53     Gd   64  --   1.15879524E+02  5.65148157E+01 -3.14463610E-01  1.59658613E+01
  54   54   54     Gd   64  --   1.16111032E+02  6.00914449E+01 -5.84998997E-01  1.59655453E+01
  55   55   55     Gd   64  --   1.15908418E+02  6.57050903E+01 -2.37902947E+00  1.59667793E+01
  56   56   56     Gd   64  --   1.17353551E+02  5.77305712E+01  3.12327402E-01  1.59572317E+01
  57   57   57     Ho   67  --   1.06569546E+02  6.31039113E+01 -7.33165374E-01  7.03219189E+00
  58   58   58     Ho   67  --   1.06559045E+02  8.53676242E+01 -5.48903469E-01  7.03368906E+00
  59   59   59     Ho   67  --   1.08144179E+02  5.88243641E+01  1.82352494E-01  7.02323953E+00
  60   60   60     Ho   67  --   1.06750832E+02  6.54273631E+01 -8.92409935E-01  7.03387838E+00
------------------------------------------------------------------------------------------------
  Sum                            1.24925912E+04  2.32124628E+03  1.35876865E-11  5.15999997E+02
```

The error bar is the root of the sum of the squares of the two changes in each element's mean. It covers the settings and the choice between these two functionals, and not the choice of how to divide space.

| Element | First run (e) | Lighter settings (e) | HSE06 (e) | ± |
| --- | --- | --- | --- | --- |
| Gd | +2.023 | +2.024 | +2.036 | 0.012 |
| Ho | +1.965 | +1.962 | +1.969 | 0.007 |
| Sc | +1.917 | +1.916 | +1.965 | 0.049 |
| Sn | +1.196 | +1.200 | +1.229 | 0.029 |
| Br | -0.646 | -0.646 | -0.655 | 0.009 |

Hirshfeld's rule divides space otherwise. It shares the density at each point among the atoms in proportion to their free, neutral densities, and usually gives smaller charges. Here it was applied to the smooth valence density of the first run.

```
* Integrated atomic properties
# Integrable properties 1 to 4
# Id   cp   ncp   Name  Z   mult     Volume            Pop             Lap          electrons
  1    1    1      Sc   21  --   1.92364198E+02  1.99185717E+01  2.98845505E+00  1.06394030E+01
  2    2    2      Sc   21  --   1.92689395E+02  1.99126651E+01  2.99578212E+00  1.06368707E+01
  3    3    3      Sc   21  --   1.89151757E+02  2.08385059E+01  2.98799304E+00  1.06460161E+01
  4    4    4      Sc   21  --   1.92713376E+02  2.02102936E+01  2.99160098E+00  1.06395199E+01
  5    5    5      Br   35  --   1.97094596E+02  3.69403001E+01 -1.05145988E+00  7.13513398E+00
  6    6    6      Br   35  --   2.15252882E+02  3.42146402E+01 -1.02758002E+00  7.12797246E+00
  7    7    7      Br   35  --   1.99215574E+02  3.83781397E+01 -9.99522889E-01  7.16024339E+00
  8    8    8      Br   35  --   2.13465569E+02  3.37043437E+01 -8.78937968E-01  7.15968601E+00
  9    9    9      Br   35  --   2.01483639E+02  3.69203058E+01 -8.89226109E-01  7.16121053E+00
  10   10   10     Br   35  --   1.89715157E+02  3.37684887E+01 -1.03268272E+00  7.13678086E+00
  11   11   11     Br   35  --   2.05849424E+02  3.35694595E+01 -1.02795037E+00  7.11257772E+00
  12   12   12     Br   35  --   2.02159719E+02  3.36273598E+01 -1.00983573E+00  7.11923112E+00
  13   13   13     Br   35  --   2.05855955E+02  3.60726023E+01 -9.89009979E-01  7.16517461E+00
  14   14   14     Br   35  --   1.90271054E+02  3.43577703E+01 -1.03280068E+00  7.13907862E+00
  15   15   15     Br   35  --   2.02219849E+02  3.35737596E+01 -8.92967659E-01  7.15899242E+00
  16   16   16     Br   35  --   1.94590404E+02  3.55798140E+01 -1.05245575E+00  7.13521964E+00
  17   17   17     Br   35  --   2.10944383E+02  3.36644530E+01 -9.91555449E-01  7.11797397E+00
  18   18   18     Br   35  --   1.96497906E+02  4.01721481E+01 -1.00330755E+00  7.15943297E+00
  19   19   19     Br   35  --   2.15999379E+02  3.37970603E+01 -8.90195580E-01  7.15631160E+00
  20   20   20     Br   35  --   2.14629615E+02  3.36225181E+01 -8.50570129E-01  7.17419461E+00
  21   21   21     Br   35  --   1.90376580E+02  3.50938462E+01 -9.55793986E-01  7.12061005E+00
  22   22   22     Br   35  --   1.99651161E+02  3.64503125E+01 -1.07656471E+00  7.09832002E+00
  23   23   23     Br   35  --   2.09022025E+02  3.36190796E+01 -9.11709819E-01  7.15408391E+00
  24   24   24     Br   35  --   2.06334898E+02  3.36549217E+01 -9.86957887E-01  7.16570712E+00
  25   25   25     Br   35  --   1.90343956E+02  3.40062387E+01 -9.56078535E-01  7.12117236E+00
  26   26   26     Br   35  --   2.15516912E+02  3.55069509E+01 -8.60771807E-01  7.17364205E+00
  27   27   27     Br   35  --   1.98865284E+02  3.53727992E+01 -1.01524607E+00  7.15897339E+00
  28   28   28     Br   35  --   2.14326401E+02  3.43150012E+01 -1.00272721E+00  7.11497376E+00
  29   29   29     Br   35  --   1.97252583E+02  3.61058488E+01 -1.05714214E+00  7.13487346E+00
  30   30   30     Br   35  --   2.12134112E+02  3.44342150E+01 -9.40166238E-01  7.13772533E+00
  31   31   31     Br   35  --   2.04206961E+02  3.37590136E+01 -8.09667707E-01  7.17270535E+00
  32   32   32     Br   35  --   1.90326617E+02  3.35564543E+01 -9.81692610E-01  7.14869717E+00
  33   33   33     Br   35  --   2.08724878E+02  3.36262041E+01 -1.05450390E+00  7.12722379E+00
  34   34   34     Br   35  --   2.04750005E+02  3.36154325E+01 -9.46370466E-01  7.14383304E+00
  35   35   35     Br   35  --   2.05247578E+02  3.37915039E+01 -1.06973600E+00  7.15222247E+00
  36   36   36     Br   35  --   1.89961043E+02  3.41079851E+01 -9.66442513E-01  7.14924009E+00
  37   37   37     Br   35  --   2.00500498E+02  3.37682008E+01 -8.87576888E-01  7.16069834E+00
  38   38   38     Br   35  --   1.94783811E+02  3.41386754E+01 -1.00383118E+00  7.14697773E+00
  39   39   39     Br   35  --   2.12303306E+02  3.38499788E+01 -1.01243441E+00  7.13086803E+00
  40   40   40     Br   35  --   1.95982574E+02  3.47893448E+01 -9.98542285E-01  7.16053959E+00
  41   41   41     Br   35  --   2.14141214E+02  3.35759865E+01 -9.43003289E-01  7.13217124E+00
  42   42   42     Br   35  --   2.15315923E+02  3.38170220E+01 -7.74228156E-01  7.18459810E+00
  43   43   43     Br   35  --   1.89953788E+02  3.35106354E+01 -9.57242336E-01  7.12150648E+00
  44   44   44     Br   35  --   2.03194551E+02  4.13883811E+01 -1.06494691E+00  7.11817695E+00
  45   45   45     Br   35  --   2.05553414E+02  3.42337785E+01 -9.66250954E-01  7.13041249E+00
  46   46   46     Br   35  --   2.06971532E+02  3.42399684E+01 -9.84507028E-01  7.16696641E+00
  47   47   47     Br   35  --   1.90909315E+02  3.84931702E+01 -8.96826673E-01  7.13288838E+00
  48   48   48     Br   35  --   2.15298776E+02  3.50065148E+01 -8.58975624E-01  7.17125674E+00
  49   49   49     Sn   50  --   2.22640503E+02  7.07189689E+01  1.65515565E+00  1.36520091E+01
  50   50   50     Sn   50  --   2.22282622E+02  5.02167789E+01  1.65053375E+00  1.36502958E+01
  51   51   51     Sn   50  --   2.20261577E+02  4.81428966E+01  1.67504996E+00  1.36539041E+01
  52   52   52     Sn   50  --   2.20675760E+02  4.77610836E+01  1.65685988E+00  1.36524350E+01
  53   53   53     Gd   64  --   2.33586224E+02  6.76217753E+01  3.29973051E+00  1.76177997E+01
  54   54   54     Gd   64  --   2.35182455E+02  6.16225953E+01  3.29867078E+00  1.76154479E+01
  55   55   55     Gd   64  --   2.34170445E+02  6.11553140E+01  3.30840335E+00  1.76178120E+01
  56   56   56     Gd   64  --   2.70761158E+02  6.08205978E+01  3.19116189E+00  1.75652222E+01
  57   57   57     Ho   67  --   2.37397247E+02  6.44439472E+01  2.69321895E+00  8.51268848E+00
  58   58   58     Ho   67  --   2.38618595E+02  6.26625305E+01  2.68711598E+00  8.51307358E+00
  59   59   59     Ho   67  --   2.13671089E+02  6.94133571E+01  2.79673245E+00  8.52491121E+00
  60   60   60     Ho   67  --   2.39230007E+02  6.41085188E+01  2.68353144E+00  8.51231366E+00
------------------------------------------------------------------------------------------------
  Sum                            1.24925912E+04  2.34335903E+03  1.59046776E-09  5.16000001E+02
```

critic2 took 18.7 s, reading the grids included, with 16 threads (AMD EPYC).

| Element | Valence | Mean N | Hirshfeld charge (e) | Bader charge (e) |
| --- | --- | --- | --- | --- |
| Gd | 18 | 17.604 | +0.396 | +2.023 |
| Ho | 9 | 8.516 | +0.484 | +1.965 |
| Sc | 11 | 10.640 | +0.360 | +1.917 |
| Sn | 14 | 13.652 | +0.348 | +1.196 |
| Br | 7 | 7.144 | -0.144 | -0.646 |

The nominal charges are oxidation states that were assumed with the composition, and not calculated, so they need not be this structure's. Against them the mean Bader charges are Gd +2.02 for +3 (67%), Ho +1.96 for +3 (65%), Sc +1.92 for +3 (64%), Sn +1.20 for +2 (60%) and Br -0.65 for -1 (65%).

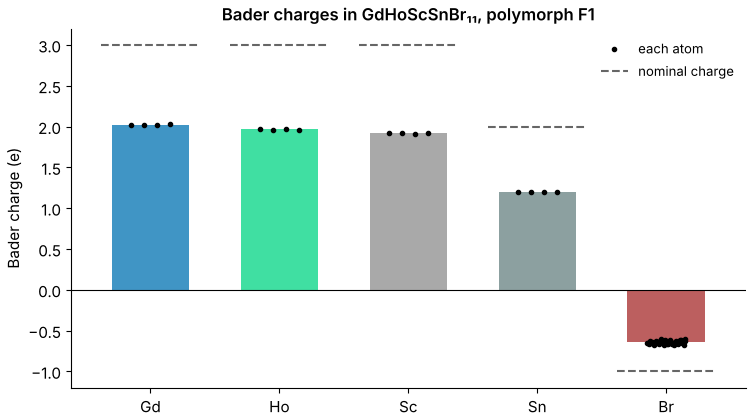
Ordering F1-156 (P1). The Bader charge of each atom (dots) and each element's mean (bars), with the assumed nominal charges (dashed).

Neighbours are pairs with no third atom in the sphere that they span, and within 1.2 times either atom's nearest distance, with each distance scaled by the two covalent radii. A contact with under a fifth of the density of the densest one between the same elements is left out, as is one whose line dips twice. Along each pair's straight line the density of all electrons was interpolated, and its least value found. That lies close to the bond critical point of an unbent bond. It is low where closed shells touch, and higher where electrons are shared. Its place divides the distance into two radii.

| Pair | Distance (Å) | In the cell | Least density (e/Å³) | First radius (Å) | Second radius (Å) |
| --- | --- | --- | --- | --- | --- |
| Sc1–Br12 | 2.621 | 1 | 0.327 | 1.15 | 1.47 |
| Sc4–Br34 | 2.621 | 1 | 0.327 | 1.15 | 1.47 |
| Sc3–Br25 | 2.623 | 1 | 0.326 | 1.15 | 1.47 |
| Sc2–Br1 | 2.625 | 1 | 0.326 | 1.16 | 1.47 |
| Sc2–Br9 | 2.650 | 1 | 0.284 | 1.19 | 1.46 |
| Sc1–Br20 | 2.651 | 1 | 0.283 | 1.19 | 1.46 |
| Sc3–Br31 | 2.656 | 1 | 0.281 | 1.20 | 1.46 |
| Sc3–Br37 | 2.660 | 1 | 0.300 | 1.17 | 1.49 |
| Sc3–Br41 | 2.662 | 1 | 0.299 | 1.17 | 1.49 |
| Sc4–Br42 | 2.662 | 1 | 0.276 | 1.20 | 1.46 |
| Sc3–Br26 | 2.664 | 1 | 0.297 | 1.17 | 1.49 |
| Sc4–Br40 | 2.665 | 1 | 0.298 | 1.17 | 1.49 |
| Sc1–Br13 | 2.666 | 1 | 0.298 | 1.17 | 1.49 |
| Sc4–Br35 | 2.667 | 1 | 0.296 | 1.17 | 1.49 |
| Sc1–Br2 | 2.668 | 1 | 0.295 | 1.17 | 1.49 |
| Sc2–Br24 | 2.668 | 1 | 0.297 | 1.17 | 1.49 |
| Sc3–Br8 | 2.670 | 1 | 0.294 | 1.17 | 1.50 |
| Sc2–Br13 | 2.673 | 1 | 0.294 | 1.18 | 1.50 |
| Sc2–Br7 | 2.677 | 1 | 0.291 | 1.18 | 1.50 |
| Sc4–Br24 | 2.677 | 1 | 0.291 | 1.18 | 1.50 |
| Sc1–Br18 | 2.680 | 1 | 0.289 | 1.18 | 1.50 |
| Sc2–Br18 | 2.681 | 1 | 0.289 | 1.18 | 1.50 |
| Sc1–Br29 | 2.682 | 1 | 0.287 | 1.18 | 1.50 |
| Sc4–Br7 | 2.683 | 1 | 0.287 | 1.18 | 1.50 |
| Ho2–Br14 | 2.758 | 1 | 0.325 | 1.30 | 1.46 |
| Ho1–Br3 | 2.760 | 1 | 0.324 | 1.30 | 1.46 |
| Ho4–Br42 | 2.760 | 1 | 0.299 | 1.32 | 1.44 |
| Ho4–Br36 | 2.763 | 1 | 0.322 | 1.30 | 1.46 |
| Ho2–Br20 | 2.766 | 1 | 0.295 | 1.33 | 1.44 |
| Ho1–Br9 | 2.771 | 1 | 0.292 | 1.33 | 1.44 |
| Ho3–Br27 | 2.771 | 1 | 0.321 | 1.30 | 1.47 |
| Ho4–Br37 | 2.778 | 1 | 0.312 | 1.31 | 1.47 |
| Ho2–Br15 | 2.779 | 1 | 0.311 | 1.31 | 1.47 |
| Ho2–Br26 | 2.779 | 1 | 0.311 | 1.31 | 1.47 |
| Ho3–Br38 | 2.780 | 1 | 0.316 | 1.31 | 1.47 |
| Ho1–Br4 | 2.781 | 1 | 0.309 | 1.31 | 1.47 |
| Ho4–Br4 | 2.782 | 1 | 0.309 | 1.31 | 1.47 |
| Ho1–Br15 | 2.785 | 1 | 0.306 | 1.31 | 1.48 |
| Ho1–Br19 | 2.790 | 1 | 0.304 | 1.31 | 1.48 |
| Ho1–Br30 | 2.790 | 1 | 0.304 | 1.31 | 1.48 |
| Ho2–Br19 | 2.790 | 1 | 0.304 | 1.31 | 1.48 |
| Ho2–Br8 | 2.791 | 1 | 0.303 | 1.31 | 1.48 |
| Ho4–Br41 | 2.792 | 1 | 0.303 | 1.31 | 1.48 |
| Ho4–Br30 | 2.794 | 1 | 0.302 | 1.31 | 1.48 |
| Ho3–Br43 | 2.855 | 1 | 0.268 | 1.34 | 1.51 |
| Ho3–Br32 | 2.855 | 1 | 0.270 | 1.34 | 1.51 |
| Ho3–Br23 | 2.954 | 1 | 0.212 | 1.39 | 1.57 |
| Ho3–Br28 | 2.984 | 1 | 0.202 | 1.37 | 1.61 |
| Ho3–Br34 | 3.013 | 1 | 0.187 | 1.39 | 1.63 |
| Gd4–Br23 | 2.797 | 1 | 0.312 | 1.34 | 1.45 |
| Gd4–Br31 | 2.798 | 1 | 0.288 | 1.34 | 1.45 |
| Gd1–Br5 | 2.822 | 1 | 0.301 | 1.35 | 1.47 |
| Gd1–Br16 | 2.822 | 1 | 0.301 | 1.35 | 1.47 |
| Gd3–Br22 | 2.823 | 1 | 0.301 | 1.36 | 1.47 |
| Gd3–Br33 | 2.824 | 1 | 0.299 | 1.36 | 1.47 |
| Gd2–Br11 | 2.825 | 1 | 0.299 | 1.36 | 1.47 |
| Gd2–Br44 | 2.833 | 1 | 0.295 | 1.36 | 1.47 |
| Gd4–Br35 | 2.842 | 1 | 0.286 | 1.36 | 1.48 |
| Gd4–Br2 | 2.849 | 1 | 0.281 | 1.37 | 1.48 |
| Gd4–Br40 | 2.852 | 1 | 0.280 | 1.37 | 1.48 |
| Gd4–Br29 | 2.861 | 1 | 0.275 | 1.37 | 1.49 |
| Gd2–Br6 | 2.890 | 1 | 0.262 | 1.36 | 1.53 |
| Gd3–Br28 | 2.894 | 1 | 0.260 | 1.36 | 1.53 |
| Gd1–Br10 | 2.897 | 1 | 0.259 | 1.36 | 1.54 |
| Gd2–Br39 | 2.903 | 1 | 0.254 | 1.36 | 1.54 |
| Gd3–Br17 | 2.918 | 1 | 0.245 | 1.37 | 1.55 |
| Gd1–Br21 | 2.920 | 1 | 0.245 | 1.37 | 1.55 |
| Gd3–Br14 | 2.985 | 1 | 0.208 | 1.40 | 1.58 |
| Gd2–Br36 | 2.994 | 1 | 0.204 | 1.41 | 1.59 |
| Gd1–Br12 | 2.997 | 1 | 0.204 | 1.41 | 1.59 |
| Gd2–Br3 | 2.997 | 1 | 0.203 | 1.41 | 1.59 |
| Gd1–Br1 | 3.010 | 1 | 0.199 | 1.41 | 1.60 |
| Gd3–Br32 | 3.011 | 1 | 0.200 | 1.42 | 1.60 |
| Gd3–Br25 | 3.013 | 1 | 0.197 | 1.42 | 1.60 |
| Gd2–Br10 | 3.027 | 1 | 0.193 | 1.42 | 1.60 |
| Gd1–Br6 | 3.030 | 1 | 0.192 | 1.42 | 1.61 |
| Sn2–Br11 | 2.840 | 1 | 0.281 | 1.33 | 1.51 |
| Sn4–Br33 | 2.842 | 1 | 0.279 | 1.34 | 1.51 |
| Sn1–Br17 | 2.845 | 1 | 0.274 | 1.31 | 1.54 |
| Sn3–Br5 | 2.846 | 1 | 0.277 | 1.34 | 1.51 |
| Sn1–Br27 | 2.850 | 1 | 0.276 | 1.34 | 1.51 |
| Sn4–Br44 | 2.853 | 1 | 0.275 | 1.34 | 1.51 |
| Sn2–Br21 | 2.854 | 1 | 0.270 | 1.31 | 1.54 |
| Sn3–Br38 | 2.859 | 1 | 0.272 | 1.34 | 1.52 |
| Sn3–Br39 | 2.859 | 1 | 0.268 | 1.34 | 1.52 |
| Sn4–Br43 | 2.861 | 1 | 0.266 | 1.32 | 1.54 |
| Sn1–Br16 | 2.869 | 1 | 0.267 | 1.35 | 1.52 |
| Sn2–Br22 | 2.871 | 1 | 0.266 | 1.35 | 1.52 |
| Sn2–Br6 | 3.050 | 1 | 0.195 | 1.43 | 1.62 |
| Sn1–Br32 | 3.058 | 1 | 0.192 | 1.44 | 1.62 |
| Sn4–Br28 | 3.062 | 1 | 0.191 | 1.44 | 1.62 |
| Sn3–Br10 | 3.063 | 1 | 0.191 | 1.44 | 1.62 |
| Sn1–Br21 | 3.090 | 1 | 0.181 | 1.48 | 1.61 |
| Sn4–Br39 | 3.095 | 1 | 0.180 | 1.49 | 1.61 |
| Sn2–Br17 | 3.101 | 1 | 0.178 | 1.49 | 1.61 |
| Sn3–Br43 | 3.104 | 1 | 0.177 | 1.49 | 1.61 |
| Sn3–Br34 | 3.320 | 1 | 0.119 | 1.63 | 1.69 |
| Sn3–Br1 | 3.354 | 1 | 0.112 | 1.64 | 1.71 |
| Sn4–Br36 | 3.361 | 1 | 0.111 | 1.65 | 1.71 |
| Sn2–Br3 | 3.368 | 1 | 0.109 | 1.65 | 1.72 |
| Sn4–Br25 | 3.375 | 1 | 0.108 | 1.65 | 1.72 |
| Sn1–Br23 | 3.377 | 1 | 0.107 | 1.65 | 1.72 |
| Sn2–Br14 | 3.389 | 1 | 0.106 | 1.66 | 1.73 |
| Sn1–Br12 | 3.398 | 1 | 0.104 | 1.67 | 1.73 |
| Gd2–Sn2 | 3.998 | 1 | 0.060 | 1.92 | 2.08 |
| Gd3–Sn4 | 3.999 | 1 | 0.060 | 1.92 | 2.08 |
| Gd1–Sn3 | 4.001 | 1 | 0.060 | 1.92 | 2.08 |

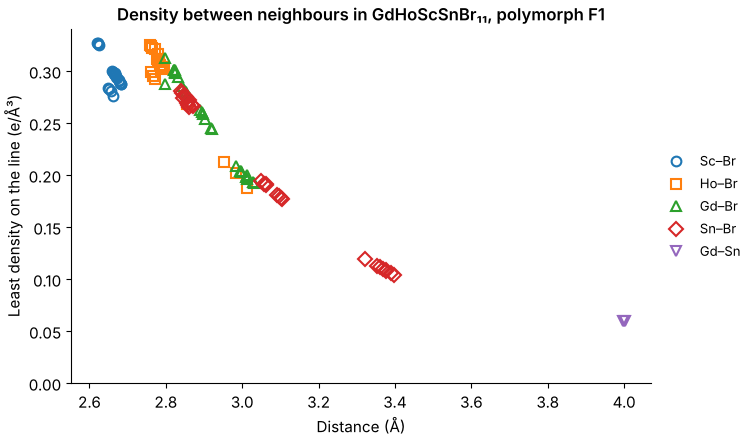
Ordering F1-156 (P1). The least electron density on the straight line between each pair of neighbours, against their distance.

This is the density in e/Å³ along the densest contact of each pair of elements, against the share of the way from the first atom to the second.

| Share | Sc–Br, 2.62 Å | Ho–Br, 2.76 Å | Gd–Br, 2.80 Å | Sn–Br, 2.84 Å | Gd–Sn, 4.00 Å |
| --- | --- | --- | --- | --- | --- |
| 0.15 | 7.75 | 23.9 | 22.5 | 19.5 | 5.37 |
| 0.20 | 4.94 | 7.57 | 6.8 | 7.73 | 1.98 |
| 0.25 | 2.51 | 3.54 | 3.28 | 2.72 | 0.681 |
| 0.30 | 1.18 | 1.71 | 1.66 | 1.08 | 0.241 |
| 0.35 | 0.582 | 0.833 | 0.834 | 0.539 | 0.107 |
| 0.40 | 0.369 | 0.461 | 0.464 | 0.347 | 0.0704 |
| 0.45 | 0.328 | 0.336 | 0.328 | 0.285 | 0.061 |
| 0.50 | 0.373 | 0.336 | 0.321 | 0.292 | 0.0608 |
| 0.55 | 0.48 | 0.414 | 0.393 | 0.354 | 0.0677 |
| 0.60 | 0.657 | 0.564 | 0.537 | 0.479 | 0.0869 |
| 0.65 | 0.914 | 0.802 | 0.77 | 0.691 | 0.131 |
| 0.70 | 1.27 | 1.14 | 1.11 | 1.01 | 0.232 |
| 0.75 | 1.89 | 1.68 | 1.62 | 1.51 | 0.502 |
| 0.80 | 4.13 | 3.33 | 3.15 | 2.93 | 1.49 |
| 0.85 | 16.8 | 13.1 | 12.3 | 11.4 | 6.1 |

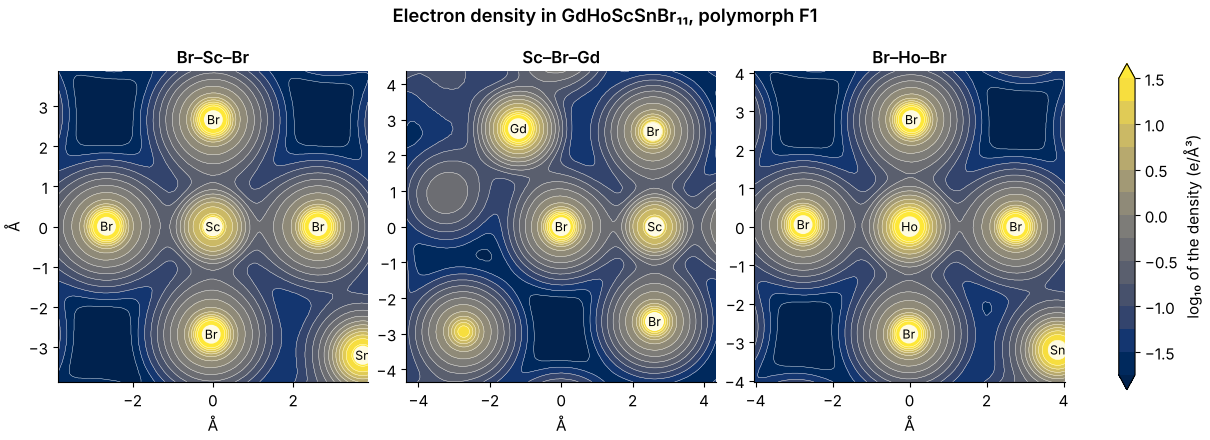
Ordering F1-156 (P1). The density of all electrons in planes through Br–Sc–Br, Sc–Br–Gd and Br–Ho–Br, with contours a quarter of a decade apart. Atoms within 0.35 Å of a plane are labelled.

The electron localisation function, ELF, is near 1 where electrons pair, 0.5 in a uniform gas, and near 0 between closed shells. It was found from the smooth valence orbitals, as the mean of the two spins', on a grid of 40×96×112 points, so it is only qualitative near a nucleus, and means nothing inside the cores. These are its values along the same lines.

| Share | Sc–Br | Ho–Br | Gd–Br | Sn–Br | Gd–Sn |
| --- | --- | --- | --- | --- | --- |
| 0.25 | 0.84 | 0.35 | 0.81 | 0.21 | 0.54 |
| 0.30 | 0.65 | 0.38 | 0.73 | 0.31 | 0.17 |
| 0.35 | 0.32 | 0.32 | 0.53 | 0.30 | 0.04 |
| 0.40 | 0.15 | 0.24 | 0.27 | 0.25 | 0.03 |
| 0.45 | 0.24 | 0.24 | 0.16 | 0.28 | 0.04 |
| 0.50 | 0.53 | 0.41 | 0.29 | 0.42 | 0.06 |
| 0.55 | 0.77 | 0.67 | 0.59 | 0.60 | 0.07 |
| 0.60 | 0.85 | 0.82 | 0.80 | 0.75 | 0.10 |
| 0.65 | 0.88 | 0.87 | 0.86 | 0.83 | 0.20 |
| 0.70 | 0.87 | 0.88 | 0.88 | 0.85 | 0.28 |
| 0.75 | 0.85 | 0.86 | 0.86 | 0.84 | 0.34 |

| Pair | Mean ELF where the density is least |
| --- | --- |
| Sc–Br | 0.19 |
| Ho–Br | 0.26 |
| Gd–Br | 0.17 |
| Sn–Br | 0.24 |
| Gd–Sn | 0.05 |

Its maxima above 0.6 that lie over 0.45 Å from every nucleus mark bonding pairs, lone pairs, or the closed outer shell of an anion or a cation. One this close to a heavy atom can lie inside its core. In a void with almost no density the function is unreliable. Those over 0.5 Å beyond the nearest atom's covalent radius aren't listed. This is the highest beside each site.

| Nearest site | ELF | Fractional position | Distance (Å) | Next nearest | Its distance (Å) |
| --- | --- | --- | --- | --- | --- |
| Br32 | 0.91 | 0.625 0.771 0.536 | 0.83 | Br17 | 3.03 |
| Br28 | 0.91 | 0.125 0.979 0.464 | 0.80 | Br43 | 3.07 |
| Br6 | 0.91 | 0.625 0.479 0.464 | 0.81 | Br21 | 3.07 |
| Br43 | 0.91 | 0.875 0.021 0.536 | 0.79 | Br28 | 3.05 |
| Br10 | 0.91 | 0.125 0.271 0.545 | 0.83 | Br39 | 3.11 |
| Br21 | 0.91 | 0.375 0.521 0.536 | 0.78 | Br6 | 3.05 |
| Br18 | 0.91 | 0.750 0.510 0.830 | 0.86 | Br2 | 3.17 |
| Br17 | 0.91 | 0.875 0.729 0.473 | 0.80 | Br32 | 3.01 |
| Br34 | 0.91 | 0.925 0.031 0.723 | 0.86 | Sc4 | 3.13 |
| Br13 | 0.91 | 0.375 0.438 0.955 | 0.87 | Sc1 | 3.12 |
| Br7 | 0.91 | 0.525 0.260 0.839 | 0.84 | Sc4 | 3.09 |
| Br25 | 0.91 | 0.050 0.948 0.277 | 0.83 | Sc3 | 3.14 |
| Br39 | 0.91 | 0.375 0.229 0.473 | 0.79 | Br10 | 3.01 |
| Br12 | 0.91 | 0.425 0.531 0.723 | 0.81 | Sc1 | 3.14 |
| Br38 | 0.91 | 0.225 0.115 0.598 | 0.86 | Ho3 | 3.23 |
| Br1 | 0.91 | 0.200 0.302 0.723 | 0.83 | Sc2 | 3.16 |
| Br24 | 0.91 | 0.125 0.188 0.946 | 0.84 | Sc4 | 3.04 |
| Br27 | 0.91 | 0.000 0.875 0.607 | 0.83 | Sn1 | 3.11 |
| Br26 | 0.91 | 0.875 0.823 0.045 | 0.82 | Sc3 | 3.08 |
| Br44 | 0.91 | 0.025 0.135 0.402 | 0.84 | Br39 | 3.24 |
| Br8 | 0.91 | 0.500 0.750 0.161 | 0.81 | Sc3 | 3.06 |
| Br3 | 0.91 | 0.550 0.448 0.277 | 0.80 | Ho1 | 3.22 |
| Br41 | 0.91 | 0.725 0.979 0.170 | 0.79 | Sc3 | 3.07 |
| Br36 | 0.91 | 0.325 0.219 0.277 | 0.80 | Br11 | 3.20 |
| Br22 | 0.91 | 0.525 0.635 0.402 | 0.85 | Gd3 | 3.24 |
| Br35 | 0.91 | 0.900 0.948 0.955 | 0.86 | Br37 | 3.14 |
| Br23 | 0.91 | 0.700 0.802 0.714 | 0.80 | Br27 | 3.21 |
| Br11 | 0.91 | 0.250 0.365 0.393 | 0.81 | Br39 | 3.19 |
| Br16 | 0.91 | 0.725 0.615 0.598 | 0.87 | Gd1 | 3.24 |
| Br29 | 0.91 | 0.000 0.750 0.830 | 0.83 | Sc1 | 3.15 |
| Br14 | 0.91 | 0.825 0.719 0.277 | 0.79 | Br33 | 3.19 |
| Br37 | 0.91 | 0.050 0.073 0.116 | 0.81 | Sc3 | 3.13 |
| Br5 | 0.91 | 0.500 0.385 0.607 | 0.81 | Br21 | 3.16 |
| Br40 | 0.91 | 0.275 0.031 0.839 | 0.85 | Sc4 | 3.06 |
| Br19 | 0.91 | 0.250 0.490 0.170 | 0.83 | Br15 | 3.27 |
| Br33 | 0.91 | 0.750 0.865 0.393 | 0.79 | Gd3 | 3.18 |
| Br4 | 0.91 | 0.350 0.312 0.045 | 0.80 | Ho1 | 3.21 |
| Br30 | 0.91 | 0.000 0.240 0.161 | 0.82 | Ho1 | 3.21 |
| Br2 | 0.90 | 0.675 0.656 0.884 | 0.78 | Sc1 | 3.07 |
| Br15 | 0.90 | 0.575 0.562 0.054 | 0.83 | Ho1 | 3.21 |
| Br42 | 0.89 | 0.700 0.177 0.000 | 0.85 | Sc4 | 2.82 |
| Br20 | 0.89 | 0.150 0.677 0.991 | 0.83 | Sc1 | 2.81 |
| Br9 | 0.89 | 0.925 0.427 0.000 | 0.83 | Ho1 | 2.80 |
| Br31 | 0.89 | 0.450 0.927 0.009 | 0.85 | Sc3 | 2.81 |
| Sc1 | 0.88 | 0.200 0.615 0.848 | 0.55 | Br29 | 2.14 |
| Sc4 | 0.88 | 0.800 0.115 0.866 | 0.54 | Br24 | 2.14 |
| Sc2 | 0.88 | 0.900 0.323 0.848 | 0.56 | Br7 | 2.12 |
| Sc3 | 0.88 | 0.250 0.938 0.134 | 0.50 | Br37 | 2.16 |
| Gd2 | 0.82 | 0.825 0.292 0.411 | 0.62 | Br10 | 2.42 |
| Gd3 | 0.82 | 0.325 0.792 0.411 | 0.63 | Br32 | 2.40 |
| Gd1 | 0.82 | 0.925 0.448 0.589 | 0.63 | Br6 | 2.40 |
| Gd4 | 0.82 | 0.400 0.823 0.848 | 0.62 | Br29 | 2.25 |

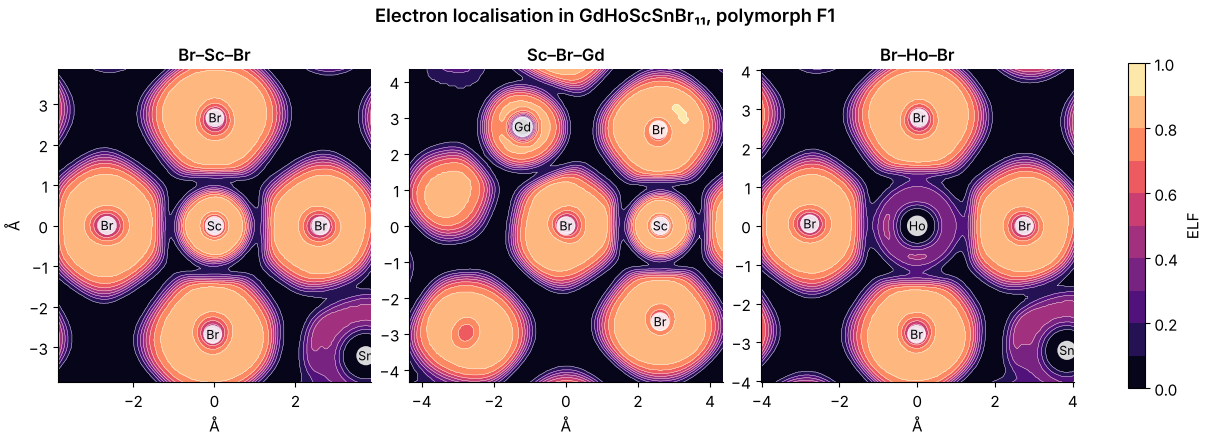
Ordering F1-156 (P1). The electron localisation function of the valence electrons in planes through Br–Sc–Br, Sc–Br–Gd and Br–Ho–Br. Atoms within 0.35 Å of a plane are labelled, and values inside their cores mean nothing. Any specks or ragged edges where the density is low are numerical noise.

VASP averages an electron's electrostatic energy in the smooth density over a small sphere round each nucleus. Between atoms of one element, a lower energy tends to bind the core electrons more tightly. It isn't a core level, which also feels exchange and correlation, and the true shape of the atom's own shells inside its sphere. So calculated core levels can split by more or less. These are VASP's values in eV, with the atoms in order of atomic number.

```
 average (electrostatic) potential at core
       1-107.4775       2-107.4820       3-107.4562       4-107.4525       5 -68.4227
       6 -68.5399       7 -68.3475       8 -68.4698       9 -68.0549      10 -68.2296
      11 -68.6057      12 -68.6550      13 -68.3783      14 -68.2203      15 -68.0615
      16 -68.4344      17 -68.5261      18 -68.3708      19 -68.5495      20 -67.9907
      21 -68.4005      22 -68.6751      23 -68.5582      24 -68.3998      25 -68.4056
      26 -67.9953      27 -68.3671      28 -68.5735      29 -68.4330      30 -68.5369
      31 -68.0930      32 -68.2446      33 -68.5545      34 -68.5780      35 -68.3916
      36 -68.2431      37 -68.0484      38 -68.4116      39 -68.4663      40 -68.3473
      41 -68.5909      42 -68.0118      43 -68.3925      44 -68.5341      45 -68.6101
      46 -68.3609      47 -68.4296      48 -68.0151      49 -84.4297      50 -84.4197
      51 -84.4108      52 -84.4194      53 -90.3306      54 -90.3204      55 -90.3199
      56 -90.5163      57 -40.1633      58 -40.1613      59 -40.0917      60 -40.1489
```

| Site | Energy at the core (eV) | Below the element's mean (eV) | Madelung potential of the Bader charges (V) | Of the nominal charges (V) |
| --- | --- | --- | --- | --- |
| Gd1 | -90.331 | -0.04 | -13.54 | -20.69 |
| Gd2 | -90.320 | -0.05 | -13.61 | -20.81 |
| Gd3 | -90.320 | -0.05 | -13.56 | -20.73 |
| Gd4 | -90.516 | +0.14 | -12.98 | -18.99 |
| Ho1 | -40.163 | +0.02 | -12.82 | -19.29 |
| Ho2 | -40.161 | +0.02 | -12.75 | -19.16 |
| Ho3 | -40.092 | -0.05 | -13.55 | -21.11 |
| Ho4 | -40.149 | +0.01 | -12.81 | -19.28 |
| Sc1 | -107.478 | +0.01 | -13.24 | -20.23 |
| Sc2 | -107.482 | +0.01 | -13.24 | -20.20 |
| Sc3 | -107.456 | -0.01 | -13.14 | -20.16 |
| Sc4 | -107.453 | -0.01 | -13.33 | -20.42 |
| Sn1 | -84.430 | +0.01 | -8.83 | -14.85 |
| Sn2 | -84.420 | 0.00 | -8.83 | -14.89 |
| Sn3 | -84.411 | -0.01 | -8.84 | -14.85 |
| Sn4 | -84.419 | 0.00 | -8.80 | -14.83 |
| Br1 | -68.423 | +0.05 | +6.44 | +9.89 |
| Br2 | -68.540 | +0.16 | +6.34 | +10.02 |
| Br3 | -68.347 | -0.03 | +6.31 | +9.44 |
| Br4 | -68.470 | +0.09 | +6.17 | +9.83 |
| Br5 | -68.055 | -0.32 | +4.38 | +6.64 |
| Br6 | -68.230 | -0.15 | +5.33 | +7.56 |
| Br7 | -68.606 | +0.23 | +6.53 | +10.54 |
| Br8 | -68.655 | +0.28 | +6.81 | +10.65 |
| Br9 | -68.378 | 0.00 | +6.87 | +10.89 |
| Br10 | -68.220 | -0.16 | +5.35 | +7.56 |
| Br11 | -68.061 | -0.31 | +4.35 | +6.58 |
| Br12 | -68.434 | +0.06 | +6.46 | +9.85 |
| Br13 | -68.526 | +0.15 | +6.24 | +10.28 |
| Br14 | -68.371 | 0.00 | +6.36 | +9.50 |
| Br15 | -68.549 | +0.17 | +6.23 | +9.92 |
| Br16 | -67.991 | -0.38 | +4.15 | +6.36 |
| Br17 | -68.400 | +0.02 | +4.55 | +7.00 |
| Br18 | -68.675 | +0.30 | +6.85 | +10.87 |
| Br19 | -68.558 | +0.18 | +6.47 | +10.12 |
| Br20 | -68.400 | +0.02 | +6.96 | +11.01 |
| Br21 | -68.406 | +0.03 | +4.57 | +7.01 |
| Br22 | -67.995 | -0.38 | +4.16 | +6.35 |
| Br23 | -68.367 | -0.01 | +6.32 | +9.39 |
| Br24 | -68.573 | +0.20 | +6.18 | +10.16 |
| Br25 | -68.433 | +0.06 | +6.46 | +9.87 |
| Br26 | -68.537 | +0.16 | +6.33 | +10.22 |
| Br27 | -68.093 | -0.28 | +4.35 | +6.75 |
| Br28 | -68.245 | -0.13 | +5.31 | +7.63 |
| Br29 | -68.555 | +0.18 | +6.67 | +10.31 |
| Br30 | -68.578 | +0.20 | +6.65 | +10.23 |
| Br31 | -68.392 | +0.02 | +7.02 | +10.89 |
| Br32 | -68.243 | -0.13 | +5.31 | +7.66 |
| Br33 | -68.048 | -0.33 | +4.33 | +6.58 |
| Br34 | -68.412 | +0.04 | +6.30 | +9.70 |
| Br35 | -68.466 | +0.09 | +6.26 | +9.86 |
| Br36 | -68.347 | -0.03 | +6.33 | +9.42 |
| Br37 | -68.591 | +0.22 | +6.22 | +10.07 |
| Br38 | -68.012 | -0.36 | +4.06 | +6.39 |
| Br39 | -68.392 | +0.02 | +4.58 | +7.02 |
| Br40 | -68.534 | +0.16 | +6.62 | +10.21 |
| Br41 | -68.610 | +0.23 | +6.52 | +10.38 |
| Br42 | -68.361 | -0.01 | +6.85 | +10.82 |
| Br43 | -68.430 | +0.05 | +4.55 | +7.11 |
| Br44 | -68.015 | -0.36 | +4.14 | +6.32 |

The Madelung potentials are Ewald sums over point charges at the other nuclei. A higher one binds electrons more tightly, but it leaves out the atom's own charge and the shapes of its neighbours, so it need not follow small shifts. Their energy, E = ½ Σ qV, is -4.33 eV per atom with the Bader charges and -10.31 with the nominal ones.

### Ordering F1-1 (P-1)

The cell has 60 atoms, and these vectors in Å, which fix the axes x, y and z and all fractional coordinates: a₁ = (6.7427, -0.0102, 0.0060); a₂ = (-1.9307, 15.3339, -0.0073); a₃ = (-2.5142, -1.3145, 17.9117). The 4f electrons of Ho are kept in the core, so their levels, moments and transitions are left out. The density is that of r²SCAN+rVV10 in VASP at 600 eV, on a 3×1×1 mesh of k-points, and is tabulated on a grid of 100×240×270 points. A Hubbard U − J of 5.2 eV on the f shell of Gd is added, as calculated in VASP for this composition, from linear response, and the structure is kept as it was relaxed, without a U and with the relaxation's own spins. The spins are parallel, as in the relaxation, which need not be the lowest order.

```
       N       E                     dE             d eps       ncg     rms          rms(c)
DAV:   1     0.652032172892E+04    0.65203E+04   -0.20592E+05  5175   0.445E+03
DAV:   2     0.109281522283E+04   -0.54275E+04   -0.49633E+04  5520   0.131E+03
DAV:   3    -0.734166026414E+03   -0.18270E+04   -0.17146E+04  5505   0.466E+02
DAV:   4    -0.114898734838E+04   -0.41482E+03   -0.40133E+03  5460   0.249E+02
DAV:   5    -0.121630529405E+04   -0.67318E+02   -0.66304E+02  5520   0.106E+02
DAV:   6    -0.122880411234E+04   -0.12499E+02   -0.12321E+02  5520   0.574E+01    0.202E+02
DAV:   7    -0.112349339045E+04    0.10531E+03   -0.77259E+01  5010   0.656E+01    0.107E+02
DAV:   8    -0.112490827472E+04   -0.14149E+01   -0.29232E+01  5430   0.178E+01    0.107E+02
DAV:   9    -0.112498025059E+04   -0.71976E-01   -0.56260E+00  5460   0.104E+01    0.105E+02
DAV:  10    -0.112456491010E+04    0.41534E+00   -0.16409E+00  5460   0.557E+00    0.831E+01
DAV:  11    -0.112387241965E+04    0.69249E+00   -0.15071E+01  5025   0.146E+01    0.845E+01
DAV:  12    -0.112429705235E+04   -0.42463E+00   -0.47482E+00  5355   0.932E+00    0.187E+01
DAV:  13    -0.112440566410E+04   -0.10861E+00   -0.96179E-01  5445   0.413E+00    0.144E+01
DAV:  14    -0.112434277326E+04    0.62891E-01   -0.31294E-01  5310   0.239E+00    0.133E+01
DAV:  15    -0.112433587883E+04    0.68944E-02   -0.22342E-01  5415   0.162E+00    0.134E+01
DAV:  16    -0.112434176437E+04   -0.58855E-02   -0.12508E-01  5340   0.129E+00    0.803E+00
DAV:  17    -0.112434700691E+04   -0.52425E-02   -0.56819E-02  5490   0.881E-01    0.422E+00
DAV:  18    -0.112435080776E+04   -0.38009E-02   -0.33839E-02  5520   0.546E-01    0.935E-01
DAV:  19    -0.112435218470E+04   -0.13769E-02   -0.18205E-02  5520   0.484E-01    0.388E-01
DAV:  20    -0.112435318148E+04   -0.99677E-03   -0.11894E-02  5520   0.313E-01    0.949E-01
DAV:  21    -0.112435388961E+04   -0.70813E-03   -0.77094E-03  5520   0.297E-01    0.648E-01
DAV:  22    -0.112435439329E+04   -0.50368E-03   -0.52197E-03  5520   0.213E-01    0.122E-01
DAV:  23    -0.112435470632E+04   -0.31303E-03   -0.34676E-03  5520   0.192E-01    0.138E-01
DAV:  24    -0.112435493976E+04   -0.23343E-03   -0.23401E-03  5520   0.140E-01    0.167E-01
DAV:  25    -0.112435509943E+04   -0.15967E-03   -0.16092E-03  5490   0.123E-01    0.201E-01
DAV:  26    -0.112435519183E+04   -0.92396E-04   -0.10846E-03  5280   0.970E-02    0.841E-02
DAV:  27    -0.112435524997E+04   -0.58140E-04   -0.72574E-04  4800   0.850E-02    0.463E-02
DAV:  28    -0.112435529172E+04   -0.41753E-04   -0.47720E-04  4110   0.658E-02    0.255E-02
DAV:  29    -0.112435531655E+04   -0.24834E-04   -0.30971E-04  3465   0.558E-02    0.290E-02
DAV:  30    -0.112435533849E+04   -0.21936E-04   -0.20663E-04  3045   0.476E-02    0.202E-02
DAV:  31    -0.112435535317E+04   -0.14679E-04   -0.13493E-04  2955   0.395E-02
   1 F= -.11243554E+04 E0= -.11243554E+04  d E =-.180522E-46  mag=    28.0000
```

This is critic2's table, with the atoms in order of atomic number. Volumes are in bohr³, each of 0.14818 Å³. The last column has the valence electrons in each basin, and the columns cp, ncp and mult, which label the sites, aren't used. Nor are Pop and Lap, the sums of the whole density and its Laplacian, which the cusps spoil.

```
* Integrated atomic properties
# Integrable properties 1 to 4
# Id   cp   ncp   Name  Z   mult     Volume            Pop             Lap          electrons
  1    1    1      Sc   21  --   7.16218874E+01  1.94560027E+01 -1.92504695E-01  9.08314766E+00
  2    2    2      Sc   21  --   7.14734180E+01  1.82372218E+01  4.09895861E-02  9.08378661E+00
  3    3    1      Sc   21  --   7.16218874E+01  1.94560027E+01 -1.92504695E-01  9.08314766E+00
  4    4    2      Sc   21  --   7.14734180E+01  1.82372218E+01  4.09895861E-02  9.08378661E+00
  5    5    3      Br   35  --   2.37447617E+02  3.41550572E+01 -2.46613847E-01  7.66144623E+00
  6    6    4      Br   35  --   2.58308479E+02  3.40540500E+01 -8.93912242E-01  7.64359231E+00
  7    7    5      Br   35  --   2.35721388E+02  3.93267126E+01  1.61048592E-01  7.66686138E+00
  8    8    6      Br   35  --   2.60354000E+02  3.44490963E+01 -9.50369838E-03  7.64395747E+00
  9    9    7      Br   35  --   2.42363737E+02  3.42786299E+01  4.58238968E-01  7.62736567E+00
  10   10   8      Br   35  --   2.22142919E+02  3.57282025E+01 -4.79162142E-02  7.65013847E+00
  11   11   9      Br   35  --   2.48551785E+02  3.42756653E+01  1.83383507E-01  7.64847854E+00
  12   12   10     Br   35  --   2.49524247E+02  3.63371107E+01  2.07734016E+00  7.65222549E+00
  13   13   11     Br   35  --   2.53638481E+02  3.43673791E+01  4.41381220E-01  7.67122043E+00
  14   14   12     Br   35  --   2.27154757E+02  3.48546641E+01  1.19283644E-01  7.61435160E+00
  15   15   13     Br   35  --   2.49166081E+02  3.71943924E+01 -1.89115031E+00  7.61680842E+00
  16   16   14     Br   35  --   2.33303594E+02  3.49433879E+01  3.39614655E-01  7.65919458E+00
  17   17   15     Br   35  --   2.52341866E+02  3.40815566E+01 -2.32994975E-01  7.63407731E+00
  18   18   16     Br   35  --   2.40491355E+02  3.59101055E+01  9.90481416E-01  7.66969621E+00
  19   19   17     Br   35  --   2.58288206E+02  3.42485567E+01  1.97237237E-01  7.64942137E+00
  20   20   18     Br   35  --   2.46408044E+02  3.40890428E+01  8.44519773E-01  7.61530492E+00
  21   21   19     Br   35  --   2.26094871E+02  3.40385673E+01 -1.29618822E+00  7.61335538E+00
  22   22   20     Br   35  --   2.41305423E+02  3.42021127E+01 -5.76800114E-01  7.64796418E+00
  23   23   21     Br   35  --   2.50371714E+02  3.61857968E+01  1.51935873E-03  7.66116673E+00
  24   24   22     Br   35  --   2.51396892E+02  3.47410244E+01 -2.04606674E-02  7.67002054E+00
  25   25   23     Br   35  --   2.22638060E+02  3.55181572E+01 -5.17570471E-01  7.65097858E+00
  26   26   24     Br   35  --   2.43635235E+02  3.40531361E+01  4.53530478E+00  7.62961039E+00
  27   27   16     Br   35  --   2.40491355E+02  3.59101055E+01  9.90481414E-01  7.66969621E+00
  28   28   6      Br   35  --   2.60354000E+02  3.44490963E+01 -9.50369827E-03  7.64395747E+00
  29   29   14     Br   35  --   2.33303594E+02  3.49433879E+01  3.39614655E-01  7.65919458E+00
  30   30   4      Br   35  --   2.58308479E+02  3.40540500E+01 -8.93912242E-01  7.64359231E+00
  31   31   24     Br   35  --   2.43635235E+02  3.40531361E+01  4.53530478E+00  7.62961039E+00
  32   32   23     Br   35  --   2.22638060E+02  3.55181572E+01 -5.17570471E-01  7.65097858E+00
  33   33   10     Br   35  --   2.49524247E+02  3.63371107E+01  2.07734015E+00  7.65222549E+00
  34   34   9      Br   35  --   2.48551785E+02  3.42756653E+01  1.83383507E-01  7.64847854E+00
  35   35   22     Br   35  --   2.51396892E+02  3.47410244E+01 -2.04606675E-02  7.67002054E+00
  36   36   19     Br   35  --   2.26094871E+02  3.40385673E+01 -1.29618822E+00  7.61335538E+00
  37   37   18     Br   35  --   2.46408044E+02  3.40890428E+01  8.44519772E-01  7.61530492E+00
  38   38   5      Br   35  --   2.35721388E+02  3.93267126E+01  1.61048592E-01  7.66686138E+00
  39   39   17     Br   35  --   2.58288206E+02  3.42485567E+01  1.97237237E-01  7.64942137E+00
  40   40   3      Br   35  --   2.37447617E+02  3.41550572E+01 -2.46613847E-01  7.66144623E+00
  41   41   15     Br   35  --   2.52341866E+02  3.40815566E+01 -2.32994975E-01  7.63407731E+00
  42   42   13     Br   35  --   2.49166081E+02  3.71943924E+01 -1.89115031E+00  7.61680842E+00
  43   43   12     Br   35  --   2.27154757E+02  3.48546641E+01  1.19283644E-01  7.61435160E+00
  44   44   21     Br   35  --   2.50371714E+02  3.61857968E+01  1.51935769E-03  7.66116673E+00
  45   45   20     Br   35  --   2.41305423E+02  3.42021127E+01 -5.76800114E-01  7.64796418E+00
  46   46   11     Br   35  --   2.53638481E+02  3.43673791E+01  4.41381220E-01  7.67122043E+00
  47   47   8      Br   35  --   2.22142919E+02  3.57282025E+01 -4.79162143E-02  7.65013847E+00
  48   48   7      Br   35  --   2.42363737E+02  3.42786299E+01  4.58238968E-01  7.62736567E+00
  49   49   25     Sn   50  --   1.54399345E+02  4.76527740E+01 -5.05604829E-01  1.28054270E+01
  50   50   26     Sn   50  --   1.54448372E+02  7.48161977E+01 -5.17334969E+00  1.28052324E+01
  51   51   26     Sn   50  --   1.54448372E+02  7.48161977E+01 -5.17334970E+00  1.28052324E+01
  52   52   25     Sn   50  --   1.54399345E+02  4.76527740E+01 -5.05604829E-01  1.28054270E+01
  53   53   27     Gd   64  --   1.15823502E+02  6.15111241E+01  1.16120279E+00  1.59807164E+01
  54   54   28     Gd   64  --   1.16118439E+02  6.29567805E+01  3.07464284E-01  1.59790314E+01
  55   55   28     Gd   64  --   1.16118439E+02  6.29567805E+01  3.07464285E-01  1.59790314E+01
  56   56   27     Gd   64  --   1.15823502E+02  6.15111241E+01  1.16120279E+00  1.59807164E+01
  57   57   29     Ho   67  --   1.06836380E+02  6.07756893E+01 -1.24919971E-01  7.03253913E+00
  58   58   30     Ho   67  --   1.06771675E+02  6.15891136E+01 -1.29520023E-01  7.03288404E+00
  59   59   29     Ho   67  --   1.06836380E+02  6.07756893E+01 -1.24919971E-01  7.03253913E+00
  60   60   30     Ho   67  --   1.06771675E+02  6.15891136E+01 -1.29520023E-01  7.03288404E+00
------------------------------------------------------------------------------------------------
  Sum                            1.24962835E+04  2.35605462E+03 -1.19454446E-12  5.16000002E+02
```

critic2 took 18.3 s, reading the grids included, with 16 threads (AMD EPYC).

The basins hold 516.000 of the cell's 516 valence electrons, and fill 1851.76 of its 1851.76 Å³. An atom's charge is the valence count that the calculation gives it, less the electrons N in its basin. Its radius is that of a sphere of the basin's volume.

The moments are sums of VASP's spin density in soft-edged spheres round the atoms, as large as can be without overlapping (radii Gd 1.28 Å). They miss the spin between the spheres, so they can lie below VASP's projected moments.

| Site | Atoms | Fractional position | Valence | N | Charge (e) | Volume (Å³) | Radius (Å) | Moment in a sphere (μB) |
| --- | --- | --- | --- | --- | --- | --- | --- | --- |
| Gd1 | 2 | 0.721 0.200 0.621 | 18 | 15.981 | +2.019 | 17.16 | 1.60 | +7.03, +7.03 |
| Gd2 | 2 | 0.773 0.300 0.381 | 18 | 15.979 | +2.021 | 17.21 | 1.60 | +7.03, +7.03 |
| Ho1 | 2 | 0.517 0.157 0.135 | 9 | 7.032 | +1.968 | 15.83 | 1.56 | 0.00, 0.00 |
| Ho2 | 2 | 0.772 0.411 0.136 | 9 | 7.033 | +1.967 | 15.82 | 1.56 | 0.00, 0.00 |
| Sc1 | 2 | 0.968 0.338 0.862 | 11 | 9.083 | +1.917 | 10.61 | 1.36 | 0.00, 0.00 |
| Sc2 | 2 | 0.725 0.095 0.861 | 11 | 9.084 | +1.916 | 10.59 | 1.36 | 0.00, 0.00 |
| Sn1 | 2 | 0.559 0.049 0.386 | 14 | 12.805 | +1.195 | 22.88 | 1.76 | 0.00, 0.00 |
| Sn2 | 2 | 0.940 0.450 0.614 | 14 | 12.805 | +1.195 | 22.89 | 1.76 | 0.00, 0.00 |
| Br1 | 2 | 0.836 0.068 0.729 | 7 | 7.661 | -0.661 | 35.19 | 2.03 | -0.01, -0.01 |
| Br2 | 2 | 0.336 0.427 0.902 | 7 | 7.644 | -0.644 | 38.28 | 2.09 | 0.00, 0.00 |
| Br3 | 2 | 0.428 0.203 0.274 | 7 | 7.667 | -0.667 | 34.93 | 2.03 | -0.01, -0.01 |
| Br4 | 2 | 0.141 0.053 0.098 | 7 | 7.644 | -0.644 | 38.58 | 2.10 | 0.00, 0.00 |
| Br5 | 2 | 0.329 0.122 0.635 | 7 | 7.627 | -0.627 | 35.91 | 2.05 | -0.02, -0.02 |
| Br6 | 2 | 0.488 0.217 0.469 | 7 | 7.650 | -0.650 | 32.92 | 1.99 | -0.02, -0.02 |
| Br7 | 2 | 0.366 0.001 0.816 | 7 | 7.649 | -0.649 | 36.83 | 2.06 | 0.00, 0.00 |
| Br8 | 2 | 0.148 0.512 0.184 | 7 | 7.652 | -0.652 | 36.98 | 2.07 | 0.00, 0.00 |
| Br9 | 2 | 0.617 0.121 0.995 | 7 | 7.671 | -0.671 | 37.59 | 2.08 | 0.00, 0.00 |
| Br10 | 2 | 0.777 0.044 0.533 | 7 | 7.614 | -0.614 | 33.66 | 2.00 | -0.01, -0.01 |
| Br11 | 2 | 0.930 0.140 0.359 | 7 | 7.617 | -0.617 | 36.92 | 2.07 | -0.02, -0.02 |
| Br12 | 2 | 0.063 0.297 0.730 | 7 | 7.659 | -0.659 | 34.57 | 2.02 | -0.01, -0.01 |
| Br13 | 2 | 0.083 0.189 0.910 | 7 | 7.634 | -0.634 | 37.39 | 2.07 | 0.00, 0.00 |
| Br14 | 2 | 0.657 0.433 0.274 | 7 | 7.670 | -0.670 | 35.64 | 2.04 | -0.01, -0.01 |
| Br15 | 2 | 0.396 0.313 0.088 | 7 | 7.649 | -0.649 | 38.27 | 2.09 | 0.00, 0.00 |
| Br16 | 2 | 0.565 0.360 0.640 | 7 | 7.615 | -0.615 | 36.51 | 2.06 | -0.02, -0.02 |
| Br17 | 2 | 0.724 0.457 0.469 | 7 | 7.613 | -0.613 | 33.50 | 2.00 | -0.01, -0.01 |
| Br18 | 2 | 0.603 0.245 0.820 | 7 | 7.648 | -0.648 | 35.76 | 2.04 | 0.00, 0.00 |
| Br19 | 2 | 0.900 0.253 0.177 | 7 | 7.661 | -0.661 | 37.10 | 2.07 | 0.00, 0.00 |
| Br20 | 2 | 0.871 0.379 0.995 | 7 | 7.670 | -0.670 | 37.25 | 2.07 | 0.00, 0.00 |
| Br21 | 2 | 0.008 0.282 0.532 | 7 | 7.651 | -0.651 | 32.99 | 1.99 | -0.02, -0.02 |
| Br22 | 2 | 0.165 0.377 0.364 | 7 | 7.630 | -0.630 | 36.10 | 2.05 | -0.02, -0.02 |

For an error bar the charges were found again in r²SCAN+U with lighter settings: 500 eV, a 2×1×1 mesh, a grid of 80×192×216 points and no rVV10.

```
* Integrated atomic properties
# Integrable properties 1 to 4
# Id   cp   ncp   Name  Z   mult     Volume            Pop             Lap          electrons
  1    1    1      Sc   21  --   7.18621251E+01  1.85410447E+01  1.28846238E-01  9.08367769E+00
  2    2    2      Sc   21  --   7.17236268E+01  2.41369770E+01  4.74769943E-02  9.08450281E+00
  3    3    1      Sc   21  --   7.18621251E+01  1.85410447E+01  1.28846238E-01  9.08367769E+00
  4    4    2      Sc   21  --   7.17236268E+01  2.41369770E+01  4.74769944E-02  9.08450281E+00
  5    5    3      Br   35  --   2.37373271E+02  3.41647358E+01  4.46530275E-01  7.66118380E+00
  6    6    4      Br   35  --   2.58212414E+02  4.56234401E+01 -2.42452775E+00  7.64294498E+00
  7    7    5      Br   35  --   2.35593841E+02  3.73263610E+01  1.09315921E+00  7.66634289E+00
  8    8    6      Br   35  --   2.60272178E+02  3.47285605E+01 -5.58098840E-01  7.64324135E+00
  9    9    7      Br   35  --   2.42352264E+02  3.42102682E+01  1.07862550E-02  7.62836804E+00
  10   10   8      Br   35  --   2.22107101E+02  3.41982659E+01 -3.83526529E-01  7.65107231E+00
  11   11   9      Br   35  --   2.48450838E+02  3.63351525E+01 -9.74803778E-01  7.64777694E+00
  12   12   10     Br   35  --   2.49445019E+02  3.44674791E+01  5.85327846E-01  7.65177414E+00
  13   13   11     Br   35  --   2.53514882E+02  3.44595853E+01  4.14767315E-01  7.67044876E+00
  14   14   12     Br   35  --   2.27138419E+02  3.42180089E+01  5.39817385E-02  7.61572087E+00
  15   15   13     Br   35  --   2.49193956E+02  3.39641042E+01 -7.63224438E-03  7.61795890E+00
  16   16   14     Br   35  --   2.33207484E+02  3.52756482E+01 -1.03036139E-01  7.65868112E+00
  17   17   15     Br   35  --   2.52288207E+02  3.39504659E+01  1.18730065E+00  7.63353274E+00
  18   18   16     Br   35  --   2.40395645E+02  3.40948966E+01  6.72644861E-01  7.66947843E+00
  19   19   17     Br   35  --   2.58174584E+02  3.46584463E+01 -1.38593432E+00  7.64856255E+00
  20   20   18     Br   35  --   2.46421644E+02  3.56862890E+01 -3.88328027E-01  7.61640179E+00
  21   21   19     Br   35  --   2.26083019E+02  3.61428465E+01 -3.17491129E-01  7.61476206E+00
  22   22   20     Br   35  --   2.41242770E+02  4.00310473E+01  1.98750086E+00  7.64740017E+00
  23   23   21     Br   35  --   2.50277172E+02  3.49758472E+01 -3.80430333E-01  7.66054259E+00
  24   24   22     Br   35  --   2.51292515E+02  3.47336416E+01  5.07363752E-01  7.66947344E+00
  25   25   23     Br   35  --   2.22604354E+02  3.49304987E+01  1.24232944E-01  7.65188835E+00
  26   26   24     Br   35  --   2.43653834E+02  3.40242246E+01 -3.37757756E-02  7.63091898E+00
  27   27   16     Br   35  --   2.40395645E+02  3.40948966E+01  6.72644861E-01  7.66947843E+00
  28   28   6      Br   35  --   2.60272178E+02  3.47285605E+01 -5.58098840E-01  7.64324135E+00
  29   29   14     Br   35  --   2.33207484E+02  3.52756482E+01 -1.03036139E-01  7.65868112E+00
  30   30   4      Br   35  --   2.58212414E+02  4.56234401E+01 -2.42452775E+00  7.64294498E+00
  31   31   24     Br   35  --   2.43653834E+02  3.40242246E+01 -3.37757756E-02  7.63091898E+00
  32   32   23     Br   35  --   2.22604354E+02  3.49304987E+01  1.24232944E-01  7.65188835E+00
  33   33   10     Br   35  --   2.49445019E+02  3.44674791E+01  5.85327845E-01  7.65177414E+00
  34   34   9      Br   35  --   2.48450838E+02  3.63351525E+01 -9.74803778E-01  7.64777694E+00
  35   35   22     Br   35  --   2.51292515E+02  3.47336416E+01  5.07363752E-01  7.66947344E+00
  36   36   19     Br   35  --   2.26083019E+02  3.61428465E+01 -3.17491129E-01  7.61476206E+00
  37   37   18     Br   35  --   2.46421644E+02  3.56862890E+01 -3.88328028E-01  7.61640179E+00
  38   38   5      Br   35  --   2.35593841E+02  3.73263610E+01  1.09315921E+00  7.66634289E+00
  39   39   17     Br   35  --   2.58174584E+02  3.46584463E+01 -1.38593432E+00  7.64856255E+00
  40   40   3      Br   35  --   2.37373271E+02  3.41647358E+01  4.46530275E-01  7.66118380E+00
  41   41   15     Br   35  --   2.52288207E+02  3.39504659E+01  1.18730065E+00  7.63353274E+00
  42   42   13     Br   35  --   2.49193956E+02  3.39641042E+01 -7.63224441E-03  7.61795890E+00
  43   43   12     Br   35  --   2.27138419E+02  3.42180089E+01  5.39817385E-02  7.61572087E+00
  44   44   21     Br   35  --   2.50277172E+02  3.49758472E+01 -3.80430333E-01  7.66054259E+00
  45   45   20     Br   35  --   2.41242770E+02  4.00310473E+01  1.98750086E+00  7.64740017E+00
  46   46   11     Br   35  --   2.53514882E+02  3.44595853E+01  4.14767315E-01  7.67044876E+00
  47   47   8      Br   35  --   2.22107101E+02  3.41982659E+01 -3.83526529E-01  7.65107231E+00
  48   48   7      Br   35  --   2.42352264E+02  3.42102682E+01  1.07862550E-02  7.62836804E+00
  49   49   25     Sn   50  --   1.54336083E+02  4.56290803E+01  5.72696366E-01  1.28021025E+01
  50   50   26     Sn   50  --   1.54388559E+02  4.65670752E+01 -2.12432851E-01  1.28020186E+01
  51   51   26     Sn   50  --   1.54388559E+02  4.65670752E+01 -2.12432851E-01  1.28020186E+01
  52   52   25     Sn   50  --   1.54336083E+02  4.56290803E+01  5.72696366E-01  1.28021025E+01
  53   53   27     Gd   64  --   1.16024161E+02  5.75275331E+01 -5.87534576E-01  1.59801638E+01
  54   54   28     Gd   64  --   1.16326397E+02  5.74761310E+01  5.06014029E-02  1.59783993E+01
  55   55   28     Gd   64  --   1.16326397E+02  5.74761310E+01  5.06014029E-02  1.59783993E+01
  56   56   27     Gd   64  --   1.16024161E+02  5.75275331E+01 -5.87534576E-01  1.59801638E+01
  57   57   29     Ho   67  --   1.07123256E+02  6.82281544E+01 -2.05317790E+00  7.03516811E+00
  58   58   30     Ho   67  --   1.07062151E+02  6.54311456E+01  1.92751349E+00  7.03549694E+00
  59   59   29     Ho   67  --   1.07123256E+02  6.82281544E+01 -2.05317790E+00  7.03516811E+00
  60   60   30     Ho   67  --   1.07062151E+02  6.54311456E+01  1.92751349E+00  7.03549694E+00
------------------------------------------------------------------------------------------------
  Sum                            1.24962835E+04  2.33147391E+03 -2.59730015E-11  5.16000010E+02
```

critic2 took 8.6 s, reading the grids included, with 16 threads (AMD EPYC).

Then they were found with those settings in the hybrid HSE06, with no U.

```
       N       E                     dE             d eps       ncg     rms          rms(c)
DAV:   1    -0.377542832564E+03   -0.37754E+03   -0.13596E+01  4260   0.132E+01    0.881E+01
DAV:   2    -0.377689822416E+03   -0.14699E+00   -0.13791E+00  5280   0.489E+00    0.629E+01
DAV:   3    -0.377686346114E+03    0.34763E-02   -0.12927E-01  5070   0.137E+00    0.446E+01
DAV:   4    -0.377686164784E+03    0.18133E-03   -0.39062E-02  4290   0.640E-01    0.327E+01
DAV:   5    -0.377686277760E+03   -0.11298E-03   -0.16685E-02  3075   0.427E-01    0.241E+01
DAV:   6    -0.377686492506E+03   -0.21475E-03   -0.10852E-02  2685   0.393E-01    0.180E+01
DAV:   7    -0.377686780280E+03   -0.28777E-03   -0.73107E-03  2460   0.450E-01    0.135E+01
DAV:   8    -0.377687094232E+03   -0.31395E-03   -0.55364E-03  2385   0.444E-01    0.101E+01
DAV:   9    -0.377687403628E+03   -0.30940E-03   -0.43762E-03  2265   0.494E-01    0.759E+00
DAV:  10    -0.377687727327E+03   -0.32370E-03   -0.38559E-03  2190   0.469E-01    0.569E+00
DAV:  11    -0.377688021026E+03   -0.29370E-03   -0.30630E-03  1995   0.491E-01    0.426E+00
DAV:  12    -0.377688291207E+03   -0.27018E-03   -0.26730E-03  1950   0.450E-01    0.319E+00
DAV:  13    -0.377688529897E+03   -0.23869E-03   -0.22708E-03  1905   0.466E-01    0.238E+00
DAV:  14    -0.377688724876E+03   -0.19498E-03   -0.18296E-03  1815   0.414E-01
   1 F= -.37768872E+03 E0= -.37768872E+03  d E =-.592152E-11  mag=    28.0000
```

```
* Integrated atomic properties
# Integrable properties 1 to 4
# Id   cp   ncp   Name  Z   mult     Volume            Pop             Lap          electrons
  1    1    1      Sc   21  --   7.12784260E+01  1.84907577E+01  1.58738744E-01  9.03460090E+00
  2    2    2      Sc   21  --   7.11499406E+01  2.40874086E+01 -8.65002403E-03  9.03569278E+00
  3    3    1      Sc   21  --   7.12784187E+01  1.84907574E+01  1.58757730E-01  9.03460034E+00
  4    4    2      Sc   21  --   7.11504194E+01  2.40874138E+01 -8.79824519E-03  9.03570214E+00
  5    5    3      Br   35  --   2.37618204E+02  3.41782566E+01  5.43377778E-01  7.67487112E+00
  6    6    4      Br   35  --   2.58344174E+02  4.56324852E+01 -2.33677339E+00  7.65277403E+00
  7    7    5      Br   35  --   2.35665607E+02  3.73319613E+01  9.97259221E-01  7.67154950E+00
  8    8    6      Br   35  --   2.60431389E+02  3.47375471E+01 -6.31837167E-01  7.65321144E+00
  9    9    7      Br   35  --   2.42569069E+02  3.42187135E+01  1.73155504E-02  7.63630966E+00
  10   10   8      Br   35  --   2.22224370E+02  3.42057605E+01 -3.36850525E-01  7.65754156E+00
  11   11   9      Br   35  --   2.48568563E+02  3.63443177E+01 -8.98656126E-01  7.65767339E+00
  12   12   10     Br   35  --   2.49602087E+02  3.44767460E+01  6.33982385E-01  7.66133903E+00
  13   13   11     Br   35  --   2.53565049E+02  3.44683148E+01  4.23314920E-01  7.68006026E+00
  14   14   12     Br   35  --   2.27441243E+02  3.42281098E+01  5.64814203E-02  7.62504333E+00
  15   15   13     Br   35  --   2.49434529E+02  3.39727395E+01 -3.07805630E-02  7.62570629E+00
  16   16   14     Br   35  --   2.33434218E+02  3.52892410E+01 -1.07461305E-01  7.67229877E+00
  17   17   15     Br   35  --   2.52522491E+02  3.39663987E+01  1.16095055E+00  7.65027460E+00
  18   18   16     Br   35  --   2.40495674E+02  3.41005208E+01  6.53037434E-01  7.67463747E+00
  19   19   17     Br   35  --   2.58198882E+02  3.46608209E+01 -1.28443878E+00  7.65153240E+00
  20   20   18     Br   35  --   2.46648557E+02  3.56950768E+01 -3.83225702E-01  7.62433530E+00
  21   21   19     Br   35  --   2.26347154E+02  3.61527681E+01 -3.03989951E-01  7.62352240E+00
  22   22   20     Br   35  --   2.41416215E+02  4.00461622E+01  1.86865138E+00  7.66316580E+00
  23   23   21     Br   35  --   2.50305670E+02  3.49782433E+01 -2.75140108E-01  7.66306111E+00
  24   24   22     Br   35  --   2.51311539E+02  3.47427709E+01  4.67728438E-01  7.67905082E+00
  25   25   23     Br   35  --   2.22721915E+02  3.49380436E+01  1.09199579E-01  7.65836822E+00
  26   26   24     Br   35  --   2.43856675E+02  3.40327472E+01 -4.93304085E-02  7.63828561E+00
  27   27   16     Br   35  --   2.40495643E+02  3.41005182E+01  6.53047817E-01  7.67463756E+00
  28   28   6      Br   35  --   2.60431526E+02  3.47375441E+01 -6.31892027E-01  7.65321432E+00
  29   29   14     Br   35  --   2.33434005E+02  3.52892400E+01 -1.07493258E-01  7.67229632E+00
  30   30   4      Br   35  --   2.58344372E+02  4.56324795E+01 -2.33678678E+00  7.65277507E+00
  31   31   24     Br   35  --   2.43856728E+02  3.40327484E+01 -4.93252568E-02  7.63828718E+00
  32   32   23     Br   35  --   2.22721948E+02  3.49380449E+01  1.09197949E-01  7.65836795E+00
  33   33   10     Br   35  --   2.49602067E+02  3.44767499E+01  6.34018531E-01  7.66133832E+00
  34   34   9      Br   35  --   2.48568437E+02  3.63443156E+01 -8.98663468E-01  7.65767156E+00
  35   35   22     Br   35  --   2.51311526E+02  3.47427684E+01  4.67710315E-01  7.67905062E+00
  36   36   19     Br   35  --   2.26347268E+02  3.61527670E+01 -3.03994316E-01  7.62352393E+00
  37   37   18     Br   35  --   2.46648619E+02  3.56950776E+01 -3.83194766E-01  7.62433584E+00
  38   38   5      Br   35  --   2.35665609E+02  3.73319598E+01  9.97355824E-01  7.67155007E+00
  39   39   17     Br   35  --   2.58198672E+02  3.46608207E+01 -1.28439272E+00  7.65153079E+00
  40   40   3      Br   35  --   2.37618071E+02  3.41782543E+01  5.43359390E-01  7.67486927E+00
  41   41   15     Br   35  --   2.52522373E+02  3.39664008E+01  1.16095382E+00  7.65027138E+00
  42   42   13     Br   35  --   2.49434551E+02  3.39727385E+01 -3.07767769E-02  7.62570767E+00
  43   43   12     Br   35  --   2.27441245E+02  3.42281092E+01  5.64796880E-02  7.62504400E+00
  44   44   21     Br   35  --   2.50305696E+02  3.49782414E+01 -2.75113350E-01  7.66306162E+00
  45   45   20     Br   35  --   2.41416066E+02  4.00461565E+01  1.86866370E+00  7.66316435E+00
  46   46   11     Br   35  --   2.53564976E+02  3.44683146E+01  4.23388375E-01  7.68005800E+00
  47   47   8      Br   35  --   2.22224524E+02  3.42057617E+01 -3.36859513E-01  7.65754406E+00
  48   48   7      Br   35  --   2.42569049E+02  3.42187124E+01  1.73249216E-02  7.63630773E+00
  49   49   25     Sn   50  --   1.53191427E+02  4.55997649E+01  6.53923835E-01  1.27727347E+01
  50   50   26     Sn   50  --   1.53250723E+02  4.65379011E+01 -2.61954607E-01  1.27728147E+01
  51   51   26     Sn   50  --   1.53250436E+02  4.65377947E+01 -2.61967395E-01  1.27728112E+01
  52   52   25     Sn   50  --   1.53191289E+02  4.55996268E+01  6.53896772E-01  1.27727302E+01
  53   53   27     Gd   64  --   1.15946179E+02  5.75152269E+01 -6.21710561E-01  1.59669317E+01
  54   54   28     Gd   64  --   1.16246975E+02  5.74642016E+01  2.97108101E-02  1.59654757E+01
  55   55   28     Gd   64  --   1.16246710E+02  5.74641949E+01  2.97056805E-02  1.59654732E+01
  56   56   27     Gd   64  --   1.15946321E+02  5.75152862E+01 -6.21657596E-01  1.59669338E+01
  57   57   29     Ho   67  --   1.07209232E+02  6.82208822E+01 -2.07734742E+00  7.02838021E+00
  58   58   30     Ho   67  --   1.07145726E+02  6.54240100E+01  1.83459959E+00  7.02876322E+00
  59   59   29     Ho   67  --   1.07209179E+02  6.82208816E+01 -2.07762195E+00  7.02837959E+00
  60   60   30     Ho   67  --   1.07145895E+02  6.54240152E+01  1.83455191E+00  7.02876585E+00
------------------------------------------------------------------------------------------------
  Sum                            1.24962835E+04  2.33147559E+03 -1.59934288E-11  5.16000010E+02
```

The error bar is the root of the sum of the squares of the two changes in each element's mean. It covers the settings and the choice between these two functionals, and not the choice of how to divide space.

| Element | First run (e) | Lighter settings (e) | HSE06 (e) | ± |
| --- | --- | --- | --- | --- |
| Gd | +2.020 | +2.021 | +2.034 | 0.013 |
| Ho | +1.967 | +1.965 | +1.971 | 0.007 |
| Sc | +1.917 | +1.916 | +1.965 | 0.049 |
| Sn | +1.195 | +1.198 | +1.227 | 0.029 |
| Br | -0.645 | -0.645 | -0.654 | 0.009 |

Hirshfeld's rule divides space otherwise. It shares the density at each point among the atoms in proportion to their free, neutral densities, and usually gives smaller charges. Here it was applied to the smooth valence density of the first run.

```
* Integrated atomic properties
# Integrable properties 1 to 4
# Id   cp   ncp   Name  Z   mult     Volume            Pop             Lap          electrons
  1    1    1      Sc   21  --   1.90579434E+02  2.10668224E+01  2.98613986E+00  1.06408703E+01
  2    2    2      Sc   21  --   1.92110652E+02  1.98488465E+01  2.99190026E+00  1.06421280E+01
  3    3    1      Sc   21  --   1.90579434E+02  2.10668224E+01  2.98613986E+00  1.06408703E+01
  4    4    2      Sc   21  --   1.92110652E+02  1.98488465E+01  2.99190026E+00  1.06421280E+01
  5    5    3      Br   35  --   1.97930412E+02  3.36165072E+01 -1.04829354E+00  7.13834503E+00
  6    6    4      Br   35  --   2.13920086E+02  3.35377919E+01 -9.43889116E-01  7.13723310E+00
  7    7    5      Br   35  --   1.95658975E+02  3.88087328E+01 -1.00214008E+00  7.15680396E+00
  8    8    6      Br   35  --   2.15952156E+02  3.39324103E+01 -9.45155924E-01  7.13722266E+00
  9    9    7      Br   35  --   2.04907648E+02  3.38071716E+01 -8.87145648E-01  7.16696031E+00
  10   10   8      Br   35  --   1.87931300E+02  3.51962797E+01 -1.03840339E+00  7.13245603E+00
  11   11   9      Br   35  --   2.07395759E+02  3.37510801E+01 -9.67632342E-01  7.13418858E+00
  12   12   10     Br   35  --   2.07102784E+02  3.58095720E+01 -9.79500803E-01  7.13484621E+00
  13   13   11     Br   35  --   2.06477808E+02  3.38510258E+01 -9.85931177E-01  7.16446632E+00
  14   14   12     Br   35  --   1.93522645E+02  3.43576042E+01 -9.53193176E-01  7.12845277E+00
  15   15   13     Br   35  --   2.12861527E+02  3.67302312E+01 -8.59008587E-01  7.16347736E+00
  16   16   14     Br   35  --   1.94435485E+02  3.44024632E+01 -1.05484371E+00  7.13387768E+00
  17   17   15     Br   35  --   2.11639109E+02  3.35458411E+01 -9.91995843E-01  7.11517763E+00
  18   18   16     Br   35  --   1.99392800E+02  3.53946562E+01 -9.90215817E-01  7.16196899E+00
  19   19   17     Br   35  --   2.14361549E+02  3.37586055E+01 -8.83224516E-01  7.16274712E+00
  20   20   18     Br   35  --   2.10975280E+02  3.36270651E+01 -8.50551580E-01  7.16421128E+00
  21   21   19     Br   35  --   1.92643336E+02  3.35414718E+01 -9.48497369E-01  7.12752298E+00
  22   22   20     Br   35  --   2.00610804E+02  3.36341825E+01 -1.06529305E+00  7.09734770E+00
  23   23   21     Br   35  --   2.06446880E+02  3.56682502E+01 -9.50319938E-01  7.14762949E+00
  24   24   22     Br   35  --   2.05012410E+02  3.42250183E+01 -9.84419684E-01  7.16380837E+00
  25   25   23     Br   35  --   1.88243546E+02  3.49854407E+01 -1.03946095E+00  7.13236761E+00
  26   26   24     Br   35  --   2.05220321E+02  3.35784804E+01 -8.92839370E-01  7.16598699E+00
  27   27   16     Br   35  --   1.99392800E+02  3.53946562E+01 -9.90215817E-01  7.16196899E+00
  28   28   6      Br   35  --   2.15952156E+02  3.39324103E+01 -9.45155924E-01  7.13722266E+00
  29   29   14     Br   35  --   1.94435485E+02  3.44024632E+01 -1.05484371E+00  7.13387768E+00
  30   30   4      Br   35  --   2.13920086E+02  3.35377919E+01 -9.43889116E-01  7.13723310E+00
  31   31   24     Br   35  --   2.05220321E+02  3.35784804E+01 -8.92839370E-01  7.16598699E+00
  32   32   23     Br   35  --   1.88243546E+02  3.49854407E+01 -1.03946095E+00  7.13236761E+00
  33   33   10     Br   35  --   2.07102784E+02  3.58095720E+01 -9.79500803E-01  7.13484621E+00
  34   34   9      Br   35  --   2.07395759E+02  3.37510801E+01 -9.67632342E-01  7.13418858E+00
  35   35   22     Br   35  --   2.05012410E+02  3.42250183E+01 -9.84419684E-01  7.16380837E+00
  36   36   19     Br   35  --   1.92643336E+02  3.35414718E+01 -9.48497369E-01  7.12752298E+00
  37   37   18     Br   35  --   2.10975280E+02  3.36270651E+01 -8.50551580E-01  7.16421128E+00
  38   38   5      Br   35  --   1.95658975E+02  3.88087328E+01 -1.00214008E+00  7.15680396E+00
  39   39   17     Br   35  --   2.14361549E+02  3.37586055E+01 -8.83224516E-01  7.16274712E+00
  40   40   3      Br   35  --   1.97930412E+02  3.36165072E+01 -1.04829354E+00  7.13834503E+00
  41   41   15     Br   35  --   2.11639109E+02  3.35458411E+01 -9.91995843E-01  7.11517763E+00
  42   42   13     Br   35  --   2.12861527E+02  3.67302312E+01 -8.59008587E-01  7.16347736E+00
  43   43   12     Br   35  --   1.93522645E+02  3.43576042E+01 -9.53193176E-01  7.12845277E+00
  44   44   21     Br   35  --   2.06446880E+02  3.56682502E+01 -9.50319939E-01  7.14762949E+00
  45   45   20     Br   35  --   2.00610804E+02  3.36341825E+01 -1.06529305E+00  7.09734770E+00
  46   46   11     Br   35  --   2.06477808E+02  3.38510258E+01 -9.85931177E-01  7.16446632E+00
  47   47   8      Br   35  --   1.87931300E+02  3.51962797E+01 -1.03840339E+00  7.13245603E+00
  48   48   7      Br   35  --   2.04907648E+02  3.38071716E+01 -8.87145648E-01  7.16696031E+00
  49   49   25     Sn   50  --   2.21152932E+02  4.85127622E+01  1.65369918E+00  1.36520498E+01
  50   50   26     Sn   50  --   2.20933673E+02  7.56771695E+01  1.64301607E+00  1.36527905E+01
  51   51   26     Sn   50  --   2.20933673E+02  7.56771695E+01  1.64301607E+00  1.36527905E+01
  52   52   25     Sn   50  --   2.21152932E+02  4.85127622E+01  1.65369918E+00  1.36520498E+01
  53   53   27     Gd   64  --   2.34138483E+02  6.31956895E+01  3.29904768E+00  1.76173323E+01
  54   54   28     Gd   64  --   2.35646375E+02  6.46405258E+01  3.29443084E+00  1.76139883E+01
  55   55   28     Gd   64  --   2.35646375E+02  6.46405258E+01  3.29443084E+00  1.76139883E+01
  56   56   27     Gd   64  --   2.34138483E+02  6.31956895E+01  3.29904768E+00  1.76173323E+01
  57   57   29     Ho   67  --   2.39752414E+02  6.22561484E+01  2.69914501E+00  8.50673518E+00
  58   58   30     Ho   67  --   2.41185188E+02  6.30694621E+01  2.69457671E+00  8.50700824E+00
  59   59   29     Ho   67  --   2.39752414E+02  6.22561484E+01  2.69914501E+00  8.50673518E+00
  60   60   30     Ho   67  --   2.41185188E+02  6.30694621E+01  2.69457671E+00  8.50700824E+00
------------------------------------------------------------------------------------------------
  Sum                            1.24962835E+04  2.35605462E+03 -1.23650690E-09  5.16000002E+02
```

critic2 took 24.1 s, reading the grids included, with 16 threads (AMD EPYC).

| Element | Valence | Mean N | Hirshfeld charge (e) | Bader charge (e) |
| --- | --- | --- | --- | --- |
| Gd | 18 | 17.616 | +0.384 | +2.020 |
| Ho | 9 | 8.507 | +0.493 | +1.967 |
| Sc | 11 | 10.642 | +0.359 | +1.917 |
| Sn | 14 | 13.652 | +0.348 | +1.195 |
| Br | 7 | 7.144 | -0.144 | -0.645 |

The nominal charges are oxidation states that were assumed with the composition, and not calculated, so they need not be this structure's. Against them the mean Bader charges are Gd +2.02 for +3 (67%), Ho +1.97 for +3 (66%), Sc +1.92 for +3 (64%), Sn +1.19 for +2 (60%) and Br -0.65 for -1 (65%).

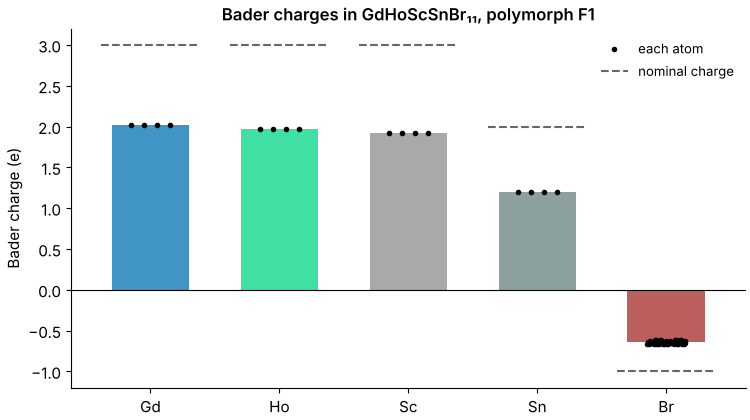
Ordering F1-1 (P-1). The Bader charge of each atom (dots) and each element's mean (bars), with the assumed nominal charges (dashed).

Neighbours are pairs with no third atom in the sphere that they span, and within 1.2 times either atom's nearest distance, with each distance scaled by the two covalent radii. A contact with under a fifth of the density of the densest one between the same elements is left out, as is one whose line dips twice. Along each pair's straight line the density of all electrons was interpolated, and its least value found. That lies close to the bond critical point of an unbent bond. It is low where closed shells touch, and higher where electrons are shared. Its place divides the distance into two radii.

| Pair | Distance (Å) | In the cell | Least density (e/Å³) | First radius (Å) | Second radius (Å) |
| --- | --- | --- | --- | --- | --- |
| Ho1–Br3 | 2.752 | 2 | 0.329 | 1.29 | 1.46 |
| Ho2–Br14 | 2.752 | 2 | 0.329 | 1.29 | 1.46 |
| Ho1–Br9 | 2.756 | 2 | 0.302 | 1.32 | 1.43 |
| Ho2–Br20 | 2.765 | 2 | 0.296 | 1.33 | 1.44 |
| Ho2–Br15 | 2.788 | 2 | 0.305 | 1.31 | 1.48 |
| Ho1–Br4 | 2.789 | 2 | 0.305 | 1.31 | 1.48 |
| Ho2–Br2 | 2.789 | 2 | 0.305 | 1.31 | 1.48 |
| Ho1–Br15 | 2.791 | 2 | 0.304 | 1.31 | 1.48 |
| Ho2–Br19 | 2.794 | 2 | 0.301 | 1.31 | 1.48 |
| Ho2–Br8 | 2.801 | 2 | 0.298 | 1.32 | 1.48 |
| Ho1–Br19 | 2.802 | 2 | 0.297 | 1.32 | 1.49 |
| Ho1–Br7 | 2.805 | 2 | 0.295 | 1.32 | 1.49 |
| Sc1–Br12 | 2.628 | 2 | 0.322 | 1.16 | 1.47 |
| Sc2–Br1 | 2.630 | 2 | 0.321 | 1.16 | 1.47 |
| Sc1–Br20 | 2.642 | 2 | 0.288 | 1.19 | 1.45 |
| Sc2–Br9 | 2.651 | 2 | 0.283 | 1.19 | 1.46 |
| Sc2–Br13 | 2.663 | 2 | 0.300 | 1.17 | 1.49 |
| Sc1–Br13 | 2.664 | 2 | 0.299 | 1.17 | 1.49 |
| Sc2–Br7 | 2.667 | 2 | 0.297 | 1.17 | 1.49 |
| Sc1–Br2 | 2.668 | 2 | 0.296 | 1.17 | 1.49 |
| Sc2–Br18 | 2.668 | 2 | 0.296 | 1.17 | 1.49 |
| Sc2–Br4 | 2.669 | 2 | 0.295 | 1.17 | 1.49 |
| Sc1–Br18 | 2.678 | 2 | 0.290 | 1.18 | 1.50 |
| Sc1–Br8 | 2.679 | 2 | 0.289 | 1.18 | 1.50 |
| Gd1–Br5 | 2.818 | 2 | 0.303 | 1.35 | 1.47 |
| Gd2–Br22 | 2.822 | 2 | 0.300 | 1.35 | 1.47 |
| Gd1–Br16 | 2.829 | 2 | 0.297 | 1.36 | 1.47 |
| Gd2–Br11 | 2.836 | 2 | 0.293 | 1.36 | 1.47 |
| Gd2–Br6 | 2.888 | 2 | 0.264 | 1.36 | 1.53 |
| Gd1–Br21 | 2.896 | 2 | 0.259 | 1.36 | 1.53 |
| Gd2–Br17 | 2.906 | 2 | 0.252 | 1.37 | 1.54 |
| Gd1–Br10 | 2.914 | 2 | 0.248 | 1.37 | 1.54 |
| Gd2–Br3 | 2.995 | 2 | 0.203 | 1.41 | 1.59 |
| Gd2–Br14 | 3.001 | 2 | 0.201 | 1.41 | 1.59 |
| Gd1–Br12 | 3.003 | 2 | 0.201 | 1.41 | 1.59 |
| Gd1–Br1 | 3.004 | 2 | 0.201 | 1.41 | 1.59 |
| Gd1–Br6 | 3.014 | 2 | 0.199 | 1.42 | 1.60 |
| Gd2–Br21 | 3.020 | 2 | 0.196 | 1.42 | 1.60 |
| Sn1–Br11 | 2.831 | 2 | 0.285 | 1.33 | 1.50 |
| Sn2–Br16 | 2.839 | 2 | 0.282 | 1.33 | 1.50 |
| Sn2–Br17 | 2.853 | 2 | 0.271 | 1.31 | 1.54 |
| Sn2–Br22 | 2.858 | 2 | 0.272 | 1.34 | 1.51 |
| Sn1–Br5 | 2.863 | 2 | 0.269 | 1.35 | 1.52 |
| Sn1–Br10 | 2.866 | 2 | 0.264 | 1.32 | 1.55 |
| Sn2–Br21 | 3.044 | 2 | 0.197 | 1.43 | 1.61 |
| Sn1–Br6 | 3.052 | 2 | 0.194 | 1.43 | 1.62 |
| Sn1–Br10 | 3.112 | 2 | 0.175 | 1.49 | 1.62 |
| Sn2–Br17 | 3.132 | 2 | 0.168 | 1.50 | 1.63 |
| Sn1–Br3 | 3.344 | 2 | 0.114 | 1.64 | 1.71 |
| Sn2–Br12 | 3.354 | 2 | 0.112 | 1.64 | 1.71 |
| Sn2–Br14 | 3.400 | 2 | 0.104 | 1.67 | 1.73 |
| Gd2–Sn1 | 3.969 | 2 | 0.060 | 1.87 | 2.10 |
| Gd1–Sn2 | 3.972 | 2 | 0.060 | 1.87 | 2.11 |

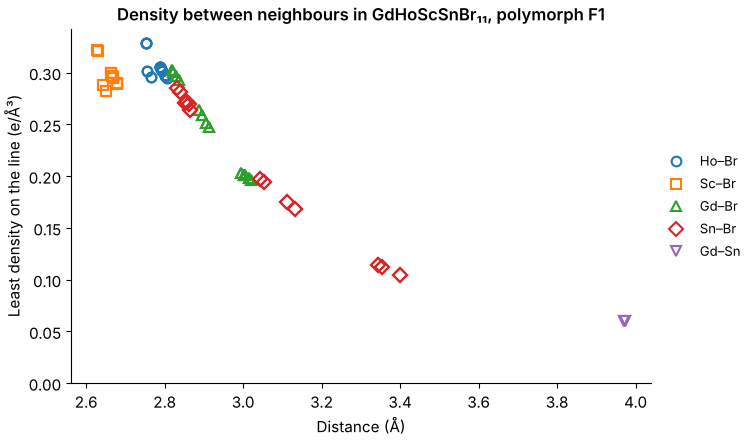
Ordering F1-1 (P-1). The least electron density on the straight line between each pair of neighbours, against their distance.

This is the density in e/Å³ along the densest contact of each pair of elements, against the share of the way from the first atom to the second.

| Share | Ho–Br, 2.75 Å | Sc–Br, 2.63 Å | Gd–Br, 2.82 Å | Sn–Br, 2.83 Å | Gd–Sn, 3.97 Å |
| --- | --- | --- | --- | --- | --- |
| 0.15 | 24.1 | 7.73 | 21.7 | 19.7 | 5.49 |
| 0.20 | 7.62 | 4.91 | 6.61 | 7.82 | 2.03 |
| 0.25 | 3.57 | 2.49 | 3.18 | 2.76 | 0.705 |
| 0.30 | 1.72 | 1.16 | 1.59 | 1.1 | 0.25 |
| 0.35 | 0.842 | 0.573 | 0.794 | 0.546 | 0.11 |
| 0.40 | 0.467 | 0.362 | 0.443 | 0.352 | 0.0707 |
| 0.45 | 0.341 | 0.323 | 0.316 | 0.29 | 0.0608 |
| 0.50 | 0.34 | 0.368 | 0.312 | 0.297 | 0.0608 |
| 0.55 | 0.418 | 0.475 | 0.383 | 0.359 | 0.0682 |
| 0.60 | 0.569 | 0.65 | 0.524 | 0.485 | 0.0885 |
| 0.65 | 0.807 | 0.907 | 0.752 | 0.697 | 0.134 |
| 0.70 | 1.15 | 1.26 | 1.08 | 1.02 | 0.238 |
| 0.75 | 1.68 | 1.88 | 1.59 | 1.52 | 0.517 |
| 0.80 | 3.36 | 4.08 | 3.05 | 2.96 | 1.54 |
| 0.85 | 13.3 | 16.6 | 11.8 | 11.5 | 6.28 |

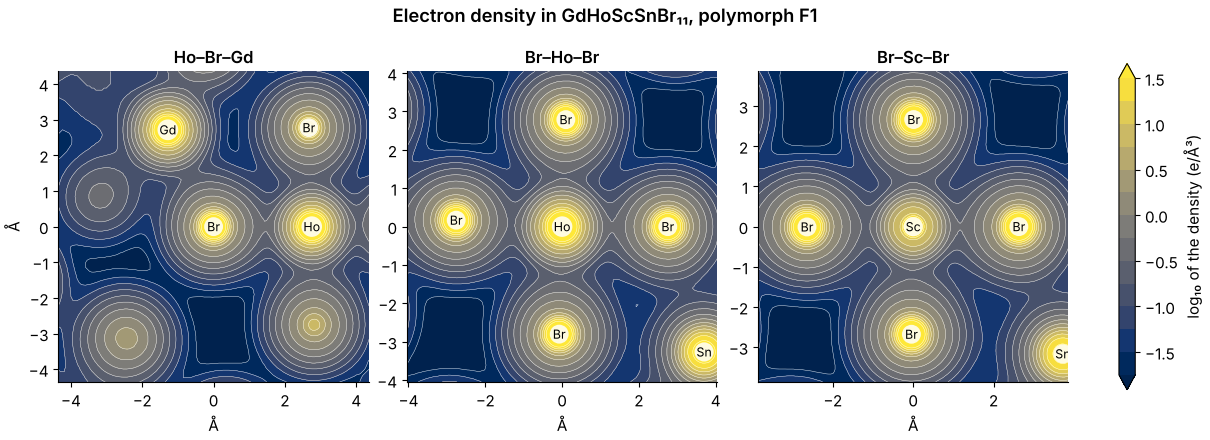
Ordering F1-1 (P-1). The density of all electrons in planes through Ho–Br–Gd, Br–Ho–Br and Br–Sc–Br, with contours a quarter of a decade apart. Atoms within 0.35 Å of a plane are labelled.

The electron localisation function, ELF, is near 1 where electrons pair, 0.5 in a uniform gas, and near 0 between closed shells. It was found from the smooth valence orbitals, as the mean of the two spins', on a grid of 40×96×112 points, so it is only qualitative near a nucleus, and means nothing inside the cores. These are its values along the same lines.

| Share | Ho–Br | Sc–Br | Gd–Br | Sn–Br | Gd–Sn |
| --- | --- | --- | --- | --- | --- |
| 0.25 | 0.34 | 0.83 | 0.80 | 0.21 | 0.55 |
| 0.30 | 0.38 | 0.65 | 0.72 | 0.31 | 0.19 |
| 0.35 | 0.32 | 0.32 | 0.51 | 0.30 | 0.04 |
| 0.40 | 0.24 | 0.15 | 0.25 | 0.26 | 0.03 |
| 0.45 | 0.24 | 0.24 | 0.16 | 0.28 | 0.04 |
| 0.50 | 0.41 | 0.53 | 0.30 | 0.42 | 0.06 |
| 0.55 | 0.67 | 0.77 | 0.60 | 0.60 | 0.07 |
| 0.60 | 0.82 | 0.85 | 0.80 | 0.75 | 0.11 |
| 0.65 | 0.87 | 0.88 | 0.86 | 0.83 | 0.20 |
| 0.70 | 0.88 | 0.87 | 0.87 | 0.85 | 0.28 |
| 0.75 | 0.86 | 0.85 | 0.86 | 0.84 | 0.35 |

| Pair | Mean ELF where the density is least |
| --- | --- |
| Ho–Br | 0.27 |
| Sc–Br | 0.19 |
| Gd–Br | 0.17 |
| Sn–Br | 0.25 |
| Gd–Sn | 0.05 |

Its maxima above 0.6 that lie over 0.45 Å from every nucleus mark bonding pairs, lone pairs, or the closed outer shell of an anion or a cation. One this close to a heavy atom can lie inside its core. In a void with almost no density the function is unreliable. Those over 0.5 Å beyond the nearest atom's covalent radius aren't listed. This is the highest beside each site.

| Nearest site | ELF | Fractional position | Distance (Å) | Next nearest | Its distance (Å) |
| --- | --- | --- | --- | --- | --- |
| Br21 | 0.91 | 0.125 0.271 0.536 | 0.82 | Br6 | 3.05 |
| Br6 | 0.91 | 0.625 0.771 0.536 | 0.80 | Br21 | 3.09 |
| Br18 | 0.91 | 0.500 0.260 0.830 | 0.80 | Sc2 | 3.18 |
| Br13 | 0.91 | 0.125 0.188 0.955 | 0.84 | Sc2 | 3.12 |
| Br17 | 0.91 | 0.625 0.479 0.464 | 0.78 | Br17 | 3.04 |
| Br10 | 0.91 | 0.125 0.979 0.464 | 0.79 | Br10 | 3.05 |
| Br12 | 0.91 | 0.825 0.719 0.268 | 0.82 | Sc1 | 3.04 |
| Br11 | 0.91 | 0.025 0.135 0.393 | 0.84 | Gd2 | 3.23 |
| Br1 | 0.91 | 0.950 0.052 0.732 | 0.84 | Sc2 | 3.04 |
| Br16 | 0.91 | 0.525 0.635 0.393 | 0.80 | Gd1 | 3.20 |
| Br8 | 0.91 | 0.750 0.500 0.830 | 0.81 | Sc1 | 3.10 |
| Br7 | 0.91 | 0.275 0.021 0.830 | 0.79 | Sc2 | 3.07 |
| Br2 | 0.91 | 0.575 0.594 0.116 | 0.81 | Sc1 | 3.09 |
| Br3 | 0.91 | 0.675 0.771 0.723 | 0.85 | Br22 | 3.10 |
| Br14 | 0.91 | 0.550 0.448 0.277 | 0.79 | Ho2 | 3.20 |
| Br4 | 0.91 | 0.100 0.052 0.054 | 0.82 | Sc2 | 3.08 |
| Br19 | 0.91 | 0.000 0.760 0.839 | 0.82 | Br15 | 3.24 |
| Br15 | 0.91 | 0.650 0.688 0.955 | 0.80 | Br13 | 3.21 |
| Br22 | 0.91 | 0.750 0.625 0.598 | 0.84 | Sn2 | 3.14 |
| Br5 | 0.91 | 0.250 0.125 0.598 | 0.80 | Sn1 | 3.14 |
| Br20 | 0.89 | 0.150 0.573 0.018 | 0.81 | Sc1 | 2.78 |
| Br9 | 0.89 | 0.550 0.073 0.991 | 0.81 | Sc2 | 2.80 |
| Sc2 | 0.88 | 0.750 0.062 0.866 | 0.55 | Br4 | 2.12 |
| Sc1 | 0.88 | 0.050 0.635 0.152 | 0.51 | Br8 | 2.18 |
| Gd2 | 0.82 | 0.825 0.292 0.411 | 0.63 | Br21 | 2.40 |
| Gd1 | 0.82 | 0.325 0.792 0.411 | 0.64 | Br6 | 2.38 |

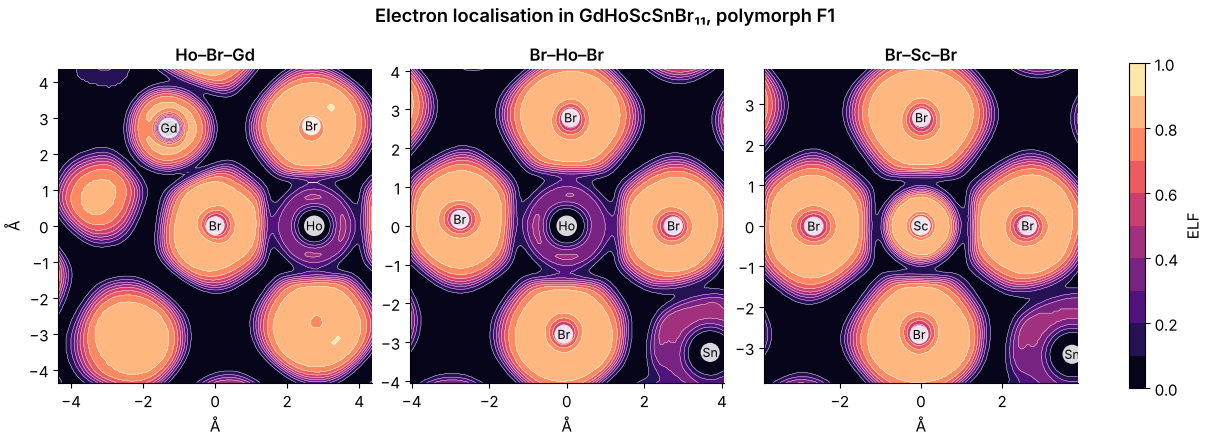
Ordering F1-1 (P-1). The electron localisation function of the valence electrons in planes through Ho–Br–Gd, Br–Ho–Br and Br–Sc–Br. Atoms within 0.35 Å of a plane are labelled, and values inside their cores mean nothing. Any specks or ragged edges where the density is low are numerical noise.

VASP averages an electron's electrostatic energy in the smooth density over a small sphere round each nucleus. Between atoms of one element, a lower energy tends to bind the core electrons more tightly. It isn't a core level, which also feels exchange and correlation, and the true shape of the atom's own shells inside its sphere. So calculated core levels can split by more or less. These are VASP's values in eV, with the atoms in order of atomic number.

```
 average (electrostatic) potential at core
       1-107.4820       2-107.4599       3-107.4820       4-107.4599       5 -68.4086
       6 -68.5578       7 -68.3793       8 -68.5552       9 -68.0338      10 -68.2436
      11 -68.5781      12 -68.5872      13 -68.3990      14 -68.3819      15 -68.0523
      16 -68.4342      17 -68.5613      18 -68.3622      19 -68.4645      20 -68.0416
      21 -68.3850      22 -68.6897      23 -68.5603      24 -68.4046      25 -68.2499
      26 -68.0429      27 -68.3622      28 -68.5552      29 -68.4342      30 -68.5578
      31 -68.0429      32 -68.2499      33 -68.5872      34 -68.5781      35 -68.4046
      36 -68.3850      37 -68.0416      38 -68.3793      39 -68.4645      40 -68.4086
      41 -68.5613      42 -68.0523      43 -68.3819      44 -68.5603      45 -68.6897
      46 -68.3990      47 -68.2436      48 -68.0338      49 -84.4217      50 -84.4193
      51 -84.4193      52 -84.4217      53 -90.3288      54 -90.3365      55 -90.3365
      56 -90.3288      57 -40.1908      58 -40.1836      59 -40.1908      60 -40.1836
```

| Site | Energy at the core (eV) | Below the element's mean (eV) | Madelung potential of the Bader charges (V) | Of the nominal charges (V) |
| --- | --- | --- | --- | --- |
| Gd1 | -90.329 | 0.00 | -13.52 | -20.65 |
| Gd2 | -90.337 | 0.00 | -13.58 | -20.75 |
| Ho1 | -40.191 | 0.00 | -12.89 | -19.37 |
| Ho2 | -40.184 | 0.00 | -12.86 | -19.30 |
| Sc1 | -107.482 | +0.01 | -13.20 | -20.20 |
| Sc2 | -107.460 | -0.01 | -13.20 | -20.22 |
| Sn1 | -84.422 | 0.00 | -8.79 | -14.82 |
| Sn2 | -84.419 | 0.00 | -8.81 | -14.83 |
| Br1 | -68.409 | +0.03 | +6.41 | +9.79 |
| Br2 | -68.558 | +0.18 | +6.21 | +10.02 |
| Br3 | -68.379 | 0.00 | +6.35 | +9.48 |
| Br4 | -68.555 | +0.17 | +6.16 | +9.93 |
| Br5 | -68.034 | -0.35 | +4.31 | +6.52 |
| Br6 | -68.244 | -0.14 | +5.39 | +7.66 |
| Br7 | -68.578 | +0.20 | +6.47 | +10.27 |
| Br8 | -68.587 | +0.21 | +6.56 | +10.38 |
| Br9 | -68.399 | +0.02 | +6.91 | +10.92 |
| Br10 | -68.382 | 0.00 | +4.58 | +7.03 |
| Br11 | -68.052 | -0.33 | +4.20 | +6.48 |
| Br12 | -68.434 | +0.05 | +6.48 | +9.92 |
| Br13 | -68.561 | +0.18 | +6.28 | +10.33 |
| Br14 | -68.362 | -0.02 | +6.31 | +9.42 |
| Br15 | -68.465 | +0.08 | +6.19 | +9.80 |
| Br16 | -68.042 | -0.34 | +4.19 | +6.50 |
| Br17 | -68.385 | 0.00 | +4.56 | +7.00 |
| Br18 | -68.690 | +0.31 | +6.82 | +10.83 |
| Br19 | -68.560 | +0.18 | +6.65 | +10.21 |
| Br20 | -68.405 | +0.02 | +6.93 | +10.96 |
| Br21 | -68.250 | -0.13 | +5.39 | +7.65 |
| Br22 | -68.043 | -0.34 | +4.35 | +6.54 |

The Madelung potentials are Ewald sums over point charges at the other nuclei. A higher one binds electrons more tightly, but it leaves out the atom's own charge and the shapes of its neighbours, so it need not follow small shifts. Their energy, E = ½ Σ qV, is -4.33 eV per atom with the Bader charges and -10.31 with the nominal ones.

### Means over the orderings

The weights are scaled to add to one: 0.545 and 0.455. The spread is the weighted standard deviation.

| Element | Bader charge (e) | Spread between orderings (e) | Volume (Å³) |
| --- | --- | --- | --- |
| Gd | +2.022 | 0.001 | 17.20 |
| Ho | +1.966 | 0.001 | 15.82 |
| Sc | +1.917 | 0.000 | 10.61 |
| Sn | +1.196 | 0.001 | 22.89 |
| Br | -0.645 | 0.000 | 36.03 |

| Pair | Distance (Å) | Least density (e/Å³) | Orderings that have it |
| --- | --- | --- | --- |
| Sc–Br | 2.660 | 0.298 | F1-156 (P1) and F1-1 (P-1) |
| Ho–Br | 2.797 | 0.298 | F1-156 (P1) and F1-1 (P-1) |
| Gd–Br | 2.914 | 0.249 | F1-156 (P1) and F1-1 (P-1) |
| Sn–Br | 3.054 | 0.204 | F1-156 (P1) and F1-1 (P-1) |
| Gd–Sn | 3.986 | 0.060 | F1-156 (P1) and F1-1 (P-1) |

## Elastic constants of GdHoScSnBr11, polymorph F1

The elastic tensor says how hard the crystal is to deform in each way, and so whether it is mechanically stable, how stiff a polycrystal or a film of it would be, and how fast sound travels in it. It is found here by straining the cell a little, relaxing the atoms and reading the stress.

This polymorph has several orderings, and the values are for one of them: F1-156, 60 atoms in P1, standing for 53% of the weight at 300 K.

### The set-up

The calculations are in VASP, with the projector augmented-wave method, plane waves up to 600 eV and r²SCAN+rVV10 with a Hubbard U of 5.2 eV on Gd's f shell (from linear response). The cell has 60 atoms, and its k-mesh is 3×2×1, centred on Γ. There is no spin–orbit coupling. The 4f electrons of Ho are frozen in the core, as in the trivalent ion, so any moment of theirs, its coupling to strain and any change of valence are left out. Every distorted cell keeps that mesh and the same Fourier grids, of which the finer is 100×240×270, so that the errors of the grids cancel between cells. VASP calculates one fixed geometry at a time, which is called a point, and a quasi-Newton optimiser outside it moves the atoms between points, with a first guess at the curvatures that it corrects as it goes. The U comes from a separate calculation on this compound, and is held fixed as the cell is strained. No error bar here covers its uncertainty. The spins are parallel, since no other order had been established for this structure in a cell of this size. The cell's moment is 28.00 μB, and the moments within the atoms' spheres are 7.03, 7.03, 7.03, 7.02 μB on Gd.

The U and these settings move the minimum a little, so the cell was relaxed again, from where an earlier relaxation had ended, and then the atoms alone. The points' volumes were 1851.21, 1822.14, 1844.32, 1843.47, 1843.47, 1843.47, 1873.15, 1843.74, 1843.87, 1843.64, 1843.57, 1843.57, 1843.57, 1873.23, 1844.03, 1846.65, 1846.51, 1846.51, 1817.10, 1844.31, 1844.31, 1844.31, 1844.31, 1844.31 and 1844.31 Å³. A soft crystal's stress depends strongly on where its atoms sit, so the limit on forces is 3 meV/Å, or 6 after eight points. A relaxation that never meets its limits ends by calculating its best geometry again. VASP's input for the last of these points was:

```
ENCUT = 600
PREC = Normal
LASPH = True
GGA_COMPAT = False
LMAXMIX = 6
LREAL = False
ISIF = 2
ALGO = Normal
EDIFF = 3e-06
NELM = 100
NELMIN = 5
NBANDS = 337
ISMEAR = 0
SIGMA = 0.03
NGXF = 100
NGYF = 240
NGZF = 270
NGX = 48
NGY = 96
NGZ = 120
AMIX = 0.2
AMIX_MAG = 0.6
BMIX_MAG = 0.3
AMIN = 0.03
ISPIN = 2
MAGMOM = 0.0 0.0 0.0 0.0 0.0 0.0 0.0 0.0 0.0 0.0 0.0 0.0 0.0 0.0 0.0 0.0 0.0 0.0 0.0 0.0 0.0 0.0 0.0 0.0 0.0 0.0 0.0 0.0 0.0 0.0 0.0 0.0 0.0 0.0 0.0 0.0 0.0 0.0 0.0 0.0 0.0 0.0 0.0 0.0 0.0 0.0 0.0 0.0 0.0 0.0 0.0 0.0 6.443 6.445 6.443 6.431 0.0 0.0 0.0 0.0
LDAU = True
LDAUTYPE = 2
LDAUL = -1 -1 -1 3 -1
LDAUU = 0.0 0.0 0.0 5.2 0.0
LDAUJ = 0 0 0 0 0
METAGGA = R2SCAN
LUSE_VDW = True
IVDW_NL = 2
BPARAM = 11.95
CPARAM = 0.0093
```

The run was last resumed at point 24, which starts the electrons afresh. There they settled in these cycles, whose columns are the step, the energy in eV, its change, the change of the band energy, the number of evaluations, and the residuals of the orbitals and of the density:

```
DAV:   1     0.772890083693E+04    0.77289E+04   -0.19152E+05 10104   0.455E+03
DAV:   2     0.289899973485E+04   -0.48299E+04   -0.39136E+04  9468   0.164E+03
DAV:   3     0.154163063697E+03   -0.27448E+04   -0.25291E+04 10240   0.581E+02
DAV:   4    -0.910577711837E+03   -0.10647E+04   -0.98885E+03 10768   0.376E+02
DAV:   5    -0.113937283097E+04   -0.22880E+03   -0.22398E+03 10448   0.254E+02
DAV:   6    -0.120953360857E+04   -0.70161E+02   -0.69385E+02 10880   0.142E+02    0.478E+02
DAV:   7    -0.111686491429E+04    0.92669E+02   -0.20640E+02 10344   0.108E+02    0.157E+02
DAV:   8    -0.112386113390E+04   -0.69962E+01   -0.77948E+01 10880   0.509E+01    0.144E+02
DAV:   9    -0.112224281583E+04    0.16183E+01   -0.50694E+01 10760   0.346E+01    0.970E+01
DAV:  10    -0.112388032742E+04   -0.16375E+01   -0.14221E+01 10768   0.229E+01    0.642E+01
DAV:  11    -0.112427220640E+04   -0.39188E+00   -0.31479E+00 10880   0.925E+00    0.653E+01
DAV:  12    -0.112400565542E+04    0.26655E+00   -0.10453E+00 10464   0.749E+00    0.527E+01
DAV:  13    -0.112441684617E+04   -0.41119E+00   -0.28403E+00 10168   0.904E+00    0.720E+00
DAV:  14    -0.112431372224E+04    0.10312E+00   -0.96798E-01 10872   0.396E+00    0.955E+00
DAV:  15    -0.112422891641E+04    0.84806E-01   -0.21695E-01 10848   0.167E+00    0.768E+00
DAV:  16    -0.112420906623E+04    0.19850E-01   -0.12491E-01 10712   0.131E+00    0.347E+00
DAV:  17    -0.112419772568E+04    0.11341E-01   -0.16994E-01 10520   0.198E+00    0.402E+00
DAV:  18    -0.112419956345E+04   -0.18378E-02   -0.72831E-02 10800   0.124E+00    0.293E+00
DAV:  19    -0.112420209408E+04   -0.25306E-02   -0.35414E-02 10864   0.624E-01    0.178E+00
DAV:  20    -0.112420385623E+04   -0.17622E-02   -0.22600E-02 10752   0.615E-01    0.105E+00
DAV:  21    -0.112420595332E+04   -0.20971E-02   -0.17511E-02 10880   0.453E-01    0.615E-01
DAV:  22    -0.112420674308E+04   -0.78975E-03   -0.11448E-02 10664   0.421E-01    0.549E-01
DAV:  23    -0.112420749893E+04   -0.75585E-03   -0.83983E-03 10880   0.274E-01    0.407E-01
DAV:  24    -0.112420804428E+04   -0.54535E-03   -0.57833E-03 10640   0.289E-01    0.315E-01
DAV:  25    -0.112420841155E+04   -0.36727E-03   -0.42268E-03 10880   0.192E-01    0.218E-01
DAV:  26    -0.112420868198E+04   -0.27043E-03   -0.29471E-03 10472   0.202E-01    0.106E-01
DAV:  27    -0.112420889858E+04   -0.21660E-03   -0.21565E-03 10864   0.145E-01    0.120E-01
DAV:  28    -0.112420904611E+04   -0.14753E-03   -0.15479E-03 10848   0.136E-01    0.697E-02
DAV:  29    -0.112420916218E+04   -0.11607E-03   -0.11754E-03 10456   0.917E-02    0.270E-02
DAV:  30    -0.112420924498E+04   -0.82801E-04   -0.83120E-04  9992   0.934E-02    0.218E-02
DAV:  31    -0.112420930407E+04   -0.59090E-04   -0.60217E-04  8840   0.656E-02    0.195E-02
DAV:  32    -0.112420934669E+04   -0.42626E-04   -0.43063E-04  8104   0.640E-02    0.181E-02
DAV:  33    -0.112420937634E+04   -0.29649E-04   -0.30414E-04  7216   0.458E-02    0.162E-02
DAV:  34    -0.112420939795E+04   -0.21608E-04   -0.22050E-04  6712   0.433E-02    0.163E-02
DAV:  35    -0.112420941396E+04   -0.16010E-04   -0.15520E-04  6184   0.326E-02    0.183E-02
DAV:  36    -0.112420942242E+04   -0.84617E-05   -0.11195E-04  5880   0.311E-02    0.111E-02
DAV:  37    -0.112420942692E+04   -0.44950E-05   -0.79583E-05  5664   0.264E-02    0.101E-02
DAV:  38    -0.112420943157E+04   -0.46557E-05   -0.55853E-05  5168   0.248E-02    0.935E-03
DAV:  39    -0.112420943665E+04   -0.50811E-05   -0.41600E-05  4912   0.200E-02    0.629E-03
DAV:  40    -0.112420943979E+04   -0.31404E-05   -0.30249E-05  4840   0.191E-02    0.644E-03
DAV:  41    -0.112420944148E+04   -0.16826E-05   -0.22038E-05  4760   0.170E-02
```

For each point the next listing has VASP's last cycle, its energy in eV and its stress, and then the largest force. The stress is in kbar, in the order xx, yy, zz, xy, yz, zx, and is positive in compression. Below, stresses are multiplied by −0.1, to be in GPa and positive in tension, and are put in the order xx, yy, zz, yz, xz, xy.

```
point 1
DAV:  41    -0.112420235413E+04   -0.10360E-05   -0.25888E-05  4912   0.188E-02
   1 F= -.11242024E+04 E0= -.11242024E+04  d E =-.678505E-41  mag=    28.0000
  in kB      -1.46523    -1.23482    -1.32152     0.08563     0.06211    -0.03278
  largest force 54.6 meV/Å
point 2
DAV:  25    -0.112418670594E+04   -0.26249E-05   -0.16241E-05  4424   0.184E-02
   1 F= -.11241867E+04 E0= -.11241867E+04  d E =-.149269E-35  mag=    28.0000
  in kB       1.53846     1.67797     1.63602     0.07934     0.06993    -0.00855
  largest force 54.9 meV/Å
point 3
DAV:  29    -0.112420930195E+04   -0.23987E-05   -0.21500E-05  3944   0.169E-02
   1 F= -.11242093E+04 E0= -.11242093E+04  d E =-.100141E-30  mag=    28.0000
  in kB      -1.18362    -1.21207    -1.22061     0.00364     0.01274    -0.02348
  largest force 54.1 meV/Å
point 4
DAV:  38    -0.112420775598E+04   -0.19140E-05   -0.12028E-05  4576   0.227E-02
   1 F= -.11242078E+04 E0= -.11242078E+04  d E =-.712100E-27  mag=    28.0000
  in kB      -1.31235    -1.37819    -1.34436    -0.02878    -0.02643     0.01662
  largest force 42.7 meV/Å
point 5
DAV:  41    -0.112420775998E+04   -0.14896E-05   -0.23852E-05  4880   0.193E-02
   1 F= -.11242078E+04 E0= -.11242078E+04  d E =-.140658E-40  mag=    27.9999
  in kB      -1.30245    -1.36858    -1.33640    -0.02757    -0.02584     0.01279
  largest force 38.2 meV/Å
point 6
DAV:  41    -0.112420775669E+04   -0.25571E-05   -0.22799E-05  4872   0.165E-02
   1 F= -.11242078E+04 E0= -.11242078E+04  d E =-.316530E-36  mag=    28.0000
  in kB      -1.28118    -1.34732    -1.31523    -0.02739    -0.02536     0.01249
  largest force 38.4 meV/Å
point 7
DAV:  28    -0.112418463974E+04   -0.22571E-05   -0.23204E-05  4232   0.185E-02
   1 F= -.11241846E+04 E0= -.11241846E+04  d E =-.658020E-30  mag=    28.0000
  in kB      -3.98971    -4.12893    -4.18746    -0.06767    -0.04209     0.00863
  largest force 20.9 meV/Å
point 8
DAV:  29    -0.112420926523E+04   -0.23673E-05   -0.21620E-05  3800   0.156E-02
   1 F= -.11242093E+04 E0= -.11242093E+04  d E =-.183841E-28  mag=    28.0000
  in kB      -1.17493    -1.11341    -1.17609     0.02114     0.01745    -0.01775
  largest force 28.9 meV/Å
point 9
DAV:  26    -0.112420935309E+04   -0.26725E-05   -0.18474E-05  3720   0.143E-02
   1 F= -.11242094E+04 E0= -.11242094E+04  d E =-.145342E-26  mag=    28.0000
  in kB      -1.19694    -1.19136    -1.18414     0.00378     0.00088    -0.00172
  largest force 47.1 meV/Å
point 10
DAV:  22    -0.112420941791E+04   -0.26926E-05   -0.25226E-05  3640   0.143E-02
   1 F= -.11242094E+04 E0= -.11242094E+04  d E =-.796855E-26  mag=    28.0000
  in kB      -1.18503    -1.18836    -1.17577    -0.00323    -0.00051    -0.00206
  largest force 35.2 meV/Å
point 11
DAV:  48    -0.112420791924E+04   -0.25334E-05   -0.51447E-06  4648   0.174E-02
   1 F= -.11242079E+04 E0= -.11242079E+04  d E =-.333391E-24  mag=    28.0000
  in kB      -1.23165    -1.38933    -1.25490    -0.04983    -0.04088     0.05168
  largest force 49.4 meV/Å
point 12
DAV:  40    -0.112420791211E+04   -0.15050E-05   -0.28181E-05  4904   0.197E-02
   1 F= -.11242079E+04 E0= -.11242079E+04  d E =-.297803E-42  mag=    28.0000
  in kB      -1.23937    -1.39144    -1.27520    -0.05326    -0.04232     0.05293
  largest force 32.1 meV/Å
point 13
DAV:  41    -0.112420791235E+04   -0.21572E-05   -0.24701E-05  4880   0.223E-02
   1 F= -.11242079E+04 E0= -.11242079E+04  d E =-.213275E-39  mag=    28.0000
  in kB      -1.18150    -1.33205    -1.21598    -0.05238    -0.04238     0.05284
  largest force 32.3 meV/Å
point 14
DAV:  27    -0.112418500022E+04   -0.16999E-05   -0.24862E-05  4552   0.222E-02
   1 F= -.11241850E+04 E0= -.11241850E+04  d E =-.940217E-33  mag=    28.0000
  in kB      -3.91797    -4.15466    -4.09345    -0.09448    -0.06277     0.06113
  largest force 17.8 meV/Å
point 15
DAV:  37    -0.112420930390E+04   -0.27025E-05   -0.15753E-05  4840   0.236E-02
   1 F= -.11242093E+04 E0= -.11242093E+04  d E =-.215510E-30  mag=    28.0000
  in kB      -0.87819    -0.86685    -0.92230     0.00520     0.01476    -0.00446
  largest force 18.0 meV/Å
point 16
DAV:  19    -0.112420927888E+04   -0.27504E-05   -0.28372E-05  3608   0.171E-02
   1 F= -.11242093E+04 E0= -.11242093E+04  d E =-.445204E-29  mag=    28.0000
  in kB      -1.41450    -1.36749    -1.38053     0.01305     0.00422    -0.00791
  largest force 36.2 meV/Å
point 17
DAV:  20    -0.112420923884E+04   -0.29952E-05   -0.29163E-05  3656   0.143E-02
   1 F= -.11242092E+04 E0= -.11242092E+04  d E =-.534825E-28  mag=    28.0000
  in kB      -1.42544    -1.39017    -1.37134     0.01007    -0.00031    -0.01011
  largest force 75.8 meV/Å
point 18
DAV:  41    -0.112420925342E+04   -0.22091E-05   -0.22864E-05  4896   0.162E-02
   1 F= -.11242093E+04 E0= -.11242093E+04  d E =-.135654E-36  mag=    28.0000
  in kB      -1.44708    -1.41451    -1.39551     0.01104    -0.00091    -0.00757
  largest force 11.9 meV/Å
point 19
DAV:  25    -0.112418473356E+04   -0.21874E-05   -0.18236E-05  4440   0.178E-02
   1 F= -.11241847E+04 E0= -.11241847E+04  d E =-.283418E-31  mag=    28.0000
  in kB       1.68388     1.62212     1.69078     0.00051     0.00571     0.02408
  largest force 10.5 meV/Å
point 20
DAV:  28    -0.112420945056E+04   -0.45537E-06   -0.20463E-05  4728   0.239E-02
   1 F= -.11242095E+04 E0= -.11242095E+04  d E =-.111105E-28  mag=    28.0000
  in kB      -1.22936    -1.21814    -1.23222     0.00304     0.00066    -0.00003
  largest force 8.2 meV/Å
point 21
DAV:   5    -0.112420944997E+04    0.14916E-06   -0.54024E-06  3200   0.133E-02
   1 F= -.11242094E+04 E0= -.11242094E+04  d E =-.262916E-28  mag=    28.0000
  in kB      -1.22308    -1.21206    -1.22347     0.00318     0.00080    -0.00001
  largest force 8.9 meV/Å
point 22
DAV:  17    -0.112420937466E+04   -0.25019E-05   -0.24797E-05  3680   0.155E-02
   1 F= -.11242094E+04 E0= -.11242094E+04  d E =-.535869E-27  mag=    28.0000
  in kB      -1.20727    -1.20147    -1.20359    -0.00064     0.00264     0.00456
  largest force 40.8 meV/Å
point 23
DAV:  17    -0.112420940899E+04   -0.24351E-05   -0.22970E-05  3640   0.169E-02
   1 F= -.11242094E+04 E0= -.11242094E+04  d E =-.311213E-26  mag=    28.0000
  in kB      -1.19894    -1.20028    -1.19655     0.00041     0.00035     0.00354
  largest force 26.9 meV/Å
point 24
DAV:  41    -0.112420944148E+04   -0.16826E-05   -0.22038E-05  4760   0.170E-02
   1 F= -.11242094E+04 E0= -.11242094E+04  d E =-.412974E-38  mag=    28.0000
  in kB      -1.23366    -1.21891    -1.23040     0.00406     0.00144    -0.00215
  largest force 2.0 meV/Å
point 25
DAV:   5    -0.112420944544E+04   -0.44455E-06   -0.66952E-06  4680   0.141E-02
   1 F= -.11242094E+04 E0= -.11242094E+04  d E =-.132693E-34  mag=    28.0000
  in kB      -1.23542    -1.22189    -1.23259     0.00366     0.00150    -0.00211
  largest force 7.5 meV/Å
```

The last point's cell, and its atoms' positions in Å and forces in eV/Å, follow. The atoms are in the order 4 Sc, 44 Br, 4 Sn, 4 Gd and 4 Ho.

```
  volume of cell :     1844.31
      direct lattice vectors                 reciprocal lattice vectors
     6.715154100  0.002720700 -0.004740800     0.148925120  0.018736244  0.022381034
    -1.931297400 15.343619100  0.006116700    -0.000023018  0.065168863  0.004795534
    -2.524299200 -1.318110500 17.900334900     0.000039450 -0.000017307  0.055869165

 POSITION                                       TOTAL-FORCE (eV/Angst)
 -----------------------------------------------------------------------------------
     -1.79950      7.83809     15.42240        -0.000194      0.000714      0.000090
      3.74113      4.09136     15.41046         0.000605      0.000753     -0.000693
     -0.30210     13.76464      2.50189        -0.000334      0.000974     -0.001596
      2.55811      0.29974     15.40940         0.000131     -0.000498     -0.000236
     -1.84768      3.87759     13.05826         0.000750     -0.000250      0.000550
      0.38664      9.17278     16.14976         0.000318     -0.000115     -0.000383
      2.88901      6.28124      4.90065        -0.000003     -0.000067     -0.000104
      1.80744      4.66162      1.56315        -0.000429     -0.000321     -0.000863
      1.53867      4.86528     11.47882        -0.000266     -0.000269      0.000889
      2.80750      6.38548      8.40646        -0.000034     -0.000552      0.000405
      1.60901      2.67647     14.60678        -0.000391      0.000119     -0.000008
      0.78371     11.43546      3.23466         0.000345     -0.000078      0.000269
      2.62030      4.43848     17.78444        -0.000459     -0.000302     -0.000504
     -1.76438      3.81033      9.55679         0.000008     -0.000476      0.000291
     -0.51292      5.32283      6.45602         0.000282     -0.000583      0.000122
     -0.76064      7.42174     13.05413         0.000446     -0.000428      0.000359
     -0.85779      5.48784     16.24983         0.000590     -0.000717     -0.000049
      4.20283     10.44256      4.90816        -0.000247      0.000014      0.000082
      2.98468      8.55886      1.69955         0.000090     -0.000149     -0.000848
      2.69066      8.53317     11.36784        -0.000031     -0.000134      0.000771
      4.05035     10.42735      8.40171         0.000020      0.000131      0.000037
      2.74662      6.46744     14.64165        -0.000103     -0.000352      0.000084
     -0.44516      7.52396      3.27234         0.000145      0.000349     -0.000707
     -2.88256      8.25387     17.80651        -0.000026     -0.000582     -0.000228
     -0.60451      7.44667      9.56570         0.000398     -0.000298      0.000186
      0.75717      9.34481      6.55507        -0.000174      0.000104     -0.000538
      0.62393     11.64341     12.95718        -0.000338      0.000104      0.000181
     -1.99911      1.71219     16.12131         0.000537     -0.000098      0.000049
     -1.41445     13.96708      4.86731        -0.000529      0.000088      0.000150
      4.28596     12.45207      1.59214         0.000157      0.000255     -0.000780
     -2.68903     12.57568     11.52002         0.000266     -0.000255      0.000900
     -1.50747     14.05623      8.39708         0.000039     -0.000105     -0.000100
     -2.80129     10.18971     14.61043        -0.000296     -0.001124      0.000412
      5.11953      3.63657      3.20668         0.000797     -0.000281     -0.000866
      0.81659     13.45681      0.11542         0.000176      0.000439     -0.000731
      0.63124     11.50795      9.52987         0.000046     -0.000111      0.000171
      1.89780     12.99678      6.46437         0.000027      0.000227      0.000062
      3.52968     -0.20517     13.02380         0.000069     -0.000031     -0.000170
      1.66385     13.34521     16.26951         0.000321      0.000480     -0.000192
      1.81512      2.75076      4.91069        -0.000136     -0.000234      0.000206
      0.58675      0.74519      1.74714        -0.000172     -0.000245     -0.000649
      0.31472      0.79882     11.35438         0.000246      0.000282      0.001067
      1.64861      2.73104      8.39358         0.000231      0.000118      0.000307
      0.34434     -1.00812     14.71036        -0.000059      0.001490      0.000350
      1.86072     15.10103      3.30500         0.000455     -0.000204     -0.000165
      1.47809      0.62949     17.81708        -0.000123      0.000489     -0.000037
      3.71984     -0.23551      9.55965         0.000065      0.000553      0.000628
      5.08164      1.67183      6.55668        -0.000086      0.000259      0.000336
     -1.59269     10.00256     11.00299         0.000170      0.003136      0.001574
     -1.66488      7.86412      6.95675        -0.001044      0.003483     -0.001582
      2.70355      2.31590     11.01213         0.000461     -0.004731     -0.003358
      2.66927      0.19865      6.93216        -0.000241      0.001550      0.000512
      4.06920      6.07534     11.14246         0.001777      0.003465     -0.005627
      3.67152      4.11760      6.82745        -0.002037     -0.004656      0.002967
     -0.63709     11.79145      6.80980        -0.001827      0.003803      0.006173
     -0.58314     11.77480     15.48068        -0.001137     -0.004746      0.001255
      4.04433      6.08303      2.40447         0.000303      0.000030     -0.000445
     -1.44937      9.97847      2.41231         0.000088     -0.000158     -0.000091
     -0.21863     13.75472     11.07116        -0.000124      0.000125      0.000639
      2.84658      2.22363      2.40666         0.000476     -0.000386     -0.000524
 -----------------------------------------------------------------------------------
    total drift:                               -0.001877      0.006364      0.003254
```

This is the unstrained structure of polymorph F1. Reduced by its symmetry, with the conventional cell in Å and degrees and one atom of each site, it is:

```
P1; a 6.715, b 15.465, c 18.125, α 93.1, β 98.0, γ 97.2
Gd 0.969 0.449 0.623
Gd 0.777 0.301 0.382
Gd 0.278 0.801 0.380
Gd 0.480 0.842 0.865
Ho 0.770 0.408 0.134
Ho 0.025 0.662 0.135
Ho 0.473 0.949 0.618
Ho 0.519 0.156 0.135
Sc 0.224 0.585 0.861
Sc 0.979 0.340 0.861
Sc 0.269 0.909 0.140
Sc 0.731 0.093 0.861
Sn 0.196 0.705 0.614
Sn 0.055 0.546 0.388
Sn 0.692 0.204 0.615
Sn 0.556 0.046 0.387
Br 0.090 0.315 0.729
Br 0.591 0.675 0.902
Br 0.658 0.433 0.274
Br 0.391 0.311 0.087
Br 0.577 0.372 0.641
Br 0.726 0.456 0.470
Br 0.617 0.244 0.816
Br 0.403 0.761 0.181
Br 0.871 0.374 0.994
Br 0.023 0.294 0.534
Br 0.168 0.378 0.361
Br 0.318 0.546 0.729
Br 0.339 0.436 0.908
Br 0.931 0.704 0.274
Br 0.643 0.566 0.095
Br 0.815 0.611 0.635
Br 0.987 0.720 0.469
Br 0.858 0.492 0.818
Br 0.148 0.506 0.183
Br 0.124 0.623 0.995
Br 0.264 0.531 0.534
Br 0.435 0.640 0.366
Br 0.601 0.821 0.724
Br 0.095 0.189 0.901
Br 0.160 0.934 0.272
Br 0.907 0.819 0.089
Br 0.093 0.875 0.643
Br 0.227 0.956 0.469
Br 0.101 0.734 0.816
Br 0.902 0.252 0.179
Br 0.376 0.877 0.006
Br 0.523 0.796 0.532
Br 0.671 0.878 0.361
Br 0.813 0.049 0.728
Br 0.862 0.948 0.909
Br 0.432 0.203 0.274
Br 0.140 0.057 0.098
Br 0.316 0.107 0.634
Br 0.485 0.218 0.469
Br 0.362 0.005 0.822
Br 0.634 0.000 0.184
Br 0.631 0.126 0.995
Br 0.764 0.030 0.534
Br 0.935 0.140 0.366
Gd has 6 or 7 Br at 2.80–3.03 Å; Ho has 6 or 7 Br at 2.76–3.01 Å; Sc has 6 Br at 2.62–2.69 Å; Sn has 7 Br at 2.83–3.40 Å.
```

Tensors and directions refer to the frame that has x along a and y in the plane of a and b. In it the conventional cell's vectors, in Å, are:

```
a = 6.7152 0.0027 -0.0047
b = -1.9313 15.3436 0.0061
c = -2.5243 -1.3181 17.9003
```

### The strained cells

Hooke's law in Voigt's notation is σ = C ε, where the indices 1 to 6 stand for xx, yy, zz, yz, xz and xy, and a shear is the engineering strain, twice the tensor's entry. The symmetry of this cell leaves 21 independent constants. Each strain gives six stresses, and 6 strains fix them all. Each is taken with both signs, and half the difference of the two stresses is used, which cancels the stress at rest and the term of second order. In each run the first point has the atoms carried along by the strain, and the later ones relax them at a fixed cell. The last geometry is calculated again, from its own orbitals, since the stress settles later than the energy. The forces' change between such repeats is their noise, and can take them a little over the limit.

Strain 1 is ε₁ = 1%.

```
point 1
DAV:  41    -0.112416921339E+04   -0.19965E-05   -0.24141E-05  4840   0.159E-02
   1 F= -.11241692E+04 E0= -.11241692E+04  d E =-.376773E-28  mag=    28.0000
  in kB      -8.21740    -4.51222    -3.58562    -0.93553    -0.00548    -0.23173
  largest force 118.5 meV/Å
point 2
DAV:  19    -0.112419683456E+04   -0.14302E-05   -0.12945E-05  4424   0.164E-02
   1 F= -.11241968E+04 E0= -.11241968E+04  d E =-.214397E-27  mag=    28.0000
  in kB      -3.06711    -2.25532    -2.04359     0.01221     0.04748     0.15949
  largest force 20.7 meV/Å
point 3
DAV:  25    -0.112419688649E+04   -0.14368E-05   -0.14399E-05  3616   0.145E-02
   1 F= -.11241969E+04 E0= -.11241969E+04  d E =-.164387E-24  mag=    28.0000
  in kB      -3.39789    -2.32697    -2.14834    -0.10252     0.03782     0.13246
  largest force 49.6 meV/Å
point 4
DAV:  24    -0.112419700255E+04   -0.24177E-05   -0.19457E-05  3640   0.164E-02
   1 F= -.11241970E+04 E0= -.11241970E+04  d E =-.359377E-23  mag=    28.0000
  in kB      -3.60479    -2.37902    -2.15047    -0.17186     0.04944     0.10002
  largest force 38.9 meV/Å
point 5
DAV:  41    -0.112419683427E+04   -0.14915E-05   -0.23513E-05  4824   0.170E-02
   1 F= -.11241968E+04 E0= -.11241968E+04  d E =-.123599E-45  mag=    28.0000
  in kB      -3.08133    -2.27100    -2.05508     0.01615     0.04886     0.15947
  largest force 16.8 meV/Å
point 6
DAV:  35    -0.112419709386E+04   -0.24717E-05   -0.19608E-05  6495   0.216E-02
   1 F= -.11241971E+04 E0= -.11241971E+04  d E =-.627219E-18  mag=    27.9999
  in kB      -3.50014    -2.39793    -2.17466    -0.11192     0.05090     0.11613
  largest force 2.3 meV/Å
point 7
DAV:  14    -0.112419709231E+04   -0.39858E-06   -0.39154E-06  4305   0.139E-02
   1 F= -.11241971E+04 E0= -.11241971E+04  d E =-.407197E-28  mag=    28.0000
  in kB      -3.43370    -2.35037    -2.13656    -0.10020     0.04717     0.12143
  largest force 9.5 meV/Å
point 8
DAV:  24    -0.112415988281E+04   -0.25746E-05   -0.26250E-05  4560   0.108E-02
   1 F= -.11241599E+04 E0= -.11241599E+04  d E =-.126454E-18  mag=    28.0000
  in kB      -2.71688    -2.25348    -2.19402     0.33222    -0.08064     0.36590
  largest force 131.0 meV/Å
point 9
DAV:  25    -0.112419702542E+04   -0.22203E-05   -0.22037E-05  4455   0.175E-02
   1 F= -.11241970E+04 E0= -.11241970E+04  d E =-.262531E-18  mag=    28.0000
  in kB      -3.40978    -2.34724    -2.13834    -0.08649     0.04490     0.12756
  largest force 22.5 meV/Å
point 10
DAV:  14    -0.112419707756E+04   -0.22455E-06   -0.25712E-06  3780   0.108E-02
   1 F= -.11241971E+04 E0= -.11241971E+04  d E =-.386276E-18  mag=    28.0000
  in kB      -3.41735    -2.34633    -2.12982    -0.09464     0.04544     0.12410
  largest force 7.0 meV/Å
point 11
DAV:  17    -0.112419240014E+04   -0.46376E-06   -0.26713E-05  4425   0.159E-02
   1 F= -.11241924E+04 E0= -.11241924E+04  d E =-.218547E-18  mag=    28.0000
  in kB      -3.58351    -2.42141    -2.15171    -0.22189     0.03487     0.12137
  largest force 39.4 meV/Å
point 12
DAV:  20    -0.112419692634E+04   -0.25809E-05   -0.25585E-05  4260   0.204E-02
   1 F= -.11241969E+04 E0= -.11241969E+04  d E =-.186205E-18  mag=    28.0000
  in kB      -3.44207    -2.35142    -2.10637    -0.12334     0.04799     0.11103
  largest force 24.1 meV/Å
point 13
DAV:  17    -0.112419697250E+04   -0.25903E-05   -0.28077E-05  4155   0.128E-02
   1 F= -.11241970E+04 E0= -.11241970E+04  d E =-.478971E-18  mag=    28.0000
  in kB      -3.45054    -2.36234    -2.16321    -0.11777     0.04147     0.12785
  largest force 39.3 meV/Å
point 14
DAV:  16    -0.112419704199E+04   -0.24534E-05   -0.24611E-05  3945   0.118E-02
   1 F= -.11241970E+04 E0= -.11241970E+04  d E =-.521560E-18  mag=    28.0000
  in kB      -3.42859    -2.35231    -2.14740    -0.09566     0.04321     0.13367
  largest force 50.9 meV/Å
point 15
DAV:  17    -0.112419707460E+04   -0.22122E-05   -0.21066E-05  4020   0.122E-02
   1 F= -.11241971E+04 E0= -.11241971E+04  d E =-.475871E-18  mag=    28.0000
  in kB      -3.43451    -2.35004    -2.13664    -0.10124     0.04614     0.12081
  largest force 23.8 meV/Å
point 16
DAV:  17    -0.112419705017E+04   -0.21503E-05   -0.20632E-05  3795   0.134E-02
   1 F= -.11241971E+04 E0= -.11241971E+04  d E =-.470722E-18  mag=    28.0000
  in kB      -3.44437    -2.36367    -2.14850    -0.10774     0.04381     0.12247
  largest force 29.0 meV/Å
point 17
DAV:  16    -0.112419709161E+04   -0.12724E-05   -0.14748E-05  3795   0.119E-02
   1 F= -.11241971E+04 E0= -.11241971E+04  d E =-.508407E-18  mag=    28.0000
  in kB      -3.42786    -2.35089    -2.13381    -0.10289     0.04606     0.12444
  largest force 30.7 meV/Å
point 18
DAV:  14    -0.112419707648E+04   -0.28132E-05   -0.28553E-05  3855   0.138E-02
   1 F= -.11241971E+04 E0= -.11241971E+04  d E =-.408558E-18  mag=    28.0000
  in kB      -3.43334    -2.35450    -2.13093    -0.10108     0.04613     0.12071
  largest force 34.0 meV/Å
point 19
DAV:  15    -0.112419706736E+04   -0.18327E-05   -0.18429E-05  3870   0.102E-02
   1 F= -.11241971E+04 E0= -.11241971E+04  d E =-.610791E-18  mag=    28.0000
  in kB      -3.43913    -2.35917    -2.14190    -0.10294     0.04731     0.12223
  largest force 38.1 meV/Å
point 20
DAV:  34    -0.112419709488E+04   -0.23295E-05   -0.21928E-05  6855   0.202E-02
   1 F= -.11241971E+04 E0= -.11241971E+04  d E =-.312837E-33  mag=    28.0000
  in kB      -3.48025    -2.37787    -2.15523    -0.11160     0.05128     0.11492
  largest force 1.9 meV/Å
point 21
DAV:  14    -0.112419710104E+04   -0.91008E-07   -0.78537E-07  3900   0.943E-03
   1 F= -.11241971E+04 E0= -.11241971E+04  d E =-.674735E-40  mag=    28.0000
  in kB      -3.45688    -2.35475    -2.13411    -0.11186     0.05121     0.11537
  largest force 6.3 meV/Å
```

The last point's cell, positions and forces are:

```
  volume of cell :     1862.75
      direct lattice vectors                 reciprocal lattice vectors
     6.782305600  0.002720700 -0.004740800     0.147450614  0.018736245  0.022381034
    -1.950610400 15.343619100  0.006116700    -0.000022790  0.065168863  0.004795534
    -2.549542200 -1.318110500 17.900334900     0.000039059 -0.000017307  0.055869165

 POSITION                                       TOTAL-FORCE (eV/Angst)
 -----------------------------------------------------------------------------------
     -1.82133      7.83774     15.42347         0.000050      0.000439     -0.000364
      3.77295      4.09134     15.41186        -0.000173     -0.000027     -0.000159
     -0.29865     13.76419      2.49960         0.000164     -0.000261      0.000391
      2.57885      0.29965     15.41064         0.000003     -0.000752     -0.000213
     -1.88192      3.87596     13.05879        -0.000262     -0.000443     -0.000718
      0.37275      9.16714     16.14663        -0.000424      0.000234      0.000143
      2.93001      6.28198      4.90047         0.000426      0.000544      0.000206
      1.84640      4.66414      1.56412        -0.000400     -0.000034      0.001052
      1.56580      4.87133     11.47886         0.001146      0.000526     -0.001420
      2.84599      6.38910      8.40538         0.000388      0.000556      0.000084
      1.63487      2.68025     14.60936         0.000282      0.000075     -0.001083
      0.77930     11.42972      3.23206        -0.000214     -0.000336      0.000823
      2.64532      4.44055     17.78412         0.000756      0.000330      0.000947
     -1.79589      3.80850      9.55954        -0.000572     -0.000382     -0.000554
     -0.53421      5.31696      6.45632        -0.001275     -0.000079      0.000113
     -0.78422      7.41585     13.05409        -0.000290      0.000126     -0.000781
     -0.88817      5.48341     16.25230        -0.000304     -0.000214     -0.000228
      4.25912     10.44795      4.90793         0.000137      0.000110      0.000330
      3.03230      8.56315      1.70365         0.000839     -0.000001      0.000569
      2.73204      8.53882     11.36460         0.000191      0.000117     -0.000908
      4.10034     10.43492      8.39889         0.000447      0.000042     -0.000253
      2.78562      6.47218     14.64193         0.000207      0.000172     -0.000568
     -0.46030      7.52012      3.26651        -0.000608      0.000149      0.001781
     -2.91025      8.25536     17.80677         0.000003      0.000075      0.000597
     -0.62235      7.43909      9.56974        -0.000455     -0.000213     -0.000433
      0.74849      9.34027      6.55849        -0.001006      0.000017     -0.000753
      0.61969     11.64337     12.95662        -0.000186     -0.000312     -0.000967
     -2.03920      1.70853     16.12121        -0.000327     -0.000479      0.000163
     -1.41300     13.96899      4.86570         0.000175      0.000507      0.000967
      4.34901     12.45747      1.59168        -0.000173     -0.000317      0.001064
     -2.70035     12.58146     11.52120        -0.000076     -0.000191     -0.000514
     -1.51028     14.05940      8.39443         0.000707      0.000087     -0.000090
     -2.81580     10.19352     14.61256         0.000793      0.000462     -0.000798
      5.16246      3.63303      3.20295        -0.000575      0.000171      0.000627
      0.82445     13.45323      0.11351         0.000237     -0.000217     -0.000105
      0.62416     11.50432      9.53026        -0.000091     -0.000164     -0.000357
      1.90203     12.98981      6.46461        -0.000982     -0.000635      0.000593
      3.54952     -0.20682     13.02414        -0.000715     -0.001292     -0.000417
      1.66178     13.34238     16.26989        -0.000373     -0.000384     -0.000534
      1.84930      2.75470      4.91023         0.000323     -0.000775      0.000777
      0.61654      0.74986      1.74696         0.000078     -0.000295      0.000726
      0.33221      0.80161     11.35073         0.000554      0.000166     -0.000619
      1.67395      2.73774      8.39022         0.000418     -0.000098      0.000202
      0.35891     -1.00468     14.71433         0.000485     -0.000168     -0.000340
      1.87151     15.09547      3.30124        -0.000179     -0.000222      0.000644
      1.49642      0.62976     17.81875         0.000218     -0.000116      0.000534
      3.74707     -0.24266      9.56340        -0.000152     -0.000272     -0.000266
      5.11747      1.66914      6.56116        -0.000230     -0.000273     -0.000104
     -1.61551     10.00563     10.99993        -0.000358      0.000339      0.000035
     -1.67500      7.86053      6.96052         0.000688     -0.000247      0.000041
      2.72133      2.31996     11.00951        -0.000609     -0.000687      0.000435
      2.70476      0.19454      6.93512         0.000151     -0.000124      0.000246
      4.10269      6.07578     11.14352        -0.000134      0.004215     -0.004717
      3.71051      4.11816      6.82921         0.001242      0.001584      0.001771
     -0.64022     11.79139      6.80947        -0.000590     -0.000758      0.003222
     -0.59007     11.77453     15.48068         0.001074      0.000201     -0.001815
      4.08867      6.08267      2.40405        -0.000111      0.000176      0.000398
     -1.46157      9.97883      2.41076         0.000175     -0.000205      0.000718
     -0.22422     13.75449     11.06983        -0.000167     -0.000464     -0.000200
      2.88289      2.22322      2.40664        -0.000347      0.000015      0.000082
 -----------------------------------------------------------------------------------
    total drift:                                0.004233      0.009481      0.000895
```

Strain 1 reversed is ε₁ = −1%.

```
point 1
DAV:  41    -0.112416714864E+04   -0.21833E-05   -0.22652E-05  4928   0.168E-02
   1 F= -.11241671E+04 E0= -.11241671E+04  d E =-.381800E-40  mag=    28.0000
  in kB       6.18515     2.26732     1.26077     1.14039     0.01178     0.25827
  largest force 126.9 meV/Å
point 2
DAV:  20    -0.112419453826E+04   -0.25487E-05   -0.22472E-05  4168   0.164E-02
   1 F= -.11241945E+04 E0= -.11241945E+04  d E =-.787845E-30  mag=    28.0000
  in kB       1.20498    -0.02641    -0.28043     0.11269    -0.05302    -0.15686
  largest force 24.0 meV/Å
point 3
DAV:  27    -0.112419396840E+04   -0.24903E-05   -0.24762E-05  3680   0.191E-02
   1 F= -.11241940E+04 E0= -.11241940E+04  d E =-.103526E-26  mag=    28.0000
  in kB       1.24941    -0.01355    -0.18791     0.11738    -0.03701    -0.16335
  largest force 43.0 meV/Å
point 4
DAV:  50    -0.112419444836E+04   -0.16423E-05   -0.35063E-06  4536   0.211E-02
   1 F= -.11241944E+04 E0= -.11241944E+04  d E =-.422269E-24  mag=    28.0001
  in kB       1.14996    -0.06196    -0.32861     0.11395    -0.05107    -0.16059
  largest force 8.7 meV/Å
point 5
DAV:  10    -0.112419463583E+04   -0.20998E-05   -0.26812E-05  4880   0.192E-02
   1 F= -.11241946E+04 E0= -.11241946E+04  d E =-.117906E-23  mag=    28.0000
  in kB       1.33138    -0.00058    -0.21286     0.13266    -0.06121    -0.13191
  largest force 24.2 meV/Å
point 6
DAV:  19    -0.112419457243E+04   -0.23499E-05   -0.21775E-05  3800   0.158E-02
   1 F= -.11241946E+04 E0= -.11241946E+04  d E =-.745576E-23  mag=    28.0000
  in kB       1.36981     0.02385    -0.24676     0.13416    -0.07200    -0.11917
  largest force 32.2 meV/Å
point 7
DAV:  22    -0.112419447640E+04   -0.22435E-05   -0.23124E-05  3648   0.132E-02
   1 F= -.11241945E+04 E0= -.11241945E+04  d E =-.112102E-22  mag=    28.0000
  in kB       1.31150     0.03961    -0.23629     0.12320    -0.05712    -0.14941
  largest force 70.3 meV/Å
point 8
DAV:  41    -0.112419464270E+04   -0.22434E-05   -0.22561E-05  4888   0.162E-02
   1 F= -.11241946E+04 E0= -.11241946E+04  d E =-.411018E-42  mag=    28.0000
  in kB       1.32207    -0.01043    -0.22418     0.13103    -0.06074    -0.13407
  largest force 4.9 meV/Å
point 9
DAV:  14    -0.112419467099E+04   -0.86131E-06   -0.10516E-05  4176   0.180E-02
   1 F= -.11241947E+04 E0= -.11241947E+04  d E =-.117271E-33  mag=    28.0000
  in kB       1.34755     0.03585    -0.20079     0.12938    -0.05665    -0.13943
  largest force 14.2 meV/Å
point 10
DAV:  26    -0.112417301090E+04   -0.25803E-05   -0.28585E-05  4056   0.253E-02
   1 F= -.11241730E+04 E0= -.11241730E+04  d E =-.318257E-31  mag=    28.0000
  in kB       1.51291     0.61636    -0.16444     0.09135    -0.02253    -0.22091
  largest force 79.8 meV/Å
point 11
DAV:  40    -0.112419463787E+04   -0.21462E-05   -0.27474E-05  4992   0.207E-02
   1 F= -.11241946E+04 E0= -.11241946E+04  d E =-.132288E-42  mag=    28.0000
  in kB       1.34632     0.01373    -0.20080     0.13098    -0.06067    -0.13399
  largest force 5.4 meV/Å
point 12
DAV:  14    -0.112419466772E+04   -0.52698E-06   -0.96912E-06  4312   0.176E-02
   1 F= -.11241947E+04 E0= -.11241947E+04  d E =-.205877E-33  mag=    28.0000
  in kB       1.36147     0.04641    -0.19659     0.12752    -0.05755    -0.13817
  largest force 12.7 meV/Å
point 13
DAV:  22    -0.112419135261E+04   -0.24113E-05   -0.24534E-05  4032   0.227E-02
   1 F= -.11241914E+04 E0= -.11241914E+04  d E =-.851544E-29  mag=    28.0000
  in kB       1.44202     0.28411    -0.20125     0.11197    -0.05081    -0.16690
  largest force 47.2 meV/Å
point 14
DAV:  21    -0.112419460092E+04   -0.20527E-05   -0.24579E-05  3864   0.177E-02
   1 F= -.11241946E+04 E0= -.11241946E+04  d E =-.871771E-27  mag=    28.0000
  in kB       1.37091     0.07379    -0.19583     0.12583    -0.05461    -0.14244
  largest force 61.3 meV/Å
point 15
DAV:  20    -0.112419380466E+04   -0.27073E-05   -0.29972E-05  3688   0.166E-02
   1 F= -.11241938E+04 E0= -.11241938E+04  d E =-.420893E-26  mag=    28.0000
  in kB       1.43360     0.19231    -0.16297     0.11310    -0.04866    -0.16159
  largest force 75.8 meV/Å
point 16
DAV:  20    -0.112419455657E+04   -0.26050E-05   -0.23337E-05  3728   0.177E-02
   1 F= -.11241946E+04 E0= -.11241946E+04  d E =-.379729E-25  mag=    28.0000
  in kB       1.36925     0.07549    -0.19730     0.12806    -0.05660    -0.15471
  largest force 19.2 meV/Å
point 17
DAV:  16    -0.112419455824E+04   -0.23070E-05   -0.22375E-05  3640   0.152E-02
   1 F= -.11241946E+04 E0= -.11241946E+04  d E =-.143863E-24  mag=    28.0000
  in kB       1.35687     0.05730    -0.20991     0.12753    -0.06078    -0.14610
  largest force 42.5 meV/Å
point 18
DAV:  14    -0.112419459904E+04   -0.15098E-05   -0.16618E-05  3592   0.173E-02
   1 F= -.11241946E+04 E0= -.11241946E+04  d E =-.268987E-24  mag=    28.0000
  in kB       1.34416     0.04702    -0.24243     0.12407    -0.06620    -0.13409
  largest force 21.0 meV/Å
point 19
DAV:  41    -0.112419464235E+04   -0.19463E-05   -0.22415E-05  4904   0.161E-02
   1 F= -.11241946E+04 E0= -.11241946E+04  d E =-.413267E-42  mag=    28.0000
  in kB       1.32444    -0.00820    -0.22192     0.13095    -0.06077    -0.13401
  largest force 4.9 meV/Å
point 20
DAV:  14    -0.112419464443E+04   -0.94151E-07   -0.87386E-07  3752   0.107E-02
   1 F= -.11241946E+04 E0= -.11241946E+04  d E =-.270931E-33  mag=    28.0000
  in kB       1.33505     0.00329    -0.21120     0.13113    -0.06083    -0.13387
  largest force 4.7 meV/Å
```

The last point's cell, positions and forces are:

```
  volume of cell :     1825.87
      direct lattice vectors                 reciprocal lattice vectors
     6.648002600  0.002720700 -0.004740800     0.150429413  0.018736244  0.022381034
    -1.911984400 15.343619100  0.006116700    -0.000023251  0.065168863  0.004795534
    -2.499056200 -1.318110500 17.900334900     0.000039848 -0.000017307  0.055869165

 POSITION                                       TOTAL-FORCE (eV/Angst)
 -----------------------------------------------------------------------------------
     -1.77742      7.83839     15.42130        -0.000149      0.000279     -0.000963
      3.70898      4.09147     15.40890         0.000907     -0.000425     -0.000497
     -0.30417     13.76474      2.50388         0.000168     -0.000683      0.000026
      2.53875      0.29988     15.40826         0.000415     -0.000478     -0.000770
     -1.81512      3.87877     13.05694        -0.000505      0.000208      0.001730
      0.39986      9.17846     16.15349        -0.001101     -0.000881     -0.001063
      2.84861      6.28090      4.90092         0.000278     -0.000441     -0.000829
      1.77066      4.65809      1.56161         0.000651     -0.000229      0.001110
      1.50963      4.86022     11.47890         0.000933     -0.000819     -0.001040
      2.76831      6.38300      8.40809         0.000205     -0.000608     -0.000403
      1.58383      2.67202     14.60315         0.000562     -0.000209      0.000447
      0.78765     11.44058      3.23839        -0.000761      0.000884     -0.001223
      2.59342      4.43677     17.78353         0.000644     -0.000854      0.000078
     -1.73581      3.81252      9.55418        -0.000059      0.000629      0.000404
     -0.49297      5.32687      6.45649        -0.001028      0.001178      0.000856
     -0.73769      7.42768     13.05378        -0.000866      0.000455      0.001367
     -0.82806      5.49167     16.24732        -0.000670      0.000423     -0.000175
      4.14652     10.43725      4.90800         0.000424     -0.000138     -0.000539
      2.93760      8.55367      1.69423         0.000806      0.000742      0.002051
      2.64814      8.52796     11.37182         0.000708     -0.000368     -0.000764
      3.99939     10.41915      8.40432         0.000338     -0.000057      0.000393
      2.70838      6.46268     14.63971         0.000266      0.000128      0.000491
     -0.42966      7.52821      3.27863        -0.001371      0.000281     -0.000865
     -2.85536      8.25122     17.80590         0.000099      0.000548      0.000266
     -0.58764      7.45438      9.56236        -0.000414      0.000066     -0.000944
      0.76505      9.35066      6.55086        -0.000378     -0.000485      0.002179
      0.62717     11.64268     12.95712         0.000122      0.000764      0.000308
     -1.95817      1.71655     16.12157        -0.000457     -0.000005     -0.000209
     -1.41475     13.96633      4.86850         0.000877     -0.001613     -0.001282
      4.22469     12.44682      1.59115         0.001752      0.000046      0.000558
     -2.67781     12.57067     11.51909         0.000559     -0.000256     -0.000244
     -1.50448     14.05428      8.40033         0.000530     -0.000894     -0.000776
     -2.78597     10.18572     14.60750         0.000731     -0.002177      0.000889
      5.07850      3.64021      3.21059        -0.001368      0.000764     -0.000643
      0.81060     13.45902      0.11712        -0.000227      0.000528      0.001209
      0.63622     11.51188      9.52946         0.000361      0.000350      0.000277
      1.89281     13.00212      6.46485        -0.000571      0.000951      0.000550
      3.51050     -0.20325     13.02334        -0.000409      0.000448     -0.000192
      1.66618     13.34752     16.26890         0.000108      0.000849     -0.000485
      1.78197      2.74619      4.91078         0.000641      0.000031     -0.000597
      0.56088      0.74043      1.74438        -0.000410     -0.000943      0.001550
      0.29621      0.79594     11.35948         0.000365     -0.000944     -0.000519
      1.62142      2.72348      8.39714         0.000295      0.000139      0.000596
      0.33128     -1.01109     14.70580         0.001340      0.001140      0.000624
      3.76307     -0.23786      3.30371        -0.000246     -0.000421     -0.000436
      1.46191      0.62894     17.81547        -0.000404      0.000237     -0.000198
      3.69236     -0.22758      9.55707        -0.000746     -0.000784     -0.000400
      5.04566      1.67614      6.55302        -0.000927      0.000174      0.000609
     -1.57164      9.99997     11.00589         0.001849     -0.000977      0.001829
     -1.65271      7.86710      6.95351        -0.002646      0.000989     -0.001777
      2.68284      2.31284     11.01521         0.002894     -0.000987      0.001940
      2.63670      0.20227      6.93032        -0.003825      0.000641     -0.002705
      4.03430      6.07498     11.14198        -0.000549      0.003312      0.002914
      3.62920      4.11797      6.82687         0.001778      0.001105     -0.001148
     -0.63638     11.79260      6.81062         0.000561      0.000524     -0.002586
     -0.57557     11.77526     15.48002        -0.002452     -0.001887      0.001061
      4.00113      6.08308      2.40535         0.000071     -0.000399     -0.001171
     -1.43742      9.97809      2.41348         0.000319      0.000479     -0.000000
     -0.21295     13.75531     11.07335        -0.000410      0.000391     -0.000533
      2.81304      2.22356      2.40704         0.000394     -0.000723     -0.000337
 -----------------------------------------------------------------------------------
    total drift:                               -0.000691      0.006396      0.005168
```

Strain 2 is ε₂ = 1%.

```
point 1
DAV:  40    -0.112416014106E+04   -0.28882E-05   -0.29534E-05  4872   0.179E-02
   1 F= -.11241601E+04 E0= -.11241601E+04  d E =-.194777E-32  mag=    28.0000
  in kB      -4.52229    -9.74664    -3.58052     0.40356     0.15266    -0.24739
  largest force 99.2 meV/Å
point 2
DAV:  18    -0.112417994979E+04   -0.27025E-05   -0.23323E-05  4672   0.248E-02
   1 F= -.11241799E+04 E0= -.11241799E+04  d E =-.342098E-32  mag=    28.0000
  in kB      -2.28704    -6.16211    -2.57032    -1.02407    -0.10094     0.08683
  largest force 21.3 meV/Å
point 3
DAV:  23    -0.112417965104E+04   -0.29436E-05   -0.29414E-05  3968   0.189E-02
   1 F= -.11241797E+04 E0= -.11241797E+04  d E =-.337264E-28  mag=    28.0000
  in kB      -2.39366    -6.52699    -2.66858    -0.85024    -0.07850     0.08127
  largest force 45.5 meV/Å
point 4
DAV:  24    -0.112418004435E+04   -0.12242E-05   -0.17779E-05  3824   0.183E-02
   1 F= -.11241800E+04 E0= -.11241800E+04  d E =-.595356E-27  mag=    28.0000
  in kB      -2.44147    -6.51699    -2.64582    -0.86024    -0.08202     0.05154
  largest force 46.6 meV/Å
point 5
DAV:  18    -0.112417986808E+04   -0.22485E-05   -0.21448E-05  3808   0.163E-02
   1 F= -.11241799E+04 E0= -.11241799E+04  d E =-.120497E-25  mag=    28.0000
  in kB      -2.50006    -6.62091    -2.62896    -0.82050    -0.07255     0.03577
  largest force 45.7 meV/Å
point 6
DAV:  14    -0.112418004206E+04   -0.15663E-05   -0.15749E-05  3576   0.177E-02
   1 F= -.11241800E+04 E0= -.11241800E+04  d E =-.246777E-25  mag=    28.0000
  in kB      -2.38800    -6.46445    -2.63821    -0.87558    -0.08827     0.06334
  largest force 13.4 meV/Å
point 7
DAV:  41    -0.112418004632E+04   -0.77088E-06   -0.23081E-05  4768   0.177E-02
   1 F= -.11241800E+04 E0= -.11241800E+04  d E =-.595707E-12  mag=    28.0000
  in kB      -2.39044    -6.46587    -2.63974    -0.87905    -0.08917     0.06317
  largest force 5.9 meV/Å
point 8
DAV:  17    -0.112418008902E+04   -0.28797E-05   -0.29874E-05  4280   0.180E-02
   1 F= -.11241801E+04 E0= -.11241801E+04  d E =-.723126E-36  mag=    28.0000
  in kB      -2.37151    -6.37929    -2.59680    -0.91387    -0.09666     0.05862
  largest force 35.3 meV/Å
point 9
DAV:  17    -0.112418006795E+04   -0.27598E-05   -0.25516E-05  3896   0.175E-02
   1 F= -.11241801E+04 E0= -.11241801E+04  d E =-.212959E-31  mag=    28.0000
  in kB      -2.36505    -6.37227    -2.61128    -0.93009    -0.09568     0.05965
  largest force 28.0 meV/Å
point 10
DAV:  16    -0.112418007005E+04   -0.22173E-05   -0.24200E-05  3656   0.180E-02
   1 F= -.11241801E+04 E0= -.11241801E+04  d E =-.308561E-28  mag=    28.0000
  in kB      -2.37658    -6.41028    -2.60911    -0.90637    -0.09141     0.05936
  largest force 32.5 meV/Å
point 11
DAV:  41    -0.112418003931E+04   -0.20142E-05   -0.24462E-05  4792   0.165E-02
   1 F= -.11241800E+04 E0= -.11241800E+04  d E =-.159335E-31  mag=    28.0000
  in kB      -2.40617    -6.47938    -2.65521    -0.87828    -0.08908     0.06290
  largest force 6.2 meV/Å
point 12
DAV:  18    -0.112418009092E+04   -0.24350E-05   -0.23956E-05  4176   0.191E-02
   1 F= -.11241801E+04 E0= -.11241801E+04  d E =-.103343E-26  mag=    28.0000
  in kB      -2.36153    -6.37569    -2.59332    -0.91754    -0.09764     0.05774
  largest force 22.1 meV/Å
point 13
DAV:  16    -0.112418006957E+04   -0.28216E-05   -0.26973E-05  3912   0.177E-02
   1 F= -.11241801E+04 E0= -.11241801E+04  d E =-.362019E-25  mag=    28.0000
  in kB      -2.36544    -6.37158    -2.61179    -0.92483    -0.09434     0.06381
  largest force 32.1 meV/Å
point 14
DAV:  16    -0.112418007068E+04   -0.23958E-05   -0.24451E-05  3792   0.165E-02
   1 F= -.11241801E+04 E0= -.11241801E+04  d E =-.220343E-24  mag=    28.0000
  in kB      -2.37583    -6.40562    -2.63994    -0.90662    -0.09319     0.06611
  largest force 29.3 meV/Å
point 15
DAV:  18    -0.112418004712E+04   -0.25789E-05   -0.22737E-05  3680   0.153E-02
   1 F= -.11241800E+04 E0= -.11241800E+04  d E =-.405373E-24  mag=    28.0000
  in kB      -2.36952    -6.40435    -2.60395    -0.90114    -0.09886     0.05632
  largest force 61.4 meV/Å
point 16
DAV:  17    -0.112418007486E+04   -0.29044E-05   -0.29867E-05  3800   0.164E-02
   1 F= -.11241801E+04 E0= -.11241801E+04  d E =-.101025E-23  mag=    28.0000
  in kB      -2.37015    -6.38529    -2.60284    -0.91944    -0.09472     0.06106
  largest force 48.2 meV/Å
point 17
DAV:  20    -0.112418002938E+04   -0.22449E-05   -0.23637E-05  3568   0.163E-02
   1 F= -.11241800E+04 E0= -.11241800E+04  d E =-.215257E-23  mag=    28.0000
  in kB      -2.36381    -6.37696    -2.59552    -0.92093    -0.09156     0.05519
  largest force 62.7 meV/Å
point 18
DAV:  41    -0.112418003883E+04   -0.19654E-05   -0.24345E-05  4784   0.167E-02
   1 F= -.11241800E+04 E0= -.11241800E+04  d E =-.159118E-31  mag=    28.0000
  in kB      -2.40680    -6.47981    -2.65580    -0.87822    -0.08908     0.06287
  largest force 6.2 meV/Å
point 19
DAV:  18    -0.112418009113E+04   -0.24509E-05   -0.24284E-05  4192   0.190E-02
   1 F= -.11241801E+04 E0= -.11241801E+04  d E =-.102889E-26  mag=    28.0000
  in kB      -2.35949    -6.37489    -2.59266    -0.91797    -0.09799     0.05747
  largest force 20.8 meV/Å
point 20
DAV:  16    -0.112418006934E+04   -0.26302E-05   -0.26184E-05  3872   0.176E-02
   1 F= -.11241801E+04 E0= -.11241801E+04  d E =-.358387E-25  mag=    28.0000
  in kB      -2.36582    -6.37364    -2.61617    -0.92428    -0.09422     0.06440
  largest force 33.8 meV/Å
point 21
DAV:  16    -0.112418006431E+04   -0.28771E-05   -0.28151E-05  3896   0.187E-02
   1 F= -.11241801E+04 E0= -.11241801E+04  d E =-.220754E-24  mag=    28.0000
  in kB      -2.37729    -6.40424    -2.64887    -0.90453    -0.09461     0.07180
  largest force 20.1 meV/Å
point 22
DAV:  16    -0.112418003651E+04   -0.24402E-05   -0.24839E-05  3784   0.173E-02
   1 F= -.11241800E+04 E0= -.11241800E+04  d E =-.812412E-24  mag=    28.0000
  in kB      -2.39719    -6.46735    -2.64340    -0.87876    -0.08994     0.06298
  largest force 30.3 meV/Å
point 23
DAV:  14    -0.112418004554E+04   -0.75161E-07   -0.77006E-07  3072   0.880E-03
   1 F= -.11241800E+04 E0= -.11241800E+04  d E =-.151542E-23  mag=    28.0000
  in kB      -2.39584    -6.46767    -2.64367    -0.87814    -0.08940     0.06295
  largest force 11.2 meV/Å
```

The last point's cell, positions and forces are:

```
  volume of cell :     1862.75
      direct lattice vectors                 reciprocal lattice vectors
     6.715154100  0.002747900 -0.004740800     0.148925120  0.018550737  0.022381034
    -1.931297400 15.497055300  0.006116700    -0.000023018  0.064523627  0.004795534
    -2.524299200 -1.331291600 17.900334900     0.000039450 -0.000017135  0.055869165

 POSITION                                       TOTAL-FORCE (eV/Angst)
 -----------------------------------------------------------------------------------
     -1.79889      7.91530     15.42127         0.000890     -0.001647     -0.000931
      3.74214      4.13296     15.40964         0.001550     -0.001342      0.000430
     -0.30246     13.90056      2.50245         0.001356      0.000360      0.001327
      2.55819      0.30241     15.40791         0.001654     -0.002503     -0.000961
     -1.84621      3.93074     13.05852        -0.000154      0.002217      0.000021
      0.37952      9.27581     16.14203        -0.001066      0.002223     -0.001225
      2.88721      6.32717      4.90071        -0.000046     -0.001826      0.000284
      1.81750      4.69485      1.56412         0.000779     -0.001124      0.000991
      1.54740      4.90276     11.47559         0.000010     -0.001039     -0.000280
      2.81118      6.43659      8.40316         0.000378     -0.001043     -0.000543
      1.61694      2.69301     14.60565         0.000012     -0.000570     -0.000489
      0.77851     11.55916      3.23099        -0.000504      0.000552     -0.001028
      2.62060      4.48004     17.78362        -0.000864     -0.000483      0.000084
     -1.76778      3.86057      9.56100        -0.001016      0.001927      0.001002
     -0.52069      5.38692      6.46036        -0.000965      0.000902      0.000404
     -0.76240      7.49232     13.05309        -0.000817     -0.000442     -0.000173
     -0.86526      5.55431     16.24983        -0.001284      0.001332      0.000114
      4.20458     10.55143      4.90938         0.000706      0.000202      0.000038
      2.99269      8.63169      1.70735         0.001391     -0.001878      0.000238
      2.70117      8.60527     11.36041         0.000818     -0.001544     -0.000091
      4.05441     10.52668      8.40119         0.000761     -0.000769     -0.000378
      2.75176      6.52291     14.64345         0.000238     -0.000238     -0.000009
     -0.45466      7.61055      3.27173        -0.000948      0.000886     -0.000242
     -2.88372      8.33463     17.80616        -0.000240     -0.000317      0.000320
     -0.60901      7.52776      9.56717        -0.001040      0.000272      0.000175
      0.74632      9.45220      6.56240        -0.000985      0.000627      0.000188
      0.62652     11.77821     12.95794         0.000916      0.002300     -0.000327
     -2.00414      1.73988     16.11287        -0.001005      0.001467     -0.000459
     -1.41593     14.09194      4.86706         0.000261     -0.002431      0.000156
      4.29464     12.56415      1.59262         0.001001     -0.001331     -0.000240
     -2.68166     12.69258     11.51703         0.000691     -0.000814     -0.000063
     -1.50504     14.18533      8.39305         0.000741     -0.001730     -0.001470
     -2.79140     10.28006     14.60859         0.000810     -0.001016      0.000094
      5.11369      3.68299      3.20305        -0.000503      0.000756     -0.000541
      0.81746     13.59357      0.11510         0.000263      0.000654     -0.000812
      0.62795     11.63649      9.53297        -0.000303      0.000665     -0.000060
      1.88899     13.13793      6.46693        -0.000471      0.001242     -0.000059
      3.52706     -0.20758     13.02237        -0.000919     -0.000426     -0.000568
      1.65383     13.49147     16.26945        -0.001086      0.001489      0.000020
      1.81744      2.78056      4.91232         0.000553     -0.000114      0.000119
      0.59339      0.74065      1.75611         0.000726     -0.001205      0.000531
      0.32320      0.79345     11.34697         0.000395     -0.001163     -0.000910
      1.65388      2.75256      8.39298        -0.000172     -0.001085      0.000328
      0.35012     -1.02757     14.71458         0.000561     -0.001739      0.000966
      3.78424     -0.23510      3.29757        -0.000354      0.001007     -0.000095
      1.47813      0.63635     17.81730         0.000211      0.000752      0.000225
      3.71493     -0.23302      9.55991        -0.000578      0.000697      0.000025
      5.07202      1.70145      6.56427        -0.001017      0.001573      0.000150
     -1.59523     10.10814     10.99998        -0.000888      0.001109     -0.000662
     -1.66372      7.93781      6.96078         0.000633      0.001692     -0.001525
      2.70143      2.34211     11.01029         0.000028     -0.000597      0.000512
      2.67065      0.19697      6.93509        -0.000454      0.000141      0.001787
      4.06972      6.13650     11.14268        -0.009744      0.003407      0.002622
      3.67174      4.15776      6.82795        -0.003719     -0.000719      0.006536
     -0.63795     11.90945      6.81047         0.010392     -0.004072     -0.000395
     -0.58313     11.89362     15.47974         0.002067      0.004770     -0.004936
      4.04417      6.14201      2.40513         0.000069     -0.000174     -0.000129
     -1.44964     10.07858      2.41416        -0.000134      0.000337     -0.000017
     -0.21939     13.89380     11.06969         0.000219     -0.000058      0.000082
      2.84659      2.24557      2.40884         0.000195     -0.000121     -0.000153
 -----------------------------------------------------------------------------------
    total drift:                                0.004530      0.003527      0.006664
```

Strain 2 reversed is ε₂ = −1%.

```
point 1
DAV:  40    -0.112415730573E+04   -0.28465E-05   -0.27940E-05  5000   0.179E-02
   1 F= -.11241573E+04 E0= -.11241573E+04  d E =-.716682E-40  mag=    28.0000
  in kB       2.25625     7.96445     1.22374    -0.54156    -0.19591     0.26329
  largest force 108.9 meV/Å
point 2
DAV:  19    -0.112417819105E+04   -0.28701E-05   -0.25556E-05  4312   0.192E-02
   1 F= -.11241782E+04 E0= -.11241782E+04  d E =-.614182E-31  mag=    28.0000
  in kB      -0.04005     4.12050     0.16973     0.95934     0.08698    -0.06866
  largest force 29.0 meV/Å
point 3
DAV:  34    -0.112417819317E+04   -0.29442E-05   -0.22515E-05  6765   0.210E-02
   1 F= -.11241782E+04 E0= -.11241782E+04  d E =-.184500E-41  mag=    28.0000
  in kB      -0.05836     4.11209     0.14739     0.96087     0.08733    -0.06441
  largest force 7.0 meV/Å
point 4
DAV:  10    -0.112417826842E+04   -0.21963E-05   -0.24101E-05  5070   0.161E-02
   1 F= -.11241783E+04 E0= -.11241783E+04  d E =-.121787E-14  mag=    28.0000
  in kB       0.02215     4.23655     0.18789     0.93355     0.09693    -0.06395
  largest force 19.8 meV/Å
point 5
DAV:  18    -0.112417755957E+04   -0.23120E-05   -0.21589E-05  4080   0.136E-02
   1 F= -.11241776E+04 E0= -.11241776E+04  d E =-.158875E-20  mag=    28.0000
  in kB       0.13826     4.46658     0.20492     0.87338     0.11659    -0.05870
  largest force 44.8 meV/Å
point 6
DAV:  16    -0.112417825192E+04   -0.21941E-05   -0.19852E-05  4065   0.134E-02
   1 F= -.11241783E+04 E0= -.11241783E+04  d E =-.192483E-13  mag=    28.0000
  in kB       0.00859     4.23365     0.18428     0.93080     0.09925    -0.06415
  largest force 25.4 meV/Å
point 7
DAV:  14    -0.112417818646E+04   -0.11657E-05   -0.10717E-05  3720   0.101E-02
   1 F= -.11241782E+04 E0= -.11241782E+04  d E =-.968007E-13  mag=    28.0000
  in kB       0.00829     4.23912     0.20756     0.93083     0.10134    -0.06633
  largest force 30.7 meV/Å
point 8
DAV:  14    -0.112417812796E+04   -0.98845E-06   -0.10063E-05  3660   0.113E-02
   1 F= -.11241781E+04 E0= -.11241781E+04  d E =-.638826E-13  mag=    28.0000
  in kB       0.03123     4.25834     0.17414     0.92754     0.09801    -0.05360
  largest force 33.6 meV/Å
point 9
DAV:  18    -0.112417819399E+04   -0.19292E-05   -0.17311E-05  3900   0.120E-02
   1 F= -.11241782E+04 E0= -.11241782E+04  d E =-.171058E-12  mag=    28.0000
  in kB      -0.03030     4.17084     0.17944     0.94574     0.09204    -0.07781
  largest force 31.6 meV/Å
point 10
DAV:  15    -0.112417823895E+04   -0.25240E-05   -0.24429E-05  3870   0.116E-02
   1 F= -.11241782E+04 E0= -.11241782E+04  d E =-.964056E-13  mag=    28.0000
  in kB       0.01436     4.22365     0.18704     0.93841     0.09825    -0.05773
  largest force 36.7 meV/Å
point 11
DAV:  14    -0.112417824716E+04   -0.25706E-05   -0.24178E-05  3900   0.147E-02
   1 F= -.11241782E+04 E0= -.11241782E+04  d E =-.124334E-12  mag=    28.0000
  in kB       0.01168     4.22196     0.18702     0.93337     0.09123    -0.06298
  largest force 22.8 meV/Å
point 12
DAV:  16    -0.112417822942E+04   -0.28956E-05   -0.26562E-05  3840   0.140E-02
   1 F= -.11241782E+04 E0= -.11241782E+04  d E =-.102735E-12  mag=    28.0000
  in kB       0.00550     4.20970     0.17909     0.94163     0.09987    -0.06304
  largest force 36.9 meV/Å
point 13
DAV:  15    -0.112417825563E+04   -0.23898E-05   -0.25247E-05  3795   0.124E-02
   1 F= -.11241783E+04 E0= -.11241783E+04  d E =-.106873E-12  mag=    28.0000
  in kB       0.00812     4.21350     0.18234     0.93815     0.09578    -0.06270
  largest force 35.0 meV/Å
point 14
DAV:  15    -0.112417823729E+04   -0.18742E-05   -0.18625E-05  3930   0.108E-02
   1 F= -.11241782E+04 E0= -.11241782E+04  d E =-.139069E-12  mag=    28.0000
  in kB       0.01070     4.22104     0.18584     0.93530     0.09323    -0.06315
  largest force 37.8 meV/Å
point 15
DAV:  15    -0.112417824977E+04   -0.17555E-05   -0.17651E-05  3930   0.125E-02
   1 F= -.11241782E+04 E0= -.11241782E+04  d E =-.872964E-13  mag=    28.0000
  in kB       0.00912     4.21171     0.16938     0.93846     0.09762    -0.06038
  largest force 24.7 meV/Å
point 16
DAV:  14    -0.112417826546E+04   -0.12012E-05   -0.11865E-05  3720   0.121E-02
   1 F= -.11241783E+04 E0= -.11241783E+04  d E =-.117145E-12  mag=    28.0000
  in kB       0.00875     4.21653     0.17747     0.93812     0.09311    -0.06212
  largest force 12.3 meV/Å
point 17
DAV:  14    -0.112417826739E+04   -0.51127E-06   -0.51567E-06  3600   0.124E-02
   1 F= -.11241783E+04 E0= -.11241783E+04  d E =-.106035E-12  mag=    28.0000
  in kB       0.01117     4.21827     0.17793     0.93675     0.09557    -0.06247
  largest force 10.7 meV/Å
point 18
DAV:  14    -0.112417820729E+04   -0.35967E-06   -0.34528E-06  3660   0.108E-02
   1 F= -.11241782E+04 E0= -.11241782E+04  d E =-.104312E-12  mag=    28.0000
  in kB       0.01583     4.21405     0.18314     0.93620     0.09936    -0.06075
  largest force 8.6 meV/Å
point 19
DAV:  14    -0.112417824097E+04   -0.60255E-06   -0.54443E-06  3615   0.132E-02
   1 F= -.11241782E+04 E0= -.11241782E+04  d E =-.100640E-12  mag=    28.0000
  in kB       0.01271     4.21387     0.19518     0.93677     0.09883    -0.06321
  largest force 12.1 meV/Å
point 20
DAV:  14    -0.112417819981E+04   -0.56816E-06   -0.47660E-06  3750   0.103E-02
   1 F= -.11241782E+04 E0= -.11241782E+04  d E =-.201388E-12  mag=    28.0000
  in kB      -0.04505     4.12480     0.15893     0.96029     0.08736    -0.06479
  largest force 15.7 meV/Å
point 21
DAV:  14    -0.112417820140E+04   -0.31025E-07   -0.29917E-07  3060   0.604E-03
   1 F= -.11241782E+04 E0= -.11241782E+04  d E =-.198156E-12  mag=    28.0000
  in kB      -0.04295     4.12649     0.16143     0.96040     0.08742    -0.06469
  largest force 8.8 meV/Å
```

The last point's cell, positions and forces are:

```
  volume of cell :     1825.87
      direct lattice vectors                 reciprocal lattice vectors
     6.715154100  0.002693500 -0.004740800     0.148925120  0.018925499  0.022381034
    -1.931297400 15.190182900  0.006116700    -0.000023018  0.065827134  0.004795534
    -2.524299200 -1.304929400 17.900334900     0.000039450 -0.000017481  0.055869165

 POSITION                                       TOTAL-FORCE (eV/Angst)
 -----------------------------------------------------------------------------------
     -1.79760      7.75922     15.42444        -0.000603      0.000546      0.001682
      3.74275      4.04793     15.41125         0.000345      0.001597      0.001726
     -0.30281     13.62903      2.50158         0.000299     -0.000850     -0.001472
      2.56043      0.29576     15.41045        -0.001230     -0.001595      0.002606
     -1.84717      3.82053     13.05790         0.002097      0.003403     -0.001428
      0.39682      9.06693     16.15885        -0.003337      0.003424     -0.001719
      2.89089      6.23882      4.89940        -0.001188     -0.004176      0.000266
      1.79728      4.62758      1.56155         0.001400      0.002011     -0.000697
      1.53232      4.82830     11.48425         0.002295      0.000733     -0.001391
      2.80384      6.33482      8.41102         0.003555     -0.004101     -0.003405
      1.60325      2.65927     14.60825         0.000670     -0.000523     -0.000163
      0.78728     11.31203      3.24104        -0.003070      0.001135     -0.001682
      2.62112      4.39780     17.78447        -0.000083     -0.000165      0.001859
     -1.75926      3.75866      9.54939        -0.004444      0.004025      0.003627
     -0.50560      5.25915      6.44966        -0.001949     -0.001264      0.000613
     -0.75615      7.35038     13.05617        -0.000586     -0.000468     -0.002009
     -0.84751      5.41918     16.24984        -0.000726     -0.000464     -0.000350
      4.19689     10.33541      4.90563         0.001363      0.000128      0.001227
      2.97532      8.48739      1.69163         0.002844     -0.001745     -0.000572
      2.68087      8.45876     11.37690         0.000090     -0.002055      0.000963
      4.04146     10.32975      8.40375         0.000718     -0.001529     -0.002524
      2.74445      6.41073     14.63925         0.001551     -0.001010      0.001023
     -0.43596      7.43731      3.27286        -0.001552      0.000040     -0.001010
     -2.87994      8.17244     17.80734        -0.000063     -0.001346      0.002514
     -0.59854      7.36525      9.56348         0.001354      0.001724      0.000671
      0.76462      9.24075      6.54571        -0.002356      0.001593      0.001517
      0.61910     11.50588     12.95655         0.001331      0.004286      0.000879
     -1.99206      1.68296     16.13205        -0.000711      0.000009     -0.001186
     -1.41558     13.84622      4.86656        -0.001430     -0.004685      0.001718
      4.27749     12.33982      1.58961         0.000830      0.000680      0.002302
     -2.69726     12.46003     11.52515        -0.002037      0.000865      0.000331
     -1.51337     13.93120      8.40307         0.004770     -0.004533     -0.002161
     -2.81003     10.09805     14.61342         0.000870     -0.001135      0.000075
      5.12541      3.59126      3.21101        -0.003267      0.000109     -0.000867
      0.81731     13.31821      0.11705        -0.000138      0.000727     -0.000500
      0.63036     11.38050      9.52623         0.000112      0.000545     -0.000547
      1.90243     12.85513      6.46133        -0.002598     -0.000728      0.000962
      3.53537     -0.20330     13.02533        -0.002577     -0.001319     -0.001518
      1.67579     13.19702     16.26883        -0.001065     -0.000565     -0.000453
      1.81027      2.72248      4.90697         0.002876      0.000559      0.001450
      0.58036      0.75018      1.73686         0.001834      0.000991     -0.000887
      0.30763      0.80583     11.36477        -0.001511      0.001483     -0.000286
      1.64234      2.71241      8.39404         0.000526     -0.001232     -0.001493
      0.34094     -0.98872     14.70511         0.002814     -0.004225      0.003109
      1.86811     14.93933      3.30706        -0.000397      0.000614     -0.000225
      1.47969      0.62160     17.81677        -0.000364     -0.000409      0.000873
      3.72436     -0.23931      9.55827        -0.001078      0.000945      0.002281
      5.08976      1.64213      6.54699        -0.002530      0.003421      0.000173
     -1.59337      9.89959     11.00615         0.001649     -0.001364      0.000713
     -1.66579      7.78886      6.95383        -0.001596      0.002673     -0.000222
      2.70648      2.29181     11.01170         0.001275     -0.003070      0.001676
      2.66712      0.19947      6.92942        -0.001076      0.002527     -0.000102
      4.07309      6.01274     11.14241        -0.003882      0.001638      0.000382
      3.66922      4.07844      6.82395         0.002820      0.002049     -0.000894
     -0.64357     11.67555      6.80979         0.007203      0.001867     -0.004794
     -0.58173     11.65350     15.48337        -0.001278     -0.000480     -0.000214
      4.04383      6.02489      2.40222         0.000091     -0.000783      0.000085
     -1.44959      9.87850      2.41092         0.000782      0.001088     -0.001594
     -0.21837     13.61700     11.07422         0.000091     -0.001887      0.000104
      2.84757      2.20126      2.40408         0.000269      0.000266     -0.001043
 -----------------------------------------------------------------------------------
    total drift:                                0.003740      0.002810      0.003139
```

Strain 3 is ε₃ = 1%.

```
point 1
DAV:  40    -0.112416347747E+04   -0.26727E-05   -0.27698E-05  4876   0.180E-02
   1 F= -.11241635E+04 E0= -.11241635E+04  d E =-.402319E-26  mag=    28.0000
  in kB      -3.59323    -3.56420    -9.16679     0.01013    -0.25371     0.82916
  largest force 90.5 meV/Å
point 2
DAV:  27    -0.112418277690E+04   -0.22316E-05   -0.23083E-05  3984   0.163E-02
   1 F= -.11241828E+04 E0= -.11241828E+04  d E =-.851693E-31  mag=    28.0000
  in kB      -2.07373    -2.51153    -5.71198    -0.16244    -0.05418     0.15132
  largest force 28.4 meV/Å
point 3
DAV:  26    -0.112418243129E+04   -0.25289E-05   -0.25201E-05  3640   0.149E-02
   1 F= -.11241824E+04 E0= -.11241824E+04  d E =-.994144E-28  mag=    28.0000
  in kB      -2.06880    -2.50655    -5.85453    -0.15557    -0.07597     0.20464
  largest force 58.5 meV/Å
point 4
DAV:  41    -0.112418278022E+04   -0.17861E-05   -0.25419E-05  4712   0.175E-02
   1 F= -.11241828E+04 E0= -.11241828E+04  d E =-.778893E-37  mag=    28.0000
  in kB      -2.06823    -2.50581    -5.70649    -0.16234    -0.05437     0.15144
  largest force 8.7 meV/Å
point 5
DAV:  13    -0.112418290633E+04   -0.26506E-05   -0.27486E-05  4480   0.215E-02
   1 F= -.11241829E+04 E0= -.11241829E+04  d E =-.475609E-33  mag=    28.0000
  in kB      -2.11739    -2.53223    -5.86863    -0.15663    -0.06637     0.19707
  largest force 17.3 meV/Å
point 6
DAV:  18    -0.112418271619E+04   -0.26391E-05   -0.26201E-05  3848   0.179E-02
   1 F= -.11241827E+04 E0= -.11241827E+04  d E =-.868631E-29  mag=    28.0000
  in kB      -2.13610    -2.54590    -5.96902    -0.14857    -0.06197     0.22611
  largest force 35.1 meV/Å
point 7
DAV:  17    -0.112418289149E+04   -0.22870E-05   -0.23970E-05  3688   0.124E-02
   1 F= -.11241829E+04 E0= -.11241829E+04  d E =-.470049E-25  mag=    28.0000
  in kB      -2.10000    -2.52573    -5.83247    -0.15636    -0.06067     0.19106
  largest force 41.3 meV/Å
point 8
DAV:  41    -0.112418277658E+04   -0.11399E-05   -0.24351E-05  4792   0.168E-02
   1 F= -.11241828E+04 E0= -.11241828E+04  d E =-.195579E-38  mag=    28.0000
  in kB      -2.06723    -2.50532    -5.70713    -0.16240    -0.05409     0.15142
  largest force 8.9 meV/Å
point 9
DAV:  14    -0.112418290786E+04   -0.18736E-05   -0.18930E-05  4328   0.204E-02
   1 F= -.11241829E+04 E0= -.11241829E+04  d E =-.800678E-34  mag=    28.0000
  in kB      -2.11093    -2.52690    -5.86029    -0.15842    -0.06720     0.19780
  largest force 15.6 meV/Å
point 10
DAV:  18    -0.112418276621E+04   -0.25114E-05   -0.24823E-05  3824   0.165E-02
   1 F= -.11241828E+04 E0= -.11241828E+04  d E =-.203350E-29  mag=    28.0000
  in kB      -2.12368    -2.53948    -5.93621    -0.14980    -0.06064     0.21968
  largest force 34.5 meV/Å
point 11
DAV:  17    -0.112418289304E+04   -0.27789E-05   -0.26092E-05  3744   0.133E-02
   1 F= -.11241829E+04 E0= -.11241829E+04  d E =-.190182E-25  mag=    28.0000
  in kB      -2.09896    -2.52664    -5.82759    -0.15573    -0.05950     0.18960
  largest force 40.3 meV/Å
point 12
DAV:  23    -0.112418274795E+04   -0.23038E-05   -0.23128E-05  3664   0.157E-02
   1 F= -.11241827E+04 E0= -.11241827E+04  d E =-.306692E-22  mag=    28.0000
  in kB      -2.09327    -2.51919    -5.77882    -0.15673    -0.06608     0.17518
  largest force 33.5 meV/Å
point 13
DAV:  41    -0.112418278021E+04   -0.17610E-05   -0.25418E-05  4712   0.175E-02
   1 F= -.11241828E+04 E0= -.11241828E+04  d E =-.778816E-37  mag=    28.0000
  in kB      -2.06827    -2.50587    -5.70654    -0.16236    -0.05437     0.15144
  largest force 8.7 meV/Å
point 14
DAV:  14    -0.112418290830E+04   -0.20444E-05   -0.20477E-05  4408   0.206E-02
   1 F= -.11241829E+04 E0= -.11241829E+04  d E =-.874077E-33  mag=    28.0000
  in kB      -2.11717    -2.53101    -5.86543    -0.15734    -0.06745     0.19783
  largest force 16.2 meV/Å
point 15
DAV:  17    -0.112418274956E+04   -0.29126E-05   -0.29480E-05  3856   0.173E-02
   1 F= -.11241827E+04 E0= -.11241827E+04  d E =-.623421E-29  mag=    28.0000
  in kB      -2.13053    -2.54501    -5.94946    -0.14874    -0.06171     0.22334
  largest force 41.2 meV/Å
point 16
DAV:  41    -0.112418278022E+04   -0.17890E-05   -0.25417E-05  4712   0.175E-02
   1 F= -.11241828E+04 E0= -.11241828E+04  d E =-.778909E-37  mag=    28.0000
  in kB      -2.06819    -2.50578    -5.70645    -0.16234    -0.05437     0.15144
  largest force 8.7 meV/Å
point 17
DAV:  14    -0.112418290837E+04   -0.20310E-05   -0.20341E-05  4408   0.205E-02
   1 F= -.11241829E+04 E0= -.11241829E+04  d E =-.874475E-33  mag=    28.0000
  in kB      -2.11713    -2.53102    -5.86548    -0.15733    -0.06739     0.19778
  largest force 16.0 meV/Å
point 18
DAV:  18    -0.112418275117E+04   -0.20944E-05   -0.21580E-05  3744   0.160E-02
   1 F= -.11241828E+04 E0= -.11241828E+04  d E =-.103264E-28  mag=    28.0000
  in kB      -2.13253    -2.54475    -5.95159    -0.14882    -0.06118     0.22219
  largest force 38.0 meV/Å
point 19
DAV:  18    -0.112418289679E+04   -0.21450E-05   -0.21104E-05  3728   0.141E-02
   1 F= -.11241829E+04 E0= -.11241829E+04  d E =-.685073E-25  mag=    28.0000
  in kB      -2.10361    -2.52771    -5.83161    -0.15462    -0.05891     0.18933
  largest force 28.4 meV/Å
point 20
DAV:  41    -0.112418277662E+04   -0.12523E-05   -0.24383E-05  4792   0.168E-02
   1 F= -.11241828E+04 E0= -.11241828E+04  d E =-.195369E-38  mag=    28.0000
  in kB      -2.06748    -2.50559    -5.70737    -0.16241    -0.05411     0.15143
  largest force 8.9 meV/Å
point 21
DAV:  14    -0.112418290774E+04   -0.18990E-05   -0.19134E-05  4328   0.206E-02
   1 F= -.11241829E+04 E0= -.11241829E+04  d E =-.800807E-34  mag=    28.0000
  in kB      -2.11087    -2.52674    -5.86036    -0.15842    -0.06723     0.19776
  largest force 15.4 meV/Å
point 22
DAV:  18    -0.112418276543E+04   -0.22173E-05   -0.22903E-05  3720   0.155E-02
   1 F= -.11241828E+04 E0= -.11241828E+04  d E =-.208874E-29  mag=    28.0000
  in kB      -2.12228    -2.53687    -5.93337    -0.14990    -0.06036     0.21967
  largest force 40.9 meV/Å
point 23
DAV:  18    -0.112418289220E+04   -0.23651E-05   -0.23311E-05  3664   0.135E-02
   1 F= -.11241829E+04 E0= -.11241829E+04  d E =-.308402E-25  mag=    28.0000
  in kB      -2.10118    -2.52630    -5.82516    -0.15482    -0.05781     0.18777
  largest force 34.1 meV/Å
point 24
DAV:  14    -0.112418278216E+04   -0.11742E-05   -0.11615E-05  3592   0.143E-02
   1 F= -.11241828E+04 E0= -.11241828E+04  d E =-.963111E-23  mag=    28.0000
  in kB      -2.07007    -2.50774    -5.70802    -0.16174    -0.05428     0.15201
  largest force 23.7 meV/Å
point 25
DAV:  14    -0.112418278612E+04   -0.30712E-07   -0.34648E-07  3048   0.620E-03
   1 F= -.11241828E+04 E0= -.11241828E+04  d E =-.379701E-22  mag=    28.0000
  in kB      -2.07158    -2.50911    -5.71037    -0.16196    -0.05433     0.15184
  largest force 9.4 meV/Å
```

The last point's cell, positions and forces are:

```
  volume of cell :     1862.75
      direct lattice vectors                 reciprocal lattice vectors
     6.715154100  0.002720700 -0.004788200     0.148925120  0.018736244  0.022159439
    -1.931297400 15.343619100  0.006177900    -0.000023018  0.065168863  0.004748053
    -2.524299200 -1.318110500 18.079338200     0.000039450 -0.000017307  0.055316005

 POSITION                                       TOTAL-FORCE (eV/Angst)
 -----------------------------------------------------------------------------------
     -1.83190      7.84471     15.57848         0.002755      0.002690     -0.006564
      3.70910      4.10256     15.56685         0.002968     -0.002718     -0.005585
     -0.26976     13.75436      2.52518         0.000007      0.001425      0.004687
      2.52886      0.30829     15.56343         0.002165      0.000391     -0.007330
     -1.89231      3.89225     13.19488         0.001711     -0.000428      0.000428
      0.35936      9.17896     16.29685        -0.001111      0.000154     -0.000684
      2.93268      6.26983      4.94476        -0.001597     -0.001974     -0.001465
      1.82677      4.65578      1.59931         0.007090      0.000005     -0.004747
      1.53515      4.87189     11.58344        -0.002052      0.001538      0.000701
      2.81201      6.38343      8.48383        -0.001280      0.001257      0.001765
      1.57639      2.68621     14.76841         0.000241      0.001709      0.000841
      0.82193     11.42595      3.24068        -0.000395     -0.000697      0.002352
      2.61665      4.43640     17.96539         0.000674     -0.001356     -0.000800
     -1.76580      3.81048      9.65893         0.001697     -0.001337     -0.002451
     -0.50356      5.31627      6.53491         0.001134     -0.002347     -0.000155
     -0.80548      7.43245     13.19100         0.002336     -0.000624     -0.000141
     -0.88157      5.49306     16.39527        -0.000128     -0.000875      0.001141
      4.24887     10.42925      4.95258        -0.002903      0.001518     -0.001156
      3.01213      8.55224      1.72578        -0.000518      0.000042      0.001273
      2.68528      8.52957     11.46870        -0.001267     -0.000417     -0.001041
      4.05354     10.42491      8.47915        -0.002900     -0.000860      0.001059
      2.70785      6.47725     14.81818         0.001476     -0.000527     -0.001661
     -0.41523      7.51474      3.29255         0.000922     -0.000498      0.002871
     -2.88491      8.25612     17.98581        -0.000613      0.000539     -0.000913
     -0.60589      7.44778      9.66767         0.001869      0.000320     -0.001657
      0.76637      9.34747      6.64210        -0.002353      0.002431     -0.004140
      0.57836     11.65427     13.09095         0.002948      0.000212     -0.002438
     -2.02516      1.72106     16.26597         0.001755      0.001689      0.002249
     -1.37013     13.95287      4.90906        -0.002151      0.000531      0.000246
      4.31200     12.44662      1.62557        -0.000951     -0.000018      0.000480
     -2.70218     12.58061     11.61406        -0.001542      0.000015      0.001709
     -1.50699     14.05575      8.47393        -0.001732      0.001636      0.001399
     -2.83260     10.19791     14.76817         0.000315      0.000708      0.002039
      5.15451      3.62685      3.21513        -0.005893     -0.001089      0.003597
      0.82840     13.45740      0.11613        -0.001678     -0.000461      0.004403
      0.62751     11.51254      9.63403         0.000789      0.000186     -0.001245
      1.90292     12.99106      6.53986         0.001590     -0.001645      0.000289
      3.48697     -0.19229     13.15893         0.003469     -0.000514     -0.001292
      1.64210     13.35202     16.41520        -0.001424     -0.000945      0.000011
      1.85996      2.73625      4.95490        -0.002982      0.002143     -0.001675
      0.61378      0.73529      1.77529         0.002221     -0.000060      0.001533
      0.30577      0.79916     11.45139        -0.001087     -0.000138      0.000872
      1.65396      2.73169      8.47147        -0.002652      0.000042      0.000829
      0.31334     -0.99841     14.87057        -0.000695     -0.000399      0.000335
      1.89213     15.09238      3.32561         0.000888     -0.000061     -0.001611
      1.47066      0.62774     17.99255        -0.000323      0.001131      0.001256
      3.71203     -0.23558      9.66333         0.002262      0.000476     -0.000884
      5.08905      1.67331      6.63959         0.000676      0.001267      0.000930
     -1.60206     10.00685     11.09652         0.000779     -0.000388      0.004763
     -1.65299      7.86061      7.04210        -0.001136      0.000213     -0.000814
      2.69623      2.31884     11.10684        -0.000185     -0.000135      0.001942
      2.67681      0.19634      7.01741        -0.000962      0.000435      0.001104
      4.07016      6.07456     11.24063        -0.001709      0.001038      0.000078
      3.67528      4.11793      6.90527         0.006188     -0.004914      0.001572
     -0.63550     11.79216      6.89125         0.003841     -0.002182     -0.002179
     -0.61159     11.78349     15.63522        -0.005606     -0.000472     -0.007562
      4.07183      6.07426      2.42837        -0.002058      0.001371      0.003508
     -1.41838      9.97137      2.43654        -0.000407      0.001002      0.003404
     -0.22682     13.75581     11.17495        -0.001091      0.001051      0.001235
      2.87648      2.21608      2.42972        -0.001380     -0.001086      0.003291
 -----------------------------------------------------------------------------------
    total drift:                                0.010328     -0.000251      0.001154
```

Strain 3 reversed is ε₃ = −1%.

```
point 1
DAV:  41    -0.112416033527E+04   -0.21800E-05   -0.24709E-05  4784   0.155E-02
   1 F= -.11241603E+04 E0= -.11241603E+04  d E =-.951059E-49  mag=    28.0000
  in kB       1.26695     1.25505     7.35497    -0.00714     0.28748    -0.93276
  largest force 100.5 meV/Å
point 2
DAV:  34    -0.112418026841E+04   -0.25121E-05   -0.22637E-05  6585   0.186E-02
   1 F= -.11241803E+04 E0= -.11241803E+04  d E =-.230477E-23  mag=    28.0000
  in kB      -0.32136     0.19158     3.29786     0.17286     0.03101    -0.11222
  largest force 16.2 meV/Å
point 3
DAV:  19    -0.112418089907E+04   -0.27103E-05   -0.27268E-05  4380   0.137E-02
   1 F= -.11241809E+04 E0= -.11241809E+04  d E =-.313977E-29  mag=    28.0000
  in kB      -0.16876     0.28826     3.77071     0.17746     0.05046    -0.13942
  largest force 30.6 meV/Å
point 4
DAV:  19    -0.112418075436E+04   -0.25792E-05   -0.26549E-05  4305   0.107E-02
   1 F= -.11241808E+04 E0= -.11241808E+04  d E =-.549949E-20  mag=    28.0000
  in kB      -0.16848     0.28744     3.74960     0.17482     0.03651    -0.12907
  largest force 42.1 meV/Å
point 5
DAV:  17    -0.112418091963E+04   -0.25194E-05   -0.24236E-05  3900   0.119E-02
   1 F= -.11241809E+04 E0= -.11241809E+04  d E =-.829172E-20  mag=    28.0000
  in kB      -0.20514     0.26687     3.64025     0.17361     0.04064    -0.13493
  largest force 32.6 meV/Å
point 6
DAV:  15    -0.112418086298E+04   -0.23915E-05   -0.28205E-05  3750   0.130E-02
   1 F= -.11241809E+04 E0= -.11241809E+04  d E =-.630738E-20  mag=    28.0000
  in kB      -0.19568     0.27097     3.70191     0.17416     0.04373    -0.14139
  largest force 32.8 meV/Å
point 7
DAV:  15    -0.112418084559E+04   -0.29019E-05   -0.29199E-05  3900   0.119E-02
   1 F= -.11241808E+04 E0= -.11241808E+04  d E =-.112461E-19  mag=    28.0000
  in kB      -0.19021     0.26771     3.72192     0.17212     0.04269    -0.13457
  largest force 38.3 meV/Å
point 8
DAV:  16    -0.112418090235E+04   -0.25463E-05   -0.25661E-05  3870   0.136E-02
   1 F= -.11241809E+04 E0= -.11241809E+04  d E =-.155593E-19  mag=    28.0000
  in kB      -0.19152     0.27614     3.65914     0.17470     0.04099    -0.12766
  largest force 37.9 meV/Å
point 9
DAV:  16    -0.112418088498E+04   -0.28669E-05   -0.28817E-05  3930   0.165E-02
   1 F= -.11241809E+04 E0= -.11241809E+04  d E =-.471115E-20  mag=    28.0000
  in kB      -0.19886     0.26856     3.68441     0.17272     0.04265    -0.14288
  largest force 26.8 meV/Å
point 10
DAV:  15    -0.112418089366E+04   -0.23112E-05   -0.21538E-05  3930   0.123E-02
   1 F= -.11241809E+04 E0= -.11241809E+04  d E =-.972750E-20  mag=    28.0000
  in kB      -0.19433     0.26929     3.69210     0.17453     0.04615    -0.13441
  largest force 26.3 meV/Å
point 11
DAV:  14    -0.112418091916E+04   -0.21873E-05   -0.20245E-05  3900   0.133E-02
   1 F= -.11241809E+04 E0= -.11241809E+04  d E =-.102338E-19  mag=    28.0000
  in kB      -0.19429     0.27197     3.68184     0.17241     0.03935    -0.13681
  largest force 28.3 meV/Å
point 12
DAV:  14    -0.112418090860E+04   -0.21085E-05   -0.21148E-05  3915   0.143E-02
   1 F= -.11241809E+04 E0= -.11241809E+04  d E =-.697007E-20  mag=    28.0000
  in kB      -0.19615     0.27300     3.69604     0.17481     0.04587    -0.13892
  largest force 20.8 meV/Å
point 13
DAV:  14    -0.112418092082E+04   -0.10440E-05   -0.10617E-05  3675   0.114E-02
   1 F= -.11241809E+04 E0= -.11241809E+04  d E =-.850519E-20  mag=    28.0000
  in kB      -0.19491     0.27143     3.69020     0.17354     0.04261    -0.13952
  largest force 21.0 meV/Å
point 14
DAV:  14    -0.112418092363E+04   -0.10890E-05   -0.12267E-05  3660   0.122E-02
   1 F= -.11241809E+04 E0= -.11241809E+04  d E =-.882469E-20  mag=    28.0000
  in kB      -0.19129     0.27220     3.68412     0.17486     0.04615    -0.13499
  largest force 23.0 meV/Å
point 15
DAV:  14    -0.112418092895E+04   -0.90333E-06   -0.91289E-06  3630   0.121E-02
   1 F= -.11241809E+04 E0= -.11241809E+04  d E =-.815824E-20  mag=    28.0000
  in kB      -0.19312     0.27404     3.70152     0.17324     0.04377    -0.14171
  largest force 21.3 meV/Å
point 16
DAV:  14    -0.112418091395E+04   -0.39604E-06   -0.42638E-06  3510   0.102E-02
   1 F= -.11241809E+04 E0= -.11241809E+04  d E =-.846176E-20  mag=    28.0000
  in kB      -0.19371     0.27591     3.70080     0.17281     0.03749    -0.14139
  largest force 13.5 meV/Å
point 17
DAV:  14    -0.112418024588E+04   -0.41412E-06   -0.44707E-06  4035   0.113E-02
   1 F= -.11241802E+04 E0= -.11241802E+04  d E =-.156915E-19  mag=    28.0000
  in kB      -0.19834     0.28375     3.66771     0.16844     0.02253    -0.13456
  largest force 18.0 meV/Å
point 18
DAV:  14    -0.112418089803E+04   -0.50856E-06   -0.50979E-06  3915   0.122E-02
   1 F= -.11241809E+04 E0= -.11241809E+04  d E =-.106843E-19  mag=    28.0000
  in kB      -0.19419     0.27594     3.68706     0.17246     0.03976    -0.13823
  largest force 10.4 meV/Å
point 19
DAV:  14    -0.112418069874E+04   -0.10657E-05   -0.11474E-05  3885   0.117E-02
   1 F= -.11241807E+04 E0= -.11241807E+04  d E =-.157912E-19  mag=    28.0000
  in kB      -0.19507     0.28079     3.64570     0.17013     0.03770    -0.13374
  largest force 37.8 meV/Å
point 20
DAV:  14    -0.112418089695E+04   -0.99844E-06   -0.87848E-06  3885   0.117E-02
   1 F= -.11241809E+04 E0= -.11241809E+04  d E =-.106161E-19  mag=    28.0000
  in kB      -0.19312     0.27667     3.68742     0.17240     0.03963    -0.13829
  largest force 11.8 meV/Å
point 21
DAV:  14    -0.112418089897E+04   -0.26565E-07   -0.29591E-07  2985   0.638E-03
   1 F= -.11241809E+04 E0= -.11241809E+04  d E =-.107009E-19  mag=    28.0000
  in kB      -0.19406     0.27562     3.68666     0.17247     0.03969    -0.13796
  largest force 7.8 meV/Å
```

The last point's cell, positions and forces are:

```
  volume of cell :     1825.87
      direct lattice vectors                 reciprocal lattice vectors
     6.715154100  0.002720700 -0.004693400     0.148925120  0.018736245  0.022607105
    -1.931297400 15.343619100  0.006055500    -0.000023018  0.065168863  0.004843973
    -2.524299200 -1.318110500 17.721331600     0.000039450 -0.000017306  0.056433500

 POSITION                                       TOTAL-FORCE (eV/Angst)
 -----------------------------------------------------------------------------------
     -1.76761      7.83069     15.26759        -0.000927      0.001307     -0.001395
      3.77168      4.07909     15.25479         0.001324      0.000334      0.000421
     -0.33359     13.77538      2.47698        -0.005021     -0.001722     -0.001692
      2.58697      0.29058     15.25589         0.000589      0.002099      0.000711
     -1.80397      3.86217     12.92281        -0.000532     -0.000823      0.000194
      0.41407      9.16364     16.00555         0.000319     -0.000332     -0.000845
      2.84543      6.29432      4.85588         0.000483      0.000780      0.000201
      1.78272      4.66682      1.53388        -0.000228      0.000377      0.000120
      1.54268      4.85698     11.37181        -0.000707      0.000462     -0.000048
      2.80294      6.38751      8.32907         0.000433     -0.000066     -0.000338
      1.64087      2.66596     14.44498        -0.000062     -0.001529      0.000720
      0.74563     11.44399      3.22079         0.000066      0.000501      0.002138
      2.61907      4.44269     17.60123        -0.000252     -0.000298     -0.000292
     -1.76354      3.81189      9.45574        -0.000108      0.000155     -0.000362
     -0.52311      5.33026      6.37837         0.000874     -0.000035      0.000079
     -0.71572      7.41122     12.91895        -0.000030     -0.000277      0.000023
     -0.83554      5.48176     16.10387        -0.000363     -0.000882     -0.000241
      4.15994     10.45430      4.86333        -0.000810      0.000639     -0.000163
      2.95378      8.56508      1.67432         0.000212      0.001296     -0.000722
      2.69698      8.53727     11.26605        -0.000064      0.000403     -0.000242
      4.04870     10.43077      8.32451        -0.000124      0.000293     -0.001071
      2.78578      6.45721     14.46326        -0.000350      0.000485      0.000454
     -0.47612      7.53322      3.24639        -0.000139     -0.000029      0.000193
     -2.88462      8.25034     17.62529         0.001490     -0.000156      0.000527
     -0.60386      7.44520      9.46527        -0.000063     -0.000724      0.000166
      0.74853      9.34180      6.47294         0.000213      0.000847     -0.000466
      0.66885     11.63198     12.82542        -0.000046     -0.000761     -0.000244
     -1.97325      1.70289     15.97513         0.000220     -0.000146     -0.000274
     -1.45553     13.98049      4.82454        -0.000321      0.000527     -0.000518
      4.25806     12.45859      1.56023         0.000975      0.000598     -0.000415
     -2.67516     12.57058     11.42357        -0.000024     -0.000808     -0.000519
     -1.50595     14.05688      8.31950        -0.000979     -0.000629     -0.000520
     -2.76685     10.18185     14.45409        -0.000036     -0.000749     -0.000019
      5.08526      3.64742      3.19479         0.000058      0.000960      0.001014
      0.79784     13.46133      0.10917         0.001583     -0.001180      0.000938
      0.63501     11.50402      9.42752         0.000077      0.000439     -0.000349
      1.89346     13.00094      6.38952        -0.000562      0.001545     -0.000172
      3.57255     -0.21836     12.88990         0.000341     -0.000348     -0.000422
      1.68721     13.34068     16.12510         0.000515     -0.000975     -0.000365
      1.77282      2.76280      4.86683         0.000173      0.000261     -0.000401
      0.55850      0.75625      1.72254         0.001069     -0.000411     -0.000402
      0.32506      0.79898     11.25578        -0.000572     -0.000802     -0.000100
      1.64502      2.72922      8.31560         0.000286      0.001557     -0.000882
      0.37748     -1.02021     14.55107         0.000604     -0.000466     -0.001136
      3.76221     -0.23493      3.27459         0.000998      0.001195      0.000340
      1.48433      0.63483     17.64078        -0.000610     -0.001122     -0.000513
      3.72880     -0.23678      9.45737        -0.000669      0.000144     -0.000218
      5.07500      1.67266      6.47659        -0.000439     -0.000857     -0.000815
     -1.58146      9.99845     10.90911        -0.000445      0.001242      0.001580
     -1.67667      7.86813      6.87310         0.000006      0.001457      0.000278
      2.71347      2.31285     10.91687        -0.000356     -0.000387     -0.000311
      2.66447      0.20104      6.84891        -0.000164      0.000312      0.000392
      4.06875      6.07589     11.04745         0.001427     -0.000851      0.003852
      3.66541      4.11975      6.74725         0.003241     -0.001981     -0.001145
     -0.63911     11.79159      6.72712         0.004358     -0.003719      0.004331
     -0.54907     11.76376     15.32989        -0.007084      0.003194     -0.000664
      4.01458      6.09172      2.37890         0.000167     -0.000103      0.000050
     -1.48305      9.98549      2.38534        -0.000190      0.000007     -0.000272
     -0.20972     13.75362     10.96995         0.000261      0.000010     -0.000105
      2.81723      2.23086      2.38251        -0.000086     -0.000257     -0.000061
 -----------------------------------------------------------------------------------
    total drift:                                0.003037      0.002389      0.009072
```

Strain 4 is ε₄ = 1.5%.

```
point 1
DAV:  41    -0.112418272852E+04   -0.11433E-05   -0.24909E-05  4736   0.171E-02
   1 F= -.11241827E+04 E0= -.11241827E+04  d E =-.369870E-35  mag=    28.0000
  in kB      -1.20168    -0.87747    -1.53810    -0.21084    -3.13374     0.13698
  largest force 57.8 meV/Å
point 2
DAV:  25    -0.112419009561E+04   -0.27536E-05   -0.27989E-05  4032   0.232E-02
   1 F= -.11241901E+04 E0= -.11241901E+04  d E =-.660045E-28  mag=    28.0000
  in kB      -1.12797    -1.31699    -1.22208     0.16097    -2.19530    -0.37047
  largest force 29.6 meV/Å
point 3
DAV:  49    -0.112419011180E+04    0.21288E-05   -0.13799E-05  5625   0.224E-02
   1 F= -.11241901E+04 E0= -.11241901E+04  d E =-.306144E-36  mag=    27.9999
  in kB      -1.24626    -1.43887    -1.33661     0.15402    -2.19609    -0.36748
  largest force 7.1 meV/Å
point 4
DAV:  14    -0.112419011849E+04   -0.22274E-05   -0.22382E-05  4185   0.181E-02
   1 F= -.11241901E+04 E0= -.11241901E+04  d E =-.146895E-24  mag=    28.0000
  in kB      -1.13702    -1.33176    -1.26383     0.16211    -2.27924    -0.31605
  largest force 16.8 meV/Å
point 5
DAV:  15    -0.112419010911E+04   -0.21446E-05   -0.21799E-05  4005   0.127E-02
   1 F= -.11241901E+04 E0= -.11241901E+04  d E =-.346798E-19  mag=    28.0000
  in kB      -1.14114    -1.34457    -1.28244     0.16646    -2.27153    -0.29927
  largest force 33.4 meV/Å
point 6
DAV:  17    -0.112419013833E+04   -0.20636E-05   -0.19225E-05  3975   0.119E-02
   1 F= -.11241901E+04 E0= -.11241901E+04  d E =-.173240E-18  mag=    28.0000
  in kB      -1.13066    -1.33506    -1.21312     0.15672    -2.22765    -0.34883
  largest force 29.6 meV/Å
point 7
DAV:  18    -0.112419014123E+04   -0.20024E-05   -0.20412E-05  3705   0.109E-02
   1 F= -.11241901E+04 E0= -.11241901E+04  d E =-.189563E-18  mag=    28.0000
  in kB      -1.13271    -1.32879    -1.24325     0.15160    -2.25818    -0.35230
  largest force 55.8 meV/Å
point 8
DAV:  17    -0.112419015703E+04   -0.25681E-05   -0.25144E-05  3900   0.124E-02
   1 F= -.11241902E+04 E0= -.11241902E+04  d E =-.239181E-18  mag=    28.0000
  in kB      -1.13462    -1.34242    -1.25674     0.16040    -2.27655    -0.31514
  largest force 34.5 meV/Å
point 9
DAV:  55    -0.112419010717E+04   -0.29348E-06   -0.29878E-06  3915   0.158E-02
   1 F= -.11241901E+04 E0= -.11241901E+04  d E =-.530458E-30  mag=    28.0000
  in kB      -1.10286    -1.29131    -1.19507     0.15588    -2.19748    -0.36636
  largest force 6.0 meV/Å
point 10
DAV:  14    -0.112419019275E+04   -0.18582E-05   -0.18160E-05  4080   0.152E-02
   1 F= -.11241902E+04 E0= -.11241902E+04  d E =-.417787E-22  mag=    28.0000
  in kB      -1.13235    -1.33460    -1.25263     0.15932    -2.27721    -0.32497
  largest force 15.2 meV/Å
point 11
DAV:  14    -0.112419014731E+04   -0.28529E-05   -0.29020E-05  4005   0.154E-02
   1 F= -.11241901E+04 E0= -.11241901E+04  d E =-.129647E-18  mag=    28.0000
  in kB      -1.13396    -1.34589    -1.26430     0.16515    -2.27171    -0.30615
  largest force 28.6 meV/Å
point 12
DAV:  16    -0.112419014799E+04   -0.21388E-05   -0.20729E-05  3930   0.134E-02
   1 F= -.11241901E+04 E0= -.11241901E+04  d E =-.164092E-18  mag=    28.0000
  in kB      -1.13227    -1.33430    -1.21759     0.15851    -2.22759    -0.34673
  largest force 29.2 meV/Å
point 13
DAV:  18    -0.112419016272E+04   -0.21277E-05   -0.18304E-05  3735   0.133E-02
   1 F= -.11241902E+04 E0= -.11241902E+04  d E =-.217338E-18  mag=    28.0000
  in kB      -1.13813    -1.32861    -1.24910     0.15224    -2.25268    -0.35026
  largest force 41.8 meV/Å
point 14
DAV:  16    -0.112419014104E+04   -0.26133E-05   -0.27976E-05  3870   0.127E-02
   1 F= -.11241901E+04 E0= -.11241901E+04  d E =-.263282E-18  mag=    28.0000
  in kB      -1.13286    -1.34602    -1.25219     0.16169    -2.27867    -0.31200
  largest force 59.3 meV/Å
point 15
DAV:  51    -0.112419009798E+04   -0.19789E-05   -0.27888E-05  4860   0.179E-02
   1 F= -.11241901E+04 E0= -.11241901E+04  d E =-.244113E-11  mag=    28.0000
  in kB      -1.11765    -1.30473    -1.20729     0.15672    -2.19638    -0.36903
  largest force 6.0 meV/Å
point 16
DAV:  14    -0.112419019482E+04   -0.15727E-05   -0.14849E-05  3990   0.140E-02
   1 F= -.11241902E+04 E0= -.11241902E+04  d E =-.198052E-30  mag=    28.0000
  in kB      -1.15701    -1.36157    -1.26749     0.15773    -2.27929    -0.32338
  largest force 16.9 meV/Å
point 17
DAV:  14    -0.112419014077E+04   -0.25999E-05   -0.25636E-05  3900   0.154E-02
   1 F= -.11241901E+04 E0= -.11241901E+04  d E =-.385194E-21  mag=    28.0000
  in kB      -1.15054    -1.36640    -1.25738     0.16381    -2.26963    -0.30915
  largest force 26.9 meV/Å
point 18
DAV:  14    -0.112419017549E+04   -0.26455E-05   -0.24777E-05  3840   0.159E-02
   1 F= -.11241902E+04 E0= -.11241902E+04  d E =-.158090E-18  mag=    28.0000
  in kB      -1.12892    -1.32853    -1.22239     0.15879    -2.23690    -0.34663
  largest force 19.8 meV/Å
point 19
DAV:  16    -0.112419017031E+04   -0.23681E-05   -0.23655E-05  3870   0.143E-02
   1 F= -.11241902E+04 E0= -.11241902E+04  d E =-.219233E-18  mag=    28.0000
  in kB      -1.12968    -1.32376    -1.25318     0.15593    -2.25970    -0.34115
  largest force 28.8 meV/Å
point 20
DAV:  16    -0.112419015667E+04   -0.20158E-05   -0.19380E-05  3765   0.121E-02
   1 F= -.11241902E+04 E0= -.11241902E+04  d E =-.254850E-18  mag=    28.0000
  in kB      -1.13652    -1.35186    -1.25382     0.16092    -2.27509    -0.31194
  largest force 37.3 meV/Å
point 21
DAV:  16    -0.112419016261E+04   -0.21473E-05   -0.23024E-05  3735   0.121E-02
   1 F= -.11241902E+04 E0= -.11241902E+04  d E =-.257579E-18  mag=    28.0000
  in kB      -1.13922    -1.34699    -1.25531     0.16072    -2.26325    -0.32003
  largest force 57.8 meV/Å
point 22
DAV:  14    -0.112419010368E+04   -0.18973E-05   -0.17966E-05  3975   0.121E-02
   1 F= -.11241901E+04 E0= -.11241901E+04  d E =-.141770E-18  mag=    28.0000
  in kB      -1.12032    -1.30905    -1.21205     0.15677    -2.19732    -0.36798
  largest force 20.9 meV/Å
point 23
DAV:  14    -0.112419010817E+04   -0.18263E-07   -0.29488E-07  3045   0.584E-03
   1 F= -.11241901E+04 E0= -.11241901E+04  d E =-.142277E-18  mag=    28.0000
  in kB      -1.12627    -1.31444    -1.21794     0.15632    -2.19698    -0.36817
  largest force 6.7 meV/Å
```

The last point's cell, positions and forces are:

```
  volume of cell :     1844.21
      direct lattice vectors                 reciprocal lattice vectors
     6.715154100  0.002685100 -0.004720400     0.148925120  0.018569431  0.022241763
    -1.931297400 15.343665000  0.121193800    -0.000023018  0.065136560  0.004307010
    -2.524299200 -1.183858000 17.890449100     0.000039450 -0.000436350  0.055872438

 POSITION                                       TOTAL-FORCE (eV/Angst)
 -----------------------------------------------------------------------------------
     -1.80651      7.94073     15.47892        -0.000380      0.001218     -0.000636
      3.73433      4.19379     15.44675        -0.000057      0.000338     -0.001668
     -0.29491     13.79611      2.59961        -0.000658     -0.000521      0.002227
      2.54961      0.40259     15.41429         0.000278      0.002369      0.001561
     -1.84833      3.96968     13.09755        -0.001286     -0.001374     -0.003098
      0.38072      9.27393     16.21092        -0.000841      0.004214      0.000395
      2.89286      6.32782      4.93928         0.001114     -0.000953      0.001267
      1.81482      4.69561      1.59618        -0.001678     -0.001874      0.000215
      1.53547      4.93871     11.51106         0.000620      0.002319      0.000492
      2.80936      6.45080      8.44584        -0.001096      0.001864      0.005912
      1.60463      2.78347     14.62511        -0.000285     -0.001207      0.001772
      0.78917     11.46598      3.33218        -0.000581      0.001198     -0.002011
      2.61388      4.55629     17.81697        -0.000030      0.004007     -0.000161
     -1.76566      3.88080      9.59536         0.001300     -0.001011     -0.005592
     -0.50843      5.38643      6.50196        -0.000928     -0.003274     -0.001116
     -0.76700      7.51218     13.11225        -0.000012     -0.000373     -0.001503
     -0.86629      5.59028     16.29678         0.000364      0.000734     -0.001762
      4.21227     10.48736      4.98152         0.000182     -0.000121      0.001449
      2.99461      8.59565      1.76138         0.001073     -0.002650     -0.000511
      2.68471      8.60397     11.41872         0.000342      0.002801      0.002040
      4.05123     10.49219      8.47583        -0.000212     -0.000400     -0.000500
      2.74134      6.57091     14.68549         0.000103     -0.000729      0.001359
     -0.43827      7.54865      3.32977         0.001076      0.001574      0.001430
     -2.88476      8.37969     17.86697        -0.000235      0.000434      0.000123
     -0.60331      7.51836      9.62498        -0.000852     -0.000246      0.000525
      0.76490      9.40913      6.63762        -0.001003     -0.003504     -0.003417
      0.62125     11.73758     13.05210        -0.000248     -0.001401     -0.002250
     -2.00898      1.81243     16.14635         0.001252      0.001619      0.000736
     -1.41151     14.01332      4.96300         0.001015      0.000612      0.001844
      4.29314     12.48334      1.68479        -0.001214     -0.000346      0.000695
     -2.69381     12.64749     11.61023         0.000259      0.001804      0.000335
     -1.50621     14.12000      8.49331        -0.000786      0.001990      0.003009
     -2.80570     10.29330     14.67287        -0.001460     -0.001125      0.001223
      5.12624      3.66561      3.23540         0.000990     -0.001269      0.000526
      0.81854     13.45913      0.21605         0.000333      0.000513      0.002606
      0.63035     11.57659      9.62362         0.000171      0.001728     -0.002181
      1.90308     13.06171      6.56827        -0.001769     -0.002798     -0.001535
      3.52133     -0.11166     13.03082         0.001290     -0.000106     -0.001404
      1.64886     13.44428     16.37900         0.002438      0.002151     -0.000082
      1.82393      2.79616      4.92771         0.000082      0.000592      0.001400
      0.59859      0.77850      1.73851        -0.000911     -0.000528      0.000515
      0.30873      0.86840     11.34635         0.000930      0.001414      0.003169
      1.64796      2.79620      8.41174         0.000688     -0.000055     -0.001204
      0.33342     -0.89837     14.70653         0.000669     -0.003487     -0.000814
      1.86715     15.12687      3.41512         0.000214      0.000178     -0.000779
      1.47171      0.75228     17.82288         0.000318      0.002130      0.000977
      3.72120     -0.16426      9.56336        -0.000760      0.000295      0.000649
      5.08765      1.73755      6.58253         0.000027     -0.002793     -0.001641
     -1.59685     10.07540     11.07991        -0.000215      0.001830      0.000525
     -1.65996      7.92707      7.01511        -0.000487     -0.000764     -0.000494
      2.69877      2.38994     11.03214         0.000701      0.001113      0.000409
      2.67402      0.26177      6.93465        -0.000692     -0.000408     -0.000518
      4.06725      6.14969     11.18600         0.001007      0.001455      0.002771
      3.67465      4.17993      6.86197        -0.000493     -0.004437     -0.005030
     -0.63261     11.85228      6.89836        -0.003305     -0.002730     -0.002995
     -0.59677     11.87913     15.57041         0.006102      0.000729      0.001296
      4.05198      6.11497      2.44535        -0.000452     -0.000457      0.000797
     -1.43696     10.00950      2.48732        -0.001773     -0.001174      0.000509
     -0.22314     13.82797     11.16826        -0.000055      0.000360     -0.000222
      2.85457      2.25592      2.42429        -0.000187     -0.001468     -0.001632
 -----------------------------------------------------------------------------------
    total drift:                                0.008005      0.001664      0.000249
```

Strain 4 reversed is ε₄ = −1.5%.

```
point 1
DAV:  41    -0.112418282378E+04   -0.19026E-05   -0.21750E-05  4800   0.179E-02
   1 F= -.11241828E+04 E0= -.11241828E+04  d E =-.170493E-40  mag=    28.0000
  in kB      -1.18580    -1.40751    -0.73654     0.16668     3.12086    -0.13109
  largest force 56.1 meV/Å
point 2
DAV:  25    -0.112419029815E+04   -0.28411E-05   -0.26232E-05  4088   0.216E-02
   1 F= -.11241903E+04 E0= -.11241903E+04  d E =-.916896E-39  mag=    28.0000
  in kB      -1.28282    -1.03095    -1.08573    -0.19466     2.19571     0.37941
  largest force 35.5 meV/Å
point 3
DAV:  26    -0.112418959981E+04   -0.23766E-05   -0.21990E-05  3600   0.152E-02
   1 F= -.11241896E+04 E0= -.11241896E+04  d E =-.149624E-36  mag=    28.0000
  in kB      -1.26599    -1.01564    -1.00097    -0.18403     2.27128     0.38404
  largest force 78.3 meV/Å
point 4
DAV:  26    -0.112419026530E+04   -0.21329E-05   -0.17012E-05  3528   0.151E-02
   1 F= -.11241903E+04 E0= -.11241903E+04  d E =-.343811E-34  mag=    28.0000
  in kB      -1.31047    -1.06175    -1.04531    -0.16347     2.30971     0.32471
  largest force 33.4 meV/Å
point 5
DAV:  42    -0.112419028785E+04   -0.98736E-06   -0.20214E-05  4672   0.167E-02
   1 F= -.11241903E+04 E0= -.11241903E+04  d E =-.161851E-39  mag=    28.0000
  in kB      -1.39798    -1.17513    -1.15529    -0.15763     2.31148     0.33215
  largest force 11.3 meV/Å
point 6
DAV:  19    -0.112419034223E+04   -0.19657E-05   -0.24069E-05  4048   0.173E-02
   1 F= -.11241903E+04 E0= -.11241903E+04  d E =-.316478E-35  mag=    28.0000
  in kB      -1.30924    -1.05736    -1.11470    -0.17659     2.24088     0.35345
  largest force 40.2 meV/Å
point 7
DAV:  18    -0.112419030063E+04   -0.24726E-05   -0.26082E-05  3736   0.159E-02
   1 F= -.11241903E+04 E0= -.11241903E+04  d E =-.152788E-30  mag=    28.0000
  in kB      -1.30418    -1.06338    -1.09143    -0.17370     2.26511     0.35874
  largest force 55.4 meV/Å
point 8
DAV:  42    -0.112419028777E+04   -0.95450E-06   -0.20203E-05  4672   0.167E-02
   1 F= -.11241903E+04 E0= -.11241903E+04  d E =-.162786E-39  mag=    28.0000
  in kB      -1.39748    -1.17461    -1.15477    -0.15764     2.31148     0.33213
  largest force 11.3 meV/Å
point 9
DAV:  19    -0.112419034269E+04   -0.19438E-05   -0.24079E-05  4048   0.173E-02
   1 F= -.11241903E+04 E0= -.11241903E+04  d E =-.317528E-35  mag=    28.0000
  in kB      -1.30936    -1.05743    -1.11471    -0.17660     2.24088     0.35342
  largest force 40.0 meV/Å
point 10
DAV:  18    -0.112419030171E+04   -0.26057E-05   -0.26134E-05  3744   0.154E-02
   1 F= -.11241903E+04 E0= -.11241903E+04  d E =-.151437E-30  mag=    28.0000
  in kB      -1.30422    -1.06289    -1.09186    -0.17324     2.26497     0.35846
  largest force 55.4 meV/Å
point 11
DAV:  42    -0.112419028790E+04   -0.96396E-06   -0.20215E-05  4672   0.167E-02
   1 F= -.11241903E+04 E0= -.11241903E+04  d E =-.162706E-39  mag=    28.0000
  in kB      -1.39832    -1.17547    -1.15563    -0.15764     2.31148     0.33215
  largest force 11.3 meV/Å
point 12
DAV:  19    -0.112419034158E+04   -0.15992E-05   -0.24241E-05  4056   0.177E-02
   1 F= -.11241903E+04 E0= -.11241903E+04  d E =-.315771E-35  mag=    28.0000
  in kB      -1.31035    -1.05739    -1.11567    -0.17668     2.24059     0.35322
  largest force 40.0 meV/Å
point 13
DAV:  20    -0.112419030652E+04   -0.21036E-05   -0.17005E-05  3728   0.147E-02
   1 F= -.11241903E+04 E0= -.11241903E+04  d E =-.359062E-30  mag=    28.0000
  in kB      -1.30450    -1.06096    -1.09514    -0.17124     2.26369     0.35809
  largest force 42.6 meV/Å
point 14
DAV:  41    -0.112419027617E+04   -0.48065E-06   -0.27456E-05  4720   0.170E-02
   1 F= -.11241903E+04 E0= -.11241903E+04  d E =-.893724E-41  mag=    28.0000
  in kB      -1.33848    -1.11305    -1.09589    -0.15594     2.31152     0.33031
  largest force 11.6 meV/Å
point 15
DAV:  18    -0.112419036768E+04   -0.29031E-05   -0.29739E-05  4136   0.173E-02
   1 F= -.11241904E+04 E0= -.11241904E+04  d E =-.564155E-38  mag=    28.0000
  in kB      -1.29487    -1.04930    -1.08642    -0.17817     2.24164     0.34972
  largest force 43.1 meV/Å
point 16
DAV:  18    -0.112419032025E+04   -0.24964E-05   -0.23140E-05  3736   0.153E-02
   1 F= -.11241903E+04 E0= -.11241903E+04  d E =-.108036E-32  mag=    28.0000
  in kB      -1.29420    -1.05987    -1.07742    -0.17514     2.26413     0.35687
  largest force 49.2 meV/Å
point 17
DAV:  19    -0.112419029699E+04   -0.27876E-05   -0.26435E-05  3656   0.156E-02
   1 F= -.11241903E+04 E0= -.11241903E+04  d E =-.897960E-28  mag=    28.0000
  in kB      -1.28983    -1.05947    -1.06964    -0.16625     2.27794     0.34566
  largest force 36.8 meV/Å
point 18
DAV:  21    -0.112419034550E+04   -0.29919E-05   -0.27114E-05  3680   0.159E-02
   1 F= -.11241903E+04 E0= -.11241903E+04  d E =-.143290E-24  mag=    28.0000
  in kB      -1.28906    -1.05332    -1.04938    -0.17417     2.25492     0.33439
  largest force 63.9 meV/Å
point 19
DAV:  41    -0.112419028680E+04   -0.29699E-05   -0.28381E-05  4712   0.191E-02
   1 F= -.11241903E+04 E0= -.11241903E+04  d E =-.141307E-40  mag=    28.0000
  in kB      -1.39479    -1.17187    -1.15241    -0.15768     2.31149     0.33218
  largest force 11.2 meV/Å
point 20
DAV:  19    -0.112419033510E+04   -0.23526E-05   -0.24558E-05  4056   0.167E-02
   1 F= -.11241903E+04 E0= -.11241903E+04  d E =-.229306E-35  mag=    28.0000
  in kB      -1.31017    -1.05735    -1.11671    -0.17666     2.24118     0.35345
  largest force 43.1 meV/Å
point 21
DAV:  19    -0.112419029805E+04   -0.26564E-05   -0.25262E-05  3784   0.170E-02
   1 F= -.11241903E+04 E0= -.11241903E+04  d E =-.206646E-30  mag=    28.0000
  in kB      -1.30384    -1.06197    -1.09930    -0.17067     2.26190     0.35913
  largest force 34.8 meV/Å
point 22
DAV:  19    -0.112419030137E+04   -0.20158E-05   -0.24241E-05  3632   0.148E-02
   1 F= -.11241903E+04 E0= -.11241903E+04  d E =-.280629E-27  mag=    28.0000
  in kB      -1.28965    -1.05894    -1.06844    -0.16815     2.27647     0.34536
  largest force 57.6 meV/Å
point 23
DAV:  42    -0.112419028793E+04   -0.97988E-06   -0.20221E-05  4672   0.167E-02
   1 F= -.11241903E+04 E0= -.11241903E+04  d E =-.162257E-39  mag=    28.0000
  in kB      -1.39849    -1.17564    -1.15579    -0.15764     2.31148     0.33215
  largest force 11.3 meV/Å
point 24
DAV:  19    -0.112419034167E+04   -0.18832E-05   -0.24258E-05  4056   0.174E-02
   1 F= -.11241903E+04 E0= -.11241903E+04  d E =-.315566E-35  mag=    28.0000
  in kB      -1.30992    -1.05743    -1.11537    -0.17665     2.24070     0.35333
  largest force 40.0 meV/Å
point 25
DAV:  19    -0.112419026391E+04   -0.23409E-05   -0.22459E-05  3824   0.166E-02
   1 F= -.11241903E+04 E0= -.11241903E+04  d E =-.458819E-30  mag=    28.0000
  in kB      -1.29182    -1.07469    -1.04522    -0.16058     2.31027     0.32937
  largest force 37.7 meV/Å
point 26
DAV:  42    -0.112419028793E+04   -0.10060E-05   -0.20225E-05  4672   0.167E-02
   1 F= -.11241903E+04 E0= -.11241903E+04  d E =-.162852E-39  mag=    28.0000
  in kB      -1.39841    -1.17557    -1.15571    -0.15764     2.31148     0.33215
  largest force 11.3 meV/Å
point 27
DAV:  14    -0.112419027068E+04   -0.63228E-07   -0.10665E-06  3672   0.122E-02
   1 F= -.11241903E+04 E0= -.11241903E+04  d E =-.296328E-36  mag=    28.0000
  in kB      -1.29002    -1.06465    -1.04870    -0.15638     2.31162     0.33048
  largest force 12.0 meV/Å
point 28
DAV:  14    -0.112419027183E+04   -0.60834E-07   -0.63760E-07  3200   0.897E-03
   1 F= -.11241903E+04 E0= -.11241903E+04  d E =-.832252E-31  mag=    28.0000
  in kB      -1.28996    -1.06430    -1.04843    -0.15623     2.31167     0.33039
  largest force 11.4 meV/Å
```

The last point's cell, positions and forces are:

```
  volume of cell :     1844.21
      direct lattice vectors                 reciprocal lattice vectors
     6.715154100  0.002756300 -0.004761200     0.148925120  0.018905166  0.022522823
    -1.931297400 15.343573200 -0.108960400    -0.000023019  0.065208498  0.005284597
    -2.524299200 -1.452363000 17.910220700     0.000039450  0.000401735  0.055872178

 POSITION                                       TOTAL-FORCE (eV/Angst)
 -----------------------------------------------------------------------------------
     -1.79296      7.73061     15.36508         0.000535     -0.000134      0.000534
      3.74712      3.98460     15.37420         0.000327     -0.000532     -0.000547
     -0.30713     13.73631      2.40438        -0.000405     -0.000622      0.000146
      2.56425      0.19303     15.40390         0.000414     -0.000653      0.000515
     -1.84633      3.78227     13.02011        -0.000244     -0.000529     -0.000410
      0.39315      9.06561     16.08556         0.000120      0.001715      0.000371
      2.88608      6.23944      4.86044        -0.000183     -0.000412      0.001268
      1.80093      4.63017      1.53202        -0.000815     -0.002317     -0.000404
      1.54001      4.78991     11.44457         0.000560      0.000794      0.001009
      2.80576      6.32264      8.36540        -0.000055     -0.000680      0.001538
      1.61287      2.56673     14.58607        -0.000055     -0.000954      0.000654
      0.78068     11.40821      3.14113        -0.000799      0.000715     -0.001174
      2.62510      4.31468     17.75124         0.000286      0.000068      0.000010
     -1.76420      3.73895      9.52025        -0.000649      0.000540     -0.000727
     -0.51607      5.26252      6.41279        -0.000813     -0.000973      0.000023
     -0.75458      7.32766     12.99554         0.000012     -0.000346      0.000205
     -0.85012      5.38065     16.20271         0.000545      0.001451      0.000449
      4.19534     10.40102      4.83407        -0.000515     -0.000329      0.000524
      2.97685      8.52738      1.63941        -0.000507     -0.002007     -0.000538
      2.69535      8.45849     11.31421         0.000294      0.000915      0.001484
      4.04970     10.36415      8.32690         0.000004      0.000031      0.000201
      2.75158      6.36017     14.59598         0.000315     -0.000405      0.001179
     -0.45010      7.50069      3.21421         0.000035      0.000778     -0.001121
     -2.87904      8.12536     17.74599         0.000004      0.000785     -0.000014
     -0.60585      7.37431      9.50709        -0.000557     -0.000243      0.000260
      0.75135      9.28603      6.47597        -0.000613     -0.001301     -0.000630
      0.62434     11.54759     12.86356        -0.000374      0.000134     -0.000265
     -1.99092      1.60726     16.09554         0.000589      0.001632     -0.000075
     -1.41752     13.92483      4.77014        -0.000085     -0.000423      0.000796
      4.28147     12.42303      1.50028        -0.000411     -0.001459     -0.000033
     -2.68684     12.50115     11.42757         0.000125      0.001369      0.001359
     -1.50960     13.99478      8.29933        -0.000287     -0.000360      0.000795
     -2.79727     10.08098     14.54576        -0.000175     -0.000328      0.001846
      5.11421      3.61156      3.17923        -0.000154      0.000271     -0.001682
      0.81501     13.45217      0.01488        -0.000025      0.000789      0.000474
      0.63117     11.43928      9.43765        -0.000458      0.000785     -0.000744
      1.89370     12.93620      6.36327        -0.000974     -0.000797     -0.000396
      3.53584     -0.30111     13.01650        -0.000047     -0.000354     -0.000247
      1.67624     13.24173     16.15916         0.000420      0.001938     -0.000370
      1.80752      2.70888      4.89340        -0.000580     -0.000555      0.000187
      0.57789      0.71472      1.75518        -0.000562     -0.001616      0.000034
      0.31711      0.72722     11.35926         0.000910      0.001204      0.002654
      1.64871      2.66841      8.37518         0.000161      0.000040      0.000314
      0.35344     -1.12085     14.71479         0.000623     -0.001042      0.000994
      3.78772     -0.26625      3.30464        -0.000798      0.000684     -0.000846
      1.48373      0.50472     17.81109         0.000167      0.000940      0.000302
      3.71708     -0.30652      9.55671        -0.000645      0.000028      0.000391
      5.07644      1.61178      6.53406        -0.000705     -0.001214     -0.001118
     -1.59049      9.92664     10.92600        -0.000280     -0.000151      0.000243
     -1.66682      7.80574      6.89879         0.000043      0.000198     -0.000139
      2.70504      2.23907     10.99255        -0.000295     -0.000251      0.000255
      2.66635      0.14079      6.93000         0.000135      0.000134      0.000212
      4.06999      5.99679     11.09865         0.000762      0.009712      0.001346
      3.66836      4.06114      6.79417         0.000190     -0.006568     -0.003578
     -0.64104     11.73572      6.72205         0.001886     -0.005140      0.000024
     -0.57139     11.66443     15.39208         0.004299      0.007765     -0.007126
      4.03770      6.05513      2.36248        -0.000128     -0.001021     -0.000249
     -1.45731      9.95056      2.33767        -0.000218     -0.000373     -0.000095
     -0.21753     13.67976     10.97310        -0.000281     -0.000225      0.000669
      2.84159      2.19435      2.38968        -0.000069     -0.001099     -0.000739
 -----------------------------------------------------------------------------------
    total drift:                                0.002380      0.001986      0.005304
```

Strain 5 is ε₅ = 1.5%.

```
point 1
DAV:  41    -0.112417907078E+04   -0.26313E-05   -0.23642E-05  4880   0.192E-02
   1 F= -.11241791E+04 E0= -.11241791E+04  d E =-.221540E-38  mag=    28.0000
  in kB      -1.47298    -1.52506     0.22074    -0.04634     0.14719    -3.53930
  largest force 94.9 meV/Å
point 2
DAV:  25    -0.112419870437E+04   -0.19591E-05   -0.28242E-05  4352   0.217E-02
   1 F= -.11241987E+04 E0= -.11241987E+04  d E =-.464473E-27  mag=    28.0000
  in kB      -0.79045    -0.98355    -0.91153     0.03011    -0.36495    -1.09144
  largest force 29.2 meV/Å
point 3
DAV:  34    -0.112419871745E+04   -0.74897E-06   -0.22720E-05  6705   0.222E-02
   1 F= -.11241987E+04 E0= -.11241987E+04  d E =-.574132E-41  mag=    28.0000
  in kB      -0.89899    -1.09164    -1.01470     0.05727    -0.37093    -1.07848
  largest force 7.7 meV/Å
point 4
DAV:  14    -0.112419896305E+04   -0.22393E-05   -0.22645E-05  4710   0.164E-02
   1 F= -.11241990E+04 E0= -.11241990E+04  d E =-.132076E-13  mag=    28.0000
  in kB      -0.95939    -1.08838    -0.95643     0.06225    -0.34031    -1.25956
  largest force 19.1 meV/Å
point 5
DAV:  17    -0.112419886207E+04   -0.21455E-05   -0.19687E-05  4020   0.138E-02
   1 F= -.11241989E+04 E0= -.11241989E+04  d E =-.525868E-24  mag=    28.0000
  in kB      -0.98809    -1.10722    -0.99200     0.06484    -0.32386    -1.27273
  largest force 36.2 meV/Å
point 6
DAV:  16    -0.112419891721E+04   -0.21518E-05   -0.21494E-05  3855   0.142E-02
   1 F= -.11241989E+04 E0= -.11241989E+04  d E =-.199718E-19  mag=    28.0000
  in kB      -0.94145    -1.08953    -0.99668     0.05865    -0.34944    -1.18418
  largest force 29.5 meV/Å
point 7
DAV:  18    -0.112419890136E+04   -0.26710E-05   -0.22193E-05  3780   0.139E-02
   1 F= -.11241989E+04 E0= -.11241989E+04  d E =-.324537E-19  mag=    28.0000
  in kB      -0.93237    -1.08440    -0.91743     0.05467    -0.35179    -1.21642
  largest force 31.4 meV/Å
point 8
DAV:  17    -0.112419891824E+04   -0.28070E-05   -0.27404E-05  3780   0.109E-02
   1 F= -.11241989E+04 E0= -.11241989E+04  d E =-.671580E-19  mag=    28.0000
  in kB      -0.96998    -1.10062    -0.96777     0.06162    -0.32949    -1.26160
  largest force 41.1 meV/Å
point 9
DAV:  17    -0.112419893069E+04   -0.21530E-05   -0.19165E-05  3750   0.123E-02
   1 F= -.11241989E+04 E0= -.11241989E+04  d E =-.527337E-19  mag=    28.0000
  in kB      -0.95791    -1.09121    -0.97057     0.06140    -0.33548    -1.23809
  largest force 26.3 meV/Å
point 10
DAV:  16    -0.112419893211E+04   -0.22703E-05   -0.23726E-05  3780   0.140E-02
   1 F= -.11241989E+04 E0= -.11241989E+04  d E =-.516464E-19  mag=    28.0000
  in kB      -0.94360    -1.08990    -0.95622     0.05592    -0.34931    -1.21945
  largest force 38.5 meV/Å
point 11
DAV:  15    -0.112419894963E+04   -0.27269E-05   -0.25377E-05  3885   0.139E-02
   1 F= -.11241989E+04 E0= -.11241989E+04  d E =-.741283E-19  mag=    28.0000
  in kB      -0.95092    -1.09166    -0.94352     0.05826    -0.33679    -1.23897
  largest force 23.5 meV/Å
point 12
DAV:  14    -0.112419895042E+04   -0.26448E-05   -0.21949E-05  3855   0.130E-02
   1 F= -.11241990E+04 E0= -.11241990E+04  d E =-.623814E-19  mag=    28.0000
  in kB      -0.96157    -1.09433    -0.97565     0.05885    -0.34386    -1.24050
  largest force 22.1 meV/Å
point 13
DAV:  14    -0.112419895185E+04   -0.23240E-05   -0.22887E-05  3825   0.140E-02
   1 F= -.11241990E+04 E0= -.11241990E+04  d E =-.534506E-19  mag=    28.0000
  in kB      -0.95249    -1.09236    -0.95291     0.05907    -0.34216    -1.22894
  largest force 20.2 meV/Å
point 14
DAV:  14    -0.112419896536E+04   -0.14149E-05   -0.15096E-05  3705   0.128E-02
   1 F= -.11241990E+04 E0= -.11241990E+04  d E =-.763726E-19  mag=    28.0000
  in kB      -0.95219    -1.09313    -0.95141     0.05570    -0.34588    -1.23567
  largest force 24.8 meV/Å
point 15
DAV:  14    -0.112419895808E+04   -0.14529E-05   -0.14506E-05  3660   0.122E-02
   1 F= -.11241990E+04 E0= -.11241990E+04  d E =-.588179E-19  mag=    28.0000
  in kB      -0.95430    -1.09180    -0.96050     0.05858    -0.34031    -1.23944
  largest force 18.6 meV/Å
point 16
DAV:  14    -0.112419897278E+04   -0.10217E-05   -0.10156E-05  3690   0.130E-02
   1 F= -.11241990E+04 E0= -.11241990E+04  d E =-.637980E-19  mag=    28.0000
  in kB      -0.95537    -1.09241    -0.95728     0.05853    -0.34225    -1.23621
  largest force 18.1 meV/Å
point 17
DAV:  14    -0.112419894019E+04   -0.46522E-06   -0.46329E-06  3660   0.124E-02
   1 F= -.11241989E+04 E0= -.11241989E+04  d E =-.625905E-19  mag=    28.0000
  in kB      -0.95372    -1.08935    -0.97128     0.05915    -0.34971    -1.22787
  largest force 12.5 meV/Å
point 18
DAV:  36    -0.112419893240E+04   -0.21633E-05   -0.21126E-05  6060   0.190E-02
   1 F= -.11241989E+04 E0= -.11241989E+04  d E =-.406198E-23  mag=    28.0000
  in kB      -0.96443    -1.09969    -0.98278     0.05950    -0.35011    -1.22672
  largest force 5.0 meV/Å
point 19
DAV:  14    -0.112419893826E+04   -0.88243E-07   -0.72497E-07  3855   0.888E-03
   1 F= -.11241989E+04 E0= -.11241989E+04  d E =-.986388E-47  mag=    28.0000
  in kB      -0.95332    -1.08882    -0.97272     0.05950    -0.35004    -1.22719
  largest force 5.9 meV/Å
```

The last point's cell, positions and forces are:

```
  volume of cell :     1844.21
      direct lattice vectors                 reciprocal lattice vectors
     6.715118500  0.002720700  0.045622900     0.148765631  0.018736244  0.021265292
    -1.931251500 15.343619100 -0.008368000    -0.000058988  0.065168863  0.004795976
    -2.390046700 -1.318110500 17.881402700    -0.000379591 -0.000017307  0.055872012

 POSITION                                       TOTAL-FORCE (eV/Angst)
 -----------------------------------------------------------------------------------
     -1.67393      7.83048     15.39997        -0.000324     -0.000138      0.000160
      3.86691      4.08229     15.42991         0.000351     -0.000263     -0.000600
     -0.29126     13.77175      2.50791        -0.000813     -0.000029      0.001196
      2.68505      0.29124     15.42136         0.000647     -0.001073     -0.002290
     -1.73809      3.87025     13.02318        -0.001248      0.000342      0.000186
      0.51273      9.16173     16.13430        -0.000175      0.000015     -0.000512
      2.91678      6.28996      4.94158        -0.000477      0.000269      0.000971
      1.81448      4.66996      1.59091         0.000187      0.000771      0.001247
      1.62590      4.86053     11.51273        -0.000932     -0.000046     -0.001455
      2.87188      6.38668      8.44559         0.000107     -0.000149     -0.000399
      1.73194      2.66930     14.62671        -0.000438      0.000355      0.000702
      0.79546     11.43998      3.23805        -0.000443      0.000310      0.002018
      2.75041      4.43421     17.80071         0.001011      0.002033      0.001558
     -1.69551      3.81299      9.52688        -0.000441     -0.000564      0.000155
     -0.46684      5.32890      6.42990         0.000618      0.000089      0.000994
     -0.65245      7.42068     13.02809        -0.000729      0.000065     -0.000655
     -0.73124      5.47827     16.22203        -0.000728      0.000519     -0.000160
      4.23184     10.44412      4.96107        -0.000642      0.000182     -0.000420
      2.99361      8.56981      1.73688         0.001082     -0.001504     -0.000005
      2.77374      8.52925     11.41387        -0.000635      0.000203     -0.002885
      4.11085     10.42987      8.45178        -0.000034      0.000198     -0.001605
      2.87084      6.45993     14.66311        -0.000649      0.000504      0.000721
     -0.43462      7.52651      3.25710         0.000423      0.000805      0.003037
     -2.75266      8.24738     17.78332         0.001106      0.000775      0.000436
     -0.53284      7.44729      9.54441        -0.000295     -0.000754     -0.000583
      0.80657      9.34959      6.53983        -0.000086     -0.000137     -0.002149
      0.72734     11.63740     12.93961         0.000270     -0.000897     -0.001039
     -1.87230      1.70411     16.08789        -0.000198      0.000686      0.000957
     -1.38835     13.97422      4.87709         0.000348      0.000065     -0.000820
      4.29609     12.46024      1.64581         0.000289     -0.000349      0.000597
     -2.60188     12.57357     11.52350         0.000078     -0.000857     -0.002020
     -1.44254     14.05732      8.40265        -0.000307     -0.000292     -0.001141
     -2.67797     10.18608     14.59901         0.000198      0.000184     -0.001178
      5.12914      3.64431      3.23543        -0.000139     -0.000268      0.002219
      0.82349     13.45533      0.12524         0.000979     -0.000834      0.000036
      0.69810     11.50784      9.51676        -0.000106     -0.000021     -0.001082
      1.94437     13.00216      6.45718         0.000513     -0.000587     -0.000379
      3.63682     -0.20975     13.03102        -0.000832     -0.000326      0.000450
      1.79151     13.33522     16.26614         0.000150     -0.000270     -0.000086
      1.84319      2.75679      4.94420        -0.000081     -0.000183      0.000618
      0.59679      0.75091      1.76571         0.000591     -0.000069      0.000187
      0.40026      0.79492     11.38162        -0.000800     -0.000896     -0.002157
      1.71033      2.73228      8.42532         0.000419     -0.000032      0.000299
      0.46896     -1.01640     14.72374         0.000318     -0.000414      0.000480
      3.80444     -0.23581      3.31825         0.000199     -0.000410      0.000620
      1.61173      0.62548     17.82802         0.000671     -0.000287      0.001264
      3.79285     -0.23536      9.56812         0.000120     -0.000080     -0.000061
      5.13111      1.67847      6.57247         0.000626     -0.000541      0.000744
     -1.51088     10.00244     10.99523         0.000131      0.000296     -0.000293
     -1.61529      7.86720      6.94382         0.000256     -0.000699     -0.001749
      2.78850      2.31452     11.03606        -0.000289      0.001335     -0.002363
      2.71970      0.20197      6.94918        -0.000416      0.000081     -0.000033
      4.15399      6.07428     11.18012        -0.000778      0.000331     -0.000294
      3.72048      4.12162      6.85181        -0.002695      0.002957      0.000680
     -0.58869     11.79381      6.79992         0.001951      0.001364      0.005370
     -0.45490     11.76522     15.47061         0.002767     -0.001929     -0.000656
      4.04999      6.09195      2.43916        -0.000191      0.000429      0.000669
     -1.43936      9.98526      2.41008        -0.000381     -0.000110      0.000500
     -0.13428     13.75305     11.07145         0.000022     -0.000044     -0.000380
      2.85346      2.23182      2.43554        -0.000125     -0.000113      0.000378
 -----------------------------------------------------------------------------------
    total drift:                                0.004613      0.002486      0.001431
```

Strain 5 reversed is ε₅ = −1.5%.

```
point 1
DAV:  40    -0.112417942570E+04   -0.23380E-05   -0.23685E-05  4992   0.185E-02
   1 F= -.11241794E+04 E0= -.11241794E+04  d E =-.341466E-38  mag=    28.0000
  in kB      -0.76614    -0.78860    -2.44324     0.09272    -0.12270     3.51065
  largest force 90.7 meV/Å
point 2
DAV:  25    -0.112419837185E+04   -0.22763E-05   -0.29457E-05  4664   0.254E-02
   1 F= -.11241984E+04 E0= -.11241984E+04  d E =-.332968E-38  mag=    28.0000
  in kB      -1.33127    -1.27085    -1.39720    -0.06276     0.37786     1.07381
  largest force 20.3 meV/Å
point 3
DAV:  25    -0.112419818136E+04   -0.24140E-05   -0.24868E-05  3712   0.160E-02
   1 F= -.11241982E+04 E0= -.11241982E+04  d E =-.263327E-33  mag=    28.0000
  in kB      -1.35324    -1.30281    -1.52073    -0.07887     0.36078     1.21989
  largest force 87.3 meV/Å
point 4
DAV:  25    -0.112419861591E+04   -0.22302E-05   -0.28872E-05  3768   0.200E-02
   1 F= -.11241986E+04 E0= -.11241986E+04  d E =-.315841E-30  mag=    28.0000
  in kB      -1.33794    -1.27531    -1.44495    -0.06087     0.33867     1.24072
  largest force 31.2 meV/Å
point 5
DAV:  19    -0.112419856241E+04   -0.26302E-05   -0.22966E-05  3664   0.150E-02
   1 F= -.11241986E+04 E0= -.11241986E+04  d E =-.696544E-28  mag=    28.0000
  in kB      -1.31840    -1.26728    -1.52709    -0.07730     0.31645     1.36043
  largest force 48.5 meV/Å
point 6
DAV:  40    -0.112419862527E+04   -0.21161E-05   -0.29717E-05  5112   0.200E-02
   1 F= -.11241986E+04 E0= -.11241986E+04  d E =-.207495E-38  mag=    28.0000
  in kB      -1.33470    -1.27822    -1.46532    -0.07543     0.33800     1.24550
  largest force 6.6 meV/Å
point 7
DAV:  14    -0.112419868286E+04   -0.17292E-05   -0.16976E-05  4368   0.221E-02
   1 F= -.11241987E+04 E0= -.11241987E+04  d E =-.145034E-34  mag=    28.0000
  in kB      -1.32339    -1.26743    -1.46275    -0.06752     0.33743     1.27831
  largest force 13.7 meV/Å
point 8
DAV:  23    -0.112419115093E+04   -0.25336E-05   -0.25226E-05  3984   0.229E-02
   1 F= -.11241912E+04 E0= -.11241912E+04  d E =-.181360E-28  mag=    28.0000
  in kB      -1.32790    -1.25930    -1.68410     0.02805     0.31796     1.67606
  largest force 68.0 meV/Å
point 9
DAV:  23    -0.112419861552E+04   -0.25523E-05   -0.26408E-05  3968   0.242E-02
   1 F= -.11241986E+04 E0= -.11241986E+04  d E =-.104046E-28  mag=    28.0000
  in kB      -1.33544    -1.27465    -1.50336    -0.05814     0.33372     1.31274
  largest force 27.4 meV/Å
point 10
DAV:  19    -0.112419839196E+04   -0.19379E-05   -0.24235E-05  3904   0.176E-02
   1 F= -.11241984E+04 E0= -.11241984E+04  d E =-.573932E-27  mag=    28.0000
  in kB      -1.36057    -1.28258    -1.54554    -0.04665     0.34293     1.34662
  largest force 29.3 meV/Å
point 11
DAV:  41    -0.112419864460E+04   -0.20242E-05   -0.23304E-05  4912   0.168E-02
   1 F= -.11241986E+04 E0= -.11241986E+04  d E =-.499123E-39  mag=    27.9999
  in kB      -1.42611    -1.37191    -1.55519    -0.07694     0.33778     1.24595
  largest force 7.3 meV/Å
point 12
DAV:  14    -0.112419867902E+04   -0.19217E-05   -0.19254E-05  4256   0.205E-02
   1 F= -.11241987E+04 E0= -.11241987E+04  d E =-.132857E-34  mag=    28.0000
  in kB      -1.34070    -1.28070    -1.47202    -0.06631     0.33913     1.27698
  largest force 17.6 meV/Å
point 13
DAV:  15    -0.112419763339E+04   -0.84590E-06   -0.29843E-05  4256   0.198E-02
   1 F= -.11241976E+04 E0= -.11241976E+04  d E =-.409251E-31  mag=    28.0000
  in kB      -1.38785    -1.31707    -1.61203    -0.02697     0.33436     1.43486
  largest force 52.5 meV/Å
point 14
DAV:  19    -0.112419860684E+04   -0.26017E-05   -0.21825E-05  3872   0.172E-02
   1 F= -.11241986E+04 E0= -.11241986E+04  d E =-.367976E-29  mag=    28.0000
  in kB      -1.35862    -1.29505    -1.53544    -0.05511     0.32999     1.31627
  largest force 34.5 meV/Å
point 15
DAV:  17    -0.112419854016E+04   -0.29924E-05   -0.29344E-05  3824   0.164E-02
   1 F= -.11241985E+04 E0= -.11241985E+04  d E =-.176027E-27  mag=    28.0000
  in kB      -1.34941    -1.28375    -1.55082    -0.05081     0.33373     1.33114
  largest force 35.9 meV/Å
point 16
DAV:  18    -0.112419861703E+04   -0.22722E-05   -0.22703E-05  3664   0.184E-02
   1 F= -.11241986E+04 E0= -.11241986E+04  d E =-.976906E-27  mag=    28.0000
  in kB      -1.33515    -1.27291    -1.49863    -0.06193     0.34106     1.29716
  largest force 24.0 meV/Å
point 17
DAV:  22    -0.112419856594E+04   -0.28096E-05   -0.28067E-05  3696   0.168E-02
   1 F= -.11241986E+04 E0= -.11241986E+04  d E =-.924126E-26  mag=    28.0000
  in kB      -1.32702    -1.27277    -1.47646    -0.06985     0.33380     1.26282
  largest force 51.2 meV/Å
point 18
DAV:  22    -0.112419864807E+04   -0.22118E-05   -0.22100E-05  3576   0.145E-02
   1 F= -.11241986E+04 E0= -.11241986E+04  d E =-.137958E-24  mag=    28.0000
  in kB      -1.32936    -1.27826    -1.46428    -0.06420     0.34109     1.27303
  largest force 36.8 meV/Å
point 19
DAV:  40    -0.112419862538E+04   -0.22222E-05   -0.29744E-05  5112   0.199E-02
   1 F= -.11241986E+04 E0= -.11241986E+04  d E =-.207420E-38  mag=    28.0000
  in kB      -1.33413    -1.27772    -1.46481    -0.07544     0.33803     1.24552
  largest force 6.6 meV/Å
point 20
DAV:  14    -0.112419868290E+04   -0.17172E-05   -0.16923E-05  4368   0.219E-02
   1 F= -.11241987E+04 E0= -.11241987E+04  d E =-.144528E-34  mag=    28.0000
  in kB      -1.32301    -1.26712    -1.46252    -0.06756     0.33738     1.27838
  largest force 13.6 meV/Å
point 21
DAV:  23    -0.112419189883E+04   -0.22755E-05   -0.22827E-05  3952   0.224E-02
   1 F= -.11241919E+04 E0= -.11241919E+04  d E =-.133418E-28  mag=    28.0000
  in kB      -1.32721    -1.25814    -1.67742     0.02378     0.31876     1.65661
  largest force 63.5 meV/Å
point 22
DAV:  23    -0.112419860809E+04   -0.26833E-05   -0.25807E-05  3904   0.214E-02
   1 F= -.11241986E+04 E0= -.11241986E+04  d E =-.122932E-28  mag=    28.0000
  in kB      -1.33378    -1.27572    -1.46908    -0.07468     0.33842     1.24297
  largest force 60.9 meV/Å
point 23
DAV:  40    -0.112419862529E+04   -0.22137E-05   -0.29676E-05  5096   0.199E-02
   1 F= -.11241986E+04 E0= -.11241986E+04  d E =-.207574E-38  mag=    28.0000
  in kB      -1.33415    -1.27775    -1.46483    -0.07544     0.33803     1.24552
  largest force 6.6 meV/Å
point 24
DAV:  14    -0.112419862871E+04    0.17085E-06   -0.93371E-07  3856   0.112E-02
   1 F= -.11241986E+04 E0= -.11241986E+04  d E =-.205113E-34  mag=    28.0000
  in kB      -1.32244    -1.26539    -1.45361    -0.07514     0.33795     1.24551
  largest force 7.4 meV/Å
```

The last point's cell, positions and forces are:

```
  volume of cell :     1844.21
      direct lattice vectors                 reciprocal lattice vectors
     6.715189700  0.002720700 -0.055104500     0.149101364  0.018736245  0.023499294
    -1.931343300 15.343619100  0.020601400     0.000012949  0.065168863  0.004795631
    -2.658551700 -1.318110500 17.919267100     0.000458495 -0.000017306  0.055872604

 POSITION                                       TOTAL-FORCE (eV/Angst)
 -----------------------------------------------------------------------------------
     -1.92328      7.84529     15.44612        -0.000658      0.000691      0.000923
      3.61694      4.09966     15.39124        -0.000649      0.000890     -0.000604
     -0.31340     13.75746      2.49469         0.000347     -0.000455     -0.000781
      2.43088      0.30814     15.39722        -0.001241      0.001518      0.001147
     -1.95340      3.88436     13.09480        -0.000080     -0.000777     -0.001500
      0.25987      9.18560     16.16902        -0.000510     -0.000696     -0.002291
      2.86244      6.27267      4.85814        -0.000388      0.000601      0.001783
      1.79924      4.65221      1.53531         0.000085      0.000683      0.001990
      1.45505      4.86962     11.44670        -0.000108     -0.000130     -0.000133
      2.74428      6.38354      8.36801        -0.000188      0.000120      0.000321
      1.48800      2.68395     14.58489         0.000533     -0.000849     -0.001586
      0.77242     11.43046      3.22729        -0.001031      0.000568      0.002162
      2.48733      4.44172     17.76558         0.000114     -0.000304     -0.000051
     -1.83214      3.80891      9.58741         0.000063      0.000062     -0.000691
     -0.55958      5.31763      6.48133        -0.000075      0.000527     -0.000267
     -0.86540      7.42347     13.08240         0.000365     -0.000119     -0.001074
     -0.98380      5.49701     16.27980         0.000542     -0.000907     -0.002498
      4.17366     10.43948      4.85458        -0.000533     -0.000056      0.001141
      2.97477      8.54811      1.66087        -0.000004      0.000352      0.002700
      2.60987      8.53581     11.32494        -0.000605     -0.000010     -0.000309
      3.98942     10.42463      8.35305         0.000532      0.000694      0.000489
      2.62493      6.47435     14.61918         0.000548     -0.001091     -0.001880
     -0.45552      7.52098      3.28307        -0.000696     -0.000454      0.001082
     -3.01530      8.25968     17.82844         0.000274     -0.001257     -0.000517
     -0.67590      7.44687      9.58852         0.000195     -0.000504     -0.000696
      0.70591      9.34031      6.57024         0.000638     -0.000452     -0.000635
      0.52029     11.64997     12.97506         0.000350     -0.000732     -0.000798
     -2.12614      1.71939     16.15572         0.000263     -0.001009     -0.002229
     -1.44066     13.95856      4.85712        -0.000030      0.000868      0.000531
      4.27472     12.44407      1.53879        -0.000183      0.000616      0.001966
     -2.77573     12.57795     11.51856         0.000234     -0.000354     -0.000334
     -1.57292     14.05495      8.39176         0.000159      0.000148      0.000352
     -2.92531     10.19166     14.62319         0.000616     -0.001088     -0.001639
      5.11049      3.62913      3.17486        -0.000903      0.000657      0.001420
      0.80584     13.46146      0.10288         0.000693     -0.000876     -0.000778
      0.56277     11.50874      9.54368         0.000636     -0.000651     -0.001699
      1.84885     12.99072      6.47099        -0.000085      0.000792      0.000051
      3.42271     -0.20097     13.01653         0.000564     -0.000342     -0.001188
      1.53353     13.35574     16.27449         0.000580     -0.001349     -0.002097
      1.78836      2.74441      4.87666        -0.000773      0.000377      0.001090
      0.57550      0.73991      1.73045         0.000101      0.000201      0.001363
      0.23115      0.80429     11.32876        -0.000337     -0.000127     -0.000082
      1.58881      2.73008      8.36238        -0.000037      0.000555      0.000086
      0.21913     -0.99869     14.69682         0.000568     -0.000198     -0.001689
      1.84865     15.09325      3.29813        -0.000804      0.000569      0.000951
      1.34175      0.63588     17.80427         0.000623     -0.000573     -0.000419
      3.64600     -0.23599      9.55130         0.000829      0.000039     -0.001421
      5.03108      1.66531      6.54099         0.000418      0.000359     -0.001052
     -1.67353     10.00311     11.01187         0.001006      0.000988     -0.002745
     -1.71646      7.86095      6.97177        -0.000025      0.000049      0.000816
      2.62187      2.31736     10.98882         0.000290     -0.000901     -0.000320
      2.61729      0.19541      6.91598        -0.000526      0.000347      0.000942
      3.98748      6.07587     11.10886         0.002061     -0.001053     -0.003785
      3.62318      4.11415      6.80133        -0.000816     -0.001153      0.004390
     -0.68721     11.78853      6.81792        -0.002938      0.002748      0.006216
     -0.71279     11.78427     15.48888         0.000100      0.003022      0.003562
      4.03784      6.07411      2.36766        -0.000104     -0.000082      0.000624
     -1.46008      9.97161      2.41334        -0.000331      0.000067      0.001438
     -0.30365     13.75717     11.07180         0.000479     -0.000652     -0.001676
      2.84008      2.21473      2.37719        -0.000146      0.000089     -0.000073
 -----------------------------------------------------------------------------------
    total drift:                                0.005430      0.004515     -0.001614
```

Strain 6 is ε₆ = 1.5%.

```
point 1
DAV:  41    -0.112417263685E+04   -0.22829E-05   -0.23765E-05  4800   0.158E-02
   1 F= -.11241726E+04 E0= -.11241726E+04  d E =-.452238E-11  mag=    28.0000
  in kB      -2.65041    -0.35858    -1.16688    -4.29987    -0.17813    -0.06306
  largest force 93.0 meV/Å
point 2
DAV:  16    -0.112419623536E+04   -0.25725E-05   -0.27973E-05  4776   0.221E-02
   1 F= -.11241962E+04 E0= -.11241962E+04  d E =-.651829E-36  mag=    28.0000
  in kB      -1.18378    -2.58165    -1.44572    -1.39345     0.17656     0.05928
  largest force 26.0 meV/Å
point 3
DAV:  49    -0.112419623734E+04   -0.25604E-05   -0.21824E-05  4905   0.159E-02
   1 F= -.11241962E+04 E0= -.11241962E+04  d E =-.306858E-39  mag=    28.0000
  in kB      -1.17886    -2.58465    -1.44505    -1.38661     0.17884     0.05850
  largest force 8.7 meV/Å
point 4
DAV:  13    -0.112419642989E+04   -0.24961E-05   -0.23433E-05  4230   0.132E-02
   1 F= -.11241964E+04 E0= -.11241964E+04  d E =-.729953E-28  mag=    28.0000
  in kB      -1.37722    -2.55218    -1.47013    -1.57810     0.17047     0.06368
  largest force 24.0 meV/Å
point 5
DAV:  20    -0.112419614831E+04   -0.21974E-05   -0.19353E-05  3810   0.121E-02
   1 F= -.11241961E+04 E0= -.11241961E+04  d E =-.310181E-21  mag=    28.0000
  in kB      -1.49367    -2.51463    -1.41222    -1.69289     0.17820     0.04421
  largest force 42.9 meV/Å
point 6
DAV:  18    -0.112419642880E+04    0.20262E-06   -0.19783E-05  3840   0.108E-02
   1 F= -.11241964E+04 E0= -.11241964E+04  d E =-.228366E-21  mag=    28.0000
  in kB      -1.34679    -2.55729    -1.46521    -1.53970     0.17042     0.05379
  largest force 52.5 meV/Å
point 7
DAV:  15    -0.112419628749E+04   -0.19487E-05   -0.19585E-05  3810   0.991E-03
   1 F= -.11241963E+04 E0= -.11241963E+04  d E =-.111496E-21  mag=    28.0000
  in kB      -1.31533    -2.56148    -1.47582    -1.50425     0.17072     0.04988
  largest force 58.2 meV/Å
point 8
DAV:  14    -0.112419641215E+04   -0.13212E-05   -0.12205E-05  3765   0.120E-02
   1 F= -.11241964E+04 E0= -.11241964E+04  d E =-.272829E-21  mag=    28.0000
  in kB      -1.34515    -2.55500    -1.43997    -1.52890     0.17802     0.04760
  largest force 12.0 meV/Å
point 9
DAV:  14    -0.112419639583E+04   -0.47575E-06   -0.40587E-06  3765   0.106E-02
   1 F= -.11241964E+04 E0= -.11241964E+04  d E =-.283987E-21  mag=    28.0000
  in kB      -1.37159    -2.53074    -1.44770    -1.58231     0.17540     0.05952
  largest force 16.6 meV/Å
point 10
DAV:  14    -0.112419639437E+04   -0.49069E-06   -0.48134E-06  3660   0.133E-02
   1 F= -.11241964E+04 E0= -.11241964E+04  d E =-.313345E-21  mag=    28.0000
  in kB      -1.36670    -2.53760    -1.45569    -1.57605     0.17411     0.06476
  largest force 15.2 meV/Å
point 11
DAV:  16    -0.112419608680E+04   -0.27989E-05   -0.26407E-05  3870   0.120E-02
   1 F= -.11241961E+04 E0= -.11241961E+04  d E =-.327401E-21  mag=    28.0000
  in kB      -1.32772    -2.59732    -1.48196    -1.49033     0.16826     0.05990
  largest force 38.5 meV/Å
point 12
DAV:  15    -0.112419641117E+04   -0.26121E-05   -0.25453E-05  3765   0.134E-02
   1 F= -.11241964E+04 E0= -.11241964E+04  d E =-.263414E-21  mag=    28.0000
  in kB      -1.34641    -2.56330    -1.45487    -1.54055     0.17136     0.05753
  largest force 30.1 meV/Å
point 13
DAV:  14    -0.112419634063E+04   -0.90965E-06   -0.91511E-06  3660   0.105E-02
   1 F= -.11241963E+04 E0= -.11241963E+04  d E =-.295793E-21  mag=    28.0000
  in kB      -1.34206    -2.58535    -1.45218    -1.51297     0.17074     0.04611
  largest force 18.3 meV/Å
point 14
DAV:  14    -0.112419640374E+04   -0.44370E-06   -0.44051E-06  3660   0.107E-02
   1 F= -.11241964E+04 E0= -.11241964E+04  d E =-.298341E-21  mag=    28.0000
  in kB      -1.36379    -2.55717    -1.47793    -1.55262     0.17498     0.05805
  largest force 10.8 meV/Å
point 15
DAV:  14    -0.112419618631E+04   -0.20904E-05   -0.20929E-05  3885   0.154E-02
   1 F= -.11241962E+04 E0= -.11241962E+04  d E =-.372026E-21  mag=    28.0000
  in kB      -1.40031    -2.50329    -1.48657    -1.62836     0.17707     0.07282
  largest force 29.7 meV/Å
point 16
DAV:  14    -0.112419643566E+04   -0.91998E-06   -0.90811E-06  3780   0.121E-02
   1 F= -.11241964E+04 E0= -.11241964E+04  d E =-.368508E-21  mag=    28.0000
  in kB      -1.37188    -2.54528    -1.46721    -1.56134     0.17826     0.05619
  largest force 12.9 meV/Å
point 17
DAV:  14    -0.112419638372E+04   -0.18069E-05   -0.16329E-05  3840   0.130E-02
   1 F= -.11241964E+04 E0= -.11241964E+04  d E =-.390358E-21  mag=    28.0000
  in kB      -1.37910    -2.52933    -1.44571    -1.57413     0.17358     0.05415
  largest force 20.9 meV/Å
point 18
DAV:  14    -0.112419643643E+04   -0.53364E-06   -0.68000E-06  3705   0.114E-02
   1 F= -.11241964E+04 E0= -.11241964E+04  d E =-.342196E-21  mag=    28.0000
  in kB      -1.36824    -2.54733    -1.46878    -1.56656     0.17129     0.05925
  largest force 9.6 meV/Å
point 19
DAV:  14    -0.112419633078E+04   -0.47554E-06   -0.48520E-06  3750   0.101E-02
   1 F= -.11241963E+04 E0= -.11241963E+04  d E =-.220194E-21  mag=    28.0000
  in kB      -1.35410    -2.56535    -1.48439    -1.55926     0.16863     0.05850
  largest force 13.2 meV/Å
point 20
DAV:  14    -0.112419643788E+04   -0.35691E-06   -0.38190E-06  3750   0.947E-03
   1 F= -.11241964E+04 E0= -.11241964E+04  d E =-.355876E-21  mag=    28.0000
  in kB      -1.36601    -2.54660    -1.46516    -1.56624     0.17060     0.06123
  largest force 13.6 meV/Å
point 21
DAV:  14    -0.112419643873E+04   -0.22810E-07   -0.28592E-07  2985   0.553E-03
   1 F= -.11241964E+04 E0= -.11241964E+04  d E =-.362275E-21  mag=    28.0000
  in kB      -1.36458    -2.54416    -1.46446    -1.56614     0.17080     0.06089
  largest force 9.9 meV/Å
```

The last point's cell, positions and forces are:

```
  volume of cell :     1844.21
      direct lattice vectors                 reciprocal lattice vectors
     6.715174500  0.053084400 -0.004740800     0.148792967  0.017620298  0.022381034
    -1.816220300 15.329134400  0.006116700    -0.000511814  0.065172702  0.004795533
    -2.534185000 -1.337042700 17.900334900     0.000039582 -0.000017603  0.055869165

 POSITION                                       TOTAL-FORCE (eV/Angst)
 -----------------------------------------------------------------------------------
     -1.74157      7.82124     15.42145         0.001062     -0.001272      0.000582
      3.77190      4.11622     15.40860         0.000993     -0.001283      0.001337
     -0.19936     13.76497      2.50320         0.000279     -0.000190     -0.002433
      2.56134      0.31558     15.40815         0.000806     -0.000233     -0.000349
     -1.81356      3.84831     13.05857         0.000395     -0.000489     -0.000178
      0.44915      9.15448     16.14649        -0.001005      0.002208     -0.000437
      2.93261      6.31433      4.90213        -0.000072     -0.000316      0.000246
      1.84384      4.69607      1.56782         0.000116     -0.000263      0.000039
      1.58368      4.89360     11.47776         0.000136     -0.000203     -0.000853
      2.85849      6.42185      8.40651         0.000619     -0.000850     -0.000474
      1.63387      2.70216     14.60326         0.000139      0.000579     -0.000265
      0.86476     11.42555      3.23746         0.000199     -0.000160      0.000158
      2.64788      4.46321     17.78125         0.000520      0.000968      0.000208
     -1.73692      3.78192      9.55879         0.001100     -0.001182     -0.000428
     -0.48001      5.30230      6.45715         0.001139     -0.000019      0.000122
     -0.70697      7.39822     13.05410         0.000163     -0.000396     -0.000168
     -0.82204      5.46069     16.24848         0.000630     -0.000132      0.000143
      4.28435     10.49189      4.90992         0.000776      0.000937      0.000591
      3.05157      8.60364      1.70411        -0.000714      0.000344      0.000622
      2.76159      8.57414     11.36470        -0.000206     -0.000163     -0.001209
      4.13560     10.47609      8.40370         0.000171      0.000222     -0.000123
      2.79917      6.50169     14.63603         0.000229      0.000492      0.000050
     -0.39538      7.50418      3.27144        -0.000221     -0.000046      0.001287
     -2.82470      8.23344     17.80497        -0.000316      0.000342     -0.000169
     -0.55351      7.42441      9.56515        -0.000142     -0.000098     -0.000302
      0.82306      9.32974      6.55719         0.000945     -0.002258      0.001787
      0.71716     11.63792     12.95643        -0.000661      0.000023     -0.000429
     -1.99184      1.67757     16.12438        -0.000028      0.000085     -0.000329
     -1.31301     13.96964      4.86741         0.000400     -0.000549      0.000874
      4.38451     12.50518      1.59375         0.000326      0.000064      0.000411
     -2.58714     12.57237     11.52056        -0.000589      0.000407     -0.000566
     -1.40034     14.06006      8.39573         0.000368     -0.000292      0.000231
     -2.72147     10.18396     14.61125        -0.002072     -0.000729     -0.001120
      5.14226      3.65917      3.20514        -0.000272     -0.000192      0.001184
      0.92196     13.45645      0.11706        -0.000002      0.000032      0.000279
      0.71674     11.49854      9.53030         0.000432     -0.000632      0.000462
      1.98839     12.99548      6.46568         0.000763     -0.000370      0.000578
      3.52751     -0.19532     13.02360        -0.000342     -0.000419     -0.000037
      1.76135     13.33622     16.26653        -0.002578     -0.000592     -0.001224
      1.83925      2.78139      4.91144         0.000278     -0.000120      0.000433
      0.59748      0.76938      1.74467         0.000116      0.000002      0.000386
      0.32493      0.82181     11.35125         0.000132      0.000447     -0.001171
      1.67528      2.76225      8.39529         0.001162     -0.000072     -0.000559
      0.34153     -0.99014     14.70825        -0.001364      0.002697     -0.000923
      1.96879     15.10015      3.30657        -0.000168      0.000161      0.001207
      1.47935      0.64424     17.81448         0.000290     -0.000006      0.000550
      3.71262     -0.22591      9.55880        -0.000017     -0.000680     -0.000273
      5.08991      1.68944      6.56023         0.000804     -0.001510      0.000337
     -1.51170      9.98977     11.00226        -0.000895      0.000912     -0.000450
     -1.61120      7.85225      6.95867         0.000113      0.000503     -0.000288
      2.72589      2.33465     11.01241         0.000056     -0.000215      0.000068
      2.66536      0.22042      6.93352        -0.000306     -0.000876      0.000826
      4.11711      6.10350     11.14467        -0.005146      0.000501      0.000974
      3.70301      4.14641      6.82763        -0.000758      0.001418      0.002259
     -0.54694     11.78770      6.80947        -0.006841      0.006156     -0.003624
     -0.49540     11.76870     15.47713         0.008412     -0.002429     -0.000176
      4.08698      6.11587      2.40563         0.000088     -0.000060      0.000255
     -1.37544      9.97040      2.41429         0.000493      0.000017      0.000215
     -0.11544     13.75191     11.07097        -0.000156      0.000028     -0.000421
      2.86251      2.24714      2.40729         0.000220     -0.000248      0.000280
 -----------------------------------------------------------------------------------
    total drift:                                0.004900      0.002626     -0.001650
```

Strain 6 reversed is ε₆ = −1.5%.

```
point 1
DAV:  41    -0.112417201591E+04   -0.16725E-05   -0.24143E-05  4728   0.176E-02
   1 F= -.11241720E+04 E0= -.11241720E+04  d E =-.457933E-39  mag=    28.0000
  in kB       0.45534    -1.77726    -1.19932     4.34120     0.20012     0.07678
  largest force 94.2 meV/Å
point 2
DAV:  16    -0.112419638716E+04   -0.24997E-05   -0.26965E-05  4768   0.222E-02
   1 F= -.11241964E+04 E0= -.11241964E+04  d E =-.118745E-32  mag=    28.0000
  in kB      -1.01075     0.42049    -0.94418     1.28757    -0.16915    -0.04759
  largest force 20.7 meV/Å
point 3
DAV:  24    -0.112419628084E+04   -0.25338E-05   -0.15601E-05  3616   0.148E-02
   1 F= -.11241963E+04 E0= -.11241963E+04  d E =-.285398E-30  mag=    28.0000
  in kB      -1.04667     0.25816    -1.01156     1.44188    -0.15691    -0.04542
  largest force 63.8 meV/Å
point 4
DAV:  41    -0.112419638978E+04   -0.19134E-05   -0.23601E-05  4736   0.173E-02
   1 F= -.11241964E+04 E0= -.11241964E+04  d E =-.225069E-37  mag=    28.0000
  in kB      -1.02676     0.41531    -0.95379     1.28292    -0.16968    -0.04861
  largest force 12.0 meV/Å
point 5
DAV:   9    -0.112419659520E+04   -0.21278E-05   -0.24678E-05  5064   0.176E-02
   1 F= -.11241966E+04 E0= -.11241966E+04  d E =-.107961E-31  mag=    28.0000
  in kB      -1.01333     0.20338    -0.98684     1.49901    -0.16307    -0.06819
  largest force 16.7 meV/Å
point 6
DAV:  19    -0.112419645812E+04   -0.26825E-05   -0.27452E-05  3840   0.146E-02
   1 F= -.11241965E+04 E0= -.11241965E+04  d E =-.124842E-27  mag=    28.0000
  in kB      -1.02266     0.13252    -1.04308     1.56926    -0.16120    -0.06043
  largest force 61.7 meV/Å
point 7
DAV:  19    -0.112419656451E+04   -0.29658E-05   -0.29434E-05  3752   0.135E-02
   1 F= -.11241966E+04 E0= -.11241966E+04  d E =-.274463E-26  mag=    28.0000
  in kB      -1.02612     0.21307    -1.00469     1.48123    -0.16319    -0.06002
  largest force 37.4 meV/Å
point 8
DAV:  41    -0.112419660032E+04   -0.21754E-05   -0.22336E-05  4824   0.168E-02
   1 F= -.11241966E+04 E0= -.11241966E+04  d E =-.874295E-38  mag=    28.0000
  in kB      -1.04587     0.17552    -1.01795     1.49709    -0.16347    -0.06883
  largest force 1.9 meV/Å
point 9
DAV:  14    -0.112419659888E+04   -0.60762E-07   -0.92847E-07  3728   0.116E-02
   1 F= -.11241966E+04 E0= -.11241966E+04  d E =-.293169E-25  mag=    28.0000
  in kB      -1.01376     0.21003    -0.98493     1.49821    -0.16327    -0.06856
  largest force 2.6 meV/Å
```

The last point's cell, positions and forces are:

```
  volume of cell :     1844.21
      direct lattice vectors                 reciprocal lattice vectors
     6.715133700 -0.047643000 -0.004740800     0.149074027  0.019854299  0.022381034
    -2.046374500 15.358103800  0.006116700     0.000465775  0.065172357  0.004795534
    -2.514413400 -1.299178300 17.900334900     0.000039322 -0.000017012  0.055869165

 POSITION                                       TOTAL-FORCE (eV/Angst)
 -----------------------------------------------------------------------------------
     -1.85535      7.85540     15.42431        -0.000054      0.000544     -0.000426
      3.71151      4.06704     15.41189        -0.000113      0.000597     -0.000163
     -0.40652     13.76416      2.50064         0.000104     -0.000075      0.000286
      2.55556      0.28473     15.41066         0.000095      0.000227      0.000403
     -1.87878      3.90580     13.05812        -0.000137      0.000784      0.000034
      0.32429      9.19374     16.15369        -0.000767      0.000589     -0.000694
      2.84466      6.24797      4.89851         0.000028     -0.000067      0.000132
      1.77088      4.62664      1.55832        -0.000419     -0.000197      0.000703
      1.49732      4.83722     11.48125        -0.000323      0.000172     -0.000699
      2.75756      6.34905      8.40750         0.000412     -0.000857     -0.000761
      1.58600      2.65082     14.60806         0.000194     -0.000317      0.000310
      0.70067     11.44592      3.23340        -0.000528     -0.000224      0.000168
      2.59182      4.41381     17.78637         0.000156     -0.000666     -0.000236
     -1.79158      3.83769      9.55389        -0.000529      0.001271      0.000162
     -0.54771      5.34361      6.45433        -0.000148      0.000571      0.000337
     -0.81116      7.44566     13.05532        -0.000199      0.000570     -0.000213
     -0.89262      5.51462     16.25113        -0.000064      0.000557      0.000234
      4.11925     10.39284      4.90604        -0.000112     -0.001371      0.000661
      2.91822      8.51202      1.69321         0.000311      0.000279     -0.000113
      2.62364      8.49034     11.37266         0.000544     -0.001287      0.000188
      3.96550     10.37763      8.40106        -0.000688     -0.000635     -0.000370
      2.69648      6.43317     14.64621         0.000437     -0.000467     -0.000095
     -0.49554      7.54423      3.27341        -0.000336      0.000134     -0.000010
     -2.93969      8.27373     17.80856         0.000315      0.000085     -0.000004
     -0.65353      7.46871      9.56539         0.000470     -0.000131     -0.000431
      0.68965      9.36101      6.55107        -0.000541      0.001176     -0.000848
      0.53187     11.64963     12.95874        -0.000085     -0.000222      0.000405
     -2.00616      1.74769     16.11912        -0.000394      0.000160      0.000320
     -1.51844     13.96449      4.86682         0.000118     -0.000299      0.000078
      4.18675     12.39824      1.58960         0.000092     -0.000202      0.000005
     -2.78913     12.57678     11.52134         0.000251     -0.000440      0.000002
     -1.61577     14.05215      8.39965         0.000074     -0.000777     -0.000646
     -2.88070     10.19425     14.60921        -0.000067     -0.001378     -0.000362
      5.09633      3.61305      3.20840        -0.000505      0.001194     -0.000731
      0.71014     13.45667      0.11356         0.000192      0.000395     -0.000584
      0.54633     11.51819      9.52902         0.000031      0.000142     -0.000191
      1.80444     13.00000      6.46298         0.000185      0.000149     -0.000462
      3.53302     -0.21563     13.02445        -0.000023      0.001268     -0.000400
      1.56489     13.35502     16.27338        -0.000012      0.000477      0.000291
      1.78932      2.71998      4.90898         0.000177     -0.000970      0.000720
      0.57537      0.72033      1.74824         0.000510     -0.000597     -0.000303
      0.30548      0.77500     11.35935        -0.000184     -0.000494     -0.000338
      1.62098      2.70121      8.39296        -0.000414     -0.000125     -0.000317
      0.34729     -1.02413     14.71158         0.000541     -0.001667      0.000644
      3.79748     -0.25625      3.29724        -0.000166     -0.000116      0.000205
      1.47565      0.61697     17.81862         0.000407     -0.000657     -0.000126
      3.72618     -0.24391      9.56008         0.000159      0.000337      0.000053
      5.07081      1.65460      6.55223        -0.000361      0.001101     -0.000221
     -1.67086     10.01434     11.00438        -0.000238      0.000522      0.001697
     -1.72048      7.87575      6.95512         0.000080     -0.000571      0.000469
      2.68204      2.29708     11.01241         0.000200      0.000371      0.000142
      2.66971      0.17782      6.93131        -0.000254      0.000938     -0.000478
      4.02636      6.04565     11.14101         0.000027      0.002285     -0.001189
      3.63856      4.08875      6.82610         0.000393     -0.000576      0.000803
     -0.72845     11.79467      6.81031         0.000641      0.000124     -0.000347
     -0.67372     11.78299     15.48315         0.000660     -0.001532      0.001960
      4.00228      6.04918      2.40294        -0.000153      0.000339     -0.000072
     -1.52458      9.98640      2.41031        -0.000054     -0.000119      0.000393
     -0.32111     13.75738     11.07207        -0.000017     -0.000050     -0.000081
      2.82983      2.19958      2.40539         0.000081     -0.000272      0.000109
 -----------------------------------------------------------------------------------
    total drift:                                0.001410     -0.000555      0.006756
```

### From the stresses to their changes

With a finite basis, VASP's normal stresses carry an offset, which its energies don't, and which falls as one over the volume. It can be read from any strain that changes the volume, provided that both its cells settled and stayed in the same state. Between the two signs, Simpson's rule gives the work per volume as (σ₊ + 4σ₀ + σ₋)·ε/3, and the excess of that over the rise in energy per volume, divided by the change in relative volume, is the offset.

| strain | work (MPa) | rise in energy (MPa) | change in relative volume | offset (GPa) |
| --- | --- | --- | --- | --- |
| 1 | 2.35 | -0.21 | 0.020 | 0.128 |
| 2 | 2.41 | -0.16 | 0.020 | 0.128 |
| 3 | 2.32 | -0.16 | 0.020 | 0.124 |

Their median, 0.128 GPa, times the unstrained volume over the cell's own, is taken off every normal stress from here on. The values span 0.004 GPa. That leaves the unstrained cell with a stress of -0.005 -0.006 -0.005 0.000 0.000 0.000 GPa.

Strain 1. Less the offset, the relaxed stress is 0.219 0.108 0.086 -0.005 -0.012 0.011 GPa, and the opposite strain's -0.263 -0.130 -0.109 0.006 0.013 -0.013. Half their difference is 0.241 0.119 0.097 -0.006 -0.012 0.012 GPa. From the first points, with the atoms clamped, it is 0.721 0.340 0.244 0.001 0.025 0.104 GPa. The atoms relaxed away from where the strain put them. Taking half the difference between the two signs, the root mean square and the largest shift of each element are, in mÅ: Br 14.7 and 22.5; Gd 4.5 and 6.6; Ho 4.4 and 6.5; Sc 5.4 and 6.2; Sn 8.1 and 9.0.

Strain 2. Less the offset, the relaxed stress is 0.112 0.520 0.137 0.009 -0.006 0.088 GPa, and the opposite strain's -0.125 -0.542 -0.146 -0.009 0.006 -0.096. Half their difference is 0.119 0.531 0.142 0.009 -0.006 0.092 GPa. From the first points, with the atoms clamped, it is 0.340 0.887 0.241 -0.017 0.026 -0.047 GPa. The atoms relaxed away from where the strain put them. Taking half the difference between the two signs, the root mean square and the largest shift of each element are, in mÅ: Br 13.5 and 20.1; Gd 2.7 and 3.0; Ho 2.3 and 2.7; Sc 1.8 and 1.9; Sn 4.8 and 5.5.

Strain 3. Less the offset, the relaxed stress is 0.080 0.124 0.444 0.005 -0.015 0.016 GPa, and the opposite strain's -0.110 -0.157 -0.498 -0.004 0.014 -0.017. Half their difference is 0.095 0.141 0.471 0.005 -0.014 0.017 GPa. From the first points, with the atoms clamped, it is 0.244 0.242 0.827 0.027 -0.088 -0.001 GPa. The atoms relaxed away from where the strain put them. Taking half the difference between the two signs, the root mean square and the largest shift of each element are, in mÅ: Br 30.3 and 50.8; Gd 20.2 and 32.9; Ho 27.7 and 33.1; Sc 32.6 and 33.6; Sn 18.3 and 19.8.

Strain 4. Less the offset, the relaxed stress is -0.016 0.003 -0.007 0.220 0.037 -0.016 GPa, and the opposite strain's 0.001 -0.022 -0.024 -0.231 -0.033 0.016. Half their difference is -0.008 0.013 0.008 0.225 0.035 -0.016 GPa. From the first points, with the atoms clamped, it is 0.001 -0.027 0.040 0.313 -0.013 0.019 GPa. The atoms relaxed away from where the strain put them. Taking half the difference between the two signs, the root mean square and the largest shift of each element are, in mÅ: Br 14.0 and 26.7; Gd 10.6 and 15.4; Ho 13.8 and 15.3; Sc 13.5 and 13.9; Sn 8.9 and 9.4.

Strain 5. Less the offset, the relaxed stress is -0.033 -0.020 -0.031 0.035 0.123 -0.006 GPa, and the opposite strain's 0.004 -0.002 0.017 -0.034 -0.125 0.008. Half their difference is -0.018 -0.009 -0.024 0.034 0.124 -0.007 GPa. From the first points, with the atoms clamped, it is 0.035 0.037 -0.133 -0.013 0.352 0.007 GPa. The atoms relaxed away from where the strain put them. Taking half the difference between the two signs, the root mean square and the largest shift of each element are, in mÅ: Br 19.8 and 25.0; Gd 9.5 and 16.7; Ho 13.4 and 16.2; Sc 15.1 and 16.0; Sn 4.1 and 4.8.

Strain 6. Less the offset, the relaxed stress is 0.008 0.126 0.018 -0.017 -0.006 0.157 GPa, and the opposite strain's -0.027 -0.149 -0.030 0.016 0.007 -0.150. Half their difference is 0.018 0.138 0.024 -0.017 -0.006 0.153 GPa. From the first points, with the atoms clamped, it is 0.155 -0.071 -0.002 0.019 0.007 0.432 GPa. The atoms relaxed away from where the strain put them. Taking half the difference between the two signs, the root mean square and the largest shift of each element are, in mÅ: Br 17.7 and 24.2; Gd 2.9 and 4.2; Ho 3.3 and 4.6; Sc 3.8 and 4.3; Sn 4.6 and 4.8.

### Checks

The energies give a second estimate of each strain's stiffness, ε·Cε/|ε|², which owes nothing to the stresses. It can be much noisier, since the number of plane waves changes in steps with the cell, and so is only a check against gross errors. The sag is the work done on a cell, by the trapezoid rule, less its rise in energy, as a mean over the two signs. It is near zero if the response is linear, and large if the atoms or electrons fell into another state.

| strain | stiffness from the stresses (GPa) | from the energies (GPa) | mean sag (meV/atom) | largest shift of an atom (mÅ) | largest stress that the fit misses (GPa) |
| --- | --- | --- | --- | --- | --- |
| 1 | 24.1 | 23.6 | 0.005 | 24.4 | 0.001 |
| 2 | 53.1 | 52.7 | 0.004 | 21.7 | 0.001 |
| 3 | 47.1 | 48.0 | -0.008 | 51.6 | 0.001 |
| 4 | 15.0 | 14.9 | 0.003 | 29.0 | 0.001 |
| 5 | 8.2 | 8.2 | 0.000 | 26.2 | 0.001 |
| 6 | 10.2 | 10.0 | 0.005 | 25.4 | 0.001 |

To test the strain's size, strain 6 was repeated at half of it.

For ε₆ = 0.75%, the points were:

```
point 1
DAV:  41    -0.112420058566E+04    0.24488E-05   -0.23800E-05  5160   0.253E-02
   1 F= -.11242006E+04 E0= -.11242006E+04  d E =-.452871E-47  mag=    28.0000
  in kB      -2.05572    -0.85599    -1.25416    -2.13623    -0.08815    -0.04577
  largest force 46.4 meV/Å
point 2
DAV:  14    -0.112420648416E+04   -0.24655E-05   -0.29285E-05  4760   0.239E-02
   1 F= -.11242065E+04 E0= -.11242065E+04  d E =-.217727E-39  mag=    28.0000
  in kB      -1.26357    -1.92853    -1.36529    -0.69171     0.08115     0.03157
  largest force 23.1 meV/Å
point 3
DAV:  34    -0.112420648431E+04   -0.18305E-05   -0.21650E-05  6705   0.212E-02
   1 F= -.11242065E+04 E0= -.11242065E+04  d E =-.909769E-28  mag=    28.0000
  in kB      -1.28969    -1.97548    -1.40111    -0.67664     0.08487     0.03298
  largest force 4.5 meV/Å
point 4
DAV:  10    -0.112420653390E+04   -0.20067E-05   -0.19866E-05  5085   0.173E-02
   1 F= -.11242065E+04 E0= -.11242065E+04  d E =-.166104E-45  mag=    28.0000
  in kB      -1.31691    -1.89338    -1.36327    -0.77536     0.08330     0.03475
  largest force 18.7 meV/Å
point 5
DAV:  15    -0.112420573195E+04   -0.27394E-05   -0.27023E-05  4230   0.171E-02
   1 F= -.11242057E+04 E0= -.11242057E+04  d E =-.395882E-29  mag=    28.0000
  in kB      -1.45857    -1.77245    -1.33802    -1.01114     0.07186     0.03954
  largest force 29.0 meV/Å
point 6
DAV:  14    -0.112420651153E+04   -0.26401E-05   -0.25304E-05  4245   0.147E-02
   1 F= -.11242065E+04 E0= -.11242065E+04  d E =-.226491E-26  mag=    28.0000
  in kB      -1.34203    -1.87934    -1.35723    -0.80719     0.08059     0.03416
  largest force 25.2 meV/Å
point 7
DAV:  15    -0.112420634955E+04   -0.21342E-05   -0.19893E-05  3900   0.116E-02
   1 F= -.11242063E+04 E0= -.11242063E+04  d E =-.266628E-22  mag=    28.0000
  in kB      -1.38039    -1.87429    -1.34226    -0.84128     0.07723     0.03278
  largest force 40.4 meV/Å
point 8
DAV:  14    -0.112420648574E+04   -0.19552E-05   -0.18768E-05  3750   0.129E-02
   1 F= -.11242065E+04 E0= -.11242065E+04  d E =-.130900E-20  mag=    28.0000
  in kB      -1.32857    -1.90174    -1.36002    -0.77905     0.07812     0.03508
  largest force 12.1 meV/Å
point 9
DAV:  14    -0.112420648629E+04   -0.75057E-06   -0.74253E-06  3660   0.982E-03
   1 F= -.11242065E+04 E0= -.11242065E+04  d E =-.127904E-19  mag=    28.0000
  in kB      -1.31510    -1.90696    -1.35725    -0.76301     0.07942     0.03365
  largest force 25.4 meV/Å
point 10
DAV:  14    -0.112420649394E+04   -0.35992E-06   -0.39154E-06  3660   0.108E-02
   1 F= -.11242065E+04 E0= -.11242065E+04  d E =-.233206E-19  mag=    28.0000
  in kB      -1.32411    -1.89999    -1.36355    -0.77394     0.07853     0.03386
  largest force 13.6 meV/Å
point 11
DAV:  14    -0.112420634279E+04   -0.15418E-05   -0.14136E-05  3900   0.142E-02
   1 F= -.11242063E+04 E0= -.11242063E+04  d E =-.140519E-19  mag=    28.0000
  in kB      -1.33725    -1.88446    -1.36291    -0.79590     0.08159     0.02992
  largest force 21.5 meV/Å
point 12
DAV:  14    -0.112420648740E+04   -0.16417E-05   -0.14621E-05  3660   0.130E-02
   1 F= -.11242065E+04 E0= -.11242065E+04  d E =-.130830E-19  mag=    28.0000
  in kB      -1.32116    -1.89510    -1.36207    -0.77414     0.08314     0.03155
  largest force 20.7 meV/Å
point 13
DAV:  14    -0.112420649679E+04   -0.18448E-05   -0.17964E-05  3825   0.125E-02
   1 F= -.11242065E+04 E0= -.11242065E+04  d E =-.887723E-20  mag=    28.0000
  in kB      -1.31570    -1.90064    -1.36034    -0.76606     0.08717     0.02894
  largest force 24.4 meV/Å
point 14
DAV:  14    -0.112420652033E+04   -0.85969E-06   -0.84104E-06  3675   0.113E-02
   1 F= -.11242065E+04 E0= -.11242065E+04  d E =-.165843E-19  mag=    28.0000
  in kB      -1.31633    -1.89903    -1.36522    -0.76825     0.08235     0.03207
  largest force 14.1 meV/Å
point 15
DAV:  14    -0.112420650541E+04   -0.61637E-06   -0.62787E-06  3660   0.107E-02
   1 F= -.11242065E+04 E0= -.11242065E+04  d E =-.152537E-19  mag=    28.0000
  in kB      -1.32108    -1.90117    -1.35061    -0.76912     0.08419     0.02996
  largest force 13.3 meV/Å
point 16
DAV:  14    -0.112420653042E+04   -0.36354E-06   -0.37028E-06  3615   0.119E-02
   1 F= -.11242065E+04 E0= -.11242065E+04  d E =-.146634E-19  mag=    28.0000
  in kB      -1.31725    -1.90284    -1.35679    -0.76407     0.08388     0.03061
  largest force 8.9 meV/Å
point 17
DAV:  20    -0.112420529828E+04   -0.21158E-05   -0.20892E-05  3765   0.127E-02
   1 F= -.11242053E+04 E0= -.11242053E+04  d E =-.109380E-19  mag=    28.0000
  in kB      -1.28567    -1.91671    -1.41525    -0.71994     0.08035     0.04400
  largest force 48.8 meV/Å
point 18
DAV:  19    -0.112420650737E+04   -0.23130E-05   -0.22459E-05  3825   0.133E-02
   1 F= -.11242065E+04 E0= -.11242065E+04  d E =-.164855E-19  mag=    28.0000
  in kB      -1.31462    -1.90447    -1.37454    -0.76092     0.08210     0.03223
  largest force 27.1 meV/Å
point 19
DAV:  15    -0.112420608219E+04   -0.27813E-05   -0.27039E-05  4065   0.135E-02
   1 F= -.11242061E+04 E0= -.11242061E+04  d E =-.185442E-19  mag=    28.0000
  in kB      -1.30437    -1.90412    -1.40531    -0.75830     0.08141     0.03670
  largest force 37.2 meV/Å
point 20
DAV:  17    -0.112420648636E+04   -0.27094E-05   -0.25248E-05  3870   0.148E-02
   1 F= -.11242065E+04 E0= -.11242065E+04  d E =-.117764E-19  mag=    28.0000
  in kB      -1.25980    -1.94375    -1.36963    -0.67642     0.08502     0.03248
  largest force 25.6 meV/Å
point 21
DAV:  14    -0.112420649272E+04   -0.84357E-07   -0.47446E-07  3120   0.714E-03
   1 F= -.11242065E+04 E0= -.11242065E+04  d E =-.120621E-19  mag=    28.0000
  in kB      -1.25947    -1.94504    -1.37144    -0.67658     0.08484     0.03306
  largest force 7.7 meV/Å
```

For ε₆ = −0.75%, the points were:

```
point 1
DAV:  40    -0.112419991646E+04   -0.25292E-05   -0.28934E-05  4896   0.190E-02
   1 F= -.11241999E+04 E0= -.11241999E+04  d E =-.105375E-37  mag=    28.0000
  in kB      -0.43124    -1.54330    -1.23228     2.16731     0.09735     0.03511
  largest force 47.1 meV/Å
point 2
DAV:  13    -0.112420598688E+04   -0.27851E-05   -0.24259E-05  4856   0.270E-02
   1 F= -.11242060E+04 E0= -.11242060E+04  d E =-.172546E-33  mag=    28.0000
  in kB      -1.16182    -0.43395    -1.10861     0.65426    -0.08575    -0.02122
  largest force 16.2 meV/Å
point 3
DAV:  42    -0.112420598885E+04   -0.15950E-05   -0.17908E-05  5115   0.208E-02
   1 F= -.11242060E+04 E0= -.11242060E+04  d E =-.179356E-40  mag=    28.0000
  in kB      -1.11725    -0.38835    -1.06287     0.65575    -0.08692    -0.02004
  largest force 6.0 meV/Å
point 4
DAV:  10    -0.112420599386E+04   -0.22372E-05   -0.23770E-05  4575   0.161E-02
   1 F= -.11242060E+04 E0= -.11242060E+04  d E =-.703297E-28  mag=    28.0000
  in kB      -1.14134    -0.51340    -1.13123     0.76189    -0.08527    -0.02743
  largest force 24.2 meV/Å
point 5
DAV:  15    -0.112420590169E+04   -0.23020E-05   -0.20835E-05  3975   0.120E-02
   1 F= -.11242059E+04 E0= -.11242059E+04  d E =-.251382E-18  mag=    28.0000
  in kB      -1.12659    -0.57174    -1.17277     0.83628    -0.08305    -0.02546
  largest force 33.5 meV/Å
point 6
DAV:  14    -0.112420602604E+04   -0.29304E-05   -0.24774E-05  3990   0.128E-02
   1 F= -.11242060E+04 E0= -.11242060E+04  d E =-.783025E-17  mag=    28.0000
  in kB      -1.14534    -0.51753    -1.12653     0.75331    -0.08194    -0.02867
  largest force 37.8 meV/Å
point 7
DAV:  18    -0.112420580565E+04   -0.25266E-05   -0.23399E-05  4140   0.143E-02
   1 F= -.11242058E+04 E0= -.11242058E+04  d E =-.632253E-17  mag=    28.0000
  in kB      -1.16901    -0.44333    -1.10417     0.64484    -0.09362    -0.01937
  largest force 31.9 meV/Å
point 8
DAV:  17    -0.112420602839E+04   -0.18155E-05   -0.20072E-05  3810   0.100E-02
   1 F= -.11242060E+04 E0= -.11242060E+04  d E =-.704557E-17  mag=    28.0000
  in kB      -1.14217    -0.51575    -1.12002     0.75373    -0.08367    -0.03027
  largest force 39.2 meV/Å
point 9
DAV:  14    -0.112420593204E+04   -0.19339E-05   -0.20335E-05  3855   0.114E-02
   1 F= -.11242059E+04 E0= -.11242059E+04  d E =-.660824E-17  mag=    28.0000
  in kB      -1.14779    -0.51696    -1.12288     0.75144    -0.08365    -0.03517
  largest force 51.6 meV/Å
point 10
DAV:  14    -0.112420594582E+04   -0.41571E-06   -0.40389E-06  3840   0.981E-03
   1 F= -.11242059E+04 E0= -.11242059E+04  d E =-.556569E-17  mag=    28.0000
  in kB      -1.14489    -0.52848    -1.15165     0.76077    -0.09132    -0.01707
  largest force 23.2 meV/Å
point 11
DAV:  14    -0.112420599880E+04   -0.17257E-05   -0.16127E-05  3855   0.139E-02
   1 F= -.11242060E+04 E0= -.11242060E+04  d E =-.921933E-17  mag=    28.0000
  in kB      -1.14805    -0.51255    -1.14566     0.74220    -0.08767    -0.01974
  largest force 17.8 meV/Å
point 12
DAV:  14    -0.112420601478E+04   -0.10852E-05   -0.10715E-05  3765   0.121E-02
   1 F= -.11242060E+04 E0= -.11242060E+04  d E =-.740606E-17  mag=    28.0000
  in kB      -1.14501    -0.51456    -1.13623     0.75009    -0.08884    -0.02080
  largest force 16.5 meV/Å
point 13
DAV:  14    -0.112420599585E+04   -0.13516E-05   -0.13180E-05  3750   0.121E-02
   1 F= -.11242060E+04 E0= -.11242060E+04  d E =-.724028E-17  mag=    28.0000
  in kB      -1.14335    -0.52258    -1.13077     0.75717    -0.08782    -0.02315
  largest force 24.7 meV/Å
point 14
DAV:  14    -0.112420602411E+04   -0.14457E-05   -0.13037E-05  3690   0.116E-02
   1 F= -.11242060E+04 E0= -.11242060E+04  d E =-.951821E-17  mag=    28.0000
  in kB      -1.14529    -0.51892    -1.13305     0.75339    -0.08337    -0.02632
  largest force 21.6 meV/Å
point 15
DAV:  14    -0.112420602702E+04   -0.60452E-06   -0.57776E-06  3615   0.109E-02
   1 F= -.11242060E+04 E0= -.11242060E+04  d E =-.788658E-17  mag=    28.0000
  in kB      -1.14693    -0.51208    -1.12891     0.74343    -0.08728    -0.02827
  largest force 11.4 meV/Å
point 16
DAV:  14    -0.112420601555E+04   -0.49736E-06   -0.50043E-06  3660   0.109E-02
   1 F= -.11242060E+04 E0= -.11242060E+04  d E =-.806081E-17  mag=    28.0000
  in kB      -1.15190    -0.51441    -1.14637     0.74203    -0.09076    -0.02117
  largest force 11.7 meV/Å
point 17
DAV:  17    -0.112420396459E+04   -0.16462E-05   -0.18239E-05  4200   0.117E-02
   1 F= -.11242040E+04 E0= -.11242040E+04  d E =-.646053E-17  mag=    28.0000
  in kB      -1.18666    -0.53099    -1.34815     0.73159    -0.14186     0.04648
  largest force 75.5 meV/Å
point 18
DAV:  18    -0.112420597034E+04   -0.23604E-05   -0.22733E-05  4050   0.139E-02
   1 F= -.11242060E+04 E0= -.11242060E+04  d E =-.660104E-17  mag=    28.0000
  in kB      -1.15091    -0.51622    -1.16791     0.74610    -0.09898    -0.01525
  largest force 25.6 meV/Å
point 19
DAV:  14    -0.112420584045E+04   -0.12388E-05   -0.12347E-05  3750   0.117E-02
   1 F= -.11242058E+04 E0= -.11242058E+04  d E =-.885003E-17  mag=    28.0000
  in kB      -1.15282    -0.52355    -1.20188     0.75229    -0.10377    -0.01066
  largest force 21.2 meV/Å
point 20
DAV:  14    -0.112420599011E+04   -0.19757E-05   -0.18388E-05  3885   0.142E-02
   1 F= -.11242060E+04 E0= -.11242060E+04  d E =-.744318E-17  mag=    28.0000
  in kB      -1.16683    -0.43830    -1.11067     0.65558    -0.08660    -0.02116
  largest force 23.3 meV/Å
point 21
DAV:  14    -0.112420599504E+04   -0.37078E-07   -0.38258E-07  3120   0.709E-03
   1 F= -.11242060E+04 E0= -.11242060E+04  d E =-.752953E-17  mag=    28.0000
  in kB      -1.16513    -0.43650    -1.10935     0.65583    -0.08668    -0.02112
  largest force 7.0 meV/Å
```

Less the offset, the relaxed stress is -0.002 0.066 0.009 -0.008 -0.003 0.068 GPa, and the opposite strain's -0.012 -0.085 -0.017 0.009 0.002 -0.066. Half their difference is 0.005 0.075 0.013 -0.009 -0.003 0.067 GPa. Doubled, that is 0.009 0.151 0.026 -0.017 -0.005 0.133 GPa, against the whole strain's 0.018 0.138 0.024 -0.017 -0.006 0.153. The difference has a part of 0.0024 GPa that is common to the three normal stresses, and at most 0.0200 GPa besides. The first is read as noise in the pressure, which any strain would have, and over a normal strain of 1% it is 0.24 GPa in a constant. The second holds noise as well as any curvature, and over the whole strain's smallest component, 1.5%, it is 1.33 GPa.

### The tensor

A least-squares fit of a tensor with the crystal's symmetry to all these stresses has 15 to spare. It leaves at most 0.11 GPa unexplained in a constant, and a standard deviation of 0.06 GPa. With the atoms relaxed it is, in GPa:

```
    24.1     11.9      9.6     -0.6     -1.2      1.2
    11.9     53.1     14.1      0.8     -0.6      9.2
     9.6     14.1     47.1      0.5     -1.6      1.6
    -0.6      0.8      0.5     15.0      2.3     -1.1
    -1.2     -0.6     -1.6      2.3      8.2     -0.4
     1.2      9.2      1.6     -1.1     -0.4     10.2
```

With the atoms clamped it is:

```
    72.1     34.0     24.4      0.1      2.4     10.4
    34.0     88.7     24.2     -1.8      2.5     -4.7
    24.4     24.2     82.7      2.7     -8.9     -0.1
     0.1     -1.8      2.7     20.8     -0.9      1.3
     2.4      2.5     -8.9     -0.9     23.5      0.5
    10.4     -4.7     -0.1      1.3      0.5     28.8
```

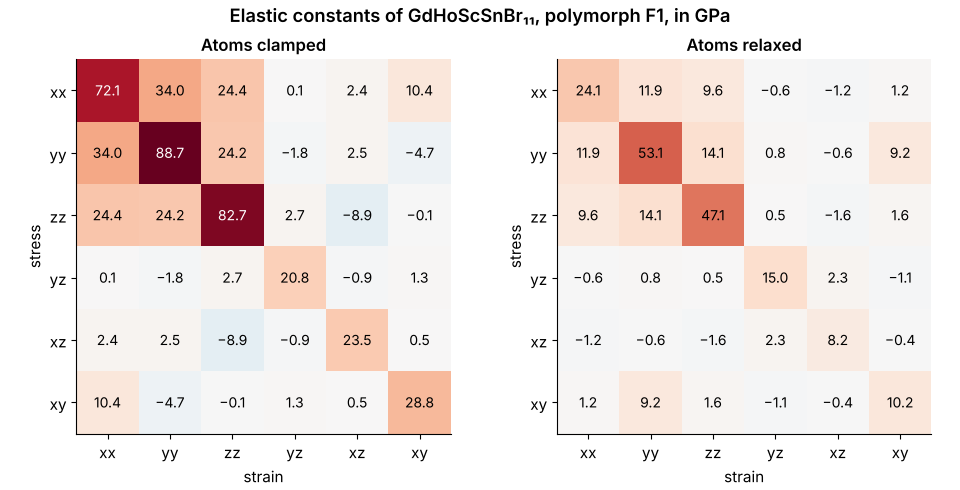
The elastic constants of polymorph F1 in GPa, with the atoms carried along by the strain (left) and after they relax (right). The atoms' own relaxation lowers the six diagonal constants by 28 to 67%.

The error bar of a constant is taken as the root of the summed squares of the fit's scatter and the change with the size of the strain, which is √(0.06² + 1.33²) = 1.33 GPa. A constant with an index of 1, 2 or 3 also has the noise in the pressure, which makes √(1.33² + 0.24²) = 1.36 GPa. It covers those alone, as far as the runs here test them. It leaves out the k-mesh, which wasn't tested, the cutoff, the Fourier grids, the limit on forces, the stress left in the unstrained cell, the functional's error and the effect of temperature.

A crystal is mechanically stable if every strain costs energy, which needs all six eigenvalues to be positive in Kelvin's form, where each shear's row and column is multiplied by √2. They are 14.4, 14.9, 19.9, 31.9, 37.7 and 72.4 GPa. It is mechanically stable, since the tensor's least eigenvalue is 14.4 GPa, for a strain in the proportions ε₁ = 0.37, ε₂ = −0.35, ε₅ = 0.71, ε₆ = 1. This tests uniform strains only. The atoms relax within each strained cell's own size and symmetry, so an unstable vibration need not show.

In 10 of the 15 cells the relaxation stopped above the limit on forces, at up to 11 meV/Å.

### A polycrystal's moduli

The compliance is the tensor's inverse. In 1/TPa it is:

```
   49.37    -9.99    -7.13     2.21     4.96     4.84
   -9.99    26.27    -5.05    -3.12    -0.83   -22.02
   -7.13    -5.05    24.27    -1.28     3.58     1.54
    2.21    -3.12    -1.28    70.50   -19.40     9.36
    4.96    -0.83     3.58   -19.40   128.29     3.08
    4.84   -22.02     1.54     9.36     3.08   118.02
```

Voigt's bound gives every grain the same strain. With A = C₁₁ + C₂₂ + C₃₃ = 124.3, B = C₁₂ + C₁₃ + C₂₃ = 35.6 and D = C₄₄ + C₅₅ + C₆₆ = 33.5 GPa, the bulk modulus is (A + 2B)/9 = 21.7 GPa and the shear modulus (A − B + 3D)/15 = 12.6 GPa. Reuss's bound gives every grain the same stress. The same sums of the compliance are A′ = 99.91, B′ = -22.17 and D′ = 316.80 per TPa, so the bulk modulus is 1/(A′ + 2B′) = 18.0 GPa and the shear modulus 15/(4A′ − 4B′ + 3D′) = 10.4 GPa.

Hill's means of the two bounds are K = 19.9 GPa and G = 11.5 GPa. Young's modulus is then 9KG/(3K + G) = 29.0 GPa, and Poisson's ratio (3K − 2G)/(6K + 2G) = 0.257. The universal index of anisotropy comes from the ratios of the bounds, as 5 × 12.608/10.426 + 21.731/17.998 − 6 = 1.25, where an isotropic solid has 0.

Pugh's ratio K/G is 1.72. The larger it is, the more easily the crystal shears for its resistance to compression.

### How it depends on direction

Written with four indices, C_ijkl is the entry of Voigt's matrix, and S_ijkl is that of the compliance above, halved for each of its two pairs of indices that is a shear. Along a unit vector n, Young's modulus is 1/(S_ijkl n_i n_j n_k n_l), and the linear compressibility, by which a pressure shortens that direction, is S_ijkk n_i n_j. The shear modulus and Poisson's ratio also depend on a second direction at right angles, so the table has their ranges. The squares of the three sound speeds are the eigenvalues of C_ijkl n_j n_l over the density. The directions are those of the conventional cell.

| direction | Young's modulus (GPa) | linear compressibility (1/TPa) | shear modulus (GPa) | Poisson's ratio | sound speeds (km/s) |
| --- | --- | --- | --- | --- | --- |
| [1 0 0] | 20.3 | 32.24 | 7.7 to 8.5 | 0.14 to 0.21 | 1.28, 1.44, 2.22 |
| [0 1 0] | 30.9 | 13.48 | 9.5 to 13.5 | 0.16 to 0.42 | 1.35, 1.72, 3.23 |
| [0 0 1] | 41.0 | 11.42 | 7.6 to 16.1 | 0.20 to 0.33 | 1.25, 1.81, 3.10 |
| [1 1 0] | 52.7 | 8.64 | 7.3 to 16.0 | 0.25 to 0.30 | 1.22, 1.80, 3.47 |
| [1 −1 0] | 20.3 | 22.98 | 9.9 to 12.9 | 0.12 to 0.41 | 1.50, 1.60, 2.68 |
| [1 0 1] | 33.4 | 15.24 | 8.1 to 13.5 | 0.16 to 0.33 | 1.26, 1.73, 3.00 |
| [1 0 −1] | 31.0 | 12.84 | 9.4 to 15.0 | 0.17 to 0.44 | 1.36, 1.80, 2.97 |
| [0 1 1] | 32.9 | 12.17 | 8.6 to 16.3 | 0.21 to 0.39 | 1.31, 1.89, 3.04 |
| [0 1 −1] | 34.6 | 12.40 | 8.0 to 17.6 | 0.23 to 0.34 | 1.26, 1.94, 3.10 |
| [1 1 1] | 40.7 | 10.56 | 7.3 to 18.7 | 0.23 to 0.34 | 1.22, 1.96, 3.15 |
| [1 1 −1] | 41.5 | 9.90 | 7.6 to 18.9 | 0.24 to 0.35 | 1.24, 1.96, 3.20 |
| [1 −1 1] | 25.0 | 17.77 | 9.7 to 13.9 | 0.20 to 0.36 | 1.36, 1.83, 2.87 |
| [1 −1 −1] | 25.1 | 16.30 | 10.6 to 13.3 | 0.15 to 0.44 | 1.44, 1.77, 2.81 |

Over all directions, given as Cartesian unit vectors, Young's modulus runs from 18.2 GPa along (0.88, 0.10, 0.46) to 52.8 GPa along (0.30, 0.95, -0.01), and the linear compressibility runs from 8.62 per TPa along (0.32, 0.94, -0.06) to 35.52 per TPa along (0.94, -0.31, 0.17). The shear modulus runs from 7.2 to 19.0 GPa, and Poisson's ratio from 0.09 to 0.46.

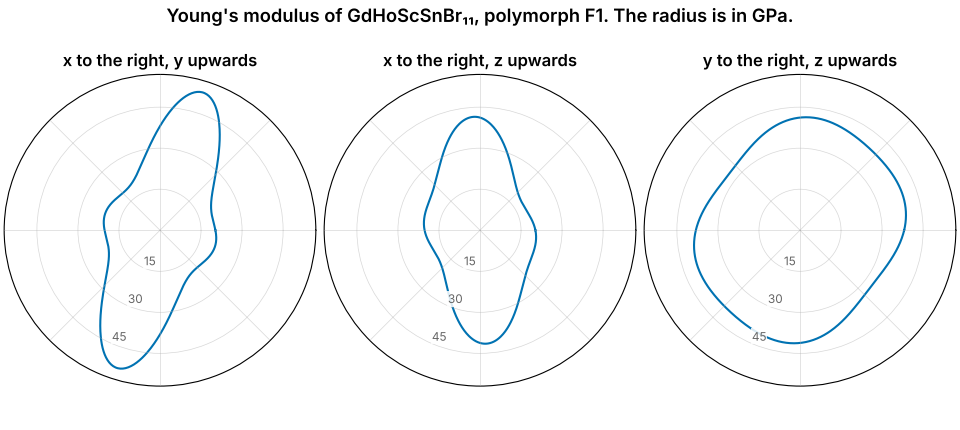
Young's modulus of polymorph F1 along each direction in the three Cartesian planes. An isotropic solid would give three equal circles. Over all directions, in these planes or not, it runs from 18.2 to 52.8 GPa.

### Sound and the Debye temperature

With the standard atomic masses, the cell's 5459.16 u in 1844.31 Å³ make a density ρ of 4.915 g/cm³. In a polycrystal the longitudinal speed is √((K + 4G/3)/ρ) = 2.677 km/s and the transverse √(G/ρ) = 1.531 km/s. With these as v_l and v_t, Debye's mean speed is v = [(2/v_t³ + 1/v_l³)/3]^(−1/3) = 1.701 km/s. Averaging the single crystal's own 1/v³ over directions gives 1.645 km/s instead. With 60 atoms in the cell, Debye's wave number is k_D = (6π² N/V)^(1/3) = 1.2443 per Å, and the Debye temperature is ħ k_D v/k_B = 162 K. It governs the lattice's heat capacity at low temperatures, and ignores the optical branches.

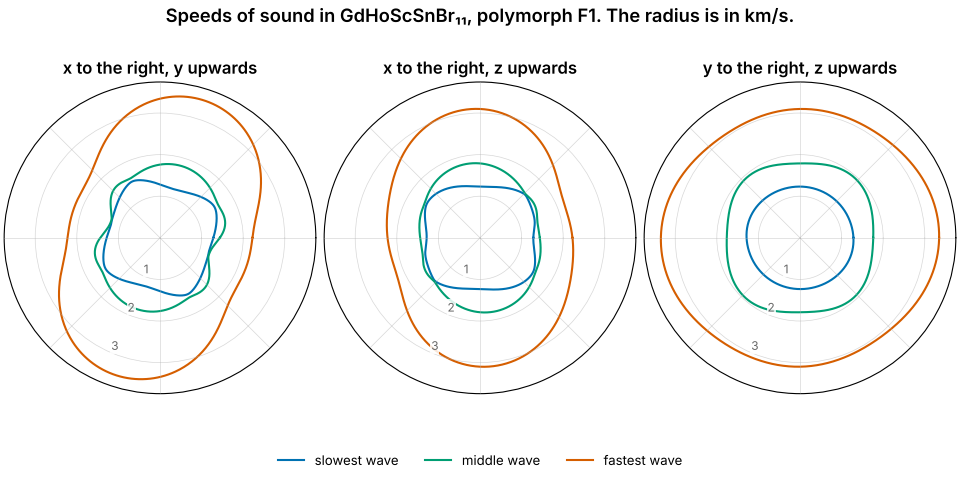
The phase speeds of the three sound waves of polymorph F1 along each direction in the three Cartesian planes. In these planes the slowest falls to 1.21 km/s, and the fastest reaches 3.47 km/s.

For error bars, the working above was repeated on 1,000 tensors. In each, every independent constant was shifted by a Gaussian draw with a standard deviation of 1.33 GPa. The noise in the pressure, 0.24 GPa, was drawn once for all the constants whose indices are both at most 3, and separately for each that has one such index. Half the range that holds the middle 68% of the results gives K = 19.9 ± 0.7 GPa, G = 11.5 ± 0.7 GPa, a Young's modulus of 29.0 ± 1.5 GPa, a Poisson's ratio of 0.257 ± 0.014, a longitudinal speed of 2.68 ± 0.05 km/s, a transverse speed of 1.53 ± 0.05 km/s and a Debye temperature of 162 ± 5 K. These leave out the uncertainty of Hill's mean itself, which the bounds put within ±1.9 GPa for K and ±1.1 GPa for G.

### Films

A film that is held to a substrate has an equal strain e in its plane and no stress on its faces. Its energy per volume is M e², where M is the plane's biaxial modulus, and its strain along the normal is proportional to e. The tensor gives these for the low-index planes:

| plane | biaxial modulus (GPa) | normal strain over e | energy at a misfit of 2% (meV/atom) |
| --- | --- | --- | --- |
| (1 0 0) | 44.0 | -0.92 | 3.4 |
| (0 1 0) | 38.8 | -0.52 | 3.0 |
| (0 0 1) | 44.5 | -0.50 | 3.4 |
| (1 1 0) | 36.8 | -0.86 | 2.8 |
| (1 0 1) | 41.3 | -0.97 | 3.2 |
| (1 0 −1) | 43.9 | -0.83 | 3.4 |
| (1 −1 0) | 60.6 | -0.80 | 4.7 |
| (0 1 1) | 38.4 | -0.56 | 2.9 |
| (0 1 −1) | 37.1 | -0.63 | 2.8 |
| (1 1 1) | 35.9 | -0.90 | 2.8 |
| (1 1 −1) | 37.9 | -0.78 | 2.9 |
| (1 −1 1) | 52.2 | -0.92 | 4.0 |
| (1 −1 −1) | 53.5 | -0.79 | 4.1 |

### How far to trust it

These are the constants of a perfect crystal at 0 K without vibrations. Warming usually softens a crystal, and pores soften a polycrystal much more. No error bar here covers the functional's own error. The cell has no centre of inversion, so a strain may polarise it. These constants are at zero electric field, and the sound speeds leave out the stiffening that such a polarisation would bring.

## Compression and biaxial strain of GdHoScSnBr11, polymorph F1

The elastic constants hold for small strains. These calculations go further, to see how the crystal stiffens under pressure, which of its bonds give way, and what it would cost to hold it to a substrate. They also follow its gap.

This polymorph has several orderings, and the values are for one of them: F1-156, 60 atoms in P1, standing for 53% of the weight at 300 K.

### The set-up

The settings and the unstrained structure are those of the elastic constants: VASP with plane waves up to 600 eV and r²SCAN+rVV10 with a Hubbard U of 5.2 eV on Gd's f shell (from linear response), in a cell of 60 atoms with a 3×2×1 k-mesh. There is no spin–orbit coupling. The 4f electrons of Ho are frozen in the core, as in the trivalent ion, so any moment of theirs, its coupling to strain and any change of valence are left out. The spins are parallel, since no other order had been established for this structure in a cell of this size. Normal stresses first have the finite basis's offset taken off, which the strained cells put at 0.128 GPa, with tension positive, times the unstrained volume over the cell's own. The unstrained cell keeps a stress of -0.005 -0.006 -0.005 0.000 0.000 0.000 GPa, with tension positive and in the order xx, yy, zz, yz, xz, xy. All pressures, stresses and energies here are counted from the unstrained cell's. A gap is the least over the k-mesh and the two k-points at which an earlier k-mesh had its band edges, so an edge that moved elsewhere, or to another k-point that was equivalent before the strain, would be missed. That earlier run had no U, so the true gap may be smaller even at rest. The k-points are in the calculated cell's reciprocal vectors. A relaxation starts from a guess in the open learned potential PET-OMat, as far as that stays near the start, and DFT takes it to forces under 10 meV/Å, or 20 after eight points. One that doesn't get there may end by repeating its best geometry. For each point the listings have VASP's last cycle, its energy in eV and its stress, and then the largest force. The stress is in kbar, in the order xx, yy, zz, xy, yz, zx, and is positive in compression, so a tenth of the mean of the first three is a pressure in GPa. The unstrained cell's last point was:

```
DAV:   5    -0.112420944544E+04   -0.44455E-06   -0.66952E-06  4680   0.141E-02
   1 F= -.11242094E+04 E0= -.11242094E+04  d E =-.132693E-34  mag=    28.0000
  in kB      -1.23542    -1.22189    -1.23259     0.00366     0.00150    -0.00211
```

The levels, in eV, are:

```
on the mesh  k = 0.0000 0.0000 0.0000  spin 1  highest filled 1.1557  lowest empty 3.1921
on the mesh  k = 0.3333 0.5000 0.0000  spin 1  highest filled 0.9917  lowest empty 3.1333
at an edge   k = 0.0000 0.0000 0.0000  spin 1  highest filled 1.1556  lowest empty 3.1921
at an edge   k = 0.5000 0.0000 0.0000  spin 1  highest filled 0.8731  lowest empty 3.2551
at an edge   k = 0.0000 0.0000 0.0000  spin 2  highest filled 1.1419  lowest empty 3.2347
at an edge   k = 0.5000 0.0000 0.0000  spin 2  highest filled 0.8770  lowest empty 3.2457
```

The gap is 3.1333 − 1.1557 = 1.9776 eV.

### Under pressure

At each pressure the cell and the atoms relax to the least enthalpy, E + PV. The cell keeps its atoms and whatever symmetry it has, so a transition that needs a larger or less symmetric one would not show. Space groups are those found within 0.01 Å.

At a target of 0.50 GPa the points were:

```
point 1
DAV:  41    -0.112414526295E+04   -0.24910E-05   -0.23612E-05  4824   0.159E-02
   1 F= -.11241453E+04 E0= -.11241453E+04  d E =-.378057E-12  mag=    28.0000
  in kB       3.63270     3.42135     3.51916    -0.06290    -0.00916     0.07046
  largest force 12.7 meV/Å
point 2
DAV:  23    -0.112414220807E+04   -0.22347E-05   -0.25060E-05  3912   0.165E-02
   1 F= -.11241422E+04 E0= -.11241422E+04  d E =-.274776E-36  mag=    28.0000
  in kB       3.70282     3.70912     3.71119     0.00210    -0.00785     0.00964
  largest force 25.1 meV/Å
point 3
DAV:  34    -0.112414221110E+04   -0.20914E-05   -0.21129E-05  6720   0.199E-02
   1 F= -.11241422E+04 E0= -.11241422E+04  d E =-.247739E-24  mag=    28.0000
  in kB       3.69951     3.70251     3.70381     0.00373    -0.00389    -0.00309
  largest force 5.0 meV/Å
```

The last point's cell, positions and forces are:

```
  volume of cell :     1799.77
      direct lattice vectors                 reciprocal lattice vectors
     6.623332500  0.023999100 -0.014783700     0.150965652  0.018341847  0.022720686
    -1.856209000 15.257469100  0.016444900    -0.000226676  0.065508930  0.004789440
    -2.520688400 -1.310577300 17.806494400     0.000125547 -0.000045272  0.056173726

 POSITION                                       TOTAL-FORCE (eV/Angst)
 -----------------------------------------------------------------------------------
     -1.75446      7.79385     15.34603        -0.001453      0.000602     -0.000525
      3.69994      4.08134     15.32146         0.000918     -0.000554      0.001468
     -0.27873     13.70054      2.49785        -0.000628     -0.000719     -0.001202
      2.52334      0.30739     15.32331         0.000052      0.000133     -0.000998
     -1.78913      3.83763     12.99242        -0.000058      0.000349      0.000401
      0.42045      9.12662     16.08359         0.000958     -0.000726     -0.000008
      2.82676      6.27918      4.87113         0.000419     -0.000250      0.000188
      1.75587      4.65776      1.54268        -0.000304     -0.000151      0.000533
      1.49940      4.85161     11.41766         0.000033     -0.000424     -0.000923
      2.75968      6.37542      8.36238        -0.000149      0.000539     -0.000136
      1.57285      2.67448     14.51233         0.000460      0.000099     -0.000826
      0.80572     11.38044      3.24472         0.000060      0.000688     -0.003138
      2.57117      4.43386     17.68306         0.000618      0.000290     -0.000227
     -1.72432      3.78012      9.50562        -0.000085     -0.000148     -0.000666
     -0.48102      5.29435      6.42160         0.000488      0.001001      0.000283
     -0.70533      7.38327     12.99029        -0.000030      0.000497     -0.000136
     -0.81148      5.45094     16.17322        -0.000327      0.001183      0.002112
      4.13232     10.40793      4.87900         0.000637      0.000328     -0.000797
      2.93089      8.53772      1.67354        -0.002269      0.000300      0.001322
      2.64470      8.51340     11.31339        -0.000242     -0.000139     -0.000419
      4.00258     10.39122      8.35998         0.000397      0.000048     -0.000673
      2.70792      6.44834     14.54073         0.000385      0.000021     -0.000758
     -0.41454      7.48173      3.27472         0.000158     -0.000307      0.000533
     -2.84553      8.20633     17.71743         0.000588      0.000249      0.000405
     -0.57093      7.40909      9.51363        -0.000422      0.000168     -0.000343
      0.78765      9.29252      6.51117         0.000815     -0.002087      0.004126
      0.66601     11.57262     12.89446        -0.000054     -0.000295      0.000455
     -1.94975      1.69112     16.05672        -0.000445      0.000172     -0.000106
     -1.39784     13.91155      4.85049         0.000156     -0.000927     -0.000036
      4.22442     12.41231      1.57372        -0.001663      0.001146     -0.004564
     -2.64470     12.50802     11.47444        -0.000493     -0.000202     -0.001511
     -1.47274     13.99147      8.36556         0.000265      0.000153     -0.000246
     -2.76553     10.13299     14.52939         0.002565      0.003465      0.000213
      5.05716      3.63329      3.20341        -0.000134      0.000347      0.000511
      0.84234     13.38772      0.12213         0.001104      0.000930      0.000782
      0.66492     11.44558      9.48112        -0.000125     -0.000429     -0.000295
      1.92149     12.93802      6.43296        -0.000098      0.000395      0.000616
      3.50298     -0.19677     12.94934         0.000381      0.000162     -0.000190
      1.69556     13.26913     16.19234        -0.002139      0.000356      0.001172
      1.75243      2.75129      4.88023         0.000645      0.000233     -0.000274
      0.53801      0.75765      1.71924        -0.000831     -0.000409      0.001918
      0.27737      0.81404     11.30198        -0.000253     -0.000123     -0.000029
      1.60698      2.72779      8.35144         0.000269      0.000239     -0.000503
      0.31193     -0.98668     14.61141        -0.000446     -0.004475      0.000141
      1.88009     15.02819      3.30637         0.000381      0.000248      0.000815
      1.43458      0.64025     17.71718        -0.000800     -0.000086     -0.000047
      3.67034     -0.21786      9.49729        -0.000399     -0.000056     -0.000769
      5.02664      1.67168      6.50400        -0.000181     -0.000165      0.000816
     -1.53614      9.94130     10.96356        -0.000054     -0.000333      0.000060
     -1.64280      7.83071      6.91208        -0.001045      0.000107      0.000298
      2.67563      2.30897     10.96145         0.000731      0.000459      0.000697
      2.60588      0.21995      6.87878         0.000017     -0.000264     -0.000065
      4.02459      6.06053     11.08609        -0.000438      0.000825     -0.000272
      3.61619      4.11369      6.77961         0.000001     -0.000058     -0.000182
     -0.60785     11.73349      6.77290        -0.000201     -0.000027      0.000219
     -0.55546     11.71479     15.40087         0.002306     -0.001089      0.002462
      3.98895      6.07161      2.38733        -0.000478     -0.000069     -0.000479
     -1.41683      9.92697      2.40666        -0.000210     -0.000491     -0.000360
     -0.18048     13.68722     11.02462        -0.000119      0.000128      0.000107
      2.79217      2.22667      2.38851         0.000766     -0.000855     -0.000951
 -----------------------------------------------------------------------------------
    total drift:                               -0.000374      0.003480      0.003777
```

The levels, in eV, are:

```
on the mesh  k = 0.0000 0.0000 0.0000  spin 1  highest filled 1.3939  lowest empty 3.3888
on the mesh  k = 0.3333 0.5000 0.0000  spin 1  highest filled 1.2166  lowest empty 3.3179
at an edge   k = 0.0000 0.0000 0.0000  spin 1  highest filled 1.3939  lowest empty 3.3887
at an edge   k = 0.5000 0.0000 0.0000  spin 1  highest filled 1.1076  lowest empty 3.4431
at an edge   k = 0.0000 0.0000 0.0000  spin 2  highest filled 1.3803  lowest empty 3.4321
at an edge   k = 0.5000 0.0000 0.0000  spin 2  highest filled 1.1119  lowest empty 3.4332
```

The gap is 3.3179 − 1.3939 = 1.9240 eV.

At a target of 1.00 GPa the points were:

```
point 1
DAV:  41    -0.112398277235E+04   -0.24354E-05   -0.24916E-05  4872   0.170E-02
   1 F= -.11239828E+04 E0= -.11239828E+04  d E =-.718733E-42  mag=    28.0000
  in kB       8.59087     8.18124     8.37569    -0.13214    -0.00145     0.08300
  largest force 19.0 meV/Å
point 2
DAV:  49    -0.112397570511E+04   -0.27141E-05   -0.25667E-05  4860   0.188E-02
   1 F= -.11239757E+04 E0= -.11239757E+04  d E =-.900481E-35  mag=    28.0000
  in kB       8.70100     8.71098     8.70063     0.00398    -0.00022    -0.00266
  largest force 7.7 meV/Å
```

The last point's cell, positions and forces are:

```
  volume of cell :     1763.83
      direct lattice vectors                 reciprocal lattice vectors
     6.553226400  0.038715900 -0.022012200     0.152567013  0.018078313  0.022991480
    -1.802318600 15.180631400  0.023232900    -0.000372777  0.065821823  0.004791050
    -2.516498600 -1.304397000 17.724651600     0.000189961 -0.000063826  0.056440871

 POSITION                                       TOTAL-FORCE (eV/Angst)
 -----------------------------------------------------------------------------------
     -1.72335      7.75506     15.27531         0.001195      0.000314      0.003406
      3.66824      4.06905     15.24499         0.001131     -0.000575      0.000954
     -0.26238     13.64071      2.49248        -0.001669     -0.000986     -0.001641
      2.49433      0.31266     15.24775         0.000161      0.000343     -0.000729
     -1.74520      3.80344     12.93470         0.000216      0.000034      0.000090
      0.44798      9.07766     16.02089         0.003027     -0.000202      0.003644
      2.78048      6.27165      4.84677        -0.000627     -0.000049     -0.000105
      1.71442      4.65164      1.52665        -0.000513     -0.001731     -0.000332
      1.46823      4.83541     11.36239        -0.001032     -0.000863      0.000693
      2.72215      6.36164      8.32485        -0.000643      0.000939     -0.000154
      1.54426      2.67069     14.43101        -0.000310      0.000955     -0.000759
      0.82133     11.32880      3.24841         0.000100      0.000267     -0.003241
      2.53215      4.42768     17.59427        -0.000405      0.000325      0.000989
     -1.69441      3.75395      9.46131         0.000602     -0.001016     -0.000222
     -0.45773      5.26944      6.39246         0.002034      0.000979      0.000166
     -0.66398      7.34870     12.93247         0.000653      0.000252      0.000229
     -0.77857      5.41996     16.10629         0.000117      0.000308      0.000144
      4.07808     10.37104      4.85300         0.000363      0.000676     -0.001117
      2.88739      8.51488      1.65470        -0.002300      0.000694     -0.001387
      2.60828      8.49209     11.26603        -0.001339      0.000146     -0.000515
      3.96396     10.35430      8.32365         0.000048     -0.000191     -0.000522
      2.67778      6.42739     14.45102        -0.000593     -0.000079     -0.000673
     -0.39239      7.44303      3.27384        -0.000317      0.001118      0.001242
     -2.81768      8.16493     17.63677        -0.000332      0.000436      0.001634
     -0.54843      7.37476      9.46798         0.000106      0.000022     -0.000188
      0.80861      9.24310      6.47721         0.001575     -0.002738      0.002581
      0.69696     11.50802     12.83820         0.000878     -0.000074      0.001140
     -1.91426      1.67335     15.99859         0.000413      0.000230      0.000688
     -1.38644     13.85762      4.83405        -0.000772     -0.000163      0.000607
      4.17590     12.37177      1.55666        -0.001448     -0.002750     -0.006997
     -2.61340     12.44671     11.42982        -0.001250     -0.000297     -0.001366
     -1.44844     13.93181      8.33584         0.000130      0.000489     -0.000489
     -2.73456     10.08703     14.45888         0.002186      0.003477      0.000207
      5.00837      3.62628      3.19862        -0.000672      0.000642     -0.000372
      0.85987     13.32415      0.12648         0.001236      0.002559     -0.000074
      0.68757     11.38883      9.43797         0.000507     -0.000406      0.000530
      1.93674     12.88242      6.40525         0.001529      0.000605      0.000425
      3.48194     -0.19097     12.88513         0.000988      0.000166     -0.001017
      1.72035     13.20444     16.12635         0.002092      0.000075      0.001284
      1.70533      2.74842      4.85468         0.000135     -0.000015     -0.000817
      0.49975      0.76543      1.69900        -0.001125      0.001474      0.001581
      0.24883      0.82552     11.25587        -0.000515     -0.000495      0.000799
      1.57582      2.72137      8.31504        -0.000235      0.000180     -0.000379
      0.29005     -0.97738     14.52568        -0.001249     -0.004155      0.000611
      1.89261     14.96105      3.30385        -0.000245      0.001735      0.002229
      1.39807      0.64751     17.62881        -0.001602      0.000250      0.001349
      3.63180     -0.20536      9.44388         0.000350     -0.000266     -0.000230
      4.98478      1.66715      6.46105         0.000639     -0.000538      0.000157
     -1.49317      9.88691     10.92764         0.001570     -0.000967      0.001263
     -1.63115      7.80004      6.87349        -0.001720      0.000442     -0.000963
      2.65617      2.29971     10.91724         0.001510      0.000471      0.001130
      2.55563      0.23495      6.83288        -0.001447      0.000148     -0.001066
      3.98869      6.04368     11.03819         0.001008      0.000641      0.000246
      3.57459      4.10531      6.74029        -0.001842      0.000188     -0.000568
     -0.58799     11.67926      6.74047        -0.000610      0.000335     -0.001306
     -0.52550     11.65649     15.33506        -0.003572     -0.000436      0.000869
      3.94525      6.05725      2.37274         0.000418     -0.000696     -0.000529
     -1.39287      9.87984      2.39918        -0.000749     -0.000488     -0.001527
     -0.15448     13.62536     10.98323        -0.000058      0.000163      0.000652
      2.74931      2.22670      2.37300         0.002276     -0.001898     -0.002259
 -----------------------------------------------------------------------------------
    total drift:                               -0.006422      0.003833      0.007249
```

The levels, in eV, are:

```
on the mesh  k = 0.0000 0.0000 0.0000  spin 1  highest filled 1.5981  lowest empty 3.5542
on the mesh  k = 0.3333 0.5000 0.0000  spin 1  highest filled 1.4108  lowest empty 3.4730
at an edge   k = 0.0000 0.0000 0.0000  spin 1  highest filled 1.5981  lowest empty 3.5543
at an edge   k = 0.5000 0.0000 0.0000  spin 1  highest filled 1.3094  lowest empty 3.6019
at an edge   k = 0.0000 0.0000 0.0000  spin 2  highest filled 1.5847  lowest empty 3.5987
at an edge   k = 0.5000 0.0000 0.0000  spin 2  highest filled 1.3142  lowest empty 3.5916
```

The gap is 3.4730 − 1.5981 = 1.8749 eV.

At a target of 2.00 GPa the points were:

```
point 1
DAV:  40    -0.112345788121E+04   -0.48102E-06   -0.28834E-05  4888   0.179E-02
   1 F= -.11234579E+04 E0= -.11234579E+04  d E =-.104001E-41  mag=    27.9999
  in kB      18.52409    17.80690    18.13170    -0.27431    -0.02617     0.20888
  largest force 27.9 meV/Å
point 2
DAV:  22    -0.112344384531E+04   -0.24941E-05   -0.25236E-05  4088   0.162E-02
   1 F= -.11234438E+04 E0= -.11234438E+04  d E =-.411002E-31  mag=    28.0000
  in kB      18.78566    18.79173    18.78604     0.00477    -0.00088     0.01768
  largest force 29.4 meV/Å
point 3
DAV:  32    -0.112344656239E+04   -0.23351E-06   -0.83799E-06  3632   0.141E-02
   1 F= -.11234466E+04 E0= -.11234466E+04  d E =-.330540E-29  mag=    28.0000
  in kB      18.87209    18.87215    18.79443     0.04191    -0.00513     0.05343
  largest force 130.3 meV/Å
point 4
DAV:  41    -0.112344720341E+04   -0.18746E-05   -0.21771E-05  4808   0.178E-02
   1 F= -.11234472E+04 E0= -.11234472E+04  d E =-.171224E-31  mag=    27.9999
  in kB      18.81129    18.97408    18.86712     0.06241     0.00770    -0.04477
  largest force 28.6 meV/Å
point 5
DAV:  32    -0.112345771079E+04    0.27419E-05   -0.20290E-05  4264   0.210E-02
   1 F= -.11234577E+04 E0= -.11234577E+04  d E =-.431886E-27  mag=    28.0000
  in kB      18.55639    18.51513    18.52933     0.01837     0.00363     0.04914
  largest force 90.1 meV/Å
point 6
DAV:  36    -0.112346587228E+04   -0.28388E-05   -0.28847E-05  3728   0.145E-02
   1 F= -.11234659E+04 E0= -.11234659E+04  d E =-.106890E-25  mag=    28.0000
  in kB      18.11496    17.95689    18.02561    -0.07209     0.02200     0.05601
  largest force 170.3 meV/Å
point 7
DAV:  40    -0.112345795279E+04    0.17134E-05   -0.28633E-05  5304   0.209E-02
   1 F= -.11234580E+04 E0= -.11234580E+04  d E =-.128907E-37  mag=    28.0000
  in kB      18.52230    18.55356    18.55042     0.01114    -0.00056     0.01217
  largest force 9.9 meV/Å
```

The last point's cell, positions and forces are:

```
  volume of cell :     1707.52
      direct lattice vectors                 reciprocal lattice vectors
     6.450800000  0.056078700 -0.031700600     0.154979828  0.017801067  0.023410708
    -1.733220000 15.049220600  0.030838300    -0.000553390  0.066375038  0.004807935
    -2.507146100 -1.294447600 17.581681700     0.000280407 -0.000084326  0.056911158

 POSITION                                       TOTAL-FORCE (eV/Angst)
 -----------------------------------------------------------------------------------
     -1.67680      7.68692     15.15460        -0.001628      0.001624     -0.001881
      3.62085      4.04208     15.11335         0.000050     -0.000254      0.000390
     -0.25356     13.53503      2.47908         0.000195      0.000288      0.001204
      2.45888      0.31632     15.11719        -0.005111      0.002847     -0.002854
     -1.68315      3.74657     12.83242        -0.000639      0.000256     -0.000212
      0.48158      8.99985     15.91376        -0.000482     -0.000222      0.000021
      2.71130      6.25084      4.80651         0.000158     -0.000199     -0.000655
      1.64944      4.63331      1.50359         0.000541     -0.000500     -0.000028
      1.42236      4.80259     11.26568         0.000485      0.000447     -0.000470
      2.66970      6.32777      8.25922         0.000315     -0.000099     -0.000586
      1.50427      2.65827     14.29334         0.000710     -0.000244     -0.000074
      0.83330     11.23958      3.24809        -0.000821      0.000053      0.000846
      2.47598      4.40984     17.44302         0.000424     -0.000310      0.000085
     -1.65134      3.70895      9.38205        -0.000256      0.000411     -0.000725
     -0.42187      5.22579      6.34259        -0.000356     -0.000020     -0.000410
     -0.60525      7.28953     12.83147        -0.000923      0.000498      0.000837
     -0.73080      5.36528     15.98724        -0.000708      0.001011     -0.000377
      3.99298     10.29895      4.80839         0.000272      0.000052     -0.000706
      2.81577      8.46641      1.62364         0.000578      0.000019      0.001331
      2.55247      8.44488     11.17809        -0.000231     -0.000706     -0.000181
      3.90470     10.28141      8.25825         0.000817     -0.000296      0.000286
      2.63378      6.38525     14.30193         0.000745     -0.000053      0.000673
     -0.36846      7.37841      3.27200         0.000579      0.000001     -0.000268
     -2.78036      8.09240     17.49555         0.000953      0.000115     -0.000300
     -0.51680      7.31359      9.38723        -0.000247      0.000274     -0.000283
      0.83667      9.15521      6.41816        -0.000052      0.000380     -0.000488
      0.73240     11.39609     12.73777         0.000629     -0.000020      0.002983
     -1.86045      1.64657     15.89687        -0.001328     -0.000965     -0.004227
     -1.37878     13.76016      4.80341         0.000289     -0.000250     -0.001473
      4.09521     12.29017      1.52188         0.000433      0.000467     -0.001175
     -2.57372     12.33807     11.34930        -0.004642      0.000904     -0.008742
     -1.41730     13.82349      8.27935         0.000540     -0.000006     -0.000289
     -2.69682     10.00179     14.33299         0.000838     -0.001056      0.003835
      4.93126      3.60808      3.19212         0.000604      0.000192      0.000370
      0.87630     13.22524      0.13183         0.000097     -0.000763      0.000367
      0.71426     11.28834      9.36062        -0.000658      0.000295     -0.000020
      1.95459     12.78140      6.35687        -0.000258     -0.000618     -0.000338
      3.45486     -0.18286     12.77262         0.000050     -0.000455      0.001724
      1.74876     13.08665     16.00246        -0.001341      0.001044      0.000387
      1.63766      2.73617      4.81067         0.000148      0.000172     -0.000201
      0.43810      0.77644      1.66964         0.001435     -0.000448      0.001826
      0.20798      0.84033     11.16928         0.001670     -0.001187      0.002957
      1.53305      2.70541      8.24898        -0.000120     -0.000195     -0.000838
      0.26132     -0.95834     14.37718         0.003377     -0.000815      0.002259
      1.89517     14.84091      3.30009        -0.000205     -0.000356      0.000206
      1.34832      0.65494     17.47601        -0.000085     -0.000759     -0.000421
      3.57672     -0.19016      9.35234        -0.000301     -0.000374      0.000192
      4.92588      1.65193      6.39041        -0.000528      0.000133     -0.000763
     -1.43295      9.79215     10.85852        -0.000292      0.000086     -0.000284
     -1.61652      7.74382      6.80609         0.001005     -0.000755      0.000635
      2.62920      2.28052     10.83669        -0.001848      0.000019     -0.000807
      2.48402      0.25304      6.75384         0.001199      0.000521      0.001124
      3.93715      6.00623     10.95476        -0.000120     -0.000202     -0.000026
      3.51616      4.08275      6.66942        -0.000166      0.000723      0.000624
     -0.56255     11.58206      6.67938        -0.001389      0.000207     -0.000381
     -0.49923     11.55809     15.21377         0.003225      0.000063      0.001105
      3.87667      6.02456      2.34867        -0.000427     -0.000096      0.000980
     -1.36717      9.79750      2.38306         0.000060      0.000016      0.000252
     -0.12413     13.51586     10.90784         0.000622     -0.000567     -0.001034
      2.68476      2.21889      2.34458         0.002123     -0.000330      0.004016
 -----------------------------------------------------------------------------------
    total drift:                                0.003674      0.001991      0.001816
```

The levels, in eV, are:

```
on the mesh  k = 0.0000 0.0000 0.0000  spin 1  highest filled 1.9420  lowest empty 3.8257
on the mesh  k = 0.3333 0.5000 0.0000  spin 1  highest filled 1.7395  lowest empty 3.7275
at an edge   k = 0.0000 0.0000 0.0000  spin 1  highest filled 1.9421  lowest empty 3.8258
at an edge   k = 0.5000 0.0000 0.0000  spin 1  highest filled 1.6506  lowest empty 3.8636
at an edge   k = 0.0000 0.0000 0.0000  spin 2  highest filled 1.9293  lowest empty 3.8719
at an edge   k = 0.5000 0.0000 0.0000  spin 2  highest filled 1.6563  lowest empty 3.8526
```

The gap is 3.7275 − 1.9421 = 1.7854 eV.

Together, the points are:

| pressure (GPa) | volume (Å³/atom) | energy (meV/atom) | a, b, c (Å) | space group | gap (eV) | cell's moment (μB) | largest atom's moment (μB) | Gd–Br (Å) | Ho–Br (Å) | Sc–Br (Å) | Sn–Br (Å) |
| --- | --- | --- | --- | --- | --- | --- | --- | --- | --- | --- | --- |
| 0.000 | 30.738 | 0.00 | 6.7152, 15.4647, 18.1254 | P1 | 1.978 | 28.00 | 7.03 | 2.9091 | 2.8079 | 2.6597 | 3.0657 |
| 0.496 | 29.996 | 1.12 | 6.6234, 15.3700, 18.0317 | P1 | 1.924 | 28.00 | 7.03 | 2.9025 | 2.8010 | 2.6531 | 3.0519 |
| 0.999 | 29.397 | 3.90 | 6.5534, 15.2873, 17.9499 | P1 | 1.875 | 28.00 | 7.03 | 2.8961 | 2.7946 | 2.6469 | 3.0392 |
| 1.987 | 28.459 | 12.52 | 6.4511, 15.1487, 17.8067 | P1 | 1.785 | 28.00 | 7.03 | 2.8844 | 2.7828 | 2.6356 | 3.0172 |

By 1.99 GPa the crystal's lengths have changed by -2.54% on average, and its mean bond lengths by -0.85% for Gd–Br, -0.89% for Ho–Br, -0.91% for Sc–Br and -1.58% for Sn–Br. The columns of bonds follow the same pairs of atoms at every pressure, those that at rest are within 1.2 times an atom's nearest distance and under 1 Å longer than the sum of the covalent radii, or else under 1.1 times that sum, counting only a cation's distances to anions. No kind of bond shortens nearly as much as the cell, so the volume is lost largely by bending or from the spaces between the polyhedra.

The Birch–Murnaghan equation of third order is P = (3K/2)(x⁷ − x⁵)[1 + (3/4)(K′ − 4)(x² − 1)], with x = (V₀/V)^(1/3). With V₀ held at 30.738 Å³/atom, a fit to 4 points gives K = 18.2 ± 0.1 GPa and K′ = 9.41 ± 0.21, where the error bars are the standard errors of the fit. It returns the pressures 0.000 0.499 0.997 1.988 GPa, and misses none by more than 0.002. A single crystal under pressure has the same stress everywhere, so K should equal Reuss's bound from the elastic tensor, which is 18.0 GPa.

The parabola through the three points nearest to zero pressure gives the gap a slope of -113.1 ± 3.6 meV/GPa. Against the logarithm of the volume the slope, which is the gap's deformation potential, is +2.06 ± 0.02 eV. The error bar is the largest change as further points join the fit.

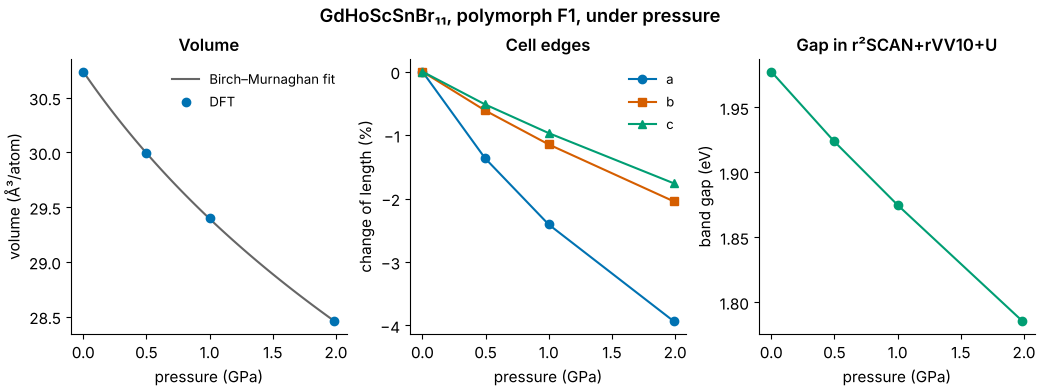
The volume of polymorph F1 against pressure (left), and the change in its cell's edges (middle) and its gap in DFT (right). That is the conventional P1 cell of these runs, whose a, b and c at rest are 6.72, 15.46 and 18.13 Å. At 1.99 GPa the volume is 7.4% smaller than at rest.

### As a strained film

The (0 0 1) planes are the lattice's most widely spaced, with the normal (0.00, 0.00, 1.00), and are the one orientation tried for a film. That plane is stretched or squeezed equally in all directions, as a substrate would hold it, with a positive misfit for a stretch, while the atoms, the thickness and the tilt of the cell's third axis relax. The cell is bulk crystal, with no surface or interface.

At a misfit of -2.0% the points were:

```
point 1
DAV:  44    -0.112398474475E+04   -0.51371E-06   -0.10074E-05  4624   0.184E-02
   1 F= -.11239847E+04 E0= -.11239847E+04  d E =-.138546E-21  mag=    28.0000
  in kB       5.71952    11.11422    -2.26131     1.90620     0.07587    -0.10488
  largest force 21.7 meV/Å
point 2
DAV:  21    -0.112398718007E+04   -0.23558E-05   -0.23809E-05  4240   0.196E-02
   1 F= -.11239872E+04 E0= -.11239872E+04  d E =-.255379E-18  mag=    28.0000
  in kB       6.09081    11.51732    -1.24121     1.91279    -0.01972     0.01471
  largest force 31.2 meV/Å
point 3
DAV:  22    -0.112398701985E+04   -0.23880E-05   -0.23700E-05  3728   0.158E-02
   1 F= -.11239870E+04 E0= -.11239870E+04  d E =-.280550E-16  mag=    28.0000
  in kB       6.14280    11.56021    -1.12882     1.91218     0.00330     0.00391
  largest force 44.5 meV/Å
point 4
DAV:  40    -0.112398718722E+04   -0.29529E-05   -0.29946E-05  4812   0.177E-02
   1 F= -.11239872E+04 E0= -.11239872E+04  d E =-.195127E-39  mag=    27.9999
  in kB       6.09929    11.52540    -1.22035     1.91281    -0.02011     0.01358
  largest force 11.3 meV/Å
point 5
DAV:  19    -0.112398735828E+04   -0.24321E-05   -0.22316E-05  3984   0.136E-02
   1 F= -.11239874E+04 E0= -.11239874E+04  d E =-.939449E-28  mag=    28.0000
  in kB       6.06079    11.49168    -1.26853     1.91984     0.01447    -0.01486
  largest force 38.1 meV/Å
point 6
DAV:  34    -0.112398727921E+04   -0.15382E-05   -0.20605E-05  6705   0.190E-02
   1 F= -.11239873E+04 E0= -.11239873E+04  d E =-.265413E-11  mag=    28.0000
  in kB       6.07305    11.51022    -1.24631     1.91783    -0.00732    -0.00374
  largest force 7.5 meV/Å
```

The last point's cell, positions and forces are:

```
  volume of cell :     1789.02
      direct lattice vectors                 reciprocal lattice vectors
     6.580846500  0.002666500 -0.013001900     0.151992532  0.019111560  0.022341658
    -1.892666600 15.036744900  0.013228100    -0.000017605  0.066497381  0.004727110
    -2.496254800 -1.286088800 18.082420000     0.000109301 -0.000034904  0.055314939

 POSITION                                       TOTAL-FORCE (eV/Angst)
 -----------------------------------------------------------------------------------
     -1.80212      7.69405     15.58656        -0.000065      0.000003      0.000320
      3.63346      4.02085     15.56574        -0.000532      0.000269     -0.000264
     -0.28211     13.48473      2.52999        -0.000262      0.000363      0.001116
      2.47948      0.30538     15.56415         0.000679     -0.000637     -0.000055
     -1.83368      3.78885     13.20302        -0.000198      0.000095      0.000094
      0.38231      8.99066     16.33178         0.000184     -0.000183      0.000132
      2.83775      6.17962      4.93287         0.000949     -0.000150     -0.000076
      1.73622      4.58025      1.57401        -0.000568      0.000480      0.001514
      1.45474      4.78637     11.59392        -0.000166      0.000593     -0.000873
      2.71302      6.27661      8.49294         0.000553     -0.000219     -0.000770
      1.50184      2.64725     14.76163         0.000251     -0.000533      0.000358
      0.82736     11.19155      3.26734         0.000034      0.000405      0.000459
      2.54900      4.35417     17.96565        -0.000339      0.000728     -0.000450
     -1.71067      3.71839      9.64437        -0.000537      0.000205      0.000346
     -0.46578      5.20473      6.52479         0.000014     -0.001151      0.001101
     -0.76217      7.30416     13.20335        -0.000313      0.000339      0.000158
     -0.82161      5.37316     16.40373        -0.000084     -0.000012      0.000181
      4.11383     10.20784      4.93966         0.000114     -0.000202     -0.000190
      2.89659      8.39740      1.69074         0.000172      0.000663     -0.000442
      2.57549      8.37567     11.49118        -0.000027     -0.000275      0.000460
      3.92900     10.21707      8.48869         0.000303     -0.000562     -0.001022
      2.61223      6.35756     14.80411         0.000352     -0.000038     -0.000851
     -0.37734      7.35335      3.31690         0.000531     -0.000031     -0.001464
     -2.85059      8.09551     17.99158         0.000166      0.000522      0.000125
     -0.57481      7.30329      9.65736        -0.000241      0.000129      0.000301
      0.78014      9.14993      6.61982         0.000093      0.000449     -0.001200
      0.57266     11.38817     13.10103        -0.001532      0.000333      0.000363
     -1.94632      1.67643     16.29918        -0.000101      0.000167      0.000529
     -1.38572     13.70663      4.91005        -0.000090     -0.000188     -0.000138
      4.16690     12.21264      1.61140        -0.000169     -0.000240      0.000077
     -2.69950     12.33733     11.63652        -0.001814      0.000831     -0.004838
     -1.52120     13.79718      8.49813         0.000314     -0.000204     -0.000479
     -2.83728     10.00893     14.76799        -0.000218     -0.000002      0.001080
      5.07143      3.54439      3.23914         0.000622      0.000682     -0.002862
      0.81298     13.18474      0.12517        -0.000066      0.000326      0.000546
      0.63137     11.26784      9.62993        -0.000186      0.000252      0.000003
      1.89074     12.72505      6.53568         0.000023      0.000046      0.000602
      3.44833     -0.18092     13.16243        -0.000071     -0.000073      0.000106
      1.64668     13.06370     16.42411         0.000671     -0.000358     -0.000258
      1.77213      2.67345      4.93992         0.000531     -0.000180     -0.000478
      0.54435      0.73701      1.74236         0.000032     -0.000058     -0.000071
      0.24799      0.80848     11.47881        -0.000170      0.000248     -0.000153
      1.57868      2.68005      8.47881         0.000436      0.000139     -0.000147
      0.26504     -0.95763     14.84746         0.000659     -0.000511     -0.000299
      1.87856     14.78054      3.34421        -0.000352      0.000570      0.000346
      1.42272      0.61668     17.98946        -0.001430     -0.000842     -0.000692
      3.65528     -0.22485      9.64954        -0.001134      0.000253      0.000306
      5.01618      1.62520      6.60735        -0.000067     -0.001011      0.002299
     -1.55828      9.79384     11.11782        -0.000805      0.000661     -0.000983
     -1.65510      7.72356      7.03149         0.000849     -0.000389      0.000405
      2.65684      2.26262     11.11367        -0.000251      0.000369      0.000378
      2.58728      0.21110      7.00212        -0.000323     -0.000070     -0.000080
      3.99444      5.95249     11.23881        -0.000651      0.000815      0.000739
      3.57445      4.04292      6.89100         0.000698     -0.001616     -0.000489
     -0.65399     11.56380      6.89239         0.000445     -0.000923     -0.000743
     -0.61980     11.55039     15.64193         0.003717     -0.001434      0.006313
      3.97992      5.95776      2.42100        -0.000402      0.000848     -0.000415
     -1.40135      9.77215      2.43735         0.000301      0.000138      0.000292
     -0.22153     13.48184     11.18983        -0.000565     -0.000095      0.000301
      2.80493      2.17191      2.41935         0.000036      0.000262     -0.000566
 -----------------------------------------------------------------------------------
    total drift:                               -0.005582      0.001619      0.004911
```

The levels, in eV, are:

```
on the mesh  k = 0.0000 0.0000 0.0000  spin 1  highest filled 1.5268  lowest empty 3.4027
on the mesh  k = 0.3333 0.5000 0.0000  spin 1  highest filled 1.3378  lowest empty 3.3247
at an edge   k = 0.0000 0.0000 0.0000  spin 1  highest filled 1.5268  lowest empty 3.4027
at an edge   k = 0.5000 0.0000 0.0000  spin 1  highest filled 1.2140  lowest empty 3.4651
at an edge   k = 0.0000 0.0000 0.0000  spin 2  highest filled 1.5150  lowest empty 3.4495
at an edge   k = 0.5000 0.0000 0.0000  spin 2  highest filled 1.2184  lowest empty 3.4528
```

The gap is 3.3247 − 1.5268 = 1.7979 eV.

At a misfit of +2.0% the points were:

```
point 1
DAV:  41    -0.112401847683E+04   -0.24569E-05   -0.23456E-05  4920   0.180E-02
   1 F= -.11240185E+04 E0= -.11240185E+04  d E =-.403264E-12  mag=    28.0000
  in kB      -6.35999   -11.51386    -0.30090    -1.83187    -0.06859     0.16903
  largest force 20.6 meV/Å
point 2
DAV:  23    -0.112402158000E+04   -0.25648E-05   -0.25366E-05  4336   0.171E-02
   1 F= -.11240216E+04 E0= -.11240216E+04  d E =-.212509E-37  mag=    28.0000
  in kB      -6.29482   -11.68654    -1.20456    -1.88071    -0.00081    -0.02322
  largest force 38.4 meV/Å
point 3
DAV:  34    -0.112402157535E+04   -0.28929E-07   -0.28483E-05  6510   0.225E-02
   1 F= -.11240216E+04 E0= -.11240216E+04  d E =-.982365E-37  mag=    28.0000
  in kB      -6.33074   -11.72314    -1.24885    -1.88025     0.00023    -0.02612
  largest force 6.9 meV/Å
```

The last point's cell, positions and forces are:

```
  volume of cell :     1899.94
      direct lattice vectors                 reciprocal lattice vectors
     6.849472400  0.002769300  0.008852200     0.145960365  0.018379258  0.022323276
    -1.969934100 15.650495800 -0.005026100    -0.000032130  0.063893260  0.004872526
    -2.539748700 -1.352590500 17.719722500    -0.000072926  0.000008941  0.056424522

 POSITION                                       TOTAL-FORCE (eV/Angst)
 -----------------------------------------------------------------------------------
     -1.77693      7.98017     15.25964        -0.000563      0.001144      0.000002
      3.86769      4.15646     15.26260         0.000431     -0.000767      0.002130
     -0.32678     14.04667      2.46918        -0.000407     -0.000234     -0.000662
      2.65968      0.28908     15.26332        -0.000194     -0.000435     -0.000711
     -1.83947      3.95999     12.91875        -0.000172      0.000561      0.001142
      0.40131      9.35687     15.98059        -0.001712      0.002394     -0.001232
      2.92741      6.38378      4.86618         0.000438      0.000034     -0.000812
      1.87854      4.74054      1.54163        -0.001199     -0.000020      0.000713
      1.63773      4.93498     11.37892        -0.002078     -0.000393     -0.001636
      2.90320      6.49102      8.33263        -0.000657      0.000668      0.000892
      1.74058      2.69815     14.45228         0.000146      0.000388     -0.000633
      0.72571     11.67965      3.21143        -0.001359     -0.000813     -0.000443
      2.69623      4.52494     17.60294         0.001360     -0.000486      0.000530
     -1.81599      3.90608      9.46213         0.000443     -0.000254     -0.001172
     -0.57147      5.44535      6.37520         0.001025      0.000889      0.000499
     -0.73520      7.53253     12.91053         0.000445      0.000396      0.000236
     -0.88519      5.60254     16.10925        -0.000375     -0.000320     -0.001936
      4.28404     10.68169      4.87530        -0.000611     -0.000269     -0.000405
      3.06804      8.72034      1.69801        -0.001147     -0.000362      0.003067
      2.83070      8.69067     11.25569        -0.000961     -0.000022     -0.001756
      4.18432     10.64164      8.32756        -0.000816     -0.000062     -0.000417
      2.90698      6.57232     14.46757        -0.000005     -0.000232     -0.000132
     -0.52825      7.69825      3.23025         0.000530      0.000125      0.000122
     -2.91136      8.41257     17.61558        -0.000470     -0.000094      0.001217
     -0.63308      7.58337      9.46590         0.000222     -0.000390      0.000126
      0.72207      9.53710      6.48178         0.000680     -0.000198     -0.000048
      0.70137     11.89753     12.81820        -0.001129      0.000318      0.001835
     -2.03529      1.74689     15.95657        -0.001200      0.001816     -0.000777
     -1.44709     14.23281      4.81897        -0.000669     -0.001180     -0.001288
      4.40314     12.69322      1.57154         0.000542     -0.000753     -0.006810
     -2.65116     12.80578     11.41767         0.000030     -0.000919     -0.000435
     -1.48210     14.30951      8.30245        -0.000569      0.000916     -0.000325
     -2.74345     10.36447     14.44295         0.000609      0.000009      0.000714
      5.15380      3.73422      3.18916         0.000619      0.000495     -0.000658
      0.81770     13.72038      0.10308         0.000914     -0.000100     -0.001199
      0.64340     11.74700      9.42257        -0.000366      0.000230     -0.000349
      1.90294     13.27062      6.38099         0.001012      0.000385      0.001091
      3.63494     -0.23486     12.89543        -0.000105      0.000231     -0.000488
      1.68996     13.62101     16.12871        -0.001960     -0.000131     -0.001528
      1.85015      2.82755      4.87952        -0.000079      0.000879     -0.000241
      0.63087      0.75356      1.73934         0.000773     -0.001360      0.002899
      0.40566      0.78243     11.24162         0.000280     -0.000060     -0.001598
      1.72452      2.77976      8.31971        -0.000868      0.000088      0.000094
      0.44813     -1.05818     14.57182        -0.000360     -0.000633     -0.000291
      3.80553     -0.22622      3.27036        -0.001084     -0.000019      0.000702
      1.55057      0.64469     17.64977        -0.000324     -0.000075      0.000601
      3.79638     -0.25079      9.46681        -0.000163     -0.000366      0.000541
      5.13848      1.72393      6.50242        -0.000391     -0.000108     -0.001306
     -1.59850     10.20753     10.88984        -0.000152      0.000816     -0.001023
     -1.68744      8.00368      6.88007         0.000973     -0.000360      0.001119
      2.76914      2.36610     10.91787         0.000855      0.000396      0.001522
      2.75041      0.18479      6.86406         0.000062     -0.001112     -0.000316
      4.15626      6.19418     11.06319        -0.000108      0.000420     -0.001630
      3.75748      4.19624      6.76128         0.000095     -0.000700     -0.000055
     -0.62175     12.01988      6.71504         0.002168     -0.000067      0.002601
     -0.53480     11.99881     15.31723         0.004577     -0.000107      0.003172
      4.09983      6.21014      2.38738         0.000639     -0.000677      0.000975
     -1.50726     10.18590      2.38039         0.001079      0.000045      0.002868
     -0.19209     14.02185     10.95654        -0.000072      0.000575     -0.000575
      2.88354      2.27622      2.39328         0.001376     -0.000141      0.001476
 -----------------------------------------------------------------------------------
    total drift:                                0.000949     -0.002304     -0.003274
```

The levels, in eV, are:

```
on the mesh  k = 0.0000 0.0000 0.0000  spin 1  highest filled 0.8075  lowest empty 2.9831
on the mesh  k = 0.3333 0.5000 0.0000  spin 1  highest filled 0.6769  lowest empty 2.9407
at an edge   k = 0.0000 0.0000 0.0000  spin 1  highest filled 0.8074  lowest empty 2.9830
at an edge   k = 0.5000 0.0000 0.0000  spin 1  highest filled 0.5593  lowest empty 3.0453
at an edge   k = 0.0000 0.0000 0.0000  spin 2  highest filled 0.7912  lowest empty 3.0216
at an edge   k = 0.5000 0.0000 0.0000  spin 2  highest filled 0.5622  lowest empty 3.0385
```

The gap is 2.9407 − 0.8075 = 2.1332 eV.

The stress that the unstrained cell keeps does work on any strain, which would favour one sign. So the strain energy is the energy less V₀ σ₀:ε, where ε is the whole strain of the relaxed cell. Together, the points are:

| misfit (%) | energy (meV/atom) | strain energy (meV/atom) | from the elastic tensor (meV/atom) | mean tension in the plane (GPa) | strain along the normal (%) | space group | gap (eV) | cell's moment (μB) | largest atom's moment (μB) |
| --- | --- | --- | --- | --- | --- | --- | --- | --- | --- |
| -2.0 | 3.70 | 3.67 | 3.41 | -1.006 | 1.00 | P1 | 1.798 | 28.00 | 7.03 |
| 0.0 | 0.00 | 0.00 | 0.00 | 0.000 | 0.00 | P1 | 1.978 | 28.00 | 7.03 |
| 2.0 | 3.13 | 3.16 | 3.41 | 0.784 | -0.98 | P1 | 2.133 | 28.00 | 7.03 |

The elastic tensor gives this plane a biaxial modulus M of 44.5 GPa, an energy of M e² per volume, and a strain along the normal of -0.50 e. The strain energies depart from that as the response stops being linear.

A strain can split a band edge or change which band it is, so the gap's slope is given for each side, from the unstrained point and the nearest other. For each 1% by which the misfit rises it is +90 meV when squeezed and +78 meV when stretched.

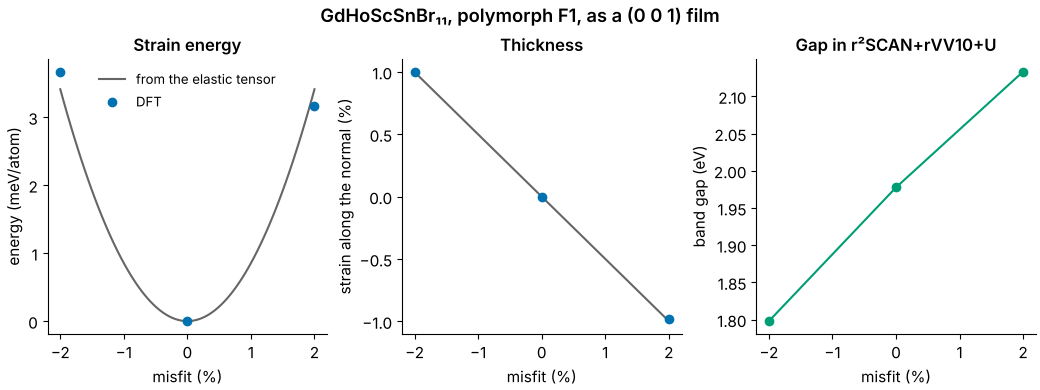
The strain energy of polymorph F1 when its (0 0 1) plane is stretched or squeezed equally in all directions (left), and its strain along the normal (middle) and its gap in DFT (right). The grey lines are what the elastic tensor predicts.

### How far to trust it

The error bars are those of the fits, and leave out the functional's error and the effect of temperature. These runs follow this polymorph alone, in its own cell and symmetry, so they would miss most transitions. These gaps are those of r²SCAN+rVV10+U, which are usually too small, so their changes mean more than their sizes.

## Ideal strength of GdHoScSnBr11, polymorph F1

The ideal strength is the highest stress that a perfect crystal bears before it gives way. A real one fails at its flaws far sooner, but the ideal strength sets the limit, and shows which bonds go first and whether shear or tension is the easier way to fail.

This polymorph has several orderings, and the values are for one of them: F1-156, 60 atoms in P1, standing for 53% of the weight at 300 K.

The settings and the unstrained structure are those of the elastic constants: VASP with plane waves up to 600 eV and r²SCAN+rVV10 with a Hubbard U of 5.2 eV on Gd's f shell (from linear response), in a cell of 60 atoms with a 3×2×1 k-mesh. There is no spin–orbit coupling. The 4f electrons of Ho are frozen in the core, as in the trivalent ion, so any moment of theirs, its coupling to strain and any change of valence are left out. The spins are parallel, since no other order had been established for this structure in a cell of this size. A load is applied in steps, each to the last one's relaxed cell. One strain is imposed, and the other five and the atoms relax until those stresses match the unstrained cell's, to forces under 10 meV/Å, or 20 after eight points. A relaxation starts from a guess in the open learned potential PET-OMat, where that stays near the start. That guess could break a bond too soon, so where the stress falls by over 3% straight after its highest, the step is done again without it. So only the first peak is found, which may be a slip or a change of structure rather than a fracture. The first pull is across the most widely spaced planes. The shear slides the most widely spaced planes along their shortest repeat, in one sense only. The cell keeps whatever symmetry the load leaves it, so a weaker way of failing that breaks that symmetry, or needs a larger cell, would be missed. The numbers of k-points and of points in the Fourier grids stay as they were, so along a stretch the k-mesh gets finer and the grids coarser.

For each point the listings have VASP's last cycle, its energy in eV and its stress, and then the largest force. The stress is in kbar, in the order xx, yy, zz, xy, yz, zx, and is positive in compression. In the tables it is multiplied by −0.1 and resolved on the load. It is the true stress, and the strain is the engineering one. Normal stresses first have the finite basis's offset taken off, which is 0.128 GPa, with tension positive, times the unstrained volume over the cell's own. The unstrained cell keeps a stress of -0.005 -0.006 -0.005 0.000 0.000 0.000 GPa, with tension positive and in the order xx, yy, zz, yz, xz, xy. Indices are the conventional cell's, and Cartesian directions refer to the frame that has x along a and y in the plane of a and b. The unstrained cell's last point was:

```
DAV:   5    -0.112420944544E+04   -0.44455E-06   -0.66952E-06  4680   0.141E-02
   1 F= -.11242094E+04 E0= -.11242094E+04  d E =-.132693E-34  mag=    28.0000
  in kB      -1.23542    -1.22189    -1.23259     0.00366     0.00150    -0.00211
```

Gaps are followed on the k-mesh alone, whose points are in the calculated cell's reciprocal vectors, so the true one may be smaller.

The levels, in eV, are:

```
on the mesh  k = 0.0000 0.0000 0.0000  spin 1  highest filled 1.1557  lowest empty 3.1921
on the mesh  k = 0.3333 0.5000 0.0000  spin 1  highest filled 0.9917  lowest empty 3.1333
```

The gap is 3.1333 − 1.1557 = 1.9776 eV.

### The pull across (0 0 1)

In Cartesian axes the pull is along (0.00, 0.00, 1.00). Each step adds a strain of 4% to the last cell.

Step 1:

```
point 1
DAV:  41    -0.112384412072E+04   -0.22741E-05   -0.22399E-05  4920   0.173E-02
   1 F= -.11238441E+04 E0= -.11238441E+04  d E =-.173220E-22  mag=    28.0000
  in kB      -0.31354    -0.74650   -16.05253    -0.17551     0.08303    -0.26497
  largest force 33.5 meV/Å
point 2
DAV:  22    -0.112384961434E+04   -0.26007E-05   -0.28773E-05  4408   0.195E-02
   1 F= -.11238496E+04 E0= -.11238496E+04  d E =-.740378E-20  mag=    28.0000
  in kB      -1.17660    -1.14490   -16.55066     0.01877    -0.00900     0.00366
  largest force 23.9 meV/Å
point 3
DAV:  25    -0.112384919527E+04   -0.21823E-05   -0.26625E-05  4152   0.199E-02
   1 F= -.11238492E+04 E0= -.11238492E+04  d E =-.678528E-17  mag=    28.0000
  in kB      -1.23615    -1.19823   -16.53623     0.02352    -0.00439     0.03579
  largest force 14.2 meV/Å
point 4
DAV:  40    -0.112384923721E+04   -0.71884E-06   -0.23361E-05  5080   0.207E-02
   1 F= -.11238492E+04 E0= -.11238492E+04  d E =-.136970E-28  mag=    28.0000
  in kB      -1.29127    -1.23066   -16.58257     0.01799    -0.00170     0.01481
  largest force 22.7 meV/Å
point 5
DAV:  25    -0.112384966244E+04   -0.27912E-05   -0.25752E-05  4104   0.192E-02
   1 F= -.11238497E+04 E0= -.11238497E+04  d E =-.251691E-21  mag=    28.0000
  in kB      -1.21521    -1.21313   -16.51297     0.00324     0.00717    -0.01558
  largest force 28.1 meV/Å
point 6
DAV:  34    -0.112384966423E+04   -0.22367E-05   -0.24803E-05  7035   0.217E-02
   1 F= -.11238497E+04 E0= -.11238497E+04  d E =-.128167E-29  mag=    28.0000
  in kB      -1.20701    -1.20972   -16.51278     0.00103     0.00637    -0.01407
  largest force 2.5 meV/Å
```

The last point's cell, positions and forces are:

```
  volume of cell :     1887.46
      direct lattice vectors                 reciprocal lattice vectors
     6.651181800  0.010295200  0.032109500     0.150220191  0.018725912  0.020723291
    -1.895553400 15.242352000 -0.032646800    -0.000124394  0.065601341  0.004733418
    -2.398655900 -1.346953200 18.604644900    -0.000259481  0.000082796  0.053722558

 POSITION                                       TOTAL-FORCE (eV/Angst)
 -----------------------------------------------------------------------------------
     -1.78788      7.78215     16.01352        -0.000160      0.000596     -0.000108
      3.70418      4.07407     16.04144        -0.000249     -0.000082     -0.000111
     -0.16280     13.63636      2.57969        -0.000218      0.000206      0.000599
      2.53671      0.30127     16.03293         0.000480     -0.000399     -0.000929
     -1.89298      3.86464     13.57191        -0.000114     -0.000293     -0.000551
      0.41237      9.10138     16.71206        -0.000828     -0.000419     -0.001211
      3.03561      6.20097      5.08557        -0.000342      0.000203      0.000523
      1.86901      4.61344      1.69656         0.000835      0.000013      0.001173
      1.55757      4.84440     11.91280         0.000327     -0.000165     -0.001193
      2.83486      6.32574      8.73217        -0.000187      0.000087     -0.000107
      1.56044      2.67312     15.27616         0.000632     -0.000442     -0.000026
      0.94567     11.32109      3.27043        -0.000917      0.000343      0.000400
      2.71150      4.37137     18.51714        -0.000463      0.000296      0.000204
     -1.68823      3.76621      9.93170        -0.000234      0.000991     -0.000221
     -0.42002      5.24632      6.74182        -0.000469      0.000231     -0.000095
     -0.81281      7.39664     13.56842        -0.000284      0.000777     -0.000182
     -0.80246      5.43642     16.79419        -0.000819      0.000407      0.000381
      4.34470     10.31890      5.09716         0.000183     -0.000358      0.000456
      3.05499      8.48582      1.81841         0.000135     -0.000050      0.001081
      2.69690      8.45894     11.78528        -0.000111      0.000599     -0.001245
      4.07191     10.34323      8.73251        -0.000164      0.000074      0.000379
      2.67732      6.43369     15.33753         0.001003     -0.000020      0.000195
     -0.29475      7.42952      3.33923        -0.000753     -0.000049      0.000524
     -2.74919      8.16652     18.49250         0.000027     -0.000420      0.000199
     -0.53883      7.38118      9.93115        -0.000014      0.000047     -0.000618
      0.84207      9.27578      6.86351        -0.000839     -0.000636      0.000007
      0.55160     11.57135     13.46249         0.000041      0.000784     -0.000860
     -1.94602      1.69230     16.67708        -0.000932      0.000656     -0.000006
     -1.22149     13.83157      5.01313         0.000106      0.000366      0.000343
      4.34208     12.35628      1.74148         0.000997     -0.000141      0.001107
     -2.64653     12.49174     11.88041         0.000396     -0.000314      0.000267
     -1.44404     13.94890      8.68430         0.000012     -0.000625      0.000262
     -2.80730     10.12915     15.22617         0.000644      0.000010     -0.000287
      5.21580      3.57268      3.28406        -0.000283      0.000372      0.000401
      0.87714     13.35505      0.10883         0.000067     -0.000032      0.001334
      0.68749     11.43310      9.91249         0.000102     -0.000362     -0.000043
      1.96487     12.88040      6.74057        -0.000676     -0.000075     -0.000437
      3.44224     -0.17128     13.57040        -0.000063     -0.000685      0.000090
      1.70597     13.24053     16.81285        -0.000865      0.001072      0.001238
      1.96389      2.67074      5.09627         0.000288     -0.000004      0.000451
      0.66834      0.70581      1.86738         0.000167     -0.001391      0.000247
      0.32558      0.78109     11.76907         0.000438      0.000051     -0.000978
      1.68752      2.70476      8.72740        -0.000752     -0.000098     -0.000033
      0.31430     -0.98802     15.35805         0.001056     -0.000684      0.000387
      2.00066     14.96317      3.36325        -0.000591      0.000021      0.000402
      1.55707      0.58074     18.53162        -0.000065      0.000246      0.000195
      3.71596     -0.24676      9.97358         0.000182     -0.000180     -0.000092
      5.11212      1.65053      6.89770        -0.000576     -0.000132     -0.000320
     -1.52082      9.92756     11.35197         0.001625     -0.000909      0.001338
     -1.58128      7.79052      7.26700        -0.000299      0.001329     -0.000694
      2.72779      2.29248     11.40282         0.000124     -0.000431      0.001706
      2.68722      0.18359      7.28313        -0.000508      0.000595     -0.001025
      4.10395      6.01970     11.56709        -0.000409      0.000632      0.000119
      3.68115      4.08177      7.12772         0.000658      0.000465     -0.002409
     -0.58373     11.70550      7.08530         0.001109     -0.000451     -0.000600
     -0.57461     11.69803     16.07215         0.000394     -0.000803     -0.000319
      4.12333      6.01420      2.51402         0.000198     -0.000296     -0.000365
     -1.30228      9.88025      2.48845         0.000394      0.000159      0.000038
     -0.15804     13.64889     11.48090         0.000714     -0.000172     -0.000275
      2.93458      2.17863      2.51241        -0.000148     -0.000511     -0.000704
 -----------------------------------------------------------------------------------
    total drift:                                0.004491     -0.000540      0.006747
```

The levels, in eV, are:

```
on the mesh  k = 0.0000 0.0000 0.0000  spin 1  highest filled 1.0013  lowest empty 3.0058
on the mesh  k = 0.3333 0.5000 0.0000  spin 1  highest filled 0.8376  lowest empty 2.9314
```

The gap is 2.9314 − 1.0013 = 1.9301 eV.

Step 2:

```
point 1
DAV:  41    -0.112287962444E+04   -0.16291E-05   -0.23859E-05  4912   0.166E-02
   1 F= -.11228796E+04 E0= -.11228796E+04  d E =-.413506E-14  mag=    28.0000
  in kB      -0.69589    -0.48563   -19.54397    -0.13826    -0.08294    -0.10334
  largest force 72.3 meV/Å
point 2
DAV:  36    -0.112290057649E+04   -0.26697E-05   -0.27720E-05  4032   0.187E-02
   1 F= -.11229006E+04 E0= -.11229006E+04  d E =-.859437E-17  mag=    28.0000
  in kB      -1.24556    -1.34527   -21.55106     0.02654     0.02113     0.11498
  largest force 31.9 meV/Å
point 3
DAV:  34    -0.112290057846E+04   -0.23992E-05   -0.26110E-05  6795   0.191E-02
   1 F= -.11229006E+04 E0= -.11229006E+04  d E =-.416887E-40  mag=    28.0000
  in kB      -1.24928    -1.35010   -21.55654     0.02677     0.02218     0.11258
  largest force 31.9 meV/Å
point 4
DAV:  18    -0.112290381649E+04   -0.26526E-05   -0.26318E-05  4845   0.138E-02
   1 F= -.11229038E+04 E0= -.11229038E+04  d E =-.159348E-17  mag=    28.0000
  in kB      -1.15929    -1.14462   -21.25237     0.00359    -0.00475    -0.02822
  largest force 24.6 meV/Å
point 5
DAV:  19    -0.112290378198E+04   -0.27117E-05   -0.22014E-05  4065   0.120E-02
   1 F= -.11229038E+04 E0= -.11229038E+04  d E =-.568643E-49  mag=    28.0000
  in kB      -1.15368    -1.14799   -21.29187     0.00790     0.00938    -0.02829
  largest force 60.1 meV/Å
point 6
DAV:  17    -0.112290395826E+04   -0.28394E-05   -0.27951E-05  4095   0.136E-02
   1 F= -.11229040E+04 E0= -.11229040E+04  d E =-.146840E-44  mag=    28.0000
  in kB      -1.17196    -1.16578   -21.24996     0.00461    -0.00254    -0.02144
  largest force 42.6 meV/Å
point 7
DAV:  14    -0.112290383841E+04   -0.24507E-05   -0.26002E-05  4065   0.141E-02
   1 F= -.11229038E+04 E0= -.11229038E+04  d E =-.641719E-44  mag=    28.0000
  in kB      -1.21787    -1.19803   -21.22769    -0.00510    -0.01327    -0.02417
  largest force 54.2 meV/Å
point 8
DAV:  13    -0.112290396635E+04   -0.18882E-05   -0.19374E-05  3810   0.124E-02
   1 F= -.11229040E+04 E0= -.11229040E+04  d E =-.615102E-43  mag=    28.0000
  in kB      -1.18122    -1.17528   -21.27588    -0.00129    -0.00754    -0.01878
  largest force 7.0 meV/Å
```

The last point's cell, positions and forces are:

```
  volume of cell :     1931.53
      direct lattice vectors                 reciprocal lattice vectors
     6.576003901  0.039864020  0.080593778     0.151727684  0.018101718  0.018817252
    -1.806436300 15.163488543 -0.021193239    -0.000453936  0.065900017  0.004442602
    -2.239877624 -1.318477504 19.328972912    -0.000633139 -0.000003221  0.051662217

 POSITION                                       TOTAL-FORCE (eV/Angst)
 -----------------------------------------------------------------------------------
     -1.60109      7.77651     16.72666        -0.000962      0.000731      0.001511
      3.81454      4.09857     16.78495         0.000120      0.000665     -0.001470
     -0.10394     13.56629      2.63033        -0.000974     -0.000716      0.003140
      2.64563      0.35104     16.76274        -0.000351      0.000118      0.000549
     -1.71275      3.82633     14.27534         0.000549      0.000636     -0.001268
      0.59182      9.07136     17.46126         0.000080     -0.000740     -0.000242
      3.02081      6.22797      5.13934         0.000347     -0.000308      0.001823
      1.85237      4.59317      1.74883         0.000610      0.000144      0.000362
      1.76205      4.91028     12.44937         0.001560     -0.000070     -0.001904
      2.81274      6.23820      8.86788         0.001121      0.001901     -0.001191
      1.67039      2.71029     16.01515         0.000325     -0.000288     -0.001510
      0.98497     11.25428      3.37483         0.000617     -0.000404     -0.000076
      2.82646      4.39314     19.27691         0.000572     -0.000099      0.000359
     -1.48900      3.85423     10.58801         0.000342     -0.000157      0.000375
     -0.45443      5.20145      6.98024        -0.001900      0.000911      0.002101
     -0.59284      7.44322     14.25878         0.000644      0.000287     -0.003519
     -0.62186      5.43052     17.49647        -0.000226      0.000040     -0.000545
      4.30719     10.22895      5.21215        -0.000246      0.000292      0.002492
      3.04738      8.46936      1.86993         0.000418     -0.000330      0.000558
      2.86520      8.41286     12.26462         0.000062     -0.000158     -0.000642
      4.19270     10.38980      9.13620        -0.002704     -0.001466     -0.001362
      2.80963      6.45696     16.04039         0.000802     -0.000134     -0.000040
     -0.24072      7.36090      3.36615         0.000303      0.000238      0.001308
     -2.55459      8.13314     19.22950         0.000695     -0.000218      0.000609
     -0.46714      7.31383     10.32792         0.001046      0.001553      0.000308
      0.86803      9.31959      7.19856        -0.002108     -0.000904      0.000370
      0.74230     11.48105     14.20994        -0.000152      0.000694     -0.002032
     -1.77101      1.69004     17.39072        -0.000023     -0.000214     -0.000510
     -1.16372     13.80560      5.04324         0.000072     -0.000923      0.002256
      4.33926     12.30839      1.82545         0.000367     -0.000125      0.000325
     -2.35417     12.48024     12.39115        -0.000297      0.000552     -0.002162
     -1.41968     13.81980      8.74138         0.000298      0.000680     -0.000365
     -2.61885     10.11551     15.95727         0.000087     -0.000624     -0.000990
      5.16849      3.55851      3.39338         0.000826      0.000230      0.000610
      0.94292     13.27182      0.14546        -0.000314     -0.000331     -0.000018
      0.89006     11.54159     10.58214        -0.000567     -0.000344     -0.000981
      1.92828     12.81615      6.99765        -0.000955     -0.000033      0.001962
      3.59186     -0.07718     14.26365        -0.000468     -0.001018     -0.002980
      1.90072     13.21263     17.54192         0.000101      0.000062     -0.001224
      1.92006      2.60393      5.18561        -0.000610      0.001277      0.002831
      0.65344      0.70772      1.87343         0.000193      0.000508      0.000299
      0.47857      0.73824     12.22355        -0.000144      0.001223      0.000593
      1.79064      2.77913      9.10547         0.000154     -0.001231     -0.000251
      0.45421     -0.94756     16.00520         0.000599      0.000204     -0.000807
      2.06227     14.87479      3.41375         0.000373      0.000299      0.001111
      1.65775      0.60208     19.27454         0.000460      0.000245     -0.000121
      3.69506     -0.23852     10.41399         0.000513      0.000203      0.000113
      5.05187      1.75934      7.24934        -0.001886     -0.000848      0.000832
     -1.25294      9.95739     11.69630        -0.000340     -0.000216      0.001019
     -1.56931      7.72443      7.68049         0.001019     -0.001480     -0.001987
      2.88870      2.37463     11.77682        -0.000538      0.001144     -0.000873
      2.61121      0.17450      7.72529         0.001216      0.000123     -0.000451
     -2.22539      5.99860     12.28837         0.001674     -0.002377     -0.000170
      3.52710      4.10898      7.14151        -0.003356     -0.000079     -0.001829
     -0.65319     11.67313      7.07459         0.003640     -0.001107      0.005896
     -0.38284     11.66366     16.81555        -0.003907      0.002052      0.000130
      4.10213      5.99808      2.57081         0.000126      0.000024     -0.000090
     -1.23711      9.80916      2.53049         0.000741      0.000295     -0.001196
      0.18406     13.60708     12.31638         0.000041     -0.000738     -0.000174
      2.90846      2.16297      2.57170         0.000319      0.000348     -0.000866
 -----------------------------------------------------------------------------------
    total drift:                               -0.006261      0.012590     -0.008989
```

The levels, in eV, are:

```
on the mesh  k = 0.0000 0.0000 0.0000  spin 1  highest filled 0.9961  lowest empty 2.7846
on the mesh  k = 0.3333 0.5000 0.0000  spin 1  highest filled 0.8600  lowest empty 2.6964
```

The gap is 2.6964 − 0.9961 = 1.7003 eV.

Step 3:

```
point 1
DAV:  40    -0.112139614151E+04   -0.16744E-05   -0.22819E-05  5044   0.173E-02
   1 F= -.11213961E+04 E0= -.11213961E+04  d E =-.302254E-47  mag=    28.0000
  in kB      -8.81848    -8.59941   -42.42864     0.29116    -0.76626     2.52740
  largest force 325.2 meV/Å
point 2
DAV:  39    -0.112177266486E+04   -0.29402E-05   -0.29334E-05  4088   0.179E-02
   1 F= -.11217727E+04 E0= -.11217727E+04  d E =-.706884E-42  mag=    28.0000
  in kB      -1.55481    -0.62118   -29.97511     0.24513     0.36562     0.16108
  largest force 75.2 meV/Å
point 3
DAV:  38    -0.112175475131E+04   -0.26367E-05   -0.20804E-05  4040   0.236E-02
   1 F= -.11217548E+04 E0= -.11217548E+04  d E =-.153905E-31  mag=    28.0000
  in kB      -1.23322    -1.23083   -24.94026    -0.13867    -0.15650    -0.53980
  largest force 317.6 meV/Å
point 4
DAV:  38    -0.112179707716E+04   -0.22312E-05   -0.17264E-05  3856   0.159E-02
   1 F= -.11217971E+04 E0= -.11217971E+04  d E =-.485369E-26  mag=    28.0000
  in kB      -1.17426    -1.14942   -28.50200     0.05973     0.05987    -0.10112
  largest force 59.3 meV/Å
point 5
DAV:  42    -0.112179708953E+04   -0.22882E-05   -0.23369E-05  4792   0.166E-02
   1 F= -.11217971E+04 E0= -.11217971E+04  d E =-.164239E-44  mag=    28.0000
  in kB      -1.16041    -1.13798   -28.49858     0.06125     0.05658    -0.09638
  largest force 60.6 meV/Å
point 6
DAV:  34    -0.112181141650E+04   -0.21956E-05   -0.21968E-05  3936   0.202E-02
   1 F= -.11218114E+04 E0= -.11218114E+04  d E =-.141234E-31  mag=    28.0000
  in kB      -1.17047    -1.10442   -26.43802    -0.00877    -0.02820    -0.08596
  largest force 35.3 meV/Å
point 7
DAV:  25    -0.112181245699E+04   -0.23190E-05   -0.24390E-05  3744   0.179E-02
   1 F= -.11218125E+04 E0= -.11218125E+04  d E =-.637365E-28  mag=    28.0000
  in kB      -1.15239    -1.12440   -26.69338    -0.00476    -0.01986     0.00919
  largest force 43.1 meV/Å
point 8
DAV:  24    -0.112181261293E+04   -0.25284E-05   -0.27483E-05  3704   0.175E-02
   1 F= -.11218126E+04 E0= -.11218126E+04  d E =-.155468E-24  mag=    28.0000
  in kB      -1.14510    -1.14721   -26.66534     0.00503    -0.01135     0.05773
  largest force 50.0 meV/Å
point 9
DAV:  21    -0.112181255908E+04   -0.26511E-05   -0.25768E-05  3704   0.190E-02
   1 F= -.11218126E+04 E0= -.11218126E+04  d E =-.121589E-22  mag=    28.0000
  in kB      -1.13642    -1.12027   -26.67774     0.00530    -0.02494     0.01645
  largest force 34.5 meV/Å
point 10
DAV:  42    -0.112181257743E+04    0.92846E-06   -0.23573E-05  4936   0.196E-02
   1 F= -.11218126E+04 E0= -.11218126E+04  d E =-.563326E-41  mag=    28.0000
  in kB      -1.29672    -1.28350   -26.83616     0.00475    -0.02742     0.01268
  largest force 7.2 meV/Å
point 11
DAV:  22    -0.112181265207E+04    0.51671E-06   -0.20154E-05  3912   0.168E-02
   1 F= -.11218127E+04 E0= -.11218127E+04  d E =-.915768E-37  mag=    28.0000
  in kB      -1.03392    -0.98553   -26.65050     0.01274     0.01540    -0.02387
  largest force 41.1 meV/Å
point 12
DAV:  35    -0.112181262598E+04   -0.17361E-05   -0.17943E-05  6555   0.175E-02
   1 F= -.11218126E+04 E0= -.11218126E+04  d E =-.891612E-42  mag=    28.0000
  in kB      -1.06165    -1.01323   -26.65091     0.01185    -0.00446    -0.00730
  largest force 6.2 meV/Å
```

The last point's cell, positions and forces are:

```
  volume of cell :     1988.13
      direct lattice vectors                 reciprocal lattice vectors
     6.523462500  0.064018200  0.112981300     0.152820333  0.017518992  0.017354667
    -1.737048500 15.123858000  0.028902300    -0.000717573  0.066030601  0.004017489
    -2.138350700 -1.245381300 20.086889900    -0.000858525 -0.000193547  0.049680321

 POSITION                                       TOTAL-FORCE (eV/Angst)
 -----------------------------------------------------------------------------------
     -1.52201      7.84781     17.48609         0.000433     -0.000145      0.000219
      3.84654      4.19608     17.54872         0.000171     -0.000438     -0.000383
     -0.01582     13.51037      2.72326        -0.000824     -0.000102      0.000366
      2.66911      0.45464     17.49653         0.000179     -0.000274     -0.000171
     -1.66297      3.90286     14.98318         0.000530     -0.001163     -0.001212
      0.67245      9.13283     18.21349         0.000857     -0.000091      0.000358
      3.06257      6.20415      5.22590        -0.000631      0.000959      0.000566
      1.87300      4.56985      1.82043        -0.001042      0.000037      0.000433
      1.83963      5.01957     13.03414        -0.000483      0.000836     -0.000357
      2.80394      6.21842      9.04677        -0.000134     -0.000266      0.000288
      1.69380      2.81863     16.79248        -0.000671     -0.000042     -0.001122
      1.07721     11.20103      3.45057        -0.000305     -0.000365      0.001005
      2.90234      4.46689     20.07442        -0.000229     -0.000214      0.000215
     -1.38253      3.93312     11.22608         0.000197     -0.000143     -0.000206
     -0.43073      5.20888      7.20676         0.000355      0.000545     -0.000148
     -0.54473      7.54884     14.97002         0.001734      0.000033     -0.000321
     -0.53427      5.49940     18.21977         0.000976     -0.000600      0.000176
      4.39763     10.16294      5.38126        -0.001200      0.000074      0.000249
      3.08178      8.46023      1.96428        -0.001114     -0.000122     -0.000084
      2.93976      8.45182     12.81722        -0.000429      0.000976      0.000331
     -2.22894     10.39212      9.42809         0.000498      0.000190      0.000467
      2.83990      6.55375     16.82662        -0.000438     -0.000050     -0.001276
     -0.16341      7.29768      3.40360        -0.000510      0.000067      0.001230
     -2.42280      8.17660     20.02603        -0.000429     -0.000156      0.000205
     -0.42183      7.30107     10.80592        -0.000048      0.000001     -0.000730
      0.94249      9.36529      7.51776         0.000399     -0.000880     -0.000353
      0.78893     11.54596     14.95273         0.000442     -0.000938     -0.000863
     -1.69338      1.75774     18.09641         0.000941     -0.000523      0.000423
     -1.05293     13.74229      5.15527        -0.000654      0.000916      0.000776
      4.37769     12.27949      1.95058        -0.001324     -0.000064      0.000193
     -2.21660     12.50024     12.97087        -0.000144     -0.000326     -0.000291
     -1.34318     13.78054      8.95836         0.000197      0.000142      0.000299
     -2.54106     10.18936     16.74794        -0.000140      0.000023     -0.001201
      5.18647      3.53916      3.45861        -0.000559     -0.000100      0.001415
      1.00191     13.23409      0.20042        -0.000206     -0.000330      0.000215
      1.03194     11.64019     11.24428         0.000485     -0.000125     -0.000730
      1.97315     12.80028      7.27569         0.001054     -0.000257     -0.000366
      3.57176      0.06512     14.93865         0.001186     -0.000190     -0.000379
      1.99810     13.27350     18.29326         0.000975     -0.000407     -0.000077
      1.99152      2.54115      5.30596        -0.001265     -0.000209      0.000362
      0.67636      0.69394      1.92876        -0.001237      0.000073     -0.000153
      0.50844      0.76168     12.74741        -0.000454     -0.000248     -0.000105
      1.85898      2.84591      9.44467         0.000268     -0.000356      0.000395
      0.48141     -0.83912     16.73570        -0.000254     -0.000237     -0.001458
      2.15239     14.81001      3.49651        -0.000013     -0.000022      0.000932
      1.72665      0.67367     20.05183        -0.000428     -0.000153      0.000236
      3.71126     -0.17029     10.92882         0.000708      0.000247      0.000051
      5.06878      1.84795      7.54949         0.000705      0.000143      0.000081
     -1.15759     10.01738     12.10503         0.000679      0.001183     -0.001353
     -1.45347      7.70641      8.13848        -0.000503     -0.001058      0.001479
      2.86425      2.48501     12.16335         0.000199      0.000425     -0.000506
      2.70483      0.18176      8.20984         0.000496      0.000141      0.002034
     -2.07116      6.04504     12.97520         0.004015      0.002411      0.003996
      3.48686      4.13829      7.26785        -0.003794      0.001224     -0.003745
     -0.62271     11.66730      7.23261        -0.001107      0.002092     -0.003363
     -0.29604     11.72986     17.58985         0.003590     -0.001275      0.000007
      4.11920      5.97802      2.63951        -0.000641     -0.000100      0.000672
     -1.14779      9.75819      2.61410        -0.000803     -0.000278      0.000508
      0.32877     13.64347     13.02988         0.000514     -0.000320      0.000326
      2.93071      2.14322      2.63622        -0.000769     -0.000171      0.000448
 -----------------------------------------------------------------------------------
    total drift:                               -0.002584     -0.000385      0.012506
```

The levels, in eV, are:

```
on the mesh  k = 0.0000 0.0000 0.0000  spin 1  highest filled 0.8523  lowest empty 2.5963
on the mesh  k = 0.3333 0.5000 0.0000  spin 1  highest filled 0.7393  lowest empty 2.4930
```

The gap is 2.4930 − 0.8523 = 1.6407 eV.

Step 4:

```
point 1
DAV:  41    -0.112004023569E+04   -0.98698E-07   -0.26060E-05  4992   0.167E-02
   1 F= -.11200402E+04 E0= -.11200402E+04  d E =-.103749E-11  mag=    28.0000
  in kB      -8.33295    -7.95218   -45.92503     0.50026    -0.73409     1.89932
  largest force 306.3 meV/Å
point 2
DAV:  40    -0.112039001652E+04   -0.23675E-05   -0.15940E-05  4040   0.208E-02
   1 F= -.11203900E+04 E0= -.11203900E+04  d E =-.162677E-20  mag=    28.0000
  in kB      -1.77984    -0.95887   -35.22664     0.14427     0.08276     0.27793
  largest force 77.4 meV/Å
point 3
DAV:  38    -0.112047810397E+04   -0.25931E-05   -0.28156E-05  3848   0.188E-02
   1 F= -.11204781E+04 E0= -.11204781E+04  d E =-.389025E-28  mag=    28.0000
  in kB      -1.38808    -1.31221   -29.68301    -0.30699    -0.14571     0.13012
  largest force 189.3 meV/Å
point 4
DAV:  41    -0.112047810943E+04   -0.27930E-05   -0.28756E-05  4832   0.173E-02
   1 F= -.11204781E+04 E0= -.11204781E+04  d E =-.245685E-45  mag=    28.0000
  in kB      -1.39059    -1.31446   -29.68597    -0.30619    -0.14540     0.13053
  largest force 188.8 meV/Å
point 5
DAV:  30    -0.112057407133E+04   -0.25040E-05   -0.23847E-05  4072   0.187E-02
   1 F= -.11205741E+04 E0= -.11205741E+04  d E =-.629000E-44  mag=    28.0000
  in kB      -1.09811    -1.52413   -28.09656    -0.22122     0.03038     0.01463
  largest force 144.8 meV/Å
point 6
DAV:  30    -0.112057406560E+04   -0.80926E-05   -0.17273E-04  7785   0.582E-02
   1 F= -.11205741E+04 E0= -.11205741E+04  d E =-.179863E-45  mag=    27.9996
  in kB      -1.06118    -1.43228   -28.03146    -0.20034     0.03252     0.01189
  largest force 146.6 meV/Å
point 7
DAV:  29    -0.112067522630E+04    0.16703E-06   -0.90979E-06  4245   0.169E-02
   1 F= -.11206752E+04 E0= -.11206752E+04  d E =-.144673E-11  mag=    28.0000
  in kB      -1.21403    -1.83972   -26.29217    -0.28290     0.05426     0.15654
  largest force 177.0 meV/Å
point 8
DAV:  29    -0.112079235412E+04   -0.15463E-05   -0.82979E-06  4350   0.178E-02
   1 F= -.11207924E+04 E0= -.11207924E+04  d E =-.940204E-11  mag=    28.0000
  in kB      -1.27944    -2.18970   -24.53346    -0.32649     0.02391     0.19405
  largest force 199.7 meV/Å
point 9
DAV:  25    -0.112092916239E+04   -0.14191E-05   -0.18468E-05  4965   0.196E-02
   1 F= -.11209292E+04 E0= -.11209292E+04  d E =-.669671E-30  mag=    28.0000
  in kB      -1.06972    -2.21127   -22.82603    -0.29866     0.00246     0.09961
  largest force 184.8 meV/Å
point 10
DAV:  78    -0.112092919266E+04    0.23177E-05   -0.13798E-05  6450   0.193E-02
   1 F= -.11209292E+04 E0= -.11209292E+04  d E =-.813013E-32  mag=    28.0000
  in kB      -1.12778    -2.27375   -22.87313    -0.30645     0.00803     0.10657
  largest force 181.2 meV/Å
point 11
DAV:  24    -0.112107528777E+04   -0.19495E-05   -0.22516E-05  4320   0.181E-02
   1 F= -.11210753E+04 E0= -.11210753E+04  d E =-.317905E-50  mag=    28.0000
  in kB      -1.09902    -1.98937   -21.60654    -0.26991     0.15878     0.00355
  largest force 159.9 meV/Å
point 12
DAV:  24    -0.112120443386E+04   -0.27323E-05   -0.27413E-05  4305   0.127E-02
   1 F= -.11212044E+04 E0= -.11212044E+04  d E =-.167466E-27  mag=    28.0000
  in kB      -1.08447    -1.73548   -20.57115    -0.17739     0.13372    -0.12773
  largest force 104.8 meV/Å
point 13
DAV:  28    -0.112131676309E+04   -0.11930E-05   -0.18282E-05  4515   0.217E-02
   1 F= -.11213168E+04 E0= -.11213168E+04  d E =-.634724E-12  mag=    28.0000
  in kB      -1.11160    -1.35895   -19.68990    -0.09155     0.13210    -0.18065
  largest force 94.0 meV/Å
point 14
DAV:  28    -0.112142473170E+04   -0.26288E-05   -0.26625E-05  4470   0.146E-02
   1 F= -.11214247E+04 E0= -.11214247E+04  d E =-.141779E-16  mag=    28.0000
  in kB      -1.26335    -1.41520   -18.29118    -0.13377     0.12860    -0.02765
  largest force 86.2 meV/Å
point 15
DAV:  27    -0.112150160324E+04   -0.22670E-05   -0.22347E-05  4230   0.141E-02
   1 F= -.11215016E+04 E0= -.11215016E+04  d E =-.175427E-24  mag=    28.0000
  in kB      -1.35339    -1.60460   -16.93303    -0.20516     0.12222     0.14400
  largest force 130.4 meV/Å
point 16
DAV:  27    -0.112158003773E+04   -0.21743E-05   -0.23038E-05  4035   0.169E-02
   1 F= -.11215800E+04 E0= -.11215800E+04  d E =-.527520E-28  mag=    28.0000
  in kB      -1.26351    -1.65580   -15.66647    -0.24114     0.07294     0.26743
  largest force 160.7 meV/Å
point 17
DAV:  24    -0.112164846611E+04   -0.25905E-05   -0.22199E-05  4230   0.138E-02
   1 F= -.11216485E+04 E0= -.11216485E+04  d E =-.495372E-23  mag=    28.0000
  in kB      -0.64315    -1.17297   -14.35749    -0.21139    -0.04406     0.22028
  largest force 147.3 meV/Å
point 18
DAV:  25    -0.112172400562E+04   -0.23440E-05   -0.23305E-05  4275   0.143E-02
   1 F= -.11217240E+04 E0= -.11217240E+04  d E =-.910393E-35  mag=    28.0000
  in kB      -0.79116    -1.43158   -13.19675    -0.17229    -0.10212     0.22815
  largest force 150.8 meV/Å
point 19
DAV:  51    -0.112172400195E+04   -0.20043E-05   -0.24408E-05  5355   0.185E-02
   1 F= -.11217240E+04 E0= -.11217240E+04  d E =-.299067E-13  mag=    28.0000
  in kB      -0.80174    -1.44505   -13.20507    -0.17401    -0.10231     0.22909
  largest force 150.7 meV/Å
point 20
DAV:  28    -0.112183180269E+04   -0.22111E-05   -0.22296E-05  4500   0.153E-02
   1 F= -.11218318E+04 E0= -.11218318E+04  d E =-.159589E-12  mag=    28.0000
  in kB      -1.20218    -1.37560   -12.17923    -0.20647     0.14908     0.11911
  largest force 73.9 meV/Å
point 21
DAV:  27    -0.112189314965E+04   -0.20205E-05   -0.19106E-05  4470   0.164E-02
   1 F= -.11218931E+04 E0= -.11218931E+04  d E =-.443140E-45  mag=    28.0000
  in kB      -1.13473    -1.16395   -11.36959    -0.05658     0.09532     0.00013
  largest force 57.0 meV/Å
point 22
DAV:  28    -0.112193112463E+04   -0.12730E-05   -0.19136E-05  4440   0.146E-02
   1 F= -.11219311E+04 E0= -.11219311E+04  d E =-.379348E-12  mag=    28.0000
  in kB      -1.30162    -1.26110   -10.88692    -0.03006     0.09283     0.07983
  largest force 99.9 meV/Å
```

The last point's cell, positions and forces are:

```
  volume of cell :     2007.18
      direct lattice vectors                 reciprocal lattice vectors
     6.541969040 -0.052173644  0.133156821     0.152698729  0.020616143  0.015960614
    -2.012921039 14.678197903  0.298400275     0.000490009  0.068142078  0.002625456
    -2.074346376 -0.788988454 20.864858715    -0.000981511 -0.001106108  0.047788069

 POSITION                                       TOTAL-FORCE (eV/Angst)
 -----------------------------------------------------------------------------------
     -1.44469      8.01549     18.52520         0.002898      0.005469      0.001105
      3.98434      4.34915     18.53374         0.000940     -0.005831     -0.000906
     -0.42142     13.11782      2.87199        -0.001288      0.000877     -0.005274
      2.87353      0.76509     18.43161         0.002742      0.003429     -0.000656
     -1.44010      4.12631     16.03923         0.000529      0.004832     -0.001544
      0.72607      9.21324     19.39489        -0.001497     -0.001535     -0.002660
      2.75095      6.02075      5.15784        -0.000297     -0.007611      0.007076
      1.65284      4.41232      1.73102         0.002320     -0.002332     -0.000316
      1.85360      5.17957     14.25661         0.014951     -0.001640     -0.006058
      2.96137      5.91953      8.87259        -0.001958     -0.005666      0.016401
      1.83520      3.07525     17.71430         0.003016      0.003976      0.000334
      0.67238     10.84621      3.75982        -0.000568     -0.001825      0.000538
      2.87236      4.66438     20.95633         0.000585      0.000264     -0.000416
     -1.61360      4.36419     12.32232        -0.004784      0.010055     -0.009308
     -0.54399      4.98312      6.97190        -0.001523     -0.007356      0.013981
     -0.31520      7.76295     16.15822        -0.006894      0.002257     -0.002911
     -0.45700      5.70520     19.31049        -0.000719     -0.001170     -0.000299
      3.89668      9.72070      5.31692         0.002985     -0.001585      0.013930
      2.77737      8.15847      1.93407         0.003550      0.000036      0.003567
      3.00565      8.78769     14.38932         0.002834     -0.032672     -0.012010
      4.20691      9.62293      9.12609         0.003040      0.002916      0.006153
      2.97870      6.66529     17.66055        -0.004100     -0.000239      0.001132
     -0.41863      7.07516      3.46634        -0.003636     -0.002917     -0.003301
     -2.52794      8.33440     20.96260         0.000208      0.000626      0.002130
     -0.55827      7.95798     12.41413        -0.008130     -0.009544     -0.005799
      0.54496      8.70774      7.02154        -0.021906      0.002881      0.028694
      0.86515     11.51715     16.16964        -0.016586      0.006231     -0.006665
     -1.53662      2.10113     19.14804         0.000013     -0.000128      0.000411
     -1.53439     13.39445      5.22927         0.002725     -0.005108      0.000483
      4.01281     11.83369      2.02112         0.004341     -0.000803      0.001261
     -2.35621     12.54427     14.43907         0.075223      0.031222     -0.057822
     -1.34316     13.29148      8.93149         0.010126     -0.004999      0.007852
     -2.54451     10.29421     17.77786        -0.000012     -0.006947      0.013451
      4.96351      3.36625      3.61783        -0.005414     -0.005013     -0.000043
      0.71251     12.78017      0.46337        -0.001622     -0.002340      0.001125
      0.62402     11.74907     12.50689         0.012525      0.023295     -0.008348
      1.72611     12.29289      7.22461        -0.002591     -0.008126      0.004121
      3.92117      0.42875     16.03415         0.000736     -0.000062      0.005985
      1.93937     13.18049     19.56647        -0.003357     -0.000538     -0.001647
      1.63254      2.40039      5.10205        -0.001557     -0.003883      0.001198
      0.51023      0.69073      1.76333         0.001872     -0.003273     -0.000204
      0.75289      1.41757     14.12433         0.026597     -0.008032     -0.016710
      1.91566      2.32209      8.91457        -0.005262     -0.005285      0.007318
      0.69762     -0.45974     17.49375         0.005236      0.006009      0.002213
      1.75734     14.31269      3.71715        -0.005143     -0.003248     -0.000816
      1.76757      0.98710     20.88449        -0.002715      0.002280     -0.000397
      3.76304      0.55518     12.34305        -0.038651     -0.009472     -0.001128
      4.80818      1.34894      6.96956        -0.012149     -0.010692      0.009911
     -2.00644     10.43416     12.50398        -0.008737      0.035057      0.023257
     -0.92179      7.14134      8.84182        -0.005022     -0.005263     -0.018722
      2.29518      3.03251     12.38264         0.001149     -0.004408      0.016620
      3.32716     -0.21985      8.77526        -0.002240      0.001281     -0.010551
     -2.08043      6.37288     14.33573         0.003728      0.001170     -0.002407
      3.36671      3.83141      6.91165         0.004066      0.019068     -0.000818
     -0.89766     11.18960      6.99395         0.008175      0.009698     -0.014663
     -0.32080     11.72822     18.71368        -0.000918     -0.013793      0.001022
      3.88100      5.74598      2.64991        -0.000937     -0.001069     -0.004125
     -1.48628      9.47742      2.67898         0.000687     -0.006452     -0.006980
      0.20897     13.70405     14.50979        -0.023007      0.021939      0.013887
      2.75208      2.03687      2.58446        -0.004577     -0.004012     -0.001651
 -----------------------------------------------------------------------------------
    total drift:                               -0.003221      0.050505      0.008072
```

The levels, in eV, are:

```
on the mesh  k = 0.3333 0.5000 0.0000  spin 1  highest filled 0.0532  lowest empty 2.4933
```

The gap is 2.4933 − 0.0532 = 2.4401 eV.

The table follows the longest of each kind of bond that the unstrained crystal has, which are the contacts within 1.2 times an atom's nearest distance and under 1 Å longer than the sum of the covalent radii, or else under 1.1 times that sum, counting only a cation's distances to anions. Together, the steps are:

| strain (%) | stress (GPa) | energy (meV/atom) | volume (Å³/atom) | space group | gap on the mesh (eV) | cell's moment (μB) | largest atom's moment (μB) | longest Gd–Br (Å) | longest Ho–Br (Å) | longest Sc–Br (Å) | longest Sn–Br (Å) |
| --- | --- | --- | --- | --- | --- | --- | --- | --- | --- | --- | --- |
| 0.00 | -0.005 | 0.00 | 30.738 | P1 | 1.978 | 28.00 | 7.03 | 3.029 | 3.009 | 2.688 | 3.400 |
| 4.00 | 1.526 | 6.00 | 31.458 | P1 | 1.930 | 28.00 | 7.04 | 3.127 | 3.093 | 2.698 | 3.438 |
| 8.16 | 2.005 | 21.76 | 32.192 | P1 | 1.700 | 28.00 | 7.04 | 3.863 | 3.924 | 2.712 | 3.650 |
| 12.49 | 2.546 | 39.95 | 33.136 | P1 | 1.641 | 28.00 | 7.04 | 4.397 | 4.404 | 2.740 | 4.004 |
| 17.01 | 0.971 | 37.97 | 33.453 | P1 | 2.440 | 28.00 | 7.03 | 5.808 | 5.805 | 2.700 | 4.902 |

At step 4 the atoms were still moving when the relaxation stopped, with a force of 100 meV/Å, so that row is no relaxed state. In the relaxed steps the other five stresses stay within 0.012 GPa of the unstrained cell's. The first step's rise in stress over its strain is 38.3 GPa, where the elastic tensor, calculated separately, gives 41.2 for a very small one. The work of a step is the mean of stress times volume at its two ends, times its logarithmic strain, summed over the components. Up to step 3 that comes to 37.9 meV per atom, against a rise in energy of 39.9.

The stress was at its highest in the last relaxed step, and the next step did not settle, so that stress, 2.55 GPa at a strain of 12.5%, is only a lower bound on this path's strength.

### The shear on (0 0 −1) along [1 0 0]

In Cartesian axes the plane's normal is (0.00, 0.00, -1.00), and the side that it faces slides along (1.00, 0.00, 0.00). Each step adds a strain of 5.3% to the last cell.

Step 1:

```
point 1
DAV:  40    -0.112407542972E+04   -0.18896E-05   -0.27013E-05  4920   0.192E-02
   1 F= -.11240754E+04 E0= -.11240754E+04  d E =-.154990E-40  mag=    28.0000
  in kB      -1.19552    -1.25918    -0.92534    -0.00204    -0.01615     4.22854
  largest force 15.9 meV/Å
point 2
DAV:  47    -0.112407654423E+04   -0.10939E-05   -0.62325E-06  4424   0.175E-02
   1 F= -.11240765E+04 E0= -.11240765E+04  d E =-.170778E-23  mag=    28.0000
  in kB      -1.23503    -1.18512    -1.26275    -0.00225     0.01592     4.33113
  largest force 46.8 meV/Å
point 3
DAV:  34    -0.112407654564E+04   -0.25362E-05   -0.23249E-05  6855   0.192E-02
   1 F= -.11240765E+04 E0= -.11240765E+04  d E =-.346037E-24  mag=    28.0000
  in kB      -1.22194    -1.19020    -1.23082     0.00287     0.01242     4.33192
  largest force 3.1 meV/Å
```

The last point's cell, positions and forces are:

```
  volume of cell :     1846.03
      direct lattice vectors                 reciprocal lattice vectors
     6.730424900 -0.009271200 -0.004754100     0.148626424  0.018862400  0.030312947
    -1.963069400 15.359475400  0.067542900     0.000092884  0.065098275  0.004544929
    -3.484556100 -1.241790700 17.857724700     0.000039216 -0.000241198  0.055989055

 POSITION                                       TOTAL-FORCE (eV/Angst)
 -----------------------------------------------------------------------------------
     -2.68187      7.92827     15.45148         0.001071      0.000904      0.000778
      2.87848      4.17209     15.42234        -0.000042      0.000111      0.000416
     -0.42822     13.77005      2.52255        -0.000678     -0.000665     -0.000116
      1.68994      0.38091     15.40183        -0.000101      0.000086     -0.001316
     -2.59631      3.95989     13.12483         0.000102      0.000434     -0.000184
     -0.52359      9.28165     16.21620        -0.000008      0.000352      0.000171
      2.66646      6.27076      4.84179         0.000144      0.000956      0.000361
      1.74173      4.64542      1.53069         0.000059     -0.000149      0.000773
      0.93409      4.91508     11.39337        -0.000586      0.001088     -0.000826
      2.35714      6.41218      8.34691        -0.000080      0.000255     -0.000304
      0.78303      2.75303     14.54660        -0.000394      0.000421     -0.000779
      0.63874     11.44928      3.28516        -0.000330     -0.000786      0.001499
      1.66656      4.51330     17.76721         0.000211     -0.000575      0.000794
     -2.27583      3.85349      9.61661         0.000148     -0.000111     -0.000361
     -0.86847      5.35162      6.54221         0.000574     -0.000438     -0.000777
     -1.51145      7.48775     13.13226         0.000210     -0.000221     -0.000283
     -1.76524      5.58417     16.31385         0.000323     -0.000278      0.000386
      3.97121     10.45467      4.86463         0.000256      0.000021     -0.000524
      2.90465      8.54042      1.68521        -0.000503     -0.000229      0.000286
      2.09534      8.58190     11.28560         0.000163     -0.000065     -0.000370
      3.60610     10.45210      8.35983         0.001066     -0.000536     -0.000753
      1.91164      6.54176     14.61958        -0.000336     -0.000155     -0.000912
     -0.58446      7.53951      3.33233        -0.000202      0.000252      0.000170
     -3.85584      8.34818     17.80350         0.000224     -0.000121      0.001091
     -1.13233      7.49647      9.63964        -0.000595      0.000598      0.000138
      0.38233      9.37351      6.66425        -0.000257      0.000784     -0.001079
     -0.12020     11.72769     13.06168        -0.000434     -0.000018      0.001094
     -2.90038      1.79945     16.15832        -0.000437      0.000525      0.000963
     -1.65753     13.97579      4.84183         0.000175     -0.000747     -0.000093
      4.19993     12.44023      1.57131         0.000445      0.000469     -0.001932
     -3.32562     12.63101     11.46769        -0.000814      0.000104     -0.000699
     -1.98568     14.09671      8.37554         0.000282      0.000145     -0.000722
     -3.65917     10.26160     14.57956        -0.000089     -0.000223      0.000045
      5.00757      3.62570      3.24390        -0.000233      0.000449      0.000676
      0.75571     13.47992      0.15062         0.001444      0.000161     -0.000000
      0.11336     11.55960      9.62630         0.000459     -0.000124      0.000371
      1.52799     13.02573      6.58150         0.000380     -0.001094      0.000069
      2.79826     -0.14267     13.06447         0.000903     -0.000422      0.000048
      0.73165     13.44633     16.34815         0.000639      0.000027      0.000066
      1.59877      2.74860      4.84031         0.000103      0.000594     -0.000125
      0.51096      0.74151      1.70345         0.000013     -0.000136      0.001272
     -0.28103      0.85037     11.24015         0.000385     -0.000030     -0.000682
      1.21337      2.75911      8.31803         0.000606     -0.000494     -0.000799
     -0.49534     -0.92259     14.63204         0.000098     -0.000576      0.000052
      1.70829     15.10417      3.38584         0.000300      0.000417      0.001968
      0.51935      0.71225     17.77830        -0.001170      0.000260      0.000179
      3.20902     -0.20109      9.60950        -0.000741      0.000175      0.000458
      4.73209      1.68022      6.63752        -0.001270      0.000148     -0.001743
     -2.19277     10.05435     11.01063         0.000021     -0.000484      0.000416
     -2.05078      7.89795      6.97857         0.000853      0.000142      0.000789
      2.11942      2.35693     10.98765        -0.000449     -0.000726      0.000932
      2.30645      0.21796      6.93117         0.000637     -0.000156     -0.000549
      3.47576      6.11803     11.12348        -0.000106      0.000249     -0.000947
      3.31997      4.13375      6.84176        -0.001243      0.000201      0.001321
     -1.01678     11.82496      6.86026         0.000152      0.000030      0.001436
     -1.49356     11.87659     15.51230        -0.002179     -0.000042     -0.002201
      3.96193      6.06753      2.40236         0.000230      0.000065      0.000476
     -1.56240      9.98257      2.41747        -0.001026      0.000471     -0.000775
     -0.84041     13.81389     11.09616         0.000235     -0.000050     -0.000452
      2.76733      2.20922      2.38434         0.001394     -0.001245      0.000808
 -----------------------------------------------------------------------------------
    total drift:                               -0.001529      0.000989      0.004684
```

The levels, in eV, are:

```
on the mesh  k = 0.0000 0.0000 0.0000  spin 1  highest filled 1.1616  lowest empty 3.1692
on the mesh  k = 0.3333 0.5000 0.0000  spin 1  highest filled 0.9947  lowest empty 3.1263
```

The gap is 3.1263 − 1.1616 = 1.9647 eV.

Step 2:

```
point 1
DAV:  41    -0.112369380837E+04   -0.23841E-05   -0.24218E-05  4896   0.173E-02
   1 F= -.11236938E+04 E0= -.11236938E+04  d E =-.807178E-33  mag=    28.0000
  in kB      -0.87204    -0.95382    -0.80282    -0.03429    -0.04129     7.78438
  largest force 15.3 meV/Å
point 2
DAV:  19    -0.112369560271E+04   -0.21233E-05   -0.25286E-05  4576   0.197E-02
   1 F= -.11236956E+04 E0= -.11236956E+04  d E =-.119100E-23  mag=    28.0000
  in kB      -1.10484    -1.13520    -1.18171    -0.02071     0.00884     7.65798
  largest force 25.2 meV/Å
point 3
DAV:  35    -0.112369559950E+04   -0.21220E-05   -0.15762E-05  6015   0.168E-02
   1 F= -.11236956E+04 E0= -.11236956E+04  d E =-.120944E-34  mag=    28.0000
  in kB      -1.16289    -1.17742    -1.22807    -0.01317     0.01003     7.65704
  largest force 2.6 meV/Å
```

The last point's cell, positions and forces are:

```
  volume of cell :     1865.77
      direct lattice vectors                 reciprocal lattice vectors
     6.813711800 -0.038530100 -0.004881800     0.146899230  0.019261526  0.038278965
    -2.057338600 15.398678000  0.146801800     0.000370308  0.064949785  0.004230329
    -4.486661900 -1.133000100 17.788111500     0.000037259 -0.000530732  0.056192916

 POSITION                                       TOTAL-FORCE (eV/Angst)
 -----------------------------------------------------------------------------------
     -3.64940      8.05771     15.46125        -0.000161      0.000072     -0.000726
      1.99812      4.27193     15.41175         0.000053     -0.000242     -0.001273
     -0.57177     13.79675      2.56184        -0.000211      0.000175      0.000244
      0.79995      0.48118     15.36530         0.000653      0.000297      0.000209
     -3.43328      4.07861     13.17883        -0.000370      0.000003     -0.000000
     -1.51578      9.42637     16.26058         0.000121      0.000397      0.000208
      2.49522      6.26360      4.78348         0.000260     -0.000820     -0.000343
      1.72201      4.62766      1.50867         0.000301      0.000167     -0.000057
      0.33682      4.97778     11.26673         0.001553      0.000878     -0.000343
      1.93424      6.44708      8.26792         0.000686     -0.000409     -0.000561
     -0.06048      2.85156     14.46095         0.000144     -0.000159     -0.000151
      0.47203     11.48072      3.35830        -0.000560     -0.000124      0.000573
      0.70411      4.61199     17.72886        -0.000466      0.000509      0.000327
     -2.85189      3.92678      9.68486        -0.000711      0.000482      0.000275
     -1.26772      5.40443      6.65389        -0.001048     -0.000294     -0.000074
     -2.35061      7.59488     13.20066        -0.000737     -0.000153     -0.000356
     -2.75919      5.71885     16.35460        -0.000172      0.000335      0.000650
      3.79323     10.46525      4.82554         0.001130      0.000529     -0.000348
      2.86609      8.52697      1.68978         0.000143     -0.000129      0.000290
      1.50846      8.64833     11.16736         0.000365     -0.000263     -0.000286
      3.19048     10.48753      8.30415         0.000710     -0.000066     -0.000463
      1.06052      6.63597     14.57044         0.000394      0.000179     -0.000488
     -0.74356      7.57296      3.39802        -0.000879      0.000170      0.000302
     -4.90634      8.48489     17.78184        -0.000467      0.000581      0.000727
     -1.72317      7.57590      9.72559        -0.000993      0.000108      0.000216
     -0.03393      9.42422      6.80831        -0.000943     -0.000202     -0.001052
     -0.95248     11.85223     13.16314        -0.000641     -0.000146      0.000877
     -3.89031      1.92044     16.16733        -0.000284      0.000584      0.000018
     -1.91789     14.00553      4.82500         0.000459     -0.000727     -0.000084
      4.16453     12.43428      1.56646         0.000001     -0.000756      0.000115
     -4.02206     12.72045     11.38495         0.000934     -0.000044     -0.000375
     -2.50157     14.16469      8.33995         0.000600     -0.000667     -0.000966
     -4.59807     10.37541     14.53067         0.001005     -0.000048      0.000191
      4.94596      3.61624      3.28671        -0.000813     -0.000339      0.001004
      0.68071     13.51437      0.20771         0.000444      0.000524     -0.000510
     -0.46676     11.64316      9.73744        -0.000417      0.000504      0.000555
      1.11701     13.08020      6.73215        -0.000337     -0.000501      0.000307
      2.04011     -0.05950     13.08592        -0.000712     -0.000013      0.000131
     -0.28273     13.58942     16.41295        -0.001693     -0.000092      0.000152
      1.43698      2.74504      4.76655         0.001012      0.000860     -0.000433
      0.48274      0.73857      1.66490        -0.000244     -0.000243     -0.000172
     -0.87267      0.91354     11.07847         0.000824     -0.000161     -0.002464
      0.80455      2.79369      8.21842         0.000879     -0.000050     -0.000389
     -1.35620     -0.82090     14.52537         0.000240     -0.000633     -0.000298
      1.53908     15.12633      3.49063        -0.000306      0.000273      0.000228
     -0.44950      0.81562     17.71331        -0.000539      0.000282      0.000830
      2.69996     -0.15761      9.66029        -0.000599      0.000076     -0.000030
      4.40674      1.69277      6.74349        -0.000841     -0.000281      0.000418
     -2.85490     10.14035     11.00876        -0.000693      0.000085      0.000359
     -2.47641      7.95507      7.00836         0.001163      0.000852      0.000635
      1.53694      2.41053     10.94210        -0.000718     -0.000497      0.000420
      1.97079      0.23997      6.92602         0.001842      0.000791     -0.000053
      2.88283      6.17693     11.09418         0.000194     -0.000257     -0.000305
      2.99903      4.15481      6.85593        -0.000488      0.000158      0.001867
     -1.43176     11.88131      6.91703        -0.000264     -0.000433      0.001720
     -2.48510     12.01755     15.53048         0.000967      0.000278     -0.000507
      3.92506      6.05431      2.40835         0.000463     -0.000146     -0.000025
     -1.69599     10.00655      2.43303         0.000248     -0.000401     -0.000042
     -1.52764     13.90785     11.11539        -0.000271     -0.000250     -0.000239
      2.73950      2.19258      2.36759        -0.000206     -0.000604     -0.000432
 -----------------------------------------------------------------------------------
    total drift:                               -0.005216      0.004257     -0.006155
```

The levels, in eV, are:

```
on the mesh  k = 0.0000 0.0000 0.0000  spin 1  highest filled 1.1031  lowest empty 3.0674
on the mesh  k = 0.3333 0.5000 0.0000  spin 1  highest filled 0.9319  lowest empty 3.0450
```

The gap is 3.0450 − 1.1031 = 1.9419 eV.

Step 3:

```
point 1
DAV:  41    -0.112318096140E+04   -0.22900E-05   -0.26028E-05  4784   0.161E-02
   1 F= -.11231810E+04 E0= -.11231810E+04  d E =-.108150E-18  mag=    28.0000
  in kB      -0.38663    -0.76591    -0.81694    -0.14088     0.00242     8.79285
  largest force 18.4 meV/Å
point 2
DAV:  23    -0.112318845739E+04   -0.27875E-05   -0.29954E-05  4456   0.219E-02
   1 F= -.11231885E+04 E0= -.11231885E+04  d E =-.596296E-11  mag=    28.0000
  in kB      -0.95761    -1.10713    -1.16482    -0.06369     0.01862     8.00046
  largest force 17.0 meV/Å
point 3
DAV:  39    -0.112318845752E+04   -0.67949E-06   -0.20920E-05  5535   0.195E-02
   1 F= -.11231885E+04 E0= -.11231885E+04  d E =-.299460E-51  mag=    28.0000
  in kB      -0.98259    -1.11872    -1.17457    -0.06011     0.01769     7.99898
  largest force 7.6 meV/Å
point 4
DAV:  15    -0.112318895259E+04   -0.26701E-05   -0.21442E-05  5160   0.198E-02
   1 F= -.11231890E+04 E0= -.11231890E+04  d E =-.302223E-27  mag=    28.0000
  in kB      -1.08501    -1.15734    -1.18704    -0.01179    -0.00458     7.76605
  largest force 16.2 meV/Å
point 5
DAV:  16    -0.112318856515E+04   -0.20087E-05   -0.22199E-05  5250   0.181E-02
   1 F= -.11231886E+04 E0= -.11231886E+04  d E =-.596495E-23  mag=    28.0000
  in kB      -1.25903    -1.21357    -1.19923     0.03687    -0.00834     7.49879
  largest force 30.8 meV/Å
point 6
DAV:  14    -0.112318902641E+04   -0.12757E-05   -0.27700E-05  5385   0.175E-02
   1 F= -.11231890E+04 E0= -.11231890E+04  d E =-.936954E-22  mag=    28.0000
  in kB      -1.23641    -1.23681    -1.24491     0.00871     0.00546     7.70342
  largest force 19.2 meV/Å
point 7
DAV:  18    -0.112318870538E+04   -0.29315E-05   -0.24456E-05  3915   0.123E-02
   1 F= -.11231887E+04 E0= -.11231887E+04  d E =-.318841E-20  mag=    28.0000
  in kB      -1.25598    -1.19572    -1.20018     0.01222     0.01977     7.75191
  largest force 65.0 meV/Å
point 8
DAV:  17    -0.112318900069E+04   -0.20641E-05   -0.20388E-05  3855   0.115E-02
   1 F= -.11231890E+04 E0= -.11231890E+04  d E =-.835542E-20  mag=    28.0000
  in kB      -1.18439    -1.17389    -1.19040     0.00587     0.00284     7.73642
  largest force 26.7 meV/Å
point 9
DAV:  13    -0.112318895531E+04   -0.24964E-05   -0.24115E-05  3765   0.113E-02
   1 F= -.11231890E+04 E0= -.11231890E+04  d E =-.247783E-19  mag=    28.0000
  in kB      -1.19316    -1.16205    -1.18693     0.01327    -0.00085     7.74179
  largest force 47.1 meV/Å
point 10
DAV:  10    -0.112318900604E+04   -0.28410E-05   -0.29466E-05  4080   0.137E-02
   1 F= -.11231890E+04 E0= -.11231890E+04  d E =-.601825E-19  mag=    28.0000
  in kB      -1.17798    -1.15216    -1.17328     0.00471    -0.00532     7.75274
  largest force 20.4 meV/Å
point 11
DAV:  11    -0.112318898391E+04   -0.22057E-05   -0.21907E-05  3780   0.118E-02
   1 F= -.11231890E+04 E0= -.11231890E+04  d E =-.183449E-18  mag=    28.0000
  in kB      -1.17309    -1.16791    -1.20412     0.00345    -0.00256     7.76299
  largest force 40.1 meV/Å
point 12
DAV:   7    -0.112318900532E+04   -0.20900E-05   -0.29522E-05  5490   0.190E-02
   1 F= -.11231890E+04 E0= -.11231890E+04  d E =-.408009E-18  mag=    28.0000
  in kB      -1.25058    -1.19365    -1.21473     0.01248    -0.01256     7.76608
  largest force 17.4 meV/Å
point 13
DAV:  12    -0.112318891874E+04   -0.19080E-05   -0.21992E-05  4110   0.168E-02
   1 F= -.11231889E+04 E0= -.11231889E+04  d E =-.981408E-18  mag=    28.0000
  in kB      -1.20062    -1.19646    -1.21814     0.00735     0.00663     7.78409
  largest force 30.5 meV/Å
point 14
DAV:  14    -0.112318879517E+04   -0.29119E-05   -0.26469E-05  4020   0.149E-02
   1 F= -.11231888E+04 E0= -.11231888E+04  d E =-.166633E-17  mag=    28.0000
  in kB      -1.17074    -1.20023    -1.22179    -0.00830     0.00557     7.82683
  largest force 39.6 meV/Å
point 15
DAV:  12    -0.112318898227E+04   -0.29903E-05   -0.29773E-05  4140   0.156E-02
   1 F= -.11231890E+04 E0= -.11231890E+04  d E =-.349922E-17  mag=    28.0000
  in kB      -1.14066    -1.17268    -1.19220    -0.00360     0.01162     7.78706
  largest force 15.4 meV/Å
```

The last point's cell, positions and forces are:

```
  volume of cell :     1910.40
      direct lattice vectors                 reciprocal lattice vectors
     7.004497229 -0.098053053 -0.005401439     0.143082094  0.020072487  0.046276506
    -2.256758815 15.465807584  0.269349378     0.000908970  0.064725948  0.003758192
    -5.578099634 -0.946921915 17.657626201     0.000029903 -0.000981189  0.056589582

 POSITION                                       TOTAL-FORCE (eV/Angst)
 -----------------------------------------------------------------------------------
     -4.79035      8.27728     15.42511         0.001225      0.000044      0.000635
      1.04993      4.43006     15.34750        -0.002508      0.000583     -0.000890
     -0.74142     13.84033      2.64301         0.001599      0.000246      0.001270
     -0.15777      0.64105     15.26508         0.005141     -0.001994      0.000422
     -4.44277      4.27491     13.20235        -0.000118     -0.000259      0.001056
     -2.68506      9.65565     16.28091        -0.000415      0.000723      0.000635
      2.41305      6.25126      4.72964        -0.000109      0.000608     -0.000273
      1.78810      4.59770      1.48924        -0.000061      0.000005     -0.001460
     -0.28532      5.08033     11.03227        -0.000772     -0.000841      0.000860
      1.55435      6.50070      8.14334        -0.000455      0.001107      0.001104
     -0.96769      3.01125     14.30572         0.000616      0.000722      0.000205
      0.28052     11.52806      3.48675         0.000250      0.000158     -0.000367
     -0.31637      4.77597     17.63146         0.000414     -0.000202     -0.000210
     -3.55890      4.05815      9.77998        -0.000824      0.000598      0.000345
     -1.72742      5.49023      6.85118        -0.002376     -0.000598     -0.000433
     -3.35816      7.78509     13.24932        -0.000344      0.000067      0.000759
     -3.94148      5.94516     16.36211        -0.000725      0.000248      0.000286
      3.70429     10.46491      4.80249         0.000512     -0.000572     -0.000155
      2.91669      8.50231      1.70861        -0.000059     -0.000471     -0.000539
      0.89558      8.75302     10.97064        -0.000013     -0.000317      0.000867
      2.81351     10.53592      8.21344         0.001046     -0.000257      0.000178
      0.14957      6.78961     14.44970         0.000415     -0.000947      0.000140
     -0.92423      7.61344      3.49503        -0.000356      0.000419     -0.001057
     -6.11609      8.71731     17.71404        -0.000192     -0.000350     -0.000353
     -2.43344      7.71631      9.84804        -0.001185     -0.000072      0.000762
     -0.50547      9.51122      7.02940         0.000528     -0.000062     -0.000505
     -1.95436     12.05556     13.25861         0.000852      0.000317     -0.000738
     -5.06633      2.13339     16.13636        -0.000579     -0.000098      0.000297
     -2.19971     14.06096      4.83538         0.000795     -0.000310     -0.000795
      4.21853     12.40989      1.59552         0.000844     -0.000283     -0.000479
     -4.84563     12.88189     11.21349         0.000693     -0.000126      0.000530
     -3.07641     14.28023      8.27528         0.000704      0.000020     -0.000135
     -5.69681     10.58512     14.42608        -0.000133     -0.000797      0.000979
      4.96801      3.59226      3.35235        -0.000372      0.000105     -0.001139
      0.56316     13.56122      0.30731         0.000323     -0.000380     -0.001029
     -1.17292     11.78200      9.89016        -0.000143     -0.000296     -0.000100
      0.65066     13.16896      6.98282         0.000755     -0.000109     -0.000105
      1.21800      0.07995     13.06796        -0.000576      0.000779      0.000335
     -1.47785     13.82219     16.47472        -0.000371      0.000047      0.000510
      1.36219      2.73436      4.68728        -0.000469      0.000039      0.000138
      0.54023      0.72484      1.61760         0.000609      0.000015     -0.001112
     -1.48923      1.00947     10.81165         0.000468      0.000448      0.000377
      0.43048      2.83993      8.06157        -0.000969     -0.000528      0.000747
     -2.27551     -0.66750     14.33006         0.000082      0.001338      0.001044
      1.34505     15.16155      3.64803        -0.000111      0.000025     -0.000469
     -1.47874      0.97913     17.57940        -0.000002      0.000857     -0.000438
      2.18127     -0.08080      9.72264         0.000003      0.000171      0.000193
      4.13115      1.71752      6.91017        -0.001453      0.002060      0.000429
     -3.65697     10.29963     10.98836         0.001015     -0.000464     -0.001047
     -2.94938      8.04549      7.06107        -0.000839      0.000291      0.000231
      0.91900      2.50673     10.85208         0.000189     -0.000284      0.000501
      1.69443      0.26638      6.91941        -0.000377      0.000870      0.000074
      2.25686      6.27803     11.04052        -0.009938     -0.002799      0.002549
      2.73003      4.18163      6.87606        -0.014745      0.004055      0.001934
     -1.89652     11.97100      6.99598         0.011594     -0.005124      0.003931
     -3.64040     12.24321     15.52238         0.010761      0.001225     -0.009673
      3.96867      6.02814      2.43267        -0.000124      0.000184      0.000045
     -1.84834     10.04380      2.48516         0.000145     -0.000027      0.000042
     -2.34728     14.07097     11.12690        -0.000155      0.000167     -0.000689
      2.79207      2.16395      2.36299         0.000291      0.000025     -0.000219
 -----------------------------------------------------------------------------------
    total drift:                               -0.002980     -0.002245      0.003841
```

The levels, in eV, are:

```
on the mesh  k = 0.0000 0.0000 0.0000  spin 1  highest filled 0.9550  lowest empty 2.8711
on the mesh  k = 0.3333 0.5000 0.0000  spin 1  highest filled 0.7707  lowest empty 2.8703
```

The gap is 2.8703 − 0.9550 = 1.9153 eV.

Step 4:

```
point 1
DAV:  40    -0.112228616160E+04   -0.24875E-05   -0.29271E-05  4960   0.195E-02
   1 F= -.11222862E+04 E0= -.11222862E+04  d E =-.365011E-42  mag=    28.0000
  in kB       1.94516     1.73215    -4.13668     0.95607    -0.20299    20.61434
  largest force 314.3 meV/Å
point 2
DAV:  30    -0.112263437458E+04   -0.28645E-05   -0.28601E-05  4464   0.235E-02
   1 F= -.11226344E+04 E0= -.11226344E+04  d E =-.739235E-11  mag=    28.0000
  in kB       0.33768    -0.65003    -1.07688    -0.14082     0.42707    10.95431
  largest force 74.3 meV/Å
point 3
DAV:  35    -0.112263437976E+04   -0.15934E-05   -0.14059E-05  6030   0.169E-02
   1 F= -.11226344E+04 E0= -.11226344E+04  d E =-.364507E-51  mag=    28.0000
  in kB       0.33509    -0.65190    -1.07972    -0.14243     0.42710    10.95734
  largest force 60.6 meV/Å
point 4
DAV:  25    -0.112269033191E+04   -0.20587E-05   -0.21583E-05  4635   0.138E-02
   1 F= -.11226903E+04 E0= -.11226903E+04  d E =-.255547E-26  mag=    28.0000
  in kB      -0.43536    -1.08368    -1.28704    -0.24191     0.11444     9.15894
  largest force 23.4 meV/Å
point 5
DAV:  23    -0.112271709792E+04   -0.27297E-05   -0.25868E-05  4800   0.143E-02
   1 F= -.11227171E+04 E0= -.11227171E+04  d E =-.422184E-17  mag=    28.0000
  in kB      -0.77305    -1.15350    -1.22802    -0.14531    -0.02604     7.75512
  largest force 18.8 meV/Å
point 6
DAV:  23    -0.112272219453E+04   -0.24403E-05   -0.24861E-05  4770   0.151E-02
   1 F= -.11227222E+04 E0= -.11227222E+04  d E =-.376365E-13  mag=    28.0000
  in kB      -1.08103    -1.05374    -1.18123    -0.04556    -0.01449     6.80862
  largest force 48.8 meV/Å
point 7
DAV:  19    -0.112272450092E+04   -0.20177E-05   -0.19294E-05  4320   0.103E-02
   1 F= -.11227245E+04 E0= -.11227245E+04  d E =-.405988E-12  mag=    28.0000
  in kB      -1.17578    -1.17323    -1.20958     0.06081    -0.04628     6.88777
  largest force 38.2 meV/Å
point 8
DAV:  21    -0.112272416909E+04   -0.29157E-05   -0.22110E-05  4320   0.153E-02
   1 F= -.11227242E+04 E0= -.11227242E+04  d E =-.472863E-11  mag=    28.0000
  in kB      -1.14939    -1.14492    -1.13275     0.01449    -0.03048     7.03986
  largest force 65.1 meV/Å
point 9
DAV:  20    -0.112272507818E+04   -0.28707E-05   -0.27764E-05  4275   0.116E-02
   1 F= -.11227251E+04 E0= -.11227251E+04  d E =-.239369E-50  mag=    28.0000
  in kB      -1.16097    -1.14670    -1.16855     0.00221    -0.01013     6.99651
  largest force 25.3 meV/Å
point 10
DAV:  17    -0.112272532554E+04   -0.26893E-05   -0.26091E-05  4110   0.120E-02
   1 F= -.11227253E+04 E0= -.11227253E+04  d E =-.324846E-50  mag=    28.0000
  in kB      -1.15106    -1.14052    -1.16035     0.01755    -0.02798     6.93034
  largest force 46.0 meV/Å
point 11
DAV:  18    -0.112272543390E+04   -0.22872E-05   -0.18624E-05  4050   0.134E-02
   1 F= -.11227254E+04 E0= -.11227254E+04  d E =-.664505E-50  mag=    28.0000
  in kB      -1.16476    -1.15556    -1.17191     0.02681    -0.03720     6.91473
  largest force 33.6 meV/Å
point 12
DAV:  16    -0.112272539741E+04   -0.21730E-05   -0.21637E-05  4080   0.135E-02
   1 F= -.11227254E+04 E0= -.11227254E+04  d E =-.885011E-50  mag=    28.0000
  in kB      -1.16480    -1.15350    -1.17009     0.02071    -0.02642     6.93590
  largest force 26.2 meV/Å
point 13
DAV:  14    -0.112272544455E+04   -0.26184E-05   -0.23458E-05  4005   0.135E-02
   1 F= -.11227254E+04 E0= -.11227254E+04  d E =-.104125E-49  mag=    28.0000
  in kB      -1.16088    -1.15103    -1.16970     0.01852    -0.02472     6.93885
  largest force 32.5 meV/Å
point 14
DAV:  13    -0.112272566103E+04   -0.23059E-05   -0.22730E-05  4155   0.141E-02
   1 F= -.11227257E+04 E0= -.11227257E+04  d E =-.134649E-49  mag=    28.0000
  in kB      -1.16813    -1.15980    -1.17308     0.02252    -0.02572     6.94514
  largest force 28.7 meV/Å
point 15
DAV:  13    -0.112272552975E+04   -0.25374E-05   -0.25848E-05  4200   0.114E-02
   1 F= -.11227255E+04 E0= -.11227255E+04  d E =-.133032E-49  mag=    28.0000
  in kB      -1.15296    -1.15102    -1.17237     0.01779    -0.02165     6.95791
  largest force 45.7 meV/Å
point 16
DAV:  13    -0.112272566774E+04   -0.26323E-05   -0.27517E-05  4170   0.122E-02
   1 F= -.11227257E+04 E0= -.11227257E+04  d E =-.106159E-49  mag=    28.0000
  in kB      -1.12819    -1.13747    -1.15942     0.01379    -0.02123     6.93846
  largest force 26.4 meV/Å
point 17
DAV:  13    -0.112272566150E+04   -0.21627E-05   -0.21134E-05  3960   0.123E-02
   1 F= -.11227257E+04 E0= -.11227257E+04  d E =-.142625E-49  mag=    28.0000
  in kB      -1.14130    -1.14253    -1.16104     0.01428    -0.02172     6.93029
  largest force 38.1 meV/Å
point 18
DAV:   9    -0.112272572906E+04   -0.28187E-05   -0.29054E-05  4185   0.199E-02
   1 F= -.11227257E+04 E0= -.11227257E+04  d E =-.133180E-49  mag=    28.0000
  in kB      -1.11151    -1.12568    -1.16659     0.01000    -0.02565     6.93776
  largest force 22.6 meV/Å
point 19
DAV:  13    -0.112272567158E+04   -0.26815E-05   -0.26790E-05  4035   0.140E-02
   1 F= -.11227257E+04 E0= -.11227257E+04  d E =-.273329E-49  mag=    28.0000
  in kB      -1.16295    -1.16578    -1.16452     0.01683    -0.02455     6.92921
  largest force 40.5 meV/Å
```

The last point's cell, positions and forces are:

```
  volume of cell :     1957.61
      direct lattice vectors                 reciprocal lattice vectors
     7.244444875 -0.181144152 -0.006581494     0.138615572  0.021171031  0.054373503
    -2.531320411 15.541234847  0.401969091     0.001616359  0.064523324  0.003282319
    -6.731973385 -0.718626763 17.441775159     0.000015054 -0.001479038  0.057278486

 POSITION                                       TOTAL-FORCE (eV/Angst)
 -----------------------------------------------------------------------------------
     -6.06436      8.54589     15.30233        -0.000789      0.000189      0.000274
      0.03142      4.61503     15.19444        -0.000824      0.000559     -0.000230
     -0.93460     13.88085      2.73174        -0.000363      0.001872     -0.001482
     -1.17470      0.83050     15.07516        -0.003510      0.001071     -0.000670
     -5.54927      4.51060     13.16529         0.000482     -0.000115     -0.000135
     -4.01877      9.94533     16.24993        -0.002975      0.003851     -0.001011
      2.37064      6.23049      4.67273        -0.001745      0.002218     -0.001723
      1.90034      4.55422      1.45979        -0.000355      0.000423      0.000227
     -0.91852      5.18865     10.72400        -0.000239      0.000720     -0.000666
      1.17986      6.55331      7.97957        -0.002091      0.001529     -0.000355
     -1.92486      3.19501     14.04249        -0.000202     -0.000726     -0.000051
      0.06408     11.57550      3.62728         0.000440     -0.000475     -0.001258
     -1.41758      4.97138     17.42830        -0.000913      0.000372     -0.001788
     -4.33497      4.21473      9.84726        -0.001397      0.000131     -0.001578
     -2.24158      5.59125      7.05683        -0.005449     -0.000907     -0.000272
     -4.47448      8.02432     13.24611         0.000479      0.000270      0.000390
     -5.27290      6.22993     16.30934        -0.001342      0.000013      0.000784
      3.63392     10.44086      4.77172        -0.001423     -0.000468     -0.000473
      3.00795      8.45359      1.71486        -0.000105     -0.000169      0.000211
      0.25662      8.84599     10.72768        -0.000075     -0.001243     -0.000347
      2.41789     10.57747      8.07037        -0.002709      0.000028      0.000157
     -0.82358      6.95950     14.21820        -0.000260      0.000070     -0.000788
     -1.11651      7.65800      3.58992        -0.000120      0.000076     -0.000553
     -7.47523      9.00264     17.54109        -0.001431      0.000198     -0.001975
     -3.21083      7.88037      9.96127        -0.000144      0.000371      0.000182
     -1.03682      9.62503      7.22518        -0.003527      0.003823      0.000586
     -3.08175     12.28673     13.29439        -0.000562     -0.000065      0.000380
     -6.37724      2.40745     16.04784        -0.000232      0.000517      0.000834
     -2.50465     14.12338      4.84857        -0.001127      0.001530     -0.001312
      4.30572     12.36298      1.62654        -0.000668      0.000138      0.000415
     -5.74625     13.07233     10.96507        -0.000483      0.000558      0.000061
     -3.70903     14.41670      8.17723        -0.002927      0.002361      0.000636
     -6.92858     10.83745     14.21842        -0.002474     -0.001328     -0.002499
      5.02762      3.55404      3.41873        -0.000402     -0.000267     -0.000763
      0.39968     13.60262      0.41246        -0.002584      0.000624     -0.002592
     -1.97092     11.93616     10.01976        -0.001350      0.000492     -0.000997
      0.11537     13.26636      7.25331        -0.004452     -0.000234      0.000022
      0.35969      0.24065     12.99370        -0.000121      0.000330      0.000182
     -2.84313     14.09403     16.48243        -0.003211     -0.001970      0.000181
      1.31552      2.71034      4.59406        -0.002532     -0.000547     -0.001648
      0.65484      0.68976      1.54755        -0.000844     -0.000923      0.000668
     -2.10999      1.10733     10.50461        -0.000890     -0.000012     -0.000822
      0.05727      2.88801      7.85417        -0.003802     -0.000141     -0.000687
     -3.24434     -0.47792     14.02171        -0.001229      0.004088     -0.002364
      1.12222     15.19676      3.81443        -0.000138     -0.000027     -0.000886
     -2.58321      1.18369     17.33791        -0.001133      0.000609     -0.002284
      1.65790      0.00270      9.76900        -0.000589      0.000293      0.000104
      3.85997      1.75291      7.04114        -0.003910      0.004610     -0.000459
     -4.55718     10.49137     10.90366         0.001162     -0.001509      0.001378
     -3.46424      8.14417      7.11409         0.002361     -0.000588      0.001946
      0.28069      2.61820     10.69909         0.003520     -0.000815      0.001456
      1.43703      0.28708      6.90743         0.002943     -0.000257      0.000367
      1.61315      6.38162     10.93934        -0.010753      0.005522     -0.001668
      2.46036      4.20553      6.87367         0.022574     -0.010867      0.014837
     -2.42802     12.07618      7.06096         0.037523     -0.014430     -0.004703
     -4.94510     12.51482     15.41603         0.008301     -0.002743      0.016562
      4.04851      5.98624      2.45953        -0.000236      0.000421     -0.001561
     -2.02434     10.08598      2.54796        -0.001026      0.000709     -0.001022
     -3.24988     14.25534     11.09686         0.000568     -0.000137      0.000389
      2.88171      2.12410      2.36164        -0.000690      0.000372     -0.001610
 -----------------------------------------------------------------------------------
    total drift:                                0.024847     -0.011027      0.010707
```

The levels, in eV, are:

```
on the mesh  k = 0.0000 0.0000 0.0000  spin 1  highest filled 0.7877  lowest empty 2.6924
```

The gap is 2.6924 − 0.7877 = 1.9047 eV.

The table follows the longest of each kind of bond that the unstrained crystal has, which are the contacts within 1.2 times an atom's nearest distance and under 1 Å longer than the sum of the covalent radii, or else under 1.1 times that sum, counting only a cation's distances to anions. Together, the steps are:

| strain (%) | stress (GPa) | energy (meV/atom) | volume (Å³/atom) | space group | gap on the mesh (eV) | cell's moment (μB) | largest atom's moment (μB) | longest Gd–Br (Å) | longest Ho–Br (Å) | longest Sc–Br (Å) | longest Sn–Br (Å) |
| --- | --- | --- | --- | --- | --- | --- | --- | --- | --- | --- | --- |
| 0.00 | 0.000 | 0.00 | 30.738 | P1 | 1.978 | 28.00 | 7.03 | 3.029 | 3.009 | 2.688 | 3.400 |
| 5.35 | 0.433 | 2.21 | 30.767 | P1 | 1.965 | 28.00 | 7.03 | 3.020 | 2.987 | 2.682 | 3.399 |
| 10.80 | 0.766 | 8.56 | 31.096 | P1 | 1.942 | 28.00 | 7.03 | 3.023 | 2.969 | 2.681 | 3.397 |
| 16.56 | 0.779 | 17.01 | 31.840 | P1 | 1.915 | 28.00 | 7.03 | 3.026 | 2.962 | 2.690 | 3.397 |
| 22.60 | 0.693 | 24.73 | 32.627 | P1 | 1.905 | 28.00 | 7.03 | 3.024 | 2.963 | 2.690 | 3.408 |

At step 4 the atoms were still moving when the relaxation stopped, with a force of 40 meV/Å, so that row is no relaxed state. In the relaxed steps the other five stresses stay within 0.005 GPa of the unstrained cell's. The first step's rise in stress over its strain is 8.1 GPa, where the elastic tensor, calculated separately, gives 7.8 for a very small one. The work of a step is the mean of stress times volume at its two ends, times its logarithmic strain, summed over the components. Up to step 3 that comes to 16.6 meV per atom, against a rise in energy of 17.0.

The stress was at its highest in the last relaxed step, and the next step did not settle, so that stress, 0.78 GPa at a strain of 16.6%, is only a lower bound on this path's strength.

### All the loads

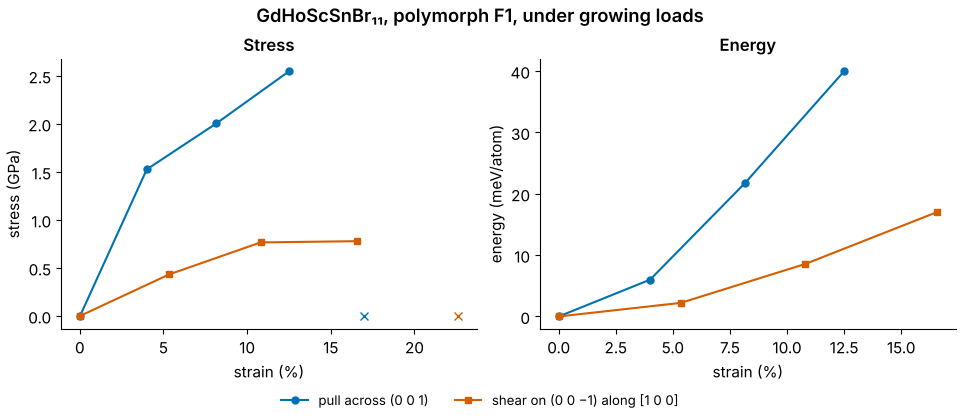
The stress (left) and the energy (right) of polymorph F1 along each load, with the other strains and the atoms relaxed at every step. A curve that ends without a peak gives only a lower bound on its strength. A cross at zero stress marks the strain of a further step, which isn't drawn since its atoms didn't settle.

In the pull across (0 0 1), the atoms were still moving when the last step stopped, with a force of 100 meV/Å. In the shear on (0 0 −1) along [1 0 0], the atoms were still moving when the last step stopped, with a force of 40 meV/Å. These strengths are for a perfect crystal at 0 K, with its symmetry kept, and along these loads alone. The weakest direction may be another, and vibrations and flaws would lower them all. Their ranges come from the steps' size alone, and leave out the k-mesh and the functional's error.

## Vibrations at the zone centre, in DFT: polymorph F1 of GdHoScSnBr11

Polymorph F1 of GdHoScSnBr11 has several orderings, and each that is calculated stands for those nearest to it. At 300 K, ordering F1-156 (P1) stands for 53% and ordering F1-1 (P-1) stands for 44% of the polymorph. Orderings that stand for the other 3% weren't taken further.

### Ordering F1-156 (P1)

#### The relaxed cell

A calculation with spin can converge on a state that isn't the lowest. With a U, here 3.78 eV on Gd, several fillings of a partly filled shell can each be self-consistent too. So a single point in r²SCAN+rVV10+U came before the relaxation, on a coarse k-mesh and with scf.lower_state_search set to standard. At that setting our DFT code can try other magnetic orders of the same cell and keep a lower one. It doesn't always try any, and no setting proves that a state is the lowest.

That run ended at an energy of -225851.4890 eV, with a net moment of 28.00 μB in its cell. The relaxed cell has a net moment of 28.00 μB, with parallel moments on 4 Gd.

Frequencies are curvatures of the energy at its minimum, and a low one moves a lot with a small error in the structure. So the cell and the atoms were relaxed again with the settings that give the forces: r²SCAN+rVV10 with a Hubbard U of 3.78 eV on Gd in our DFT code, with projector-augmented waves up to 500 eV and a mesh of 4×2×2 k-points through Γ. All the runs here are without spin–orbit coupling. Our DFT code's steps follow, between which the energy can also shift slightly as the basis follows the cell. The aim was forces under 0.004 eV/Å and stresses under 0.01 GPa.

| Step | Energy above the lowest (meV/atom) | Largest force component (eV/Å) | Pressure (GPa) |
| --- | --- | --- | --- |
| 1 | 0.185 | 0.0434 | -0.120 |
| 2 | 0.015 | 0.0338 | -0.002 |
| 3 | 0.002 | 0.0117 | 0.006 |
| 4 | 0.000 | 0.0021 | 0.000 |

The volume went from 30.854 to 30.623 Å³ per atom. The total energy at rest is -3764.1918 eV per atom, which compares only with runs of the same build and settings and the same U. The space group is P1 and the point group 1. The gap on this mesh is 1.90 eV. The primitive cell that it returned, averaged over that symmetry, has these vectors, as rows in Å. They fix the Cartesian axes x, y and z of every tensor below:

```
 6.7038   0.0037  -0.0064
-1.9258  15.3282   0.0066
-2.5247  -1.3171  17.8818
```

| Atom | Fractional coordinates in the primitive cell | Moment (μB) |
| --- | --- | --- |
| Br1 | 0.09027 0.31534 0.72928 | -0.01 |
| Br2 | 0.59182 0.67527 0.90222 | -0.01 |
| Br3 | 0.65695 0.43280 0.27378 | -0.01 |
| Br4 | 0.39096 0.31118 0.08722 | 0.00 |
| Br5 | 0.57695 0.37207 0.64120 | -0.02 |
| Br6 | 0.72559 0.45648 0.46966 | -0.02 |
| Br7 | 0.61659 0.24444 0.81590 | 0.00 |
| Br8 | 0.40357 0.76068 0.18073 | 0.00 |
| Br9 | 0.87167 0.37439 0.99368 | 0.00 |
| Br10 | 0.02234 0.29421 0.53371 | -0.02 |
| Br11 | 0.16777 0.37791 0.36067 | -0.02 |
| Br12 | 0.31867 0.54612 0.72908 | -0.01 |
| Br13 | 0.33968 0.43555 0.90778 | 0.00 |
| Br14 | 0.93079 0.70420 0.27424 | -0.01 |
| Br15 | 0.64234 0.56586 0.09487 | 0.00 |
| Br16 | 0.81488 0.61064 0.63506 | -0.02 |
| Br17 | 0.98637 0.71974 0.46948 | -0.01 |
| Br18 | 0.85787 0.49165 0.81786 | 0.00 |
| Br19 | 0.14803 0.50595 0.18293 | 0.00 |
| Br20 | 0.12423 0.62318 0.99470 | 0.00 |
| Br21 | 0.26360 0.53120 0.53415 | -0.01 |
| Br22 | 0.43454 0.64040 0.36614 | -0.02 |
| Br23 | 0.60124 0.82086 0.72371 | -0.02 |
| Br24 | 0.09596 0.18879 0.90054 | 0.00 |
| Br25 | 0.15944 0.93362 0.27177 | -0.01 |
| Br26 | 0.90654 0.81892 0.08885 | 0.00 |
| Br27 | 0.09250 0.87473 0.64315 | 0.00 |
| Br28 | 0.22702 0.95640 0.46907 | -0.01 |
| Br29 | 0.10077 0.73432 0.81592 | -0.01 |
| Br30 | 0.90248 0.25226 0.17951 | 0.00 |
| Br31 | 0.37620 0.87749 0.00619 | -0.01 |
| Br32 | 0.52311 0.79562 0.53228 | -0.01 |
| Br33 | 0.67094 0.87802 0.36115 | -0.02 |
| Br34 | 0.81382 0.04867 0.72754 | 0.00 |
| Br35 | 0.86265 0.94759 0.90884 | -0.01 |
| Br36 | 0.43104 0.20299 0.27437 | -0.01 |
| Br37 | 0.13986 0.05702 0.09763 | 0.00 |
| Br38 | 0.31574 0.10667 0.63435 | 0.00 |
| Br39 | 0.48404 0.21824 0.46902 | -0.01 |
| Br40 | 0.36151 0.00469 0.82157 | -0.01 |
| Br41 | 0.63426 0.99988 0.18466 | 0.00 |
| Br42 | 0.63076 0.12635 0.99546 | 0.00 |
| Br43 | 0.76369 0.03052 0.53409 | 0.00 |
| Br44 | 0.93478 0.14032 0.36653 | -0.02 |
| Gd1 | 0.96941 0.44928 0.62260 | 7.02 |
| Gd2 | 0.77606 0.30110 0.38144 | 7.02 |
| Gd3 | 0.27810 0.80118 0.38028 | 7.02 |
| Gd4 | 0.48078 0.84156 0.86472 | 7.00 |
| Ho1 | 0.76986 0.40784 0.13436 | 0.00 |
| Ho2 | 0.02505 0.66181 0.13464 | 0.00 |
| Ho3 | 0.47361 0.94948 0.61844 | 0.00 |
| Ho4 | 0.51947 0.15634 0.13458 | 0.00 |
| Sc1 | 0.22440 0.58488 0.86137 | 0.00 |
| Sc2 | 0.97924 0.34043 0.86100 | 0.00 |
| Sc3 | 0.26856 0.90903 0.13957 | 0.00 |
| Sc4 | 0.73168 0.09335 0.86087 | 0.00 |
| Sn1 | 0.19646 0.70478 0.61447 | 0.00 |
| Sn2 | 0.05496 0.54587 0.38848 | 0.00 |
| Sn3 | 0.69216 0.20374 0.61518 | 0.00 |
| Sn4 | 0.55634 0.04611 0.38742 | 0.00 |

The PAW data set of Ho is a trivalent one, with the 4f shell in the core. That fixes the shell's number of electrons, and leaves it with no bands and no magnetic moment in this calculation. So transitions from or to 4f levels are in none of the results, and nor is any coupling of those transitions to the vibrations.

The spins are collinear and parallel, with 28.0 μB in the cell: parallel moments on 4 Gd; the magnetic calculations found this polymorph's lowest order in another arrangement of its atoms, so it isn't used here.

The U is the same as in the magnetic calculations, where it is matched to HSE06. A U belongs to its program's projectors, so this one is our DFT code's alone.

#### Displaced cells and force constants

Each atom that symmetry doesn't relate to an earlier one was moved by 0.015 Å, in as many directions as its site's symmetry needs, and in both senses unless symmetry turns one into the other. That takes 360 cells, where there would be 360 without symmetry. Our DFT code returned these energies in eV (at zero smearing) and forces along x, y and z in eV/Å, with the shifts in Å:

```
at rest; energy -225851.509420
Br1 -0.00018 -0.00071 0.00000
Br2 0.00022 -0.00021 0.00039
Br3 0.00052 0.00060 -0.00125
Br4 -0.00034 -0.00004 -0.00031
Br5 -0.00005 0.00065 0.00014
Br6 -0.00005 0.00030 -0.00029
Br7 0.00013 0.00025 0.00035
Br8 -0.00019 0.00023 -0.00012
Br9 -0.00041 0.00031 0.00065
Br10 -0.00008 -0.00004 0.00093
Br11 -0.00030 -0.00049 0.00007
Br12 -0.00002 0.00061 0.00028
Br13 0.00044 0.00011 0.00058
Br14 0.00006 -0.00047 -0.00048
Br15 -0.00018 0.00035 -0.00031
Br16 0.00042 -0.00075 0.00047
Br17 -0.00034 0.00006 0.00030
Br18 -0.00033 0.00011 -0.00005
Br19 -0.00055 0.00024 -0.00068
Br20 -0.00059 0.00002 0.00066
Br21 0.00015 0.00053 0.00044
Br22 -0.00066 0.00135 -0.00063
Br23 -0.00044 -0.00092 0.00087
Br24 0.00071 0.00009 0.00051
Br25 0.00025 0.00046 -0.00104
Br26 -0.00030 0.00018 -0.00048
Br27 0.00033 0.00090 0.00015
Br28 0.00008 -0.00002 -0.00018
Br29 0.00029 -0.00010 0.00077
Br30 -0.00029 0.00026 -0.00078
Br31 0.00044 -0.00007 -0.00057
Br32 0.00018 -0.00022 0.00072
Br33 0.00003 -0.00057 0.00008
Br34 -0.00058 0.00001 0.00077
Br35 0.00034 -0.00046 0.00041
Br36 0.00012 -0.00073 -0.00111
Br37 -0.00052 0.00009 -0.00049
Br38 -0.00013 -0.00070 0.00064
Br39 0.00020 -0.00058 0.00003
Br40 -0.00014 -0.00034 0.00011
Br41 -0.00034 -0.00021 -0.00051
Br42 -0.00035 -0.00019 0.00034
Br43 0.00054 0.00036 0.00045
Br44 -0.00053 0.00031 -0.00077
Gd1 -0.00024 0.00081 -0.00099
Gd2 0.00034 -0.00051 0.00056
Gd3 0.00061 -0.00130 0.00019
Gd4 -0.00074 0.00044 -0.00168
Ho1 0.00059 -0.00021 0.00168
Ho2 0.00021 -0.00106 0.00150
Ho3 -0.00046 -0.00008 -0.00102
Ho4 0.00026 0.00029 0.00182
Sc1 0.00037 0.00066 -0.00132
Sc2 -0.00021 -0.00108 -0.00110
Sc3 0.00082 -0.00006 0.00208
Sc4 0.00034 0.00107 -0.00134
Sn1 0.00031 -0.00115 -0.00156
Sn2 0.00004 0.00008 0.00094
Sn3 -0.00015 0.00008 -0.00153
Sn4 0.00036 0.00148 0.00070

Br1 moved by 0.01500 0.00001 -0.00001; energy -225851.509063
Br1 -0.04744 0.00695 0.01915
Br2 0.00029 -0.00024 0.00051
Br3 0.00060 0.00068 -0.00167
Br4 -0.00024 0.00005 -0.00039
Br5 0.00805 0.00039 0.00218
Br6 -0.00006 0.00048 -0.00042
Br7 0.00690 0.00329 -0.00186
Br8 -0.00020 0.00021 -0.00015
Br9 0.00131 -0.00022 -0.00209
Br10 -0.00126 0.00007 -0.00215
Br11 -0.00022 -0.00041 -0.00010
Br12 0.00005 0.00472 0.00135
Br13 -0.00026 0.00208 0.00387
Br14 0.00006 -0.00048 -0.00059
Br15 -0.00012 0.00019 -0.00034
Br16 0.00033 -0.00055 0.00060
Br17 -0.00037 0.00009 0.00011
Br18 0.00149 -0.00557 -0.00335
Br19 -0.00060 0.00011 -0.00078
Br20 -0.00081 0.00005 0.00069
Br21 0.00000 0.00052 0.00038
Br22 -0.00064 0.00138 -0.00066
Br23 -0.00050 -0.00094 0.00096
Br24 -0.00019 0.00042 0.00100
Br25 0.00026 0.00047 -0.00110
Br26 -0.00030 0.00018 -0.00048
Br27 0.00029 0.00107 0.00019
Br28 0.00008 -0.00002 -0.00024
Br29 0.00014 0.00000 0.00091
Br30 -0.00028 0.00036 -0.00090
Br31 0.00042 -0.00006 -0.00052
Br32 0.00024 -0.00016 0.00063
Br33 0.00004 -0.00049 0.00008
Br34 -0.00079 -0.00013 0.00109
Br35 0.00032 -0.00037 0.00045
Br36 0.00004 -0.00078 -0.00119
Br37 -0.00050 0.00014 -0.00050
Br38 0.00128 -0.00054 0.00022
Br39 0.00044 -0.00097 0.00156
Br40 -0.00017 -0.00015 0.00016
Br41 -0.00033 -0.00016 -0.00054
Br42 -0.00042 -0.00008 0.00021
Br43 0.00048 0.00097 0.00068
Br44 -0.00056 0.00014 -0.00089
Gd1 0.00567 -0.00844 0.00540
Gd2 0.00117 -0.00043 0.00150
Gd3 0.00057 -0.00138 0.00035
Gd4 -0.00072 0.00033 -0.00191
Ho1 0.00015 0.00000 0.00286
Ho2 0.00019 -0.00090 0.00161
Ho3 -0.00044 -0.00008 -0.00083
Ho4 0.00016 0.00010 0.00204
Sc1 0.00266 0.00069 -0.00209
Sc2 0.01620 -0.00431 -0.02734
Sc3 0.00080 -0.00010 0.00211
Sc4 0.00143 0.00001 -0.00160
Sn1 0.00050 -0.00153 -0.00118
Sn2 0.00004 0.00001 0.00112
Sn3 0.00428 0.00195 0.00122
Sn4 0.00047 0.00136 0.00063

Br1 moved by -0.01500 -0.00001 0.00001; energy -225851.509068
Br1 0.04719 -0.00841 -0.01961
Br2 0.00016 -0.00018 0.00027
Br3 0.00043 0.00052 -0.00084
Br4 -0.00043 -0.00014 -0.00023
Br5 -0.00817 0.00100 -0.00205
Br6 -0.00003 0.00012 -0.00015
Br7 -0.00671 -0.00291 0.00271
Br8 -0.00019 0.00025 -0.00009
Br9 -0.00211 0.00083 0.00336
Br10 0.00107 -0.00015 0.00407
Br11 -0.00038 -0.00057 0.00023
Br12 -0.00011 -0.00350 -0.00079
Br13 0.00112 -0.00185 -0.00271
Br14 0.00006 -0.00047 -0.00037
Br15 -0.00024 0.00050 -0.00027
Br16 0.00052 -0.00097 0.00034
Br17 -0.00032 0.00004 0.00050
Br18 -0.00217 0.00586 0.00328
Br19 -0.00049 0.00036 -0.00058
Br20 -0.00038 0.00000 0.00063
Br21 0.00029 0.00053 0.00049
Br22 -0.00067 0.00133 -0.00060
Br23 -0.00038 -0.00091 0.00077
Br24 0.00160 -0.00023 -0.00001
Br25 0.00024 0.00044 -0.00098
Br26 -0.00030 0.00019 -0.00048
Br27 0.00037 0.00073 0.00011
Br28 0.00008 -0.00003 -0.00011
Br29 0.00043 -0.00019 0.00063
Br30 -0.00030 0.00016 -0.00066
Br31 0.00046 -0.00008 -0.00062
Br32 0.00012 -0.00028 0.00081
Br33 0.00002 -0.00065 0.00008
Br34 -0.00037 0.00015 0.00045
Br35 0.00035 -0.00056 0.00038
Br36 0.00020 -0.00068 -0.00103
Br37 -0.00053 0.00004 -0.00047
Br38 -0.00152 -0.00088 0.00106
Br39 -0.00003 -0.00019 -0.00150
Br40 -0.00011 -0.00053 0.00005
Br41 -0.00034 -0.00027 -0.00048
Br42 -0.00029 -0.00031 0.00047
Br43 0.00060 -0.00025 0.00021
Br44 -0.00051 0.00048 -0.00065
Gd1 -0.00605 0.01012 -0.00747
Gd2 -0.00051 -0.00060 -0.00038
Gd3 0.00065 -0.00123 0.00002
Gd4 -0.00077 0.00055 -0.00145
Ho1 0.00102 -0.00042 0.00050
Ho2 0.00023 -0.00122 0.00139
Ho3 -0.00048 -0.00007 -0.00121
Ho4 0.00037 0.00047 0.00159
Sc1 -0.00190 0.00063 -0.00054
Sc2 -0.01656 0.00217 0.02581
Sc3 0.00084 -0.00002 0.00205
Sc4 -0.00076 0.00216 -0.00108
Sn1 0.00013 -0.00077 -0.00194
Sn2 0.00004 0.00016 0.00077
Sn3 -0.00470 -0.00192 -0.00445
Sn4 0.00025 0.00160 0.00078

Br1 moved by -0.00187 0.01488 0.00001; energy -225851.509074
Br1 0.01348 -0.04420 -0.00261
Br2 0.00034 0.00057 0.00060
Br3 0.00056 0.00040 -0.00162
Br4 -0.00045 -0.00034 -0.00040
Br5 -0.00321 -0.00098 -0.00145
Br6 -0.00050 -0.00039 -0.00241
Br7 0.00136 0.00077 -0.00145
Br8 -0.00017 0.00049 -0.00010
Br9 -0.00026 0.00046 0.00000
Br10 0.00035 -0.00182 0.00111
Br11 -0.00040 -0.00092 -0.00001
Br12 0.00203 0.00896 0.00170
Br13 0.00111 0.00000 0.00377
Br14 0.00007 -0.00033 -0.00051
Br15 -0.00014 0.00019 -0.00023
Br16 0.00003 0.00117 0.00080
Br17 -0.00027 0.00032 -0.00016
Br18 -0.00452 0.00552 0.00574
Br19 -0.00061 0.00008 -0.00070
Br20 -0.00082 0.00025 0.00161
Br21 0.00084 0.00129 -0.00051
Br22 -0.00060 0.00171 -0.00070
Br23 -0.00043 -0.00034 0.00079
Br24 0.00227 0.00310 -0.00435
Br25 0.00026 0.00063 -0.00104
Br26 -0.00024 0.00044 -0.00045
Br27 0.00039 0.00193 0.00023
Br28 0.00008 0.00030 0.00006
Br29 0.00040 0.00067 0.00093
Br30 -0.00033 0.00004 -0.00087
Br31 0.00039 0.00010 -0.00045
Br32 0.00035 0.00043 0.00070
Br33 0.00008 -0.00016 0.00012
Br34 -0.00011 0.00031 0.00139
Br35 0.00046 0.00040 0.00034
Br36 0.00005 -0.00082 -0.00103
Br37 -0.00057 0.00037 -0.00060
Br38 0.00070 0.00184 0.00074
Br39 0.00058 -0.00140 0.00306
Br40 0.00009 0.00041 0.00007
Br41 -0.00030 -0.00004 -0.00055
Br42 0.00005 -0.00013 -0.00040
Br43 0.00036 0.00112 0.00097
Br44 -0.00051 0.00006 -0.00079
Gd1 -0.00494 0.01726 -0.01075
Gd2 0.00084 0.00114 0.00074
Gd3 0.00048 -0.00219 0.00029
Gd4 -0.00105 -0.00169 -0.00186
Ho1 0.00056 0.00055 0.00205
Ho2 0.00033 -0.00132 0.00099
Ho3 -0.00053 -0.00224 -0.00140
Ho4 0.00020 0.00041 0.00252
Sc1 -0.00039 0.00017 -0.00364
Sc2 -0.00663 0.00782 0.01094
Sc3 0.00082 -0.00073 0.00206
Sc4 -0.00087 -0.00127 -0.00114
Sn1 -0.00011 -0.00355 -0.00097
Sn2 -0.00012 -0.00001 0.00199
Sn3 -0.00131 0.00224 -0.00322
Sn4 0.00046 0.00095 0.00008

Br1 moved by 0.00187 -0.01488 -0.00001; energy -225851.509099
Br1 -0.01362 0.04193 0.00340
Br2 0.00011 -0.00099 0.00019
Br3 0.00047 0.00080 -0.00091
Br4 -0.00022 0.00026 -0.00023
Br5 0.00311 0.00228 0.00175
Br6 0.00039 0.00098 0.00180
Br7 -0.00106 -0.00023 0.00217
Br8 -0.00022 -0.00003 -0.00014
Br9 -0.00051 0.00014 0.00120
Br10 -0.00052 0.00174 0.00079
Br11 -0.00020 -0.00006 0.00014
Br12 -0.00198 -0.00748 -0.00111
Br13 -0.00023 0.00016 -0.00260
Br14 0.00005 -0.00062 -0.00045
Br15 -0.00022 0.00050 -0.00038
Br16 0.00081 -0.00266 0.00015
Br17 -0.00041 -0.00019 0.00077
Br18 0.00373 -0.00518 -0.00570
Br19 -0.00049 0.00039 -0.00066
Br20 -0.00036 -0.00020 -0.00029
Br21 -0.00053 -0.00022 0.00138
Br22 -0.00071 0.00100 -0.00056
Br23 -0.00045 -0.00150 0.00096
Br24 -0.00088 -0.00295 0.00548
Br25 0.00023 0.00028 -0.00105
Br26 -0.00036 -0.00008 -0.00051
Br27 0.00028 -0.00012 0.00007
Br28 0.00008 -0.00035 -0.00041
Br29 0.00017 -0.00088 0.00062
Br30 -0.00025 0.00048 -0.00070
Br31 0.00049 -0.00025 -0.00069
Br32 0.00001 -0.00087 0.00073
Br33 -0.00002 -0.00098 0.00005
Br34 -0.00108 -0.00032 0.00017
Br35 0.00021 -0.00132 0.00048
Br36 0.00019 -0.00065 -0.00120
Br37 -0.00046 -0.00019 -0.00038
Br38 -0.00095 -0.00329 0.00053
Br39 -0.00018 0.00024 -0.00302
Br40 -0.00037 -0.00108 0.00014
Br41 -0.00038 -0.00039 -0.00048
Br42 -0.00076 -0.00026 0.00107
Br43 0.00072 -0.00040 -0.00007
Br44 -0.00055 0.00055 -0.00075
Gd1 0.00415 -0.01490 0.00793
Gd2 -0.00018 -0.00216 0.00041
Gd3 0.00075 -0.00041 0.00009
Gd4 -0.00044 0.00257 -0.00151
Ho1 0.00060 -0.00097 0.00135
Ho2 0.00009 -0.00079 0.00202
Ho3 -0.00039 0.00210 -0.00064
Ho4 0.00033 0.00016 0.00113
Sc1 0.00113 0.00122 0.00101
Sc2 0.00629 -0.01017 -0.01330
Sc3 0.00082 0.00061 0.00211
Sc4 0.00157 0.00339 -0.00155
Sn1 0.00073 0.00124 -0.00215
Sn2 0.00019 0.00017 -0.00009
Sn3 0.00104 -0.00207 0.00016
Sn4 0.00026 0.00203 0.00134

Br1 moved by -0.00209 -0.00109 0.01481; energy -225851.508694
Br1 0.02600 0.00029 -0.09487
Br2 0.00026 0.00048 -0.00004
Br3 0.00016 0.00015 0.00170
Br4 -0.00021 -0.00065 0.00052
Br5 0.00085 0.00048 0.00166
Br6 0.00018 0.00027 0.00205
Br7 -0.00544 -0.00483 0.00149
Br8 -0.00005 0.00039 0.00031
Br9 -0.00508 0.00196 0.01132
Br10 0.00271 0.00151 0.01675
Br11 -0.00053 -0.00099 0.00074
Br12 -0.00029 -0.00258 -0.00453
Br13 0.00373 0.00871 0.00716
Br14 0.00005 -0.00037 0.00088
Br15 0.00008 0.00101 0.00033
Br16 0.00153 -0.00436 -0.00081
Br17 -0.00045 -0.00016 0.00047
Br18 -0.00282 0.00764 0.00005
Br19 -0.00022 0.00071 0.00013
Br20 -0.00098 0.00064 0.00150
Br21 -0.00077 -0.00097 0.00195
Br22 -0.00091 0.00091 -0.00032
Br23 -0.00039 -0.00100 -0.00050
Br24 -0.00105 -0.00830 0.00634
Br25 0.00018 0.00043 0.00012
Br26 -0.00020 0.00040 -0.00016
Br27 0.00052 0.00067 -0.00014
Br28 0.00010 0.00017 0.00002
Br29 0.00019 0.00051 0.00007
Br30 -0.00026 -0.00028 0.00016
Br31 0.00031 -0.00007 -0.00020
Br32 0.00013 -0.00027 0.00084
Br33 -0.00006 -0.00008 0.00036
Br34 -0.00052 -0.00059 -0.00191
Br35 0.00018 -0.00152 0.00021
Br36 0.00016 -0.00036 0.00101
Br37 -0.00040 -0.00039 -0.00006
Br38 0.00168 0.00250 0.00004
Br39 0.00069 -0.00056 0.00315
Br40 -0.00058 -0.00129 -0.00037
Br41 -0.00020 -0.00050 -0.00001
Br42 -0.00100 -0.00051 0.00160
Br43 0.00049 0.00174 0.00103
Br44 -0.00047 0.00101 -0.00014
Gd1 0.00055 0.00100 0.00742
Gd2 -0.00061 -0.00004 -0.00451
Gd3 0.00033 -0.00118 -0.00120
Gd4 -0.00067 0.00087 -0.00027
Ho1 0.00212 -0.00081 -0.00506
Ho2 0.00023 -0.00227 -0.00088
Ho3 0.00031 -0.00138 0.00088
Ho4 0.00076 0.00131 -0.00166
Sc1 -0.00113 -0.00451 0.00345
Sc2 -0.02025 0.00102 0.04333
Sc3 0.00086 0.00021 0.00042
Sc4 0.00196 0.00677 0.00126
Sn1 0.00102 0.00082 -0.00083
Sn2 0.00025 0.00135 -0.00139
Sn3 -0.00319 -0.00515 0.00009
Sn4 0.00019 0.00004 -0.00093

Br1 moved by 0.00209 0.00109 -0.01481; energy -225851.508707
Br1 -0.02421 -0.00259 0.09217
Br2 0.00018 -0.00089 0.00082
Br3 0.00087 0.00106 -0.00419
Br4 -0.00046 0.00055 -0.00113
Br5 -0.00088 0.00082 -0.00136
Br6 -0.00026 0.00031 -0.00262
Br7 0.00562 0.00528 -0.00082
Br8 -0.00034 0.00008 -0.00055
Br9 0.00421 -0.00132 -0.00986
Br10 -0.00292 -0.00161 -0.01547
Br11 -0.00006 0.00001 -0.00061
Br12 0.00025 0.00370 0.00507
Br13 -0.00277 -0.00833 -0.00583
Br14 0.00007 -0.00057 -0.00183
Br15 -0.00044 -0.00031 -0.00094
Br16 -0.00069 0.00289 0.00177
Br17 -0.00024 0.00029 0.00015
Br18 0.00214 -0.00736 -0.00021
Br19 -0.00087 -0.00022 -0.00148
Br20 -0.00021 -0.00059 -0.00019
Br21 0.00106 0.00203 -0.00106
Br22 -0.00041 0.00180 -0.00094
Br23 -0.00049 -0.00084 0.00223
Br24 0.00242 0.00828 -0.00516
Br25 0.00032 0.00048 -0.00220
Br26 -0.00040 -0.00003 -0.00080
Br27 0.00015 0.00114 0.00044
Br28 0.00006 -0.00021 -0.00036
Br29 0.00038 -0.00070 0.00147
Br30 -0.00032 0.00079 -0.00172
Br31 0.00058 -0.00007 -0.00094
Br32 0.00023 -0.00016 0.00059
Br33 0.00012 -0.00106 -0.00019
Br34 -0.00064 0.00062 0.00344
Br35 0.00049 0.00059 0.00061
Br36 0.00007 -0.00111 -0.00322
Br37 -0.00064 0.00056 -0.00091
Br38 -0.00194 -0.00389 0.00124
Br39 -0.00028 -0.00061 -0.00305
Br40 0.00030 0.00061 0.00058
Br41 -0.00048 0.00007 -0.00101
Br42 0.00029 0.00012 -0.00094
Br43 0.00058 -0.00100 -0.00011
Br44 -0.00060 -0.00041 -0.00140
Gd1 -0.00127 0.00127 -0.00997
Gd2 0.00131 -0.00098 0.00561
Gd3 0.00089 -0.00143 0.00156
Gd4 -0.00082 0.00001 -0.00308
Ho1 -0.00093 0.00038 0.00836
Ho2 0.00019 0.00013 0.00388
Ho3 -0.00122 0.00119 -0.00291
Ho4 -0.00023 -0.00072 0.00528
Sc1 0.00187 0.00581 -0.00601
Sc2 0.01803 -0.00278 -0.04207
Sc3 0.00078 -0.00033 0.00374
Sc4 -0.00125 -0.00461 -0.00389
Sn1 -0.00041 -0.00313 -0.00230
Sn2 -0.00017 -0.00118 0.00326
Sn3 0.00282 0.00526 -0.00326
Sn4 0.00053 0.00292 0.00231

Br2 moved by 0.01500 0.00001 -0.00001; energy -225851.508851
Br1 -0.00011 -0.00059 0.00006
Br2 -0.07575 0.00429 -0.02254
Br3 0.00055 0.00054 -0.00111
Br4 -0.00039 0.00004 -0.00038
Br5 -0.00012 0.00097 0.00033
Br6 -0.00006 0.00031 -0.00009
Br7 0.00017 0.00092 0.00028
Br8 -0.00020 0.00000 -0.00020
Br9 -0.00022 0.00038 0.00012
Br10 -0.00007 0.00007 0.00108
Br11 -0.00029 -0.00047 0.00010
Br12 -0.00026 0.00177 0.00357
Br13 0.00021 0.00259 0.00010
Br14 0.00015 -0.00059 -0.00043
Br15 0.00049 -0.00024 0.00003
Br16 0.00030 -0.00091 0.00070
Br17 -0.00037 -0.00001 0.00049
Br18 0.00517 0.00222 0.00070
Br19 -0.00043 0.00015 -0.00075
Br20 0.00893 0.00048 -0.00471
Br21 0.00018 0.00040 0.00078
Br22 -0.00069 0.00124 -0.00060
Br23 -0.00085 0.00017 -0.00047
Br24 0.00081 0.00060 0.00044
Br25 0.00029 0.00049 -0.00066
Br26 0.00092 0.00038 0.00050
Br27 0.00016 0.00068 0.00017
Br28 0.00006 -0.00003 -0.00014
Br29 0.01188 -0.00466 0.00550
Br30 -0.00024 0.00026 -0.00077
Br31 0.00073 -0.00079 -0.00111
Br32 0.00006 -0.00037 0.00067
Br33 0.00001 -0.00055 0.00012
Br34 -0.00058 0.00018 0.00068
Br35 0.00006 0.00102 0.00004
Br36 0.00013 -0.00067 -0.00100
Br37 -0.00044 0.00031 -0.00049
Br38 -0.00015 -0.00052 0.00067
Br39 0.00019 -0.00051 0.00017
Br40 0.00053 -0.00078 0.00025
Br41 -0.00022 0.00000 -0.00047
Br42 -0.00038 -0.00010 0.00031
Br43 0.00056 0.00047 0.00054
Br44 -0.00053 0.00039 -0.00074
Gd1 -0.00050 0.00054 -0.00187
Gd2 0.00031 -0.00062 0.00028
Gd3 0.00062 -0.00109 -0.00010
Gd4 0.01268 -0.02136 0.00594
Ho1 0.00022 0.00044 0.00197
Ho2 -0.00132 0.00020 0.00254
Ho3 -0.00007 -0.00057 -0.00065
Ho4 0.00021 -0.00014 0.00180
Sc1 0.03626 0.01628 0.01092
Sc2 -0.00026 -0.00280 -0.00085
Sc3 -0.00002 -0.00069 0.00165
Sc4 0.00074 -0.00037 -0.00084
Sn1 0.00072 -0.00042 -0.00193
Sn2 0.00003 0.00022 0.00060
Sn3 -0.00017 -0.00047 -0.00170
Sn4 0.00030 0.00131 0.00049

Br2 moved by -0.01500 -0.00001 0.00001; energy -225851.508835
Br1 -0.00024 -0.00084 -0.00006
Br2 0.07819 -0.00347 0.02433
Br3 0.00048 0.00066 -0.00140
Br4 -0.00029 -0.00014 -0.00024
Br5 0.00003 0.00032 -0.00005
Br6 -0.00003 0.00028 -0.00050
Br7 0.00009 -0.00045 0.00043
Br8 -0.00019 0.00047 -0.00004
Br9 -0.00060 0.00023 0.00120
Br10 -0.00010 -0.00015 0.00079
Br11 -0.00031 -0.00052 0.00003
Br12 0.00026 -0.00054 -0.00301
Br13 0.00069 -0.00239 0.00107
Br14 -0.00003 -0.00036 -0.00052
Br15 -0.00085 0.00094 -0.00065
Br16 0.00055 -0.00059 0.00025
Br17 -0.00032 0.00014 0.00011
Br18 -0.00585 -0.00209 -0.00084
Br19 -0.00066 0.00033 -0.00061
Br20 -0.01016 -0.00051 0.00620
Br21 0.00012 0.00066 0.00010
Br22 -0.00063 0.00147 -0.00066
Br23 -0.00003 -0.00203 0.00225
Br24 0.00060 -0.00044 0.00057
Br25 0.00021 0.00043 -0.00143
Br26 -0.00151 0.00000 -0.00144
Br27 0.00050 0.00113 0.00012
Br28 0.00010 -0.00002 -0.00021
Br29 -0.01143 0.00461 -0.00414
Br30 -0.00034 0.00025 -0.00080
Br31 0.00018 0.00064 -0.00007
Br32 0.00030 -0.00006 0.00077
Br33 0.00004 -0.00059 0.00004
Br34 -0.00059 -0.00016 0.00087
Br35 0.00060 -0.00194 0.00078
Br36 0.00011 -0.00079 -0.00122
Br37 -0.00060 -0.00013 -0.00049
Br38 -0.00012 -0.00089 0.00061
Br39 0.00021 -0.00066 -0.00011
Br40 -0.00081 0.00002 -0.00003
Br41 -0.00046 -0.00043 -0.00055
Br42 -0.00033 -0.00029 0.00036
Br43 0.00051 0.00025 0.00036
Br44 -0.00054 0.00021 -0.00080
Gd1 0.00002 0.00108 -0.00010
Gd2 0.00036 -0.00040 0.00084
Gd3 0.00060 -0.00151 0.00047
Gd4 -0.01402 0.02260 -0.00943
Ho1 0.00096 -0.00086 0.00137
Ho2 0.00175 -0.00233 0.00043
Ho3 -0.00085 0.00043 -0.00141
Ho4 0.00031 0.00073 0.00184
Sc1 -0.03752 -0.01650 -0.01440
Sc2 -0.00018 0.00071 -0.00136
Sc3 0.00164 0.00057 0.00256
Sc4 -0.00004 0.00255 -0.00185
Sn1 -0.00011 -0.00190 -0.00119
Sn2 0.00005 -0.00006 0.00128
Sn3 -0.00013 0.00065 -0.00136
Sn4 0.00042 0.00166 0.00092

Br2 moved by -0.00187 0.01488 0.00001; energy -225851.508889
Br1 -0.00021 0.00005 0.00073
Br2 0.01452 -0.06981 0.01061
Br3 0.00055 0.00087 -0.00165
Br4 -0.00033 0.00082 -0.00044
Br5 -0.00005 0.00156 0.00042
Br6 -0.00003 0.00033 0.00007
Br7 0.00089 0.00298 0.00034
Br8 -0.00039 -0.00099 0.00005
Br9 -0.00001 0.00054 -0.00014
Br10 0.00003 0.00041 0.00118
Br11 -0.00024 -0.00042 0.00006
Br12 0.00229 0.00270 0.00733
Br13 0.00388 0.00710 0.00105
Br14 0.00005 -0.00093 -0.00102
Br15 -0.00069 0.00125 -0.00204
Br16 0.00031 -0.00185 0.00070
Br17 -0.00042 -0.00019 0.00020
Br18 0.00107 0.00610 0.00172
Br19 -0.00060 0.00019 -0.00091
Br20 0.00197 -0.00086 -0.00394
Br21 0.00018 -0.00009 0.00094
Br22 -0.00071 0.00093 -0.00065
Br23 -0.00006 0.00067 -0.00425
Br24 0.00120 0.00278 0.00043
Br25 0.00011 0.00030 -0.00036
Br26 -0.00004 -0.00075 0.00030
Br27 0.00036 0.00004 -0.00023
Br28 0.00009 -0.00008 -0.00048
Br29 -0.00482 -0.00525 -0.00164
Br30 -0.00021 0.00102 -0.00083
Br31 -0.00308 0.00217 0.00521
Br32 -0.00013 -0.00066 0.00017
Br33 -0.00001 -0.00060 0.00009
Br34 -0.00035 0.00063 0.00014
Br35 0.00170 0.00315 0.00043
Br36 0.00015 -0.00042 -0.00085
Br37 -0.00047 0.00069 -0.00014
Br38 0.00012 0.00015 0.00038
Br39 0.00025 -0.00032 0.00009
Br40 -0.00092 0.00905 -0.00175
Br41 -0.00020 0.00023 -0.00020
Br42 -0.00070 0.00033 0.00133
Br43 0.00064 0.00082 0.00028
Br44 -0.00049 0.00067 -0.00073
Gd1 -0.00153 0.00014 -0.00374
Gd2 0.00027 -0.00129 0.00038
Gd3 0.00079 -0.00049 0.00046
Gd4 -0.01623 0.03920 -0.01137
Ho1 0.00057 -0.00176 0.00299
Ho2 0.00003 0.00188 0.00438
Ho3 0.00000 -0.00145 0.00147
Ho4 0.00026 -0.00164 0.00093
Sc1 0.00208 0.01117 -0.00150
Sc2 -0.00227 -0.00781 -0.00140
Sc3 0.00203 0.00031 -0.00164
Sc4 -0.00186 -0.00512 -0.00163
Sn1 0.00097 0.00214 -0.00116
Sn2 0.00008 0.00054 0.00078
Sn3 -0.00060 -0.00218 -0.00162
Sn4 0.00023 0.00101 0.00068

Br2 moved by 0.00187 -0.01488 -0.00001; energy -225851.508910
Br1 -0.00014 -0.00147 -0.00074
Br2 -0.01249 0.06675 -0.00878
Br3 0.00048 0.00033 -0.00086
Br4 -0.00034 -0.00090 -0.00018
Br5 -0.00004 -0.00025 -0.00013
Br6 -0.00006 0.00026 -0.00066
Br7 -0.00062 -0.00247 0.00037
Br8 0.00000 0.00144 -0.00029
Br9 -0.00080 0.00008 0.00145
Br10 -0.00019 -0.00049 0.00068
Br11 -0.00036 -0.00056 0.00007
Br12 -0.00233 -0.00146 -0.00677
Br13 -0.00309 -0.00703 0.00010
Br14 0.00007 -0.00002 0.00005
Br15 0.00033 -0.00055 0.00145
Br16 0.00053 0.00035 0.00025
Br17 -0.00027 0.00032 0.00040
Br18 -0.00163 -0.00591 -0.00185
Br19 -0.00050 0.00029 -0.00045
Br20 -0.00309 0.00094 0.00521
Br21 0.00011 0.00115 -0.00007
Br22 -0.00061 0.00177 -0.00061
Br23 -0.00081 -0.00252 0.00593
Br24 0.00022 -0.00258 0.00058
Br25 0.00038 0.00061 -0.00173
Br26 -0.00057 0.00110 -0.00125
Br27 0.00030 0.00175 0.00053
Br28 0.00007 0.00003 0.00013
Br29 0.00538 0.00497 0.00318
Br30 -0.00038 -0.00049 -0.00073
Br31 0.00390 -0.00227 -0.00626
Br32 0.00049 0.00022 0.00126
Br33 0.00007 -0.00055 0.00008
Br34 -0.00081 -0.00061 0.00139
Br35 -0.00101 -0.00403 0.00040
Br36 0.00009 -0.00104 -0.00137
Br37 -0.00057 -0.00051 -0.00083
Br38 -0.00039 -0.00155 0.00090
Br39 0.00015 -0.00085 -0.00003
Br40 0.00063 -0.00958 0.00194
Br41 -0.00048 -0.00066 -0.00082
Br42 -0.00001 -0.00071 -0.00064
Br43 0.00044 -0.00010 0.00062
Br44 -0.00057 -0.00006 -0.00081
Gd1 0.00104 0.00147 0.00173
Gd2 0.00040 0.00026 0.00074
Gd3 0.00043 -0.00210 -0.00007
Gd4 0.01357 -0.03548 0.00716
Ho1 0.00060 0.00131 0.00037
Ho2 0.00039 -0.00398 -0.00132
Ho3 -0.00091 0.00130 -0.00348
Ho4 0.00027 0.00221 0.00268
Sc1 -0.00174 -0.01002 -0.00128
Sc2 0.00187 0.00562 -0.00078
Sc3 -0.00036 -0.00041 0.00578
Sc4 0.00251 0.00722 -0.00107
Sn1 -0.00034 -0.00442 -0.00197
Sn2 0.00000 -0.00037 0.00111
Sn3 0.00030 0.00233 -0.00144
Sn4 0.00048 0.00195 0.00073

Br2 moved by -0.00209 -0.00109 0.01481; energy -225851.509243
Br1 -0.00007 -0.00057 -0.00046
Br2 -0.01257 0.01098 -0.02529
Br3 0.00052 0.00045 -0.00078
Br4 -0.00039 -0.00021 -0.00031
Br5 0.00004 0.00076 0.00010
Br6 -0.00005 0.00030 0.00007
Br7 0.00000 -0.00007 0.00022
Br8 -0.00005 0.00044 0.00003
Br9 -0.00026 0.00018 0.00026
Br10 -0.00012 0.00006 0.00114
Br11 -0.00032 -0.00045 0.00017
Br12 0.00330 0.00419 0.00524
Br13 -0.00037 -0.00083 -0.00001
Br14 0.00002 -0.00038 0.00025
Br15 0.00003 -0.00153 0.00206
Br16 0.00055 -0.00070 0.00039
Br17 -0.00032 0.00003 0.00083
Br18 -0.00074 0.00104 0.00067
Br19 -0.00050 -0.00003 -0.00049
Br20 -0.00499 -0.00157 0.00349
Br21 0.00014 0.00052 0.00092
Br22 -0.00071 0.00133 -0.00049
Br23 0.00002 -0.00346 0.00362
Br24 0.00060 -0.00020 0.00040
Br25 0.00023 0.00051 -0.00054
Br26 0.00044 0.00096 0.00050
Br27 0.00039 0.00090 0.00023
Br28 0.00009 -0.00002 0.00019
Br29 0.00395 -0.00103 0.00106
Br30 -0.00026 0.00005 -0.00070
Br31 -0.00045 0.00151 -0.00047
Br32 0.00021 -0.00019 0.00114
Br33 0.00000 -0.00052 0.00021
Br34 -0.00062 -0.00025 0.00055
Br35 -0.00005 -0.00077 0.00015
Br36 0.00013 -0.00073 -0.00089
Br37 -0.00057 0.00040 -0.00042
Br38 -0.00015 -0.00092 0.00068
Br39 0.00018 -0.00058 0.00024
Br40 -0.00007 -0.00199 0.00079
Br41 -0.00022 -0.00002 -0.00043
Br42 -0.00016 -0.00027 -0.00015
Br43 0.00047 0.00024 0.00078
Br44 -0.00056 0.00030 -0.00070
Gd1 -0.00095 0.00015 -0.00161
Gd2 0.00030 -0.00046 0.00000
Gd3 0.00052 -0.00129 -0.00080
Gd4 0.00440 -0.01090 0.00455
Ho1 0.00045 0.00097 0.00137
Ho2 0.00051 -0.00149 -0.00081
Ho3 -0.00071 0.00090 -0.00204
Ho4 0.00015 0.00021 0.00188
Sc1 0.00685 0.00291 0.00649
Sc2 0.00007 -0.00040 -0.00008
Sc3 0.00067 -0.00080 0.00123
Sc4 0.00073 0.00179 -0.00053
Sn1 -0.00003 -0.00122 -0.00251
Sn2 0.00002 0.00011 0.00019
Sn3 -0.00007 0.00017 -0.00172
Sn4 0.00035 0.00145 0.00017

Br2 moved by 0.00209 0.00109 -0.01481; energy -225851.509234
Br1 -0.00029 -0.00086 0.00046
Br2 0.01287 -0.01135 0.02568
Br3 0.00051 0.00075 -0.00172
Br4 -0.00029 0.00012 -0.00031
Br5 -0.00013 0.00054 0.00018
Br6 -0.00005 0.00029 -0.00065
Br7 0.00026 0.00056 0.00049
Br8 -0.00034 0.00003 -0.00027
Br9 -0.00055 0.00043 0.00104
Br10 -0.00005 -0.00014 0.00073
Br11 -0.00028 -0.00053 -0.00004
Br12 -0.00340 -0.00307 -0.00479
Br13 0.00125 0.00106 0.00116
Br14 0.00010 -0.00056 -0.00121
Br15 -0.00037 0.00215 -0.00258
Br16 0.00029 -0.00079 0.00057
Br17 -0.00036 0.00010 -0.00022
Br18 0.00013 -0.00081 -0.00077
Br19 -0.00059 0.00050 -0.00086
Br20 0.00372 0.00158 -0.00215
Br21 0.00015 0.00054 -0.00003
Br22 -0.00061 0.00138 -0.00077
Br23 -0.00090 0.00169 -0.00195
Br24 0.00081 0.00038 0.00061
Br25 0.00027 0.00040 -0.00154
Br26 -0.00102 -0.00057 -0.00142
Br27 0.00027 0.00090 0.00006
Br28 0.00006 -0.00003 -0.00054
Br29 -0.00336 0.00083 0.00051
Br30 -0.00032 0.00047 -0.00087
Br31 0.00131 -0.00163 -0.00066
Br32 0.00015 -0.00024 0.00029
Br33 0.00006 -0.00062 -0.00005
Br34 -0.00055 0.00027 0.00100
Br35 0.00071 -0.00016 0.00067
Br36 0.00011 -0.00073 -0.00132
Br37 -0.00046 -0.00022 -0.00055
Br38 -0.00012 -0.00048 0.00060
Br39 0.00023 -0.00059 -0.00018
Br40 -0.00020 0.00127 -0.00057
Br41 -0.00046 -0.00040 -0.00059
Br42 -0.00054 -0.00012 0.00082
Br43 0.00060 0.00048 0.00012
Br44 -0.00051 0.00031 -0.00084
Gd1 0.00047 0.00147 -0.00038
Gd2 0.00037 -0.00057 0.00112
Gd3 0.00070 -0.00132 0.00117
Gd4 -0.00587 0.01174 -0.00772
Ho1 0.00071 -0.00137 0.00199
Ho2 -0.00009 -0.00064 0.00380
Ho3 -0.00019 -0.00106 0.00000
Ho4 0.00038 0.00036 0.00175
Sc1 -0.00592 -0.00152 -0.00892
Sc2 -0.00050 -0.00177 -0.00210
Sc3 0.00097 0.00067 0.00293
Sc4 -0.00003 0.00036 -0.00215
Sn1 0.00065 -0.00108 -0.00062
Sn2 0.00006 0.00006 0.00169
Sn3 -0.00023 0.00000 -0.00135
Sn4 0.00037 0.00152 0.00123

Br3 moved by 0.01500 0.00001 -0.00001; energy -225851.509094
Br1 -0.00009 -0.00066 -0.00035
Br2 0.00026 -0.00017 0.00041
Br3 -0.04393 0.00828 0.01727
Br4 -0.00079 0.00140 0.00222
Br5 0.00003 0.00068 0.00001
Br6 -0.00114 0.00032 -0.00304
Br7 0.00008 0.00011 0.00028
Br8 -0.00023 0.00033 -0.00007
Br9 0.00138 -0.00022 -0.00241
Br10 -0.00010 0.00010 0.00078
Br11 0.00878 -0.00105 0.00289
Br12 -0.00009 0.00059 0.00027
Br13 0.00056 0.00021 0.00053
Br14 -0.00010 -0.00067 -0.00034
Br15 -0.00071 0.00050 0.00024
Br16 0.00041 -0.00089 0.00038
Br17 -0.00040 0.00078 0.00058
Br18 -0.00030 0.00022 -0.00015
Br19 0.00493 0.00196 -0.00181
Br20 -0.00065 0.00011 0.00065
Br21 0.00040 0.00014 0.00212
Br22 0.00090 0.00145 -0.00116
Br23 -0.00043 -0.00090 0.00084
Br24 0.00077 -0.00008 0.00049
Br25 0.00018 0.00045 -0.00096
Br26 -0.00030 0.00024 -0.00044
Br27 0.00034 0.00102 0.00015
Br28 0.00016 0.00005 -0.00030
Br29 0.00029 -0.00004 0.00075
Br30 0.00088 -0.00370 -0.00328
Br31 0.00041 -0.00006 -0.00047
Br32 0.00018 -0.00019 0.00064
Br33 -0.00001 -0.00038 0.00011
Br34 -0.00058 -0.00001 0.00068
Br35 0.00034 -0.00048 0.00042
Br36 0.00023 0.00369 -0.00035
Br37 -0.00048 0.00003 -0.00039
Br38 -0.00013 -0.00070 0.00061
Br39 0.00004 -0.00065 -0.00004
Br40 -0.00014 -0.00037 0.00009
Br41 -0.00044 -0.00010 -0.00040
Br42 -0.00053 -0.00019 0.00041
Br43 0.00051 0.00038 0.00019
Br44 -0.00064 0.00048 -0.00065
Gd1 0.00055 0.00093 -0.00022
Gd2 0.00620 -0.00947 0.00753
Gd3 0.00062 -0.00136 0.00048
Gd4 -0.00076 0.00040 -0.00173
Ho1 0.01523 -0.00309 -0.02607
Ho2 0.00102 -0.00173 0.00127
Ho3 -0.00052 -0.00016 -0.00085
Ho4 0.00214 0.00021 0.00101
Sc1 0.00030 0.00047 -0.00125
Sc2 -0.00069 -0.00085 0.00003
Sc3 0.00083 -0.00011 0.00184
Sc4 0.00032 0.00124 -0.00129
Sn1 0.00039 -0.00137 -0.00170
Sn2 0.00409 0.00171 0.00367
Sn3 -0.00014 0.00009 -0.00136
Sn4 0.00058 0.00106 0.00121

Br3 moved by -0.01500 -0.00001 0.00001; energy -225851.509079
Br1 -0.00026 -0.00077 0.00035
Br2 0.00019 -0.00025 0.00038
Br3 0.04497 -0.00707 -0.01941
Br4 0.00013 -0.00150 -0.00285
Br5 -0.00013 0.00062 0.00027
Br6 0.00106 0.00027 0.00240
Br7 0.00018 0.00039 0.00043
Br8 -0.00016 0.00014 -0.00017
Br9 -0.00220 0.00084 0.00376
Br10 -0.00007 -0.00019 0.00107
Br11 -0.00934 -0.00004 -0.00258
Br12 0.00006 0.00063 0.00029
Br13 0.00032 0.00000 0.00063
Br14 0.00022 -0.00028 -0.00062
Br15 0.00035 0.00018 -0.00084
Br16 0.00044 -0.00061 0.00057
Br17 -0.00029 -0.00065 0.00002
Br18 -0.00035 0.00000 0.00004
Br19 -0.00602 -0.00139 0.00033
Br20 -0.00053 -0.00006 0.00066
Br21 -0.00010 0.00091 -0.00123
Br22 -0.00223 0.00127 -0.00009
Br23 -0.00045 -0.00094 0.00089
Br24 0.00064 0.00026 0.00052
Br25 0.00032 0.00046 -0.00112
Br26 -0.00031 0.00013 -0.00051
Br27 0.00032 0.00078 0.00015
Br28 0.00000 -0.00010 -0.00005
Br29 0.00028 -0.00016 0.00079
Br30 -0.00144 0.00418 0.00168
Br31 0.00047 -0.00008 -0.00066
Br32 0.00018 -0.00024 0.00079
Br33 0.00007 -0.00076 0.00005
Br34 -0.00059 0.00003 0.00087
Br35 0.00033 -0.00045 0.00040
Br36 0.00004 -0.00515 -0.00187
Br37 -0.00056 0.00015 -0.00059
Br38 -0.00014 -0.00070 0.00067
Br39 0.00037 -0.00052 0.00010
Br40 -0.00014 -0.00031 0.00012
Br41 -0.00024 -0.00033 -0.00062
Br42 -0.00017 -0.00020 0.00026
Br43 0.00056 0.00034 0.00070
Br44 -0.00043 0.00015 -0.00089
Gd1 -0.00102 0.00070 -0.00177
Gd2 -0.00564 0.00840 -0.00632
Gd3 0.00060 -0.00125 -0.00010
Gd4 -0.00073 0.00047 -0.00164
Ho1 -0.01417 0.00266 0.02882
Ho2 -0.00058 -0.00041 0.00173
Ho3 -0.00040 0.00001 -0.00119
Ho4 -0.00162 0.00036 0.00262
Sc1 0.00045 0.00086 -0.00137
Sc2 0.00027 -0.00130 -0.00223
Sc3 0.00081 -0.00002 0.00233
Sc4 0.00036 0.00091 -0.00139
Sn1 0.00023 -0.00094 -0.00142
Sn2 -0.00390 -0.00142 -0.00163
Sn3 -0.00016 0.00008 -0.00170
Sn4 0.00013 0.00190 0.00019

Br3 moved by -0.00187 0.01488 0.00001; energy -225851.509125
Br1 -0.00011 -0.00091 -0.00041
Br2 0.00016 0.00005 0.00025
Br3 0.01363 -0.03839 -0.00220
Br4 -0.00005 -0.00054 0.00178
Br5 -0.00016 0.00018 0.00006
Br6 0.00034 -0.00166 -0.00011
Br7 0.00007 0.00008 0.00032
Br8 -0.00004 0.00106 -0.00015
Br9 -0.00025 0.00042 0.00002
Br10 -0.00058 -0.00078 -0.00134
Br11 -0.00372 -0.00233 -0.00181
Br12 -0.00011 0.00053 0.00037
Br13 0.00033 -0.00020 0.00051
Br14 0.00058 -0.00008 0.00012
Br15 0.00099 0.00239 -0.00377
Br16 0.00044 -0.00103 0.00045
Br17 -0.00054 0.00089 0.00089
Br18 -0.00038 -0.00012 -0.00015
Br19 -0.00024 0.00080 -0.00250
Br20 -0.00027 0.00002 -0.00006
Br21 0.00056 -0.00035 0.00369
Br22 -0.00008 0.00413 -0.00048
Br23 -0.00042 -0.00074 0.00088
Br24 0.00072 -0.00008 0.00055
Br25 0.00025 0.00103 -0.00109
Br26 -0.00015 0.00101 -0.00050
Br27 0.00039 0.00135 0.00018
Br28 0.00028 0.00069 -0.00020
Br29 0.00031 0.00009 0.00072
Br30 -0.00307 0.00359 0.00358
Br31 0.00038 0.00011 -0.00042
Br32 0.00018 0.00014 0.00097
Br33 0.00006 0.00057 0.00018
Br34 -0.00057 0.00014 0.00067
Br35 0.00038 -0.00021 0.00042
Br36 0.00246 0.00852 0.00000
Br37 -0.00043 0.00091 -0.00037
Br38 -0.00007 -0.00032 0.00057
Br39 0.00096 0.00026 -0.00101
Br40 -0.00010 -0.00009 0.00013
Br41 -0.00016 0.00050 -0.00034
Br42 -0.00060 -0.00005 0.00120
Br43 0.00061 0.00065 -0.00010
Br44 -0.00089 0.00220 -0.00044
Gd1 0.00029 0.00254 -0.00079
Gd2 -0.00413 0.01593 -0.00885
Gd3 0.00047 -0.00368 -0.00022
Gd4 -0.00077 -0.00031 -0.00173
Ho1 -0.00517 0.00721 0.01345
Ho2 -0.00090 -0.00361 0.00203
Ho3 -0.00060 -0.00104 -0.00087
Ho4 -0.00023 -0.00054 -0.00077
Sc1 0.00036 0.00090 -0.00069
Sc2 -0.00026 -0.00030 -0.00064
Sc3 0.00061 -0.00198 0.00190
Sc4 0.00046 0.00091 -0.00172
Sn1 0.00039 -0.00173 -0.00224
Sn2 -0.00134 0.00249 -0.00099
Sn3 -0.00029 -0.00001 -0.00035
Sn4 0.00001 -0.00123 0.00144

Br3 moved by 0.00187 -0.01488 -0.00001; energy -225851.509104
Br1 -0.00025 -0.00052 0.00042
Br2 0.00029 -0.00047 0.00054
Br3 -0.01274 0.04045 -0.00125
Br4 -0.00062 0.00050 -0.00240
Br5 0.00006 0.00112 0.00022
Br6 -0.00044 0.00225 -0.00052
Br7 0.00020 0.00042 0.00039
Br8 -0.00035 -0.00060 -0.00009
Br9 -0.00061 0.00021 0.00140
Br10 0.00043 0.00071 0.00324
Br11 0.00313 0.00135 0.00192
Br12 0.00008 0.00068 0.00020
Br13 0.00055 0.00041 0.00066
Br14 -0.00044 -0.00084 -0.00108
Br15 -0.00134 -0.00167 0.00307
Br16 0.00040 -0.00047 0.00050
Br17 -0.00015 -0.00076 -0.00028
Br18 -0.00028 0.00033 0.00004
Br19 -0.00088 -0.00037 0.00113
Br20 -0.00092 0.00002 0.00137
Br21 -0.00026 0.00141 -0.00278
Br22 -0.00125 -0.00137 -0.00076
Br23 -0.00046 -0.00111 0.00086
Br24 0.00069 0.00026 0.00046
Br25 0.00025 -0.00012 -0.00100
Br26 -0.00045 -0.00065 -0.00045
Br27 0.00027 0.00046 0.00012
Br28 -0.00012 -0.00074 -0.00014
Br29 0.00026 -0.00029 0.00082
Br30 0.00259 -0.00314 -0.00524
Br31 0.00050 -0.00025 -0.00072
Br32 0.00018 -0.00058 0.00047
Br33 0.00000 -0.00171 -0.00002
Br34 -0.00060 -0.00012 0.00088
Br35 0.00029 -0.00072 0.00040
Br36 -0.00231 -0.01027 -0.00223
Br37 -0.00060 -0.00073 -0.00060
Br38 -0.00019 -0.00108 0.00071
Br39 -0.00056 -0.00144 0.00107
Br40 -0.00018 -0.00058 0.00008
Br41 -0.00052 -0.00092 -0.00068
Br42 -0.00011 -0.00033 -0.00052
Br43 0.00046 0.00007 0.00100
Br44 -0.00018 -0.00160 -0.00110
Gd1 -0.00076 -0.00091 -0.00122
Gd2 0.00510 -0.01771 0.01085
Gd3 0.00075 0.00106 0.00060
Gd4 -0.00072 0.00118 -0.00164
Ho1 0.00625 -0.00744 -0.00991
Ho2 0.00132 0.00152 0.00098
Ho3 -0.00031 0.00089 -0.00117
Ho4 0.00076 0.00105 0.00441
Sc1 0.00039 0.00044 -0.00195
Sc2 -0.00015 -0.00185 -0.00160
Sc3 0.00103 0.00185 0.00228
Sc4 0.00022 0.00122 -0.00099
Sn1 0.00024 -0.00058 -0.00089
Sn2 0.00140 -0.00231 0.00287
Sn3 -0.00001 0.00018 -0.00272
Sn4 0.00070 0.00420 -0.00004

Br3 moved by -0.00209 -0.00109 0.01481; energy -225851.508687
Br1 -0.00060 -0.00112 0.00292
Br2 0.00037 -0.00060 0.00086
Br3 0.02314 0.00461 -0.09350
Br4 0.00204 0.00629 0.00412
Br5 -0.00028 0.00015 0.00083
Br6 0.00285 0.00201 0.01621
Br7 0.00048 0.00082 0.00114
Br8 -0.00054 -0.00062 -0.00060
Br9 -0.00567 0.00209 0.01290
Br10 0.00020 0.00001 0.00343
Br11 0.00083 -0.00057 0.00155
Br12 -0.00004 0.00094 0.00238
Br13 0.00049 -0.00055 0.00131
Br14 -0.00005 -0.00101 -0.00278
Br15 -0.00142 -0.00563 0.00338
Br16 0.00048 -0.00006 0.00112
Br17 -0.00037 0.00135 0.00094
Br18 -0.00033 -0.00049 0.00090
Br19 -0.00411 -0.00398 0.00031
Br20 -0.00113 -0.00013 0.00193
Br21 0.00064 0.00056 0.00345
Br22 0.00101 0.00434 -0.00126
Br23 -0.00045 -0.00093 0.00188
Br24 0.00099 0.00078 0.00111
Br25 0.00037 0.00036 -0.00243
Br26 -0.00049 -0.00076 -0.00069
Br27 0.00025 0.00135 0.00044
Br28 0.00001 -0.00014 -0.00001
Br29 0.00041 -0.00045 0.00130
Br30 -0.00216 0.00627 -0.00072
Br31 0.00035 -0.00007 -0.00040
Br32 0.00019 -0.00006 0.00091
Br33 0.00021 -0.00090 -0.00015
Br34 -0.00062 0.00014 0.00220
Br35 0.00037 -0.00025 0.00068
Br36 -0.00029 -0.00364 -0.00560
Br37 -0.00050 0.00076 -0.00088
Br38 -0.00035 -0.00111 0.00093
Br39 -0.00078 -0.00215 0.00169
Br40 0.00003 -0.00014 0.00050
Br41 -0.00047 0.00027 -0.00112
Br42 -0.00071 0.00026 0.00115
Br43 0.00044 0.00015 0.00070
Br44 0.00051 -0.00322 -0.00205
Gd1 -0.00127 0.00126 -0.00625
Gd2 0.00206 -0.00297 0.01044
Gd3 0.00131 -0.00241 0.00199
Gd4 -0.00067 0.00073 -0.00314
Ho1 -0.01884 0.00111 0.04515
Ho2 0.00164 0.00440 0.00337
Ho3 -0.00075 0.00001 -0.00236
Ho4 -0.00103 -0.00451 0.00573
Sc1 0.00087 0.00159 -0.00459
Sc2 0.00180 -0.00181 -0.00799
Sc3 0.00090 0.00030 0.00353
Sc4 0.00034 -0.00017 -0.00358
Sn1 0.00012 -0.00251 -0.00317
Sn2 -0.00285 -0.00484 0.00262
Sn3 -0.00003 0.00135 -0.00406
Sn4 0.00108 0.00354 0.00131

Br3 moved by 0.00209 0.00109 -0.01481; energy -225851.508714
Br1 0.00025 -0.00031 -0.00295
Br2 0.00008 0.00019 -0.00008
Br3 -0.02422 -0.00252 0.09357
Br4 -0.00277 -0.00649 -0.00485
Br5 0.00018 0.00114 -0.00055
Br6 -0.00290 -0.00140 -0.01621
Br7 -0.00022 -0.00034 -0.00044
Br8 0.00015 0.00109 0.00037
Br9 0.00493 -0.00149 -0.01177
Br10 -0.00037 -0.00009 -0.00159
Br11 -0.00150 -0.00041 -0.00144
Br12 0.00001 0.00028 -0.00183
Br13 0.00040 0.00078 -0.00015
Br14 0.00016 0.00006 0.00183
Br15 0.00108 0.00645 -0.00409
Br16 0.00036 -0.00143 -0.00018
Br17 -0.00031 -0.00124 -0.00036
Br18 -0.00032 0.00072 -0.00102
Br19 0.00308 0.00448 -0.00163
Br20 -0.00006 0.00019 -0.00061
Br21 -0.00035 0.00051 -0.00261
Br22 -0.00233 -0.00164 0.00000
Br23 -0.00043 -0.00091 -0.00015
Br24 0.00042 -0.00062 -0.00010
Br25 0.00012 0.00054 0.00035
Br26 -0.00011 0.00113 -0.00026
Br27 0.00041 0.00045 -0.00015
Br28 0.00015 0.00008 -0.00035
Br29 0.00016 0.00026 0.00024
Br30 0.00159 -0.00580 -0.00081
Br31 0.00053 -0.00006 -0.00073
Br32 0.00017 -0.00038 0.00052
Br33 -0.00015 -0.00025 0.00031
Br34 -0.00055 -0.00013 -0.00066
Br35 0.00030 -0.00068 0.00014
Br36 0.00054 0.00228 0.00339
Br37 -0.00054 -0.00059 -0.00009
Br38 0.00008 -0.00029 0.00034
Br39 0.00119 0.00099 -0.00164
Br40 -0.00031 -0.00055 -0.00029
Br41 -0.00021 -0.00069 0.00011
Br42 0.00000 -0.00065 -0.00047
Br43 0.00064 0.00057 0.00019
Br44 -0.00157 0.00380 0.00050
Gd1 0.00076 0.00035 0.00428
Gd2 -0.00113 0.00126 -0.00871
Gd3 -0.00009 -0.00016 -0.00162
Gd4 -0.00082 0.00013 -0.00022
Ho1 0.02176 -0.00188 -0.04526
Ho2 -0.00123 -0.00653 -0.00043
Ho3 -0.00017 -0.00016 0.00034
Ho4 0.00156 0.00510 -0.00216
Sc1 -0.00013 -0.00029 0.00197
Sc2 -0.00226 -0.00033 0.00587
Sc3 0.00075 -0.00042 0.00062
Sc4 0.00035 0.00234 0.00090
Sn1 0.00050 0.00021 0.00008
Sn2 0.00300 0.00507 -0.00062
Sn3 -0.00027 -0.00118 0.00102
Sn4 -0.00035 -0.00057 0.00011

Br4 moved by 0.01500 0.00001 -0.00001; energy -225851.508819
Br1 -0.00008 -0.00082 0.00013
Br2 0.00017 -0.00021 0.00033
Br3 0.00005 0.00082 0.00112
Br4 -0.08009 0.00146 -0.02909
Br5 -0.00007 0.00058 0.00018
Br6 -0.00001 0.00023 -0.00005
Br7 0.00016 0.00011 0.00023
Br8 -0.00022 0.00082 -0.00020
Br9 0.00707 0.00043 -0.00324
Br10 -0.00010 -0.00009 0.00106
Br11 -0.00042 -0.00048 0.00028
Br12 0.00000 0.00055 0.00047
Br13 0.00117 -0.00047 0.00092
Br14 0.00009 -0.00037 -0.00032
Br15 -0.00053 0.00196 -0.00070
Br16 0.00043 -0.00075 0.00051
Br17 -0.00034 0.00014 0.00047
Br18 -0.00022 0.00002 -0.00010
Br19 0.00529 0.00334 0.00045
Br20 -0.00039 0.00002 0.00009
Br21 0.00015 0.00051 0.00072
Br22 -0.00072 0.00155 -0.00052
Br23 -0.00043 -0.00087 0.00093
Br24 0.00201 0.00039 0.00178
Br25 0.00024 0.00058 -0.00119
Br26 -0.00024 0.00065 -0.00055
Br27 0.00033 0.00098 0.00018
Br28 0.00010 0.00006 -0.00011
Br29 0.00033 -0.00016 0.00078
Br30 0.00905 -0.00253 0.00244
Br31 0.00042 -0.00002 -0.00063
Br32 0.00017 -0.00016 0.00083
Br33 -0.00001 -0.00038 0.00015
Br34 -0.00050 0.00012 0.00103
Br35 0.00044 -0.00037 0.00034
Br36 -0.00071 -0.00020 -0.00271
Br37 -0.00097 0.00231 -0.00108
Br38 -0.00015 -0.00070 0.00067
Br39 0.00014 -0.00062 0.00005
Br40 -0.00004 -0.00018 0.00010
Br41 0.00043 -0.00149 -0.00016
Br42 0.00106 -0.00250 -0.00172
Br43 0.00051 0.00038 0.00043
Br44 -0.00070 0.00016 -0.00071
Gd1 -0.00028 0.00097 -0.00137
Gd2 0.00079 0.00044 0.00013
Gd3 0.00063 -0.00171 0.00001
Gd4 -0.00077 0.00020 -0.00164
Ho1 0.04082 0.02074 0.01828
Ho2 0.00034 -0.00278 0.00195
Ho3 -0.00054 -0.00024 -0.00124
Ho4 0.01605 -0.02280 0.01233
Sc1 0.00002 0.00147 -0.00112
Sc2 -0.00156 0.00002 -0.00014
Sc3 0.00161 -0.00138 0.00270
Sc4 -0.00072 0.00031 -0.00115
Sn1 0.00030 -0.00124 -0.00180
Sn2 0.00001 -0.00009 0.00038
Sn3 -0.00013 0.00019 -0.00172
Sn4 0.00061 0.00109 0.00079

Br4 moved by -0.01500 -0.00001 0.00001; energy -225851.508839
Br1 -0.00027 -0.00061 -0.00013
Br2 0.00027 -0.00020 0.00045
Br3 0.00096 0.00037 -0.00365
Br4 0.07757 -0.00269 0.02735
Br5 -0.00003 0.00072 0.00010
Br6 -0.00008 0.00036 -0.00053
Br7 0.00010 0.00037 0.00048
Br8 -0.00017 -0.00034 -0.00004
Br9 -0.00788 0.00027 0.00441
Br10 -0.00006 0.00000 0.00081
Br11 -0.00018 -0.00051 -0.00015
Br12 -0.00004 0.00067 0.00008
Br13 -0.00028 0.00068 0.00025
Br14 0.00003 -0.00057 -0.00063
Br15 0.00017 -0.00126 0.00008
Br16 0.00042 -0.00074 0.00044
Br17 -0.00035 -0.00001 0.00013
Br18 -0.00043 0.00020 -0.00001
Br19 -0.00635 -0.00279 -0.00178
Br20 -0.00080 0.00003 0.00122
Br21 0.00015 0.00055 0.00016
Br22 -0.00060 0.00115 -0.00074
Br23 -0.00045 -0.00097 0.00080
Br24 -0.00061 -0.00022 -0.00078
Br25 0.00026 0.00033 -0.00089
Br26 -0.00036 -0.00027 -0.00040
Br27 0.00033 0.00082 0.00012
Br28 0.00006 -0.00010 -0.00024
Br29 0.00024 -0.00003 0.00076
Br30 -0.00962 0.00293 -0.00386
Br31 0.00047 -0.00012 -0.00050
Br32 0.00019 -0.00028 0.00061
Br33 0.00007 -0.00076 0.00002
Br34 -0.00067 -0.00010 0.00052
Br35 0.00022 -0.00055 0.00048
Br36 0.00095 -0.00124 0.00042
Br37 -0.00005 -0.00215 0.00011
Br38 -0.00012 -0.00071 0.00061
Br39 0.00027 -0.00055 0.00001
Br40 -0.00023 -0.00050 0.00011
Br41 -0.00110 0.00113 -0.00088
Br42 -0.00178 0.00210 0.00242
Br43 0.00057 0.00035 0.00046
Br44 -0.00037 0.00045 -0.00083
Gd1 -0.00020 0.00066 -0.00061
Gd2 -0.00010 -0.00145 0.00099
Gd3 0.00059 -0.00091 0.00036
Gd4 -0.00072 0.00066 -0.00173
Ho1 -0.03770 -0.01958 -0.01396
Ho2 0.00010 0.00061 0.00106
Ho3 -0.00038 0.00009 -0.00080
Ho4 -0.01564 0.02290 -0.00849
Sc1 0.00073 -0.00014 -0.00150
Sc2 0.00113 -0.00216 -0.00202
Sc3 0.00002 0.00124 0.00145
Sc4 0.00143 0.00185 -0.00158
Sn1 0.00032 -0.00107 -0.00132
Sn2 0.00008 0.00026 0.00150
Sn3 -0.00016 -0.00002 -0.00134
Sn4 0.00011 0.00187 0.00062

Br4 moved by -0.00187 0.01488 0.00001; energy -225851.508867
Br1 -0.00010 -0.00099 -0.00063
Br2 0.00032 0.00066 0.00031
Br3 0.00202 0.00023 0.00505
Br4 0.01066 -0.07250 0.01184
Br5 -0.00008 0.00019 0.00008
Br6 0.00008 -0.00003 0.00012
Br7 -0.00016 -0.00110 0.00044
Br8 0.00037 0.00287 -0.00010
Br9 0.00161 -0.00012 -0.00390
Br10 -0.00015 -0.00034 0.00079
Br11 -0.00035 -0.00114 0.00018
Br12 0.00000 0.00075 -0.00022
Br13 -0.00033 0.00174 -0.00180
Br14 0.00017 0.00034 0.00046
Br15 0.00221 0.00550 0.00008
Br16 0.00050 -0.00056 0.00044
Br17 -0.00029 0.00045 0.00042
Br18 -0.00040 0.00015 -0.00033
Br19 0.00165 0.00670 0.00108
Br20 -0.00036 0.00026 0.00009
Br21 0.00021 0.00052 0.00099
Br22 -0.00062 0.00214 -0.00049
Br23 -0.00045 -0.00069 0.00108
Br24 0.00086 -0.00096 0.00152
Br25 0.00036 0.00121 -0.00197
Br26 0.00018 0.00258 -0.00046
Br27 0.00036 0.00131 0.00018
Br28 0.00020 0.00036 -0.00041
Br29 0.00038 0.00079 0.00067
Br30 -0.00397 -0.00434 -0.00259
Br31 0.00006 0.00045 0.00047
Br32 0.00025 0.00007 0.00072
Br33 0.00023 0.00014 -0.00011
Br34 -0.00068 0.00008 0.00132
Br35 0.00036 0.00021 0.00085
Br36 -0.00035 -0.00045 -0.00785
Br37 0.00093 0.00488 -0.00075
Br38 -0.00020 -0.00085 0.00064
Br39 0.00001 -0.00081 -0.00052
Br40 -0.00003 0.00004 0.00041
Br41 -0.00110 0.00923 -0.00270
Br42 -0.00555 0.00347 0.00728
Br43 0.00052 0.00037 -0.00019
Br44 -0.00042 -0.00020 -0.00106
Gd1 -0.00007 0.00120 -0.00080
Gd2 0.00106 0.00358 0.00091
Gd3 0.00027 -0.00342 0.00029
Gd4 -0.00085 -0.00156 -0.00269
Ho1 0.00869 0.01172 0.00378
Ho2 -0.00123 -0.00774 0.00136
Ho3 -0.00068 -0.00052 -0.00101
Ho4 -0.01694 0.03878 -0.01073
Sc1 0.00044 -0.00117 -0.00011
Sc2 -0.00042 0.00167 0.00211
Sc3 -0.00098 -0.00612 0.00173
Sc4 0.00179 0.00184 -0.00534
Sn1 0.00017 -0.00200 -0.00166
Sn2 -0.00070 -0.00039 -0.00065
Sn3 0.00009 0.00092 -0.00105
Sn4 0.00049 0.00062 0.00241

Br4 moved by 0.00187 -0.01488 -0.00001; energy -225851.508851
Br1 -0.00026 -0.00044 0.00063
Br2 0.00013 -0.00108 0.00048
Br3 -0.00099 0.00096 -0.00757
Br4 -0.01324 0.07529 -0.01382
Br5 -0.00001 0.00111 0.00020
Br6 -0.00018 0.00063 -0.00070
Br7 0.00043 0.00160 0.00027
Br8 -0.00076 -0.00242 -0.00014
Br9 -0.00247 0.00072 0.00524
Br10 -0.00002 0.00026 0.00107
Br11 -0.00025 0.00016 -0.00005
Br12 -0.00003 0.00047 0.00078
Br13 0.00121 -0.00152 0.00293
Br14 -0.00005 -0.00129 -0.00142
Br15 -0.00250 -0.00471 -0.00068
Br16 0.00034 -0.00094 0.00050
Br17 -0.00039 -0.00032 0.00018
Br18 -0.00025 0.00006 0.00022
Br19 -0.00282 -0.00620 -0.00242
Br20 -0.00082 -0.00022 0.00122
Br21 0.00008 0.00054 -0.00012
Br22 -0.00069 0.00056 -0.00077
Br23 -0.00042 -0.00115 0.00066
Br24 0.00057 0.00115 -0.00051
Br25 0.00013 -0.00031 -0.00011
Br26 -0.00078 -0.00223 -0.00049
Br27 0.00030 0.00049 0.00011
Br28 -0.00004 -0.00041 0.00006
Br29 0.00019 -0.00099 0.00087
Br30 0.00341 0.00492 0.00101
Br31 0.00083 -0.00060 -0.00162
Br32 0.00011 -0.00051 0.00071
Br33 -0.00017 -0.00128 0.00028
Br34 -0.00049 -0.00006 0.00023
Br35 0.00031 -0.00113 -0.00004
Br36 0.00058 -0.00099 0.00568
Br37 -0.00199 -0.00478 -0.00022
Br38 -0.00007 -0.00056 0.00064
Br39 0.00040 -0.00035 0.00059
Br40 -0.00025 -0.00071 -0.00020
Br41 0.00043 -0.00980 0.00171
Br42 0.00494 -0.00393 -0.00672
Br43 0.00055 0.00035 0.00109
Br44 -0.00065 0.00082 -0.00048
Gd1 -0.00041 0.00043 -0.00119
Gd2 -0.00039 -0.00463 0.00022
Gd3 0.00095 0.00083 0.00007
Gd4 -0.00064 0.00244 -0.00066
Ho1 -0.00705 -0.01200 -0.00025
Ho2 0.00164 0.00564 0.00164
Ho3 -0.00024 0.00037 -0.00102
Ho4 0.01888 -0.04112 0.01557
Sc1 0.00031 0.00252 -0.00251
Sc2 -0.00001 -0.00381 -0.00435
Sc3 0.00266 0.00604 0.00245
Sc4 -0.00113 0.00028 0.00268
Sn1 0.00045 -0.00030 -0.00147
Sn2 0.00078 0.00057 0.00254
Sn3 -0.00038 -0.00076 -0.00202
Sn4 0.00023 0.00234 -0.00102

Br4 moved by -0.00209 -0.00109 0.01481; energy -225851.509188
Br1 -0.00027 -0.00077 0.00083
Br2 0.00015 -0.00041 0.00039
Br3 0.00301 0.00302 0.00300
Br4 -0.01735 0.01443 -0.03246
Br5 -0.00008 0.00073 0.00032
Br6 0.00003 0.00045 0.00018
Br7 0.00035 0.00044 0.00053
Br8 -0.00032 -0.00011 -0.00028
Br9 -0.00339 -0.00096 0.00320
Br10 -0.00007 -0.00001 0.00141
Br11 -0.00018 -0.00030 0.00006
Br12 -0.00003 0.00053 0.00088
Br13 0.00084 -0.00225 0.00323
Br14 0.00007 -0.00058 -0.00082
Br15 -0.00075 -0.00023 -0.00073
Br16 0.00039 -0.00078 0.00060
Br17 -0.00036 0.00016 0.00063
Br18 -0.00029 -0.00017 0.00016
Br19 -0.00056 0.00094 0.00008
Br20 -0.00044 -0.00012 0.00026
Br21 0.00017 0.00050 0.00097
Br22 -0.00053 0.00152 -0.00067
Br23 -0.00042 -0.00092 0.00113
Br24 0.00182 0.00119 0.00230
Br25 0.00027 0.00034 -0.00115
Br26 -0.00044 -0.00012 -0.00062
Br27 0.00030 0.00091 0.00027
Br28 -0.00004 -0.00019 0.00012
Br29 0.00033 -0.00037 0.00088
Br30 0.00146 -0.00030 -0.00037
Br31 0.00066 -0.00017 -0.00115
Br32 0.00014 -0.00025 0.00094
Br33 0.00004 -0.00097 0.00010
Br34 -0.00059 0.00017 0.00147
Br35 0.00023 -0.00002 0.00053
Br36 0.00109 -0.00427 0.00517
Br37 -0.00101 -0.00039 -0.00082
Br38 -0.00017 -0.00071 0.00077
Br39 0.00026 -0.00075 0.00081
Br40 0.00000 -0.00011 0.00021
Br41 -0.00028 -0.00248 0.00042
Br42 -0.00228 0.00252 0.00114
Br43 0.00055 0.00029 0.00116
Br44 -0.00050 0.00020 -0.00066
Gd1 -0.00035 0.00090 -0.00209
Gd2 -0.00059 -0.00076 -0.00114
Gd3 0.00080 -0.00111 0.00010
Gd4 -0.00087 0.00037 -0.00162
Ho1 0.00935 0.00355 0.00865
Ho2 0.00049 -0.00034 0.00243
Ho3 -0.00047 -0.00004 -0.00181
Ho4 0.00805 -0.01472 0.01047
Sc1 0.00023 0.00196 -0.00170
Sc2 0.00022 -0.00141 -0.00337
Sc3 0.00136 0.00081 0.00302
Sc4 0.00024 0.00018 -0.00260
Sn1 0.00033 -0.00111 -0.00213
Sn2 -0.00054 -0.00066 0.00035
Sn3 -0.00025 0.00002 -0.00261
Sn4 0.00019 0.00271 -0.00035

Br4 moved by 0.00209 0.00109 -0.01481; energy -225851.509194
Br1 -0.00008 -0.00066 -0.00084
Br2 0.00029 -0.00001 0.00040
Br3 -0.00192 -0.00175 -0.00540
Br4 0.01677 -0.01430 0.03221
Br5 -0.00001 0.00057 -0.00004
Br6 -0.00012 0.00014 -0.00077
Br7 -0.00009 0.00006 0.00018
Br8 -0.00006 0.00057 0.00004
Br9 0.00264 0.00160 -0.00191
Br10 -0.00010 -0.00007 0.00045
Br11 -0.00041 -0.00069 0.00007
Br12 0.00000 0.00069 -0.00032
Br13 0.00003 0.00255 -0.00216
Br14 0.00005 -0.00037 -0.00014
Br15 0.00039 0.00091 0.00012
Br16 0.00046 -0.00071 0.00034
Br17 -0.00032 -0.00003 -0.00003
Br18 -0.00037 0.00039 -0.00027
Br19 -0.00058 -0.00050 -0.00144
Br20 -0.00075 0.00017 0.00107
Br21 0.00013 0.00056 -0.00010
Br22 -0.00078 0.00118 -0.00059
Br23 -0.00046 -0.00092 0.00061
Br24 -0.00045 -0.00105 -0.00136
Br25 0.00022 0.00057 -0.00093
Br26 -0.00016 0.00049 -0.00033
Br27 0.00036 0.00089 0.00002
Br28 0.00020 0.00014 -0.00047
Br29 0.00024 0.00018 0.00066
Br30 -0.00207 0.00081 -0.00121
Br31 0.00022 0.00003 0.00002
Br32 0.00022 -0.00019 0.00049
Br33 0.00002 -0.00017 0.00006
Br34 -0.00058 -0.00016 0.00007
Br35 0.00044 -0.00090 0.00030
Br36 -0.00083 0.00269 -0.00722
Br37 -0.00002 0.00058 -0.00015
Br38 -0.00010 -0.00069 0.00051
Br39 0.00015 -0.00042 -0.00075
Br40 -0.00028 -0.00057 0.00000
Br41 -0.00041 0.00209 -0.00144
Br42 0.00159 -0.00294 -0.00046
Br43 0.00052 0.00043 -0.00026
Br44 -0.00057 0.00042 -0.00088
Gd1 -0.00013 0.00072 0.00012
Gd2 0.00125 -0.00027 0.00227
Gd3 0.00042 -0.00149 0.00029
Gd4 -0.00062 0.00050 -0.00175
Ho1 -0.00834 -0.00404 -0.00554
Ho2 -0.00006 -0.00176 0.00056
Ho3 -0.00044 -0.00011 -0.00022
Ho4 -0.00746 0.01515 -0.00705
Sc1 0.00053 -0.00066 -0.00094
Sc2 -0.00066 -0.00074 0.00119
Sc3 0.00028 -0.00094 0.00114
Sc4 0.00045 0.00198 -0.00009
Sn1 0.00029 -0.00120 -0.00098
Sn2 0.00061 0.00083 0.00155
Sn3 -0.00004 0.00014 -0.00045
Sn4 0.00052 0.00027 0.00176

Br5 moved by 0.01500 0.00001 -0.00001; energy -225851.508795
Br1 0.00795 -0.00294 0.00197
Br2 0.00015 -0.00022 0.00047
Br3 0.00059 0.00050 -0.00149
Br4 -0.00036 -0.00008 -0.00035
Br5 -0.08378 0.00091 0.00980
Br6 0.00051 0.00128 -0.00431
Br7 -0.00057 0.00107 -0.00029
Br8 -0.00021 0.00027 -0.00017
Br9 -0.00030 0.00022 0.00036
Br10 0.00376 -0.00193 0.00179
Br11 -0.00038 -0.00079 -0.00011
Br12 0.00289 -0.00050 0.00070
Br13 0.00029 0.00005 0.00067
Br14 0.00006 -0.00044 -0.00063
Br15 -0.00019 0.00031 -0.00034
Br16 -0.00035 0.00155 0.00070
Br17 -0.00026 0.00001 0.00029
Br18 -0.00010 0.00087 0.00237
Br19 -0.00057 0.00020 -0.00073
Br20 -0.00051 -0.00001 0.00052
Br21 0.00427 0.00165 -0.00190
Br22 -0.00061 0.00165 -0.00081
Br23 -0.00048 -0.00088 0.00104
Br24 0.00047 0.00009 0.00057
Br25 0.00026 0.00051 -0.00112
Br26 -0.00030 0.00021 -0.00050
Br27 0.00032 0.00116 0.00019
Br28 0.00004 0.00011 -0.00018
Br29 0.00036 -0.00032 0.00077
Br30 -0.00031 0.00022 -0.00082
Br31 0.00044 -0.00005 -0.00058
Br32 0.00010 -0.00016 0.00073
Br33 -0.00006 -0.00019 -0.00001
Br34 -0.00078 -0.00038 0.00163
Br35 0.00029 -0.00028 0.00044
Br36 0.00008 -0.00068 -0.00102
Br37 -0.00051 0.00015 -0.00050
Br38 -0.00229 0.00022 0.00104
Br39 -0.00082 0.00050 0.00107
Br40 -0.00012 -0.00016 0.00014
Br41 -0.00033 -0.00015 -0.00053
Br42 -0.00031 -0.00013 0.00013
Br43 0.00049 -0.00131 -0.00071
Br44 -0.00058 0.00025 -0.00085
Gd1 0.04731 0.02123 -0.00612
Gd2 0.00083 0.00067 0.00029
Gd3 0.00069 -0.00164 0.00039
Gd4 -0.00065 0.00032 -0.00188
Ho1 0.00052 -0.00007 0.00205
Ho2 0.00019 -0.00102 0.00174
Ho3 0.00031 -0.00042 -0.00146
Ho4 0.00024 0.00026 0.00196
Sc1 0.00060 0.00095 -0.00114
Sc2 0.00128 -0.00064 -0.00087
Sc3 0.00080 -0.00019 0.00218
Sc4 0.00094 -0.00029 -0.00163
Sn1 0.00010 -0.00183 -0.00171
Sn2 0.00016 -0.00002 0.00149
Sn3 0.01753 -0.01991 -0.00581
Sn4 0.00091 0.00022 0.00109

Br5 moved by -0.01500 -0.00001 0.00001; energy -225851.508810
Br1 -0.00828 0.00139 -0.00176
Br2 0.00030 -0.00019 0.00032
Br3 0.00044 0.00070 -0.00102
Br4 -0.00032 -0.00001 -0.00027
Br5 0.08086 -0.00061 -0.00906
Br6 -0.00064 -0.00070 0.00372
Br7 0.00081 -0.00056 0.00096
Br8 -0.00018 0.00020 -0.00007
Br9 -0.00052 0.00040 0.00096
Br10 -0.00399 0.00173 -0.00003
Br11 -0.00022 -0.00021 0.00024
Br12 -0.00297 0.00180 -0.00004
Br13 0.00060 0.00016 0.00050
Br14 0.00006 -0.00050 -0.00034
Br15 -0.00017 0.00038 -0.00027
Br16 0.00117 -0.00304 0.00025
Br17 -0.00042 0.00013 0.00031
Br18 -0.00058 -0.00066 -0.00248
Br19 -0.00052 0.00028 -0.00062
Br20 -0.00069 0.00007 0.00080
Br21 -0.00396 -0.00048 0.00265
Br22 -0.00071 0.00106 -0.00045
Br23 -0.00040 -0.00095 0.00069
Br24 0.00093 0.00007 0.00044
Br25 0.00024 0.00040 -0.00095
Br26 -0.00030 0.00016 -0.00045
Br27 0.00035 0.00067 0.00011
Br28 0.00012 -0.00015 -0.00017
Br29 0.00021 0.00013 0.00078
Br30 -0.00027 0.00029 -0.00074
Br31 0.00044 -0.00008 -0.00055
Br32 0.00026 -0.00026 0.00070
Br33 0.00012 -0.00093 0.00018
Br34 -0.00039 0.00043 -0.00012
Br35 0.00038 -0.00064 0.00038
Br36 0.00016 -0.00078 -0.00119
Br37 -0.00052 0.00003 -0.00047
Br38 0.00203 -0.00165 0.00024
Br39 0.00121 -0.00164 -0.00094
Br40 -0.00015 -0.00052 0.00007
Br41 -0.00035 -0.00028 -0.00049
Br42 -0.00039 -0.00025 0.00053
Br43 0.00058 0.00212 0.00166
Br44 -0.00049 0.00035 -0.00069
Gd1 -0.04491 -0.01807 0.00372
Gd2 -0.00013 -0.00167 0.00083
Gd3 0.00053 -0.00100 -0.00001
Gd4 -0.00085 0.00053 -0.00149
Ho1 0.00066 -0.00034 0.00130
Ho2 0.00024 -0.00111 0.00126
Ho3 -0.00126 0.00022 -0.00056
Ho4 0.00028 0.00032 0.00167
Sc1 0.00018 0.00037 -0.00154
Sc2 -0.00166 -0.00150 -0.00135
Sc3 0.00084 0.00006 0.00198
Sc4 -0.00026 0.00244 -0.00103
Sn1 0.00052 -0.00055 -0.00141
Sn2 -0.00006 0.00020 0.00045
Sn3 -0.01778 0.01948 0.00257
Sn4 -0.00020 0.00273 0.00028

Br5 moved by -0.00187 0.01488 0.00001; energy -225851.508993
Br1 -0.00148 -0.00210 -0.00057
Br2 0.00055 0.00074 0.00061
Br3 0.00054 0.00015 -0.00175
Br4 -0.00040 -0.00051 -0.00027
Br5 0.01042 -0.05637 -0.00318
Br6 0.00279 0.00045 -0.00619
Br7 -0.00059 0.00109 -0.00245
Br8 -0.00010 0.00066 -0.00001
Br9 -0.00049 0.00003 0.00085
Br10 -0.00097 -0.00446 0.00091
Br11 -0.00057 -0.00157 0.00012
Br12 -0.00196 0.00389 0.00407
Br13 0.00049 -0.00074 0.00070
Br14 0.00010 0.00004 -0.00058
Br15 -0.00015 0.00030 -0.00025
Br16 0.00460 0.00734 -0.00016
Br17 -0.00004 0.00088 -0.00045
Br18 0.00192 0.00044 0.00380
Br19 -0.00061 0.00020 -0.00072
Br20 -0.00094 0.00033 0.00182
Br21 -0.00046 0.00437 -0.00412
Br22 -0.00019 0.00273 -0.00079
Br23 -0.00025 0.00024 0.00060
Br24 0.00048 -0.00092 0.00049
Br25 0.00033 0.00087 -0.00052
Br26 -0.00020 0.00062 -0.00040
Br27 0.00061 0.00304 0.00021
Br28 0.00022 0.00090 0.00053
Br29 0.00049 0.00098 0.00101
Br30 -0.00035 -0.00017 -0.00073
Br31 0.00038 0.00014 -0.00033
Br32 0.00095 0.00179 0.00043
Br33 0.00038 0.00113 0.00070
Br34 -0.00004 0.00275 -0.00310
Br35 0.00055 0.00042 -0.00002
Br36 -0.00004 -0.00112 -0.00044
Br37 -0.00052 0.00017 -0.00045
Br38 0.00117 0.00030 0.00026
Br39 -0.00072 0.00065 0.00532
Br40 0.00002 0.00031 -0.00016
Br41 -0.00022 -0.00014 -0.00036
Br42 -0.00013 -0.00025 -0.00027
Br43 0.00059 0.00916 0.00671
Br44 -0.00058 -0.00074 -0.00057
Gd1 0.00472 0.00789 0.00054
Gd2 0.00095 0.00386 0.00021
Gd3 -0.00001 -0.00417 0.00007
Gd4 -0.00126 -0.00198 -0.00176
Ho1 0.00061 0.00051 0.00178
Ho2 0.00029 -0.00174 0.00097
Ho3 -0.00285 -0.00515 0.00011
Ho4 0.00032 0.00079 0.00156
Sc1 -0.00021 -0.00053 -0.00412
Sc2 -0.00025 0.00260 -0.00139
Sc3 0.00083 -0.00075 0.00143
Sc4 -0.00043 0.00190 0.00171
Sn1 -0.00242 -0.00660 -0.00075
Sn2 -0.00092 -0.00058 0.00351
Sn3 -0.01464 0.02473 -0.00073
Sn4 -0.00032 0.00120 -0.00344

Br5 moved by 0.00187 -0.01488 -0.00001; energy -225851.508964
Br1 0.00114 0.00070 0.00056
Br2 -0.00011 -0.00116 0.00018
Br3 0.00050 0.00106 -0.00076
Br4 -0.00027 0.00043 -0.00036
Br5 -0.01173 0.05956 0.00393
Br6 -0.00289 0.00012 0.00563
Br7 0.00085 -0.00061 0.00323
Br8 -0.00029 -0.00020 -0.00023
Br9 -0.00032 0.00059 0.00044
Br10 0.00083 0.00443 0.00095
Br11 -0.00003 0.00059 0.00001
Br12 0.00184 -0.00262 -0.00346
Br13 0.00039 0.00096 0.00046
Br14 0.00001 -0.00099 -0.00039
Br15 -0.00021 0.00039 -0.00037
Br16 -0.00364 -0.00866 0.00110
Br17 -0.00065 -0.00076 0.00105
Br18 -0.00258 -0.00024 -0.00390
Br19 -0.00049 0.00027 -0.00064
Br20 -0.00025 -0.00028 -0.00051
Br21 0.00068 -0.00329 0.00497
Br22 -0.00113 -0.00004 -0.00047
Br23 -0.00062 -0.00209 0.00114
Br24 0.00094 0.00111 0.00052
Br25 0.00017 0.00004 -0.00158
Br26 -0.00040 -0.00026 -0.00055
Br27 0.00005 -0.00125 0.00009
Br28 -0.00006 -0.00095 -0.00089
Br29 0.00008 -0.00118 0.00053
Br30 -0.00023 0.00070 -0.00084
Br31 0.00051 -0.00028 -0.00080
Br32 -0.00059 -0.00223 0.00100
Br33 -0.00033 -0.00228 -0.00054
Br34 -0.00113 -0.00275 0.00469
Br35 0.00012 -0.00135 0.00085
Br36 0.00028 -0.00034 -0.00179
Br37 -0.00052 0.00002 -0.00052
Br38 -0.00143 -0.00172 0.00102
Br39 0.00114 -0.00184 -0.00536
Br40 -0.00030 -0.00099 0.00038
Br41 -0.00046 -0.00028 -0.00066
Br42 -0.00058 -0.00013 0.00095
Br43 0.00049 -0.00856 -0.00590
Br44 -0.00049 0.00136 -0.00097
Gd1 -0.00506 -0.00627 -0.00258
Gd2 -0.00028 -0.00491 0.00089
Gd3 0.00123 0.00159 0.00032
Gd4 -0.00022 0.00287 -0.00161
Ho1 0.00056 -0.00094 0.00158
Ho2 0.00014 -0.00037 0.00204
Ho3 0.00196 0.00501 -0.00217
Ho4 0.00021 -0.00022 0.00208
Sc1 0.00097 0.00188 0.00150
Sc2 -0.00018 -0.00476 -0.00075
Sc3 0.00081 0.00063 0.00275
Sc4 0.00112 0.00022 -0.00443
Sn1 0.00301 0.00432 -0.00236
Sn2 0.00101 0.00077 -0.00163
Sn3 0.01537 -0.02656 -0.00271
Sn4 0.00105 0.00174 0.00489

Br5 moved by -0.00209 -0.00109 0.01481; energy -225851.509176
Br1 0.00079 -0.00162 0.00147
Br2 0.00040 0.00003 0.00038
Br3 0.00037 0.00055 -0.00052
Br4 -0.00029 -0.00006 -0.00012
Br5 0.02061 0.00235 -0.03003
Br6 -0.00490 -0.00349 0.00784
Br7 0.00101 -0.00337 0.00417
Br8 -0.00016 0.00024 0.00003
Br9 -0.00074 0.00041 0.00157
Br10 -0.00114 0.00161 0.00142
Br11 -0.00044 -0.00033 0.00017
Br12 -0.00155 0.00151 -0.00049
Br13 0.00070 0.00026 0.00056
Br14 0.00003 -0.00055 -0.00009
Br15 -0.00015 0.00033 -0.00016
Br16 0.00063 -0.00153 0.00014
Br17 -0.00037 -0.00001 0.00003
Br18 0.00270 0.00287 0.00452
Br19 -0.00050 0.00022 -0.00047
Br20 -0.00079 0.00026 0.00145
Br21 0.00078 -0.00052 0.00105
Br22 -0.00116 0.00071 -0.00063
Br23 -0.00042 -0.00091 0.00060
Br24 0.00079 -0.00021 0.00054
Br25 0.00023 0.00045 -0.00076
Br26 -0.00027 0.00021 -0.00035
Br27 0.00035 0.00079 0.00004
Br28 0.00012 -0.00004 -0.00038
Br29 0.00027 0.00022 0.00071
Br30 -0.00027 0.00025 -0.00059
Br31 0.00034 -0.00003 -0.00027
Br32 0.00020 -0.00026 0.00051
Br33 -0.00009 -0.00013 0.00015
Br34 -0.00049 0.00028 -0.00021
Br35 0.00040 -0.00072 0.00043
Br36 0.00011 -0.00061 -0.00059
Br37 -0.00049 0.00005 -0.00039
Br38 0.00061 -0.00088 0.00063
Br39 -0.00116 0.00371 0.00363
Br40 -0.00021 -0.00053 0.00005
Br41 -0.00031 -0.00023 -0.00037
Br42 -0.00058 -0.00027 0.00099
Br43 0.00067 0.00014 0.00019
Br44 -0.00058 0.00049 -0.00069
Gd1 -0.01339 -0.00542 0.00428
Gd2 0.00072 -0.00143 -0.00041
Gd3 0.00037 -0.00097 0.00022
Gd4 -0.00079 0.00033 -0.00161
Ho1 0.00084 -0.00028 0.00043
Ho2 0.00038 -0.00115 0.00054
Ho3 -0.00054 0.00007 -0.00050
Ho4 0.00045 0.00025 0.00087
Sc1 -0.00097 -0.00046 -0.00126
Sc2 -0.00068 -0.00088 -0.00248
Sc3 0.00087 -0.00006 0.00152
Sc4 -0.00017 0.00284 -0.00105
Sn1 0.00037 -0.00099 -0.00095
Sn2 0.00161 0.00112 0.00082
Sn3 -0.00477 0.00493 0.00278
Sn4 0.00064 0.00044 0.00061

Br5 moved by 0.00209 0.00109 -0.01481; energy -225851.509173
Br1 -0.00118 0.00018 -0.00148
Br2 0.00005 -0.00044 0.00041
Br3 0.00066 0.00065 -0.00199
Br4 -0.00038 -0.00003 -0.00050
Br5 -0.02079 -0.00120 0.03016
Br6 0.00496 0.00423 -0.00867
Br7 -0.00072 0.00373 -0.00333
Br8 -0.00023 0.00022 -0.00027
Br9 -0.00007 0.00021 -0.00025
Br10 0.00102 -0.00170 0.00042
Br11 -0.00016 -0.00066 -0.00004
Br12 0.00149 -0.00027 0.00105
Br13 0.00019 -0.00005 0.00060
Br14 0.00009 -0.00040 -0.00087
Br15 -0.00021 0.00036 -0.00046
Br16 0.00021 0.00001 0.00081
Br17 -0.00032 0.00014 0.00058
Br18 -0.00327 -0.00257 -0.00452
Br19 -0.00059 0.00026 -0.00088
Br20 -0.00040 -0.00021 -0.00012
Br21 -0.00052 0.00156 -0.00014
Br22 -0.00014 0.00201 -0.00063
Br23 -0.00045 -0.00093 0.00112
Br24 0.00062 0.00039 0.00047
Br25 0.00026 0.00046 -0.00132
Br26 -0.00034 0.00016 -0.00060
Br27 0.00031 0.00101 0.00026
Br28 0.00004 0.00000 0.00003
Br29 0.00030 -0.00041 0.00083
Br30 -0.00031 0.00027 -0.00098
Br31 0.00055 -0.00011 -0.00086
Br32 0.00017 -0.00017 0.00092
Br33 0.00015 -0.00102 0.00002
Br34 -0.00068 -0.00025 0.00173
Br35 0.00027 -0.00020 0.00040
Br36 0.00013 -0.00085 -0.00163
Br37 -0.00054 0.00013 -0.00059
Br38 -0.00087 -0.00053 0.00064
Br39 0.00158 -0.00500 -0.00369
Br40 -0.00007 -0.00015 0.00016
Br41 -0.00037 -0.00019 -0.00065
Br42 -0.00013 -0.00012 -0.00031
Br43 0.00040 0.00063 0.00074
Br44 -0.00049 0.00012 -0.00085
Gd1 0.01293 0.00706 -0.00610
Gd2 -0.00005 0.00041 0.00151
Gd3 0.00085 -0.00164 0.00015
Gd4 -0.00070 0.00054 -0.00174
Ho1 0.00033 -0.00014 0.00292
Ho2 0.00005 -0.00097 0.00246
Ho3 -0.00039 -0.00024 -0.00152
Ho4 0.00008 0.00032 0.00275
Sc1 0.00170 0.00177 -0.00138
Sc2 0.00024 -0.00127 0.00029
Sc3 0.00078 -0.00006 0.00264
Sc4 0.00084 -0.00066 -0.00162
Sn1 0.00025 -0.00132 -0.00217
Sn2 -0.00156 -0.00096 0.00105
Sn3 0.00438 -0.00468 -0.00573
Sn4 0.00007 0.00254 0.00078

Br6 moved by 0.01500 0.00001 -0.00001; energy -225851.509001
Br1 -0.00019 -0.00116 0.00018
Br2 0.00021 -0.00020 0.00039
Br3 -0.00058 0.00086 0.00154
Br4 -0.00030 0.00009 -0.00022
Br5 0.00054 0.00358 -0.00455
Br6 -0.05597 0.01182 0.00481
Br7 0.00004 0.00039 0.00021
Br8 -0.00021 0.00036 -0.00022
Br9 -0.00053 0.00032 0.00088
Br10 0.00402 -0.00855 0.00466
Br11 0.00331 -0.00110 -0.00066
Br12 0.00016 0.00083 0.00049
Br13 0.00042 0.00004 0.00058
Br14 0.00015 0.00042 -0.00134
Br15 -0.00027 0.00005 -0.00030
Br16 -0.00047 -0.00190 -0.00089
Br17 -0.00066 -0.00020 0.00079
Br18 -0.00044 0.00005 -0.00002
Br19 -0.00079 -0.00001 -0.00095
Br20 -0.00050 -0.00001 0.00040
Br21 0.01291 0.00358 0.00224
Br22 0.00430 0.00448 -0.00040
Br23 -0.00043 -0.00093 0.00089
Br24 0.00068 0.00009 0.00052
Br25 0.00032 0.00065 -0.00109
Br26 -0.00028 0.00031 -0.00057
Br27 0.00030 0.00104 0.00020
Br28 0.00001 0.00012 -0.00001
Br29 0.00022 -0.00012 0.00069
Br30 -0.00035 0.00040 -0.00078
Br31 0.00050 -0.00006 -0.00071
Br32 0.00005 -0.00010 0.00101
Br33 -0.00005 0.00022 0.00015
Br34 -0.00057 0.00012 0.00073
Br35 0.00032 -0.00039 0.00038
Br36 -0.00015 -0.00079 -0.00134
Br37 -0.00051 0.00021 -0.00052
Br38 -0.00011 -0.00072 0.00061
Br39 0.00014 0.00321 -0.00001
Br40 -0.00012 -0.00029 0.00010
Br41 -0.00031 -0.00010 -0.00052
Br42 -0.00033 -0.00017 0.00027
Br43 0.00046 0.00065 0.00056
Br44 -0.00044 0.00033 -0.00058
Gd1 0.00958 -0.00073 0.01074
Gd2 0.00992 -0.01592 -0.00931
Gd3 0.00130 -0.00286 -0.00040
Gd4 -0.00074 0.00041 -0.00155
Ho1 0.00135 0.00006 0.00084
Ho2 0.00013 -0.00086 0.00247
Ho3 -0.00051 -0.00032 -0.00111
Ho4 0.00021 0.00003 0.00193
Sc1 0.00049 0.00073 -0.00126
Sc2 0.00002 -0.00102 -0.00115
Sc3 0.00076 -0.00039 0.00224
Sc4 0.00038 0.00086 -0.00125
Sn1 0.00132 -0.00105 -0.00207
Sn2 0.00914 0.00416 -0.00648
Sn3 0.00119 -0.00092 -0.00130
Sn4 0.00097 0.00037 0.00009

Br6 moved by -0.01500 -0.00001 0.00001; energy -225851.509005
Br1 -0.00016 -0.00026 -0.00019
Br2 0.00024 -0.00022 0.00039
Br3 0.00161 0.00035 -0.00397
Br4 -0.00037 -0.00018 -0.00040
Br5 -0.00061 -0.00231 0.00486
Br6 0.05533 -0.01146 -0.00549
Br7 0.00023 0.00010 0.00050
Br8 -0.00018 0.00010 -0.00002
Br9 -0.00028 0.00030 0.00042
Br10 -0.00415 0.00834 -0.00274
Br11 -0.00392 0.00006 0.00070
Br12 -0.00020 0.00037 0.00005
Br13 0.00047 0.00018 0.00058
Br14 -0.00003 -0.00136 0.00037
Br15 -0.00009 0.00064 -0.00031
Br16 0.00133 0.00037 0.00181
Br17 -0.00003 0.00033 -0.00018
Br18 -0.00021 0.00017 -0.00009
Br19 -0.00030 0.00048 -0.00041
Br20 -0.00068 0.00006 0.00092
Br21 -0.01250 -0.00232 -0.00115
Br22 -0.00561 -0.00172 -0.00086
Br23 -0.00044 -0.00092 0.00084
Br24 0.00073 0.00009 0.00049
Br25 0.00018 0.00026 -0.00100
Br26 -0.00032 0.00006 -0.00038
Br27 0.00036 0.00077 0.00010
Br28 0.00015 -0.00016 -0.00034
Br29 0.00035 -0.00008 0.00085
Br30 -0.00024 0.00011 -0.00079
Br31 0.00039 -0.00008 -0.00042
Br32 0.00030 -0.00033 0.00043
Br33 0.00011 -0.00135 0.00002
Br34 -0.00060 -0.00010 0.00082
Br35 0.00035 -0.00054 0.00045
Br36 0.00040 -0.00067 -0.00087
Br37 -0.00053 -0.00002 -0.00045
Br38 -0.00015 -0.00068 0.00067
Br39 0.00028 -0.00439 0.00007
Br40 -0.00016 -0.00039 0.00011
Br41 -0.00037 -0.00032 -0.00050
Br42 -0.00037 -0.00022 0.00040
Br43 0.00062 0.00007 0.00034
Br44 -0.00065 0.00033 -0.00096
Gd1 -0.01003 0.00236 -0.01235
Gd2 -0.00937 0.01476 0.01033
Gd3 -0.00007 0.00023 0.00077
Gd4 -0.00075 0.00046 -0.00181
Ho1 -0.00017 -0.00047 0.00252
Ho2 0.00029 -0.00127 0.00055
Ho3 -0.00041 0.00015 -0.00092
Ho4 0.00032 0.00054 0.00170
Sc1 0.00025 0.00059 -0.00136
Sc2 -0.00045 -0.00113 -0.00103
Sc3 0.00088 0.00027 0.00193
Sc4 0.00031 0.00129 -0.00144
Sn1 -0.00069 -0.00127 -0.00105
Sn2 -0.00861 -0.00363 0.00798
Sn3 -0.00150 0.00108 -0.00175
Sn4 -0.00026 0.00258 0.00132

Br6 moved by -0.00187 0.01488 0.00001; energy -225851.508965
Br1 0.00000 -0.00132 -0.00008
Br2 0.00024 -0.00017 0.00040
Br3 0.00068 -0.00138 -0.00001
Br4 -0.00041 -0.00040 -0.00020
Br5 0.00086 0.00060 -0.00299
Br6 0.01805 -0.05895 -0.00981
Br7 0.00005 0.00023 0.00022
Br8 -0.00023 0.00072 -0.00031
Br9 -0.00039 0.00018 0.00057
Br10 -0.00890 0.00977 -0.00631
Br11 -0.00260 -0.00521 0.00122
Br12 -0.00031 0.00027 0.00037
Br13 0.00039 -0.00023 0.00058
Br14 0.00000 0.00038 -0.00161
Br15 -0.00028 -0.00006 -0.00030
Br16 0.00120 0.00282 0.00688
Br17 0.00042 0.00037 0.00006
Br18 -0.00036 -0.00026 -0.00004
Br19 -0.00082 -0.00014 -0.00107
Br20 -0.00051 -0.00003 0.00043
Br21 0.00139 0.00087 0.00286
Br22 0.00329 0.00799 -0.00144
Br23 -0.00042 -0.00057 0.00107
Br24 0.00069 0.00003 0.00051
Br25 0.00030 0.00110 -0.00108
Br26 -0.00022 0.00058 -0.00057
Br27 0.00047 0.00184 0.00021
Br28 0.00022 0.00120 -0.00007
Br29 0.00049 0.00000 0.00101
Br30 -0.00024 -0.00012 -0.00043
Br31 0.00040 0.00007 -0.00042
Br32 0.00031 0.00065 0.00109
Br33 0.00009 0.00136 0.00019
Br34 -0.00056 0.00029 0.00049
Br35 0.00039 -0.00015 0.00040
Br36 0.00098 0.00010 0.00066
Br37 -0.00044 0.00053 -0.00041
Br38 -0.00006 0.00041 0.00050
Br39 0.00176 0.00636 -0.00097
Br40 -0.00009 -0.00005 0.00009
Br41 -0.00015 0.00021 -0.00036
Br42 -0.00048 -0.00013 0.00065
Br43 0.00074 0.00090 0.00000
Br44 -0.00211 0.00490 -0.00152
Gd1 -0.00326 0.01029 -0.00701
Gd2 -0.00757 0.02500 0.01689
Gd3 0.00111 -0.00564 -0.00011
Gd4 -0.00084 -0.00019 -0.00206
Ho1 0.00104 0.00103 0.00142
Ho2 0.00008 -0.00106 0.00293
Ho3 -0.00060 -0.00227 -0.00091
Ho4 0.00052 -0.00007 0.00027
Sc1 0.00036 0.00114 -0.00155
Sc2 -0.00024 -0.00049 -0.00072
Sc3 0.00072 -0.00124 0.00191
Sc4 0.00033 0.00075 -0.00118
Sn1 -0.00059 -0.00313 -0.00264
Sn2 -0.00365 0.00373 0.00085
Sn3 -0.00103 -0.00075 0.00105
Sn4 -0.00025 -0.00267 0.00040

Br6 moved by 0.00187 -0.01488 -0.00001; energy -225851.508947
Br1 -0.00036 -0.00009 0.00005
Br2 0.00021 -0.00025 0.00038
Br3 0.00035 0.00260 -0.00248
Br4 -0.00027 0.00031 -0.00042
Br5 -0.00095 0.00075 0.00327
Br6 -0.01898 0.06115 0.01020
Br7 0.00021 0.00026 0.00048
Br8 -0.00016 -0.00026 0.00007
Br9 -0.00041 0.00044 0.00072
Br10 0.00900 -0.01007 0.00834
Br11 0.00202 0.00422 -0.00108
Br12 0.00027 0.00093 0.00017
Br13 0.00050 0.00044 0.00058
Br14 0.00012 -0.00134 0.00066
Br15 -0.00008 0.00075 -0.00031
Br16 -0.00036 -0.00427 -0.00579
Br17 -0.00107 -0.00019 0.00055
Br18 -0.00029 0.00048 -0.00008
Br19 -0.00027 0.00061 -0.00029
Br20 -0.00067 0.00007 0.00088
Br21 -0.00115 0.00012 -0.00197
Br22 -0.00464 -0.00523 0.00015
Br23 -0.00045 -0.00128 0.00067
Br24 0.00072 0.00016 0.00050
Br25 0.00019 -0.00019 -0.00101
Br26 -0.00039 -0.00022 -0.00039
Br27 0.00019 -0.00005 0.00009
Br28 -0.00006 -0.00125 -0.00028
Br29 0.00008 -0.00020 0.00053
Br30 -0.00034 0.00064 -0.00114
Br31 0.00049 -0.00021 -0.00072
Br32 0.00005 -0.00109 0.00035
Br33 -0.00003 -0.00251 -0.00002
Br34 -0.00061 -0.00027 0.00105
Br35 0.00028 -0.00077 0.00043
Br36 -0.00075 -0.00157 -0.00289
Br37 -0.00059 -0.00035 -0.00057
Br38 -0.00021 -0.00181 0.00078
Br39 -0.00141 -0.00772 0.00105
Br40 -0.00019 -0.00063 0.00012
Br41 -0.00053 -0.00064 -0.00066
Br42 -0.00023 -0.00026 0.00001
Br43 0.00033 -0.00018 0.00091
Br44 0.00105 -0.00432 0.00000
Gd1 0.00280 -0.00860 0.00510
Gd2 0.00885 -0.02742 -0.01703
Gd3 0.00011 0.00305 0.00048
Gd4 -0.00065 0.00106 -0.00129
Ho1 0.00013 -0.00146 0.00196
Ho2 0.00035 -0.00107 0.00007
Ho3 -0.00031 0.00212 -0.00114
Ho4 0.00001 0.00065 0.00339
Sc1 0.00038 0.00020 -0.00105
Sc2 -0.00020 -0.00166 -0.00145
Sc3 0.00092 0.00113 0.00227
Sc4 0.00035 0.00139 -0.00150
Sn1 0.00120 0.00085 -0.00049
Sn2 0.00377 -0.00351 0.00096
Sn3 0.00073 0.00087 -0.00413
Sn4 0.00097 0.00566 0.00099

Br6 moved by -0.00209 -0.00109 0.01481; energy -225851.508898
Br1 -0.00032 -0.00273 0.00215
Br2 0.00043 0.00018 0.00081
Br3 -0.00199 0.00055 0.01376
Br4 -0.00010 0.00040 0.00020
Br5 -0.00422 -0.00627 0.00844
Br6 0.01135 -0.00602 -0.06908
Br7 0.00021 -0.00027 0.00086
Br8 -0.00019 -0.00003 0.00015
Br9 -0.00139 0.00058 0.00319
Br10 0.00362 -0.00627 -0.00066
Br11 0.00007 0.00002 0.00067
Br12 0.00125 0.00252 0.00263
Br13 0.00057 -0.00001 0.00099
Br14 -0.00002 -0.00133 0.00017
Br15 -0.00018 -0.00013 0.00016
Br16 0.00098 0.00645 0.00655
Br17 0.00010 0.00020 -0.00164
Br18 -0.00018 0.00000 0.00072
Br19 -0.00056 -0.00018 0.00000
Br20 -0.00125 0.00026 0.00245
Br21 0.00200 0.00379 -0.00137
Br22 -0.00555 -0.00487 -0.00034
Br23 -0.00052 -0.00070 0.00096
Br24 0.00072 -0.00031 0.00090
Br25 0.00013 0.00034 -0.00084
Br26 -0.00024 -0.00004 -0.00019
Br27 0.00035 0.00149 -0.00004
Br28 0.00023 -0.00001 -0.00120
Br29 0.00050 0.00030 0.00121
Br30 -0.00021 0.00061 -0.00040
Br31 0.00003 0.00008 0.00052
Br32 0.00045 0.00009 -0.00043
Br33 0.00005 -0.00114 -0.00015
Br34 -0.00063 -0.00011 0.00091
Br35 0.00043 -0.00049 0.00063
Br36 0.00054 -0.00002 -0.00021
Br37 -0.00042 0.00024 -0.00028
Br38 -0.00022 -0.00133 0.00046
Br39 0.00073 -0.00108 -0.00263
Br40 -0.00014 -0.00032 0.00027
Br41 -0.00029 -0.00004 -0.00035
Br42 -0.00085 -0.00007 0.00161
Br43 0.00062 -0.00003 -0.00079
Br44 -0.00193 0.00469 -0.00141
Gd1 0.00245 -0.00067 0.00894
Gd2 -0.00575 0.01085 0.01960
Gd3 -0.00058 0.00103 0.00220
Gd4 -0.00073 -0.00021 -0.00289
Ho1 0.00179 -0.00070 -0.00223
Ho2 0.00062 -0.00027 -0.00074
Ho3 -0.00069 0.00003 0.00010
Ho4 0.00046 -0.00059 0.00006
Sc1 0.00082 0.00000 -0.00447
Sc2 0.00053 -0.00070 -0.00442
Sc3 0.00095 0.00004 0.00102
Sc4 0.00051 0.00166 -0.00252
Sn1 -0.00119 -0.00467 0.00026
Sn2 -0.00248 0.00034 0.01287
Sn3 0.00016 0.00392 0.00034
Sn4 -0.00078 0.00094 0.00251

Br6 moved by 0.00209 0.00109 -0.01481; energy -225851.508909
Br1 -0.00004 0.00127 -0.00213
Br2 0.00002 -0.00059 -0.00002
Br3 0.00306 0.00062 -0.01688
Br4 -0.00057 -0.00049 -0.00083
Br5 0.00399 0.00736 -0.00788
Br6 -0.01252 0.00721 0.06809
Br7 0.00005 0.00076 -0.00015
Br8 -0.00020 0.00050 -0.00039
Br9 0.00058 0.00003 -0.00188
Br10 -0.00379 0.00622 0.00245
Br11 -0.00065 -0.00100 -0.00055
Br12 -0.00127 -0.00127 -0.00204
Br13 0.00032 0.00022 0.00018
Br14 0.00014 0.00037 -0.00112
Br15 -0.00017 0.00083 -0.00077
Br16 -0.00012 -0.00777 -0.00544
Br17 -0.00080 -0.00008 0.00223
Br18 -0.00047 0.00022 -0.00082
Br19 -0.00052 0.00066 -0.00136
Br20 0.00006 -0.00021 -0.00112
Br21 -0.00178 -0.00273 0.00218
Br22 0.00426 0.00759 -0.00092
Br23 -0.00036 -0.00114 0.00077
Br24 0.00069 0.00049 0.00012
Br25 0.00037 0.00057 -0.00124
Br26 -0.00036 0.00041 -0.00076
Br27 0.00032 0.00031 0.00033
Br28 -0.00007 -0.00004 0.00085
Br29 0.00008 -0.00048 0.00034
Br30 -0.00036 -0.00009 -0.00116
Br31 0.00085 -0.00022 -0.00165
Br32 -0.00009 -0.00053 0.00185
Br33 0.00000 0.00000 0.00032
Br34 -0.00053 0.00013 0.00063
Br35 0.00024 -0.00043 0.00020
Br36 -0.00029 -0.00143 -0.00199
Br37 -0.00061 -0.00006 -0.00069
Br38 -0.00005 -0.00007 0.00082
Br39 -0.00032 -0.00003 0.00267
Br40 -0.00014 -0.00036 -0.00006
Br41 -0.00039 -0.00039 -0.00067
Br42 0.00014 -0.00032 -0.00093
Br43 0.00045 0.00074 0.00168
Br44 0.00087 -0.00410 -0.00014
Gd1 -0.00236 0.00216 -0.00977
Gd2 0.00666 -0.01260 -0.01878
Gd3 0.00180 -0.00361 -0.00183
Gd4 -0.00076 0.00107 -0.00048
Ho1 -0.00063 0.00028 0.00557
Ho2 -0.00019 -0.00186 0.00372
Ho3 -0.00022 -0.00018 -0.00212
Ho4 0.00007 0.00117 0.00356
Sc1 -0.00007 0.00132 0.00181
Sc2 -0.00095 -0.00145 0.00221
Sc3 0.00070 -0.00016 0.00314
Sc4 0.00017 0.00050 -0.00017
Sn1 0.00179 0.00235 -0.00335
Sn2 0.00295 0.00006 -0.01116
Sn3 -0.00047 -0.00373 -0.00335
Sn4 0.00151 0.00201 -0.00111

Br7 moved by 0.01500 0.00001 -0.00001; energy -225851.508840
Br1 0.00665 0.00141 -0.00456
Br2 0.00026 0.00057 0.00032
Br3 0.00047 0.00053 -0.00091
Br4 -0.00030 -0.00034 -0.00011
Br5 -0.00073 -0.00017 0.00086
Br6 -0.00014 0.00020 -0.00023
Br7 -0.07785 0.00314 -0.02476
Br8 -0.00015 0.00037 -0.00007
Br9 -0.00138 0.00105 0.00338
Br10 -0.00039 -0.00042 0.00080
Br11 -0.00033 -0.00056 0.00010
Br12 -0.00004 0.00091 -0.00011
Br13 0.00514 0.00305 0.00167
Br14 0.00007 -0.00040 -0.00028
Br15 -0.00008 0.00047 -0.00015
Br16 0.00043 -0.00066 0.00039
Br17 -0.00034 0.00013 0.00025
Br18 -0.00088 0.00195 -0.00060
Br19 -0.00050 0.00031 -0.00056
Br20 -0.00070 0.00015 0.00092
Br21 0.00016 0.00054 0.00043
Br22 -0.00069 0.00141 -0.00060
Br23 -0.00056 -0.00080 0.00076
Br24 0.01395 -0.00513 0.00727
Br25 0.00025 0.00049 -0.00091
Br26 -0.00025 0.00032 -0.00043
Br27 0.00037 0.00119 0.00018
Br28 0.00002 0.00017 0.00006
Br29 0.00033 0.00042 0.00069
Br30 -0.00032 -0.00002 -0.00072
Br31 0.00049 -0.00001 -0.00066
Br32 0.00021 -0.00004 0.00076
Br33 0.00004 -0.00045 0.00012
Br34 -0.00005 -0.00247 -0.00095
Br35 0.00096 -0.00110 0.00053
Br36 0.00012 -0.00079 -0.00104
Br37 -0.00044 0.00004 -0.00045
Br38 -0.00041 0.00056 0.00221
Br39 0.00017 -0.00068 0.00045
Br40 -0.00040 0.00288 -0.00038
Br41 -0.00024 -0.00013 -0.00057
Br42 -0.00035 0.00060 -0.00186
Br43 0.00052 0.00057 0.00064
Br44 -0.00055 0.00022 -0.00075
Gd1 0.00088 0.00056 0.00023
Gd2 0.00047 -0.00023 0.00026
Gd3 0.00056 -0.00157 -0.00002
Gd4 -0.00020 -0.00115 -0.00117
Ho1 0.00077 -0.00003 0.00061
Ho2 0.00016 -0.00145 0.00105
Ho3 0.00021 -0.00119 -0.00099
Ho4 -0.00032 0.00088 0.00240
Sc1 0.00067 -0.00123 -0.00093
Sc2 0.03405 0.01483 0.01149
Sc3 0.00066 -0.00022 0.00195
Sc4 0.01651 -0.01913 0.00785
Sn1 0.00031 -0.00160 -0.00137
Sn2 0.00007 0.00013 0.00081
Sn3 0.00224 0.00050 -0.00373
Sn4 0.00042 0.00142 0.00038

Br7 moved by -0.01500 -0.00001 0.00001; energy -225851.508845
Br1 -0.00695 -0.00274 0.00442
Br2 0.00019 -0.00097 0.00046
Br3 0.00057 0.00067 -0.00159
Br4 -0.00037 0.00025 -0.00051
Br5 0.00065 0.00145 -0.00057
Br6 0.00005 0.00039 -0.00035
Br7 0.07632 -0.00363 0.02447
Br8 -0.00024 0.00010 -0.00017
Br9 0.00055 -0.00045 -0.00208
Br10 0.00022 0.00033 0.00106
Br11 -0.00027 -0.00043 0.00003
Br12 0.00001 0.00031 0.00066
Br13 -0.00422 -0.00277 -0.00050
Br14 0.00005 -0.00054 -0.00068
Br15 -0.00028 0.00022 -0.00046
Br16 0.00042 -0.00083 0.00055
Br17 -0.00034 0.00000 0.00036
Br18 0.00022 -0.00172 0.00049
Br19 -0.00059 0.00017 -0.00080
Br20 -0.00049 -0.00009 0.00040
Br21 0.00013 0.00052 0.00045
Br22 -0.00062 0.00130 -0.00066
Br23 -0.00031 -0.00104 0.00097
Br24 -0.01234 0.00514 -0.00603
Br25 0.00024 0.00042 -0.00118
Br26 -0.00035 0.00005 -0.00053
Br27 0.00029 0.00062 0.00011
Br28 0.00014 -0.00022 -0.00041
Br29 0.00025 -0.00060 0.00085
Br30 -0.00026 0.00053 -0.00084
Br31 0.00039 -0.00013 -0.00047
Br32 0.00015 -0.00040 0.00067
Br33 0.00002 -0.00069 0.00005
Br34 -0.00113 0.00249 0.00252
Br35 -0.00029 0.00024 0.00027
Br36 0.00012 -0.00067 -0.00118
Br37 -0.00060 0.00014 -0.00053
Br38 0.00015 -0.00198 -0.00094
Br39 0.00024 -0.00050 -0.00037
Br40 0.00014 -0.00359 0.00060
Br41 -0.00044 -0.00029 -0.00045
Br42 -0.00034 -0.00096 0.00246
Br43 0.00056 0.00016 0.00027
Br44 -0.00052 0.00039 -0.00079
Gd1 -0.00135 0.00106 -0.00219
Gd2 0.00020 -0.00079 0.00086
Gd3 0.00066 -0.00103 0.00039
Gd4 -0.00131 0.00200 -0.00220
Ho1 0.00039 -0.00038 0.00274
Ho2 0.00026 -0.00068 0.00194
Ho3 -0.00115 0.00103 -0.00106
Ho4 0.00084 -0.00030 0.00125
Sc1 0.00008 0.00251 -0.00170
Sc2 -0.03282 -0.01555 -0.01286
Sc3 0.00099 0.00010 0.00221
Sc4 -0.01595 0.02085 -0.01035
Sn1 0.00031 -0.00072 -0.00175
Sn2 0.00001 0.00004 0.00108
Sn3 -0.00254 -0.00030 0.00060
Sn4 0.00029 0.00154 0.00102

Br7 moved by -0.00187 0.01488 0.00001; energy -225851.508909
Br1 0.00203 -0.00011 -0.00401
Br2 0.00090 0.00250 0.00039
Br3 0.00038 0.00042 -0.00075
Br4 -0.00047 -0.00137 -0.00026
Br5 0.00085 0.00172 -0.00336
Br6 0.00011 0.00031 -0.00079
Br7 0.01233 -0.06683 0.01124
Br8 -0.00011 0.00092 -0.00019
Br9 -0.00053 0.00211 0.00856
Br10 -0.00034 -0.00045 0.00040
Br11 -0.00034 -0.00053 0.00004
Br12 0.00025 0.00116 -0.00027
Br13 0.00264 0.00546 0.00183
Br14 0.00008 -0.00016 -0.00028
Br15 -0.00003 0.00076 -0.00005
Br16 0.00067 0.00019 0.00028
Br17 -0.00029 0.00033 0.00036
Br18 0.00253 0.00600 0.00007
Br19 -0.00049 0.00071 -0.00031
Br20 -0.00102 0.00064 0.00176
Br21 0.00024 0.00109 0.00021
Br22 -0.00059 0.00176 -0.00061
Br23 -0.00025 -0.00010 0.00140
Br24 -0.00599 -0.00530 -0.00241
Br25 0.00031 0.00065 -0.00138
Br26 -0.00034 0.00100 -0.00068
Br27 0.00016 0.00185 0.00049
Br28 0.00007 0.00007 0.00018
Br29 0.00074 0.00245 0.00074
Br30 -0.00053 -0.00080 -0.00079
Br31 0.00078 0.00020 -0.00151
Br32 0.00029 0.00022 0.00095
Br33 0.00010 -0.00051 0.00007
Br34 -0.00393 0.00545 0.00774
Br35 -0.00096 0.00767 -0.00140
Br36 0.00013 -0.00116 -0.00177
Br37 -0.00064 0.00018 -0.00076
Br38 -0.00004 -0.00113 0.00194
Br39 0.00015 -0.00085 -0.00017
Br40 0.00225 0.00604 0.00021
Br41 -0.00027 -0.00012 -0.00084
Br42 0.00161 0.00076 -0.00742
Br43 0.00062 -0.00036 0.00097
Br44 -0.00058 -0.00011 -0.00082
Gd1 -0.00076 -0.00099 0.00141
Gd2 0.00047 0.00032 0.00112
Gd3 0.00055 -0.00207 0.00005
Gd4 -0.00255 -0.00627 -0.00189
Ho1 0.00208 0.00045 -0.00170
Ho2 0.00029 -0.00298 0.00062
Ho3 -0.00173 -0.00108 -0.00386
Ho4 -0.00072 0.00247 0.00497
Sc1 -0.00131 -0.00554 -0.00150
Sc2 0.00159 0.00908 -0.00116
Sc3 0.00054 -0.00097 0.00335
Sc4 -0.01102 0.03171 -0.00959
Sn1 -0.00017 -0.00352 -0.00172
Sn2 -0.00014 -0.00043 0.00108
Sn3 0.00006 0.00509 -0.00072
Sn4 0.00036 0.00200 0.00056

Br7 moved by 0.00187 -0.01488 -0.00001; energy -225851.508888
Br1 -0.00242 -0.00137 0.00402
Br2 -0.00045 -0.00292 0.00040
Br3 0.00065 0.00078 -0.00176
Br4 -0.00020 0.00129 -0.00036
Br5 -0.00094 -0.00040 0.00359
Br6 -0.00021 0.00028 0.00022
Br7 -0.01373 0.06997 -0.01168
Br8 -0.00028 -0.00046 -0.00005
Br9 -0.00027 -0.00151 -0.00724
Br10 0.00017 0.00036 0.00147
Br11 -0.00026 -0.00046 0.00010
Br12 -0.00028 0.00004 0.00082
Br13 -0.00182 -0.00523 -0.00065
Br14 0.00003 -0.00079 -0.00068
Br15 -0.00033 -0.00007 -0.00056
Br16 0.00018 -0.00170 0.00067
Br17 -0.00039 -0.00020 0.00024
Br18 -0.00310 -0.00564 -0.00017
Br19 -0.00061 -0.00024 -0.00105
Br20 -0.00017 -0.00060 -0.00044
Br21 0.00005 -0.00004 0.00066
Br22 -0.00073 0.00094 -0.00065
Br23 -0.00063 -0.00174 0.00032
Br24 0.00743 0.00556 0.00343
Br25 0.00019 0.00027 -0.00069
Br26 -0.00026 -0.00064 -0.00027
Br27 0.00051 -0.00005 -0.00020
Br28 0.00009 -0.00012 -0.00053
Br29 -0.00017 -0.00266 0.00080
Br30 -0.00005 0.00132 -0.00077
Br31 0.00009 -0.00034 0.00039
Br32 0.00007 -0.00065 0.00048
Br33 -0.00004 -0.00062 0.00010
Br34 0.00286 -0.00555 -0.00633
Br35 0.00165 -0.00872 0.00224
Br36 0.00011 -0.00030 -0.00044
Br37 -0.00039 0.00001 -0.00021
Br38 -0.00023 -0.00026 -0.00066
Br39 0.00026 -0.00032 0.00025
Br40 -0.00259 -0.00687 0.00001
Br41 -0.00041 -0.00030 -0.00017
Br42 -0.00234 -0.00115 0.00817
Br43 0.00045 0.00110 -0.00007
Br44 -0.00049 0.00072 -0.00072
Gd1 0.00027 0.00265 -0.00340
Gd2 0.00020 -0.00134 -0.00002
Gd3 0.00067 -0.00053 0.00032
Gd4 0.00109 0.00720 -0.00146
Ho1 -0.00091 -0.00087 0.00506
Ho2 0.00014 0.00087 0.00238
Ho3 0.00084 0.00090 0.00185
Ho4 0.00125 -0.00191 -0.00136
Sc1 0.00203 0.00689 -0.00114
Sc2 -0.00160 -0.01104 -0.00084
Sc3 0.00111 0.00085 0.00079
Sc4 0.01287 -0.03223 0.00795
Sn1 0.00079 0.00123 -0.00139
Sn2 0.00022 0.00061 0.00080
Sn3 -0.00034 -0.00495 -0.00243
Sn4 0.00036 0.00096 0.00084

Br7 moved by -0.00209 -0.00109 0.01481; energy -225851.509182
Br1 -0.00357 -0.00313 0.00165
Br2 0.00009 -0.00055 0.00026
Br3 0.00046 0.00058 -0.00057
Br4 -0.00046 0.00017 -0.00018
Br5 -0.00062 -0.00216 0.00368
Br6 -0.00019 0.00016 0.00021
Br7 -0.01372 0.01318 -0.03330
Br8 -0.00017 0.00012 -0.00001
Br9 0.00124 0.00362 0.00639
Br10 -0.00035 -0.00043 0.00159
Br11 -0.00034 -0.00054 0.00024
Br12 -0.00002 0.00030 -0.00021
Br13 0.00047 0.00069 0.00123
Br14 0.00006 -0.00046 -0.00014
Br15 -0.00020 0.00057 -0.00024
Br16 0.00041 -0.00108 0.00044
Br17 -0.00036 0.00005 0.00045
Br18 -0.00089 -0.00038 -0.00059
Br19 -0.00045 0.00054 -0.00038
Br20 -0.00045 -0.00002 0.00026
Br21 0.00010 0.00032 0.00077
Br22 -0.00074 0.00129 -0.00053
Br23 -0.00031 -0.00080 0.00029
Br24 0.00560 -0.00084 0.00084
Br25 0.00021 0.00039 -0.00055
Br26 -0.00029 0.00004 -0.00037
Br27 0.00034 0.00097 0.00008
Br28 0.00004 0.00012 0.00015
Br29 0.00017 -0.00043 0.00060
Br30 -0.00023 0.00039 -0.00050
Br31 0.00046 -0.00020 -0.00063
Br32 0.00016 -0.00013 0.00083
Br33 0.00000 -0.00044 0.00022
Br34 -0.00193 0.00313 0.00090
Br35 0.00054 -0.00241 0.00117
Br36 0.00006 -0.00060 -0.00017
Br37 -0.00054 -0.00019 -0.00032
Br38 0.00042 0.00092 0.00227
Br39 0.00029 -0.00068 0.00110
Br40 -0.00073 -0.00124 -0.00043
Br41 -0.00043 -0.00057 -0.00014
Br42 -0.00115 -0.00378 0.00744
Br43 0.00054 0.00095 0.00106
Br44 -0.00058 0.00033 -0.00060
Gd1 0.00028 0.00250 -0.00153
Gd2 0.00032 -0.00040 -0.00079
Gd3 0.00056 -0.00132 -0.00039
Gd4 -0.00037 0.00158 -0.00070
Ho1 0.00128 -0.00077 -0.00013
Ho2 0.00018 -0.00120 0.00131
Ho3 -0.00054 -0.00115 -0.00087
Ho4 0.00129 -0.00009 -0.00089
Sc1 0.00059 0.00121 -0.00028
Sc2 0.00629 0.00119 0.00726
Sc3 0.00100 0.00050 0.00148
Sc4 0.00561 -0.00997 0.00786
Sn1 0.00039 -0.00091 -0.00156
Sn2 0.00013 0.00026 0.00030
Sn3 -0.00031 -0.00052 -0.00508
Sn4 0.00036 0.00128 -0.00024

Br7 moved by 0.00209 0.00109 -0.01481; energy -225851.509171
Br1 0.00328 0.00174 -0.00164
Br2 0.00035 0.00013 0.00053
Br3 0.00058 0.00062 -0.00195
Br4 -0.00022 -0.00025 -0.00045
Br5 0.00053 0.00357 -0.00352
Br6 0.00010 0.00043 -0.00080
Br7 0.01396 -0.01253 0.03436
Br8 -0.00022 0.00035 -0.00023
Br9 -0.00199 -0.00292 -0.00497
Br10 0.00020 0.00037 0.00026
Br11 -0.00025 -0.00044 -0.00011
Br12 -0.00001 0.00092 0.00078
Br13 0.00037 -0.00051 -0.00007
Br14 0.00006 -0.00049 -0.00083
Br15 -0.00016 0.00012 -0.00037
Br16 0.00044 -0.00041 0.00051
Br17 -0.00032 0.00008 0.00016
Br18 0.00024 0.00058 0.00050
Br19 -0.00064 -0.00006 -0.00098
Br20 -0.00074 0.00007 0.00105
Br21 0.00020 0.00075 0.00011
Br22 -0.00058 0.00142 -0.00072
Br23 -0.00057 -0.00105 0.00146
Br24 -0.00421 0.00103 0.00013
Br25 0.00029 0.00052 -0.00154
Br26 -0.00031 0.00032 -0.00058
Br27 0.00032 0.00083 0.00022
Br28 0.00012 -0.00017 -0.00051
Br29 0.00040 0.00023 0.00094
Br30 -0.00035 0.00014 -0.00107
Br31 0.00043 0.00006 -0.00051
Br32 0.00020 -0.00031 0.00060
Br33 0.00006 -0.00071 -0.00006
Br34 0.00078 -0.00314 0.00066
Br35 0.00012 0.00152 -0.00034
Br36 0.00018 -0.00086 -0.00206
Br37 -0.00050 0.00037 -0.00066
Br38 -0.00071 -0.00237 -0.00104
Br39 0.00011 -0.00048 -0.00108
Br40 0.00046 0.00057 0.00064
Br41 -0.00025 0.00014 -0.00088
Br42 0.00044 0.00326 -0.00660
Br43 0.00054 -0.00025 -0.00018
Br44 -0.00049 0.00028 -0.00094
Gd1 -0.00077 -0.00089 -0.00048
Gd2 0.00034 -0.00064 0.00193
Gd3 0.00067 -0.00128 0.00077
Gd4 -0.00113 -0.00072 -0.00267
Ho1 -0.00010 0.00035 0.00351
Ho2 0.00025 -0.00092 0.00171
Ho3 -0.00038 0.00101 -0.00118
Ho4 -0.00076 0.00065 0.00454
Sc1 0.00015 0.00014 -0.00237
Sc2 -0.00681 -0.00336 -0.00967
Sc3 0.00065 -0.00062 0.00270
Sc4 -0.00488 0.01194 -0.01073
Sn1 0.00022 -0.00140 -0.00157
Sn2 -0.00005 -0.00010 0.00159
Sn3 0.00002 0.00068 0.00204
Sn4 0.00036 0.00169 0.00166

Br8 moved by 0.01500 0.00001 -0.00001; energy -225851.508779
Br1 -0.00018 -0.00069 0.00015
Br2 0.00022 -0.00041 0.00052
Br3 0.00048 0.00075 -0.00159
Br4 -0.00036 0.00052 -0.00040
Br5 -0.00006 0.00074 0.00018
Br6 -0.00006 0.00026 -0.00029
Br7 0.00018 0.00034 0.00039
Br8 -0.08503 0.00111 -0.02451
Br9 -0.00046 0.00036 0.00081
Br10 -0.00007 -0.00002 0.00095
Br11 -0.00030 -0.00042 0.00003
Br12 -0.00004 0.00063 0.00051
Br13 0.00052 0.00021 0.00069
Br14 0.00739 0.00071 -0.00389
Br15 0.00586 0.00273 0.00024
Br16 0.00039 -0.00081 0.00050
Br17 -0.00046 0.00001 0.00026
Br18 -0.00029 0.00016 0.00002
Br19 -0.00098 0.00155 -0.00111
Br20 -0.00138 0.00039 0.00246
Br21 0.00004 0.00048 0.00041
Br22 -0.00130 0.00064 0.00008
Br23 -0.00042 -0.00095 0.00088
Br24 0.00075 0.00017 0.00054
Br25 0.00217 -0.00337 -0.00381
Br26 0.00918 -0.00286 0.00359
Br27 0.00031 0.00085 0.00017
Br28 0.00002 0.00001 -0.00012
Br29 0.00026 -0.00033 0.00083
Br30 -0.00024 0.00058 -0.00086
Br31 0.00018 0.00065 -0.00248
Br32 0.00008 -0.00025 0.00085
Br33 0.00008 0.00148 0.00286
Br34 -0.00057 0.00004 0.00090
Br35 0.00043 -0.00053 0.00048
Br36 0.00005 -0.00057 -0.00117
Br37 0.00012 -0.00119 -0.00026
Br38 -0.00013 -0.00065 0.00066
Br39 0.00022 -0.00042 0.00013
Br40 -0.00005 -0.00023 0.00003
Br41 -0.00082 0.00320 -0.00097
Br42 -0.00031 -0.00015 0.00027
Br43 0.00044 0.00053 0.00066
Br44 -0.00051 0.00040 -0.00077
Gd1 -0.00029 0.00082 -0.00118
Gd2 0.00031 -0.00076 0.00074
Gd3 0.00339 -0.00132 -0.00075
Gd4 -0.00131 0.00088 -0.00108
Ho1 0.00085 -0.00166 0.00195
Ho2 0.03917 0.01848 0.01599
Ho3 -0.00038 -0.00009 -0.00124
Ho4 0.00104 -0.00086 0.00247
Sc1 0.00054 0.00073 -0.00210
Sc2 -0.00027 -0.00131 -0.00139
Sc3 0.01932 -0.02106 0.01061
Sc4 0.00018 0.00096 -0.00149
Sn1 0.00044 -0.00099 -0.00167
Sn2 0.00081 0.00024 0.00136
Sn3 -0.00016 -0.00013 -0.00170
Sn4 0.00104 0.00042 0.00064

Br8 moved by -0.01500 -0.00001 0.00001; energy -225851.508775
Br1 -0.00018 -0.00074 -0.00015
Br2 0.00023 0.00000 0.00026
Br3 0.00055 0.00044 -0.00091
Br4 -0.00031 -0.00062 -0.00022
Br5 -0.00003 0.00055 0.00010
Br6 -0.00004 0.00034 -0.00030
Br7 0.00009 0.00015 0.00032
Br8 0.08662 0.00036 0.02526
Br9 -0.00035 0.00025 0.00049
Br10 -0.00009 -0.00006 0.00092
Br11 -0.00030 -0.00057 0.00011
Br12 0.00001 0.00059 0.00005
Br13 0.00036 0.00001 0.00047
Br14 -0.00730 -0.00173 0.00307
Br15 -0.00624 -0.00211 -0.00087
Br16 0.00046 -0.00069 0.00045
Br17 -0.00022 0.00013 0.00034
Br18 -0.00036 0.00006 -0.00013
Br19 -0.00010 -0.00108 -0.00025
Br20 0.00020 -0.00033 -0.00113
Br21 0.00025 0.00058 0.00047
Br22 -0.00002 0.00209 -0.00136
Br23 -0.00046 -0.00090 0.00085
Br24 0.00066 0.00000 0.00047
Br25 -0.00167 0.00430 0.00173
Br26 -0.00985 0.00335 -0.00470
Br27 0.00035 0.00096 0.00013
Br28 0.00014 -0.00006 -0.00024
Br29 0.00031 0.00013 0.00071
Br30 -0.00034 -0.00007 -0.00070
Br31 0.00068 -0.00082 0.00142
Br32 0.00028 -0.00019 0.00059
Br33 -0.00005 -0.00261 -0.00269
Br34 -0.00060 -0.00002 0.00064
Br35 0.00024 -0.00040 0.00035
Br36 0.00019 -0.00089 -0.00105
Br37 -0.00116 0.00132 -0.00070
Br38 -0.00014 -0.00076 0.00062
Br39 0.00019 -0.00074 -0.00007
Br40 -0.00023 -0.00046 0.00018
Br41 0.00012 -0.00360 -0.00005
Br42 -0.00040 -0.00023 0.00040
Br43 0.00063 0.00019 0.00023
Br44 -0.00056 0.00021 -0.00077
Gd1 -0.00019 0.00081 -0.00081
Gd2 0.00036 -0.00025 0.00038
Gd3 -0.00219 -0.00131 0.00124
Gd4 -0.00017 -0.00002 -0.00230
Ho1 0.00031 0.00128 0.00140
Ho2 -0.04060 -0.02219 -0.01390
Ho3 -0.00053 -0.00006 -0.00079
Ho4 -0.00050 0.00145 0.00117
Sc1 0.00021 0.00059 -0.00052
Sc2 -0.00016 -0.00083 -0.00079
Sc3 -0.01762 0.02152 -0.00668
Sc4 0.00051 0.00120 -0.00120
Sn1 0.00018 -0.00132 -0.00145
Sn2 -0.00073 -0.00008 0.00052
Sn3 -0.00013 0.00030 -0.00137
Sn4 -0.00031 0.00256 0.00078

Br8 moved by -0.00187 0.01488 0.00001; energy -225851.508867
Br1 -0.00020 -0.00046 0.00015
Br2 -0.00001 -0.00143 0.00046
Br3 0.00061 0.00142 -0.00199
Br4 0.00024 0.00261 -0.00036
Br5 -0.00001 0.00107 0.00018
Br6 0.00009 0.00081 -0.00050
Br7 0.00026 0.00094 0.00030
Br8 0.01189 -0.07356 0.00818
Br9 -0.00082 0.00084 0.00165
Br10 -0.00004 0.00027 0.00099
Br11 -0.00013 0.00021 -0.00002
Br12 -0.00009 0.00064 0.00067
Br13 0.00062 0.00053 0.00079
Br14 0.00167 -0.00129 -0.00431
Br15 0.00178 0.00728 0.00117
Br16 0.00036 -0.00085 0.00046
Br17 -0.00046 -0.00015 -0.00009
Br18 -0.00026 0.00058 0.00030
Br19 0.00155 0.00478 -0.00059
Br20 -0.00118 0.00130 0.00659
Br21 0.00026 0.00061 -0.00021
Br22 0.00026 0.00243 -0.00367
Br23 -0.00031 -0.00109 0.00021
Br24 0.00072 0.00091 0.00038
Br25 -0.00528 0.00488 0.00640
Br26 -0.00536 -0.00477 -0.00273
Br27 0.00028 0.00045 0.00010
Br28 0.00026 -0.00046 0.00018
Br29 0.00003 -0.00118 0.00085
Br30 0.00004 0.00265 -0.00082
Br31 0.00237 0.00129 -0.00946
Br32 0.00014 -0.00060 0.00051
Br33 0.00066 -0.00061 0.00229
Br34 -0.00054 0.00007 0.00047
Br35 0.00019 -0.00032 0.00009
Br36 0.00026 0.00002 -0.00009
Br37 -0.00154 0.00825 -0.00204
Br38 -0.00005 -0.00056 0.00062
Br39 0.00025 -0.00024 0.00021
Br40 -0.00003 -0.00017 -0.00026
Br41 0.00212 0.00749 -0.00025
Br42 -0.00002 0.00008 -0.00057
Br43 0.00057 0.00033 0.00106
Br44 -0.00066 0.00112 -0.00058
Gd1 -0.00043 0.00030 -0.00094
Gd2 0.00009 -0.00276 0.00040
Gd3 0.00027 0.00444 0.00116
Gd4 -0.00168 0.00267 0.00161
Ho1 -0.00053 -0.00673 0.00159
Ho2 0.00778 0.01044 0.00340
Ho3 -0.00035 0.00040 -0.00100
Ho4 -0.00144 -0.00612 0.00171
Sc1 0.00175 0.00097 -0.00438
Sc2 -0.00019 -0.00280 -0.00187
Sc3 -0.01496 0.03426 -0.00693
Sc4 -0.00003 0.00001 -0.00011
Sn1 0.00049 -0.00037 -0.00104
Sn2 -0.00071 -0.00131 0.00240
Sn3 -0.00026 -0.00070 -0.00171
Sn4 -0.00028 0.00117 -0.00103

Br8 moved by 0.00187 -0.01488 -0.00001; energy -225851.508874
Br1 -0.00016 -0.00096 -0.00015
Br2 0.00045 0.00101 0.00033
Br3 0.00042 -0.00022 -0.00051
Br4 -0.00091 -0.00268 -0.00026
Br5 -0.00008 0.00023 0.00010
Br6 -0.00018 -0.00021 -0.00008
Br7 0.00001 -0.00045 0.00040
Br8 -0.01038 0.07130 -0.00734
Br9 0.00001 -0.00022 -0.00035
Br10 -0.00013 -0.00035 0.00087
Br11 -0.00047 -0.00118 0.00016
Br12 0.00005 0.00058 -0.00011
Br13 0.00027 -0.00031 0.00037
Br14 -0.00148 0.00038 0.00333
Br15 -0.00205 -0.00664 -0.00182
Br16 0.00048 -0.00065 0.00048
Br17 -0.00022 0.00028 0.00069
Br18 -0.00039 -0.00036 -0.00041
Br19 -0.00270 -0.00440 -0.00078
Br20 -0.00002 -0.00124 -0.00527
Br21 0.00003 0.00045 0.00109
Br22 -0.00157 0.00028 0.00244
Br23 -0.00056 -0.00076 0.00152
Br24 0.00069 -0.00073 0.00062
Br25 0.00565 -0.00389 -0.00834
Br26 0.00473 0.00507 0.00178
Br27 0.00038 0.00135 0.00019
Br28 -0.00010 0.00040 -0.00053
Br29 0.00054 0.00098 0.00069
Br30 -0.00062 -0.00212 -0.00075
Br31 -0.00147 -0.00143 0.00823
Br32 0.00022 0.00017 0.00091
Br33 -0.00059 -0.00057 -0.00214
Br34 -0.00063 -0.00006 0.00107
Br35 0.00048 -0.00061 0.00073
Br36 -0.00001 -0.00148 -0.00211
Br37 0.00049 -0.00794 0.00105
Br38 -0.00022 -0.00085 0.00066
Br39 0.00015 -0.00093 -0.00014
Br40 -0.00025 -0.00051 0.00046
Br41 -0.00273 -0.00772 -0.00076
Br42 -0.00068 -0.00047 0.00123
Br43 0.00050 0.00038 -0.00016
Br44 -0.00041 -0.00050 -0.00095
Gd1 -0.00005 0.00132 -0.00104
Gd2 0.00058 0.00173 0.00071
Gd3 0.00091 -0.00700 -0.00067
Gd4 0.00018 -0.00179 -0.00496
Ho1 0.00172 0.00629 0.00177
Ho2 -0.00783 -0.01269 -0.00060
Ho3 -0.00057 -0.00055 -0.00103
Ho4 0.00194 0.00665 0.00192
Sc1 -0.00100 0.00035 0.00174
Sc2 -0.00024 0.00064 -0.00032
Sc3 0.01523 -0.03175 0.01012
Sc4 0.00071 0.00214 -0.00256
Sn1 0.00013 -0.00194 -0.00207
Sn2 0.00079 0.00145 -0.00051
Sn3 -0.00003 0.00087 -0.00135
Sn4 0.00099 0.00183 0.00242

Br8 moved by -0.00209 -0.00109 0.01481; energy -225851.509199
Br1 -0.00020 -0.00072 0.00040
Br2 0.00016 0.00007 0.00052
Br3 0.00056 0.00050 -0.00163
Br4 -0.00045 -0.00031 -0.00046
Br5 -0.00010 0.00071 0.00028
Br6 -0.00015 0.00006 -0.00003
Br7 0.00017 0.00012 0.00047
Br8 -0.01292 0.00998 -0.03084
Br9 -0.00031 0.00028 0.00037
Br10 -0.00010 -0.00008 0.00113
Br11 -0.00027 -0.00083 0.00001
Br12 -0.00006 0.00072 0.00102
Br13 0.00045 0.00035 0.00067
Br14 -0.00471 -0.00287 0.00102
Br15 0.00001 0.00161 0.00051
Br16 0.00035 -0.00085 0.00063
Br17 -0.00048 -0.00024 0.00092
Br18 -0.00024 0.00041 0.00025
Br19 -0.00105 -0.00009 -0.00117
Br20 0.00021 0.00189 0.00404
Br21 0.00001 0.00040 0.00103
Br22 -0.00113 -0.00171 0.00288
Br23 -0.00054 -0.00102 0.00185
Br24 0.00070 -0.00006 0.00058
Br25 -0.00287 0.00578 -0.00102
Br26 0.00299 -0.00072 0.00007
Br27 0.00029 0.00100 0.00035
Br28 0.00007 0.00038 0.00016
Br29 0.00038 0.00006 0.00106
Br30 -0.00040 0.00003 -0.00098
Br31 -0.00035 -0.00483 0.00817
Br32 0.00022 -0.00016 0.00145
Br33 0.00211 0.00321 0.00483
Br34 -0.00063 0.00004 0.00136
Br35 0.00030 -0.00080 0.00062
Br36 0.00015 -0.00083 -0.00168
Br37 -0.00038 -0.00180 0.00022
Br38 -0.00018 -0.00066 0.00081
Br39 0.00019 -0.00046 0.00033
Br40 -0.00029 -0.00079 0.00054
Br41 -0.00093 -0.00107 -0.00119
Br42 -0.00033 -0.00033 0.00024
Br43 0.00044 0.00055 0.00093
Br44 -0.00052 0.00054 -0.00082
Gd1 -0.00025 0.00097 -0.00190
Gd2 0.00050 -0.00036 0.00074
Gd3 0.00248 -0.00261 -0.00667
Gd4 0.00044 -0.00002 -0.00483
Ho1 0.00080 0.00011 0.00268
Ho2 0.00690 0.00161 0.00846
Ho3 -0.00048 -0.00016 -0.00228
Ho4 0.00066 0.00125 0.00285
Sc1 0.00098 -0.00002 -0.00311
Sc2 -0.00023 -0.00121 -0.00137
Sc3 0.00596 -0.00914 0.01153
Sc4 0.00058 0.00172 -0.00200
Sn1 0.00035 -0.00111 -0.00275
Sn2 0.00078 0.00164 0.00038
Sn3 -0.00013 -0.00004 -0.00214
Sn4 0.00051 -0.00010 0.00055

Br8 moved by 0.00209 0.00109 -0.01481; energy -225851.509204
Br1 -0.00015 -0.00071 -0.00039
Br2 0.00028 -0.00049 0.00027
Br3 0.00047 0.00071 -0.00089
Br4 -0.00022 0.00023 -0.00016
Br5 0.00001 0.00059 0.00000
Br6 0.00006 0.00053 -0.00055
Br7 0.00010 0.00038 0.00024
Br8 0.01241 -0.00979 0.03032
Br9 -0.00051 0.00033 0.00094
Br10 -0.00007 0.00000 0.00074
Br11 -0.00032 -0.00016 0.00012
Br12 0.00003 0.00050 -0.00045
Br13 0.00044 -0.00013 0.00049
Br14 0.00475 0.00189 -0.00199
Br15 -0.00032 -0.00089 -0.00112
Br16 0.00050 -0.00065 0.00032
Br17 -0.00021 0.00036 -0.00031
Br18 -0.00041 -0.00019 -0.00036
Br19 -0.00005 0.00058 -0.00020
Br20 -0.00143 -0.00189 -0.00277
Br21 0.00028 0.00066 -0.00015
Br22 -0.00019 0.00431 -0.00403
Br23 -0.00033 -0.00082 -0.00010
Br24 0.00071 0.00024 0.00043
Br25 0.00333 -0.00481 -0.00109
Br26 -0.00358 0.00109 -0.00101
Br27 0.00037 0.00080 -0.00005
Br28 0.00009 -0.00042 -0.00051
Br29 0.00019 -0.00026 0.00049
Br30 -0.00019 0.00049 -0.00059
Br31 0.00123 0.00485 -0.00952
Br32 0.00014 -0.00028 0.00000
Br33 -0.00198 -0.00424 -0.00453
Br34 -0.00054 -0.00001 0.00019
Br35 0.00037 -0.00013 0.00021
Br36 0.00009 -0.00064 -0.00055
Br37 -0.00064 0.00194 -0.00120
Br38 -0.00009 -0.00074 0.00047
Br39 0.00022 -0.00071 -0.00027
Br40 0.00001 0.00011 -0.00032
Br41 0.00024 0.00062 0.00017
Br42 -0.00038 -0.00006 0.00044
Br43 0.00063 0.00018 -0.00003
Br44 -0.00055 0.00008 -0.00072
Gd1 -0.00023 0.00066 -0.00009
Gd2 0.00017 -0.00067 0.00039
Gd3 -0.00122 -0.00002 0.00694
Gd4 -0.00194 0.00090 0.00146
Ho1 0.00038 -0.00055 0.00069
Ho2 -0.00635 -0.00369 -0.00523
Ho3 -0.00043 0.00000 0.00023
Ho4 -0.00012 -0.00066 0.00079
Sc1 -0.00024 0.00134 0.00046
Sc2 -0.00019 -0.00094 -0.00083
Sc3 -0.00436 0.00914 -0.00717
Sc4 0.00010 0.00042 -0.00070
Sn1 0.00027 -0.00120 -0.00039
Sn2 -0.00069 -0.00145 0.00151
Sn3 -0.00017 0.00020 -0.00093
Sn4 0.00022 0.00304 0.00087

Br9 moved by 0.01500 0.00001 -0.00001; energy -225851.509153
Br1 0.00154 -0.00037 -0.00445
Br2 0.00041 0.00022 0.00060
Br3 0.00229 0.00101 -0.00635
Br4 0.00712 0.00291 -0.00202
Br5 0.00006 0.00057 -0.00019
Br6 -0.00017 0.00029 -0.00131
Br7 -0.00083 -0.00001 0.00184
Br8 -0.00025 -0.00019 -0.00006
Br9 -0.03524 0.00420 0.04185
Br10 -0.00022 -0.00004 -0.00011
Br11 -0.00019 -0.00058 -0.00028
Br12 -0.00004 0.00101 -0.00030
Br13 0.01040 0.00461 -0.00264
Br14 -0.00009 -0.00070 -0.00097
Br15 0.00068 -0.00369 -0.00191
Br16 0.00048 -0.00045 0.00023
Br17 -0.00032 -0.00004 -0.00033
Br18 -0.00043 0.00204 -0.00076
Br19 -0.00138 -0.00052 -0.00003
Br20 -0.00112 0.00087 0.00239
Br21 0.00019 0.00069 -0.00048
Br22 -0.00061 0.00111 -0.00078
Br23 -0.00048 -0.00098 0.00076
Br24 0.00204 -0.00537 -0.00181
Br25 0.00024 0.00040 -0.00117
Br26 -0.00032 -0.00017 -0.00032
Br27 0.00033 0.00084 0.00003
Br28 0.00013 -0.00006 -0.00059
Br29 0.00031 0.00029 0.00083
Br30 -0.00018 0.00206 -0.00139
Br31 0.00012 0.00004 0.00026
Br32 0.00023 -0.00025 0.00031
Br33 0.00003 -0.00064 -0.00003
Br34 -0.00074 -0.00021 0.00025
Br35 0.00028 -0.00087 0.00060
Br36 0.00011 -0.00038 -0.00164
Br37 -0.00036 0.00044 -0.00037
Br38 -0.00012 -0.00096 0.00051
Br39 0.00025 -0.00042 -0.00089
Br40 -0.00020 -0.00074 0.00022
Br41 -0.00029 0.00015 -0.00047
Br42 -0.00088 0.00079 0.00213
Br43 0.00056 0.00026 -0.00018
Br44 -0.00047 0.00059 -0.00100
Gd1 0.00005 -0.00038 0.00133
Gd2 0.00063 -0.00174 0.00291
Gd3 0.00065 -0.00091 0.00101
Gd4 -0.00065 0.00053 -0.00233
Ho1 0.00503 -0.00271 -0.01164
Ho2 0.00164 0.00112 0.00080
Ho3 -0.00042 0.00032 -0.00020
Ho4 0.00033 -0.00239 0.00102
Sc1 0.00076 -0.00218 -0.00228
Sc2 0.00495 -0.00367 -0.01322
Sc3 0.00087 0.00002 0.00153
Sc4 0.00212 0.00316 -0.00217
Sn1 0.00023 -0.00141 -0.00069
Sn2 0.00040 0.00066 0.00246
Sn3 0.00025 0.00064 -0.00007
Sn4 0.00027 0.00122 0.00158

Br9 moved by -0.01500 -0.00001 0.00001; energy -225851.509165
Br1 -0.00188 -0.00105 0.00444
Br2 0.00003 -0.00063 0.00019
Br3 -0.00128 0.00019 0.00385
Br4 -0.00784 -0.00310 0.00154
Br5 -0.00016 0.00072 0.00047
Br6 0.00008 0.00030 0.00073
Br7 0.00110 0.00051 -0.00112
Br8 -0.00014 0.00066 -0.00018
Br9 0.03433 -0.00358 -0.04047
Br10 0.00006 -0.00004 0.00197
Br11 -0.00041 -0.00041 0.00041
Br12 0.00000 0.00021 0.00085
Br13 -0.00940 -0.00425 0.00362
Br14 0.00021 -0.00025 0.00001
Br15 -0.00104 0.00442 0.00133
Br16 0.00036 -0.00105 0.00071
Br17 -0.00037 0.00017 0.00094
Br18 -0.00024 -0.00184 0.00068
Br19 0.00029 0.00098 -0.00134
Br20 -0.00007 -0.00082 -0.00107
Br21 0.00011 0.00037 0.00136
Br22 -0.00070 0.00160 -0.00048
Br23 -0.00040 -0.00086 0.00098
Br24 -0.00061 0.00548 0.00279
Br25 0.00026 0.00051 -0.00091
Br26 -0.00029 0.00053 -0.00063
Br27 0.00033 0.00096 0.00027
Br28 0.00003 0.00001 0.00024
Br29 0.00026 -0.00048 0.00071
Br30 -0.00039 -0.00152 -0.00019
Br31 0.00076 -0.00018 -0.00139
Br32 0.00013 -0.00018 0.00112
Br33 0.00003 -0.00050 0.00019
Br34 -0.00043 0.00023 0.00130
Br35 0.00039 -0.00006 0.00023
Br36 0.00013 -0.00108 -0.00057
Br37 -0.00068 -0.00026 -0.00061
Br38 -0.00015 -0.00044 0.00077
Br39 0.00015 -0.00075 0.00095
Br40 -0.00008 0.00006 0.00000
Br41 -0.00039 -0.00057 -0.00054
Br42 0.00018 -0.00118 -0.00145
Br43 0.00051 0.00046 0.00107
Br44 -0.00060 0.00002 -0.00054
Gd1 -0.00053 0.00201 -0.00331
Gd2 0.00004 0.00072 -0.00179
Gd3 0.00057 -0.00169 -0.00063
Gd4 -0.00084 0.00034 -0.00103
Ho1 -0.00384 0.00234 0.01542
Ho2 -0.00122 -0.00323 0.00220
Ho3 -0.00049 -0.00047 -0.00183
Ho4 0.00018 0.00298 0.00261
Sc1 0.00001 0.00349 -0.00035
Sc2 -0.00538 0.00146 0.01057
Sc3 0.00077 -0.00014 0.00264
Sc4 -0.00143 -0.00101 -0.00052
Sn1 0.00039 -0.00090 -0.00243
Sn2 -0.00032 -0.00050 -0.00057
Sn3 -0.00055 -0.00048 -0.00300
Sn4 0.00045 0.00174 -0.00017

Br9 moved by -0.00187 0.01488 0.00001; energy -225851.509276
Br1 -0.00091 -0.00067 0.00214
Br2 0.00028 -0.00002 0.00027
Br3 -0.00023 0.00059 0.00111
Br4 -0.00118 -0.00082 -0.00139
Br5 -0.00015 0.00037 0.00025
Br6 -0.00002 0.00017 0.00011
Br7 0.00099 0.00218 0.00368
Br8 -0.00013 0.00083 -0.00011
Br9 0.00778 -0.01878 -0.01556
Br10 -0.00005 -0.00020 0.00136
Br11 -0.00039 -0.00070 0.00019
Br12 0.00012 0.00049 0.00005
Br13 0.00008 -0.00087 -0.00072
Br14 0.00014 -0.00021 0.00008
Br15 -0.00173 0.00353 0.00204
Br16 0.00048 -0.00078 0.00041
Br17 -0.00034 0.00015 0.00056
Br18 0.00052 0.00109 -0.00407
Br19 -0.00005 0.00146 0.00136
Br20 0.00051 0.00206 -0.00025
Br21 0.00013 0.00046 0.00083
Br22 -0.00072 0.00154 -0.00048
Br23 -0.00041 -0.00072 0.00089
Br24 -0.00169 0.00473 0.00375
Br25 0.00026 0.00062 -0.00101
Br26 -0.00024 0.00073 -0.00052
Br27 0.00035 0.00113 0.00022
Br28 0.00008 0.00011 0.00005
Br29 0.00034 0.00016 0.00065
Br30 0.00020 0.00046 -0.00301
Br31 0.00059 0.00006 -0.00091
Br32 0.00019 -0.00007 0.00093
Br33 0.00004 -0.00037 0.00015
Br34 -0.00051 0.00032 0.00147
Br35 0.00038 0.00018 0.00033
Br36 0.00019 -0.00088 -0.00124
Br37 -0.00052 0.00031 -0.00060
Br38 -0.00019 -0.00052 0.00080
Br39 0.00019 -0.00068 0.00049
Br40 -0.00004 0.00028 0.00012
Br41 -0.00028 -0.00004 -0.00059
Br42 0.00059 0.00195 -0.00033
Br43 0.00054 0.00045 0.00076
Br44 -0.00049 0.00024 -0.00079
Gd1 -0.00039 0.00190 -0.00141
Gd2 0.00022 0.00050 -0.00008
Gd3 0.00051 -0.00185 -0.00033
Gd4 -0.00095 -0.00080 -0.00137
Ho1 -0.00118 0.00153 0.00697
Ho2 -0.00046 -0.00308 0.00113
Ho3 -0.00058 -0.00069 -0.00160
Ho4 -0.00019 0.00070 0.00282
Sc1 -0.00015 0.00113 -0.00031
Sc2 -0.00206 0.00198 0.00384
Sc3 0.00071 -0.00101 0.00237
Sc4 -0.00049 -0.00084 -0.00155
Sn1 0.00026 -0.00143 -0.00183
Sn2 -0.00003 0.00011 0.00007
Sn3 -0.00022 0.00022 -0.00254
Sn4 0.00033 0.00129 0.00036

Br9 moved by 0.00187 -0.01488 -0.00001; energy -225851.509265
Br1 0.00055 -0.00077 -0.00213
Br2 0.00017 -0.00040 0.00052
Br3 0.00126 0.00062 -0.00363
Br4 0.00053 0.00074 0.00077
Br5 0.00006 0.00093 0.00004
Br6 -0.00007 0.00043 -0.00069
Br7 -0.00074 -0.00169 -0.00301
Br8 -0.00026 -0.00036 -0.00013
Br9 -0.00863 0.01944 0.01696
Br10 -0.00011 0.00012 0.00051
Br11 -0.00021 -0.00029 -0.00006
Br12 -0.00015 0.00073 0.00051
Br13 0.00077 0.00107 0.00189
Br14 -0.00002 -0.00074 -0.00104
Br15 0.00132 -0.00277 -0.00259
Br16 0.00037 -0.00072 0.00053
Br17 -0.00035 -0.00002 0.00005
Br18 -0.00117 -0.00086 0.00390
Br19 -0.00104 -0.00099 -0.00269
Br20 -0.00165 -0.00192 0.00156
Br21 0.00016 0.00060 0.00004
Br22 -0.00059 0.00117 -0.00077
Br23 -0.00046 -0.00113 0.00084
Br24 0.00319 -0.00466 -0.00283
Br25 0.00024 0.00029 -0.00108
Br26 -0.00037 -0.00036 -0.00043
Br27 0.00032 0.00067 0.00007
Br28 0.00008 -0.00016 -0.00040
Br29 0.00023 -0.00036 0.00089
Br30 -0.00078 0.00005 0.00148
Br31 0.00029 -0.00020 -0.00022
Br32 0.00017 -0.00037 0.00051
Br33 0.00001 -0.00077 0.00002
Br34 -0.00066 -0.00031 0.00008
Br35 0.00029 -0.00110 0.00049
Br36 0.00005 -0.00058 -0.00097
Br37 -0.00052 -0.00013 -0.00037
Br38 -0.00008 -0.00089 0.00048
Br39 0.00022 -0.00049 -0.00043
Br40 -0.00023 -0.00097 0.00009
Br41 -0.00039 -0.00039 -0.00043
Br42 -0.00134 -0.00245 0.00100
Br43 0.00053 0.00028 0.00014
Br44 -0.00058 0.00037 -0.00075
Gd1 -0.00010 -0.00027 -0.00057
Gd2 0.00045 -0.00152 0.00120
Gd3 0.00071 -0.00075 0.00071
Gd4 -0.00054 0.00167 -0.00200
Ho1 0.00246 -0.00206 -0.00382
Ho2 0.00088 0.00096 0.00188
Ho3 -0.00034 0.00054 -0.00043
Ho4 0.00071 -0.00014 0.00081
Sc1 0.00090 0.00021 -0.00231
Sc2 0.00153 -0.00401 -0.00585
Sc3 0.00094 0.00089 0.00179
Sc4 0.00118 0.00298 -0.00115
Sn1 0.00036 -0.00087 -0.00129
Sn2 0.00012 0.00006 0.00181
Sn3 -0.00008 -0.00006 -0.00052
Sn4 0.00039 0.00168 0.00104

Br9 moved by -0.00209 -0.00109 0.01481; energy -225851.508587
Br1 -0.00304 -0.00170 0.01057
Br2 -0.00034 -0.00114 -0.00016
Br3 -0.00275 -0.00054 0.01123
Br4 -0.00520 -0.00547 0.00166
Br5 -0.00035 0.00085 0.00106
Br6 0.00020 0.00026 0.00240
Br7 0.00288 0.00828 0.00649
Br8 -0.00004 0.00126 -0.00032
Br9 0.04476 -0.00994 -0.10770
Br10 0.00018 -0.00009 0.00365
Br11 -0.00062 -0.00026 0.00103
Br12 -0.00045 -0.00022 0.00138
Br13 -0.00653 -0.00596 0.00284
Br14 0.00023 0.00021 0.00073
Br15 -0.00156 0.00691 0.00058
Br16 0.00016 -0.00165 0.00125
Br17 -0.00042 0.00040 0.00200
Br18 -0.00271 -0.00871 0.00752
Br19 0.00160 0.00642 0.00345
Br20 0.00116 -0.00072 -0.00401
Br21 0.00002 0.00010 0.00294
Br22 -0.00081 0.00213 -0.00011
Br23 -0.00032 -0.00076 0.00114
Br24 -0.00113 0.00772 0.00168
Br25 0.00030 0.00058 -0.00071
Br26 -0.00037 0.00114 -0.00091
Br27 0.00031 0.00113 0.00047
Br28 -0.00005 0.00011 0.00096
Br29 0.00021 -0.00110 0.00056
Br30 -0.00192 -0.00671 0.00433
Br31 0.00129 -0.00033 -0.00273
Br32 0.00005 -0.00009 0.00181
Br33 0.00002 -0.00034 0.00038
Br34 -0.00050 0.00075 0.00210
Br35 0.00032 0.00065 -0.00009
Br36 -0.00013 -0.00153 0.00009
Br37 -0.00097 -0.00082 -0.00081
Br38 -0.00022 0.00011 0.00113
Br39 0.00007 -0.00104 0.00259
Br40 0.00007 0.00069 -0.00021
Br41 -0.00046 -0.00121 -0.00062
Br42 0.00140 -0.00114 -0.00437
Br43 0.00046 0.00072 0.00217
Br44 -0.00081 -0.00053 -0.00003
Gd1 -0.00052 0.00362 -0.00735
Gd2 -0.00008 0.00253 -0.00579
Gd3 0.00055 -0.00249 -0.00195
Gd4 -0.00097 0.00026 0.00003
Ho1 -0.01326 0.00505 0.03551
Ho2 -0.00154 -0.00739 0.00424
Ho3 -0.00052 -0.00130 -0.00315
Ho4 0.00150 0.00718 0.00480
Sc1 0.00174 0.00743 0.00237
Sc2 -0.01000 0.00305 0.02338
Sc3 0.00071 -0.00012 0.00354
Sc4 -0.00156 -0.00525 0.00199
Sn1 0.00066 -0.00053 -0.00386
Sn2 -0.00061 -0.00139 -0.00346
Sn3 -0.00080 -0.00124 -0.00603
Sn4 0.00071 0.00216 -0.00167

Br9 moved by 0.00209 0.00109 -0.01481; energy -225851.508567
Br1 0.00272 0.00029 -0.01072
Br2 0.00079 0.00072 0.00095
Br3 0.00374 0.00173 -0.01358
Br4 0.00444 0.00536 -0.00232
Br5 0.00026 0.00045 -0.00078
Br6 -0.00029 0.00033 -0.00298
Br7 -0.00268 -0.00792 -0.00590
Br8 -0.00035 -0.00080 0.00007
Br9 -0.04553 0.01053 0.10878
Br10 -0.00035 0.00001 -0.00179
Br11 0.00002 -0.00073 -0.00090
Br12 0.00042 0.00144 -0.00079
Br13 0.00754 0.00622 -0.00163
Br14 -0.00011 -0.00116 -0.00171
Br15 0.00120 -0.00618 -0.00123
Br16 0.00069 0.00016 -0.00030
Br17 -0.00026 -0.00026 -0.00139
Br18 0.00208 0.00912 -0.00781
Br19 -0.00265 -0.00587 -0.00475
Br20 -0.00236 0.00073 0.00533
Br21 0.00027 0.00096 -0.00206
Br22 -0.00050 0.00058 -0.00115
Br23 -0.00056 -0.00109 0.00061
Br24 0.00257 -0.00760 -0.00063
Br25 0.00020 0.00033 -0.00138
Br26 -0.00024 -0.00078 -0.00005
Br27 0.00035 0.00067 -0.00017
Br28 0.00021 -0.00016 -0.00131
Br29 0.00036 0.00090 0.00099
Br30 0.00132 0.00712 -0.00579
Br31 -0.00041 0.00019 0.00160
Br32 0.00031 -0.00035 -0.00038
Br33 0.00004 -0.00080 -0.00022
Br34 -0.00067 -0.00074 -0.00054
Br35 0.00035 -0.00158 0.00092
Br36 0.00036 0.00006 -0.00233
Br37 -0.00006 0.00101 -0.00017
Br38 -0.00005 -0.00153 0.00015
Br39 0.00034 -0.00013 -0.00253
Br40 -0.00034 -0.00137 0.00043
Br41 -0.00023 0.00079 -0.00040
Br42 -0.00210 0.00080 0.00505
Br43 0.00062 0.00000 -0.00128
Br44 -0.00026 0.00113 -0.00152
Gd1 0.00004 -0.00202 0.00537
Gd2 0.00074 -0.00352 0.00690
Gd3 0.00067 -0.00012 0.00234
Gd4 -0.00052 0.00062 -0.00341
Ho1 0.01285 -0.00490 -0.02882
Ho2 0.00195 0.00527 -0.00117
Ho3 -0.00039 0.00116 0.00110
Ho4 -0.00097 -0.00663 -0.00109
Sc1 -0.00100 -0.00608 -0.00509
Sc2 0.01109 -0.00577 -0.02856
Sc3 0.00093 0.00000 0.00064
Sc4 0.00226 0.00741 -0.00475
Sn1 -0.00004 -0.00178 0.00073
Sn2 0.00067 0.00153 0.00534
Sn3 0.00052 0.00143 0.00298
Sn4 0.00001 0.00081 0.00309

Br10 moved by 0.01500 0.00001 -0.00001; energy -225851.509006
Br1 -0.00134 -0.00042 0.00265
Br2 0.00024 -0.00010 0.00037
Br3 0.00050 0.00009 -0.00100
Br4 -0.00036 -0.00011 -0.00030
Br5 0.00384 0.00025 -0.00039
Br6 0.00402 -0.00813 0.00338
Br7 -0.00017 -0.00005 0.00001
Br8 -0.00018 0.00028 -0.00013
Br9 -0.00054 0.00032 0.00090
Br10 -0.05501 0.01139 0.00543
Br11 0.00013 0.00233 -0.00445
Br12 -0.00029 0.00056 0.00005
Br13 0.00050 0.00028 0.00068
Br14 0.00008 -0.00038 -0.00052
Br15 -0.00020 0.00036 -0.00029
Br16 0.00057 -0.00083 0.00068
Br17 -0.00043 0.00035 0.00040
Br18 -0.00036 0.00028 -0.00006
Br19 -0.00062 0.00038 -0.00082
Br20 -0.00059 0.00005 0.00062
Br21 0.00011 0.00443 0.00037
Br22 -0.00064 0.00132 -0.00066
Br23 -0.00036 -0.00072 0.00083
Br24 0.00058 -0.00028 0.00052
Br25 0.00025 0.00045 -0.00104
Br26 -0.00031 0.00025 -0.00051
Br27 0.00025 0.00171 0.00022
Br28 -0.00005 0.00009 0.00010
Br29 0.00030 0.00002 0.00076
Br30 -0.00039 0.00020 -0.00079
Br31 0.00049 -0.00006 -0.00070
Br32 0.00010 -0.00010 0.00086
Br33 -0.00001 -0.00046 0.00012
Br34 -0.00052 0.00088 -0.00019
Br35 0.00036 -0.00031 0.00028
Br36 0.00034 -0.00046 -0.00086
Br37 -0.00053 0.00011 -0.00049
Br38 0.00461 0.00245 0.00090
Br39 0.01253 0.00227 0.00151
Br40 -0.00014 -0.00023 0.00002
Br41 -0.00040 -0.00023 -0.00057
Br42 -0.00027 -0.00022 0.00007
Br43 0.00023 0.00007 0.00088
Br44 -0.00140 -0.00074 -0.00209
Gd1 0.00931 -0.01400 -0.01050
Gd2 0.01022 -0.00208 0.01204
Gd3 0.00057 -0.00151 0.00012
Gd4 -0.00083 0.00007 -0.00154
Ho1 0.00083 -0.00017 0.00161
Ho2 0.00025 -0.00126 0.00157
Ho3 0.00027 -0.00150 -0.00156
Ho4 0.00037 0.00035 0.00188
Sc1 0.00032 0.00040 -0.00120
Sc2 0.00071 -0.00079 -0.00212
Sc3 0.00084 -0.00009 0.00220
Sc4 0.00028 0.00134 -0.00033
Sn1 0.00092 -0.00226 -0.00218
Sn2 0.00142 -0.00086 0.00115
Sn3 0.00824 0.00343 -0.00817
Sn4 0.00136 0.00162 0.00026

Br10 moved by -0.01500 -0.00001 0.00001; energy -225851.509006
Br1 0.00098 -0.00101 -0.00273
Br2 0.00021 -0.00032 0.00042
Br3 0.00053 0.00111 -0.00149
Br4 -0.00032 0.00003 -0.00032
Br5 -0.00391 0.00110 0.00076
Br6 -0.00415 0.00886 -0.00402
Br7 0.00044 0.00055 0.00070
Br8 -0.00021 0.00018 -0.00011
Br9 -0.00027 0.00030 0.00041
Br10 0.05537 -0.01126 -0.00345
Br11 -0.00075 -0.00329 0.00456
Br12 0.00025 0.00066 0.00050
Br13 0.00039 -0.00006 0.00048
Br14 0.00004 -0.00057 -0.00044
Br15 -0.00016 0.00034 -0.00032
Br16 0.00028 -0.00071 0.00027
Br17 -0.00026 -0.00022 0.00020
Br18 -0.00029 -0.00006 -0.00005
Br19 -0.00047 0.00010 -0.00054
Br20 -0.00060 0.00000 0.00070
Br21 0.00017 -0.00336 0.00050
Br22 -0.00068 0.00139 -0.00060
Br23 -0.00051 -0.00112 0.00091
Br24 0.00083 0.00046 0.00049
Br25 0.00025 0.00046 -0.00105
Br26 -0.00029 0.00012 -0.00045
Br27 0.00041 0.00009 0.00008
Br28 0.00021 -0.00014 -0.00046
Br29 0.00027 -0.00022 0.00078
Br30 -0.00019 0.00032 -0.00077
Br31 0.00039 -0.00008 -0.00043
Br32 0.00025 -0.00034 0.00057
Br33 0.00007 -0.00069 0.00004
Br34 -0.00065 -0.00087 0.00175
Br35 0.00031 -0.00062 0.00055
Br36 -0.00009 -0.00099 -0.00134
Br37 -0.00051 0.00007 -0.00048
Br38 -0.00488 -0.00389 0.00038
Br39 -0.01224 -0.00363 -0.00165
Br40 -0.00014 -0.00046 0.00019
Br41 -0.00028 -0.00019 -0.00045
Br42 -0.00044 -0.00017 0.00060
Br43 0.00085 0.00065 0.00002
Br44 0.00031 0.00138 0.00057
Gd1 -0.00968 0.01577 0.00863
Gd2 -0.00959 0.00104 -0.01130
Gd3 0.00065 -0.00108 0.00026
Gd4 -0.00066 0.00080 -0.00182
Ho1 0.00034 -0.00025 0.00174
Ho2 0.00018 -0.00086 0.00143
Ho3 -0.00119 0.00137 -0.00046
Ho4 0.00015 0.00022 0.00175
Sc1 0.00042 0.00092 -0.00143
Sc2 -0.00114 -0.00137 -0.00007
Sc3 0.00081 -0.00003 0.00196
Sc4 0.00040 0.00081 -0.00237
Sn1 -0.00029 -0.00004 -0.00094
Sn2 -0.00133 0.00103 0.00073
Sn3 -0.00896 -0.00361 0.00548
Sn4 -0.00065 0.00136 0.00115

Br10 moved by -0.00187 0.01488 0.00001; energy -225851.508963
Br1 0.00008 -0.00252 0.00112
Br2 0.00033 0.00024 0.00055
Br3 0.00066 -0.00008 -0.00125
Br4 -0.00038 -0.00034 -0.00031
Br5 -0.00235 -0.00397 0.00127
Br6 -0.00908 0.01033 -0.00764
Br7 -0.00020 -0.00017 -0.00009
Br8 -0.00017 0.00054 -0.00014
Br9 -0.00039 0.00015 0.00057
Br10 0.01848 -0.05933 -0.00857
Br11 0.00052 -0.00066 -0.00296
Br12 0.00076 0.00137 0.00206
Br13 0.00036 -0.00032 0.00069
Br14 0.00008 -0.00017 -0.00072
Br15 -0.00018 0.00028 -0.00030
Br16 -0.00110 0.00382 -0.00037
Br17 -0.00014 0.00059 -0.00015
Br18 -0.00031 -0.00033 0.00042
Br19 -0.00062 0.00022 -0.00080
Br20 -0.00072 0.00011 0.00102
Br21 0.00187 0.00797 -0.00055
Br22 -0.00058 0.00248 -0.00082
Br23 -0.00038 -0.00024 0.00081
Br24 0.00055 -0.00039 0.00054
Br25 0.00026 0.00078 -0.00084
Br26 -0.00023 0.00047 -0.00046
Br27 0.00041 0.00286 0.00025
Br28 0.00021 0.00084 0.00019
Br29 0.00044 0.00035 0.00096
Br30 -0.00031 -0.00010 -0.00075
Br31 0.00039 0.00007 -0.00040
Br32 0.00032 0.00099 0.00083
Br33 0.00016 0.00037 0.00014
Br34 -0.00066 0.00078 -0.00050
Br35 0.00042 0.00000 0.00025
Br36 -0.00015 -0.00111 -0.00105
Br37 -0.00051 0.00014 -0.00048
Br38 0.00375 0.00576 0.00015
Br39 0.00148 -0.00015 0.00235
Br40 -0.00014 0.00010 -0.00007
Br41 -0.00014 -0.00008 -0.00032
Br42 -0.00026 -0.00022 0.00005
Br43 0.00130 0.00060 0.00013
Br44 0.00027 0.00358 0.00515
Gd1 -0.00848 0.02643 0.01585
Gd2 -0.00273 0.00898 -0.00555
Gd3 0.00046 -0.00349 0.00029
Gd4 -0.00090 -0.00090 -0.00190
Ho1 0.00057 0.00035 0.00200
Ho2 0.00020 -0.00144 0.00159
Ho3 0.00009 -0.00430 -0.00124
Ho4 0.00020 0.00066 0.00160
Sc1 0.00067 0.00042 -0.00295
Sc2 0.00030 0.00031 -0.00137
Sc3 0.00074 -0.00063 0.00171
Sc4 0.00022 0.00119 0.00019
Sn1 -0.00030 -0.00528 -0.00194
Sn2 -0.00088 -0.00066 0.00353
Sn3 -0.00372 0.00325 -0.00143
Sn4 -0.00052 -0.00052 -0.00033

Br10 moved by 0.00187 -0.01488 -0.00001; energy -225851.508972
Br1 -0.00043 0.00108 -0.00113
Br2 0.00012 -0.00066 0.00024
Br3 0.00037 0.00125 -0.00123
Br4 -0.00029 0.00025 -0.00031
Br5 0.00223 0.00527 -0.00100
Br6 0.00872 -0.00952 0.00690
Br7 0.00046 0.00066 0.00080
Br8 -0.00022 -0.00008 -0.00010
Br9 -0.00042 0.00047 0.00076
Br10 -0.01782 0.05767 0.00950
Br11 -0.00113 -0.00038 0.00310
Br12 -0.00078 -0.00014 -0.00148
Br13 0.00052 0.00054 0.00048
Br14 0.00004 -0.00078 -0.00024
Br15 -0.00018 0.00041 -0.00031
Br16 0.00193 -0.00528 0.00130
Br17 -0.00054 -0.00047 0.00074
Br18 -0.00035 0.00055 -0.00052
Br19 -0.00047 0.00025 -0.00055
Br20 -0.00047 -0.00005 0.00031
Br21 -0.00151 -0.00671 0.00141
Br22 -0.00074 0.00023 -0.00044
Br23 -0.00049 -0.00161 0.00092
Br24 0.00086 0.00057 0.00048
Br25 0.00024 0.00013 -0.00125
Br26 -0.00037 -0.00011 -0.00050
Br27 0.00025 -0.00104 0.00005
Br28 -0.00005 -0.00088 -0.00054
Br29 0.00014 -0.00054 0.00059
Br30 -0.00027 0.00062 -0.00081
Br31 0.00049 -0.00021 -0.00073
Br32 0.00004 -0.00143 0.00060
Br33 -0.00010 -0.00151 0.00002
Br34 -0.00050 -0.00075 0.00203
Br35 0.00025 -0.00092 0.00057
Br36 0.00040 -0.00033 -0.00114
Br37 -0.00052 0.00004 -0.00049
Br38 -0.00399 -0.00721 0.00115
Br39 -0.00102 -0.00095 -0.00230
Br40 -0.00014 -0.00078 0.00028
Br41 -0.00054 -0.00034 -0.00070
Br42 -0.00045 -0.00016 0.00063
Br43 -0.00026 0.00007 0.00077
Br44 -0.00134 -0.00301 -0.00682
Gd1 0.00740 -0.02346 -0.01661
Gd2 0.00338 -0.01007 0.00659
Gd3 0.00076 0.00088 0.00010
Gd4 -0.00059 0.00177 -0.00147
Ho1 0.00060 -0.00077 0.00133
Ho2 0.00022 -0.00067 0.00140
Ho3 -0.00100 0.00414 -0.00080
Ho4 0.00033 -0.00010 0.00201
Sc1 0.00008 0.00090 0.00029
Sc2 -0.00073 -0.00245 -0.00084
Sc3 0.00091 0.00051 0.00245
Sc4 0.00047 0.00096 -0.00288
Sn1 0.00092 0.00295 -0.00118
Sn2 0.00096 0.00088 -0.00162
Sn3 0.00339 -0.00314 -0.00155
Sn4 0.00124 0.00346 0.00174

Br10 moved by -0.00209 -0.00109 0.01481; energy -225851.508927
Br1 -0.00310 -0.00084 0.01548
Br2 0.00036 0.00001 0.00063
Br3 0.00037 -0.00155 0.00102
Br4 -0.00021 -0.00014 0.00018
Br5 0.00044 0.00114 0.00078
Br6 0.00366 -0.00601 -0.00182
Br7 0.00007 -0.00023 0.00105
Br8 -0.00018 0.00026 0.00008
Br9 -0.00141 0.00061 0.00323
Br10 0.01166 -0.00615 -0.06629
Br11 -0.00415 -0.00715 0.00794
Br12 0.00040 0.00123 0.00112
Br13 0.00072 0.00066 0.00103
Br14 -0.00001 -0.00059 -0.00029
Br15 -0.00014 0.00001 0.00010
Br16 -0.00095 0.00370 -0.00029
Br17 -0.00026 -0.00035 -0.00099
Br18 -0.00023 0.00050 0.00028
Br19 -0.00045 -0.00024 -0.00011
Br20 -0.00107 0.00025 0.00194
Br21 0.00062 -0.00008 -0.00229
Br22 -0.00075 0.00068 -0.00078
Br23 -0.00057 -0.00103 0.00096
Br24 0.00068 -0.00050 0.00093
Br25 0.00017 0.00065 -0.00080
Br26 -0.00018 0.00021 -0.00023
Br27 0.00038 0.00026 -0.00013
Br28 0.00037 0.00031 -0.00136
Br29 0.00031 0.00012 0.00091
Br30 -0.00013 0.00017 -0.00003
Br31 0.00002 0.00009 0.00054
Br32 0.00033 -0.00018 -0.00027
Br33 0.00001 0.00008 -0.00007
Br34 -0.00060 -0.00080 0.00141
Br35 0.00037 -0.00081 0.00072
Br36 0.00140 0.00131 0.00129
Br37 -0.00036 0.00038 -0.00015
Br38 -0.00495 -0.00683 0.00067
Br39 0.00221 0.00273 -0.00169
Br40 -0.00016 -0.00060 0.00034
Br41 -0.00010 0.00015 -0.00010
Br42 -0.00105 -0.00008 0.00214
Br43 0.00099 0.00057 -0.00142
Br44 0.00002 0.00706 0.00494
Gd1 -0.00641 0.01222 0.01812
Gd2 0.00260 -0.00177 0.00944
Gd3 0.00035 -0.00115 0.00119
Gd4 -0.00057 0.00053 -0.00270
Ho1 0.00121 0.00010 -0.00190
Ho2 0.00036 -0.00061 0.00015
Ho3 -0.00169 0.00207 0.00109
Ho4 0.00072 -0.00035 -0.00148
Sc1 0.00053 -0.00035 -0.00292
Sc2 0.00127 -0.00167 -0.00491
Sc3 0.00081 -0.00059 0.00081
Sc4 0.00079 0.00201 -0.00341
Sn1 -0.00082 -0.00159 0.00033
Sn2 0.00040 0.00403 0.00286
Sn3 -0.00294 0.00034 0.01028
Sn4 -0.00116 -0.00220 0.00245

Br10 moved by 0.00209 0.00109 -0.01481; energy -225851.508897
Br1 0.00270 -0.00056 -0.01488
Br2 0.00009 -0.00043 0.00015
Br3 0.00067 0.00279 -0.00355
Br4 -0.00047 0.00005 -0.00080
Br5 -0.00054 0.00015 -0.00049
Br6 -0.00375 0.00658 0.00130
Br7 0.00018 0.00072 -0.00034
Br8 -0.00021 0.00020 -0.00032
Br9 0.00060 0.00001 -0.00191
Br10 -0.01073 0.00547 0.06855
Br11 0.00368 0.00636 -0.00809
Br12 -0.00044 -0.00002 -0.00057
Br13 0.00017 -0.00043 0.00014
Br14 0.00013 -0.00035 -0.00067
Br15 -0.00021 0.00069 -0.00072
Br16 0.00179 -0.00518 0.00124
Br17 -0.00042 0.00048 0.00160
Br18 -0.00043 -0.00028 -0.00040
Br19 -0.00064 0.00073 -0.00126
Br20 -0.00011 -0.00020 -0.00063
Br21 -0.00033 0.00109 0.00319
Br22 -0.00056 0.00203 -0.00048
Br23 -0.00031 -0.00081 0.00077
Br24 0.00073 0.00068 0.00007
Br25 0.00033 0.00026 -0.00128
Br26 -0.00043 0.00016 -0.00073
Br27 0.00028 0.00154 0.00042
Br28 -0.00021 -0.00036 0.00102
Br29 0.00026 -0.00032 0.00063
Br30 -0.00046 0.00034 -0.00154
Br31 0.00086 -0.00023 -0.00169
Br32 0.00003 -0.00025 0.00171
Br33 0.00004 -0.00122 0.00024
Br34 -0.00057 0.00083 0.00012
Br35 0.00030 -0.00012 0.00010
Br36 -0.00118 -0.00281 -0.00353
Br37 -0.00067 -0.00021 -0.00082
Br38 0.00466 0.00541 0.00062
Br39 -0.00173 -0.00389 0.00182
Br40 -0.00012 -0.00008 -0.00013
Br41 -0.00059 -0.00058 -0.00092
Br42 0.00035 -0.00031 -0.00148
Br43 0.00009 0.00016 0.00233
Br44 -0.00110 -0.00662 -0.00663
Gd1 0.00569 -0.00987 -0.01979
Gd2 -0.00251 0.00089 -0.00948
Gd3 0.00087 -0.00145 -0.00083
Gd4 -0.00092 0.00034 -0.00065
Ho1 -0.00004 -0.00052 0.00528
Ho2 0.00006 -0.00152 0.00286
Ho3 0.00078 -0.00224 -0.00313
Ho4 -0.00020 0.00094 0.00514
Sc1 0.00022 0.00167 0.00031
Sc2 -0.00168 -0.00049 0.00273
Sc3 0.00084 0.00048 0.00336
Sc4 -0.00010 0.00014 0.00075
Sn1 0.00143 -0.00070 -0.00345
Sn2 -0.00031 -0.00388 -0.00103
Sn3 0.00227 -0.00041 -0.01317
Sn4 0.00190 0.00518 -0.00108

Br11 moved by 0.01500 0.00001 -0.00001; energy -225851.508806
Br1 -0.00009 -0.00080 -0.00023
Br2 0.00023 -0.00015 0.00038
Br3 0.00956 -0.00165 0.00092
Br4 -0.00046 -0.00011 -0.00022
Br5 -0.00012 0.00037 -0.00003
Br6 0.00360 -0.00152 0.00050
Br7 0.00011 0.00020 0.00030
Br8 -0.00020 0.00040 -0.00008
Br9 -0.00030 0.00023 0.00034
Br10 0.00037 0.00085 -0.00291
Br11 -0.08113 0.00168 0.01052
Br12 -0.00006 0.00066 0.00036
Br13 0.00042 0.00006 0.00054
Br14 -0.00013 -0.00086 0.00024
Br15 -0.00036 0.00038 -0.00026
Br16 0.00037 -0.00079 0.00039
Br17 -0.00039 -0.00171 -0.00099
Br18 -0.00035 0.00007 -0.00010
Br19 -0.00115 0.00104 -0.00141
Br20 -0.00055 0.00007 0.00045
Br21 -0.00083 0.00164 0.00146
Br22 -0.00270 0.00254 -0.00021
Br23 -0.00043 -0.00087 0.00078
Br24 0.00069 0.00005 0.00047
Br25 0.00020 0.00048 -0.00085
Br26 -0.00033 0.00038 -0.00046
Br27 0.00025 0.00126 0.00005
Br28 0.00000 0.00002 -0.00015
Br29 0.00029 -0.00003 0.00074
Br30 -0.00037 0.00077 0.00090
Br31 0.00044 -0.00005 -0.00057
Br32 0.00014 -0.00009 0.00071
Br33 0.00002 -0.00034 0.00011
Br34 -0.00058 0.00003 0.00061
Br35 0.00034 -0.00044 0.00038
Br36 0.00298 -0.00194 -0.00067
Br37 -0.00059 0.00005 -0.00044
Br38 -0.00010 -0.00041 0.00046
Br39 0.00428 0.00069 -0.00239
Br40 -0.00016 -0.00032 0.00005
Br41 -0.00030 -0.00037 -0.00051
Br42 -0.00027 -0.00023 0.00017
Br43 0.00061 0.00030 0.00045
Br44 -0.00127 0.00257 -0.00052
Gd1 0.00024 0.00191 -0.00122
Gd2 0.04433 0.01780 -0.00446
Gd3 0.00140 -0.00166 -0.00027
Gd4 -0.00077 0.00030 -0.00158
Ho1 0.00209 0.00006 0.00192
Ho2 0.00074 -0.00230 0.00130
Ho3 -0.00037 -0.00038 -0.00083
Ho4 0.00053 0.00060 0.00192
Sc1 0.00036 0.00065 -0.00117
Sc2 -0.00030 -0.00093 -0.00071
Sc3 0.00092 -0.00015 0.00188
Sc4 0.00031 0.00113 -0.00109
Sn1 0.00087 -0.00241 -0.00112
Sn2 0.01777 -0.01962 -0.00341
Sn3 0.00000 -0.00002 -0.00098
Sn4 0.00019 0.00088 0.00051

Br11 moved by -0.01500 -0.00001 0.00001; energy -225851.508801
Br1 -0.00026 -0.00062 0.00024
Br2 0.00021 -0.00027 0.00041
Br3 -0.00856 0.00298 -0.00365
Br4 -0.00022 0.00003 -0.00041
Br5 0.00003 0.00094 0.00032
Br6 -0.00364 0.00223 -0.00098
Br7 0.00016 0.00029 0.00041
Br8 -0.00019 0.00006 -0.00016
Br9 -0.00051 0.00038 0.00096
Br10 -0.00050 -0.00092 0.00478
Br11 0.08333 -0.00171 -0.01087
Br12 0.00003 0.00056 0.00019
Br13 0.00046 0.00016 0.00062
Br14 0.00024 -0.00012 -0.00116
Br15 0.00000 0.00032 -0.00035
Br16 0.00047 -0.00069 0.00056
Br17 -0.00030 0.00175 0.00153
Br18 -0.00031 0.00016 -0.00001
Br19 0.00006 -0.00058 0.00008
Br20 -0.00064 -0.00002 0.00087
Br21 0.00115 -0.00061 -0.00066
Br22 0.00138 0.00019 -0.00104
Br23 -0.00044 -0.00098 0.00095
Br24 0.00072 0.00013 0.00054
Br25 0.00029 0.00042 -0.00123
Br26 -0.00027 -0.00002 -0.00049
Br27 0.00041 0.00052 0.00024
Br28 0.00016 -0.00008 -0.00020
Br29 0.00028 -0.00017 0.00080
Br30 -0.00018 -0.00024 -0.00246
Br31 0.00044 -0.00009 -0.00056
Br32 0.00022 -0.00035 0.00072
Br33 0.00004 -0.00082 0.00005
Br34 -0.00058 -0.00002 0.00094
Br35 0.00033 -0.00049 0.00044
Br36 -0.00270 0.00039 -0.00165
Br37 -0.00045 0.00012 -0.00054
Br38 -0.00017 -0.00101 0.00082
Br39 -0.00390 -0.00196 0.00258
Br40 -0.00012 -0.00037 0.00016
Br41 -0.00038 -0.00006 -0.00051
Br42 -0.00043 -0.00016 0.00050
Br43 0.00046 0.00041 0.00046
Br44 0.00022 -0.00197 -0.00102
Gd1 -0.00075 -0.00031 -0.00077
Gd2 -0.04648 -0.02033 0.00603
Gd3 -0.00015 -0.00090 0.00063
Gd4 -0.00072 0.00057 -0.00177
Ho1 -0.00096 -0.00048 0.00145
Ho2 -0.00032 0.00017 0.00168
Ho3 -0.00053 0.00025 -0.00121
Ho4 -0.00004 -0.00002 0.00175
Sc1 0.00038 0.00067 -0.00146
Sc2 -0.00013 -0.00123 -0.00148
Sc3 0.00073 0.00005 0.00228
Sc4 0.00037 0.00102 -0.00160
Sn1 -0.00024 0.00011 -0.00196
Sn2 -0.01774 0.02038 0.00549
Sn3 -0.00033 0.00018 -0.00214
Sn4 0.00053 0.00215 0.00089

Br11 moved by -0.00187 0.01488 0.00001; energy -225851.508962
Br1 -0.00011 -0.00112 -0.00049
Br2 0.00024 -0.00014 0.00044
Br3 -0.00112 -0.00103 -0.00183
Br4 -0.00031 -0.00068 -0.00017
Br5 -0.00032 -0.00044 0.00020
Br6 -0.00108 -0.00428 -0.00030
Br7 0.00007 0.00021 0.00030
Br8 -0.00012 0.00091 -0.00041
Br9 -0.00051 0.00010 0.00091
Br10 0.00264 0.00007 -0.00497
Br11 0.01230 -0.05989 -0.00406
Br12 -0.00022 0.00028 0.00101
Br13 0.00036 -0.00040 0.00064
Br14 0.00056 0.00216 -0.00387
Br15 -0.00031 -0.00051 -0.00034
Br16 0.00038 -0.00185 0.00069
Br17 -0.00031 0.00907 0.00707
Br18 -0.00041 -0.00035 0.00001
Br19 -0.00101 0.00090 -0.00324
Br20 -0.00042 -0.00006 0.00019
Br21 -0.00068 0.00166 0.00586
Br22 0.00066 0.00252 -0.00105
Br23 -0.00032 -0.00049 0.00140
Br24 0.00072 0.00004 0.00055
Br25 0.00043 0.00151 -0.00128
Br26 -0.00009 0.00091 -0.00073
Br27 0.00073 0.00263 0.00077
Br28 0.00087 0.00198 -0.00052
Br29 0.00039 -0.00007 0.00095
Br30 0.00156 0.00066 0.00267
Br31 0.00037 0.00014 -0.00033
Br32 0.00032 0.00074 0.00142
Br33 0.00025 0.00163 0.00017
Br34 -0.00054 0.00049 0.00062
Br35 0.00041 -0.00001 0.00044
Br36 -0.00163 0.00252 0.00231
Br37 -0.00027 0.00101 -0.00040
Br38 0.00032 0.00068 0.00051
Br39 -0.00016 0.00318 -0.00443
Br40 0.00000 0.00010 0.00023
Br41 -0.00005 0.00073 -0.00032
Br42 -0.00070 0.00005 0.00142
Br43 0.00086 0.00119 -0.00031
Br44 0.00370 0.00867 -0.00144
Gd1 0.00034 0.00518 -0.00138
Gd2 0.00465 0.00641 0.00242
Gd3 -0.00177 -0.00646 0.00130
Gd4 -0.00076 -0.00031 -0.00240
Ho1 0.00044 0.00309 0.00116
Ho2 -0.00050 -0.00052 0.00424
Ho3 -0.00108 -0.00302 -0.00109
Ho4 -0.00032 -0.00107 -0.00080
Sc1 0.00050 0.00123 -0.00173
Sc2 -0.00017 -0.00036 -0.00097
Sc3 0.00043 -0.00211 0.00205
Sc4 0.00041 0.00051 -0.00176
Sn1 -0.00053 -0.00142 -0.00592
Sn2 -0.01568 0.02813 0.00191
Sn3 -0.00105 -0.00063 0.00107
Sn4 -0.00238 -0.00409 0.00162

Br11 moved by 0.00187 -0.01488 -0.00001; energy -225851.508986
Br1 -0.00024 -0.00031 0.00049
Br2 0.00020 -0.00028 0.00034
Br3 0.00214 0.00220 -0.00067
Br4 -0.00036 0.00060 -0.00045
Br5 0.00023 0.00173 0.00008
Br6 0.00096 0.00482 -0.00028
Br7 0.00020 0.00029 0.00041
Br8 -0.00027 -0.00045 0.00016
Br9 -0.00031 0.00052 0.00041
Br10 -0.00281 -0.00013 0.00681
Br11 -0.01168 0.05698 0.00368
Br12 0.00019 0.00093 -0.00044
Br13 0.00053 0.00061 0.00053
Br14 -0.00044 -0.00310 0.00287
Br15 -0.00005 0.00119 -0.00027
Br16 0.00047 0.00034 0.00025
Br17 -0.00039 -0.00882 -0.00638
Br18 -0.00025 0.00056 -0.00012
Br19 -0.00008 -0.00042 0.00183
Br20 -0.00077 0.00011 0.00113
Br21 0.00096 -0.00058 -0.00488
Br22 -0.00198 0.00021 -0.00021
Br23 -0.00055 -0.00136 0.00034
Br24 0.00070 0.00014 0.00046
Br25 0.00007 -0.00059 -0.00082
Br26 -0.00051 -0.00055 -0.00022
Br27 -0.00006 -0.00082 -0.00047
Br28 -0.00071 -0.00203 0.00018
Br29 0.00018 -0.00013 0.00060
Br30 -0.00214 -0.00013 -0.00425
Br31 0.00051 -0.00028 -0.00080
Br32 0.00004 -0.00117 0.00002
Br33 -0.00020 -0.00276 -0.00001
Br34 -0.00063 -0.00047 0.00093
Br35 0.00026 -0.00091 0.00039
Br36 0.00196 -0.00403 -0.00457
Br37 -0.00076 -0.00082 -0.00057
Br38 -0.00059 -0.00207 0.00076
Br39 0.00064 -0.00436 0.00451
Br40 -0.00028 -0.00077 -0.00002
Br41 -0.00063 -0.00115 -0.00070
Br42 -0.00001 -0.00044 -0.00075
Br43 0.00021 -0.00047 0.00121
Br44 -0.00489 -0.00826 -0.00008
Gd1 -0.00082 -0.00352 -0.00059
Gd2 -0.00412 -0.00743 -0.00123
Gd3 0.00297 0.00383 -0.00091
Gd4 -0.00073 0.00117 -0.00097
Ho1 0.00073 -0.00350 0.00215
Ho2 0.00092 -0.00157 -0.00121
Ho3 0.00016 0.00284 -0.00096
Ho4 0.00084 0.00162 0.00443
Sc1 0.00025 0.00011 -0.00091
Sc2 -0.00026 -0.00179 -0.00122
Sc3 0.00121 0.00198 0.00213
Sc4 0.00027 0.00163 -0.00093
Sn1 0.00114 -0.00087 0.00275
Sn2 0.01472 -0.02592 0.00039
Sn3 0.00074 0.00078 -0.00412
Sn4 0.00313 0.00703 -0.00022

Br11 moved by -0.00209 -0.00109 0.01481; energy -225851.509182
Br1 -0.00036 -0.00076 0.00071
Br2 0.00026 -0.00022 0.00050
Br3 0.00201 -0.00045 0.00022
Br4 -0.00011 0.00015 -0.00030
Br5 -0.00019 0.00081 0.00025
Br6 -0.00120 0.00198 0.00020
Br7 0.00018 0.00023 0.00054
Br8 -0.00024 0.00006 -0.00017
Br9 -0.00075 0.00042 0.00160
Br10 -0.00486 -0.00383 0.00918
Br11 0.02161 0.00109 -0.02915
Br12 -0.00005 0.00072 0.00079
Br13 0.00049 0.00010 0.00075
Br14 0.00014 -0.00020 -0.00130
Br15 -0.00010 0.00003 -0.00023
Br16 0.00038 -0.00058 0.00056
Br17 -0.00020 -0.00020 0.00005
Br18 -0.00031 0.00010 0.00013
Br19 0.00002 -0.00290 0.00278
Br20 -0.00080 0.00000 0.00131
Br21 -0.00117 0.00484 0.00405
Br22 0.00011 0.00109 -0.00065
Br23 -0.00044 -0.00093 0.00110
Br24 0.00074 0.00007 0.00064
Br25 0.00028 0.00047 -0.00129
Br26 -0.00026 -0.00007 -0.00045
Br27 0.00024 0.00135 0.00022
Br28 0.00010 -0.00006 -0.00038
Br29 0.00031 -0.00013 0.00092
Br30 0.00196 0.00272 0.00322
Br31 0.00034 -0.00003 -0.00031
Br32 0.00022 -0.00024 0.00052
Br33 0.00004 -0.00067 -0.00001
Br34 -0.00061 -0.00005 0.00116
Br35 0.00035 -0.00047 0.00052
Br36 -0.00134 0.00011 -0.00185
Br37 -0.00039 0.00032 -0.00051
Br38 -0.00061 -0.00133 0.00061
Br39 0.00076 -0.00158 0.00068
Br40 -0.00010 -0.00032 0.00025
Br41 -0.00033 0.00002 -0.00055
Br42 -0.00055 -0.00002 0.00108
Br43 0.00052 0.00031 0.00019
Br44 -0.00029 -0.00040 -0.00117
Gd1 0.00016 -0.00008 -0.00199
Gd2 -0.01337 -0.00702 0.00596
Gd3 0.00050 -0.00113 0.00066
Gd4 -0.00069 0.00044 -0.00220
Ho1 -0.00006 0.00000 -0.00014
Ho2 -0.00021 0.00056 0.00159
Ho3 -0.00071 0.00022 -0.00095
Ho4 -0.00084 -0.00076 0.00176
Sc1 0.00055 0.00058 -0.00221
Sc2 0.00009 -0.00116 -0.00229
Sc3 0.00079 -0.00015 0.00216
Sc4 0.00051 0.00101 -0.00225
Sn1 0.00057 -0.00218 -0.00164
Sn2 -0.00479 0.00538 0.00550
Sn3 0.00134 0.00113 -0.00167
Sn4 0.00036 0.00159 0.00129

Br11 moved by 0.00209 0.00109 -0.01481; energy -225851.509177
Br1 0.00000 -0.00066 -0.00071
Br2 0.00019 -0.00020 0.00029
Br3 -0.00094 0.00167 -0.00272
Br4 -0.00057 -0.00024 -0.00032
Br5 0.00009 0.00049 0.00003
Br6 0.00106 -0.00137 -0.00077
Br7 0.00009 0.00026 0.00016
Br8 -0.00015 0.00040 -0.00007
Br9 -0.00005 0.00020 -0.00030
Br10 0.00455 0.00360 -0.00707
Br11 -0.02212 -0.00193 0.02942
Br12 0.00002 0.00049 -0.00023
Br13 0.00040 0.00012 0.00041
Br14 -0.00002 -0.00076 0.00036
Br15 -0.00026 0.00066 -0.00038
Br16 0.00047 -0.00092 0.00039
Br17 -0.00049 0.00028 0.00052
Br18 -0.00035 0.00012 -0.00024
Br19 -0.00112 0.00349 -0.00427
Br20 -0.00038 0.00005 0.00001
Br21 0.00146 -0.00367 -0.00304
Br22 -0.00143 0.00162 -0.00060
Br23 -0.00044 -0.00092 0.00063
Br24 0.00068 0.00011 0.00037
Br25 0.00021 0.00044 -0.00079
Br26 -0.00035 0.00044 -0.00050
Br27 0.00042 0.00046 0.00007
Br28 0.00006 0.00001 0.00003
Br29 0.00026 -0.00006 0.00062
Br30 -0.00260 -0.00228 -0.00490
Br31 0.00054 -0.00011 -0.00083
Br32 0.00014 -0.00020 0.00091
Br33 0.00001 -0.00047 0.00017
Br34 -0.00056 0.00007 0.00038
Br35 0.00032 -0.00046 0.00030
Br36 0.00161 -0.00160 -0.00037
Br37 -0.00065 -0.00015 -0.00046
Br38 0.00033 -0.00009 0.00067
Br39 -0.00032 0.00043 -0.00065
Br40 -0.00018 -0.00036 -0.00004
Br41 -0.00035 -0.00045 -0.00047
Br42 -0.00015 -0.00036 -0.00042
Br43 0.00055 0.00042 0.00070
Br44 -0.00077 0.00103 -0.00037
Gd1 -0.00065 0.00170 0.00002
Gd2 0.01399 0.00597 -0.00502
Gd3 0.00073 -0.00146 -0.00029
Gd4 -0.00080 0.00043 -0.00116
Ho1 0.00125 -0.00042 0.00351
Ho2 0.00065 -0.00272 0.00140
Ho3 -0.00020 -0.00036 -0.00108
Ho4 0.00137 0.00135 0.00188
Sc1 0.00019 0.00074 -0.00041
Sc2 -0.00052 -0.00099 0.00011
Sc3 0.00086 0.00004 0.00200
Sc4 0.00017 0.00114 -0.00043
Sn1 0.00006 -0.00014 -0.00146
Sn2 0.00496 -0.00530 -0.00373
Sn3 -0.00161 -0.00095 -0.00138
Sn4 0.00036 0.00137 0.00011

Br12 moved by 0.01500 0.00001 -0.00001; energy -225851.509017
Br1 -0.00009 0.00133 -0.00011
Br2 -0.00004 0.00209 0.00393
Br3 0.00044 0.00050 -0.00130
Br4 -0.00032 -0.00002 -0.00032
Br5 0.00291 -0.00093 -0.00111
Br6 0.00013 0.00003 0.00098
Br7 0.00011 0.00051 0.00037
Br8 -0.00022 0.00016 -0.00017
Br9 -0.00042 0.00044 0.00023
Br10 -0.00035 0.00069 0.00137
Br11 -0.00034 -0.00070 0.00001
Br12 -0.05371 -0.00070 0.01649
Br13 -0.00073 -0.00026 0.00123
Br14 0.00012 -0.00045 -0.00086
Br15 -0.00010 0.00032 -0.00035
Br16 0.00636 -0.00335 0.00298
Br17 -0.00043 0.00011 -0.00030
Br18 0.00877 0.00384 -0.00485
Br19 -0.00055 0.00025 -0.00077
Br20 0.00076 -0.00033 -0.00123
Br21 -0.00119 0.00060 -0.00198
Br22 -0.00067 0.00133 -0.00068
Br23 -0.00060 -0.00059 0.00084
Br24 0.00071 0.00032 0.00047
Br25 0.00025 0.00048 -0.00109
Br26 -0.00022 0.00009 -0.00048
Br27 0.00015 0.00149 0.00028
Br28 0.00010 0.00002 -0.00023
Br29 0.00117 -0.00386 -0.00099
Br30 -0.00028 0.00031 -0.00083
Br31 0.00031 -0.00002 -0.00048
Br32 0.00029 -0.00019 0.00064
Br33 0.00003 -0.00051 0.00005
Br34 -0.00059 0.00013 0.00094
Br35 0.00036 -0.00039 0.00044
Br36 0.00014 -0.00070 -0.00112
Br37 -0.00052 0.00013 -0.00049
Br38 -0.00015 -0.00052 0.00065
Br39 0.00023 -0.00049 0.00002
Br40 -0.00016 -0.00020 0.00014
Br41 -0.00033 -0.00019 -0.00052
Br42 -0.00035 -0.00017 0.00035
Br43 0.00056 0.00032 0.00031
Br44 -0.00051 0.00043 -0.00074
Gd1 0.01454 0.00947 0.00975
Gd2 0.00041 -0.00072 0.00020
Gd3 0.00052 -0.00143 0.00041
Gd4 0.00045 -0.00033 -0.00177
Ho1 0.00044 -0.00022 0.00199
Ho2 -0.00011 -0.00077 0.00233
Ho3 -0.00046 -0.00046 -0.00084
Ho4 0.00023 0.00020 0.00185
Sc1 0.01693 -0.00311 -0.02763
Sc2 0.00120 -0.00230 -0.00064
Sc3 0.00079 -0.00006 0.00208
Sc4 0.00034 0.00076 -0.00150
Sn1 0.00299 -0.00420 0.00100
Sn2 0.00067 0.00034 0.00170
Sn3 -0.00029 0.00016 -0.00146
Sn4 0.00033 0.00128 0.00080

Br12 moved by -0.01500 -0.00001 0.00001; energy -225851.509015
Br1 -0.00025 -0.00273 0.00011
Br2 0.00047 -0.00248 -0.00311
Br3 0.00059 0.00070 -0.00121
Br4 -0.00036 -0.00006 -0.00030
Br5 -0.00295 0.00217 0.00136
Br6 -0.00023 0.00057 -0.00158
Br7 0.00016 -0.00002 0.00034
Br8 -0.00017 0.00030 -0.00007
Br9 -0.00039 0.00017 0.00109
Br10 0.00019 -0.00078 0.00049
Br11 -0.00026 -0.00028 0.00012
Br12 0.05402 0.00226 -0.01591
Br13 0.00162 0.00051 -0.00011
Br14 0.00000 -0.00050 -0.00011
Br15 -0.00025 0.00037 -0.00027
Br16 -0.00557 0.00192 -0.00216
Br17 -0.00025 0.00001 0.00093
Br18 -0.00955 -0.00374 0.00495
Br19 -0.00054 0.00022 -0.00059
Br20 -0.00194 0.00037 0.00249
Br21 0.00147 0.00047 0.00290
Br22 -0.00064 0.00138 -0.00058
Br23 -0.00027 -0.00125 0.00089
Br24 0.00071 -0.00014 0.00054
Br25 0.00024 0.00043 -0.00099
Br26 -0.00038 0.00027 -0.00047
Br27 0.00052 0.00030 0.00002
Br28 0.00006 -0.00007 -0.00012
Br29 -0.00060 0.00369 0.00255
Br30 -0.00031 0.00021 -0.00074
Br31 0.00057 -0.00012 -0.00065
Br32 0.00006 -0.00025 0.00080
Br33 0.00003 -0.00064 0.00012
Br34 -0.00058 -0.00011 0.00061
Br35 0.00031 -0.00053 0.00038
Br36 0.00010 -0.00076 -0.00110
Br37 -0.00052 0.00005 -0.00049
Br38 -0.00012 -0.00089 0.00063
Br39 0.00017 -0.00068 0.00004
Br40 -0.00012 -0.00049 0.00008
Br41 -0.00035 -0.00024 -0.00050
Br42 -0.00036 -0.00022 0.00032
Br43 0.00051 0.00039 0.00059
Br44 -0.00056 0.00018 -0.00080
Gd1 -0.01541 -0.00830 -0.01237
Gd2 0.00026 -0.00030 0.00093
Gd3 0.00070 -0.00117 -0.00004
Gd4 -0.00192 0.00120 -0.00159
Ho1 0.00074 -0.00021 0.00137
Ho2 0.00053 -0.00135 0.00069
Ho3 -0.00045 0.00031 -0.00119
Ho4 0.00030 0.00037 0.00179
Sc1 -0.01603 0.00452 0.02556
Sc2 -0.00165 0.00017 -0.00155
Sc3 0.00085 -0.00005 0.00208
Sc4 0.00035 0.00139 -0.00119
Sn1 -0.00234 0.00191 -0.00416
Sn2 -0.00059 -0.00018 0.00020
Sn3 -0.00001 0.00003 -0.00161
Sn4 0.00039 0.00169 0.00061

Br12 moved by -0.00187 0.01488 0.00001; energy -225851.509155
Br1 0.00382 0.00762 -0.00191
Br2 0.00141 0.00173 0.00395
Br3 0.00050 0.00054 -0.00093
Br4 -0.00040 0.00009 -0.00039
Br5 -0.00151 0.00392 0.00123
Br6 0.00016 0.00003 0.00147
Br7 0.00043 0.00082 0.00013
Br8 -0.00017 0.00027 0.00000
Br9 -0.00001 0.00022 -0.00008
Br10 -0.00010 0.00062 0.00156
Br11 -0.00024 -0.00079 0.00017
Br12 0.00536 -0.03546 -0.01267
Br13 0.00143 0.00109 -0.00385
Br14 0.00007 -0.00069 -0.00046
Br15 -0.00025 -0.00010 -0.00023
Br16 -0.00096 -0.00196 -0.00120
Br17 -0.00100 0.00025 -0.00316
Br18 0.00045 -0.00098 -0.00212
Br19 -0.00058 -0.00014 -0.00058
Br20 -0.00154 0.00058 0.00270
Br21 0.00004 -0.00093 0.00252
Br22 -0.00083 0.00081 -0.00060
Br23 -0.00061 -0.00084 0.00033
Br24 0.00083 0.00073 0.00026
Br25 0.00023 0.00057 -0.00090
Br26 -0.00019 0.00030 -0.00031
Br27 0.00009 0.00322 0.00050
Br28 0.00017 0.00025 -0.00025
Br29 -0.00304 0.00577 0.00456
Br30 -0.00026 0.00032 -0.00075
Br31 0.00024 0.00018 0.00010
Br32 0.00094 0.00065 0.00013
Br33 0.00005 -0.00012 0.00006
Br34 -0.00048 0.00042 0.00076
Br35 0.00043 0.00039 0.00033
Br36 0.00015 -0.00056 -0.00091
Br37 -0.00048 0.00039 -0.00047
Br38 0.00017 0.00026 0.00059
Br39 0.00026 -0.00032 0.00055
Br40 0.00005 0.00037 0.00007
Br41 -0.00026 0.00007 -0.00045
Br42 -0.00034 -0.00005 0.00031
Br43 0.00061 0.00108 0.00061
Br44 -0.00046 0.00068 -0.00067
Gd1 0.00246 0.00701 0.00172
Gd2 0.00039 -0.00096 -0.00043
Gd3 0.00000 -0.00161 0.00095
Gd4 -0.00186 -0.00196 -0.00192
Ho1 0.00061 0.00034 0.00188
Ho2 0.00049 -0.00063 0.00047
Ho3 -0.00100 -0.00188 -0.00089
Ho4 0.00024 -0.00030 0.00173
Sc1 -0.00348 0.00832 0.00890
Sc2 -0.00150 -0.00079 0.00130
Sc3 0.00085 -0.00058 0.00147
Sc4 0.00004 -0.00063 -0.00108
Sn1 -0.00052 0.00236 -0.00238
Sn2 -0.00011 0.00185 0.00014
Sn3 -0.00099 -0.00235 -0.00232
Sn4 0.00020 0.00052 0.00044

Br12 moved by 0.00187 -0.01488 -0.00001; energy -225851.509137
Br1 -0.00430 -0.00934 0.00194
Br2 -0.00096 -0.00216 -0.00312
Br3 0.00053 0.00067 -0.00159
Br4 -0.00027 -0.00017 -0.00024
Br5 0.00150 -0.00269 -0.00100
Br6 -0.00026 0.00057 -0.00205
Br7 -0.00017 -0.00032 0.00058
Br8 -0.00022 0.00019 -0.00024
Br9 -0.00080 0.00040 0.00138
Br10 -0.00007 -0.00069 0.00031
Br11 -0.00035 -0.00020 -0.00004
Br12 -0.00516 0.03682 0.01347
Br13 -0.00054 -0.00087 0.00509
Br14 0.00005 -0.00026 -0.00052
Br15 -0.00010 0.00079 -0.00038
Br16 0.00179 0.00045 0.00215
Br17 0.00030 -0.00011 0.00369
Br18 -0.00105 0.00125 0.00199
Br19 -0.00051 0.00061 -0.00078
Br20 0.00039 -0.00054 -0.00146
Br21 0.00025 0.00200 -0.00159
Br22 -0.00049 0.00189 -0.00066
Br23 -0.00027 -0.00099 0.00141
Br24 0.00058 -0.00054 0.00075
Br25 0.00026 0.00034 -0.00119
Br26 -0.00041 0.00007 -0.00065
Br27 0.00057 -0.00138 -0.00019
Br28 -0.00001 -0.00030 -0.00010
Br29 0.00348 -0.00583 -0.00289
Br30 -0.00032 0.00020 -0.00082
Br31 0.00064 -0.00032 -0.00123
Br32 -0.00057 -0.00107 0.00130
Br33 0.00001 -0.00102 0.00010
Br34 -0.00069 -0.00040 0.00079
Br35 0.00024 -0.00131 0.00050
Br36 0.00009 -0.00090 -0.00132
Br37 -0.00055 -0.00021 -0.00051
Br38 -0.00044 -0.00166 0.00069
Br39 0.00015 -0.00084 -0.00049
Br40 -0.00033 -0.00105 0.00014
Br41 -0.00042 -0.00050 -0.00057
Br42 -0.00037 -0.00034 0.00036
Br43 0.00047 -0.00036 0.00028
Br44 -0.00061 -0.00007 -0.00087
Gd1 -0.00304 -0.00539 -0.00386
Gd2 0.00028 -0.00007 0.00156
Gd3 0.00121 -0.00101 -0.00055
Gd4 0.00036 0.00286 -0.00144
Ho1 0.00056 -0.00076 0.00149
Ho2 -0.00007 -0.00148 0.00257
Ho3 0.00008 0.00172 -0.00115
Ho4 0.00029 0.00087 0.00191
Sc1 0.00428 -0.00711 -0.01160
Sc2 0.00107 -0.00142 -0.00351
Sc3 0.00079 0.00046 0.00270
Sc4 0.00064 0.00277 -0.00162
Sn1 0.00110 -0.00453 -0.00090
Sn2 0.00018 -0.00166 0.00175
Sn3 0.00070 0.00251 -0.00074
Sn4 0.00052 0.00244 0.00097

Br12 moved by -0.00209 -0.00109 0.01481; energy -225851.508708
Br1 0.00059 -0.00006 -0.00440
Br2 0.00347 0.00681 0.00569
Br3 0.00052 0.00070 0.00084
Br4 -0.00014 -0.00054 0.00029
Br5 -0.00001 0.00441 -0.00019
Br6 0.00013 0.00048 0.00178
Br7 -0.00026 -0.00042 -0.00022
Br8 0.00004 0.00066 0.00068
Br9 -0.00099 -0.00001 0.00175
Br10 -0.00027 0.00154 0.00177
Br11 -0.00022 0.00029 0.00064
Br12 0.02455 -0.00782 -0.09404
Br13 -0.00157 -0.00908 0.00771
Br14 -0.00024 -0.00051 0.00265
Br15 -0.00005 -0.00022 0.00045
Br16 0.00194 -0.00303 0.00172
Br17 0.00005 -0.00063 0.00401
Br18 -0.00701 -0.00518 0.00126
Br19 -0.00045 -0.00032 0.00028
Br20 -0.00518 0.00166 0.01126
Br21 0.00146 -0.00205 0.01637
Br22 -0.00092 0.00054 -0.00009
Br23 -0.00025 -0.00040 -0.00141
Br24 0.00053 -0.00068 0.00017
Br25 0.00012 0.00036 0.00038
Br26 0.00002 0.00083 0.00026
Br27 0.00102 -0.00262 -0.00094
Br28 0.00004 -0.00031 -0.00002
Br29 -0.00179 0.00690 0.00113
Br30 -0.00017 -0.00001 -0.00022
Br31 -0.00002 0.00047 0.00064
Br32 -0.00072 -0.00156 0.00117
Br33 -0.00013 -0.00075 0.00044
Br34 -0.00047 -0.00004 -0.00080
Br35 0.00050 0.00051 0.00011
Br36 0.00016 -0.00051 0.00009
Br37 -0.00046 0.00031 -0.00023
Br38 0.00005 -0.00057 0.00044
Br39 0.00019 -0.00020 0.00008
Br40 -0.00023 0.00048 -0.00040
Br41 -0.00012 -0.00002 -0.00007
Br42 -0.00046 -0.00016 0.00055
Br43 0.00056 0.00055 0.00084
Br44 -0.00058 0.00066 -0.00048
Gd1 0.00066 0.00013 0.00644
Gd2 -0.00012 -0.00173 -0.00170
Gd3 0.00087 0.00020 -0.00242
Gd4 -0.00187 -0.00518 0.00047
Ho1 0.00097 0.00081 -0.00187
Ho2 0.00173 -0.00207 -0.00536
Ho3 0.00043 0.00048 0.00078
Ho4 0.00026 0.00049 0.00017
Sc1 -0.01794 0.00842 0.04345
Sc2 0.00102 0.00469 0.00314
Sc3 0.00089 -0.00110 -0.00039
Sc4 0.00034 0.00100 0.00021
Sn1 0.00044 0.00424 -0.00002
Sn2 -0.00099 0.00035 -0.00387
Sn3 -0.00020 -0.00255 -0.00061
Sn4 0.00024 0.00134 -0.00037

Br12 moved by 0.00209 0.00109 -0.01481; energy -225851.508716
Br1 -0.00090 -0.00127 0.00436
Br2 -0.00294 -0.00708 -0.00478
Br3 0.00051 0.00050 -0.00334
Br4 -0.00053 0.00044 -0.00091
Br5 -0.00008 -0.00314 0.00048
Br6 -0.00022 0.00011 -0.00233
Br7 0.00053 0.00092 0.00093
Br8 -0.00043 -0.00019 -0.00091
Br9 0.00019 0.00062 -0.00045
Br10 0.00010 -0.00161 0.00011
Br11 -0.00039 -0.00128 -0.00051
Br12 -0.02255 0.00839 0.09176
Br13 0.00243 0.00909 -0.00634
Br14 0.00036 -0.00043 -0.00360
Br15 -0.00031 0.00091 -0.00106
Br16 -0.00106 0.00152 -0.00075
Br17 -0.00074 0.00076 -0.00341
Br18 0.00625 0.00535 -0.00141
Br19 -0.00065 0.00079 -0.00163
Br20 0.00394 -0.00160 -0.00979
Br21 -0.00120 0.00313 -0.01606
Br22 -0.00040 0.00217 -0.00117
Br23 -0.00062 -0.00145 0.00313
Br24 0.00088 0.00087 0.00083
Br25 0.00037 0.00055 -0.00246
Br26 -0.00062 -0.00046 -0.00121
Br27 -0.00035 0.00443 0.00124
Br28 0.00012 0.00026 -0.00033
Br29 0.00235 -0.00704 0.00036
Br30 -0.00041 0.00052 -0.00135
Br31 0.00090 -0.00060 -0.00178
Br32 0.00108 0.00112 0.00028
Br33 0.00018 -0.00039 -0.00027
Br34 -0.00069 0.00005 0.00234
Br35 0.00017 -0.00143 0.00071
Br36 0.00008 -0.00095 -0.00230
Br37 -0.00058 -0.00013 -0.00074
Br38 -0.00032 -0.00083 0.00083
Br39 0.00022 -0.00097 0.00000
Br40 -0.00005 -0.00115 0.00061
Br41 -0.00055 -0.00040 -0.00095
Br42 -0.00025 -0.00022 0.00011
Br43 0.00051 0.00017 0.00006
Br44 -0.00049 -0.00005 -0.00105
Gd1 -0.00150 0.00124 -0.00883
Gd2 0.00079 0.00071 0.00280
Gd3 0.00035 -0.00281 0.00277
Gd4 0.00038 0.00602 -0.00379
Ho1 0.00020 -0.00122 0.00522
Ho2 -0.00128 -0.00007 0.00831
Ho3 -0.00135 -0.00063 -0.00282
Ho4 0.00026 0.00008 0.00346
Sc1 0.01707 -0.00630 -0.04265
Sc2 -0.00144 -0.00683 -0.00524
Sc3 0.00075 0.00096 0.00455
Sc4 0.00034 0.00114 -0.00289
Sn1 0.00015 -0.00642 -0.00320
Sn2 0.00110 -0.00019 0.00576
Sn3 -0.00011 0.00269 -0.00247
Sn4 0.00047 0.00162 0.00176

Br13 moved by 0.01500 0.00001 -0.00001; energy -225851.508859
Br1 -0.00085 -0.00012 0.00324
Br2 -0.00003 0.00329 -0.00021
Br3 0.00064 0.00051 -0.00120
Br4 0.00039 -0.00073 0.00015
Br5 -0.00020 0.00068 0.00038
Br6 -0.00007 0.00024 -0.00017
Br7 0.00480 0.00305 0.00127
Br8 -0.00011 0.00041 -0.00009
Br9 0.00946 0.00116 -0.00493
Br10 -0.00003 -0.00012 0.00121
Br11 -0.00032 -0.00058 0.00010
Br12 -0.00120 0.00144 -0.00182
Br13 -0.07493 0.00360 -0.02589
Br14 0.00014 -0.00037 -0.00023
Br15 0.00099 0.00068 0.00077
Br16 0.00022 -0.00096 0.00055
Br17 -0.00039 0.00008 0.00023
Br18 0.01057 -0.00438 0.00593
Br19 -0.00056 0.00008 -0.00079
Br20 0.00096 -0.00281 -0.00149
Br21 0.00007 0.00048 0.00044
Br22 -0.00068 0.00134 -0.00060
Br23 -0.00043 -0.00077 0.00068
Br24 0.00019 0.00206 0.00002
Br25 0.00025 0.00051 -0.00096
Br26 -0.00020 0.00030 -0.00050
Br27 0.00030 0.00114 0.00021
Br28 0.00007 0.00005 -0.00006
Br29 0.00089 -0.00083 0.00087
Br30 -0.00018 0.00019 -0.00084
Br31 0.00040 -0.00001 -0.00057
Br32 0.00021 -0.00012 0.00076
Br33 0.00003 -0.00047 0.00011
Br34 -0.00057 0.00014 0.00095
Br35 0.00040 0.00002 0.00033
Br36 0.00016 -0.00079 -0.00091
Br37 -0.00055 0.00013 -0.00052
Br38 -0.00017 -0.00046 0.00074
Br39 0.00020 -0.00059 0.00035
Br40 -0.00012 0.00039 0.00001
Br41 -0.00029 -0.00026 -0.00049
Br42 -0.00014 -0.00012 -0.00021
Br43 0.00054 0.00047 0.00063
Br44 -0.00053 0.00032 -0.00073
Gd1 0.00036 0.00190 -0.00155
Gd2 0.00031 -0.00036 0.00017
Gd3 0.00052 -0.00147 -0.00002
Gd4 -0.00018 -0.00120 -0.00113
Ho1 -0.00101 0.00088 0.00276
Ho2 -0.00068 -0.00170 0.00151
Ho3 -0.00046 -0.00056 -0.00118
Ho4 -0.00014 0.00099 0.00204
Sc1 0.01690 -0.01984 0.00903
Sc2 0.03294 0.01419 0.01282
Sc3 0.00081 -0.00033 0.00206
Sc4 0.00048 -0.00067 -0.00094
Sn1 0.00060 -0.00157 -0.00137
Sn2 0.00008 0.00023 0.00079
Sn3 -0.00021 -0.00013 -0.00214
Sn4 0.00034 0.00136 0.00044

Br13 moved by -0.01500 -0.00001 0.00001; energy -225851.508837
Br1 0.00053 -0.00129 -0.00323
Br2 0.00046 -0.00368 0.00099
Br3 0.00040 0.00069 -0.00130
Br4 -0.00106 0.00064 -0.00077
Br5 0.00011 0.00062 -0.00010
Br6 -0.00002 0.00036 -0.00041
Br7 -0.00456 -0.00262 -0.00057
Br8 -0.00028 0.00004 -0.00015
Br9 -0.01035 -0.00064 0.00640
Br10 -0.00014 0.00004 0.00065
Br11 -0.00028 -0.00040 0.00003
Br12 0.00116 -0.00026 0.00246
Br13 0.07763 -0.00236 0.02809
Br14 -0.00002 -0.00057 -0.00073
Br15 -0.00134 0.00003 -0.00137
Br16 0.00063 -0.00053 0.00040
Br17 -0.00030 0.00005 0.00038
Br18 -0.01138 0.00475 -0.00624
Br19 -0.00053 0.00041 -0.00057
Br20 -0.00212 0.00287 0.00278
Br21 0.00023 0.00058 0.00044
Br22 -0.00063 0.00136 -0.00066
Br23 -0.00045 -0.00108 0.00105
Br24 0.00123 -0.00189 0.00099
Br25 0.00025 0.00040 -0.00113
Br26 -0.00040 0.00006 -0.00046
Br27 0.00036 0.00066 0.00009
Br28 0.00009 -0.00010 -0.00029
Br29 -0.00031 0.00057 0.00069
Br30 -0.00041 0.00033 -0.00073
Br31 0.00048 -0.00014 -0.00056
Br32 0.00015 -0.00032 0.00067
Br33 0.00003 -0.00067 0.00005
Br34 -0.00060 -0.00013 0.00058
Br35 0.00027 -0.00096 0.00050
Br36 0.00008 -0.00068 -0.00131
Br37 -0.00048 0.00004 -0.00045
Br38 -0.00009 -0.00095 0.00054
Br39 0.00020 -0.00057 -0.00029
Br40 -0.00016 -0.00108 0.00020
Br41 -0.00039 -0.00017 -0.00053
Br42 -0.00057 -0.00027 0.00089
Br43 0.00053 0.00025 0.00027
Br44 -0.00054 0.00029 -0.00081
Gd1 -0.00085 -0.00029 -0.00044
Gd2 0.00036 -0.00066 0.00095
Gd3 0.00070 -0.00113 0.00040
Gd4 -0.00129 0.00209 -0.00223
Ho1 0.00218 -0.00131 0.00056
Ho2 0.00108 -0.00042 0.00154
Ho3 -0.00046 0.00042 -0.00085
Ho4 0.00066 -0.00041 0.00159
Sc1 -0.01604 0.02162 -0.01186
Sc2 -0.03508 -0.01781 -0.01589
Sc3 0.00083 0.00023 0.00211
Sc4 0.00019 0.00287 -0.00176
Sn1 0.00002 -0.00073 -0.00176
Sn2 0.00000 -0.00007 0.00110
Sn3 -0.00009 0.00029 -0.00091
Sn4 0.00038 0.00161 0.00096

Br13 moved by -0.00187 0.01488 0.00001; energy -225851.508885
Br1 0.00186 -0.00061 0.00844
Br2 0.00275 0.00681 0.00041
Br3 0.00061 0.00032 -0.00194
Br4 -0.00100 0.00160 -0.00273
Br5 -0.00008 -0.00021 0.00019
Br6 -0.00012 -0.00004 -0.00046
Br7 0.00247 0.00559 0.00167
Br8 -0.00011 0.00064 0.00016
Br9 0.00278 -0.00020 -0.00418
Br10 0.00008 -0.00044 0.00144
Br11 -0.00035 -0.00100 0.00001
Br12 -0.00026 0.00142 -0.00861
Br13 0.01384 -0.07066 0.01382
Br14 -0.00006 -0.00038 0.00012
Br15 -0.00013 -0.00071 0.00041
Br16 0.00057 -0.00132 0.00016
Br17 -0.00038 0.00010 -0.00048
Br18 -0.00629 -0.00513 -0.00283
Br19 -0.00084 -0.00106 -0.00058
Br20 -0.00682 0.00552 0.00867
Br21 -0.00009 0.00032 -0.00023
Br22 -0.00072 0.00123 -0.00064
Br23 -0.00041 -0.00003 0.00000
Br24 0.00371 0.00646 0.00102
Br25 0.00024 0.00070 -0.00082
Br26 -0.00014 0.00093 -0.00001
Br27 0.00053 0.00180 -0.00002
Br28 0.00015 0.00029 -0.00014
Br29 -0.00087 0.00828 -0.00083
Br30 -0.00033 0.00033 -0.00107
Br31 0.00009 0.00048 0.00042
Br32 0.00034 0.00027 0.00047
Br33 0.00005 -0.00012 0.00012
Br34 -0.00049 0.00081 0.00192
Br35 0.00078 0.00218 0.00029
Br36 0.00012 -0.00059 -0.00157
Br37 -0.00047 0.00103 -0.00059
Br38 -0.00002 0.00017 0.00077
Br39 0.00029 -0.00062 0.00076
Br40 0.00053 0.00231 0.00006
Br41 -0.00020 0.00064 -0.00057
Br42 -0.00005 0.00011 -0.00033
Br43 0.00060 0.00080 0.00066
Br44 -0.00045 0.00050 -0.00079
Gd1 0.00063 0.00558 -0.00050
Gd2 0.00052 -0.00004 0.00065
Gd3 0.00036 -0.00181 0.00021
Gd4 -0.00241 -0.00654 -0.00201
Ho1 0.00043 0.00246 0.00511
Ho2 0.00171 -0.00056 -0.00281
Ho3 -0.00082 -0.00242 -0.00110
Ho4 0.00023 -0.00171 0.00316
Sc1 -0.01286 0.03580 -0.01229
Sc2 0.00155 0.00914 -0.00143
Sc3 0.00069 -0.00190 0.00115
Sc4 -0.00150 -0.00534 -0.00166
Sn1 0.00043 -0.00234 0.00030
Sn2 0.00029 0.00096 0.00152
Sn3 -0.00115 -0.00034 -0.00339
Sn4 0.00023 0.00058 0.00050

Br13 moved by 0.00187 -0.01488 -0.00001; energy -225851.508899
Br1 -0.00222 -0.00079 -0.00845
Br2 -0.00224 -0.00707 0.00038
Br3 0.00043 0.00088 -0.00058
Br4 0.00033 -0.00169 0.00214
Br5 -0.00001 0.00151 0.00009
Br6 0.00002 0.00063 -0.00013
Br7 -0.00214 -0.00512 -0.00097
Br8 -0.00029 -0.00018 -0.00040
Br9 -0.00353 0.00086 0.00546
Br10 -0.00025 0.00036 0.00043
Br11 -0.00025 0.00001 0.00012
Br12 0.00024 -0.00022 0.00908
Br13 -0.01122 0.06812 -0.01134
Br14 0.00018 -0.00057 -0.00108
Br15 -0.00024 0.00139 -0.00103
Br16 0.00027 -0.00018 0.00079
Br17 -0.00031 0.00003 0.00108
Br18 0.00562 0.00527 0.00272
Br19 -0.00025 0.00153 -0.00078
Br20 0.00550 -0.00535 -0.00721
Br21 0.00038 0.00074 0.00110
Br22 -0.00059 0.00148 -0.00062
Br23 -0.00046 -0.00181 0.00173
Br24 -0.00238 -0.00641 -0.00003
Br25 0.00026 0.00021 -0.00126
Br26 -0.00046 -0.00056 -0.00094
Br27 0.00014 0.00001 0.00032
Br28 0.00001 -0.00034 -0.00021
Br29 0.00143 -0.00835 0.00235
Br30 -0.00025 0.00020 -0.00050
Br31 0.00079 -0.00062 -0.00154
Br32 0.00002 -0.00071 0.00096
Br33 0.00001 -0.00102 0.00004
Br34 -0.00067 -0.00078 -0.00038
Br35 -0.00010 -0.00310 0.00054
Br36 0.00012 -0.00087 -0.00065
Br37 -0.00056 -0.00085 -0.00038
Br38 -0.00024 -0.00157 0.00051
Br39 0.00012 -0.00054 -0.00070
Br40 -0.00081 -0.00298 0.00015
Br41 -0.00048 -0.00106 -0.00045
Br42 -0.00067 -0.00049 0.00101
Br43 0.00047 -0.00007 0.00024
Br44 -0.00062 0.00012 -0.00075
Gd1 -0.00110 -0.00393 -0.00150
Gd2 0.00016 -0.00098 0.00048
Gd3 0.00086 -0.00080 0.00017
Gd4 0.00090 0.00736 -0.00136
Ho1 0.00074 -0.00288 -0.00170
Ho2 -0.00126 -0.00154 0.00578
Ho3 -0.00009 0.00226 -0.00093
Ho4 0.00030 0.00226 0.00047
Sc1 0.01238 -0.03168 0.00851
Sc2 -0.00243 -0.01149 -0.00095
Sc3 0.00095 0.00177 0.00300
Sc4 0.00221 0.00746 -0.00102
Sn1 0.00019 0.00004 -0.00341
Sn2 -0.00021 -0.00078 0.00037
Sn3 0.00085 0.00050 0.00032
Sn4 0.00049 0.00238 0.00091

Br13 moved by -0.00209 -0.00109 0.01481; energy -225851.509156
Br1 0.00299 0.00271 0.00604
Br2 -0.00041 -0.00083 -0.00014
Br3 0.00044 0.00056 -0.00049
Br4 -0.00005 -0.00242 0.00242
Br5 0.00006 0.00084 0.00010
Br6 -0.00003 0.00033 0.00011
Br7 0.00036 0.00081 0.00103
Br8 -0.00010 0.00040 -0.00002
Br9 -0.00523 -0.00149 0.00353
Br10 -0.00001 0.00011 0.00132
Br11 -0.00033 -0.00040 0.00023
Br12 0.00085 -0.00387 0.00793
Br13 -0.01582 0.01381 -0.03742
Br14 0.00007 -0.00035 0.00009
Br15 0.00062 0.00135 0.00104
Br16 0.00046 -0.00082 0.00057
Br17 -0.00031 0.00000 0.00098
Br18 0.00407 -0.00064 0.00064
Br19 -0.00035 0.00043 -0.00051
Br20 -0.00284 0.00341 0.00150
Br21 0.00021 0.00039 0.00110
Br22 -0.00070 0.00134 -0.00051
Br23 -0.00040 -0.00105 0.00076
Br24 -0.00003 -0.00066 -0.00003
Br25 0.00024 0.00044 -0.00077
Br26 -0.00034 0.00049 -0.00036
Br27 0.00034 0.00049 0.00014
Br28 0.00005 -0.00006 0.00001
Br29 0.00050 -0.00217 0.00148
Br30 -0.00026 0.00001 -0.00057
Br31 0.00061 -0.00015 -0.00099
Br32 0.00006 -0.00040 0.00097
Br33 0.00000 -0.00058 0.00018
Br34 -0.00056 -0.00014 0.00033
Br35 0.00023 -0.00082 0.00031
Br36 0.00013 -0.00079 -0.00056
Br37 -0.00055 -0.00010 -0.00046
Br38 0.00003 -0.00053 0.00058
Br39 0.00023 -0.00061 0.00052
Br40 -0.00029 -0.00068 -0.00004
Br41 -0.00032 -0.00045 -0.00040
Br42 -0.00024 -0.00032 0.00003
Br43 0.00051 0.00046 0.00071
Br44 -0.00057 0.00029 -0.00066
Gd1 -0.00117 0.00051 -0.00245
Gd2 0.00024 -0.00047 -0.00039
Gd3 0.00061 -0.00122 -0.00052
Gd4 -0.00027 0.00134 -0.00079
Ho1 0.00100 -0.00058 -0.00075
Ho2 0.00022 -0.00184 0.00035
Ho3 -0.00025 0.00016 -0.00101
Ho4 0.00016 0.00140 0.00135
Sc1 0.00676 -0.01284 0.00847
Sc2 0.00826 0.00245 0.00774
Sc3 0.00073 -0.00006 0.00201
Sc4 0.00071 0.00189 -0.00045
Sn1 0.00014 0.00003 -0.00252
Sn2 -0.00003 -0.00001 0.00001
Sn3 -0.00079 -0.00067 -0.00199
Sn4 0.00038 0.00153 0.00020

Br13 moved by 0.00209 0.00109 -0.01481; energy -225851.509142
Br1 -0.00342 -0.00425 -0.00620
Br2 0.00085 0.00040 0.00093
Br3 0.00059 0.00065 -0.00201
Br4 -0.00061 0.00224 -0.00294
Br5 -0.00016 0.00046 0.00018
Br6 -0.00006 0.00026 -0.00069
Br7 -0.00006 -0.00029 -0.00032
Br8 -0.00029 0.00007 -0.00022
Br9 0.00434 0.00207 -0.00221
Br10 -0.00016 -0.00019 0.00055
Br11 -0.00027 -0.00059 -0.00010
Br12 -0.00089 0.00524 -0.00760
Br13 0.01673 -0.01381 0.03835
Br14 0.00005 -0.00059 -0.00105
Br15 -0.00095 -0.00063 -0.00161
Br16 0.00038 -0.00068 0.00038
Br17 -0.00038 0.00013 -0.00038
Br18 -0.00471 0.00086 -0.00072
Br19 -0.00074 0.00005 -0.00085
Br20 0.00163 -0.00332 -0.00019
Br21 0.00008 0.00066 -0.00022
Br22 -0.00062 0.00137 -0.00075
Br23 -0.00048 -0.00079 0.00098
Br24 0.00143 0.00086 0.00103
Br25 0.00025 0.00047 -0.00132
Br26 -0.00027 -0.00012 -0.00059
Br27 0.00033 0.00131 0.00016
Br28 0.00011 0.00001 -0.00036
Br29 0.00008 0.00195 0.00006
Br30 -0.00032 0.00050 -0.00099
Br31 0.00028 0.00001 -0.00016
Br32 0.00030 -0.00003 0.00047
Br33 0.00006 -0.00056 -0.00002
Br34 -0.00061 0.00016 0.00121
Br35 0.00044 -0.00010 0.00051
Br36 0.00011 -0.00068 -0.00165
Br37 -0.00048 0.00028 -0.00051
Br38 -0.00030 -0.00088 0.00070
Br39 0.00018 -0.00055 -0.00045
Br40 0.00001 0.00000 0.00025
Br41 -0.00036 0.00002 -0.00062
Br42 -0.00047 -0.00007 0.00063
Br43 0.00056 0.00027 0.00019
Br44 -0.00050 0.00032 -0.00088
Gd1 0.00070 0.00112 0.00045
Gd2 0.00043 -0.00056 0.00150
Gd3 0.00061 -0.00138 0.00089
Gd4 -0.00121 -0.00047 -0.00257
Ho1 0.00017 0.00016 0.00408
Ho2 0.00020 -0.00029 0.00266
Ho3 -0.00066 -0.00032 -0.00103
Ho4 0.00036 -0.00081 0.00228
Sc1 -0.00608 0.01433 -0.01089
Sc2 -0.00856 -0.00456 -0.00968
Sc3 0.00092 -0.00006 0.00216
Sc4 -0.00002 0.00024 -0.00223
Sn1 0.00048 -0.00235 -0.00060
Sn2 0.00011 0.00018 0.00187
Sn3 0.00050 0.00083 -0.00108
Sn4 0.00034 0.00143 0.00120

Br14 moved by 0.01500 0.00001 -0.00001; energy -225851.509041
Br1 -0.00018 -0.00070 -0.00001
Br2 0.00032 -0.00021 0.00036
Br3 0.00035 0.00109 -0.00135
Br4 -0.00031 0.00007 -0.00028
Br5 -0.00005 0.00070 0.00011
Br6 0.00005 0.00025 -0.00036
Br7 0.00015 0.00027 0.00036
Br8 0.00718 0.00280 -0.00378
Br9 -0.00055 0.00037 0.00081
Br10 -0.00006 -0.00002 0.00087
Br11 -0.00049 0.00000 0.00016
Br12 0.00005 0.00062 -0.00001
Br13 0.00052 0.00000 0.00059
Br14 -0.05061 -0.00177 0.01442
Br15 -0.00045 0.00206 0.00211
Br16 0.00040 -0.00080 0.00044
Br17 -0.00164 0.00005 -0.00178
Br18 -0.00035 0.00003 -0.00009
Br19 -0.00028 -0.00207 -0.00181
Br20 0.00079 -0.00033 -0.00138
Br21 0.00006 0.00055 -0.00009
Br22 0.00602 -0.00151 0.00239
Br23 -0.00052 -0.00101 0.00093
Br24 0.00071 0.00013 0.00052
Br25 0.00041 0.00281 -0.00128
Br26 -0.00113 -0.00032 0.00021
Br27 0.00028 0.00073 0.00012
Br28 -0.00019 0.00079 0.00027
Br29 0.00029 -0.00008 0.00070
Br30 -0.00034 0.00041 -0.00076
Br31 0.00041 0.00004 -0.00088
Br32 0.00042 -0.00047 0.00209
Br33 0.00309 -0.00214 -0.00120
Br34 -0.00056 0.00005 0.00080
Br35 0.00036 -0.00045 0.00042
Br36 0.00012 -0.00060 -0.00100
Br37 -0.00052 0.00025 -0.00053
Br38 -0.00011 -0.00055 0.00069
Br39 0.00023 -0.00063 -0.00013
Br40 -0.00012 -0.00029 0.00009
Br41 -0.00038 0.00003 -0.00052
Br42 -0.00036 -0.00017 0.00037
Br43 0.00057 0.00047 0.00042
Br44 -0.00055 0.00050 -0.00077
Gd1 -0.00032 0.00075 -0.00082
Gd2 0.00037 -0.00090 0.00086
Gd3 0.01570 0.00786 0.01191
Gd4 -0.00086 0.00041 -0.00154
Ho1 0.00169 -0.00104 0.00152
Ho2 0.01458 -0.00540 -0.02599
Ho3 -0.00040 -0.00037 -0.00145
Ho4 0.00027 -0.00003 0.00170
Sc1 0.00008 0.00095 -0.00056
Sc2 -0.00022 -0.00108 -0.00118
Sc3 0.00208 -0.00086 0.00261
Sc4 0.00031 0.00100 -0.00138
Sn1 0.00090 -0.00088 -0.00097
Sn2 0.00278 -0.00278 0.00366
Sn3 -0.00018 -0.00012 -0.00144
Sn4 0.00019 0.00154 0.00084

Br14 moved by -0.01500 -0.00001 0.00001; energy -225851.509041
Br1 -0.00018 -0.00073 0.00001
Br2 0.00013 -0.00021 0.00042
Br3 0.00068 0.00011 -0.00116
Br4 -0.00037 -0.00016 -0.00034
Br5 -0.00004 0.00061 0.00017
Br6 -0.00014 0.00035 -0.00022
Br7 0.00012 0.00022 0.00035
Br8 -0.00751 -0.00223 0.00336
Br9 -0.00026 0.00025 0.00050
Br10 -0.00010 -0.00006 0.00100
Br11 -0.00011 -0.00097 -0.00002
Br12 -0.00008 0.00059 0.00058
Br13 0.00036 0.00022 0.00057
Br14 0.05048 0.00045 -0.01554
Br15 0.00011 -0.00139 -0.00275
Br16 0.00044 -0.00070 0.00051
Br17 0.00096 0.00007 0.00234
Br18 -0.00030 0.00019 -0.00002
Br19 -0.00081 0.00254 0.00044
Br20 -0.00200 0.00039 0.00277
Br21 0.00022 0.00051 0.00094
Br22 -0.00728 0.00413 -0.00352
Br23 -0.00036 -0.00083 0.00081
Br24 0.00070 0.00005 0.00049
Br25 0.00007 -0.00192 -0.00080
Br26 0.00052 0.00066 -0.00114
Br27 0.00038 0.00107 0.00018
Br28 0.00034 -0.00083 -0.00062
Br29 0.00028 -0.00012 0.00085
Br30 -0.00024 0.00011 -0.00081
Br31 0.00048 -0.00018 -0.00026
Br32 -0.00005 0.00003 -0.00064
Br33 -0.00308 0.00106 0.00140
Br34 -0.00061 -0.00003 0.00074
Br35 0.00031 -0.00048 0.00040
Br36 0.00012 -0.00085 -0.00122
Br37 -0.00052 -0.00007 -0.00044
Br38 -0.00015 -0.00085 0.00059
Br39 0.00018 -0.00053 0.00020
Br40 -0.00016 -0.00039 0.00012
Br41 -0.00030 -0.00045 -0.00050
Br42 -0.00034 -0.00022 0.00030
Br43 0.00050 0.00026 0.00048
Br44 -0.00052 0.00011 -0.00077
Gd1 -0.00017 0.00087 -0.00116
Gd2 0.00029 -0.00013 0.00026
Gd3 -0.01408 -0.01000 -0.01088
Gd4 -0.00064 0.00046 -0.00182
Ho1 -0.00054 0.00062 0.00183
Ho2 -0.01433 0.00320 0.02849
Ho3 -0.00052 0.00022 -0.00059
Ho4 0.00025 0.00060 0.00193
Sc1 0.00068 0.00037 -0.00209
Sc2 -0.00021 -0.00108 -0.00101
Sc3 -0.00041 0.00072 0.00155
Sc4 0.00037 0.00115 -0.00131
Sn1 -0.00028 -0.00142 -0.00216
Sn2 -0.00273 0.00293 -0.00174
Sn3 -0.00011 0.00028 -0.00163
Sn4 0.00053 0.00140 0.00057

Br14 moved by -0.00187 0.01488 0.00001; energy -225851.509158
Br1 -0.00019 -0.00057 0.00011
Br2 0.00010 -0.00068 0.00044
Br3 0.00034 0.00089 -0.00179
Br4 -0.00024 0.00077 -0.00035
Br5 -0.00002 0.00116 0.00011
Br6 0.00081 0.00127 -0.00094
Br7 0.00020 0.00056 0.00040
Br8 0.00008 -0.00079 -0.00194
Br9 -0.00061 0.00054 0.00131
Br10 0.00001 0.00027 0.00086
Br11 -0.00064 0.00201 0.00047
Br12 0.00000 0.00040 0.00027
Br13 0.00053 0.00024 0.00073
Br14 0.00516 -0.03416 -0.01446
Br15 0.00051 0.00170 0.00195
Br16 0.00024 -0.00131 0.00050
Br17 -0.00052 -0.00152 0.00219
Br18 -0.00029 0.00018 0.00006
Br19 -0.00243 0.00417 0.00204
Br20 -0.00179 0.00062 0.00327
Br21 -0.00050 0.00073 -0.00322
Br22 -0.00211 -0.00001 -0.00251
Br23 -0.00045 -0.00100 0.00121
Br24 0.00076 0.00041 0.00053
Br25 0.00468 0.00976 -0.00300
Br26 0.00039 0.00056 -0.00368
Br27 0.00036 0.00054 0.00026
Br28 0.00006 0.00063 0.00049
Br29 0.00024 -0.00054 0.00088
Br30 -0.00013 0.00099 -0.00081
Br31 0.00084 -0.00018 -0.00137
Br32 0.00042 -0.00053 0.00259
Br33 -0.00173 0.00293 0.00131
Br34 -0.00056 0.00018 0.00098
Br35 0.00026 -0.00030 0.00033
Br36 0.00024 -0.00021 -0.00106
Br37 -0.00040 0.00075 -0.00078
Br38 -0.00006 -0.00031 0.00075
Br39 0.00026 0.00024 0.00025
Br40 -0.00010 -0.00027 0.00013
Br41 -0.00001 0.00033 -0.00077
Br42 -0.00034 -0.00006 0.00031
Br43 0.00059 0.00062 0.00105
Br44 -0.00021 0.00136 -0.00083
Gd1 -0.00089 0.00042 -0.00015
Gd2 -0.00022 -0.00258 0.00067
Gd3 0.00366 0.00557 0.00303
Gd4 -0.00070 0.00105 -0.00141
Ho1 -0.00039 -0.00245 0.00122
Ho2 -0.00390 0.00570 0.01300
Ho3 -0.00037 -0.00048 -0.00210
Ho4 -0.00005 -0.00156 0.00208
Sc1 0.00072 0.00107 -0.00238
Sc2 -0.00019 -0.00167 -0.00166
Sc3 -0.00051 0.00030 0.00484
Sc4 0.00033 0.00048 -0.00142
Sn1 0.00022 0.00072 -0.00229
Sn2 -0.00059 0.00321 0.00035
Sn3 -0.00033 -0.00096 -0.00182
Sn4 -0.00054 -0.00120 -0.00025

Br14 moved by 0.00187 -0.01488 -0.00001; energy -225851.509173
Br1 -0.00017 -0.00086 -0.00011
Br2 0.00035 0.00026 0.00035
Br3 0.00069 0.00030 -0.00073
Br4 -0.00043 -0.00085 -0.00027
Br5 -0.00007 0.00013 0.00017
Br6 -0.00092 -0.00069 0.00036
Br7 0.00006 -0.00007 0.00031
Br8 -0.00050 0.00121 0.00172
Br9 -0.00020 0.00008 0.00000
Br10 -0.00018 -0.00035 0.00101
Br11 0.00005 -0.00303 -0.00035
Br12 -0.00003 0.00082 0.00031
Br13 0.00035 -0.00001 0.00044
Br14 -0.00527 0.03300 0.01321
Br15 -0.00087 -0.00100 -0.00260
Br16 0.00060 -0.00019 0.00045
Br17 -0.00017 0.00165 -0.00166
Br18 -0.00036 0.00004 -0.00017
Br19 0.00142 -0.00378 -0.00349
Br20 0.00057 -0.00056 -0.00187
Br21 0.00081 0.00032 0.00418
Br22 0.00080 0.00274 0.00125
Br23 -0.00042 -0.00084 0.00053
Br24 0.00065 -0.00023 0.00048
Br25 -0.00405 -0.00855 0.00088
Br26 -0.00100 -0.00020 0.00268
Br27 0.00030 0.00126 0.00004
Br28 0.00010 -0.00069 -0.00085
Br29 0.00033 0.00034 0.00067
Br30 -0.00046 -0.00047 -0.00076
Br31 0.00004 0.00004 0.00024
Br32 -0.00006 0.00010 -0.00115
Br33 0.00171 -0.00401 -0.00110
Br34 -0.00061 -0.00017 0.00057
Br35 0.00041 -0.00062 0.00049
Br36 0.00001 -0.00126 -0.00116
Br37 -0.00063 -0.00057 -0.00020
Br38 -0.00021 -0.00110 0.00053
Br39 0.00014 -0.00141 -0.00018
Br40 -0.00018 -0.00041 0.00009
Br41 -0.00067 -0.00076 -0.00025
Br42 -0.00036 -0.00033 0.00036
Br43 0.00048 0.00010 -0.00015
Br44 -0.00086 -0.00076 -0.00071
Gd1 0.00042 0.00121 -0.00186
Gd2 0.00090 0.00156 0.00046
Gd3 -0.00231 -0.00815 -0.00249
Gd4 -0.00079 -0.00017 -0.00197
Ho1 0.00157 0.00201 0.00214
Ho2 0.00428 -0.00770 -0.00995
Ho3 -0.00054 0.00033 0.00006
Ho4 0.00058 0.00214 0.00156
Sc1 0.00004 0.00025 -0.00029
Sc2 -0.00024 -0.00048 -0.00053
Sc3 0.00216 -0.00036 -0.00066
Sc4 0.00036 0.00167 -0.00127
Sn1 0.00041 -0.00304 -0.00084
Sn2 0.00071 -0.00318 0.00169
Sn3 0.00003 0.00113 -0.00125
Sn4 0.00125 0.00417 0.00166

Br14 moved by -0.00209 -0.00109 0.01481; energy -225851.508718
Br1 -0.00028 -0.00077 0.00133
Br2 0.00026 -0.00070 0.00109
Br3 0.00069 0.00113 -0.00344
Br4 -0.00020 0.00083 -0.00056
Br5 -0.00019 0.00049 0.00050
Br6 -0.00096 -0.00100 0.00019
Br7 0.00033 0.00044 0.00074
Br8 -0.00470 -0.00429 0.00126
Br9 -0.00085 0.00078 0.00177
Br10 -0.00013 -0.00031 0.00111
Br11 0.00045 -0.00402 -0.00095
Br12 -0.00039 0.00060 0.00339
Br13 0.00067 0.00073 0.00122
Br14 0.02092 -0.00940 -0.09153
Br15 0.00191 0.00553 0.00282
Br16 0.00016 -0.00157 0.00102
Br17 0.00114 -0.00246 0.01684
Br18 -0.00007 0.00059 0.00075
Br19 -0.00180 0.00558 -0.00047
Br20 -0.00580 0.00185 0.01277
Br21 0.00053 -0.00015 0.00412
Br22 0.00077 -0.00091 0.00048
Br23 -0.00042 -0.00083 0.00283
Br24 0.00080 0.00032 0.00075
Br25 0.00073 0.00054 -0.00533
Br26 -0.00202 -0.00657 0.00422
Br27 0.00043 0.00163 0.00074
Br28 -0.00010 0.00151 0.00064
Br29 0.00034 -0.00079 0.00177
Br30 -0.00038 0.00105 -0.00131
Br31 -0.00010 -0.00032 0.00049
Br32 0.00037 -0.00007 0.00277
Br33 0.00011 0.00315 -0.00019
Br34 -0.00059 0.00023 0.00197
Br35 0.00049 -0.00095 0.00092
Br36 0.00019 -0.00076 -0.00252
Br37 -0.00064 -0.00067 -0.00075
Br38 -0.00016 -0.00033 0.00092
Br39 0.00025 -0.00040 0.00048
Br40 -0.00002 -0.00055 0.00058
Br41 -0.00075 -0.00085 -0.00107
Br42 -0.00048 -0.00016 0.00067
Br43 0.00054 0.00075 0.00051
Br44 -0.00034 0.00043 -0.00096
Gd1 -0.00002 0.00224 -0.00363
Gd2 0.00119 0.00003 0.00232
Gd3 0.00297 -0.00089 0.00873
Gd4 -0.00024 0.00148 -0.00504
Ho1 -0.00034 -0.00517 0.00350
Ho2 -0.01744 0.00701 0.04521
Ho3 -0.00092 -0.00128 -0.00316
Ho4 0.00030 0.00024 0.00315
Sc1 0.00220 -0.00038 -0.00830
Sc2 -0.00012 -0.00217 -0.00337
Sc3 0.00183 0.00527 0.00566
Sc4 0.00035 0.00120 -0.00295
Sn1 -0.00076 -0.00080 -0.00639
Sn2 0.00028 0.00488 0.00269
Sn3 -0.00030 -0.00005 -0.00262
Sn4 0.00033 -0.00096 0.00157

Br14 moved by 0.00209 0.00109 -0.01481; energy -225851.508717
Br1 -0.00007 -0.00066 -0.00134
Br2 0.00019 0.00029 -0.00031
Br3 0.00034 0.00009 0.00094
Br4 -0.00047 -0.00093 -0.00006
Br5 0.00010 0.00080 -0.00023
Br6 0.00087 0.00160 -0.00079
Br7 -0.00006 0.00005 -0.00003
Br8 0.00438 0.00478 -0.00147
Br9 0.00004 -0.00017 -0.00046
Br10 -0.00004 0.00023 0.00075
Br11 -0.00104 0.00302 0.00108
Br12 0.00036 0.00061 -0.00285
Br13 0.00021 -0.00053 -0.00006
Br14 -0.02279 0.00914 0.09329
Br15 -0.00231 -0.00492 -0.00350
Br16 0.00068 0.00007 -0.00008
Br17 -0.00179 0.00257 -0.01567
Br18 -0.00059 -0.00038 -0.00086
Br19 0.00072 -0.00513 -0.00085
Br20 0.00468 -0.00182 -0.01163
Br21 -0.00023 0.00120 -0.00324
Br22 -0.00212 0.00362 -0.00177
Br23 -0.00045 -0.00101 -0.00111
Br24 0.00061 -0.00015 0.00026
Br25 -0.00029 0.00028 0.00327
Br26 0.00144 0.00708 -0.00532
Br27 0.00024 0.00018 -0.00044
Br28 0.00026 -0.00157 -0.00101
Br29 0.00024 0.00060 -0.00023
Br30 -0.00020 -0.00054 -0.00025
Br31 0.00098 0.00018 -0.00161
Br32 -0.00002 -0.00036 -0.00137
Br33 -0.00006 -0.00426 0.00034
Br34 -0.00058 -0.00021 -0.00043
Br35 0.00018 0.00004 -0.00010
Br36 0.00005 -0.00070 0.00030
Br37 -0.00040 0.00085 -0.00021
Br38 -0.00011 -0.00107 0.00035
Br39 0.00016 -0.00077 -0.00043
Br40 -0.00026 -0.00013 -0.00036
Br41 0.00007 0.00042 0.00005
Br42 -0.00023 -0.00023 0.00001
Br43 0.00053 -0.00003 0.00037
Br44 -0.00073 0.00018 -0.00058
Gd1 -0.00046 -0.00060 0.00167
Gd2 -0.00051 -0.00106 -0.00119
Gd3 -0.00137 -0.00144 -0.00795
Gd4 -0.00125 -0.00063 0.00168
Ho1 0.00151 0.00478 -0.00019
Ho2 0.01942 -0.00996 -0.04560
Ho3 0.00000 0.00113 0.00116
Ho4 0.00023 0.00035 0.00046
Sc1 -0.00148 0.00172 0.00573
Sc2 -0.00031 0.00004 0.00118
Sc3 -0.00019 -0.00540 -0.00158
Sc4 0.00034 0.00095 0.00026
Sn1 0.00134 -0.00150 0.00326
Sn2 -0.00017 -0.00484 -0.00069
Sn3 0.00000 0.00022 -0.00042
Sn4 0.00040 0.00394 -0.00015

Br15 moved by 0.01500 0.00001 -0.00001; energy -225851.508790
Br1 -0.00012 -0.00066 0.00028
Br2 0.00089 -0.00064 0.00066
Br3 -0.00002 0.00173 -0.00255
Br4 -0.00068 0.00228 -0.00076
Br5 -0.00006 0.00068 0.00017
Br6 -0.00014 0.00018 -0.00032
Br7 0.00023 0.00041 0.00036
Br8 0.00587 0.00297 0.00111
Br9 0.00044 -0.00112 -0.00071
Br10 -0.00010 -0.00004 0.00096
Br11 -0.00048 -0.00065 0.00011
Br12 0.00006 0.00054 0.00042
Br13 0.00160 0.00030 0.00155
Br14 -0.00023 0.00018 0.00166
Br15 -0.08414 0.00189 -0.02646
Br16 0.00040 -0.00084 0.00050
Br17 -0.00032 -0.00003 0.00057
Br18 -0.00029 -0.00001 -0.00016
Br19 0.01020 -0.00284 0.00297
Br20 0.00613 -0.00013 -0.00267
Br21 0.00013 0.00047 0.00060
Br22 -0.00076 0.00122 -0.00043
Br23 -0.00041 -0.00098 0.00099
Br24 0.00080 0.00022 0.00048
Br25 0.00029 0.00053 -0.00098
Br26 -0.00065 0.00178 -0.00090
Br27 0.00034 0.00091 0.00018
Br28 0.00009 0.00005 -0.00005
Br29 0.00038 -0.00020 0.00072
Br30 0.00052 -0.00078 -0.00049
Br31 0.00062 -0.00004 -0.00107
Br32 0.00017 -0.00021 0.00088
Br33 -0.00005 -0.00032 0.00024
Br34 -0.00058 0.00005 0.00085
Br35 0.00029 -0.00040 0.00036
Br36 0.00012 -0.00059 -0.00118
Br37 -0.00046 0.00049 -0.00057
Br38 -0.00013 -0.00064 0.00066
Br39 0.00023 -0.00049 0.00012
Br40 -0.00010 -0.00037 0.00011
Br41 -0.00032 0.00042 -0.00060
Br42 -0.00039 -0.00013 0.00031
Br43 0.00053 0.00041 0.00057
Br44 -0.00057 0.00046 -0.00072
Gd1 -0.00026 0.00093 -0.00124
Gd2 0.00068 -0.00100 0.00080
Gd3 0.00045 -0.00148 -0.00054
Gd4 -0.00102 0.00110 -0.00142
Ho1 0.01707 -0.02456 0.01068
Ho2 0.04321 0.02040 0.01577
Ho3 -0.00047 -0.00013 -0.00125
Ho4 0.00086 -0.00107 0.00241
Sc1 -0.00087 0.00165 -0.00049
Sc2 -0.00113 -0.00174 -0.00108
Sc3 0.00098 -0.00157 0.00237
Sc4 0.00031 0.00080 -0.00134
Sn1 0.00030 -0.00102 -0.00186
Sn2 0.00041 0.00066 0.00059
Sn3 -0.00020 -0.00007 -0.00171
Sn4 0.00036 0.00106 0.00053

Br15 moved by -0.01500 -0.00001 0.00001; energy -225851.508806
Br1 -0.00024 -0.00077 -0.00027
Br2 -0.00044 0.00022 0.00013
Br3 0.00105 -0.00050 -0.00001
Br4 0.00002 -0.00238 0.00015
Br5 -0.00004 0.00062 0.00011
Br6 0.00005 0.00041 -0.00026
Br7 0.00003 0.00009 0.00035
Br8 -0.00623 -0.00241 -0.00132
Br9 -0.00128 0.00174 0.00205
Br10 -0.00006 -0.00004 0.00090
Br11 -0.00012 -0.00034 0.00002
Br12 -0.00009 0.00067 0.00014
Br13 -0.00073 -0.00010 -0.00040
Br14 0.00033 -0.00114 -0.00263
Br15 0.08175 -0.00239 0.02479
Br16 0.00045 -0.00066 0.00044
Br17 -0.00036 0.00016 0.00003
Br18 -0.00036 0.00022 0.00005
Br19 -0.01125 0.00318 -0.00417
Br20 -0.00733 0.00024 0.00385
Br21 0.00016 0.00059 0.00027
Br22 -0.00056 0.00148 -0.00082
Br23 -0.00046 -0.00087 0.00074
Br24 0.00062 -0.00003 0.00053
Br25 0.00020 0.00039 -0.00109
Br26 0.00004 -0.00141 -0.00006
Br27 0.00033 0.00090 0.00011
Br28 0.00007 -0.00010 -0.00030
Br29 0.00019 0.00001 0.00082
Br30 -0.00111 0.00137 -0.00110
Br31 0.00027 -0.00010 -0.00007
Br32 0.00019 -0.00022 0.00055
Br33 0.00010 -0.00081 -0.00007
Br34 -0.00059 -0.00003 0.00070
Br35 0.00038 -0.00052 0.00046
Br36 0.00012 -0.00086 -0.00104
Br37 -0.00058 -0.00029 -0.00041
Br38 -0.00014 -0.00077 0.00062
Br39 0.00018 -0.00068 -0.00005
Br40 -0.00018 -0.00031 0.00010
Br41 -0.00035 -0.00084 -0.00042
Br42 -0.00031 -0.00025 0.00037
Br43 0.00055 0.00031 0.00032
Br44 -0.00050 0.00016 -0.00082
Gd1 -0.00022 0.00070 -0.00074
Gd2 0.00000 -0.00003 0.00033
Gd3 0.00078 -0.00112 0.00090
Gd4 -0.00047 -0.00023 -0.00194
Ho1 -0.01600 0.02361 -0.00713
Ho2 -0.04066 -0.02085 -0.01192
Ho3 -0.00044 -0.00002 -0.00078
Ho4 -0.00035 0.00162 0.00122
Sc1 0.00161 -0.00031 -0.00211
Sc2 0.00073 -0.00041 -0.00115
Sc3 0.00067 0.00141 0.00180
Sc4 0.00037 0.00134 -0.00135
Sn1 0.00032 -0.00128 -0.00126
Sn2 -0.00033 -0.00048 0.00130
Sn3 -0.00010 0.00023 -0.00136
Sn4 0.00035 0.00190 0.00088

Br15 moved by -0.00187 0.01488 0.00001; energy -225851.508867
Br1 -0.00034 -0.00089 0.00059
Br2 -0.00045 0.00067 -0.00152
Br3 0.00073 0.00252 -0.00697
Br4 0.00128 0.00493 -0.00021
Br5 -0.00008 0.00060 0.00012
Br6 -0.00033 -0.00013 -0.00084
Br7 0.00024 0.00066 0.00063
Br8 0.00140 0.00718 0.00187
Br9 -0.00450 0.00310 0.00699
Br10 -0.00007 -0.00010 0.00059
Br11 -0.00025 -0.00132 -0.00031
Br12 -0.00005 0.00017 -0.00034
Br13 0.00063 -0.00092 0.00143
Br14 0.00181 0.00100 0.00486
Br15 0.01138 -0.07279 0.01036
Br16 0.00039 -0.00113 0.00043
Br17 -0.00032 -0.00051 0.00068
Br18 -0.00061 -0.00112 0.00006
Br19 -0.00504 -0.00441 -0.00270
Br20 0.00101 -0.00061 -0.00372
Br21 0.00008 0.00030 0.00025
Br22 -0.00080 0.00033 -0.00040
Br23 -0.00039 -0.00065 0.00048
Br24 0.00082 0.00070 0.00088
Br25 0.00014 0.00117 -0.00026
Br26 0.00216 0.00493 0.00001
Br27 0.00038 0.00098 0.00014
Br28 0.00019 0.00039 0.00004
Br29 0.00023 -0.00008 0.00052
Br30 -0.00166 0.00968 -0.00293
Br31 0.00081 0.00016 -0.00135
Br32 0.00020 -0.00017 0.00102
Br33 0.00001 0.00026 0.00035
Br34 -0.00055 0.00031 0.00102
Br35 0.00034 0.00046 0.00029
Br36 0.00029 -0.00011 -0.00172
Br37 -0.00014 0.00275 -0.00064
Br38 -0.00009 -0.00036 0.00067
Br39 0.00031 -0.00012 -0.00016
Br40 -0.00001 0.00044 0.00008
Br41 0.00038 0.00238 -0.00057
Br42 -0.00075 0.00030 0.00136
Br43 0.00059 0.00060 0.00050
Br44 -0.00028 0.00118 -0.00104
Gd1 -0.00007 0.00159 -0.00057
Gd2 0.00070 -0.00187 0.00310
Gd3 -0.00046 -0.00182 -0.00234
Gd4 -0.00084 -0.00131 -0.00036
Ho1 -0.01685 0.03969 -0.00906
Ho2 0.00860 0.01075 0.00305
Ho3 -0.00051 -0.00082 -0.00117
Ho4 -0.00162 -0.00614 0.00150
Sc1 0.00026 0.00352 0.00161
Sc2 0.00126 -0.00051 -0.00492
Sc3 -0.00055 -0.00655 0.00198
Sc4 0.00030 -0.00072 -0.00221
Sn1 0.00034 -0.00077 -0.00159
Sn2 0.00070 0.00321 0.00139
Sn3 -0.00026 -0.00031 -0.00149
Sn4 -0.00008 -0.00068 0.00059

Br15 moved by 0.00187 -0.01488 -0.00001; energy -225851.508839
Br1 -0.00002 -0.00053 -0.00059
Br2 0.00090 -0.00109 0.00229
Br3 0.00029 -0.00131 0.00451
Br4 -0.00199 -0.00510 -0.00041
Br5 -0.00001 0.00070 0.00017
Br6 0.00023 0.00073 0.00026
Br7 0.00002 -0.00016 0.00008
Br8 -0.00189 -0.00668 -0.00209
Br9 0.00376 -0.00254 -0.00577
Br10 -0.00009 0.00002 0.00128
Br11 -0.00035 0.00034 0.00045
Br12 0.00002 0.00105 0.00090
Br13 0.00027 0.00115 -0.00026
Br14 -0.00169 -0.00196 -0.00582
Br15 -0.01368 0.07651 -0.01217
Br16 0.00046 -0.00036 0.00052
Br17 -0.00037 0.00064 -0.00007
Br18 -0.00004 0.00135 -0.00017
Br19 0.00396 0.00495 0.00134
Br20 -0.00225 0.00064 0.00507
Br21 0.00022 0.00076 0.00062
Br22 -0.00052 0.00238 -0.00086
Br23 -0.00048 -0.00120 0.00126
Br24 0.00059 -0.00052 0.00013
Br25 0.00036 -0.00026 -0.00182
Br26 -0.00271 -0.00449 -0.00095
Br27 0.00028 0.00082 0.00016
Br28 -0.00003 -0.00044 -0.00039
Br29 0.00034 -0.00012 0.00102
Br30 0.00110 -0.00931 0.00139
Br31 0.00008 -0.00031 0.00021
Br32 0.00016 -0.00027 0.00042
Br33 0.00005 -0.00141 -0.00019
Br34 -0.00061 -0.00029 0.00052
Br35 0.00033 -0.00139 0.00053
Br36 -0.00005 -0.00135 -0.00049
Br37 -0.00090 -0.00258 -0.00033
Br38 -0.00017 -0.00104 0.00060
Br39 0.00010 -0.00105 0.00022
Br40 -0.00027 -0.00112 0.00013
Br41 -0.00106 -0.00282 -0.00044
Br42 0.00005 -0.00069 -0.00071
Br43 0.00048 0.00012 0.00040
Br44 -0.00079 -0.00057 -0.00050
Gd1 -0.00042 0.00003 -0.00142
Gd2 -0.00003 0.00083 -0.00200
Gd3 0.00169 -0.00076 0.00272
Gd4 -0.00064 0.00220 -0.00300
Ho1 0.01949 -0.04319 0.01344
Ho2 -0.00770 -0.01273 0.00011
Ho3 -0.00040 0.00067 -0.00087
Ho4 0.00217 0.00676 0.00215
Sc1 0.00048 -0.00220 -0.00428
Sc2 -0.00171 -0.00166 0.00276
Sc3 0.00218 0.00645 0.00218
Sc4 0.00038 0.00287 -0.00046
Sn1 0.00028 -0.00154 -0.00153
Sn2 -0.00063 -0.00306 0.00050
Sn3 -0.00003 0.00048 -0.00157
Sn4 0.00080 0.00366 0.00081

Br15 moved by -0.00209 -0.00109 0.01481; energy -225851.509242
Br1 -0.00021 -0.00064 0.00055
Br2 0.00051 -0.00187 0.00269
Br3 0.00113 -0.00309 0.00297
Br4 -0.00078 -0.00043 -0.00071
Br5 -0.00008 0.00070 0.00029
Br6 -0.00001 0.00035 0.00022
Br7 0.00026 0.00046 0.00044
Br8 -0.00069 0.00087 0.00055
Br9 -0.00182 0.00240 0.00122
Br10 -0.00006 -0.00003 0.00137
Br11 -0.00023 -0.00044 0.00016
Br12 -0.00007 0.00072 0.00105
Br13 0.00130 0.00099 0.00189
Br14 0.00240 0.00191 0.00253
Br15 -0.01398 0.01358 -0.02461
Br16 0.00037 -0.00076 0.00062
Br17 -0.00034 0.00010 0.00079
Br18 -0.00017 0.00030 0.00013
Br19 0.00185 -0.00053 -0.00048
Br20 -0.00313 -0.00105 0.00310
Br21 0.00017 0.00050 0.00102
Br22 -0.00053 0.00147 -0.00071
Br23 -0.00043 -0.00106 0.00130
Br24 0.00067 0.00044 0.00059
Br25 0.00036 0.00056 -0.00148
Br26 -0.00096 -0.00049 -0.00093
Br27 0.00031 0.00093 0.00026
Br28 0.00004 0.00004 0.00003
Br29 0.00034 -0.00040 0.00097
Br30 -0.00014 -0.00156 0.00002
Br31 0.00058 -0.00019 -0.00095
Br32 0.00018 -0.00022 0.00106
Br33 0.00009 -0.00050 0.00005
Br34 -0.00058 0.00002 0.00102
Br35 0.00029 -0.00063 0.00042
Br36 0.00008 -0.00104 -0.00132
Br37 -0.00062 -0.00022 -0.00059
Br38 -0.00016 -0.00072 0.00072
Br39 0.00012 -0.00073 0.00042
Br40 -0.00012 -0.00053 0.00017
Br41 -0.00047 -0.00054 -0.00065
Br42 -0.00015 -0.00026 -0.00016
Br43 0.00051 0.00036 0.00068
Br44 -0.00055 0.00001 -0.00074
Gd1 -0.00035 0.00080 -0.00211
Gd2 0.00002 0.00068 -0.00068
Gd3 0.00005 -0.00191 -0.00034
Gd4 -0.00081 0.00163 -0.00196
Ho1 0.00705 -0.01291 0.00872
Ho2 0.00672 0.00142 0.00712
Ho3 -0.00049 0.00000 -0.00158
Ho4 0.00064 0.00112 0.00273
Sc1 0.00067 0.00018 -0.00340
Sc2 -0.00027 -0.00186 -0.00215
Sc3 0.00107 0.00066 0.00304
Sc4 0.00022 0.00097 -0.00131
Sn1 0.00029 -0.00113 -0.00234
Sn2 -0.00037 -0.00019 -0.00010
Sn3 -0.00017 0.00006 -0.00213
Sn4 0.00046 0.00168 0.00049

Br15 moved by 0.00209 0.00109 -0.01481; energy -225851.509249
Br1 -0.00015 -0.00079 -0.00055
Br2 -0.00007 0.00152 -0.00200
Br3 -0.00008 0.00419 -0.00538
Br4 0.00012 0.00035 0.00009
Br5 -0.00002 0.00059 -0.00001
Br6 -0.00009 0.00024 -0.00080
Br7 0.00000 0.00003 0.00027
Br8 0.00025 -0.00043 -0.00080
Br9 0.00103 -0.00182 0.00008
Br10 -0.00010 -0.00005 0.00050
Br11 -0.00037 -0.00054 -0.00003
Br12 0.00003 0.00050 -0.00050
Br13 -0.00044 -0.00080 -0.00077
Br14 -0.00224 -0.00280 -0.00343
Br15 0.01387 -0.01277 0.02444
Br16 0.00047 -0.00074 0.00032
Br17 -0.00035 0.00003 -0.00019
Br18 -0.00049 -0.00008 -0.00024
Br19 -0.00297 0.00099 -0.00089
Br20 0.00199 0.00112 -0.00180
Br21 0.00012 0.00056 -0.00015
Br22 -0.00078 0.00123 -0.00055
Br23 -0.00045 -0.00078 0.00043
Br24 0.00075 -0.00027 0.00042
Br25 0.00014 0.00035 -0.00061
Br26 0.00036 0.00085 -0.00002
Br27 0.00036 0.00087 0.00003
Br28 0.00012 -0.00009 -0.00038
Br29 0.00023 0.00020 0.00057
Br30 -0.00045 0.00212 -0.00158
Br31 0.00030 0.00005 -0.00018
Br32 0.00018 -0.00022 0.00038
Br33 -0.00003 -0.00064 0.00011
Br34 -0.00058 0.00000 0.00053
Br35 0.00038 -0.00030 0.00040
Br36 0.00016 -0.00043 -0.00090
Br37 -0.00041 0.00040 -0.00038
Br38 -0.00011 -0.00069 0.00056
Br39 0.00028 -0.00043 -0.00036
Br40 -0.00016 -0.00015 0.00004
Br41 -0.00021 0.00011 -0.00037
Br42 -0.00056 -0.00012 0.00084
Br43 0.00056 0.00036 0.00021
Br44 -0.00052 0.00060 -0.00081
Gd1 -0.00013 0.00083 0.00013
Gd2 0.00065 -0.00170 0.00180
Gd3 0.00116 -0.00068 0.00073
Gd4 -0.00068 -0.00078 -0.00140
Ho1 -0.00589 0.01248 -0.00558
Ho2 -0.00653 -0.00364 -0.00432
Ho3 -0.00042 -0.00015 -0.00045
Ho4 -0.00012 -0.00055 0.00090
Sc1 0.00007 0.00115 0.00078
Sc2 -0.00016 -0.00028 -0.00004
Sc3 0.00057 -0.00077 0.00112
Sc4 0.00046 0.00118 -0.00138
Sn1 0.00033 -0.00118 -0.00078
Sn2 0.00045 0.00035 0.00199
Sn3 -0.00013 0.00010 -0.00093
Sn4 0.00025 0.00129 0.00092

Br16 moved by 0.01500 0.00001 -0.00001; energy -225851.508902
Br1 -0.00027 -0.00111 0.00107
Br2 0.00010 -0.00034 0.00050
Br3 0.00050 0.00062 -0.00119
Br4 -0.00033 0.00004 -0.00034
Br5 -0.00079 0.00470 0.00054
Br6 -0.00095 0.00099 0.00022
Br7 0.00014 0.00050 0.00036
Br8 -0.00023 0.00017 -0.00021
Br9 -0.00034 0.00037 0.00039
Br10 0.00006 -0.00153 -0.00053
Br11 -0.00035 -0.00055 0.00001
Br12 0.00597 -0.00007 0.00266
Br13 0.00024 0.00023 0.00061
Br14 0.00004 -0.00066 -0.00076
Br15 -0.00020 0.00031 -0.00036
Br16 -0.06973 0.01165 0.00566
Br17 -0.00037 0.00064 -0.00130
Br18 -0.00099 0.00089 -0.00052
Br19 -0.00056 0.00020 -0.00074
Br20 -0.00046 -0.00005 0.00025
Br21 0.00443 0.00030 0.00068
Br22 -0.00077 0.00095 -0.00085
Br23 0.00127 -0.00012 0.00273
Br24 0.00068 0.00034 0.00052
Br25 0.00026 0.00052 -0.00129
Br26 -0.00033 0.00011 -0.00053
Br27 -0.00158 0.00205 0.00073
Br28 0.00011 0.00006 -0.00026
Br29 0.00005 0.00018 0.00175
Br30 -0.00029 0.00034 -0.00083
Br31 0.00048 -0.00012 -0.00070
Br32 0.00486 0.00437 -0.00310
Br33 0.00008 -0.00009 -0.00039
Br34 -0.00061 0.00034 0.00101
Br35 0.00027 -0.00044 0.00052
Br36 0.00014 -0.00064 -0.00115
Br37 -0.00051 0.00013 -0.00052
Br38 -0.00025 -0.00035 0.00067
Br39 0.00016 -0.00037 0.00013
Br40 -0.00010 -0.00043 0.00014
Br41 -0.00037 -0.00016 -0.00060
Br42 -0.00036 -0.00016 0.00033
Br43 0.00052 0.00118 0.00059
Br44 -0.00060 0.00054 -0.00090
Gd1 0.02170 -0.02925 -0.00372
Gd2 0.00084 -0.00142 0.00071
Gd3 0.00136 -0.00111 0.00188
Gd4 0.00004 0.00123 -0.00228
Ho1 0.00056 -0.00026 0.00188
Ho2 0.00014 -0.00083 0.00199
Ho3 0.00008 -0.00186 -0.00201
Ho4 0.00025 0.00010 0.00194
Sc1 0.00175 0.00054 -0.00097
Sc2 0.00035 -0.00240 -0.00124
Sc3 0.00079 0.00001 0.00244
Sc4 0.00042 0.00078 -0.00157
Sn1 0.03064 0.00874 -0.00340
Sn2 0.00081 0.00086 0.00080
Sn3 0.00088 -0.00146 -0.00227
Sn4 0.00041 0.00084 0.00083

Br16 moved by -0.01500 -0.00001 0.00001; energy -225851.508899
Br1 -0.00008 -0.00030 -0.00109
Br2 0.00035 -0.00008 0.00029
Br3 0.00053 0.00058 -0.00131
Br4 -0.00034 -0.00013 -0.00028
Br5 0.00072 -0.00341 -0.00026
Br6 0.00084 -0.00035 -0.00073
Br7 0.00013 0.00000 0.00035
Br8 -0.00016 0.00030 -0.00003
Br9 -0.00046 0.00025 0.00091
Br10 -0.00022 0.00148 0.00241
Br11 -0.00025 -0.00044 0.00012
Br12 -0.00595 0.00120 -0.00197
Br13 0.00064 -0.00002 0.00056
Br14 0.00008 -0.00029 -0.00020
Br15 -0.00016 0.00039 -0.00025
Br16 0.06878 -0.01324 -0.00438
Br17 -0.00034 -0.00051 0.00190
Br18 0.00032 -0.00065 0.00037
Br19 -0.00053 0.00027 -0.00062
Br20 -0.00073 0.00009 0.00107
Br21 -0.00416 0.00070 0.00010
Br22 -0.00054 0.00176 -0.00041
Br23 -0.00216 -0.00169 -0.00096
Br24 0.00074 -0.00015 0.00049
Br25 0.00024 0.00040 -0.00080
Br26 -0.00027 0.00026 -0.00042
Br27 0.00221 -0.00025 -0.00043
Br28 0.00005 -0.00010 -0.00010
Br29 0.00049 -0.00038 -0.00022
Br30 -0.00029 0.00018 -0.00074
Br31 0.00040 -0.00002 -0.00043
Br32 -0.00448 -0.00474 0.00448
Br33 -0.00002 -0.00105 0.00055
Br34 -0.00056 -0.00031 0.00055
Br35 0.00040 -0.00048 0.00031
Br36 0.00010 -0.00082 -0.00107
Br37 -0.00052 0.00005 -0.00045
Br38 -0.00002 -0.00105 0.00061
Br39 0.00025 -0.00079 -0.00007
Br40 -0.00018 -0.00025 0.00008
Br41 -0.00031 -0.00027 -0.00042
Br42 -0.00035 -0.00022 0.00034
Br43 0.00056 -0.00045 0.00031
Br44 -0.00047 0.00008 -0.00064
Gd1 -0.02201 0.02995 0.00163
Gd2 -0.00017 0.00038 0.00040
Gd3 -0.00012 -0.00149 -0.00148
Gd4 -0.00151 -0.00035 -0.00111
Ho1 0.00061 -0.00016 0.00147
Ho2 0.00029 -0.00128 0.00101
Ho3 -0.00098 0.00168 -0.00003
Ho4 0.00027 0.00047 0.00169
Sc1 -0.00097 0.00078 -0.00166
Sc2 -0.00078 0.00024 -0.00094
Sc3 0.00085 -0.00013 0.00172
Sc4 0.00026 0.00136 -0.00112
Sn1 -0.02843 -0.01002 0.00001
Sn2 -0.00071 -0.00069 0.00110
Sn3 -0.00119 0.00162 -0.00079
Sn4 0.00031 0.00211 0.00058

Br16 moved by -0.00187 0.01488 0.00001; energy -225851.508908
Br1 0.00003 0.00127 -0.00358
Br2 0.00008 -0.00131 0.00032
Br3 0.00038 0.00031 -0.00062
Br4 -0.00034 0.00013 -0.00033
Br5 0.00229 0.00834 0.00025
Br6 -0.00106 0.00361 0.00684
Br7 0.00022 0.00117 0.00010
Br8 -0.00025 0.00013 -0.00023
Br9 -0.00012 0.00031 -0.00018
Br10 -0.00016 0.00465 0.00586
Br11 -0.00034 -0.00158 0.00016
Br12 -0.00336 -0.00083 -0.00276
Br13 0.00025 -0.00050 0.00043
Br14 0.00001 -0.00102 -0.00132
Br15 -0.00026 -0.00004 -0.00035
Br16 0.02049 -0.06495 -0.00349
Br17 0.00240 0.00123 -0.00408
Br18 -0.00116 0.00119 -0.00349
Br19 -0.00062 -0.00015 -0.00071
Br20 -0.00047 -0.00034 0.00024
Br21 -0.00255 -0.00356 0.00174
Br22 -0.00104 -0.00004 -0.00078
Br23 -0.00059 0.00200 0.00379
Br24 0.00089 0.00106 0.00025
Br25 0.00027 0.00080 -0.00144
Br26 -0.00032 0.00007 -0.00051
Br27 0.00164 0.00179 0.00006
Br28 0.00003 0.00109 -0.00075
Br29 0.00189 -0.00039 0.00340
Br30 -0.00023 0.00041 -0.00073
Br31 0.00019 0.00008 0.00015
Br32 0.00242 0.00602 -0.00381
Br33 0.00032 0.00079 -0.00035
Br34 -0.00043 0.00106 0.00102
Br35 0.00052 0.00042 0.00058
Br36 0.00026 -0.00032 -0.00074
Br37 -0.00046 0.00045 -0.00050
Br38 0.00024 0.00155 0.00063
Br39 0.00030 0.00028 0.00060
Br40 0.00007 0.00049 0.00039
Br41 -0.00027 0.00016 -0.00053
Br42 -0.00039 0.00001 0.00047
Br43 0.00079 0.00220 0.00054
Br44 -0.00031 0.00168 -0.00036
Gd1 -0.02183 0.03925 -0.00034
Gd2 0.00039 -0.00169 -0.00215
Gd3 0.00033 -0.00191 0.00389
Gd4 -0.00049 -0.00001 -0.00470
Ho1 0.00062 0.00013 0.00182
Ho2 0.00011 -0.00026 0.00219
Ho3 -0.00052 -0.00584 -0.00152
Ho4 0.00024 -0.00051 0.00156
Sc1 0.00038 0.00448 -0.00002
Sc2 -0.00070 -0.00190 0.00143
Sc3 0.00085 -0.00039 0.00208
Sc4 0.00004 -0.00116 -0.00158
Sn1 -0.00070 0.00294 0.00186
Sn2 0.00092 0.00424 0.00057
Sn3 -0.00071 -0.00573 -0.00198
Sn4 -0.00018 -0.00138 0.00072

Br16 moved by 0.00187 -0.01488 -0.00001; energy -225851.508917
Br1 -0.00039 -0.00272 0.00363
Br2 0.00037 0.00089 0.00047
Br3 0.00065 0.00090 -0.00190
Br4 -0.00033 -0.00022 -0.00029
Br5 -0.00244 -0.00723 0.00003
Br6 0.00097 -0.00303 -0.00752
Br7 0.00005 -0.00068 0.00061
Br8 -0.00014 0.00033 -0.00001
Br9 -0.00070 0.00031 0.00149
Br10 -0.00001 -0.00481 -0.00408
Br11 -0.00026 0.00060 -0.00002
Br12 0.00335 0.00208 0.00334
Br13 0.00063 0.00073 0.00073
Br14 0.00011 0.00007 0.00036
Br15 -0.00010 0.00074 -0.00026
Br16 -0.02159 0.06612 0.00483
Br17 -0.00307 -0.00109 0.00465
Br18 0.00051 -0.00097 0.00344
Br19 -0.00047 0.00063 -0.00065
Br20 -0.00072 0.00039 0.00107
Br21 0.00287 0.00465 -0.00088
Br22 -0.00027 0.00275 -0.00047
Br23 -0.00033 -0.00382 -0.00205
Br24 0.00052 -0.00088 0.00077
Br25 0.00023 0.00010 -0.00064
Br26 -0.00029 0.00029 -0.00044
Br27 -0.00090 0.00004 0.00022
Br28 0.00013 -0.00115 0.00040
Br29 -0.00132 0.00019 -0.00184
Br30 -0.00035 0.00011 -0.00083
Br31 0.00069 -0.00022 -0.00129
Br32 -0.00213 -0.00646 0.00525
Br33 -0.00026 -0.00194 0.00052
Br34 -0.00074 -0.00105 0.00053
Br35 0.00015 -0.00135 0.00024
Br36 -0.00002 -0.00115 -0.00148
Br37 -0.00057 -0.00027 -0.00047
Br38 -0.00051 -0.00297 0.00064
Br39 0.00011 -0.00145 -0.00055
Br40 -0.00035 -0.00118 -0.00017
Br41 -0.00041 -0.00058 -0.00049
Br42 -0.00032 -0.00040 0.00021
Br43 0.00028 -0.00150 0.00035
Br44 -0.00076 -0.00108 -0.00118
Gd1 0.02309 -0.04033 -0.00191
Gd2 0.00029 0.00065 0.00330
Gd3 0.00089 -0.00068 -0.00354
Gd4 -0.00100 0.00090 0.00135
Ho1 0.00055 -0.00055 0.00154
Ho2 0.00031 -0.00186 0.00081
Ho3 -0.00041 0.00573 -0.00050
Ho4 0.00028 0.00109 0.00207
Sc1 0.00036 -0.00317 -0.00259
Sc2 0.00028 -0.00028 -0.00365
Sc3 0.00079 0.00027 0.00209
Sc4 0.00064 0.00332 -0.00111
Sn1 0.00153 -0.00503 -0.00503
Sn2 -0.00084 -0.00409 0.00130
Sn3 0.00042 0.00595 -0.00108
Sn4 0.00091 0.00437 0.00069

Br16 moved by -0.00209 -0.00109 0.01481; energy -225851.509227
Br1 -0.00005 -0.00046 -0.00116
Br2 0.00048 0.00014 0.00034
Br3 0.00043 0.00058 -0.00067
Br4 -0.00030 -0.00010 -0.00017
Br5 0.00013 -0.00112 -0.00028
Br6 -0.00116 0.00601 0.00530
Br7 0.00004 -0.00007 0.00031
Br8 -0.00016 0.00024 0.00006
Br9 -0.00067 0.00021 0.00149
Br10 0.00010 -0.00095 0.00001
Br11 -0.00037 -0.00020 0.00016
Br12 0.00187 -0.00055 0.00165
Br13 0.00056 -0.00017 0.00067
Br14 0.00003 -0.00039 0.00017
Br15 -0.00014 0.00034 -0.00014
Br16 0.01410 -0.00140 -0.02465
Br17 -0.00428 -0.00296 0.00392
Br18 0.00070 -0.00323 0.00399
Br19 -0.00051 0.00023 -0.00048
Br20 -0.00092 0.00018 0.00159
Br21 -0.00138 0.00149 0.00131
Br22 -0.00084 0.00134 -0.00060
Br23 -0.00119 -0.00107 -0.00025
Br24 0.00074 -0.00030 0.00053
Br25 0.00021 0.00034 -0.00065
Br26 -0.00026 0.00022 -0.00033
Br27 0.00086 0.00028 0.00006
Br28 0.00005 -0.00031 -0.00029
Br29 0.00236 0.00198 0.00394
Br30 -0.00028 0.00022 -0.00061
Br31 0.00031 0.00006 -0.00010
Br32 -0.00044 -0.00202 0.00179
Br33 -0.00018 -0.00093 0.00013
Br34 -0.00058 -0.00019 0.00048
Br35 0.00045 -0.00035 0.00037
Br36 0.00015 -0.00066 -0.00083
Br37 -0.00050 0.00008 -0.00040
Br38 -0.00013 -0.00098 0.00056
Br39 0.00027 -0.00049 -0.00039
Br40 -0.00017 -0.00024 0.00003
Br41 -0.00031 -0.00022 -0.00038
Br42 -0.00044 -0.00019 0.00056
Br43 0.00053 0.00001 0.00024
Br44 -0.00068 0.00056 -0.00085
Gd1 -0.00445 0.00652 0.00464
Gd2 0.00071 -0.00181 0.00057
Gd3 0.00115 -0.00062 -0.00056
Gd4 -0.00170 -0.00071 -0.00120
Ho1 0.00081 -0.00023 0.00057
Ho2 0.00045 -0.00123 0.00029
Ho3 -0.00046 0.00078 -0.00028
Ho4 0.00032 0.00034 0.00129
Sc1 -0.00027 0.00022 -0.00281
Sc2 -0.00082 0.00103 -0.00105
Sc3 0.00094 -0.00012 0.00136
Sc4 0.00036 0.00135 -0.00121
Sn1 -0.00600 -0.00309 0.00207
Sn2 0.00053 -0.00022 0.00000
Sn3 -0.00035 0.00103 -0.00083
Sn4 0.00036 0.00182 0.00073

Br16 moved by 0.00209 0.00109 -0.01481; energy -225851.509214
Br1 -0.00030 -0.00096 0.00113
Br2 -0.00003 -0.00056 0.00044
Br3 0.00060 0.00062 -0.00183
Br4 -0.00037 0.00001 -0.00045
Br5 -0.00020 0.00243 0.00055
Br6 0.00108 -0.00558 -0.00602
Br7 0.00022 0.00056 0.00039
Br8 -0.00023 0.00022 -0.00030
Br9 -0.00014 0.00041 -0.00018
Br10 -0.00027 0.00090 0.00189
Br11 -0.00023 -0.00079 -0.00002
Br12 -0.00193 0.00174 -0.00110
Br13 0.00033 0.00039 0.00049
Br14 0.00009 -0.00056 -0.00113
Br15 -0.00022 0.00035 -0.00047
Br16 -0.01326 -0.00028 0.02550
Br17 0.00371 0.00322 -0.00348
Br18 -0.00133 0.00334 -0.00398
Br19 -0.00058 0.00025 -0.00088
Br20 -0.00027 -0.00013 -0.00026
Br21 0.00172 -0.00046 -0.00044
Br22 -0.00048 0.00137 -0.00065
Br23 0.00030 -0.00076 0.00197
Br24 0.00068 0.00047 0.00048
Br25 0.00029 0.00057 -0.00143
Br26 -0.00034 0.00015 -0.00062
Br27 -0.00019 0.00152 0.00023
Br28 0.00012 0.00026 -0.00005
Br29 -0.00173 -0.00211 -0.00230
Br30 -0.00030 0.00030 -0.00095
Br31 0.00057 -0.00020 -0.00103
Br32 0.00077 0.00156 -0.00033
Br33 0.00025 -0.00021 0.00003
Br34 -0.00059 0.00021 0.00106
Br35 0.00022 -0.00057 0.00045
Br36 0.00009 -0.00080 -0.00139
Br37 -0.00053 0.00010 -0.00057
Br38 -0.00014 -0.00042 0.00072
Br39 0.00014 -0.00068 0.00045
Br40 -0.00011 -0.00044 0.00018
Br41 -0.00037 -0.00021 -0.00063
Br42 -0.00027 -0.00019 0.00011
Br43 0.00054 0.00070 0.00066
Br44 -0.00039 0.00005 -0.00069
Gd1 0.00381 -0.00467 -0.00655
Gd2 -0.00005 0.00078 0.00053
Gd3 0.00005 -0.00198 0.00092
Gd4 0.00020 0.00157 -0.00216
Ho1 0.00036 -0.00019 0.00278
Ho2 -0.00002 -0.00089 0.00270
Ho3 -0.00046 -0.00093 -0.00174
Ho4 0.00021 0.00024 0.00234
Sc1 0.00100 0.00111 0.00019
Sc2 0.00038 -0.00315 -0.00112
Sc3 0.00071 -0.00001 0.00280
Sc4 0.00032 0.00079 -0.00148
Sn1 0.00662 0.00083 -0.00510
Sn2 -0.00045 0.00040 0.00188
Sn3 0.00005 -0.00087 -0.00223
Sn4 0.00036 0.00114 0.00067

Br17 moved by 0.01500 0.00001 -0.00001; energy -225851.508941
Br1 -0.00020 -0.00064 -0.00011
Br2 0.00020 -0.00028 0.00040
Br3 0.00047 0.00040 -0.00130
Br4 -0.00033 0.00001 -0.00033
Br5 0.00003 0.00097 0.00015
Br6 -0.00036 0.00100 0.00017
Br7 0.00013 0.00030 0.00034
Br8 -0.00032 0.00009 -0.00029
Br9 -0.00038 0.00031 0.00057
Br10 -0.00017 0.00015 0.00101
Br11 -0.00034 -0.00043 0.00021
Br12 -0.00010 -0.00005 0.00061
Br13 0.00040 0.00007 0.00060
Br14 -0.00123 -0.00082 0.00079
Br15 -0.00016 0.00037 -0.00030
Br16 0.00040 0.00199 -0.00336
Br17 -0.06362 -0.00501 -0.00023
Br18 -0.00044 0.00021 -0.00022
Br19 -0.00057 0.00029 -0.00066
Br20 -0.00067 0.00002 0.00080
Br21 0.00097 -0.00194 0.00157
Br22 0.00321 -0.00080 -0.00174
Br23 -0.00021 -0.00048 0.00143
Br24 0.00070 0.00015 0.00048
Br25 0.00009 0.00115 -0.00198
Br26 -0.00038 -0.00003 -0.00046
Br27 -0.00070 0.00001 -0.00130
Br28 0.00004 0.00167 0.00042
Br29 0.00024 -0.00016 0.00086
Br30 -0.00027 0.00031 -0.00079
Br31 0.00048 -0.00008 -0.00069
Br32 0.01323 0.00293 0.00479
Br33 0.00405 -0.00059 0.00131
Br34 -0.00056 0.00009 0.00079
Br35 0.00033 -0.00039 0.00042
Br36 0.00014 -0.00066 -0.00105
Br37 -0.00049 0.00021 -0.00057
Br38 -0.00020 -0.00062 0.00071
Br39 0.00021 -0.00039 0.00009
Br40 -0.00023 -0.00033 0.00001
Br41 -0.00032 -0.00012 -0.00056
Br42 -0.00032 -0.00019 0.00024
Br43 0.00041 0.00071 0.00061
Br44 -0.00057 0.00053 -0.00075
Gd1 0.00075 -0.00049 -0.00077
Gd2 0.00053 -0.00107 0.00008
Gd3 0.02271 0.01169 -0.01620
Gd4 -0.00060 0.00036 -0.00183
Ho1 0.00055 -0.00028 0.00175
Ho2 0.00057 -0.00100 0.00109
Ho3 0.00106 -0.00060 -0.00178
Ho4 0.00021 0.00006 0.00187
Sc1 0.00060 0.00082 -0.00142
Sc2 -0.00017 -0.00122 -0.00096
Sc3 0.00069 0.00005 0.00275
Sc4 0.00040 0.00100 -0.00125
Sn1 0.01396 -0.00366 0.01874
Sn2 0.00582 -0.00609 -0.00381
Sn3 -0.00007 -0.00033 -0.00163
Sn4 0.00040 0.00081 0.00063

Br17 moved by -0.01500 -0.00001 0.00001; energy -225851.508955
Br1 -0.00015 -0.00078 0.00011
Br2 0.00025 -0.00013 0.00038
Br3 0.00057 0.00081 -0.00120
Br4 -0.00034 -0.00009 -0.00030
Br5 -0.00013 0.00033 0.00013
Br6 0.00027 -0.00043 -0.00076
Br7 0.00013 0.00020 0.00037
Br8 -0.00007 0.00037 0.00004
Br9 -0.00043 0.00030 0.00073
Br10 0.00001 -0.00023 0.00085
Br11 -0.00026 -0.00049 -0.00008
Br12 0.00007 0.00128 -0.00007
Br13 0.00049 0.00015 0.00056
Br14 0.00136 -0.00014 -0.00172
Br15 -0.00020 0.00032 -0.00031
Br16 0.00045 -0.00353 0.00434
Br17 0.06222 0.00447 0.00117
Br18 -0.00021 0.00001 0.00011
Br19 -0.00052 0.00018 -0.00070
Br20 -0.00051 0.00003 0.00050
Br21 -0.00066 0.00296 -0.00067
Br22 -0.00454 0.00343 0.00037
Br23 -0.00068 -0.00139 0.00029
Br24 0.00071 0.00003 0.00053
Br25 0.00040 -0.00022 -0.00013
Br26 -0.00023 0.00039 -0.00049
Br27 0.00137 0.00176 0.00158
Br28 0.00011 -0.00172 -0.00077
Br29 0.00033 -0.00004 0.00068
Br30 -0.00031 0.00021 -0.00078
Br31 0.00040 -0.00006 -0.00045
Br32 -0.01274 -0.00316 -0.00314
Br33 -0.00403 -0.00052 -0.00115
Br34 -0.00060 -0.00007 0.00076
Br35 0.00034 -0.00054 0.00040
Br36 0.00010 -0.00080 -0.00117
Br37 -0.00055 -0.00003 -0.00041
Br38 -0.00007 -0.00078 0.00057
Br39 0.00020 -0.00077 -0.00003
Br40 -0.00005 -0.00035 0.00020
Br41 -0.00036 -0.00030 -0.00047
Br42 -0.00038 -0.00020 0.00043
Br43 0.00066 0.00002 0.00029
Br44 -0.00050 0.00009 -0.00079
Gd1 -0.00125 0.00211 -0.00122
Gd2 0.00012 0.00003 0.00105
Gd3 -0.02075 -0.01359 0.01575
Gd4 -0.00090 0.00052 -0.00152
Ho1 0.00062 -0.00013 0.00160
Ho2 -0.00015 -0.00111 0.00194
Ho3 -0.00196 0.00044 -0.00028
Ho4 0.00031 0.00050 0.00176
Sc1 0.00013 0.00050 -0.00119
Sc2 -0.00026 -0.00093 -0.00123
Sc3 0.00095 -0.00018 0.00144
Sc4 0.00029 0.00115 -0.00144
Sn1 -0.01341 0.00132 -0.02146
Sn2 -0.00577 0.00618 0.00563
Sn3 -0.00022 0.00048 -0.00144
Sn4 0.00032 0.00213 0.00077

Br17 moved by -0.00187 0.01488 0.00001; energy -225851.509111
Br1 -0.00015 -0.00046 -0.00019
Br2 0.00015 -0.00046 0.00032
Br3 0.00123 0.00154 0.00021
Br4 -0.00026 0.00034 -0.00018
Br5 -0.00012 0.00142 0.00012
Br6 -0.00027 0.00044 -0.00022
Br7 0.00019 0.00052 0.00037
Br8 -0.00024 0.00003 -0.00043
Br9 -0.00051 0.00038 0.00098
Br10 0.00021 0.00050 0.00059
Br11 -0.00200 0.00817 0.00021
Br12 0.00004 0.00090 -0.00045
Br13 0.00046 0.00015 0.00051
Br14 0.00021 -0.00202 -0.00326
Br15 -0.00028 -0.00024 -0.00033
Br16 0.00099 0.00015 -0.00196
Br17 0.00258 -0.04125 0.00756
Br18 -0.00036 0.00018 -0.00018
Br19 -0.00037 -0.00041 -0.00022
Br20 -0.00038 -0.00016 0.00012
Br21 -0.00233 0.00535 -0.00234
Br22 -0.00128 -0.00247 0.00007
Br23 -0.00084 -0.00192 0.00080
Br24 0.00077 0.00035 0.00052
Br25 0.00025 0.00112 -0.00240
Br26 -0.00035 -0.00002 -0.00066
Br27 0.00159 0.00218 0.00475
Br28 0.00409 0.00774 0.00022
Br29 0.00022 -0.00037 0.00061
Br30 -0.00012 0.00062 -0.00059
Br31 0.00060 -0.00013 -0.00099
Br32 0.00162 0.00021 0.00392
Br33 0.00059 0.00330 -0.00064
Br34 -0.00050 0.00026 0.00114
Br35 0.00031 -0.00047 0.00039
Br36 0.00007 0.00011 -0.00087
Br37 -0.00043 0.00057 -0.00061
Br38 0.00008 0.00016 0.00083
Br39 0.00041 0.00050 -0.00018
Br40 0.00006 -0.00026 0.00031
Br41 -0.00032 0.00027 -0.00069
Br42 -0.00042 -0.00007 0.00054
Br43 0.00087 0.00101 0.00078
Br44 0.00027 0.00222 -0.00085
Gd1 -0.00117 -0.00014 0.00012
Gd2 -0.00169 -0.00369 0.00125
Gd3 0.00318 0.00575 -0.00416
Gd4 -0.00082 0.00102 -0.00148
Ho1 0.00070 -0.00019 0.00004
Ho2 -0.00026 0.00071 0.00278
Ho3 -0.00135 -0.00106 -0.00355
Ho4 0.00013 -0.00100 0.00153
Sc1 0.00020 0.00103 -0.00042
Sc2 -0.00025 -0.00150 -0.00111
Sc3 0.00045 -0.00028 0.00353
Sc4 0.00026 0.00060 -0.00172
Sn1 -0.00290 0.00701 -0.01023
Sn2 -0.00079 0.00620 0.00602
Sn3 -0.00058 -0.00186 -0.00154
Sn4 -0.00143 -0.00254 0.00129

Br17 moved by 0.00187 -0.01488 -0.00001; energy -225851.509105
Br1 -0.00020 -0.00096 0.00019
Br2 0.00030 0.00005 0.00046
Br3 -0.00021 -0.00035 -0.00274
Br4 -0.00042 -0.00043 -0.00045
Br5 0.00003 -0.00012 0.00016
Br6 0.00018 0.00012 -0.00035
Br7 0.00007 -0.00002 0.00034
Br8 -0.00015 0.00044 0.00018
Br9 -0.00030 0.00024 0.00031
Br10 -0.00037 -0.00058 0.00129
Br11 0.00143 -0.00929 -0.00008
Br12 -0.00007 0.00035 0.00098
Br13 0.00043 0.00007 0.00065
Br14 -0.00009 0.00107 0.00233
Br15 -0.00008 0.00093 -0.00028
Br16 -0.00015 -0.00163 0.00295
Br17 -0.00377 0.04189 -0.00659
Br18 -0.00029 0.00004 0.00007
Br19 -0.00072 0.00089 -0.00115
Br20 -0.00080 0.00021 0.00117
Br21 0.00275 -0.00447 0.00331
Br22 -0.00002 0.00521 -0.00132
Br23 -0.00004 0.00005 0.00090
Br24 0.00064 -0.00017 0.00049
Br25 0.00025 -0.00021 0.00032
Br26 -0.00026 0.00038 -0.00029
Br27 -0.00094 -0.00035 -0.00437
Br28 -0.00381 -0.00756 -0.00056
Br29 0.00035 0.00018 0.00092
Br30 -0.00046 -0.00010 -0.00098
Br31 0.00029 -0.00002 -0.00016
Br32 -0.00131 -0.00070 -0.00250
Br33 -0.00059 -0.00439 0.00077
Br34 -0.00066 -0.00024 0.00040
Br35 0.00035 -0.00046 0.00043
Br36 0.00018 -0.00157 -0.00135
Br37 -0.00060 -0.00040 -0.00036
Br38 -0.00034 -0.00158 0.00045
Br39 0.00000 -0.00167 0.00025
Br40 -0.00034 -0.00043 -0.00010
Br41 -0.00036 -0.00070 -0.00033
Br42 -0.00029 -0.00032 0.00012
Br43 0.00020 -0.00030 0.00013
Br44 -0.00134 -0.00161 -0.00069
Gd1 0.00070 0.00173 -0.00213
Gd2 0.00239 0.00268 -0.00015
Gd3 -0.00181 -0.00836 0.00436
Gd4 -0.00067 -0.00013 -0.00186
Ho1 0.00047 -0.00023 0.00335
Ho2 0.00069 -0.00284 0.00024
Ho3 0.00044 0.00097 0.00150
Ho4 0.00039 0.00158 0.00212
Sc1 0.00054 0.00029 -0.00218
Sc2 -0.00018 -0.00066 -0.00107
Sc3 0.00119 0.00016 0.00064
Sc4 0.00042 0.00156 -0.00096
Sn1 0.00352 -0.00928 0.00717
Sn2 0.00107 -0.00652 -0.00455
Sn3 0.00028 0.00203 -0.00154
Sn4 0.00212 0.00552 0.00012

Br17 moved by -0.00209 -0.00109 0.01481; energy -225851.508865
Br1 -0.00037 -0.00123 0.00012
Br2 0.00042 -0.00025 0.00094
Br3 0.00075 0.00119 -0.00061
Br4 -0.00018 0.00006 0.00005
Br5 -0.00006 -0.00020 -0.00019
Br6 0.00049 0.00000 -0.00225
Br7 0.00007 0.00027 0.00050
Br8 -0.00021 -0.00013 0.00051
Br9 -0.00103 0.00048 0.00227
Br10 0.00001 -0.00054 -0.00038
Br11 -0.00142 0.00542 0.00010
Br12 -0.00061 -0.00281 0.00366
Br13 0.00037 -0.00068 0.00120
Br14 -0.00175 0.00134 0.01532
Br15 0.00009 0.00079 0.00025
Br16 -0.00122 -0.00584 0.00445
Br17 0.00713 0.01077 -0.07354
Br18 -0.00039 -0.00059 0.00048
Br19 -0.00039 0.00066 0.00001
Br20 -0.00183 0.00039 0.00393
Br21 0.00129 -0.00215 -0.00195
Br22 -0.00083 0.00327 0.00046
Br23 0.00123 0.00247 0.00387
Br24 0.00080 0.00006 0.00072
Br25 0.00021 -0.00066 0.00078
Br26 -0.00025 -0.00024 0.00020
Br27 0.00166 0.00613 0.00392
Br28 -0.00033 -0.00190 -0.00310
Br29 0.00064 -0.00033 0.00201
Br30 -0.00021 0.00039 -0.00045
Br31 -0.00048 0.00023 0.00185
Br32 -0.00021 0.00186 -0.00147
Br33 -0.00291 -0.00562 -0.00012
Br34 -0.00061 0.00059 0.00084
Br35 0.00059 0.00013 0.00089
Br36 -0.00003 -0.00061 -0.00071
Br37 -0.00048 -0.00023 -0.00009
Br38 -0.00002 -0.00018 0.00024
Br39 0.00027 -0.00088 -0.00151
Br40 0.00014 0.00030 0.00059
Br41 -0.00034 -0.00046 -0.00013
Br42 -0.00091 0.00000 0.00177
Br43 0.00072 0.00064 -0.00129
Br44 -0.00044 0.00028 -0.00094
Gd1 -0.00007 0.00485 0.00177
Gd2 -0.00116 -0.00113 0.00250
Gd3 -0.00959 -0.00729 0.01841
Gd4 -0.00016 -0.00078 -0.00631
Ho1 0.00062 -0.00103 -0.00062
Ho2 0.00164 -0.00181 -0.00336
Ho3 -0.00173 -0.00372 0.00286
Ho4 0.00049 0.00041 0.00014
Sc1 0.00145 0.00133 -0.00625
Sc2 0.00021 -0.00019 -0.00238
Sc3 0.00158 0.00058 -0.00100
Sc4 0.00035 0.00024 -0.00266
Sn1 0.00890 -0.00538 0.02102
Sn2 -0.00172 -0.00298 0.00962
Sn3 -0.00028 0.00050 0.00032
Sn4 0.00011 0.00418 0.00273

Br17 moved by 0.00209 0.00109 -0.01481; energy -225851.508857
Br1 0.00001 -0.00020 -0.00013
Br2 0.00003 -0.00016 -0.00015
Br3 0.00029 0.00003 -0.00188
Br4 -0.00050 -0.00015 -0.00067
Br5 -0.00003 0.00150 0.00047
Br6 -0.00059 0.00060 0.00165
Br7 0.00019 0.00022 0.00021
Br8 -0.00018 0.00059 -0.00074
Br9 0.00021 0.00014 -0.00095
Br10 -0.00017 0.00046 0.00223
Br11 0.00081 -0.00636 0.00003
Br12 0.00057 0.00399 -0.00308
Br13 0.00051 0.00088 -0.00003
Br14 0.00192 -0.00230 -0.01690
Br15 -0.00045 -0.00010 -0.00086
Br16 0.00201 0.00421 -0.00334
Br17 -0.00956 -0.01071 0.07344
Br18 -0.00026 0.00080 -0.00059
Br19 -0.00070 -0.00020 -0.00136
Br20 0.00065 -0.00034 -0.00262
Br21 -0.00099 0.00323 0.00278
Br22 -0.00047 -0.00061 -0.00172
Br23 -0.00209 -0.00428 -0.00212
Br24 0.00061 0.00012 0.00029
Br25 0.00029 0.00157 -0.00286
Br26 -0.00035 0.00061 -0.00115
Br27 -0.00097 -0.00422 -0.00350
Br28 0.00046 0.00180 0.00276
Br29 -0.00006 0.00013 -0.00045
Br30 -0.00037 0.00013 -0.00111
Br31 0.00136 -0.00037 -0.00297
Br32 0.00049 -0.00231 0.00285
Br33 0.00301 0.00453 0.00027
Br34 -0.00055 -0.00057 0.00070
Br35 0.00009 -0.00105 -0.00006
Br36 0.00027 -0.00085 -0.00150
Br37 -0.00056 0.00042 -0.00088
Br38 -0.00025 -0.00122 0.00103
Br39 0.00014 -0.00028 0.00156
Br40 -0.00042 -0.00097 -0.00038
Br41 -0.00034 0.00004 -0.00089
Br42 0.00020 -0.00038 -0.00109
Br43 0.00035 0.00008 0.00218
Br44 -0.00063 0.00033 -0.00060
Gd1 -0.00042 -0.00321 -0.00370
Gd2 0.00182 0.00008 -0.00137
Gd3 0.01169 0.00532 -0.01863
Gd4 -0.00133 0.00163 0.00292
Ho1 0.00056 0.00062 0.00394
Ho2 -0.00122 -0.00030 0.00635
Ho3 0.00080 0.00357 -0.00485
Ho4 0.00004 0.00015 0.00347
Sc1 -0.00070 0.00001 0.00359
Sc2 -0.00064 -0.00195 0.00019
Sc3 0.00006 -0.00071 0.00516
Sc4 0.00034 0.00189 -0.00004
Sn1 -0.00750 0.00277 -0.02243
Sn2 0.00192 0.00288 -0.00781
Sn3 -0.00001 -0.00033 -0.00337
Sn4 0.00062 -0.00122 -0.00133

Br18 moved by 0.01500 0.00001 -0.00001; energy -225851.508792
Br1 0.00165 -0.00465 -0.00254
Br2 0.00575 0.00189 0.00089
Br3 0.00054 0.00055 -0.00126
Br4 -0.00023 -0.00010 -0.00026
Br5 0.00021 0.00294 0.00336
Br6 -0.00016 0.00025 -0.00016
Br7 -0.00041 0.00300 -0.00009
Br8 -0.00016 0.00030 -0.00003
Br9 -0.00049 0.00117 -0.00177
Br10 -0.00012 -0.00002 0.00103
Br11 -0.00032 -0.00058 0.00008
Br12 0.00919 0.00256 -0.00510
Br13 0.01149 -0.00459 0.00633
Br14 0.00004 -0.00044 -0.00021
Br15 -0.00014 0.00006 -0.00016
Br16 -0.00023 -0.00168 0.00134
Br17 -0.00046 0.00001 0.00021
Br18 -0.08376 0.00421 -0.02256
Br19 -0.00058 -0.00003 -0.00064
Br20 -0.00147 0.00075 0.00330
Br21 0.00000 0.00045 0.00035
Br22 -0.00070 0.00129 -0.00061
Br23 -0.00048 -0.00072 0.00050
Br24 0.00128 -0.00080 0.00061
Br25 0.00025 0.00049 -0.00088
Br26 -0.00020 0.00032 -0.00033
Br27 0.00034 0.00105 0.00010
Br28 0.00010 0.00002 -0.00016
Br29 -0.00021 0.00191 0.00030
Br30 -0.00020 0.00037 -0.00090
Br31 0.00036 0.00003 -0.00036
Br32 0.00019 -0.00021 0.00069
Br33 0.00001 -0.00044 0.00012
Br34 -0.00064 0.00020 0.00075
Br35 0.00033 0.00016 0.00030
Br36 0.00014 -0.00070 -0.00099
Br37 -0.00049 0.00021 -0.00046
Br38 -0.00011 -0.00055 0.00064
Br39 0.00011 -0.00040 0.00030
Br40 -0.00005 0.00013 0.00004
Br41 -0.00029 -0.00010 -0.00047
Br42 -0.00031 -0.00013 0.00023
Br43 0.00056 0.00056 0.00056
Br44 -0.00052 0.00037 -0.00075
Gd1 0.00307 0.00117 -0.00249
Gd2 0.00041 -0.00049 0.00031
Gd3 0.00055 -0.00133 0.00002
Gd4 -0.00059 -0.00141 -0.00143
Ho1 -0.00007 0.00037 0.00246
Ho2 0.00039 -0.00096 0.00057
Ho3 -0.00050 -0.00047 -0.00083
Ho4 0.00008 0.00011 0.00174
Sc1 0.03629 0.01686 0.01090
Sc2 0.01653 -0.02156 0.00761
Sc3 0.00076 -0.00037 0.00174
Sc4 0.00109 -0.00029 -0.00071
Sn1 0.00113 -0.00112 -0.00098
Sn2 0.00019 0.00030 0.00088
Sn3 0.00050 -0.00113 -0.00168
Sn4 0.00035 0.00120 0.00052

Br18 moved by -0.01500 -0.00001 0.00001; energy -225851.508812
Br1 -0.00201 0.00320 0.00254
Br2 -0.00528 -0.00222 -0.00008
Br3 0.00049 0.00065 -0.00125
Br4 -0.00044 0.00002 -0.00036
Br5 -0.00027 -0.00165 -0.00309
Br6 0.00007 0.00034 -0.00042
Br7 0.00069 -0.00253 0.00080
Br8 -0.00023 0.00016 -0.00021
Br9 -0.00030 -0.00053 0.00301
Br10 -0.00004 -0.00005 0.00084
Br11 -0.00028 -0.00041 0.00005
Br12 -0.00913 -0.00126 0.00547
Br13 -0.01045 0.00466 -0.00497
Br14 0.00008 -0.00051 -0.00074
Br15 -0.00021 0.00063 -0.00045
Br16 0.00108 0.00016 -0.00038
Br17 -0.00022 0.00012 0.00039
Br18 0.08113 -0.00498 0.02158
Br19 -0.00051 0.00050 -0.00072
Br20 0.00026 -0.00072 -0.00198
Br21 0.00029 0.00060 0.00052
Br22 -0.00062 0.00142 -0.00065
Br23 -0.00040 -0.00112 0.00123
Br24 0.00014 0.00104 0.00039
Br25 0.00025 0.00042 -0.00121
Br26 -0.00041 0.00005 -0.00062
Br27 0.00032 0.00075 0.00020
Br28 0.00006 -0.00007 -0.00019
Br29 0.00077 -0.00210 0.00123
Br30 -0.00038 0.00015 -0.00067
Br31 0.00052 -0.00017 -0.00077
Br32 0.00017 -0.00022 0.00074
Br33 0.00005 -0.00070 0.00004
Br34 -0.00053 -0.00018 0.00079
Br35 0.00035 -0.00107 0.00052
Br36 0.00010 -0.00076 -0.00122
Br37 -0.00055 -0.00003 -0.00051
Br38 -0.00016 -0.00085 0.00064
Br39 0.00030 -0.00077 -0.00024
Br40 -0.00023 -0.00079 0.00017
Br41 -0.00039 -0.00033 -0.00055
Br42 -0.00040 -0.00026 0.00044
Br43 0.00051 0.00017 0.00034
Br44 -0.00054 0.00024 -0.00079
Gd1 -0.00353 0.00048 0.00037
Gd2 0.00026 -0.00054 0.00081
Gd3 0.00067 -0.00127 0.00035
Gd4 -0.00089 0.00223 -0.00192
Ho1 0.00123 -0.00078 0.00091
Ho2 0.00004 -0.00116 0.00242
Ho3 -0.00041 0.00031 -0.00120
Ho4 0.00044 0.00046 0.00190
Sc1 -0.03377 -0.01408 -0.01269
Sc2 -0.01708 0.01895 -0.00960
Sc3 0.00088 0.00025 0.00242
Sc4 -0.00042 0.00241 -0.00199
Sn1 -0.00051 -0.00119 -0.00214
Sn2 -0.00011 -0.00013 0.00100
Sn3 -0.00081 0.00129 -0.00140
Sn4 0.00037 0.00177 0.00088

Br18 moved by -0.00187 0.01488 0.00001; energy -225851.508898
Br1 -0.00600 0.00436 0.00732
Br2 0.00163 0.00583 0.00204
Br3 0.00062 0.00040 -0.00186
Br4 -0.00043 0.00000 -0.00061
Br5 0.00069 0.00082 0.00261
Br6 -0.00009 -0.00008 -0.00045
Br7 0.00199 0.00588 0.00062
Br8 -0.00015 0.00070 0.00021
Br9 0.00151 0.00142 -0.00759
Br10 0.00009 -0.00046 0.00130
Br11 -0.00034 -0.00094 0.00002
Br12 0.00256 -0.00030 -0.00386
Br13 -0.00544 -0.00505 -0.00194
Br14 -0.00001 -0.00042 -0.00003
Br15 -0.00030 -0.00086 -0.00024
Br16 0.00127 0.00054 -0.00276
Br17 -0.00023 0.00015 -0.00036
Br18 0.01372 -0.06818 0.00804
Br19 -0.00080 -0.00076 -0.00066
Br20 -0.00068 0.00183 0.00804
Br21 0.00001 0.00031 0.00002
Br22 -0.00072 0.00125 -0.00064
Br23 -0.00033 -0.00011 0.00016
Br24 -0.00014 0.00811 -0.00072
Br25 0.00023 0.00069 -0.00088
Br26 -0.00012 0.00062 -0.00023
Br27 0.00051 0.00162 0.00004
Br28 0.00013 0.00028 -0.00011
Br29 0.00322 0.00674 0.00083
Br30 -0.00019 0.00040 -0.00117
Br31 0.00009 0.00045 0.00032
Br32 0.00031 0.00029 0.00051
Br33 0.00006 -0.00015 0.00012
Br34 -0.00048 0.00072 0.00182
Br35 0.00094 0.00221 0.00031
Br36 0.00016 -0.00067 -0.00136
Br37 -0.00054 0.00088 -0.00062
Br38 -0.00023 0.00010 0.00081
Br39 0.00024 -0.00058 0.00069
Br40 0.00028 0.00194 0.00007
Br41 -0.00021 0.00041 -0.00054
Br42 0.00000 0.00010 -0.00049
Br43 0.00059 0.00071 0.00066
Br44 -0.00045 0.00046 -0.00078
Gd1 -0.00037 0.00667 -0.00012
Gd2 0.00043 -0.00005 0.00051
Gd3 0.00040 -0.00180 0.00025
Gd4 -0.00233 -0.00609 -0.00195
Ho1 -0.00033 0.00187 0.00477
Ho2 0.00157 -0.00074 -0.00172
Ho3 -0.00072 -0.00230 -0.00122
Ho4 -0.00009 -0.00073 0.00304
Sc1 0.00228 0.01082 -0.00157
Sc2 -0.01259 0.02846 -0.00902
Sc3 0.00088 -0.00164 0.00138
Sc4 -0.00135 -0.00487 -0.00160
Sn1 -0.00039 -0.00247 -0.00007
Sn2 0.00021 0.00086 0.00145
Sn3 -0.00079 -0.00034 -0.00327
Sn4 0.00025 0.00071 0.00046

Br18 moved by 0.00187 -0.01488 -0.00001; energy -225851.508880
Br1 0.00579 -0.00589 -0.00747
Br2 -0.00127 -0.00621 -0.00122
Br3 0.00041 0.00080 -0.00064
Br4 -0.00024 -0.00008 -0.00001
Br5 -0.00078 0.00052 -0.00233
Br6 0.00000 0.00067 -0.00012
Br7 -0.00177 -0.00552 0.00008
Br8 -0.00024 -0.00024 -0.00045
Br9 -0.00234 -0.00081 0.00899
Br10 -0.00026 0.00039 0.00056
Br11 -0.00026 -0.00004 0.00011
Br12 -0.00266 0.00146 0.00444
Br13 0.00635 0.00534 0.00311
Br14 0.00013 -0.00053 -0.00092
Br15 -0.00006 0.00156 -0.00037
Br16 -0.00042 -0.00204 0.00367
Br17 -0.00045 -0.00002 0.00097
Br18 -0.01607 0.07094 -0.00918
Br19 -0.00029 0.00124 -0.00070
Br20 -0.00049 -0.00179 -0.00671
Br21 0.00028 0.00075 0.00086
Br22 -0.00060 0.00145 -0.00062
Br23 -0.00054 -0.00174 0.00157
Br24 0.00157 -0.00806 0.00175
Br25 0.00027 0.00022 -0.00120
Br26 -0.00048 -0.00026 -0.00072
Br27 0.00016 0.00017 0.00025
Br28 0.00003 -0.00034 -0.00025
Br29 -0.00256 -0.00677 0.00072
Br30 -0.00039 0.00012 -0.00039
Br31 0.00079 -0.00059 -0.00145
Br32 0.00005 -0.00073 0.00093
Br33 -0.00001 -0.00099 0.00004
Br34 -0.00069 -0.00070 -0.00029
Br35 -0.00027 -0.00315 0.00052
Br36 0.00008 -0.00078 -0.00085
Br37 -0.00050 -0.00070 -0.00035
Br38 -0.00003 -0.00150 0.00046
Br39 0.00017 -0.00058 -0.00063
Br40 -0.00056 -0.00263 0.00014
Br41 -0.00047 -0.00083 -0.00048
Br42 -0.00071 -0.00048 0.00118
Br43 0.00048 0.00002 0.00024
Br44 -0.00062 0.00016 -0.00076
Gd1 -0.00006 -0.00509 -0.00200
Gd2 0.00024 -0.00098 0.00060
Gd3 0.00082 -0.00079 0.00012
Gd4 0.00082 0.00699 -0.00141
Ho1 0.00151 -0.00230 -0.00143
Ho2 -0.00114 -0.00139 0.00473
Ho3 -0.00019 0.00216 -0.00080
Ho4 0.00061 0.00130 0.00057
Sc1 -0.00116 -0.00935 -0.00089
Sc2 0.01336 -0.03318 0.00781
Sc3 0.00077 0.00153 0.00277
Sc4 0.00206 0.00707 -0.00108
Sn1 0.00101 0.00020 -0.00306
Sn2 -0.00014 -0.00069 0.00042
Sn3 0.00051 0.00047 0.00022
Sn4 0.00047 0.00226 0.00094

Br18 moved by -0.00209 -0.00109 0.01481; energy -225851.509182
Br1 -0.00328 0.00474 -0.00009
Br2 0.00003 0.00091 0.00116
Br3 0.00041 0.00052 -0.00028
Br4 -0.00039 -0.00031 -0.00011
Br5 0.00222 0.00438 0.00458
Br6 0.00001 0.00035 0.00047
Br7 -0.00046 -0.00052 -0.00022
Br8 -0.00013 0.00055 0.00018
Br9 -0.00124 -0.00403 0.00899
Br10 -0.00010 0.00045 0.00126
Br11 -0.00033 -0.00039 0.00025
Br12 -0.00635 -0.00224 0.00184
Br13 0.00525 -0.00083 0.00129
Br14 0.00004 -0.00037 0.00025
Br15 -0.00028 0.00058 -0.00016
Br16 0.00002 -0.00415 0.00418
Br17 -0.00049 -0.00008 0.00086
Br18 -0.01097 0.01045 -0.03283
Br19 -0.00045 0.00038 -0.00038
Br20 0.00103 0.00320 0.00609
Br21 -0.00004 0.00018 0.00101
Br22 -0.00074 0.00124 -0.00047
Br23 -0.00040 -0.00104 0.00052
Br24 0.00085 -0.00209 0.00120
Br25 0.00022 0.00045 -0.00064
Br26 -0.00029 0.00042 -0.00039
Br27 0.00035 0.00057 0.00009
Br28 0.00007 -0.00007 -0.00001
Br29 -0.00032 -0.00073 0.00019
Br30 -0.00041 -0.00017 -0.00030
Br31 0.00055 -0.00008 -0.00085
Br32 0.00009 -0.00044 0.00094
Br33 -0.00003 -0.00051 0.00021
Br34 -0.00055 -0.00011 0.00014
Br35 0.00021 -0.00081 0.00028
Br36 0.00010 -0.00071 -0.00057
Br37 -0.00052 -0.00005 -0.00041
Br38 -0.00012 -0.00048 0.00058
Br39 0.00011 -0.00039 0.00044
Br40 -0.00026 -0.00061 -0.00007
Br41 -0.00030 -0.00032 -0.00040
Br42 -0.00033 -0.00033 0.00019
Br43 0.00052 0.00048 0.00069
Br44 -0.00058 0.00035 -0.00061
Gd1 0.00174 -0.00057 -0.00834
Gd2 0.00031 -0.00062 -0.00070
Gd3 0.00061 -0.00113 -0.00067
Gd4 -0.00056 0.00093 -0.00070
Ho1 0.00167 -0.00061 -0.00131
Ho2 0.00088 -0.00177 -0.00042
Ho3 -0.00028 0.00011 -0.00081
Ho4 0.00047 0.00093 0.00118
Sc1 0.00514 0.00181 0.00680
Sc2 0.00418 -0.00963 0.00802
Sc3 0.00081 -0.00023 0.00178
Sc4 0.00079 0.00208 -0.00029
Sn1 0.00104 0.00038 -0.00204
Sn2 0.00009 0.00014 -0.00022
Sn3 -0.00002 -0.00149 -0.00159
Sn4 0.00040 0.00135 0.00015

Br18 moved by 0.00209 0.00109 -0.01481; energy -225851.509182
Br1 0.00295 -0.00623 0.00012
Br2 0.00037 -0.00135 -0.00038
Br3 0.00062 0.00069 -0.00224
Br4 -0.00029 0.00023 -0.00052
Br5 -0.00239 -0.00319 -0.00442
Br6 -0.00010 0.00024 -0.00107
Br7 0.00073 0.00103 0.00093
Br8 -0.00026 -0.00009 -0.00042
Br9 0.00042 0.00450 -0.00747
Br10 -0.00007 -0.00055 0.00060
Br11 -0.00026 -0.00060 -0.00012
Br12 0.00642 0.00351 -0.00126
Br13 -0.00437 0.00105 -0.00016
Br14 0.00008 -0.00058 -0.00122
Br15 -0.00008 0.00012 -0.00046
Br16 0.00082 0.00278 -0.00336
Br17 -0.00019 0.00021 -0.00026
Br18 0.01036 -0.01002 0.03294
Br19 -0.00065 0.00010 -0.00098
Br20 -0.00216 -0.00307 -0.00467
Br21 0.00034 0.00089 -0.00014
Br22 -0.00058 0.00147 -0.00079
Br23 -0.00047 -0.00080 0.00122
Br24 0.00056 0.00231 -0.00018
Br25 0.00028 0.00046 -0.00145
Br26 -0.00031 -0.00005 -0.00057
Br27 0.00031 0.00124 0.00021
Br28 0.00009 0.00002 -0.00035
Br29 0.00090 0.00052 0.00136
Br30 -0.00018 0.00069 -0.00127
Br31 0.00034 -0.00006 -0.00029
Br32 0.00027 0.00001 0.00050
Br33 0.00009 -0.00063 -0.00005
Br34 -0.00062 0.00013 0.00142
Br35 0.00046 -0.00012 0.00055
Br36 0.00014 -0.00076 -0.00165
Br37 -0.00052 0.00023 -0.00057
Br38 -0.00015 -0.00093 0.00070
Br39 0.00030 -0.00078 -0.00038
Br40 -0.00002 -0.00007 0.00028
Br41 -0.00038 -0.00011 -0.00063
Br42 -0.00038 -0.00006 0.00047
Br43 0.00055 0.00024 0.00020
Br44 -0.00049 0.00026 -0.00093
Gd1 -0.00226 0.00222 0.00644
Gd2 0.00036 -0.00040 0.00183
Gd3 0.00062 -0.00148 0.00105
Gd4 -0.00093 -0.00004 -0.00267
Ho1 -0.00049 0.00018 0.00467
Ho2 -0.00046 -0.00034 0.00344
Ho3 -0.00064 -0.00026 -0.00124
Ho4 0.00006 -0.00036 0.00247
Sc1 -0.00450 -0.00050 -0.00963
Sc2 -0.00456 0.00733 -0.01039
Sc3 0.00083 0.00011 0.00240
Sc4 -0.00012 0.00005 -0.00240
Sn1 -0.00044 -0.00271 -0.00108
Sn2 -0.00001 0.00002 0.00212
Sn3 -0.00029 0.00168 -0.00148
Sn4 0.00032 0.00162 0.00126

Br19 moved by 0.01500 0.00001 -0.00001; energy -225851.508831
Br1 -0.00023 -0.00078 0.00031
Br2 0.00034 -0.00024 0.00045
Br3 0.00600 0.00157 -0.00399
Br4 0.00546 0.00290 0.00073
Br5 -0.00007 0.00058 0.00018
Br6 -0.00029 -0.00001 -0.00037
Br7 0.00018 0.00031 0.00046
Br8 -0.00064 0.00233 -0.00054
Br9 -0.00123 0.00071 0.00272
Br10 -0.00016 -0.00013 0.00101
Br11 -0.00090 -0.00102 0.00051
Br12 -0.00002 0.00057 0.00037
Br13 0.00043 -0.00019 0.00075
Br14 0.00033 -0.00238 -0.00187
Br15 0.01052 -0.00278 0.00333
Br16 0.00041 -0.00083 0.00050
Br17 -0.00037 0.00024 0.00046
Br18 -0.00036 -0.00015 0.00002
Br19 -0.07778 0.00269 -0.02786
Br20 -0.00047 0.00049 -0.00103
Br21 0.00010 0.00045 0.00081
Br22 -0.00099 0.00264 0.00109
Br23 -0.00043 -0.00089 0.00100
Br24 0.00081 0.00019 0.00065
Br25 0.00014 0.00057 -0.00118
Br26 0.00047 -0.00097 -0.00026
Br27 0.00033 0.00101 0.00019
Br28 0.00010 0.00014 -0.00012
Br29 0.00038 0.00000 0.00068
Br30 -0.00066 0.00178 -0.00126
Br31 0.00047 -0.00001 -0.00065
Br32 0.00012 -0.00003 0.00093
Br33 0.00008 -0.00033 0.00010
Br34 -0.00058 0.00007 0.00098
Br35 0.00037 -0.00035 0.00046
Br36 0.00009 -0.00050 -0.00148
Br37 -0.00053 0.00070 -0.00059
Br38 -0.00016 -0.00065 0.00067
Br39 0.00021 -0.00059 0.00005
Br40 -0.00009 -0.00023 0.00016
Br41 -0.00029 0.00025 -0.00060
Br42 -0.00043 -0.00012 0.00055
Br43 0.00054 0.00042 0.00042
Br44 -0.00053 0.00034 -0.00084
Gd1 -0.00013 0.00106 -0.00132
Gd2 0.00128 -0.00057 0.00149
Gd3 0.00133 -0.00241 0.00028
Gd4 -0.00089 0.00027 -0.00185
Ho1 0.03786 0.01845 0.01652
Ho2 0.01535 -0.02298 0.01131
Ho3 -0.00050 -0.00033 -0.00124
Ho4 0.00050 -0.00143 0.00218
Sc1 -0.00013 0.00121 -0.00080
Sc2 0.00006 -0.00094 -0.00212
Sc3 0.00157 -0.00135 0.00271
Sc4 0.00029 0.00077 -0.00174
Sn1 0.00037 -0.00122 -0.00187
Sn2 0.00214 0.00040 -0.00066
Sn3 -0.00013 0.00014 -0.00170
Sn4 0.00038 0.00114 0.00086

Br19 moved by -0.01500 -0.00001 0.00001; energy -225851.508838
Br1 -0.00013 -0.00065 -0.00031
Br2 0.00011 -0.00017 0.00033
Br3 -0.00495 -0.00046 0.00160
Br4 -0.00617 -0.00306 -0.00138
Br5 -0.00002 0.00071 0.00010
Br6 0.00020 0.00061 -0.00021
Br7 0.00009 0.00018 0.00025
Br8 0.00024 -0.00185 0.00029
Br9 0.00043 -0.00008 -0.00141
Br10 -0.00001 0.00005 0.00085
Br11 0.00030 0.00006 -0.00039
Br12 -0.00001 0.00065 0.00018
Br13 0.00045 0.00041 0.00041
Br14 -0.00021 0.00143 0.00088
Br15 -0.01092 0.00361 -0.00411
Br16 0.00044 -0.00067 0.00044
Br17 -0.00032 -0.00011 0.00013
Br18 -0.00029 0.00037 -0.00013
Br19 0.07842 -0.00107 0.02761
Br20 -0.00073 -0.00045 0.00240
Br21 0.00019 0.00061 0.00006
Br22 -0.00034 0.00008 -0.00234
Br23 -0.00045 -0.00095 0.00073
Br24 0.00060 -0.00001 0.00036
Br25 0.00035 0.00033 -0.00091
Br26 -0.00107 0.00126 -0.00068
Br27 0.00033 0.00079 0.00011
Br28 0.00006 -0.00019 -0.00023
Br29 0.00019 -0.00020 0.00086
Br30 0.00008 -0.00127 -0.00030
Br31 0.00041 -0.00013 -0.00048
Br32 0.00023 -0.00041 0.00050
Br33 -0.00002 -0.00081 0.00006
Br34 -0.00059 -0.00006 0.00056
Br35 0.00030 -0.00058 0.00037
Br36 0.00015 -0.00097 -0.00073
Br37 -0.00051 -0.00054 -0.00038
Br38 -0.00011 -0.00076 0.00061
Br39 0.00020 -0.00058 0.00001
Br40 -0.00019 -0.00046 0.00005
Br41 -0.00039 -0.00068 -0.00042
Br42 -0.00027 -0.00027 0.00011
Br43 0.00053 0.00030 0.00048
Br44 -0.00054 0.00026 -0.00070
Gd1 -0.00035 0.00056 -0.00066
Gd2 -0.00062 -0.00045 -0.00039
Gd3 -0.00009 -0.00019 0.00011
Gd4 -0.00060 0.00060 -0.00151
Ho1 -0.03851 -0.02041 -0.01410
Ho2 -0.01478 0.02128 -0.00849
Ho3 -0.00041 0.00019 -0.00080
Ho4 0.00002 0.00205 0.00145
Sc1 0.00088 0.00010 -0.00185
Sc2 -0.00048 -0.00122 -0.00006
Sc3 0.00010 0.00125 0.00147
Sc4 0.00039 0.00139 -0.00094
Sn1 0.00026 -0.00109 -0.00125
Sn2 -0.00206 -0.00025 0.00260
Sn3 -0.00017 0.00003 -0.00137
Sn4 0.00034 0.00184 0.00054

Br19 moved by -0.00187 0.01488 0.00001; energy -225851.508851
Br1 -0.00029 -0.00088 0.00040
Br2 0.00012 -0.00027 0.00010
Br3 0.00151 0.00129 -0.00487
Br4 0.00202 0.00640 0.00120
Br5 -0.00008 0.00062 0.00011
Br6 -0.00026 -0.00007 -0.00077
Br7 0.00020 0.00073 0.00069
Br8 0.00118 0.00476 0.00013
Br9 -0.00105 0.00139 0.00656
Br10 0.00006 -0.00003 0.00045
Br11 0.00058 0.00032 -0.00301
Br12 0.00000 0.00024 -0.00032
Br13 0.00028 -0.00117 0.00063
Br14 -0.00229 0.00349 0.00506
Br15 -0.00450 -0.00434 -0.00233
Br16 0.00039 -0.00113 0.00042
Br17 -0.00029 -0.00060 0.00067
Br18 -0.00059 -0.00089 -0.00004
Br19 0.01204 -0.07580 0.01324
Br20 0.00118 0.00018 -0.00582
Br21 0.00009 0.00028 0.00018
Br22 -0.00051 0.00100 0.00095
Br23 -0.00038 -0.00074 0.00058
Br24 0.00088 0.00047 0.00073
Br25 0.00032 0.00110 -0.00036
Br26 -0.00136 0.00984 -0.00212
Br27 0.00039 0.00095 0.00014
Br28 0.00019 0.00037 0.00006
Br29 0.00038 0.00001 0.00037
Br30 0.00199 0.00518 -0.00069
Br31 0.00081 0.00018 -0.00149
Br32 0.00017 -0.00012 0.00106
Br33 -0.00015 0.00032 0.00037
Br34 -0.00057 0.00030 0.00095
Br35 0.00026 0.00043 0.00021
Br36 0.00033 -0.00015 -0.00157
Br37 0.00011 0.00286 -0.00063
Br38 -0.00007 -0.00033 0.00067
Br39 0.00030 -0.00004 -0.00016
Br40 -0.00001 0.00029 0.00009
Br41 0.00019 0.00211 -0.00057
Br42 -0.00078 0.00033 0.00135
Br43 0.00058 0.00060 0.00054
Br44 -0.00030 0.00120 -0.00095
Gd1 -0.00013 0.00155 -0.00046
Gd2 -0.00024 -0.00227 0.00274
Gd3 -0.00052 -0.00212 -0.00246
Gd4 -0.00106 -0.00049 -0.00034
Ho1 0.00798 0.01128 0.00383
Ho2 -0.01775 0.03995 -0.01255
Ho3 -0.00049 -0.00077 -0.00122
Ho4 -0.00108 -0.00629 0.00182
Sc1 -0.00054 0.00292 0.00168
Sc2 0.00126 -0.00054 -0.00412
Sc3 -0.00113 -0.00600 0.00158
Sc4 0.00044 -0.00063 -0.00205
Sn1 0.00032 -0.00068 -0.00164
Sn2 0.00026 0.00454 0.00187
Sn3 -0.00031 -0.00040 -0.00143
Sn4 -0.00006 -0.00074 0.00048

Br19 moved by 0.00187 -0.01488 -0.00001; energy -225851.508857
Br1 -0.00006 -0.00055 -0.00040
Br2 0.00032 -0.00015 0.00068
Br3 -0.00044 -0.00005 0.00235
Br4 -0.00261 -0.00652 -0.00184
Br5 -0.00001 0.00068 0.00017
Br6 0.00017 0.00067 0.00018
Br7 0.00007 -0.00023 0.00002
Br8 -0.00154 -0.00422 -0.00037
Br9 0.00023 -0.00077 -0.00524
Br10 -0.00023 -0.00005 0.00141
Br11 -0.00118 -0.00133 0.00319
Br12 -0.00003 0.00098 0.00087
Br13 0.00060 0.00139 0.00053
Br14 0.00234 -0.00436 -0.00594
Br15 0.00413 0.00497 0.00172
Br16 0.00046 -0.00037 0.00052
Br17 -0.00040 0.00072 -0.00007
Br18 -0.00007 0.00111 -0.00007
Br19 -0.01130 0.07343 -0.01327
Br20 -0.00235 -0.00014 0.00709
Br21 0.00020 0.00078 0.00068
Br22 -0.00080 0.00168 -0.00221
Br23 -0.00050 -0.00110 0.00115
Br24 0.00053 -0.00029 0.00028
Br25 0.00018 -0.00019 -0.00171
Br26 0.00074 -0.00933 0.00115
Br27 0.00028 0.00085 0.00016
Br28 -0.00003 -0.00042 -0.00041
Br29 0.00019 -0.00021 0.00117
Br30 -0.00263 -0.00477 -0.00089
Br31 0.00008 -0.00032 0.00034
Br32 0.00019 -0.00032 0.00038
Br33 0.00021 -0.00146 -0.00021
Br34 -0.00060 -0.00028 0.00059
Br35 0.00041 -0.00135 0.00060
Br36 -0.00009 -0.00130 -0.00063
Br37 -0.00114 -0.00267 -0.00035
Br38 -0.00020 -0.00107 0.00061
Br39 0.00011 -0.00112 0.00023
Br40 -0.00027 -0.00097 0.00012
Br41 -0.00087 -0.00253 -0.00044
Br42 0.00008 -0.00071 -0.00068
Br43 0.00049 0.00012 0.00036
Br44 -0.00077 -0.00058 -0.00059
Gd1 -0.00035 0.00007 -0.00152
Gd2 0.00091 0.00121 -0.00161
Gd3 0.00173 -0.00046 0.00281
Gd4 -0.00043 0.00137 -0.00300
Ho1 -0.00727 -0.01183 -0.00067
Ho2 0.01684 -0.03920 0.01434
Ho3 -0.00042 0.00061 -0.00082
Ho4 0.00163 0.00684 0.00181
Sc1 0.00128 -0.00158 -0.00430
Sc2 -0.00168 -0.00161 0.00192
Sc3 0.00274 0.00584 0.00257
Sc4 0.00024 0.00276 -0.00063
Sn1 0.00030 -0.00161 -0.00148
Sn2 -0.00020 -0.00435 0.00009
Sn3 0.00001 0.00056 -0.00163
Sn4 0.00077 0.00370 0.00091

Br19 moved by -0.00209 -0.00109 0.01481; energy -225851.509198
Br1 -0.00026 -0.00072 0.00072
Br2 0.00015 -0.00044 0.00057
Br3 -0.00144 -0.00155 0.00010
Br4 -0.00024 0.00094 0.00048
Br5 -0.00009 0.00061 0.00033
Br6 -0.00027 -0.00006 0.00037
Br7 0.00024 0.00058 0.00066
Br8 -0.00066 -0.00037 -0.00062
Br9 0.00040 0.00224 0.00423
Br10 -0.00022 -0.00017 0.00150
Br11 -0.00101 -0.00314 0.00351
Br12 -0.00011 0.00073 0.00126
Br13 0.00035 0.00033 0.00072
Br14 -0.00093 0.00215 -0.00046
Br15 0.00208 -0.00041 -0.00011
Br16 0.00037 -0.00075 0.00066
Br17 -0.00033 0.00056 0.00097
Br18 -0.00026 0.00025 0.00024
Br19 -0.01724 0.01506 -0.03070
Br20 -0.00141 -0.00234 0.00627
Br21 0.00020 0.00045 0.00150
Br22 -0.00001 0.00339 0.00162
Br23 -0.00045 -0.00099 0.00136
Br24 0.00072 0.00034 0.00059
Br25 0.00039 0.00057 -0.00174
Br26 -0.00012 -0.00242 0.00036
Br27 0.00030 0.00103 0.00031
Br28 0.00005 0.00009 -0.00002
Br29 0.00018 -0.00055 0.00128
Br30 -0.00080 -0.00012 -0.00129
Br31 0.00047 -0.00018 -0.00071
Br32 0.00012 -0.00005 0.00110
Br33 0.00003 -0.00044 0.00003
Br34 -0.00059 0.00005 0.00119
Br35 0.00034 -0.00061 0.00051
Br36 0.00010 -0.00107 -0.00164
Br37 -0.00065 -0.00025 -0.00062
Br38 -0.00021 -0.00075 0.00074
Br39 0.00014 -0.00081 0.00042
Br40 -0.00011 -0.00042 0.00021
Br41 -0.00048 -0.00048 -0.00069
Br42 -0.00024 -0.00021 0.00003
Br43 0.00052 0.00036 0.00062
Br44 -0.00055 -0.00005 -0.00080
Gd1 -0.00026 0.00093 -0.00248
Gd2 0.00097 0.00128 -0.00009
Gd3 0.00058 -0.00269 0.00027
Gd4 -0.00055 0.00108 -0.00228
Ho1 0.00896 0.00325 0.00941
Ho2 0.00744 -0.01517 0.01109
Ho3 -0.00052 -0.00015 -0.00165
Ho4 0.00050 0.00071 0.00291
Sc1 0.00143 0.00013 -0.00416
Sc2 0.00048 -0.00168 -0.00294
Sc3 0.00135 0.00092 0.00323
Sc4 0.00029 0.00086 -0.00162
Sn1 0.00033 -0.00133 -0.00263
Sn2 0.00013 -0.00049 -0.00256
Sn3 -0.00008 0.00026 -0.00227
Sn4 0.00047 0.00169 0.00071

Br19 moved by 0.00209 0.00109 -0.01481; energy -225851.509219
Br1 -0.00010 -0.00071 -0.00071
Br2 0.00030 0.00002 0.00022
Br3 0.00244 0.00273 -0.00262
Br4 -0.00038 -0.00099 -0.00110
Br5 0.00000 0.00068 -0.00005
Br6 0.00017 0.00063 -0.00094
Br7 0.00003 -0.00009 0.00005
Br8 0.00026 0.00082 0.00038
Br9 -0.00125 -0.00167 -0.00298
Br10 0.00006 0.00009 0.00037
Br11 0.00040 0.00205 -0.00326
Br12 0.00007 0.00049 -0.00069
Br13 0.00054 -0.00012 0.00045
Br14 0.00104 -0.00307 -0.00052
Br15 -0.00241 0.00110 -0.00048
Br16 0.00047 -0.00075 0.00029
Br17 -0.00036 -0.00041 -0.00036
Br18 -0.00039 -0.00003 -0.00035
Br19 0.01609 -0.01480 0.02889
Br20 0.00023 0.00248 -0.00508
Br21 0.00010 0.00061 -0.00059
Br22 -0.00128 -0.00062 -0.00281
Br23 -0.00042 -0.00086 0.00038
Br24 0.00069 -0.00016 0.00042
Br25 0.00010 0.00034 -0.00036
Br26 -0.00048 0.00274 -0.00132
Br27 0.00036 0.00078 -0.00001
Br28 0.00011 -0.00014 -0.00033
Br29 0.00039 0.00035 0.00026
Br30 0.00021 0.00066 -0.00028
Br31 0.00041 0.00004 -0.00042
Br32 0.00024 -0.00038 0.00033
Br33 0.00003 -0.00070 0.00013
Br34 -0.00058 -0.00003 0.00036
Br35 0.00033 -0.00031 0.00031
Br36 0.00014 -0.00039 -0.00059
Br37 -0.00039 0.00043 -0.00036
Br38 -0.00006 -0.00066 0.00054
Br39 0.00026 -0.00036 -0.00036
Br40 -0.00017 -0.00026 0.00001
Br41 -0.00020 0.00005 -0.00033
Br42 -0.00047 -0.00017 0.00065
Br43 0.00056 0.00036 0.00028
Br44 -0.00052 0.00066 -0.00074
Gd1 -0.00022 0.00070 0.00048
Gd2 -0.00028 -0.00228 0.00123
Gd3 0.00064 0.00007 0.00012
Gd4 -0.00094 -0.00021 -0.00109
Ho1 -0.00768 -0.00364 -0.00581
Ho2 -0.00709 0.01325 -0.00788
Ho3 -0.00040 -0.00001 -0.00039
Ho4 0.00003 -0.00016 0.00074
Sc1 -0.00069 0.00121 0.00152
Sc2 -0.00091 -0.00048 0.00073
Sc3 0.00030 -0.00103 0.00095
Sc4 0.00039 0.00128 -0.00108
Sn1 0.00029 -0.00099 -0.00051
Sn2 -0.00005 0.00065 0.00441
Sn3 -0.00021 -0.00008 -0.00080
Sn4 0.00025 0.00128 0.00070

Br20 moved by 0.01500 0.00001 -0.00001; energy -225851.509160
Br1 -0.00040 -0.00097 -0.00044
Br2 0.00982 0.00360 -0.00249
Br3 0.00046 0.00092 -0.00178
Br4 -0.00013 0.00021 -0.00011
Br5 0.00004 0.00031 -0.00006
Br6 0.00004 0.00039 -0.00093
Br7 0.00003 -0.00020 0.00045
Br8 -0.00098 -0.00047 0.00054
Br9 -0.00093 0.00133 0.00244
Br10 -0.00008 -0.00017 0.00044
Br11 -0.00025 -0.00031 -0.00013
Br12 0.00134 -0.00020 -0.00422
Br13 0.00199 -0.00595 -0.00193
Br14 0.00144 -0.00149 -0.00567
Br15 0.00654 0.00279 -0.00170
Br16 0.00056 -0.00060 0.00017
Br17 -0.00042 0.00027 -0.00095
Br18 -0.00119 -0.00010 0.00143
Br19 -0.00041 0.00204 -0.00138
Br20 -0.03408 0.00654 0.04119
Br21 0.00007 0.00072 -0.00081
Br22 -0.00053 0.00152 -0.00093
Br23 -0.00053 -0.00059 0.00037
Br24 0.00061 -0.00035 0.00066
Br25 0.00011 0.00022 -0.00149
Br26 0.00050 -0.00417 -0.00223
Br27 0.00038 0.00112 -0.00005
Br28 0.00009 -0.00014 -0.00067
Br29 0.00008 0.00183 -0.00004
Br30 -0.00027 0.00056 -0.00073
Br31 -0.00010 0.00067 0.00117
Br32 0.00027 -0.00011 0.00007
Br33 0.00011 -0.00090 -0.00013
Br34 -0.00059 0.00000 0.00067
Br35 0.00053 -0.00025 0.00059
Br36 0.00010 -0.00074 -0.00124
Br37 -0.00060 -0.00038 -0.00033
Br38 -0.00015 -0.00077 0.00055
Br39 0.00023 -0.00065 -0.00052
Br40 -0.00012 -0.00004 0.00017
Br41 -0.00045 -0.00064 -0.00043
Br42 -0.00066 -0.00013 0.00111
Br43 0.00057 0.00030 -0.00010
Br44 -0.00054 0.00024 -0.00086
Gd1 0.00045 0.00142 0.00091
Gd2 0.00029 -0.00077 0.00146
Gd3 0.00131 -0.00071 0.00215
Gd4 -0.00059 -0.00237 -0.00284
Ho1 0.00051 -0.00283 0.00081
Ho2 0.00517 -0.00317 -0.01224
Ho3 -0.00051 -0.00036 -0.00015
Ho4 0.00038 0.00059 0.00123
Sc1 0.00517 -0.00136 -0.01245
Sc2 0.00171 0.00101 -0.00182
Sc3 0.00240 0.00196 0.00156
Sc4 0.00044 0.00139 -0.00194
Sn1 0.00034 -0.00198 0.00018
Sn2 0.00008 -0.00073 0.00269
Sn3 -0.00006 0.00061 -0.00075
Sn4 0.00041 0.00199 0.00150

Br20 moved by -0.01500 -0.00001 0.00001; energy -225851.509178
Br1 0.00004 -0.00046 0.00044
Br2 -0.00927 -0.00391 0.00309
Br3 0.00058 0.00028 -0.00073
Br4 -0.00054 -0.00030 -0.00051
Br5 -0.00014 0.00099 0.00035
Br6 -0.00014 0.00020 0.00035
Br7 0.00024 0.00069 0.00026
Br8 0.00060 0.00091 -0.00079
Br9 0.00012 -0.00072 -0.00114
Br10 -0.00009 0.00009 0.00143
Br11 -0.00035 -0.00068 0.00026
Br12 -0.00136 0.00141 0.00477
Br13 -0.00109 0.00609 0.00305
Br14 -0.00134 0.00054 0.00472
Br15 -0.00692 -0.00218 0.00123
Br16 0.00028 -0.00089 0.00077
Br17 -0.00026 -0.00014 0.00156
Br18 0.00054 0.00033 -0.00152
Br19 -0.00067 -0.00156 0.00000
Br20 0.03281 -0.00648 -0.03984
Br21 0.00023 0.00034 0.00169
Br22 -0.00079 0.00119 -0.00033
Br23 -0.00035 -0.00125 0.00136
Br24 0.00080 0.00053 0.00035
Br25 0.00039 0.00069 -0.00060
Br26 -0.00111 0.00458 0.00130
Br27 0.00028 0.00069 0.00035
Br28 0.00007 0.00009 0.00032
Br29 0.00047 -0.00205 0.00161
Br30 -0.00031 -0.00004 -0.00083
Br31 0.00098 -0.00081 -0.00230
Br32 0.00009 -0.00033 0.00136
Br33 -0.00005 -0.00024 0.00029
Br34 -0.00058 0.00002 0.00088
Br35 0.00014 -0.00067 0.00023
Br36 0.00014 -0.00072 -0.00098
Br37 -0.00043 0.00056 -0.00064
Br38 -0.00012 -0.00063 0.00072
Br39 0.00017 -0.00051 0.00059
Br40 -0.00016 -0.00064 0.00004
Br41 -0.00023 0.00021 -0.00059
Br42 -0.00004 -0.00026 -0.00044
Br43 0.00050 0.00042 0.00099
Br44 -0.00053 0.00037 -0.00068
Gd1 -0.00093 0.00020 -0.00290
Gd2 0.00038 -0.00026 -0.00034
Gd3 -0.00009 -0.00189 -0.00178
Gd4 -0.00088 0.00322 -0.00053
Ho1 0.00065 0.00242 0.00255
Ho2 -0.00471 0.00111 0.01565
Ho3 -0.00041 0.00021 -0.00189
Ho4 0.00015 -0.00001 0.00240
Sc1 -0.00445 0.00263 0.00942
Sc2 -0.00212 -0.00316 -0.00037
Sc3 -0.00077 -0.00208 0.00261
Sc4 0.00024 0.00075 -0.00075
Sn1 0.00028 -0.00033 -0.00330
Sn2 0.00000 0.00090 -0.00081
Sn3 -0.00023 -0.00044 -0.00232
Sn4 0.00030 0.00098 -0.00009

Br20 moved by -0.00187 0.01488 0.00001; energy -225851.509262
Br1 -0.00013 -0.00045 0.00069
Br2 -0.00049 -0.00152 -0.00083
Br3 0.00061 0.00057 -0.00134
Br4 -0.00037 0.00017 -0.00047
Br5 -0.00010 0.00099 0.00042
Br6 -0.00010 0.00023 0.00001
Br7 0.00026 0.00094 0.00036
Br8 0.00026 0.00163 0.00185
Br9 0.00048 0.00223 -0.00003
Br10 -0.00006 0.00006 0.00123
Br11 -0.00026 -0.00059 0.00007
Br12 -0.00053 0.00122 0.00248
Br13 -0.00252 0.00588 0.00420
Br14 -0.00047 0.00020 0.00200
Br15 -0.00119 -0.00061 -0.00129
Br16 0.00034 -0.00114 0.00063
Br17 -0.00034 -0.00015 0.00081
Br18 0.00051 0.00204 0.00314
Br19 -0.00010 0.00023 -0.00292
Br20 0.01003 -0.02009 -0.01842
Br21 0.00015 0.00029 0.00098
Br22 -0.00074 0.00102 -0.00047
Br23 -0.00033 -0.00092 0.00076
Br24 0.00081 0.00078 0.00044
Br25 0.00026 0.00067 -0.00039
Br26 -0.00196 0.00410 0.00213
Br27 0.00038 0.00082 0.00014
Br28 0.00011 0.00007 0.00010
Br29 0.00099 0.00067 -0.00338
Br30 -0.00024 0.00045 -0.00087
Br31 0.00127 0.00167 -0.00126
Br32 0.00014 -0.00027 0.00099
Br33 -0.00003 -0.00026 0.00032
Br34 -0.00056 0.00016 0.00087
Br35 0.00031 -0.00015 0.00026
Br36 0.00015 -0.00059 -0.00101
Br37 -0.00045 0.00076 -0.00056
Br38 -0.00010 -0.00047 0.00069
Br39 0.00020 -0.00044 0.00041
Br40 -0.00007 -0.00011 0.00002
Br41 -0.00020 0.00041 -0.00049
Br42 -0.00017 -0.00005 -0.00007
Br43 0.00054 0.00051 0.00081
Br44 -0.00050 0.00052 -0.00072
Gd1 -0.00043 0.00092 -0.00246
Gd2 0.00033 -0.00072 0.00021
Gd3 0.00036 -0.00127 -0.00115
Gd4 -0.00119 0.00092 -0.00060
Ho1 0.00020 0.00035 0.00275
Ho2 -0.00231 0.00061 0.00836
Ho3 -0.00047 -0.00032 -0.00134
Ho4 0.00008 -0.00090 0.00218
Sc1 -0.00165 0.00359 0.00416
Sc2 -0.00124 -0.00320 -0.00140
Sc3 0.00003 -0.00210 0.00156
Sc4 0.00016 -0.00015 -0.00098
Sn1 0.00031 -0.00034 -0.00198
Sn2 0.00006 0.00087 0.00040
Sn3 -0.00028 -0.00061 -0.00213
Sn4 0.00025 0.00083 0.00012

Br20 moved by 0.00187 -0.01488 -0.00001; energy -225851.509258
Br1 -0.00023 -0.00098 -0.00069
Br2 0.00091 0.00109 0.00162
Br3 0.00043 0.00063 -0.00117
Br4 -0.00031 -0.00025 -0.00015
Br5 0.00001 0.00030 -0.00014
Br6 0.00000 0.00036 -0.00060
Br7 0.00000 -0.00045 0.00035
Br8 -0.00065 -0.00117 -0.00207
Br9 -0.00132 -0.00171 0.00134
Br10 -0.00011 -0.00014 0.00064
Br11 -0.00034 -0.00039 0.00007
Br12 0.00049 -0.00001 -0.00190
Br13 0.00351 -0.00579 -0.00314
Br14 0.00059 -0.00115 -0.00297
Br15 0.00085 0.00131 0.00067
Br16 0.00051 -0.00036 0.00032
Br17 -0.00035 0.00028 -0.00021
Br18 -0.00117 -0.00182 -0.00329
Br19 -0.00099 0.00024 0.00158
Br20 -0.01125 0.02021 0.01983
Br21 0.00014 0.00077 -0.00011
Br22 -0.00057 0.00169 -0.00079
Br23 -0.00054 -0.00092 0.00098
Br24 0.00060 -0.00061 0.00057
Br25 0.00024 0.00024 -0.00169
Br26 0.00130 -0.00365 -0.00302
Br27 0.00028 0.00099 0.00016
Br28 0.00005 -0.00012 -0.00045
Br29 -0.00041 -0.00085 0.00486
Br30 -0.00034 0.00008 -0.00069
Br31 -0.00036 -0.00172 0.00013
Br32 0.00022 -0.00017 0.00044
Br33 0.00008 -0.00089 -0.00016
Br34 -0.00061 -0.00015 0.00067
Br35 0.00036 -0.00078 0.00056
Br36 0.00009 -0.00087 -0.00121
Br37 -0.00059 -0.00058 -0.00041
Br38 -0.00017 -0.00094 0.00059
Br39 0.00021 -0.00073 -0.00035
Br40 -0.00021 -0.00057 0.00019
Br41 -0.00048 -0.00084 -0.00053
Br42 -0.00054 -0.00034 0.00074
Br43 0.00054 0.00021 0.00009
Br44 -0.00056 0.00009 -0.00082
Gd1 -0.00005 0.00071 0.00047
Gd2 0.00034 -0.00031 0.00092
Gd3 0.00087 -0.00133 0.00152
Gd4 -0.00029 -0.00004 -0.00277
Ho1 0.00096 -0.00079 0.00060
Ho2 0.00282 -0.00285 -0.00551
Ho3 -0.00045 0.00018 -0.00069
Ho4 0.00045 0.00147 0.00145
Sc1 0.00232 -0.00214 -0.00665
Sc2 0.00082 0.00104 -0.00080
Sc3 0.00161 0.00198 0.00260
Sc4 0.00053 0.00230 -0.00170
Sn1 0.00031 -0.00196 -0.00114
Sn2 0.00002 -0.00070 0.00149
Sn3 -0.00002 0.00077 -0.00093
Sn4 0.00046 0.00214 0.00129

Br20 moved by -0.00209 -0.00109 0.01481; energy -225851.508585
Br1 -0.00012 0.00025 0.00094
Br2 -0.00646 -0.00587 0.00259
Br3 0.00052 -0.00016 0.00004
Br4 -0.00092 -0.00073 -0.00086
Br5 -0.00019 0.00181 0.00100
Br6 -0.00031 0.00003 0.00150
Br7 0.00039 0.00139 0.00007
Br8 0.00168 0.00639 0.00377
Br9 0.00132 -0.00066 -0.00404
Br10 -0.00012 0.00032 0.00229
Br11 -0.00051 -0.00101 0.00068
Br12 -0.00200 0.00251 0.01111
Br13 -0.00167 0.00819 0.00182
Br14 -0.00216 0.00194 0.01227
Br15 -0.00436 -0.00475 0.00161
Br16 0.00001 -0.00121 0.00134
Br17 -0.00018 -0.00046 0.00371
Br18 0.00232 0.00761 0.00575
Br19 -0.00229 -0.00673 0.00459
Br20 0.04360 -0.01350 -0.10838
Br21 0.00030 0.00006 0.00380
Br22 -0.00106 0.00087 0.00023
Br23 -0.00038 -0.00166 0.00200
Br24 0.00079 0.00130 0.00009
Br25 0.00026 0.00129 0.00000
Br26 -0.00160 0.00683 0.00047
Br27 0.00008 0.00027 0.00081
Br28 0.00004 0.00029 0.00117
Br29 -0.00175 -0.00923 0.00892
Br30 -0.00033 -0.00060 -0.00094
Br31 0.00220 -0.00064 -0.00508
Br32 -0.00010 -0.00057 0.00251
Br33 -0.00013 0.00048 0.00086
Br34 -0.00056 0.00002 0.00103
Br35 -0.00021 -0.00102 -0.00007
Br36 0.00017 -0.00072 -0.00075
Br37 -0.00045 0.00134 -0.00091
Br38 -0.00013 -0.00052 0.00088
Br39 0.00010 -0.00038 0.00154
Br40 -0.00019 -0.00110 -0.00010
Br41 -0.00005 0.00089 -0.00075
Br42 0.00049 -0.00034 -0.00177
Br43 0.00043 0.00054 0.00193
Br44 -0.00055 0.00048 -0.00051
Gd1 -0.00138 -0.00071 -0.00670
Gd2 0.00054 0.00022 -0.00192
Gd3 -0.00076 -0.00280 -0.00547
Gd4 0.00053 0.00739 0.00233
Ho1 0.00197 0.00676 0.00491
Ho2 -0.01489 0.00351 0.03611
Ho3 -0.00019 0.00074 -0.00334
Ho4 -0.00001 -0.00037 0.00340
Sc1 -0.00929 0.00374 0.02243
Sc2 -0.00234 -0.00739 0.00202
Sc3 -0.00085 -0.00616 0.00444
Sc4 0.00010 0.00035 0.00026
Sn1 0.00049 0.00082 -0.00657
Sn2 0.00015 0.00206 -0.00399
Sn3 -0.00025 -0.00146 -0.00363
Sn4 0.00031 0.00004 -0.00145

Br20 moved by 0.00209 0.00109 -0.01481; energy -225851.508565
Br1 -0.00024 -0.00169 -0.00092
Br2 0.00704 0.00551 -0.00176
Br3 0.00052 0.00136 -0.00257
Br4 0.00025 0.00064 0.00024
Br5 0.00010 -0.00052 -0.00072
Br6 0.00022 0.00056 -0.00209
Br7 -0.00013 -0.00090 0.00065
Br8 -0.00203 -0.00586 -0.00396
Br9 -0.00212 0.00131 0.00536
Br10 -0.00005 -0.00041 -0.00043
Br11 -0.00009 0.00002 -0.00055
Br12 0.00199 -0.00131 -0.01071
Br13 0.00257 -0.00803 -0.00060
Br14 0.00225 -0.00286 -0.01307
Br15 0.00392 0.00541 -0.00225
Br16 0.00084 -0.00029 -0.00039
Br17 -0.00051 0.00058 -0.00311
Br18 -0.00304 -0.00751 -0.00597
Br19 0.00118 0.00709 -0.00584
Br20 -0.04467 0.01347 0.10942
Br21 -0.00001 0.00100 -0.00293
Br22 -0.00025 0.00184 -0.00149
Br23 -0.00050 -0.00019 -0.00025
Br24 0.00062 -0.00112 0.00093
Br25 0.00023 -0.00037 -0.00210
Br26 0.00099 -0.00644 -0.00147
Br27 0.00059 0.00155 -0.00051
Br28 0.00012 -0.00033 -0.00152
Br29 0.00235 0.00923 -0.00758
Br30 -0.00025 0.00112 -0.00063
Br31 -0.00132 0.00046 0.00393
Br32 0.00046 0.00014 -0.00107
Br33 0.00019 -0.00161 -0.00070
Br34 -0.00061 0.00000 0.00053
Br35 0.00088 0.00009 0.00090
Br36 0.00007 -0.00074 -0.00148
Br37 -0.00058 -0.00116 -0.00007
Br38 -0.00014 -0.00088 0.00040
Br39 0.00031 -0.00079 -0.00148
Br40 -0.00008 0.00041 0.00031
Br41 -0.00063 -0.00132 -0.00028
Br42 -0.00120 -0.00005 0.00244
Br43 0.00064 0.00018 -0.00104
Br44 -0.00052 0.00014 -0.00103
Gd1 0.00092 0.00236 0.00473
Gd2 0.00014 -0.00123 0.00305
Gd3 0.00196 0.00017 0.00584
Gd4 -0.00202 -0.00650 -0.00577
Ho1 -0.00079 -0.00721 -0.00149
Ho2 0.01373 -0.00495 -0.02975
Ho3 -0.00073 -0.00090 0.00130
Ho4 0.00054 0.00094 0.00025
Sc1 0.01147 -0.00306 -0.02801
Sc2 0.00192 0.00525 -0.00428
Sc3 0.00250 0.00603 -0.00021
Sc4 0.00059 0.00180 -0.00297
Sn1 0.00012 -0.00315 0.00345
Sn2 -0.00007 -0.00187 0.00587
Sn3 -0.00005 0.00163 0.00056
Sn4 0.00041 0.00292 0.00286

Br21 moved by 0.01500 0.00001 -0.00001; energy -225851.508957
Br1 -0.00032 -0.00005 -0.00089
Br2 0.00025 -0.00016 0.00040
Br3 0.00077 0.00105 -0.00068
Br4 -0.00034 0.00002 -0.00029
Br5 0.00409 0.00058 0.00138
Br6 0.01259 0.00306 0.00352
Br7 0.00015 0.00034 0.00031
Br8 -0.00030 0.00033 -0.00027
Br9 -0.00037 0.00030 0.00053
Br10 -0.00010 0.00167 0.00154
Br11 -0.00130 -0.00143 -0.00146
Br12 -0.00134 0.00034 0.00139
Br13 0.00037 -0.00014 0.00062
Br14 -0.00002 -0.00115 -0.00015
Br15 -0.00020 0.00028 -0.00029
Br16 0.00472 -0.00290 -0.00060
Br17 0.00046 -0.00237 0.00138
Br18 -0.00047 -0.00005 -0.00028
Br19 -0.00059 0.00018 -0.00064
Br20 -0.00067 0.00002 0.00081
Br21 -0.06174 -0.00291 -0.00023
Br22 -0.00081 0.00379 -0.00423
Br23 -0.00049 -0.00113 0.00082
Br24 0.00074 0.00021 0.00043
Br25 0.00022 0.00052 -0.00114
Br26 -0.00034 0.00015 -0.00047
Br27 0.00030 0.00094 0.00029
Br28 -0.00001 0.00016 -0.00010
Br29 0.00026 -0.00003 0.00078
Br30 -0.00037 0.00028 -0.00088
Br31 0.00046 -0.00006 -0.00064
Br32 -0.00014 0.00047 0.00117
Br33 0.00010 -0.00026 0.00009
Br34 -0.00057 0.00007 0.00082
Br35 0.00034 -0.00040 0.00039
Br36 0.00015 -0.00066 -0.00110
Br37 -0.00053 0.00014 -0.00051
Br38 -0.00017 -0.00049 0.00066
Br39 0.00009 -0.00027 0.00019
Br40 -0.00012 -0.00029 0.00010
Br41 -0.00034 -0.00017 -0.00053
Br42 -0.00032 -0.00018 0.00025
Br43 0.00055 0.00056 0.00051
Br44 -0.00058 0.00040 -0.00070
Gd1 0.02061 0.01277 -0.01608
Gd2 0.00177 -0.00101 -0.00014
Gd3 0.00159 -0.00253 0.00042
Gd4 -0.00079 0.00034 -0.00161
Ho1 0.00074 -0.00029 0.00150
Ho2 0.00043 -0.00093 0.00142
Ho3 -0.00024 -0.00060 -0.00150
Ho4 0.00030 0.00021 0.00192
Sc1 0.00081 0.00070 -0.00181
Sc2 -0.00034 -0.00096 -0.00044
Sc3 0.00088 -0.00020 0.00220
Sc4 0.00029 0.00086 -0.00129
Sn1 0.00620 -0.00744 -0.00630
Sn2 0.01335 -0.00218 0.02038
Sn3 -0.00012 -0.00058 -0.00159
Sn4 0.00043 0.00109 0.00061

Br21 moved by -0.01500 -0.00001 0.00001; energy -225851.508949
Br1 -0.00003 -0.00139 0.00091
Br2 0.00019 -0.00025 0.00039
Br3 0.00028 0.00017 -0.00181
Br4 -0.00034 -0.00011 -0.00033
Br5 -0.00415 0.00069 -0.00109
Br6 -0.01282 -0.00267 -0.00433
Br7 0.00012 0.00015 0.00040
Br8 -0.00009 0.00013 0.00003
Br9 -0.00045 0.00032 0.00078
Br10 -0.00005 -0.00174 0.00032
Br11 0.00069 0.00048 0.00162
Br12 0.00131 0.00088 -0.00086
Br13 0.00052 0.00036 0.00055
Br14 0.00014 0.00019 -0.00079
Br15 -0.00016 0.00042 -0.00032
Br16 -0.00387 0.00148 0.00165
Br17 -0.00117 0.00253 -0.00080
Br18 -0.00018 0.00027 0.00018
Br19 -0.00050 0.00030 -0.00072
Br20 -0.00052 0.00003 0.00052
Br21 0.06273 0.00464 0.00076
Br22 -0.00051 -0.00105 0.00293
Br23 -0.00039 -0.00072 0.00090
Br24 0.00067 -0.00004 0.00058
Br25 0.00027 0.00039 -0.00094
Br26 -0.00027 0.00021 -0.00049
Br27 0.00037 0.00080 0.00000
Br28 0.00016 -0.00021 -0.00025
Br29 0.00031 -0.00016 0.00076
Br30 -0.00021 0.00024 -0.00068
Br31 0.00042 -0.00008 -0.00049
Br32 0.00050 -0.00089 0.00026
Br33 -0.00005 -0.00088 0.00007
Br34 -0.00060 -0.00005 0.00072
Br35 0.00033 -0.00052 0.00043
Br36 0.00009 -0.00080 -0.00112
Br37 -0.00051 0.00004 -0.00046
Br38 -0.00011 -0.00092 0.00062
Br39 0.00032 -0.00090 -0.00013
Br40 -0.00016 -0.00040 0.00011
Br41 -0.00034 -0.00026 -0.00049
Br42 -0.00039 -0.00020 0.00043
Br43 0.00052 0.00016 0.00039
Br44 -0.00048 0.00021 -0.00084
Gd1 -0.02183 -0.01184 0.01491
Gd2 -0.00112 0.00000 0.00129
Gd3 -0.00035 -0.00007 -0.00004
Gd4 -0.00070 0.00053 -0.00175
Ho1 0.00043 -0.00014 0.00184
Ho2 0.00000 -0.00119 0.00156
Ho3 -0.00065 0.00046 -0.00055
Ho4 0.00023 0.00036 0.00171
Sc1 -0.00006 0.00061 -0.00084
Sc2 -0.00009 -0.00118 -0.00177
Sc3 0.00077 0.00008 0.00196
Sc4 0.00039 0.00130 -0.00140
Sn1 -0.00555 0.00522 0.00324
Sn2 -0.01320 0.00237 -0.01888
Sn3 -0.00018 0.00077 -0.00146
Sn4 0.00029 0.00188 0.00080

Br21 moved by -0.00187 0.01488 0.00001; energy -225851.509112
Br1 -0.00017 -0.00004 -0.00134
Br2 0.00009 -0.00085 0.00032
Br3 0.00011 -0.00037 -0.00140
Br4 -0.00035 -0.00006 -0.00034
Br5 0.00052 0.00459 -0.00060
Br6 0.00133 0.00071 0.00297
Br7 0.00014 0.00080 0.00019
Br8 -0.00023 0.00029 -0.00023
Br9 -0.00026 0.00026 0.00026
Br10 0.00373 0.00746 0.00139
Br11 0.00095 0.00087 0.00474
Br12 0.00021 -0.00081 -0.00257
Br13 0.00041 -0.00008 0.00042
Br14 0.00008 -0.00020 -0.00117
Br15 -0.00023 0.00012 -0.00036
Br16 -0.00032 -0.00462 0.00126
Br17 -0.00294 0.00506 -0.00259
Br18 -0.00038 -0.00010 -0.00041
Br19 -0.00062 -0.00001 -0.00079
Br20 -0.00040 -0.00019 0.00019
Br21 0.00445 -0.04149 0.00597
Br22 -0.00025 0.00205 -0.00281
Br23 0.00029 -0.00001 0.00227
Br24 0.00081 0.00059 0.00040
Br25 0.00028 0.00071 -0.00125
Br26 -0.00030 0.00020 -0.00054
Br27 -0.00116 0.00992 0.00034
Br28 0.00038 0.00052 -0.00054
Br29 0.00046 -0.00091 0.00139
Br30 -0.00011 0.00031 -0.00056
Br31 0.00033 0.00000 -0.00024
Br32 -0.00007 -0.00011 0.00084
Br33 -0.00005 0.00019 0.00006
Br34 -0.00063 0.00077 0.00100
Br35 0.00040 -0.00005 0.00050
Br36 0.00022 -0.00046 -0.00073
Br37 -0.00047 0.00034 -0.00048
Br38 0.00072 0.00128 0.00058
Br39 0.00052 0.00008 0.00033
Br40 0.00009 0.00006 0.00030
Br41 -0.00027 0.00003 -0.00049
Br42 -0.00042 -0.00006 0.00054
Br43 0.00077 0.00143 0.00021
Br44 -0.00031 0.00118 -0.00060
Gd1 0.00188 0.00773 -0.00485
Gd2 -0.00055 -0.00153 -0.00192
Gd3 -0.00036 -0.00220 0.00135
Gd4 -0.00064 0.00050 -0.00342
Ho1 0.00049 0.00028 0.00189
Ho2 0.00007 -0.00067 0.00232
Ho3 -0.00267 -0.00323 -0.00021
Ho4 0.00021 -0.00018 0.00143
Sc1 -0.00021 0.00252 0.00003
Sc2 -0.00061 -0.00134 0.00033
Sc3 0.00081 -0.00042 0.00209
Sc4 0.00018 -0.00021 -0.00165
Sn1 -0.00093 0.00573 0.00415
Sn2 -0.00302 0.00810 -0.00773
Sn3 -0.00193 -0.00399 -0.00094
Sn4 -0.00007 -0.00048 0.00073

Br21 moved by 0.00187 -0.01488 -0.00001; energy -225851.509099
Br1 -0.00019 -0.00138 0.00134
Br2 0.00036 0.00043 0.00047
Br3 0.00094 0.00160 -0.00108
Br4 -0.00032 -0.00002 -0.00028
Br5 -0.00055 -0.00334 0.00092
Br6 -0.00137 -0.00006 -0.00354
Br7 0.00012 -0.00030 0.00052
Br8 -0.00016 0.00017 0.00000
Br9 -0.00056 0.00036 0.00106
Br10 -0.00401 -0.00777 0.00047
Br11 -0.00154 -0.00189 -0.00470
Br12 -0.00025 0.00203 0.00310
Br13 0.00048 0.00029 0.00075
Br14 0.00003 -0.00078 0.00023
Br15 -0.00012 0.00058 -0.00025
Br16 0.00114 0.00309 -0.00032
Br17 0.00213 -0.00476 0.00310
Br18 -0.00027 0.00032 0.00030
Br19 -0.00047 0.00048 -0.00056
Br20 -0.00080 0.00024 0.00115
Br21 -0.00364 0.04202 -0.00548
Br22 -0.00106 0.00064 0.00151
Br23 -0.00116 -0.00182 -0.00052
Br24 0.00061 -0.00041 0.00061
Br25 0.00022 0.00020 -0.00084
Br26 -0.00031 0.00016 -0.00041
Br27 0.00179 -0.00797 -0.00004
Br28 -0.00022 -0.00057 0.00018
Br29 0.00012 0.00071 0.00017
Br30 -0.00047 0.00022 -0.00100
Br31 0.00055 -0.00013 -0.00088
Br32 0.00043 -0.00030 0.00059
Br33 0.00010 -0.00134 0.00010
Br34 -0.00054 -0.00075 0.00056
Br35 0.00027 -0.00087 0.00032
Br36 0.00002 -0.00100 -0.00149
Br37 -0.00057 -0.00016 -0.00049
Br38 -0.00099 -0.00268 0.00070
Br39 -0.00012 -0.00124 -0.00028
Br40 -0.00037 -0.00073 -0.00008
Br41 -0.00040 -0.00045 -0.00053
Br42 -0.00030 -0.00033 0.00014
Br43 0.00030 -0.00070 0.00068
Br44 -0.00075 -0.00056 -0.00095
Gd1 -0.00252 -0.00610 0.00305
Gd2 0.00122 0.00045 0.00306
Gd3 0.00158 -0.00036 -0.00095
Gd4 -0.00085 0.00037 0.00003
Ho1 0.00069 -0.00071 0.00143
Ho2 0.00037 -0.00145 0.00064
Ho3 0.00172 0.00307 -0.00181
Ho4 0.00032 0.00074 0.00220
Sc1 0.00096 -0.00118 -0.00268
Sc2 0.00019 -0.00081 -0.00253
Sc3 0.00084 0.00031 0.00207
Sc4 0.00050 0.00234 -0.00105
Sn1 0.00133 -0.00753 -0.00684
Sn2 0.00310 -0.00796 0.00955
Sn3 0.00165 0.00414 -0.00212
Sn4 0.00079 0.00344 0.00069

Br21 moved by -0.00209 -0.00109 0.01481; energy -225851.508878
Br1 -0.00021 -0.00181 0.00166
Br2 0.00057 0.00039 0.00096
Br3 0.00216 0.00401 0.00218
Br4 -0.00006 0.00053 0.00030
Br5 -0.00296 -0.00446 -0.00006
Br6 -0.00033 0.00247 -0.00243
Br7 0.00012 -0.00004 0.00068
Br8 -0.00020 -0.00043 0.00045
Br9 -0.00133 0.00059 0.00308
Br10 -0.00042 -0.00181 -0.00201
Br11 0.00080 0.00496 0.00398
Br12 -0.00226 0.00250 0.01663
Br13 0.00046 -0.00050 0.00120
Br14 -0.00043 -0.00412 0.00285
Br15 -0.00001 0.00021 0.00029
Br16 0.00011 0.00122 0.00160
Br17 0.00082 -0.00261 -0.00204
Br18 -0.00038 -0.00028 0.00053
Br19 -0.00016 0.00007 0.00040
Br20 -0.00183 0.00043 0.00389
Br21 0.00939 0.00985 -0.07145
Br22 -0.00208 -0.00327 0.00269
Br23 -0.00021 -0.00037 0.00130
Br24 0.00075 -0.00022 0.00087
Br25 0.00002 -0.00010 -0.00080
Br26 -0.00031 -0.00041 0.00012
Br27 -0.00060 0.00677 0.00017
Br28 0.00017 -0.00053 -0.00146
Br29 0.00039 0.00039 0.00147
Br30 -0.00007 0.00086 -0.00022
Br31 -0.00018 0.00012 0.00105
Br32 0.00070 -0.00055 -0.00119
Br33 0.00002 -0.00142 -0.00023
Br34 -0.00071 0.00010 0.00112
Br35 0.00048 -0.00036 0.00071
Br36 0.00009 -0.00009 -0.00099
Br37 -0.00042 0.00007 -0.00025
Br38 0.00002 -0.00066 0.00044
Br39 0.00039 -0.00030 -0.00173
Br40 -0.00004 -0.00016 0.00038
Br41 -0.00038 -0.00018 -0.00033
Br42 -0.00092 -0.00001 0.00178
Br43 0.00061 0.00007 -0.00105
Br44 -0.00044 0.00085 -0.00113
Gd1 -0.01090 -0.00549 0.01732
Gd2 -0.00094 -0.00431 0.00425
Gd3 0.00086 0.00282 0.00292
Gd4 -0.00073 -0.00058 -0.00382
Ho1 0.00121 -0.00122 -0.00312
Ho2 0.00125 -0.00049 -0.00346
Ho3 -0.00203 -0.00068 0.00106
Ho4 0.00031 -0.00059 0.00032
Sc1 0.00203 -0.00008 -0.00610
Sc2 0.00064 -0.00033 -0.00402
Sc3 0.00116 0.00071 0.00061
Sc4 0.00052 0.00117 -0.00286
Sn1 -0.00175 -0.00355 0.00736
Sn2 0.00746 -0.00372 0.02111
Sn3 -0.00041 0.00271 0.00055
Sn4 0.00019 0.00188 0.00248

Br21 moved by 0.00209 0.00109 -0.01481; energy -225851.508864
Br1 -0.00015 0.00038 -0.00166
Br2 -0.00012 -0.00079 -0.00018
Br3 -0.00114 -0.00285 -0.00471
Br4 -0.00062 -0.00063 -0.00093
Br5 0.00283 0.00571 0.00035
Br6 0.00031 -0.00186 0.00190
Br7 0.00014 0.00053 0.00002
Br8 -0.00018 0.00090 -0.00069
Br9 0.00052 0.00002 -0.00179
Br10 0.00028 0.00178 0.00387
Br11 -0.00142 -0.00607 -0.00398
Br12 0.00217 -0.00126 -0.01546
Br13 0.00042 0.00071 -0.00004
Br14 0.00056 0.00321 -0.00383
Br15 -0.00035 0.00048 -0.00091
Br16 0.00071 -0.00267 -0.00065
Br17 -0.00151 0.00272 0.00269
Br18 -0.00027 0.00050 -0.00065
Br19 -0.00093 0.00041 -0.00177
Br20 0.00064 -0.00038 -0.00257
Br21 -0.00738 -0.00872 0.07304
Br22 0.00080 0.00610 -0.00409
Br23 -0.00067 -0.00149 0.00041
Br24 0.00066 0.00039 0.00014
Br25 0.00048 0.00102 -0.00127
Br26 -0.00029 0.00079 -0.00108
Br27 0.00126 -0.00502 0.00013
Br28 -0.00001 0.00048 0.00112
Br29 0.00018 -0.00057 0.00007
Br30 -0.00051 -0.00035 -0.00135
Br31 0.00107 -0.00026 -0.00219
Br32 -0.00034 0.00010 0.00264
Br33 0.00004 0.00029 0.00040
Br34 -0.00046 -0.00009 0.00042
Br35 0.00019 -0.00057 0.00011
Br36 0.00015 -0.00137 -0.00122
Br37 -0.00061 0.00011 -0.00073
Br38 -0.00028 -0.00075 0.00084
Br39 0.00002 -0.00087 0.00180
Br40 -0.00024 -0.00052 -0.00018
Br41 -0.00030 -0.00024 -0.00068
Br42 0.00021 -0.00038 -0.00112
Br43 0.00046 0.00065 0.00196
Br44 -0.00063 -0.00024 -0.00040
Gd1 0.00956 0.00650 -0.01873
Gd2 0.00162 0.00329 -0.00318
Gd3 0.00038 -0.00544 -0.00260
Gd4 -0.00077 0.00145 0.00049
Ho1 -0.00004 0.00081 0.00650
Ho2 -0.00083 -0.00165 0.00649
Ho3 0.00113 0.00055 -0.00310
Ho4 0.00021 0.00118 0.00332
Sc1 -0.00127 0.00139 0.00348
Sc2 -0.00107 -0.00181 0.00185
Sc3 0.00049 -0.00084 0.00356
Sc4 0.00016 0.00098 0.00019
Sn1 0.00224 0.00151 -0.01042
Sn2 -0.00814 0.00418 -0.02091
Sn3 0.00010 -0.00254 -0.00360
Sn4 0.00053 0.00108 -0.00109

Br22 moved by 0.01500 0.00001 -0.00001; energy -225851.508889
Br1 -0.00016 -0.00066 -0.00025
Br2 0.00019 -0.00026 0.00034
Br3 0.00209 0.00137 0.00071
Br4 -0.00040 -0.00002 -0.00019
Br5 0.00000 0.00113 -0.00033
Br6 0.00489 0.00489 -0.00420
Br7 0.00010 0.00031 0.00027
Br8 -0.00083 0.00107 -0.00061
Br9 -0.00036 0.00025 0.00050
Br10 -0.00006 0.00004 0.00085
Br11 -0.00232 0.00058 0.00063
Br12 -0.00003 0.00044 0.00000
Br13 0.00042 0.00004 0.00053
Br14 0.00668 -0.00105 0.00180
Br15 -0.00028 0.00019 -0.00021
Br16 0.00031 -0.00115 0.00024
Br17 0.00355 -0.00006 0.00070
Br18 -0.00036 0.00005 -0.00015
Br19 -0.00086 0.00035 -0.00007
Br20 -0.00046 -0.00004 0.00026
Br21 0.00001 0.00093 -0.00102
Br22 -0.06982 0.01396 0.00495
Br23 -0.00045 -0.00091 0.00094
Br24 0.00071 0.00013 0.00047
Br25 0.00013 0.00009 0.00004
Br26 -0.00047 0.00029 -0.00046
Br27 0.00028 0.00086 0.00010
Br28 0.00019 -0.00159 -0.00171
Br29 0.00027 -0.00014 0.00071
Br30 -0.00026 0.00015 -0.00075
Br31 0.00051 0.00000 -0.00086
Br32 -0.00066 0.00047 0.00112
Br33 -0.00074 0.00365 0.00052
Br34 -0.00057 0.00009 0.00072
Br35 0.00034 -0.00037 0.00038
Br36 0.00011 -0.00039 -0.00088
Br37 -0.00055 0.00032 -0.00048
Br38 -0.00021 -0.00050 0.00050
Br39 0.00017 0.00022 0.00019
Br40 -0.00013 -0.00026 0.00006
Br41 -0.00033 0.00002 -0.00051
Br42 -0.00035 -0.00017 0.00031
Br43 0.00048 0.00057 0.00055
Br44 -0.00065 0.00067 -0.00074
Gd1 0.00052 0.00097 0.00073
Gd2 0.00090 -0.00228 -0.00046
Gd3 0.02279 -0.03076 -0.00270
Gd4 -0.00078 0.00040 -0.00146
Ho1 0.00141 0.00050 0.00111
Ho2 0.00152 -0.00117 0.00198
Ho3 0.00007 -0.00098 -0.00085
Ho4 0.00034 0.00000 0.00162
Sc1 0.00029 0.00088 -0.00084
Sc2 -0.00026 -0.00101 -0.00073
Sc3 0.00146 -0.00134 0.00195
Sc4 0.00033 0.00089 -0.00121
Sn1 0.00104 -0.00038 -0.00173
Sn2 0.02891 0.00935 -0.00092
Sn3 -0.00009 -0.00054 -0.00142
Sn4 0.00145 -0.00008 -0.00008

Br22 moved by -0.01500 -0.00001 0.00001; energy -225851.508900
Br1 -0.00019 -0.00077 0.00025
Br2 0.00025 -0.00015 0.00045
Br3 -0.00104 -0.00020 -0.00325
Br4 -0.00028 -0.00007 -0.00043
Br5 -0.00009 0.00016 0.00062
Br6 -0.00501 -0.00436 0.00367
Br7 0.00017 0.00018 0.00044
Br8 0.00045 -0.00063 0.00040
Br9 -0.00045 0.00037 0.00081
Br10 -0.00010 -0.00013 0.00102
Br11 0.00176 -0.00157 -0.00051
Br12 0.00000 0.00078 0.00056
Br13 0.00047 0.00018 0.00063
Br14 -0.00661 0.00021 -0.00291
Br15 -0.00008 0.00050 -0.00041
Br16 0.00054 -0.00034 0.00070
Br17 -0.00421 0.00025 -0.00001
Br18 -0.00029 0.00017 0.00004
Br19 -0.00021 0.00014 -0.00128
Br20 -0.00073 0.00009 0.00106
Br21 0.00031 0.00014 0.00189
Br22 0.07030 -0.01119 -0.00656
Br23 -0.00042 -0.00093 0.00079
Br24 0.00070 0.00005 0.00054
Br25 0.00037 0.00081 -0.00211
Br26 -0.00013 0.00007 -0.00049
Br27 0.00039 0.00095 0.00019
Br28 -0.00004 0.00152 0.00134
Br29 0.00030 -0.00005 0.00083
Br30 -0.00032 0.00037 -0.00082
Br31 0.00037 -0.00014 -0.00027
Br32 0.00104 -0.00096 0.00025
Br33 0.00077 -0.00478 -0.00036
Br34 -0.00060 -0.00007 0.00082
Br35 0.00033 -0.00056 0.00044
Br36 0.00013 -0.00108 -0.00134
Br37 -0.00048 -0.00015 -0.00049
Br38 -0.00005 -0.00091 0.00078
Br39 0.00024 -0.00139 -0.00013
Br40 -0.00015 -0.00042 0.00015
Br41 -0.00035 -0.00045 -0.00051
Br42 -0.00036 -0.00022 0.00036
Br43 0.00059 0.00015 0.00034
Br44 -0.00042 -0.00007 -0.00080
Gd1 -0.00102 0.00065 -0.00273
Gd2 -0.00024 0.00129 0.00158
Gd3 -0.02177 0.02910 0.00319
Gd4 -0.00071 0.00047 -0.00190
Ho1 -0.00026 -0.00093 0.00226
Ho2 -0.00113 -0.00095 0.00102
Ho3 -0.00100 0.00085 -0.00118
Ho4 0.00019 0.00058 0.00202
Sc1 0.00045 0.00044 -0.00179
Sc2 -0.00017 -0.00114 -0.00146
Sc3 0.00018 0.00123 0.00221
Sc4 0.00035 0.00126 -0.00148
Sn1 -0.00044 -0.00193 -0.00140
Sn2 -0.03039 -0.01021 0.00310
Sn3 -0.00020 0.00072 -0.00165
Sn4 -0.00072 0.00306 0.00148

Br22 moved by -0.00187 0.01488 0.00001; energy -225851.508931
Br1 -0.00016 -0.00036 -0.00039
Br2 0.00011 -0.00064 0.00033
Br3 0.00043 0.00326 0.00172
Br4 -0.00013 0.00077 -0.00007
Br5 0.00024 0.00202 -0.00031
Br6 0.00244 0.00672 -0.00511
Br7 0.00019 0.00066 0.00034
Br8 -0.00084 0.00111 -0.00313
Br9 -0.00066 0.00047 0.00143
Br10 -0.00012 0.00107 0.00034
Br11 0.00108 0.00065 -0.00001
Br12 -0.00004 0.00009 -0.00055
Br13 0.00044 -0.00001 0.00056
Br14 -0.00358 -0.00214 -0.00358
Br15 -0.00029 -0.00068 -0.00029
Br16 0.00004 -0.00214 0.00032
Br17 -0.00293 -0.00403 0.00162
Br18 -0.00039 0.00001 -0.00018
Br19 0.00076 0.00005 0.00142
Br20 -0.00044 -0.00028 0.00022
Br21 0.00255 0.00148 -0.00366
Br22 0.02158 -0.06492 -0.00499
Br23 -0.00057 -0.00123 0.00161
Br24 0.00078 0.00048 0.00051
Br25 0.00049 0.00234 -0.00461
Br26 -0.00048 -0.00039 -0.00069
Br27 0.00024 -0.00016 0.00029
Br28 0.00008 0.00477 0.00486
Br29 0.00022 -0.00054 0.00075
Br30 -0.00016 0.00107 -0.00047
Br31 0.00074 -0.00007 -0.00143
Br32 -0.00079 0.00298 0.00754
Br33 0.00245 0.00770 0.00028
Br34 -0.00047 0.00041 0.00115
Br35 0.00032 -0.00025 0.00039
Br36 0.00031 0.00039 -0.00086
Br37 -0.00037 0.00103 -0.00078
Br38 0.00009 0.00070 0.00111
Br39 0.00043 0.00129 0.00015
Br40 -0.00006 -0.00017 0.00015
Br41 -0.00025 0.00063 -0.00079
Br42 -0.00040 0.00000 0.00047
Br43 0.00064 0.00122 0.00104
Br44 -0.00015 0.00263 -0.00080
Gd1 -0.00045 0.00020 0.00280
Gd2 0.00019 -0.00646 -0.00005
Gd3 -0.02286 0.03944 0.00127
Gd4 -0.00069 0.00083 -0.00154
Ho1 0.00078 -0.00064 -0.00128
Ho2 0.00014 0.00264 0.00271
Ho3 -0.00041 -0.00122 -0.00384
Ho4 -0.00003 -0.00201 0.00159
Sc1 0.00025 0.00146 -0.00062
Sc2 -0.00019 -0.00147 -0.00115
Sc3 0.00038 -0.00078 0.00463
Sc4 0.00033 0.00026 -0.00162
Sn1 0.00119 0.00300 -0.00194
Sn2 -0.00111 0.00407 0.00445
Sn3 -0.00072 -0.00280 -0.00152
Sn4 -0.00016 -0.00449 0.00021

Br22 moved by 0.00187 -0.01488 -0.00001; energy -225851.508902
Br1 -0.00020 -0.00106 0.00039
Br2 0.00034 0.00022 0.00046
Br3 0.00064 -0.00207 -0.00423
Br4 -0.00054 -0.00085 -0.00055
Br5 -0.00033 -0.00071 0.00059
Br6 -0.00246 -0.00612 0.00453
Br7 0.00007 -0.00016 0.00037
Br8 0.00045 -0.00065 0.00285
Br9 -0.00016 0.00015 -0.00012
Br10 -0.00004 -0.00115 0.00152
Br11 -0.00176 -0.00168 0.00015
Br12 0.00001 0.00113 0.00110
Br13 0.00045 0.00023 0.00060
Br14 0.00368 0.00115 0.00260
Br15 -0.00007 0.00137 -0.00032
Br16 0.00081 0.00064 0.00062
Br17 0.00222 0.00413 -0.00100
Br18 -0.00026 0.00021 0.00007
Br19 -0.00186 0.00043 -0.00279
Br20 -0.00074 0.00033 0.00110
Br21 -0.00228 -0.00043 0.00456
Br22 -0.02095 0.06501 0.00330
Br23 -0.00031 -0.00062 0.00013
Br24 0.00063 -0.00029 0.00050
Br25 0.00002 -0.00141 0.00247
Br26 -0.00012 0.00075 -0.00027
Br27 0.00043 0.00196 0.00001
Br28 0.00009 -0.00474 -0.00513
Br29 0.00035 0.00034 0.00080
Br30 -0.00042 -0.00055 -0.00109
Br31 0.00015 -0.00007 0.00029
Br32 0.00114 -0.00339 -0.00602
Br33 -0.00233 -0.00864 -0.00012
Br34 -0.00069 -0.00039 0.00040
Br35 0.00035 -0.00067 0.00044
Br36 -0.00007 -0.00184 -0.00136
Br37 -0.00067 -0.00084 -0.00020
Br38 -0.00036 -0.00210 0.00017
Br39 -0.00003 -0.00244 -0.00009
Br40 -0.00022 -0.00051 0.00006
Br41 -0.00043 -0.00105 -0.00023
Br42 -0.00031 -0.00038 0.00020
Br43 0.00043 -0.00050 -0.00013
Br44 -0.00092 -0.00200 -0.00074
Gd1 -0.00003 0.00141 -0.00476
Gd2 0.00050 0.00538 0.00116
Gd3 0.02234 -0.03939 -0.00059
Gd4 -0.00079 0.00004 -0.00182
Ho1 0.00039 0.00021 0.00462
Ho2 0.00028 -0.00474 0.00027
Ho3 -0.00052 0.00109 0.00177
Ho4 0.00055 0.00257 0.00205
Sc1 0.00050 -0.00014 -0.00201
Sc2 -0.00024 -0.00069 -0.00104
Sc3 0.00125 0.00068 -0.00044
Sc4 0.00036 0.00188 -0.00108
Sn1 -0.00057 -0.00529 -0.00116
Sn2 0.00097 -0.00412 -0.00251
Sn3 0.00042 0.00294 -0.00154
Sn4 0.00087 0.00741 0.00119

Br22 moved by -0.00209 -0.00109 0.01481; energy -225851.509225
Br1 -0.00021 -0.00082 0.00037
Br2 0.00027 -0.00019 0.00055
Br3 -0.00023 0.00036 -0.00246
Br4 -0.00023 0.00004 -0.00036
Br5 -0.00025 0.00030 0.00020
Br6 -0.00072 -0.00161 0.00090
Br7 0.00016 0.00023 0.00047
Br8 0.00066 -0.00286 0.00345
Br9 -0.00054 0.00043 0.00112
Br10 -0.00011 -0.00032 0.00082
Br11 0.00030 -0.00111 -0.00001
Br12 -0.00006 0.00070 0.00092
Br13 0.00047 0.00012 0.00071
Br14 0.00227 -0.00175 0.00083
Br15 0.00004 0.00069 -0.00036
Br16 0.00025 -0.00077 0.00050
Br17 -0.00179 0.00096 0.00114
Br18 -0.00030 0.00012 0.00013
Br19 0.00108 0.00199 0.00163
Br20 -0.00092 0.00018 0.00158
Br21 -0.00359 -0.00226 0.00373
Br22 0.01384 0.00093 -0.02366
Br23 -0.00052 -0.00096 0.00146
Br24 0.00072 0.00008 0.00059
Br25 0.00040 0.00069 -0.00221
Br26 -0.00020 -0.00006 -0.00038
Br27 0.00025 0.00120 0.00024
Br28 0.00026 -0.00094 -0.00104
Br29 0.00032 -0.00011 0.00096
Br30 -0.00030 0.00037 -0.00086
Br31 0.00017 -0.00017 0.00031
Br32 -0.00098 0.00543 0.00608
Br33 0.00021 -0.00244 -0.00039
Br34 -0.00057 0.00007 0.00105
Br35 0.00037 -0.00052 0.00054
Br36 0.00011 -0.00094 -0.00138
Br37 -0.00047 -0.00029 -0.00045
Br38 -0.00028 -0.00044 0.00056
Br39 0.00021 -0.00094 -0.00018
Br40 -0.00013 -0.00037 0.00025
Br41 -0.00043 -0.00052 -0.00055
Br42 -0.00045 -0.00019 0.00058
Br43 0.00061 0.00048 0.00004
Br44 -0.00052 0.00002 -0.00085
Gd1 0.00025 0.00147 -0.00177
Gd2 0.00031 0.00038 0.00129
Gd3 -0.00373 0.00471 0.00605
Gd4 -0.00049 0.00038 -0.00280
Ho1 -0.00037 -0.00120 0.00212
Ho2 -0.00052 -0.00153 -0.00043
Ho3 -0.00006 -0.00140 -0.00101
Ho4 0.00028 0.00059 0.00190
Sc1 0.00061 0.00050 -0.00246
Sc2 -0.00008 -0.00112 -0.00178
Sc3 0.00011 0.00199 0.00205
Sc4 0.00040 0.00112 -0.00185
Sn1 0.00080 -0.00145 -0.00252
Sn2 -0.00663 -0.00216 0.00473
Sn3 -0.00015 0.00043 -0.00152
Sn4 0.00011 0.00248 0.00141

Br22 moved by 0.00209 0.00109 -0.01481; energy -225851.509244
Br1 -0.00014 -0.00061 -0.00037
Br2 0.00018 -0.00023 0.00024
Br3 0.00128 0.00083 -0.00004
Br4 -0.00044 -0.00013 -0.00026
Br5 0.00016 0.00100 0.00008
Br6 0.00065 0.00223 -0.00151
Br7 0.00010 0.00026 0.00024
Br8 -0.00106 0.00342 -0.00381
Br9 -0.00027 0.00018 0.00018
Br10 -0.00006 0.00024 0.00104
Br11 -0.00091 0.00013 0.00014
Br12 0.00003 0.00052 -0.00036
Br13 0.00041 0.00010 0.00045
Br14 -0.00213 0.00083 -0.00178
Br15 -0.00040 0.00000 -0.00026
Br16 0.00059 -0.00073 0.00044
Br17 0.00106 -0.00080 -0.00052
Br18 -0.00036 0.00010 -0.00024
Br19 -0.00222 -0.00158 -0.00306
Br20 -0.00027 -0.00013 -0.00027
Br21 0.00378 0.00320 -0.00270
Br22 -0.01518 0.00195 0.02248
Br23 -0.00035 -0.00089 0.00027
Br24 0.00069 0.00010 0.00042
Br25 0.00010 0.00022 0.00014
Br26 -0.00041 0.00043 -0.00058
Br27 0.00041 0.00061 0.00005
Br28 -0.00010 0.00086 0.00066
Br29 0.00025 -0.00008 0.00058
Br30 -0.00028 0.00015 -0.00070
Br31 0.00072 0.00003 -0.00145
Br32 0.00133 -0.00572 -0.00452
Br33 -0.00017 0.00128 0.00056
Br34 -0.00060 -0.00006 0.00049
Br35 0.00030 -0.00040 0.00028
Br36 0.00013 -0.00052 -0.00084
Br37 -0.00056 0.00047 -0.00052
Br38 0.00001 -0.00096 0.00072
Br39 0.00020 -0.00023 0.00024
Br40 -0.00015 -0.00031 -0.00004
Br41 -0.00025 0.00010 -0.00047
Br42 -0.00026 -0.00020 0.00009
Br43 0.00046 0.00024 0.00086
Br44 -0.00055 0.00059 -0.00069
Gd1 -0.00071 0.00016 -0.00020
Gd2 0.00037 -0.00141 -0.00019
Gd3 0.00511 -0.00752 -0.00576
Gd4 -0.00100 0.00049 -0.00056
Ho1 0.00155 0.00080 0.00123
Ho2 0.00096 -0.00059 0.00345
Ho3 -0.00085 0.00125 -0.00101
Ho4 0.00025 -0.00002 0.00173
Sc1 0.00014 0.00082 -0.00016
Sc2 -0.00035 -0.00103 -0.00040
Sc3 0.00155 -0.00214 0.00211
Sc4 0.00029 0.00102 -0.00084
Sn1 -0.00018 -0.00086 -0.00060
Sn2 0.00670 0.00228 -0.00293
Sn3 -0.00015 -0.00026 -0.00154
Sn4 0.00061 0.00049 -0.00001

Br23 moved by 0.01500 0.00001 -0.00001; energy -225851.509076
Br1 -0.00024 -0.00072 0.00004
Br2 -0.00019 0.00013 0.00082
Br3 0.00053 0.00062 -0.00126
Br4 -0.00033 -0.00006 -0.00029
Br5 -0.00009 0.00083 0.00016
Br6 -0.00004 0.00031 -0.00037
Br7 0.00001 0.00042 0.00048
Br8 -0.00018 0.00036 -0.00022
Br9 -0.00044 0.00033 0.00077
Br10 -0.00001 0.00002 0.00081
Br11 -0.00029 -0.00038 0.00008
Br12 -0.00018 0.00042 0.00043
Br13 0.00045 0.00014 0.00062
Br14 -0.00002 -0.00050 -0.00048
Br15 -0.00015 0.00040 -0.00029
Br16 0.00214 -0.00068 -0.00004
Br17 -0.00011 -0.00031 0.00198
Br18 -0.00037 0.00021 -0.00002
Br19 -0.00054 0.00030 -0.00069
Br20 -0.00069 0.00012 0.00071
Br21 0.00010 0.00125 0.00072
Br22 -0.00067 0.00122 -0.00073
Br23 -0.04542 0.00577 0.01881
Br24 0.00076 0.00011 0.00062
Br25 0.00033 0.00052 -0.00140
Br26 -0.00018 0.00031 -0.00053
Br27 0.01149 0.00040 0.00331
Br28 0.00006 0.00016 -0.00024
Br29 0.00410 0.00095 0.00043
Br30 -0.00029 0.00023 -0.00079
Br31 0.00230 -0.00067 -0.00374
Br32 -0.00135 -0.00022 -0.00176
Br33 0.00012 -0.00054 -0.00004
Br34 -0.00070 0.00475 0.00194
Br35 -0.00024 0.00102 0.00275
Br36 0.00012 -0.00075 -0.00118
Br37 -0.00044 -0.00012 -0.00050
Br38 -0.00022 -0.00062 0.00072
Br39 0.00017 -0.00058 -0.00022
Br40 0.00057 -0.00378 -0.00199
Br41 -0.00040 -0.00036 -0.00059
Br42 -0.00061 -0.00017 0.00048
Br43 0.00039 0.00027 0.00039
Br44 -0.00054 0.00029 -0.00080
Gd1 -0.00023 0.00075 -0.00071
Gd2 0.00028 -0.00058 0.00071
Gd3 0.00140 -0.00124 0.00098
Gd4 0.01389 -0.00149 -0.03045
Ho1 0.00058 -0.00025 0.00160
Ho2 0.00015 -0.00131 0.00152
Ho3 0.00631 -0.00919 0.00606
Ho4 0.00027 0.00050 0.00180
Sc1 0.00102 0.00017 -0.00159
Sc2 -0.00020 -0.00119 -0.00129
Sc3 0.00036 0.00015 0.00326
Sc4 0.00244 0.00097 -0.00230
Sn1 0.00438 0.00020 0.00083
Sn2 0.00012 -0.00013 0.00080
Sn3 0.00012 -0.00029 -0.00098
Sn4 0.00039 0.00152 0.00084

Br23 moved by -0.01500 -0.00001 0.00001; energy -225851.509089
Br1 -0.00011 -0.00072 -0.00004
Br2 0.00063 -0.00054 -0.00004
Br3 0.00051 0.00058 -0.00125
Br4 -0.00035 -0.00003 -0.00033
Br5 -0.00001 0.00047 0.00012
Br6 -0.00005 0.00028 -0.00022
Br7 0.00026 0.00007 0.00023
Br8 -0.00021 0.00011 -0.00003
Br9 -0.00037 0.00029 0.00053
Br10 -0.00016 -0.00011 0.00105
Br11 -0.00031 -0.00061 0.00006
Br12 0.00015 0.00080 0.00012
Br13 0.00043 0.00008 0.00054
Br14 0.00014 -0.00045 -0.00048
Br15 -0.00020 0.00030 -0.00032
Br16 -0.00128 -0.00084 0.00098
Br17 -0.00058 0.00044 -0.00139
Br18 -0.00029 0.00001 -0.00009
Br19 -0.00055 0.00018 -0.00067
Br20 -0.00050 -0.00007 0.00061
Br21 0.00020 -0.00020 0.00015
Br22 -0.00064 0.00149 -0.00053
Br23 0.04456 -0.00765 -0.01738
Br24 0.00065 0.00007 0.00039
Br25 0.00016 0.00039 -0.00069
Br26 -0.00043 0.00006 -0.00043
Br27 -0.01088 0.00153 -0.00322
Br28 0.00010 -0.00020 -0.00010
Br29 -0.00352 -0.00122 0.00120
Br30 -0.00029 0.00029 -0.00078
Br31 -0.00140 0.00053 0.00256
Br32 0.00170 -0.00021 0.00328
Br33 -0.00006 -0.00060 0.00020
Br34 -0.00050 -0.00474 -0.00039
Br35 0.00090 -0.00193 -0.00192
Br36 0.00012 -0.00072 -0.00104
Br37 -0.00060 0.00030 -0.00047
Br38 -0.00004 -0.00080 0.00055
Br39 0.00023 -0.00059 0.00028
Br40 -0.00087 0.00313 0.00223
Br41 -0.00028 -0.00007 -0.00043
Br42 -0.00010 -0.00022 0.00019
Br43 0.00068 0.00045 0.00051
Br44 -0.00053 0.00032 -0.00074
Gd1 -0.00025 0.00088 -0.00128
Gd2 0.00039 -0.00044 0.00041
Gd3 -0.00019 -0.00137 -0.00060
Gd4 -0.01527 0.00235 0.02771
Ho1 0.00059 -0.00017 0.00176
Ho2 0.00027 -0.00082 0.00147
Ho3 -0.00712 0.00913 -0.00822
Ho4 0.00025 0.00008 0.00183
Sc1 -0.00029 0.00118 -0.00104
Sc2 -0.00023 -0.00096 -0.00090
Sc3 0.00128 -0.00027 0.00092
Sc4 -0.00175 0.00118 -0.00038
Sn1 -0.00388 -0.00263 -0.00410
Sn2 -0.00005 0.00030 0.00109
Sn3 -0.00041 0.00046 -0.00208
Sn4 0.00033 0.00145 0.00057

Br23 moved by -0.00187 0.01488 0.00001; energy -225851.509113
Br1 -0.00019 -0.00014 -0.00004
Br2 0.00135 0.00148 -0.00194
Br3 0.00054 0.00079 -0.00125
Br4 -0.00029 0.00019 -0.00029
Br5 -0.00001 0.00179 0.00024
Br6 -0.00005 0.00065 -0.00004
Br7 0.00027 0.00106 0.00054
Br8 -0.00022 0.00005 -0.00023
Br9 -0.00046 0.00050 0.00081
Br10 0.00011 0.00066 0.00092
Br11 -0.00024 -0.00007 0.00010
Br12 0.00032 0.00074 0.00084
Br13 0.00060 0.00102 0.00054
Br14 -0.00002 -0.00056 -0.00041
Br15 -0.00024 0.00061 -0.00044
Br16 0.00100 0.00221 0.00070
Br17 0.00008 -0.00082 0.00346
Br18 -0.00012 0.00094 -0.00009
Br19 -0.00052 0.00042 -0.00073
Br20 -0.00025 0.00005 -0.00004
Br21 -0.00005 0.00132 0.00100
Br22 -0.00064 0.00107 -0.00067
Br23 0.01193 -0.03911 0.00042
Br24 0.00086 0.00091 0.00070
Br25 0.00033 0.00027 -0.00151
Br26 -0.00039 -0.00006 -0.00058
Br27 -0.00374 -0.00092 -0.00202
Br28 -0.00047 -0.00077 -0.00255
Br29 0.00028 0.00081 -0.00064
Br30 -0.00027 0.00049 -0.00076
Br31 0.00086 -0.00004 -0.00181
Br32 0.00061 -0.00242 0.00106
Br33 -0.00008 -0.00103 0.00000
Br34 0.00210 0.01139 0.00279
Br35 0.00054 -0.00110 0.00238
Br36 0.00013 -0.00059 -0.00120
Br37 -0.00049 -0.00011 -0.00044
Br38 -0.00058 0.00124 0.00106
Br39 0.00027 -0.00031 -0.00051
Br40 -0.00223 0.00229 0.00396
Br41 -0.00042 -0.00040 -0.00056
Br42 -0.00060 -0.00004 0.00127
Br43 0.00130 0.00120 -0.00059
Br44 -0.00047 0.00068 -0.00085
Gd1 -0.00031 -0.00158 -0.00137
Gd2 0.00019 -0.00146 0.00070
Gd3 0.00115 0.00037 0.00048
Gd4 -0.00576 0.00626 0.00871
Ho1 0.00058 -0.00089 0.00164
Ho2 0.00017 -0.00090 0.00217
Ho3 -0.00535 0.01588 -0.01055
Ho4 0.00041 0.00018 0.00141
Sc1 -0.00068 -0.00191 -0.00089
Sc2 -0.00053 -0.00315 -0.00133
Sc3 0.00066 0.00069 0.00275
Sc4 0.00004 0.00056 -0.00434
Sn1 -0.00087 0.00134 -0.00343
Sn2 0.00013 -0.00045 0.00028
Sn3 -0.00047 -0.00261 -0.00075
Sn4 0.00019 0.00137 0.00191

Br23 moved by 0.00187 -0.01488 -0.00001; energy -225851.509143
Br1 -0.00017 -0.00129 0.00005
Br2 -0.00092 -0.00191 0.00279
Br3 0.00050 0.00042 -0.00126
Br4 -0.00038 -0.00028 -0.00033
Br5 -0.00008 -0.00050 0.00004
Br6 -0.00004 -0.00005 -0.00055
Br7 0.00000 -0.00057 0.00017
Br8 -0.00017 0.00042 -0.00002
Br9 -0.00035 0.00011 0.00050
Br10 -0.00027 -0.00074 0.00095
Br11 -0.00035 -0.00092 0.00003
Br12 -0.00037 0.00046 -0.00028
Br13 0.00029 -0.00080 0.00063
Br14 0.00014 -0.00039 -0.00056
Br15 -0.00012 0.00009 -0.00018
Br16 -0.00013 -0.00378 0.00023
Br17 -0.00077 0.00096 -0.00289
Br18 -0.00053 -0.00071 -0.00002
Br19 -0.00058 0.00006 -0.00063
Br20 -0.00094 0.00000 0.00136
Br21 0.00035 -0.00026 -0.00013
Br22 -0.00067 0.00164 -0.00059
Br23 -0.01267 0.03631 0.00232
Br24 0.00055 -0.00073 0.00031
Br25 0.00017 0.00064 -0.00059
Br26 -0.00021 0.00044 -0.00038
Br27 0.00439 0.00272 0.00234
Br28 0.00062 0.00072 0.00216
Br29 0.00032 -0.00097 0.00221
Br30 -0.00031 0.00003 -0.00081
Br31 0.00007 -0.00012 0.00057
Br32 -0.00024 0.00199 0.00045
Br33 0.00014 -0.00011 0.00016
Br34 -0.00316 -0.01102 -0.00121
Br35 0.00013 0.00013 -0.00156
Br36 0.00011 -0.00087 -0.00103
Br37 -0.00055 0.00029 -0.00054
Br38 0.00031 -0.00264 0.00022
Br39 0.00013 -0.00086 0.00057
Br40 0.00188 -0.00291 -0.00366
Br41 -0.00026 -0.00003 -0.00046
Br42 -0.00011 -0.00035 -0.00060
Br43 -0.00022 -0.00047 0.00148
Br44 -0.00060 -0.00007 -0.00070
Gd1 -0.00018 0.00322 -0.00062
Gd2 0.00048 0.00044 0.00043
Gd3 0.00007 -0.00297 -0.00008
Gd4 0.00439 -0.00555 -0.01231
Ho1 0.00059 0.00048 0.00172
Ho2 0.00025 -0.00124 0.00084
Ho3 0.00408 -0.01525 0.00761
Ho4 0.00012 0.00041 0.00223
Sc1 0.00144 0.00322 -0.00175
Sc2 0.00010 0.00100 -0.00087
Sc3 0.00096 -0.00081 0.00146
Sc4 0.00064 0.00166 0.00164
Sn1 0.00151 -0.00366 0.00031
Sn2 -0.00006 0.00062 0.00161
Sn3 0.00017 0.00277 -0.00231
Sn4 0.00053 0.00159 -0.00049

Br23 moved by -0.00209 -0.00109 0.01481; energy -225851.508701
Br1 -0.00007 -0.00083 -0.00137
Br2 -0.00115 -0.00567 0.00274
Br3 0.00049 0.00059 -0.00024
Br4 -0.00028 0.00016 -0.00003
Br5 0.00014 0.00029 -0.00012
Br6 -0.00002 0.00047 -0.00018
Br7 0.00004 0.00069 -0.00024
Br8 -0.00018 -0.00043 0.00084
Br9 -0.00050 0.00030 0.00087
Br10 -0.00015 -0.00016 0.00103
Br11 -0.00039 -0.00002 0.00032
Br12 -0.00004 0.00009 -0.00211
Br13 0.00025 -0.00085 0.00037
Br14 0.00014 -0.00012 0.00153
Br15 -0.00005 -0.00006 0.00013
Br16 0.00195 0.00217 -0.00009
Br17 0.00016 0.00020 0.00292
Br18 -0.00070 -0.00071 -0.00052
Br19 -0.00041 -0.00005 -0.00018
Br20 -0.00110 -0.00016 0.00174
Br21 0.00013 0.00175 0.00090
Br22 -0.00058 0.00213 0.00005
Br23 0.02419 0.00178 -0.09498
Br24 0.00071 0.00070 0.00008
Br25 -0.00018 0.00000 0.00198
Br26 -0.00029 -0.00036 0.00028
Br27 0.00174 0.00075 0.00155
Br28 0.00040 -0.00001 0.00229
Br29 -0.00240 -0.00419 0.00117
Br30 -0.00014 0.00044 -0.00036
Br31 -0.00488 0.00184 0.01175
Br32 0.00372 0.00192 0.02086
Br33 -0.00024 -0.00113 0.00080
Br34 -0.00082 -0.00343 -0.00426
Br35 0.00254 0.00631 0.00427
Br36 0.00012 -0.00063 0.00021
Br37 -0.00035 0.00073 0.00012
Br38 0.00091 -0.00428 -0.00068
Br39 0.00009 -0.00081 0.00017
Br40 -0.00136 0.00532 0.00010
Br41 0.00004 0.00035 0.00035
Br42 -0.00068 0.00027 0.00101
Br43 -0.00047 -0.00124 0.00199
Br44 -0.00077 -0.00012 -0.00048
Gd1 0.00048 -0.00022 0.00098
Gd2 0.00007 -0.00041 -0.00068
Gd3 -0.00066 -0.00082 -0.00514
Gd4 -0.02323 0.00050 0.04620
Ho1 0.00061 0.00004 0.00018
Ho2 0.00069 -0.00009 -0.00166
Ho3 0.00063 -0.00025 0.00736
Ho4 0.00027 -0.00098 -0.00036
Sc1 0.00180 0.00579 0.00068
Sc2 -0.00013 -0.00066 0.00027
Sc3 0.00278 -0.00064 -0.00488
Sc4 -0.00115 -0.00350 0.00317
Sn1 -0.00264 -0.00637 0.00028
Sn2 -0.00018 -0.00133 -0.00046
Sn3 0.00059 0.00217 -0.00080
Sn4 0.00053 0.00280 -0.00171

Br23 moved by 0.00209 0.00109 -0.01481; energy -225851.508683
Br1 -0.00028 -0.00060 0.00136
Br2 0.00157 0.00515 -0.00190
Br3 0.00054 0.00061 -0.00226
Br4 -0.00039 -0.00024 -0.00059
Br5 -0.00022 0.00101 0.00040
Br6 -0.00007 0.00013 -0.00039
Br7 0.00023 -0.00019 0.00094
Br8 -0.00021 0.00088 -0.00107
Br9 -0.00030 0.00032 0.00043
Br10 -0.00002 0.00008 0.00084
Br11 -0.00021 -0.00096 -0.00019
Br12 0.00002 0.00113 0.00265
Br13 0.00064 0.00106 0.00078
Br14 -0.00002 -0.00084 -0.00247
Br15 -0.00030 0.00074 -0.00074
Br16 -0.00109 -0.00364 0.00104
Br17 -0.00085 -0.00008 -0.00227
Br18 0.00004 0.00093 0.00040
Br19 -0.00068 0.00052 -0.00117
Br20 -0.00009 0.00021 -0.00043
Br21 0.00017 -0.00067 -0.00001
Br22 -0.00074 0.00056 -0.00130
Br23 -0.02296 -0.00440 0.09450
Br24 0.00070 -0.00052 0.00092
Br25 0.00068 0.00091 -0.00404
Br26 -0.00032 0.00072 -0.00122
Br27 -0.00099 0.00105 -0.00121
Br28 -0.00023 -0.00005 -0.00262
Br29 0.00293 0.00397 0.00034
Br30 -0.00044 0.00009 -0.00120
Br31 0.00569 -0.00195 -0.01270
Br32 -0.00343 -0.00239 -0.02015
Br33 0.00030 0.00000 -0.00063
Br34 -0.00037 0.00333 0.00579
Br35 -0.00182 -0.00711 -0.00335
Br36 0.00012 -0.00083 -0.00241
Br37 -0.00069 -0.00053 -0.00109
Br38 -0.00119 0.00290 0.00197
Br39 0.00032 -0.00036 -0.00010
Br40 0.00107 -0.00595 0.00007
Br41 -0.00071 -0.00076 -0.00136
Br42 -0.00003 -0.00066 -0.00035
Br43 0.00154 0.00195 -0.00108
Br44 -0.00030 0.00074 -0.00106
Gd1 -0.00095 0.00181 -0.00296
Gd2 0.00060 -0.00062 0.00178
Gd3 0.00192 -0.00177 0.00549
Gd4 0.02002 0.00059 -0.04629
Ho1 0.00056 -0.00046 0.00317
Ho2 -0.00026 -0.00201 0.00465
Ho3 -0.00183 0.00081 -0.01004
Ho4 0.00025 0.00153 0.00399
Sc1 -0.00103 -0.00444 -0.00325
Sc2 -0.00030 -0.00149 -0.00245
Sc3 -0.00111 0.00051 0.00897
Sc4 0.00183 0.00562 -0.00578
Sn1 0.00318 0.00399 -0.00351
Sn2 0.00026 0.00150 0.00231
Sn3 -0.00090 -0.00201 -0.00227
Sn4 0.00019 0.00016 0.00310

Br24 moved by 0.01500 0.00001 -0.00001; energy -225851.508839
Br1 -0.00108 0.00075 -0.00175
Br2 0.00033 0.00029 0.00034
Br3 0.00058 0.00063 -0.00095
Br4 0.00098 0.00028 0.00106
Br5 -0.00028 0.00039 0.00017
Br6 -0.00007 0.00028 -0.00028
Br7 0.01318 -0.00478 0.00669
Br8 -0.00015 0.00025 -0.00012
Br9 0.00093 -0.00198 -0.00121
Br10 -0.00021 -0.00021 0.00088
Br11 -0.00031 -0.00048 0.00010
Br12 -0.00002 0.00073 0.00011
Br13 -0.00009 0.00313 -0.00001
Br14 0.00007 -0.00042 -0.00038
Br15 -0.00009 0.00047 -0.00033
Br16 0.00039 -0.00057 0.00051
Br17 -0.00035 0.00013 0.00040
Br18 0.00024 -0.00070 0.00012
Br19 -0.00045 0.00042 -0.00064
Br20 -0.00069 0.00012 0.00074
Br21 0.00018 0.00063 0.00050
Br22 -0.00065 0.00143 -0.00061
Br23 -0.00039 -0.00076 0.00089
Br24 -0.07784 0.00620 -0.02334
Br25 0.00027 0.00041 -0.00091
Br26 -0.00034 0.00025 -0.00053
Br27 0.00026 0.00119 0.00031
Br28 0.00007 0.00000 0.00000
Br29 0.00028 0.00054 0.00069
Br30 -0.00030 0.00005 -0.00091
Br31 0.00061 -0.00001 -0.00102
Br32 0.00019 -0.00012 0.00083
Br33 0.00004 -0.00054 0.00011
Br34 -0.00092 0.00095 0.00352
Br35 -0.00017 0.00160 -0.00014
Br36 0.00019 -0.00087 -0.00106
Br37 -0.00002 -0.00036 -0.00032
Br38 -0.00027 -0.00084 0.00085
Br39 0.00018 -0.00066 0.00023
Br40 0.00562 0.00127 0.00053
Br41 -0.00024 -0.00030 -0.00055
Br42 0.00725 0.00044 -0.00454
Br43 0.00057 0.00026 0.00078
Br44 -0.00056 0.00021 -0.00074
Gd1 0.00020 0.00029 -0.00059
Gd2 0.00036 -0.00032 0.00033
Gd3 0.00058 -0.00141 -0.00004
Gd4 -0.00069 -0.00125 -0.00137
Ho1 -0.00036 -0.00081 0.00160
Ho2 0.00020 -0.00140 0.00142
Ho3 -0.00069 -0.00040 -0.00179
Ho4 -0.00111 0.00158 0.00269
Sc1 0.00113 -0.00090 -0.00063
Sc2 0.01733 -0.02322 0.00805
Sc3 0.00050 0.00044 0.00230
Sc4 0.03466 0.01698 0.01054
Sn1 0.00029 -0.00166 -0.00168
Sn2 -0.00001 -0.00005 0.00078
Sn3 0.00031 0.00083 -0.00199
Sn4 0.00034 0.00160 0.00039

Br24 moved by -0.01500 -0.00001 0.00001; energy -225851.508809
Br1 0.00072 -0.00222 0.00182
Br2 0.00012 -0.00072 0.00045
Br3 0.00045 0.00058 -0.00156
Br4 -0.00164 -0.00035 -0.00166
Br5 0.00019 0.00091 0.00011
Br6 -0.00002 0.00031 -0.00030
Br7 -0.01311 0.00545 -0.00620
Br8 -0.00024 0.00020 -0.00012
Br9 -0.00172 0.00260 0.00249
Br10 0.00004 0.00014 0.00099
Br11 -0.00029 -0.00050 0.00004
Br12 -0.00002 0.00048 0.00045
Br13 0.00096 -0.00289 0.00117
Br14 0.00005 -0.00053 -0.00058
Br15 -0.00027 0.00022 -0.00029
Br16 0.00045 -0.00093 0.00043
Br17 -0.00034 0.00000 0.00020
Br18 -0.00090 0.00086 -0.00021
Br19 -0.00065 0.00005 -0.00072
Br20 -0.00050 -0.00007 0.00058
Br21 0.00011 0.00042 0.00038
Br22 -0.00066 0.00127 -0.00065
Br23 -0.00049 -0.00109 0.00084
Br24 0.08118 -0.00499 0.02536
Br25 0.00023 0.00050 -0.00117
Br26 -0.00027 0.00011 -0.00042
Br27 0.00040 0.00061 -0.00002
Br28 0.00009 -0.00005 -0.00035
Br29 0.00029 -0.00075 0.00085
Br30 -0.00028 0.00048 -0.00065
Br31 0.00027 -0.00013 -0.00010
Br32 0.00016 -0.00032 0.00060
Br33 0.00002 -0.00060 0.00005
Br34 -0.00022 -0.00092 -0.00198
Br35 0.00085 -0.00254 0.00097
Br36 0.00005 -0.00059 -0.00116
Br37 -0.00102 0.00054 -0.00065
Br38 0.00000 -0.00056 0.00042
Br39 0.00022 -0.00051 -0.00017
Br40 -0.00592 -0.00203 -0.00034
Br41 -0.00044 -0.00013 -0.00047
Br42 -0.00801 -0.00090 0.00535
Br43 0.00051 0.00047 0.00012
Br44 -0.00051 0.00041 -0.00080
Gd1 -0.00069 0.00134 -0.00141
Gd2 0.00031 -0.00071 0.00079
Gd3 0.00064 -0.00119 0.00042
Gd4 -0.00080 0.00217 -0.00200
Ho1 0.00150 0.00038 0.00180
Ho2 0.00022 -0.00071 0.00159
Ho3 -0.00023 0.00025 -0.00023
Ho4 0.00164 -0.00101 0.00091
Sc1 -0.00036 0.00225 -0.00199
Sc2 -0.01764 0.02159 -0.01042
Sc3 0.00115 -0.00056 0.00186
Sc4 -0.03579 -0.01637 -0.01400
Sn1 0.00033 -0.00063 -0.00144
Sn2 0.00009 0.00023 0.00110
Sn3 -0.00061 -0.00068 -0.00107
Sn4 0.00037 0.00136 0.00102

Br24 moved by -0.00187 0.01488 0.00001; energy -225851.508868
Br1 0.00025 0.00217 -0.00788
Br2 0.00073 0.00248 0.00039
Br3 0.00034 0.00041 -0.00063
Br4 -0.00020 -0.00111 0.00062
Br5 -0.00001 -0.00034 -0.00024
Br6 -0.00004 0.00023 -0.00070
Br7 -0.00661 -0.00523 -0.00255
Br8 -0.00012 0.00106 -0.00020
Br9 -0.00601 0.00466 0.00818
Br10 -0.00044 -0.00055 0.00025
Br11 -0.00033 -0.00055 0.00003
Br12 0.00021 0.00125 -0.00040
Br13 0.00249 0.00648 0.00066
Br14 0.00010 -0.00015 -0.00023
Br15 -0.00007 0.00096 0.00012
Br16 0.00067 0.00023 0.00019
Br17 -0.00029 0.00033 0.00029
Br18 -0.00132 0.00824 -0.00184
Br19 -0.00046 0.00060 -0.00039
Br20 -0.00103 0.00065 0.00185
Br21 0.00027 0.00103 0.00018
Br22 -0.00062 0.00173 -0.00061
Br23 -0.00042 -0.00011 0.00154
Br24 0.01714 -0.07248 0.01225
Br25 0.00030 0.00074 -0.00151
Br26 -0.00027 0.00106 -0.00059
Br27 0.00032 0.00181 0.00045
Br28 0.00010 0.00003 0.00015
Br29 0.00093 0.00281 0.00076
Br30 -0.00054 -0.00099 -0.00071
Br31 0.00078 0.00021 -0.00139
Br32 0.00030 0.00025 0.00093
Br33 0.00009 -0.00049 0.00006
Br34 0.00131 0.00204 0.00746
Br35 0.00346 0.00702 0.00059
Br36 0.00013 -0.00119 -0.00178
Br37 -0.00091 0.00089 -0.00134
Br38 -0.00027 -0.00184 0.00092
Br39 0.00013 -0.00086 -0.00013
Br40 0.00138 0.00609 0.00183
Br41 -0.00039 -0.00018 -0.00077
Br42 0.00266 -0.00052 -0.00442
Br43 0.00057 -0.00029 0.00094
Br44 -0.00058 -0.00011 -0.00083
Gd1 0.00029 -0.00078 0.00194
Gd2 0.00053 0.00033 0.00108
Gd3 0.00053 -0.00212 0.00012
Gd4 -0.00258 -0.00682 -0.00191
Ho1 0.00207 0.00060 -0.00241
Ho2 0.00017 -0.00310 0.00041
Ho3 -0.00173 -0.00088 -0.00381
Ho4 -0.00012 0.00275 0.00523
Sc1 -0.00126 -0.00588 -0.00149
Sc2 -0.01485 0.03551 -0.01094
Sc3 0.00078 -0.00165 0.00340
Sc4 0.00172 0.01168 -0.00206
Sn1 -0.00020 -0.00348 -0.00159
Sn2 -0.00009 -0.00035 0.00107
Sn3 0.00059 0.00376 -0.00118
Sn4 0.00039 0.00194 0.00063

Br24 moved by 0.00187 -0.01488 -0.00001; energy -225851.508883
Br1 -0.00059 -0.00360 0.00779
Br2 -0.00028 -0.00288 0.00040
Br3 0.00069 0.00079 -0.00188
Br4 -0.00048 0.00100 -0.00124
Br5 -0.00009 0.00162 0.00052
Br6 -0.00005 0.00036 0.00011
Br7 0.00685 0.00563 0.00326
Br8 -0.00027 -0.00059 -0.00004
Br9 0.00508 -0.00395 -0.00674
Br10 0.00027 0.00046 0.00161
Br11 -0.00027 -0.00044 0.00010
Br12 -0.00024 -0.00004 0.00095
Br13 -0.00156 -0.00613 0.00051
Br14 0.00002 -0.00080 -0.00073
Br15 -0.00029 -0.00026 -0.00073
Br16 0.00018 -0.00172 0.00076
Br17 -0.00040 -0.00020 0.00031
Br18 0.00066 -0.00790 0.00171
Br19 -0.00064 -0.00013 -0.00097
Br20 -0.00017 -0.00060 -0.00052
Br21 0.00003 0.00003 0.00069
Br22 -0.00070 0.00098 -0.00065
Br23 -0.00046 -0.00172 0.00019
Br24 -0.01392 0.06993 -0.01002
Br25 0.00020 0.00018 -0.00058
Br26 -0.00033 -0.00069 -0.00036
Br27 0.00034 0.00001 -0.00015
Br28 0.00006 -0.00007 -0.00050
Br29 -0.00036 -0.00299 0.00078
Br30 -0.00005 0.00149 -0.00085
Br31 0.00009 -0.00034 0.00026
Br32 0.00006 -0.00068 0.00050
Br33 -0.00003 -0.00065 0.00010
Br34 -0.00248 -0.00201 -0.00591
Br35 -0.00288 -0.00812 0.00023
Br36 0.00011 -0.00027 -0.00045
Br37 -0.00013 -0.00071 0.00038
Br38 0.00000 0.00043 0.00036
Br39 0.00028 -0.00031 0.00019
Br40 -0.00157 -0.00682 -0.00165
Br41 -0.00029 -0.00024 -0.00026
Br42 -0.00331 0.00016 0.00505
Br43 0.00050 0.00101 -0.00004
Br44 -0.00049 0.00072 -0.00071
Gd1 -0.00077 0.00241 -0.00390
Gd2 0.00014 -0.00135 0.00005
Gd3 0.00069 -0.00049 0.00026
Gd4 0.00111 0.00766 -0.00145
Ho1 -0.00088 -0.00100 0.00573
Ho2 0.00026 0.00097 0.00258
Ho3 0.00081 0.00072 0.00176
Ho4 0.00065 -0.00218 -0.00155
Sc1 0.00198 0.00716 -0.00114
Sc2 0.01311 -0.03474 0.00774
Sc3 0.00086 0.00150 0.00076
Sc4 -0.00151 -0.00975 -0.00080
Sn1 0.00082 0.00116 -0.00153
Sn2 0.00017 0.00052 0.00082
Sn3 -0.00088 -0.00357 -0.00189
Sn4 0.00033 0.00103 0.00078

Br24 moved by -0.00209 -0.00109 0.01481; energy -225851.509218
Br1 0.00043 -0.00590 0.00622
Br2 0.00010 -0.00056 0.00028
Br3 0.00051 0.00066 -0.00074
Br4 0.00074 0.00118 0.00155
Br5 0.00005 0.00075 0.00021
Br6 -0.00003 0.00031 0.00013
Br7 0.00525 -0.00068 0.00076
Br8 -0.00018 0.00005 -0.00004
Br9 -0.00248 0.00334 0.00143
Br10 -0.00002 0.00005 0.00143
Br11 -0.00033 -0.00045 0.00020
Br12 -0.00007 0.00029 0.00000
Br13 -0.00011 -0.00034 0.00010
Br14 0.00007 -0.00048 -0.00026
Br15 -0.00023 0.00065 -0.00023
Br16 0.00042 -0.00110 0.00050
Br17 -0.00037 0.00005 0.00050
Br18 -0.00023 -0.00160 0.00067
Br19 -0.00042 0.00043 -0.00058
Br20 -0.00040 -0.00008 0.00015
Br21 0.00006 0.00037 0.00079
Br22 -0.00069 0.00131 -0.00055
Br23 -0.00034 -0.00080 0.00042
Br24 -0.01276 0.01242 -0.02860
Br25 0.00023 0.00034 -0.00061
Br26 -0.00034 0.00003 -0.00046
Br27 0.00039 0.00092 0.00010
Br28 0.00009 -0.00002 0.00012
Br29 0.00015 -0.00050 0.00063
Br30 -0.00015 0.00041 -0.00061
Br31 0.00052 -0.00020 -0.00078
Br32 0.00014 -0.00017 0.00088
Br33 0.00001 -0.00053 0.00018
Br34 0.00186 0.00266 0.00415
Br35 -0.00048 -0.00168 -0.00012
Br36 0.00007 -0.00063 -0.00039
Br37 -0.00048 -0.00086 0.00033
Br38 0.00004 -0.00057 0.00054
Br39 0.00022 -0.00059 0.00054
Br40 -0.00054 0.00049 0.00085
Br41 -0.00032 -0.00045 -0.00034
Br42 -0.00456 -0.00171 0.00310
Br43 0.00052 0.00041 0.00085
Br44 -0.00057 0.00032 -0.00063
Gd1 -0.00064 0.00212 -0.00222
Gd2 0.00024 -0.00054 -0.00045
Gd3 0.00058 -0.00121 -0.00033
Gd4 -0.00046 0.00145 -0.00080
Ho1 0.00055 -0.00094 0.00061
Ho2 0.00011 -0.00108 0.00154
Ho3 -0.00095 -0.00063 -0.00147
Ho4 0.00073 0.00012 -0.00045
Sc1 0.00079 0.00152 -0.00038
Sc2 0.00538 -0.01285 0.00743
Sc3 0.00076 0.00082 0.00168
Sc4 0.00694 0.00336 0.00588
Sn1 0.00042 -0.00088 -0.00173
Sn2 0.00005 0.00010 0.00040
Sn3 -0.00059 -0.00034 -0.00242
Sn4 0.00033 0.00147 0.00003

Br24 moved by 0.00209 0.00109 -0.01481; energy -225851.509208
Br1 -0.00079 0.00463 -0.00638
Br2 0.00034 0.00015 0.00051
Br3 0.00053 0.00055 -0.00177
Br4 -0.00137 -0.00122 -0.00210
Br5 -0.00014 0.00054 0.00007
Br6 -0.00006 0.00028 -0.00071
Br7 -0.00497 0.00117 -0.00001
Br8 -0.00021 0.00041 -0.00020
Br9 0.00164 -0.00268 -0.00013
Br10 -0.00015 -0.00014 0.00044
Br11 -0.00027 -0.00053 -0.00007
Br12 0.00003 0.00092 0.00056
Br13 0.00099 0.00055 0.00106
Br14 0.00005 -0.00046 -0.00070
Br15 -0.00013 0.00004 -0.00039
Br16 0.00042 -0.00039 0.00045
Br17 -0.00032 0.00008 0.00010
Br18 -0.00042 0.00178 -0.00078
Br19 -0.00067 0.00005 -0.00077
Br20 -0.00079 0.00013 0.00116
Br21 0.00023 0.00069 0.00009
Br22 -0.00062 0.00140 -0.00070
Br23 -0.00054 -0.00105 0.00131
Br24 0.01403 -0.01246 0.02929
Br25 0.00027 0.00057 -0.00147
Br26 -0.00027 0.00034 -0.00049
Br27 0.00027 0.00089 0.00020
Br28 0.00007 -0.00003 -0.00047
Br29 0.00043 0.00031 0.00091
Br30 -0.00043 0.00011 -0.00096
Br31 0.00036 0.00006 -0.00037
Br32 0.00022 -0.00027 0.00055
Br33 0.00005 -0.00061 -0.00001
Br34 -0.00308 -0.00271 -0.00269
Br35 0.00115 0.00076 0.00093
Br36 0.00017 -0.00083 -0.00182
Br37 -0.00055 0.00100 -0.00127
Br38 -0.00031 -0.00083 0.00075
Br39 0.00018 -0.00058 -0.00047
Br40 0.00031 -0.00115 -0.00063
Br41 -0.00036 0.00002 -0.00068
Br42 0.00378 0.00129 -0.00241
Br43 0.00055 0.00032 0.00006
Br44 -0.00050 0.00029 -0.00091
Gd1 0.00017 -0.00050 0.00023
Gd2 0.00043 -0.00049 0.00156
Gd3 0.00064 -0.00139 0.00070
Gd4 -0.00102 -0.00059 -0.00255
Ho1 0.00062 0.00051 0.00274
Ho2 0.00032 -0.00104 0.00146
Ho3 0.00004 0.00047 -0.00057
Ho4 -0.00020 0.00045 0.00406
Sc1 -0.00003 -0.00019 -0.00225
Sc2 -0.00581 0.01075 -0.00942
Sc3 0.00088 -0.00092 0.00249
Sc4 -0.00606 -0.00113 -0.00835
Sn1 0.00020 -0.00143 -0.00140
Sn2 0.00003 0.00007 0.00149
Sn3 0.00029 0.00051 -0.00066
Sn4 0.00038 0.00150 0.00136

Br25 moved by 0.01500 0.00001 -0.00001; energy -225851.509072
Br1 -0.00016 -0.00070 -0.00007
Br2 0.00026 -0.00034 0.00036
Br3 0.00045 0.00059 -0.00113
Br4 -0.00035 0.00008 -0.00028
Br5 -0.00004 0.00073 0.00013
Br6 0.00003 0.00036 -0.00040
Br7 0.00014 0.00031 0.00031
Br8 0.00174 -0.00507 -0.00340
Br9 -0.00042 0.00032 0.00070
Br10 -0.00009 -0.00003 0.00086
Br11 -0.00034 -0.00032 0.00011
Br12 -0.00001 0.00060 0.00015
Br13 0.00044 0.00010 0.00058
Br14 0.00024 0.00395 0.00039
Br15 -0.00013 0.00024 -0.00020
Br16 0.00044 -0.00073 0.00044
Br17 -0.00050 0.00005 0.00023
Br18 -0.00033 0.00009 -0.00009
Br19 -0.00065 0.00030 -0.00054
Br20 -0.00074 0.00002 0.00065
Br21 0.00012 0.00056 0.00020
Br22 -0.00078 0.00159 -0.00047
Br23 -0.00035 -0.00083 0.00045
Br24 0.00073 0.00014 0.00049
Br25 -0.04662 0.00791 0.01806
Br26 -0.00089 0.00173 0.00271
Br27 0.00041 0.00098 -0.00003
Br28 -0.00098 0.00006 -0.00317
Br29 0.00024 -0.00022 0.00068
Br30 -0.00031 0.00042 -0.00071
Br31 0.00212 -0.00055 -0.00319
Br32 0.00016 -0.00005 0.00054
Br33 0.00802 -0.00102 0.00249
Br34 -0.00065 -0.00003 0.00068
Br35 0.00041 -0.00038 0.00035
Br36 -0.00007 -0.00090 -0.00084
Br37 -0.00135 0.00040 0.00011
Br38 -0.00016 -0.00088 0.00051
Br39 0.00013 0.00004 0.00026
Br40 -0.00013 -0.00024 0.00000
Br41 0.00689 0.00280 -0.00288
Br42 -0.00038 -0.00009 0.00020
Br43 0.00073 -0.00003 0.00188
Br44 0.00087 0.00033 -0.00125
Gd1 -0.00028 0.00073 -0.00079
Gd2 0.00035 -0.00050 0.00076
Gd3 0.00628 -0.01033 0.00673
Gd4 -0.00119 0.00064 -0.00056
Ho1 0.00059 -0.00027 0.00140
Ho2 0.00220 -0.00091 0.00068
Ho3 0.00040 0.00000 -0.00008
Ho4 0.00124 -0.00081 0.00156
Sc1 0.00034 0.00081 -0.00116
Sc2 -0.00024 -0.00112 -0.00105
Sc3 0.01674 -0.00320 -0.02423
Sc4 0.00023 0.00091 -0.00111
Sn1 0.00031 -0.00122 -0.00136
Sn2 0.00024 -0.00034 0.00137
Sn3 -0.00005 -0.00004 -0.00158
Sn4 0.00470 0.00335 0.00354

Br25 moved by -0.01500 -0.00001 0.00001; energy -225851.509065
Br1 -0.00019 -0.00073 0.00007
Br2 0.00019 -0.00007 0.00042
Br3 0.00058 0.00061 -0.00137
Br4 -0.00033 -0.00016 -0.00034
Br5 -0.00006 0.00057 0.00015
Br6 -0.00012 0.00023 -0.00018
Br7 0.00013 0.00018 0.00039
Br8 -0.00210 0.00546 0.00311
Br9 -0.00039 0.00030 0.00061
Br10 -0.00008 -0.00005 0.00101
Br11 -0.00025 -0.00067 0.00002
Br12 -0.00002 0.00062 0.00041
Br13 0.00044 0.00012 0.00059
Br14 -0.00010 -0.00490 -0.00135
Br15 -0.00023 0.00045 -0.00041
Br16 0.00041 -0.00077 0.00051
Br17 -0.00018 0.00008 0.00037
Br18 -0.00032 0.00013 -0.00002
Br19 -0.00044 0.00018 -0.00082
Br20 -0.00045 0.00003 0.00066
Br21 0.00017 0.00050 0.00067
Br22 -0.00054 0.00114 -0.00078
Br23 -0.00052 -0.00101 0.00129
Br24 0.00068 0.00004 0.00052
Br25 0.04703 -0.00699 -0.01968
Br26 0.00030 -0.00138 -0.00367
Br27 0.00026 0.00083 0.00033
Br28 0.00116 -0.00012 0.00277
Br29 0.00034 0.00002 0.00086
Br30 -0.00027 0.00011 -0.00085
Br31 -0.00125 0.00041 0.00208
Br32 0.00020 -0.00039 0.00088
Br33 -0.00792 -0.00021 -0.00217
Br34 -0.00052 0.00004 0.00086
Br35 0.00026 -0.00055 0.00048
Br36 0.00031 -0.00057 -0.00137
Br37 0.00032 -0.00023 -0.00106
Br38 -0.00010 -0.00053 0.00077
Br39 0.00027 -0.00120 -0.00020
Br40 -0.00015 -0.00044 0.00021
Br41 -0.00750 -0.00312 0.00170
Br42 -0.00033 -0.00029 0.00047
Br43 0.00034 0.00074 -0.00097
Br44 -0.00196 0.00029 -0.00028
Gd1 -0.00020 0.00089 -0.00120
Gd2 0.00032 -0.00053 0.00036
Gd3 -0.00517 0.00768 -0.00628
Gd4 -0.00029 0.00023 -0.00281
Ho1 0.00058 -0.00016 0.00196
Ho2 -0.00178 -0.00121 0.00231
Ho3 -0.00131 -0.00014 -0.00196
Ho4 -0.00071 0.00136 0.00207
Sc1 0.00041 0.00052 -0.00147
Sc2 -0.00019 -0.00103 -0.00114
Sc3 -0.01518 0.00308 0.02777
Sc4 0.00045 0.00124 -0.00158
Sn1 0.00031 -0.00109 -0.00176
Sn2 -0.00016 0.00050 0.00052
Sn3 -0.00025 0.00020 -0.00148
Sn4 -0.00388 -0.00025 -0.00198

Br25 moved by -0.00187 0.01488 0.00001; energy -225851.509103
Br1 -0.00016 -0.00054 0.00001
Br2 0.00025 -0.00034 0.00045
Br3 0.00052 0.00118 -0.00132
Br4 -0.00021 0.00071 -0.00035
Br5 0.00001 0.00106 0.00018
Br6 0.00014 0.00096 -0.00032
Br7 0.00016 0.00043 0.00032
Br8 -0.00417 0.00474 0.00529
Br9 -0.00046 0.00047 0.00078
Br10 -0.00008 0.00029 0.00117
Br11 -0.00026 0.00054 0.00016
Br12 0.00001 0.00073 0.00021
Br13 0.00050 0.00037 0.00059
Br14 0.00233 0.00829 0.00056
Br15 -0.00012 0.00109 -0.00015
Br16 0.00048 -0.00039 0.00040
Br17 0.00035 0.00081 -0.00066
Br18 -0.00029 0.00035 -0.00004
Br19 -0.00041 0.00089 -0.00052
Br20 -0.00082 0.00021 0.00148
Br21 0.00021 0.00079 -0.00007
Br22 -0.00100 0.00315 -0.00033
Br23 -0.00039 -0.00111 0.00047
Br24 0.00066 0.00036 0.00041
Br25 0.01343 -0.04121 -0.00318
Br26 0.00024 -0.00011 0.00237
Br27 0.00024 0.00047 0.00008
Br28 0.00050 -0.00172 0.00000
Br29 0.00023 -0.00025 0.00075
Br30 -0.00012 0.00098 -0.00081
Br31 0.00057 0.00010 -0.00116
Br32 -0.00031 -0.00095 -0.00136
Br33 -0.00318 -0.00219 -0.00155
Br34 -0.00066 -0.00005 0.00087
Br35 0.00021 -0.00076 0.00034
Br36 0.00063 -0.00033 -0.00053
Br37 0.00088 0.00283 -0.00539
Br38 -0.00012 -0.00095 0.00061
Br39 0.00000 0.00021 0.00058
Br40 -0.00019 -0.00056 0.00003
Br41 0.00076 0.00011 -0.00242
Br42 -0.00001 -0.00015 -0.00034
Br43 0.00087 -0.00050 0.00341
Br44 0.00014 0.00290 -0.00063
Gd1 -0.00037 -0.00007 -0.00087
Gd2 0.00023 -0.00269 0.00019
Gd3 -0.00362 0.01441 -0.00876
Gd4 -0.00076 0.00120 -0.00130
Ho1 0.00038 -0.00206 0.00150
Ho2 -0.00040 -0.00164 -0.00077
Ho3 0.00005 0.00159 -0.00086
Ho4 -0.00087 -0.00199 0.00216
Sc1 0.00048 0.00042 -0.00171
Sc2 -0.00024 -0.00175 -0.00114
Sc3 -0.00547 0.00897 0.01388
Sc4 0.00030 0.00117 -0.00075
Sn1 0.00018 -0.00123 -0.00049
Sn2 -0.00031 -0.00236 0.00161
Sn3 -0.00007 -0.00044 -0.00215
Sn4 -0.00083 0.00358 -0.00092

Br25 moved by 0.00187 -0.01488 -0.00001; energy -225851.509086
Br1 -0.00019 -0.00089 0.00000
Br2 0.00020 -0.00007 0.00034
Br3 0.00051 0.00002 -0.00119
Br4 -0.00046 -0.00081 -0.00027
Br5 -0.00010 0.00024 0.00011
Br6 -0.00023 -0.00036 -0.00026
Br7 0.00010 0.00006 0.00039
Br8 0.00391 -0.00438 -0.00566
Br9 -0.00035 0.00015 0.00053
Br10 -0.00008 -0.00037 0.00070
Br11 -0.00033 -0.00152 -0.00003
Br12 -0.00004 0.00049 0.00035
Br13 0.00039 -0.00015 0.00057
Br14 -0.00231 -0.00951 -0.00154
Br15 -0.00024 -0.00039 -0.00047
Br16 0.00036 -0.00110 0.00055
Br17 -0.00105 -0.00069 0.00127
Br18 -0.00036 -0.00013 -0.00007
Br19 -0.00068 -0.00041 -0.00085
Br20 -0.00038 -0.00016 -0.00015
Br21 0.00008 0.00027 0.00095
Br22 -0.00031 -0.00045 -0.00093
Br23 -0.00049 -0.00074 0.00129
Br24 0.00075 -0.00018 0.00061
Br25 -0.01310 0.04294 0.00026
Br26 -0.00085 0.00053 -0.00332
Br27 0.00043 0.00133 0.00022
Br28 -0.00034 0.00167 -0.00038
Br29 0.00035 0.00006 0.00080
Br30 -0.00046 -0.00046 -0.00076
Br31 0.00027 -0.00023 0.00012
Br32 0.00068 0.00052 0.00283
Br33 0.00325 0.00106 0.00169
Br34 -0.00051 0.00007 0.00069
Br35 0.00046 -0.00017 0.00049
Br36 -0.00037 -0.00110 -0.00169
Br37 -0.00190 -0.00262 0.00431
Br38 -0.00015 -0.00045 0.00067
Br39 0.00040 -0.00138 -0.00051
Br40 -0.00009 -0.00013 0.00019
Br41 -0.00147 -0.00058 0.00139
Br42 -0.00069 -0.00024 0.00101
Br43 0.00020 0.00121 -0.00248
Br44 -0.00123 -0.00224 -0.00089
Gd1 -0.00011 0.00170 -0.00113
Gd2 0.00045 0.00165 0.00093
Gd3 0.00512 -0.01772 0.00997
Gd4 -0.00071 -0.00033 -0.00211
Ho1 0.00079 0.00163 0.00186
Ho2 0.00082 -0.00055 0.00377
Ho3 -0.00096 -0.00174 -0.00120
Ho4 0.00139 0.00259 0.00147
Sc1 0.00027 0.00090 -0.00094
Sc2 -0.00019 -0.00040 -0.00106
Sc3 0.00703 -0.00890 -0.00954
Sc4 0.00039 0.00098 -0.00195
Sn1 0.00044 -0.00107 -0.00265
Sn2 0.00039 0.00253 0.00028
Sn3 -0.00022 0.00060 -0.00092
Sn4 0.00152 -0.00061 0.00233

Br25 moved by -0.00209 -0.00109 0.01481; energy -225851.508705
Br1 -0.00024 -0.00073 0.00116
Br2 0.00060 0.00055 0.00100
Br3 0.00060 0.00052 -0.00265
Br4 -0.00049 -0.00106 -0.00051
Br5 -0.00014 0.00112 0.00045
Br6 -0.00012 0.00020 -0.00008
Br7 0.00026 -0.00010 0.00086
Br8 -0.00291 0.00764 0.00015
Br9 -0.00053 0.00032 0.00096
Br10 -0.00008 0.00014 0.00118
Br11 -0.00011 -0.00080 -0.00018
Br12 -0.00006 0.00074 0.00172
Br13 0.00052 0.00032 0.00088
Br14 -0.00037 -0.00369 -0.00516
Br15 -0.00013 0.00109 -0.00070
Br16 0.00017 -0.00121 0.00081
Br17 -0.00128 -0.00145 0.00196
Br18 -0.00017 0.00027 0.00039
Br19 -0.00067 0.00084 -0.00137
Br20 -0.00099 0.00060 0.00163
Br21 0.00005 0.00029 0.00071
Br22 0.00045 -0.00221 -0.00196
Br23 -0.00080 -0.00142 0.00387
Br24 0.00083 -0.00038 0.00093
Br25 0.02373 0.00351 -0.09140
Br26 0.00286 0.00774 0.00591
Br27 0.00008 0.00042 0.00091
Br28 0.00292 0.00153 0.01489
Br29 0.00059 0.00037 0.00153
Br30 -0.00068 -0.00066 -0.00133
Br31 -0.00426 0.00150 0.01004
Br32 0.00046 -0.00017 0.00319
Br33 0.00119 -0.00070 0.00164
Br34 -0.00062 0.00038 0.00301
Br35 0.00052 -0.00124 0.00123
Br36 0.00008 -0.00129 -0.00360
Br37 -0.00192 -0.00782 0.00531
Br38 -0.00006 0.00003 0.00133
Br39 0.00015 0.00082 0.00079
Br40 -0.00012 -0.00086 0.00094
Br41 -0.00603 -0.00515 0.00075
Br42 -0.00097 -0.00047 0.00173
Br43 0.00102 0.00034 0.00362
Br44 0.00127 0.00350 -0.00142
Gd1 -0.00054 0.00095 -0.00252
Gd2 0.00105 -0.00177 0.00236
Gd3 0.00161 -0.00214 0.00900
Gd4 0.00086 -0.00024 -0.00853
Ho1 0.00067 0.00015 0.00313
Ho2 -0.00125 -0.00643 0.00577
Ho3 -0.00147 0.00040 -0.00621
Ho4 0.00188 0.00619 0.00406
Sc1 0.00039 -0.00050 -0.00374
Sc2 -0.00013 -0.00076 -0.00268
Sc3 -0.01663 0.00146 0.04270
Sc4 0.00086 0.00211 -0.00485
Sn1 0.00051 0.00010 -0.00405
Sn2 0.00073 0.00213 0.00151
Sn3 -0.00038 -0.00128 -0.00333
Sn4 -0.00274 -0.00370 0.00226

Br25 moved by 0.00209 0.00109 -0.01481; energy -225851.508723
Br1 -0.00012 -0.00070 -0.00117
Br2 -0.00016 -0.00097 -0.00021
Br3 0.00043 0.00068 0.00015
Br4 -0.00018 0.00097 -0.00011
Br5 0.00004 0.00017 -0.00017
Br6 0.00002 0.00039 -0.00051
Br7 0.00000 0.00060 -0.00015
Br8 0.00254 -0.00724 -0.00034
Br9 -0.00028 0.00030 0.00035
Br10 -0.00009 -0.00022 0.00067
Br11 -0.00049 -0.00019 0.00032
Br12 0.00003 0.00048 -0.00117
Br13 0.00036 -0.00011 0.00028
Br14 0.00050 0.00284 0.00421
Br15 -0.00022 -0.00040 0.00009
Br16 0.00067 -0.00029 0.00014
Br17 0.00059 0.00159 -0.00137
Br18 -0.00049 -0.00005 -0.00050
Br19 -0.00042 -0.00037 0.00002
Br20 -0.00019 -0.00056 -0.00031
Br21 0.00024 0.00077 0.00016
Br22 -0.00175 0.00489 0.00068
Br23 -0.00008 -0.00042 -0.00216
Br24 0.00058 0.00057 0.00008
Br25 -0.02537 -0.00174 0.09205
Br26 -0.00355 -0.00752 -0.00702
Br27 0.00058 0.00138 -0.00061
Br28 -0.00271 -0.00157 -0.01470
Br29 -0.00002 -0.00057 0.00001
Br30 0.00010 0.00119 -0.00022
Br31 0.00521 -0.00165 -0.01133
Br32 -0.00011 -0.00025 -0.00177
Br33 -0.00119 -0.00044 -0.00150
Br34 -0.00054 -0.00036 -0.00147
Br35 0.00015 0.00033 -0.00041
Br36 0.00015 -0.00017 0.00139
Br37 0.00091 0.00820 -0.00645
Br38 -0.00020 -0.00143 -0.00006
Br39 0.00025 -0.00201 -0.00075
Br40 -0.00015 0.00019 -0.00074
Br41 0.00544 0.00477 -0.00173
Br42 0.00026 0.00009 -0.00105
Br43 0.00006 0.00039 -0.00276
Br44 -0.00234 -0.00290 -0.00012
Gd1 0.00006 0.00068 0.00055
Gd2 -0.00038 0.00077 -0.00124
Gd3 -0.00014 -0.00112 -0.00804
Gd4 -0.00237 0.00112 0.00522
Ho1 0.00050 -0.00057 0.00021
Ho2 0.00168 0.00433 -0.00283
Ho3 0.00053 -0.00056 0.00419
Ho4 -0.00137 -0.00563 -0.00049
Sc1 0.00036 0.00184 0.00112
Sc2 -0.00030 -0.00140 0.00049
Sc3 0.02004 -0.00196 -0.04200
Sc4 -0.00018 0.00002 0.00218
Sn1 0.00011 -0.00240 0.00095
Sn2 -0.00064 -0.00196 0.00039
Sn3 0.00008 0.00144 0.00030
Sn4 0.00353 0.00672 -0.00074

Br26 moved by 0.01500 0.00001 -0.00001; energy -225851.508837
Br1 -0.00018 -0.00065 0.00011
Br2 0.00143 0.00020 0.00132
Br3 0.00052 0.00075 -0.00143
Br4 -0.00028 0.00046 -0.00041
Br5 -0.00005 0.00075 0.00018
Br6 -0.00002 0.00039 -0.00022
Br7 0.00019 0.00021 0.00037
Br8 0.00936 -0.00373 0.00434
Br9 -0.00042 0.00037 0.00059
Br10 -0.00009 0.00003 0.00106
Br11 -0.00033 -0.00028 0.00012
Br12 0.00006 0.00073 0.00062
Br13 0.00054 0.00029 0.00057
Br14 -0.00077 0.00014 -0.00235
Br15 -0.00052 0.00275 -0.00084
Br16 0.00039 -0.00077 0.00051
Br17 -0.00042 0.00001 0.00033
Br18 -0.00022 0.00030 -0.00002
Br19 0.00023 -0.00068 -0.00047
Br20 0.00020 -0.00152 -0.00063
Br21 0.00011 0.00053 0.00042
Br22 -0.00082 0.00115 -0.00056
Br23 -0.00031 -0.00099 0.00089
Br24 0.00067 0.00012 0.00047
Br25 -0.00036 0.00091 0.00215
Br26 -0.07771 0.00453 -0.02863
Br27 0.00031 0.00081 0.00020
Br28 0.00014 -0.00010 0.00012
Br29 0.00025 -0.00030 0.00070
Br30 -0.00029 0.00092 -0.00088
Br31 0.01193 0.00106 -0.00675
Br32 0.00015 -0.00028 0.00086
Br33 -0.00013 -0.00054 0.00034
Br34 -0.00055 -0.00003 0.00103
Br35 0.00102 -0.00133 0.00088
Br36 0.00015 -0.00061 -0.00095
Br37 -0.00093 0.00260 -0.00095
Br38 -0.00012 -0.00068 0.00068
Br39 0.00021 -0.00047 0.00024
Br40 -0.00002 -0.00038 0.00005
Br41 0.00495 0.00233 0.00008
Br42 -0.00012 -0.00013 -0.00028
Br43 0.00054 0.00035 0.00079
Br44 -0.00057 0.00056 -0.00066
Gd1 -0.00034 0.00064 -0.00128
Gd2 0.00034 -0.00099 0.00038
Gd3 0.00114 -0.00018 -0.00037
Gd4 -0.00254 0.00167 -0.00079
Ho1 0.00118 -0.00170 0.00230
Ho2 0.01531 -0.02459 0.01239
Ho3 -0.00048 0.00005 -0.00144
Ho4 0.00031 -0.00153 0.00230
Sc1 -0.00056 -0.00004 -0.00154
Sc2 -0.00027 -0.00140 -0.00113
Sc3 0.03718 0.01650 0.01881
Sc4 -0.00014 0.00184 -0.00117
Sn1 0.00036 -0.00098 -0.00177
Sn2 0.00030 -0.00026 0.00106
Sn3 -0.00018 -0.00005 -0.00183
Sn4 0.00029 0.00122 0.00008

Br26 moved by -0.01500 -0.00001 0.00001; energy -225851.508856
Br1 -0.00018 -0.00077 -0.00011
Br2 -0.00100 -0.00063 -0.00055
Br3 0.00051 0.00045 -0.00108
Br4 -0.00039 -0.00053 -0.00022
Br5 -0.00005 0.00055 0.00010
Br6 -0.00007 0.00021 -0.00036
Br7 0.00008 0.00029 0.00034
Br8 -0.00967 0.00406 -0.00442
Br9 -0.00039 0.00024 0.00072
Br10 -0.00007 -0.00011 0.00080
Br11 -0.00027 -0.00070 0.00001
Br12 -0.00010 0.00049 -0.00006
Br13 0.00034 -0.00006 0.00059
Br14 0.00089 -0.00107 0.00132
Br15 0.00017 -0.00208 0.00023
Br16 0.00045 -0.00073 0.00044
Br17 -0.00027 0.00012 0.00027
Br18 -0.00043 -0.00008 -0.00009
Br19 -0.00132 0.00123 -0.00090
Br20 -0.00141 0.00157 0.00199
Br21 0.00018 0.00053 0.00045
Br22 -0.00049 0.00155 -0.00070
Br23 -0.00056 -0.00085 0.00083
Br24 0.00074 0.00006 0.00054
Br25 0.00082 -0.00002 -0.00424
Br26 0.07528 -0.00527 0.02653
Br27 0.00036 0.00099 0.00010
Br28 0.00002 0.00005 -0.00047
Br29 0.00031 0.00010 0.00084
Br30 -0.00028 -0.00039 -0.00068
Br31 -0.01097 -0.00108 0.00544
Br32 0.00021 -0.00015 0.00058
Br33 0.00018 -0.00060 -0.00017
Br34 -0.00062 0.00005 0.00052
Br35 -0.00035 0.00041 -0.00005
Br36 0.00009 -0.00085 -0.00126
Br37 -0.00012 -0.00241 -0.00003
Br38 -0.00014 -0.00072 0.00060
Br39 0.00020 -0.00070 -0.00017
Br40 -0.00026 -0.00030 0.00016
Br41 -0.00560 -0.00268 -0.00108
Br42 -0.00058 -0.00025 0.00094
Br43 0.00054 0.00037 0.00011
Br44 -0.00050 0.00005 -0.00087
Gd1 -0.00014 0.00098 -0.00070
Gd2 0.00032 -0.00004 0.00073
Gd3 0.00010 -0.00241 0.00074
Gd4 0.00105 -0.00078 -0.00253
Ho1 -0.00003 0.00125 0.00105
Ho2 -0.01503 0.02203 -0.00920
Ho3 -0.00043 -0.00020 -0.00059
Ho4 0.00022 0.00206 0.00134
Sc1 0.00133 0.00136 -0.00113
Sc2 -0.00017 -0.00076 -0.00107
Sc3 -0.03370 -0.01517 -0.01362
Sc4 0.00082 0.00030 -0.00151
Sn1 0.00026 -0.00133 -0.00135
Sn2 -0.00022 0.00043 0.00084
Sn3 -0.00012 0.00021 -0.00123
Sn4 0.00043 0.00175 0.00132

Br26 moved by -0.00187 0.01488 0.00001; energy -225851.508849
Br1 -0.00018 -0.00046 0.00022
Br2 0.00027 -0.00116 0.00101
Br3 0.00056 0.00142 -0.00210
Br4 0.00011 0.00235 -0.00036
Br5 -0.00002 0.00108 0.00019
Br6 0.00008 0.00070 -0.00047
Br7 0.00026 0.00108 0.00029
Br8 -0.00445 -0.00456 -0.00240
Br9 -0.00075 0.00080 0.00161
Br10 -0.00002 0.00025 0.00097
Br11 -0.00010 0.00023 -0.00011
Br12 -0.00011 0.00070 0.00088
Br13 0.00055 0.00085 0.00096
Br14 -0.00033 -0.00022 -0.00713
Br15 0.00143 0.00491 -0.00033
Br16 0.00035 -0.00086 0.00048
Br17 -0.00054 -0.00015 -0.00017
Br18 -0.00021 0.00055 0.00023
Br19 -0.00175 0.00973 -0.00275
Br20 -0.00499 0.00351 0.00707
Br21 0.00012 0.00054 -0.00016
Br22 -0.00053 0.00082 -0.00091
Br23 -0.00033 -0.00115 0.00033
Br24 0.00078 0.00097 0.00043
Br25 0.00188 0.00026 0.00643
Br26 0.01328 -0.07479 0.01289
Br27 0.00028 0.00045 0.00012
Br28 0.00023 -0.00037 0.00029
Br29 0.00005 -0.00136 0.00096
Br30 0.00032 0.00281 -0.00078
Br31 0.00337 -0.00076 -0.00521
Br32 0.00011 -0.00053 0.00061
Br33 -0.00002 -0.00127 0.00020
Br34 -0.00058 0.00013 0.00034
Br35 -0.00019 0.00112 -0.00151
Br36 0.00026 0.00004 -0.00011
Br37 0.00331 0.00859 0.00007
Br38 -0.00006 -0.00054 0.00063
Br39 0.00025 -0.00017 0.00022
Br40 -0.00017 -0.00033 -0.00011
Br41 0.00155 0.00510 0.00094
Br42 -0.00005 0.00004 -0.00039
Br43 0.00060 0.00032 0.00109
Br44 -0.00046 0.00110 -0.00064
Gd1 -0.00046 0.00034 -0.00110
Gd2 0.00000 -0.00266 0.00054
Gd3 0.00134 0.00291 0.00046
Gd4 -0.00100 0.00302 0.00138
Ho1 -0.00121 -0.00634 0.00124
Ho2 -0.01596 0.03907 -0.01105
Ho3 -0.00028 0.00037 -0.00102
Ho4 -0.00169 -0.00600 0.00163
Sc1 0.00169 0.00089 -0.00523
Sc2 -0.00034 -0.00295 -0.00198
Sc3 0.00351 0.01112 0.00275
Sc4 0.00034 -0.00062 -0.00013
Sn1 0.00054 -0.00035 -0.00120
Sn2 0.00014 -0.00081 0.00256
Sn3 -0.00027 -0.00076 -0.00172
Sn4 -0.00047 0.00101 -0.00097

Br26 moved by 0.00187 -0.01488 -0.00001; energy -225851.508827
Br1 -0.00017 -0.00097 -0.00022
Br2 0.00019 0.00076 -0.00022
Br3 0.00047 -0.00022 -0.00039
Br4 -0.00078 -0.00245 -0.00026
Br5 -0.00007 0.00022 0.00009
Br6 -0.00017 -0.00011 -0.00011
Br7 0.00001 -0.00060 0.00041
Br8 0.00407 0.00508 0.00216
Br9 -0.00006 -0.00019 -0.00032
Br10 -0.00015 -0.00033 0.00089
Br11 -0.00050 -0.00122 0.00025
Br12 0.00008 0.00052 -0.00032
Br13 0.00034 -0.00063 0.00020
Br14 0.00045 -0.00071 0.00622
Br15 -0.00182 -0.00430 -0.00028
Br16 0.00049 -0.00063 0.00046
Br17 -0.00014 0.00029 0.00078
Br18 -0.00045 -0.00033 -0.00034
Br19 0.00068 -0.00940 0.00141
Br20 0.00389 -0.00353 -0.00586
Br21 0.00017 0.00052 0.00104
Br22 -0.00079 0.00189 -0.00035
Br23 -0.00054 -0.00069 0.00142
Br24 0.00063 -0.00079 0.00058
Br25 -0.00138 0.00063 -0.00852
Br26 -0.01566 0.07807 -0.01522
Br27 0.00038 0.00136 0.00018
Br28 -0.00007 0.00032 -0.00064
Br29 0.00052 0.00118 0.00058
Br30 -0.00090 -0.00230 -0.00078
Br31 -0.00256 0.00059 0.00412
Br32 0.00025 0.00009 0.00082
Br33 0.00008 0.00013 -0.00004
Br34 -0.00059 -0.00011 0.00121
Br35 0.00086 -0.00204 0.00230
Br36 -0.00002 -0.00151 -0.00211
Br37 -0.00424 -0.00820 -0.00102
Br38 -0.00021 -0.00087 0.00065
Br39 0.00015 -0.00100 -0.00016
Br40 -0.00012 -0.00036 0.00032
Br41 -0.00231 -0.00550 -0.00194
Br42 -0.00065 -0.00044 0.00105
Br43 0.00048 0.00040 -0.00020
Br44 -0.00061 -0.00050 -0.00090
Gd1 -0.00002 0.00129 -0.00089
Gd2 0.00068 0.00165 0.00057
Gd3 -0.00013 -0.00554 -0.00008
Gd4 -0.00049 -0.00215 -0.00480
Ho1 0.00241 0.00597 0.00213
Ho2 0.01774 -0.04423 0.01525
Ho3 -0.00063 -0.00052 -0.00102
Ho4 0.00219 0.00661 0.00200
Sc1 -0.00096 0.00042 0.00263
Sc2 -0.00009 0.00081 -0.00019
Sc3 -0.00148 -0.01110 0.00159
Sc4 0.00035 0.00279 -0.00256
Sn1 0.00007 -0.00196 -0.00193
Sn2 -0.00006 0.00097 -0.00070
Sn3 -0.00002 0.00093 -0.00135
Sn4 0.00119 0.00197 0.00238

Br26 moved by -0.00209 -0.00109 0.01481; energy -225851.509171
Br1 -0.00018 -0.00071 0.00029
Br2 0.00098 0.00068 0.00135
Br3 0.00055 0.00050 -0.00138
Br4 -0.00045 -0.00029 -0.00044
Br5 -0.00007 0.00067 0.00025
Br6 -0.00015 0.00015 -0.00002
Br7 0.00016 -0.00001 0.00045
Br8 0.00279 -0.00057 0.00037
Br9 -0.00023 0.00024 0.00019
Br10 -0.00012 -0.00006 0.00116
Br11 -0.00029 -0.00083 0.00008
Br12 -0.00002 0.00075 0.00092
Br13 0.00040 0.00049 0.00070
Br14 0.00089 -0.00372 0.00499
Br15 -0.00066 0.00008 -0.00071
Br16 0.00038 -0.00078 0.00060
Br17 -0.00030 -0.00009 0.00099
Br18 -0.00021 0.00031 0.00005
Br19 -0.00037 -0.00190 0.00019
Br20 -0.00212 0.00232 0.00128
Br21 0.00016 0.00047 0.00108
Br22 -0.00063 0.00122 -0.00053
Br23 -0.00051 -0.00100 0.00163
Br24 0.00065 -0.00010 0.00052
Br25 0.00341 0.00367 0.00515
Br26 -0.01728 0.01566 -0.03447
Br27 0.00029 0.00096 0.00033
Br28 0.00017 0.00011 0.00028
Br29 0.00046 0.00006 0.00093
Br30 -0.00042 0.00000 -0.00095
Br31 -0.00442 -0.00204 0.00211
Br32 0.00019 -0.00020 0.00116
Br33 0.00013 -0.00042 0.00008
Br34 -0.00058 -0.00004 0.00140
Br35 0.00057 -0.00287 0.00269
Br36 0.00014 -0.00082 -0.00146
Br37 -0.00122 -0.00066 -0.00118
Br38 -0.00016 -0.00071 0.00077
Br39 0.00018 -0.00045 0.00037
Br40 -0.00012 -0.00060 0.00028
Br41 -0.00010 0.00094 0.00036
Br42 -0.00021 -0.00032 -0.00003
Br43 0.00056 0.00032 0.00103
Br44 -0.00037 0.00055 -0.00082
Gd1 -0.00027 0.00085 -0.00176
Gd2 0.00051 -0.00041 0.00049
Gd3 -0.00026 -0.00128 -0.00143
Gd4 -0.00039 0.00025 -0.00433
Ho1 0.00108 0.00047 0.00262
Ho2 0.00794 -0.01671 0.01003
Ho3 -0.00056 0.00000 -0.00205
Ho4 0.00057 0.00081 0.00280
Sc1 0.00028 -0.00015 -0.00253
Sc2 -0.00033 -0.00112 -0.00113
Sc3 0.00969 0.00331 0.01162
Sc4 0.00015 0.00225 -0.00179
Sn1 0.00025 -0.00118 -0.00254
Sn2 -0.00008 0.00115 0.00003
Sn3 -0.00015 0.00010 -0.00213
Sn4 -0.00033 0.00067 0.00005

Br26 moved by 0.00209 0.00109 -0.01481; energy -225851.509182
Br1 -0.00018 -0.00072 -0.00029
Br2 -0.00057 -0.00112 -0.00060
Br3 0.00048 0.00070 -0.00113
Br4 -0.00022 0.00020 -0.00018
Br5 -0.00002 0.00062 0.00003
Br6 0.00006 0.00044 -0.00056
Br7 0.00010 0.00050 0.00026
Br8 -0.00320 0.00103 -0.00064
Br9 -0.00058 0.00038 0.00113
Br10 -0.00005 -0.00003 0.00071
Br11 -0.00031 -0.00016 0.00005
Br12 -0.00001 0.00046 -0.00037
Br13 0.00049 -0.00027 0.00046
Br14 -0.00076 0.00266 -0.00580
Br15 0.00031 0.00062 0.00010
Br16 0.00047 -0.00072 0.00034
Br17 -0.00039 0.00022 -0.00039
Br18 -0.00044 -0.00009 -0.00016
Br19 -0.00074 0.00242 -0.00155
Br20 0.00095 -0.00231 0.00004
Br21 0.00013 0.00059 -0.00020
Br22 -0.00069 0.00149 -0.00073
Br23 -0.00036 -0.00084 0.00009
Br24 0.00076 0.00028 0.00049
Br25 -0.00284 -0.00267 -0.00709
Br26 0.01663 -0.01520 0.03382
Br27 0.00037 0.00084 -0.00004
Br28 -0.00001 -0.00016 -0.00063
Br29 0.00011 -0.00026 0.00062
Br30 -0.00016 0.00052 -0.00061
Br31 0.00538 0.00194 -0.00324
Br32 0.00017 -0.00023 0.00027
Br33 -0.00007 -0.00073 0.00008
Br34 -0.00058 0.00006 0.00014
Br35 0.00009 0.00204 -0.00196
Br36 0.00010 -0.00064 -0.00076
Br37 0.00019 0.00082 0.00022
Br38 -0.00011 -0.00070 0.00051
Br39 0.00022 -0.00072 -0.00032
Br40 -0.00016 -0.00008 -0.00007
Br41 -0.00063 -0.00138 -0.00138
Br42 -0.00051 -0.00007 0.00072
Br43 0.00051 0.00040 -0.00014
Br44 -0.00070 0.00007 -0.00072
Gd1 -0.00021 0.00078 -0.00022
Gd2 0.00016 -0.00062 0.00064
Gd3 0.00147 -0.00133 0.00182
Gd4 -0.00110 0.00062 0.00099
Ho1 0.00008 -0.00090 0.00072
Ho2 -0.00746 0.01446 -0.00726
Ho3 -0.00035 -0.00015 0.00003
Ho4 -0.00004 -0.00022 0.00082
Sc1 0.00047 0.00149 -0.00009
Sc2 -0.00010 -0.00103 -0.00107
Sc3 -0.00812 -0.00344 -0.00772
Sc4 0.00054 -0.00013 -0.00090
Sn1 0.00037 -0.00113 -0.00058
Sn2 0.00015 -0.00098 0.00186
Sn3 -0.00014 0.00007 -0.00093
Sn4 0.00104 0.00230 0.00136

Br27 moved by 0.01500 0.00001 -0.00001; energy -225851.508778
Br1 -0.00021 -0.00066 0.00018
Br2 0.00005 -0.00021 0.00043
Br3 0.00053 0.00067 -0.00133
Br4 -0.00033 -0.00001 -0.00034
Br5 -0.00006 0.00094 0.00018
Br6 -0.00008 0.00044 -0.00027
Br7 0.00017 0.00008 0.00036
Br8 -0.00021 0.00018 -0.00017
Br9 -0.00040 0.00032 0.00063
Br10 -0.00016 0.00004 0.00098
Br11 -0.00038 -0.00010 0.00000
Br12 -0.00020 0.00036 0.00091
Br13 0.00041 0.00031 0.00060
Br14 0.00001 -0.00046 -0.00039
Br15 -0.00017 0.00040 -0.00033
Br16 -0.00147 0.00028 0.00081
Br17 -0.00138 0.00122 0.00160
Br18 -0.00032 0.00029 -0.00002
Br19 -0.00054 0.00029 -0.00071
Br20 -0.00054 0.00008 0.00041
Br21 0.00011 -0.00091 -0.00058
Br22 -0.00071 0.00124 -0.00072
Br23 0.01077 -0.00369 0.00375
Br24 0.00064 0.00007 0.00056
Br25 0.00032 0.00037 -0.00129
Br26 -0.00033 0.00012 -0.00052
Br27 -0.08641 0.00068 0.01274
Br28 0.00041 0.00089 -0.00413
Br29 -0.00029 0.00090 0.00006
Br30 -0.00031 0.00030 -0.00084
Br31 0.00054 -0.00013 -0.00085
Br32 0.00350 -0.00257 0.00063
Br33 -0.00005 -0.00085 -0.00010
Br34 0.00175 -0.00077 0.00131
Br35 0.00022 -0.00050 0.00053
Br36 0.00012 -0.00068 -0.00127
Br37 -0.00053 0.00007 -0.00052
Br38 -0.00085 0.00200 0.00086
Br39 0.00028 -0.00060 0.00003
Br40 -0.00029 0.00022 0.00183
Br41 -0.00037 -0.00024 -0.00057
Br42 -0.00027 -0.00023 0.00017
Br43 0.00504 0.00220 -0.00247
Br44 -0.00050 0.00063 -0.00096
Gd1 0.00040 0.00036 -0.00143
Gd2 0.00039 -0.00091 0.00073
Gd3 0.00123 -0.00016 0.00012
Gd4 0.00089 0.00062 -0.00148
Ho1 0.00056 -0.00034 0.00178
Ho2 0.00020 -0.00104 0.00167
Ho3 0.04831 0.01980 -0.00765
Ho4 0.00023 0.00031 0.00209
Sc1 0.00097 -0.00055 -0.00149
Sc2 -0.00013 -0.00122 -0.00128
Sc3 0.00075 0.00008 0.00247
Sc4 0.00070 0.00137 -0.00123
Sn1 0.01712 -0.02088 -0.00629
Sn2 0.00058 -0.00111 0.00122
Sn3 -0.00028 -0.00068 -0.00179
Sn4 0.00059 0.00135 0.00139

Br27 moved by -0.01500 -0.00001 0.00001; energy -225851.508783
Br1 -0.00014 -0.00076 -0.00019
Br2 0.00039 -0.00022 0.00036
Br3 0.00050 0.00054 -0.00117
Br4 -0.00034 -0.00007 -0.00028
Br5 -0.00003 0.00038 0.00010
Br6 -0.00001 0.00016 -0.00031
Br7 0.00009 0.00042 0.00035
Br8 -0.00018 0.00028 -0.00007
Br9 -0.00041 0.00029 0.00068
Br10 0.00000 -0.00011 0.00089
Br11 -0.00021 -0.00087 0.00014
Br12 0.00017 0.00089 -0.00038
Br13 0.00047 -0.00008 0.00057
Br14 0.00011 -0.00050 -0.00056
Br15 -0.00018 0.00030 -0.00029
Br16 0.00233 -0.00180 0.00013
Br17 0.00068 -0.00106 -0.00093
Br18 -0.00033 -0.00007 -0.00009
Br19 -0.00055 0.00018 -0.00065
Br20 -0.00064 -0.00003 0.00090
Br21 0.00019 0.00206 0.00152
Br22 -0.00060 0.00145 -0.00054
Br23 -0.01160 0.00170 -0.00177
Br24 0.00078 0.00012 0.00046
Br25 0.00017 0.00054 -0.00080
Br26 -0.00028 0.00024 -0.00043
Br27 0.08410 0.00004 -0.01186
Br28 -0.00029 -0.00095 0.00379
Br29 0.00085 -0.00108 0.00145
Br30 -0.00027 0.00022 -0.00072
Br31 0.00034 -0.00001 -0.00028
Br32 -0.00316 0.00203 0.00071
Br33 0.00010 -0.00030 0.00027
Br34 -0.00295 0.00086 0.00032
Br35 0.00045 -0.00043 0.00030
Br36 0.00012 -0.00078 -0.00095
Br37 -0.00051 0.00011 -0.00045
Br38 0.00056 -0.00341 0.00043
Br39 0.00013 -0.00055 0.00002
Br40 -0.00002 -0.00091 -0.00163
Br41 -0.00031 -0.00018 -0.00045
Br42 -0.00045 -0.00016 0.00051
Br43 -0.00394 -0.00137 0.00324
Br44 -0.00057 -0.00001 -0.00058
Gd1 -0.00091 0.00123 -0.00054
Gd2 0.00027 -0.00014 0.00039
Gd3 0.00001 -0.00242 0.00026
Gd4 -0.00233 0.00026 -0.00190
Ho1 0.00061 -0.00009 0.00157
Ho2 0.00023 -0.00108 0.00133
Ho3 -0.04625 -0.01834 0.00503
Ho4 0.00030 0.00026 0.00154
Sc1 -0.00022 0.00188 -0.00111
Sc2 -0.00031 -0.00095 -0.00092
Sc3 0.00090 -0.00019 0.00170
Sc4 0.00001 0.00078 -0.00150
Sn1 -0.01650 0.01804 0.00298
Sn2 -0.00051 0.00127 0.00062
Sn3 -0.00001 0.00078 -0.00127
Sn4 0.00016 0.00162 0.00007

Br27 moved by -0.00187 0.01488 0.00001; energy -225851.508978
Br1 0.00000 0.00032 -0.00015
Br2 0.00003 -0.00108 0.00029
Br3 0.00063 0.00105 -0.00074
Br4 -0.00026 0.00037 -0.00026
Br5 0.00020 0.00278 0.00022
Br6 0.00009 0.00124 0.00038
Br7 0.00041 0.00125 0.00054
Br8 -0.00024 -0.00022 -0.00006
Br9 -0.00047 0.00053 0.00090
Br10 0.00073 0.00200 0.00055
Br11 0.00008 0.00123 0.00070
Br12 0.00059 0.00301 -0.00306
Br13 0.00068 0.00101 0.00027
Br14 -0.00010 -0.00085 0.00018
Br15 -0.00018 0.00042 -0.00027
Br16 0.00180 0.00014 0.00004
Br17 -0.00108 0.00107 0.00526
Br18 -0.00018 0.00083 -0.00032
Br19 -0.00044 0.00029 -0.00053
Br20 -0.00039 -0.00004 0.00007
Br21 0.00023 0.00960 0.00712
Br22 -0.00069 0.00031 -0.00041
Br23 -0.00238 -0.00245 0.00014
Br24 0.00100 0.00102 0.00062
Br25 0.00031 0.00004 -0.00151
Br26 -0.00039 -0.00027 -0.00046
Br27 0.01073 -0.05864 -0.00259
Br28 0.00282 0.00011 -0.00627
Br29 -0.00016 0.00069 -0.00143
Br30 -0.00019 0.00067 -0.00066
Br31 0.00037 -0.00027 -0.00038
Br32 -0.00094 -0.00433 0.00082
Br33 -0.00023 -0.00166 0.00014
Br34 -0.00216 0.00271 0.00385
Br35 0.00035 -0.00120 0.00056
Br36 0.00016 -0.00021 -0.00122
Br37 -0.00050 0.00003 -0.00044
Br38 0.00513 0.00988 -0.00025
Br39 0.00056 0.00022 -0.00075
Br40 0.00186 0.00033 0.00348
Br41 -0.00040 -0.00026 -0.00056
Br42 -0.00066 0.00007 0.00146
Br43 0.00036 0.00407 -0.00412
Br44 -0.00007 0.00164 -0.00091
Gd1 -0.00259 -0.00423 0.00021
Gd2 -0.00029 -0.00343 0.00052
Gd3 0.00114 0.00300 -0.00023
Gd4 -0.00080 0.00385 -0.00203
Ho1 0.00059 -0.00092 0.00101
Ho2 0.00029 -0.00050 0.00124
Ho3 0.00388 0.00742 0.00078
Ho4 0.00037 -0.00027 0.00133
Sc1 -0.00042 0.00108 0.00151
Sc2 -0.00069 -0.00331 -0.00124
Sc3 0.00083 0.00063 0.00222
Sc4 -0.00045 -0.00025 -0.00385
Sn1 -0.01421 0.02421 -0.00103
Sn2 -0.00078 -0.00015 -0.00330
Sn3 -0.00328 -0.00543 -0.00062
Sn4 -0.00057 0.00085 0.00322

Br27 moved by 0.00187 -0.01488 -0.00001; energy -225851.508942
Br1 -0.00035 -0.00176 0.00016
Br2 0.00042 0.00068 0.00049
Br3 0.00040 0.00015 -0.00177
Br4 -0.00041 -0.00046 -0.00037
Br5 -0.00029 -0.00150 0.00006
Br6 -0.00018 -0.00065 -0.00098
Br7 -0.00015 -0.00076 0.00017
Br8 -0.00015 0.00069 -0.00018
Br9 -0.00034 0.00008 0.00041
Br10 -0.00089 -0.00209 0.00131
Br11 -0.00068 -0.00222 -0.00058
Br12 -0.00063 -0.00181 0.00366
Br13 0.00020 -0.00079 0.00090
Br14 0.00022 -0.00009 -0.00115
Br15 -0.00018 0.00027 -0.00034
Br16 -0.00095 -0.00165 0.00091
Br17 0.00039 -0.00096 -0.00475
Br18 -0.00048 -0.00061 0.00021
Br19 -0.00066 0.00018 -0.00083
Br20 -0.00080 0.00009 0.00125
Br21 0.00008 -0.00867 -0.00634
Br22 -0.00062 0.00241 -0.00085
Br23 0.00152 0.00066 0.00158
Br24 0.00041 -0.00085 0.00039
Br25 0.00018 0.00087 -0.00057
Br26 -0.00021 0.00064 -0.00050
Br27 -0.01128 0.06231 0.00342
Br28 -0.00266 -0.00018 0.00595
Br29 0.00072 -0.00090 0.00303
Br30 -0.00039 -0.00016 -0.00091
Br31 0.00052 0.00013 -0.00077
Br32 0.00133 0.00395 0.00061
Br33 0.00030 0.00052 0.00002
Br34 0.00092 -0.00265 -0.00226
Br35 0.00031 0.00027 0.00026
Br36 0.00008 -0.00125 -0.00100
Br37 -0.00054 0.00015 -0.00053
Br38 -0.00525 -0.01103 0.00150
Br39 -0.00015 -0.00139 0.00081
Br40 -0.00214 -0.00103 -0.00326
Br41 -0.00028 -0.00017 -0.00046
Br42 -0.00004 -0.00046 -0.00080
Br43 0.00064 -0.00334 0.00500
Br44 -0.00100 -0.00104 -0.00063
Gd1 0.00214 0.00588 -0.00221
Gd2 0.00097 0.00243 0.00062
Gd3 0.00007 -0.00564 0.00059
Gd4 -0.00068 -0.00299 -0.00127
Ho1 0.00058 0.00050 0.00235
Ho2 0.00013 -0.00163 0.00177
Ho3 -0.00461 -0.00758 -0.00289
Ho4 0.00016 0.00085 0.00231
Sc1 0.00118 0.00021 -0.00417
Sc2 0.00027 0.00118 -0.00096
Sc3 0.00081 -0.00076 0.00195
Sc4 0.00114 0.00243 0.00117
Sn1 0.01581 -0.02855 -0.00250
Sn2 0.00087 0.00030 0.00524
Sn3 0.00294 0.00562 -0.00244
Sn4 0.00130 0.00214 -0.00182

Br27 moved by -0.00209 -0.00109 0.01481; energy -225851.509173
Br1 -0.00015 -0.00071 -0.00030
Br2 0.00029 -0.00052 0.00046
Br3 0.00051 0.00059 -0.00098
Br4 -0.00031 -0.00004 -0.00018
Br5 -0.00002 0.00052 0.00003
Br6 0.00000 0.00027 -0.00052
Br7 0.00014 0.00055 0.00030
Br8 -0.00017 0.00023 0.00008
Br9 -0.00052 0.00035 0.00095
Br10 -0.00006 -0.00009 0.00070
Br11 -0.00040 -0.00007 0.00014
Br12 0.00010 0.00084 -0.00063
Br13 0.00049 -0.00015 0.00059
Br14 0.00005 -0.00034 0.00006
Br15 -0.00015 0.00033 -0.00019
Br16 0.00118 -0.00098 0.00045
Br17 -0.00155 0.00412 0.00352
Br18 -0.00039 -0.00008 -0.00012
Br19 -0.00051 0.00022 -0.00052
Br20 -0.00081 -0.00002 0.00137
Br21 0.00029 0.00031 0.00018
Br22 -0.00069 0.00158 -0.00053
Br23 0.00125 -0.00218 0.00220
Br24 0.00086 0.00035 0.00049
Br25 0.00006 0.00040 -0.00024
Br26 -0.00024 0.00020 -0.00028
Br27 0.02422 0.00373 -0.02975
Br28 -0.00471 -0.00389 0.00872
Br29 0.00080 -0.00368 0.00379
Br30 -0.00025 0.00027 -0.00061
Br31 0.00007 0.00004 0.00041
Br32 -0.00146 0.00161 0.00138
Br33 -0.00011 -0.00041 0.00021
Br34 -0.00182 0.00062 -0.00010
Br35 0.00056 -0.00029 0.00037
Br36 0.00009 -0.00083 -0.00069
Br37 -0.00049 0.00004 -0.00033
Br38 0.00004 -0.00176 0.00011
Br39 0.00018 -0.00067 -0.00028
Br40 0.00248 0.00266 0.00412
Br41 -0.00029 -0.00024 -0.00029
Br42 -0.00056 0.00002 0.00121
Br43 0.00092 -0.00083 0.00139
Br44 -0.00106 -0.00039 -0.00078
Gd1 -0.00033 0.00100 -0.00040
Gd2 0.00009 -0.00014 0.00062
Gd3 0.00098 -0.00235 -0.00096
Gd4 -0.00154 0.00078 -0.00410
Ho1 0.00063 -0.00021 0.00108
Ho2 0.00039 -0.00117 0.00051
Ho3 -0.01569 -0.00698 0.00537
Ho4 0.00047 0.00025 0.00077
Sc1 -0.00021 0.00239 -0.00110
Sc2 -0.00027 -0.00119 -0.00100
Sc3 0.00111 -0.00013 0.00079
Sc4 -0.00107 -0.00003 -0.00135
Sn1 -0.00448 0.00416 0.00331
Sn2 0.00026 -0.00093 0.00087
Sn3 -0.00011 0.00028 -0.00081
Sn4 0.00191 0.00260 0.00049

Br27 moved by 0.00209 0.00109 -0.01481; energy -225851.509172
Br1 -0.00021 -0.00072 0.00029
Br2 0.00016 0.00010 0.00033
Br3 0.00052 0.00061 -0.00153
Br4 -0.00036 -0.00005 -0.00044
Br5 -0.00007 0.00078 0.00025
Br6 -0.00009 0.00032 -0.00006
Br7 0.00012 -0.00005 0.00041
Br8 -0.00022 0.00023 -0.00032
Br9 -0.00029 0.00027 0.00036
Br10 -0.00010 0.00002 0.00117
Br11 -0.00019 -0.00092 0.00000
Br12 -0.00012 0.00039 0.00116
Br13 0.00040 0.00036 0.00057
Br14 0.00007 -0.00060 -0.00101
Br15 -0.00021 0.00036 -0.00042
Br16 -0.00032 -0.00052 0.00049
Br17 0.00087 -0.00410 -0.00303
Br18 -0.00027 0.00030 0.00001
Br19 -0.00058 0.00025 -0.00084
Br20 -0.00038 0.00006 -0.00004
Br21 0.00000 0.00080 0.00073
Br22 -0.00062 0.00112 -0.00072
Br23 -0.00216 0.00032 -0.00049
Br24 0.00056 -0.00016 0.00053
Br25 0.00044 0.00051 -0.00184
Br26 -0.00036 0.00016 -0.00067
Br27 -0.02372 -0.00212 0.02997
Br28 0.00501 0.00400 -0.00934
Br29 -0.00022 0.00336 -0.00214
Br30 -0.00033 0.00025 -0.00096
Br31 0.00081 -0.00018 -0.00154
Br32 0.00187 -0.00206 0.00003
Br33 0.00017 -0.00073 -0.00005
Br34 0.00063 -0.00058 0.00165
Br35 0.00011 -0.00064 0.00045
Br36 0.00015 -0.00063 -0.00152
Br37 -0.00054 0.00014 -0.00064
Br38 -0.00031 0.00033 0.00117
Br39 0.00023 -0.00050 0.00034
Br40 -0.00269 -0.00325 -0.00381
Br41 -0.00039 -0.00019 -0.00073
Br42 -0.00015 -0.00040 -0.00053
Br43 0.00012 0.00153 -0.00046
Br44 0.00000 0.00101 -0.00076
Gd1 -0.00016 0.00062 -0.00157
Gd2 0.00058 -0.00089 0.00049
Gd3 0.00024 -0.00025 0.00131
Gd4 0.00002 0.00010 0.00071
Ho1 0.00054 -0.00022 0.00227
Ho2 0.00004 -0.00095 0.00248
Ho3 0.01492 0.00691 -0.00722
Ho4 0.00006 0.00033 0.00285
Sc1 0.00094 -0.00103 -0.00151
Sc2 -0.00016 -0.00097 -0.00118
Sc3 0.00054 0.00001 0.00337
Sc4 0.00173 0.00217 -0.00135
Sn1 0.00501 -0.00640 -0.00632
Sn2 -0.00020 0.00111 0.00099
Sn3 -0.00018 -0.00012 -0.00224
Sn4 -0.00122 0.00036 0.00090

Br28 moved by 0.01500 0.00001 -0.00001; energy -225851.508995
Br1 -0.00018 -0.00072 0.00002
Br2 0.00020 -0.00020 0.00041
Br3 0.00059 0.00082 -0.00130
Br4 -0.00032 0.00008 -0.00042
Br5 -0.00009 0.00079 0.00019
Br6 -0.00012 0.00044 -0.00014
Br7 0.00007 0.00023 0.00030
Br8 -0.00025 0.00040 -0.00012
Br9 -0.00036 0.00031 0.00052
Br10 -0.00021 0.00007 0.00122
Br11 -0.00038 0.00029 0.00013
Br12 0.00000 0.00071 0.00025
Br13 0.00044 0.00018 0.00056
Br14 -0.00020 -0.00052 -0.00071
Br15 -0.00017 0.00046 -0.00034
Br16 0.00045 -0.00079 0.00044
Br17 -0.00037 0.00404 0.00019
Br18 -0.00031 0.00016 -0.00006
Br19 -0.00052 0.00035 -0.00070
Br20 -0.00058 0.00005 0.00062
Br21 0.00006 0.00082 0.00054
Br22 -0.00055 0.00138 -0.00043
Br23 -0.00045 -0.00147 0.00113
Br24 0.00070 0.00011 0.00051
Br25 -0.00082 0.00074 0.00170
Br26 -0.00025 0.00034 -0.00037
Br27 0.00069 0.00371 -0.00452
Br28 -0.05688 0.01176 0.00492
Br29 0.00022 0.00008 0.00064
Br30 -0.00030 0.00037 -0.00089
Br31 0.00030 -0.00006 -0.00032
Br32 0.00470 -0.00949 0.00465
Br33 0.00378 -0.00107 -0.00057
Br34 -0.00040 0.00030 0.00109
Br35 0.00032 -0.00054 0.00043
Br36 0.00019 0.00018 -0.00200
Br37 -0.00062 -0.00025 -0.00045
Br38 -0.00113 -0.00188 -0.00078
Br39 -0.00011 -0.00086 0.00048
Br40 -0.00027 -0.00043 0.00009
Br41 -0.00065 -0.00050 -0.00082
Br42 -0.00027 -0.00023 0.00010
Br43 0.01350 0.00360 0.00233
Br44 0.00446 0.00339 -0.00051
Gd1 -0.00029 0.00060 -0.00107
Gd2 0.00102 -0.00201 -0.00001
Gd3 0.01008 -0.01661 -0.00950
Gd4 -0.00048 0.00046 -0.00173
Ho1 0.00052 -0.00054 0.00184
Ho2 0.00016 -0.00133 0.00160
Ho3 0.00976 -0.00149 0.01015
Ho4 0.00021 0.00056 0.00278
Sc1 0.00042 0.00046 -0.00125
Sc2 -0.00021 -0.00111 -0.00100
Sc3 0.00175 0.00020 0.00107
Sc4 0.00050 0.00115 -0.00136
Sn1 0.00169 -0.00210 -0.00134
Sn2 0.00063 -0.00103 0.00034
Sn3 0.00089 0.00017 -0.00202
Sn4 0.00942 0.00551 -0.00652

Br28 moved by -0.01500 -0.00001 0.00001; energy -225851.508995
Br1 -0.00017 -0.00071 -0.00002
Br2 0.00024 -0.00022 0.00038
Br3 0.00044 0.00039 -0.00121
Br4 -0.00036 -0.00016 -0.00020
Br5 -0.00001 0.00052 0.00010
Br6 0.00002 0.00016 -0.00044
Br7 0.00019 0.00026 0.00041
Br8 -0.00014 0.00006 -0.00012
Br9 -0.00045 0.00030 0.00078
Br10 0.00004 -0.00015 0.00065
Br11 -0.00022 -0.00127 0.00000
Br12 -0.00004 0.00051 0.00031
Br13 0.00045 0.00004 0.00061
Br14 0.00032 -0.00042 -0.00025
Br15 -0.00019 0.00023 -0.00028
Br16 0.00040 -0.00070 0.00051
Br17 -0.00030 -0.00392 0.00041
Br18 -0.00034 0.00006 -0.00005
Br19 -0.00057 0.00013 -0.00066
Br20 -0.00060 0.00000 0.00070
Br21 0.00023 0.00024 0.00034
Br22 -0.00078 0.00137 -0.00083
Br23 -0.00042 -0.00037 0.00059
Br24 0.00071 0.00007 0.00050
Br25 0.00132 0.00017 -0.00371
Br26 -0.00036 0.00003 -0.00059
Br27 0.00000 -0.00192 0.00483
Br28 0.05646 -0.01202 -0.00541
Br29 0.00036 -0.00027 0.00091
Br30 -0.00028 0.00015 -0.00068
Br31 0.00058 -0.00008 -0.00082
Br32 -0.00430 0.00891 -0.00316
Br33 -0.00374 -0.00012 0.00064
Br34 -0.00077 -0.00029 0.00044
Br35 0.00035 -0.00039 0.00039
Br36 0.00005 -0.00164 -0.00023
Br37 -0.00042 0.00043 -0.00052
Br38 0.00088 0.00044 0.00202
Br39 0.00051 -0.00032 -0.00042
Br40 -0.00001 -0.00025 0.00012
Br41 -0.00003 0.00008 -0.00021
Br42 -0.00043 -0.00016 0.00057
Br43 -0.01230 -0.00268 -0.00122
Br44 -0.00553 -0.00273 -0.00103
Gd1 -0.00019 0.00102 -0.00092
Gd2 -0.00034 0.00096 0.00113
Gd3 -0.00897 0.01388 0.00977
Gd4 -0.00102 0.00041 -0.00163
Ho1 0.00065 0.00012 0.00152
Ho2 0.00026 -0.00079 0.00140
Ho3 -0.01061 0.00135 -0.01177
Ho4 0.00031 0.00002 0.00086
Sc1 0.00033 0.00087 -0.00138
Sc2 -0.00022 -0.00104 -0.00120
Sc3 -0.00009 -0.00031 0.00310
Sc4 0.00018 0.00100 -0.00132
Sn1 -0.00108 -0.00022 -0.00177
Sn2 -0.00057 0.00119 0.00155
Sn3 -0.00118 -0.00002 -0.00105
Sn4 -0.00826 -0.00219 0.00755

Br28 moved by -0.00187 0.01488 0.00001; energy -225851.508949
Br1 -0.00017 -0.00039 0.00021
Br2 0.00022 -0.00026 0.00039
Br3 0.00058 0.00130 -0.00130
Br4 -0.00026 0.00034 -0.00043
Br5 0.00009 0.00157 0.00020
Br6 0.00010 0.00152 -0.00018
Br7 0.00033 0.00037 0.00055
Br8 -0.00015 -0.00021 0.00025
Br9 -0.00045 0.00044 0.00080
Br10 0.00005 0.00082 0.00131
Br11 -0.00024 0.00142 0.00018
Br12 0.00002 0.00087 0.00002
Br13 0.00051 0.00043 0.00058
Br14 0.00089 0.00029 0.00126
Br15 -0.00011 0.00075 -0.00019
Br16 0.00050 0.00039 0.00029
Br17 0.00131 0.00733 -0.00072
Br18 -0.00029 0.00042 -0.00007
Br19 -0.00039 0.00064 -0.00051
Br20 -0.00071 0.00010 0.00096
Br21 0.00034 0.00106 -0.00001
Br22 -0.00221 0.00590 -0.00143
Br23 -0.00026 -0.00157 0.00082
Br24 0.00073 0.00014 0.00051
Br25 0.00047 -0.00125 0.00008
Br26 -0.00038 -0.00019 -0.00039
Br27 0.00120 0.00083 -0.00308
Br28 0.01856 -0.06060 -0.00968
Br29 0.00021 -0.00008 0.00063
Br30 -0.00032 0.00069 -0.00099
Br31 0.00046 -0.00023 -0.00069
Br32 -0.00931 0.01031 -0.00669
Br33 -0.00224 -0.00516 0.00120
Br34 -0.00087 -0.00036 0.00085
Br35 0.00030 -0.00079 0.00043
Br36 0.00003 0.00013 -0.00224
Br37 -0.00063 -0.00033 -0.00044
Br38 0.00068 0.00322 0.00766
Br39 0.00105 -0.00016 -0.00024
Br40 -0.00018 -0.00071 0.00013
Br41 -0.00067 -0.00061 -0.00091
Br42 -0.00027 -0.00023 0.00011
Br43 0.00190 0.00061 0.00283
Br44 0.00340 0.00687 -0.00151
Gd1 -0.00038 -0.00137 -0.00089
Gd2 0.00080 -0.00480 0.00027
Gd3 -0.00722 0.02373 0.01627
Gd4 -0.00076 0.00104 -0.00126
Ho1 0.00048 -0.00140 0.00150
Ho2 0.00050 -0.00129 -0.00004
Ho3 -0.00354 0.00983 -0.00690
Ho4 0.00017 0.00039 0.00324
Sc1 0.00035 0.00027 -0.00115
Sc2 -0.00031 -0.00168 -0.00147
Sc3 0.00128 0.00117 0.00185
Sc4 0.00031 0.00144 -0.00159
Sn1 -0.00060 -0.00197 0.00103
Sn2 -0.00057 -0.00402 0.00062
Sn3 -0.00111 -0.00189 -0.00257
Sn4 -0.00321 0.00489 0.00058

Br28 moved by 0.00187 -0.01488 -0.00001; energy -225851.508942
Br1 -0.00018 -0.00104 -0.00022
Br2 0.00023 -0.00015 0.00039
Br3 0.00045 -0.00010 -0.00121
Br4 -0.00041 -0.00043 -0.00020
Br5 -0.00018 -0.00028 0.00008
Br6 -0.00020 -0.00093 -0.00040
Br7 -0.00007 0.00012 0.00016
Br8 -0.00024 0.00068 -0.00050
Br9 -0.00036 0.00018 0.00050
Br10 -0.00021 -0.00090 0.00056
Br11 -0.00036 -0.00241 -0.00004
Br12 -0.00005 0.00034 0.00054
Br13 0.00037 -0.00021 0.00058
Br14 -0.00079 -0.00124 -0.00224
Br15 -0.00025 -0.00006 -0.00042
Br16 0.00035 -0.00188 0.00066
Br17 -0.00206 -0.00741 0.00134
Br18 -0.00037 -0.00020 -0.00004
Br19 -0.00070 -0.00017 -0.00085
Br20 -0.00047 -0.00006 0.00034
Br21 -0.00005 0.00000 0.00089
Br22 0.00091 -0.00323 0.00019
Br23 -0.00062 -0.00025 0.00089
Br24 0.00068 0.00004 0.00050
Br25 0.00003 0.00218 -0.00215
Br26 -0.00023 0.00056 -0.00056
Br27 -0.00053 0.00102 0.00337
Br28 -0.01924 0.06215 0.01025
Br29 0.00036 -0.00011 0.00091
Br30 -0.00026 -0.00018 -0.00058
Br31 0.00043 0.00009 -0.00046
Br32 0.00995 -0.01098 0.00830
Br33 0.00232 0.00402 -0.00103
Br34 -0.00031 0.00036 0.00068
Br35 0.00037 -0.00014 0.00039
Br36 0.00021 -0.00160 0.00003
Br37 -0.00040 0.00052 -0.00053
Br38 -0.00094 -0.00458 -0.00623
Br39 -0.00060 -0.00095 0.00030
Br40 -0.00011 0.00003 0.00008
Br41 -0.00001 0.00019 -0.00011
Br42 -0.00043 -0.00016 0.00056
Br43 -0.00088 0.00004 -0.00192
Br44 -0.00450 -0.00620 -0.00005
Gd1 -0.00010 0.00300 -0.00110
Gd2 -0.00013 0.00378 0.00085
Gd3 0.00904 -0.02769 -0.01714
Gd4 -0.00073 -0.00017 -0.00207
Ho1 0.00069 0.00098 0.00187
Ho2 -0.00007 -0.00082 0.00307
Ho3 0.00267 -0.00992 0.00497
Ho4 0.00036 0.00018 0.00040
Sc1 0.00039 0.00105 -0.00147
Sc2 -0.00012 -0.00047 -0.00071
Sc3 0.00036 -0.00130 0.00234
Sc4 0.00037 0.00071 -0.00107
Sn1 0.00122 -0.00039 -0.00417
Sn2 0.00065 0.00421 0.00126
Sn3 0.00081 0.00209 -0.00050
Sn4 0.00397 -0.00188 0.00075

Br28 moved by -0.00209 -0.00109 0.01481; energy -225851.508912
Br1 -0.00024 -0.00051 0.00018
Br2 0.00026 -0.00051 0.00074
Br3 0.00038 0.00047 -0.00109
Br4 -0.00028 -0.00031 0.00000
Br5 -0.00005 0.00127 -0.00003
Br6 0.00011 0.00031 -0.00132
Br7 0.00036 0.00063 0.00074
Br8 -0.00013 0.00060 0.00023
Br9 -0.00082 0.00047 0.00175
Br10 0.00020 0.00028 -0.00026
Br11 -0.00027 -0.00109 -0.00018
Br12 -0.00007 0.00050 0.00044
Br13 0.00055 0.00012 0.00079
Br14 0.00048 0.00020 0.00037
Br15 -0.00006 0.00053 -0.00007
Br16 0.00033 -0.00141 0.00032
Br17 0.00013 -0.00058 -0.00243
Br18 -0.00032 0.00015 0.00012
Br19 -0.00051 0.00043 -0.00051
Br20 -0.00107 0.00023 0.00194
Br21 0.00022 0.00009 -0.00086
Br22 -0.00206 0.00579 -0.00132
Br23 -0.00052 -0.00316 0.00311
Br24 0.00088 0.00043 0.00085
Br25 -0.00250 0.00034 0.01257
Br26 -0.00002 0.00068 0.00003
Br27 -0.00375 -0.00619 0.00923
Br28 0.01160 -0.00626 -0.06725
Br29 0.00038 -0.00068 0.00129
Br30 -0.00029 -0.00001 -0.00050
Br31 -0.00055 0.00022 0.00195
Br32 0.00423 -0.00684 -0.00075
Br33 0.00054 -0.00007 0.00069
Br34 0.00055 0.00193 0.00316
Br35 0.00045 -0.00061 0.00084
Br36 0.00008 -0.00161 -0.00047
Br37 -0.00053 -0.00049 -0.00002
Br38 0.00046 0.00713 0.00771
Br39 0.00066 -0.00042 -0.00189
Br40 0.00005 -0.00036 0.00075
Br41 -0.00037 -0.00061 0.00018
Br42 -0.00103 -0.00005 0.00211
Br43 0.00269 0.00370 -0.00125
Br44 -0.00550 -0.00597 -0.00056
Gd1 -0.00048 0.00095 0.00004
Gd2 -0.00085 0.00178 0.00264
Gd3 -0.00535 0.00994 0.01904
Gd4 -0.00005 0.00080 -0.00524
Ho1 0.00072 -0.00011 0.00056
Ho2 0.00037 -0.00206 -0.00022
Ho3 0.00145 -0.00107 0.00721
Ho4 0.00072 0.00119 -0.00038
Sc1 0.00049 0.00113 -0.00253
Sc2 -0.00022 -0.00167 -0.00227
Sc3 0.00216 -0.00058 -0.00174
Sc4 0.00076 0.00044 -0.00449
Sn1 0.00070 0.00281 0.00040
Sn2 -0.00109 -0.00040 0.00281
Sn3 -0.00172 -0.00357 0.00030
Sn4 -0.00229 0.00164 0.01251

Br28 moved by 0.00209 0.00109 -0.01481; energy -225851.508920
Br1 -0.00011 -0.00092 -0.00018
Br2 0.00018 0.00008 0.00005
Br3 0.00065 0.00073 -0.00141
Br4 -0.00039 0.00023 -0.00062
Br5 -0.00004 0.00003 0.00030
Br6 -0.00021 0.00028 0.00073
Br7 -0.00010 -0.00013 -0.00003
Br8 -0.00026 -0.00014 -0.00046
Br9 0.00001 0.00014 -0.00044
Br10 -0.00037 -0.00036 0.00212
Br11 -0.00034 0.00011 0.00031
Br12 0.00004 0.00072 0.00011
Br13 0.00034 0.00009 0.00037
Br14 -0.00036 -0.00115 -0.00132
Br15 -0.00029 0.00017 -0.00054
Br16 0.00051 -0.00009 0.00063
Br17 -0.00081 0.00076 0.00301
Br18 -0.00033 0.00007 -0.00023
Br19 -0.00058 0.00004 -0.00085
Br20 -0.00012 -0.00018 -0.00062
Br21 0.00008 0.00096 0.00172
Br22 0.00076 -0.00310 0.00005
Br23 -0.00036 0.00129 -0.00135
Br24 0.00053 -0.00024 0.00016
Br25 0.00304 0.00054 -0.01520
Br26 -0.00059 -0.00033 -0.00099
Br27 0.00428 0.00779 -0.00863
Br28 -0.01254 0.00678 0.06638
Br29 0.00019 0.00048 0.00025
Br30 -0.00029 0.00053 -0.00107
Br31 0.00144 -0.00037 -0.00309
Br32 -0.00388 0.00645 0.00211
Br33 -0.00047 -0.00107 -0.00054
Br34 -0.00170 -0.00188 -0.00158
Br35 0.00022 -0.00032 -0.00002
Br36 0.00016 0.00014 -0.00173
Br37 -0.00051 0.00068 -0.00095
Br38 -0.00072 -0.00835 -0.00626
Br39 -0.00027 -0.00076 0.00195
Br40 -0.00033 -0.00031 -0.00054
Br41 -0.00030 0.00019 -0.00119
Br42 0.00032 -0.00033 -0.00143
Br43 -0.00170 -0.00298 0.00208
Br44 0.00445 0.00660 -0.00098
Gd1 0.00000 0.00067 -0.00201
Gd2 0.00152 -0.00279 -0.00152
Gd3 0.00681 -0.01326 -0.01898
Gd4 -0.00143 0.00008 0.00186
Ho1 0.00045 -0.00031 0.00278
Ho2 0.00005 -0.00005 0.00321
Ho3 -0.00176 0.00078 -0.00808
Ho4 -0.00019 -0.00062 0.00400
Sc1 0.00026 0.00021 -0.00010
Sc2 -0.00021 -0.00048 0.00007
Sc3 -0.00054 0.00046 0.00589
Sc4 -0.00007 0.00169 0.00178
Sn1 -0.00009 -0.00510 -0.00348
Sn2 0.00118 0.00055 -0.00093
Sn3 0.00141 0.00373 -0.00333
Sn4 0.00339 0.00156 -0.01128

Br29 moved by 0.01500 0.00001 -0.00001; energy -225851.508878
Br1 -0.00032 -0.00061 -0.00011
Br2 0.01194 -0.00397 0.00556
Br3 0.00052 0.00063 -0.00112
Br4 -0.00029 0.00006 -0.00026
Br5 0.00003 0.00087 0.00015
Br6 -0.00011 0.00049 -0.00007
Br7 0.00017 0.00071 0.00028
Br8 -0.00022 -0.00003 -0.00005
Br9 -0.00038 0.00037 0.00059
Br10 -0.00006 0.00012 0.00097
Br11 -0.00030 -0.00039 0.00010
Br12 0.00087 -0.00257 -0.00192
Br13 0.00105 -0.00094 0.00079
Br14 0.00006 -0.00052 -0.00043
Br15 -0.00008 0.00030 -0.00024
Br16 0.00021 0.00083 0.00262
Br17 -0.00039 -0.00001 0.00065
Br18 -0.00081 0.00296 -0.00053
Br19 -0.00045 0.00034 -0.00076
Br20 -0.00078 0.00072 -0.00144
Br21 0.00012 0.00070 0.00056
Br22 -0.00067 0.00128 -0.00060
Br23 0.00336 -0.00042 -0.00131
Br24 0.00070 0.00075 0.00041
Br25 0.00020 0.00039 -0.00074
Br26 -0.00033 -0.00006 -0.00032
Br27 -0.00024 0.00038 0.00055
Br28 0.00001 -0.00011 -0.00009
Br29 -0.07277 0.00081 -0.02503
Br30 -0.00025 0.00037 -0.00073
Br31 -0.00047 0.00015 0.00116
Br32 -0.00004 -0.00048 0.00058
Br33 0.00000 -0.00063 0.00011
Br34 -0.00059 0.00021 0.00040
Br35 0.00502 0.00268 0.00132
Br36 0.00013 -0.00067 -0.00092
Br37 -0.00044 0.00016 -0.00035
Br38 -0.00014 -0.00070 0.00057
Br39 0.00020 -0.00053 -0.00002
Br40 -0.00043 0.00094 -0.00030
Br41 -0.00029 -0.00017 -0.00041
Br42 -0.00044 -0.00012 0.00056
Br43 0.00053 0.00034 0.00046
Br44 -0.00056 0.00036 -0.00074
Gd1 0.00060 -0.00030 -0.00082
Gd2 0.00030 -0.00077 0.00037
Gd3 0.00073 -0.00105 -0.00011
Gd4 0.03266 0.01934 0.01224
Ho1 0.00042 -0.00037 0.00151
Ho2 -0.00033 -0.00054 0.00211
Ho3 0.00043 -0.00005 -0.00021
Ho4 0.00023 0.00000 0.00141
Sc1 0.01667 -0.01879 0.00729
Sc2 0.00057 -0.00245 -0.00047
Sc3 0.00104 0.00010 0.00114
Sc4 0.00057 -0.00055 -0.00097
Sn1 0.00248 -0.00087 -0.00328
Sn2 0.00011 0.00002 0.00067
Sn3 -0.00011 -0.00023 -0.00134
Sn4 0.00038 0.00153 0.00057

Br29 moved by -0.01500 -0.00001 0.00001; energy -225851.508877
Br1 -0.00003 -0.00081 0.00011
Br2 -0.01138 0.00339 -0.00458
Br3 0.00051 0.00057 -0.00138
Br4 -0.00038 -0.00014 -0.00037
Br5 -0.00012 0.00044 0.00013
Br6 0.00002 0.00010 -0.00051
Br7 0.00009 -0.00021 0.00043
Br8 -0.00017 0.00049 -0.00019
Br9 -0.00043 0.00025 0.00072
Br10 -0.00010 -0.00019 0.00089
Br11 -0.00030 -0.00060 0.00004
Br12 -0.00090 0.00377 0.00249
Br13 -0.00016 0.00121 0.00036
Br14 0.00006 -0.00043 -0.00053
Br15 -0.00028 0.00039 -0.00038
Br16 0.00065 -0.00234 -0.00169
Br17 -0.00030 0.00013 -0.00003
Br18 0.00017 -0.00276 0.00043
Br19 -0.00064 0.00013 -0.00060
Br20 -0.00039 -0.00065 0.00269
Br21 0.00017 0.00037 0.00033
Br22 -0.00064 0.00142 -0.00066
Br23 -0.00426 -0.00135 0.00296
Br24 0.00071 -0.00056 0.00060
Br25 0.00030 0.00052 -0.00134
Br26 -0.00027 0.00042 -0.00063
Br27 0.00090 0.00140 -0.00024
Br28 0.00015 0.00006 -0.00026
Br29 0.07188 -0.00184 0.02562
Br30 -0.00033 0.00016 -0.00084
Br31 0.00134 -0.00030 -0.00230
Br32 0.00039 0.00004 0.00086
Br33 0.00005 -0.00051 0.00005
Br34 -0.00058 -0.00019 0.00114
Br35 -0.00431 -0.00355 -0.00049
Br36 0.00011 -0.00079 -0.00130
Br37 -0.00059 0.00002 -0.00062
Br38 -0.00013 -0.00070 0.00071
Br39 0.00020 -0.00064 0.00008
Br40 0.00015 -0.00161 0.00051
Br41 -0.00038 -0.00026 -0.00061
Br42 -0.00028 -0.00027 0.00012
Br43 0.00055 0.00039 0.00044
Br44 -0.00050 0.00026 -0.00080
Gd1 -0.00110 0.00192 -0.00117
Gd2 0.00037 -0.00026 0.00075
Gd3 0.00049 -0.00154 0.00048
Gd4 -0.03273 -0.01711 -0.01486
Ho1 0.00075 -0.00005 0.00185
Ho2 0.00075 -0.00157 0.00090
Ho3 -0.00134 -0.00011 -0.00180
Ho4 0.00030 0.00057 0.00221
Sc1 -0.01601 0.01964 -0.00972
Sc2 -0.00102 0.00028 -0.00173
Sc3 0.00060 -0.00022 0.00301
Sc4 0.00012 0.00266 -0.00171
Sn1 -0.00187 -0.00141 0.00010
Sn2 -0.00003 0.00015 0.00121
Sn3 -0.00018 0.00039 -0.00172
Sn4 0.00034 0.00143 0.00084

Br29 moved by -0.00187 0.01488 0.00001; energy -225851.508925
Br1 -0.00007 0.00006 0.00068
Br2 -0.00581 -0.00540 -0.00224
Br3 0.00057 0.00079 -0.00161
Br4 -0.00041 0.00082 -0.00054
Br5 -0.00028 0.00168 0.00050
Br6 -0.00006 0.00037 0.00008
Br7 0.00063 0.00280 0.00030
Br8 -0.00042 -0.00084 -0.00008
Br9 -0.00003 0.00061 -0.00026
Br10 0.00003 0.00040 0.00120
Br11 -0.00023 -0.00047 0.00004
Br12 -0.00381 0.00627 0.00735
Br13 -0.00032 0.00840 -0.00100
Br14 0.00008 -0.00091 -0.00121
Br15 -0.00029 0.00036 -0.00063
Br16 0.00072 -0.00119 0.00228
Br17 -0.00040 -0.00021 0.00001
Br18 0.00169 0.00668 0.00017
Br19 -0.00046 0.00035 -0.00110
Br20 0.00134 0.00095 -0.00797
Br21 0.00021 -0.00029 0.00086
Br22 -0.00070 0.00092 -0.00069
Br23 0.00015 0.00004 -0.00274
Br24 0.00135 0.00298 0.00042
Br25 0.00014 0.00029 -0.00063
Br26 -0.00050 -0.00108 -0.00046
Br27 0.00138 0.00190 -0.00326
Br28 0.00026 0.00002 -0.00074
Br29 0.00978 -0.06470 0.01030
Br30 -0.00020 0.00092 -0.00084
Br31 -0.00038 0.00097 0.00505
Br32 -0.00003 -0.00057 0.00011
Br33 -0.00001 -0.00057 0.00005
Br34 -0.00039 0.00064 0.00031
Br35 0.00289 0.00602 0.00120
Br36 0.00014 -0.00042 -0.00094
Br37 -0.00038 0.00045 -0.00026
Br38 0.00012 0.00027 0.00048
Br39 0.00025 -0.00030 0.00013
Br40 0.00131 0.00304 0.00008
Br41 -0.00025 0.00026 -0.00014
Br42 -0.00079 0.00039 0.00136
Br43 0.00065 0.00097 0.00021
Br44 -0.00045 0.00073 -0.00074
Gd1 -0.00158 0.00000 -0.00405
Gd2 0.00029 -0.00126 0.00038
Gd3 0.00075 -0.00049 0.00082
Gd4 0.00678 0.01112 0.00078
Ho1 0.00029 -0.00119 0.00306
Ho2 -0.00072 0.00142 0.00486
Ho3 -0.00115 -0.00218 0.00118
Ho4 0.00035 -0.00156 0.00108
Sc1 -0.01155 0.02953 -0.00950
Sc2 -0.00203 -0.00776 -0.00136
Sc3 0.00221 0.00053 -0.00094
Sc4 -0.00071 -0.00560 -0.00109
Sn1 0.00042 0.00390 -0.00026
Sn2 0.00006 0.00064 0.00086
Sn3 -0.00060 -0.00240 -0.00176
Sn4 0.00017 0.00089 0.00084

Br29 moved by 0.00187 -0.01488 -0.00001; energy -225851.508915
Br1 -0.00029 -0.00149 -0.00070
Br2 0.00629 0.00506 0.00303
Br3 0.00046 0.00041 -0.00090
Br4 -0.00027 -0.00091 -0.00008
Br5 0.00019 -0.00038 -0.00022
Br6 -0.00004 0.00023 -0.00066
Br7 -0.00037 -0.00232 0.00041
Br8 0.00003 0.00131 -0.00016
Br9 -0.00078 0.00001 0.00158
Br10 -0.00020 -0.00048 0.00067
Br11 -0.00037 -0.00052 0.00009
Br12 0.00389 -0.00518 -0.00693
Br13 0.00122 -0.00831 0.00218
Br14 0.00004 -0.00004 0.00026
Br15 -0.00006 0.00034 0.00002
Br16 0.00011 -0.00028 -0.00133
Br17 -0.00029 0.00034 0.00061
Br18 -0.00240 -0.00661 -0.00028
Br19 -0.00063 0.00013 -0.00026
Br20 -0.00254 -0.00089 0.00937
Br21 0.00008 0.00136 0.00002
Br22 -0.00061 0.00179 -0.00057
Br23 -0.00105 -0.00190 0.00447
Br24 0.00006 -0.00282 0.00059
Br25 0.00036 0.00062 -0.00145
Br26 -0.00011 0.00145 -0.00050
Br27 -0.00072 -0.00007 0.00350
Br28 -0.00010 -0.00007 0.00039
Br29 -0.01100 0.06711 -0.00990
Br30 -0.00038 -0.00040 -0.00072
Br31 0.00127 -0.00111 -0.00618
Br32 0.00038 0.00012 0.00133
Br33 0.00007 -0.00057 0.00012
Br34 -0.00077 -0.00063 0.00123
Br35 -0.00227 -0.00692 -0.00037
Br36 0.00010 -0.00105 -0.00127
Br37 -0.00065 -0.00027 -0.00071
Br38 -0.00039 -0.00169 0.00080
Br39 0.00016 -0.00086 -0.00007
Br40 -0.00156 -0.00369 0.00014
Br41 -0.00042 -0.00069 -0.00088
Br42 0.00008 -0.00078 -0.00069
Br43 0.00043 -0.00026 0.00068
Br44 -0.00062 -0.00012 -0.00080
Gd1 0.00112 0.00159 0.00210
Gd2 0.00038 0.00024 0.00073
Gd3 0.00047 -0.00211 -0.00046
Gd4 -0.00776 -0.01005 -0.00392
Ho1 0.00088 0.00077 0.00028
Ho2 0.00114 -0.00355 -0.00188
Ho3 0.00024 0.00206 -0.00322
Ho4 0.00017 0.00214 0.00255
Sc1 0.01351 -0.03079 0.00791
Sc2 0.00162 0.00565 -0.00082
Sc3 -0.00056 -0.00065 0.00511
Sc4 0.00137 0.00777 -0.00160
Sn1 0.00022 -0.00622 -0.00294
Sn2 0.00002 -0.00048 0.00102
Sn3 0.00031 0.00258 -0.00129
Sn4 0.00055 0.00208 0.00056

Br29 moved by -0.00209 -0.00109 0.01481; energy -225851.509211
Br1 -0.00002 -0.00062 -0.00070
Br2 0.00368 -0.00108 0.00063
Br3 0.00049 0.00053 -0.00073
Br4 -0.00033 -0.00022 -0.00020
Br5 -0.00005 0.00078 0.00007
Br6 -0.00011 0.00048 0.00009
Br7 0.00001 -0.00005 0.00019
Br8 -0.00012 0.00043 0.00017
Br9 -0.00038 0.00016 0.00051
Br10 -0.00010 0.00008 0.00106
Br11 -0.00033 -0.00034 0.00022
Br12 -0.00160 0.00414 0.00049
Br13 0.00049 -0.00189 0.00128
Br14 -0.00001 -0.00034 0.00056
Br15 -0.00023 0.00010 -0.00012
Br16 0.00139 0.00174 0.00343
Br17 -0.00024 -0.00004 0.00149
Br18 -0.00086 -0.00080 -0.00065
Br19 -0.00066 -0.00019 -0.00017
Br20 -0.00151 -0.00443 0.00954
Br21 0.00015 0.00116 0.00113
Br22 -0.00071 0.00136 -0.00045
Br23 -0.00142 -0.00252 0.00171
Br24 0.00058 -0.00024 0.00037
Br25 0.00018 0.00044 -0.00038
Br26 -0.00036 0.00049 -0.00035
Br27 -0.00034 -0.00136 0.00299
Br28 -0.00005 -0.00017 0.00034
Br29 -0.01473 0.01161 -0.03019
Br30 -0.00026 0.00013 -0.00066
Br31 0.00113 0.00138 0.00188
Br32 -0.00011 -0.00068 0.00141
Br33 -0.00002 -0.00064 0.00027
Br34 -0.00058 -0.00029 0.00023
Br35 0.00065 0.00012 0.00096
Br36 0.00013 -0.00071 -0.00074
Br37 -0.00052 0.00029 -0.00041
Br38 -0.00016 -0.00104 0.00060
Br39 0.00018 -0.00058 0.00015
Br40 -0.00047 -0.00046 -0.00023
Br41 -0.00023 0.00004 -0.00022
Br42 -0.00024 -0.00023 0.00002
Br43 0.00048 0.00014 0.00077
Br44 -0.00061 0.00026 -0.00068
Gd1 -0.00029 -0.00058 -0.00073
Gd2 0.00028 -0.00058 -0.00004
Gd3 0.00061 -0.00116 -0.00125
Gd4 0.00613 0.00371 0.00485
Ho1 0.00080 0.00049 0.00103
Ho2 0.00135 -0.00178 -0.00166
Ho3 0.00019 0.00157 -0.00147
Ho4 0.00021 0.00018 0.00156
Sc1 0.00577 -0.00984 0.00848
Sc2 0.00019 0.00002 -0.00001
Sc3 0.00130 -0.00063 0.00058
Sc4 0.00052 0.00151 -0.00038
Sn1 0.00031 -0.00167 -0.00510
Sn2 0.00006 -0.00013 -0.00012
Sn3 -0.00004 0.00026 -0.00146
Sn4 0.00044 0.00167 0.00006

Br29 moved by 0.00209 0.00109 -0.01481; energy -225851.509187
Br1 -0.00033 -0.00081 0.00071
Br2 -0.00326 0.00066 0.00013
Br3 0.00054 0.00067 -0.00179
Br4 -0.00034 0.00013 -0.00042
Br5 -0.00005 0.00052 0.00022
Br6 0.00002 0.00010 -0.00067
Br7 0.00026 0.00054 0.00052
Br8 -0.00027 0.00003 -0.00041
Br9 -0.00043 0.00045 0.00079
Br10 -0.00006 -0.00017 0.00081
Br11 -0.00027 -0.00065 -0.00009
Br12 0.00159 -0.00295 0.00009
Br13 0.00038 0.00215 -0.00011
Br14 0.00013 -0.00061 -0.00153
Br15 -0.00013 0.00060 -0.00050
Br16 -0.00058 -0.00331 -0.00258
Br17 -0.00045 0.00018 -0.00092
Br18 0.00022 0.00104 0.00054
Br19 -0.00044 0.00067 -0.00119
Br20 0.00032 0.00432 -0.00800
Br21 0.00014 -0.00013 -0.00027
Br22 -0.00061 0.00134 -0.00081
Br23 0.00056 0.00069 0.00004
Br24 0.00083 0.00042 0.00064
Br25 0.00032 0.00047 -0.00172
Br26 -0.00025 -0.00013 -0.00062
Br27 0.00101 0.00324 -0.00279
Br28 0.00022 0.00013 -0.00069
Br29 0.01537 -0.01147 0.03209
Br30 -0.00032 0.00039 -0.00091
Br31 -0.00022 -0.00148 -0.00297
Br32 0.00048 0.00026 0.00001
Br33 0.00008 -0.00050 -0.00011
Br34 -0.00059 0.00031 0.00133
Br35 -0.00001 -0.00108 -0.00014
Br36 0.00011 -0.00075 -0.00148
Br37 -0.00051 -0.00011 -0.00056
Br38 -0.00011 -0.00036 0.00068
Br39 0.00023 -0.00059 -0.00009
Br40 0.00019 -0.00023 0.00045
Br41 -0.00045 -0.00047 -0.00080
Br42 -0.00047 -0.00015 0.00065
Br43 0.00060 0.00059 0.00013
Br44 -0.00045 0.00035 -0.00086
Gd1 -0.00020 0.00223 -0.00128
Gd2 0.00039 -0.00044 0.00117
Gd3 0.00061 -0.00146 0.00165
Gd4 -0.00774 -0.00287 -0.00843
Ho1 0.00037 -0.00091 0.00234
Ho2 -0.00092 -0.00036 0.00468
Ho3 -0.00112 -0.00174 -0.00058
Ho4 0.00031 0.00040 0.00208
Sc1 -0.00496 0.01097 -0.01129
Sc2 -0.00063 -0.00219 -0.00219
Sc3 0.00034 0.00051 0.00361
Sc4 0.00016 0.00066 -0.00232
Sn1 0.00032 -0.00063 0.00200
Sn2 0.00002 0.00030 0.00201
Sn3 -0.00026 -0.00010 -0.00161
Sn4 0.00028 0.00129 0.00135

Br30 moved by 0.01500 0.00001 -0.00001; energy -225851.508796
Br1 -0.00017 -0.00075 0.00003
Br2 0.00027 -0.00012 0.00043
Br3 0.00168 -0.00210 -0.00319
Br4 0.00899 -0.00253 0.00253
Br5 -0.00006 0.00059 0.00016
Br6 -0.00010 0.00034 -0.00022
Br7 0.00010 0.00000 0.00039
Br8 -0.00015 0.00056 -0.00019
Br9 -0.00031 0.00081 -0.00092
Br10 -0.00018 -0.00007 0.00108
Br11 -0.00041 0.00136 0.00250
Br12 0.00000 0.00064 0.00041
Br13 0.00056 0.00008 0.00063
Br14 0.00001 -0.00032 -0.00057
Br15 0.00064 -0.00097 -0.00012
Br16 0.00043 -0.00069 0.00049
Br17 -0.00032 0.00024 0.00040
Br18 -0.00023 0.00022 -0.00015
Br19 -0.00092 0.00253 -0.00108
Br20 -0.00057 0.00008 0.00063
Br21 0.00006 0.00070 0.00066
Br22 -0.00063 0.00149 -0.00063
Br23 -0.00044 -0.00090 0.00102
Br24 0.00069 -0.00016 0.00063
Br25 0.00023 0.00062 -0.00142
Br26 -0.00031 0.00080 -0.00056
Br27 0.00032 0.00100 0.00019
Br28 0.00007 -0.00006 -0.00018
Br29 0.00033 0.00000 0.00081
Br30 -0.08258 0.00368 -0.02521
Br31 0.00040 -0.00003 -0.00042
Br32 0.00019 -0.00019 0.00073
Br33 0.00003 -0.00049 0.00003
Br34 -0.00061 0.00003 0.00101
Br35 0.00040 -0.00038 0.00054
Br36 0.00802 0.00044 -0.00465
Br37 0.00565 0.00258 -0.00009
Br38 -0.00017 -0.00077 0.00066
Br39 0.00007 -0.00066 -0.00002
Br40 -0.00010 -0.00029 0.00020
Br41 -0.00062 0.00129 -0.00094
Br42 -0.00121 0.00030 0.00262
Br43 0.00044 0.00031 0.00040
Br44 -0.00121 -0.00040 -0.00011
Gd1 -0.00018 0.00081 -0.00123
Gd2 0.00296 -0.00046 -0.00025
Gd3 0.00059 -0.00160 0.00041
Gd4 -0.00079 0.00017 -0.00201
Ho1 0.01690 -0.02298 0.01097
Ho2 0.00087 -0.00226 0.00208
Ho3 -0.00051 -0.00008 -0.00119
Ho4 0.03870 0.01847 0.01581
Sc1 0.00023 0.00053 -0.00147
Sc2 -0.00073 -0.00064 -0.00048
Sc3 0.00105 -0.00152 0.00234
Sc4 0.00055 0.00124 -0.00216
Sn1 0.00029 -0.00139 -0.00173
Sn2 0.00066 -0.00103 0.00085
Sn3 -0.00003 0.00027 -0.00164
Sn4 0.00117 0.00167 0.00118

Br30 moved by -0.01500 -0.00001 0.00001; energy -225851.508795
Br1 -0.00019 -0.00068 -0.00003
Br2 0.00018 -0.00030 0.00035
Br3 -0.00064 0.00331 0.00067
Br4 -0.00967 0.00257 -0.00330
Br5 -0.00003 0.00071 0.00012
Br6 0.00001 0.00025 -0.00037
Br7 0.00016 0.00049 0.00032
Br8 -0.00024 -0.00011 -0.00004
Br9 -0.00052 -0.00021 0.00228
Br10 0.00002 -0.00001 0.00078
Br11 -0.00021 -0.00234 -0.00236
Br12 -0.00003 0.00057 0.00015
Br13 0.00033 0.00013 0.00053
Br14 0.00011 -0.00064 -0.00040
Br15 -0.00099 0.00159 -0.00048
Br16 0.00042 -0.00081 0.00045
Br17 -0.00036 -0.00011 0.00020
Br18 -0.00042 -0.00001 0.00004
Br19 -0.00018 -0.00204 -0.00029
Br20 -0.00061 -0.00003 0.00069
Br21 0.00023 0.00036 0.00021
Br22 -0.00068 0.00121 -0.00063
Br23 -0.00044 -0.00094 0.00072
Br24 0.00072 0.00034 0.00038
Br25 0.00027 0.00029 -0.00065
Br26 -0.00030 -0.00044 -0.00039
Br27 0.00035 0.00080 0.00011
Br28 0.00009 0.00001 -0.00017
Br29 0.00025 -0.00020 0.00073
Br30 0.08394 -0.00206 0.02462
Br31 0.00049 -0.00011 -0.00072
Br32 0.00017 -0.00025 0.00071
Br33 0.00002 -0.00065 0.00013
Br34 -0.00056 -0.00001 0.00053
Br35 0.00027 -0.00054 0.00028
Br36 -0.00780 -0.00197 0.00260
Br37 -0.00672 -0.00249 -0.00090
Br38 -0.00010 -0.00064 0.00062
Br39 0.00034 -0.00050 0.00008
Br40 -0.00018 -0.00039 0.00002
Br41 -0.00005 -0.00172 -0.00007
Br42 0.00052 -0.00068 -0.00193
Br43 0.00064 0.00041 0.00050
Br44 0.00014 0.00104 -0.00145
Gd1 -0.00030 0.00082 -0.00075
Gd2 -0.00231 -0.00059 0.00147
Gd3 0.00063 -0.00099 -0.00004
Gd4 -0.00070 0.00071 -0.00135
Ho1 -0.01562 0.02306 -0.00783
Ho2 -0.00043 0.00016 0.00093
Ho3 -0.00040 -0.00007 -0.00085
Ho4 -0.04012 -0.01944 -0.01308
Sc1 0.00052 0.00080 -0.00116
Sc2 0.00031 -0.00152 -0.00172
Sc3 0.00058 0.00145 0.00182
Sc4 0.00014 0.00090 -0.00053
Sn1 0.00033 -0.00092 -0.00139
Sn2 -0.00057 0.00120 0.00104
Sn3 -0.00027 -0.00011 -0.00143
Sn4 -0.00045 0.00130 0.00022

Br30 moved by -0.00187 0.01488 0.00001; energy -225851.508853
Br1 -0.00008 -0.00092 -0.00055
Br2 0.00022 0.00054 0.00024
Br3 -0.00358 0.00384 0.00476
Br4 -0.00421 -0.00472 -0.00198
Br5 -0.00008 0.00021 0.00009
Br6 0.00011 -0.00007 0.00005
Br7 -0.00014 -0.00082 0.00036
Br8 0.00012 0.00262 -0.00012
Br9 0.00136 0.00067 -0.00584
Br10 -0.00013 -0.00040 0.00079
Br11 0.00022 -0.00029 0.00238
Br12 0.00003 0.00067 0.00000
Br13 0.00036 0.00016 0.00032
Br14 0.00021 0.00025 0.00042
Br15 -0.00136 0.00994 -0.00165
Br16 0.00050 -0.00059 0.00046
Br17 -0.00030 0.00041 0.00046
Br18 -0.00023 0.00025 -0.00045
Br19 0.00103 0.00516 -0.00043
Br20 -0.00030 0.00024 -0.00015
Br21 0.00018 0.00055 0.00102
Br22 -0.00077 0.00213 -0.00047
Br23 -0.00047 -0.00070 0.00103
Br24 0.00050 -0.00115 0.00052
Br25 0.00040 0.00118 -0.00184
Br26 0.00034 0.00275 -0.00044
Br27 0.00037 0.00131 0.00019
Br28 0.00019 0.00043 -0.00039
Br29 0.00039 0.00057 0.00070
Br30 0.01393 -0.07521 0.00966
Br31 0.00000 0.00050 0.00047
Br32 0.00023 0.00008 0.00076
Br33 0.00019 0.00005 -0.00002
Br34 -0.00064 0.00003 0.00116
Br35 0.00047 -0.00014 0.00064
Br36 0.00147 -0.00174 -0.00470
Br37 0.00102 0.00722 0.00068
Br38 -0.00020 -0.00083 0.00064
Br39 0.00008 -0.00084 -0.00032
Br40 -0.00006 0.00014 0.00053
Br41 0.00194 0.00409 -0.00043
Br42 -0.00074 0.00095 0.00687
Br43 0.00065 0.00044 -0.00016
Br44 0.00034 0.00128 -0.00389
Gd1 -0.00014 0.00123 -0.00095
Gd2 0.00026 0.00483 0.00094
Gd3 0.00037 -0.00342 0.00014
Gd4 -0.00068 -0.00134 -0.00252
Ho1 -0.01814 0.04017 -0.01108
Ho2 -0.00177 -0.00731 0.00114
Ho3 -0.00065 -0.00055 -0.00095
Ho4 0.00748 0.01116 0.00372
Sc1 0.00009 -0.00014 -0.00018
Sc2 -0.00118 0.00096 0.00192
Sc3 -0.00036 -0.00627 0.00212
Sc4 0.00182 0.00172 -0.00437
Sn1 0.00019 -0.00192 -0.00173
Sn2 -0.00050 -0.00051 -0.00064
Sn3 0.00002 0.00086 -0.00106
Sn4 -0.00034 0.00030 0.00212

Br30 moved by 0.00187 -0.01488 -0.00001; energy -225851.508860
Br1 -0.00028 -0.00051 0.00054
Br2 0.00022 -0.00095 0.00055
Br3 0.00453 -0.00258 -0.00717
Br4 0.00352 0.00458 0.00136
Br5 -0.00001 0.00108 0.00019
Br6 -0.00020 0.00066 -0.00063
Br7 0.00040 0.00131 0.00035
Br8 -0.00051 -0.00215 -0.00012
Br9 -0.00215 -0.00005 0.00710
Br10 -0.00003 0.00032 0.00107
Br11 -0.00081 -0.00074 -0.00225
Br12 -0.00006 0.00055 0.00055
Br13 0.00053 0.00005 0.00084
Br14 -0.00009 -0.00120 -0.00136
Br15 0.00099 -0.00910 0.00102
Br16 0.00034 -0.00090 0.00049
Br17 -0.00039 -0.00028 0.00015
Br18 -0.00042 -0.00003 0.00033
Br19 -0.00209 -0.00459 -0.00093
Br20 -0.00089 -0.00019 0.00146
Br21 0.00012 0.00050 -0.00015
Br22 -0.00055 0.00057 -0.00078
Br23 -0.00041 -0.00114 0.00070
Br24 0.00091 0.00132 0.00049
Br25 0.00009 -0.00026 -0.00023
Br26 -0.00095 -0.00237 -0.00051
Br27 0.00029 0.00050 0.00011
Br28 -0.00003 -0.00047 0.00004
Br29 0.00019 -0.00076 0.00084
Br30 -0.01265 0.07288 -0.01004
Br31 0.00089 -0.00064 -0.00161
Br32 0.00013 -0.00051 0.00067
Br33 -0.00014 -0.00118 0.00018
Br34 -0.00052 -0.00001 0.00039
Br35 0.00020 -0.00078 0.00019
Br36 -0.00116 0.00032 0.00246
Br37 -0.00195 -0.00709 -0.00169
Br38 -0.00007 -0.00057 0.00064
Br39 0.00033 -0.00032 0.00038
Br40 -0.00022 -0.00081 -0.00032
Br41 -0.00268 -0.00460 -0.00060
Br42 0.00002 -0.00133 -0.00620
Br43 0.00042 0.00029 0.00105
Br44 -0.00141 -0.00067 0.00237
Gd1 -0.00034 0.00040 -0.00102
Gd2 0.00037 -0.00582 0.00028
Gd3 0.00085 0.00081 0.00022
Gd4 -0.00081 0.00220 -0.00083
Ho1 0.01789 -0.03777 0.01331
Ho2 0.00217 0.00514 0.00185
Ho3 -0.00027 0.00039 -0.00108
Ho4 -0.00737 -0.01069 -0.00025
Sc1 0.00065 0.00147 -0.00244
Sc2 0.00075 -0.00310 -0.00410
Sc3 0.00203 0.00613 0.00205
Sc4 -0.00114 0.00043 0.00167
Sn1 0.00043 -0.00038 -0.00139
Sn2 0.00057 0.00071 0.00251
Sn3 -0.00031 -0.00070 -0.00199
Sn4 0.00105 0.00264 -0.00070

Br30 moved by -0.00209 -0.00109 0.01481; energy -225851.509200
Br1 -0.00030 -0.00079 0.00096
Br2 0.00023 -0.00032 0.00048
Br3 -0.00182 0.00487 -0.00142
Br4 0.00169 -0.00072 0.00014
Br5 -0.00008 0.00074 0.00034
Br6 -0.00005 0.00068 0.00008
Br7 0.00022 0.00036 0.00065
Br8 -0.00030 -0.00004 -0.00032
Br9 -0.00114 -0.00206 0.00611
Br10 -0.00007 0.00002 0.00168
Br11 0.00137 0.00292 0.00415
Br12 -0.00006 0.00062 0.00085
Br13 0.00038 -0.00019 0.00078
Br14 0.00008 -0.00057 -0.00107
Br15 0.00010 -0.00229 0.00045
Br16 0.00037 -0.00072 0.00064
Br17 -0.00035 0.00021 0.00062
Br18 -0.00046 -0.00032 0.00043
Br19 -0.00109 -0.00042 -0.00121
Br20 -0.00057 -0.00008 0.00057
Br21 0.00006 0.00071 0.00093
Br22 -0.00062 0.00159 -0.00069
Br23 -0.00044 -0.00092 0.00126
Br24 0.00060 0.00027 0.00065
Br25 0.00031 0.00036 -0.00148
Br26 -0.00045 -0.00011 -0.00065
Br27 0.00027 0.00097 0.00031
Br28 -0.00003 -0.00027 0.00010
Br29 0.00033 -0.00021 0.00090
Br30 -0.01357 0.01188 -0.03004
Br31 0.00057 -0.00010 -0.00095
Br32 0.00016 -0.00027 0.00091
Br33 0.00005 -0.00093 0.00002
Br34 -0.00063 0.00014 0.00161
Br35 0.00030 -0.00017 0.00051
Br36 -0.00474 -0.00311 0.00068
Br37 -0.00048 0.00140 0.00028
Br38 -0.00021 -0.00080 0.00080
Br39 0.00008 -0.00088 0.00068
Br40 -0.00002 0.00008 0.00052
Br41 -0.00091 -0.00062 -0.00100
Br42 0.00081 0.00241 0.00526
Br43 0.00038 0.00021 0.00110
Br44 -0.00114 -0.00302 0.00339
Gd1 -0.00026 0.00075 -0.00233
Gd2 0.00217 -0.00189 -0.00598
Gd3 0.00079 -0.00115 0.00040
Gd4 -0.00078 0.00017 -0.00193
Ho1 0.00697 -0.01200 0.01050
Ho2 0.00074 -0.00006 0.00255
Ho3 -0.00046 0.00006 -0.00198
Ho4 0.00669 0.00249 0.00906
Sc1 0.00057 0.00125 -0.00195
Sc2 0.00092 -0.00140 -0.00393
Sc3 0.00109 0.00032 0.00319
Sc4 0.00118 0.00043 -0.00347
Sn1 0.00035 -0.00130 -0.00218
Sn2 0.00017 -0.00151 0.00073
Sn3 -0.00013 0.00015 -0.00280
Sn4 0.00118 0.00317 0.00009

Br30 moved by 0.00209 0.00109 -0.01481; energy -225851.509224
Br1 -0.00005 -0.00064 -0.00095
Br2 0.00022 -0.00009 0.00031
Br3 0.00283 -0.00362 -0.00112
Br4 -0.00233 0.00064 -0.00075
Br5 -0.00001 0.00056 -0.00005
Br6 -0.00005 -0.00008 -0.00066
Br7 0.00005 0.00013 0.00007
Br8 -0.00009 0.00050 0.00008
Br9 0.00033 0.00276 -0.00492
Br10 -0.00009 -0.00010 0.00020
Br11 -0.00191 -0.00380 -0.00391
Br12 0.00003 0.00059 -0.00028
Br13 0.00051 0.00040 0.00039
Br14 0.00004 -0.00038 0.00010
Br15 -0.00044 0.00295 -0.00107
Br16 0.00047 -0.00077 0.00031
Br17 -0.00033 -0.00008 -0.00001
Br18 -0.00019 0.00054 -0.00054
Br19 -0.00001 0.00089 -0.00015
Br20 -0.00062 0.00013 0.00075
Br21 0.00023 0.00035 -0.00005
Br22 -0.00069 0.00112 -0.00057
Br23 -0.00044 -0.00092 0.00048
Br24 0.00082 -0.00009 0.00037
Br25 0.00019 0.00055 -0.00062
Br26 -0.00016 0.00048 -0.00030
Br27 0.00039 0.00083 -0.00002
Br28 0.00019 0.00022 -0.00045
Br29 0.00024 0.00002 0.00065
Br30 0.01289 -0.01153 0.02812
Br31 0.00031 -0.00003 -0.00018
Br32 0.00019 -0.00017 0.00052
Br33 0.00000 -0.00021 0.00014
Br34 -0.00054 -0.00012 -0.00005
Br35 0.00037 -0.00075 0.00032
Br36 0.00490 0.00161 -0.00290
Br37 -0.00051 -0.00118 -0.00125
Br38 -0.00006 -0.00061 0.00048
Br39 0.00032 -0.00029 -0.00061
Br40 -0.00026 -0.00077 -0.00031
Br41 0.00023 0.00021 -0.00003
Br42 -0.00157 -0.00286 -0.00468
Br43 0.00069 0.00051 -0.00020
Br44 0.00007 0.00351 -0.00479
Gd1 -0.00023 0.00087 0.00033
Gd2 -0.00145 0.00084 0.00699
Gd3 0.00043 -0.00146 -0.00002
Gd4 -0.00071 0.00070 -0.00145
Ho1 -0.00586 0.01172 -0.00694
Ho2 -0.00030 -0.00206 0.00046
Ho3 -0.00046 -0.00021 -0.00007
Ho4 -0.00603 -0.00187 -0.00520
Sc1 0.00018 0.00008 -0.00070
Sc2 -0.00135 -0.00074 0.00173
Sc3 0.00056 -0.00046 0.00099
Sc4 -0.00050 0.00171 0.00077
Sn1 0.00027 -0.00101 -0.00095
Sn2 -0.00009 0.00165 0.00116
Sn3 -0.00017 0.00002 -0.00028
Sn4 -0.00044 -0.00018 0.00132

Br31 moved by 0.01500 0.00001 -0.00001; energy -225851.509167
Br1 -0.00019 -0.00076 -0.00014
Br2 0.00050 -0.00371 -0.00073
Br3 0.00049 0.00054 -0.00136
Br4 -0.00036 -0.00043 -0.00012
Br5 -0.00005 0.00058 0.00003
Br6 0.00001 0.00026 -0.00071
Br7 0.00018 0.00060 0.00040
Br8 -0.00044 0.00215 -0.00084
Br9 -0.00073 0.00042 0.00148
Br10 -0.00003 -0.00008 0.00051
Br11 -0.00030 -0.00056 -0.00004
Br12 -0.00015 0.00039 -0.00022
Br13 0.00040 -0.00025 0.00072
Br14 0.00002 -0.00008 -0.00101
Br15 0.00000 0.00074 -0.00011
Br16 0.00046 -0.00099 0.00033
Br17 -0.00030 0.00023 -0.00061
Br18 -0.00040 -0.00025 0.00002
Br19 -0.00052 0.00061 -0.00061
Br20 -0.00114 0.00078 0.00242
Br21 0.00017 0.00042 -0.00020
Br22 -0.00059 0.00166 -0.00088
Br23 0.00142 -0.00029 -0.00420
Br24 0.00087 0.00046 0.00064
Br25 0.00192 0.00082 -0.00558
Br26 0.01109 0.00454 -0.00340
Br27 0.00043 0.00084 -0.00021
Br28 -0.00006 -0.00002 -0.00120
Br29 -0.00063 -0.00104 0.00126
Br30 -0.00033 -0.00019 -0.00069
Br31 -0.03415 0.00440 0.04134
Br32 0.00003 -0.00023 -0.00035
Br33 0.00015 -0.00066 -0.00027
Br34 -0.00057 0.00035 0.00022
Br35 0.00614 0.00216 -0.00089
Br36 -0.00005 -0.00096 -0.00160
Br37 0.00139 -0.00568 -0.00304
Br38 -0.00008 -0.00044 0.00040
Br39 0.00023 -0.00070 -0.00061
Br40 0.00009 0.00157 -0.00037
Br41 -0.00125 -0.00037 0.00126
Br42 -0.00086 0.00064 0.00203
Br43 0.00059 0.00053 -0.00048
Br44 -0.00050 0.00004 -0.00091
Gd1 -0.00020 0.00119 -0.00017
Gd2 0.00037 -0.00010 0.00138
Gd3 0.00090 -0.00253 0.00258
Gd4 0.00419 -0.00282 -0.01804
Ho1 0.00065 -0.00009 0.00099
Ho2 0.00048 -0.00396 0.00044
Ho3 -0.00010 -0.00136 0.00131
Ho4 0.00196 0.00254 0.00091
Sc1 0.00182 0.00264 -0.00198
Sc2 -0.00013 -0.00104 -0.00162
Sc3 0.00571 -0.00226 -0.00874
Sc4 0.00033 -0.00140 -0.00206
Sn1 0.00067 -0.00057 -0.00006
Sn2 -0.00006 -0.00019 0.00181
Sn3 -0.00022 -0.00018 -0.00063
Sn4 0.00073 0.00208 0.00219

Br31 moved by -0.01500 -0.00001 0.00001; energy -225851.509153
Br1 -0.00016 -0.00067 0.00014
Br2 -0.00005 0.00326 0.00149
Br3 0.00055 0.00067 -0.00115
Br4 -0.00031 0.00035 -0.00050
Br5 -0.00004 0.00071 0.00025
Br6 -0.00010 0.00033 0.00012
Br7 0.00008 -0.00011 0.00031
Br8 0.00006 -0.00167 0.00057
Br9 -0.00008 0.00019 -0.00017
Br10 -0.00013 0.00000 0.00135
Br11 -0.00030 -0.00042 0.00017
Br12 0.00012 0.00083 0.00078
Br13 0.00048 0.00047 0.00045
Br14 0.00010 -0.00087 0.00005
Br15 -0.00036 -0.00005 -0.00050
Br16 0.00038 -0.00050 0.00062
Br17 -0.00038 -0.00010 0.00122
Br18 -0.00025 0.00047 -0.00012
Br19 -0.00057 -0.00014 -0.00074
Br20 -0.00005 -0.00073 -0.00111
Br21 0.00012 0.00064 0.00108
Br22 -0.00073 0.00105 -0.00038
Br23 -0.00228 -0.00155 0.00592
Br24 0.00054 -0.00028 0.00038
Br25 -0.00144 0.00009 0.00350
Br26 -0.01182 -0.00432 0.00265
Br27 0.00023 0.00097 0.00051
Br28 0.00022 -0.00003 0.00085
Br29 0.00119 0.00086 0.00029
Br30 -0.00025 0.00071 -0.00088
Br31 0.03520 -0.00453 -0.04258
Br32 0.00033 -0.00021 0.00179
Br33 -0.00009 -0.00048 0.00043
Br34 -0.00060 -0.00033 0.00132
Br35 -0.00545 -0.00300 0.00161
Br36 0.00029 -0.00050 -0.00062
Br37 -0.00245 0.00594 0.00212
Br38 -0.00019 -0.00097 0.00088
Br39 0.00018 -0.00047 0.00068
Br40 -0.00039 -0.00226 0.00060
Br41 0.00057 -0.00006 -0.00230
Br42 0.00015 -0.00103 -0.00136
Br43 0.00048 0.00019 0.00137
Br44 -0.00057 0.00057 -0.00063
Gd1 -0.00028 0.00043 -0.00181
Gd2 0.00030 -0.00093 -0.00026
Gd3 0.00032 -0.00007 -0.00220
Gd4 -0.00572 0.00363 0.01424
Ho1 0.00052 -0.00033 0.00236
Ho2 -0.00007 0.00185 0.00257
Ho3 -0.00081 0.00121 -0.00335
Ho4 -0.00145 -0.00196 0.00272
Sc1 -0.00106 -0.00132 -0.00065
Sc2 -0.00029 -0.00111 -0.00057
Sc3 -0.00405 0.00218 0.01335
Sc4 0.00037 0.00354 -0.00063
Sn1 -0.00005 -0.00174 -0.00307
Sn2 0.00014 0.00036 0.00007
Sn3 -0.00008 0.00034 -0.00243
Sn4 -0.00001 0.00088 -0.00078

Br31 moved by -0.00187 0.01488 0.00001; energy -225851.509278
Br1 -0.00016 -0.00053 0.00004
Br2 -0.00051 0.00233 0.00214
Br3 0.00053 0.00079 -0.00123
Br4 -0.00028 0.00054 -0.00039
Br5 -0.00003 0.00087 0.00021
Br6 -0.00004 0.00044 -0.00008
Br7 0.00019 0.00048 0.00025
Br8 0.00056 0.00143 -0.00465
Br9 -0.00026 0.00044 0.00032
Br10 -0.00008 0.00010 0.00116
Br11 -0.00028 -0.00027 0.00013
Br12 0.00005 0.00090 0.00090
Br13 0.00051 0.00071 0.00054
Br14 0.00017 -0.00062 -0.00066
Br15 -0.00017 0.00054 -0.00043
Br16 0.00036 -0.00057 0.00062
Br17 -0.00036 -0.00001 0.00071
Br18 -0.00022 0.00069 -0.00002
Br19 -0.00049 0.00044 -0.00077
Br20 0.00020 0.00168 0.00012
Br21 0.00015 0.00061 0.00071
Br22 -0.00060 0.00132 -0.00069
Br23 -0.00126 -0.00104 0.00332
Br24 0.00074 0.00032 0.00039
Br25 -0.00043 0.00052 0.00104
Br26 -0.00065 -0.00090 -0.00199
Br27 0.00026 0.00070 0.00028
Br28 0.00011 -0.00018 0.00024
Br29 0.00062 0.00109 0.00225
Br30 -0.00025 0.00089 -0.00078
Br31 0.00922 -0.01784 -0.01689
Br32 0.00022 -0.00035 0.00116
Br33 -0.00009 -0.00086 0.00020
Br34 -0.00049 -0.00013 0.00057
Br35 -0.00060 -0.00112 -0.00057
Br36 0.00021 -0.00044 -0.00051
Br37 -0.00391 0.00513 0.00322
Br38 -0.00009 -0.00077 0.00062
Br39 0.00020 -0.00049 0.00032
Br40 0.00038 -0.00023 -0.00190
Br41 0.00068 0.00157 0.00336
Br42 0.00069 0.00169 -0.00072
Br43 0.00051 0.00026 0.00089
Br44 -0.00061 0.00051 -0.00060
Gd1 -0.00036 0.00025 -0.00155
Gd2 0.00023 -0.00112 0.00000
Gd3 0.00046 -0.00023 -0.00028
Gd4 -0.00323 0.00214 0.00558
Ho1 0.00046 -0.00131 0.00202
Ho2 -0.00025 -0.00065 0.00242
Ho3 -0.00057 0.00097 -0.00168
Ho4 -0.00057 -0.00177 0.00173
Sc1 -0.00026 -0.00130 -0.00186
Sc2 -0.00041 -0.00214 -0.00083
Sc3 -0.00036 0.00294 0.00578
Sc4 -0.00020 0.00142 -0.00021
Sn1 0.00022 -0.00112 -0.00244
Sn2 -0.00001 -0.00017 0.00065
Sn3 -0.00018 -0.00014 -0.00185
Sn4 0.00032 0.00157 -0.00031

Br31 moved by 0.00187 -0.01488 -0.00001; energy -225851.509282
Br1 -0.00019 -0.00090 -0.00004
Br2 0.00099 -0.00280 -0.00140
Br3 0.00050 0.00041 -0.00128
Br4 -0.00039 -0.00062 -0.00023
Br5 -0.00006 0.00043 0.00007
Br6 -0.00005 0.00015 -0.00051
Br7 0.00008 0.00001 0.00046
Br8 -0.00095 -0.00099 0.00448
Br9 -0.00055 0.00018 0.00099
Br10 -0.00008 -0.00018 0.00070
Br11 -0.00032 -0.00072 0.00000
Br12 -0.00008 0.00032 -0.00035
Br13 0.00037 -0.00050 0.00062
Br14 -0.00005 -0.00033 -0.00031
Br15 -0.00019 0.00016 -0.00018
Br16 0.00048 -0.00092 0.00032
Br17 -0.00033 0.00014 -0.00011
Br18 -0.00044 -0.00047 -0.00009
Br19 -0.00060 0.00003 -0.00059
Br20 -0.00141 -0.00171 0.00120
Br21 0.00014 0.00045 0.00016
Br22 -0.00072 0.00138 -0.00057
Br23 0.00038 -0.00081 -0.00158
Br24 0.00067 -0.00015 0.00062
Br25 0.00093 0.00040 -0.00314
Br26 0.00009 0.00129 0.00103
Br27 0.00040 0.00110 0.00002
Br28 0.00005 0.00013 -0.00059
Br29 -0.00005 -0.00129 -0.00072
Br30 -0.00034 -0.00037 -0.00078
Br31 -0.00830 0.01761 0.01566
Br32 0.00014 -0.00009 0.00028
Br33 0.00015 -0.00028 -0.00003
Br34 -0.00068 0.00014 0.00097
Br35 0.00125 0.00019 0.00139
Br36 0.00003 -0.00102 -0.00170
Br37 0.00276 -0.00484 -0.00409
Br38 -0.00017 -0.00064 0.00066
Br39 0.00020 -0.00068 -0.00026
Br40 -0.00066 -0.00044 0.00208
Br41 -0.00135 -0.00200 -0.00434
Br42 -0.00136 -0.00198 0.00137
Br43 0.00056 0.00046 0.00000
Br44 -0.00046 0.00010 -0.00093
Gd1 -0.00012 0.00138 -0.00044
Gd2 0.00044 0.00010 0.00112
Gd3 0.00077 -0.00238 0.00066
Gd4 0.00164 -0.00114 -0.00874
Ho1 0.00071 0.00089 0.00134
Ho2 0.00067 -0.00149 0.00058
Ho3 -0.00034 -0.00112 -0.00035
Ho4 0.00109 0.00236 0.00190
Sc1 0.00101 0.00262 -0.00077
Sc2 -0.00002 -0.00001 -0.00136
Sc3 0.00211 -0.00316 -0.00181
Sc4 0.00088 0.00074 -0.00247
Sn1 0.00040 -0.00119 -0.00068
Sn2 0.00009 0.00033 0.00124
Sn3 -0.00012 0.00030 -0.00121
Sn4 0.00040 0.00140 0.00171

Br31 moved by -0.00209 -0.00109 0.01481; energy -225851.508551
Br1 -0.00013 -0.00060 0.00041
Br2 -0.00028 0.00575 0.00088
Br3 0.00062 0.00076 -0.00106
Br4 -0.00040 0.00101 -0.00085
Br5 -0.00006 0.00087 0.00046
Br6 -0.00020 0.00042 0.00083
Br7 0.00003 -0.00079 0.00022
Br8 -0.00214 -0.00929 0.00832
Br9 0.00045 0.00004 -0.00151
Br10 -0.00022 0.00010 0.00209
Br11 -0.00030 -0.00027 0.00035
Br12 0.00008 0.00129 0.00159
Br13 0.00044 0.00109 0.00022
Br14 -0.00025 -0.00137 0.00054
Br15 -0.00070 -0.00056 -0.00084
Br16 0.00029 -0.00003 0.00098
Br17 -0.00047 -0.00039 0.00277
Br18 -0.00012 0.00103 -0.00025
Br19 -0.00064 -0.00075 -0.00091
Br20 0.00114 -0.00067 -0.00385
Br21 0.00007 0.00084 0.00214
Br22 -0.00096 0.00041 0.00018
Br23 -0.00373 -0.00257 0.01303
Br24 0.00022 -0.00086 0.00016
Br25 -0.00256 -0.00058 0.00980
Br26 -0.00806 -0.00581 0.00148
Br27 0.00004 0.00108 0.00114
Br28 0.00035 -0.00009 0.00250
Br29 0.00209 0.00572 0.00367
Br30 -0.00014 0.00134 -0.00109
Br31 0.04627 -0.01034 -0.11092
Br32 0.00049 -0.00025 0.00352
Br33 -0.00032 -0.00033 0.00107
Br34 -0.00093 -0.00071 0.00209
Br35 -0.00335 -0.00579 0.00205
Br36 0.00029 0.00000 0.00006
Br37 -0.00308 0.00812 0.00076
Br38 -0.00037 -0.00144 0.00137
Br39 0.00012 -0.00017 0.00181
Br40 -0.00205 -0.00716 0.00421
Br41 0.00288 0.00792 0.00669
Br42 0.00138 -0.00102 -0.00435
Br43 0.00040 -0.00009 0.00303
Br44 -0.00066 0.00120 -0.00025
Gd1 -0.00033 -0.00030 -0.00320
Gd2 0.00029 -0.00182 -0.00152
Gd3 0.00036 0.00163 -0.00631
Gd4 -0.01529 0.00695 0.03328
Ho1 0.00044 -0.00038 0.00353
Ho2 0.00159 0.00594 0.00549
Ho3 -0.00106 0.00302 -0.00725
Ho4 -0.00172 -0.00638 0.00546
Sc1 -0.00136 -0.00517 0.00106
Sc2 -0.00038 -0.00105 0.00025
Sc3 -0.00991 0.00389 0.02845
Sc4 0.00183 0.00764 0.00132
Sn1 -0.00035 -0.00255 -0.00589
Sn2 0.00043 0.00082 -0.00134
Sn3 0.00011 0.00072 -0.00401
Sn4 -0.00018 -0.00003 -0.00387

Br31 moved by 0.00209 0.00109 -0.01481; energy -225851.508569
Br1 -0.00023 -0.00083 -0.00040
Br2 0.00073 -0.00619 -0.00006
Br3 0.00042 0.00044 -0.00146
Br4 -0.00027 -0.00109 0.00023
Br5 -0.00003 0.00042 -0.00018
Br6 0.00010 0.00017 -0.00141
Br7 0.00024 0.00127 0.00050
Br8 0.00173 0.00954 -0.00836
Br9 -0.00126 0.00057 0.00282
Br10 0.00006 -0.00018 -0.00022
Br11 -0.00029 -0.00072 -0.00022
Br12 -0.00011 -0.00007 -0.00102
Br13 0.00044 -0.00087 0.00095
Br14 0.00036 0.00041 -0.00153
Br15 0.00034 0.00126 0.00022
Br16 0.00055 -0.00148 -0.00003
Br17 -0.00022 0.00051 -0.00217
Br18 -0.00053 -0.00081 0.00014
Br19 -0.00045 0.00123 -0.00046
Br20 -0.00232 0.00075 0.00518
Br21 0.00023 0.00021 -0.00127
Br22 -0.00035 0.00229 -0.00144
Br23 0.00290 0.00076 -0.01146
Br24 0.00119 0.00104 0.00085
Br25 0.00302 0.00147 -0.01174
Br26 0.00731 0.00613 -0.00250
Br27 0.00062 0.00072 -0.00085
Br28 -0.00019 0.00004 -0.00284
Br29 -0.00155 -0.00598 -0.00216
Br30 -0.00044 -0.00081 -0.00048
Br31 -0.04549 0.01033 0.10998
Br32 -0.00013 -0.00019 -0.00209
Br33 0.00038 -0.00081 -0.00091
Br34 -0.00023 0.00074 -0.00051
Br35 0.00409 0.00488 -0.00119
Br36 -0.00005 -0.00146 -0.00228
Br37 0.00202 -0.00787 -0.00178
Br38 0.00010 0.00004 -0.00009
Br39 0.00028 -0.00099 -0.00174
Br40 0.00179 0.00658 -0.00408
Br41 -0.00347 -0.00820 -0.00757
Br42 -0.00210 0.00060 0.00502
Br43 0.00068 0.00082 -0.00213
Br44 -0.00041 -0.00058 -0.00129
Gd1 -0.00016 0.00193 0.00121
Gd2 0.00038 0.00079 0.00265
Gd3 0.00086 -0.00420 0.00667
Gd4 0.01542 -0.00672 -0.03999
Ho1 0.00073 -0.00005 -0.00016
Ho2 -0.00116 -0.00809 -0.00240
Ho3 0.00015 -0.00320 0.00522
Ho4 0.00224 0.00695 -0.00175
Sc1 0.00211 0.00650 -0.00375
Sc2 -0.00005 -0.00109 -0.00246
Sc3 0.01008 -0.00349 -0.02136
Sc4 -0.00115 -0.00547 -0.00409
Sn1 0.00099 0.00027 0.00277
Sn2 -0.00035 -0.00064 0.00323
Sn3 -0.00041 -0.00056 0.00094
Sn4 0.00089 0.00298 0.00527

Br32 moved by 0.01500 0.00001 -0.00001; energy -225851.509001
Br1 -0.00011 -0.00054 -0.00003
Br2 0.00011 -0.00053 0.00038
Br3 0.00052 0.00060 -0.00124
Br4 -0.00035 0.00003 -0.00034
Br5 -0.00013 0.00142 0.00020
Br6 -0.00017 0.00041 -0.00003
Br7 0.00016 0.00036 0.00035
Br8 -0.00029 0.00018 -0.00010
Br9 -0.00035 0.00032 0.00053
Br10 -0.00016 0.00008 0.00108
Br11 -0.00034 -0.00036 0.00011
Br12 0.00010 0.00138 -0.00056
Br13 0.00047 0.00027 0.00048
Br14 0.00029 -0.00020 -0.00023
Br15 -0.00019 0.00036 -0.00031
Br16 0.00509 0.00212 0.00073
Br17 0.01258 0.00307 0.00191
Br18 -0.00032 0.00024 -0.00013
Br19 -0.00060 0.00022 -0.00075
Br20 -0.00051 0.00000 0.00039
Br21 -0.00017 0.00024 0.00089
Br22 -0.00152 0.00029 -0.00199
Br23 -0.00196 -0.00069 0.00423
Br24 0.00072 0.00021 0.00048
Br25 0.00023 -0.00005 -0.00079
Br26 -0.00033 0.00011 -0.00047
Br27 0.00365 0.00020 -0.00107
Br28 0.00456 -0.00908 0.00386
Br29 0.00007 -0.00033 0.00042
Br30 -0.00028 0.00031 -0.00079
Br31 0.00029 -0.00005 -0.00027
Br32 -0.05596 0.01165 0.00446
Br33 0.00063 0.00251 -0.00491
Br34 -0.00083 -0.00006 0.00054
Br35 0.00037 -0.00030 0.00050
Br36 0.00014 -0.00062 -0.00115
Br37 -0.00055 0.00010 -0.00047
Br38 -0.00003 -0.00080 0.00085
Br39 0.00011 -0.00029 0.00013
Br40 -0.00019 -0.00019 0.00010
Br41 -0.00044 -0.00008 -0.00067
Br42 -0.00034 -0.00017 0.00029
Br43 0.00048 0.00476 0.00035
Br44 -0.00051 0.00026 -0.00080
Gd1 0.00041 -0.00062 -0.00149
Gd2 0.00028 -0.00074 0.00050
Gd3 0.01082 -0.00289 0.01236
Gd4 0.00010 0.00075 -0.00260
Ho1 0.00059 -0.00025 0.00180
Ho2 0.00033 -0.00098 0.00156
Ho3 0.00977 -0.01476 -0.01047
Ho4 0.00029 0.00008 0.00190
Sc1 0.00030 0.00081 -0.00036
Sc2 -0.00030 -0.00142 -0.00099
Sc3 0.00110 0.00000 0.00196
Sc4 0.00030 0.00081 -0.00124
Sn1 0.00868 0.00220 -0.00836
Sn2 0.00103 0.00015 0.00048
Sn3 0.00054 -0.00101 -0.00216
Sn4 0.00181 0.00052 0.00095

Br32 moved by -0.01500 -0.00001 0.00001; energy -225851.508993
Br1 -0.00024 -0.00090 0.00003
Br2 0.00034 0.00012 0.00040
Br3 0.00051 0.00060 -0.00127
Br4 -0.00033 -0.00012 -0.00028
Br5 0.00003 -0.00012 0.00008
Br6 0.00008 0.00018 -0.00056
Br7 0.00010 0.00013 0.00036
Br8 -0.00010 0.00029 -0.00014
Br9 -0.00046 0.00030 0.00078
Br10 -0.00001 -0.00017 0.00078
Br11 -0.00026 -0.00063 0.00002
Br12 -0.00013 -0.00017 0.00113
Br13 0.00041 -0.00006 0.00069
Br14 -0.00017 -0.00074 -0.00072
Br15 -0.00017 0.00033 -0.00030
Br16 -0.00425 -0.00366 0.00022
Br17 -0.01339 -0.00314 -0.00151
Br18 -0.00033 -0.00002 0.00003
Br19 -0.00049 0.00025 -0.00061
Br20 -0.00068 0.00005 0.00093
Br21 0.00047 0.00083 -0.00002
Br22 0.00018 0.00245 0.00075
Br23 0.00107 -0.00116 -0.00259
Br24 0.00069 -0.00003 0.00054
Br25 0.00026 0.00095 -0.00128
Br26 -0.00027 0.00026 -0.00048
Br27 -0.00300 0.00166 0.00146
Br28 -0.00444 0.00918 -0.00427
Br29 0.00050 0.00014 0.00112
Br30 -0.00030 0.00021 -0.00077
Br31 0.00059 -0.00009 -0.00086
Br32 0.05689 -0.01187 -0.00287
Br33 -0.00060 -0.00363 0.00504
Br34 -0.00034 0.00008 0.00100
Br35 0.00030 -0.00063 0.00032
Br36 0.00010 -0.00084 -0.00107
Br37 -0.00049 0.00008 -0.00051
Br38 -0.00022 -0.00065 0.00043
Br39 0.00030 -0.00088 -0.00006
Br40 -0.00009 -0.00049 0.00011
Br41 -0.00024 -0.00034 -0.00035
Br42 -0.00036 -0.00022 0.00038
Br43 0.00058 -0.00402 0.00055
Br44 -0.00056 0.00034 -0.00074
Gd1 -0.00090 0.00227 -0.00049
Gd2 0.00039 -0.00028 0.00063
Gd3 -0.00964 0.00027 -0.01237
Gd4 -0.00159 0.00012 -0.00076
Ho1 0.00058 -0.00017 0.00156
Ho2 0.00010 -0.00114 0.00144
Ho3 -0.01056 0.01476 0.00854
Ho4 0.00023 0.00050 0.00173
Sc1 0.00045 0.00052 -0.00228
Sc2 -0.00013 -0.00072 -0.00120
Sc3 0.00055 -0.00012 0.00220
Sc4 0.00038 0.00133 -0.00145
Sn1 -0.00848 -0.00486 0.00561
Sn2 -0.00096 0.00003 0.00141
Sn3 -0.00082 0.00119 -0.00091
Sn4 -0.00107 0.00246 0.00045

Br32 moved by -0.00187 0.01488 0.00001; energy -225851.508941
Br1 -0.00013 -0.00008 0.00000
Br2 0.00009 -0.00063 0.00037
Br3 0.00054 0.00097 -0.00107
Br4 -0.00028 0.00024 -0.00031
Br5 0.00001 0.00257 0.00024
Br6 0.00008 0.00117 0.00006
Br7 0.00031 0.00069 0.00050
Br8 -0.00021 -0.00015 -0.00009
Br9 -0.00045 0.00046 0.00081
Br10 0.00004 0.00117 0.00105
Br11 -0.00017 0.00047 0.00013
Br12 0.00000 0.00138 -0.00090
Br13 0.00054 0.00059 0.00046
Br14 -0.00021 -0.00084 -0.00041
Br15 -0.00017 0.00040 -0.00030
Br16 0.00437 0.00567 -0.00021
Br17 0.00109 0.00055 0.00267
Br18 -0.00032 0.00060 -0.00023
Br19 -0.00035 0.00036 -0.00047
Br20 -0.00050 0.00000 0.00036
Br21 0.00084 0.00073 0.00016
Br22 0.00016 0.00474 0.00542
Br23 -0.00025 -0.00316 0.00244
Br24 0.00081 0.00055 0.00061
Br25 0.00042 -0.00021 -0.00105
Br26 -0.00036 -0.00012 -0.00049
Br27 -0.00237 -0.00343 0.00150
Br28 -0.00976 0.01073 -0.00804
Br29 0.00006 -0.00045 0.00028
Br30 -0.00027 0.00055 -0.00080
Br31 0.00045 -0.00020 -0.00064
Br32 0.01935 -0.06206 -0.00826
Br33 0.00099 -0.00068 -0.00324
Br34 0.00014 0.00082 0.00256
Br35 0.00026 -0.00085 0.00054
Br36 0.00014 -0.00042 -0.00137
Br37 -0.00052 0.00002 -0.00048
Br38 -0.00195 0.00406 -0.00013
Br39 0.00041 -0.00005 -0.00041
Br40 -0.00011 -0.00070 0.00039
Br41 -0.00043 -0.00024 -0.00065
Br42 -0.00047 -0.00013 0.00067
Br43 0.00250 0.00867 -0.00055
Br44 -0.00047 0.00144 -0.00095
Gd1 0.00026 -0.00346 -0.00122
Gd2 0.00018 -0.00276 0.00067
Gd3 -0.00252 0.00827 -0.00614
Gd4 -0.00021 0.00180 -0.00195
Ho1 0.00050 -0.00081 0.00132
Ho2 0.00017 -0.00060 0.00129
Ho3 -0.00827 0.02606 0.01570
Ho4 0.00027 -0.00003 0.00195
Sc1 0.00021 0.00057 0.00018
Sc2 -0.00036 -0.00236 -0.00133
Sc3 0.00080 0.00050 0.00243
Sc4 0.00063 0.00072 -0.00292
Sn1 -0.00338 0.00225 -0.00154
Sn2 -0.00084 -0.00196 -0.00006
Sn3 -0.00071 -0.00410 -0.00194
Sn4 -0.00056 0.00073 0.00337

Br32 moved by 0.00187 -0.01488 -0.00001; energy -225851.508957
Br1 -0.00023 -0.00135 0.00000
Br2 0.00036 0.00021 0.00042
Br3 0.00049 0.00024 -0.00144
Br4 -0.00040 -0.00033 -0.00031
Br5 -0.00011 -0.00127 0.00004
Br6 -0.00018 -0.00057 -0.00065
Br7 -0.00004 -0.00019 0.00021
Br8 -0.00018 0.00061 -0.00014
Br9 -0.00037 0.00016 0.00050
Br10 -0.00021 -0.00125 0.00081
Br11 -0.00043 -0.00145 0.00000
Br12 -0.00003 -0.00015 0.00145
Br13 0.00034 -0.00037 0.00070
Br14 0.00034 -0.00008 -0.00053
Br15 -0.00018 0.00030 -0.00031
Br16 -0.00349 -0.00722 0.00118
Br17 -0.00173 -0.00035 -0.00208
Br18 -0.00033 -0.00038 0.00013
Br19 -0.00074 0.00012 -0.00089
Br20 -0.00070 0.00006 0.00097
Br21 -0.00058 0.00029 0.00072
Br22 -0.00148 -0.00208 -0.00681
Br23 -0.00062 0.00130 -0.00073
Br24 0.00061 -0.00037 0.00040
Br25 0.00008 0.00110 -0.00101
Br26 -0.00024 0.00049 -0.00046
Br27 0.00302 0.00524 -0.00121
Br28 0.00964 -0.01054 0.00751
Br29 0.00052 0.00025 0.00126
Br30 -0.00032 -0.00003 -0.00076
Br31 0.00043 0.00006 -0.00049
Br32 -0.01812 0.05989 0.00869
Br33 -0.00094 -0.00051 0.00340
Br34 -0.00130 -0.00079 -0.00100
Br35 0.00041 -0.00007 0.00029
Br36 0.00010 -0.00105 -0.00085
Br37 -0.00051 0.00015 -0.00049
Br38 0.00167 -0.00542 0.00139
Br39 0.00000 -0.00112 0.00046
Br40 -0.00017 0.00001 -0.00017
Br41 -0.00025 -0.00019 -0.00037
Br42 -0.00024 -0.00026 0.00001
Br43 -0.00135 -0.00772 0.00143
Br44 -0.00060 -0.00083 -0.00059
Gd1 -0.00074 0.00508 -0.00076
Gd2 0.00049 0.00173 0.00046
Gd3 0.00372 -0.01095 0.00645
Gd4 -0.00128 -0.00092 -0.00143
Ho1 0.00068 0.00038 0.00203
Ho2 0.00026 -0.00153 0.00169
Ho3 0.00672 -0.02474 -0.01643
Ho4 0.00026 0.00062 0.00167
Sc1 0.00054 0.00075 -0.00282
Sc2 -0.00007 0.00021 -0.00087
Sc3 0.00085 -0.00062 0.00171
Sc4 0.00006 0.00143 0.00021
Sn1 0.00395 -0.00461 -0.00150
Sn2 0.00093 0.00210 0.00195
Sn3 0.00042 0.00424 -0.00111
Sn4 0.00128 0.00229 -0.00195

Br32 moved by -0.00209 -0.00109 0.01481; energy -225851.508874
Br1 -0.00028 -0.00081 0.00011
Br2 0.00020 -0.00068 0.00077
Br3 0.00044 0.00081 -0.00107
Br4 -0.00023 -0.00006 -0.00007
Br5 -0.00002 0.00011 -0.00010
Br6 0.00024 0.00062 -0.00142
Br7 0.00016 0.00044 0.00048
Br8 -0.00005 0.00008 0.00060
Br9 -0.00081 0.00045 0.00171
Br10 0.00006 -0.00001 -0.00006
Br11 -0.00031 0.00012 -0.00009
Br12 -0.00011 -0.00015 0.00087
Br13 0.00047 -0.00019 0.00084
Br14 0.00138 0.00152 0.00187
Br15 -0.00001 0.00066 0.00008
Br16 -0.00432 -0.00663 0.00065
Br17 0.00157 0.00326 -0.00142
Br18 -0.00035 -0.00016 0.00017
Br19 -0.00034 0.00059 -0.00024
Br20 -0.00125 0.00022 0.00243
Br21 0.00059 0.00074 -0.00144
Br22 -0.00017 0.00798 0.00491
Br23 -0.00270 -0.00079 0.02077
Br24 0.00081 0.00027 0.00070
Br25 0.00007 -0.00152 0.00121
Br26 -0.00016 0.00013 -0.00002
Br27 -0.00002 0.00142 0.00092
Br28 0.00398 -0.00644 -0.00157
Br29 0.00019 -0.00066 0.00149
Br30 -0.00028 0.00028 -0.00058
Br31 -0.00059 0.00024 0.00208
Br32 0.01129 -0.00576 -0.07331
Br33 -0.00417 -0.00747 0.00852
Br34 -0.00026 0.00063 0.00154
Br35 0.00056 0.00008 0.00087
Br36 0.00006 -0.00085 -0.00093
Br37 -0.00050 -0.00031 -0.00006
Br38 -0.00164 0.00375 0.00001
Br39 0.00028 -0.00099 -0.00121
Br40 -0.00003 0.00009 0.00039
Br41 -0.00024 -0.00066 0.00006
Br42 -0.00084 -0.00005 0.00157
Br43 0.00100 -0.00023 -0.00224
Br44 -0.00062 -0.00035 -0.00092
Gd1 -0.00137 0.00296 0.00097
Gd2 0.00010 -0.00039 0.00156
Gd3 0.00374 -0.00296 0.01074
Gd4 0.00066 -0.00013 -0.00572
Ho1 0.00058 -0.00074 0.00040
Ho2 0.00067 -0.00174 -0.00172
Ho3 -0.00627 0.01090 0.01809
Ho4 0.00047 0.00084 0.00052
Sc1 0.00077 0.00158 -0.00335
Sc2 -0.00005 -0.00096 -0.00201
Sc3 0.00149 0.00025 -0.00135
Sc4 0.00050 0.00014 -0.00287
Sn1 -0.00239 -0.00093 0.01041
Sn2 -0.00139 -0.00340 0.00268
Sn3 -0.00124 -0.00043 0.00027
Sn4 0.00065 0.00530 0.00250

Br32 moved by 0.00209 0.00109 -0.01481; energy -225851.508852
Br1 -0.00007 -0.00062 -0.00012
Br2 0.00024 0.00026 0.00001
Br3 0.00059 0.00039 -0.00144
Br4 -0.00044 -0.00003 -0.00056
Br5 -0.00006 0.00119 0.00038
Br6 -0.00034 -0.00003 0.00085
Br7 0.00010 0.00006 0.00023
Br8 -0.00034 0.00038 -0.00084
Br9 0.00000 0.00016 -0.00041
Br10 -0.00023 -0.00007 0.00193
Br11 -0.00029 -0.00110 0.00022
Br12 0.00008 0.00137 -0.00033
Br13 0.00041 0.00041 0.00032
Br14 -0.00129 -0.00251 -0.00287
Br15 -0.00035 0.00003 -0.00070
Br16 0.00513 0.00512 0.00030
Br17 -0.00219 -0.00313 0.00210
Br18 -0.00030 0.00037 -0.00028
Br19 -0.00076 -0.00012 -0.00112
Br20 0.00006 -0.00018 -0.00112
Br21 -0.00029 0.00033 0.00233
Br22 -0.00116 -0.00544 -0.00632
Br23 0.00181 -0.00101 -0.01829
Br24 0.00060 -0.00008 0.00031
Br25 0.00043 0.00246 -0.00332
Br26 -0.00045 0.00023 -0.00094
Br27 0.00066 0.00038 -0.00061
Br28 -0.00381 0.00636 0.00130
Br29 0.00037 0.00046 0.00005
Br30 -0.00030 0.00024 -0.00098
Br31 0.00147 -0.00038 -0.00321
Br32 -0.00983 0.00469 0.07502
Br33 0.00438 0.00654 -0.00865
Br34 -0.00091 -0.00062 0.00000
Br35 0.00011 -0.00099 -0.00005
Br36 0.00018 -0.00061 -0.00128
Br37 -0.00054 0.00050 -0.00091
Br38 0.00136 -0.00514 0.00128
Br39 0.00012 -0.00018 0.00128
Br40 -0.00025 -0.00076 -0.00019
Br41 -0.00044 0.00024 -0.00109
Br42 0.00013 -0.00033 -0.00091
Br43 0.00006 0.00088 0.00316
Br44 -0.00044 0.00096 -0.00062
Gd1 0.00089 -0.00135 -0.00296
Gd2 0.00057 -0.00064 -0.00045
Gd3 -0.00312 0.00049 -0.01156
Gd4 -0.00214 0.00100 0.00237
Ho1 0.00059 0.00033 0.00296
Ho2 -0.00025 -0.00038 0.00475
Ho3 0.00511 -0.01030 -0.01982
Ho4 0.00006 -0.00028 0.00312
Sc1 -0.00002 -0.00025 0.00074
Sc2 -0.00038 -0.00119 -0.00017
Sc3 0.00015 -0.00038 0.00553
Sc4 0.00018 0.00200 0.00020
Sn1 0.00262 -0.00162 -0.01334
Sn2 0.00149 0.00358 -0.00084
Sn3 0.00093 0.00061 -0.00333
Sn4 0.00008 -0.00235 -0.00114

Br33 moved by 0.01500 0.00001 -0.00001; energy -225851.508816
Br1 -0.00017 -0.00067 -0.00009
Br2 0.00021 -0.00025 0.00036
Br3 0.00048 0.00062 -0.00108
Br4 -0.00038 0.00015 -0.00029
Br5 -0.00014 0.00098 0.00003
Br6 -0.00013 0.00034 -0.00027
Br7 0.00014 0.00032 0.00033
Br8 -0.00012 0.00087 0.00200
Br9 -0.00040 0.00032 0.00064
Br10 -0.00012 0.00008 0.00092
Br11 -0.00031 -0.00028 0.00010
Br12 -0.00001 0.00063 0.00013
Br13 0.00044 0.00013 0.00056
Br14 0.00317 -0.00187 -0.00011
Br15 -0.00025 0.00031 -0.00026
Br16 0.00047 -0.00045 0.00029
Br17 0.00369 0.00112 -0.00198
Br18 -0.00035 0.00014 -0.00011
Br19 -0.00049 0.00006 -0.00068
Br20 -0.00051 -0.00002 0.00049
Br21 0.00022 0.00046 0.00044
Br22 -0.00140 0.00367 -0.00038
Br23 -0.00035 -0.00102 0.00060
Br24 0.00072 0.00016 0.00049
Br25 0.00820 -0.00172 0.00102
Br26 -0.00046 0.00011 -0.00040
Br27 0.00026 0.00063 -0.00002
Br28 0.00387 -0.00180 0.00079
Br29 0.00026 -0.00014 0.00072
Br30 -0.00029 0.00042 -0.00074
Br31 0.00056 -0.00018 -0.00091
Br32 0.00081 0.00084 -0.00346
Br33 -0.08012 0.00147 0.00995
Br34 -0.00063 0.00008 0.00087
Br35 0.00032 -0.00049 0.00037
Br36 -0.00006 -0.00116 -0.00033
Br37 -0.00075 0.00012 -0.00042
Br38 -0.00019 -0.00074 0.00056
Br39 0.00018 -0.00243 -0.00130
Br40 -0.00016 -0.00037 0.00006
Br41 -0.00108 0.00048 -0.00121
Br42 -0.00031 -0.00015 0.00016
Br43 -0.00045 0.00139 0.00141
Br44 -0.00268 0.00151 -0.00035
Gd1 -0.00015 0.00052 -0.00079
Gd2 0.00116 -0.00086 0.00011
Gd3 0.04465 0.01721 -0.00462
Gd4 -0.00083 0.00058 -0.00127
Ho1 0.00067 -0.00029 0.00149
Ho2 0.00043 -0.00073 0.00165
Ho3 0.00003 0.00110 -0.00132
Ho4 0.00078 -0.00100 0.00161
Sc1 0.00035 0.00071 -0.00106
Sc2 -0.00024 -0.00120 -0.00099
Sc3 0.00241 0.00033 0.00228
Sc4 0.00033 0.00103 -0.00121
Sn1 0.00041 -0.00128 -0.00106
Sn2 -0.00017 -0.00048 0.00079
Sn3 0.00042 -0.00118 -0.00106
Sn4 0.01808 -0.01818 -0.00338

Br33 moved by -0.01500 -0.00001 0.00001; energy -225851.508801
Br1 -0.00019 -0.00077 0.00009
Br2 0.00024 -0.00016 0.00043
Br3 0.00055 0.00057 -0.00143
Br4 -0.00029 -0.00024 -0.00033
Br5 0.00005 0.00029 0.00024
Br6 0.00003 0.00023 -0.00031
Br7 0.00013 0.00018 0.00038
Br8 -0.00024 -0.00040 -0.00224
Br9 -0.00040 0.00029 0.00066
Br10 -0.00005 -0.00017 0.00094
Br11 -0.00029 -0.00073 0.00003
Br12 -0.00002 0.00058 0.00044
Br13 0.00044 0.00008 0.00061
Br14 -0.00301 0.00082 -0.00096
Br15 -0.00010 0.00037 -0.00036
Br16 0.00037 -0.00106 0.00066
Br17 -0.00439 -0.00109 0.00271
Br18 -0.00031 0.00007 0.00000
Br19 -0.00060 0.00041 -0.00068
Br20 -0.00067 0.00007 0.00081
Br21 0.00007 0.00059 0.00045
Br22 0.00011 -0.00097 -0.00089
Br23 -0.00053 -0.00082 0.00113
Br24 0.00069 0.00002 0.00052
Br25 -0.00774 0.00275 -0.00331
Br26 -0.00015 0.00025 -0.00055
Br27 0.00041 0.00118 0.00032
Br28 -0.00365 0.00187 -0.00103
Br29 0.00031 -0.00006 0.00083
Br30 -0.00030 0.00009 -0.00082
Br31 0.00033 0.00004 -0.00023
Br32 -0.00042 -0.00127 0.00489
Br33 0.08300 -0.00164 -0.01026
Br34 -0.00054 -0.00006 0.00067
Br35 0.00035 -0.00043 0.00045
Br36 0.00030 -0.00033 -0.00186
Br37 -0.00028 0.00007 -0.00055
Br38 -0.00007 -0.00066 0.00072
Br39 0.00023 0.00118 0.00130
Br40 -0.00012 -0.00030 0.00015
Br41 0.00041 -0.00092 0.00023
Br42 -0.00040 -0.00024 0.00052
Br43 0.00155 -0.00070 -0.00058
Br44 0.00161 -0.00088 -0.00119
Gd1 -0.00032 0.00114 -0.00119
Gd2 -0.00046 -0.00013 0.00100
Gd3 -0.04628 -0.02133 0.00542
Gd4 -0.00066 0.00028 -0.00209
Ho1 0.00050 -0.00011 0.00187
Ho2 -0.00004 -0.00140 0.00140
Ho3 -0.00097 -0.00128 -0.00072
Ho4 -0.00025 0.00157 0.00200
Sc1 0.00040 0.00062 -0.00157
Sc2 -0.00019 -0.00094 -0.00119
Sc3 -0.00081 -0.00045 0.00192
Sc4 0.00035 0.00112 -0.00147
Sn1 0.00018 -0.00104 -0.00211
Sn2 0.00024 0.00071 0.00110
Sn3 -0.00071 0.00135 -0.00196
Sn4 -0.01741 0.02175 0.00497

Br33 moved by -0.00187 0.01488 0.00001; energy -225851.508957
Br1 -0.00010 -0.00030 0.00055
Br2 0.00025 -0.00022 0.00045
Br3 0.00070 0.00177 -0.00150
Br4 -0.00014 0.00067 -0.00064
Br5 0.00033 0.00236 0.00078
Br6 0.00074 0.00232 -0.00061
Br7 0.00025 0.00031 0.00051
Br8 0.00183 0.00040 0.00366
Br9 -0.00047 0.00050 0.00089
Br10 0.00003 0.00090 0.00168
Br11 -0.00006 0.00171 0.00016
Br12 0.00005 0.00107 0.00016
Br13 0.00054 0.00057 0.00063
Br14 -0.00186 0.00293 0.00318
Br15 0.00007 0.00122 -0.00015
Br16 0.00089 0.00065 0.00031
Br17 -0.00085 0.00376 -0.00421
Br18 -0.00020 0.00054 0.00006
Br19 -0.00032 0.00118 -0.00044
Br20 -0.00093 0.00031 0.00171
Br21 0.00045 0.00135 -0.00032
Br22 0.00355 0.00966 -0.00130
Br23 -0.00042 -0.00137 0.00030
Br24 0.00073 0.00017 0.00055
Br25 -0.00115 -0.00096 -0.00162
Br26 -0.00025 -0.00051 -0.00038
Br27 0.00007 -0.00019 0.00021
Br28 -0.00087 -0.00447 -0.00019
Br29 0.00023 -0.00010 0.00070
Br30 -0.00021 0.00087 -0.00110
Br31 0.00033 -0.00036 -0.00031
Br32 0.00314 -0.00004 -0.00535
Br33 0.01240 -0.06041 -0.00354
Br34 -0.00077 -0.00032 0.00157
Br35 0.00027 -0.00098 0.00049
Br36 0.00058 0.00210 -0.00466
Br37 -0.00067 -0.00085 -0.00045
Br38 -0.00018 -0.00179 0.00082
Br39 0.00013 0.00851 0.00679
Br40 -0.00023 -0.00079 0.00016
Br41 -0.00101 0.00065 -0.00362
Br42 -0.00017 -0.00026 -0.00014
Br43 -0.00044 0.00156 0.00594
Br44 0.00081 0.00146 -0.00117
Gd1 -0.00084 -0.00210 -0.00111
Gd2 -0.00209 -0.00572 0.00160
Gd3 0.00503 0.00558 0.00188
Gd4 -0.00069 0.00118 -0.00157
Ho1 0.00018 -0.00233 0.00164
Ho2 -0.00027 -0.00228 -0.00121
Ho3 0.00018 0.00440 -0.00139
Ho4 -0.00039 0.00107 0.00462
Sc1 0.00042 -0.00002 -0.00173
Sc2 -0.00022 -0.00179 -0.00179
Sc3 0.00065 0.00342 0.00166
Sc4 0.00046 0.00155 -0.00178
Sn1 -0.00065 -0.00188 0.00106
Sn2 -0.00270 -0.00549 0.00184
Sn3 -0.00095 -0.00011 -0.00588
Sn4 -0.01521 0.02894 0.00154

Br33 moved by 0.00187 -0.01488 -0.00001; energy -225851.508985
Br1 -0.00026 -0.00113 -0.00054
Br2 0.00020 -0.00019 0.00034
Br3 0.00033 -0.00056 -0.00102
Br4 -0.00053 -0.00075 0.00001
Br5 -0.00042 -0.00105 -0.00050
Br6 -0.00084 -0.00173 0.00003
Br7 0.00002 0.00019 0.00020
Br8 -0.00222 0.00009 -0.00391
Br9 -0.00034 0.00012 0.00042
Br10 -0.00020 -0.00098 0.00019
Br11 -0.00054 -0.00268 -0.00003
Br12 -0.00008 0.00015 0.00040
Br13 0.00034 -0.00035 0.00054
Br14 0.00208 -0.00394 -0.00419
Br15 -0.00043 -0.00052 -0.00047
Br16 -0.00004 -0.00213 0.00064
Br17 0.00023 -0.00365 0.00484
Br18 -0.00045 -0.00032 -0.00017
Br19 -0.00078 -0.00070 -0.00092
Br20 -0.00026 -0.00025 -0.00038
Br21 -0.00015 -0.00028 0.00120
Br22 -0.00499 -0.00715 0.00005
Br23 -0.00045 -0.00048 0.00143
Br24 0.00068 0.00001 0.00046
Br25 0.00163 0.00184 -0.00045
Br26 -0.00035 0.00088 -0.00058
Br27 0.00059 0.00199 0.00009
Br28 0.00100 0.00437 -0.00016
Br29 0.00034 -0.00009 0.00084
Br30 -0.00037 -0.00035 -0.00047
Br31 0.00055 0.00022 -0.00082
Br32 -0.00278 -0.00037 0.00676
Br33 -0.01113 0.05735 0.00322
Br34 -0.00040 0.00034 -0.00002
Br35 0.00040 0.00005 0.00033
Br36 -0.00034 -0.00354 0.00240
Br37 -0.00036 0.00101 -0.00052
Br38 -0.00009 0.00037 0.00046
Br39 0.00027 -0.00955 -0.00664
Br40 -0.00005 0.00010 0.00005
Br41 0.00034 -0.00106 0.00253
Br42 -0.00054 -0.00013 0.00081
Br43 0.00150 -0.00082 -0.00494
Br44 -0.00188 -0.00082 -0.00037
Gd1 0.00036 0.00371 -0.00089
Gd2 0.00274 0.00467 -0.00046
Gd3 -0.00395 -0.00818 -0.00145
Gd4 -0.00080 -0.00030 -0.00180
Ho1 0.00099 0.00189 0.00172
Ho2 0.00069 0.00013 0.00420
Ho3 -0.00109 -0.00452 -0.00062
Ho4 0.00091 -0.00046 -0.00096
Sc1 0.00032 0.00134 -0.00091
Sc2 -0.00021 -0.00037 -0.00041
Sc3 0.00099 -0.00353 0.00245
Sc4 0.00023 0.00061 -0.00092
Sn1 0.00126 -0.00045 -0.00417
Sn2 0.00281 0.00562 0.00004
Sn3 0.00064 0.00029 0.00277
Sn4 0.01489 -0.02395 0.00025

Br33 moved by -0.00209 -0.00109 0.01481; energy -225851.509167
Br1 -0.00019 -0.00072 0.00025
Br2 0.00026 -0.00019 0.00053
Br3 0.00054 0.00061 -0.00148
Br4 -0.00028 -0.00031 -0.00028
Br5 -0.00016 0.00108 0.00021
Br6 -0.00003 0.00025 -0.00049
Br7 0.00016 0.00022 0.00049
Br8 0.00235 0.00263 0.00447
Br9 -0.00051 0.00034 0.00092
Br10 -0.00004 -0.00007 0.00074
Br11 -0.00029 -0.00060 -0.00002
Br12 -0.00006 0.00055 0.00066
Br13 0.00047 0.00012 0.00069
Br14 -0.00152 0.00050 -0.00119
Br15 -0.00004 0.00057 -0.00032
Br16 -0.00009 -0.00139 0.00046
Br17 0.00033 -0.00091 0.00091
Br18 -0.00030 0.00012 0.00008
Br19 -0.00055 0.00048 -0.00072
Br20 -0.00078 0.00022 0.00137
Br21 0.00012 0.00046 0.00018
Br22 -0.00042 0.00065 -0.00101
Br23 -0.00057 -0.00097 0.00164
Br24 0.00073 0.00006 0.00060
Br25 0.00148 -0.00043 0.00048
Br26 -0.00003 0.00039 -0.00045
Br27 0.00018 0.00106 0.00028
Br28 -0.00103 0.00161 0.00031
Br29 0.00033 -0.00012 0.00097
Br30 -0.00035 0.00009 -0.00084
Br31 0.00009 0.00004 0.00041
Br32 -0.00511 -0.00440 0.00952
Br33 0.02128 0.00149 -0.03115
Br34 -0.00062 0.00014 0.00130
Br35 0.00038 -0.00050 0.00059
Br36 0.00019 -0.00046 -0.00194
Br37 -0.00042 -0.00025 -0.00042
Br38 -0.00017 -0.00052 0.00072
Br39 0.00034 -0.00089 -0.00025
Br40 -0.00012 -0.00035 0.00028
Br41 0.00049 -0.00355 0.00364
Br42 -0.00057 -0.00025 0.00095
Br43 -0.00081 0.00476 0.00427
Br44 0.00020 0.00004 -0.00077
Gd1 -0.00048 0.00114 -0.00096
Gd2 0.00024 -0.00032 0.00100
Gd3 -0.01266 -0.00762 0.00539
Gd4 -0.00045 0.00034 -0.00297
Ho1 0.00056 -0.00029 0.00173
Ho2 -0.00088 -0.00217 0.00148
Ho3 -0.00006 -0.00101 -0.00194
Ho4 -0.00010 0.00196 0.00193
Sc1 0.00053 0.00058 -0.00221
Sc2 -0.00016 -0.00106 -0.00159
Sc3 0.00024 0.00011 0.00075
Sc4 0.00052 0.00104 -0.00224
Sn1 0.00194 -0.00006 -0.00169
Sn2 0.00006 0.00020 0.00151
Sn3 0.00013 -0.00095 -0.00161
Sn4 -0.00431 0.00651 0.00485

Br33 moved by 0.00209 0.00109 -0.01481; energy -225851.509163
Br1 -0.00017 -0.00071 -0.00026
Br2 0.00018 -0.00023 0.00026
Br3 0.00050 0.00059 -0.00102
Br4 -0.00039 0.00023 -0.00034
Br5 0.00006 0.00022 0.00007
Br6 -0.00007 0.00034 -0.00010
Br7 0.00011 0.00027 0.00022
Br8 -0.00281 -0.00225 -0.00484
Br9 -0.00030 0.00027 0.00038
Br10 -0.00012 -0.00002 0.00112
Br11 -0.00031 -0.00039 0.00016
Br12 0.00002 0.00067 -0.00011
Br13 0.00042 0.00010 0.00047
Br14 0.00167 -0.00148 0.00022
Br15 -0.00032 0.00012 -0.00030
Br16 0.00092 -0.00012 0.00048
Br17 -0.00098 0.00105 -0.00033
Br18 -0.00036 0.00010 -0.00020
Br19 -0.00054 -0.00002 -0.00064
Br20 -0.00040 -0.00017 -0.00006
Br21 0.00017 0.00060 0.00070
Br22 -0.00089 0.00207 -0.00025
Br23 -0.00030 -0.00087 0.00009
Br24 0.00068 0.00012 0.00041
Br25 -0.00096 0.00135 -0.00256
Br26 -0.00057 -0.00003 -0.00050
Br27 0.00048 0.00074 0.00002
Br28 0.00115 -0.00165 -0.00064
Br29 0.00025 -0.00007 0.00057
Br30 -0.00023 0.00043 -0.00072
Br31 0.00080 -0.00018 -0.00155
Br32 0.00531 0.00380 -0.00781
Br33 -0.02112 -0.00248 0.03147
Br34 -0.00055 -0.00012 0.00024
Br35 0.00029 -0.00042 0.00023
Br36 0.00005 -0.00101 -0.00025
Br37 -0.00062 0.00043 -0.00055
Br38 -0.00010 -0.00088 0.00056
Br39 0.00006 -0.00032 0.00028
Br40 -0.00016 -0.00033 -0.00007
Br41 -0.00119 0.00326 -0.00481
Br42 -0.00014 -0.00014 -0.00029
Br43 0.00187 -0.00392 -0.00324
Br44 -0.00128 0.00057 -0.00076
Gd1 0.00000 0.00049 -0.00101
Gd2 0.00044 -0.00069 0.00011
Gd3 0.01385 0.00499 -0.00518
Gd4 -0.00105 0.00053 -0.00038
Ho1 0.00061 -0.00012 0.00162
Ho2 0.00131 0.00006 0.00153
Ho3 -0.00086 0.00085 -0.00008
Ho4 0.00064 -0.00141 0.00169
Sc1 0.00022 0.00075 -0.00041
Sc2 -0.00027 -0.00108 -0.00059
Sc3 0.00142 -0.00023 0.00341
Sc4 0.00016 0.00111 -0.00044
Sn1 -0.00129 -0.00224 -0.00142
Sn2 0.00001 -0.00004 0.00037
Sn3 -0.00041 0.00111 -0.00143
Sn4 0.00513 -0.00363 -0.00356

Br34 moved by 0.01500 0.00001 -0.00001; energy -225851.509046
Br1 -0.00039 -0.00025 0.00007
Br2 0.00023 0.00002 0.00037
Br3 0.00052 0.00062 -0.00129
Br4 -0.00026 -0.00013 -0.00031
Br5 -0.00024 0.00117 0.00025
Br6 -0.00003 0.00032 -0.00034
Br7 0.00067 -0.00310 -0.00118
Br8 -0.00018 0.00028 -0.00016
Br9 -0.00056 0.00036 0.00072
Br10 -0.00002 -0.00012 0.00092
Br11 -0.00030 -0.00045 0.00004
Br12 -0.00002 0.00071 0.00040
Br13 0.00046 0.00020 0.00062
Br14 0.00008 -0.00045 -0.00048
Br15 -0.00018 0.00038 -0.00030
Br16 0.00040 -0.00059 0.00048
Br17 -0.00032 0.00015 0.00028
Br18 -0.00038 0.00021 -0.00002
Br19 -0.00054 0.00025 -0.00069
Br20 -0.00060 0.00005 0.00068
Br21 0.00016 0.00049 0.00031
Br22 -0.00064 0.00146 -0.00060
Br23 -0.00052 0.00174 0.00082
Br24 0.00035 0.00196 0.00310
Br25 0.00018 0.00037 -0.00110
Br26 -0.00027 0.00019 -0.00047
Br27 0.00271 -0.00038 -0.00087
Br28 0.00027 -0.00028 0.00097
Br29 0.00028 0.00009 0.00079
Br30 -0.00031 0.00020 -0.00084
Br31 0.00046 0.00003 -0.00091
Br32 -0.00007 0.00047 0.00106
Br33 -0.00002 -0.00076 0.00002
Br34 -0.04925 0.00176 0.01689
Br35 -0.00087 -0.00105 0.00141
Br36 0.00017 -0.00070 -0.00144
Br37 -0.00047 0.00010 -0.00053
Br38 0.00704 -0.00375 0.00411
Br39 0.00014 -0.00055 -0.00041
Br40 0.00909 0.00301 -0.00513
Br41 -0.00035 -0.00020 -0.00059
Br42 0.00084 -0.00033 -0.00114
Br43 -0.00080 0.00049 -0.00219
Br44 -0.00054 0.00030 -0.00082
Gd1 -0.00023 0.00049 -0.00078
Gd2 0.00027 -0.00062 0.00071
Gd3 0.00069 -0.00149 -0.00013
Gd4 0.00049 -0.00067 -0.00138
Ho1 0.00056 -0.00020 0.00167
Ho2 0.00018 -0.00111 0.00151
Ho3 0.01105 0.00607 0.00663
Ho4 -0.00001 0.00053 0.00255
Sc1 0.00037 0.00040 -0.00145
Sc2 0.00110 -0.00166 -0.00119
Sc3 0.00068 -0.00009 0.00236
Sc4 0.01495 -0.00329 -0.02531
Sn1 0.00022 -0.00106 -0.00146
Sn2 0.00001 -0.00007 0.00103
Sn3 0.00276 -0.00316 0.00125
Sn4 0.00096 0.00164 0.00145

Br34 moved by -0.01500 -0.00001 0.00001; energy -225851.509062
Br1 0.00003 -0.00117 -0.00006
Br2 0.00022 -0.00044 0.00041
Br3 0.00051 0.00058 -0.00122
Br4 -0.00042 0.00004 -0.00031
Br5 0.00015 0.00011 0.00003
Br6 -0.00007 0.00027 -0.00025
Br7 -0.00041 0.00361 0.00191
Br8 -0.00021 0.00018 -0.00008
Br9 -0.00025 0.00026 0.00059
Br10 -0.00015 0.00003 0.00095
Br11 -0.00030 -0.00054 0.00009
Br12 -0.00001 0.00050 0.00016
Br13 0.00042 0.00002 0.00055
Br14 0.00004 -0.00050 -0.00048
Br15 -0.00018 0.00032 -0.00031
Br16 0.00045 -0.00091 0.00046
Br17 -0.00036 -0.00002 0.00032
Br18 -0.00027 0.00001 -0.00009
Br19 -0.00055 0.00022 -0.00067
Br20 -0.00059 0.00000 0.00063
Br21 0.00013 0.00057 0.00057
Br22 -0.00067 0.00124 -0.00066
Br23 -0.00033 -0.00355 0.00091
Br24 0.00105 -0.00175 -0.00206
Br25 0.00031 0.00054 -0.00099
Br26 -0.00034 0.00017 -0.00048
Br27 -0.00199 0.00214 0.00113
Br28 -0.00011 0.00023 -0.00133
Br29 0.00029 -0.00029 0.00075
Br30 -0.00027 0.00032 -0.00073
Br31 0.00042 -0.00017 -0.00022
Br32 0.00043 -0.00092 0.00037
Br33 0.00007 -0.00038 0.00014
Br34 0.04834 -0.00149 -0.01528
Br35 0.00153 0.00015 -0.00063
Br36 0.00007 -0.00076 -0.00078
Br37 -0.00057 0.00009 -0.00044
Br38 -0.00741 0.00243 -0.00298
Br39 0.00027 -0.00062 0.00050
Br40 -0.00951 -0.00379 0.00557
Br41 -0.00033 -0.00023 -0.00043
Br42 -0.00153 -0.00006 0.00175
Br43 0.00185 0.00024 0.00313
Br44 -0.00053 0.00031 -0.00072
Gd1 -0.00024 0.00115 -0.00120
Gd2 0.00041 -0.00040 0.00041
Gd3 0.00053 -0.00111 0.00051
Gd4 -0.00200 0.00155 -0.00197
Ho1 0.00061 -0.00022 0.00168
Ho2 0.00024 -0.00101 0.00150
Ho3 -0.01226 -0.00660 -0.00919
Ho4 0.00053 0.00005 0.00109
Sc1 0.00038 0.00092 -0.00118
Sc2 -0.00151 -0.00049 -0.00100
Sc3 0.00096 -0.00003 0.00181
Sc4 -0.01408 0.00550 0.02303
Sn1 0.00040 -0.00123 -0.00167
Sn2 0.00007 0.00024 0.00086
Sn3 -0.00301 0.00335 -0.00435
Sn4 -0.00024 0.00132 -0.00004

Br34 moved by -0.00187 0.01488 0.00001; energy -225851.509125
Br1 -0.00029 -0.00046 -0.00061
Br2 0.00039 0.00041 0.00021
Br3 0.00050 0.00073 -0.00111
Br4 -0.00024 0.00005 -0.00013
Br5 -0.00043 0.00330 0.00054
Br6 0.00006 0.00059 -0.00037
Br7 -0.00245 0.00593 0.00379
Br8 -0.00016 0.00030 -0.00008
Br9 -0.00060 0.00059 0.00139
Br10 0.00079 0.00085 0.00030
Br11 -0.00027 -0.00002 0.00004
Br12 0.00010 0.00102 0.00027
Br13 0.00057 0.00091 0.00051
Br14 0.00009 -0.00030 -0.00024
Br15 -0.00014 0.00065 -0.00027
Br16 0.00075 0.00032 0.00040
Br17 -0.00027 0.00032 0.00091
Br18 -0.00013 0.00083 -0.00010
Br19 -0.00048 0.00053 -0.00061
Br20 -0.00060 0.00018 0.00068
Br21 0.00021 0.00130 0.00061
Br22 -0.00058 0.00175 -0.00053
Br23 0.00420 0.01035 -0.00098
Br24 0.00168 0.00200 0.00320
Br25 0.00022 0.00040 -0.00068
Br26 -0.00035 0.00030 -0.00052
Br27 -0.00074 0.00361 0.00093
Br28 0.00035 -0.00032 0.00161
Br29 0.00048 0.00054 0.00055
Br30 -0.00027 0.00029 -0.00064
Br31 0.00078 -0.00017 -0.00122
Br32 0.00014 0.00050 0.00135
Br33 0.00011 -0.00087 0.00021
Br34 0.00728 -0.03873 -0.00926
Br35 0.00104 0.00037 -0.00454
Br36 0.00013 -0.00099 -0.00108
Br37 -0.00063 -0.00036 -0.00043
Br38 -0.00184 -0.00205 -0.00118
Br39 -0.00051 -0.00037 -0.00382
Br40 0.00049 -0.00187 -0.00183
Br41 -0.00039 -0.00060 -0.00041
Br42 -0.00157 0.00023 0.00282
Br43 0.00048 -0.00134 0.00329
Br44 -0.00071 -0.00029 -0.00073
Gd1 -0.00081 -0.00112 -0.00083
Gd2 -0.00035 -0.00086 0.00141
Gd3 0.00065 -0.00176 -0.00087
Gd4 -0.00198 0.00082 0.00085
Ho1 0.00063 -0.00076 0.00099
Ho2 0.00021 -0.00162 0.00133
Ho3 -0.00011 0.00483 -0.00069
Ho4 0.00064 0.00084 0.00071
Sc1 0.00007 -0.00110 -0.00107
Sc2 -0.00148 -0.00338 -0.00126
Sc3 0.00087 0.00041 0.00215
Sc4 -0.00354 0.00968 0.01022
Sn1 -0.00075 -0.00365 -0.00252
Sn2 -0.00014 -0.00093 0.00067
Sn3 -0.00116 0.00478 -0.00302
Sn4 0.00007 0.00342 -0.00030

Br34 moved by 0.00187 -0.01488 -0.00001; energy -225851.509122
Br1 -0.00006 -0.00095 0.00062
Br2 0.00006 -0.00082 0.00058
Br3 0.00053 0.00048 -0.00141
Br4 -0.00043 -0.00014 -0.00050
Br5 0.00033 -0.00197 -0.00024
Br6 -0.00015 0.00001 -0.00021
Br7 0.00261 -0.00530 -0.00297
Br8 -0.00022 0.00017 -0.00016
Br9 -0.00021 0.00003 -0.00008
Br10 -0.00093 -0.00092 0.00156
Br11 -0.00033 -0.00097 0.00009
Br12 -0.00014 0.00020 0.00030
Br13 0.00031 -0.00069 0.00066
Br14 0.00003 -0.00065 -0.00072
Br15 -0.00022 0.00005 -0.00034
Br16 0.00009 -0.00182 0.00055
Br17 -0.00042 -0.00018 -0.00031
Br18 -0.00052 -0.00061 -0.00001
Br19 -0.00061 -0.00005 -0.00075
Br20 -0.00059 -0.00013 0.00064
Br21 0.00009 -0.00024 0.00026
Br22 -0.00073 0.00096 -0.00073
Br23 -0.00523 -0.01258 0.00274
Br24 -0.00026 -0.00183 -0.00214
Br25 0.00028 0.00051 -0.00141
Br26 -0.00025 0.00007 -0.00043
Br27 0.00147 -0.00186 -0.00067
Br28 -0.00019 0.00027 -0.00196
Br29 0.00009 -0.00073 0.00100
Br30 -0.00032 0.00023 -0.00093
Br31 0.00011 0.00004 0.00007
Br32 0.00022 -0.00093 0.00009
Br33 -0.00005 -0.00027 -0.00004
Br34 -0.00816 0.03894 0.01103
Br35 -0.00036 -0.00128 0.00543
Br36 0.00011 -0.00047 -0.00116
Br37 -0.00041 0.00054 -0.00055
Br38 0.00157 0.00062 0.00247
Br39 0.00090 -0.00078 0.00380
Br40 -0.00073 0.00124 0.00201
Br41 -0.00028 0.00017 -0.00062
Br42 0.00089 -0.00062 -0.00221
Br43 0.00059 0.00207 -0.00233
Br44 -0.00036 0.00090 -0.00081
Gd1 0.00032 0.00275 -0.00117
Gd2 0.00101 -0.00018 -0.00026
Gd3 0.00057 -0.00084 0.00125
Gd4 0.00048 -0.00001 -0.00423
Ho1 0.00054 0.00034 0.00237
Ho2 0.00022 -0.00050 0.00168
Ho3 -0.00091 -0.00503 -0.00151
Ho4 -0.00013 -0.00026 0.00296
Sc1 0.00068 0.00242 -0.00157
Sc2 0.00104 0.00125 -0.00093
Sc3 0.00077 -0.00053 0.00203
Sc4 0.00425 -0.00765 -0.01291
Sn1 0.00138 0.00134 -0.00059
Sn2 0.00022 0.00109 0.00122
Sn3 0.00081 -0.00444 -0.00024
Sn4 0.00065 -0.00044 0.00171

Br34 moved by -0.00209 -0.00109 0.01481; energy -225851.508736
Br1 0.00018 -0.00016 -0.00256
Br2 0.00012 -0.00092 0.00013
Br3 0.00043 0.00047 0.00015
Br4 -0.00010 0.00054 0.00045
Br5 0.00087 -0.00339 -0.00103
Br6 -0.00010 -0.00001 -0.00017
Br7 -0.00148 0.00714 0.00069
Br8 -0.00007 -0.00007 0.00047
Br9 -0.00088 0.00091 0.00188
Br10 -0.00111 -0.00148 0.00139
Br11 -0.00046 -0.00071 0.00043
Br12 0.00014 0.00057 -0.00128
Br13 0.00061 0.00121 0.00025
Br14 0.00008 -0.00028 0.00073
Br15 -0.00011 0.00058 -0.00003
Br16 0.00063 -0.00057 0.00024
Br17 -0.00034 0.00041 0.00037
Br18 -0.00035 0.00110 -0.00063
Br19 -0.00034 0.00042 -0.00023
Br20 -0.00069 0.00010 0.00089
Br21 0.00019 0.00070 0.00082
Br22 -0.00072 0.00168 -0.00034
Br23 0.00040 0.00005 -0.00372
Br24 0.00343 0.00673 0.00429
Br25 0.00017 0.00055 0.00118
Br26 -0.00005 -0.00023 0.00016
Br27 0.00055 0.00398 -0.00034
Br28 0.00036 0.00016 0.00197
Br29 -0.00009 -0.00067 0.00014
Br30 -0.00005 0.00069 0.00011
Br31 -0.00012 -0.00035 0.00073
Br32 -0.00001 0.00138 0.00149
Br33 0.00012 0.00028 0.00068
Br34 0.02284 -0.00586 -0.09087
Br35 -0.00106 -0.00985 0.00894
Br36 -0.00015 -0.00075 0.00213
Br37 -0.00034 -0.00057 0.00023
Br38 0.00216 -0.00311 0.00216
Br39 0.00064 -0.00133 0.00412
Br40 -0.00756 -0.00556 0.00223
Br41 -0.00021 -0.00072 0.00040
Br42 -0.00510 0.00067 0.01076
Br43 0.00169 -0.00236 0.01806
Br44 -0.00078 -0.00049 -0.00022
Gd1 0.00075 0.00135 0.00117
Gd2 0.00068 0.00106 -0.00210
Gd3 0.00013 -0.00248 -0.00214
Gd4 0.00027 0.00644 0.00241
Ho1 0.00069 -0.00131 -0.00094
Ho2 0.00023 -0.00081 -0.00016
Ho3 -0.00192 -0.00254 0.00347
Ho4 0.00192 -0.00043 -0.00507
Sc1 0.00028 0.00018 0.00023
Sc2 -0.00155 -0.00685 0.00121
Sc3 0.00123 0.00084 -0.00157
Sc4 -0.01528 0.01007 0.04093
Sn1 0.00006 -0.00350 -0.00080
Sn2 -0.00005 0.00001 -0.00009
Sn3 0.00003 0.00538 0.00056
Sn4 -0.00078 0.00175 -0.00440

Br34 moved by 0.00209 0.00109 -0.01481; energy -225851.508725
Br1 -0.00052 -0.00128 0.00254
Br2 0.00033 0.00051 0.00065
Br3 0.00061 0.00073 -0.00265
Br4 -0.00057 -0.00062 -0.00107
Br5 -0.00097 0.00470 0.00131
Br6 0.00001 0.00061 -0.00041
Br7 0.00174 -0.00660 -0.00003
Br8 -0.00032 0.00053 -0.00070
Br9 0.00007 -0.00029 -0.00058
Br10 0.00095 0.00139 0.00048
Br11 -0.00014 -0.00028 -0.00029
Br12 -0.00017 0.00064 0.00184
Br13 0.00027 -0.00098 0.00091
Br14 0.00004 -0.00067 -0.00168
Br15 -0.00025 0.00012 -0.00058
Br16 0.00022 -0.00091 0.00071
Br17 -0.00035 -0.00027 0.00025
Br18 -0.00030 -0.00087 0.00051
Br19 -0.00075 0.00006 -0.00113
Br20 -0.00049 -0.00005 0.00042
Br21 0.00010 0.00036 0.00006
Br22 -0.00060 0.00103 -0.00091
Br23 -0.00122 -0.00176 0.00542
Br24 -0.00196 -0.00642 -0.00319
Br25 0.00032 0.00036 -0.00325
Br26 -0.00055 0.00059 -0.00111
Br27 0.00012 -0.00220 0.00064
Br28 -0.00019 -0.00021 -0.00228
Br29 0.00067 0.00048 0.00139
Br30 -0.00053 -0.00016 -0.00167
Br31 0.00101 0.00020 -0.00188
Br32 0.00037 -0.00180 -0.00005
Br33 -0.00007 -0.00143 -0.00052
Br34 -0.02217 0.00510 0.08977
Br35 0.00172 0.00870 -0.00786
Br36 0.00039 -0.00070 -0.00433
Br37 -0.00069 0.00074 -0.00120
Br38 -0.00240 0.00169 -0.00085
Br39 -0.00024 0.00017 -0.00406
Br40 0.00715 0.00482 -0.00205
Br41 -0.00047 0.00029 -0.00142
Br42 0.00433 -0.00105 -0.00995
Br43 -0.00064 0.00310 -0.01778
Br44 -0.00029 0.00110 -0.00132
Gd1 -0.00123 0.00027 -0.00316
Gd2 -0.00001 -0.00210 0.00320
Gd3 0.00109 -0.00012 0.00248
Gd4 -0.00176 -0.00556 -0.00567
Ho1 0.00048 0.00087 0.00428
Ho2 0.00019 -0.00130 0.00316
Ho3 0.00067 0.00213 -0.00595
Ho4 -0.00138 0.00100 0.00865
Sc1 0.00047 0.00113 -0.00285
Sc2 0.00112 0.00466 -0.00335
Sc3 0.00042 -0.00094 0.00573
Sc4 0.01455 -0.00700 -0.04029
Sn1 0.00055 0.00117 -0.00234
Sn2 0.00013 0.00015 0.00196
Sn3 -0.00036 -0.00505 -0.00375
Sn4 0.00153 0.00122 0.00581

Br35 moved by 0.01500 0.00001 -0.00001; energy -225851.508873
Br1 -0.00019 -0.00059 -0.00015
Br2 -0.00005 0.00112 0.00007
Br3 0.00052 0.00065 -0.00122
Br4 -0.00023 -0.00001 -0.00040
Br5 -0.00009 0.00085 0.00022
Br6 -0.00006 0.00035 -0.00019
Br7 0.00075 -0.00101 0.00057
Br8 -0.00010 0.00010 -0.00015
Br9 -0.00046 0.00035 0.00063
Br10 -0.00006 0.00004 0.00098
Br11 -0.00030 -0.00042 0.00009
Br12 0.00001 0.00071 0.00045
Br13 0.00051 0.00056 0.00052
Br14 0.00008 -0.00054 -0.00033
Br15 -0.00023 0.00034 -0.00036
Br16 0.00036 -0.00057 0.00059
Br17 -0.00035 0.00004 0.00055
Br18 -0.00034 0.00071 -0.00014
Br19 -0.00051 0.00016 -0.00067
Br20 -0.00040 0.00002 0.00014
Br21 0.00015 0.00060 0.00059
Br22 -0.00066 0.00134 -0.00060
Br23 -0.00099 -0.00078 0.00301
Br24 0.00019 0.00324 -0.00017
Br25 0.00033 0.00034 -0.00085
Br26 0.00038 -0.00025 -0.00017
Br27 0.00022 0.00091 0.00036
Br28 0.00007 -0.00006 -0.00006
Br29 0.00493 0.00306 0.00199
Br30 -0.00022 0.00040 -0.00080
Br31 0.00624 -0.00031 -0.00348
Br32 0.00022 -0.00028 0.00095
Br33 0.00001 -0.00063 0.00012
Br34 -0.00178 0.00056 -0.00073
Br35 -0.07300 0.00165 -0.02503
Br36 0.00021 -0.00064 -0.00093
Br37 0.00076 0.00036 0.00103
Br38 -0.00035 -0.00083 0.00069
Br39 0.00017 -0.00056 -0.00002
Br40 0.01065 -0.00315 0.00411
Br41 -0.00028 -0.00027 -0.00064
Br42 0.00199 -0.00391 -0.00268
Br43 0.00048 0.00034 0.00046
Br44 -0.00055 0.00032 -0.00075
Gd1 -0.00023 0.00043 -0.00117
Gd2 0.00027 -0.00068 0.00039
Gd3 0.00058 -0.00113 -0.00018
Gd4 0.03241 0.01889 0.01121
Ho1 0.00059 -0.00037 0.00175
Ho2 -0.00007 -0.00031 0.00172
Ho3 -0.00005 0.00080 -0.00142
Ho4 -0.00083 -0.00048 0.00230
Sc1 0.00049 -0.00090 -0.00095
Sc2 0.00064 -0.00247 -0.00048
Sc3 -0.00043 0.00094 0.00276
Sc4 0.01780 -0.01901 0.00865
Sn1 0.00030 -0.00126 -0.00209
Sn2 0.00003 0.00003 0.00073
Sn3 0.00012 -0.00037 -0.00141
Sn4 0.00037 0.00155 0.00054

Br35 moved by -0.01500 -0.00001 0.00001; energy -225851.508855
Br1 -0.00016 -0.00084 0.00015
Br2 0.00049 -0.00155 0.00072
Br3 0.00051 0.00055 -0.00129
Br4 -0.00045 -0.00009 -0.00022
Br5 0.00000 0.00044 0.00007
Br6 -0.00003 0.00024 -0.00039
Br7 -0.00049 0.00145 0.00015
Br8 -0.00029 0.00036 -0.00009
Br9 -0.00035 0.00027 0.00067
Br10 -0.00011 -0.00013 0.00088
Br11 -0.00030 -0.00057 0.00004
Br12 -0.00004 0.00050 0.00010
Br13 0.00037 -0.00035 0.00065
Br14 0.00004 -0.00041 -0.00063
Br15 -0.00013 0.00034 -0.00025
Br16 0.00049 -0.00093 0.00035
Br17 -0.00034 0.00008 0.00005
Br18 -0.00032 -0.00050 0.00003
Br19 -0.00058 0.00031 -0.00069
Br20 -0.00079 0.00003 0.00118
Br21 0.00014 0.00046 0.00029
Br22 -0.00066 0.00137 -0.00066
Br23 0.00014 -0.00104 -0.00126
Br24 0.00121 -0.00304 0.00117
Br25 0.00017 0.00057 -0.00123
Br26 -0.00099 0.00062 -0.00078
Br27 0.00045 0.00090 -0.00006
Br28 0.00010 0.00002 -0.00029
Br29 -0.00440 -0.00332 -0.00047
Br30 -0.00036 0.00011 -0.00077
Br31 -0.00535 0.00010 0.00246
Br32 0.00014 -0.00015 0.00049
Br33 0.00005 -0.00051 0.00005
Br34 0.00062 -0.00057 0.00237
Br35 0.07525 -0.00173 0.02678
Br36 0.00003 -0.00083 -0.00129
Br37 -0.00179 -0.00017 -0.00199
Br38 0.00009 -0.00057 0.00059
Br39 0.00024 -0.00060 0.00008
Br40 -0.01099 0.00261 -0.00408
Br41 -0.00039 -0.00015 -0.00038
Br42 -0.00268 0.00356 0.00334
Br43 0.00060 0.00038 0.00044
Br44 -0.00052 0.00029 -0.00079
Gd1 -0.00025 0.00121 -0.00081
Gd2 0.00041 -0.00034 0.00073
Gd3 0.00064 -0.00148 0.00055
Gd4 -0.03546 -0.01945 -0.01530
Ho1 0.00058 -0.00004 0.00161
Ho2 0.00049 -0.00181 0.00127
Ho3 -0.00088 -0.00096 -0.00062
Ho4 0.00134 0.00104 0.00137
Sc1 0.00025 0.00226 -0.00168
Sc2 -0.00105 0.00034 -0.00171
Sc3 0.00208 -0.00107 0.00138
Sc4 -0.01706 0.02170 -0.01159
Sn1 0.00031 -0.00105 -0.00103
Sn2 0.00005 0.00014 0.00115
Sn3 -0.00042 0.00054 -0.00167
Sn4 0.00035 0.00141 0.00086

Br35 moved by -0.00187 0.01488 0.00001; energy -225851.508902
Br1 -0.00008 0.00014 -0.00097
Br2 0.00171 0.00339 0.00061
Br3 0.00050 0.00085 -0.00103
Br4 -0.00026 0.00063 0.00021
Br5 0.00014 0.00153 -0.00004
Br6 0.00003 0.00061 -0.00030
Br7 -0.00062 0.00857 -0.00115
Br8 -0.00027 0.00039 -0.00045
Br9 -0.00080 0.00089 0.00177
Br10 0.00007 0.00043 0.00064
Br11 -0.00028 -0.00005 0.00010
Br12 0.00005 0.00146 0.00130
Br13 0.00092 0.00276 0.00050
Br14 0.00007 -0.00030 -0.00098
Br15 -0.00011 0.00129 -0.00039
Br16 0.00045 0.00012 0.00064
Br17 -0.00027 0.00007 0.00087
Br18 0.00028 0.00279 -0.00010
Br19 -0.00044 0.00115 -0.00075
Br20 -0.00041 0.00037 0.00022
Br21 0.00021 0.00094 0.00056
Br22 -0.00057 0.00158 -0.00067
Br23 0.00111 -0.00137 0.00752
Br24 0.00284 0.00761 0.00023
Br25 0.00032 0.00019 -0.00187
Br26 -0.00125 0.00170 -0.00298
Br27 0.00031 0.00017 0.00024
Br28 0.00001 -0.00035 -0.00037
Br29 0.00282 0.00635 0.00216
Br30 -0.00022 0.00057 -0.00045
Br31 0.00230 -0.00037 -0.00523
Br32 0.00034 -0.00058 0.00122
Br33 0.00000 -0.00108 -0.00001
Br34 -0.00104 0.00068 -0.00842
Br35 0.01226 -0.06806 0.01254
Br36 0.00000 -0.00066 -0.00058
Br37 -0.00042 -0.00108 0.00063
Br38 -0.00006 -0.00126 0.00030
Br39 0.00017 -0.00057 -0.00082
Br40 -0.00548 -0.00576 -0.00199
Br41 -0.00072 -0.00159 -0.00052
Br42 -0.00747 0.00535 0.00892
Br43 0.00029 0.00013 -0.00032
Br44 -0.00060 0.00013 -0.00079
Gd1 -0.00060 -0.00154 -0.00092
Gd2 0.00010 -0.00097 0.00066
Gd3 0.00077 -0.00096 0.00044
Gd4 0.00637 0.01127 -0.00051
Ho1 0.00048 -0.00215 0.00055
Ho2 0.00026 -0.00328 0.00273
Ho3 0.00036 0.00457 -0.00056
Ho4 0.00202 0.00151 -0.00252
Sc1 -0.00069 -0.00615 -0.00140
Sc2 -0.00185 -0.00793 -0.00127
Sc3 0.00077 0.00264 0.00568
Sc4 -0.01394 0.03443 -0.01239
Sn1 -0.00047 -0.00167 -0.00324
Sn2 -0.00011 -0.00084 0.00084
Sn3 0.00008 -0.00110 0.00047
Sn4 0.00062 0.00242 0.00142

Br35 moved by 0.00187 -0.01488 -0.00001; energy -225851.508931
Br1 -0.00027 -0.00157 0.00096
Br2 -0.00129 -0.00383 0.00017
Br3 0.00053 0.00035 -0.00148
Br4 -0.00041 -0.00072 -0.00083
Br5 -0.00023 -0.00023 0.00032
Br6 -0.00012 -0.00002 -0.00029
Br7 0.00087 -0.00796 0.00184
Br8 -0.00012 0.00008 0.00021
Br9 -0.00001 -0.00027 -0.00045
Br10 -0.00024 -0.00051 0.00123
Br11 -0.00032 -0.00093 0.00003
Br12 -0.00008 -0.00024 -0.00075
Br13 -0.00003 -0.00253 0.00067
Br14 0.00005 -0.00064 0.00002
Br15 -0.00025 -0.00059 -0.00022
Br16 0.00039 -0.00161 0.00031
Br17 -0.00042 0.00006 -0.00027
Br18 -0.00093 -0.00256 -0.00001
Br19 -0.00065 -0.00067 -0.00061
Br20 -0.00078 -0.00031 0.00110
Br21 0.00009 0.00012 0.00031
Br22 -0.00075 0.00113 -0.00059
Br23 -0.00198 -0.00046 -0.00578
Br24 -0.00138 -0.00726 0.00078
Br25 0.00017 0.00073 -0.00023
Br26 0.00065 -0.00134 0.00206
Br27 0.00035 0.00164 0.00006
Br28 0.00015 0.00030 0.00002
Br29 -0.00219 -0.00657 -0.00062
Br30 -0.00036 -0.00005 -0.00111
Br31 -0.00137 0.00025 0.00408
Br32 0.00002 0.00014 0.00021
Br33 0.00006 -0.00006 0.00017
Br34 -0.00012 -0.00068 0.00989
Br35 -0.00968 0.06447 -0.01043
Br36 0.00024 -0.00080 -0.00164
Br37 -0.00063 0.00125 -0.00160
Br38 -0.00021 -0.00015 0.00097
Br39 0.00024 -0.00059 0.00088
Br40 0.00517 0.00500 0.00221
Br41 0.00004 0.00116 -0.00050
Br42 0.00661 -0.00562 -0.00810
Br43 0.00078 0.00058 0.00122
Br44 -0.00046 0.00048 -0.00075
Gd1 0.00012 0.00315 -0.00105
Gd2 0.00057 -0.00005 0.00046
Gd3 0.00045 -0.00165 -0.00006
Gd4 -0.00840 -0.01061 -0.00306
Ho1 0.00070 0.00172 0.00279
Ho2 0.00016 0.00114 0.00027
Ho3 -0.00127 -0.00470 -0.00149
Ho4 -0.00147 -0.00091 0.00612
Sc1 0.00145 0.00746 -0.00123
Sc2 0.00140 0.00574 -0.00093
Sc3 0.00087 -0.00277 -0.00147
Sc4 0.01331 -0.02964 0.00855
Sn1 0.00109 -0.00065 0.00011
Sn2 0.00019 0.00100 0.00105
Sn3 -0.00038 0.00127 -0.00352
Sn4 0.00010 0.00055 -0.00001

Br35 moved by -0.00209 -0.00109 0.01481; energy -225851.509179
Br1 -0.00015 -0.00086 -0.00011
Br2 -0.00022 -0.00070 0.00011
Br3 0.00053 0.00059 -0.00101
Br4 -0.00043 0.00034 -0.00020
Br5 -0.00002 0.00013 0.00013
Br6 -0.00009 0.00025 -0.00010
Br7 0.00023 -0.00199 0.00107
Br8 -0.00014 -0.00007 0.00010
Br9 -0.00018 0.00020 0.00009
Br10 -0.00023 -0.00026 0.00122
Br11 -0.00033 -0.00051 0.00017
Br12 0.00000 0.00045 -0.00012
Br13 0.00031 -0.00029 0.00048
Br14 0.00007 -0.00055 0.00004
Br15 -0.00023 0.00015 -0.00030
Br16 0.00053 -0.00066 0.00043
Br17 -0.00033 0.00005 0.00070
Br18 -0.00047 -0.00029 -0.00020
Br19 -0.00051 -0.00001 -0.00058
Br20 -0.00046 -0.00013 0.00029
Br21 0.00013 0.00058 0.00071
Br22 -0.00070 0.00131 -0.00051
Br23 0.00182 0.00131 0.00431
Br24 0.00008 -0.00081 0.00003
Br25 0.00017 0.00041 -0.00020
Br26 0.00014 -0.00174 0.00196
Br27 0.00046 0.00112 0.00011
Br28 0.00010 0.00003 0.00026
Br29 0.00032 -0.00013 0.00123
Br30 -0.00018 0.00046 -0.00067
Br31 -0.00181 -0.00116 0.00159
Br32 0.00025 -0.00005 0.00113
Br33 0.00000 -0.00045 0.00026
Br34 0.00064 -0.00487 0.00973
Br35 -0.01512 0.01217 -0.03421
Br36 0.00014 -0.00058 -0.00047
Br37 0.00079 0.00138 0.00208
Br38 -0.00005 -0.00073 0.00075
Br39 0.00024 -0.00065 0.00084
Br40 0.00242 -0.00073 0.00052
Br41 -0.00011 -0.00001 -0.00031
Br42 -0.00308 0.00365 0.00140
Br43 0.00061 0.00022 0.00122
Br44 -0.00057 0.00031 -0.00064
Gd1 -0.00002 0.00117 -0.00101
Gd2 0.00035 -0.00044 -0.00021
Gd3 0.00049 -0.00123 -0.00081
Gd4 0.00663 0.00414 0.00445
Ho1 0.00046 -0.00025 0.00172
Ho2 0.00012 0.00018 0.00113
Ho3 -0.00142 -0.00071 -0.00258
Ho4 0.00023 -0.00062 0.00060
Sc1 0.00060 0.00162 -0.00052
Sc2 0.00032 0.00000 -0.00019
Sc3 0.00107 -0.00037 -0.00004
Sc4 0.00685 -0.01156 0.00868
Sn1 -0.00017 -0.00181 -0.00194
Sn2 0.00007 0.00018 0.00046
Sn3 -0.00042 0.00153 -0.00272
Sn4 0.00026 0.00134 -0.00036

Br35 moved by 0.00209 0.00109 -0.01481; energy -225851.509168
Br1 -0.00021 -0.00057 0.00011
Br2 0.00066 0.00029 0.00067
Br3 0.00050 0.00062 -0.00150
Br4 -0.00025 -0.00042 -0.00043
Br5 -0.00007 0.00117 0.00015
Br6 -0.00001 0.00035 -0.00048
Br7 0.00004 0.00245 -0.00037
Br8 -0.00025 0.00053 -0.00034
Br9 -0.00062 0.00041 0.00121
Br10 0.00006 0.00018 0.00064
Br11 -0.00027 -0.00047 -0.00004
Br12 -0.00004 0.00077 0.00068
Br13 0.00057 0.00051 0.00069
Br14 0.00005 -0.00040 -0.00099
Br15 -0.00013 0.00054 -0.00031
Br16 0.00031 -0.00084 0.00052
Br17 -0.00035 0.00008 -0.00009
Br18 -0.00018 0.00051 0.00009
Br19 -0.00058 0.00048 -0.00078
Br20 -0.00073 0.00018 0.00101
Br21 0.00017 0.00048 0.00017
Br22 -0.00062 0.00140 -0.00075
Br23 -0.00274 -0.00322 -0.00268
Br24 0.00133 0.00098 0.00098
Br25 0.00033 0.00050 -0.00188
Br26 -0.00073 0.00204 -0.00283
Br27 0.00020 0.00069 0.00020
Br28 0.00006 -0.00008 -0.00060
Br29 0.00028 -0.00003 0.00032
Br30 -0.00040 0.00007 -0.00089
Br31 0.00265 0.00100 -0.00271
Br32 0.00011 -0.00039 0.00031
Br33 0.00006 -0.00069 -0.00010
Br34 -0.00183 0.00506 -0.00844
Br35 0.01570 -0.01346 0.03477
Br36 0.00010 -0.00088 -0.00174
Br37 -0.00178 -0.00115 -0.00296
Br38 -0.00022 -0.00067 0.00053
Br39 0.00017 -0.00051 -0.00078
Br40 -0.00267 0.00006 -0.00028
Br41 -0.00057 -0.00042 -0.00071
Br42 0.00235 -0.00399 -0.00074
Br43 0.00046 0.00050 -0.00032
Br44 -0.00050 0.00030 -0.00090
Gd1 -0.00046 0.00045 -0.00098
Gd2 0.00032 -0.00059 0.00133
Gd3 0.00073 -0.00137 0.00117
Gd4 -0.00795 -0.00319 -0.00759
Ho1 0.00071 -0.00017 0.00164
Ho2 0.00030 -0.00228 0.00188
Ho3 0.00051 0.00057 0.00053
Ho4 0.00028 0.00119 0.00304
Sc1 0.00015 -0.00031 -0.00210
Sc2 -0.00074 -0.00214 -0.00199
Sc3 0.00058 0.00025 0.00419
Sc4 -0.00625 0.01389 -0.01118
Sn1 0.00079 -0.00050 -0.00120
Sn2 0.00001 -0.00001 0.00142
Sn3 0.00013 -0.00137 -0.00034
Sn4 0.00046 0.00163 0.00176

Br36 moved by 0.01500 0.00001 -0.00001; energy -225851.509053
Br1 -0.00026 -0.00080 0.00003
Br2 0.00023 -0.00017 0.00041
Br3 0.00060 0.00301 -0.00148
Br4 -0.00116 -0.00062 0.00051
Br5 -0.00008 0.00048 0.00011
Br6 -0.00032 0.00114 0.00015
Br7 0.00013 0.00026 0.00030
Br8 -0.00026 0.00036 -0.00009
Br9 -0.00041 0.00038 0.00040
Br10 0.00013 -0.00030 0.00225
Br11 0.00251 -0.00192 -0.00112
Br12 0.00001 0.00064 0.00032
Br13 0.00048 0.00012 0.00060
Br14 0.00006 -0.00036 -0.00040
Br15 -0.00018 0.00052 -0.00034
Br16 0.00044 -0.00060 0.00052
Br17 -0.00032 0.00002 0.00015
Br18 -0.00031 0.00015 -0.00007
Br19 -0.00057 0.00045 -0.00069
Br20 -0.00061 0.00005 0.00071
Br21 0.00018 0.00063 0.00042
Br22 -0.00067 0.00155 -0.00063
Br23 -0.00044 -0.00091 0.00086
Br24 0.00078 0.00011 0.00046
Br25 0.00006 0.00093 -0.00107
Br26 -0.00027 0.00033 -0.00045
Br27 0.00033 0.00094 0.00012
Br28 0.00015 -0.00010 -0.00022
Br29 0.00030 -0.00007 0.00078
Br30 0.00765 0.00262 -0.00448
Br31 0.00027 0.00000 -0.00042
Br32 0.00020 -0.00020 0.00066
Br33 -0.00015 -0.00011 0.00016
Br34 -0.00053 0.00003 0.00050
Br35 0.00043 -0.00057 0.00043
Br36 -0.04902 -0.00088 0.01276
Br37 -0.00084 0.00173 0.00162
Br38 -0.00015 -0.00075 0.00061
Br39 -0.00110 -0.00059 -0.00217
Br40 -0.00016 -0.00041 0.00008
Br41 -0.00018 -0.00246 -0.00158
Br42 0.00094 -0.00035 -0.00138
Br43 0.00047 0.00038 -0.00001
Br44 0.00616 -0.00256 0.00233
Gd1 -0.00019 0.00055 -0.00143
Gd2 0.01478 0.00823 0.01193
Gd3 0.00065 -0.00166 0.00049
Gd4 -0.00075 0.00044 -0.00178
Ho1 0.00173 -0.00098 0.00216
Ho2 0.00022 -0.00137 0.00141
Ho3 -0.00053 -0.00013 -0.00088
Ho4 0.01365 -0.00482 -0.02469
Sc1 0.00035 0.00061 -0.00138
Sc2 -0.00031 -0.00112 -0.00097
Sc3 0.00201 -0.00081 0.00197
Sc4 0.00010 0.00136 -0.00064
Sn1 0.00027 -0.00134 -0.00149
Sn2 -0.00014 0.00012 0.00110
Sn3 0.00042 0.00031 -0.00093
Sn4 0.00323 -0.00146 0.00346

Br36 moved by -0.01500 -0.00001 0.00001; energy -225851.509051
Br1 -0.00010 -0.00063 -0.00002
Br2 0.00021 -0.00024 0.00038
Br3 0.00041 -0.00183 -0.00103
Br4 0.00049 0.00051 -0.00110
Br5 -0.00001 0.00081 0.00017
Br6 0.00022 -0.00054 -0.00073
Br7 0.00013 0.00023 0.00041
Br8 -0.00012 0.00010 -0.00015
Br9 -0.00040 0.00023 0.00090
Br10 -0.00030 0.00021 -0.00038
Br11 -0.00316 0.00099 0.00128
Br12 -0.00004 0.00057 0.00024
Br13 0.00041 0.00010 0.00056
Br14 0.00006 -0.00059 -0.00056
Br15 -0.00018 0.00018 -0.00028
Br16 0.00040 -0.00089 0.00043
Br17 -0.00037 0.00012 0.00046
Br18 -0.00035 0.00006 -0.00004
Br19 -0.00052 0.00003 -0.00067
Br20 -0.00058 0.00000 0.00061
Br21 0.00011 0.00043 0.00046
Br22 -0.00065 0.00116 -0.00063
Br23 -0.00044 -0.00093 0.00087
Br24 0.00063 0.00007 0.00055
Br25 0.00044 -0.00003 -0.00102
Br26 -0.00033 0.00004 -0.00051
Br27 0.00033 0.00086 0.00017
Br28 0.00001 0.00006 -0.00014
Br29 0.00027 -0.00012 0.00076
Br30 -0.00817 -0.00201 0.00272
Br31 0.00061 -0.00014 -0.00072
Br32 0.00016 -0.00024 0.00077
Br33 0.00021 -0.00101 0.00000
Br34 -0.00064 -0.00001 0.00105
Br35 0.00024 -0.00035 0.00039
Br36 0.04905 -0.00092 -0.01515
Br37 -0.00019 -0.00157 -0.00262
Br38 -0.00011 -0.00066 0.00067
Br39 0.00152 -0.00058 0.00219
Br40 -0.00012 -0.00027 0.00014
Br41 -0.00050 0.00203 0.00055
Br42 -0.00168 -0.00003 0.00213
Br43 0.00059 0.00034 0.00088
Br44 -0.00717 0.00309 -0.00373
Gd1 -0.00029 0.00108 -0.00056
Gd2 -0.01375 -0.00881 -0.01018
Gd3 0.00056 -0.00095 -0.00012
Gd4 -0.00074 0.00043 -0.00158
Ho1 -0.00053 0.00054 0.00119
Ho2 0.00020 -0.00075 0.00160
Ho3 -0.00039 -0.00002 -0.00115
Ho4 -0.01330 0.00533 0.02788
Sc1 0.00040 0.00072 -0.00125
Sc2 -0.00011 -0.00103 -0.00122
Sc3 -0.00039 0.00069 0.00220
Sc4 0.00059 0.00079 -0.00206
Sn1 0.00035 -0.00097 -0.00164
Sn2 0.00022 0.00003 0.00079
Sn3 -0.00072 -0.00014 -0.00214
Sn4 -0.00253 0.00441 -0.00202

Br36 moved by -0.00187 0.01488 0.00001; energy -225851.509145
Br1 -0.00022 -0.00079 0.00036
Br2 0.00028 0.00011 0.00042
Br3 0.00496 0.01040 -0.00287
Br4 0.00028 0.00036 -0.00383
Br5 0.00001 0.00029 0.00025
Br6 -0.00007 0.00101 0.00041
Br7 0.00008 -0.00020 0.00046
Br8 -0.00003 0.00098 -0.00014
Br9 -0.00006 0.00019 -0.00007
Br10 0.00016 -0.00037 0.00286
Br11 -0.00185 0.00285 0.00116
Br12 0.00001 0.00078 0.00052
Br13 0.00038 0.00024 0.00053
Br14 0.00018 0.00005 -0.00046
Br15 -0.00005 0.00096 -0.00055
Br16 0.00051 -0.00034 0.00058
Br17 -0.00028 0.00092 0.00051
Br18 -0.00030 0.00016 -0.00002
Br19 -0.00031 0.00081 -0.00095
Br20 -0.00060 0.00016 0.00067
Br21 0.00021 0.00079 0.00112
Br22 -0.00031 0.00249 -0.00071
Br23 -0.00045 -0.00078 0.00098
Br24 0.00056 -0.00039 0.00055
Br25 0.00011 0.00075 -0.00160
Br26 -0.00019 0.00095 -0.00050
Br27 0.00038 0.00142 0.00010
Br28 0.00096 0.00096 -0.00085
Br29 0.00035 0.00022 0.00082
Br30 -0.00010 -0.00093 -0.00259
Br31 0.00024 0.00018 0.00013
Br32 0.00028 0.00011 0.00064
Br33 -0.00035 0.00212 0.00049
Br34 -0.00056 -0.00025 0.00078
Br35 0.00042 -0.00037 0.00058
Br36 0.00613 -0.03547 -0.01557
Br37 0.00013 0.00154 0.00152
Br38 -0.00031 -0.00128 0.00066
Br39 0.00003 -0.00232 0.00211
Br40 -0.00010 -0.00028 0.00023
Br41 -0.00197 0.00386 0.00210
Br42 -0.00182 0.00025 0.00333
Br43 -0.00009 0.00064 -0.00329
Br44 -0.00200 -0.00119 -0.00261
Gd1 -0.00016 0.00041 -0.00214
Gd2 0.00292 0.00612 0.00293
Gd3 0.00002 -0.00343 0.00034
Gd4 -0.00071 -0.00019 -0.00232
Ho1 -0.00064 0.00003 0.00434
Ho2 -0.00010 -0.00293 0.00175
Ho3 -0.00117 -0.00051 -0.00009
Ho4 -0.00403 0.00784 0.01446
Sc1 0.00038 0.00012 -0.00146
Sc2 -0.00016 -0.00051 -0.00094
Sc3 -0.00026 -0.00221 0.00172
Sc4 0.00074 0.00158 -0.00248
Sn1 0.00011 -0.00224 -0.00186
Sn2 -0.00098 -0.00270 -0.00010
Sn3 -0.00030 0.00203 -0.00238
Sn4 -0.00030 0.00498 -0.00005

Br36 moved by 0.00187 -0.01488 -0.00001; energy -225851.509168
Br1 -0.00014 -0.00063 -0.00036
Br2 0.00016 -0.00053 0.00036
Br3 -0.00378 -0.00889 0.00033
Br4 -0.00096 -0.00045 0.00316
Br5 -0.00010 0.00101 0.00003
Br6 -0.00002 -0.00043 -0.00100
Br7 0.00019 0.00069 0.00026
Br8 -0.00036 -0.00052 -0.00010
Br9 -0.00075 0.00042 0.00139
Br10 -0.00032 0.00029 -0.00098
Br11 0.00117 -0.00377 -0.00099
Br12 -0.00004 0.00044 0.00005
Br13 0.00050 -0.00002 0.00064
Br14 -0.00006 -0.00100 -0.00050
Br15 -0.00031 -0.00027 -0.00007
Br16 0.00034 -0.00116 0.00036
Br17 -0.00041 -0.00079 0.00009
Br18 -0.00036 0.00005 -0.00009
Br19 -0.00078 -0.00034 -0.00042
Br20 -0.00059 -0.00012 0.00065
Br21 0.00008 0.00026 -0.00024
Br22 -0.00100 0.00021 -0.00055
Br23 -0.00042 -0.00106 0.00076
Br24 0.00085 0.00057 0.00046
Br25 0.00039 0.00014 -0.00049
Br26 -0.00042 -0.00059 -0.00045
Br27 0.00028 0.00038 0.00020
Br28 -0.00082 -0.00102 0.00051
Br29 0.00023 -0.00042 0.00072
Br30 -0.00052 0.00141 0.00105
Br31 0.00064 -0.00032 -0.00127
Br32 0.00007 -0.00055 0.00080
Br33 0.00042 -0.00330 -0.00034
Br34 -0.00061 0.00027 0.00078
Br35 0.00025 -0.00055 0.00025
Br36 -0.00615 0.03379 0.01310
Br37 -0.00117 -0.00135 -0.00253
Br38 0.00004 -0.00012 0.00062
Br39 0.00038 0.00115 -0.00211
Br40 -0.00018 -0.00040 -0.00002
Br41 0.00136 -0.00439 -0.00321
Br42 0.00108 -0.00064 -0.00259
Br43 0.00117 0.00007 0.00427
Br44 0.00094 0.00182 0.00107
Gd1 -0.00032 0.00122 0.00015
Gd2 -0.00213 -0.00711 -0.00164
Gd3 0.00121 0.00083 0.00004
Gd4 -0.00078 0.00106 -0.00105
Ho1 0.00182 -0.00039 -0.00097
Ho2 0.00052 0.00082 0.00126
Ho3 0.00027 0.00037 -0.00197
Ho4 0.00453 -0.00713 -0.01083
Sc1 0.00037 0.00121 -0.00117
Sc2 -0.00027 -0.00164 -0.00126
Sc3 0.00192 0.00207 0.00245
Sc4 -0.00005 0.00056 -0.00024
Sn1 0.00051 -0.00006 -0.00127
Sn2 0.00105 0.00287 0.00198
Sn3 0.00001 -0.00189 -0.00069
Sn4 0.00107 -0.00218 0.00162

Br36 moved by -0.00209 -0.00109 0.01481; energy -225851.508714
Br1 -0.00024 -0.00062 0.00207
Br2 0.00032 0.00003 0.00064
Br3 0.00091 0.00069 -0.00539
Br4 -0.00178 -0.00685 0.00521
Br5 0.00004 0.00139 0.00072
Br6 -0.00023 0.00185 0.00057
Br7 0.00021 -0.00037 0.00126
Br8 -0.00025 0.00115 -0.00062
Br9 -0.00096 0.00011 0.00187
Br10 0.00010 0.00009 0.00303
Br11 -0.00013 0.00298 -0.00025
Br12 -0.00003 0.00079 0.00146
Br13 0.00064 -0.00033 0.00113
Br14 0.00016 -0.00046 -0.00188
Br15 -0.00025 -0.00035 -0.00055
Br16 0.00037 -0.00044 0.00076
Br17 -0.00029 0.00026 0.00073
Br18 -0.00022 -0.00014 0.00049
Br19 -0.00093 -0.00035 -0.00127
Br20 -0.00072 0.00009 0.00101
Br21 0.00015 0.00087 0.00053
Br22 -0.00046 0.00152 -0.00084
Br23 -0.00050 -0.00103 0.00215
Br24 0.00076 -0.00053 0.00118
Br25 0.00054 0.00098 -0.00340
Br26 -0.00016 0.00112 -0.00073
Br27 0.00017 0.00072 0.00054
Br28 -0.00087 -0.00132 0.00029
Br29 0.00046 0.00006 0.00117
Br30 -0.00502 -0.00400 0.00089
Br31 0.00000 0.00043 0.00050
Br32 0.00013 -0.00051 0.00088
Br33 0.00084 -0.00425 -0.00095
Br34 -0.00091 0.00002 0.00399
Br35 0.00049 0.00009 0.00110
Br36 0.01972 -0.01033 -0.09174
Br37 0.00145 0.00541 0.00203
Br38 -0.00036 -0.00148 0.00116
Br39 0.00158 -0.00324 0.01718
Br40 0.00015 0.00017 0.00090
Br41 -0.00132 0.00515 -0.00038
Br42 -0.00583 0.00079 0.01229
Br43 0.00090 -0.00038 0.00419
Br44 0.00091 -0.00192 0.00034
Gd1 -0.00070 -0.00029 -0.00329
Gd2 0.00262 -0.00008 0.00873
Gd3 0.00151 -0.00086 0.00212
Gd4 -0.00062 -0.00071 -0.00403
Ho1 0.00166 0.00522 0.00490
Ho2 0.00015 -0.00142 0.00281
Ho3 -0.00018 0.00134 -0.00358
Ho4 -0.01605 0.00974 0.04436
Sc1 0.00040 0.00088 -0.00292
Sc2 0.00034 -0.00015 -0.00443
Sc3 -0.00019 -0.00501 0.00413
Sc4 0.00215 0.00018 -0.00834
Sn1 0.00021 -0.00127 -0.00261
Sn2 -0.00007 -0.00229 0.00170
Sn3 -0.00129 0.00051 -0.00653
Sn4 0.00054 0.00633 0.00274

Br36 moved by 0.00209 0.00109 -0.01481; energy -225851.508732
Br1 -0.00011 -0.00080 -0.00208
Br2 0.00012 -0.00045 0.00015
Br3 0.00007 0.00041 0.00291
Br4 0.00113 0.00691 -0.00599
Br5 -0.00013 -0.00008 -0.00044
Br6 0.00014 -0.00127 -0.00117
Br7 0.00006 0.00087 -0.00056
Br8 -0.00014 -0.00069 0.00039
Br9 0.00014 0.00051 -0.00055
Br10 -0.00028 -0.00017 -0.00120
Br11 -0.00047 -0.00394 0.00037
Br12 -0.00001 0.00042 -0.00091
Br13 0.00025 0.00055 0.00004
Br14 -0.00004 -0.00048 0.00092
Br15 -0.00010 0.00104 -0.00006
Br16 0.00047 -0.00106 0.00019
Br17 -0.00039 -0.00013 -0.00013
Br18 -0.00044 0.00036 -0.00060
Br19 -0.00017 0.00082 -0.00008
Br20 -0.00047 -0.00004 0.00032
Br21 0.00015 0.00018 0.00033
Br22 -0.00086 0.00118 -0.00042
Br23 -0.00037 -0.00082 -0.00043
Br24 0.00066 0.00072 -0.00017
Br25 -0.00005 -0.00006 0.00133
Br26 -0.00044 -0.00076 -0.00022
Br27 0.00049 0.00108 -0.00025
Br28 0.00103 0.00128 -0.00066
Br29 0.00010 -0.00026 0.00037
Br30 0.00452 0.00455 -0.00242
Br31 0.00089 -0.00057 -0.00163
Br32 0.00023 0.00007 0.00055
Br33 -0.00078 0.00310 0.00111
Br34 -0.00025 -0.00001 -0.00246
Br35 0.00018 -0.00103 -0.00028
Br36 -0.02138 0.00964 0.09214
Br37 -0.00252 -0.00532 -0.00306
Br38 0.00009 0.00007 0.00012
Br39 -0.00114 0.00205 -0.01653
Br40 -0.00043 -0.00086 -0.00070
Br41 0.00065 -0.00561 -0.00061
Br42 0.00519 -0.00118 -0.01178
Br43 0.00018 0.00110 -0.00329
Br44 -0.00201 0.00254 -0.00191
Gd1 0.00021 0.00192 0.00134
Gd2 -0.00158 -0.00067 -0.00719
Gd3 -0.00029 -0.00175 -0.00174
Gd4 -0.00087 0.00160 0.00067
Ho1 -0.00049 -0.00565 -0.00163
Ho2 0.00028 -0.00069 0.00017
Ho3 -0.00073 -0.00148 0.00157
Ho4 0.01803 -0.01009 -0.04405
Sc1 0.00035 0.00044 0.00029
Sc2 -0.00077 -0.00202 0.00225
Sc3 0.00184 0.00493 -0.00001
Sc4 -0.00148 0.00198 0.00571
Sn1 0.00041 -0.00103 -0.00050
Sn2 0.00016 0.00248 0.00020
Sn3 0.00096 -0.00034 0.00346
Sn4 0.00021 -0.00351 -0.00122

Br37 moved by 0.01500 0.00001 -0.00001; energy -225851.508768
Br1 -0.00016 -0.00077 0.00012
Br2 0.00030 -0.00015 0.00035
Br3 0.00056 0.00070 -0.00122
Br4 -0.00079 0.00138 -0.00078
Br5 -0.00004 0.00065 0.00017
Br6 -0.00004 0.00037 -0.00019
Br7 0.00022 0.00013 0.00033
Br8 0.00044 -0.00067 0.00002
Br9 -0.00024 0.00033 0.00021
Br10 -0.00010 -0.00004 0.00109
Br11 -0.00037 -0.00025 0.00021
Br12 -0.00002 0.00064 0.00034
Br13 0.00041 0.00015 0.00054
Br14 0.00006 -0.00035 -0.00059
Br15 -0.00012 0.00075 -0.00037
Br16 0.00043 -0.00069 0.00049
Br17 -0.00031 0.00016 0.00035
Br18 -0.00030 0.00009 -0.00005
Br19 -0.00055 0.00087 -0.00077
Br20 -0.00068 0.00009 0.00072
Br21 0.00014 0.00058 0.00054
Br22 -0.00069 0.00150 -0.00058
Br23 -0.00036 -0.00088 0.00106
Br24 0.00120 -0.00024 0.00059
Br25 -0.00058 0.00178 -0.00254
Br26 -0.00070 0.00393 -0.00097
Br27 0.00032 0.00092 0.00017
Br28 -0.00002 -0.00015 -0.00021
Br29 0.00036 0.00005 0.00079
Br30 0.00591 0.00258 0.00029
Br31 0.00235 -0.00320 -0.00310
Br32 0.00015 -0.00023 0.00073
Br33 -0.00020 -0.00076 0.00014
Br34 -0.00053 -0.00009 0.00095
Br35 0.00161 -0.00021 0.00190
Br36 -0.00022 -0.00013 0.00089
Br37 -0.08685 -0.00011 -0.02754
Br38 -0.00015 -0.00078 0.00066
Br39 0.00022 -0.00067 0.00029
Br40 -0.00013 -0.00044 -0.00003
Br41 0.01110 -0.00389 0.00436
Br42 0.00483 -0.00047 -0.00232
Br43 0.00052 0.00030 0.00062
Br44 -0.00064 0.00018 -0.00058
Gd1 -0.00025 0.00076 -0.00119
Gd2 0.00018 -0.00073 -0.00012
Gd3 0.00100 -0.00179 0.00050
Gd4 -0.00174 -0.00021 -0.00137
Ho1 0.00075 -0.00172 0.00202
Ho2 0.00095 -0.00251 0.00211
Ho3 -0.00047 0.00003 -0.00123
Ho4 0.04349 0.02342 0.01562
Sc1 0.00038 0.00045 -0.00135
Sc2 -0.00046 -0.00053 -0.00089
Sc3 0.01965 -0.02303 0.01191
Sc4 -0.00072 0.00221 -0.00069
Sn1 0.00027 -0.00128 -0.00169
Sn2 0.00004 -0.00033 0.00082
Sn3 -0.00017 0.00021 -0.00182
Sn4 0.00077 0.00206 0.00029

Br37 moved by -0.01500 -0.00001 0.00001; energy -225851.508793
Br1 -0.00019 -0.00066 -0.00012
Br2 0.00014 -0.00026 0.00043
Br3 0.00047 0.00051 -0.00129
Br4 0.00012 -0.00146 0.00015
Br5 -0.00005 0.00065 0.00011
Br6 -0.00005 0.00022 -0.00040
Br7 0.00005 0.00037 0.00037
Br8 -0.00083 0.00120 -0.00028
Br9 -0.00056 0.00029 0.00109
Br10 -0.00007 -0.00005 0.00078
Br11 -0.00023 -0.00073 -0.00007
Br12 -0.00002 0.00058 0.00022
Br13 0.00048 0.00007 0.00062
Br14 0.00006 -0.00059 -0.00037
Br15 -0.00024 -0.00004 -0.00024
Br16 0.00042 -0.00080 0.00046
Br17 -0.00037 -0.00002 0.00025
Br18 -0.00036 0.00013 -0.00006
Br19 -0.00054 -0.00039 -0.00059
Br20 -0.00051 -0.00003 0.00060
Br21 0.00016 0.00048 0.00034
Br22 -0.00062 0.00121 -0.00068
Br23 -0.00052 -0.00096 0.00068
Br24 0.00021 0.00042 0.00042
Br25 0.00108 -0.00083 0.00039
Br26 0.00012 -0.00359 0.00002
Br27 0.00034 0.00088 0.00012
Br28 0.00018 0.00010 -0.00014
Br29 0.00021 -0.00024 0.00076
Br30 -0.00646 -0.00197 -0.00183
Br31 -0.00149 0.00304 0.00198
Br32 0.00021 -0.00021 0.00070
Br33 0.00026 -0.00039 0.00002
Br34 -0.00064 0.00011 0.00060
Br35 -0.00095 -0.00073 -0.00110
Br36 0.00043 -0.00135 -0.00312
Br37 0.08374 -0.00084 0.02552
Br38 -0.00012 -0.00063 0.00062
Br39 0.00018 -0.00050 -0.00023
Br40 -0.00015 -0.00025 0.00024
Br41 -0.01168 0.00331 -0.00519
Br42 -0.00557 0.00013 0.00290
Br43 0.00055 0.00042 0.00028
Br44 -0.00043 0.00042 -0.00096
Gd1 -0.00023 0.00086 -0.00079
Gd2 0.00049 -0.00029 0.00123
Gd3 0.00023 -0.00083 -0.00011
Gd4 0.00027 0.00108 -0.00203
Ho1 0.00043 0.00125 0.00134
Ho2 -0.00054 0.00036 0.00088
Ho3 -0.00045 -0.00018 -0.00080
Ho4 -0.04091 -0.02111 -0.01120
Sc1 0.00036 0.00086 -0.00129
Sc2 0.00003 -0.00162 -0.00129
Sc3 -0.01806 0.02232 -0.00751
Sc4 0.00139 -0.00006 -0.00197
Sn1 0.00035 -0.00103 -0.00143
Sn2 0.00004 0.00049 0.00107
Sn3 -0.00013 -0.00005 -0.00124
Sn4 -0.00004 0.00092 0.00112

Br37 moved by -0.00187 0.01488 0.00001; energy -225851.508868
Br1 -0.00013 -0.00042 -0.00047
Br2 0.00043 0.00041 0.00079
Br3 0.00045 0.00140 -0.00053
Br4 0.00196 0.00493 -0.00005
Br5 0.00001 0.00073 0.00012
Br6 0.00007 0.00074 -0.00011
Br7 0.00007 0.00034 0.00008
Br8 -0.00151 0.00822 -0.00160
Br9 -0.00007 0.00056 -0.00015
Br10 -0.00006 0.00001 0.00122
Br11 -0.00032 0.00039 0.00035
Br12 0.00003 0.00091 0.00052
Br13 0.00049 0.00105 0.00047
Br14 0.00022 0.00019 -0.00115
Br15 0.00020 0.00301 -0.00036
Br16 0.00046 -0.00039 0.00049
Br17 -0.00023 0.00055 0.00003
Br18 -0.00021 0.00091 -0.00012
Br19 0.00007 0.00299 -0.00071
Br20 -0.00105 0.00063 0.00188
Br21 0.00020 0.00078 0.00043
Br22 -0.00042 0.00230 -0.00091
Br23 -0.00065 -0.00115 0.00143
Br24 0.00019 0.00087 -0.00045
Br25 0.00064 0.00306 -0.00862
Br26 0.00219 0.00832 -0.00017
Br27 0.00031 0.00084 0.00008
Br28 -0.00025 -0.00048 -0.00084
Br29 0.00035 0.00026 0.00101
Br30 0.00141 0.00747 0.00130
Br31 -0.00550 0.00453 0.00722
Br32 0.00019 -0.00028 0.00031
Br33 0.00008 -0.00147 -0.00033
Br34 -0.00059 -0.00043 0.00007
Br35 0.00045 -0.00162 0.00145
Br36 0.00181 0.00083 0.00439
Br37 0.00956 -0.07257 0.00894
Br38 -0.00017 -0.00109 0.00056
Br39 0.00023 -0.00121 0.00036
Br40 -0.00048 -0.00164 0.00011
Br41 -0.00606 -0.00526 -0.00272
Br42 0.00139 -0.00041 -0.00422
Br43 0.00046 0.00012 0.00019
Br44 -0.00072 -0.00081 -0.00053
Gd1 -0.00030 0.00003 -0.00105
Gd2 -0.00074 -0.00113 -0.00206
Gd3 0.00107 -0.00289 0.00305
Gd4 0.00091 0.00141 -0.00579
Ho1 -0.00074 -0.00707 0.00167
Ho2 -0.00128 -0.00780 0.00122
Ho3 -0.00029 0.00073 -0.00038
Ho4 0.00894 0.01264 0.00276
Sc1 0.00032 -0.00123 -0.00234
Sc2 -0.00035 -0.00282 0.00019
Sc3 -0.01380 0.03485 -0.00823
Sc4 0.00003 0.00347 0.00198
Sn1 0.00019 -0.00155 -0.00140
Sn2 -0.00043 -0.00217 0.00091
Sn3 -0.00011 0.00048 -0.00148
Sn4 0.00108 0.00493 0.00117

Br37 moved by 0.00187 -0.01488 -0.00001; energy -225851.508848
Br1 -0.00023 -0.00101 0.00047
Br2 0.00001 -0.00083 0.00000
Br3 0.00058 -0.00020 -0.00198
Br4 -0.00258 -0.00493 -0.00057
Br5 -0.00011 0.00056 0.00017
Br6 -0.00016 -0.00015 -0.00048
Br7 0.00019 0.00015 0.00063
Br8 0.00114 -0.00788 0.00138
Br9 -0.00073 0.00005 0.00145
Br10 -0.00010 -0.00009 0.00065
Br11 -0.00028 -0.00138 -0.00022
Br12 -0.00006 0.00030 0.00004
Br13 0.00039 -0.00083 0.00069
Br14 -0.00010 -0.00114 0.00020
Br15 -0.00056 -0.00233 -0.00026
Br16 0.00038 -0.00111 0.00046
Br17 -0.00046 -0.00042 0.00058
Br18 -0.00044 -0.00070 0.00001
Br19 -0.00116 -0.00253 -0.00064
Br20 -0.00014 -0.00058 -0.00057
Br21 0.00009 0.00028 0.00044
Br22 -0.00090 0.00040 -0.00035
Br23 -0.00022 -0.00069 0.00030
Br24 0.00122 -0.00069 0.00145
Br25 -0.00016 -0.00215 0.00662
Br26 -0.00287 -0.00815 -0.00079
Br27 0.00035 0.00097 0.00021
Br28 0.00041 0.00043 0.00049
Br29 0.00023 -0.00045 0.00053
Br30 -0.00208 -0.00690 -0.00284
Br31 0.00650 -0.00476 -0.00848
Br32 0.00017 -0.00015 0.00113
Br33 -0.00002 0.00034 0.00050
Br34 -0.00058 0.00045 0.00149
Br35 0.00024 0.00071 -0.00062
Br36 -0.00156 -0.00230 -0.00661
Br37 -0.01256 0.07561 -0.01118
Br38 -0.00010 -0.00032 0.00072
Br39 0.00018 0.00005 -0.00030
Br40 0.00020 0.00097 0.00011
Br41 0.00540 0.00491 0.00169
Br42 -0.00214 0.00001 0.00491
Br43 0.00061 0.00060 0.00071
Br44 -0.00034 0.00142 -0.00101
Gd1 -0.00018 0.00160 -0.00094
Gd2 0.00142 0.00012 0.00319
Gd3 0.00015 0.00029 -0.00270
Gd4 -0.00242 -0.00057 0.00246
Ho1 0.00189 0.00667 0.00168
Ho2 0.00173 0.00572 0.00179
Ho3 -0.00063 -0.00089 -0.00167
Ho4 -0.00787 -0.01190 0.00104
Sc1 0.00043 0.00256 -0.00028
Sc2 -0.00008 0.00070 -0.00238
Sc3 0.01687 -0.03783 0.01348
Sc4 0.00066 -0.00131 -0.00471
Sn1 0.00043 -0.00076 -0.00172
Sn2 0.00051 0.00235 0.00097
Sn3 -0.00019 -0.00031 -0.00159
Sn4 -0.00037 -0.00199 0.00024

Br37 moved by -0.00209 -0.00109 0.01481; energy -225851.509224
Br1 -0.00020 -0.00084 0.00043
Br2 0.00020 0.00008 0.00046
Br3 0.00061 0.00065 -0.00169
Br4 -0.00102 -0.00095 -0.00070
Br5 -0.00007 0.00067 0.00024
Br6 -0.00009 0.00033 -0.00012
Br7 0.00017 -0.00001 0.00053
Br8 0.00002 -0.00171 0.00060
Br9 -0.00034 0.00019 0.00047
Br10 -0.00009 -0.00004 0.00122
Br11 -0.00024 -0.00051 0.00001
Br12 -0.00002 0.00060 0.00051
Br13 0.00041 -0.00007 0.00061
Br14 0.00000 -0.00084 -0.00071
Br15 -0.00029 -0.00007 -0.00042
Br16 0.00039 -0.00080 0.00055
Br17 -0.00043 -0.00012 0.00069
Br18 -0.00032 -0.00008 0.00002
Br19 -0.00069 -0.00021 -0.00082
Br20 -0.00039 -0.00008 0.00016
Br21 0.00012 0.00051 0.00066
Br22 -0.00067 0.00097 -0.00060
Br23 -0.00045 -0.00086 0.00140
Br24 0.00083 -0.00074 0.00130
Br25 0.00093 -0.00476 0.00543
Br26 -0.00088 -0.00048 -0.00115
Br27 0.00030 0.00095 0.00030
Br28 0.00015 0.00008 0.00035
Br29 0.00040 0.00010 0.00086
Br30 -0.00096 0.00061 -0.00019
Br31 -0.00194 0.00335 0.00039
Br32 0.00020 -0.00020 0.00117
Br33 0.00013 -0.00044 0.00018
Br34 -0.00064 0.00011 0.00151
Br35 0.00160 0.00085 0.00289
Br36 0.00216 0.00137 0.00123
Br37 -0.01475 0.01234 -0.02713
Br38 -0.00016 -0.00067 0.00079
Br39 0.00020 -0.00050 0.00044
Br40 0.00002 -0.00017 0.00026
Br41 0.00328 -0.00081 -0.00028
Br42 -0.00240 -0.00114 0.00246
Br43 0.00056 0.00035 0.00099
Br44 -0.00037 0.00050 -0.00089
Gd1 -0.00027 0.00092 -0.00152
Gd2 -0.00009 -0.00101 0.00026
Gd3 0.00020 0.00007 -0.00122
Gd4 -0.00072 -0.00038 -0.00278
Ho1 0.00085 0.00092 0.00250
Ho2 0.00063 0.00001 0.00247
Ho3 -0.00057 -0.00012 -0.00208
Ho4 0.00679 0.00269 0.00700
Sc1 0.00027 0.00067 -0.00129
Sc2 -0.00023 -0.00013 -0.00149
Sc3 0.00694 -0.01233 0.01093
Sc4 0.00075 0.00087 -0.00333
Sn1 0.00032 -0.00113 -0.00214
Sn2 0.00017 0.00044 0.00076
Sn3 -0.00019 0.00007 -0.00224
Sn4 -0.00011 0.00093 -0.00025

Br37 moved by 0.00209 0.00109 -0.01481; energy -225851.509235
Br1 -0.00016 -0.00059 -0.00043
Br2 0.00025 -0.00050 0.00033
Br3 0.00042 0.00055 -0.00082
Br4 0.00035 0.00086 0.00009
Br5 -0.00002 0.00062 0.00004
Br6 0.00000 0.00027 -0.00047
Br7 0.00010 0.00051 0.00017
Br8 -0.00042 0.00221 -0.00084
Br9 -0.00048 0.00043 0.00085
Br10 -0.00008 -0.00004 0.00064
Br11 -0.00036 -0.00048 0.00012
Br12 -0.00001 0.00062 0.00005
Br13 0.00048 0.00029 0.00055
Br14 0.00011 -0.00011 -0.00025
Br15 -0.00006 0.00076 -0.00019
Br16 0.00046 -0.00070 0.00040
Br17 -0.00025 0.00025 -0.00008
Br18 -0.00034 0.00030 -0.00013
Br19 -0.00040 0.00068 -0.00054
Br20 -0.00080 0.00013 0.00116
Br21 0.00017 0.00055 0.00022
Br22 -0.00065 0.00173 -0.00066
Br23 -0.00043 -0.00098 0.00033
Br24 0.00058 0.00095 -0.00033
Br25 -0.00042 0.00552 -0.00735
Br26 0.00029 0.00087 0.00020
Br27 0.00036 0.00086 -0.00001
Br28 0.00001 -0.00012 -0.00070
Br29 0.00017 -0.00029 0.00068
Br30 0.00033 -0.00012 -0.00139
Br31 0.00285 -0.00353 -0.00152
Br32 0.00016 -0.00023 0.00026
Br33 -0.00006 -0.00070 -0.00002
Br34 -0.00053 -0.00009 0.00003
Br35 -0.00099 -0.00183 -0.00216
Br36 -0.00188 -0.00278 -0.00339
Br37 0.01397 -0.01183 0.02652
Br38 -0.00010 -0.00073 0.00049
Br39 0.00021 -0.00066 -0.00039
Br40 -0.00030 -0.00051 -0.00004
Br41 -0.00398 0.00038 -0.00076
Br42 0.00173 0.00077 -0.00181
Br43 0.00051 0.00037 -0.00010
Br44 -0.00069 0.00011 -0.00066
Gd1 -0.00021 0.00070 -0.00046
Gd2 0.00076 -0.00001 0.00087
Gd3 0.00102 -0.00267 0.00160
Gd4 -0.00076 0.00127 -0.00059
Ho1 0.00031 -0.00133 0.00085
Ho2 -0.00021 -0.00214 0.00053
Ho3 -0.00035 -0.00003 0.00006
Ho4 -0.00652 -0.00224 -0.00358
Sc1 0.00048 0.00065 -0.00134
Sc2 -0.00020 -0.00203 -0.00071
Sc3 -0.00527 0.01213 -0.00697
Sc4 -0.00007 0.00128 0.00066
Sn1 0.00030 -0.00117 -0.00098
Sn2 -0.00009 -0.00027 0.00113
Sn3 -0.00011 0.00009 -0.00082
Sn4 0.00083 0.00203 0.00166

Br38 moved by 0.01500 0.00001 -0.00001; energy -225851.508854
Br1 0.00122 0.00030 0.00213
Br2 0.00021 0.00005 0.00040
Br3 0.00052 0.00066 -0.00147
Br4 -0.00035 -0.00011 -0.00035
Br5 -0.00222 0.00169 0.00067
Br6 -0.00003 0.00038 -0.00037
Br7 -0.00016 0.00030 0.00089
Br8 -0.00019 0.00032 -0.00016
Br9 -0.00039 0.00025 0.00057
Br10 0.00467 0.00449 -0.00296
Br11 -0.00026 -0.00003 -0.00037
Br12 -0.00003 0.00092 0.00049
Br13 0.00040 0.00022 0.00075
Br14 0.00008 -0.00039 -0.00050
Br15 -0.00017 0.00039 -0.00033
Br16 0.00031 -0.00038 0.00049
Br17 -0.00041 0.00027 0.00043
Br18 -0.00030 0.00001 -0.00004
Br19 -0.00057 0.00030 -0.00075
Br20 -0.00061 0.00006 0.00067
Br21 0.00012 0.00139 0.00065
Br22 -0.00074 0.00157 -0.00077
Br23 -0.00052 -0.00137 0.00188
Br24 0.00057 -0.00006 0.00065
Br25 0.00022 0.00047 -0.00097
Br26 -0.00029 0.00026 -0.00049
Br27 -0.00036 0.00604 0.00061
Br28 -0.00093 0.00069 0.00037
Br29 0.00028 0.00016 0.00076
Br30 -0.00032 0.00019 -0.00087
Br31 0.00050 -0.00002 -0.00080
Br32 0.00028 -0.00201 -0.00091
Br33 -0.00003 -0.00062 0.00003
Br34 0.00669 -0.00085 0.00412
Br35 0.00012 -0.00042 0.00047
Br36 0.00010 -0.00091 -0.00135
Br37 -0.00053 0.00005 -0.00052
Br38 -0.07563 0.00939 0.00669
Br39 0.00009 -0.00008 -0.00138
Br40 -0.00097 0.00037 -0.00052
Br41 -0.00036 -0.00025 -0.00056
Br42 -0.00025 -0.00027 -0.00002
Br43 0.00524 0.00023 0.00049
Br44 -0.00066 -0.00008 -0.00099
Gd1 0.00034 -0.00098 -0.00192
Gd2 0.00113 -0.00032 0.00220
Gd3 0.00116 -0.00222 0.00035
Gd4 -0.00023 -0.00082 -0.00172
Ho1 0.00056 -0.00015 0.00198
Ho2 0.00021 -0.00125 0.00158
Ho3 0.02311 -0.03001 -0.00455
Ho4 0.00018 0.00049 0.00224
Sc1 0.00047 0.00035 -0.00151
Sc2 0.00079 -0.00040 -0.00185
Sc3 0.00080 -0.00010 0.00224
Sc4 0.00202 0.00114 -0.00124
Sn1 0.00147 -0.00290 -0.00247
Sn2 0.00008 -0.00053 0.00101
Sn3 0.03245 0.01193 -0.00365
Sn4 0.00117 0.00221 0.00060

Br38 moved by -0.01500 -0.00001 0.00001; energy -225851.508868
Br1 -0.00159 -0.00171 -0.00210
Br2 0.00024 -0.00046 0.00039
Br3 0.00051 0.00054 -0.00104
Br4 -0.00032 0.00003 -0.00027
Br5 0.00210 -0.00039 -0.00038
Br6 -0.00007 0.00022 -0.00022
Br7 0.00040 0.00019 -0.00018
Br8 -0.00020 0.00015 -0.00008
Br9 -0.00042 0.00036 0.00074
Br10 -0.00482 -0.00452 0.00478
Br11 -0.00034 -0.00096 0.00050
Br12 0.00000 0.00030 0.00007
Br13 0.00048 0.00000 0.00042
Br14 0.00004 -0.00055 -0.00046
Br15 -0.00019 0.00031 -0.00028
Br16 0.00054 -0.00111 0.00046
Br17 -0.00028 -0.00014 0.00018
Br18 -0.00035 0.00021 -0.00007
Br19 -0.00052 0.00018 -0.00060
Br20 -0.00058 -0.00001 0.00065
Br21 0.00018 -0.00033 0.00022
Br22 -0.00058 0.00114 -0.00049
Br23 -0.00035 -0.00046 -0.00016
Br24 0.00084 0.00024 0.00036
Br25 0.00028 0.00044 -0.00111
Br26 -0.00031 0.00011 -0.00046
Br27 0.00105 -0.00424 -0.00031
Br28 0.00107 -0.00068 -0.00064
Br29 0.00029 -0.00035 0.00078
Br30 -0.00026 0.00033 -0.00070
Br31 0.00038 -0.00012 -0.00034
Br32 0.00009 0.00160 0.00236
Br33 0.00009 -0.00052 0.00013
Br34 -0.00776 0.00078 -0.00241
Br35 0.00055 -0.00051 0.00036
Br36 0.00014 -0.00055 -0.00086
Br37 -0.00050 0.00013 -0.00045
Br38 0.07340 -0.01086 -0.00507
Br39 0.00029 -0.00110 0.00145
Br40 0.00068 -0.00102 0.00069
Br41 -0.00032 -0.00017 -0.00046
Br42 -0.00046 -0.00012 0.00069
Br43 -0.00419 0.00043 0.00030
Br44 -0.00041 0.00069 -0.00055
Gd1 -0.00081 0.00258 -0.00007
Gd2 -0.00044 -0.00070 -0.00106
Gd3 0.00007 -0.00039 0.00001
Gd4 -0.00126 0.00168 -0.00164
Ho1 0.00061 -0.00028 0.00138
Ho2 0.00022 -0.00087 0.00142
Ho3 -0.02377 0.02883 0.00237
Ho4 0.00034 0.00009 0.00139
Sc1 0.00028 0.00097 -0.00113
Sc2 -0.00119 -0.00174 -0.00037
Sc3 0.00084 -0.00002 0.00193
Sc4 -0.00130 0.00100 -0.00145
Sn1 -0.00086 0.00058 -0.00064
Sn2 0.00000 0.00069 0.00088
Sn3 -0.03112 -0.01065 0.00032
Sn4 -0.00044 0.00075 0.00081

Br38 moved by -0.00187 0.01488 0.00001; energy -225851.508901
Br1 -0.00020 0.00175 0.00316
Br2 0.00040 0.00063 0.00026
Br3 0.00052 0.00097 -0.00161
Br4 -0.00033 -0.00018 -0.00032
Br5 0.00119 0.00166 0.00011
Br6 -0.00007 0.00139 -0.00084
Br7 0.00143 -0.00004 0.00211
Br8 -0.00014 0.00037 -0.00005
Br9 -0.00066 0.00047 0.00146
Br10 0.00243 0.00628 -0.00379
Br11 -0.00001 0.00086 -0.00035
Br12 0.00016 0.00155 0.00048
Br13 0.00069 0.00099 0.00084
Br14 0.00020 -0.00007 -0.00006
Br15 -0.00012 0.00069 -0.00029
Br16 0.00079 0.00150 0.00041
Br17 -0.00025 0.00092 0.00088
Br18 -0.00018 0.00094 0.00025
Br19 -0.00049 0.00060 -0.00068
Br20 -0.00066 0.00024 0.00085
Br21 0.00036 0.00242 0.00063
Br22 -0.00045 0.00275 -0.00022
Br23 -0.00034 0.00107 -0.00269
Br24 0.00058 -0.00105 0.00052
Br25 0.00008 0.00018 -0.00036
Br26 -0.00028 0.00034 -0.00046
Br27 0.00306 0.01092 0.00021
Br28 -0.00094 0.00364 0.00761
Br29 0.00029 0.00085 0.00051
Br30 -0.00035 0.00013 -0.00089
Br31 0.00069 -0.00011 -0.00125
Br32 0.00009 0.00470 0.00568
Br33 0.00000 -0.00164 0.00018
Br34 -0.00454 -0.00159 -0.00260
Br35 0.00024 -0.00103 0.00031
Br36 0.00007 -0.00130 -0.00190
Br37 -0.00059 -0.00030 -0.00049
Br38 0.01823 -0.06628 -0.00336
Br39 0.00287 0.00059 -0.00421
Br40 -0.00093 0.00036 -0.00345
Br41 -0.00043 -0.00059 -0.00052
Br42 -0.00024 -0.00051 -0.00011
Br43 -0.00231 -0.00361 0.00191
Br44 -0.00093 -0.00108 -0.00093
Gd1 -0.00033 -0.00489 -0.00166
Gd2 0.00012 -0.00113 0.00422
Gd3 0.00070 -0.00252 -0.00255
Gd4 -0.00122 -0.00028 0.00076
Ho1 0.00063 -0.00053 0.00156
Ho2 0.00022 -0.00182 0.00112
Ho3 -0.02188 0.03667 0.00056
Ho4 0.00016 0.00112 0.00244
Sc1 0.00012 -0.00152 -0.00151
Sc2 0.00016 -0.00143 -0.00415
Sc3 0.00090 0.00023 0.00203
Sc4 0.00040 0.00466 -0.00017
Sn1 -0.00012 -0.00707 -0.00220
Sn2 -0.00054 -0.00275 0.00089
Sn3 0.00055 0.00521 0.00147
Sn4 0.00120 0.00566 0.00025

Br38 moved by 0.00187 -0.01488 -0.00001; energy -225851.508907
Br1 -0.00019 -0.00317 -0.00316
Br2 0.00004 -0.00105 0.00053
Br3 0.00052 0.00023 -0.00090
Br4 -0.00034 0.00009 -0.00030
Br5 -0.00120 -0.00033 0.00016
Br6 -0.00003 -0.00081 0.00025
Br7 -0.00116 0.00053 -0.00139
Br8 -0.00025 0.00009 -0.00019
Br9 -0.00015 0.00015 -0.00016
Br10 -0.00266 -0.00636 0.00565
Br11 -0.00059 -0.00186 0.00049
Br12 -0.00020 -0.00034 0.00008
Br13 0.00019 -0.00078 0.00032
Br14 -0.00008 -0.00088 -0.00091
Br15 -0.00024 0.00000 -0.00033
Br16 0.00006 -0.00301 0.00054
Br17 -0.00043 -0.00079 -0.00028
Br18 -0.00047 -0.00072 -0.00036
Br19 -0.00060 -0.00013 -0.00068
Br20 -0.00053 -0.00020 0.00047
Br21 -0.00007 -0.00137 0.00024
Br22 -0.00087 -0.00005 -0.00104
Br23 -0.00054 -0.00294 0.00448
Br24 0.00083 0.00123 0.00049
Br25 0.00042 0.00073 -0.00172
Br26 -0.00032 0.00002 -0.00049
Br27 -0.00248 -0.00937 0.00009
Br28 0.00110 -0.00371 -0.00806
Br29 0.00029 -0.00105 0.00104
Br30 -0.00023 0.00039 -0.00068
Br31 0.00019 -0.00003 0.00012
Br32 0.00026 -0.00521 -0.00433
Br33 0.00006 0.00051 -0.00002
Br34 0.00339 0.00165 0.00416
Br35 0.00043 0.00012 0.00051
Br36 0.00017 -0.00016 -0.00031
Br37 -0.00045 0.00048 -0.00048
Br38 -0.02056 0.06760 0.00516
Br39 -0.00244 -0.00174 0.00423
Br40 0.00065 -0.00103 0.00371
Br41 -0.00025 0.00016 -0.00050
Br42 -0.00046 0.00013 0.00078
Br43 0.00341 0.00436 -0.00102
Br44 -0.00014 0.00169 -0.00061
Gd1 -0.00016 0.00657 -0.00032
Gd2 0.00055 0.00011 -0.00312
Gd3 0.00053 -0.00010 0.00296
Gd4 -0.00026 0.00113 -0.00415
Ho1 0.00055 0.00012 0.00180
Ho2 0.00021 -0.00030 0.00189
Ho3 0.02280 -0.03954 -0.00296
Ho4 0.00036 -0.00055 0.00119
Sc1 0.00063 0.00286 -0.00113
Sc2 -0.00060 -0.00071 0.00198
Sc3 0.00075 -0.00035 0.00213
Sc4 0.00028 -0.00252 -0.00249
Sn1 0.00074 0.00481 -0.00092
Sn2 0.00062 0.00293 0.00100
Sn3 -0.00059 -0.00481 -0.00459
Sn4 -0.00048 -0.00271 0.00114

Br38 moved by -0.00209 -0.00109 0.01481; energy -225851.509219
Br1 -0.00081 -0.00099 -0.00121
Br2 0.00024 -0.00057 0.00042
Br3 0.00049 0.00049 -0.00091
Br4 -0.00031 -0.00002 -0.00017
Br5 0.00059 0.00009 0.00009
Br6 -0.00008 0.00006 -0.00043
Br7 0.00166 0.00177 0.00216
Br8 -0.00018 0.00019 0.00005
Br9 -0.00052 0.00045 0.00110
Br10 -0.00073 -0.00165 0.00189
Br11 -0.00050 -0.00081 0.00010
Br12 -0.00001 0.00045 0.00003
Br13 0.00053 0.00018 0.00050
Br14 0.00009 -0.00040 -0.00021
Br15 -0.00016 0.00035 -0.00022
Br16 0.00044 -0.00097 0.00040
Br17 -0.00027 0.00017 -0.00013
Br18 -0.00034 0.00024 -0.00012
Br19 -0.00051 0.00024 -0.00056
Br20 -0.00067 0.00004 0.00087
Br21 0.00016 0.00020 0.00019
Br22 -0.00080 0.00167 -0.00070
Br23 -0.00035 -0.00057 -0.00031
Br24 0.00095 0.00050 0.00043
Br25 0.00014 0.00043 -0.00043
Br26 -0.00026 0.00015 -0.00034
Br27 0.00045 -0.00144 -0.00050
Br28 -0.00107 0.00626 0.00638
Br29 0.00021 -0.00037 0.00073
Br30 -0.00026 0.00028 -0.00060
Br31 0.00018 -0.00013 0.00021
Br32 0.00037 -0.00103 -0.00005
Br33 -0.00004 -0.00032 0.00016
Br34 0.00213 -0.00114 0.00243
Br35 0.00043 -0.00076 0.00050
Br36 0.00009 -0.00065 -0.00050
Br37 -0.00049 0.00004 -0.00034
Br38 0.01531 -0.00085 -0.02575
Br39 -0.00360 -0.00359 0.00339
Br40 0.00090 -0.00376 0.00531
Br41 -0.00030 -0.00023 -0.00033
Br42 -0.00067 -0.00004 0.00127
Br43 -0.00131 0.00124 0.00142
Br44 -0.00073 0.00025 -0.00075
Gd1 -0.00026 0.00151 -0.00029
Gd2 0.00085 0.00013 -0.00001
Gd3 0.00101 -0.00265 0.00013
Gd4 -0.00123 0.00246 -0.00171
Ho1 0.00069 -0.00029 0.00100
Ho2 0.00026 -0.00104 0.00100
Ho3 -0.00557 0.00642 0.00505
Ho4 0.00052 0.00017 0.00065
Sc1 0.00037 0.00086 -0.00123
Sc2 -0.00119 -0.00208 -0.00051
Sc3 0.00107 -0.00007 0.00100
Sc4 -0.00039 0.00025 -0.00286
Sn1 -0.00001 -0.00020 -0.00079
Sn2 0.00002 0.00033 0.00102
Sn3 -0.00741 -0.00262 0.00233
Sn4 0.00088 0.00133 -0.00024

Br38 moved by 0.00209 0.00109 -0.01481; energy -225851.509199
Br1 0.00044 -0.00044 0.00120
Br2 0.00020 0.00015 0.00036
Br3 0.00054 0.00071 -0.00160
Br4 -0.00037 -0.00007 -0.00045
Br5 -0.00067 0.00120 0.00019
Br6 -0.00001 0.00054 -0.00015
Br7 -0.00135 -0.00123 -0.00139
Br8 -0.00021 0.00027 -0.00029
Br9 -0.00029 0.00017 0.00022
Br10 0.00053 0.00154 -0.00001
Br11 -0.00009 -0.00018 0.00004
Br12 -0.00002 0.00077 0.00052
Br13 0.00036 0.00005 0.00066
Br14 0.00003 -0.00055 -0.00075
Br15 -0.00020 0.00034 -0.00039
Br16 0.00040 -0.00053 0.00055
Br17 -0.00042 -0.00004 0.00073
Br18 -0.00031 -0.00002 0.00001
Br19 -0.00058 0.00024 -0.00079
Br20 -0.00052 0.00001 0.00045
Br21 0.00014 0.00085 0.00069
Br22 -0.00052 0.00103 -0.00055
Br23 -0.00052 -0.00127 0.00203
Br24 0.00047 -0.00032 0.00058
Br25 0.00036 0.00048 -0.00165
Br26 -0.00034 0.00021 -0.00061
Br27 0.00023 0.00326 0.00078
Br28 0.00124 -0.00648 -0.00689
Br29 0.00036 0.00017 0.00081
Br30 -0.00032 0.00024 -0.00097
Br31 0.00070 -0.00001 -0.00134
Br32 -0.00002 0.00063 0.00152
Br33 0.00010 -0.00082 0.00000
Br34 -0.00331 0.00114 -0.00089
Br35 0.00024 -0.00017 0.00032
Br36 0.00015 -0.00081 -0.00172
Br37 -0.00055 0.00014 -0.00064
Br38 -0.01555 -0.00065 0.02692
Br39 0.00411 0.00256 -0.00348
Br40 -0.00116 0.00296 -0.00492
Br41 -0.00037 -0.00019 -0.00069
Br42 -0.00004 -0.00034 -0.00060
Br43 0.00244 -0.00054 -0.00054
Br44 -0.00034 0.00035 -0.00078
Gd1 -0.00022 0.00012 -0.00168
Gd2 -0.00020 -0.00115 0.00111
Gd3 0.00020 0.00005 0.00023
Gd4 -0.00028 -0.00156 -0.00164
Ho1 0.00049 -0.00013 0.00235
Ho2 0.00016 -0.00108 0.00200
Ho3 0.00450 -0.00638 -0.00699
Ho4 0.00001 0.00040 0.00297
Sc1 0.00038 0.00047 -0.00140
Sc2 0.00075 -0.00009 -0.00168
Sc3 0.00058 -0.00004 0.00316
Sc4 0.00106 0.00189 0.00018
Sn1 0.00062 -0.00211 -0.00232
Sn2 0.00005 -0.00017 0.00086
Sn3 0.00710 0.00283 -0.00528
Sn4 -0.00015 0.00164 0.00164

Br39 moved by 0.01500 0.00001 -0.00001; energy -225851.508949
Br1 0.00005 -0.00031 0.00054
Br2 0.00021 -0.00016 0.00037
Br3 0.00034 0.00136 -0.00223
Br4 -0.00040 -0.00025 -0.00028
Br5 -0.00106 -0.00043 -0.00148
Br6 -0.00012 0.00189 0.00035
Br7 0.00009 0.00019 0.00043
Br8 -0.00018 0.00028 -0.00013
Br9 -0.00035 0.00030 0.00052
Br10 0.01237 0.00287 0.00499
Br11 0.00378 -0.00036 0.00119
Br12 0.00001 0.00067 0.00028
Br13 0.00044 0.00019 0.00061
Br14 0.00009 -0.00041 -0.00043
Br15 -0.00015 0.00046 -0.00038
Br16 0.00037 -0.00066 0.00054
Br17 -0.00034 0.00027 0.00039
Br18 -0.00042 0.00013 -0.00017
Br19 -0.00054 0.00033 -0.00073
Br20 -0.00056 0.00003 0.00056
Br21 0.00003 0.00084 0.00063
Br22 -0.00069 0.00159 -0.00061
Br23 -0.00047 -0.00085 0.00075
Br24 0.00069 0.00001 0.00052
Br25 0.00018 0.00025 -0.00111
Br26 -0.00030 0.00023 -0.00049
Br27 0.00040 0.00127 0.00016
Br28 -0.00023 0.00076 0.00031
Br29 0.00029 -0.00005 0.00075
Br30 -0.00042 0.00012 -0.00094
Br31 0.00047 -0.00007 -0.00065
Br32 0.00008 -0.00002 0.00080
Br33 0.00000 -0.00061 0.00022
Br34 -0.00064 -0.00070 0.00114
Br35 0.00030 -0.00050 0.00044
Br36 -0.00119 -0.00108 0.00006
Br37 -0.00050 0.00012 -0.00049
Br38 -0.00023 0.00195 -0.00306
Br39 -0.06307 -0.00635 0.00123
Br40 -0.00027 -0.00026 -0.00007
Br41 -0.00035 -0.00016 -0.00050
Br42 -0.00043 -0.00022 0.00045
Br43 0.00136 -0.00205 0.00161
Br44 0.00355 -0.00181 -0.00184
Gd1 0.00123 0.00037 -0.00173
Gd2 0.02328 0.01333 -0.01641
Gd3 0.00084 -0.00188 -0.00032
Gd4 -0.00071 0.00029 -0.00154
Ho1 0.00045 -0.00008 0.00236
Ho2 0.00017 -0.00128 0.00157
Ho3 0.00057 -0.00138 -0.00081
Ho4 0.00060 0.00033 0.00143
Sc1 0.00042 0.00060 -0.00119
Sc2 -0.00007 -0.00117 -0.00128
Sc3 0.00078 -0.00013 0.00217
Sc4 0.00058 0.00123 -0.00144
Sn1 0.00038 -0.00157 -0.00168
Sn2 0.00007 -0.00064 0.00081
Sn3 0.01284 -0.00206 0.01808
Sn4 0.00637 -0.00476 -0.00427

Br39 moved by -0.01500 -0.00001 0.00001; energy -225851.508947
Br1 -0.00042 -0.00114 -0.00056
Br2 0.00023 -0.00026 0.00042
Br3 0.00068 -0.00014 -0.00029
Br4 -0.00027 0.00016 -0.00034
Br5 0.00098 0.00170 0.00174
Br6 0.00002 -0.00130 -0.00093
Br7 0.00017 0.00030 0.00027
Br8 -0.00021 0.00018 -0.00011
Br9 -0.00045 0.00032 0.00078
Br10 -0.01241 -0.00275 -0.00291
Br11 -0.00441 -0.00059 -0.00107
Br12 -0.00005 0.00055 0.00029
Br13 0.00044 0.00002 0.00055
Br14 0.00003 -0.00054 -0.00053
Br15 -0.00020 0.00024 -0.00024
Br16 0.00047 -0.00083 0.00041
Br17 -0.00035 -0.00014 0.00022
Br18 -0.00023 0.00008 0.00006
Br19 -0.00055 0.00015 -0.00063
Br20 -0.00063 0.00002 0.00076
Br21 0.00026 0.00022 0.00025
Br22 -0.00062 0.00113 -0.00065
Br23 -0.00041 -0.00099 0.00098
Br24 0.00073 0.00017 0.00049
Br25 0.00032 0.00067 -0.00096
Br26 -0.00031 0.00013 -0.00046
Br27 0.00026 0.00053 0.00013
Br28 0.00039 -0.00083 -0.00066
Br29 0.00029 -0.00014 0.00079
Br30 -0.00016 0.00040 -0.00064
Br31 0.00041 -0.00007 -0.00049
Br32 0.00028 -0.00041 0.00063
Br33 0.00005 -0.00047 -0.00005
Br34 -0.00052 0.00073 0.00039
Br35 0.00037 -0.00042 0.00038
Br36 0.00143 -0.00039 -0.00224
Br37 -0.00054 0.00006 -0.00049
Br38 -0.00003 -0.00340 0.00438
Br39 0.06276 0.00449 -0.00077
Br40 -0.00001 -0.00042 0.00028
Br41 -0.00032 -0.00027 -0.00052
Br42 -0.00027 -0.00017 0.00021
Br43 -0.00027 0.00274 -0.00069
Br44 -0.00463 0.00234 0.00019
Gd1 -0.00170 0.00124 -0.00028
Gd2 -0.02184 -0.01362 0.01668
Gd3 0.00036 -0.00074 0.00070
Gd4 -0.00079 0.00057 -0.00182
Ho1 0.00072 -0.00034 0.00102
Ho2 0.00026 -0.00085 0.00143
Ho3 -0.00150 0.00123 -0.00123
Ho4 -0.00008 0.00026 0.00223
Sc1 0.00032 0.00072 -0.00144
Sc2 -0.00036 -0.00097 -0.00090
Sc3 0.00086 0.00001 0.00199
Sc4 0.00009 0.00091 -0.00123
Sn1 0.00024 -0.00074 -0.00144
Sn2 0.00001 0.00078 0.00107
Sn3 -0.01321 0.00220 -0.02076
Sn4 -0.00568 0.00763 0.00560

Br39 moved by -0.00187 0.01488 0.00001; energy -225851.509100
Br1 -0.00060 -0.00165 -0.00018
Br2 0.00029 0.00006 0.00043
Br3 0.00047 0.00135 -0.00266
Br4 -0.00036 -0.00025 -0.00050
Br5 0.00114 0.00218 0.00501
Br6 0.00378 0.00772 0.00019
Br7 0.00005 -0.00002 0.00021
Br8 -0.00004 0.00059 0.00006
Br9 -0.00025 0.00023 0.00023
Br10 0.00128 0.00035 0.00423
Br11 0.00048 0.00345 -0.00062
Br12 0.00007 0.00087 0.00070
Br13 0.00043 0.00005 0.00054
Br14 0.00000 0.00034 -0.00025
Br15 -0.00009 0.00081 -0.00040
Br16 0.00063 0.00013 0.00066
Br17 -0.00015 0.00114 0.00010
Br18 -0.00013 0.00013 0.00018
Br19 -0.00056 0.00076 -0.00087
Br20 -0.00067 0.00016 0.00087
Br21 0.00047 0.00119 0.00080
Br22 0.00014 0.00329 -0.00073
Br23 -0.00043 -0.00065 0.00068
Br24 0.00063 -0.00018 0.00046
Br25 0.00087 0.00135 0.00053
Br26 -0.00019 0.00060 -0.00030
Br27 0.00030 0.00166 0.00012
Br28 -0.00015 0.00023 -0.00008
Br29 0.00034 0.00018 0.00080
Br30 -0.00035 0.00001 -0.00109
Br31 0.00033 0.00001 -0.00016
Br32 0.00048 0.00033 0.00039
Br33 -0.00175 0.00817 0.00018
Br34 -0.00054 0.00032 -0.00002
Br35 0.00036 -0.00044 0.00034
Br36 0.00028 -0.00242 -0.00401
Br37 -0.00060 -0.00055 -0.00047
Br38 0.00038 0.00020 -0.00180
Br39 0.00244 -0.04198 0.00666
Br40 -0.00018 -0.00029 -0.00002
Br41 -0.00015 -0.00082 0.00001
Br42 -0.00013 -0.00035 -0.00021
Br43 -0.00188 0.00512 -0.00226
Br44 -0.00112 -0.00361 -0.00012
Gd1 -0.00112 -0.00018 -0.00355
Gd2 0.00343 0.00692 -0.00418
Gd3 -0.00142 -0.00446 0.00081
Gd4 -0.00078 -0.00002 -0.00177
Ho1 0.00023 -0.00043 0.00319
Ho2 0.00010 -0.00240 0.00122
Ho3 -0.00142 -0.00104 0.00009
Ho4 -0.00019 0.00213 0.00311
Sc1 0.00032 0.00024 -0.00177
Sc2 -0.00029 -0.00049 -0.00085
Sc3 0.00095 -0.00007 0.00034
Sc4 0.00018 0.00153 -0.00045
Sn1 -0.00015 -0.00312 -0.00158
Sn2 -0.00176 -0.00402 0.00144
Sn3 -0.00301 0.00786 -0.00961
Sn4 -0.00042 0.00779 0.00591

Br39 moved by 0.00187 -0.01488 -0.00001; energy -225851.509115
Br1 0.00023 0.00019 0.00015
Br2 0.00015 -0.00048 0.00035
Br3 0.00056 -0.00015 0.00015
Br4 -0.00031 0.00016 -0.00012
Br5 -0.00124 -0.00085 -0.00464
Br6 -0.00377 -0.00691 -0.00076
Br7 0.00022 0.00052 0.00049
Br8 -0.00035 -0.00013 -0.00030
Br9 -0.00056 0.00038 0.00106
Br10 -0.00149 -0.00049 -0.00237
Br11 -0.00113 -0.00439 0.00072
Br12 -0.00011 0.00034 -0.00014
Br13 0.00045 0.00016 0.00062
Br14 0.00012 -0.00129 -0.00072
Br15 -0.00027 -0.00012 -0.00021
Br16 0.00021 -0.00164 0.00029
Br17 -0.00053 -0.00102 0.00051
Br18 -0.00053 0.00009 -0.00029
Br19 -0.00054 -0.00029 -0.00049
Br20 -0.00052 -0.00011 0.00043
Br21 -0.00018 -0.00014 0.00009
Br22 -0.00146 -0.00059 -0.00053
Br23 -0.00044 -0.00119 0.00106
Br24 0.00078 0.00036 0.00054
Br25 -0.00038 -0.00045 -0.00264
Br26 -0.00042 -0.00024 -0.00066
Br27 0.00037 0.00014 0.00018
Br28 0.00031 -0.00030 -0.00027
Br29 0.00023 -0.00038 0.00074
Br30 -0.00023 0.00051 -0.00048
Br31 0.00056 -0.00015 -0.00099
Br32 -0.00013 -0.00076 0.00106
Br33 0.00184 -0.00945 -0.00001
Br34 -0.00062 -0.00027 0.00154
Br35 0.00031 -0.00048 0.00048
Br36 -0.00004 0.00096 0.00183
Br37 -0.00043 0.00074 -0.00051
Br38 -0.00066 -0.00159 0.00313
Br39 -0.00256 0.04134 -0.00623
Br40 -0.00010 -0.00038 0.00023
Br41 -0.00053 0.00040 -0.00104
Br42 -0.00057 -0.00003 0.00086
Br43 0.00307 -0.00457 0.00325
Br44 0.00006 0.00425 -0.00141
Gd1 0.00064 0.00186 0.00155
Gd2 -0.00259 -0.00795 0.00511
Gd3 0.00267 0.00187 -0.00046
Gd4 -0.00072 0.00088 -0.00158
Ho1 0.00094 0.00001 0.00018
Ho2 0.00032 0.00029 0.00180
Ho3 0.00051 0.00084 -0.00216
Ho4 0.00072 -0.00157 0.00054
Sc1 0.00042 0.00110 -0.00085
Sc2 -0.00014 -0.00165 -0.00131
Sc3 0.00069 -0.00005 0.00386
Sc4 0.00049 0.00061 -0.00220
Sn1 0.00077 0.00081 -0.00156
Sn2 0.00182 0.00420 0.00044
Sn3 0.00271 -0.00767 0.00662
Sn4 0.00134 -0.00532 -0.00493

Br39 moved by -0.00209 -0.00109 0.01481; energy -225851.508856
Br1 0.00134 0.00252 0.00349
Br2 0.00035 -0.00016 0.00063
Br3 0.00048 -0.00061 0.00057
Br4 -0.00030 -0.00055 0.00044
Br5 0.00102 0.00619 0.00430
Br6 -0.00037 -0.00151 -0.00315
Br7 0.00056 0.00012 0.00149
Br8 -0.00011 0.00038 0.00020
Br9 -0.00133 0.00066 0.00317
Br10 -0.00050 0.00201 -0.00127
Br11 -0.00340 -0.00553 -0.00009
Br12 -0.00004 0.00110 0.00032
Br13 0.00076 0.00087 0.00117
Br14 -0.00010 -0.00035 -0.00006
Br15 -0.00010 0.00012 0.00010
Br16 0.00051 -0.00024 0.00008
Br17 -0.00030 -0.00025 -0.00124
Br18 -0.00006 0.00080 0.00044
Br19 -0.00052 0.00000 -0.00028
Br20 -0.00114 0.00032 0.00212
Br21 0.00030 0.00076 -0.00134
Br22 -0.00056 0.00132 -0.00080
Br23 -0.00068 -0.00153 0.00096
Br24 0.00091 -0.00001 0.00103
Br25 0.00044 0.00100 -0.00029
Br26 -0.00011 0.00036 -0.00010
Br27 0.00033 0.00002 -0.00022
Br28 0.00059 -0.00037 -0.00213
Br29 0.00023 -0.00003 0.00089
Br30 -0.00031 -0.00005 -0.00012
Br31 -0.00019 0.00014 0.00112
Br32 0.00027 -0.00071 -0.00054
Br33 -0.00112 0.00534 0.00009
Br34 -0.00102 -0.00378 0.00453
Br35 0.00029 -0.00132 0.00115
Br36 -0.00181 0.00126 0.01530
Br37 -0.00026 0.00049 -0.00001
Br38 -0.00157 -0.00561 0.00436
Br39 0.00940 0.00979 -0.07428
Br40 -0.00023 -0.00102 0.00069
Br41 -0.00012 0.00026 0.00018
Br42 -0.00168 0.00001 0.00365
Br43 0.00172 -0.00216 -0.00167
Br44 -0.00063 0.00221 0.00032
Gd1 -0.00151 -0.00273 0.00266
Gd2 -0.01072 -0.00724 0.01911
Gd3 -0.00091 -0.00186 0.00204
Gd4 -0.00028 0.00135 -0.00312
Ho1 0.00135 0.00043 -0.00163
Ho2 0.00038 -0.00111 -0.00022
Ho3 -0.00031 0.00383 0.00186
Ho4 0.00174 -0.00037 -0.00315
Sc1 0.00034 -0.00043 -0.00257
Sc2 0.00046 -0.00234 -0.00576
Sc3 0.00084 -0.00090 -0.00019
Sc4 0.00147 0.00162 -0.00643
Sn1 0.00018 -0.00066 0.00032
Sn2 -0.00018 0.00280 0.00304
Sn3 0.00775 -0.00328 0.01932
Sn4 -0.00153 -0.00139 0.00950

Br39 moved by 0.00209 0.00109 -0.01481; energy -225851.508856
Br1 -0.00168 -0.00392 -0.00347
Br2 0.00009 -0.00026 0.00016
Br3 0.00055 0.00181 -0.00308
Br4 -0.00037 0.00047 -0.00106
Br5 -0.00109 -0.00477 -0.00388
Br6 0.00025 0.00205 0.00257
Br7 -0.00029 0.00038 -0.00077
Br8 -0.00028 0.00008 -0.00043
Br9 0.00052 -0.00004 -0.00185
Br10 0.00026 -0.00211 0.00308
Br11 0.00284 0.00459 0.00021
Br12 0.00001 0.00012 0.00023
Br13 0.00013 -0.00064 0.00000
Br14 0.00022 -0.00059 -0.00089
Br15 -0.00025 0.00058 -0.00071
Br16 0.00033 -0.00125 0.00086
Br17 -0.00039 0.00038 0.00184
Br18 -0.00059 -0.00057 -0.00055
Br19 -0.00057 0.00048 -0.00108
Br20 -0.00005 -0.00027 -0.00079
Br21 0.00000 0.00030 0.00220
Br22 -0.00076 0.00139 -0.00046
Br23 -0.00020 -0.00032 0.00077
Br24 0.00050 0.00019 -0.00001
Br25 0.00006 -0.00008 -0.00177
Br26 -0.00049 0.00001 -0.00085
Br27 0.00033 0.00178 0.00051
Br28 -0.00043 0.00033 0.00177
Br29 0.00034 -0.00016 0.00065
Br30 -0.00027 0.00057 -0.00143
Br31 0.00107 -0.00027 -0.00225
Br32 0.00010 0.00028 0.00196
Br33 0.00117 -0.00643 0.00007
Br34 -0.00015 0.00375 -0.00296
Br35 0.00038 0.00038 -0.00032
Br36 0.00210 -0.00274 -0.01816
Br37 -0.00078 -0.00032 -0.00096
Br38 0.00126 0.00407 -0.00293
Br39 -0.01073 -0.01106 0.07369
Br40 -0.00005 0.00033 -0.00047
Br41 -0.00055 -0.00070 -0.00119
Br42 0.00097 -0.00040 -0.00297
Br43 -0.00064 0.00290 0.00252
Br44 -0.00042 -0.00164 -0.00186
Gd1 0.00102 0.00436 -0.00460
Gd2 0.01229 0.00687 -0.01856
Gd3 0.00212 -0.00076 -0.00166
Gd4 -0.00121 -0.00047 -0.00025
Ho1 -0.00018 -0.00086 0.00496
Ho2 0.00004 -0.00102 0.00320
Ho3 -0.00061 -0.00397 -0.00384
Ho4 -0.00123 0.00096 0.00677
Sc1 0.00040 0.00175 -0.00006
Sc2 -0.00089 0.00017 0.00354
Sc3 0.00081 0.00079 0.00432
Sc4 -0.00078 0.00054 0.00371
Sn1 0.00043 -0.00164 -0.00342
Sn2 0.00027 -0.00264 -0.00116
Sn3 -0.00731 0.00317 -0.02073
Sn4 0.00238 0.00408 -0.00817

Br40 moved by 0.01500 0.00001 -0.00001; energy -225851.508803
Br1 -0.00021 -0.00048 -0.00044
Br2 0.00090 -0.00086 0.00049
Br3 0.00052 0.00064 -0.00107
Br4 -0.00024 0.00008 -0.00014
Br5 -0.00003 0.00081 0.00008
Br6 -0.00003 0.00035 -0.00029
Br7 -0.00014 0.00266 -0.00011
Br8 -0.00010 0.00036 -0.00025
Br9 -0.00047 0.00040 0.00087
Br10 -0.00008 -0.00004 0.00091
Br11 -0.00032 -0.00035 0.00011
Br12 -0.00004 0.00080 0.00020
Br13 0.00047 0.00079 0.00048
Br14 0.00008 -0.00043 -0.00036
Br15 -0.00014 0.00049 -0.00028
Br16 0.00046 -0.00053 0.00047
Br17 -0.00043 0.00026 0.00059
Br18 -0.00023 0.00055 -0.00013
Br19 -0.00050 0.00037 -0.00063
Br20 -0.00058 0.00010 0.00061
Br21 0.00017 0.00077 0.00056
Br22 -0.00065 0.00143 -0.00061
Br23 0.00028 -0.00290 -0.00039
Br24 0.00649 0.00236 0.00106
Br25 0.00026 0.00040 -0.00103
Br26 -0.00018 0.00017 -0.00044
Br27 0.00021 0.00290 0.00289
Br28 -0.00005 -0.00008 -0.00001
Br29 0.00000 0.00131 0.00050
Br30 -0.00025 0.00034 -0.00065
Br31 0.00069 0.00049 -0.00247
Br32 0.00013 -0.00020 0.00083
Br33 0.00001 -0.00067 0.00009
Br34 0.00877 0.00183 -0.00534
Br35 0.01119 -0.00454 0.00430
Br36 0.00010 -0.00070 -0.00082
Br37 -0.00051 -0.00026 -0.00035
Br38 -0.00095 -0.00161 0.00151
Br39 0.00007 -0.00064 -0.00009
Br40 -0.08246 0.00270 -0.02148
Br41 -0.00039 -0.00051 -0.00048
Br42 -0.00127 0.00087 0.00398
Br43 0.00036 0.00026 0.00034
Br44 -0.00058 0.00022 -0.00075
Gd1 -0.00028 0.00035 -0.00073
Gd2 0.00027 -0.00055 0.00039
Gd3 0.00069 -0.00129 -0.00010
Gd4 0.01307 -0.02128 0.00644
Ho1 0.00053 -0.00058 0.00128
Ho2 0.00007 -0.00129 0.00138
Ho3 0.00239 0.00041 -0.00207
Ho4 0.00057 0.00054 0.00079
Sc1 0.00082 -0.00066 -0.00082
Sc2 -0.00011 -0.00293 -0.00085
Sc3 0.00023 0.00049 0.00285
Sc4 0.03924 0.01768 0.01036
Sn1 0.00087 -0.00252 -0.00176
Sn2 0.00002 -0.00023 0.00075
Sn3 0.00082 0.00018 -0.00084
Sn4 0.00052 0.00174 0.00064

Br40 moved by -0.01500 -0.00001 0.00001; energy -225851.508818
Br1 -0.00014 -0.00094 0.00043
Br2 -0.00045 0.00052 0.00028
Br3 0.00052 0.00056 -0.00143
Br4 -0.00043 -0.00016 -0.00048
Br5 -0.00006 0.00049 0.00020
Br6 -0.00007 0.00025 -0.00030
Br7 0.00039 -0.00215 0.00082
Br8 -0.00029 0.00011 0.00001
Br9 -0.00035 0.00022 0.00045
Br10 -0.00008 -0.00004 0.00096
Br11 -0.00028 -0.00063 0.00002
Br12 0.00001 0.00042 0.00036
Br13 0.00042 -0.00056 0.00068
Br14 0.00004 -0.00052 -0.00061
Br15 -0.00021 0.00021 -0.00034
Br16 0.00039 -0.00096 0.00048
Br17 -0.00025 -0.00013 0.00002
Br18 -0.00042 -0.00032 0.00002
Br19 -0.00060 0.00010 -0.00073
Br20 -0.00061 -0.00005 0.00071
Br21 0.00013 0.00030 0.00031
Br22 -0.00067 0.00128 -0.00065
Br23 -0.00117 0.00106 0.00214
Br24 -0.00505 -0.00207 -0.00003
Br25 0.00023 0.00051 -0.00106
Br26 -0.00042 0.00019 -0.00051
Br27 0.00048 -0.00109 -0.00259
Br28 0.00021 0.00003 -0.00034
Br29 0.00059 -0.00152 0.00105
Br30 -0.00033 0.00018 -0.00092
Br31 0.00021 -0.00062 0.00128
Br32 0.00023 -0.00024 0.00061
Br33 0.00005 -0.00047 0.00007
Br34 -0.00983 -0.00174 0.00668
Br35 -0.01045 0.00348 -0.00331
Br36 0.00014 -0.00077 -0.00140
Br37 -0.00053 0.00043 -0.00063
Br38 0.00069 0.00018 -0.00020
Br39 0.00033 -0.00052 0.00015
Br40 0.08004 -0.00459 0.02082
Br41 -0.00029 0.00008 -0.00054
Br42 0.00054 -0.00127 -0.00332
Br43 0.00071 0.00046 0.00056
Br44 -0.00049 0.00039 -0.00079
Gd1 -0.00020 0.00127 -0.00125
Gd2 0.00040 -0.00048 0.00073
Gd3 0.00053 -0.00131 0.00047
Gd4 -0.01471 0.02177 -0.00965
Ho1 0.00064 0.00015 0.00207
Ho2 0.00035 -0.00084 0.00162
Ho3 -0.00328 -0.00054 -0.00007
Ho4 -0.00005 0.00004 0.00284
Sc1 -0.00010 0.00196 -0.00182
Sc2 -0.00031 0.00072 -0.00133
Sc3 0.00141 -0.00060 0.00133
Sc4 -0.03648 -0.01401 -0.01221
Sn1 -0.00026 0.00020 -0.00137
Sn2 0.00006 0.00039 0.00114
Sn3 -0.00111 -0.00002 -0.00221
Sn4 0.00020 0.00123 0.00077

Br40 moved by -0.00187 0.01488 0.00001; energy -225851.508893
Br1 0.00002 0.00002 -0.00082
Br2 -0.00026 0.00907 -0.00063
Br3 0.00049 0.00084 -0.00105
Br4 -0.00019 0.00033 -0.00005
Br5 0.00013 0.00129 0.00003
Br6 0.00000 0.00059 -0.00024
Br7 0.00342 0.00688 0.00047
Br8 -0.00009 0.00040 -0.00052
Br9 -0.00080 0.00087 0.00165
Br10 0.00003 0.00041 0.00072
Br11 -0.00027 -0.00007 0.00012
Br12 0.00013 0.00131 0.00117
Br13 0.00117 0.00275 0.00056
Br14 0.00010 -0.00041 -0.00069
Br15 -0.00021 0.00110 -0.00045
Br16 0.00033 0.00005 0.00062
Br17 -0.00033 0.00013 0.00091
Br18 0.00012 0.00239 -0.00008
Br19 -0.00044 0.00086 -0.00071
Br20 -0.00031 0.00029 -0.00003
Br21 0.00020 0.00090 0.00064
Br22 -0.00058 0.00153 -0.00063
Br23 -0.00391 0.00147 0.00631
Br24 0.00157 0.00650 0.00200
Br25 0.00035 0.00026 -0.00157
Br26 -0.00036 0.00020 -0.00074
Br27 0.00091 0.00142 0.00290
Br28 0.00001 -0.00040 -0.00026
Br29 0.00158 0.00323 0.00112
Br30 -0.00024 0.00073 -0.00033
Br31 0.00230 0.00021 -0.00691
Br32 0.00034 -0.00055 0.00113
Br33 0.00000 -0.00101 0.00004
Br34 0.00158 -0.00137 -0.00328
Br35 -0.00386 -0.00567 -0.00128
Br36 0.00005 -0.00069 -0.00063
Br37 -0.00061 -0.00118 -0.00044
Br38 0.00066 0.00018 -0.00270
Br39 0.00030 -0.00052 -0.00062
Br40 0.01288 -0.06837 0.00891
Br41 -0.00062 -0.00124 -0.00054
Br42 -0.00006 0.00152 0.00883
Br43 0.00038 0.00007 0.00006
Br44 -0.00061 0.00015 -0.00077
Gd1 -0.00050 -0.00134 -0.00104
Gd2 0.00014 -0.00096 0.00058
Gd3 0.00070 -0.00093 0.00011
Gd4 -0.01600 0.03522 -0.01189
Ho1 0.00068 -0.00192 0.00082
Ho2 -0.00004 -0.00195 0.00257
Ho3 -0.00014 0.00512 -0.00113
Ho4 0.00187 0.00103 -0.00152
Sc1 -0.00180 -0.00518 -0.00185
Sc2 -0.00209 -0.00740 -0.00130
Sc3 -0.00018 0.00187 0.00506
Sc4 0.00248 0.01138 -0.00140
Sn1 -0.00013 -0.00199 -0.00308
Sn2 -0.00008 -0.00071 0.00071
Sn3 -0.00070 -0.00103 -0.00001
Sn4 0.00054 0.00230 0.00116

Br40 moved by 0.00187 -0.01488 -0.00001; energy -225851.508889
Br1 -0.00037 -0.00146 0.00081
Br2 0.00071 -0.00963 0.00142
Br3 0.00055 0.00036 -0.00145
Br4 -0.00048 -0.00043 -0.00057
Br5 -0.00022 -0.00001 0.00025
Br6 -0.00010 0.00000 -0.00034
Br7 -0.00306 -0.00624 0.00025
Br8 -0.00030 0.00006 0.00028
Br9 -0.00001 -0.00026 -0.00034
Br10 -0.00020 -0.00050 0.00115
Br11 -0.00033 -0.00091 0.00001
Br12 -0.00016 -0.00010 -0.00063
Br13 -0.00029 -0.00255 0.00060
Br14 0.00001 -0.00054 -0.00026
Br15 -0.00014 -0.00041 -0.00016
Br16 0.00051 -0.00155 0.00032
Br17 -0.00036 0.00001 -0.00031
Br18 -0.00077 -0.00219 -0.00003
Br19 -0.00065 -0.00039 -0.00065
Br20 -0.00089 -0.00024 0.00136
Br21 0.00009 0.00016 0.00024
Br22 -0.00074 0.00118 -0.00062
Br23 0.00311 -0.00336 -0.00468
Br24 -0.00026 -0.00627 -0.00096
Br25 0.00015 0.00065 -0.00051
Br26 -0.00024 0.00017 -0.00021
Br27 -0.00025 0.00041 -0.00261
Br28 0.00015 0.00035 -0.00009
Br29 -0.00102 -0.00347 0.00042
Br30 -0.00034 -0.00021 -0.00124
Br31 -0.00143 -0.00034 0.00584
Br32 0.00002 0.00013 0.00031
Br33 0.00006 -0.00013 0.00013
Br34 -0.00283 0.00134 0.00487
Br35 0.00455 0.00481 0.00211
Br36 0.00019 -0.00078 -0.00158
Br37 -0.00043 0.00137 -0.00053
Br38 -0.00093 -0.00160 0.00395
Br39 0.00011 -0.00065 0.00069
Br40 -0.01474 0.07026 -0.00973
Br41 -0.00005 0.00082 -0.00047
Br42 -0.00062 -0.00193 -0.00815
Br43 0.00069 0.00064 0.00085
Br44 -0.00046 0.00046 -0.00077
Gd1 0.00002 0.00298 -0.00093
Gd2 0.00054 -0.00006 0.00054
Gd3 0.00052 -0.00168 0.00026
Gd4 0.01569 -0.03701 0.00949
Ho1 0.00049 0.00151 0.00253
Ho2 0.00047 -0.00017 0.00042
Ho3 -0.00074 -0.00532 -0.00100
Ho4 -0.00135 -0.00046 0.00517
Sc1 0.00258 0.00656 -0.00077
Sc2 0.00164 0.00529 -0.00090
Sc3 0.00184 -0.00200 -0.00092
Sc4 -0.00146 -0.00911 -0.00115
Sn1 0.00076 -0.00034 -0.00003
Sn2 0.00016 0.00088 0.00117
Sn3 0.00041 0.00123 -0.00306
Sn4 0.00018 0.00066 0.00024

Br40 moved by -0.00209 -0.00109 0.01481; energy -225851.509197
Br1 -0.00013 -0.00083 -0.00034
Br2 0.00030 -0.00259 0.00102
Br3 0.00050 0.00060 -0.00091
Br4 -0.00037 0.00022 -0.00023
Br5 -0.00003 0.00031 0.00009
Br6 -0.00006 0.00025 -0.00013
Br7 -0.00055 -0.00056 -0.00018
Br8 -0.00029 -0.00017 0.00032
Br9 -0.00026 0.00028 0.00025
Br10 -0.00018 -0.00026 0.00116
Br11 -0.00035 -0.00043 0.00020
Br12 0.00001 0.00050 -0.00027
Br13 0.00029 -0.00024 0.00044
Br14 0.00004 -0.00047 -0.00002
Br15 -0.00017 0.00025 -0.00024
Br16 0.00045 -0.00056 0.00042
Br17 -0.00043 0.00023 0.00070
Br18 -0.00044 -0.00017 -0.00023
Br19 -0.00051 0.00016 -0.00058
Br20 -0.00055 -0.00008 0.00051
Br21 0.00013 0.00066 0.00070
Br22 -0.00071 0.00137 -0.00049
Br23 -0.00235 0.00270 0.00064
Br24 0.00019 0.00107 0.00125
Br25 0.00014 0.00038 -0.00019
Br26 -0.00037 -0.00004 -0.00032
Br27 0.00199 0.00409 0.00396
Br28 0.00009 0.00003 0.00045
Br29 -0.00017 -0.00063 0.00039
Br30 -0.00021 0.00065 -0.00038
Br31 -0.00021 -0.00226 0.00416
Br32 0.00017 0.00008 0.00098
Br33 -0.00001 -0.00047 0.00025
Br34 -0.00735 -0.00270 0.00317
Br35 0.00307 -0.00106 0.00081
Br36 0.00010 -0.00062 -0.00039
Br37 -0.00065 0.00022 -0.00038
Br38 -0.00066 -0.00420 0.00543
Br39 0.00004 -0.00073 0.00064
Br40 -0.00995 0.01086 -0.03088
Br41 -0.00026 -0.00014 -0.00024
Br42 0.00202 0.00396 0.00759
Br43 0.00044 0.00013 0.00094
Br44 -0.00060 0.00022 -0.00063
Gd1 -0.00007 0.00101 -0.00079
Gd2 0.00036 -0.00038 -0.00029
Gd3 0.00061 -0.00135 -0.00093
Gd4 0.00439 -0.01029 0.00544
Ho1 0.00056 -0.00049 0.00148
Ho2 0.00037 -0.00053 0.00100
Ho3 0.00108 -0.00138 -0.00688
Ho4 0.00117 -0.00029 -0.00027
Sc1 0.00089 0.00160 -0.00037
Sc2 0.00003 -0.00047 -0.00010
Sc3 0.00177 -0.00028 -0.00035
Sc4 0.00520 0.00228 0.00637
Sn1 0.00045 -0.00255 -0.00170
Sn2 0.00008 -0.00003 0.00043
Sn3 0.00056 0.00164 -0.00211
Sn4 0.00040 0.00150 -0.00039

Br40 moved by 0.00209 0.00109 -0.01481; energy -225851.509191
Br1 -0.00023 -0.00060 0.00035
Br2 0.00015 0.00221 -0.00023
Br3 0.00053 0.00060 -0.00161
Br4 -0.00031 -0.00031 -0.00039
Br5 -0.00007 0.00099 0.00020
Br6 -0.00003 0.00034 -0.00045
Br7 0.00081 0.00104 0.00090
Br8 -0.00010 0.00063 -0.00056
Br9 -0.00055 0.00033 0.00106
Br10 0.00001 0.00018 0.00070
Br11 -0.00025 -0.00056 -0.00007
Br12 -0.00004 0.00072 0.00084
Br13 0.00060 0.00046 0.00072
Br14 0.00008 -0.00048 -0.00095
Br15 -0.00018 0.00045 -0.00038
Br16 0.00039 -0.00094 0.00053
Br17 -0.00026 -0.00010 -0.00010
Br18 -0.00021 0.00039 0.00012
Br19 -0.00059 0.00032 -0.00078
Br20 -0.00063 0.00013 0.00080
Br21 0.00016 0.00040 0.00018
Br22 -0.00061 0.00133 -0.00077
Br23 0.00151 -0.00459 0.00111
Br24 0.00118 -0.00091 -0.00024
Br25 0.00036 0.00053 -0.00190
Br26 -0.00024 0.00040 -0.00064
Br27 -0.00139 -0.00238 -0.00376
Br28 0.00007 -0.00008 -0.00081
Br29 0.00074 0.00044 0.00116
Br30 -0.00037 -0.00013 -0.00119
Br31 0.00108 0.00204 -0.00519
Br32 0.00019 -0.00052 0.00045
Br33 0.00006 -0.00067 -0.00009
Br34 0.00631 0.00277 -0.00162
Br35 -0.00242 0.00014 -0.00001
Br36 0.00014 -0.00084 -0.00184
Br37 -0.00039 -0.00003 -0.00060
Br38 0.00039 0.00294 -0.00433
Br39 0.00037 -0.00044 -0.00058
Br40 0.00976 -0.01151 0.03141
Br41 -0.00042 -0.00029 -0.00079
Br42 -0.00265 -0.00424 -0.00678
Br43 0.00064 0.00059 -0.00005
Br44 -0.00046 0.00039 -0.00091
Gd1 -0.00041 0.00061 -0.00121
Gd2 0.00031 -0.00065 0.00141
Gd3 0.00061 -0.00125 0.00132
Gd4 -0.00586 0.01108 -0.00900
Ho1 0.00061 0.00007 0.00189
Ho2 0.00005 -0.00159 0.00202
Ho3 -0.00204 0.00125 0.00497
Ho4 -0.00064 0.00087 0.00392
Sc1 -0.00015 -0.00028 -0.00227
Sc2 -0.00046 -0.00166 -0.00210
Sc3 -0.00011 0.00015 0.00452
Sc4 -0.00466 -0.00017 -0.00926
Sn1 0.00017 0.00027 -0.00142
Sn2 0.00000 0.00020 0.00146
Sn3 -0.00087 -0.00150 -0.00096
Sn4 0.00031 0.00146 0.00180

Br41 moved by 0.01500 0.00001 -0.00001; energy -225851.508837
Br1 -0.00017 -0.00068 0.00015
Br2 0.00035 -0.00005 0.00055
Br3 0.00042 0.00077 -0.00138
Br4 0.00043 -0.00075 -0.00018
Br5 -0.00004 0.00077 0.00018
Br6 -0.00002 0.00049 -0.00023
Br7 0.00023 0.00033 0.00028
Br8 -0.00066 0.00262 -0.00060
Br9 -0.00036 0.00037 0.00055
Br10 -0.00014 0.00015 0.00119
Br11 -0.00026 -0.00020 0.00011
Br12 -0.00001 0.00069 0.00050
Br13 0.00049 0.00026 0.00062
Br14 0.00002 -0.00015 -0.00087
Br15 -0.00016 0.00107 -0.00039
Br16 0.00039 -0.00069 0.00051
Br17 -0.00033 0.00008 0.00031
Br18 -0.00027 0.00025 0.00000
Br19 -0.00049 0.00077 -0.00077
Br20 -0.00070 0.00015 0.00094
Br21 0.00015 0.00059 0.00040
Br22 -0.00065 0.00145 -0.00071
Br23 -0.00049 -0.00101 0.00123
Br24 0.00080 0.00005 0.00053
Br25 0.00742 0.00244 -0.00561
Br26 0.00496 0.00275 0.00071
Br27 0.00030 0.00083 0.00019
Br28 -0.00023 -0.00039 -0.00028
Br29 0.00033 -0.00001 0.00089
Br30 -0.00058 0.00257 -0.00124
Br31 -0.00046 0.00084 0.00259
Br32 0.00008 -0.00032 0.00079
Br33 -0.00072 -0.00133 0.00076
Br34 -0.00059 -0.00005 0.00090
Br35 0.00039 -0.00083 0.00062
Br36 0.00028 -0.00239 -0.00221
Br37 0.01082 -0.00419 0.00439
Br38 -0.00015 -0.00079 0.00067
Br39 0.00019 -0.00040 0.00025
Br40 -0.00019 -0.00063 0.00016
Br41 -0.07709 0.00492 -0.02645
Br42 -0.00009 0.00035 -0.00148
Br43 0.00048 0.00026 0.00086
Br44 -0.00086 0.00153 0.00087
Gd1 -0.00029 0.00053 -0.00124
Gd2 0.00097 -0.00169 0.00051
Gd3 0.00175 -0.00157 0.00142
Gd4 -0.00049 0.00060 -0.00287
Ho1 0.00114 -0.00174 0.00224
Ho2 0.00039 -0.00301 0.00182
Ho3 -0.00033 0.00021 -0.00134
Ho4 0.01504 -0.02210 0.01226
Sc1 0.00032 0.00027 -0.00176
Sc2 -0.00037 -0.00124 -0.00123
Sc3 0.03620 0.01503 0.01454
Sc4 -0.00017 0.00172 -0.00082
Sn1 0.00034 -0.00111 -0.00172
Sn2 0.00004 -0.00039 0.00111
Sn3 -0.00010 0.00004 -0.00190
Sn4 0.00274 0.00195 -0.00133

Br41 moved by -0.01500 -0.00001 0.00001; energy -225851.508838
Br1 -0.00018 -0.00075 -0.00015
Br2 0.00010 -0.00037 0.00024
Br3 0.00061 0.00043 -0.00113
Br4 -0.00110 0.00058 -0.00042
Br5 -0.00005 0.00053 0.00010
Br6 -0.00008 0.00010 -0.00036
Br7 0.00003 0.00017 0.00043
Br8 0.00028 -0.00216 0.00037
Br9 -0.00045 0.00025 0.00076
Br10 -0.00003 -0.00023 0.00068
Br11 -0.00034 -0.00080 0.00003
Br12 -0.00003 0.00053 0.00005
Br13 0.00040 -0.00004 0.00054
Br14 0.00010 -0.00081 -0.00009
Br15 -0.00020 -0.00039 -0.00023
Br16 0.00046 -0.00081 0.00044
Br17 -0.00036 0.00005 0.00030
Br18 -0.00038 -0.00003 -0.00011
Br19 -0.00060 -0.00031 -0.00059
Br20 -0.00048 -0.00010 0.00037
Br21 0.00014 0.00046 0.00047
Br22 -0.00067 0.00126 -0.00055
Br23 -0.00038 -0.00084 0.00050
Br24 0.00061 0.00013 0.00048
Br25 -0.00697 -0.00163 0.00368
Br26 -0.00559 -0.00246 -0.00169
Br27 0.00036 0.00097 0.00010
Br28 0.00040 0.00036 -0.00007
Br29 0.00024 -0.00019 0.00065
Br30 -0.00001 -0.00202 -0.00034
Br31 0.00137 -0.00097 -0.00371
Br32 0.00028 -0.00012 0.00064
Br33 0.00077 0.00021 -0.00061
Br34 -0.00058 0.00007 0.00065
Br35 0.00028 -0.00008 0.00020
Br36 -0.00004 0.00092 -0.00003
Br37 -0.01197 0.00451 -0.00555
Br38 -0.00011 -0.00061 0.00061
Br39 0.00022 -0.00077 -0.00020
Br40 -0.00009 -0.00004 0.00005
Br41 0.07828 -0.00419 0.02650
Br42 -0.00064 -0.00074 0.00220
Br43 0.00059 0.00046 0.00003
Br44 -0.00023 -0.00090 -0.00240
Gd1 -0.00019 0.00110 -0.00074
Gd2 -0.00028 0.00068 0.00063
Gd3 -0.00054 -0.00103 -0.00107
Gd4 -0.00100 0.00027 -0.00049
Ho1 0.00006 0.00134 0.00112
Ho2 0.00003 0.00094 0.00118
Ho3 -0.00059 -0.00037 -0.00069
Ho4 -0.01434 0.02304 -0.00880
Sc1 0.00043 0.00107 -0.00086
Sc2 -0.00006 -0.00090 -0.00097
Sc3 -0.03645 -0.01664 -0.01129
Sc4 0.00086 0.00042 -0.00188
Sn1 0.00028 -0.00119 -0.00140
Sn2 0.00004 0.00057 0.00078
Sn3 -0.00020 0.00013 -0.00116
Sn4 -0.00202 0.00099 0.00280

Br41 moved by -0.00187 0.01488 0.00001; energy -225851.508826
Br1 -0.00012 -0.00054 -0.00029
Br2 0.00042 0.00025 0.00063
Br3 0.00064 0.00131 -0.00068
Br4 -0.00175 0.00947 -0.00213
Br5 0.00002 0.00071 0.00013
Br6 0.00006 0.00071 -0.00007
Br7 0.00020 0.00034 0.00002
Br8 0.00318 0.00786 0.00015
Br9 -0.00005 0.00052 -0.00028
Br10 -0.00009 0.00006 0.00128
Br11 -0.00046 0.00039 0.00035
Br12 0.00001 0.00089 0.00046
Br13 0.00039 0.00094 0.00039
Br14 0.00030 0.00007 -0.00099
Br15 0.00044 0.00294 -0.00034
Br16 0.00048 -0.00038 0.00050
Br17 -0.00026 0.00056 0.00010
Br18 -0.00022 0.00073 -0.00011
Br19 -0.00009 0.00255 -0.00069
Br20 -0.00100 0.00058 0.00172
Br21 0.00019 0.00077 0.00050
Br22 -0.00042 0.00221 -0.00083
Br23 -0.00058 -0.00112 0.00135
Br24 0.00061 0.00012 0.00025
Br25 0.00230 0.00094 -0.00499
Br26 0.00156 0.00546 0.00129
Br27 0.00030 0.00086 0.00011
Br28 -0.00017 -0.00041 -0.00064
Br29 0.00032 0.00037 0.00105
Br30 0.00125 0.00455 -0.00060
Br31 0.00040 0.00159 0.00725
Br32 0.00032 -0.00021 0.00027
Br33 0.00081 0.00046 -0.00323
Br34 -0.00057 -0.00037 0.00022
Br35 0.00027 -0.00180 0.00048
Br36 -0.00216 0.00336 0.00445
Br37 -0.00551 -0.00493 -0.00262
Br38 -0.00017 -0.00107 0.00058
Br39 0.00026 -0.00122 0.00045
Br40 -0.00042 -0.00137 0.00005
Br41 0.01478 -0.07826 0.01492
Br42 0.00152 -0.00002 -0.00555
Br43 0.00048 0.00013 0.00024
Br44 -0.00047 -0.00004 0.00061
Gd1 -0.00029 0.00011 -0.00115
Gd2 -0.00078 -0.00148 -0.00202
Gd3 0.00015 -0.00291 0.00247
Gd4 0.00069 0.00106 -0.00496
Ho1 -0.00137 -0.00614 0.00132
Ho2 -0.00149 -0.00720 0.00118
Ho3 -0.00036 0.00068 -0.00050
Ho4 -0.01647 0.04228 -0.01277
Sc1 0.00046 -0.00109 -0.00209
Sc2 -0.00055 -0.00190 0.00012
Sc3 0.00327 0.01076 0.00201
Sc4 -0.00054 0.00311 0.00153
Sn1 0.00015 -0.00161 -0.00144
Sn2 -0.00039 -0.00208 0.00079
Sn3 -0.00013 0.00053 -0.00164
Sn4 0.00063 0.00593 0.00141

Br41 moved by 0.00187 -0.01488 -0.00001; energy -225851.508846
Br1 -0.00023 -0.00089 0.00028
Br2 0.00002 -0.00066 0.00016
Br3 0.00039 -0.00010 -0.00182
Br4 0.00105 -0.00941 0.00148
Br5 -0.00011 0.00059 0.00015
Br6 -0.00015 -0.00012 -0.00051
Br7 0.00006 0.00015 0.00068
Br8 -0.00368 -0.00761 -0.00041
Br9 -0.00075 0.00009 0.00157
Br10 -0.00007 -0.00014 0.00059
Br11 -0.00014 -0.00137 -0.00021
Br12 -0.00004 0.00033 0.00009
Br13 0.00049 -0.00072 0.00077
Br14 -0.00018 -0.00100 0.00004
Br15 -0.00080 -0.00223 -0.00028
Br16 0.00037 -0.00112 0.00045
Br17 -0.00043 -0.00043 0.00051
Br18 -0.00043 -0.00051 -0.00001
Br19 -0.00100 -0.00207 -0.00067
Br20 -0.00018 -0.00053 -0.00040
Br21 0.00010 0.00029 0.00038
Br22 -0.00089 0.00050 -0.00042
Br23 -0.00030 -0.00073 0.00039
Br24 0.00080 0.00006 0.00076
Br25 -0.00176 0.00002 0.00288
Br26 -0.00209 -0.00512 -0.00227
Br27 0.00036 0.00095 0.00019
Br28 0.00033 0.00037 0.00028
Br29 0.00025 -0.00056 0.00049
Br30 -0.00181 -0.00395 -0.00096
Br31 0.00046 -0.00171 -0.00839
Br32 0.00004 -0.00022 0.00116
Br33 -0.00075 -0.00162 0.00344
Br34 -0.00060 0.00038 0.00132
Br35 0.00040 0.00087 0.00034
Br36 0.00233 -0.00474 -0.00657
Br37 0.00446 0.00505 0.00164
Br38 -0.00010 -0.00034 0.00070
Br39 0.00014 0.00004 -0.00039
Br40 0.00014 0.00068 0.00016
Br41 -0.01376 0.07504 -0.01459
Br42 -0.00220 -0.00037 0.00618
Br43 0.00059 0.00060 0.00064
Br44 -0.00059 0.00063 -0.00214
Gd1 -0.00019 0.00151 -0.00083
Gd2 0.00144 0.00047 0.00311
Gd3 0.00107 0.00027 -0.00208
Gd4 -0.00218 -0.00019 0.00158
Ho1 0.00251 0.00567 0.00203
Ho2 0.00194 0.00506 0.00183
Ho3 -0.00056 -0.00084 -0.00152
Ho4 0.01575 -0.03879 0.01514
Sc1 0.00028 0.00240 -0.00054
Sc2 0.00011 -0.00025 -0.00229
Sc3 -0.00199 -0.01100 0.00200
Sc4 0.00122 -0.00095 -0.00420
Sn1 0.00047 -0.00071 -0.00168
Sn2 0.00047 0.00224 0.00109
Sn3 -0.00016 -0.00036 -0.00141
Sn4 0.00007 -0.00293 0.00008

Br41 moved by -0.00209 -0.00109 0.01481; energy -225851.509174
Br1 -0.00022 -0.00077 0.00050
Br2 0.00023 0.00005 0.00046
Br3 0.00063 0.00071 -0.00187
Br4 0.00001 -0.00280 0.00062
Br5 -0.00007 0.00078 0.00029
Br6 -0.00007 0.00038 -0.00015
Br7 0.00006 -0.00011 0.00072
Br8 -0.00083 -0.00048 -0.00080
Br9 -0.00040 0.00021 0.00063
Br10 -0.00013 0.00010 0.00128
Br11 -0.00029 -0.00041 0.00001
Br12 -0.00003 0.00064 0.00067
Br13 0.00046 -0.00003 0.00070
Br14 0.00004 -0.00083 -0.00097
Br15 -0.00032 -0.00002 -0.00045
Br16 0.00034 -0.00081 0.00058
Br17 -0.00040 -0.00016 0.00068
Br18 -0.00030 0.00002 0.00006
Br19 -0.00068 -0.00009 -0.00086
Br20 -0.00047 0.00000 0.00032
Br21 0.00013 0.00052 0.00061
Br22 -0.00068 0.00100 -0.00066
Br23 -0.00050 -0.00096 0.00162
Br24 0.00066 -0.00017 0.00067
Br25 -0.00326 -0.00208 0.00069
Br26 -0.00062 0.00092 0.00027
Br27 0.00028 0.00086 0.00035
Br28 -0.00016 -0.00039 0.00049
Br29 0.00037 0.00023 0.00106
Br30 -0.00079 -0.00036 -0.00127
Br31 0.00231 0.00368 0.00600
Br32 0.00003 -0.00036 0.00128
Br33 -0.00063 -0.00375 0.00419
Br34 -0.00066 0.00014 0.00171
Br35 0.00021 -0.00034 0.00056
Br36 -0.00080 0.00174 -0.00120
Br37 0.00288 -0.00050 -0.00026
Br38 -0.00017 -0.00068 0.00082
Br39 0.00021 -0.00003 0.00070
Br40 -0.00008 -0.00025 0.00038
Br41 -0.01600 0.01605 -0.03387
Br42 -0.00109 -0.00196 0.00466
Br43 0.00060 0.00026 0.00150
Br44 0.00003 0.00196 0.00091
Gd1 -0.00030 0.00078 -0.00162
Gd2 0.00027 -0.00168 0.00066
Gd3 0.00119 0.00045 -0.00044
Gd4 0.00009 -0.00016 -0.00379
Ho1 0.00114 0.00089 0.00273
Ho2 0.00043 -0.00048 0.00261
Ho3 -0.00047 0.00005 -0.00244
Ho4 0.00732 -0.01480 0.01131
Sc1 0.00034 0.00049 -0.00158
Sc2 -0.00004 -0.00056 -0.00171
Sc3 0.00830 0.00223 0.01116
Sc4 0.00124 0.00079 -0.00385
Sn1 0.00040 -0.00097 -0.00227
Sn2 0.00014 0.00035 0.00092
Sn3 -0.00017 -0.00009 -0.00254
Sn4 0.00028 0.00083 -0.00277

Br41 moved by 0.00209 0.00109 -0.01481; energy -225851.509190
Br1 -0.00014 -0.00066 -0.00049
Br2 0.00022 -0.00046 0.00033
Br3 0.00040 0.00050 -0.00065
Br4 -0.00068 0.00268 -0.00125
Br5 -0.00002 0.00053 0.00000
Br6 -0.00002 0.00021 -0.00044
Br7 0.00021 0.00061 -0.00002
Br8 0.00044 0.00097 0.00055
Br9 -0.00041 0.00041 0.00068
Br10 -0.00003 -0.00018 0.00058
Br11 -0.00031 -0.00057 0.00012
Br12 0.00000 0.00058 -0.00011
Br13 0.00042 0.00025 0.00047
Br14 0.00008 -0.00012 0.00000
Br15 -0.00004 0.00072 -0.00017
Br16 0.00051 -0.00068 0.00037
Br17 -0.00029 0.00029 -0.00007
Br18 -0.00035 0.00020 -0.00017
Br19 -0.00042 0.00056 -0.00050
Br20 -0.00072 0.00005 0.00101
Br21 0.00017 0.00054 0.00026
Br22 -0.00064 0.00170 -0.00060
Br23 -0.00038 -0.00089 0.00012
Br24 0.00075 0.00035 0.00034
Br25 0.00369 0.00295 -0.00279
Br26 0.00006 -0.00053 -0.00122
Br27 0.00038 0.00094 -0.00005
Br28 0.00031 0.00032 -0.00083
Br29 0.00020 -0.00043 0.00048
Br30 0.00020 0.00087 -0.00030
Br31 -0.00149 -0.00391 -0.00727
Br32 0.00033 -0.00008 0.00016
Br33 0.00068 0.00248 -0.00388
Br34 -0.00051 -0.00012 -0.00015
Br35 0.00046 -0.00059 0.00027
Br36 0.00102 -0.00318 -0.00102
Br37 -0.00390 0.00068 -0.00068
Br38 -0.00010 -0.00073 0.00046
Br39 0.00020 -0.00111 -0.00062
Br40 -0.00019 -0.00043 -0.00017
Br41 0.01536 -0.01661 0.03242
Br42 0.00039 0.00164 -0.00408
Br43 0.00048 0.00046 -0.00057
Br44 -0.00108 -0.00130 -0.00240
Gd1 -0.00018 0.00084 -0.00037
Gd2 0.00041 0.00064 0.00047
Gd3 0.00004 -0.00303 0.00084
Gd4 -0.00158 0.00103 0.00040
Ho1 0.00004 -0.00131 0.00063
Ho2 0.00000 -0.00167 0.00041
Ho3 -0.00044 -0.00019 0.00038
Ho4 -0.00688 0.01562 -0.00748
Sc1 0.00041 0.00083 -0.00106
Sc2 -0.00039 -0.00159 -0.00049
Sc3 -0.00655 -0.00232 -0.00677
Sc4 -0.00057 0.00136 0.00115
Sn1 0.00022 -0.00133 -0.00085
Sn2 -0.00006 -0.00018 0.00097
Sn3 -0.00013 0.00025 -0.00053
Sn4 0.00043 0.00214 0.00414

Br42 moved by 0.01500 0.00001 -0.00001; energy -225851.509170
Br1 -0.00024 -0.00031 -0.00064
Br2 0.00020 -0.00056 0.00055
Br3 0.00034 0.00033 -0.00166
Br4 0.00108 -0.00512 -0.00242
Br5 -0.00001 0.00088 -0.00006
Br6 -0.00003 0.00017 -0.00081
Br7 0.00012 0.00224 -0.00030
Br8 -0.00015 0.00057 -0.00007
Br9 -0.00094 0.00122 0.00242
Br10 0.00000 0.00007 0.00024
Br11 -0.00022 -0.00083 -0.00015
Br12 -0.00001 0.00062 0.00018
Br13 0.00066 0.00045 0.00075
Br14 0.00005 -0.00047 -0.00061
Br15 -0.00022 -0.00006 -0.00014
Br16 0.00042 -0.00079 0.00038
Br17 -0.00031 0.00000 -0.00026
Br18 -0.00028 0.00048 0.00001
Br19 -0.00063 -0.00021 -0.00061
Br20 -0.00090 0.00017 0.00149
Br21 0.00018 0.00047 -0.00014
Br22 -0.00065 0.00131 -0.00073
Br23 -0.00069 -0.00120 0.00048
Br24 0.00838 0.00412 -0.00243
Br25 0.00023 0.00079 -0.00164
Br26 -0.00007 0.00051 -0.00027
Br27 0.00042 0.00060 -0.00007
Br28 0.00016 0.00007 -0.00084
Br29 0.00021 -0.00055 0.00084
Br30 -0.00116 -0.00025 0.00025
Br31 -0.00006 0.00090 0.00120
Br32 0.00019 -0.00034 0.00022
Br33 0.00007 -0.00038 -0.00012
Br34 0.00061 -0.00108 -0.00393
Br35 0.00268 -0.00732 -0.00253
Br36 0.00142 -0.00203 -0.00660
Br37 0.00468 0.00249 -0.00161
Br38 -0.00003 -0.00058 0.00034
Br39 0.00012 -0.00037 -0.00131
Br40 -0.00104 -0.00017 0.00235
Br41 -0.00006 0.00171 -0.00109
Br42 -0.03295 0.00569 0.04036
Br43 0.00046 0.00057 -0.00088
Br44 -0.00041 0.00047 -0.00107
Gd1 -0.00028 0.00046 -0.00006
Gd2 0.00107 0.00013 0.00261
Gd3 0.00057 -0.00158 0.00112
Gd4 0.00106 0.00261 -0.00260
Ho1 0.00219 0.00197 0.00091
Ho2 0.00027 -0.00093 0.00087
Ho3 0.00025 0.00056 0.00090
Ho4 0.00641 -0.00118 -0.01312
Sc1 0.00041 0.00076 -0.00195
Sc2 0.00001 -0.00400 -0.00201
Sc3 0.00075 -0.00265 0.00142
Sc4 0.00482 -0.00019 -0.01109
Sn1 0.00038 -0.00066 -0.00075
Sn2 0.00009 0.00058 0.00177
Sn3 -0.00003 -0.00079 0.00034
Sn4 0.00043 0.00062 0.00254

Br42 moved by -0.01500 -0.00001 0.00001; energy -225851.509181
Br1 -0.00012 -0.00112 0.00063
Br2 0.00025 0.00015 0.00023
Br3 0.00070 0.00087 -0.00085
Br4 -0.00177 0.00510 0.00184
Br5 -0.00009 0.00042 0.00034
Br6 -0.00007 0.00042 0.00022
Br7 0.00013 -0.00176 0.00104
Br8 -0.00024 -0.00011 -0.00017
Br9 0.00012 -0.00060 -0.00111
Br10 -0.00017 -0.00015 0.00162
Br11 -0.00038 -0.00016 0.00028
Br12 -0.00002 0.00060 0.00038
Br13 0.00023 -0.00023 0.00041
Br14 0.00007 -0.00048 -0.00035
Br15 -0.00014 0.00075 -0.00047
Br16 0.00043 -0.00071 0.00057
Br17 -0.00037 0.00013 0.00087
Br18 -0.00037 -0.00026 -0.00012
Br19 -0.00046 0.00068 -0.00075
Br20 -0.00028 -0.00012 -0.00017
Br21 0.00012 0.00059 0.00101
Br22 -0.00066 0.00140 -0.00053
Br23 -0.00019 -0.00064 0.00125
Br24 -0.00688 -0.00382 0.00328
Br25 0.00027 0.00012 -0.00044
Br26 -0.00053 -0.00015 -0.00069
Br27 0.00024 0.00121 0.00036
Br28 0.00000 -0.00012 0.00049
Br29 0.00037 0.00035 0.00070
Br30 0.00058 0.00075 -0.00184
Br31 0.00094 -0.00104 -0.00234
Br32 0.00017 -0.00010 0.00122
Br33 -0.00001 -0.00077 0.00028
Br34 -0.00176 0.00110 0.00546
Br35 -0.00199 0.00630 0.00330
Br36 -0.00120 0.00057 0.00440
Br37 -0.00572 -0.00239 0.00075
Br38 -0.00024 -0.00083 0.00093
Br39 0.00028 -0.00080 0.00137
Br40 0.00077 -0.00049 -0.00212
Br41 -0.00060 -0.00212 0.00006
Br42 0.03218 -0.00607 -0.03976
Br43 0.00061 0.00015 0.00178
Br44 -0.00066 0.00014 -0.00047
Gd1 -0.00020 0.00116 -0.00193
Gd2 -0.00041 -0.00115 -0.00148
Gd3 0.00065 -0.00102 -0.00075
Gd4 -0.00254 -0.00175 -0.00076
Ho1 -0.00103 -0.00238 0.00244
Ho2 0.00016 -0.00119 0.00214
Ho3 -0.00116 -0.00071 -0.00294
Ho4 -0.00589 0.00180 0.01726
Sc1 0.00034 0.00056 -0.00068
Sc2 -0.00042 0.00183 -0.00018
Sc3 0.00088 0.00255 0.00275
Sc4 -0.00416 0.00230 0.00802
Sn1 0.00024 -0.00165 -0.00237
Sn2 -0.00002 -0.00041 0.00012
Sn3 -0.00026 0.00095 -0.00341
Sn4 0.00029 0.00235 -0.00114

Br42 moved by -0.00187 0.01488 0.00001; energy -225851.509255
Br1 -0.00005 -0.00069 -0.00021
Br2 0.00032 0.00037 0.00035
Br3 0.00054 0.00077 -0.00074
Br4 -0.00284 0.00405 0.00266
Br5 0.00001 0.00057 0.00009
Br6 -0.00003 0.00038 -0.00010
Br7 0.00091 0.00105 -0.00294
Br8 -0.00016 0.00047 -0.00023
Br9 0.00066 0.00257 -0.00024
Br10 -0.00012 -0.00009 0.00113
Br11 -0.00035 -0.00021 0.00028
Br12 0.00001 0.00075 0.00034
Br13 0.00049 0.00037 0.00047
Br14 0.00009 -0.00033 -0.00041
Br15 -0.00011 0.00090 -0.00035
Br16 0.00045 -0.00054 0.00050
Br17 -0.00034 0.00020 0.00057
Br18 -0.00027 0.00036 -0.00017
Br19 -0.00046 0.00083 -0.00066
Br20 -0.00049 0.00016 0.00043
Br21 0.00015 0.00067 0.00071
Br22 -0.00063 0.00155 -0.00060
Br23 -0.00038 -0.00073 0.00140
Br24 0.00041 -0.00067 -0.00057
Br25 0.00035 0.00047 -0.00123
Br26 -0.00027 0.00039 -0.00060
Br27 0.00028 0.00120 0.00040
Br28 0.00004 -0.00008 0.00004
Br29 0.00037 0.00055 0.00078
Br30 0.00031 0.00152 0.00190
Br31 0.00131 0.00170 -0.00134
Br32 0.00020 -0.00014 0.00093
Br33 0.00007 -0.00066 0.00005
Br34 -0.00087 0.00055 0.00225
Br35 -0.00360 0.00534 0.00440
Br36 -0.00020 -0.00014 0.00057
Br37 -0.00145 -0.00046 -0.00136
Br38 -0.00022 -0.00105 0.00079
Br39 0.00019 -0.00077 0.00039
Br40 0.00104 0.00150 0.00422
Br41 0.00017 -0.00021 -0.00215
Br42 0.00951 -0.02087 -0.01934
Br43 0.00053 0.00016 0.00084
Br44 -0.00062 -0.00001 -0.00063
Gd1 -0.00025 0.00056 -0.00114
Gd2 0.00021 -0.00044 -0.00052
Gd3 0.00061 -0.00153 0.00000
Gd4 -0.00152 -0.00144 -0.00189
Ho1 -0.00012 -0.00199 0.00131
Ho2 0.00008 -0.00216 0.00174
Ho3 -0.00055 0.00002 -0.00216
Ho4 -0.00192 0.00155 0.00729
Sc1 0.00024 -0.00044 -0.00106
Sc2 -0.00078 -0.00075 -0.00016
Sc3 0.00030 0.00020 0.00311
Sc4 -0.00167 0.00388 0.00377
Sn1 0.00020 -0.00177 -0.00201
Sn2 -0.00005 -0.00049 0.00050
Sn3 -0.00011 0.00085 -0.00178
Sn4 0.00041 0.00219 0.00037

Br42 moved by 0.00187 -0.01488 -0.00001; energy -225851.509259
Br1 -0.00030 -0.00074 0.00021
Br2 0.00013 -0.00079 0.00043
Br3 0.00049 0.00043 -0.00177
Br4 0.00208 -0.00405 -0.00321
Br5 -0.00010 0.00073 0.00019
Br6 -0.00007 0.00021 -0.00049
Br7 -0.00063 -0.00055 0.00359
Br8 -0.00023 -0.00001 -0.00001
Br9 -0.00143 -0.00185 0.00154
Br10 -0.00004 0.00000 0.00073
Br11 -0.00025 -0.00077 -0.00014
Br12 -0.00004 0.00046 0.00022
Br13 0.00040 -0.00016 0.00070
Br14 0.00003 -0.00061 -0.00055
Br15 -0.00025 -0.00021 -0.00026
Br16 0.00039 -0.00096 0.00044
Br17 -0.00035 -0.00007 0.00003
Br18 -0.00038 -0.00014 0.00006
Br19 -0.00063 -0.00035 -0.00070
Br20 -0.00070 -0.00011 0.00089
Br21 0.00014 0.00039 0.00017
Br22 -0.00068 0.00115 -0.00066
Br23 -0.00049 -0.00111 0.00033
Br24 0.00098 0.00084 0.00159
Br25 0.00015 0.00044 -0.00086
Br26 -0.00033 -0.00002 -0.00035
Br27 0.00038 0.00060 -0.00010
Br28 0.00012 0.00003 -0.00039
Br29 0.00020 -0.00075 0.00077
Br30 -0.00088 -0.00101 -0.00344
Br31 -0.00047 -0.00193 0.00022
Br32 0.00016 -0.00030 0.00050
Br33 -0.00001 -0.00048 0.00011
Br34 -0.00030 -0.00053 -0.00068
Br35 0.00440 -0.00640 -0.00369
Br36 0.00044 -0.00132 -0.00281
Br37 0.00044 0.00065 0.00039
Br38 -0.00005 -0.00036 0.00049
Br39 0.00022 -0.00039 -0.00033
Br40 -0.00133 -0.00217 -0.00405
Br41 -0.00085 -0.00022 0.00115
Br42 -0.01029 0.02050 0.02013
Br43 0.00055 0.00056 0.00006
Br44 -0.00045 0.00062 -0.00091
Gd1 -0.00023 0.00107 -0.00084
Gd2 0.00046 -0.00057 0.00164
Gd3 0.00062 -0.00107 0.00037
Gd4 0.00003 0.00230 -0.00148
Ho1 0.00129 0.00158 0.00205
Ho2 0.00035 0.00003 0.00126
Ho3 -0.00037 -0.00017 0.00013
Ho4 0.00256 -0.00109 -0.00389
Sc1 0.00051 0.00177 -0.00157
Sc2 0.00035 -0.00138 -0.00203
Sc3 0.00134 -0.00033 0.00106
Sc4 0.00226 -0.00162 -0.00628
Sn1 0.00042 -0.00053 -0.00111
Sn2 0.00013 0.00066 0.00138
Sn3 -0.00019 -0.00068 -0.00128
Sn4 0.00031 0.00078 0.00104

Br42 moved by -0.00209 -0.00109 0.01481; energy -225851.508582
Br1 -0.00030 -0.00152 0.00132
Br2 0.00019 0.00078 -0.00004
Br3 0.00062 0.00149 -0.00036
Br4 -0.00242 0.00714 0.00077
Br5 -0.00025 0.00000 0.00075
Br6 -0.00011 0.00062 0.00105
Br7 -0.00203 -0.00804 0.00674
Br8 -0.00026 -0.00073 -0.00030
Br9 0.00135 -0.00045 -0.00403
Br10 -0.00035 -0.00037 0.00277
Br11 -0.00047 0.00060 0.00089
Br12 -0.00001 0.00057 0.00052
Br13 -0.00014 -0.00070 0.00013
Br14 0.00010 -0.00051 -0.00013
Br15 -0.00021 0.00139 -0.00076
Br16 0.00041 -0.00063 0.00072
Br17 -0.00044 0.00026 0.00180
Br18 -0.00044 -0.00081 -0.00027
Br19 -0.00032 0.00130 -0.00090
Br20 0.00021 -0.00031 -0.00146
Br21 0.00005 0.00072 0.00196
Br22 -0.00069 0.00148 -0.00037
Br23 -0.00026 0.00005 0.00166
Br24 -0.00522 -0.00575 0.00270
Br25 0.00011 -0.00028 0.00037
Br26 -0.00094 -0.00067 -0.00102
Br27 0.00015 0.00202 0.00109
Br28 -0.00016 -0.00029 0.00162
Br29 0.00051 0.00097 0.00055
Br30 0.00207 0.00707 0.00469
Br31 0.00213 -0.00116 -0.00528
Br32 0.00013 0.00011 0.00203
Br33 -0.00016 -0.00109 0.00067
Br34 -0.00214 0.00244 0.01161
Br35 -0.00268 0.00818 0.00182
Br36 -0.00179 0.00216 0.01166
Br37 -0.00382 -0.00511 0.00115
Br38 -0.00050 -0.00118 0.00152
Br39 0.00034 -0.00112 0.00349
Br40 0.00347 0.00833 0.00775
Br41 -0.00224 -0.00661 0.00340
Br42 0.04340 -0.01420 -0.10853
Br43 0.00067 -0.00015 0.00386
Br44 -0.00093 -0.00021 0.00009
Gd1 -0.00001 0.00171 -0.00337
Gd2 -0.00095 -0.00208 -0.00520
Gd3 0.00079 -0.00055 -0.00230
Gd4 -0.00273 -0.00607 0.00196
Ho1 -0.00115 -0.00651 0.00470
Ho2 0.00010 -0.00121 0.00311
Ho3 -0.00154 -0.00165 -0.00668
Ho4 -0.01643 0.00297 0.03736
Sc1 0.00027 0.00052 0.00031
Sc2 0.00115 0.00588 0.00235
Sc3 0.00225 0.00668 0.00475
Sc4 -0.00889 0.00281 0.02099
Sn1 0.00025 -0.00267 -0.00366
Sn2 0.00001 -0.00135 -0.00121
Sn3 -0.00013 0.00219 -0.00661
Sn4 0.00041 0.00354 -0.00424

Br42 moved by 0.00209 0.00109 -0.01481; energy -225851.508572
Br1 -0.00005 0.00009 -0.00130
Br2 0.00025 -0.00120 0.00083
Br3 0.00042 -0.00028 -0.00217
Br4 0.00173 -0.00720 -0.00144
Br5 0.00016 0.00131 -0.00047
Br6 0.00002 -0.00003 -0.00164
Br7 0.00233 0.00871 -0.00619
Br8 -0.00013 0.00120 0.00005
Br9 -0.00218 0.00103 0.00535
Br10 0.00019 0.00030 -0.00091
Br11 -0.00013 -0.00158 -0.00076
Br12 -0.00003 0.00064 0.00005
Br13 0.00102 0.00091 0.00104
Br14 0.00002 -0.00044 -0.00084
Br15 -0.00015 -0.00070 0.00014
Br16 0.00043 -0.00087 0.00023
Br17 -0.00025 -0.00013 -0.00120
Br18 -0.00021 0.00103 0.00017
Br19 -0.00077 -0.00083 -0.00047
Br20 -0.00140 0.00036 0.00278
Br21 0.00024 0.00034 -0.00108
Br22 -0.00063 0.00123 -0.00089
Br23 -0.00061 -0.00190 0.00009
Br24 0.00676 0.00598 -0.00166
Br25 0.00039 0.00120 -0.00248
Br26 0.00034 0.00104 0.00006
Br27 0.00051 -0.00023 -0.00079
Br28 0.00031 0.00024 -0.00198
Br29 0.00007 -0.00116 0.00100
Br30 -0.00260 -0.00646 -0.00618
Br31 -0.00123 0.00105 0.00415
Br32 0.00022 -0.00055 -0.00060
Br33 0.00022 -0.00006 -0.00051
Br34 0.00100 -0.00245 -0.01022
Br35 0.00338 -0.00917 -0.00095
Br36 0.00200 -0.00359 -0.01371
Br37 0.00273 0.00527 -0.00215
Br38 0.00023 -0.00022 -0.00024
Br39 0.00007 -0.00005 -0.00343
Br40 -0.00385 -0.00916 -0.00768
Br41 0.00153 0.00609 -0.00435
Br42 -0.04382 0.01381 0.10883
Br43 0.00040 0.00087 -0.00297
Br44 -0.00014 0.00082 -0.00163
Gd1 -0.00048 -0.00009 0.00137
Gd2 0.00160 0.00103 0.00631
Gd3 0.00043 -0.00205 0.00269
Gd4 0.00125 0.00694 -0.00539
Ho1 0.00232 0.00610 -0.00128
Ho2 0.00033 -0.00092 -0.00009
Ho3 0.00065 0.00152 0.00466
Ho4 0.01522 -0.00192 -0.03029
Sc1 0.00048 0.00082 -0.00296
Sc2 -0.00158 -0.00802 -0.00462
Sc3 -0.00060 -0.00682 -0.00051
Sc4 0.01100 -0.00115 -0.02659
Sn1 0.00037 0.00037 0.00053
Sn2 0.00007 0.00150 0.00310
Sn3 -0.00017 -0.00205 0.00356
Sn4 0.00031 -0.00055 0.00565

Br43 moved by 0.01500 0.00001 -0.00001; energy -225851.508938
Br1 -0.00024 -0.00091 -0.00008
Br2 0.00025 -0.00010 0.00034
Br3 0.00049 0.00067 -0.00135
Br4 -0.00037 -0.00006 -0.00030
Br5 -0.00009 0.00066 0.00027
Br6 -0.00013 0.00050 -0.00021
Br7 0.00011 0.00033 0.00036
Br8 -0.00029 0.00026 -0.00023
Br9 -0.00038 0.00032 0.00058
Br10 -0.00039 0.00072 0.00140
Br11 -0.00023 -0.00016 0.00009
Br12 0.00001 0.00068 0.00032
Br13 0.00045 0.00017 0.00056
Br14 0.00010 -0.00041 -0.00047
Br15 -0.00019 0.00040 -0.00033
Br16 0.00040 -0.00050 0.00049
Br17 -0.00047 0.00038 0.00050
Br18 -0.00030 0.00017 -0.00006
Br19 -0.00054 0.00028 -0.00070
Br20 -0.00056 0.00003 0.00056
Br21 0.00016 0.00076 0.00054
Br22 -0.00071 0.00145 -0.00055
Br23 -0.00058 -0.00018 -0.00011
Br24 0.00074 0.00013 0.00050
Br25 0.00045 0.00082 -0.00050
Br26 -0.00030 0.00024 -0.00045
Br27 0.00484 0.00131 0.00122
Br28 0.01292 0.00289 0.00399
Br29 0.00028 0.00001 0.00072
Br30 -0.00039 0.00036 -0.00095
Br31 0.00049 -0.00009 -0.00070
Br32 0.00014 0.00172 0.00133
Br33 -0.00098 -0.00166 -0.00149
Br34 -0.00191 -0.00021 0.00171
Br35 0.00028 -0.00071 0.00046
Br36 0.00006 -0.00138 -0.00080
Br37 -0.00053 0.00001 -0.00047
Br38 0.00458 -0.00296 -0.00070
Br39 0.00101 -0.00295 0.00116
Br40 -0.00031 -0.00052 -0.00003
Br41 -0.00039 -0.00027 -0.00046
Br42 -0.00043 -0.00021 0.00046
Br43 -0.06465 -0.00593 0.00271
Br44 -0.00063 0.00279 -0.00435
Gd1 -0.00003 0.00022 -0.00147
Gd2 0.00130 -0.00178 0.00077
Gd3 0.00210 -0.00180 -0.00062
Gd4 -0.00088 0.00058 -0.00100
Ho1 0.00063 -0.00036 0.00181
Ho2 0.00025 -0.00112 0.00161
Ho3 0.02304 0.01354 -0.01781
Ho4 0.00048 0.00042 0.00177
Sc1 0.00033 0.00044 -0.00124
Sc2 -0.00026 -0.00117 -0.00101
Sc3 0.00098 -0.00013 0.00190
Sc4 0.00073 0.00108 -0.00183
Sn1 0.00038 -0.00198 -0.00171
Sn2 0.00010 -0.00033 0.00081
Sn3 0.00588 -0.00590 -0.00627
Sn4 0.01321 -0.00058 0.01933

Br43 moved by -0.01500 -0.00001 0.00001; energy -225851.508918
Br1 -0.00012 -0.00053 0.00007
Br2 0.00020 -0.00032 0.00045
Br3 0.00054 0.00053 -0.00115
Br4 -0.00031 -0.00003 -0.00032
Br5 0.00000 0.00057 0.00001
Br6 0.00003 0.00010 -0.00038
Br7 0.00015 0.00017 0.00035
Br8 -0.00010 0.00021 -0.00001
Br9 -0.00043 0.00030 0.00073
Br10 0.00023 -0.00078 0.00046
Br11 -0.00037 -0.00083 0.00005
Br12 -0.00004 0.00053 0.00024
Br13 0.00044 0.00004 0.00060
Br14 0.00002 -0.00053 -0.00050
Br15 -0.00017 0.00029 -0.00028
Br16 0.00044 -0.00101 0.00046
Br17 -0.00022 -0.00026 0.00010
Br18 -0.00035 0.00005 -0.00005
Br19 -0.00055 0.00019 -0.00066
Br20 -0.00063 0.00002 0.00076
Br21 0.00014 0.00029 0.00034
Br22 -0.00060 0.00125 -0.00070
Br23 -0.00028 -0.00168 0.00187
Br24 0.00068 0.00005 0.00051
Br25 0.00006 0.00011 -0.00157
Br26 -0.00030 0.00013 -0.00050
Br27 -0.00415 0.00046 -0.00092
Br28 -0.01290 -0.00314 -0.00456
Br29 0.00029 -0.00021 0.00083
Br30 -0.00019 0.00016 -0.00062
Br31 0.00039 -0.00005 -0.00042
Br32 0.00024 -0.00215 0.00010
Br33 0.00103 0.00055 0.00168
Br34 0.00074 0.00024 -0.00020
Br35 0.00040 -0.00021 0.00036
Br36 0.00018 -0.00010 -0.00140
Br37 -0.00050 0.00017 -0.00050
Br38 -0.00485 0.00164 0.00210
Br39 -0.00062 0.00182 -0.00112
Br40 0.00004 -0.00016 0.00025
Br41 -0.00029 -0.00015 -0.00055
Br42 -0.00028 -0.00017 0.00022
Br43 0.06657 0.00743 -0.00230
Br44 -0.00044 -0.00214 0.00277
Gd1 -0.00044 0.00141 -0.00052
Gd2 -0.00061 0.00076 0.00036
Gd3 -0.00089 -0.00079 0.00102
Gd4 -0.00061 0.00029 -0.00239
Ho1 0.00054 -0.00006 0.00155
Ho2 0.00017 -0.00101 0.00139
Ho3 -0.02483 -0.01452 0.01671
Ho4 0.00005 0.00015 0.00184
Sc1 0.00041 0.00089 -0.00139
Sc2 -0.00017 -0.00098 -0.00118
Sc3 0.00067 0.00001 0.00225
Sc4 -0.00005 0.00106 -0.00088
Sn1 0.00024 -0.00030 -0.00141
Sn2 -0.00002 0.00051 0.00108
Sn3 -0.00616 0.00616 0.00328
Sn4 -0.01242 0.00357 -0.01829

Br43 moved by -0.00187 0.01488 0.00001; energy -225851.509105
Br1 0.00044 0.00015 0.00155
Br2 0.00033 0.00026 0.00033
Br3 0.00054 0.00088 -0.00143
Br4 -0.00032 -0.00003 -0.00038
Br5 -0.00176 0.00936 0.00027
Br6 0.00025 0.00085 -0.00061
Br7 0.00034 -0.00047 0.00094
Br8 -0.00002 0.00023 0.00011
Br9 -0.00051 0.00038 0.00103
Br10 -0.00033 0.00011 0.00105
Br11 -0.00036 0.00029 0.00006
Br12 -0.00006 0.00132 0.00052
Br13 0.00055 0.00055 0.00073
Br14 0.00016 -0.00021 -0.00006
Br15 -0.00013 0.00059 -0.00028
Br16 0.00123 0.00117 0.00038
Br17 0.00001 0.00073 0.00065
Br18 -0.00014 0.00047 0.00012
Br19 -0.00049 0.00048 -0.00065
Br20 -0.00066 0.00017 0.00086
Br21 0.00034 0.00159 0.00024
Br22 -0.00044 0.00223 -0.00043
Br23 -0.00051 -0.00019 -0.00057
Br24 0.00060 -0.00058 0.00049
Br25 -0.00015 -0.00048 -0.00124
Br26 -0.00031 0.00014 -0.00052
Br27 0.00157 0.00475 -0.00061
Br28 0.00162 0.00030 0.00315
Br29 0.00026 0.00050 0.00059
Br30 -0.00033 0.00031 -0.00091
Br31 0.00060 -0.00015 -0.00098
Br32 0.00448 0.00816 0.00134
Br33 0.00120 0.00087 0.00484
Br34 -0.00030 -0.00165 -0.00221
Br35 0.00032 -0.00066 0.00025
Br36 0.00015 -0.00038 -0.00185
Br37 -0.00057 -0.00015 -0.00052
Br38 -0.00083 -0.00443 0.00139
Br39 -0.00234 0.00435 -0.00270
Br40 -0.00022 -0.00062 -0.00014
Br41 -0.00043 -0.00045 -0.00064
Br42 -0.00014 -0.00037 -0.00017
Br43 0.00241 -0.04249 0.00615
Br44 -0.00009 0.00108 -0.00296
Gd1 -0.00228 -0.00232 -0.00038
Gd2 -0.00064 -0.00150 0.00160
Gd3 -0.00028 -0.00218 -0.00246
Gd4 -0.00115 0.00019 -0.00013
Ho1 0.00057 -0.00060 0.00162
Ho2 0.00018 -0.00148 0.00106
Ho3 0.00254 0.00783 -0.00574
Ho4 0.00011 0.00072 0.00267
Sc1 0.00026 -0.00064 -0.00158
Sc2 -0.00007 -0.00107 -0.00283
Sc3 0.00073 0.00046 0.00234
Sc4 -0.00022 0.00293 0.00006
Sn1 -0.00159 -0.00521 -0.00096
Sn2 -0.00040 -0.00189 0.00091
Sn3 -0.00137 0.00661 0.00374
Sn4 -0.00235 0.00916 -0.00708

Br43 moved by 0.00187 -0.01488 -0.00001; energy -225851.509099
Br1 -0.00079 -0.00157 -0.00153
Br2 0.00012 -0.00067 0.00045
Br3 0.00049 0.00032 -0.00108
Br4 -0.00035 -0.00006 -0.00024
Br5 0.00163 -0.00793 0.00001
Br6 -0.00034 -0.00026 0.00002
Br7 -0.00008 0.00096 -0.00022
Br8 -0.00037 0.00024 -0.00034
Br9 -0.00030 0.00024 0.00030
Br10 0.00017 -0.00017 0.00081
Br11 -0.00024 -0.00128 0.00007
Br12 0.00002 -0.00010 0.00005
Br13 0.00034 -0.00033 0.00044
Br14 -0.00004 -0.00073 -0.00090
Br15 -0.00023 0.00011 -0.00033
Br16 -0.00039 -0.00267 0.00056
Br17 -0.00071 -0.00059 -0.00006
Br18 -0.00051 -0.00025 -0.00023
Br19 -0.00060 -0.00001 -0.00071
Br20 -0.00053 -0.00012 0.00047
Br21 -0.00005 -0.00052 0.00063
Br22 -0.00087 0.00048 -0.00083
Br23 -0.00037 -0.00165 0.00230
Br24 0.00081 0.00075 0.00052
Br25 0.00066 0.00141 -0.00082
Br26 -0.00029 0.00023 -0.00043
Br27 -0.00085 -0.00299 0.00094
Br28 -0.00140 -0.00029 -0.00348
Br29 0.00031 -0.00069 0.00095
Br30 -0.00025 0.00020 -0.00065
Br31 0.00028 0.00001 -0.00014
Br32 -0.00424 -0.00884 0.00009
Br33 -0.00113 -0.00204 -0.00476
Br34 -0.00087 0.00167 0.00372
Br35 0.00035 -0.00027 0.00058
Br36 0.00009 -0.00111 -0.00034
Br37 -0.00046 0.00033 -0.00045
Br38 0.00055 0.00299 -0.00013
Br39 0.00263 -0.00534 0.00267
Br40 -0.00006 -0.00007 0.00036
Br41 -0.00025 0.00003 -0.00037
Br42 -0.00057 -0.00002 0.00086
Br43 -0.00077 0.04272 -0.00562
Br44 -0.00096 -0.00048 0.00138
Gd1 0.00177 0.00393 -0.00159
Gd2 0.00130 0.00051 -0.00046
Gd3 0.00150 -0.00048 0.00285
Gd4 -0.00034 0.00068 -0.00324
Ho1 0.00060 0.00019 0.00173
Ho2 0.00025 -0.00065 0.00194
Ho3 -0.00366 -0.00798 0.00391
Ho4 0.00042 -0.00013 0.00093
Sc1 0.00049 0.00195 -0.00107
Sc2 -0.00035 -0.00108 0.00061
Sc3 0.00093 -0.00059 0.00179
Sc4 0.00091 -0.00077 -0.00276
Sn1 0.00223 0.00289 -0.00216
Sn2 0.00048 0.00205 0.00099
Sn3 0.00087 -0.00596 -0.00639
Sn4 0.00307 -0.00621 0.00842

Br43 moved by -0.00209 -0.00109 0.01481; energy -225851.508863
Br1 0.00002 -0.00021 0.00053
Br2 0.00030 -0.00042 0.00073
Br3 0.00027 -0.00001 -0.00104
Br4 -0.00035 -0.00067 0.00035
Br5 -0.00108 0.00611 0.00012
Br6 0.00005 -0.00021 -0.00152
Br7 0.00030 0.00083 0.00099
Br8 0.00002 0.00086 0.00043
Br9 -0.00102 0.00053 0.00228
Br10 0.00040 -0.00043 -0.00097
Br11 -0.00031 -0.00136 -0.00025
Br12 -0.00016 0.00069 0.00063
Br13 0.00061 0.00030 0.00088
Br14 0.00002 0.00009 -0.00040
Br15 -0.00006 0.00038 -0.00005
Br16 0.00051 -0.00082 0.00030
Br17 -0.00020 0.00031 -0.00144
Br18 -0.00024 0.00030 0.00021
Br19 -0.00058 0.00030 -0.00051
Br20 -0.00113 0.00030 0.00209
Br21 0.00019 0.00019 -0.00107
Br22 -0.00056 0.00187 -0.00101
Br23 -0.00047 -0.00213 0.00256
Br24 0.00104 0.00067 0.00099
Br25 0.00165 0.00356 0.00250
Br26 0.00003 0.00086 0.00020
Br27 -0.00326 -0.00436 0.00022
Br28 -0.00016 0.00210 -0.00225
Br29 0.00030 -0.00039 0.00109
Br30 -0.00032 -0.00036 -0.00015
Br31 -0.00049 0.00026 0.00195
Br32 -0.00022 -0.00210 -0.00221
Br33 0.00106 0.00496 0.00420
Br34 -0.00305 0.00264 0.01891
Br35 0.00036 -0.00118 0.00113
Br36 -0.00030 -0.00446 0.00228
Br37 -0.00034 -0.00012 0.00006
Br38 -0.00070 0.00140 0.00190
Br39 0.00139 -0.00320 -0.00205
Br40 -0.00021 -0.00070 0.00059
Br41 0.00008 -0.00033 0.00057
Br42 -0.00167 0.00005 0.00361
Br43 0.01346 0.01074 -0.07284
Br44 -0.00194 -0.00416 0.00248
Gd1 -0.00166 0.00034 0.00087
Gd2 0.00063 0.00349 0.00324
Gd3 -0.00067 -0.00488 0.00371
Gd4 0.00013 0.00122 -0.00485
Ho1 0.00094 0.00054 0.00009
Ho2 0.00020 -0.00215 0.00007
Ho3 -0.01297 -0.00789 0.01842
Ho4 0.00135 0.00088 -0.00314
Sc1 0.00052 0.00062 -0.00282
Sc2 -0.00022 -0.00213 -0.00307
Sc3 0.00147 -0.00107 -0.00266
Sc4 0.00209 0.00030 -0.00630
Sn1 0.00010 0.00160 0.00057
Sn2 -0.00010 0.00054 0.00272
Sn3 -0.00226 -0.00243 0.00724
Sn4 0.00721 -0.00169 0.01889

Br43 moved by 0.00209 0.00109 -0.01481; energy -225851.508851
Br1 -0.00038 -0.00123 -0.00055
Br2 0.00014 0.00000 0.00005
Br3 0.00077 0.00122 -0.00146
Br4 -0.00032 0.00060 -0.00098
Br5 0.00100 -0.00486 0.00016
Br6 -0.00014 0.00080 0.00095
Br7 -0.00004 -0.00032 -0.00029
Br8 -0.00041 -0.00041 -0.00067
Br9 0.00021 0.00009 -0.00099
Br10 -0.00057 0.00034 0.00285
Br11 -0.00029 0.00037 0.00038
Br12 0.00012 0.00052 -0.00009
Br13 0.00027 -0.00008 0.00028
Br14 0.00010 -0.00104 -0.00055
Br15 -0.00030 0.00031 -0.00057
Br16 0.00034 -0.00068 0.00065
Br17 -0.00049 -0.00018 0.00205
Br18 -0.00042 -0.00008 -0.00032
Br19 -0.00051 0.00018 -0.00085
Br20 -0.00006 -0.00025 -0.00078
Br21 0.00011 0.00087 0.00196
Br22 -0.00076 0.00083 -0.00025
Br23 -0.00041 0.00028 -0.00084
Br24 0.00038 -0.00048 0.00002
Br25 -0.00117 -0.00269 -0.00461
Br26 -0.00064 -0.00050 -0.00116
Br27 0.00388 0.00612 0.00009
Br28 0.00040 -0.00213 0.00196
Br29 0.00027 0.00019 0.00044
Br30 -0.00026 0.00089 -0.00141
Br31 0.00138 -0.00041 -0.00310
Br32 0.00061 0.00172 0.00364
Br33 -0.00103 -0.00622 -0.00417
Br34 0.00182 -0.00259 -0.01670
Br35 0.00031 0.00025 -0.00031
Br36 0.00055 0.00304 -0.00453
Br37 -0.00069 0.00030 -0.00104
Br38 0.00041 -0.00277 -0.00061
Br39 -0.00099 0.00201 0.00216
Br40 -0.00007 0.00002 -0.00039
Br41 -0.00077 -0.00009 -0.00160
Br42 0.00096 -0.00043 -0.00293
Br43 -0.01059 -0.00987 0.07429
Br44 0.00092 0.00489 -0.00416
Gd1 0.00119 0.00131 -0.00286
Gd2 0.00005 -0.00454 -0.00218
Gd3 0.00191 0.00227 -0.00339
Gd4 -0.00162 -0.00034 0.00151
Ho1 0.00022 -0.00097 0.00327
Ho2 0.00022 0.00004 0.00293
Ho3 0.01107 0.00703 -0.01987
Ho4 -0.00083 -0.00032 0.00680
Sc1 0.00023 0.00072 0.00021
Sc2 -0.00021 -0.00003 0.00092
Sc3 0.00018 0.00097 0.00686
Sc4 -0.00138 0.00183 0.00362
Sn1 0.00050 -0.00391 -0.00368
Sn2 0.00018 -0.00038 -0.00085
Sn3 0.00184 0.00287 -0.01023
Sn4 -0.00720 0.00494 -0.01908

Br44 moved by 0.01500 0.00001 -0.00001; energy -225851.508876
Br1 -0.00020 -0.00070 0.00006
Br2 0.00023 -0.00017 0.00037
Br3 0.00041 0.00022 -0.00024
Br4 -0.00050 0.00005 -0.00029
Br5 -0.00009 0.00060 0.00009
Br6 0.00005 -0.00129 -0.00182
Br7 0.00011 0.00020 0.00031
Br8 -0.00017 0.00010 -0.00011
Br9 -0.00034 0.00036 0.00039
Br10 -0.00093 0.00064 0.00140
Br11 -0.00106 0.00375 0.00052
Br12 0.00001 0.00068 0.00024
Br13 0.00045 0.00020 0.00056
Br14 0.00005 -0.00015 -0.00026
Br15 -0.00021 0.00060 -0.00031
Br16 0.00036 -0.00053 0.00033
Br17 -0.00038 0.00087 0.00046
Br18 -0.00032 0.00019 -0.00010
Br19 -0.00054 0.00048 -0.00068
Br20 -0.00060 0.00005 0.00064
Br21 0.00010 0.00074 0.00055
Br22 -0.00078 0.00172 -0.00060
Br23 -0.00044 -0.00086 0.00063
Br24 0.00068 0.00004 0.00046
Br25 0.00167 0.00131 0.00103
Br26 -0.00034 0.00025 -0.00031
Br27 0.00037 0.00137 -0.00034
Br28 0.00506 0.00456 -0.00414
Br29 0.00026 -0.00002 0.00069
Br30 -0.00096 0.00105 -0.00142
Br31 0.00048 -0.00014 -0.00069
Br32 0.00021 -0.00015 0.00064
Br33 -0.00210 0.00052 0.00061
Br34 -0.00059 -0.00017 0.00051
Br35 0.00032 -0.00053 0.00037
Br36 0.00676 -0.00133 0.00119
Br37 -0.00062 -0.00011 -0.00036
Br38 -0.00026 -0.00112 0.00040
Br39 0.00431 -0.00064 0.00055
Br40 -0.00018 -0.00042 0.00002
Br41 -0.00064 -0.00019 0.00001
Br42 -0.00023 -0.00026 -0.00005
Br43 0.00046 0.00079 -0.00099
Br44 -0.07167 0.01096 0.00493
Gd1 0.00027 -0.00009 -0.00083
Gd2 0.02242 -0.02921 -0.00243
Gd3 0.00117 -0.00307 -0.00082
Gd4 -0.00078 0.00050 -0.00133
Ho1 0.00114 -0.00147 0.00163
Ho2 0.00030 -0.00135 0.00130
Ho3 0.00034 0.00008 0.00069
Ho4 0.00165 0.00038 0.00227
Sc1 0.00036 0.00047 -0.00120
Sc2 -0.00025 -0.00111 -0.00092
Sc3 0.00177 0.00062 0.00139
Sc4 0.00026 0.00128 -0.00090
Sn1 0.00034 -0.00178 -0.00146
Sn2 0.00113 -0.00149 0.00014
Sn3 0.00059 0.00087 -0.00172
Sn4 0.03108 0.01181 -0.00110

Br44 moved by -0.01500 -0.00001 0.00001; energy -225851.508883
Br1 -0.00015 -0.00073 -0.00007
Br2 0.00022 -0.00025 0.00042
Br3 0.00062 0.00097 -0.00226
Br4 -0.00017 -0.00014 -0.00033
Br5 0.00000 0.00070 0.00019
Br6 -0.00015 0.00186 0.00122
Br7 0.00015 0.00029 0.00040
Br8 -0.00022 0.00036 -0.00013
Br9 -0.00047 0.00026 0.00092
Br10 0.00078 -0.00077 0.00040
Br11 0.00043 -0.00473 -0.00038
Br12 -0.00004 0.00053 0.00032
Br13 0.00043 0.00002 0.00061
Br14 0.00007 -0.00080 -0.00071
Br15 -0.00015 0.00009 -0.00031
Br16 0.00049 -0.00098 0.00061
Br17 -0.00031 -0.00075 0.00015
Br18 -0.00034 0.00002 -0.00001
Br19 -0.00055 -0.00001 -0.00068
Br20 -0.00059 -0.00001 0.00067
Br21 0.00020 0.00031 0.00033
Br22 -0.00054 0.00098 -0.00066
Br23 -0.00044 -0.00099 0.00110
Br24 0.00073 0.00014 0.00055
Br25 -0.00116 -0.00043 -0.00315
Br26 -0.00026 0.00011 -0.00065
Br27 0.00029 0.00043 0.00065
Br28 -0.00492 -0.00467 0.00385
Br29 0.00032 -0.00018 0.00085
Br30 0.00039 -0.00055 -0.00011
Br31 0.00041 0.00000 -0.00044
Br32 0.00016 -0.00029 0.00080
Br33 0.00219 -0.00166 -0.00045
Br34 -0.00058 0.00019 0.00104
Br35 0.00035 -0.00039 0.00045
Br36 -0.00657 -0.00003 -0.00355
Br37 -0.00041 0.00030 -0.00062
Br38 0.00000 -0.00028 0.00088
Br39 -0.00387 -0.00047 -0.00039
Br40 -0.00010 -0.00026 0.00019
Br41 -0.00001 -0.00023 -0.00103
Br42 -0.00047 -0.00012 0.00073
Br43 0.00064 -0.00007 0.00188
Br44 0.07249 -0.01022 -0.00683
Gd1 -0.00076 0.00173 -0.00115
Gd2 -0.02196 0.02912 0.00367
Gd3 0.00003 0.00050 0.00120
Gd4 -0.00071 0.00037 -0.00203
Ho1 0.00003 0.00106 0.00172
Ho2 0.00012 -0.00077 0.00170
Ho3 -0.00128 -0.00024 -0.00275
Ho4 -0.00115 0.00020 0.00136
Sc1 0.00038 0.00086 -0.00143
Sc2 -0.00018 -0.00104 -0.00128
Sc3 -0.00015 -0.00075 0.00280
Sc4 0.00042 0.00086 -0.00179
Sn1 0.00028 -0.00051 -0.00167
Sn2 -0.00104 0.00167 0.00174
Sn3 -0.00090 -0.00070 -0.00135
Sn4 -0.03201 -0.00993 0.00279

Br44 moved by -0.00187 0.01488 0.00001; energy -225851.508929
Br1 -0.00034 -0.00099 0.00066
Br2 0.00031 0.00017 0.00043
Br3 0.00069 0.00259 -0.00477
Br4 -0.00046 -0.00059 -0.00048
Br5 -0.00009 -0.00041 0.00024
Br6 -0.00006 0.00514 0.00469
Br7 0.00005 -0.00017 0.00034
Br8 -0.00011 0.00107 0.00018
Br9 -0.00013 0.00027 -0.00012
Br10 -0.00103 0.00304 0.00787
Br11 0.00207 0.00782 0.00025
Br12 0.00011 0.00099 0.00069
Br13 0.00045 0.00029 0.00058
Br14 0.00026 0.00058 -0.00027
Br15 -0.00003 0.00121 -0.00052
Br16 0.00066 0.00063 0.00089
Br17 -0.00012 0.00191 0.00043
Br18 -0.00026 0.00026 0.00002
Br19 -0.00051 0.00110 -0.00097
Br20 -0.00066 0.00023 0.00084
Br21 0.00025 0.00139 0.00106
Br22 -0.00027 0.00367 -0.00070
Br23 -0.00045 -0.00056 0.00049
Br24 0.00061 -0.00033 0.00048
Br25 0.00011 0.00291 0.00210
Br26 -0.00004 0.00101 -0.00016
Br27 0.00064 0.00223 -0.00035
Br28 0.00252 0.00632 -0.00506
Br29 0.00034 0.00032 0.00077
Br30 -0.00092 0.00104 -0.00404
Br31 0.00017 0.00011 0.00032
Br32 0.00014 0.00091 0.00015
Br33 0.00144 0.00057 0.00002
Br34 -0.00059 -0.00056 -0.00004
Br35 0.00035 -0.00062 0.00041
Br36 -0.00353 -0.00252 -0.00419
Br37 -0.00062 -0.00102 -0.00041
Br38 -0.00050 -0.00209 0.00046
Br39 -0.00238 -0.00478 0.00132
Br40 -0.00022 -0.00049 0.00001
Br41 0.00090 -0.00040 0.00121
Br42 -0.00020 -0.00048 -0.00013
Br43 0.00297 0.00139 -0.00348
Br44 0.01997 -0.06436 -0.00455
Gd1 -0.00019 -0.00032 -0.00378
Gd2 -0.02226 0.03817 0.00177
Gd3 0.00044 -0.00709 -0.00046
Gd4 -0.00070 0.00005 -0.00184
Ho1 0.00017 -0.00092 0.00418
Ho2 -0.00006 -0.00336 0.00128
Ho3 -0.00065 -0.00069 0.00275
Ho4 0.00030 0.00390 0.00295
Sc1 0.00038 -0.00009 -0.00167
Sc2 -0.00015 -0.00072 -0.00107
Sc3 0.00111 -0.00043 -0.00101
Sc4 0.00023 0.00194 -0.00069
Sn1 -0.00030 -0.00400 -0.00159
Sn2 -0.00054 -0.00582 0.00038
Sn3 0.00069 0.00417 -0.00197
Sn4 0.00002 0.00641 0.00408

Br44 moved by 0.00187 -0.01488 -0.00001; energy -225851.508931
Br1 -0.00001 -0.00044 -0.00066
Br2 0.00014 -0.00058 0.00036
Br3 0.00035 -0.00136 0.00221
Br4 -0.00021 0.00049 -0.00014
Br5 -0.00001 0.00169 0.00004
Br6 -0.00003 -0.00447 -0.00519
Br7 0.00021 0.00066 0.00037
Br8 -0.00028 -0.00060 -0.00042
Br9 -0.00068 0.00034 0.00142
Br10 0.00086 -0.00310 -0.00592
Br11 -0.00261 -0.00861 -0.00012
Br12 -0.00014 0.00023 -0.00013
Br13 0.00043 -0.00007 0.00058
Br14 -0.00014 -0.00151 -0.00069
Br15 -0.00033 -0.00051 -0.00010
Br16 0.00019 -0.00212 0.00006
Br17 -0.00056 -0.00176 0.00018
Br18 -0.00039 -0.00004 -0.00013
Br19 -0.00058 -0.00062 -0.00040
Br20 -0.00053 -0.00018 0.00048
Br21 0.00005 -0.00033 -0.00017
Br22 -0.00104 -0.00095 -0.00056
Br23 -0.00043 -0.00129 0.00124
Br24 0.00080 0.00051 0.00053
Br25 0.00042 -0.00202 -0.00419
Br26 -0.00056 -0.00064 -0.00079
Br27 0.00002 -0.00041 0.00064
Br28 -0.00229 -0.00636 0.00470
Br29 0.00023 -0.00051 0.00077
Br30 0.00035 -0.00053 0.00242
Br31 0.00071 -0.00025 -0.00145
Br32 0.00022 -0.00133 0.00129
Br33 -0.00146 -0.00175 0.00016
Br34 -0.00058 0.00058 0.00158
Br35 0.00032 -0.00030 0.00041
Br36 0.00375 0.00103 0.00195
Br37 -0.00041 0.00120 -0.00057
Br38 0.00023 0.00068 0.00082
Br39 0.00275 0.00358 -0.00124
Br40 -0.00006 -0.00019 0.00020
Br41 -0.00158 -0.00003 -0.00224
Br42 -0.00050 0.00009 0.00080
Br43 -0.00192 -0.00068 0.00441
Br44 -0.01912 0.06247 0.00256
Gd1 -0.00030 0.00196 0.00176
Gd2 0.02124 -0.03665 -0.00035
Gd3 0.00080 0.00444 0.00083
Gd4 -0.00079 0.00082 -0.00152
Ho1 0.00099 0.00052 -0.00080
Ho2 0.00048 0.00123 0.00173
Ho3 -0.00026 0.00053 -0.00476
Ho4 0.00022 -0.00331 0.00066
Sc1 0.00036 0.00142 -0.00096
Sc2 -0.00028 -0.00143 -0.00112
Sc3 0.00054 0.00030 0.00516
Sc4 0.00045 0.00021 -0.00200
Sn1 0.00091 0.00167 -0.00154
Sn2 0.00061 0.00593 0.00150
Sn3 -0.00099 -0.00399 -0.00107
Sn4 0.00046 -0.00366 -0.00262

Br44 moved by -0.00209 -0.00109 0.01481; energy -225851.509222
Br1 -0.00028 -0.00073 0.00055
Br2 0.00025 -0.00020 0.00047
Br3 0.00064 0.00085 -0.00237
Br4 -0.00025 -0.00030 -0.00021
Br5 -0.00012 0.00092 0.00022
Br6 0.00013 -0.00057 -0.00110
Br7 0.00017 0.00024 0.00053
Br8 -0.00020 0.00037 -0.00018
Br9 -0.00067 0.00025 0.00145
Br10 -0.00120 0.00549 0.00644
Br11 -0.00012 -0.00237 -0.00042
Br12 0.00000 0.00067 0.00055
Br13 0.00048 0.00007 0.00070
Br14 0.00005 -0.00065 -0.00072
Br15 -0.00013 -0.00001 -0.00027
Br16 0.00029 -0.00049 0.00039
Br17 -0.00034 -0.00026 0.00009
Br18 -0.00032 0.00008 0.00011
Br19 -0.00062 -0.00005 -0.00071
Br20 -0.00068 0.00005 0.00090
Br21 0.00021 0.00062 0.00003
Br22 -0.00064 0.00110 -0.00070
Br23 -0.00046 -0.00104 0.00121
Br24 0.00074 0.00008 0.00065
Br25 -0.00042 0.00021 -0.00229
Br26 -0.00021 0.00025 -0.00055
Br27 0.00011 0.00057 0.00021
Br28 -0.00057 -0.00185 0.00096
Br29 0.00031 -0.00011 0.00088
Br30 0.00052 -0.00289 0.00344
Br31 0.00032 0.00007 -0.00010
Br32 0.00015 -0.00049 0.00060
Br33 0.00066 -0.00116 0.00004
Br34 -0.00063 0.00011 0.00141
Br35 0.00036 -0.00046 0.00054
Br36 0.00240 -0.00195 0.00021
Br37 -0.00031 0.00046 -0.00058
Br38 -0.00031 -0.00072 0.00066
Br39 -0.00124 0.00026 0.00086
Br40 -0.00011 -0.00031 0.00027
Br41 0.00121 0.00134 0.00125
Br42 -0.00068 -0.00007 0.00125
Br43 -0.00320 -0.00244 0.00365
Br44 0.01451 0.00064 -0.02393
Gd1 0.00013 -0.00044 -0.00104
Gd2 -0.00408 0.00549 0.00627
Gd3 0.00058 -0.00052 0.00092
Gd4 -0.00062 0.00037 -0.00236
Ho1 0.00000 0.00177 0.00155
Ho2 0.00020 -0.00084 0.00157
Ho3 0.00005 0.00055 -0.00168
Ho4 -0.00055 -0.00037 -0.00005
Sc1 0.00042 0.00069 -0.00180
Sc2 0.00005 -0.00112 -0.00214
Sc3 -0.00021 -0.00100 0.00264
Sc4 0.00059 0.00094 -0.00247
Sn1 0.00032 -0.00084 -0.00153
Sn2 -0.00022 0.00103 0.00163
Sn3 0.00034 -0.00017 -0.00246
Sn4 -0.00683 -0.00112 0.00452

Br44 moved by 0.00209 0.00109 -0.01481; energy -225851.509243
Br1 -0.00008 -0.00070 -0.00056
Br2 0.00020 -0.00022 0.00031
Br3 0.00039 0.00034 -0.00012
Br4 -0.00043 0.00021 -0.00042
Br5 0.00003 0.00038 0.00006
Br6 -0.00022 0.00113 0.00049
Br7 0.00010 0.00026 0.00018
Br8 -0.00019 0.00009 -0.00006
Br9 -0.00014 0.00036 -0.00015
Br10 0.00103 -0.00543 -0.00445
Br11 -0.00049 0.00137 0.00056
Br12 -0.00004 0.00055 0.00001
Br13 0.00041 0.00015 0.00046
Br14 0.00007 -0.00029 -0.00023
Br15 -0.00023 0.00071 -0.00035
Br16 0.00055 -0.00101 0.00055
Br17 -0.00035 0.00040 0.00051
Br18 -0.00034 0.00014 -0.00022
Br19 -0.00048 0.00052 -0.00064
Br20 -0.00051 0.00000 0.00042
Br21 0.00008 0.00044 0.00084
Br22 -0.00068 0.00161 -0.00055
Br23 -0.00041 -0.00081 0.00052
Br24 0.00067 0.00011 0.00036
Br25 0.00093 0.00069 0.00022
Br26 -0.00039 0.00011 -0.00040
Br27 0.00055 0.00123 0.00008
Br28 0.00076 0.00183 -0.00133
Br29 0.00026 -0.00009 0.00066
Br30 -0.00111 0.00352 -0.00515
Br31 0.00056 -0.00022 -0.00104
Br32 0.00021 0.00006 0.00083
Br33 -0.00061 0.00003 0.00013
Br34 -0.00054 -0.00009 0.00013
Br35 0.00031 -0.00046 0.00028
Br36 -0.00214 0.00051 -0.00241
Br37 -0.00073 -0.00028 -0.00039
Br38 0.00004 -0.00068 0.00062
Br39 0.00160 -0.00140 -0.00079
Br40 -0.00017 -0.00037 -0.00006
Br41 -0.00193 -0.00182 -0.00233
Br42 -0.00002 -0.00032 -0.00059
Br43 0.00417 0.00304 -0.00261
Br44 -0.01561 0.00011 0.02249
Gd1 -0.00060 0.00207 -0.00093
Gd2 0.00489 -0.00671 -0.00524
Gd3 0.00064 -0.00209 -0.00056
Gd4 -0.00087 0.00050 -0.00099
Ho1 0.00118 -0.00222 0.00180
Ho2 0.00022 -0.00128 0.00143
Ho3 -0.00095 -0.00071 -0.00034
Ho4 0.00109 0.00094 0.00369
Sc1 0.00033 0.00064 -0.00083
Sc2 -0.00048 -0.00103 -0.00004
Sc3 0.00187 0.00090 0.00152
Sc4 0.00009 0.00121 -0.00021
Sn1 0.00030 -0.00146 -0.00159
Sn2 0.00031 -0.00086 0.00025
Sn3 -0.00063 0.00033 -0.00060
Sn4 0.00754 0.00404 -0.00322

Gd1 moved by 0.01500 0.00001 -0.00001; energy -225851.508676
Br1 0.00565 -0.00458 0.00152
Br2 -0.00004 -0.00153 -0.00046
Br3 0.00130 0.00124 -0.00212
Br4 -0.00037 0.00012 -0.00041
Br5 0.04462 0.01074 -0.00568
Br6 0.00971 -0.00151 0.00326
Br7 0.00124 -0.00013 0.00101
Br8 -0.00024 0.00003 -0.00015
Br9 -0.00012 0.00020 0.00042
Br10 0.00939 -0.00693 -0.00441
Br11 0.00020 0.00017 0.00060
Br12 0.01520 0.00547 0.00414
Br13 0.00105 0.00107 -0.00021
Br14 -0.00001 -0.00114 -0.00031
Br15 -0.00020 0.00052 -0.00041
Br16 0.02222 -0.02026 -0.00205
Br17 0.00066 -0.00076 0.00056
Br18 0.00296 0.00037 0.00248
Br19 -0.00044 0.00036 -0.00067
Br20 0.00010 -0.00008 -0.00041
Br21 0.02183 0.00576 -0.00697
Br22 0.00011 0.00124 -0.00005
Br23 -0.00043 -0.00099 0.00158
Br24 0.00115 0.00067 0.00021
Br25 0.00021 0.00032 -0.00136
Br26 -0.00040 -0.00005 -0.00054
Br27 0.00099 -0.00141 -0.00001
Br28 0.00003 -0.00017 -0.00044
Br29 0.00113 -0.00135 0.00075
Br30 -0.00023 0.00036 -0.00078
Br31 0.00048 -0.00018 -0.00065
Br32 0.00083 0.00037 -0.00029
Br33 0.00012 -0.00117 -0.00019
Br34 -0.00057 -0.00056 0.00172
Br35 0.00034 -0.00082 0.00061
Br36 0.00017 -0.00064 -0.00155
Br37 -0.00053 0.00002 -0.00052
Br38 0.00044 -0.00072 0.00070
Br39 0.00166 -0.00128 -0.00109
Br40 -0.00018 -0.00061 0.00025
Br41 -0.00039 -0.00027 -0.00058
Br42 -0.00040 -0.00021 0.00057
Br43 0.00074 -0.00163 -0.00109
Br44 -0.00002 0.00042 -0.00032
Gd1 -0.09869 -0.00681 0.00313
Gd2 -0.00384 0.00320 0.00049
Gd3 0.00107 -0.00021 0.00089
Gd4 -0.00058 0.00197 -0.00223
Ho1 0.00038 -0.00057 0.00200
Ho2 0.00022 -0.00090 0.00178
Ho3 0.00021 0.00070 -0.00156
Ho4 0.00025 0.00017 0.00204
Sc1 -0.00698 0.00068 0.00663
Sc2 -0.00423 0.00058 0.00080
Sc3 0.00086 0.00032 0.00248
Sc4 -0.00006 0.00140 -0.00227
Sn1 -0.01071 0.00478 0.00117
Sn2 -0.00816 -0.00147 -0.00629
Sn3 -0.00970 0.01367 0.00241
Sn4 0.00002 0.00203 0.00190

Gd1 moved by -0.01500 -0.00001 0.00001; energy -225851.508675
Br1 -0.00606 0.00307 -0.00139
Br2 0.00048 0.00113 0.00125
Br3 -0.00027 -0.00003 -0.00039
Br4 -0.00030 -0.00021 -0.00021
Br5 -0.04761 -0.01075 0.00640
Br6 -0.00988 0.00212 -0.00408
Br7 -0.00099 0.00063 -0.00031
Br8 -0.00015 0.00043 -0.00009
Br9 -0.00070 0.00042 0.00091
Br10 -0.00961 0.00668 0.00619
Br11 -0.00080 -0.00114 -0.00046
Br12 -0.01475 -0.00384 -0.00296
Br13 -0.00016 -0.00084 0.00137
Br14 0.00013 0.00019 -0.00064
Br15 -0.00016 0.00017 -0.00021
Br16 -0.02149 0.01946 0.00308
Br17 -0.00134 0.00088 0.00005
Br18 -0.00365 -0.00015 -0.00256
Br19 -0.00066 0.00012 -0.00068
Br20 -0.00128 0.00013 0.00173
Br21 -0.02065 -0.00404 0.00708
Br22 -0.00143 0.00148 -0.00122
Br23 -0.00045 -0.00085 0.00015
Br24 0.00026 -0.00051 0.00081
Br25 0.00029 0.00059 -0.00072
Br26 -0.00020 0.00042 -0.00042
Br27 -0.00032 0.00321 0.00031
Br28 0.00013 0.00012 0.00009
Br29 -0.00056 0.00115 0.00079
Br30 -0.00035 0.00015 -0.00078
Br31 0.00040 0.00004 -0.00048
Br32 -0.00048 -0.00081 0.00173
Br33 -0.00006 0.00003 0.00036
Br34 -0.00059 0.00059 -0.00020
Br35 0.00033 -0.00010 0.00021
Br36 0.00007 -0.00082 -0.00066
Br37 -0.00050 0.00016 -0.00045
Br38 -0.00070 -0.00069 0.00058
Br39 -0.00127 0.00012 0.00117
Br40 -0.00010 -0.00007 -0.00004
Br41 -0.00029 -0.00016 -0.00044
Br42 -0.00031 -0.00018 0.00010
Br43 0.00033 0.00239 0.00203
Br44 -0.00105 0.00018 -0.00122
Gd1 0.09989 0.00836 -0.00523
Gd2 0.00453 -0.00421 0.00067
Gd3 0.00015 -0.00240 -0.00052
Gd4 -0.00091 -0.00111 -0.00113
Ho1 0.00079 0.00015 0.00135
Ho2 0.00021 -0.00123 0.00121
Ho3 -0.00113 -0.00086 -0.00046
Ho4 0.00028 0.00041 0.00158
Sc1 0.00774 0.00063 -0.00928
Sc2 0.00386 -0.00273 -0.00307
Sc3 0.00079 -0.00044 0.00168
Sc4 0.00075 0.00076 -0.00040
Sn1 0.01129 -0.00709 -0.00428
Sn2 0.00823 0.00163 0.00815
Sn3 0.00957 -0.01369 -0.00554
Sn4 0.00071 0.00094 -0.00051

Gd1 moved by -0.00187 0.01488 0.00001; energy -225851.508424
Br1 -0.00995 0.01428 -0.00011
Br2 -0.00001 -0.00073 -0.00025
Br3 0.00054 0.00226 -0.00056
Br4 -0.00018 0.00034 -0.00016
Br5 0.01362 0.00889 -0.00191
Br6 -0.00279 0.00975 -0.00174
Br7 -0.00025 -0.00156 0.00180
Br8 -0.00019 -0.00025 0.00000
Br9 -0.00162 0.00126 0.00341
Br10 -0.01570 0.02317 0.01171
Br11 0.00073 0.00390 -0.00040
Br12 0.00701 0.00735 0.00116
Br13 0.00145 0.00487 0.00088
Br14 0.00001 -0.00079 0.00089
Br15 -0.00006 0.00112 -0.00023
Br16 -0.03265 0.03920 0.00508
Br17 -0.00176 -0.00093 0.00407
Br18 -0.00040 0.00601 -0.00128
Br19 -0.00031 0.00099 -0.00047
Br20 -0.00008 0.00022 -0.00064
Br21 0.00978 0.00837 -0.00243
Br22 -0.00059 0.00080 -0.00006
Br23 -0.00050 -0.00332 -0.00044
Br24 0.00013 -0.00165 0.00167
Br25 0.00018 -0.00042 -0.00094
Br26 -0.00046 -0.00028 -0.00050
Br27 -0.00018 -0.00392 -0.00008
Br28 -0.00012 -0.00222 -0.00019
Br29 -0.00093 -0.00087 -0.00087
Br30 -0.00030 0.00066 -0.00081
Br31 0.00081 -0.00057 -0.00167
Br32 -0.00134 -0.00475 0.00249
Br33 -0.00029 -0.00344 0.00019
Br34 -0.00091 -0.00190 0.00100
Br35 -0.00005 -0.00281 0.00051
Br36 -0.00015 -0.00119 -0.00223
Br37 -0.00057 -0.00070 -0.00044
Br38 -0.00197 -0.00665 0.00064
Br39 -0.00041 -0.00157 -0.00352
Br40 -0.00059 -0.00253 0.00006
Br41 -0.00061 -0.00094 -0.00063
Br42 -0.00069 -0.00049 0.00114
Br43 -0.00008 -0.00259 -0.00016
Br44 -0.00150 -0.00097 -0.00231
Gd1 0.00503 -0.13421 -0.00337
Gd2 0.00457 -0.00894 0.01159
Gd3 0.00170 0.00298 -0.00298
Gd4 -0.00012 0.00495 0.00147
Ho1 0.00085 -0.00200 0.00001
Ho2 0.00021 -0.00145 0.00101
Ho3 0.00023 0.01062 -0.00066
Ho4 0.00031 0.00087 0.00194
Sc1 -0.00208 -0.00283 0.00756
Sc2 0.00587 -0.00906 -0.01606
Sc3 0.00086 0.00163 0.00264
Sc4 0.00128 0.00626 -0.00284
Sn1 0.01409 0.02148 -0.00546
Sn2 -0.00127 -0.00331 -0.00761
Sn3 0.01115 0.02039 -0.00141
Sn4 0.00126 0.00719 0.00250

Gd1 moved by 0.00187 -0.01488 -0.00001; energy -225851.508403
Br1 0.00994 -0.01652 0.00094
Br2 0.00046 0.00034 0.00104
Br3 0.00050 -0.00106 -0.00197
Br4 -0.00050 -0.00043 -0.00047
Br5 -0.01383 -0.00749 0.00222
Br6 0.00272 -0.00920 0.00108
Br7 0.00052 0.00205 -0.00110
Br8 -0.00020 0.00072 -0.00024
Br9 0.00081 -0.00065 -0.00212
Br10 0.01624 -0.02471 -0.01107
Br11 -0.00134 -0.00490 0.00055
Br12 -0.00689 -0.00611 -0.00041
Br13 -0.00057 -0.00467 0.00027
Br14 0.00011 -0.00015 -0.00185
Br15 -0.00030 -0.00042 -0.00038
Br16 0.03161 -0.03795 -0.00382
Br17 0.00106 0.00107 -0.00344
Br18 -0.00025 -0.00578 0.00119
Br19 -0.00078 -0.00052 -0.00089
Br20 -0.00111 -0.00017 0.00197
Br21 -0.00930 -0.00731 0.00316
Br22 -0.00071 0.00194 -0.00120
Br23 -0.00037 0.00147 0.00216
Br24 0.00128 0.00181 -0.00065
Br25 0.00032 0.00133 -0.00113
Br26 -0.00015 0.00065 -0.00046
Br27 0.00084 0.00573 0.00037
Br28 0.00028 0.00217 -0.00015
Br29 0.00149 0.00069 0.00239
Br30 -0.00028 -0.00015 -0.00075
Br31 0.00007 0.00043 0.00053
Br32 0.00169 0.00429 -0.00103
Br33 0.00034 0.00229 -0.00002
Br34 -0.00026 0.00191 0.00054
Br35 0.00072 0.00188 0.00031
Br36 0.00039 -0.00028 0.00002
Br37 -0.00047 0.00088 -0.00054
Br38 0.00171 0.00526 0.00064
Br39 0.00083 0.00040 0.00360
Br40 0.00031 0.00184 0.00015
Br41 -0.00006 0.00052 -0.00039
Br42 -0.00001 0.00011 -0.00047
Br43 0.00115 0.00331 0.00106
Br44 0.00043 0.00157 0.00076
Gd1 -0.00490 0.13516 0.00149
Gd2 -0.00394 0.00799 -0.01049
Gd3 -0.00047 -0.00559 0.00332
Gd4 -0.00137 -0.00409 -0.00480
Ho1 0.00032 0.00158 0.00336
Ho2 0.00022 -0.00068 0.00198
Ho3 -0.00114 -0.01076 -0.00137
Ho4 0.00022 -0.00029 0.00169
Sc1 0.00284 0.00412 -0.01023
Sc2 -0.00632 0.00693 0.01389
Sc3 0.00079 -0.00176 0.00153
Sc4 -0.00059 -0.00411 0.00017
Sn1 -0.01326 -0.02354 0.00229
Sn2 0.00132 0.00342 0.00951
Sn3 -0.01161 -0.02038 -0.00165
Sn4 -0.00054 -0.00421 -0.00110

Gd1 moved by -0.00209 -0.00109 0.01481; energy -225851.508793
Br1 0.00616 -0.01010 0.00908
Br2 -0.00059 -0.00280 -0.00037
Br3 0.00116 0.00070 -0.00632
Br4 -0.00072 0.00006 -0.00145
Br5 -0.01282 -0.00067 0.00573
Br6 0.00981 -0.00465 0.00931
Br7 0.00119 0.00298 -0.00002
Br8 -0.00037 0.00032 -0.00105
Br9 0.00192 0.00013 -0.00556
Br10 -0.00966 0.01385 0.01948
Br11 -0.00067 -0.00133 -0.00105
Br12 0.00835 0.00372 0.00939
Br13 -0.00027 0.00004 -0.00082
Br14 0.00024 0.00051 -0.00316
Br15 -0.00044 0.00065 -0.00142
Br16 -0.00305 -0.00020 0.00579
Br17 -0.00017 0.00140 0.00282
Br18 -0.00225 0.00039 -0.00792
Br19 -0.00090 0.00065 -0.00218
Br20 0.00114 -0.00120 -0.00462
Br21 -0.01855 -0.00635 0.01687
Br22 0.00092 0.00538 -0.00102
Br23 -0.00015 -0.00107 0.00285
Br24 0.00108 0.00308 -0.00048
Br25 0.00046 0.00069 -0.00250
Br26 -0.00056 0.00011 -0.00128
Br27 -0.00016 0.00274 0.00080
Br28 0.00003 0.00025 0.00088
Br29 0.00042 -0.00290 0.00098
Br30 -0.00054 0.00022 -0.00214
Br31 0.00121 -0.00047 -0.00259
Br32 -0.00029 -0.00026 0.00260
Br33 0.00024 -0.00036 0.00016
Br34 -0.00035 0.00043 0.00283
Br35 0.00018 -0.00019 0.00034
Br36 -0.00030 -0.00190 -0.00342
Br37 -0.00071 0.00008 -0.00105
Br38 -0.00100 -0.00105 0.00113
Br39 -0.00068 -0.00302 0.00378
Br40 0.00015 -0.00016 0.00034
Br41 -0.00056 -0.00034 -0.00117
Br42 0.00060 -0.00020 -0.00200
Br43 0.00009 0.00141 0.00256
Br44 -0.00038 -0.00235 -0.00096
Gd1 0.01765 0.01016 -0.08020
Gd2 0.00064 0.01066 0.00928
Gd3 0.00116 -0.00491 0.00014
Gd4 -0.00037 0.00341 -0.00183
Ho1 -0.00099 0.00007 0.01041
Ho2 -0.00081 -0.00088 0.00805
Ho3 -0.00123 -0.00063 -0.00422
Ho4 -0.00015 0.00064 0.00628
Sc1 0.00280 0.00870 0.00836
Sc2 -0.00270 -0.00843 0.01093
Sc3 0.00060 0.00009 0.00524
Sc4 -0.00040 -0.00277 -0.00119
Sn1 0.00368 -0.00567 -0.01174
Sn2 -0.00435 -0.00823 0.01100
Sn3 0.00424 -0.00396 -0.01382
Sn4 0.00102 0.00350 0.00012

Gd1 moved by 0.00209 0.00109 -0.01481; energy -225851.508817
Br1 -0.00630 0.00801 -0.00849
Br2 0.00104 0.00239 0.00117
Br3 -0.00013 0.00051 0.00380
Br4 0.00005 -0.00014 0.00083
Br5 0.01259 0.00183 -0.00551
Br6 -0.01051 0.00540 -0.01106
Br7 -0.00092 -0.00248 0.00073
Br8 -0.00002 0.00013 0.00082
Br9 -0.00274 0.00049 0.00687
Br10 0.00970 -0.01456 -0.01787
Br11 0.00008 0.00035 0.00118
Br12 -0.00804 -0.00220 -0.00841
Br13 0.00115 0.00017 0.00199
Br14 -0.00012 -0.00148 0.00221
Br15 0.00008 0.00004 0.00081
Br16 0.00401 -0.00134 -0.00483
Br17 -0.00052 -0.00128 -0.00225
Br18 0.00157 -0.00018 0.00771
Br19 -0.00018 -0.00018 0.00083
Br20 -0.00233 0.00124 0.00595
Br21 0.01971 0.00797 -0.01649
Br22 -0.00225 -0.00269 -0.00026
Br23 -0.00073 -0.00077 -0.00110
Br24 0.00033 -0.00290 0.00150
Br25 0.00004 0.00022 0.00041
Br26 -0.00004 0.00025 0.00033
Br27 0.00083 -0.00094 -0.00050
Br28 0.00013 -0.00030 -0.00124
Br29 0.00015 0.00269 0.00058
Br30 -0.00004 0.00030 0.00058
Br31 -0.00034 0.00033 0.00147
Br32 0.00066 -0.00016 -0.00119
Br33 -0.00018 -0.00078 0.00000
Br34 -0.00082 -0.00041 -0.00127
Br35 0.00049 -0.00073 0.00049
Br36 0.00054 0.00044 0.00121
Br37 -0.00033 0.00011 0.00008
Br38 0.00073 -0.00036 0.00014
Br39 0.00109 0.00188 -0.00374
Br40 -0.00043 -0.00052 -0.00012
Br41 -0.00012 -0.00009 0.00015
Br42 -0.00131 -0.00018 0.00268
Br43 0.00099 -0.00070 -0.00168
Br44 -0.00069 0.00297 -0.00059
Gd1 -0.01921 -0.00809 0.07935
Gd2 0.00003 -0.01177 -0.00819
Gd3 0.00006 0.00233 0.00026
Gd4 -0.00111 -0.00254 -0.00156
Ho1 0.00215 -0.00049 -0.00707
Ho2 0.00124 -0.00123 -0.00506
Ho3 0.00032 0.00046 0.00219
Ho4 0.00067 -0.00007 -0.00266
Sc1 -0.00193 -0.00730 -0.01106
Sc2 0.00232 0.00616 -0.01314
Sc3 0.00105 -0.00021 -0.00109
Sc4 0.00108 0.00491 -0.00151
Sn1 -0.00316 0.00329 0.00871
Sn2 0.00448 0.00848 -0.00918
Sn3 -0.00457 0.00426 0.01080
Sn4 -0.00031 -0.00054 0.00130

Gd2 moved by 0.01500 0.00001 -0.00001; energy -225851.508672
Br1 0.00066 -0.00010 -0.00080
Br2 0.00020 -0.00028 0.00035
Br3 0.00645 -0.00324 0.00083
Br4 0.00011 0.00074 -0.00112
Br5 0.00044 0.00132 0.00065
Br6 0.00963 -0.00668 -0.00570
Br7 0.00027 0.00040 0.00038
Br8 -0.00022 -0.00002 0.00003
Br9 -0.00011 0.00023 0.00027
Br10 0.00986 -0.00187 0.00489
Br11 0.04653 0.01029 -0.00688
Br12 0.00006 0.00067 -0.00017
Br13 0.00042 0.00029 0.00050
Br14 0.00010 -0.00104 0.00036
Br15 0.00017 0.00076 -0.00055
Br16 0.00093 -0.00062 0.00094
Br17 -0.00014 -0.00199 -0.00135
Br18 -0.00025 0.00022 -0.00006
Br19 0.00041 -0.00023 0.00006
Br20 -0.00064 0.00002 0.00086
Br21 0.00160 -0.00018 -0.00073
Br22 -0.00009 0.00127 -0.00058
Br23 -0.00050 -0.00107 0.00058
Br24 0.00073 0.00029 0.00042
Br25 0.00026 0.00035 -0.00032
Br26 -0.00029 -0.00016 -0.00032
Br27 0.00039 0.00027 -0.00014
Br28 0.00076 0.00053 -0.00124
Br29 0.00025 -0.00014 0.00071
Br30 0.00236 0.00053 0.00144
Br31 0.00048 -0.00017 -0.00061
Br32 0.00012 -0.00038 0.00046
Br33 0.00084 -0.00290 -0.00008
Br34 -0.00066 -0.00068 0.00106
Br35 0.00026 -0.00071 0.00040
Br36 0.01415 0.00340 0.00303
Br37 -0.00067 -0.00102 -0.00102
Br38 0.00065 -0.00083 0.00127
Br39 0.02232 0.00495 -0.00762
Br40 -0.00021 -0.00055 0.00010
Br41 0.00028 -0.00125 -0.00057
Br42 0.00038 -0.00023 -0.00085
Br43 0.00149 -0.00050 0.00081
Br44 0.02173 -0.01914 -0.00364
Gd1 -0.00443 0.00455 -0.00102
Gd2 -0.10029 -0.00879 0.00633
Gd3 0.00123 -0.00044 -0.00039
Gd4 -0.00069 0.00086 -0.00132
Ho1 -0.00311 0.00114 0.00319
Ho2 -0.00014 -0.00066 0.00069
Ho3 0.00003 0.00108 -0.00037
Ho4 -0.00590 0.00067 0.00889
Sc1 0.00034 0.00052 -0.00106
Sc2 -0.00053 -0.00143 -0.00075
Sc3 0.00094 0.00120 0.00155
Sc4 0.00032 0.00116 -0.00119
Sn1 0.00001 -0.00056 -0.00032
Sn2 -0.00978 0.01388 0.00531
Sn3 -0.00828 -0.00142 -0.00898
Sn4 -0.01122 0.00768 0.00338

Gd2 moved by -0.01500 -0.00001 0.00001; energy -225851.508670
Br1 -0.00102 -0.00134 0.00080
Br2 0.00025 -0.00014 0.00044
Br3 -0.00537 0.00453 -0.00347
Br4 -0.00078 -0.00083 0.00050
Br5 -0.00053 -0.00004 -0.00037
Br6 -0.00966 0.00744 0.00520
Br7 -0.00001 0.00009 0.00033
Br8 -0.00017 0.00048 -0.00027
Br9 -0.00069 0.00038 0.00102
Br10 -0.00995 0.00178 -0.00279
Br11 -0.04429 -0.01000 0.00654
Br12 -0.00009 0.00055 0.00072
Br13 0.00047 -0.00007 0.00066
Br14 0.00002 0.00008 -0.00130
Br15 -0.00051 -0.00005 -0.00007
Br16 -0.00008 -0.00086 0.00001
Br17 -0.00054 0.00208 0.00192
Br18 -0.00040 0.00000 -0.00005
Br19 -0.00149 0.00070 -0.00141
Br20 -0.00055 0.00003 0.00046
Br21 -0.00129 0.00124 0.00158
Br22 -0.00123 0.00144 -0.00067
Br23 -0.00038 -0.00077 0.00115
Br24 0.00068 -0.00011 0.00059
Br25 0.00024 0.00056 -0.00175
Br26 -0.00031 0.00052 -0.00063
Br27 0.00027 0.00153 0.00043
Br28 -0.00060 -0.00058 0.00089
Br29 0.00033 -0.00005 0.00084
Br30 -0.00291 -0.00002 -0.00301
Br31 0.00041 0.00003 -0.00052
Br32 0.00024 -0.00006 0.00097
Br33 -0.00079 0.00177 0.00024
Br34 -0.00051 0.00070 0.00048
Br35 0.00041 -0.00022 0.00042
Br36 -0.01437 -0.00528 -0.00588
Br37 -0.00036 0.00119 0.00004
Br38 -0.00091 -0.00059 0.00001
Br39 -0.02283 -0.00682 0.00848
Br40 -0.00007 -0.00013 0.00011
Br41 -0.00096 0.00083 -0.00045
Br42 -0.00109 -0.00016 0.00152
Br43 -0.00042 0.00123 0.00008
Br44 -0.02265 0.01905 0.00200
Gd1 0.00393 -0.00294 -0.00100
Gd2 0.09934 0.00792 -0.00509
Gd3 0.00001 -0.00216 0.00075
Gd4 -0.00080 0.00001 -0.00204
Ho1 0.00422 -0.00156 0.00025
Ho2 0.00056 -0.00147 0.00229
Ho3 -0.00094 -0.00123 -0.00166
Ho4 0.00641 -0.00008 -0.00524
Sc1 0.00041 0.00080 -0.00157
Sc2 0.00010 -0.00072 -0.00144
Sc3 0.00070 -0.00131 0.00261
Sc4 0.00036 0.00099 -0.00149
Sn1 0.00060 -0.00175 -0.00277
Sn2 0.00969 -0.01353 -0.00335
Sn3 0.00798 0.00159 0.00594
Sn4 0.01197 -0.00470 -0.00198

Gd2 moved by -0.00187 0.01488 0.00001; energy -225851.508396
Br1 -0.00020 0.00087 0.00072
Br2 0.00012 -0.00099 0.00038
Br3 -0.00927 0.01720 -0.00418
Br4 0.00055 0.00409 -0.00001
Br5 0.00105 0.00510 -0.00036
Br6 -0.01684 0.02623 0.01245
Br7 0.00039 0.00109 0.00057
Br8 -0.00044 -0.00202 -0.00018
Br9 -0.00167 0.00117 0.00364
Br10 -0.00288 0.00953 -0.00037
Br11 0.01299 0.00749 -0.00228
Br12 -0.00024 0.00013 -0.00096
Br13 0.00059 0.00058 0.00070
Br14 -0.00033 -0.00252 -0.00024
Br15 -0.00070 -0.00111 0.00075
Br16 -0.00053 -0.00204 -0.00110
Br17 -0.00091 -0.00293 -0.00042
Br18 -0.00031 0.00057 -0.00013
Br19 -0.00072 -0.00145 0.00089
Br20 -0.00084 -0.00021 0.00131
Br21 -0.00054 -0.00043 -0.00339
Br22 -0.00250 -0.00479 -0.00044
Br23 -0.00050 -0.00186 0.00093
Br24 0.00090 0.00093 0.00058
Br25 0.00026 -0.00169 -0.00256
Br26 -0.00077 -0.00199 -0.00062
Br27 -0.00005 -0.00200 0.00029
Br28 -0.00147 -0.00456 0.00171
Br29 0.00004 -0.00087 0.00062
Br30 -0.00056 0.00556 -0.00204
Br31 0.00085 -0.00062 -0.00185
Br32 -0.00004 -0.00247 0.00067
Br33 -0.00043 -0.00552 -0.00015
Br34 -0.00068 -0.00026 0.00228
Br35 0.00018 -0.00091 0.00043
Br36 0.00671 0.00639 0.00029
Br37 -0.00072 -0.00043 -0.00101
Br38 -0.00005 -0.00130 0.00118
Br39 0.01064 0.00780 -0.00340
Br40 -0.00016 -0.00077 0.00020
Br41 -0.00159 -0.00121 -0.00191
Br42 0.00019 -0.00005 -0.00099
Br43 -0.00083 -0.00070 0.00416
Br44 -0.03135 0.03516 0.00394
Gd1 0.00399 -0.00770 0.01023
Gd2 0.00435 -0.13642 -0.00143
Gd3 0.00137 0.00957 0.00065
Gd4 -0.00068 0.00238 -0.00090
Ho1 0.00586 -0.00754 -0.01242
Ho2 0.00107 0.00438 -0.00008
Ho3 0.00062 0.00433 -0.00423
Ho4 -0.00163 -0.00241 0.01045
Sc1 0.00029 0.00101 -0.00090
Sc2 0.00009 -0.00299 -0.00280
Sc3 0.00134 0.00393 0.00520
Sc4 0.00031 0.00043 -0.00194
Sn1 0.00133 0.00464 0.00037
Sn2 0.01202 0.02076 0.00132
Sn3 -0.00153 -0.00317 -0.01032
Sn4 0.01386 0.02460 -0.00330

Gd2 moved by 0.00187 -0.01488 -0.00001; energy -225851.508410
Br1 -0.00016 -0.00230 -0.00069
Br2 0.00033 0.00057 0.00041
Br3 0.00996 -0.01517 0.00079
Br4 -0.00122 -0.00416 -0.00061
Br5 -0.00113 -0.00379 0.00062
Br6 0.01603 -0.02413 -0.01178
Br7 -0.00013 -0.00060 0.00013
Br8 0.00006 0.00248 -0.00005
Br9 0.00085 -0.00055 -0.00232
Br10 0.00269 -0.00958 0.00231
Br11 -0.01348 -0.00858 0.00239
Br12 0.00021 0.00109 0.00152
Br13 0.00029 -0.00036 0.00047
Br14 0.00045 0.00158 -0.00071
Br15 0.00034 0.00181 -0.00137
Br16 0.00138 0.00055 0.00206
Br17 0.00022 0.00307 0.00102
Br18 -0.00034 -0.00035 0.00002
Br19 -0.00037 0.00193 -0.00224
Br20 -0.00035 0.00026 0.00001
Br21 0.00083 0.00150 0.00425
Br22 0.00118 0.00748 -0.00082
Br23 -0.00038 0.00002 0.00080
Br24 0.00051 -0.00075 0.00043
Br25 0.00024 0.00261 0.00049
Br26 0.00017 0.00235 -0.00033
Br27 0.00072 0.00380 0.00000
Br28 0.00164 0.00453 -0.00208
Br29 0.00053 0.00068 0.00093
Br30 -0.00002 -0.00505 0.00047
Br31 0.00003 0.00048 0.00072
Br32 0.00040 0.00203 0.00075
Br33 0.00050 0.00438 0.00031
Br34 -0.00049 0.00027 -0.00074
Br35 0.00049 -0.00002 0.00039
Br36 -0.00664 -0.00789 -0.00271
Br37 -0.00032 0.00059 0.00003
Br38 -0.00023 -0.00014 0.00009
Br39 -0.01044 -0.00897 0.00363
Br40 -0.00012 0.00009 0.00001
Br41 0.00092 0.00078 0.00091
Br42 -0.00090 -0.00034 0.00165
Br43 0.00191 0.00142 -0.00329
Br44 0.03213 -0.03715 -0.00583
Gd1 -0.00444 0.00925 -0.01218
Gd2 -0.00418 0.13587 0.00249
Gd3 -0.00016 -0.01219 -0.00028
Gd4 -0.00081 -0.00150 -0.00246
Ho1 -0.00467 0.00710 0.01575
Ho2 -0.00065 -0.00651 0.00307
Ho3 -0.00154 -0.00447 0.00222
Ho4 0.00214 0.00302 -0.00678
Sc1 0.00046 0.00030 -0.00173
Sc2 -0.00052 0.00084 0.00059
Sc3 0.00030 -0.00404 -0.00106
Sc4 0.00037 0.00173 -0.00074
Sn1 -0.00072 -0.00695 -0.00348
Sn2 -0.01177 -0.02044 0.00055
Sn3 0.00126 0.00339 0.00724
Sn4 -0.01335 -0.02189 0.00475

Gd2 moved by -0.00209 -0.00109 0.01481; energy -225851.508780
Br1 0.00062 -0.00064 -0.00484
Br2 -0.00004 -0.00036 -0.00022
Br3 0.00708 -0.00858 0.00817
Br4 -0.00089 -0.00017 -0.00196
Br5 -0.00047 -0.00016 -0.00092
Br6 -0.01006 0.01547 0.01872
Br7 -0.00020 0.00069 -0.00103
Br8 0.00001 0.00030 0.00005
Br9 0.00196 -0.00009 -0.00555
Br10 0.01050 -0.00514 0.01179
Br11 -0.01310 -0.00134 0.00611
Br12 -0.00037 -0.00040 -0.00194
Br13 0.00005 0.00008 -0.00041
Br14 0.00038 -0.00010 0.00118
Br15 0.00004 0.00296 -0.00137
Br16 0.00058 -0.00337 0.00037
Br17 -0.00081 0.00123 0.00252
Br18 -0.00059 -0.00001 -0.00135
Br19 0.00025 0.00271 -0.00127
Br20 0.00032 -0.00020 -0.00180
Br21 -0.00072 -0.00188 0.00433
Br22 -0.00162 0.00108 -0.00011
Br23 -0.00028 -0.00068 -0.00029
Br24 0.00046 0.00048 -0.00049
Br25 0.00045 0.00028 0.00076
Br26 -0.00044 0.00035 -0.00060
Br27 0.00051 0.00118 0.00027
Br28 -0.00047 -0.00014 0.00183
Br29 0.00012 -0.00023 0.00015
Br30 -0.00151 0.00006 -0.00754
Br31 0.00122 -0.00047 -0.00248
Br32 0.00014 0.00007 0.00177
Br33 -0.00050 0.00111 0.00058
Br34 -0.00042 0.00099 -0.00195
Br35 0.00019 -0.00031 -0.00038
Br36 0.00826 0.00159 0.00768
Br37 -0.00115 -0.00240 -0.00097
Br38 0.00135 0.00322 0.00046
Br39 -0.02069 -0.00905 0.01777
Br40 -0.00030 -0.00028 -0.00078
Br41 -0.00040 -0.00255 -0.00051
Br42 0.00151 -0.00102 -0.00493
Br43 0.00070 0.00162 0.00295
Br44 -0.00457 0.00118 0.00466
Gd1 -0.00001 0.01189 0.00774
Gd2 0.02096 0.00926 -0.08357
Gd3 -0.00007 -0.00183 -0.00290
Gd4 -0.00108 0.00058 0.00126
Ho1 -0.00202 -0.00621 0.01451
Ho2 -0.00043 -0.00450 0.00228
Ho3 0.00010 -0.00351 -0.00137
Ho4 0.00166 0.00786 0.01190
Sc1 0.00003 0.00127 0.00287
Sc2 -0.00204 -0.00062 0.00715
Sc3 0.00109 0.00247 0.00203
Sc4 -0.00077 0.00098 0.00481
Sn1 0.00093 0.00075 -0.00232
Sn2 0.00469 -0.00483 -0.01170
Sn3 -0.00431 -0.00847 0.00873
Sn4 0.00420 -0.00219 -0.00984

Gd2 moved by 0.00209 0.00109 -0.01481; energy -225851.508769
Br1 -0.00098 -0.00079 0.00485
Br2 0.00048 -0.00006 0.00100
Br3 -0.00629 0.01051 -0.01132
Br4 0.00022 0.00009 0.00134
Br5 0.00037 0.00145 0.00121
Br6 0.00977 -0.01424 -0.01907
Br7 0.00047 -0.00020 0.00173
Br8 -0.00040 0.00016 -0.00030
Br9 -0.00277 0.00070 0.00686
Br10 -0.01005 0.00491 -0.00876
Br11 0.01266 0.00051 -0.00592
Br12 0.00034 0.00161 0.00250
Br13 0.00084 0.00013 0.00157
Br14 -0.00026 -0.00085 -0.00215
Br15 -0.00040 -0.00227 0.00075
Br16 0.00027 0.00186 0.00059
Br17 0.00012 -0.00108 -0.00190
Br18 -0.00007 0.00023 0.00124
Br19 -0.00135 -0.00224 -0.00010
Br20 -0.00150 0.00025 0.00311
Br21 0.00101 0.00291 -0.00343
Br22 0.00030 0.00162 -0.00115
Br23 -0.00060 -0.00116 0.00203
Br24 0.00095 -0.00030 0.00150
Br25 0.00006 0.00062 -0.00285
Br26 -0.00016 0.00001 -0.00036
Br27 0.00015 0.00063 0.00003
Br28 0.00062 0.00008 -0.00215
Br29 0.00045 0.00004 0.00139
Br30 0.00094 0.00047 0.00611
Br31 -0.00033 0.00033 0.00133
Br32 0.00022 -0.00051 -0.00032
Br33 0.00055 -0.00225 -0.00041
Br34 -0.00075 -0.00095 0.00349
Br35 0.00048 -0.00061 0.00120
Br36 -0.00837 -0.00337 -0.01033
Br37 0.00011 0.00259 -0.00001
Br38 -0.00161 -0.00461 0.00084
Br39 0.02020 0.00729 -0.01721
Br40 0.00002 -0.00040 0.00099
Br41 -0.00028 0.00212 -0.00052
Br42 -0.00221 0.00064 0.00559
Br43 0.00037 -0.00089 -0.00202
Br44 0.00339 -0.00054 -0.00622
Gd1 -0.00047 -0.01018 -0.00968
Gd2 -0.01918 -0.01075 0.08360
Gd3 0.00129 -0.00076 0.00326
Gd4 -0.00042 0.00029 -0.00461
Ho1 0.00314 0.00591 -0.01115
Ho2 0.00085 0.00238 0.00074
Ho3 -0.00102 0.00334 -0.00069
Ho4 -0.00124 -0.00736 -0.00821
Sc1 0.00071 0.00006 -0.00548
Sc2 0.00162 -0.00152 -0.00933
Sc3 0.00055 -0.00258 0.00216
Sc4 0.00145 0.00115 -0.00748
Sn1 -0.00031 -0.00305 -0.00083
Sn2 -0.00458 0.00486 0.01354
Sn3 0.00396 0.00854 -0.01173
Sn4 -0.00337 0.00524 0.01116

Gd3 moved by 0.01500 0.00001 -0.00001; energy -225851.508677
Br1 -0.00021 -0.00086 -0.00030
Br2 0.00024 -0.00003 0.00032
Br3 0.00053 0.00046 -0.00055
Br4 -0.00032 -0.00039 -0.00014
Br5 0.00003 0.00003 -0.00014
Br6 0.00064 0.00089 -0.00136
Br7 0.00008 0.00018 0.00029
Br8 0.00261 0.00026 0.00215
Br9 -0.00037 0.00021 0.00059
Br10 -0.00013 -0.00020 0.00065
Br11 0.00047 -0.00279 -0.00011
Br12 -0.00010 -0.00002 0.00048
Br13 0.00035 -0.00015 0.00055
Br14 0.01470 0.00419 0.00385
Br15 -0.00035 -0.00076 -0.00098
Br16 0.00117 -0.00095 0.00113
Br17 0.02095 0.00499 -0.00665
Br18 -0.00039 -0.00011 -0.00008
Br19 0.00017 -0.00081 -0.00069
Br20 0.00010 -0.00014 -0.00062
Br21 0.00111 -0.00033 0.00075
Br22 0.02168 -0.01895 -0.00348
Br23 0.00035 -0.00028 -0.00027
Br24 0.00068 0.00001 0.00047
Br25 0.00599 -0.00317 0.00030
Br26 0.00022 0.00099 -0.00122
Br27 0.00094 0.00151 0.00065
Br28 0.00963 -0.00693 -0.00547
Br29 0.00041 0.00006 0.00080
Br30 -0.00031 0.00001 -0.00062
Br31 0.00073 -0.00019 -0.00079
Br32 0.01045 -0.00208 0.00560
Br33 0.04694 0.01032 -0.00641
Br34 -0.00050 0.00006 0.00030
Br35 0.00030 -0.00030 0.00030
Br36 0.00017 -0.00133 -0.00022
Br37 -0.00013 0.00061 -0.00082
Br38 0.00042 -0.00054 0.00114
Br39 0.00045 -0.00264 -0.00164
Br40 -0.00006 -0.00024 0.00012
Br41 0.00081 -0.00054 0.00022
Br42 -0.00039 -0.00020 0.00052
Br43 0.00204 -0.00035 -0.00072
Br44 0.00003 0.00020 -0.00072
Gd1 0.00022 0.00197 -0.00028
Gd2 0.00095 0.00035 0.00002
Gd3 -0.09998 -0.00880 0.00394
Gd4 -0.00102 0.00004 -0.00134
Ho1 0.00068 0.00114 0.00119
Ho2 -0.00617 -0.00081 0.00877
Ho3 -0.00483 0.00382 -0.00114
Ho4 -0.00011 0.00061 0.00095
Sc1 0.00033 0.00083 -0.00106
Sc2 -0.00017 -0.00065 -0.00072
Sc3 -0.00323 0.00155 0.00413
Sc4 0.00030 0.00100 -0.00108
Sn1 -0.00803 -0.00279 -0.00882
Sn2 -0.01115 0.00608 0.00361
Sn3 -0.00049 0.00063 -0.00027
Sn4 -0.00941 0.01531 0.00492

Gd3 moved by -0.01500 -0.00001 0.00001; energy -225851.508667
Br1 -0.00014 -0.00057 0.00030
Br2 0.00021 -0.00039 0.00047
Br3 0.00050 0.00074 -0.00195
Br4 -0.00035 0.00030 -0.00048
Br5 -0.00013 0.00126 0.00042
Br6 -0.00073 -0.00029 0.00077
Br7 0.00018 0.00031 0.00042
Br8 -0.00297 0.00020 -0.00240
Br9 -0.00044 0.00040 0.00071
Br10 -0.00004 0.00012 0.00121
Br11 -0.00108 0.00180 0.00025
Br12 0.00007 0.00124 0.00007
Br13 0.00053 0.00037 0.00061
Br14 -0.01507 -0.00557 -0.00546
Br15 -0.00001 0.00144 0.00036
Br16 -0.00032 -0.00056 -0.00017
Br17 -0.02253 -0.00553 0.00803
Br18 -0.00027 0.00033 -0.00003
Br19 -0.00126 0.00128 -0.00067
Br20 -0.00129 0.00019 0.00194
Br21 -0.00082 0.00139 0.00012
Br22 -0.02287 0.02094 0.00212
Br23 -0.00123 -0.00157 0.00201
Br24 0.00073 0.00017 0.00054
Br25 -0.00544 0.00416 -0.00252
Br26 -0.00082 -0.00063 0.00026
Br27 -0.00028 0.00028 -0.00036
Br28 -0.00942 0.00705 0.00520
Br29 0.00016 -0.00026 0.00074
Br30 -0.00027 0.00051 -0.00094
Br31 0.00016 0.00005 -0.00036
Br32 -0.01001 0.00163 -0.00393
Br33 -0.04400 -0.01019 0.00613
Br34 -0.00066 -0.00004 0.00124
Br35 0.00037 -0.00062 0.00052
Br36 0.00007 -0.00014 -0.00197
Br37 -0.00089 -0.00041 -0.00017
Br38 -0.00068 -0.00085 0.00015
Br39 -0.00004 0.00142 0.00166
Br40 -0.00022 -0.00044 0.00009
Br41 -0.00148 0.00011 -0.00123
Br42 -0.00031 -0.00018 0.00016
Br43 -0.00095 0.00107 0.00159
Br44 -0.00111 0.00042 -0.00081
Gd1 -0.00070 -0.00034 -0.00169
Gd2 -0.00027 -0.00136 0.00109
Gd3 0.09954 0.00634 -0.00345
Gd4 -0.00047 0.00084 -0.00201
Ho1 0.00049 -0.00155 0.00216
Ho2 0.00659 -0.00130 -0.00575
Ho3 0.00389 -0.00399 -0.00094
Ho4 0.00063 -0.00005 0.00266
Sc1 0.00041 0.00050 -0.00156
Sc2 -0.00026 -0.00150 -0.00147
Sc3 0.00482 -0.00167 0.00012
Sc4 0.00038 0.00114 -0.00161
Sn1 0.00865 0.00049 0.00573
Sn2 0.01126 -0.00590 -0.00173
Sn3 0.00019 -0.00047 -0.00277
Sn4 0.00997 -0.01216 -0.00344

Gd3 moved by -0.00187 0.01488 0.00001; energy -225851.508389
Br1 -0.00025 -0.00159 0.00008
Br2 0.00043 0.00060 0.00051
Br3 0.00046 -0.00176 -0.00265
Br4 -0.00073 -0.00218 -0.00035
Br5 -0.00037 -0.00219 0.00025
Br6 -0.00165 -0.00430 0.00161
Br7 -0.00013 -0.00055 0.00024
Br8 -0.00055 0.00594 -0.00130
Br9 -0.00002 -0.00018 -0.00051
Br10 -0.00029 -0.00223 0.00092
Br11 -0.00077 -0.00540 -0.00018
Br12 -0.00013 0.00037 0.00172
Br13 0.00028 -0.00039 0.00060
Br14 0.00698 0.00688 0.00095
Br15 -0.00034 -0.00008 -0.00091
Br16 0.00051 -0.00133 0.00106
Br17 0.00937 0.00804 -0.00263
Br18 -0.00035 -0.00037 0.00008
Br19 -0.00173 -0.00061 -0.00229
Br20 -0.00009 0.00015 -0.00059
Br21 -0.00118 -0.00044 0.00429
Br22 -0.03222 0.03817 0.00413
Br23 -0.00047 0.00068 0.00163
Br24 0.00060 -0.00073 0.00052
Br25 -0.00957 0.01624 -0.00231
Br26 0.00074 0.00445 0.00013
Br27 0.00138 0.00529 -0.00049
Br28 -0.01660 0.02540 0.01239
Br29 0.00051 0.00072 0.00101
Br30 -0.00059 -0.00187 -0.00085
Br31 -0.00082 0.00087 0.00229
Br32 -0.00268 0.00945 -0.00111
Br33 0.01352 0.00738 -0.00210
Br34 -0.00079 -0.00048 -0.00042
Br35 0.00051 -0.00011 0.00055
Br36 -0.00024 -0.00283 -0.00097
Br37 -0.00104 -0.00161 0.00073
Br38 -0.00111 -0.00204 -0.00100
Br39 -0.00039 -0.00357 -0.00064
Br40 -0.00014 0.00003 0.00008
Br41 -0.00075 -0.00179 0.00100
Br42 -0.00063 -0.00046 0.00101
Br43 -0.00016 -0.00046 -0.00315
Br44 -0.00237 -0.00567 -0.00067
Gd1 0.00078 0.00510 -0.00423
Gd2 0.00110 0.01036 0.00101
Gd3 0.00535 -0.13646 -0.00300
Gd4 -0.00049 -0.00152 -0.00350
Ho1 0.00115 0.00382 0.00479
Ho2 -0.00190 -0.00461 0.01025
Ho3 0.00405 -0.00872 0.01033
Ho4 0.00117 0.00552 0.00033
Sc1 0.00040 0.00027 -0.00200
Sc2 -0.00014 0.00076 -0.00047
Sc3 0.00692 -0.00757 -0.01260
Sc4 0.00033 0.00174 -0.00106
Sn1 -0.00119 -0.00457 -0.01025
Sn2 0.01357 0.02279 -0.00334
Sn3 0.00086 0.00576 0.00026
Sn4 0.01190 0.02189 0.00078

Gd3 moved by 0.00187 -0.01488 -0.00001; energy -225851.508426
Br1 -0.00011 0.00017 -0.00009
Br2 0.00002 -0.00102 0.00028
Br3 0.00058 0.00296 0.00016
Br4 0.00006 0.00209 -0.00027
Br5 0.00028 0.00349 0.00003
Br6 0.00157 0.00492 -0.00222
Br7 0.00039 0.00104 0.00046
Br8 0.00016 -0.00549 0.00104
Br9 -0.00079 0.00080 0.00182
Br10 0.00012 0.00215 0.00094
Br11 0.00018 0.00441 0.00031
Br12 0.00010 0.00084 -0.00117
Br13 0.00060 0.00060 0.00056
Br14 -0.00703 -0.00785 -0.00211
Br15 -0.00002 0.00075 0.00029
Br16 0.00032 -0.00019 -0.00011
Br17 -0.01025 -0.00790 0.00339
Br18 -0.00031 0.00059 -0.00019
Br19 0.00065 0.00107 0.00095
Br20 -0.00109 -0.00011 0.00190
Br21 0.00149 0.00150 -0.00344
Br22 0.03280 -0.03817 -0.00574
Br23 -0.00041 -0.00252 0.00013
Br24 0.00081 0.00091 0.00049
Br25 0.00975 -0.01455 -0.00061
Br26 -0.00134 -0.00408 -0.00107
Br27 -0.00071 -0.00347 0.00077
Br28 0.01605 -0.02397 -0.01151
Br29 0.00006 -0.00092 0.00053
Br30 0.00001 0.00239 -0.00071
Br31 0.00169 -0.00100 -0.00342
Br32 0.00301 -0.00984 0.00260
Br33 -0.01335 -0.00863 0.00224
Br34 -0.00038 0.00050 0.00197
Br35 0.00016 -0.00081 0.00028
Br36 0.00048 0.00137 -0.00123
Br37 0.00001 0.00181 -0.00172
Br38 0.00084 0.00065 0.00228
Br39 0.00080 0.00241 0.00070
Br40 -0.00014 -0.00071 0.00013
Br41 0.00007 0.00137 -0.00201
Br42 -0.00008 0.00007 -0.00033
Br43 0.00122 0.00119 0.00402
Br44 0.00130 0.00627 -0.00087
Gd1 -0.00127 -0.00346 0.00228
Gd2 -0.00044 -0.01140 0.00011
Gd3 -0.00473 0.13449 0.00329
Gd4 -0.00099 0.00238 0.00012
Ho1 0.00002 -0.00424 -0.00146
Ho2 0.00231 0.00252 -0.00721
Ho3 -0.00493 0.00849 -0.01233
Ho4 -0.00065 -0.00496 0.00328
Sc1 0.00034 0.00106 -0.00063
Sc2 -0.00029 -0.00290 -0.00172
Sc3 -0.00526 0.00743 0.01674
Sc4 0.00035 0.00040 -0.00163
Sn1 0.00184 0.00232 0.00710
Sn2 -0.01371 -0.02287 0.00528
Sn3 -0.00116 -0.00561 -0.00331
Sn4 -0.01102 -0.01878 0.00062

Gd3 moved by -0.00209 -0.00109 0.01481; energy -225851.508775
Br1 -0.00001 -0.00051 -0.00131
Br2 -0.00007 -0.00006 -0.00061
Br3 0.00081 0.00042 0.00056
Br4 -0.00048 0.00025 -0.00045
Br5 0.00016 0.00085 0.00023
Br6 -0.00061 0.00017 0.00165
Br7 -0.00005 0.00015 -0.00025
Br8 -0.00157 0.00060 -0.00719
Br9 0.00037 -0.00006 -0.00132
Br10 -0.00013 0.00023 0.00198
Br11 -0.00083 0.00125 0.00060
Br12 0.00023 0.00150 -0.00237
Br13 0.00026 0.00018 -0.00015
Br14 0.00841 0.00226 0.00874
Br15 -0.00086 -0.00206 -0.00100
Br16 0.00197 0.00324 0.00013
Br17 -0.02049 -0.00782 0.01771
Br18 -0.00048 0.00022 -0.00094
Br19 -0.00048 -0.00216 -0.00068
Br20 0.00120 -0.00104 -0.00452
Br21 0.00033 0.00191 0.00300
Br22 -0.00455 0.00210 0.00495
Br23 0.00022 -0.00076 -0.00419
Br24 0.00049 0.00006 -0.00005
Br25 0.00644 -0.00830 0.00730
Br26 -0.00100 -0.00005 -0.00209
Br27 0.00009 0.00007 -0.00106
Br28 -0.00975 0.01494 0.01866
Br29 -0.00004 0.00042 -0.00070
Br30 -0.00004 0.00044 -0.00056
Br31 0.00285 -0.00030 -0.00691
Br32 0.01142 -0.00546 0.01328
Br33 -0.01258 -0.00157 0.00586
Br34 -0.00090 -0.00106 -0.00151
Br35 -0.00004 -0.00031 -0.00061
Br36 0.00044 -0.00030 0.00074
Br37 -0.00024 0.00304 -0.00169
Br38 0.00003 -0.00336 0.00047
Br39 -0.00029 0.00051 0.00216
Br40 -0.00043 -0.00049 -0.00107
Br41 0.00075 0.00237 -0.00102
Br42 0.00060 -0.00024 -0.00212
Br43 -0.00045 -0.00223 0.00413
Br44 -0.00148 -0.00001 -0.00024
Gd1 0.00031 -0.00273 -0.00105
Gd2 -0.00038 -0.00104 -0.00253
Gd3 0.01916 0.00689 -0.08433
Gd4 -0.00250 0.00090 0.00711
Ho1 0.00082 0.00232 0.00180
Ho2 0.00171 0.00674 0.01155
Ho3 -0.00017 0.01129 0.00766
Ho4 -0.00058 -0.00369 0.00242
Sc1 -0.00062 0.00072 0.00484
Sc2 -0.00053 -0.00101 0.00180
Sc3 -0.00165 -0.00655 0.01465
Sc4 -0.00003 0.00144 0.00295
Sn1 -0.00403 -0.00962 0.00872
Sn2 0.00371 -0.00383 -0.00938
Sn3 0.00050 0.00209 -0.00208
Sn4 0.00504 -0.00296 -0.01165

Gd3 moved by 0.00209 0.00109 -0.01481; energy -225851.508775
Br1 -0.00035 -0.00092 0.00131
Br2 0.00052 -0.00035 0.00140
Br3 0.00023 0.00078 -0.00308
Br4 -0.00019 -0.00034 -0.00018
Br5 -0.00026 0.00045 0.00005
Br6 0.00051 0.00040 -0.00220
Br7 0.00031 0.00034 0.00096
Br8 0.00119 -0.00013 0.00708
Br9 -0.00118 0.00067 0.00261
Br10 -0.00004 -0.00031 -0.00011
Br11 0.00022 -0.00224 -0.00047
Br12 -0.00026 -0.00027 0.00292
Br13 0.00063 0.00004 0.00131
Br14 -0.00865 -0.00353 -0.01013
Br15 0.00050 0.00276 0.00037
Br16 -0.00111 -0.00472 0.00084
Br17 0.01891 0.00737 -0.01658
Br18 -0.00017 0.00000 0.00083
Br19 -0.00061 0.00264 -0.00069
Br20 -0.00239 0.00109 0.00583
Br21 -0.00004 -0.00084 -0.00210
Br22 0.00312 0.00065 -0.00623
Br23 -0.00110 -0.00109 0.00594
Br24 0.00092 0.00011 0.00106
Br25 -0.00616 0.00989 -0.01000
Br26 0.00040 0.00041 0.00114
Br27 0.00057 0.00173 0.00136
Br28 0.00970 -0.01435 -0.01877
Br29 0.00061 -0.00061 0.00224
Br30 -0.00054 0.00007 -0.00101
Br31 -0.00196 0.00015 0.00578
Br32 -0.01041 0.00488 -0.01063
Br33 0.01279 0.00057 -0.00564
Br34 -0.00027 0.00107 0.00305
Br35 0.00071 -0.00062 0.00143
Br36 -0.00020 -0.00116 -0.00296
Br37 -0.00079 -0.00285 0.00070
Br38 -0.00029 0.00193 0.00082
Br39 0.00070 -0.00167 -0.00207
Br40 0.00015 -0.00019 0.00128
Br41 -0.00143 -0.00280 -0.00001
Br42 -0.00130 -0.00015 0.00278
Br43 0.00151 0.00293 -0.00321
Br44 0.00041 0.00062 -0.00130
Gd1 -0.00080 0.00433 -0.00096
Gd2 0.00105 0.00003 0.00364
Gd3 -0.01686 -0.00993 0.08351
Gd4 0.00102 -0.00002 -0.01046
Ho1 0.00034 -0.00273 0.00159
Ho2 -0.00140 -0.00894 -0.00850
Ho3 -0.00074 -0.01135 -0.00965
Ho4 0.00110 0.00427 0.00123
Sc1 0.00137 0.00060 -0.00746
Sc2 0.00010 -0.00115 -0.00399
Sc3 0.00324 0.00655 -0.01047
Sc4 0.00071 0.00072 -0.00562
Sn1 0.00459 0.00722 -0.01178
Sn2 -0.00352 0.00408 0.01118
Sn3 -0.00079 -0.00191 -0.00100
Sn4 -0.00429 0.00579 0.01301

Gd4 moved by 0.01500 0.00001 -0.00001; energy -225851.508715
Br1 -0.00015 -0.00102 0.00005
Br2 0.01348 -0.01361 0.00649
Br3 0.00050 0.00058 -0.00118
Br4 -0.00036 -0.00015 -0.00045
Br5 0.00005 0.00014 0.00007
Br6 -0.00004 0.00020 -0.00029
Br7 0.00069 -0.00153 0.00069
Br8 -0.00076 -0.00079 0.00093
Br9 -0.00031 0.00011 0.00043
Br10 -0.00017 -0.00021 0.00109
Br11 -0.00033 -0.00051 0.00012
Br12 0.00116 -0.00035 -0.00076
Br13 0.00099 -0.00149 0.00101
Br14 -0.00005 -0.00045 0.00003
Br15 -0.00045 0.00021 -0.00042
Br16 0.00120 -0.00039 -0.00035
Br17 -0.00019 0.00001 0.00091
Br18 -0.00017 -0.00147 0.00003
Br19 -0.00069 -0.00010 -0.00052
Br20 -0.00045 -0.00041 0.00193
Br21 0.00011 0.00063 0.00047
Br22 -0.00070 0.00140 -0.00037
Br23 0.01413 -0.00420 -0.01950
Br24 0.00076 -0.00177 0.00066
Br25 -0.00020 0.00037 0.00053
Br26 -0.00211 -0.00030 -0.00041
Br27 0.00194 0.00104 -0.00039
Br28 0.00035 -0.00001 0.00057
Br29 0.03223 0.01073 0.01291
Br30 -0.00034 0.00032 -0.00082
Br31 0.00540 -0.00187 -0.01535
Br32 0.00102 0.00043 0.00230
Br33 -0.00006 -0.00053 0.00038
Br34 0.00067 -0.00108 0.00191
Br35 0.03510 0.01190 0.01379
Br36 0.00012 -0.00070 -0.00098
Br37 -0.00153 0.00165 -0.00049
Br38 0.00038 -0.00113 0.00020
Br39 0.00024 -0.00061 0.00051
Br40 0.01384 -0.01443 0.00619
Br41 -0.00008 0.00127 0.00048
Br42 0.00146 -0.00076 -0.00149
Br43 0.00040 -0.00007 0.00129
Br44 -0.00057 0.00034 -0.00064
Gd1 -0.00007 0.00146 -0.00054
Gd2 0.00039 -0.00044 0.00023
Gd3 0.00034 -0.00108 -0.00163
Gd4 -0.09333 -0.00974 0.01418
Ho1 0.00084 0.00007 0.00180
Ho2 0.00188 -0.00051 0.00060
Ho3 -0.00426 0.00486 -0.00454
Ho4 0.00020 -0.00096 0.00296
Sc1 -0.01214 0.01233 -0.00718
Sc2 -0.00036 0.00127 -0.00108
Sc3 0.00702 -0.00186 -0.00664
Sc4 -0.01276 0.01406 -0.00734
Sn1 -0.00412 -0.00361 -0.00036
Sn2 0.00008 0.00003 0.00064
Sn3 -0.00049 0.00129 -0.00226
Sn4 0.00029 0.00139 -0.00041

Gd4 moved by -0.01500 -0.00001 0.00001; energy -225851.508738
Br1 -0.00020 -0.00041 -0.00005
Br2 -0.01321 0.01301 -0.00569
Br3 0.00053 0.00063 -0.00132
Br4 -0.00031 0.00006 -0.00017
Br5 -0.00015 0.00116 0.00021
Br6 -0.00005 0.00039 -0.00030
Br7 -0.00042 0.00201 0.00002
Br8 0.00037 0.00124 -0.00117
Br9 -0.00050 0.00050 0.00088
Br10 0.00001 0.00013 0.00078
Br11 -0.00027 -0.00048 0.00001
Br12 -0.00121 0.00159 0.00133
Br13 -0.00011 0.00172 0.00015
Br14 0.00017 -0.00050 -0.00099
Br15 0.00010 0.00048 -0.00019
Br16 -0.00035 -0.00111 0.00130
Br17 -0.00050 0.00012 -0.00031
Br18 -0.00048 0.00168 -0.00014
Br19 -0.00040 0.00058 -0.00084
Br20 -0.00074 0.00046 -0.00063
Br21 0.00019 0.00043 0.00041
Br22 -0.00062 0.00131 -0.00089
Br23 -0.01504 0.00235 0.02072
Br24 0.00065 0.00195 0.00035
Br25 0.00070 0.00054 -0.00261
Br26 0.00148 0.00067 -0.00055
Br27 -0.00128 0.00075 0.00071
Br28 -0.00019 -0.00004 -0.00092
Br29 -0.03317 -0.01216 -0.01205
Br30 -0.00025 0.00020 -0.00075
Br31 -0.00451 0.00179 0.01466
Br32 -0.00067 -0.00086 -0.00087
Br33 0.00012 -0.00061 -0.00021
Br34 -0.00183 0.00109 -0.00034
Br35 -0.03278 -0.01152 -0.01229
Br36 0.00012 -0.00077 -0.00124
Br37 0.00048 -0.00146 -0.00048
Br38 -0.00065 -0.00028 0.00108
Br39 0.00016 -0.00056 -0.00045
Br40 -0.01394 0.01395 -0.00600
Br41 -0.00059 -0.00169 -0.00150
Br42 -0.00214 0.00035 0.00214
Br43 0.00067 0.00079 -0.00039
Br44 -0.00050 0.00027 -0.00090
Gd1 -0.00041 0.00016 -0.00144
Gd2 0.00029 -0.00059 0.00088
Gd3 0.00089 -0.00152 0.00200
Gd4 0.09168 0.01049 -0.01744
Ho1 0.00033 -0.00049 0.00156
Ho2 -0.00145 -0.00161 0.00241
Ho3 0.00336 -0.00502 0.00252
Ho4 0.00032 0.00153 0.00069
Sc1 0.01298 -0.01108 0.00460
Sc2 -0.00006 -0.00342 -0.00111
Sc3 -0.00533 0.00174 0.01076
Sc4 0.01335 -0.01183 0.00461
Sn1 0.00477 0.00131 -0.00278
Sn2 0.00000 0.00014 0.00124
Sn3 0.00019 -0.00112 -0.00080
Sn4 0.00042 0.00157 0.00181

Gd4 moved by -0.00187 0.01488 0.00001; energy -225851.508442
Br1 -0.00029 -0.00282 0.00026
Br2 -0.02271 0.03457 -0.01186
Br3 0.00048 -0.00015 -0.00102
Br4 -0.00056 -0.00206 -0.00054
Br5 -0.00017 -0.00173 -0.00015
Br6 -0.00008 -0.00032 -0.00099
Br7 -0.00150 -0.00647 0.00074
Br8 0.00032 0.00263 -0.00048
Br9 -0.00032 -0.00089 0.00042
Br10 -0.00043 -0.00140 0.00086
Br11 -0.00043 -0.00125 -0.00001
Br12 -0.00091 -0.00177 -0.00549
Br13 -0.00125 -0.00684 0.00068
Br14 0.00005 0.00013 0.00056
Br15 0.00051 -0.00131 0.00088
Br16 0.00110 -0.00116 -0.00049
Br17 -0.00044 0.00064 -0.00096
Br18 -0.00214 -0.00645 -0.00033
Br19 -0.00069 -0.00067 -0.00015
Br20 -0.00337 0.00021 0.00708
Br21 0.00006 0.00057 -0.00059
Br22 -0.00069 0.00174 -0.00069
Br23 -0.00428 0.00519 0.00366
Br24 -0.00099 -0.00714 0.00072
Br25 0.00050 0.00125 -0.00183
Br26 0.00113 0.00297 -0.00030
Br27 0.00031 0.00433 0.00084
Br28 0.00007 0.00058 0.00014
Br29 0.01413 0.01126 0.00597
Br30 -0.00055 -0.00155 -0.00121
Br31 -0.00333 0.00132 0.00772
Br32 0.00038 0.00110 0.00009
Br33 0.00019 0.00019 0.00002
Br34 -0.00184 0.00042 0.00654
Br35 0.01530 0.01149 0.00619
Br36 0.00012 -0.00136 -0.00233
Br37 -0.00103 0.00082 -0.00134
Br38 -0.00144 -0.00151 0.00249
Br39 0.00006 -0.00105 0.00083
Br40 -0.02385 0.03626 -0.01243
Br41 -0.00021 0.00026 -0.00116
Br42 0.00158 -0.00173 -0.00581
Br43 0.00070 0.00019 0.00114
Br44 -0.00046 -0.00008 -0.00087
Gd1 0.00126 0.00545 0.00249
Gd2 0.00075 0.00147 0.00095
Gd3 0.00025 -0.00333 0.00067
Gd4 0.00086 -0.13183 -0.00806
Ho1 0.00067 0.00470 0.00106
Ho2 0.00057 -0.00457 -0.00569
Ho3 0.00110 -0.00781 -0.00692
Ho4 -0.00100 0.00300 0.00745
Sc1 0.01526 0.02589 0.00284
Sc2 0.00223 0.01329 -0.00125
Sc3 -0.00187 -0.00330 0.00699
Sc4 0.01539 0.02720 0.00060
Sn1 0.00023 -0.00533 0.00345
Sn2 0.00012 0.00061 0.00171
Sn3 0.00090 0.00517 -0.00350
Sn4 0.00027 0.00096 0.00042

Gd4 moved by 0.00187 -0.01488 -0.00001; energy -225851.508425
Br1 -0.00006 0.00139 -0.00025
Br2 0.02432 -0.03796 0.01350
Br3 0.00055 0.00135 -0.00149
Br4 -0.00011 0.00197 -0.00008
Br5 0.00007 0.00303 0.00043
Br6 -0.00002 0.00091 0.00041
Br7 0.00176 0.00695 -0.00003
Br8 -0.00071 -0.00219 0.00025
Br9 -0.00049 0.00151 0.00088
Br10 0.00027 0.00132 0.00101
Br11 -0.00017 0.00026 0.00014
Br12 0.00090 0.00299 0.00608
Br13 0.00214 0.00707 0.00048
Br14 0.00007 -0.00108 -0.00152
Br15 -0.00088 0.00200 -0.00151
Br16 -0.00026 -0.00036 0.00144
Br17 -0.00025 -0.00051 0.00155
Br18 0.00149 0.00669 0.00022
Br19 -0.00040 0.00114 -0.00122
Br20 0.00220 -0.00016 -0.00579
Br21 0.00023 0.00048 0.00147
Br22 -0.00063 0.00096 -0.00057
Br23 0.00319 -0.00696 -0.00158
Br24 0.00240 0.00730 0.00029
Br25 -0.00001 -0.00034 -0.00024
Br26 -0.00175 -0.00263 -0.00066
Br27 0.00035 -0.00252 -0.00053
Br28 0.00009 -0.00063 -0.00049
Br29 -0.01388 -0.01160 -0.00454
Br30 -0.00003 0.00207 -0.00036
Br31 0.00431 -0.00161 -0.00905
Br32 -0.00003 -0.00154 0.00133
Br33 -0.00013 -0.00132 0.00014
Br34 0.00066 -0.00039 -0.00497
Br35 -0.01428 -0.01226 -0.00526
Br36 0.00012 -0.00010 0.00012
Br37 0.00000 -0.00061 0.00036
Br38 0.00116 0.00010 -0.00119
Br39 0.00035 -0.00012 -0.00076
Br40 0.02241 -0.03415 0.01170
Br41 -0.00047 -0.00066 0.00015
Br42 -0.00228 0.00134 0.00644
Br43 0.00038 0.00054 -0.00023
Br44 -0.00060 0.00069 -0.00067
Gd1 -0.00175 -0.00382 -0.00450
Gd2 -0.00008 -0.00250 0.00016
Gd3 0.00097 0.00073 -0.00030
Gd4 -0.00236 0.13296 0.00469
Ho1 0.00050 -0.00512 0.00231
Ho2 -0.00014 0.00249 0.00872
Ho3 -0.00199 0.00758 0.00489
Ho4 0.00151 -0.00245 -0.00379
Sc1 -0.01468 -0.02479 -0.00551
Sc2 -0.00266 -0.01545 -0.00094
Sc3 0.00357 0.00315 -0.00292
Sc4 -0.01452 -0.02480 -0.00326
Sn1 0.00042 0.00306 -0.00655
Sn2 -0.00004 -0.00044 0.00018
Sn3 -0.00120 -0.00501 0.00042
Sn4 0.00044 0.00200 0.00098

Gd4 moved by -0.00209 -0.00109 0.01481; energy -225851.508429
Br1 -0.00040 -0.00072 0.00132
Br2 0.00754 -0.00912 0.00696
Br3 0.00047 0.00061 -0.00275
Br4 -0.00027 -0.00089 -0.00027
Br5 -0.00024 0.00080 0.00020
Br6 0.00008 -0.00001 -0.00146
Br7 0.00068 0.00086 0.00132
Br8 0.00046 0.00356 -0.00307
Br9 -0.00107 0.00066 0.00236
Br10 0.00009 -0.00011 -0.00011
Br11 -0.00019 -0.00113 -0.00049
Br12 -0.00021 0.00067 0.00294
Br13 0.00103 0.00059 0.00146
Br14 0.00021 -0.00022 -0.00395
Br15 0.00007 0.00184 -0.00052
Br16 -0.00032 -0.00384 0.00083
Br17 -0.00051 0.00021 -0.00432
Br18 0.00002 0.00058 0.00095
Br19 -0.00068 0.00166 -0.00126
Br20 -0.00156 0.00102 0.00398
Br21 0.00023 -0.00119 -0.00176
Br22 -0.00044 0.00149 -0.00174
Br23 -0.03008 0.00585 0.04463
Br24 0.00113 0.00071 0.00137
Br25 0.00140 0.00095 -0.00789
Br26 0.00071 0.00324 -0.00282
Br27 0.00030 0.00028 -0.00220
Br28 -0.00002 0.00032 -0.00383
Br29 0.00788 0.00143 0.00744
Br30 -0.00059 -0.00050 -0.00110
Br31 -0.01678 0.00552 0.03752
Br32 -0.00088 -0.00078 -0.00368
Br33 0.00044 -0.00047 -0.00119
Br34 -0.00038 0.00269 0.00443
Br35 0.00718 -0.00023 0.00606
Br36 0.00002 -0.00133 -0.00345
Br37 0.00000 -0.00426 -0.00178
Br38 -0.00015 0.00185 0.00070
Br39 0.00035 -0.00063 -0.00153
Br40 0.00746 -0.01045 0.00778
Br41 -0.00156 -0.00387 -0.00312
Br42 -0.00168 -0.00032 0.00460
Br43 0.00123 0.00207 -0.00269
Br44 -0.00019 0.00021 -0.00143
Gd1 -0.00092 0.00342 -0.00129
Gd2 0.00066 0.00016 0.00363
Gd3 0.00102 -0.00295 0.00912
Gd4 0.02837 0.00706 -0.12771
Ho1 0.00067 -0.00115 0.00216
Ho2 -0.00079 -0.00847 0.00457
Ho3 0.00137 -0.01460 0.01175
Ho4 0.00158 0.00638 0.00263
Sc1 -0.00461 0.00054 -0.01136
Sc2 -0.00034 -0.00255 -0.00409
Sc3 -0.00832 0.00469 0.02778
Sc4 -0.00484 0.00015 -0.01286
Sn1 0.00597 0.00811 0.00662
Sn2 -0.00010 0.00076 0.00467
Sn3 -0.00083 -0.00243 -0.00015
Sn4 0.00032 0.00129 0.00606

Gd4 moved by 0.00209 0.00109 -0.01481; energy -225851.508476
Br1 0.00004 -0.00071 -0.00134
Br2 -0.00713 0.00876 -0.00629
Br3 0.00056 0.00059 0.00024
Br4 -0.00040 0.00080 -0.00035
Br5 0.00015 0.00050 0.00008
Br6 -0.00017 0.00060 0.00087
Br7 -0.00041 -0.00035 -0.00061
Br8 -0.00084 -0.00308 0.00282
Br9 0.00025 -0.00004 -0.00103
Br10 -0.00026 0.00003 0.00197
Br11 -0.00041 0.00015 0.00063
Br12 0.00018 0.00054 -0.00242
Br13 -0.00015 -0.00040 -0.00029
Br14 -0.00009 -0.00072 0.00299
Br15 -0.00042 -0.00114 -0.00009
Br16 0.00117 0.00237 0.00011
Br17 -0.00017 -0.00007 0.00493
Br18 -0.00068 -0.00038 -0.00107
Br19 -0.00041 -0.00118 -0.00009
Br20 0.00035 -0.00095 -0.00261
Br21 0.00007 0.00226 0.00263
Br22 -0.00088 0.00122 0.00048
Br23 0.03110 -0.00792 -0.04636
Br24 0.00028 -0.00052 -0.00036
Br25 -0.00091 -0.00004 0.00582
Br26 -0.00132 -0.00287 0.00184
Br27 0.00037 0.00153 0.00254
Br28 0.00017 -0.00037 0.00349
Br29 -0.00713 -0.00153 -0.00573
Br30 0.00001 0.00102 -0.00047
Br31 0.01598 -0.00506 -0.03523
Br32 0.00123 0.00035 0.00510
Br33 -0.00038 -0.00068 0.00135
Br34 -0.00078 -0.00270 -0.00293
Br35 -0.00675 -0.00084 -0.00539
Br36 0.00022 -0.00013 0.00123
Br37 -0.00103 0.00443 0.00079
Br38 -0.00011 -0.00327 0.00057
Br39 0.00006 -0.00054 0.00158
Br40 -0.00772 0.00975 -0.00743
Br41 0.00089 0.00343 0.00209
Br42 0.00095 -0.00007 -0.00389
Br43 -0.00016 -0.00136 0.00359
Br44 -0.00088 0.00040 -0.00011
Gd1 0.00044 -0.00181 -0.00067
Gd2 0.00001 -0.00118 -0.00251
Gd3 0.00021 0.00035 -0.00875
Gd4 -0.02997 -0.00658 0.12440
Ho1 0.00050 0.00073 0.00117
Ho2 0.00121 0.00630 -0.00159
Ho3 -0.00227 0.01455 -0.01386
Ho4 -0.00105 -0.00578 0.00098
Sc1 0.00540 0.00092 0.00872
Sc2 -0.00009 0.00041 0.00190
Sc3 0.00993 -0.00477 -0.02351
Sc4 0.00549 0.00188 0.01020
Sn1 -0.00539 -0.01049 -0.00977
Sn2 0.00018 -0.00061 -0.00279
Sn3 0.00053 0.00261 -0.00289
Sn4 0.00040 0.00168 -0.00466

Ho1 moved by 0.01500 0.00001 -0.00001; energy -225851.508609
Br1 -0.00061 -0.00079 0.00147
Br2 -0.00015 -0.00027 0.00021
Br3 0.01524 -0.00329 -0.01980
Br4 0.03790 0.01209 0.01468
Br5 -0.00012 0.00067 0.00039
Br6 0.00072 0.00085 0.00109
Br7 0.00032 0.00177 0.00119
Br8 0.00007 -0.00087 0.00005
Br9 0.00403 -0.00099 -0.01225
Br10 0.00016 -0.00002 0.00161
Br11 0.00123 -0.00044 -0.00038
Br12 -0.00017 0.00062 0.00065
Br13 -0.00114 -0.00025 0.00076
Br14 0.00118 -0.00133 -0.00133
Br15 0.01641 -0.01568 0.00733
Br16 0.00040 -0.00071 0.00070
Br17 -0.00038 0.00018 0.00034
Br18 -0.00097 -0.00090 0.00088
Br19 0.03861 0.01345 0.01450
Br20 -0.00066 -0.00037 0.00203
Br21 0.00030 0.00045 0.00109
Br22 0.00018 0.00165 -0.00146
Br23 -0.00044 -0.00092 0.00089
Br24 -0.00022 0.00146 0.00044
Br25 0.00026 0.00025 -0.00097
Br26 0.00031 -0.00158 -0.00001
Br27 0.00031 0.00090 0.00020
Br28 0.00002 -0.00014 -0.00006
Br29 0.00012 -0.00042 0.00094
Br30 0.01591 -0.01597 0.00685
Br31 0.00051 -0.00019 -0.00072
Br32 0.00019 -0.00031 0.00071
Br33 0.00012 -0.00097 0.00004
Br34 -0.00061 0.00005 0.00088
Br35 0.00034 -0.00057 0.00028
Br36 0.00125 -0.00183 0.00004
Br37 -0.00036 -0.00122 -0.00029
Br38 -0.00016 -0.00067 0.00074
Br39 0.00007 -0.00096 0.00076
Br40 -0.00019 -0.00025 0.00008
Br41 0.00020 -0.00209 -0.00002
Br42 0.00125 -0.00069 -0.00122
Br43 0.00058 0.00035 0.00082
Br44 0.00002 -0.00004 -0.00131
Gd1 -0.00045 0.00105 -0.00260
Gd2 -0.00334 0.00435 -0.00224
Gd3 0.00070 -0.00072 0.00049
Gd4 -0.00049 0.00056 -0.00155
Ho1 -0.10874 -0.00958 0.00498
Ho2 -0.01216 0.01166 -0.00468
Ho3 -0.00042 -0.00004 -0.00125
Ho4 -0.01213 0.01391 -0.00422
Sc1 0.00210 0.00105 -0.00201
Sc2 0.00599 -0.00294 -0.00944
Sc3 0.00077 0.00154 0.00216
Sc4 0.00048 0.00010 -0.00025
Sn1 0.00035 -0.00124 -0.00182
Sn2 -0.00441 -0.00214 0.00195
Sn3 -0.00023 0.00003 -0.00248
Sn4 -0.00002 0.00241 0.00013

Ho1 moved by -0.01500 -0.00001 0.00001; energy -225851.508590
Br1 0.00026 -0.00064 -0.00149
Br2 0.00059 -0.00015 0.00058
Br3 -0.01418 0.00452 0.01779
Br4 -0.04063 -0.01366 -0.01621
Br5 0.00002 0.00063 -0.00011
Br6 -0.00081 -0.00026 -0.00166
Br7 -0.00006 -0.00129 -0.00049
Br8 -0.00046 0.00133 -0.00029
Br9 -0.00484 0.00156 0.01315
Br10 -0.00033 -0.00006 0.00026
Br11 -0.00182 -0.00054 0.00050
Br12 0.00013 0.00060 -0.00009
Br13 0.00205 0.00047 0.00042
Br14 -0.00105 0.00037 0.00036
Br15 -0.01665 0.01671 -0.00803
Br16 0.00045 -0.00078 0.00025
Br17 -0.00031 -0.00005 0.00026
Br18 0.00032 0.00112 -0.00099
Br19 -0.03777 -0.01155 -0.01498
Br20 -0.00053 0.00041 -0.00069
Br21 -0.00001 0.00061 -0.00022
Br22 -0.00149 0.00105 0.00020
Br23 -0.00043 -0.00092 0.00084
Br24 0.00164 -0.00129 0.00057
Br25 0.00024 0.00066 -0.00111
Br26 -0.00091 0.00193 -0.00094
Br27 0.00035 0.00090 0.00010
Br28 0.00014 0.00009 -0.00029
Br29 0.00045 0.00022 0.00060
Br30 -0.01660 0.01617 -0.00833
Br31 0.00038 0.00005 -0.00042
Br32 0.00017 -0.00013 0.00073
Br33 -0.00006 -0.00017 0.00012
Br34 -0.00056 -0.00003 0.00066
Br35 0.00033 -0.00035 0.00054
Br36 -0.00101 0.00037 -0.00229
Br37 -0.00068 0.00140 -0.00069
Br38 -0.00011 -0.00074 0.00054
Br39 0.00033 -0.00021 -0.00070
Br40 -0.00009 -0.00043 0.00013
Br41 -0.00088 0.00169 -0.00101
Br42 -0.00198 0.00032 0.00192
Br43 0.00049 0.00037 0.00008
Br44 -0.00109 0.00065 -0.00023
Gd1 -0.00004 0.00057 0.00062
Gd2 0.00400 -0.00536 0.00334
Gd3 0.00052 -0.00188 -0.00011
Gd4 -0.00100 0.00031 -0.00181
Ho1 0.11006 0.00921 -0.00170
Ho2 0.01250 -0.01372 0.00763
Ho3 -0.00050 -0.00011 -0.00078
Ho4 0.01275 -0.01340 0.00790
Sc1 -0.00135 0.00027 -0.00064
Sc2 -0.00645 0.00080 0.00729
Sc3 0.00088 -0.00166 0.00200
Sc4 0.00021 0.00206 -0.00245
Sn1 0.00027 -0.00107 -0.00130
Sn2 0.00447 0.00230 -0.00005
Sn3 -0.00007 0.00014 -0.00058
Sn4 0.00074 0.00056 0.00128

Ho1 moved by -0.00187 0.01488 0.00001; energy -225851.508318
Br1 0.00009 0.00008 -0.00070
Br2 0.00092 -0.00165 0.00158
Br3 -0.00408 0.00800 0.00253
Br4 0.01462 0.01269 0.00542
Br5 0.00010 0.00139 0.00011
Br6 0.00012 0.00151 -0.00082
Br7 0.00028 0.00073 -0.00024
Br8 -0.00169 -0.00633 -0.00051
Br9 -0.00351 0.00201 0.00711
Br10 -0.00007 0.00052 0.00121
Br11 -0.00022 0.00282 0.00061
Br12 0.00000 0.00116 0.00129
Br13 0.00174 0.00297 0.00055
Br14 -0.00092 -0.00271 -0.00567
Br15 -0.02692 0.04241 -0.01509
Br16 0.00037 -0.00042 0.00044
Br17 -0.00041 0.00007 -0.00054
Br18 0.00033 0.00240 -0.00034
Br19 0.01410 0.01269 0.00474
Br20 -0.00319 0.00032 0.00718
Br21 0.00006 0.00103 -0.00064
Br22 -0.00005 0.00099 -0.00146
Br23 -0.00048 -0.00161 0.00106
Br24 0.00023 0.00063 -0.00025
Br25 0.00020 -0.00137 -0.00084
Br26 -0.00184 -0.00594 -0.00052
Br27 0.00021 0.00018 0.00008
Br28 -0.00024 -0.00124 -0.00023
Br29 0.00015 -0.00105 0.00136
Br30 -0.02451 0.03689 -0.01368
Br31 0.00055 -0.00114 -0.00077
Br32 0.00014 -0.00080 0.00013
Br33 -0.00007 -0.00264 -0.00017
Br34 -0.00057 -0.00054 -0.00038
Br35 0.00017 -0.00241 0.00022
Br36 -0.00077 -0.00049 0.00410
Br37 -0.00200 -0.00679 -0.00011
Br38 -0.00007 -0.00103 0.00053
Br39 0.00035 -0.00074 0.00058
Br40 -0.00050 -0.00211 -0.00035
Br41 -0.00192 -0.00607 -0.00013
Br42 0.00160 -0.00164 -0.00559
Br43 0.00038 -0.00005 0.00111
Br44 -0.00186 -0.00053 0.00105
Gd1 -0.00057 -0.00105 -0.00069
Gd2 0.00212 -0.00823 -0.00551
Gd3 0.00194 0.00282 0.00320
Gd4 -0.00050 0.00537 -0.00225
Ho1 0.00506 -0.14720 -0.00082
Ho2 0.01545 0.02614 0.00496
Ho3 -0.00007 0.00175 -0.00063
Ho4 0.01477 0.02762 0.00469
Sc1 0.00084 -0.00284 -0.00801
Sc2 -0.00309 -0.00411 0.00383
Sc3 0.00237 0.01246 0.00178
Sc4 -0.00080 0.00353 0.00381
Sn1 0.00041 -0.00057 -0.00099
Sn2 0.00011 -0.00343 0.00538
Sn3 -0.00024 -0.00050 -0.00174
Sn4 0.00142 0.00607 -0.00098

Ho1 moved by 0.00187 -0.01488 -0.00001; energy -225851.508328
Br1 -0.00044 -0.00151 0.00069
Br2 -0.00047 0.00124 -0.00079
Br3 0.00532 -0.00691 -0.00539
Br4 -0.01558 -0.01284 -0.00613
Br5 -0.00019 -0.00009 0.00017
Br6 -0.00021 -0.00091 0.00025
Br7 -0.00002 -0.00026 0.00095
Br8 0.00129 0.00677 0.00027
Br9 0.00259 -0.00126 -0.00558
Br10 -0.00009 -0.00061 0.00066
Br11 -0.00038 -0.00382 -0.00049
Br12 -0.00003 0.00006 -0.00073
Br13 -0.00084 -0.00273 0.00062
Br14 0.00102 0.00175 0.00468
Br15 0.02510 -0.03851 0.01345
Br16 0.00047 -0.00107 0.00051
Br17 -0.00027 0.00007 0.00114
Br18 -0.00097 -0.00217 0.00022
Br19 -0.01492 -0.01216 -0.00601
Br20 0.00199 -0.00027 -0.00583
Br21 0.00024 0.00003 0.00152
Br22 -0.00126 0.00174 0.00019
Br23 -0.00040 -0.00023 0.00068
Br24 0.00118 -0.00047 0.00126
Br25 0.00030 0.00228 -0.00125
Br26 0.00123 0.00630 -0.00044
Br27 0.00045 0.00163 0.00022
Br28 0.00040 0.00120 -0.00013
Br29 0.00042 0.00086 0.00019
Br30 0.02532 -0.03932 0.01321
Br31 0.00033 0.00100 -0.00036
Br32 0.00022 0.00037 0.00130
Br33 0.00013 0.00150 0.00033
Br34 -0.00060 0.00056 0.00192
Br35 0.00050 0.00148 0.00060
Br36 0.00102 -0.00098 -0.00634
Br37 0.00097 0.00699 -0.00087
Br38 -0.00020 -0.00038 0.00074
Br39 0.00005 -0.00043 -0.00053
Br40 0.00022 0.00143 0.00057
Br41 0.00125 0.00565 -0.00089
Br42 -0.00231 0.00126 0.00630
Br43 0.00069 0.00077 -0.00022
Br44 0.00079 0.00114 -0.00260
Gd1 0.00009 0.00268 -0.00129
Gd2 -0.00147 0.00728 0.00664
Gd3 -0.00071 -0.00543 -0.00280
Gd4 -0.00099 -0.00449 -0.00113
Ho1 -0.00383 0.14647 0.00418
Ho2 -0.01483 -0.02796 -0.00192
Ho3 -0.00084 -0.00190 -0.00140
Ho4 -0.01445 -0.02737 -0.00109
Sc1 -0.00010 0.00413 0.00535
Sc2 0.00262 0.00198 -0.00593
Sc3 -0.00072 -0.01258 0.00239
Sc4 0.00150 -0.00135 -0.00652
Sn1 0.00020 -0.00175 -0.00213
Sn2 -0.00005 0.00357 -0.00352
Sn3 -0.00005 0.00068 -0.00132
Sn4 -0.00071 -0.00310 0.00240

Ho1 moved by -0.00209 -0.00109 0.01481; energy -225851.508500
Br1 0.00103 -0.00026 -0.00669
Br2 0.00052 0.00125 0.00016
Br3 -0.02935 0.00902 0.04505
Br4 0.00876 0.00118 0.00671
Br5 0.00032 0.00074 -0.00108
Br6 -0.00100 -0.00025 -0.00450
Br7 -0.00096 -0.00350 -0.00195
Br8 0.00015 0.00083 0.00091
Br9 -0.01337 0.00380 0.03092
Br10 -0.00019 0.00024 -0.00277
Br11 -0.00031 -0.00121 -0.00175
Br12 0.00031 0.00079 -0.00334
Br13 0.00167 0.00348 -0.00143
Br14 -0.00019 -0.00066 0.00182
Br15 0.00809 -0.01032 0.00731
Br16 0.00063 -0.00061 -0.00062
Br17 -0.00026 -0.00159 -0.00203
Br18 0.00048 0.00327 -0.00281
Br19 0.00773 0.00155 0.00669
Br20 -0.00125 0.00102 0.00311
Br21 -0.00004 0.00072 -0.00440
Br22 -0.00140 -0.00168 -0.00030
Br23 -0.00051 -0.00092 -0.00067
Br24 0.00078 -0.00421 -0.00080
Br25 -0.00002 0.00041 0.00035
Br26 0.00034 0.00053 0.00047
Br27 0.00045 0.00030 -0.00048
Br28 0.00027 -0.00008 -0.00129
Br29 0.00015 0.00138 0.00013
Br30 0.00841 -0.01111 0.00822
Br31 -0.00025 0.00028 0.00123
Br32 0.00030 -0.00050 -0.00052
Br33 -0.00017 -0.00042 0.00013
Br34 -0.00059 -0.00064 -0.00182
Br35 0.00042 -0.00140 0.00041
Br36 0.00050 0.00213 0.00189
Br37 -0.00010 0.00082 0.00033
Br38 0.00016 -0.00077 -0.00001
Br39 0.00087 0.00107 -0.00320
Br40 -0.00050 -0.00112 -0.00019
Br41 0.00025 0.00021 0.00050
Br42 -0.00148 -0.00048 0.00384
Br43 0.00067 0.00036 -0.00123
Br44 -0.00057 0.00289 -0.00077
Gd1 0.00014 -0.00072 0.00789
Gd2 0.00222 -0.01454 0.01347
Gd3 0.00002 0.00137 0.00017
Gd4 -0.00068 -0.00055 -0.00118
Ho1 0.01983 0.00998 -0.12236
Ho2 -0.00467 -0.00176 -0.00891
Ho3 -0.00011 0.00054 0.00223
Ho4 -0.00467 -0.00064 -0.01018
Sc1 -0.00071 -0.00601 0.00209
Sc2 -0.00996 0.00373 0.02466
Sc3 0.00081 -0.00150 -0.00102
Sc4 0.00153 0.00664 -0.00018
Sn1 0.00020 -0.00046 0.00237
Sn2 0.00570 0.00869 0.00928
Sn3 -0.00005 -0.00021 0.00392
Sn4 -0.00033 -0.00109 0.00222

Ho1 moved by 0.00209 0.00109 -0.01481; energy -225851.508454
Br1 -0.00138 -0.00116 0.00667
Br2 -0.00008 -0.00166 0.00062
Br3 0.02849 -0.00746 -0.04392
Br4 -0.00919 -0.00113 -0.00713
Br5 -0.00041 0.00056 0.00136
Br6 0.00091 0.00084 0.00393
Br7 0.00122 0.00402 0.00267
Br8 -0.00053 -0.00035 -0.00115
Br9 0.01419 -0.00372 -0.03303
Br10 0.00002 -0.00032 0.00462
Br11 -0.00030 0.00022 0.00186
Br12 -0.00034 0.00042 0.00389
Br13 -0.00078 -0.00327 0.00262
Br14 0.00030 -0.00028 -0.00276
Br15 -0.00841 0.01095 -0.00779
Br16 0.00021 -0.00089 0.00157
Br17 -0.00042 0.00171 0.00263
Br18 -0.00114 -0.00306 0.00272
Br19 -0.00904 -0.00119 -0.00824
Br20 0.00007 -0.00098 -0.00183
Br21 0.00034 0.00034 0.00527
Br22 0.00007 0.00437 -0.00095
Br23 -0.00036 -0.00093 0.00239
Br24 0.00063 0.00440 0.00183
Br25 0.00052 0.00050 -0.00242
Br26 -0.00094 -0.00015 -0.00142
Br27 0.00021 0.00150 0.00078
Br28 -0.00011 0.00003 0.00094
Br29 0.00042 -0.00158 0.00141
Br30 -0.00899 0.01162 -0.00994
Br31 0.00114 -0.00042 -0.00238
Br32 0.00006 0.00006 0.00196
Br33 0.00022 -0.00072 0.00004
Br34 -0.00058 0.00066 0.00337
Br35 0.00025 0.00048 0.00041
Br36 -0.00026 -0.00356 -0.00407
Br37 -0.00094 -0.00066 -0.00130
Br38 -0.00043 -0.00063 0.00129
Br39 -0.00046 -0.00223 0.00326
Br40 0.00022 0.00044 0.00040
Br41 -0.00093 -0.00065 -0.00151
Br42 0.00079 0.00010 -0.00319
Br43 0.00040 0.00037 0.00213
Br44 -0.00050 -0.00227 -0.00076
Gd1 -0.00063 0.00234 -0.00987
Gd2 -0.00155 0.01343 -0.01228
Gd3 0.00120 -0.00396 0.00018
Gd4 -0.00081 0.00142 -0.00216
Ho1 -0.01850 -0.01016 0.12546
Ho2 0.00505 -0.00049 0.01193
Ho3 -0.00081 -0.00070 -0.00427
Ho4 0.00523 0.00134 0.01379
Sc1 0.00146 0.00738 -0.00470
Sc2 0.00957 -0.00592 -0.02697
Sc3 0.00084 0.00137 0.00519
Sc4 -0.00085 -0.00451 -0.00249
Sn1 0.00042 -0.00184 -0.00549
Sn2 -0.00559 -0.00847 -0.00737
Sn3 -0.00024 0.00037 -0.00698
Sn4 0.00105 0.00405 -0.00083

Ho2 moved by 0.01500 0.00001 -0.00001; energy -225851.508612
Br1 -0.00020 -0.00059 0.00003
Br2 -0.00130 -0.00058 0.00046
Br3 0.00132 -0.00041 0.00023
Br4 -0.00022 -0.00148 -0.00012
Br5 -0.00007 0.00072 0.00031
Br6 -0.00013 0.00015 0.00010
Br7 0.00008 0.00032 0.00032
Br8 0.04067 0.01384 0.01359
Br9 0.00102 -0.00019 -0.00095
Br10 -0.00005 -0.00005 0.00109
Br11 0.00023 -0.00114 -0.00034
Br12 -0.00033 0.00085 0.00178
Br13 -0.00044 0.00149 0.00057
Br14 0.01457 -0.00275 -0.01712
Br15 0.04064 0.01306 0.01291
Br16 0.00034 -0.00086 0.00069
Br17 0.00002 -0.00037 0.00178
Br18 -0.00015 0.00150 0.00075
Br19 0.01443 -0.01538 0.00767
Br20 0.00433 -0.00198 -0.01349
Br21 0.00037 0.00040 0.00152
Br22 0.00067 0.00146 -0.00119
Br23 -0.00050 -0.00097 0.00134
Br24 0.00070 0.00004 0.00039
Br25 0.00225 0.00008 -0.00228
Br26 0.01494 -0.01473 0.00831
Br27 0.00031 0.00099 0.00033
Br28 0.00003 0.00026 0.00000
Br29 -0.00025 -0.00110 0.00177
Br30 0.00036 -0.00164 -0.00031
Br31 0.00071 -0.00050 0.00085
Br32 0.00030 -0.00025 0.00120
Br33 0.00026 -0.00103 -0.00103
Br34 -0.00061 0.00000 0.00079
Br35 0.00005 -0.00045 0.00029
Br36 0.00013 -0.00104 -0.00120
Br37 0.00023 -0.00134 -0.00006
Br38 -0.00014 -0.00070 0.00069
Br39 0.00016 -0.00070 0.00019
Br40 -0.00028 -0.00062 0.00023
Br41 -0.00016 -0.00192 -0.00039
Br42 -0.00030 -0.00032 0.00022
Br43 0.00058 0.00033 0.00044
Br44 -0.00044 0.00005 -0.00079
Gd1 -0.00024 0.00081 -0.00204
Gd2 -0.00001 0.00032 -0.00008
Gd3 -0.00580 -0.00424 0.00065
Gd4 0.00092 0.00100 -0.00243
Ho1 -0.01170 0.01347 -0.00395
Ho2 -0.10790 -0.01013 0.00517
Ho3 -0.00049 -0.00012 -0.00137
Ho4 0.00010 0.00226 0.00181
Sc1 0.00613 -0.00157 -0.00947
Sc2 -0.00020 -0.00199 -0.00002
Sc3 -0.01331 0.01279 -0.00444
Sc4 0.00063 0.00112 -0.00125
Sn1 0.00008 -0.00104 -0.00301
Sn2 -0.00221 0.00290 -0.00024
Sn3 -0.00015 0.00005 -0.00175
Sn4 0.00003 0.00193 0.00087

Ho2 moved by -0.01500 -0.00001 0.00001; energy -225851.508604
Br1 -0.00016 -0.00084 -0.00003
Br2 0.00176 0.00017 0.00034
Br3 -0.00029 0.00163 -0.00276
Br4 -0.00046 0.00139 -0.00050
Br5 -0.00002 0.00058 -0.00003
Br6 0.00003 0.00044 -0.00069
Br7 0.00018 0.00018 0.00039
Br8 -0.03911 -0.01193 -0.01299
Br9 -0.00184 0.00081 0.00227
Br10 -0.00012 -0.00004 0.00077
Br11 -0.00083 0.00015 0.00047
Br12 0.00030 0.00036 -0.00123
Br13 0.00133 -0.00128 0.00060
Br14 -0.01435 0.00186 0.01651
Br15 -0.04324 -0.01393 -0.01434
Br16 0.00050 -0.00064 0.00026
Br17 -0.00070 0.00050 -0.00117
Br18 -0.00050 -0.00129 -0.00086
Br19 -0.01569 0.01561 -0.00897
Br20 -0.00555 0.00196 0.01441
Br21 -0.00007 0.00066 -0.00064
Br22 -0.00198 0.00126 -0.00008
Br23 -0.00038 -0.00088 0.00040
Br24 0.00072 0.00014 0.00062
Br25 -0.00173 0.00081 0.00019
Br26 -0.01539 0.01533 -0.00931
Br27 0.00035 0.00082 -0.00004
Br28 0.00013 -0.00031 -0.00035
Br29 0.00083 0.00091 -0.00023
Br30 -0.00094 0.00217 -0.00126
Br31 0.00016 0.00035 -0.00195
Br32 0.00006 -0.00019 0.00024
Br33 -0.00021 -0.00012 0.00119
Br34 -0.00055 0.00002 0.00075
Br35 0.00061 -0.00047 0.00054
Br36 0.00011 -0.00042 -0.00102
Br37 -0.00126 0.00151 -0.00091
Br38 -0.00013 -0.00071 0.00059
Br39 0.00025 -0.00046 -0.00013
Br40 0.00000 -0.00006 -0.00002
Br41 -0.00052 0.00150 -0.00063
Br42 -0.00041 -0.00006 0.00045
Br43 0.00050 0.00039 0.00045
Br44 -0.00062 0.00057 -0.00075
Gd1 -0.00024 0.00082 0.00006
Gd2 0.00069 -0.00134 0.00121
Gd3 0.00697 0.00163 -0.00025
Gd4 -0.00241 -0.00013 -0.00095
Ho1 0.01296 -0.01397 0.00734
Ho2 0.10862 0.00814 -0.00216
Ho3 -0.00043 -0.00004 -0.00066
Ho4 0.00042 -0.00168 0.00182
Sc1 -0.00542 0.00290 0.00688
Sc2 -0.00022 -0.00015 -0.00218
Sc3 0.01485 -0.01284 0.00855
Sc4 0.00005 0.00103 -0.00144
Sn1 0.00054 -0.00127 -0.00011
Sn2 0.00228 -0.00272 0.00211
Sn3 -0.00015 0.00012 -0.00131
Sn4 0.00069 0.00104 0.00054

Ho2 moved by -0.00187 0.01488 0.00001; energy -225851.508302
Br1 -0.00002 -0.00098 -0.00120
Br2 0.00167 0.00294 0.00037
Br3 -0.00022 -0.00192 0.00376
Br4 -0.00203 -0.00675 -0.00036
Br5 0.00000 -0.00004 -0.00002
Br6 0.00017 0.00034 0.00049
Br7 -0.00024 -0.00174 0.00002
Br8 0.01515 0.01275 0.00482
Br9 0.00157 -0.00137 -0.00531
Br10 -0.00028 -0.00045 0.00131
Br11 -0.00159 -0.00005 0.00162
Br12 0.00031 0.00104 -0.00085
Br13 -0.00009 0.00034 -0.00026
Br14 -0.00595 0.00589 0.00992
Br15 0.01492 0.01295 0.00445
Br16 0.00066 0.00009 0.00036
Br17 -0.00034 0.00190 -0.00050
Br18 -0.00025 0.00026 -0.00084
Br19 -0.02378 0.03749 -0.01580
Br20 -0.00338 0.00180 0.00655
Br21 0.00025 0.00095 0.00093
Br22 -0.00093 0.00501 -0.00078
Br23 -0.00067 -0.00078 0.00175
Br24 0.00037 -0.00198 0.00030
Br25 0.00014 -0.00002 -0.00633
Br26 -0.02604 0.04239 -0.01825
Br27 0.00035 0.00146 0.00006
Br28 -0.00018 -0.00032 -0.00127
Br29 0.00087 0.00259 0.00019
Br30 -0.00156 -0.00588 -0.00048
Br31 -0.00248 0.00004 0.00592
Br32 0.00024 0.00026 0.00002
Br33 0.00033 -0.00167 -0.00094
Br34 -0.00063 -0.00056 0.00097
Br35 0.00112 -0.00258 0.00162
Br36 -0.00019 -0.00260 -0.00165
Br37 -0.00203 -0.00668 -0.00017
Br38 -0.00032 -0.00148 0.00057
Br39 -0.00001 -0.00194 -0.00017
Br40 -0.00034 -0.00122 0.00053
Br41 -0.00232 -0.00639 -0.00067
Br42 -0.00023 -0.00126 0.00015
Br43 0.00047 -0.00005 -0.00069
Br44 -0.00083 -0.00199 -0.00076
Gd1 -0.00007 0.00046 -0.00068
Gd2 0.00078 0.00488 -0.00235
Gd3 0.00164 -0.00450 0.00777
Gd4 -0.00041 -0.00311 -0.00920
Ho1 0.01460 0.02657 0.00561
Ho2 0.00480 -0.14865 -0.00385
Ho3 -0.00063 0.00025 -0.00030
Ho4 0.00238 0.01365 0.00162
Sc1 -0.00281 -0.00151 0.00515
Sc2 -0.00127 0.00201 0.00416
Sc3 0.01643 0.02586 0.00742
Sc4 0.00040 0.00601 -0.00212
Sn1 0.00003 -0.00316 -0.00087
Sn2 0.00068 -0.00656 -0.00388
Sn3 0.00025 0.00212 -0.00105
Sn4 0.00156 0.00591 0.00320

Ho2 moved by 0.00187 -0.01488 -0.00001; energy -225851.508335
Br1 -0.00034 -0.00045 0.00120
Br2 -0.00121 -0.00333 0.00043
Br3 0.00127 0.00313 -0.00628
Br4 0.00136 0.00669 -0.00026
Br5 -0.00009 0.00134 0.00030
Br6 -0.00026 0.00025 -0.00108
Br7 0.00050 0.00223 0.00069
Br8 -0.01525 -0.01223 -0.00498
Br9 -0.00238 0.00200 0.00666
Br10 0.00012 0.00037 0.00055
Br11 0.00099 -0.00095 -0.00149
Br12 -0.00034 0.00018 0.00139
Br13 0.00097 -0.00014 0.00142
Br14 0.00619 -0.00701 -0.01104
Br15 -0.01554 -0.01231 -0.00513
Br16 0.00019 -0.00159 0.00058
Br17 -0.00035 -0.00178 0.00111
Br18 -0.00041 -0.00006 0.00072
Br19 0.02399 -0.04002 0.01565
Br20 0.00210 -0.00162 -0.00505
Br21 0.00004 0.00010 -0.00005
Br22 -0.00038 -0.00232 -0.00049
Br23 -0.00020 -0.00106 -0.00001
Br24 0.00105 0.00216 0.00071
Br25 0.00035 0.00094 0.00421
Br26 0.02409 -0.03886 0.01612
Br27 0.00031 0.00035 0.00023
Br28 0.00034 0.00028 0.00091
Br29 -0.00029 -0.00277 0.00135
Br30 0.00099 0.00640 -0.00109
Br31 0.00334 -0.00018 -0.00703
Br32 0.00012 -0.00069 0.00142
Br33 -0.00027 0.00054 0.00110
Br34 -0.00053 0.00058 0.00058
Br35 -0.00044 0.00165 -0.00078
Br36 0.00043 0.00114 -0.00058
Br37 0.00099 0.00685 -0.00080
Br38 0.00005 0.00008 0.00071
Br39 0.00041 0.00078 0.00023
Br40 0.00006 0.00055 -0.00031
Br41 0.00163 0.00594 -0.00035
Br42 -0.00048 0.00087 0.00053
Br43 0.00060 0.00078 0.00158
Br44 -0.00023 0.00260 -0.00078
Gd1 -0.00040 0.00118 -0.00129
Gd2 -0.00010 -0.00590 0.00348
Gd3 -0.00045 0.00184 -0.00743
Gd4 -0.00108 0.00395 0.00581
Ho1 -0.01363 -0.02728 -0.00229
Ho2 -0.00432 0.14641 0.00676
Ho3 -0.00028 -0.00041 -0.00174
Ho4 -0.00185 -0.01307 0.00201
Sc1 0.00351 0.00286 -0.00769
Sc2 0.00086 -0.00414 -0.00638
Sc3 -0.01459 -0.02569 -0.00320
Sc4 0.00029 -0.00386 -0.00059
Sn1 0.00059 0.00085 -0.00225
Sn2 -0.00061 0.00678 0.00576
Sn3 -0.00055 -0.00195 -0.00201
Sn4 -0.00084 -0.00296 -0.00179

Ho2 moved by -0.00209 -0.00109 0.01481; energy -225851.508495
Br1 -0.00008 -0.00121 -0.00232
Br2 0.00138 0.00258 -0.00154
Br3 0.00022 0.00143 0.00008
Br4 0.00021 0.00057 0.00066
Br5 0.00019 0.00019 -0.00084
Br6 0.00090 0.00186 -0.00238
Br7 -0.00027 -0.00055 0.00005
Br8 0.00739 0.00117 0.00667
Br9 -0.00144 0.00005 0.00388
Br10 -0.00001 0.00009 -0.00046
Br11 -0.00048 0.00227 0.00028
Br12 0.00081 -0.00040 -0.00666
Br13 0.00059 -0.00439 -0.00082
Br14 -0.02937 0.00784 0.04524
Br15 0.00630 0.00068 0.00528
Br16 0.00090 -0.00005 -0.00063
Br17 -0.00082 0.00120 -0.00468
Br18 -0.00127 -0.00342 -0.00241
Br19 0.00877 -0.01248 0.00914
Br20 -0.01407 0.00502 0.03196
Br21 0.00003 0.00135 -0.00469
Br22 -0.00036 0.00235 -0.00232
Br23 -0.00039 -0.00026 -0.00237
Br24 0.00065 -0.00084 0.00048
Br25 -0.00085 -0.00183 0.00356
Br26 0.00994 -0.01228 0.00883
Br27 0.00050 0.00060 -0.00085
Br28 0.00021 -0.00158 -0.00194
Br29 0.00091 0.00328 -0.00216
Br30 0.00028 0.00070 0.00023
Br31 -0.00043 0.00076 0.00258
Br32 0.00021 -0.00044 -0.00255
Br33 0.00010 -0.00311 0.00012
Br34 -0.00057 -0.00012 -0.00092
Br35 0.00054 0.00094 0.00009
Br36 0.00005 -0.00031 0.00027
Br37 0.00009 0.00060 0.00047
Br38 -0.00004 -0.00102 0.00013
Br39 0.00029 -0.00075 -0.00169
Br40 -0.00022 0.00082 -0.00039
Br41 0.00010 0.00021 0.00061
Br42 -0.00099 0.00006 0.00188
Br43 0.00064 -0.00003 -0.00091
Br44 -0.00073 0.00026 -0.00075
Gd1 0.00004 0.00039 0.00570
Gd2 -0.00044 -0.00270 0.00139
Gd3 0.00867 0.00899 0.01134
Gd4 -0.00190 -0.00665 0.00140
Ho1 -0.00469 -0.00149 -0.00886
Ho2 0.01949 0.00620 -0.12325
Ho3 -0.00022 0.00026 0.00327
Ho4 0.00016 -0.00093 -0.00144
Sc1 -0.00861 0.00676 0.02450
Sc2 0.00106 0.00427 0.00010
Sc3 -0.00509 -0.00084 -0.01031
Sc4 0.00052 0.00059 -0.00059
Sn1 0.00046 -0.00199 0.00574
Sn2 0.00033 -0.01020 0.00971
Sn3 0.00001 0.00083 0.00140
Sn4 0.00039 0.00465 0.00168

Ho2 moved by 0.00209 0.00109 -0.01481; energy -225851.508450
Br1 -0.00027 -0.00022 0.00232
Br2 -0.00093 -0.00300 0.00235
Br3 0.00080 -0.00023 -0.00255
Br4 -0.00089 -0.00068 -0.00128
Br5 -0.00029 0.00111 0.00112
Br6 -0.00099 -0.00126 0.00180
Br7 0.00054 0.00105 0.00065
Br8 -0.00805 -0.00085 -0.00710
Br9 0.00065 0.00057 -0.00261
Br10 -0.00016 -0.00017 0.00232
Br11 -0.00013 -0.00324 -0.00014
Br12 -0.00084 0.00161 0.00720
Br13 0.00028 0.00462 0.00200
Br14 0.02780 -0.00796 -0.04262
Br15 -0.00635 0.00018 -0.00574
Br16 -0.00006 -0.00145 0.00158
Br17 0.00014 -0.00108 0.00530
Br18 0.00061 0.00366 0.00232
Br19 -0.00983 0.01287 -0.01063
Br20 0.01451 -0.00565 -0.03406
Br21 0.00026 -0.00028 0.00556
Br22 -0.00096 0.00036 0.00105
Br23 -0.00048 -0.00159 0.00410
Br24 0.00076 0.00102 0.00052
Br25 0.00132 0.00272 -0.00560
Br26 -0.01057 0.01267 -0.00964
Br27 0.00016 0.00120 0.00115
Br28 -0.00005 0.00152 0.00159
Br29 -0.00035 -0.00349 0.00372
Br30 -0.00086 -0.00020 -0.00179
Br31 0.00132 -0.00092 -0.00376
Br32 0.00015 0.00000 0.00398
Br33 -0.00004 0.00196 0.00005
Br34 -0.00059 0.00014 0.00246
Br35 0.00013 -0.00187 0.00073
Br36 0.00019 -0.00114 -0.00248
Br37 -0.00112 -0.00040 -0.00144
Br38 -0.00023 -0.00039 0.00115
Br39 0.00011 -0.00042 0.00176
Br40 -0.00006 -0.00151 0.00060
Br41 -0.00077 -0.00062 -0.00162
Br42 0.00029 -0.00045 -0.00123
Br43 0.00043 0.00075 0.00181
Br44 -0.00035 0.00035 -0.00079
Gd1 -0.00051 0.00123 -0.00769
Gd2 0.00110 0.00167 -0.00030
Gd3 -0.00741 -0.01151 -0.01090
Gd4 0.00042 0.00757 -0.00475
Ho1 0.00589 0.00120 0.01221
Ho2 -0.01911 -0.00844 0.12609
Ho3 -0.00069 -0.00040 -0.00530
Ho4 0.00036 0.00150 0.00507
Sc1 0.00939 -0.00547 -0.02723
Sc2 -0.00150 -0.00644 -0.00227
Sc3 0.00671 0.00060 0.01447
Sc4 0.00016 0.00156 -0.00208
Sn1 0.00016 -0.00032 -0.00886
Sn2 -0.00026 0.01030 -0.00779
Sn3 -0.00030 -0.00066 -0.00446
Sn4 0.00033 -0.00168 -0.00029

Ho3 moved by 0.01500 0.00001 -0.00001; energy -225851.508650
Br1 -0.00016 -0.00078 0.00077
Br2 0.00060 0.00029 0.00023
Br3 0.00046 0.00045 -0.00156
Br4 -0.00042 -0.00028 -0.00035
Br5 0.00074 -0.00168 0.00000
Br6 -0.00010 0.00014 -0.00055
Br7 0.00081 -0.00096 0.00028
Br8 -0.00012 0.00035 -0.00013
Br9 -0.00037 0.00019 0.00059
Br10 0.00065 0.00059 -0.00017
Br11 -0.00022 -0.00111 -0.00022
Br12 -0.00002 0.00007 0.00113
Br13 0.00044 -0.00026 0.00076
Br14 0.00012 -0.00038 -0.00093
Br15 -0.00019 0.00029 -0.00035
Br16 0.00096 -0.00074 0.00055
Br17 0.00116 -0.00064 -0.00082
Br18 -0.00037 -0.00016 0.00010
Br19 -0.00059 0.00019 -0.00075
Br20 -0.00064 0.00001 0.00092
Br21 0.00035 -0.00164 -0.00128
Br22 -0.00013 0.00147 -0.00015
Br23 0.00625 -0.00488 0.00285
Br24 0.00047 -0.00121 -0.00012
Br25 0.00110 0.00107 -0.00188
Br26 -0.00033 0.00035 -0.00057
Br27 0.04612 0.01046 -0.00764
Br28 0.01021 -0.00186 0.00262
Br29 0.00116 -0.00069 0.00151
Br30 -0.00034 0.00006 -0.00080
Br31 0.00079 -0.00014 -0.00112
Br32 0.01032 -0.00657 -0.00412
Br33 0.00053 0.00015 0.00061
Br34 0.01127 0.00205 0.00150
Br35 0.00075 0.00042 -0.00044
Br36 0.00005 -0.00147 -0.00089
Br37 -0.00053 0.00026 -0.00059
Br38 0.02321 -0.01986 -0.00254
Br39 0.00124 -0.00143 0.00027
Br40 0.00268 0.00032 0.00214
Br41 -0.00021 -0.00009 -0.00050
Br42 0.00035 -0.00019 -0.00067
Br43 0.02501 0.00691 -0.00835
Br44 0.00027 0.00021 -0.00016
Gd1 0.00042 0.00159 -0.00162
Gd2 0.00082 0.00064 0.00128
Gd3 -0.00374 0.00266 0.00017
Gd4 -0.00452 0.00151 -0.00036
Ho1 0.00062 0.00018 0.00206
Ho2 0.00018 -0.00124 0.00172
Ho3 -0.10187 -0.00670 0.01125
Ho4 0.00026 0.00041 0.00201
Sc1 -0.00002 0.00108 -0.00220
Sc2 -0.00002 0.00035 -0.00170
Sc3 0.00049 -0.00037 0.00255
Sc4 -0.00632 0.00142 0.00614
Sn1 -0.00926 0.01270 0.00299
Sn2 -0.00026 0.00060 0.00220
Sn3 -0.01202 0.00584 0.00133
Sn4 -0.00809 0.00004 -0.00700

Ho3 moved by -0.01500 -0.00001 0.00001; energy -225851.508655
Br1 -0.00020 -0.00065 -0.00078
Br2 -0.00017 -0.00072 0.00057
Br3 0.00058 0.00076 -0.00094
Br4 -0.00026 0.00019 -0.00027
Br5 -0.00083 0.00298 0.00028
Br6 0.00000 0.00045 -0.00003
Br7 -0.00055 0.00146 0.00042
Br8 -0.00027 0.00011 -0.00011
Br9 -0.00044 0.00043 0.00072
Br10 -0.00082 -0.00068 0.00204
Br11 -0.00038 0.00012 0.00036
Br12 -0.00001 0.00116 -0.00059
Br13 0.00044 0.00048 0.00040
Br14 0.00000 -0.00057 -0.00003
Br15 -0.00016 0.00040 -0.00026
Br16 -0.00011 -0.00076 0.00039
Br17 -0.00186 0.00078 0.00144
Br18 -0.00028 0.00038 -0.00021
Br19 -0.00050 0.00028 -0.00061
Br20 -0.00054 0.00004 0.00039
Br21 -0.00006 0.00274 0.00219
Br22 -0.00120 0.00122 -0.00112
Br23 -0.00717 0.00291 -0.00095
Br24 0.00094 0.00140 0.00114
Br25 -0.00060 -0.00016 -0.00020
Br26 -0.00028 0.00001 -0.00038
Br27 -0.04845 -0.01002 0.00854
Br28 -0.01015 0.00182 -0.00321
Br29 -0.00060 0.00050 0.00002
Br30 -0.00024 0.00046 -0.00076
Br31 0.00009 0.00000 0.00000
Br32 -0.01001 0.00597 0.00548
Br33 -0.00047 -0.00127 -0.00045
Br34 -0.01204 -0.00169 0.00057
Br35 -0.00007 -0.00134 0.00127
Br36 0.00019 0.00000 -0.00132
Br37 -0.00051 -0.00008 -0.00039
Br38 -0.02366 0.01921 0.00393
Br39 -0.00083 0.00026 -0.00020
Br40 -0.00299 -0.00100 -0.00193
Br41 -0.00047 -0.00033 -0.00052
Br42 -0.00106 -0.00019 0.00134
Br43 -0.02289 -0.00540 0.00837
Br44 -0.00135 0.00041 -0.00139
Gd1 -0.00091 0.00003 -0.00035
Gd2 -0.00015 -0.00167 -0.00016
Gd3 0.00498 -0.00526 0.00025
Gd4 0.00309 -0.00064 -0.00308
Ho1 0.00055 -0.00060 0.00129
Ho2 0.00025 -0.00088 0.00128
Ho3 0.10270 0.00646 -0.01338
Ho4 0.00027 0.00016 0.00161
Sc1 0.00077 0.00026 -0.00041
Sc2 -0.00041 -0.00251 -0.00048
Sc3 0.00116 0.00025 0.00160
Sc4 0.00703 0.00070 -0.00885
Sn1 0.01004 -0.01518 -0.00618
Sn2 0.00035 -0.00042 -0.00034
Sn3 0.01170 -0.00569 -0.00439
Sn4 0.00881 0.00293 0.00838

Ho3 moved by -0.00187 0.01488 0.00001; energy -225851.508411
Br1 -0.00019 -0.00288 -0.00156
Br2 -0.00032 -0.00171 0.00122
Br3 0.00044 -0.00036 -0.00121
Br4 -0.00049 -0.00048 -0.00033
Br5 -0.00047 -0.00418 -0.00011
Br6 -0.00027 -0.00191 -0.00035
Br7 -0.00106 -0.00073 -0.00097
Br8 -0.00022 0.00069 -0.00017
Br9 -0.00002 -0.00024 -0.00056
Br10 -0.00160 -0.00453 0.00272
Br11 -0.00062 -0.00339 0.00013
Br12 -0.00040 -0.00118 0.00054
Br13 -0.00004 -0.00225 0.00056
Br14 -0.00024 -0.00093 -0.00171
Br15 -0.00023 -0.00040 -0.00029
Br16 -0.00140 -0.00675 0.00063
Br17 -0.00104 -0.00093 -0.00337
Br18 -0.00071 -0.00214 -0.00011
Br19 -0.00080 -0.00048 -0.00083
Br20 -0.00087 -0.00026 0.00138
Br21 -0.00041 -0.00242 -0.00027
Br22 -0.00163 0.00006 -0.00225
Br23 -0.01019 0.01355 0.00032
Br24 0.00042 -0.00058 -0.00008
Br25 0.00022 0.00205 -0.00033
Br26 -0.00017 0.00062 -0.00034
Br27 0.01329 0.00956 -0.00241
Br28 -0.00259 0.00989 -0.00099
Br29 0.00021 -0.00214 0.00218
Br30 -0.00029 -0.00018 -0.00068
Br31 -0.00087 0.00082 0.00251
Br32 -0.01538 0.02333 0.01101
Br33 0.00114 0.00394 -0.00040
Br34 0.00432 0.00553 -0.00023
Br35 0.00115 0.00417 0.00034
Br36 0.00008 -0.00108 0.00024
Br37 -0.00041 0.00089 -0.00044
Br38 -0.03326 0.03755 0.00609
Br39 -0.00123 -0.00158 0.00367
Br40 -0.00003 0.00486 -0.00102
Br41 -0.00007 0.00057 -0.00029
Br42 0.00019 -0.00002 -0.00103
Br43 0.01156 0.00924 -0.00341
Br44 -0.00047 -0.00026 -0.00023
Gd1 0.00045 0.01151 -0.00056
Gd2 0.00142 0.00388 -0.00249
Gd3 0.00502 -0.00988 0.01151
Gd4 0.00461 -0.00677 -0.01631
Ho1 0.00062 0.00157 0.00239
Ho2 0.00018 -0.00071 0.00183
Ho3 0.00618 -0.13490 -0.00065
Ho4 0.00017 -0.00032 0.00141
Sc1 0.00121 0.00603 -0.00287
Sc2 0.00035 0.00325 0.00198
Sc3 0.00120 -0.00181 0.00041
Sc4 -0.00197 -0.00132 0.00759
Sn1 0.01189 0.01875 -0.00150
Sn2 0.00102 0.00584 0.00282
Sn3 0.01348 0.02329 -0.00507
Sn4 -0.00087 -0.00177 -0.00810

Ho3 moved by 0.00187 -0.01488 -0.00001; energy -225851.508415
Br1 -0.00017 0.00144 0.00154
Br2 0.00076 0.00129 -0.00043
Br3 0.00059 0.00156 -0.00129
Br4 -0.00018 0.00040 -0.00029
Br5 0.00036 0.00548 0.00039
Br6 0.00018 0.00250 -0.00023
Br7 0.00131 0.00123 0.00166
Br8 -0.00017 -0.00023 -0.00007
Br9 -0.00079 0.00086 0.00187
Br10 0.00143 0.00442 -0.00084
Br11 0.00002 0.00240 0.00000
Br12 0.00036 0.00239 0.00002
Br13 0.00093 0.00246 0.00061
Br14 0.00036 -0.00002 0.00075
Br15 -0.00013 0.00109 -0.00032
Br16 0.00224 0.00526 0.00031
Br17 0.00037 0.00105 0.00399
Br18 0.00005 0.00236 0.00000
Br19 -0.00029 0.00095 -0.00053
Br20 -0.00032 0.00031 -0.00007
Br21 0.00070 0.00347 0.00115
Br22 0.00032 0.00263 0.00098
Br23 0.00968 -0.01625 0.00231
Br24 0.00100 0.00078 0.00109
Br25 0.00029 -0.00114 -0.00177
Br26 -0.00043 -0.00026 -0.00062
Br27 -0.01272 -0.00765 0.00274
Br28 0.00277 -0.00997 0.00055
Br29 0.00036 0.00195 -0.00065
Br30 -0.00029 0.00070 -0.00089
Br31 0.00176 -0.00097 -0.00365
Br32 0.01647 -0.02535 -0.01085
Br33 -0.00109 -0.00510 0.00058
Br34 -0.00535 -0.00544 0.00197
Br35 -0.00048 -0.00510 0.00047
Br36 0.00016 -0.00037 -0.00246
Br37 -0.00062 -0.00071 -0.00053
Br38 0.03103 -0.03619 -0.00442
Br39 0.00162 0.00042 -0.00358
Br40 -0.00025 -0.00553 0.00123
Br41 -0.00061 -0.00099 -0.00073
Br42 -0.00090 -0.00037 0.00171
Br43 -0.01027 -0.00853 0.00414
Br44 -0.00059 0.00090 -0.00131
Gd1 -0.00092 -0.00987 -0.00142
Gd2 -0.00074 -0.00492 0.00358
Gd3 -0.00384 0.00735 -0.01116
Gd4 -0.00611 0.00765 0.01297
Ho1 0.00055 -0.00199 0.00096
Ho2 0.00025 -0.00141 0.00118
Ho3 -0.00651 0.13419 -0.00135
Ho4 0.00035 0.00089 0.00221
Sc1 -0.00046 -0.00470 0.00025
Sc2 -0.00077 -0.00540 -0.00415
Sc3 0.00043 0.00169 0.00377
Sc4 0.00267 0.00345 -0.01032
Sn1 -0.01143 -0.02122 -0.00161
Sn2 -0.00093 -0.00566 -0.00095
Sn3 -0.01356 -0.02286 0.00197
Sn4 0.00156 0.00468 0.00952

Ho3 moved by -0.00209 -0.00109 0.01481; energy -225851.508782
Br1 0.00001 -0.00090 0.00190
Br2 0.00058 0.00234 -0.00042
Br3 0.00070 0.00086 -0.00253
Br4 -0.00053 0.00000 -0.00113
Br5 -0.00057 0.00242 0.00070
Br6 -0.00011 0.00058 0.00085
Br7 0.00015 -0.00234 0.00041
Br8 -0.00043 0.00017 -0.00141
Br9 0.00036 -0.00012 -0.00129
Br10 -0.00062 -0.00009 0.00296
Br11 -0.00010 -0.00023 0.00019
Br12 0.00018 0.00097 0.00197
Br13 0.00032 0.00023 0.00054
Br14 -0.00035 -0.00158 -0.00262
Br15 -0.00041 0.00023 -0.00091
Br16 -0.00050 -0.00094 0.00100
Br17 -0.00125 -0.00235 0.00429
Br18 -0.00011 0.00013 0.00015
Br19 -0.00074 0.00007 -0.00133
Br20 0.00029 -0.00017 -0.00164
Br21 -0.00031 0.00180 0.00280
Br22 -0.00050 -0.00133 -0.00077
Br23 0.00649 -0.00995 0.01009
Br24 -0.00001 -0.00253 -0.00012
Br25 0.00105 0.00053 -0.00602
Br26 -0.00073 0.00007 -0.00158
Br27 -0.01400 -0.00030 0.00700
Br28 0.00929 -0.00495 0.00771
Br29 0.00095 0.00243 0.00040
Br30 -0.00045 0.00037 -0.00176
Br31 0.00278 -0.00049 -0.00664
Br32 -0.00944 0.01342 0.01923
Br33 -0.00042 -0.00142 -0.00097
Br34 0.00530 0.00087 0.00692
Br35 -0.00018 -0.00052 -0.00104
Br36 0.00026 0.00035 -0.00372
Br37 -0.00073 0.00062 -0.00153
Br38 -0.00462 0.00081 0.00637
Br39 0.00036 0.00076 0.00268
Br40 -0.00157 -0.00102 -0.00627
Br41 -0.00070 0.00018 -0.00194
Br42 0.00139 -0.00111 -0.00488
Br43 -0.02036 -0.00785 0.01795
Br44 0.00103 0.00430 -0.00105
Gd1 -0.00094 0.00020 -0.00419
Gd2 0.00083 -0.00412 0.00021
Gd3 0.00083 0.00995 0.00881
Gd4 -0.00402 -0.00557 0.01103
Ho1 0.00035 -0.00004 0.00480
Ho2 -0.00013 -0.00040 0.00572
Ho3 0.02579 0.01292 -0.08038
Ho4 -0.00089 0.00012 0.00815
Sc1 -0.00021 -0.00247 -0.00089
Sc2 0.00017 0.00177 -0.00129
Sc3 -0.00081 0.00022 0.01037
Sc4 0.00190 0.00842 0.00855
Sn1 0.00503 -0.00661 -0.01428
Sn2 0.00068 0.00204 0.00005
Sn3 0.00356 -0.00374 -0.01218
Sn4 -0.00388 -0.00702 0.01096

Ho3 moved by 0.00209 0.00109 -0.01481; energy -225851.508804
Br1 -0.00037 -0.00052 -0.00189
Br2 -0.00013 -0.00275 0.00122
Br3 0.00033 0.00034 0.00002
Br4 -0.00014 -0.00009 0.00051
Br5 0.00049 -0.00113 -0.00043
Br6 0.00002 0.00001 -0.00144
Br7 0.00011 0.00283 0.00030
Br8 0.00004 0.00030 0.00117
Br9 -0.00118 0.00073 0.00261
Br10 0.00046 0.00002 -0.00112
Br11 -0.00050 -0.00076 -0.00007
Br12 -0.00022 0.00025 -0.00141
Br13 0.00057 -0.00001 0.00063
Br14 0.00048 0.00064 0.00167
Br15 0.00005 0.00046 0.00030
Br16 0.00135 -0.00056 -0.00005
Br17 0.00057 0.00250 -0.00371
Br18 -0.00054 0.00009 -0.00026
Br19 -0.00035 0.00041 -0.00003
Br20 -0.00148 0.00022 0.00297
Br21 0.00060 -0.00075 -0.00195
Br22 -0.00081 0.00406 -0.00050
Br23 -0.00710 0.00737 -0.00769
Br24 0.00142 0.00272 0.00115
Br25 -0.00055 0.00038 0.00393
Br26 0.00012 0.00030 0.00063
Br27 0.01444 0.00192 -0.00675
Br28 -0.00975 0.00505 -0.00921
Br29 -0.00037 -0.00263 0.00115
Br30 -0.00013 0.00015 0.00020
Br31 -0.00190 0.00036 0.00551
Br32 0.01001 -0.01448 -0.01803
Br33 0.00048 0.00029 0.00113
Br34 -0.00616 -0.00055 -0.00493
Br35 0.00085 -0.00041 0.00186
Br36 -0.00002 -0.00183 0.00151
Br37 -0.00030 -0.00044 0.00056
Br38 0.00447 -0.00224 -0.00509
Br39 0.00004 -0.00193 -0.00265
Br40 0.00128 0.00031 0.00632
Br41 0.00003 -0.00061 0.00093
Br42 -0.00211 0.00072 0.00555
Br43 0.02239 0.00919 -0.01754
Br44 -0.00212 -0.00371 -0.00051
Gd1 0.00046 0.00142 0.00221
Gd2 -0.00015 0.00312 0.00094
Gd3 0.00038 -0.01264 -0.00848
Gd4 0.00257 0.00633 -0.01441
Ho1 0.00082 -0.00038 -0.00146
Ho2 0.00055 -0.00174 -0.00274
Ho3 -0.02780 -0.01256 0.07943
Ho4 0.00141 0.00046 -0.00453
Sc1 0.00096 0.00380 -0.00175
Sc2 -0.00059 -0.00392 -0.00092
Sc3 0.00245 -0.00035 -0.00621
Sc4 -0.00109 -0.00621 -0.01131
Sn1 -0.00444 0.00443 0.01121
Sn2 -0.00060 -0.00189 0.00185
Sn3 -0.00397 0.00383 0.00920
Sn4 0.00465 0.01008 -0.00962

Ho4 moved by 0.01500 0.00001 -0.00001; energy -225851.508608
Br1 -0.00028 -0.00079 0.00049
Br2 0.00017 -0.00022 0.00027
Br3 0.00240 0.00033 -0.00234
Br4 0.01558 -0.01591 0.00854
Br5 -0.00007 0.00071 0.00033
Br6 -0.00010 0.00055 -0.00009
Br7 -0.00044 -0.00082 0.00123
Br8 0.00057 -0.00137 0.00026
Br9 -0.00033 -0.00014 0.00189
Br10 0.00003 -0.00009 0.00141
Br11 -0.00002 -0.00104 -0.00106
Br12 -0.00005 0.00058 0.00028
Br13 0.00004 0.00002 0.00041
Br14 0.00007 -0.00079 -0.00047
Br15 0.00043 -0.00150 0.00003
Br16 0.00041 -0.00077 0.00053
Br17 -0.00039 -0.00007 0.00051
Br18 -0.00050 -0.00027 0.00010
Br19 -0.00031 -0.00110 -0.00051
Br20 -0.00048 -0.00015 0.00038
Br21 0.00019 0.00048 0.00049
Br22 -0.00058 0.00107 -0.00062
Br23 -0.00043 -0.00077 0.00089
Br24 -0.00066 -0.00047 0.00075
Br25 0.00122 -0.00056 0.00066
Br26 -0.00026 -0.00177 -0.00030
Br27 0.00030 0.00100 0.00036
Br28 0.00003 -0.00013 0.00027
Br29 0.00025 -0.00001 0.00072
Br30 0.04015 0.01342 0.01255
Br31 0.00213 -0.00068 -0.00238
Br32 0.00021 -0.00021 0.00093
Br33 0.00054 -0.00117 -0.00026
Br34 -0.00086 0.00036 0.00243
Br35 -0.00075 0.00116 0.00036
Br36 0.01366 -0.00332 -0.01652
Br37 0.04061 0.01308 0.01285
Br38 -0.00021 -0.00081 0.00088
Br39 0.00055 -0.00100 0.00156
Br40 0.00017 0.00132 0.00119
Br41 0.01426 -0.01465 0.00769
Br42 0.00580 -0.00170 -0.01518
Br43 0.00075 0.00023 0.00158
Br44 0.00087 0.00052 -0.00139
Gd1 -0.00026 0.00085 -0.00141
Gd2 -0.00585 -0.00320 0.00097
Gd3 0.00024 -0.00042 -0.00065
Gd4 -0.00080 -0.00084 -0.00045
Ho1 -0.01191 0.01300 -0.00413
Ho2 0.00006 0.00106 0.00154
Ho3 -0.00046 -0.00016 -0.00219
Ho4 -0.10849 -0.00981 0.00672
Sc1 0.00065 0.00075 -0.00106
Sc2 0.00145 -0.00020 -0.00182
Sc3 -0.01308 0.01368 -0.00453
Sc4 0.00621 -0.00110 -0.01021
Sn1 0.00032 -0.00121 -0.00184
Sn2 -0.00030 0.00068 0.00097
Sn3 -0.00039 0.00026 -0.00306
Sn4 -0.00205 0.00413 -0.00054

Ho4 moved by -0.01500 -0.00001 0.00001; energy -225851.508600
Br1 -0.00008 -0.00064 -0.00049
Br2 0.00027 -0.00020 0.00052
Br3 -0.00135 0.00085 -0.00019
Br4 -0.01611 0.01613 -0.00925
Br5 -0.00002 0.00059 -0.00005
Br6 0.00001 0.00005 -0.00050
Br7 0.00071 0.00132 -0.00053
Br8 -0.00097 0.00184 -0.00050
Br9 -0.00048 0.00075 -0.00056
Br10 -0.00019 0.00001 0.00045
Br11 -0.00059 0.00005 0.00118
Br12 0.00002 0.00064 0.00028
Br13 0.00084 0.00020 0.00075
Br14 0.00005 -0.00016 -0.00049
Br15 -0.00078 0.00217 -0.00064
Br16 0.00043 -0.00073 0.00042
Br17 -0.00029 0.00020 0.00009
Br18 -0.00015 0.00049 -0.00021
Br19 -0.00078 0.00158 -0.00085
Br20 -0.00071 0.00020 0.00094
Br21 0.00011 0.00058 0.00039
Br22 -0.00073 0.00164 -0.00064
Br23 -0.00045 -0.00107 0.00085
Br24 0.00209 0.00065 0.00027
Br25 -0.00073 0.00148 -0.00276
Br26 -0.00035 0.00213 -0.00065
Br27 0.00036 0.00080 -0.00006
Br28 0.00013 0.00008 -0.00062
Br29 0.00032 -0.00018 0.00082
Br30 -0.03868 -0.01147 -0.01329
Br31 -0.00127 0.00056 0.00126
Br32 0.00015 -0.00023 0.00050
Br33 -0.00049 0.00002 0.00042
Br34 -0.00031 -0.00035 -0.00089
Br35 0.00143 -0.00209 0.00047
Br36 -0.01332 0.00192 0.01461
Br37 -0.04381 -0.01450 -0.01457
Br38 -0.00005 -0.00059 0.00040
Br39 -0.00014 -0.00017 -0.00149
Br40 -0.00045 -0.00201 -0.00098
Br41 -0.01512 0.01405 -0.00868
Br42 -0.00650 0.00127 0.01537
Br43 0.00032 0.00049 -0.00067
Br44 -0.00193 0.00009 -0.00016
Gd1 -0.00022 0.00077 -0.00057
Gd2 0.00647 0.00217 0.00018
Gd3 0.00099 -0.00218 0.00103
Gd4 -0.00069 0.00172 -0.00292
Ho1 0.01298 -0.01335 0.00744
Ho2 0.00037 -0.00318 0.00146
Ho3 -0.00045 0.00002 0.00016
Ho4 0.10914 0.01044 -0.00295
Sc1 0.00010 0.00057 -0.00157
Sc2 -0.00187 -0.00195 -0.00039
Sc3 0.01482 -0.01388 0.00873
Sc4 -0.00556 0.00325 0.00756
Sn1 0.00030 -0.00110 -0.00128
Sn2 0.00038 -0.00051 0.00092
Sn3 0.00009 -0.00009 -0.00001
Sn4 0.00275 -0.00114 0.00193

Ho4 moved by -0.00187 0.01488 0.00001; energy -225851.508328
Br1 -0.00035 -0.00060 0.00094
Br2 -0.00020 -0.00219 0.00013
Br3 0.00020 -0.00016 -0.00604
Br4 -0.02572 0.04058 -0.01751
Br5 -0.00008 0.00115 0.00011
Br6 -0.00029 -0.00013 -0.00127
Br7 0.00079 0.00265 0.00012
Br8 -0.00143 -0.00609 0.00015
Br9 -0.00308 0.00045 0.00709
Br10 -0.00003 0.00036 0.00026
Br11 -0.00002 -0.00173 -0.00090
Br12 -0.00010 0.00002 0.00043
Br13 0.00119 -0.00178 0.00168
Br14 -0.00026 -0.00232 -0.00073
Br15 -0.00159 -0.00605 -0.00019
Br16 0.00024 -0.00157 0.00043
Br17 -0.00055 -0.00123 0.00028
Br18 -0.00047 -0.00088 0.00047
Br19 -0.00230 -0.00638 -0.00101
Br20 -0.00031 -0.00110 0.00000
Br21 0.00007 0.00007 -0.00051
Br22 -0.00095 -0.00093 -0.00054
Br23 -0.00024 -0.00103 -0.00038
Br24 0.00217 0.00280 0.00069
Br25 -0.00094 -0.00184 0.00434
Br26 -0.00208 -0.00609 -0.00071
Br27 0.00036 0.00033 0.00004
Br28 0.00035 0.00013 0.00073
Br29 0.00001 -0.00200 0.00049
Br30 0.01372 0.01203 0.00347
Br31 0.00245 -0.00177 -0.00683
Br32 -0.00003 -0.00057 0.00120
Br33 -0.00130 0.00010 0.00168
Br34 -0.00031 0.00054 -0.00008
Br35 -0.00028 0.00044 -0.00052
Br36 -0.00655 0.00635 0.01053
Br37 0.01614 0.01338 0.00448
Br38 0.00007 0.00017 0.00058
Br39 0.00020 0.00132 -0.00068
Br40 0.00007 0.00022 -0.00053
Br41 -0.02399 0.03779 -0.01658
Br42 -0.00266 0.00118 0.00469
Br43 0.00064 0.00082 0.00096
Br44 -0.00062 0.00389 -0.00108
Gd1 -0.00036 0.00137 -0.00056
Gd2 0.00147 -0.00287 0.00800
Gd3 0.00098 0.00387 -0.00326
Gd4 -0.00196 0.00318 0.00427
Ho1 0.01577 0.02750 0.00548
Ho2 0.00218 0.01228 0.00155
Ho3 -0.00033 -0.00065 -0.00106
Ho4 0.00406 -0.14656 -0.00059
Sc1 0.00036 0.00556 -0.00163
Sc2 0.00032 -0.00384 -0.00782
Sc3 0.01554 0.02474 0.00554
Sc4 -0.00252 -0.00238 0.00365
Sn1 0.00073 0.00078 -0.00128
Sn2 0.00125 0.00461 0.00306
Sn3 -0.00038 -0.00189 -0.00103
Sn4 0.00095 -0.00600 -0.00425

Ho4 moved by 0.00187 -0.01488 -0.00001; energy -225851.508320
Br1 -0.00001 -0.00082 -0.00094
Br2 0.00065 0.00177 0.00066
Br3 0.00082 0.00138 0.00349
Br4 0.02367 -0.03762 0.01569
Br5 -0.00001 0.00016 0.00017
Br6 0.00020 0.00073 0.00068
Br7 -0.00052 -0.00214 0.00058
Br8 0.00105 0.00657 -0.00039
Br9 0.00225 0.00017 -0.00575
Br10 -0.00014 -0.00044 0.00160
Br11 -0.00057 0.00075 0.00104
Br12 0.00006 0.00120 0.00013
Br13 -0.00030 0.00200 -0.00051
Br14 0.00038 0.00138 -0.00024
Br15 0.00122 0.00674 -0.00042
Br16 0.00060 0.00007 0.00052
Br17 -0.00013 0.00136 0.00032
Br18 -0.00018 0.00110 -0.00058
Br19 0.00120 0.00684 -0.00036
Br20 -0.00088 0.00115 0.00133
Br21 0.00023 0.00100 0.00138
Br22 -0.00036 0.00364 -0.00073
Br23 -0.00064 -0.00082 0.00211
Br24 -0.00074 -0.00260 0.00033
Br25 0.00145 0.00276 -0.00644
Br26 0.00148 0.00648 -0.00024
Br27 0.00030 0.00147 0.00025
Br28 -0.00020 -0.00018 -0.00108
Br29 0.00056 0.00180 0.00106
Br30 -0.01405 -0.01145 -0.00497
Br31 -0.00157 0.00164 0.00574
Br32 0.00039 0.00013 0.00023
Br33 0.00137 -0.00125 -0.00153
Br34 -0.00086 -0.00053 0.00161
Br35 0.00096 -0.00139 0.00134
Br36 0.00688 -0.00801 -0.01286
Br37 -0.01751 -0.01327 -0.00552
Br38 -0.00034 -0.00158 0.00070
Br39 0.00021 -0.00250 0.00075
Br40 -0.00035 -0.00092 0.00073
Br41 0.02455 -0.04124 0.01683
Br42 0.00184 -0.00146 -0.00379
Br43 0.00043 -0.00010 -0.00007
Br44 -0.00044 -0.00329 -0.00047
Gd1 -0.00013 0.00025 -0.00143
Gd2 -0.00083 0.00180 -0.00691
Gd3 0.00025 -0.00648 0.00365
Gd4 0.00048 -0.00228 -0.00767
Ho1 -0.01440 -0.02760 -0.00209
Ho2 -0.00175 -0.01440 0.00145
Ho3 -0.00058 0.00051 -0.00096
Ho4 -0.00325 0.14715 0.00400
Sc1 0.00038 -0.00423 -0.00102
Sc2 -0.00076 0.00165 0.00561
Sc3 -0.01410 -0.02512 -0.00141
Sc4 0.00315 0.00454 -0.00624
Sn1 -0.00011 -0.00308 -0.00184
Sn2 -0.00117 -0.00446 -0.00116
Sn3 0.00008 0.00205 -0.00204
Sn4 -0.00024 0.00902 0.00566

Ho4 moved by -0.00209 -0.00109 0.01481; energy -225851.508497
Br1 0.00007 0.00001 -0.00353
Br2 0.00024 -0.00093 0.00042
Br3 -0.00054 -0.00200 0.00290
Br4 0.00940 -0.01229 0.00900
Br5 0.00010 0.00036 -0.00082
Br6 0.00009 -0.00125 -0.00210
Br7 0.00073 0.00345 -0.00215
Br8 0.00043 0.00090 0.00092
Br9 -0.00100 0.00126 0.00289
Br10 -0.00004 -0.00026 -0.00241
Br11 -0.00028 -0.00292 0.00007
Br12 0.00002 0.00057 -0.00138
Br13 0.00067 0.00163 0.00019
Br14 -0.00003 -0.00005 0.00089
Br15 0.00042 0.00084 0.00062
Br16 0.00056 -0.00093 -0.00006
Br17 -0.00027 -0.00011 -0.00140
Br18 -0.00037 0.00145 -0.00068
Br19 -0.00009 0.00098 0.00046
Br20 -0.00121 0.00042 0.00225
Br21 0.00025 0.00020 -0.00101
Br22 -0.00085 0.00130 -0.00059
Br23 -0.00047 -0.00134 -0.00125
Br24 0.00168 0.00346 -0.00141
Br25 -0.00006 0.00108 0.00059
Br26 0.00029 0.00080 0.00056
Br27 0.00060 0.00047 -0.00091
Br28 0.00101 0.00152 -0.00225
Br29 -0.00008 -0.00075 0.00042
Br30 0.00696 0.00124 0.00631
Br31 -0.00084 -0.00005 0.00361
Br32 0.00027 -0.00004 -0.00063
Br33 -0.00015 0.00223 0.00032
Br34 0.00015 -0.00111 -0.00625
Br35 0.00100 -0.00500 -0.00097
Br36 -0.02813 0.00891 0.04332
Br37 0.00538 -0.00033 0.00452
Br38 0.00028 -0.00008 -0.00044
Br39 -0.00024 0.00057 -0.00506
Br40 -0.00122 -0.00408 -0.00249
Br41 0.00969 -0.01361 0.00938
Br42 -0.01521 0.00337 0.03253
Br43 0.00046 0.00121 -0.00467
Br44 -0.00029 0.00121 -0.00239
Gd1 0.00000 0.00092 0.00356
Gd2 0.00816 0.00954 0.01172
Gd3 -0.00021 -0.00339 0.00091
Gd4 0.00047 0.00615 -0.00089
Ho1 -0.00468 -0.00212 -0.01041
Ho2 0.00008 -0.00254 -0.00177
Ho3 -0.00026 -0.00040 0.00550
Ho4 0.02074 0.01066 -0.12267
Sc1 0.00042 -0.00049 -0.00060
Sc2 -0.00140 -0.00779 0.00235
Sc3 -0.00544 -0.00176 -0.00855
Sc4 -0.00878 0.00607 0.02443
Sn1 0.00035 -0.00047 0.00131
Sn2 0.00018 0.00315 0.00208
Sn3 0.00019 -0.00080 0.00592
Sn4 0.00080 -0.00906 0.00981

Ho4 moved by 0.00209 0.00109 -0.01481; energy -225851.508445
Br1 -0.00042 -0.00144 0.00353
Br2 0.00021 0.00052 0.00036
Br3 0.00155 0.00317 -0.00538
Br4 -0.01009 0.01225 -0.00948
Br5 -0.00020 0.00093 0.00110
Br6 -0.00018 0.00184 0.00152
Br7 -0.00047 -0.00296 0.00287
Br8 -0.00082 -0.00046 -0.00116
Br9 0.00020 -0.00065 -0.00161
Br10 -0.00012 0.00018 0.00427
Br11 -0.00032 0.00192 0.00007
Br12 -0.00006 0.00065 0.00194
Br13 0.00021 -0.00141 0.00097
Br14 0.00015 -0.00090 -0.00184
Br15 -0.00078 -0.00014 -0.00123
Br16 0.00029 -0.00057 0.00100
Br17 -0.00042 0.00024 0.00201
Br18 -0.00029 -0.00124 0.00057
Br19 -0.00100 -0.00049 -0.00182
Br20 0.00003 -0.00038 -0.00095
Br21 0.00005 0.00086 0.00189
Br22 -0.00047 0.00140 -0.00066
Br23 -0.00040 -0.00050 0.00298
Br24 -0.00027 -0.00329 0.00244
Br25 0.00055 -0.00018 -0.00264
Br26 -0.00090 -0.00045 -0.00151
Br27 0.00006 0.00133 0.00120
Br28 -0.00085 -0.00155 0.00190
Br29 0.00065 0.00056 0.00111
Br30 -0.00782 -0.00087 -0.00808
Br31 0.00175 -0.00009 -0.00478
Br32 0.00009 -0.00039 0.00206
Br33 0.00020 -0.00335 -0.00015
Br34 -0.00132 0.00113 0.00778
Br35 -0.00034 0.00410 0.00181
Br36 0.02677 -0.00946 -0.04204
Br37 -0.00610 0.00068 -0.00536
Br38 -0.00055 -0.00133 0.00172
Br39 0.00066 -0.00174 0.00514
Br40 0.00093 0.00341 0.00272
Br41 -0.01033 0.01305 -0.01052
Br42 0.01627 -0.00423 -0.03535
Br43 0.00061 -0.00048 0.00556
Br44 -0.00078 -0.00059 0.00083
Gd1 -0.00048 0.00071 -0.00554
Gd2 -0.00746 -0.01050 -0.01054
Gd3 0.00142 0.00078 -0.00056
Gd4 -0.00196 -0.00530 -0.00245
Ho1 0.00582 0.00158 0.01377
Ho2 0.00034 0.00043 0.00478
Ho3 -0.00066 0.00024 -0.00754
Ho4 -0.02048 -0.01046 0.12629
Sc1 0.00033 0.00182 -0.00201
Sc2 0.00097 0.00568 -0.00453
Sc3 0.00711 0.00177 0.01271
Sc4 0.00951 -0.00395 -0.02721
Sn1 0.00027 -0.00184 -0.00443
Sn2 -0.00010 -0.00297 -0.00020
Sn3 -0.00049 0.00096 -0.00898
Sn4 -0.00008 0.01195 -0.00837

Sc1 moved by 0.01500 0.00001 -0.00001; energy -225851.508664
Br1 0.00209 -0.00118 -0.00123
Br2 0.03818 0.00709 0.01296
Br3 0.00044 0.00057 -0.00076
Br4 -0.00069 -0.00003 -0.00051
Br5 0.00017 0.00009 -0.00122
Br6 0.00007 0.00030 0.00018
Br7 0.00042 -0.00140 0.00050
Br8 -0.00003 0.00164 0.00062
Br9 -0.00002 -0.00017 0.00204
Br10 -0.00013 0.00025 0.00111
Br11 -0.00031 -0.00037 0.00026
Br12 0.01644 -0.00127 -0.01548
Br13 0.01685 -0.01063 0.00863
Br14 -0.00024 -0.00016 0.00137
Br15 -0.00143 0.00008 -0.00020
Br16 0.00178 -0.00057 0.00004
Br17 -0.00011 -0.00008 0.00141
Br18 0.03378 0.00562 0.00985
Br19 -0.00105 -0.00075 0.00026
Br20 0.00421 -0.00133 -0.00909
Br21 0.00058 -0.00001 0.00213
Br22 -0.00074 0.00122 -0.00041
Br23 0.00022 -0.00192 0.00233
Br24 0.00145 -0.00144 0.00091
Br25 0.00021 0.00056 -0.00103
Br26 -0.00125 0.00141 -0.00062
Br27 0.00093 0.00018 -0.00040
Br28 0.00012 -0.00004 -0.00005
Br29 0.01668 -0.01050 0.00769
Br30 -0.00043 -0.00004 -0.00063
Br31 0.00189 -0.00053 -0.00217
Br32 0.00011 -0.00039 0.00110
Br33 0.00000 -0.00052 0.00024
Br34 -0.00059 -0.00030 0.00065
Br35 0.00045 -0.00153 0.00058
Br36 0.00010 -0.00073 -0.00109
Br37 -0.00051 0.00004 -0.00060
Br38 -0.00004 -0.00095 0.00063
Br39 0.00025 -0.00063 0.00001
Br40 0.00032 -0.00250 0.00054
Br41 -0.00039 -0.00013 -0.00055
Br42 -0.00032 -0.00033 0.00022
Br43 0.00050 0.00024 0.00058
Br44 -0.00054 0.00032 -0.00072
Gd1 -0.00757 -0.00259 0.00008
Gd2 0.00030 -0.00060 0.00020
Gd3 0.00057 -0.00128 -0.00083
Gd4 -0.01334 0.01400 -0.00754
Ho1 0.00231 0.00049 0.00087
Ho2 0.00600 -0.00353 -0.00701
Ho3 -0.00085 0.00072 -0.00161
Ho4 0.00054 0.00032 0.00190
Sc1 -0.10119 -0.00481 0.00438
Sc2 -0.01500 0.01172 -0.00839
Sc3 0.00099 -0.00096 0.00309
Sc4 0.00032 0.00294 -0.00127
Sn1 -0.00205 0.00215 -0.00251
Sn2 -0.00025 0.00022 -0.00060
Sn3 -0.00053 0.00059 -0.00135
Sn4 0.00036 0.00147 0.00051

Sc1 moved by -0.01500 -0.00001 0.00001; energy -225851.508654
Br1 -0.00247 -0.00022 0.00125
Br2 -0.03562 -0.00607 -0.01135
Br3 0.00059 0.00063 -0.00175
Br4 0.00002 -0.00006 -0.00011
Br5 -0.00025 0.00122 0.00151
Br6 -0.00016 0.00029 -0.00076
Br7 -0.00016 0.00189 0.00021
Br8 -0.00036 -0.00117 -0.00086
Br9 -0.00078 0.00080 -0.00076
Br10 -0.00003 -0.00034 0.00076
Br11 -0.00029 -0.00062 -0.00012
Br12 -0.01654 0.00241 0.01562
Br13 -0.01608 0.01060 -0.00742
Br14 0.00036 -0.00078 -0.00232
Br15 0.00106 0.00062 -0.00042
Br16 -0.00094 -0.00094 0.00092
Br17 -0.00058 0.00021 -0.00082
Br18 -0.03629 -0.00668 -0.01070
Br19 -0.00004 0.00121 -0.00162
Br20 -0.00540 0.00145 0.01079
Br21 -0.00029 0.00107 -0.00126
Br22 -0.00058 0.00149 -0.00085
Br23 -0.00109 0.00006 -0.00058
Br24 -0.00004 0.00164 0.00010
Br25 0.00028 0.00036 -0.00106
Br26 0.00064 -0.00103 -0.00034
Br27 -0.00026 0.00164 0.00070
Br28 0.00004 -0.00001 -0.00030
Br29 -0.01600 0.01058 -0.00621
Br30 -0.00015 0.00056 -0.00094
Br31 -0.00099 0.00038 0.00102
Br32 0.00025 -0.00004 0.00034
Br33 0.00006 -0.00062 -0.00007
Br34 -0.00058 0.00032 0.00090
Br35 0.00021 0.00061 0.00024
Br36 0.00015 -0.00073 -0.00113
Br37 -0.00053 0.00014 -0.00037
Br38 -0.00023 -0.00046 0.00065
Br39 0.00015 -0.00054 0.00006
Br40 -0.00059 0.00180 -0.00032
Br41 -0.00029 -0.00030 -0.00047
Br42 -0.00039 -0.00006 0.00045
Br43 0.00058 0.00048 0.00032
Br44 -0.00052 0.00030 -0.00082
Gd1 0.00715 0.00423 -0.00211
Gd2 0.00037 -0.00042 0.00092
Gd3 0.00065 -0.00133 0.00121
Gd4 0.01178 -0.01304 0.00414
Ho1 -0.00114 -0.00091 0.00249
Ho2 -0.00555 0.00140 0.00999
Ho3 -0.00007 -0.00087 -0.00043
Ho4 -0.00002 0.00026 0.00173
Sc1 0.10167 0.00598 -0.00704
Sc2 0.01468 -0.01396 0.00626
Sc3 0.00066 0.00083 0.00109
Sc4 0.00037 -0.00079 -0.00141
Sn1 0.00268 -0.00448 -0.00059
Sn2 0.00033 -0.00005 0.00249
Sn3 0.00024 -0.00043 -0.00172
Sn4 0.00036 0.00149 0.00090

Sc1 moved by -0.00187 0.01488 0.00001; energy -225851.508484
Br1 -0.00044 -0.00119 -0.00505
Br2 0.01199 0.01166 0.00436
Br3 0.00033 0.00081 -0.00039
Br4 0.00051 -0.00179 0.00101
Br5 0.00021 -0.00046 -0.00086
Br6 0.00001 0.00077 -0.00097
Br7 -0.00175 -0.00599 0.00014
Br8 -0.00014 0.00038 -0.00086
Br9 -0.00325 0.00047 0.00687
Br10 -0.00034 -0.00035 -0.00016
Br11 -0.00031 0.00005 0.00000
Br12 -0.00592 0.00815 0.00969
Br13 -0.02159 0.03114 -0.01412
Br14 0.00038 -0.00006 -0.00169
Br15 0.00094 0.00335 -0.00045
Br16 0.00013 0.00305 0.00035
Br17 -0.00021 0.00047 0.00088
Br18 0.01053 0.01131 0.00285
Br19 0.00006 0.00267 -0.00109
Br20 -0.00313 0.00276 0.00515
Br21 0.00013 0.00246 -0.00038
Br22 -0.00043 0.00220 -0.00073
Br23 -0.00102 -0.00343 0.00557
Br24 -0.00095 -0.00643 0.00060
Br25 0.00040 0.00023 -0.00222
Br26 -0.00088 0.00018 -0.00137
Br27 -0.00095 0.00128 0.00179
Br28 -0.00013 -0.00044 0.00022
Br29 -0.02146 0.03033 -0.01173
Br30 -0.00041 -0.00053 -0.00030
Br31 0.00223 -0.00173 -0.00610
Br32 0.00034 -0.00026 0.00160
Br33 0.00008 -0.00125 -0.00006
Br34 -0.00084 -0.00174 0.00014
Br35 -0.00125 -0.00734 0.00063
Br36 0.00007 -0.00129 -0.00094
Br37 -0.00072 -0.00182 -0.00063
Br38 -0.00045 -0.00290 0.00063
Br39 0.00014 -0.00102 -0.00110
Br40 -0.00149 -0.00611 0.00037
Br41 -0.00073 -0.00202 -0.00086
Br42 -0.00026 -0.00127 0.00013
Br43 0.00032 -0.00095 0.00025
Br44 -0.00072 -0.00048 -0.00083
Gd1 0.00074 -0.00221 0.00668
Gd2 0.00020 -0.00016 0.00122
Gd3 0.00077 -0.00169 0.00037
Gd4 0.01251 0.02567 0.00249
Ho1 0.00075 -0.00372 -0.00513
Ho2 -0.00270 -0.00323 0.00818
Ho3 -0.00001 0.00525 -0.00365
Ho4 0.00032 0.00519 0.00102
Sc1 0.00775 -0.12541 -0.00764
Sc2 0.01550 0.02288 0.00405
Sc3 -0.00003 0.00268 0.00688
Sc4 0.00232 0.01373 -0.00158
Sn1 0.00122 -0.00785 -0.00689
Sn2 -0.00020 -0.00191 0.00157
Sn3 0.00109 0.00438 0.00088
Sn4 0.00074 0.00350 0.00121

Sc1 moved by 0.00187 -0.01488 -0.00001; energy -225851.508465
Br1 0.00009 -0.00027 0.00508
Br2 -0.01132 -0.01198 -0.00352
Br3 0.00070 0.00039 -0.00212
Br4 -0.00119 0.00170 -0.00164
Br5 -0.00031 0.00174 0.00114
Br6 -0.00010 -0.00018 0.00038
Br7 0.00202 0.00650 0.00057
Br8 -0.00024 0.00010 0.00062
Br9 0.00246 0.00014 -0.00558
Br10 0.00017 0.00026 0.00202
Br11 -0.00029 -0.00104 0.00013
Br12 0.00577 -0.00679 -0.00897
Br13 0.02373 -0.03382 0.01643
Br14 -0.00026 -0.00088 0.00074
Br15 -0.00131 -0.00268 -0.00017
Br16 0.00071 -0.00453 0.00061
Br17 -0.00047 -0.00034 -0.00028
Br18 -0.01142 -0.01118 -0.00302
Br19 -0.00116 -0.00221 -0.00026
Br20 0.00203 -0.00283 -0.00399
Br21 0.00016 -0.00139 0.00124
Br22 -0.00089 0.00051 -0.00053
Br23 0.00014 0.00158 -0.00382
Br24 0.00237 0.00662 0.00041
Br25 0.00010 0.00069 0.00013
Br26 0.00027 0.00020 0.00042
Br27 0.00161 0.00053 -0.00148
Br28 0.00029 0.00039 -0.00056
Br29 0.02082 -0.02784 0.01224
Br30 -0.00017 0.00104 -0.00127
Br31 -0.00134 0.00159 0.00493
Br32 0.00003 -0.00017 -0.00017
Br33 -0.00002 0.00011 0.00023
Br34 -0.00033 0.00176 0.00141
Br35 0.00191 0.00640 0.00019
Br36 0.00017 -0.00018 -0.00128
Br37 -0.00032 0.00201 -0.00034
Br38 0.00018 0.00149 0.00065
Br39 0.00027 -0.00015 0.00117
Br40 0.00121 0.00542 -0.00016
Br41 0.00005 0.00160 -0.00016
Br42 -0.00045 0.00088 0.00053
Br43 0.00075 0.00167 0.00065
Br44 -0.00034 0.00109 -0.00071
Gd1 -0.00118 0.00389 -0.00863
Gd2 0.00047 -0.00086 -0.00010
Gd3 0.00044 -0.00093 0.00000
Gd4 -0.01382 -0.02457 -0.00580
Ho1 0.00042 0.00332 0.00852
Ho2 0.00317 0.00109 -0.00526
Ho3 -0.00091 -0.00539 0.00159
Ho4 0.00021 -0.00462 0.00262
Sc1 -0.00705 0.12693 0.00494
Sc2 -0.01612 -0.02526 -0.00631
Sc3 0.00166 -0.00282 -0.00270
Sc4 -0.00164 -0.01158 -0.00111
Sn1 -0.00058 0.00548 0.00376
Sn2 0.00028 0.00208 0.00032
Sn3 -0.00139 -0.00420 -0.00396
Sn4 -0.00002 -0.00054 0.00020

Sc1 moved by -0.00209 -0.00109 0.01481; energy -225851.508487
Br1 -0.00125 -0.00301 0.00498
Br2 0.00627 -0.00065 0.00780
Br3 0.00060 0.00123 -0.00461
Br4 -0.00016 0.00130 -0.00064
Br5 0.00010 -0.00195 0.00030
Br6 -0.00002 0.00002 -0.00346
Br7 0.00061 0.00081 0.00144
Br8 -0.00100 -0.00314 -0.00231
Br9 -0.00121 0.00125 0.00367
Br10 0.00005 -0.00165 -0.00073
Br11 -0.00015 -0.00094 -0.00087
Br12 -0.02740 0.00684 0.03996
Br13 0.01000 -0.00978 0.01092
Br14 0.00082 -0.00149 -0.00764
Br15 0.00072 0.00320 -0.00207
Br16 0.00058 0.00027 -0.00081
Br17 -0.00051 0.00092 -0.00478
Br18 0.00544 -0.00046 0.00823
Br19 0.00000 0.00325 -0.00334
Br20 -0.01266 0.00437 0.02731
Br21 -0.00040 0.00176 -0.00452
Br22 -0.00020 0.00206 -0.00168
Br23 -0.00076 -0.00020 0.00225
Br24 0.00139 0.00070 0.00146
Br25 0.00039 0.00009 -0.00339
Br26 -0.00032 -0.00395 -0.00193
Br27 0.00015 0.00377 0.00049
Br28 0.00015 0.00017 -0.00142
Br29 0.00781 -0.00822 0.01118
Br30 -0.00042 0.00147 -0.00141
Br31 -0.00057 -0.00051 0.00236
Br32 0.00112 0.00142 -0.00120
Br33 0.00028 -0.00090 -0.00082
Br34 -0.00069 0.00042 0.00237
Br35 0.00080 0.00017 0.00121
Br36 0.00006 -0.00084 -0.00275
Br37 -0.00053 -0.00079 -0.00051
Br38 -0.00031 -0.00072 0.00068
Br39 0.00033 -0.00098 -0.00115
Br40 0.00039 -0.00006 0.00101
Br41 -0.00075 -0.00092 -0.00086
Br42 -0.00099 0.00008 0.00194
Br43 0.00063 0.00023 -0.00108
Br44 -0.00041 0.00002 -0.00127
Gd1 0.00861 0.01134 0.00979
Gd2 0.00060 -0.00008 0.00481
Gd3 0.00086 -0.00192 0.00647
Gd4 -0.00568 -0.00005 -0.01173
Ho1 -0.00036 -0.00682 0.00509
Ho2 -0.00852 0.00486 0.02748
Ho3 -0.00131 -0.00224 -0.00054
Ho4 0.00047 -0.00035 0.00257
Sc1 0.02038 0.00524 -0.12127
Sc2 -0.00664 -0.00243 -0.01335
Sc3 0.00188 0.00484 0.00360
Sc4 0.00027 -0.00023 -0.00448
Sn1 0.00090 -0.01168 0.00667
Sn2 0.00028 -0.00057 0.00805
Sn3 -0.00015 0.00334 -0.00087
Sn4 0.00043 0.00211 0.00343

Sc1 moved by 0.00209 0.00109 -0.01481; energy -225851.508526
Br1 0.00092 0.00160 -0.00502
Br2 -0.00607 0.00012 -0.00717
Br3 0.00043 -0.00002 0.00211
Br4 -0.00051 -0.00138 0.00002
Br5 -0.00020 0.00326 -0.00003
Br6 -0.00007 0.00058 0.00289
Br7 -0.00035 -0.00033 -0.00073
Br8 0.00061 0.00358 0.00205
Br9 0.00039 -0.00062 -0.00232
Br10 -0.00022 0.00158 0.00260
Br11 -0.00044 -0.00004 0.00100
Br12 0.02914 -0.00641 -0.04300
Br13 -0.00908 0.00990 -0.00988
Br14 -0.00071 0.00054 0.00669
Br15 -0.00107 -0.00250 0.00145
Br16 0.00027 -0.00177 0.00176
Br17 -0.00018 -0.00079 0.00539
Br18 -0.00585 0.00078 -0.00819
Br19 -0.00108 -0.00276 0.00196
Br20 0.00998 -0.00369 -0.02296
Br21 0.00069 -0.00070 0.00538
Br22 -0.00112 0.00065 0.00042
Br23 -0.00011 -0.00164 -0.00055
Br24 0.00002 -0.00054 -0.00045
Br25 0.00010 0.00081 0.00131
Br26 -0.00028 0.00429 0.00097
Br27 0.00052 -0.00199 -0.00020
Br28 0.00001 -0.00022 0.00107
Br29 -0.00725 0.00811 -0.00953
Br30 -0.00016 -0.00094 -0.00016
Br31 0.00143 0.00037 -0.00345
Br32 -0.00077 -0.00187 0.00263
Br33 -0.00022 -0.00024 0.00098
Br34 -0.00047 -0.00040 -0.00084
Br35 -0.00012 -0.00108 -0.00039
Br36 0.00018 -0.00062 0.00054
Br37 -0.00050 0.00097 -0.00046
Br38 0.00005 -0.00068 0.00059
Br39 0.00008 -0.00018 0.00121
Br40 -0.00066 -0.00060 -0.00080
Br41 0.00007 0.00049 -0.00016
Br42 0.00028 -0.00047 -0.00125
Br43 0.00044 0.00049 0.00197
Br44 -0.00066 0.00059 -0.00027
Gd1 -0.00915 -0.00980 -0.01184
Gd2 0.00007 -0.00095 -0.00369
Gd3 0.00037 -0.00067 -0.00609
Gd4 0.00417 0.00079 0.00836
Ho1 0.00152 0.00635 -0.00175
Ho2 0.00887 -0.00693 -0.02431
Ho3 0.00040 0.00209 -0.00147
Ho4 0.00006 0.00092 0.00104
Sc1 -0.01982 -0.00371 0.11924
Sc2 0.00623 0.00039 0.01116
Sc3 -0.00023 -0.00494 0.00054
Sc4 0.00042 0.00238 0.00180
Sn1 -0.00028 0.00945 -0.00982
Sn2 -0.00020 0.00074 -0.00616
Sn3 -0.00015 -0.00319 -0.00218
Sn4 0.00029 0.00086 -0.00202

Sc2 moved by 0.01500 0.00001 -0.00001; energy -225851.508674
Br1 0.01623 -0.00518 -0.01770
Br2 0.00018 -0.00230 0.00052
Br3 0.00004 0.00049 0.00074
Br4 -0.00169 -0.00042 -0.00008
Br5 0.00142 0.00080 -0.00010
Br6 0.00019 0.00031 0.00049
Br7 0.03270 0.00544 0.01176
Br8 -0.00025 0.00025 -0.00015
Br9 0.00474 -0.00082 -0.00916
Br10 0.00084 0.00060 0.00260
Br11 -0.00039 -0.00046 0.00036
Br12 0.00141 -0.00051 0.00165
Br13 0.03536 0.00706 0.01477
Br14 0.00005 -0.00045 -0.00038
Br15 -0.00111 0.00173 -0.00039
Br16 0.00099 -0.00117 -0.00008
Br17 -0.00029 0.00004 0.00074
Br18 0.01653 -0.01069 0.00590
Br19 -0.00028 0.00176 0.00018
Br20 0.00133 -0.00078 -0.00130
Br21 0.00003 0.00011 0.00126
Br22 -0.00070 0.00138 -0.00050
Br23 -0.00043 -0.00124 0.00093
Br24 0.01812 -0.01192 0.00778
Br25 0.00023 0.00043 -0.00096
Br26 -0.00035 0.00005 -0.00061
Br27 0.00042 0.00043 0.00007
Br28 0.00009 -0.00012 -0.00018
Br29 0.00108 -0.00185 0.00117
Br30 -0.00081 -0.00078 0.00022
Br31 0.00052 -0.00025 -0.00074
Br32 0.00010 -0.00037 0.00086
Br33 0.00000 -0.00058 0.00013
Br34 0.00072 -0.00109 -0.00047
Br35 0.00118 -0.00199 0.00095
Br36 0.00002 -0.00069 -0.00056
Br37 -0.00076 -0.00008 -0.00055
Br38 0.00085 -0.00019 -0.00016
Br39 0.00035 -0.00064 0.00073
Br40 -0.00004 -0.00221 0.00023
Br41 -0.00049 -0.00057 -0.00038
Br42 -0.00014 -0.00074 0.00170
Br43 0.00049 0.00050 0.00045
Br44 -0.00057 0.00036 -0.00050
Gd1 -0.00428 0.00645 -0.00370
Gd2 0.00002 -0.00024 -0.00132
Gd3 0.00066 -0.00122 -0.00012
Gd4 -0.00090 0.00289 -0.00165
Ho1 0.00682 -0.00231 -0.00753
Ho2 0.00022 -0.00214 0.00273
Ho3 -0.00026 0.00051 -0.00056
Ho4 0.00192 0.00105 0.00090
Sc1 -0.01451 0.01478 -0.00891
Sc2 -0.09931 -0.00610 0.00746
Sc3 0.00112 0.00022 0.00215
Sc4 -0.01466 0.01390 -0.00873
Sn1 -0.00002 -0.00004 -0.00220
Sn2 -0.00004 0.00000 -0.00014
Sn3 -0.00509 -0.00279 -0.00002
Sn4 0.00041 0.00140 0.00038

Sc2 moved by -0.01500 -0.00001 0.00001; energy -225851.508681
Br1 -0.01656 0.00372 0.01714
Br2 0.00026 0.00189 0.00027
Br3 0.00099 0.00071 -0.00323
Br4 0.00100 0.00033 -0.00055
Br5 -0.00152 0.00049 0.00039
Br6 -0.00029 0.00029 -0.00108
Br7 -0.03417 -0.00621 -0.01180
Br8 -0.00014 0.00021 -0.00009
Br9 -0.00559 0.00150 0.01092
Br10 -0.00102 -0.00068 -0.00075
Br11 -0.00021 -0.00053 -0.00023
Br12 -0.00144 0.00172 -0.00107
Br13 -0.03267 -0.00552 -0.01279
Br14 0.00006 -0.00050 -0.00058
Br15 0.00075 -0.00103 -0.00022
Br16 -0.00014 -0.00032 0.00103
Br17 -0.00039 0.00009 -0.00013
Br18 -0.01707 0.01117 -0.00606
Br19 -0.00081 -0.00128 -0.00154
Br20 -0.00250 0.00081 0.00260
Br21 0.00027 0.00095 -0.00038
Br22 -0.00061 0.00133 -0.00076
Br23 -0.00045 -0.00060 0.00080
Br24 -0.01684 0.01179 -0.00671
Br25 0.00027 0.00048 -0.00112
Br26 -0.00025 0.00032 -0.00035
Br27 0.00024 0.00137 0.00023
Br28 0.00007 0.00007 -0.00017
Br29 -0.00050 0.00164 0.00038
Br30 0.00023 0.00130 -0.00178
Br31 0.00036 0.00011 -0.00039
Br32 0.00026 -0.00006 0.00057
Br33 0.00006 -0.00056 0.00003
Br34 -0.00190 0.00113 0.00203
Br35 -0.00051 0.00108 -0.00013
Br36 0.00022 -0.00078 -0.00166
Br37 -0.00027 0.00026 -0.00043
Br38 -0.00113 -0.00121 0.00145
Br39 0.00006 -0.00053 -0.00067
Br40 -0.00024 0.00153 -0.00001
Br41 -0.00019 0.00014 -0.00064
Br42 -0.00057 0.00036 -0.00105
Br43 0.00058 0.00022 0.00045
Br44 -0.00050 0.00025 -0.00104
Gd1 0.00382 -0.00484 0.00173
Gd2 0.00065 -0.00078 0.00245
Gd3 0.00056 -0.00138 0.00050
Gd4 -0.00059 -0.00201 -0.00172
Ho1 -0.00562 0.00189 0.01085
Ho2 0.00020 0.00001 0.00029
Ho3 -0.00065 -0.00067 -0.00148
Ho4 -0.00140 -0.00047 0.00274
Sc1 0.01517 -0.01337 0.00623
Sc2 0.09878 0.00391 -0.00963
Sc3 0.00052 -0.00034 0.00201
Sc4 0.01544 -0.01185 0.00610
Sn1 0.00063 -0.00227 -0.00093
Sn2 0.00012 0.00017 0.00202
Sn3 0.00482 0.00296 -0.00306
Sn4 0.00031 0.00157 0.00102

Sc2 moved by -0.00187 0.01488 0.00001; energy -225851.508468
Br1 -0.00554 0.00850 0.00441
Br2 -0.00151 -0.00689 0.00031
Br3 0.00080 0.00142 -0.00215
Br4 0.00091 0.00287 -0.00032
Br5 0.00020 0.00437 0.00071
Br6 -0.00002 0.00089 0.00004
Br7 0.01090 0.01141 0.00414
Br8 -0.00043 -0.00152 -0.00042
Br9 -0.00354 0.00306 0.00608
Br10 0.00008 0.00130 0.00027
Br11 -0.00014 0.00024 0.00001
Br12 -0.00142 0.00091 0.00574
Br13 0.01221 0.01170 0.00558
Br14 0.00006 -0.00107 -0.00164
Br15 -0.00072 0.00068 -0.00115
Br16 -0.00096 -0.00167 0.00239
Br17 -0.00049 -0.00037 0.00108
Br18 -0.02316 0.03110 -0.01057
Br19 -0.00044 0.00061 -0.00133
Br20 0.00123 -0.00173 -0.00531
Br21 0.00027 0.00033 0.00108
Br22 -0.00059 0.00097 -0.00071
Br23 -0.00055 -0.00297 0.00111
Br24 -0.02307 0.03238 -0.01251
Br25 0.00021 -0.00022 -0.00079
Br26 -0.00061 -0.00172 -0.00069
Br27 0.00019 -0.00130 -0.00014
Br28 0.00005 -0.00062 -0.00082
Br29 -0.00117 -0.00676 0.00113
Br30 0.00020 0.00247 -0.00102
Br31 0.00047 -0.00111 -0.00061
Br32 -0.00016 -0.00153 0.00067
Br33 -0.00010 -0.00130 0.00001
Br34 -0.00132 -0.00224 -0.00510
Br35 -0.00115 -0.00728 0.00071
Br36 0.00009 -0.00018 -0.00021
Br37 0.00005 -0.00158 0.00042
Br38 0.00041 -0.00106 -0.00018
Br39 0.00008 -0.00001 -0.00129
Br40 -0.00195 -0.00667 -0.00005
Br41 -0.00049 -0.00102 -0.00010
Br42 -0.00326 -0.00018 0.00673
Br43 0.00044 0.00033 -0.00062
Br44 -0.00057 0.00065 -0.00083
Gd1 0.00192 -0.00773 -0.00833
Gd2 0.00003 -0.00250 0.00106
Gd3 0.00103 0.00057 0.00049
Gd4 0.00159 0.01479 -0.00177
Ho1 -0.00202 -0.00324 0.00713
Ho2 -0.00071 0.00202 0.00683
Ho3 0.00094 0.00436 0.00231
Ho4 0.00092 -0.00243 -0.00489
Sc1 0.01505 0.02469 0.00192
Sc2 0.00721 -0.12600 -0.00535
Sc3 0.00090 0.00420 0.00143
Sc4 0.01577 0.02466 0.00280
Sn1 0.00151 0.00361 -0.00338
Sn2 -0.00005 -0.00043 0.00063
Sn3 0.00002 -0.00378 0.00355
Sn4 0.00044 0.00200 0.00149

Sc2 moved by 0.00187 -0.01488 -0.00001; energy -225851.508497
Br1 0.00500 -0.00981 -0.00411
Br2 0.00195 0.00645 0.00047
Br3 0.00023 -0.00022 -0.00034
Br4 -0.00160 -0.00298 -0.00031
Br5 -0.00029 -0.00306 -0.00041
Br6 -0.00008 -0.00029 -0.00062
Br7 -0.01090 -0.01105 -0.00352
Br8 0.00004 0.00199 0.00017
Br9 0.00283 -0.00258 -0.00496
Br10 -0.00025 -0.00138 0.00158
Br11 -0.00046 -0.00122 0.00012
Br12 0.00137 0.00031 -0.00517
Br13 -0.01104 -0.01135 -0.00433
Br14 0.00006 0.00013 0.00068
Br15 0.00036 0.00004 0.00053
Br16 0.00180 0.00017 -0.00143
Br17 -0.00019 0.00050 -0.00047
Br18 0.02129 -0.02821 0.00950
Br19 -0.00065 -0.00011 -0.00003
Br20 -0.00242 0.00179 0.00659
Br21 0.00003 0.00073 -0.00020
Br22 -0.00073 0.00174 -0.00055
Br23 -0.00032 0.00113 0.00063
Br24 0.02583 -0.03525 0.01455
Br25 0.00029 0.00114 -0.00130
Br26 0.00001 0.00209 -0.00026
Br27 0.00047 0.00311 0.00044
Br28 0.00011 0.00057 0.00047
Br29 0.00173 0.00656 0.00041
Br30 -0.00079 -0.00196 -0.00054
Br31 0.00042 0.00097 -0.00054
Br32 0.00052 0.00109 0.00077
Br33 0.00015 0.00015 0.00015
Br34 0.00017 0.00226 0.00667
Br35 0.00183 0.00636 0.00012
Br36 0.00015 -0.00129 -0.00202
Br37 -0.00109 0.00176 -0.00141
Br38 -0.00068 -0.00037 0.00147
Br39 0.00032 -0.00116 0.00134
Br40 0.00168 0.00601 0.00026
Br41 -0.00019 0.00059 -0.00092
Br42 0.00257 -0.00021 -0.00608
Br43 0.00063 0.00038 0.00152
Br44 -0.00050 -0.00004 -0.00071
Gd1 -0.00237 0.00926 0.00633
Gd2 0.00065 0.00148 0.00007
Gd3 0.00019 -0.00318 -0.00012
Gd4 -0.00308 -0.01392 -0.00160
Ho1 0.00324 0.00280 -0.00387
Ho2 0.00112 -0.00417 -0.00380
Ho3 -0.00186 -0.00450 -0.00436
Ho4 -0.00039 0.00303 0.00855
Sc1 -0.01410 -0.02314 -0.00449
Sc2 -0.00779 0.12425 0.00300
Sc3 0.00075 -0.00432 0.00275
Sc4 -0.01527 -0.02271 -0.00554
Sn1 -0.00089 -0.00592 0.00025
Sn2 0.00013 0.00059 0.00125
Sn3 -0.00028 0.00398 -0.00659
Sn4 0.00029 0.00098 -0.00008

Sc2 moved by -0.00209 -0.00109 0.01481; energy -225851.508485
Br1 -0.02748 0.00782 0.04011
Br2 0.00061 0.00032 0.00141
Br3 0.00167 0.00117 -0.00821
Br4 0.00070 0.00314 -0.00225
Br5 -0.00005 0.00007 -0.00123
Br6 -0.00014 0.00061 -0.00373
Br7 0.00650 -0.00005 0.00867
Br8 -0.00046 -0.00045 -0.00047
Br9 -0.01347 0.00389 0.02784
Br10 -0.00125 -0.00062 -0.00327
Br11 0.00008 -0.00038 -0.00111
Br12 0.00033 0.00319 0.00409
Br13 0.00862 -0.00018 0.00890
Br14 -0.00003 -0.00101 -0.00274
Br15 0.00003 -0.00371 -0.00157
Br16 0.00029 0.00189 0.00061
Br17 -0.00021 0.00009 -0.00109
Br18 0.00732 -0.00772 0.00972
Br19 -0.00161 -0.00316 -0.00297
Br20 -0.00174 -0.00012 0.00442
Br21 0.00080 0.00211 -0.00246
Br22 -0.00029 0.00137 -0.00128
Br23 -0.00063 -0.00098 0.00215
Br24 0.00902 -0.00877 0.00947
Br25 0.00030 0.00048 -0.00265
Br26 -0.00030 -0.00056 -0.00054
Br27 0.00015 0.00097 0.00023
Br28 0.00018 -0.00033 -0.00131
Br29 0.00089 0.00046 0.00185
Br30 0.00036 0.00334 -0.00344
Br31 -0.00010 0.00023 0.00076
Br32 0.00032 -0.00031 -0.00022
Br33 0.00014 -0.00119 -0.00046
Br34 -0.00081 0.00016 0.00362
Br35 0.00093 0.00016 0.00129
Br36 0.00026 -0.00060 -0.00457
Br37 -0.00032 0.00154 -0.00081
Br38 -0.00105 -0.00388 0.00107
Br39 0.00000 -0.00041 -0.00463
Br40 0.00021 0.00022 0.00112
Br41 -0.00043 0.00108 -0.00110
Br42 -0.00108 0.00070 0.00311
Br43 0.00063 -0.00135 -0.00158
Br44 -0.00035 0.00032 -0.00182
Gd1 0.00213 -0.01401 0.01114
Gd2 0.00076 -0.00205 0.00897
Gd3 0.00094 -0.00078 0.00321
Gd4 -0.00088 -0.00113 -0.00468
Ho1 -0.00842 0.00415 0.02765
Ho2 0.00134 0.00426 0.00265
Ho3 -0.00119 0.00248 -0.00137
Ho4 -0.00073 -0.00642 0.00527
Sc1 -0.00575 0.00101 -0.01338
Sc2 0.02217 0.00562 -0.12170
Sc3 0.00086 -0.00090 0.00295
Sc4 -0.00574 0.00074 -0.01164
Sn1 -0.00039 -0.00347 -0.00043
Sn2 -0.00001 -0.00022 0.00585
Sn3 0.00611 0.00890 0.00619
Sn4 0.00025 0.00226 0.00436

Sc2 moved by 0.00209 0.00109 -0.01481; energy -225851.508511
Br1 0.02908 -0.00967 -0.04373
Br2 -0.00016 -0.00072 -0.00062
Br3 -0.00064 0.00003 0.00571
Br4 -0.00137 -0.00321 0.00162
Br5 -0.00004 0.00123 0.00152
Br6 0.00005 -0.00002 0.00316
Br7 -0.00603 0.00063 -0.00780
Br8 0.00007 0.00091 0.00023
Br9 0.01108 -0.00274 -0.02345
Br10 0.00108 0.00055 0.00512
Br11 -0.00068 -0.00061 0.00124
Br12 -0.00036 -0.00200 -0.00358
Br13 -0.00793 0.00030 -0.00793
Br14 0.00015 0.00006 0.00178
Br15 -0.00038 0.00438 0.00094
Br16 0.00056 -0.00339 0.00033
Br17 -0.00048 0.00003 0.00169
Br18 -0.00796 0.00797 -0.00971
Br19 0.00052 0.00361 0.00160
Br20 0.00053 0.00016 -0.00307
Br21 -0.00051 -0.00106 0.00334
Br22 -0.00102 0.00133 0.00002
Br23 -0.00025 -0.00087 -0.00043
Br24 -0.00763 0.00894 -0.00858
Br25 0.00020 0.00043 0.00057
Br26 -0.00030 0.00092 -0.00041
Br27 0.00051 0.00083 0.00006
Br28 -0.00002 0.00028 0.00096
Br29 -0.00032 -0.00064 -0.00031
Br30 -0.00093 -0.00280 0.00185
Br31 0.00097 -0.00037 -0.00188
Br32 0.00004 -0.00012 0.00165
Br33 -0.00008 0.00005 0.00062
Br34 -0.00035 -0.00015 -0.00212
Br35 -0.00026 -0.00111 -0.00046
Br36 -0.00001 -0.00086 0.00235
Br37 -0.00071 -0.00136 -0.00016
Br38 0.00079 0.00250 0.00020
Br39 0.00041 -0.00075 0.00470
Br40 -0.00050 -0.00092 -0.00091
Br41 -0.00024 -0.00150 0.00008
Br42 0.00035 -0.00108 -0.00238
Br43 0.00044 0.00208 0.00248
Br44 -0.00072 0.00030 0.00028
Gd1 -0.00262 0.01575 -0.01319
Gd2 -0.00008 0.00103 -0.00785
Gd3 0.00027 -0.00182 -0.00283
Gd4 -0.00061 0.00201 0.00132
Ho1 0.00952 -0.00453 -0.02413
Ho2 -0.00091 -0.00636 0.00033
Ho3 0.00028 -0.00264 -0.00064
Ho4 0.00126 0.00695 -0.00167
Sc1 0.00647 0.00020 0.01077
Sc2 -0.02290 -0.00797 0.12006
Sc3 0.00079 0.00079 0.00119
Sc4 0.00647 0.00153 0.00893
Sn1 0.00101 0.00117 -0.00268
Sn2 0.00009 0.00040 -0.00397
Sn3 -0.00645 -0.00881 -0.00928
Sn4 0.00047 0.00070 -0.00296

Sc3 moved by 0.01500 0.00001 -0.00001; energy -225851.508628
Br1 -0.00020 -0.00072 0.00004
Br2 -0.00061 0.00090 0.00021
Br3 0.00053 0.00039 -0.00119
Br4 0.00046 -0.00179 0.00023
Br5 -0.00007 0.00065 0.00018
Br6 -0.00011 0.00019 -0.00018
Br7 -0.00003 -0.00007 0.00048
Br8 0.01825 -0.01282 0.00680
Br9 -0.00036 0.00020 0.00054
Br10 -0.00007 -0.00013 0.00091
Br11 -0.00021 -0.00087 0.00002
Br12 -0.00005 0.00063 0.00035
Br13 0.00043 -0.00002 0.00048
Br14 0.00131 -0.00167 0.00062
Br15 -0.00002 -0.00102 -0.00013
Br16 0.00039 -0.00072 0.00059
Br17 -0.00048 -0.00033 0.00102
Br18 -0.00038 0.00016 -0.00007
Br19 0.00019 -0.00161 -0.00019
Br20 0.00099 -0.00057 -0.00085
Br21 0.00020 0.00052 0.00079
Br22 -0.00002 0.00099 -0.00129
Br23 -0.00090 -0.00113 0.00276
Br24 0.00038 0.00001 0.00040
Br25 0.01621 -0.00382 -0.01742
Br26 0.03417 0.00649 0.01358
Br27 0.00026 0.00090 0.00042
Br28 0.00101 0.00056 0.00137
Br29 0.00050 0.00133 0.00140
Br30 -0.00006 -0.00092 -0.00057
Br31 0.00533 -0.00073 -0.01026
Br32 0.00046 -0.00021 0.00144
Br33 0.00164 -0.00053 -0.00029
Br34 -0.00072 0.00004 0.00117
Br35 -0.00092 -0.00067 0.00047
Br36 0.00133 -0.00169 -0.00205
Br37 0.01836 -0.01276 0.00733
Br38 -0.00015 -0.00063 0.00089
Br39 0.00016 -0.00046 0.00005
Br40 -0.00073 -0.00143 0.00090
Br41 0.03698 0.00768 0.01310
Br42 -0.00042 -0.00073 0.00174
Br43 0.00069 0.00028 0.00112
Br44 0.00043 0.00072 -0.00166
Gd1 -0.00020 0.00085 -0.00122
Gd2 0.00046 0.00003 0.00090
Gd3 -0.00343 0.00435 -0.00246
Gd4 0.00542 -0.00153 -0.01021
Ho1 0.00053 0.00135 0.00177
Ho2 -0.01383 0.01278 -0.00541
Ho3 -0.00080 0.00027 -0.00270
Ho4 -0.01373 0.01353 -0.00555
Sc1 0.00054 -0.00017 -0.00029
Sc2 0.00008 -0.00096 -0.00101
Sc3 -0.10642 -0.00537 0.00466
Sc4 0.00205 0.00157 -0.00201
Sn1 0.00021 -0.00122 -0.00248
Sn2 -0.00035 0.00096 0.00043
Sn3 -0.00013 -0.00002 -0.00181
Sn4 -0.00458 -0.00103 0.00215

Sc3 moved by -0.01500 -0.00001 0.00001; energy -225851.508604
Br1 -0.00016 -0.00071 -0.00004
Br2 0.00106 -0.00132 0.00058
Br3 0.00051 0.00081 -0.00131
Br4 -0.00113 0.00169 -0.00084
Br5 -0.00002 0.00064 0.00010
Br6 0.00002 0.00040 -0.00040
Br7 0.00029 0.00056 0.00023
Br8 -0.01867 0.01289 -0.00694
Br9 -0.00046 0.00042 0.00077
Br10 -0.00010 0.00004 0.00095
Br11 -0.00039 -0.00011 0.00012
Br12 0.00001 0.00058 0.00021
Br13 0.00045 0.00024 0.00069
Br14 -0.00119 0.00072 -0.00160
Br15 -0.00033 0.00171 -0.00048
Br16 0.00045 -0.00078 0.00036
Br17 -0.00021 0.00046 -0.00042
Br18 -0.00027 0.00006 -0.00004
Br19 -0.00129 0.00210 -0.00118
Br20 -0.00219 0.00063 0.00219
Br21 0.00010 0.00054 0.00009
Br22 -0.00129 0.00172 0.00003
Br23 0.00003 -0.00071 -0.00104
Br24 0.00103 0.00017 0.00061
Br25 -0.01573 0.00476 0.01588
Br26 -0.03672 -0.00746 -0.01549
Br27 0.00040 0.00090 -0.00013
Br28 -0.00084 -0.00060 -0.00171
Br29 0.00007 -0.00153 0.00015
Br30 -0.00052 0.00144 -0.00100
Br31 -0.00443 0.00054 0.00871
Br32 -0.00010 -0.00023 0.00000
Br33 -0.00158 -0.00060 0.00044
Br34 -0.00044 -0.00002 0.00038
Br35 0.00160 -0.00025 0.00036
Br36 -0.00107 0.00021 -0.00018
Br37 -0.01933 0.01333 -0.00841
Br38 -0.00011 -0.00077 0.00039
Br39 0.00024 -0.00071 0.00001
Br40 0.00045 0.00076 -0.00068
Br41 -0.03568 -0.00677 -0.01327
Br42 -0.00029 0.00034 -0.00105
Br43 0.00038 0.00044 -0.00022
Br44 -0.00149 -0.00010 0.00012
Gd1 -0.00028 0.00077 -0.00077
Gd2 0.00022 -0.00105 0.00023
Gd3 0.00463 -0.00693 0.00282
Gd4 -0.00693 0.00241 0.00686
Ho1 0.00064 -0.00177 0.00158
Ho2 0.01433 -0.01497 0.00845
Ho3 -0.00012 -0.00042 0.00066
Ho4 0.01416 -0.01286 0.00913
Sc1 0.00021 0.00150 -0.00235
Sc2 -0.00051 -0.00119 -0.00118
Sc3 0.10804 0.00523 -0.00050
Sc4 -0.00136 0.00057 -0.00069
Sn1 0.00041 -0.00109 -0.00065
Sn2 0.00044 -0.00079 0.00146
Sn3 -0.00017 0.00018 -0.00126
Sn4 0.00526 0.00398 -0.00073

Sc3 moved by -0.00187 0.01488 0.00001; energy -225851.508414
Br1 -0.00022 -0.00139 0.00021
Br2 -0.00030 -0.00007 -0.00039
Br3 0.00047 -0.00129 -0.00105
Br4 -0.00174 -0.00607 -0.00015
Br5 -0.00016 -0.00005 0.00007
Br6 -0.00036 -0.00092 -0.00034
Br7 0.00000 -0.00064 0.00081
Br8 -0.02297 0.03082 -0.01044
Br9 -0.00034 -0.00062 0.00056
Br10 -0.00012 -0.00060 0.00035
Br11 -0.00041 -0.00251 -0.00019
Br12 -0.00002 0.00008 -0.00081
Br13 0.00017 -0.00175 0.00042
Br14 -0.00087 -0.00010 0.00464
Br15 -0.00167 -0.00615 -0.00031
Br16 0.00049 -0.00108 0.00039
Br17 -0.00022 -0.00009 0.00086
Br18 -0.00063 -0.00152 -0.00038
Br19 -0.00192 -0.00561 -0.00039
Br20 0.00121 -0.00169 -0.00511
Br21 0.00000 0.00015 0.00112
Br22 -0.00201 0.00051 0.00127
Br23 -0.00017 -0.00012 0.00013
Br24 0.00125 -0.00141 0.00136
Br25 -0.00478 0.00948 0.00279
Br26 0.01087 0.01237 0.00425
Br27 0.00047 0.00161 0.00012
Br28 0.00022 0.00117 -0.00076
Br29 0.00041 0.00032 0.00018
Br30 -0.00180 -0.00599 -0.00110
Br31 -0.00243 0.00285 0.00433
Br32 0.00021 0.00035 0.00100
Br33 0.00022 0.00294 0.00060
Br34 -0.00060 0.00048 0.00165
Br35 0.00150 0.00241 0.00044
Br36 -0.00078 -0.00284 -0.00627
Br37 -0.02614 0.03673 -0.01503
Br38 -0.00017 -0.00042 0.00061
Br39 0.00013 -0.00061 -0.00083
Br40 0.00048 0.00181 0.00001
Br41 0.01095 0.01177 0.00333
Br42 -0.00293 -0.00019 0.00659
Br43 0.00045 0.00089 -0.00063
Br44 0.00003 -0.00002 -0.00154
Gd1 0.00013 0.00255 -0.00063
Gd2 0.00157 0.00356 0.00355
Gd3 0.00269 -0.00927 -0.00637
Gd4 -0.00332 -0.00276 0.00368
Ho1 0.00217 0.01231 0.00138
Ho2 0.01456 0.02443 0.00542
Ho3 -0.00072 -0.00191 -0.00070
Ho4 0.01577 0.02543 0.00486
Sc1 -0.00053 0.00341 0.00353
Sc2 0.00002 0.00321 -0.00161
Sc3 0.00909 -0.13400 0.00019
Sc4 0.00100 -0.00139 -0.00747
Sn1 0.00019 -0.00172 -0.00183
Sn2 0.00117 0.00452 -0.00071
Sn3 -0.00006 0.00063 -0.00093
Sn4 0.00047 -0.00194 0.00523

Sc3 moved by 0.00187 -0.01488 -0.00001; energy -225851.508420
Br1 -0.00014 -0.00004 -0.00021
Br2 0.00075 -0.00036 0.00117
Br3 0.00056 0.00249 -0.00147
Br4 0.00106 0.00598 -0.00048
Br5 0.00007 0.00135 0.00021
Br6 0.00027 0.00151 -0.00025
Br7 0.00027 0.00114 -0.00010
Br8 0.02397 -0.03309 0.01117
Br9 -0.00048 0.00124 0.00076
Br10 -0.00005 0.00052 0.00152
Br11 -0.00018 0.00152 0.00032
Br12 -0.00002 0.00113 0.00136
Br13 0.00072 0.00196 0.00075
Br14 0.00100 -0.00086 -0.00562
Br15 0.00132 0.00687 -0.00030
Br16 0.00035 -0.00042 0.00056
Br17 -0.00047 0.00022 -0.00026
Br18 -0.00003 0.00174 0.00028
Br19 0.00084 0.00609 -0.00097
Br20 -0.00240 0.00173 0.00646
Br21 0.00029 0.00091 -0.00025
Br22 0.00070 0.00220 -0.00255
Br23 -0.00070 -0.00172 0.00159
Br24 0.00017 0.00159 -0.00034
Br25 0.00546 -0.00868 -0.00518
Br26 -0.01171 -0.01206 -0.00529
Br27 0.00019 0.00019 0.00018
Br28 -0.00005 -0.00122 0.00042
Br29 0.00016 -0.00053 0.00136
Br30 0.00121 0.00649 -0.00047
Br31 0.00319 -0.00286 -0.00524
Br32 0.00015 -0.00079 0.00044
Br33 -0.00016 -0.00410 -0.00046
Br34 -0.00057 -0.00045 -0.00010
Br35 -0.00081 -0.00331 0.00039
Br36 0.00101 0.00138 0.00402
Br37 0.02365 -0.03355 0.01295
Br38 -0.00010 -0.00098 0.00067
Br39 0.00027 -0.00054 0.00089
Br40 -0.00075 -0.00247 0.00020
Br41 -0.01140 -0.01213 -0.00429
Br42 0.00221 -0.00020 -0.00589
Br43 0.00063 -0.00017 0.00154
Br44 -0.00109 0.00065 0.00000
Gd1 -0.00062 -0.00092 -0.00136
Gd2 -0.00089 -0.00459 -0.00240
Gd3 -0.00150 0.00675 0.00675
Gd4 0.00179 0.00364 -0.00696
Ho1 -0.00100 -0.01273 0.00197
Ho2 -0.01436 -0.02686 -0.00248
Ho3 -0.00020 0.00175 -0.00134
Ho4 -0.01503 -0.02458 -0.00120
Sc1 0.00129 -0.00207 -0.00618
Sc2 -0.00045 -0.00535 -0.00060
Sc3 -0.00738 0.13359 0.00420
Sc4 -0.00032 0.00352 0.00476
Sn1 0.00043 -0.00057 -0.00129
Sn2 -0.00109 -0.00435 0.00260
Sn3 -0.00024 -0.00048 -0.00214
Sn4 0.00022 0.00488 -0.00385

Sc3 moved by -0.00209 -0.00109 0.01481; energy -225851.508533
Br1 -0.00014 -0.00069 -0.00168
Br2 -0.00007 -0.00412 -0.00071
Br3 0.00028 0.00055 0.00013
Br4 0.00027 0.00039 0.00060
Br5 0.00006 0.00005 -0.00045
Br6 0.00014 0.00024 -0.00135
Br7 0.00004 0.00161 -0.00024
Br8 0.00732 -0.00759 0.00960
Br9 -0.00096 0.00061 0.00206
Br10 0.00004 -0.00034 -0.00031
Br11 -0.00050 -0.00035 0.00014
Br12 -0.00001 0.00003 -0.00217
Br13 0.00044 -0.00066 0.00047
Br14 0.00047 0.00249 0.00290
Br15 0.00019 0.00095 0.00066
Br16 0.00078 -0.00069 -0.00020
Br17 0.00031 0.00166 -0.00272
Br18 -0.00063 -0.00051 -0.00044
Br19 0.00006 0.00051 0.00042
Br20 -0.00147 -0.00035 0.00350
Br21 0.00027 0.00058 -0.00112
Br22 -0.00078 0.00398 -0.00053
Br23 0.00076 -0.00016 -0.00607
Br24 0.00093 0.00155 0.00018
Br25 -0.02838 0.00905 0.04231
Br26 0.00969 0.00087 0.00924
Br27 0.00071 0.00104 -0.00111
Br28 -0.00107 -0.00057 -0.00433
Br29 -0.00068 -0.00345 -0.00115
Br30 0.00005 0.00097 0.00035
Br31 -0.01021 0.00199 0.02252
Br32 0.00001 0.00008 -0.00285
Br33 -0.00005 -0.00120 -0.00124
Br34 -0.00030 0.00007 -0.00296
Br35 0.00111 0.00300 -0.00135
Br36 -0.00011 -0.00081 0.00145
Br37 0.00811 -0.01012 0.00904
Br38 0.00002 -0.00076 -0.00046
Br39 0.00030 -0.00234 -0.00228
Br40 0.00065 0.00272 -0.00210
Br41 0.00610 -0.00061 0.00805
Br42 -0.00080 0.00082 0.00226
Br43 0.00034 0.00059 -0.00434
Br44 -0.00142 -0.00290 -0.00035
Gd1 0.00013 0.00128 0.00228
Gd2 -0.00030 0.00216 0.00036
Gd3 0.00306 -0.01596 0.01288
Gd4 -0.01000 0.00478 0.02382
Ho1 0.00055 -0.00166 -0.00143
Ho2 -0.00517 -0.00046 -0.01073
Ho3 0.00009 -0.00161 0.00744
Ho4 -0.00537 -0.00093 -0.00866
Sc1 0.00140 0.00546 0.00022
Sc2 -0.00021 -0.00206 -0.00022
Sc3 0.01883 0.00889 -0.11855
Sc4 -0.00081 -0.00513 0.00242
Sn1 0.00028 -0.00152 0.00348
Sn2 -0.00063 -0.00241 0.00227
Sn3 -0.00013 0.00079 0.00244
Sn4 0.00644 0.01016 0.00860

Sc3 moved by 0.00209 0.00109 -0.01481; energy -225851.508478
Br1 -0.00021 -0.00074 0.00167
Br2 0.00051 0.00373 0.00151
Br3 0.00075 0.00065 -0.00263
Br4 -0.00094 -0.00045 -0.00122
Br5 -0.00016 0.00124 0.00073
Br6 -0.00023 0.00035 0.00077
Br7 0.00023 -0.00113 0.00094
Br8 -0.00773 0.00806 -0.00996
Br9 0.00016 0.00000 -0.00077
Br10 -0.00020 0.00026 0.00217
Br11 -0.00010 -0.00063 -0.00001
Br12 -0.00002 0.00119 0.00273
Br13 0.00044 0.00088 0.00069
Br14 -0.00035 -0.00341 -0.00382
Br15 -0.00055 -0.00027 -0.00128
Br16 0.00007 -0.00080 0.00115
Br17 -0.00099 -0.00152 0.00333
Br18 -0.00002 0.00073 0.00033
Br19 -0.00115 -0.00006 -0.00178
Br20 0.00030 0.00040 -0.00221
Br21 0.00003 0.00048 0.00200
Br22 -0.00054 -0.00126 -0.00072
Br23 -0.00163 -0.00168 0.00779
Br24 0.00048 -0.00138 0.00083
Br25 0.02695 -0.00774 -0.04074
Br26 -0.01014 -0.00043 -0.00999
Br27 -0.00005 0.00077 0.00141
Br28 0.00123 0.00052 0.00400
Br29 0.00125 0.00328 0.00270
Br30 -0.00062 -0.00043 -0.00191
Br31 0.01263 -0.00259 -0.02667
Br32 0.00035 -0.00051 0.00427
Br33 0.00010 0.00006 0.00140
Br34 -0.00087 -0.00005 0.00450
Br35 -0.00045 -0.00394 0.00217
Br36 0.00034 -0.00064 -0.00363
Br37 -0.00914 0.01032 -0.00987
Br38 -0.00029 -0.00065 0.00174
Br39 0.00011 0.00117 0.00235
Br40 -0.00094 -0.00342 0.00233
Br41 -0.00699 0.00009 -0.00924
Br42 0.00011 -0.00121 -0.00163
Br43 0.00073 0.00013 0.00523
Br44 0.00034 0.00349 -0.00118
Gd1 -0.00060 0.00034 -0.00427
Gd2 0.00097 -0.00318 0.00073
Gd3 -0.00183 0.01325 -0.01244
Gd4 0.00860 -0.00396 -0.02737
Ho1 0.00062 0.00123 0.00479
Ho2 0.00563 -0.00154 0.01372
Ho3 -0.00101 0.00146 -0.00948
Ho4 0.00586 0.00137 0.01232
Sc1 -0.00066 -0.00416 -0.00283
Sc2 -0.00022 -0.00009 -0.00195
Sc3 -0.01680 -0.00891 0.12204
Sc4 0.00150 0.00732 -0.00508
Sn1 0.00034 -0.00080 -0.00660
Sn2 0.00071 0.00257 -0.00040
Sn3 -0.00017 -0.00062 -0.00550
Sn4 -0.00569 -0.00713 -0.00717

Sc4 moved by 0.01500 0.00001 -0.00001; energy -225851.508665
Br1 0.00092 -0.00182 0.00171
Br2 0.00061 -0.00235 0.00067
Br3 0.00049 0.00072 -0.00125
Br4 -0.00142 0.00130 -0.00047
Br5 0.00056 -0.00005 -0.00034
Br6 -0.00001 0.00029 -0.00011
Br7 0.01641 -0.00961 0.00719
Br8 -0.00036 -0.00017 0.00007
Br9 0.00138 -0.00032 -0.00109
Br10 -0.00014 -0.00017 0.00137
Br11 -0.00033 -0.00043 0.00024
Br12 -0.00002 0.00030 0.00026
Br13 0.00059 -0.00174 0.00084
Br14 0.00003 -0.00049 -0.00048
Br15 -0.00021 0.00030 -0.00044
Br16 0.00050 -0.00104 0.00048
Br17 -0.00029 -0.00001 0.00031
Br18 0.00043 -0.00152 0.00039
Br19 -0.00060 0.00033 -0.00073
Br20 -0.00049 -0.00015 0.00041
Br21 0.00010 0.00036 0.00060
Br22 -0.00067 0.00134 -0.00058
Br23 0.00165 -0.00095 -0.00034
Br24 0.03690 0.00685 0.01288
Br25 0.00014 0.00039 -0.00054
Br26 -0.00078 0.00011 -0.00074
Br27 0.00068 0.00015 -0.00127
Br28 0.00024 -0.00004 0.00027
Br29 0.00051 -0.00112 0.00091
Br30 -0.00008 0.00178 0.00021
Br31 0.00042 -0.00062 0.00089
Br32 0.00014 0.00006 0.00090
Br33 0.00002 -0.00046 0.00027
Br34 0.01390 -0.00213 -0.01262
Br35 0.01772 -0.01215 0.00869
Br36 -0.00013 -0.00036 0.00073
Br37 -0.00158 -0.00036 -0.00025
Br38 0.00152 -0.00044 0.00016
Br39 0.00045 -0.00071 0.00119
Br40 0.03665 0.00573 0.01056
Br41 -0.00085 -0.00117 0.00027
Br42 0.00414 -0.00159 -0.00903
Br43 0.00093 -0.00016 0.00222
Br44 -0.00061 0.00018 -0.00054
Gd1 -0.00065 0.00171 -0.00174
Gd2 0.00032 -0.00054 -0.00057
Gd3 0.00057 -0.00132 -0.00020
Gd4 -0.01376 0.01383 -0.00773
Ho1 0.00072 -0.00136 0.00282
Ho2 0.00050 -0.00097 0.00173
Ho3 -0.00711 -0.00326 -0.00070
Ho4 0.00616 -0.00184 -0.00680
Sc1 0.00035 0.00266 -0.00125
Sc2 -0.01531 0.01273 -0.00840
Sc3 0.00253 0.00083 0.00122
Sc4 -0.10102 -0.00510 0.00202
Sn1 -0.00012 -0.00037 -0.00151
Sn2 0.00006 0.00008 0.00071
Sn3 -0.00275 0.00320 -0.00263
Sn4 0.00006 0.00162 -0.00085

Sc4 moved by -0.01500 -0.00001 0.00001; energy -225851.508653
Br1 -0.00127 0.00037 -0.00169
Br2 -0.00017 0.00196 0.00011
Br3 0.00054 0.00048 -0.00126
Br4 0.00074 -0.00138 -0.00016
Br5 -0.00065 0.00136 0.00062
Br6 -0.00008 0.00030 -0.00047
Br7 -0.01604 0.01033 -0.00652
Br8 -0.00003 0.00063 -0.00031
Br9 -0.00217 0.00092 0.00238
Br10 -0.00002 0.00010 0.00050
Br11 -0.00027 -0.00056 -0.00011
Br12 -0.00001 0.00091 0.00030
Br13 0.00029 0.00196 0.00033
Br14 0.00009 -0.00045 -0.00048
Br15 -0.00015 0.00039 -0.00018
Br16 0.00034 -0.00045 0.00047
Br17 -0.00040 0.00014 0.00030
Br18 -0.00108 0.00173 -0.00050
Br19 -0.00049 0.00015 -0.00063
Br20 -0.00069 0.00020 0.00091
Br21 0.00020 0.00070 0.00028
Br22 -0.00064 0.00137 -0.00068
Br23 -0.00255 -0.00088 0.00210
Br24 -0.03356 -0.00528 -0.01113
Br25 0.00036 0.00052 -0.00155
Br26 0.00018 0.00025 -0.00021
Br27 -0.00001 0.00166 0.00158
Br28 -0.00008 -0.00001 -0.00062
Br29 0.00007 0.00093 0.00063
Br30 -0.00049 -0.00126 -0.00177
Br31 0.00047 0.00048 -0.00205
Br32 0.00022 -0.00050 0.00054
Br33 0.00004 -0.00069 -0.00011
Br34 -0.01515 0.00208 0.01384
Br35 -0.01713 0.01086 -0.00776
Br36 0.00037 -0.00110 -0.00294
Br37 0.00053 0.00054 -0.00072
Br38 -0.00180 -0.00098 0.00113
Br39 -0.00004 -0.00045 -0.00114
Br40 -0.03908 -0.00779 -0.01111
Br41 0.00017 0.00074 -0.00129
Br42 -0.00485 0.00125 0.01007
Br43 0.00014 0.00088 -0.00134
Br44 -0.00046 0.00043 -0.00100
Gd1 0.00016 -0.00008 -0.00025
Gd2 0.00035 -0.00049 0.00169
Gd3 0.00065 -0.00128 0.00057
Gd4 0.01236 -0.01306 0.00442
Ho1 0.00045 0.00093 0.00054
Ho2 -0.00008 -0.00115 0.00128
Ho3 0.00625 0.00312 -0.00136
Ho4 -0.00561 0.00241 0.01041
Sc1 0.00040 -0.00134 -0.00138
Sc2 0.01479 -0.01479 0.00617
Sc3 -0.00088 -0.00094 0.00296
Sc4 0.10191 0.00740 -0.00478
Sn1 0.00074 -0.00194 -0.00162
Sn2 0.00002 0.00009 0.00117
Sn3 0.00247 -0.00306 -0.00041
Sn4 0.00067 0.00135 0.00226

Sc4 moved by -0.00187 0.01488 0.00001; energy -225851.508479
Br1 -0.00139 -0.00304 0.00518
Br2 -0.00127 -0.00629 0.00041
Br3 0.00068 0.00046 -0.00251
Br4 -0.00097 0.00048 -0.00126
Br5 -0.00148 0.00141 0.00183
Br6 -0.00026 -0.00005 0.00021
Br7 -0.02236 0.03235 -0.01268
Br8 -0.00029 -0.00080 0.00041
Br9 0.00144 -0.00126 -0.00534
Br10 0.00019 0.00013 0.00187
Br11 -0.00024 -0.00105 -0.00005
Br12 -0.00033 -0.00110 0.00005
Br13 -0.00133 -0.00629 0.00065
Br14 -0.00001 -0.00107 -0.00041
Br15 -0.00045 -0.00147 -0.00057
Br16 0.00013 -0.00299 0.00055
Br17 -0.00043 -0.00042 -0.00057
Br18 -0.00176 -0.00583 0.00027
Br19 -0.00085 -0.00151 -0.00106
Br20 -0.00029 -0.00114 -0.00009
Br21 -0.00007 -0.00075 0.00039
Br22 -0.00084 0.00052 -0.00067
Br23 -0.00080 -0.00150 -0.00361
Br24 0.01300 0.01218 0.00458
Br25 0.00010 0.00054 -0.00008
Br26 0.00053 -0.00141 0.00074
Br27 0.00058 -0.00031 -0.00083
Br28 0.00013 0.00035 -0.00082
Br29 -0.00133 -0.00685 0.00045
Br30 -0.00015 0.00074 -0.00148
Br31 -0.00200 0.00003 0.00549
Br32 -0.00007 -0.00065 -0.00030
Br33 -0.00001 -0.00012 0.00005
Br34 -0.00680 0.00848 0.01102
Br35 -0.02142 0.02909 -0.01352
Br36 0.00043 -0.00023 -0.00216
Br37 0.00073 0.00267 -0.00039
Br38 -0.00028 0.00287 0.00015
Br39 0.00033 -0.00009 0.00049
Br40 0.01075 0.01100 0.00309
Br41 0.00037 0.00201 -0.00065
Br42 -0.00210 0.00253 0.00344
Br43 0.00049 0.00228 -0.00041
Br44 -0.00032 0.00121 -0.00084
Gd1 0.00012 0.00593 -0.00434
Gd2 0.00042 -0.00115 0.00058
Gd3 0.00055 -0.00063 0.00064
Gd4 0.01363 0.02625 0.00203
Ho1 -0.00041 0.00224 0.00719
Ho2 0.00022 0.00387 0.00137
Ho3 0.00076 -0.00200 0.00619
Ho4 -0.00260 -0.00319 0.00731
Sc1 0.00222 0.01331 -0.00143
Sc2 0.01452 0.02261 0.00311
Sc3 0.00110 -0.00255 -0.00416
Sc4 0.00677 -0.12670 -0.00566
Sn1 0.00150 0.00336 0.00042
Sn2 0.00045 0.00197 0.00126
Sn3 0.00060 -0.00793 -0.00675
Sn4 0.00017 -0.00050 0.00125

Sc4 moved by 0.00187 -0.01488 -0.00001; energy -225851.508448
Br1 0.00102 0.00161 -0.00516
Br2 0.00172 0.00587 0.00038
Br3 0.00035 0.00075 -0.00001
Br4 0.00029 -0.00055 0.00064
Br5 0.00138 -0.00010 -0.00153
Br6 0.00017 0.00064 -0.00079
Br7 0.02143 -0.02910 0.01233
Br8 -0.00010 0.00126 -0.00066
Br9 -0.00225 0.00188 0.00661
Br10 -0.00035 -0.00021 0.00000
Br11 -0.00036 0.00007 0.00019
Br12 0.00029 0.00231 0.00052
Br13 0.00221 0.00649 0.00052
Br14 0.00013 0.00012 -0.00055
Br15 0.00009 0.00217 -0.00005
Br16 0.00071 0.00149 0.00040
Br17 -0.00026 0.00054 0.00118
Br18 0.00110 0.00604 -0.00038
Br19 -0.00024 0.00199 -0.00031
Br20 -0.00090 0.00118 0.00139
Br21 0.00036 0.00181 0.00049
Br22 -0.00048 0.00218 -0.00059
Br23 -0.00007 -0.00038 0.00537
Br24 -0.01129 -0.01190 -0.00350
Br25 0.00040 0.00037 -0.00201
Br26 -0.00114 0.00178 -0.00170
Br27 0.00008 0.00211 0.00113
Br28 0.00003 -0.00040 0.00047
Br29 0.00191 0.00667 0.00110
Br30 -0.00043 -0.00021 -0.00008
Br31 0.00289 -0.00017 -0.00664
Br32 0.00043 0.00020 0.00174
Br33 0.00007 -0.00102 0.00011
Br34 0.00555 -0.00829 -0.00939
Br35 0.02341 -0.03278 0.01550
Br36 -0.00019 -0.00123 -0.00004
Br37 -0.00178 -0.00251 -0.00060
Br38 0.00001 -0.00426 0.00113
Br39 0.00007 -0.00108 -0.00043
Br40 -0.01124 -0.01176 -0.00292
Br41 -0.00105 -0.00245 -0.00037
Br42 0.00149 -0.00301 -0.00296
Br43 0.00058 -0.00155 0.00130
Br44 -0.00075 -0.00060 -0.00070
Gd1 -0.00060 -0.00430 0.00233
Gd2 0.00024 0.00012 0.00053
Gd3 0.00068 -0.00196 -0.00026
Gd4 -0.01530 -0.02563 -0.00544
Ho1 0.00156 -0.00268 -0.00380
Ho2 0.00021 -0.00599 0.00165
Ho3 -0.00164 0.00189 -0.00819
Ho4 0.00317 0.00375 -0.00377
Sc1 -0.00147 -0.01197 -0.00120
Sc2 -0.01476 -0.02454 -0.00524
Sc3 0.00055 0.00245 0.00834
Sc4 -0.00636 0.12884 0.00298
Sn1 -0.00088 -0.00565 -0.00355
Sn2 -0.00038 -0.00181 0.00063
Sn3 -0.00088 0.00802 0.00368
Sn4 0.00056 0.00347 0.00016

Sc4 moved by -0.00209 -0.00109 0.01481; energy -225851.508515
Br1 -0.00050 -0.00021 0.00190
Br2 0.00077 0.00033 0.00122
Br3 0.00056 0.00024 -0.00342
Br4 0.00009 -0.00426 -0.00174
Br5 -0.00032 0.00370 0.00055
Br6 0.00006 0.00049 -0.00151
Br7 0.00832 -0.00806 0.01030
Br8 -0.00030 0.00157 -0.00077
Br9 -0.00163 0.00021 0.00461
Br10 0.00091 0.00161 -0.00102
Br11 -0.00005 -0.00085 -0.00085
Br12 -0.00015 0.00103 0.00184
Br13 0.00096 0.00059 0.00147
Br14 0.00003 -0.00051 -0.00210
Br15 -0.00015 -0.00039 -0.00029
Br16 0.00021 -0.00080 0.00055
Br17 -0.00025 -0.00025 -0.00096
Br18 0.00030 0.00062 0.00098
Br19 -0.00091 -0.00041 -0.00103
Br20 -0.00122 0.00042 0.00231
Br21 0.00022 0.00036 -0.00112
Br22 -0.00051 0.00117 -0.00114
Br23 -0.00165 -0.00396 0.00547
Br24 0.00658 -0.00085 0.00725
Br25 0.00050 0.00109 -0.00463
Br26 -0.00012 0.00154 -0.00085
Br27 0.00039 -0.00137 0.00026
Br28 0.00003 -0.00031 -0.00335
Br29 0.00074 0.00084 0.00182
Br30 -0.00114 -0.00312 -0.00335
Br31 -0.00009 0.00104 0.00147
Br32 0.00030 -0.00177 -0.00087
Br33 0.00016 -0.00103 -0.00086
Br34 -0.02534 0.00775 0.03810
Br35 0.00941 -0.01022 0.01086
Br36 0.00083 -0.00185 -0.00831
Br37 0.00018 0.00339 -0.00219
Br38 -0.00026 0.00016 -0.00067
Br39 0.00005 0.00026 -0.00520
Br40 0.00472 -0.00085 0.00784
Br41 0.00021 0.00270 -0.00283
Br42 -0.01105 0.00387 0.02576
Br43 0.00000 0.00164 -0.00469
Br44 -0.00010 0.00096 -0.00181
Gd1 -0.00113 -0.00131 -0.00071
Gd2 0.00048 -0.00104 0.00685
Gd3 0.00089 -0.00104 0.00455
Gd4 -0.00577 -0.00222 -0.01333
Ho1 0.00173 0.00507 0.00279
Ho2 0.00027 -0.00219 0.00217
Ho3 0.00783 0.01034 0.01007
Ho4 -0.00919 0.00469 0.02765
Sc1 0.00031 -0.00079 -0.00446
Sc2 -0.00640 -0.00168 -0.01140
Sc3 -0.00010 -0.00620 0.00586
Sc4 0.01818 0.00768 -0.11749
Sn1 0.00055 0.00189 -0.00065
Sn2 0.00007 0.00064 0.00363
Sn3 0.00081 -0.01123 0.00752
Sn4 0.00069 0.00085 0.00794

Sc4 moved by 0.00209 0.00109 -0.01481; energy -225851.508556
Br1 0.00016 -0.00121 -0.00194
Br2 -0.00033 -0.00077 -0.00043
Br3 0.00048 0.00096 0.00091
Br4 -0.00075 0.00414 0.00111
Br5 0.00024 -0.00243 -0.00028
Br6 -0.00015 0.00010 0.00092
Br7 -0.00807 0.00864 -0.00950
Br8 -0.00008 -0.00111 0.00053
Br9 0.00079 0.00041 -0.00325
Br10 -0.00108 -0.00171 0.00288
Br11 -0.00055 -0.00014 0.00098
Br12 0.00012 0.00019 -0.00129
Br13 -0.00007 -0.00035 -0.00030
Br14 0.00009 -0.00044 0.00114
Br15 -0.00020 0.00108 -0.00032
Br16 0.00064 -0.00069 0.00039
Br17 -0.00043 0.00039 0.00156
Br18 -0.00095 -0.00038 -0.00110
Br19 -0.00018 0.00088 -0.00033
Br20 0.00003 -0.00037 -0.00097
Br21 0.00007 0.00070 0.00199
Br22 -0.00081 0.00154 -0.00012
Br23 0.00080 0.00214 -0.00378
Br24 -0.00541 0.00092 -0.00638
Br25 -0.00001 -0.00017 0.00254
Br26 -0.00048 -0.00117 -0.00010
Br27 0.00027 0.00318 0.00003
Br28 0.00013 0.00026 0.00301
Br29 -0.00017 -0.00105 -0.00028
Br30 0.00056 0.00361 0.00177
Br31 0.00096 -0.00117 -0.00256
Br32 0.00005 0.00135 0.00230
Br33 -0.00010 -0.00011 0.00102
Br34 0.02577 -0.00866 -0.04008
Br35 -0.00871 0.00920 -0.01016
Br36 -0.00059 0.00039 0.00610
Br37 -0.00121 -0.00319 0.00120
Br38 0.00000 -0.00157 0.00196
Br39 0.00036 -0.00143 0.00526
Br40 -0.00472 0.00028 -0.00747
Br41 -0.00088 -0.00310 0.00180
Br42 0.00888 -0.00377 -0.02209
Br43 0.00107 -0.00092 0.00557
Br44 -0.00097 -0.00035 0.00027
Gd1 0.00065 0.00294 -0.00125
Gd2 0.00019 0.00002 -0.00573
Gd3 0.00033 -0.00158 -0.00418
Gd4 0.00430 0.00321 0.00996
Ho1 -0.00055 -0.00546 0.00054
Ho2 0.00016 0.00006 0.00081
Ho3 -0.00879 -0.01056 -0.01217
Ho4 0.00963 -0.00408 -0.02383
Sc1 0.00044 0.00210 0.00183
Sc2 0.00595 -0.00061 0.00921
Sc3 0.00174 0.00603 -0.00172
Sc4 -0.01760 -0.00510 0.11535
Sn1 0.00006 -0.00421 -0.00246
Sn2 0.00001 -0.00047 -0.00174
Sn3 -0.00110 0.01149 -0.01062
Sn4 0.00003 0.00212 -0.00653

Sn1 moved by 0.01500 0.00001 -0.00001; energy -225851.509055
Br1 0.00001 -0.00111 0.00072
Br2 0.00064 0.00051 0.00016
Br3 0.00060 0.00069 -0.00143
Br4 -0.00035 -0.00019 -0.00030
Br5 -0.00025 -0.00211 -0.00003
Br6 0.00096 -0.00048 -0.00171
Br7 0.00013 -0.00024 0.00040
Br8 -0.00007 0.00043 -0.00005
Br9 -0.00049 0.00024 0.00099
Br10 0.00052 -0.00057 -0.00016
Br11 0.00025 -0.00127 0.00034
Br12 0.00263 0.00012 0.00078
Br13 0.00073 0.00026 0.00047
Br14 0.00065 -0.00049 -0.00147
Br15 -0.00019 0.00038 -0.00033
Br16 0.02910 0.00140 -0.00145
Br17 0.01332 -0.00141 0.01019
Br18 0.00049 -0.00049 0.00076
Br19 -0.00049 0.00026 -0.00065
Br20 -0.00056 0.00003 0.00086
Br21 0.00603 0.00010 -0.00081
Br22 0.00008 0.00234 0.00004
Br23 0.00374 -0.00159 -0.00156
Br24 0.00068 -0.00043 0.00058
Br25 0.00025 0.00032 -0.00085
Br26 -0.00025 0.00043 -0.00051
Br27 0.01711 -0.01187 -0.00321
Br28 0.00148 -0.00078 0.00037
Br29 0.00246 0.00028 0.00111
Br30 -0.00031 0.00013 -0.00076
Br31 0.00081 -0.00011 -0.00120
Br32 0.00898 -0.00272 -0.00093
Br33 0.00014 -0.00153 0.00167
Br34 -0.00067 -0.00108 0.00043
Br35 0.00033 -0.00125 -0.00014
Br36 0.00008 -0.00094 -0.00123
Br37 -0.00056 -0.00003 -0.00050
Br38 0.00104 -0.00099 0.00046
Br39 0.00027 -0.00104 -0.00012
Br40 0.00043 -0.00072 0.00030
Br41 -0.00031 -0.00037 -0.00042
Br42 -0.00028 -0.00029 0.00028
Br43 0.00060 -0.00156 0.00011
Br44 -0.00050 -0.00030 -0.00080
Gd1 -0.01120 0.01321 0.00183
Gd2 0.00004 0.00049 0.00122
Gd3 -0.00777 -0.00389 -0.00557
Gd4 -0.00521 -0.00023 0.00342
Ho1 0.00063 -0.00010 0.00158
Ho2 -0.00002 -0.00137 0.00160
Ho3 -0.01017 0.01051 0.00321
Ho4 0.00028 0.00072 0.00189
Sc1 -0.00198 0.00128 -0.00103
Sc2 -0.00054 0.00010 -0.00177
Sc3 0.00072 -0.00020 0.00203
Sc4 -0.00009 0.00223 -0.00107
Sn1 -0.04882 -0.00371 -0.00678
Sn2 -0.00412 0.00357 -0.00045
Sn3 -0.00120 0.00249 -0.00093
Sn4 0.00016 0.00299 0.00039

Sn1 moved by -0.01500 -0.00001 0.00001; energy -225851.509038
Br1 -0.00037 -0.00031 -0.00073
Br2 -0.00019 -0.00091 0.00062
Br3 0.00043 0.00051 -0.00108
Br4 -0.00032 0.00010 -0.00032
Br5 0.00017 0.00341 0.00031
Br6 -0.00105 0.00108 0.00114
Br7 0.00013 0.00073 0.00030
Br8 -0.00032 0.00004 -0.00019
Br9 -0.00032 0.00037 0.00031
Br10 -0.00069 0.00050 0.00204
Br11 -0.00085 0.00026 -0.00022
Br12 -0.00269 0.00108 -0.00020
Br13 0.00015 -0.00005 0.00070
Br14 -0.00052 -0.00045 0.00048
Br15 -0.00017 0.00031 -0.00029
Br16 -0.02998 -0.00379 0.00262
Br17 -0.01403 0.00161 -0.01000
Br18 -0.00115 0.00072 -0.00088
Br19 -0.00060 0.00022 -0.00071
Br20 -0.00063 0.00002 0.00046
Br21 -0.00573 0.00090 0.00164
Br22 -0.00140 0.00038 -0.00130
Br23 -0.00451 -0.00023 0.00328
Br24 0.00073 0.00061 0.00043
Br25 0.00025 0.00059 -0.00124
Br26 -0.00035 -0.00006 -0.00044
Br27 -0.01651 0.01411 0.00357
Br28 -0.00130 0.00072 -0.00071
Br29 -0.00189 -0.00047 0.00045
Br30 -0.00027 0.00039 -0.00081
Br31 0.00008 -0.00003 0.00005
Br32 -0.00820 0.00249 0.00213
Br33 -0.00009 0.00038 -0.00149
Br34 -0.00050 0.00109 0.00112
Br35 0.00034 0.00032 0.00095
Br36 0.00016 -0.00052 -0.00099
Br37 -0.00048 0.00021 -0.00048
Br38 -0.00129 -0.00042 0.00082
Br39 0.00013 -0.00013 0.00019
Br40 -0.00070 0.00003 -0.00009
Br41 -0.00037 -0.00005 -0.00060
Br42 -0.00043 -0.00010 0.00039
Br43 0.00046 0.00227 0.00078
Br44 -0.00057 0.00091 -0.00074
Gd1 0.01082 -0.01163 -0.00384
Gd2 0.00064 -0.00151 -0.00010
Gd3 0.00890 0.00124 0.00591
Gd4 0.00367 0.00109 -0.00672
Ho1 0.00054 -0.00032 0.00178
Ho2 0.00044 -0.00075 0.00142
Ho3 0.00913 -0.01059 -0.00522
Ho4 0.00025 -0.00014 0.00174
Sc1 0.00274 0.00005 -0.00163
Sc2 0.00011 -0.00225 -0.00042
Sc3 0.00092 0.00007 0.00214
Sc4 0.00077 -0.00007 -0.00162
Sn1 0.05087 0.00166 0.00397
Sn2 0.00419 -0.00335 0.00238
Sn3 0.00090 -0.00232 -0.00213
Sn4 0.00056 -0.00002 0.00102

Sn1 moved by -0.00187 0.01488 0.00001; energy -225851.508839
Br1 -0.00057 -0.00310 0.00166
Br2 0.00090 0.00307 0.00070
Br3 0.00030 -0.00001 -0.00267
Br4 -0.00042 -0.00088 -0.00034
Br5 -0.00065 -0.00455 -0.00017
Br6 -0.00006 -0.00158 -0.00376
Br7 -0.00030 -0.00212 0.00035
Br8 -0.00005 0.00101 0.00000
Br9 -0.00065 0.00000 0.00117
Br10 -0.00126 -0.00422 0.00016
Br11 -0.00161 -0.00084 -0.00120
Br12 -0.00334 0.00366 0.00538
Br13 -0.00001 -0.00115 0.00164
Br14 0.00026 0.00143 0.00015
Br15 -0.00005 0.00074 -0.00023
Br16 0.00593 0.00396 0.00046
Br17 -0.00450 0.00807 -0.00487
Br18 -0.00039 -0.00115 0.00130
Br19 -0.00062 0.00069 -0.00083
Br20 -0.00141 0.00073 0.00256
Br21 -0.00677 0.00614 -0.00254
Br22 0.00002 0.00546 -0.00059
Br23 0.00046 0.00187 -0.00362
Br24 0.00020 -0.00223 0.00052
Br25 0.00019 0.00039 0.00017
Br26 -0.00013 0.00098 -0.00042
Br27 -0.02161 0.02762 0.00513
Br28 -0.00103 -0.00083 0.00355
Br29 0.00028 0.00494 0.00062
Br30 -0.00052 -0.00052 -0.00102
Br31 0.00098 0.00005 -0.00181
Br32 0.00266 0.00404 0.00200
Br33 -0.00010 -0.00117 0.00090
Br34 -0.00049 -0.00234 -0.00170
Br35 0.00023 -0.00088 -0.00023
Br36 -0.00006 -0.00181 -0.00132
Br37 -0.00064 -0.00030 -0.00051
Br38 -0.00200 -0.00682 0.00093
Br39 -0.00022 -0.00254 0.00034
Br40 -0.00157 -0.00129 -0.00161
Br41 -0.00030 -0.00063 -0.00036
Br42 0.00013 -0.00074 -0.00116
Br43 -0.00030 -0.00355 0.00285
Br44 -0.00117 -0.00253 -0.00076
Gd1 0.00690 0.02243 -0.00329
Gd2 0.00096 0.00522 0.00290
Gd3 -0.00002 -0.00467 -0.00802
Gd4 -0.00262 -0.00399 0.00635
Ho1 0.00050 0.00036 0.00242
Ho2 0.00035 -0.00301 0.00053
Ho3 0.01465 0.02041 -0.00356
Ho4 0.00020 0.00215 0.00264
Sc1 0.00392 -0.00563 -0.01192
Sc2 0.00093 0.00368 -0.00282
Sc3 0.00077 -0.00063 0.00168
Sc4 0.00118 0.00552 0.00214
Sn1 0.00440 -0.07666 0.00033
Sn2 0.00397 -0.00916 0.01383
Sn3 0.00238 0.01098 -0.00180
Sn4 0.00180 0.00591 -0.00220

Sn1 moved by 0.00187 -0.01488 -0.00001; energy -225851.508883
Br1 0.00022 0.00168 -0.00167
Br2 -0.00046 -0.00350 0.00008
Br3 0.00074 0.00122 0.00017
Br4 -0.00026 0.00080 -0.00028
Br5 0.00056 0.00585 0.00045
Br6 -0.00003 0.00218 0.00320
Br7 0.00057 0.00262 0.00036
Br8 -0.00034 -0.00055 -0.00024
Br9 -0.00016 0.00061 0.00013
Br10 0.00110 0.00415 0.00171
Br11 0.00103 -0.00016 0.00134
Br12 0.00337 -0.00258 -0.00480
Br13 0.00090 0.00137 -0.00048
Br14 -0.00013 -0.00240 -0.00115
Br15 -0.00031 -0.00005 -0.00038
Br16 -0.00530 -0.00570 0.00052
Br17 0.00386 -0.00797 0.00536
Br18 -0.00026 0.00137 -0.00142
Br19 -0.00047 -0.00022 -0.00053
Br20 0.00023 -0.00068 -0.00126
Br21 0.00729 -0.00565 0.00314
Br22 -0.00134 -0.00278 -0.00067
Br23 -0.00132 -0.00366 0.00540
Br24 0.00121 0.00241 0.00048
Br25 0.00031 0.00053 -0.00226
Br26 -0.00047 -0.00062 -0.00054
Br27 0.02123 -0.02353 -0.00441
Br28 0.00118 0.00080 -0.00387
Br29 0.00030 -0.00515 0.00093
Br30 -0.00006 0.00105 -0.00055
Br31 -0.00010 -0.00018 0.00068
Br32 -0.00220 -0.00434 -0.00064
Br33 0.00016 0.00006 -0.00075
Br34 -0.00068 0.00236 0.00325
Br35 0.00044 -0.00003 0.00106
Br36 0.00030 0.00036 -0.00089
Br37 -0.00039 0.00048 -0.00046
Br38 0.00174 0.00542 0.00035
Br39 0.00062 0.00138 -0.00027
Br40 0.00128 0.00061 0.00181
Br41 -0.00038 0.00021 -0.00066
Br42 -0.00083 0.00035 0.00182
Br43 0.00137 0.00428 -0.00193
Br44 0.00010 0.00315 -0.00078
Gd1 -0.00759 -0.02097 0.00134
Gd2 -0.00029 -0.00626 -0.00179
Gd3 0.00118 0.00200 0.00846
Gd4 0.00113 0.00485 -0.00973
Ho1 0.00067 -0.00077 0.00094
Ho2 0.00007 0.00090 0.00249
Ho3 -0.01540 -0.02041 0.00149
Ho4 0.00032 -0.00159 0.00100
Sc1 -0.00323 0.00702 0.00937
Sc2 -0.00136 -0.00584 0.00064
Sc3 0.00087 0.00050 0.00249
Sc4 -0.00049 -0.00339 -0.00482
Sn1 -0.00282 0.07279 -0.00353
Sn2 -0.00395 0.00946 -0.01203
Sn3 -0.00268 -0.01084 -0.00126
Sn4 -0.00107 -0.00298 0.00359

Sn1 moved by -0.00209 -0.00109 0.01481; energy -225851.508995
Br1 0.00020 0.00016 0.00062
Br2 -0.00026 -0.00020 -0.00057
Br3 0.00038 -0.00005 -0.00282
Br4 -0.00057 -0.00008 -0.00093
Br5 -0.00013 0.00221 0.00084
Br6 -0.00069 -0.00058 0.00182
Br7 0.00035 0.00035 0.00037
Br8 -0.00034 0.00064 -0.00130
Br9 0.00048 0.00018 -0.00162
Br10 -0.00070 -0.00011 0.00291
Br11 0.00013 -0.00461 -0.00023
Br12 0.00240 0.00000 0.00181
Br13 0.00062 0.00206 -0.00027
Br14 0.00055 -0.00126 -0.00519
Br15 -0.00048 0.00025 -0.00114
Br16 -0.00609 0.00167 0.00435
Br17 0.01736 -0.00629 0.02230
Br18 0.00013 0.00186 -0.00056
Br19 -0.00086 0.00008 -0.00178
Br20 0.00118 -0.00022 -0.00431
Br21 -0.00488 0.00495 0.00937
Br22 -0.00098 0.00050 -0.00174
Br23 0.00134 -0.00256 0.00372
Br24 0.00063 0.00029 0.00031
Br25 0.00045 0.00158 -0.00355
Br26 -0.00053 0.00043 -0.00146
Br27 -0.00513 0.00112 0.00446
Br28 0.00017 0.00275 0.00163
Br29 -0.00173 0.00060 -0.00301
Br30 -0.00044 0.00015 -0.00142
Br31 0.00183 -0.00076 -0.00456
Br32 -0.00799 -0.00092 0.01157
Br33 0.00054 0.00228 -0.00008
Br34 -0.00047 -0.00060 0.00173
Br35 -0.00018 -0.00206 -0.00003
Br36 0.00021 -0.00091 -0.00214
Br37 -0.00063 0.00028 -0.00107
Br38 -0.00107 -0.00095 0.00122
Br39 0.00011 -0.00040 0.00188
Br40 -0.00031 -0.00176 -0.00007
Br41 -0.00051 -0.00006 -0.00126
Br42 0.00040 -0.00048 -0.00155
Br43 0.00044 0.00151 0.00246
Br44 -0.00039 0.00059 -0.00072
Gd1 0.00352 -0.00608 -0.01136
Gd2 0.00154 0.00098 -0.00012
Gd3 -0.00527 -0.01018 0.01015
Gd4 0.00130 0.00603 0.00572
Ho1 0.00033 0.00026 0.00557
Ho2 -0.00120 -0.00037 0.00870
Ho3 0.00434 -0.00254 -0.01349
Ho4 -0.00001 0.00033 0.00459
Sc1 -0.00046 -0.00445 0.00715
Sc2 -0.00088 -0.00349 0.00002
Sc3 -0.00006 -0.00037 0.00701
Sc4 0.00040 0.00256 -0.00059
Sn1 0.00233 0.00585 -0.05469
Sn2 -0.00103 0.01285 0.00639
Sn3 0.00048 -0.00099 -0.00496
Sn4 0.00012 -0.00201 -0.00006

Sn1 moved by 0.00209 0.00109 -0.01481; energy -225851.509029
Br1 -0.00055 -0.00158 -0.00060
Br2 0.00070 -0.00022 0.00135
Br3 0.00065 0.00126 0.00031
Br4 -0.00011 0.00000 0.00030
Br5 0.00002 -0.00093 -0.00055
Br6 0.00060 0.00118 -0.00241
Br7 -0.00008 0.00015 0.00034
Br8 -0.00005 -0.00018 0.00106
Br9 -0.00129 0.00044 0.00293
Br10 0.00053 0.00003 -0.00106
Br11 -0.00073 0.00364 0.00036
Br12 -0.00241 0.00115 -0.00114
Br13 0.00026 -0.00182 0.00144
Br14 -0.00042 0.00031 0.00420
Br15 0.00012 0.00045 0.00052
Br16 0.00687 -0.00329 -0.00344
Br17 -0.01895 0.00679 -0.02361
Br18 -0.00078 -0.00162 0.00045
Br19 -0.00023 0.00040 0.00042
Br20 -0.00236 0.00028 0.00560
Br21 0.00524 -0.00406 -0.00858
Br22 -0.00033 0.00221 0.00049
Br23 -0.00218 0.00075 -0.00190
Br24 0.00078 -0.00011 0.00070
Br25 0.00005 -0.00067 0.00146
Br26 -0.00007 -0.00006 0.00050
Br27 0.00587 0.00070 -0.00421
Br28 -0.00001 -0.00282 -0.00199
Br29 0.00226 -0.00079 0.00447
Br30 -0.00015 0.00037 -0.00015
Br31 -0.00095 0.00062 0.00341
Br32 0.00869 0.00070 -0.01036
Br33 -0.00048 -0.00342 0.00024
Br34 -0.00070 0.00063 -0.00017
Br35 0.00085 0.00111 0.00086
Br36 0.00003 -0.00055 -0.00008
Br37 -0.00040 -0.00010 0.00010
Br38 0.00081 -0.00043 0.00005
Br39 0.00030 -0.00077 -0.00182
Br40 0.00003 0.00107 0.00030
Br41 -0.00017 -0.00037 0.00024
Br42 -0.00111 0.00010 0.00223
Br43 0.00063 -0.00078 -0.00158
Br44 -0.00068 0.00002 -0.00082
Gd1 -0.00405 0.00782 0.00935
Gd2 -0.00087 -0.00201 0.00126
Gd3 0.00651 0.00764 -0.00984
Gd4 -0.00270 -0.00506 -0.00907
Ho1 0.00084 -0.00069 -0.00221
Ho2 0.00161 -0.00175 -0.00568
Ho3 -0.00536 0.00233 0.01151
Ho4 0.00054 0.00024 -0.00096
Sc1 0.00123 0.00565 -0.00975
Sc2 0.00044 0.00132 -0.00223
Sc3 0.00170 0.00026 -0.00283
Sc4 0.00028 -0.00041 -0.00213
Sn1 -0.00121 -0.00845 0.05384
Sn2 0.00112 -0.01277 -0.00453
Sn3 -0.00079 0.00115 0.00191
Sn4 0.00061 0.00498 0.00149

Sn2 moved by 0.01500 0.00001 -0.00001; energy -225851.509040
Br1 -0.00018 -0.00087 0.00020
Br2 0.00021 -0.00017 0.00037
Br3 0.00446 -0.00028 -0.00371
Br4 -0.00037 -0.00079 -0.00095
Br5 0.00007 -0.00031 0.00168
Br6 0.00861 -0.00243 -0.00188
Br7 0.00016 0.00007 0.00043
Br8 0.00058 -0.00043 0.00069
Br9 -0.00005 0.00028 0.00006
Br10 0.00128 -0.00079 0.00142
Br11 0.01750 -0.01379 -0.00337
Br12 0.00060 0.00054 -0.00067
Br13 0.00048 0.00037 0.00054
Br14 0.00282 -0.00077 0.00010
Br15 0.00019 0.00106 -0.00062
Br16 0.00118 0.00023 0.00115
Br17 0.00545 -0.00012 -0.00073
Br18 -0.00018 0.00030 0.00003
Br19 0.00155 0.00073 -0.00026
Br20 -0.00056 0.00005 0.00079
Br21 0.01343 -0.00091 0.01028
Br22 0.02985 0.00448 -0.00313
Br23 -0.00035 -0.00082 0.00067
Br24 0.00066 -0.00005 0.00050
Br25 0.00045 0.00012 -0.00034
Br26 -0.00004 0.00032 -0.00054
Br27 0.00088 0.00015 0.00040
Br28 0.00068 -0.00057 -0.00129
Br29 0.00035 -0.00007 0.00080
Br30 0.00033 -0.00020 -0.00060
Br31 0.00034 -0.00013 -0.00018
Br32 0.00117 -0.00099 -0.00066
Br33 -0.00018 -0.00338 -0.00013
Br34 -0.00061 -0.00018 0.00066
Br35 0.00033 -0.00061 0.00043
Br36 -0.00005 -0.00177 -0.00134
Br37 -0.00052 -0.00038 -0.00039
Br38 -0.00010 -0.00129 0.00059
Br39 0.00024 -0.00238 -0.00032
Br40 -0.00016 -0.00046 0.00013
Br41 -0.00034 -0.00065 -0.00044
Br42 -0.00030 -0.00028 0.00031
Br43 0.00059 -0.00008 0.00028
Br44 0.00055 -0.00014 -0.00092
Gd1 -0.00838 -0.00149 -0.00679
Gd2 -0.00934 0.01023 0.00468
Gd3 -0.01065 0.01107 0.00319
Gd4 -0.00070 0.00052 -0.00181
Ho1 -0.00383 -0.00069 0.00670
Ho2 -0.00203 -0.00069 0.00151
Ho3 -0.00077 0.00087 -0.00034
Ho4 -0.00008 0.00145 0.00199
Sc1 0.00009 0.00039 -0.00115
Sc2 -0.00029 -0.00117 -0.00117
Sc3 0.00042 0.00103 0.00142
Sc4 0.00036 0.00149 -0.00128
Sn1 -0.00384 0.00227 -0.00300
Sn2 -0.05099 -0.00333 -0.00357
Sn3 -0.00033 0.00155 -0.00177
Sn4 -0.00066 0.00388 0.00133

Sn2 moved by -0.01500 -0.00001 0.00001; energy -225851.509046
Br1 -0.00018 -0.00056 -0.00020
Br2 0.00023 -0.00024 0.00042
Br3 -0.00353 0.00147 0.00121
Br4 -0.00030 0.00071 0.00034
Br5 -0.00015 0.00161 -0.00141
Br6 -0.00916 0.00281 0.00153
Br7 0.00010 0.00043 0.00027
Br8 -0.00096 0.00089 -0.00092
Br9 -0.00076 0.00034 0.00126
Br10 -0.00147 0.00073 0.00043
Br11 -0.01800 0.01233 0.00342
Br12 -0.00065 0.00067 0.00126
Br13 0.00040 -0.00015 0.00063
Br14 -0.00268 -0.00016 -0.00109
Br15 -0.00055 -0.00037 0.00001
Br16 -0.00034 -0.00174 -0.00021
Br17 -0.00614 0.00031 0.00137
Br18 -0.00048 -0.00009 -0.00014
Br19 -0.00265 -0.00026 -0.00112
Br20 -0.00063 0.00000 0.00053
Br21 -0.01311 0.00191 -0.00900
Br22 -0.02947 -0.00089 0.00162
Br23 -0.00052 -0.00103 0.00107
Br24 0.00076 0.00023 0.00052
Br25 0.00005 0.00079 -0.00174
Br26 -0.00056 0.00005 -0.00041
Br27 -0.00021 0.00167 -0.00010
Br28 -0.00052 0.00051 0.00093
Br29 0.00022 -0.00013 0.00074
Br30 -0.00091 0.00073 -0.00096
Br31 0.00054 0.00000 -0.00095
Br32 -0.00081 0.00055 0.00208
Br33 0.00023 0.00223 0.00029
Br34 -0.00055 0.00020 0.00089
Br35 0.00034 -0.00031 0.00039
Br36 0.00030 0.00032 -0.00089
Br37 -0.00052 0.00057 -0.00058
Br38 -0.00017 -0.00012 0.00069
Br39 0.00017 0.00122 0.00038
Br40 -0.00012 -0.00022 0.00008
Br41 -0.00034 0.00022 -0.00058
Br42 -0.00041 -0.00010 0.00037
Br43 0.00048 0.00080 0.00061
Br44 -0.00163 0.00076 -0.00062
Gd1 0.00800 0.00316 0.00484
Gd2 0.01012 -0.01132 -0.00358
Gd3 0.01177 -0.01363 -0.00280
Gd4 -0.00079 0.00035 -0.00155
Ho1 0.00505 0.00028 -0.00340
Ho2 0.00245 -0.00143 0.00152
Ho3 -0.00016 -0.00103 -0.00169
Ho4 0.00060 -0.00089 0.00164
Sc1 0.00067 0.00094 -0.00150
Sc2 -0.00013 -0.00097 -0.00103
Sc3 0.00122 -0.00115 0.00274
Sc4 0.00032 0.00065 -0.00141
Sn1 0.00447 -0.00463 -0.00016
Sn2 0.04966 0.00329 0.00516
Sn3 0.00004 -0.00139 -0.00128
Sn4 0.00138 -0.00091 0.00007

Sn2 moved by -0.00187 0.01488 0.00001; energy -225851.508856
Br1 -0.00025 -0.00080 0.00123
Br2 0.00036 0.00026 0.00048
Br3 0.00155 0.00328 -0.00554
Br4 -0.00050 -0.00046 -0.00104
Br5 -0.00017 0.00006 0.00093
Br6 0.00265 0.00466 0.00096
Br7 0.00017 -0.00025 0.00050
Br8 -0.00013 -0.00105 0.00126
Br9 0.00012 0.00040 -0.00065
Br10 -0.00118 -0.00084 0.00463
Br11 -0.02182 0.02452 0.00465
Br12 0.00016 0.00241 0.00086
Br13 0.00059 0.00097 0.00058
Br14 -0.00315 0.00247 0.00412
Br15 0.00034 0.00348 -0.00022
Br16 0.00109 0.00341 0.00050
Br17 -0.00727 0.00596 -0.00283
Br18 -0.00013 0.00089 0.00008
Br19 -0.00049 0.00467 -0.00093
Br20 -0.00141 0.00071 0.00257
Br21 -0.00379 0.00847 -0.00441
Br22 0.00544 0.00645 -0.00082
Br23 -0.00066 -0.00150 -0.00061
Br24 0.00057 -0.00035 0.00047
Br25 -0.00019 -0.00201 0.00069
Br26 -0.00068 -0.00077 0.00049
Br27 -0.00092 0.00063 -0.00111
Br28 -0.00110 -0.00421 -0.00098
Br29 0.00021 0.00046 0.00058
Br30 -0.00147 -0.00043 -0.00260
Br31 0.00018 -0.00035 0.00006
Br32 0.00011 -0.00214 -0.00277
Br33 -0.00054 -0.00585 -0.00027
Br34 -0.00074 -0.00100 0.00062
Br35 0.00028 -0.00137 0.00043
Br36 0.00019 -0.00338 -0.00367
Br37 -0.00092 -0.00216 -0.00037
Br38 -0.00074 -0.00355 0.00060
Br39 -0.00050 -0.00456 0.00239
Br40 -0.00044 -0.00116 -0.00012
Br41 -0.00081 -0.00238 -0.00048
Br42 0.00013 -0.00070 -0.00106
Br43 0.00011 -0.00161 0.00072
Br44 -0.00224 -0.00571 -0.00047
Gd1 -0.00073 -0.00242 -0.00917
Gd2 0.01505 0.02038 -0.00125
Gd3 0.00804 0.02082 -0.00160
Gd4 -0.00081 0.00094 -0.00095
Ho1 -0.00106 -0.00392 0.00910
Ho2 0.00329 -0.00746 -0.00890
Ho3 0.00009 0.00563 0.00138
Ho4 0.00090 0.00476 0.00529
Sc1 0.00054 -0.00129 -0.00214
Sc2 -0.00029 -0.00158 -0.00145
Sc3 0.00174 0.00436 0.00011
Sc4 0.00033 0.00292 -0.00065
Sn1 0.00431 -0.01053 0.01137
Sn2 0.00258 -0.07526 0.00339
Sn3 0.00123 0.00453 -0.00447
Sn4 0.00275 0.01256 0.00049

Sn2 moved by 0.00187 -0.01488 -0.00001; energy -225851.508845
Br1 -0.00011 -0.00064 -0.00122
Br2 0.00009 -0.00067 0.00031
Br3 -0.00054 -0.00213 0.00299
Br4 -0.00017 0.00036 0.00041
Br5 0.00007 0.00120 -0.00064
Br6 -0.00286 -0.00421 -0.00145
Br7 0.00009 0.00073 0.00021
Br8 -0.00026 0.00151 -0.00149
Br9 -0.00094 0.00021 0.00196
Br10 0.00103 0.00075 -0.00280
Br11 0.02234 -0.02780 -0.00495
Br12 -0.00020 -0.00117 -0.00026
Br13 0.00030 -0.00075 0.00058
Br14 0.00320 -0.00328 -0.00512
Br15 -0.00069 -0.00277 -0.00039
Br16 -0.00025 -0.00487 0.00045
Br17 0.00637 -0.00529 0.00369
Br18 -0.00052 -0.00067 -0.00019
Br19 -0.00061 -0.00418 -0.00043
Br20 0.00021 -0.00065 -0.00123
Br21 0.00403 -0.00738 0.00540
Br22 -0.00655 -0.00351 -0.00047
Br23 -0.00022 -0.00035 0.00233
Br24 0.00084 0.00052 0.00054
Br25 0.00069 0.00291 -0.00276
Br26 0.00007 0.00113 -0.00143
Br27 0.00157 0.00119 0.00140
Br28 0.00125 0.00415 0.00063
Br29 0.00036 -0.00065 0.00096
Br30 0.00090 0.00095 0.00105
Br31 0.00070 0.00021 -0.00119
Br32 0.00024 0.00170 0.00419
Br33 0.00059 0.00471 0.00043
Br34 -0.00043 0.00101 0.00092
Br35 0.00039 0.00044 0.00039
Br36 0.00005 0.00191 0.00146
Br37 -0.00011 0.00234 -0.00060
Br38 0.00047 0.00214 0.00068
Br39 0.00091 0.00339 -0.00234
Br40 0.00016 0.00048 0.00033
Br41 0.00013 0.00195 -0.00054
Br42 -0.00084 0.00031 0.00173
Br43 0.00096 0.00232 0.00017
Br44 0.00116 0.00632 -0.00107
Gd1 0.00031 0.00411 0.00712
Gd2 -0.01454 -0.02156 0.00240
Gd3 -0.00662 -0.02325 0.00194
Gd4 -0.00068 -0.00008 -0.00242
Ho1 0.00222 0.00351 -0.00571
Ho2 -0.00282 0.00528 0.01183
Ho3 -0.00100 -0.00576 -0.00340
Ho4 -0.00037 -0.00417 -0.00166
Sc1 0.00021 0.00260 -0.00052
Sc2 -0.00014 -0.00056 -0.00075
Sc3 -0.00008 -0.00447 0.00404
Sc4 0.00035 -0.00076 -0.00204
Sn1 -0.00363 0.00808 -0.01440
Sn2 -0.00352 0.07703 -0.00140
Sn3 -0.00153 -0.00433 0.00142
Sn4 -0.00202 -0.00957 0.00092

Sn2 moved by -0.00209 -0.00109 0.01481; energy -225851.509024
Br1 0.00000 0.00038 -0.00234
Br2 -0.00012 -0.00046 -0.00042
Br3 0.00244 -0.00108 0.00125
Br4 -0.00087 -0.00155 -0.00097
Br5 0.00046 0.00346 0.00001
Br6 -0.00886 -0.00070 0.01092
Br7 -0.00001 0.00043 -0.00032
Br8 0.00010 0.00191 -0.00074
Br9 0.00100 -0.00037 -0.00339
Br10 0.00001 0.00273 0.00276
Br11 -0.00574 -0.00028 0.00425
Br12 0.00061 -0.00022 -0.00437
Br13 0.00027 0.00056 -0.00032
Br14 0.00253 -0.00093 0.00108
Br15 -0.00062 0.00041 -0.00133
Br16 0.00011 -0.00158 -0.00062
Br17 -0.00539 0.00443 0.00914
Br18 -0.00043 0.00053 -0.00121
Br19 -0.00245 0.00052 -0.00435
Br20 0.00118 -0.00035 -0.00419
Br21 0.01832 -0.00620 0.02360
Br22 -0.00745 0.00387 0.00354
Br23 -0.00058 -0.00158 -0.00045
Br24 0.00056 0.00025 -0.00005
Br25 0.00067 0.00140 -0.00061
Br26 -0.00020 0.00186 -0.00132
Br27 0.00064 -0.00319 -0.00012
Br28 -0.00052 -0.00003 0.00181
Br29 0.00001 -0.00026 -0.00033
Br30 -0.00039 -0.00119 -0.00103
Br31 0.00133 -0.00023 -0.00285
Br32 -0.00042 -0.00102 0.00280
Br33 -0.00005 0.00112 0.00075
Br34 -0.00049 -0.00015 -0.00023
Br35 0.00013 -0.00050 -0.00011
Br36 0.00030 -0.00140 -0.00020
Br37 -0.00061 0.00028 -0.00072
Br38 -0.00003 -0.00046 0.00073
Br39 0.00012 0.00045 0.00203
Br40 -0.00031 -0.00052 -0.00044
Br41 -0.00014 -0.00012 -0.00053
Br42 0.00042 -0.00048 -0.00162
Br43 0.00043 0.00051 0.00222
Br44 -0.00136 0.00015 -0.00023
Gd1 -0.00611 -0.00805 0.00889
Gd2 0.00502 -0.00269 -0.01189
Gd3 0.00440 -0.00876 -0.01032
Gd4 -0.00104 0.00111 0.00202
Ho1 0.00232 0.00464 0.00919
Ho2 -0.00084 -0.00554 0.01046
Ho3 0.00080 0.00140 -0.00188
Ho4 0.00029 0.00189 0.00285
Sc1 -0.00111 0.00127 0.00563
Sc2 -0.00125 -0.00147 0.00366
Sc3 0.00031 -0.00225 0.00347
Sc4 0.00011 0.00116 0.00127
Sn1 -0.00076 0.01175 0.00391
Sn2 0.00267 0.00815 -0.05381
Sn3 -0.00041 -0.00335 -0.00235
Sn4 0.00101 0.00031 -0.00259

Sn2 moved by 0.00209 0.00109 -0.01481; energy -225851.509007
Br1 -0.00035 -0.00180 0.00235
Br2 0.00057 0.00004 0.00121
Br3 -0.00146 0.00224 -0.00386
Br4 0.00020 0.00147 0.00034
Br5 -0.00055 -0.00216 0.00028
Br6 0.00843 0.00109 -0.01129
Br7 0.00027 0.00006 0.00103
Br8 -0.00050 -0.00146 0.00049
Br9 -0.00181 0.00099 0.00472
Br10 -0.00017 -0.00279 -0.00088
Br11 0.00508 -0.00072 -0.00407
Br12 -0.00065 0.00144 0.00496
Br13 0.00061 -0.00034 0.00149
Br14 -0.00245 0.00007 -0.00215
Br15 0.00027 0.00028 0.00072
Br16 0.00073 0.00008 0.00156
Br17 0.00464 -0.00415 -0.00845
Br18 -0.00023 -0.00031 0.00111
Br19 0.00140 -0.00005 0.00306
Br20 -0.00237 0.00040 0.00553
Br21 -0.01715 0.00689 -0.02084
Br22 0.00621 -0.00103 -0.00476
Br23 -0.00030 -0.00027 0.00219
Br24 0.00085 -0.00006 0.00106
Br25 -0.00018 -0.00049 -0.00149
Br26 -0.00040 -0.00151 0.00037
Br27 0.00002 0.00497 0.00043
Br28 0.00067 -0.00002 -0.00215
Br29 0.00056 0.00006 0.00187
Br30 -0.00019 0.00173 -0.00055
Br31 -0.00045 0.00009 0.00171
Br32 0.00078 0.00058 -0.00135
Br33 0.00012 -0.00225 -0.00059
Br34 -0.00068 0.00017 0.00178
Br35 0.00054 -0.00042 0.00094
Br36 -0.00005 -0.00007 -0.00204
Br37 -0.00042 -0.00010 -0.00026
Br38 -0.00023 -0.00095 0.00055
Br39 0.00028 -0.00162 -0.00195
Br40 0.00003 -0.00017 0.00065
Br41 -0.00054 -0.00031 -0.00049
Br42 -0.00112 0.00009 0.00229
Br43 0.00065 0.00021 -0.00131
Br44 0.00028 0.00044 -0.00130
Gd1 0.00561 0.00961 -0.01081
Gd2 -0.00424 0.00173 0.01296
Gd3 -0.00312 0.00605 0.01071
Gd4 -0.00045 -0.00023 -0.00539
Ho1 -0.00123 -0.00515 -0.00583
Ho2 0.00124 0.00353 -0.00750
Ho3 -0.00171 -0.00155 -0.00017
Ho4 0.00024 -0.00132 0.00081
Sc1 0.00187 0.00005 -0.00828
Sc2 0.00083 -0.00069 -0.00587
Sc3 0.00134 0.00215 0.00071
Sc4 0.00057 0.00099 -0.00396
Sn1 0.00138 -0.01397 -0.00701
Sn2 -0.00308 -0.00771 0.05348
Sn3 0.00010 0.00351 -0.00073
Sn4 -0.00028 0.00267 0.00399

Sn3 moved by 0.01500 0.00001 -0.00001; energy -225851.509030
Br1 0.00436 -0.00132 -0.00246
Br2 0.00020 -0.00067 0.00044
Br3 0.00053 0.00046 -0.00114
Br4 -0.00032 0.00020 -0.00040
Br5 0.01756 -0.01200 -0.00291
Br6 0.00131 -0.00043 0.00017
Br7 0.00253 0.00076 0.00057
Br8 -0.00021 0.00011 -0.00011
Br9 0.00000 0.00029 0.00004
Br10 0.00874 -0.00244 -0.00079
Br11 -0.00014 -0.00138 0.00153
Br12 -0.00016 -0.00027 0.00015
Br13 0.00038 -0.00091 -0.00016
Br14 0.00002 -0.00066 -0.00065
Br15 -0.00023 0.00022 -0.00034
Br16 0.00146 -0.00119 0.00038
Br17 -0.00027 -0.00036 0.00014
Br18 0.00033 -0.00047 0.00013
Br19 -0.00053 0.00008 -0.00062
Br20 -0.00051 -0.00010 0.00056
Br21 0.00018 -0.00128 0.00005
Br22 -0.00060 0.00079 -0.00066
Br23 -0.00018 -0.00121 0.00163
Br24 0.00117 0.00090 0.00018
Br25 0.00035 0.00054 -0.00126
Br26 -0.00033 0.00005 -0.00050
Br27 0.00020 -0.00225 -0.00007
Br28 0.00112 -0.00086 -0.00167
Br29 0.00032 -0.00055 0.00085
Br30 -0.00017 0.00044 -0.00073
Br31 0.00037 -0.00011 -0.00032
Br32 0.00085 -0.00070 -0.00032
Br33 0.00059 -0.00130 0.00038
Br34 0.00228 -0.00063 0.00135
Br35 0.00060 -0.00020 0.00019
Br36 0.00070 -0.00081 -0.00218
Br37 -0.00054 0.00013 -0.00052
Br38 0.03078 0.00338 -0.00178
Br39 0.01321 -0.00179 0.00919
Br40 0.00082 -0.00078 0.00093
Br41 -0.00029 -0.00019 -0.00052
Br42 -0.00024 -0.00014 0.00038
Br43 0.00656 -0.00004 -0.00084
Br44 0.00021 0.00125 -0.00010
Gd1 -0.00993 0.01111 0.00289
Gd2 -0.00784 -0.00296 -0.00499
Gd3 0.00027 -0.00032 0.00086
Gd4 -0.00109 0.00146 -0.00234
Ho1 0.00050 -0.00032 0.00175
Ho2 0.00021 -0.00065 0.00169
Ho3 -0.01227 0.01205 0.00201
Ho4 0.00002 0.00002 0.00210
Sc1 -0.00001 0.00187 -0.00128
Sc2 -0.00520 -0.00156 0.00456
Sc3 0.00085 0.00003 0.00211
Sc4 -0.00225 0.00149 -0.00075
Sn1 -0.00074 0.00127 -0.00088
Sn2 -0.00015 0.00146 0.00076
Sn3 -0.05162 -0.00448 -0.00602
Sn4 -0.00380 0.00496 -0.00068

Sn3 moved by -0.01500 -0.00001 0.00001; energy -225851.509027
Br1 -0.00461 -0.00009 0.00245
Br2 0.00024 0.00025 0.00035
Br3 0.00050 0.00074 -0.00137
Br4 -0.00035 -0.00028 -0.00023
Br5 -0.01775 0.01377 0.00327
Br6 -0.00138 0.00101 -0.00074
Br7 -0.00226 -0.00025 0.00015
Br8 -0.00018 0.00035 -0.00013
Br9 -0.00080 0.00033 0.00125
Br10 -0.00848 0.00255 0.00244
Br11 -0.00047 0.00039 -0.00138
Br12 0.00012 0.00148 0.00041
Br13 0.00050 0.00112 0.00131
Br14 0.00009 -0.00029 -0.00031
Br15 -0.00013 0.00047 -0.00027
Br16 -0.00061 -0.00031 0.00056
Br17 -0.00042 0.00049 0.00046
Br18 -0.00098 0.00068 -0.00024
Br19 -0.00056 0.00040 -0.00074
Br20 -0.00068 0.00015 0.00076
Br21 0.00011 0.00232 0.00082
Br22 -0.00071 0.00192 -0.00059
Br23 -0.00070 -0.00063 0.00010
Br24 0.00025 -0.00070 0.00082
Br25 0.00015 0.00037 -0.00083
Br26 -0.00027 0.00031 -0.00046
Br27 0.00047 0.00406 0.00037
Br28 -0.00096 0.00082 0.00134
Br29 0.00025 0.00036 0.00069
Br30 -0.00041 0.00008 -0.00084
Br31 0.00051 -0.00003 -0.00082
Br32 -0.00050 0.00027 0.00177
Br33 -0.00054 0.00014 -0.00022
Br34 -0.00348 0.00063 0.00023
Br35 0.00007 -0.00073 0.00064
Br36 -0.00044 -0.00065 -0.00006
Br37 -0.00050 0.00005 -0.00045
Br38 -0.03280 -0.00577 0.00328
Br39 -0.01283 0.00068 -0.00951
Br40 -0.00111 0.00011 -0.00073
Br41 -0.00039 -0.00024 -0.00050
Br42 -0.00047 -0.00025 0.00029
Br43 -0.00548 0.00069 0.00169
Br44 -0.00128 -0.00063 -0.00143
Gd1 0.00933 -0.00942 -0.00485
Gd2 0.00842 0.00189 0.00607
Gd3 0.00096 -0.00228 -0.00049
Gd4 -0.00040 -0.00058 -0.00102
Ho1 0.00066 -0.00011 0.00161
Ho2 0.00021 -0.00146 0.00132
Ho3 0.01145 -0.01224 -0.00407
Ho4 0.00050 0.00055 0.00154
Sc1 0.00076 -0.00053 -0.00135
Sc2 0.00471 -0.00060 -0.00668
Sc3 0.00080 -0.00015 0.00206
Sc4 0.00295 0.00066 -0.00198
Sn1 0.00136 -0.00358 -0.00224
Sn2 0.00022 -0.00129 0.00112
Sn3 0.05282 0.00496 0.00322
Sn4 0.00451 -0.00195 0.00212

Sn3 moved by -0.00187 0.01488 0.00001; energy -225851.508852
Br1 0.00118 0.00178 -0.00445
Br2 -0.00033 -0.00247 0.00022
Br3 0.00052 0.00053 -0.00001
Br4 -0.00023 0.00078 -0.00028
Br5 -0.02236 0.02657 0.00450
Br6 -0.00121 -0.00054 0.00330
Br7 0.00024 0.00524 0.00016
Br8 -0.00041 -0.00056 -0.00033
Br9 0.00010 0.00052 -0.00052
Br10 0.00238 0.00398 0.00223
Br11 -0.00041 -0.00109 0.00086
Br12 0.00007 -0.00170 -0.00251
Br13 0.00024 -0.00021 -0.00014
Br14 -0.00013 -0.00152 -0.00070
Br15 -0.00032 -0.00005 -0.00037
Br16 -0.00123 -0.00673 0.00078
Br17 -0.00075 -0.00188 0.00054
Br18 -0.00161 -0.00037 -0.00188
Br19 -0.00050 -0.00021 -0.00054
Br20 -0.00008 -0.00058 -0.00086
Br21 -0.00052 -0.00339 0.00273
Br22 -0.00129 -0.00152 -0.00059
Br23 -0.00084 -0.00362 0.00261
Br24 0.00139 0.00374 0.00050
Br25 0.00012 -0.00009 -0.00243
Br26 -0.00043 -0.00066 -0.00054
Br27 -0.00037 -0.00432 -0.00014
Br28 0.00004 -0.00190 -0.00377
Br29 -0.00002 -0.00257 0.00071
Br30 -0.00012 0.00104 -0.00064
Br31 0.00019 -0.00032 -0.00002
Br32 -0.00100 -0.00446 -0.00014
Br33 -0.00129 -0.00085 -0.00119
Br34 -0.00413 0.00420 0.00582
Br35 -0.00014 -0.00174 0.00173
Br36 0.00028 0.00125 -0.00039
Br37 -0.00039 0.00049 -0.00044
Br38 0.00697 0.00502 0.00029
Br39 -0.00351 0.00706 -0.00417
Br40 -0.00016 -0.00140 0.00151
Br41 -0.00039 0.00022 -0.00066
Br42 -0.00123 0.00045 0.00237
Br43 -0.00610 0.00567 -0.00261
Br44 0.00014 0.00435 -0.00069
Gd1 0.01460 0.02171 -0.00208
Gd2 -0.00019 -0.00371 -0.00772
Gd3 0.00119 0.00432 0.00260
Gd4 0.00048 0.00554 -0.00357
Ho1 0.00054 -0.00080 0.00133
Ho2 0.00018 0.00092 0.00237
Ho3 0.00662 0.02211 -0.00263
Ho4 0.00046 -0.00162 0.00079
Sc1 0.00093 0.00486 0.00236
Sc2 -0.00244 -0.00526 0.00637
Sc3 0.00072 0.00047 0.00281
Sc4 0.00374 -0.00652 -0.01291
Sn1 0.00282 0.00974 -0.00156
Sn2 0.00152 0.00451 -0.00195
Sn3 0.00226 -0.07639 0.00068
Sn4 0.00417 -0.00804 0.01324

Sn3 moved by 0.00187 -0.01488 -0.00001; energy -225851.508857
Br1 -0.00152 -0.00317 0.00450
Br2 0.00077 0.00206 0.00056
Br3 0.00051 0.00068 -0.00251
Br4 -0.00044 -0.00087 -0.00034
Br5 0.02117 -0.02303 -0.00383
Br6 0.00110 0.00115 -0.00385
Br7 0.00004 -0.00477 0.00055
Br8 0.00002 0.00103 0.00009
Br9 -0.00091 0.00010 0.00183
Br10 -0.00245 -0.00392 -0.00046
Br11 -0.00018 0.00013 -0.00073
Br12 -0.00010 0.00292 0.00306
Br13 0.00064 0.00044 0.00131
Br14 0.00025 0.00057 -0.00026
Br15 -0.00004 0.00075 -0.00024
Br16 0.00208 0.00523 0.00017
Br17 0.00007 0.00201 0.00007
Br18 0.00095 0.00059 0.00176
Br19 -0.00060 0.00069 -0.00082
Br20 -0.00110 0.00063 0.00217
Br21 0.00081 0.00446 -0.00184
Br22 -0.00003 0.00424 -0.00067
Br23 -0.00003 0.00178 -0.00089
Br24 0.00002 -0.00358 0.00050
Br25 0.00038 0.00100 0.00036
Br26 -0.00018 0.00103 -0.00041
Br27 0.00104 0.00612 0.00044
Br28 0.00012 0.00185 0.00345
Br29 0.00060 0.00238 0.00083
Br30 -0.00046 -0.00052 -0.00093
Br31 0.00069 0.00018 -0.00113
Br32 0.00136 0.00404 0.00158
Br33 0.00136 -0.00031 0.00136
Br34 0.00304 -0.00436 -0.00422
Br35 0.00082 0.00081 -0.00092
Br36 -0.00003 -0.00274 -0.00186
Br37 -0.00065 -0.00032 -0.00053
Br38 -0.00749 -0.00668 0.00102
Br39 0.00396 -0.00825 0.00411
Br40 -0.00012 0.00072 -0.00130
Br41 -0.00029 -0.00066 -0.00036
Br42 0.00053 -0.00084 -0.00172
Br43 0.00739 -0.00549 0.00326
Br44 -0.00122 -0.00377 -0.00085
Gd1 -0.01492 -0.01991 0.00007
Gd2 0.00080 0.00262 0.00891
Gd3 0.00002 -0.00694 -0.00224
Gd4 -0.00198 -0.00468 0.00022
Ho1 0.00063 0.00037 0.00203
Ho2 0.00024 -0.00305 0.00063
Ho3 -0.00775 -0.02245 0.00062
Ho4 0.00006 0.00221 0.00287
Sc1 -0.00018 -0.00355 -0.00498
Sc2 0.00202 0.00310 -0.00860
Sc3 0.00093 -0.00059 0.00135
Sc4 -0.00311 0.00875 0.01031
Sn1 -0.00221 -0.01207 -0.00157
Sn2 -0.00144 -0.00437 0.00382
Sn3 -0.00152 0.07507 -0.00383
Sn4 -0.00350 0.01115 -0.01193

Sn3 moved by -0.00209 -0.00109 0.01481; energy -225851.509008
Br1 0.00188 -0.00212 0.00272
Br2 0.00010 -0.00008 0.00018
Br3 0.00068 0.00183 -0.00379
Br4 -0.00053 0.00032 -0.00138
Br5 -0.00517 0.00122 0.00397
Br6 0.00006 0.00306 0.00144
Br7 -0.00240 0.00038 -0.00352
Br8 -0.00034 0.00011 -0.00075
Br9 0.00094 -0.00053 -0.00354
Br10 -0.00811 -0.00065 0.01169
Br11 0.00026 0.00233 -0.00008
Br12 0.00007 0.00013 0.00140
Br13 -0.00014 -0.00165 0.00006
Br14 0.00017 -0.00064 -0.00155
Br15 -0.00033 0.00041 -0.00092
Br16 -0.00033 -0.00077 0.00102
Br17 -0.00041 0.00026 0.00213
Br18 -0.00047 -0.00153 -0.00015
Br19 -0.00072 0.00037 -0.00146
Br20 0.00013 -0.00041 -0.00124
Br21 0.00013 0.00166 0.00243
Br22 -0.00050 0.00167 -0.00060
Br23 0.00010 0.00017 0.00151
Br24 0.00013 0.00000 -0.00037
Br25 0.00019 -0.00013 -0.00278
Br26 -0.00058 0.00005 -0.00113
Br27 0.00014 0.00262 0.00095
Br28 -0.00055 -0.00085 0.00197
Br29 0.00049 -0.00006 0.00085
Br30 -0.00043 0.00062 -0.00205
Br31 0.00136 -0.00025 -0.00301
Br32 -0.00045 -0.00033 0.00260
Br33 0.00049 -0.00468 -0.00021
Br34 0.00204 -0.00130 0.00286
Br35 0.00046 0.00160 -0.00067
Br36 0.00063 -0.00163 -0.00599
Br37 -0.00081 0.00008 -0.00123
Br38 -0.00737 0.00090 0.00475
Br39 0.01733 -0.00646 0.02034
Br40 0.00040 0.00141 -0.00048
Br41 -0.00071 -0.00041 -0.00156
Br42 0.00154 -0.00026 -0.00466
Br43 -0.00454 0.00437 0.00921
Br44 -0.00088 -0.00060 -0.00186
Gd1 0.00397 -0.00165 -0.01318
Gd2 -0.00577 -0.00955 0.01044
Gd3 0.00185 0.00007 -0.00031
Gd4 -0.00151 -0.00214 -0.00033
Ho1 -0.00034 -0.00047 0.00699
Ho2 0.00000 -0.00081 0.00435
Ho3 0.00356 -0.00660 -0.01188
Ho4 -0.00122 0.00078 0.00913
Sc1 0.00057 0.00261 -0.00074
Sc2 0.00224 0.00458 0.00585
Sc3 0.00056 0.00045 0.00600
Sc4 -0.00059 -0.00382 0.00795
Sn1 0.00086 -0.00251 -0.00503
Sn2 -0.00028 -0.00340 0.00013
Sn3 0.00307 0.00791 -0.05271
Sn4 -0.00089 0.01433 0.00625

Sn3 moved by 0.00209 0.00109 -0.01481; energy -225851.509043
Br1 -0.00220 0.00072 -0.00261
Br2 0.00035 -0.00033 0.00061
Br3 0.00036 -0.00063 0.00128
Br4 -0.00014 -0.00041 0.00075
Br5 0.00515 0.00010 -0.00374
Br6 -0.00016 -0.00249 -0.00204
Br7 0.00261 0.00011 0.00415
Br8 -0.00005 0.00035 0.00051
Br9 -0.00175 0.00114 0.00483
Br10 0.00826 0.00076 -0.01003
Br11 -0.00085 -0.00333 0.00020
Br12 -0.00011 0.00109 -0.00081
Br13 0.00102 0.00185 0.00111
Br14 -0.00005 -0.00031 0.00058
Br15 -0.00002 0.00028 0.00031
Br16 0.00119 -0.00070 -0.00008
Br17 -0.00027 -0.00013 -0.00154
Br18 -0.00018 0.00173 0.00005
Br19 -0.00038 0.00010 0.00009
Br20 -0.00132 0.00046 0.00256
Br21 0.00017 -0.00060 -0.00157
Br22 -0.00081 0.00103 -0.00066
Br23 -0.00097 -0.00201 0.00024
Br24 0.00128 0.00018 0.00138
Br25 0.00031 0.00105 0.00069
Br26 -0.00002 0.00032 0.00017
Br27 0.00051 -0.00083 -0.00065
Br28 0.00071 0.00081 -0.00233
Br29 0.00008 -0.00014 0.00069
Br30 -0.00015 -0.00010 0.00048
Br31 -0.00048 0.00011 0.00188
Br32 0.00081 -0.00011 -0.00118
Br33 -0.00043 0.00356 0.00037
Br34 -0.00317 0.00122 -0.00118
Br35 0.00021 -0.00251 0.00150
Br36 -0.00038 0.00016 0.00374
Br37 -0.00023 0.00011 0.00026
Br38 0.00705 -0.00243 -0.00352
Br39 -0.01777 0.00564 -0.02212
Br40 -0.00067 -0.00207 0.00070
Br41 0.00003 -0.00002 0.00055
Br42 -0.00224 -0.00012 0.00531
Br43 0.00568 -0.00381 -0.00840
Br44 -0.00019 0.00122 0.00033
Gd1 -0.00456 0.00322 0.01123
Gd2 0.00645 0.00859 -0.00938
Gd3 -0.00063 -0.00268 0.00070
Gd4 0.00001 0.00300 -0.00304
Ho1 0.00150 0.00006 -0.00362
Ho2 0.00043 -0.00131 -0.00134
Ho3 -0.00454 0.00656 0.00983
Ho4 0.00174 -0.00020 -0.00547
Sc1 0.00018 -0.00128 -0.00192
Sc2 -0.00257 -0.00663 -0.00804
Sc3 0.00109 -0.00058 -0.00183
Sc4 0.00130 0.00584 -0.01060
Sn1 -0.00026 0.00020 0.00191
Sn2 0.00037 0.00358 0.00177
Sn3 -0.00291 -0.00798 0.05183
Sn4 0.00161 -0.01145 -0.00486

Sn4 moved by 0.01500 0.00001 -0.00001; energy -225851.509033
Br1 -0.00007 -0.00060 -0.00015
Br2 0.00017 -0.00034 0.00037
Br3 0.00074 0.00028 -0.00052
Br4 -0.00009 0.00012 -0.00044
Br5 0.00051 0.00004 0.00046
Br6 0.00057 -0.00024 -0.00141
Br7 0.00020 0.00026 0.00037
Br8 0.00048 -0.00032 0.00009
Br9 -0.00050 0.00027 0.00099
Br10 0.00092 -0.00081 -0.00054
Br11 -0.00047 -0.00330 -0.00016
Br12 -0.00005 0.00044 0.00015
Br13 0.00042 -0.00002 0.00059
Br14 -0.00011 -0.00140 -0.00062
Br15 -0.00017 -0.00010 -0.00023
Br16 0.00047 -0.00129 0.00044
Br17 -0.00030 -0.00171 -0.00008
Br18 -0.00034 0.00000 -0.00003
Br19 -0.00053 -0.00018 -0.00059
Br20 -0.00054 -0.00007 0.00061
Br21 0.00021 0.00011 0.00024
Br22 0.00042 0.00097 -0.00076
Br23 -0.00041 -0.00109 0.00103
Br24 0.00069 0.00012 0.00048
Br25 0.00448 -0.00020 -0.00366
Br26 -0.00037 -0.00066 -0.00124
Br27 0.00055 -0.00002 0.00169
Br28 0.00871 -0.00263 -0.00188
Br29 0.00031 -0.00029 0.00084
Br30 0.00053 -0.00034 0.00012
Br31 0.00081 -0.00006 -0.00105
Br32 0.00161 -0.00096 0.00115
Br33 0.01783 -0.01372 -0.00318
Br34 0.00001 -0.00021 -0.00031
Br35 0.00034 -0.00020 0.00033
Br36 0.00301 -0.00104 -0.00057
Br37 -0.00012 0.00087 -0.00084
Br38 0.00067 0.00024 0.00134
Br39 0.00622 -0.00068 -0.00109
Br40 0.00002 -0.00014 0.00019
Br41 0.00204 0.00037 -0.00021
Br42 -0.00028 -0.00014 0.00041
Br43 0.01336 -0.00078 0.00963
Br44 0.03191 0.00454 -0.00345
Gd1 -0.00059 0.00168 -0.00030
Gd2 -0.01131 0.01178 0.00368
Gd3 -0.00902 0.00901 0.00430
Gd4 -0.00081 0.00035 -0.00175
Ho1 0.00021 0.00082 0.00099
Ho2 -0.00012 0.00010 0.00157
Ho3 -0.00886 -0.00233 -0.00669
Ho4 -0.00214 0.00059 0.00195
Sc1 0.00037 0.00105 -0.00122
Sc2 -0.00017 -0.00100 -0.00120
Sc3 -0.00407 -0.00055 0.00745
Sc4 0.00004 0.00084 -0.00109
Sn1 0.00011 0.00027 -0.00173
Sn2 -0.00098 0.00236 0.00162
Sn3 -0.00430 0.00339 -0.00316
Sn4 -0.05223 -0.00343 -0.00297

Sn4 moved by -0.01500 -0.00001 0.00001; energy -225851.509030
Br1 -0.00028 -0.00083 0.00015
Br2 0.00028 -0.00007 0.00042
Br3 0.00030 0.00092 -0.00199
Br4 -0.00058 -0.00020 -0.00019
Br5 -0.00060 0.00128 -0.00018
Br6 -0.00066 0.00083 0.00082
Br7 0.00007 0.00023 0.00034
Br8 -0.00087 0.00079 -0.00032
Br9 -0.00031 0.00035 0.00032
Br10 -0.00108 0.00072 0.00239
Br11 -0.00014 0.00230 0.00029
Br12 0.00002 0.00078 0.00041
Br13 0.00046 0.00024 0.00058
Br14 0.00024 0.00046 -0.00035
Br15 -0.00019 0.00079 -0.00038
Br16 0.00037 -0.00020 0.00051
Br17 -0.00038 0.00186 0.00069
Br18 -0.00031 0.00022 -0.00008
Br19 -0.00056 0.00066 -0.00076
Br20 -0.00065 0.00012 0.00071
Br21 0.00008 0.00095 0.00063
Br22 -0.00175 0.00174 -0.00050
Br23 -0.00047 -0.00075 0.00070
Br24 0.00072 0.00006 0.00053
Br25 -0.00409 0.00109 0.00158
Br26 -0.00023 0.00103 0.00029
Br27 0.00012 0.00182 -0.00141
Br28 -0.00899 0.00238 0.00176
Br29 0.00026 0.00009 0.00070
Br30 -0.00110 0.00086 -0.00167
Br31 0.00007 -0.00008 -0.00007
Br32 -0.00127 0.00054 0.00027
Br33 -0.01766 0.01210 0.00327
Br34 -0.00119 0.00022 0.00188
Br35 0.00033 -0.00073 0.00049
Br36 -0.00274 -0.00040 -0.00167
Br37 -0.00092 -0.00070 -0.00013
Br38 -0.00094 -0.00166 -0.00007
Br39 -0.00583 -0.00042 0.00120
Br40 -0.00030 -0.00054 0.00002
Br41 -0.00273 -0.00080 -0.00083
Br42 -0.00043 -0.00025 0.00027
Br43 -0.01226 0.00144 -0.00835
Br44 -0.03119 -0.00297 0.00166
Gd1 0.00010 -0.00005 -0.00168
Gd2 0.01188 -0.01276 -0.00254
Gd3 0.01035 -0.01168 -0.00396
Gd4 -0.00068 0.00053 -0.00162
Ho1 0.00096 -0.00124 0.00236
Ho2 0.00055 -0.00223 0.00143
Ho3 0.00804 0.00222 0.00470
Ho4 0.00265 -0.00001 0.00172
Sc1 0.00037 0.00028 -0.00142
Sc2 -0.00026 -0.00116 -0.00100
Sc3 0.00577 0.00045 -0.00335
Sc4 0.00065 0.00131 -0.00161
Sn1 0.00051 -0.00258 -0.00139
Sn2 0.00106 -0.00220 0.00026
Sn3 0.00401 -0.00327 0.00005
Sn4 0.05144 0.00611 0.00413

Sn4 moved by -0.00187 0.01488 0.00001; energy -225851.508876
Br1 -0.00031 -0.00128 -0.00149
Br2 0.00006 -0.00068 0.00030
Br3 0.00007 -0.00213 0.00046
Br4 -0.00075 -0.00098 0.00081
Br5 -0.00137 0.00031 -0.00116
Br6 -0.00122 -0.00395 -0.00116
Br7 0.00006 0.00076 0.00017
Br8 -0.00134 -0.00017 -0.00190
Br9 -0.00065 0.00009 0.00124
Br10 -0.00009 -0.00192 -0.00273
Br11 -0.00091 -0.00578 -0.00030
Br12 -0.00022 -0.00036 0.00006
Br13 0.00032 -0.00079 0.00055
Br14 0.00015 -0.00303 -0.00311
Br15 -0.00059 -0.00182 -0.00034
Br16 -0.00021 -0.00364 0.00051
Br17 -0.00100 -0.00383 0.00266
Br18 -0.00061 -0.00069 -0.00029
Br19 -0.00090 -0.00198 -0.00070
Br20 -0.00010 -0.00055 -0.00075
Br21 -0.00025 -0.00143 0.00066
Br22 -0.00235 -0.00474 -0.00029
Br23 -0.00041 -0.00101 0.00217
Br24 0.00083 0.00056 0.00054
Br25 0.00149 0.00284 -0.00555
Br26 -0.00056 -0.00023 -0.00128
Br27 0.00017 0.00034 0.00102
Br28 0.00274 0.00409 0.00097
Br29 0.00033 -0.00066 0.00092
Br30 -0.00021 -0.00082 0.00074
Br31 0.00099 0.00009 -0.00193
Br32 -0.00095 -0.00104 0.00429
Br33 -0.02146 0.02386 0.00435
Br34 -0.00050 0.00200 0.00136
Br35 0.00041 0.00045 0.00036
Br36 -0.00318 0.00260 0.00357
Br37 0.00000 0.00353 -0.00065
Br38 0.00049 0.00347 0.00081
Br39 -0.00682 0.00550 -0.00288
Br40 0.00009 0.00049 0.00021
Br41 -0.00017 0.00421 -0.00081
Br42 -0.00122 0.00040 0.00232
Br43 -0.00314 0.00793 -0.00368
Br44 0.00642 0.00635 -0.00107
Gd1 0.00035 0.00648 0.00146
Gd2 0.00802 0.02206 -0.00094
Gd3 0.01535 0.01938 -0.00117
Gd4 -0.00083 -0.00008 -0.00192
Ho1 0.00155 0.00437 -0.00035
Ho2 0.00070 0.00329 0.00506
Ho3 -0.00082 -0.00317 -0.00939
Ho4 0.00319 -0.00696 -0.00895
Sc1 0.00036 0.00264 -0.00055
Sc2 -0.00031 -0.00059 -0.00027
Sc3 -0.00104 -0.00371 0.00949
Sc4 0.00052 -0.00087 -0.00215
Sn1 0.00182 0.00332 -0.00449
Sn2 0.00254 0.01118 0.00084
Sn3 0.00384 -0.00957 0.01147
Sn4 0.00164 -0.07410 0.00289

Sn4 moved by 0.00187 -0.01488 -0.00001; energy -225851.508825
Br1 -0.00005 -0.00015 0.00148
Br2 0.00039 0.00026 0.00049
Br3 0.00095 0.00332 -0.00296
Br4 0.00007 0.00088 -0.00142
Br5 0.00126 0.00101 0.00144
Br6 0.00112 0.00453 0.00057
Br7 0.00020 -0.00026 0.00053
Br8 0.00096 0.00062 0.00167
Br9 -0.00016 0.00053 0.00007
Br10 -0.00008 0.00184 0.00457
Br11 0.00030 0.00480 0.00043
Br12 0.00018 0.00157 0.00050
Br13 0.00056 0.00101 0.00062
Br14 -0.00003 0.00208 0.00215
Br15 0.00024 0.00251 -0.00027
Br16 0.00106 0.00213 0.00043
Br17 0.00032 0.00395 -0.00207
Br18 -0.00005 0.00091 0.00018
Br19 -0.00019 0.00245 -0.00066
Br20 -0.00109 0.00060 0.00207
Br21 0.00055 0.00248 0.00021
Br22 0.00103 0.00745 -0.00097
Br23 -0.00047 -0.00084 -0.00043
Br24 0.00059 -0.00037 0.00047
Br25 -0.00101 -0.00197 0.00342
Br26 -0.00005 0.00058 0.00032
Br27 0.00048 0.00143 -0.00071
Br28 -0.00268 -0.00427 -0.00123
Br29 0.00024 0.00046 0.00063
Br30 -0.00037 0.00134 -0.00229
Br31 -0.00011 -0.00023 0.00079
Br32 0.00133 0.00059 -0.00289
Br33 0.02263 -0.02727 -0.00458
Br34 -0.00067 -0.00195 0.00022
Br35 0.00027 -0.00138 0.00047
Br36 0.00335 -0.00391 -0.00583
Br37 -0.00103 -0.00333 -0.00032
Br38 -0.00075 -0.00484 0.00046
Br39 0.00700 -0.00611 0.00321
Br40 -0.00037 -0.00117 0.00000
Br41 -0.00052 -0.00462 -0.00021
Br42 0.00050 -0.00078 -0.00162
Br43 0.00416 -0.00720 0.00469
Br44 -0.00726 -0.00550 -0.00050
Gd1 -0.00083 -0.00484 -0.00343
Gd2 -0.00714 -0.02290 0.00204
Gd3 -0.01429 -0.02214 0.00157
Gd4 -0.00066 0.00096 -0.00145
Ho1 -0.00037 -0.00478 0.00369
Ho2 -0.00028 -0.00540 -0.00207
Ho3 -0.00004 0.00308 0.00728
Ho4 -0.00262 0.00747 0.01251
Sc1 0.00039 -0.00130 -0.00208
Sc2 -0.00013 -0.00156 -0.00192
Sc3 0.00268 0.00361 -0.00529
Sc4 0.00017 0.00300 -0.00056
Sn1 -0.00120 -0.00559 0.00139
Sn2 -0.00246 -0.01099 0.00105
Sn3 -0.00408 0.00960 -0.01445
Sn4 -0.00195 0.07860 -0.00142

Sn4 moved by -0.00209 -0.00109 0.01481; energy -225851.509033
Br1 -0.00026 -0.00133 -0.00155
Br2 0.00003 -0.00020 -0.00016
Br3 0.00102 0.00165 -0.00077
Br4 -0.00026 0.00171 -0.00129
Br5 0.00037 -0.00334 -0.00014
Br6 -0.00066 0.00032 0.00164
Br7 -0.00019 0.00003 -0.00065
Br8 -0.00028 -0.00138 -0.00032
Br9 0.00049 0.00010 -0.00172
Br10 -0.00067 -0.00088 0.00305
Br11 -0.00041 0.00121 0.00076
Br12 0.00010 0.00045 -0.00075
Br13 0.00020 -0.00004 0.00003
Br14 0.00022 -0.00109 0.00053
Br15 -0.00032 0.00044 -0.00056
Br16 0.00058 -0.00043 0.00052
Br17 -0.00037 0.00119 0.00225
Br18 -0.00048 -0.00007 -0.00064
Br19 -0.00037 0.00026 -0.00068
Br20 0.00015 -0.00040 -0.00131
Br21 0.00008 0.00074 0.00223
Br22 -0.00147 0.00126 -0.00007
Br23 -0.00032 0.00032 -0.00155
Br24 0.00039 -0.00006 -0.00021
Br25 0.00223 -0.00092 0.00141
Br26 -0.00088 -0.00140 -0.00118
Br27 0.00096 0.00367 -0.00006
Br28 -0.00853 -0.00102 0.01097
Br29 0.00014 0.00009 0.00009
Br30 0.00005 0.00188 -0.00147
Br31 0.00181 -0.00090 -0.00481
Br32 0.00030 0.00264 0.00245
Br33 -0.00515 -0.00042 0.00389
Br34 0.00005 -0.00101 -0.00416
Br35 0.00017 0.00013 -0.00060
Br36 0.00263 -0.00137 0.00073
Br37 -0.00102 0.00014 -0.00140
Br38 -0.00040 -0.00161 -0.00047
Br39 -0.00509 0.00387 0.00898
Br40 -0.00025 0.00002 -0.00098
Br41 -0.00272 -0.00022 -0.00421
Br42 0.00151 -0.00035 -0.00450
Br43 0.01792 -0.00559 0.02153
Br44 -0.00760 0.00247 0.00348
Gd1 0.00096 0.00221 -0.00156
Gd2 0.00417 -0.00771 -0.01018
Gd3 0.00514 -0.00373 -0.01204
Gd4 -0.00182 0.00007 0.00351
Ho1 0.00001 -0.00244 0.00325
Ho2 0.00038 0.00094 0.00244
Ho3 -0.00676 -0.00926 0.00897
Ho4 -0.00081 -0.00426 0.01111
Sc1 0.00018 0.00094 0.00135
Sc2 -0.00053 -0.00038 0.00253
Sc3 0.00307 0.00493 0.00918
Sc4 -0.00115 0.00160 0.00571
Sn1 -0.00008 -0.00461 -0.00236
Sn2 0.00063 -0.00120 -0.00236
Sn3 -0.00121 0.01268 0.00404
Sn4 0.00415 0.00963 -0.05190

Sn4 moved by 0.00209 0.00109 -0.01481; energy -225851.509027
Br1 -0.00010 -0.00011 0.00155
Br2 0.00041 -0.00021 0.00094
Br3 0.00001 -0.00045 -0.00176
Br4 -0.00041 -0.00181 0.00067
Br5 -0.00046 0.00462 0.00043
Br6 0.00056 0.00028 -0.00221
Br7 0.00046 0.00047 0.00136
Br8 -0.00011 0.00186 0.00007
Br9 -0.00130 0.00051 0.00302
Br10 0.00050 0.00079 -0.00117
Br11 -0.00018 -0.00218 -0.00062
Br12 -0.00013 0.00076 0.00132
Br13 0.00069 0.00026 0.00113
Br14 -0.00009 0.00013 -0.00152
Br15 -0.00004 0.00025 -0.00005
Br16 0.00026 -0.00107 0.00043
Br17 -0.00032 -0.00106 -0.00163
Br18 -0.00017 0.00029 0.00053
Br19 -0.00073 0.00021 -0.00068
Br20 -0.00133 0.00045 0.00262
Br21 0.00022 0.00031 -0.00135
Br22 0.00014 0.00143 -0.00118
Br23 -0.00056 -0.00216 0.00328
Br24 0.00102 0.00024 0.00122
Br25 -0.00177 0.00179 -0.00361
Br26 0.00028 0.00178 0.00022
Br27 -0.00029 -0.00186 0.00037
Br28 0.00837 0.00077 -0.01111
Br29 0.00043 -0.00029 0.00145
Br30 -0.00064 -0.00138 -0.00010
Br31 -0.00093 0.00077 0.00369
Br32 0.00006 -0.00305 -0.00100
Br33 0.00514 -0.00075 -0.00368
Br34 -0.00122 0.00103 0.00574
Br35 0.00050 -0.00105 0.00143
Br36 -0.00242 0.00000 -0.00307
Br37 0.00000 0.00005 0.00043
Br38 0.00013 0.00020 0.00174
Br39 0.00542 -0.00487 -0.00882
Br40 -0.00003 -0.00070 0.00120
Br41 0.00209 -0.00021 0.00327
Br42 -0.00222 -0.00004 0.00520
Br43 -0.01603 0.00596 -0.01883
Br44 0.00660 -0.00173 -0.00498
Gd1 -0.00144 -0.00058 -0.00044
Gd2 -0.00344 0.00657 0.01132
Gd3 -0.00380 0.00118 0.01238
Gd4 0.00033 0.00080 -0.00689
Ho1 0.00116 0.00203 0.00012
Ho2 0.00004 -0.00307 0.00060
Ho3 0.00583 0.00905 -0.01094
Ho4 0.00132 0.00494 -0.00752
Sc1 0.00056 0.00039 -0.00398
Sc2 0.00010 -0.00177 -0.00472
Sc3 -0.00152 -0.00514 -0.00501
Sc4 0.00184 0.00055 -0.00841
Sn1 0.00070 0.00230 -0.00078
Sn2 -0.00054 0.00137 0.00424
Sn3 0.00091 -0.01243 -0.00708
Sn4 -0.00385 -0.00642 0.05118
```

The force constants are Φ(iα, jβ) = −ΔF(jβ)/Δu(iα), with the forces at rest taken off. In the first cell the force on Br1 changes by -0.04727 eV/Å along its shift, so its spring that way is 0.04727/0.015 = 3.151 eV/Å² from this one sense. The two senses are averaged, and symmetry supplies the other atoms.

An exact Φ is symmetric, and each row sums to zero over the atoms, since moving the whole crystal costs nothing. The raw one is asymmetric by 0.00019 eV/Å² in root mean square and 0.0036 at most, and its sums miss zero by up to 0.00054. Both faults were taken out. That repair, weighted by the masses and applied to a mode's eigenvector, measures the mode's noise, which is taken as no less than the root-mean-square asymmetry divided by the mode's mean mass, weighted by the squared displacements. For the lowest mode its size is 5.05e-06 eV/Å²/amu, which is worth 521.47 × √5.05e-06 = 1.2 cm⁻¹. A mode whose frequency is under its own noise can't be told from zero.

Each site's own block of Φ gives the springs that hold it when all other atoms stand still, and the frequencies at which it would rattle alone:

| Site | Atoms | Principal springs (eV/Å²) | Lone frequencies (cm⁻¹) |
| --- | --- | --- | --- |
| Br1 | 1 | 2.27 3.22 6.63 | 88 105 150 |
| Br2 | 1 | 1.24 4.46 5.90 | 65 123 142 |
| Br3 | 1 | 2.04 3.09 6.55 | 83 103 149 |
| Br4 | 1 | 1.40 4.89 6.32 | 69 129 147 |
| Br5 | 1 | 1.84 3.90 5.60 | 79 115 138 |
| Br6 | 1 | 3.02 3.94 5.32 | 101 116 135 |
| Br7 | 1 | 1.63 4.49 6.06 | 75 124 144 |
| Br8 | 1 | 1.58 4.87 6.41 | 73 129 148 |
| Br9 | 1 | 1.01 1.20 8.33 | 59 64 168 |
| Br10 | 1 | 2.98 3.93 5.16 | 101 116 133 |
| Br11 | 1 | 1.74 3.91 5.63 | 77 115 138 |
| Br12 | 1 | 2.22 3.32 6.67 | 87 106 151 |
| Br13 | 1 | 1.71 4.56 6.22 | 76 125 145 |
| Br14 | 1 | 2.04 3.15 6.60 | 83 103 150 |
| Br15 | 1 | 1.13 4.96 6.29 | 62 130 146 |
| Br16 | 1 | 1.62 3.61 5.35 | 74 111 135 |
| Br17 | 1 | 2.67 4.26 5.03 | 95 120 131 |
| Br18 | 1 | 1.79 4.54 6.21 | 78 124 145 |
| Br19 | 1 | 1.26 4.94 6.23 | 65 130 146 |
| Br20 | 1 | 1.02 1.15 8.40 | 59 62 169 |
| Br21 | 1 | 2.72 4.19 4.92 | 96 119 129 |
| Br22 | 1 | 1.47 3.60 5.38 | 71 111 135 |
| Br23 | 1 | 2.08 3.00 6.62 | 84 101 150 |
| Br24 | 1 | 1.42 4.56 6.21 | 69 125 145 |
| Br25 | 1 | 2.22 3.19 6.48 | 87 104 149 |
| Br26 | 1 | 1.49 4.84 6.37 | 71 128 147 |
| Br27 | 1 | 1.73 4.06 5.85 | 77 118 141 |
| Br28 | 1 | 3.08 3.92 5.31 | 102 115 134 |
| Br29 | 1 | 1.41 4.40 5.74 | 69 122 140 |
| Br30 | 1 | 1.45 4.89 6.32 | 70 129 147 |
| Br31 | 1 | 1.01 1.09 8.48 | 58 61 170 |
| Br32 | 1 | 3.07 4.26 5.44 | 102 120 136 |
| Br33 | 1 | 1.89 3.94 5.57 | 80 116 138 |
| Br34 | 1 | 2.50 2.90 6.43 | 92 99 148 |
| Br35 | 1 | 1.56 4.42 5.94 | 73 123 142 |
| Br36 | 1 | 2.11 3.06 6.57 | 85 102 149 |
| Br37 | 1 | 1.27 4.99 6.43 | 66 130 148 |
| Br38 | 1 | 1.68 3.96 5.48 | 76 116 137 |
| Br39 | 1 | 2.68 4.25 5.06 | 95 120 131 |
| Br40 | 1 | 1.69 4.56 6.07 | 76 125 144 |
| Br41 | 1 | 1.48 4.88 6.36 | 71 129 147 |
| Br42 | 1 | 0.98 1.19 8.37 | 58 64 169 |
| Br43 | 1 | 2.73 4.38 5.09 | 96 122 132 |
| Br44 | 1 | 1.48 3.71 5.31 | 71 112 134 |
| Gd1 | 1 | 5.29 6.59 9.21 | 96 107 126 |
| Gd2 | 1 | 5.46 6.68 9.33 | 97 107 127 |
| Gd3 | 1 | 5.57 6.63 9.27 | 98 107 127 |
| Gd4 | 1 | 5.59 8.80 9.14 | 98 123 126 |
| Ho1 | 1 | 7.11 8.39 10.09 | 108 118 129 |
| Ho2 | 1 | 7.03 8.43 10.16 | 108 118 129 |
| Ho3 | 1 | 4.92 7.07 9.19 | 90 108 123 |
| Ho4 | 1 | 7.02 8.45 10.11 | 108 118 129 |
| Sc1 | 1 | 6.56 8.07 8.75 | 199 221 230 |
| Sc2 | 1 | 6.35 8.25 8.55 | 196 223 227 |
| Sc3 | 1 | 7.05 8.13 9.10 | 207 222 235 |
| Sc4 | 1 | 6.62 7.86 8.77 | 200 218 230 |
| Sn1 | 1 | 3.09 3.93 5.06 | 84 95 108 |
| Sn2 | 1 | 3.14 3.84 5.17 | 85 94 109 |
| Sn3 | 1 | 3.16 3.83 5.19 | 85 94 109 |
| Sn4 | 1 | 3.19 3.71 5.23 | 85 92 109 |

#### The modes

Dividing Φ by the square roots of the two masses gives the dynamical matrix, whose eigenvalues are the squared frequencies. Three are the crystal's rigid translations, which leaves 177 optical modes. The matrix was first split by the point group's representations, so that each mode has a label however close two frequencies lie. By symmetry the optical modes are 177A, allowed in both Raman and infrared spectra.

For the highest mode the eigenvalue is 0.2779 eV/Å²/amu, and 521.47 × √0.2779 = 274.9 cm⁻¹. These are transverse frequencies, without the field of a long polar wave. The number of atoms that take part is the inverse of the sum of the squares of their shares of the kinetic energy.

| Mode | cm⁻¹ | THz | Symmetry | Allowed in | Atoms taking part | Kinetic energy and motion |
| --- | --- | --- | --- | --- | --- | --- |
| 1 | 21.4 | 0.64 | A | Raman and infrared | 40.7 | Br 70% |
| 2 | 26.2 | 0.79 | A | Raman and infrared | 21.2 | Br 57%, Gd 25% |
| 3 | 27.3 | 0.82 | A | Raman and infrared | 28.0 | Br 61%, Ho 23% |
| 4 | 28.2 | 0.85 | A | Raman and infrared | 35.0 | Br 62%, Gd 19% |
| 5 | 29.2 | 0.88 | A | Raman and infrared | 24.0 | Br 55%, Ho 30% |
| 6 | 31.2 | 0.94 | A | Raman and infrared | 32.2 | Br 64%, Gd 18% |
| 7 | 32.6 | 0.98 | A | Raman and infrared | 28.7 | Br 55%, Sn 21% |
| 8 | 33.2 | 1.00 | A | Raman and infrared | 24.3 | Br 60%, Gd 19% |
| 9 | 33.7 | 1.01 | A | Raman and infrared | 24.0 | Br 51%, Gd 25% |
| 10 | 35.7 | 1.07 | A | Raman and infrared | 26.2 | Br 59%, Ho 21%, Gd 15% |
| 11 | 36.3 | 1.09 | A | Raman and infrared | 32.1 | Br 63%, Ho 15% |
| 12 | 37.4 | 1.12 | A | Raman and infrared | 23.9 | Br 51%, Sn 31% |
| 13 | 38.4 | 1.15 | A | Raman and infrared | 25.4 | Br 72% |
| 14 | 39.9 | 1.20 | A | Raman and infrared | 24.3 | Br 78% |
| 15 | 40.5 | 1.21 | A | Raman and infrared | 26.5 | Br 71% |
| 16 | 41.8 | 1.25 | A | Raman and infrared | 32.2 | Br 64% |
| 17 | 42.4 | 1.27 | A | Raman and infrared | 12.6 | Br 74% |
| 18 | 42.8 | 1.28 | A | Raman and infrared | 25.2 | Br 75% |
| 19 | 43.5 | 1.31 | A | Raman and infrared | 19.7 | Br 74% |
| 20 | 44.2 | 1.33 | A | Raman and infrared | 20.8 | Br 62%, Sn 20% |
| 21 | 45.5 | 1.36 | A | Raman and infrared | 18.6 | Br 53%, Sn 29% |
| 22 | 46.2 | 1.39 | A | Raman and infrared | 22.0 | Br 56%, Sn 24% |
| 23 | 47.2 | 1.41 | A | Raman and infrared | 18.8 | Br 47%, Gd 29% |
| 24 | 47.4 | 1.42 | A | Raman and infrared | 23.1 | Br 65%, Sn 17% |
| 25 | 48.2 | 1.45 | A | Raman and infrared | 24.3 | Br 40%, Sn 28%, Gd 18% |
| 26 | 49.8 | 1.49 | A | Raman and infrared | 12.3 | Br 78% |
| 27 | 52.1 | 1.56 | A | Raman and infrared | 30.9 | Br 75% |
| 28 | 52.9 | 1.59 | A | Raman and infrared | 24.0 | Br 63%, Sn 21% |
| 29 | 53.8 | 1.61 | A | Raman and infrared | 17.6 | Br 78% |
| 30 | 54.5 | 1.63 | A | Raman and infrared | 23.5 | Br 55%, Sn 23% |
| 31 | 55.5 | 1.66 | A | Raman and infrared | 27.9 | Br 68% |
| 32 | 57.0 | 1.71 | A | Raman and infrared | 27.1 | Br 60%, Ho 22% |
| 33 | 57.5 | 1.72 | A | Raman and infrared | 24.9 | Br 60%, Sn 22% |
| 34 | 58.9 | 1.77 | A | Raman and infrared | 18.6 | Br 76% |
| 35 | 59.3 | 1.78 | A | Raman and infrared | 24.8 | Br 74% |
| 36 | 60.0 | 1.80 | A | Raman and infrared | 28.9 | Br 79% |
| 37 | 61.4 | 1.84 | A | Raman and infrared | 28.6 | Br 65%, Sn 19% |
| 38 | 62.2 | 1.86 | A | Raman and infrared | 21.9 | Br 77% |
| 39 | 62.5 | 1.87 | A | Raman and infrared | 16.2 | Br 84% |
| 40 | 63.8 | 1.91 | A | Raman and infrared | 17.4 | Br 91% |
| 41 | 64.3 | 1.93 | A | Raman and infrared | 13.9 | Br 82% |
| 42 | 64.9 | 1.95 | A | Raman and infrared | 9.9 | Br 89% |
| 43 | 65.5 | 1.96 | A | Raman and infrared | 15.7 | Br 90% |
| 44 | 66.2 | 1.99 | A | Raman and infrared | 21.0 | Br 83% |
| 45 | 67.4 | 2.02 | A | Raman and infrared | 23.0 | Br 80% |
| 46 | 68.2 | 2.05 | A | Raman and infrared | 11.2 | Br 91% |
| 47 | 69.5 | 2.08 | A | Raman and infrared | 20.8 | Br 80% |
| 48 | 69.8 | 2.09 | A | Raman and infrared | 31.0 | Br 74% |
| 49 | 70.4 | 2.11 | A | Raman and infrared | 19.5 | Br 85% |
| 50 | 70.8 | 2.12 | A | Raman and infrared | 22.5 | Br 78% |
| 51 | 72.8 | 2.18 | A | Raman and infrared | 27.1 | Br 83% |
| 52 | 73.2 | 2.19 | A | Raman and infrared | 27.4 | Br 77% |
| 53 | 73.9 | 2.22 | A | Raman and infrared | 25.2 | Br 83% |
| 54 | 74.5 | 2.23 | A | Raman and infrared | 31.6 | Br 73%, Sn 16% |
| 55 | 75.0 | 2.25 | A | Raman and infrared | 21.3 | Br 77% |
| 56 | 75.6 | 2.27 | A | Raman and infrared | 16.5 | Br 84% |
| 57 | 75.9 | 2.28 | A | Raman and infrared | 34.1 | Br 76% |
| 58 | 76.9 | 2.31 | A | Raman and infrared | 28.6 | Br 68%, Sn 17% |
| 59 | 77.5 | 2.32 | A | Raman and infrared | 28.7 | Br 78% |
| 60 | 78.5 | 2.35 | A | Raman and infrared | 32.6 | Br 78% |
| 61 | 79.5 | 2.38 | A | Raman and infrared | 32.3 | Br 75% |
| 62 | 79.9 | 2.40 | A | Raman and infrared | 26.4 | Br 80% |
| 63 | 81.0 | 2.43 | A | Raman and infrared | 29.0 | Br 72% |
| 64 | 81.9 | 2.45 | A | Raman and infrared | 29.6 | Br 65%, Sn 20% |
| 65 | 82.1 | 2.46 | A | Raman and infrared | 26.2 | Br 81% |
| 66 | 82.9 | 2.48 | A | Raman and infrared | 31.1 | Br 67% |
| 67 | 83.4 | 2.50 | A | Raman and infrared | 32.3 | Br 66%, Gd 19% |
| 68 | 84.0 | 2.52 | A | Raman and infrared | 33.6 | Br 75% |
| 69 | 84.4 | 2.53 | A | Raman and infrared | 25.0 | Br 73% |
| 70 | 85.5 | 2.56 | A | Raman and infrared | 22.0 | Br 69%, Ho 22% |
| 71 | 85.8 | 2.57 | A | Raman and infrared | 24.0 | Br 78% |
| 72 | 86.4 | 2.59 | A | Raman and infrared | 35.3 | Br 74% |
| 73 | 88.6 | 2.66 | A | Raman and infrared | 24.4 | Br 76% |
| 74 | 89.0 | 2.67 | A | Raman and infrared | 24.0 | Br 64%, Sn 28% |
| 75 | 90.7 | 2.72 | A | Raman and infrared | 35.9 | Br 75% |
| 76 | 91.3 | 2.74 | A | Raman and infrared | 22.2 | Br 84% |
| 77 | 93.3 | 2.80 | A | Raman and infrared | 35.6 | Br 81% |
| 78 | 95.0 | 2.85 | A | Raman and infrared | 16.0 | Br 85% |
| 79 | 96.9 | 2.90 | A | Raman and infrared | 15.5 | Br 90% |
| 80 | 97.7 | 2.93 | A | Raman and infrared | 17.5 | Br 79%, Sn 16% |
| 81 | 99.1 | 2.97 | A | Raman and infrared | 23.5 | Br 89% |
| 82 | 99.7 | 2.99 | A | Raman and infrared | 17.8 | Br 89% |
| 83 | 100.7 | 3.02 | A | Raman and infrared | 17.6 | Br 92% |
| 84 | 101.2 | 3.03 | A | Raman and infrared | 16.7 | Br 91% |
| 85 | 101.8 | 3.05 | A | Raman and infrared | 20.4 | Br 91% |
| 86 | 102.6 | 3.07 | A | Raman and infrared | 17.8 | Br 90% |
| 87 | 103.1 | 3.09 | A | Raman and infrared | 26.0 | Br 89% |
| 88 | 104.0 | 3.12 | A | Raman and infrared | 21.2 | Br 91% |
| 89 | 104.5 | 3.13 | A | Raman and infrared | 14.0 | Br 91% |
| 90 | 105.9 | 3.17 | A | Raman and infrared | 23.8 | Br 87% |
| 91 | 107.0 | 3.21 | A | Raman and infrared | 22.5 | Br 91% |
| 92 | 108.6 | 3.25 | A | Raman and infrared | 28.5 | Br 82% |
| 93 | 110.3 | 3.31 | A | Raman and infrared | 21.3 | Br 84% |
| 94 | 111.2 | 3.34 | A | Raman and infrared | 25.3 | Br 86% |
| 95 | 111.7 | 3.35 | A | Raman and infrared | 21.6 | Br 87% |
| 96 | 112.3 | 3.37 | A | Raman and infrared | 26.5 | Br 86% |
| 97 | 113.9 | 3.42 | A | Raman and infrared | 15.7 | Br 88% |
| 98 | 114.2 | 3.42 | A | Raman and infrared | 25.0 | Br 87% |
| 99 | 115.0 | 3.45 | A | Raman and infrared | 21.3 | Br 88% |
| 100 | 116.2 | 3.48 | A | Raman and infrared | 23.0 | Br 91% |
| 101 | 117.0 | 3.51 | A | Raman and infrared | 25.0 | Br 86% |
| 102 | 117.7 | 3.53 | A | Raman and infrared | 23.0 | Br 86% |
| 103 | 118.9 | 3.57 | A | Raman and infrared | 11.5 | Br 96% |
| 104 | 121.2 | 3.63 | A | Raman and infrared | 19.7 | Br 87% |
| 105 | 122.4 | 3.67 | A | Raman and infrared | 30.6 | Br 85% |
| 106 | 123.3 | 3.70 | A | Raman and infrared | 16.2 | Br 94% |
| 107 | 123.8 | 3.71 | A | Raman and infrared | 27.2 | Br 87% |
| 108 | 124.6 | 3.73 | A | Raman and infrared | 7.0 | Br 96% |
| 109 | 125.4 | 3.76 | A | Raman and infrared | 22.0 | Br 89% |
| 110 | 125.6 | 3.76 | A | Raman and infrared | 27.2 | Br 84% |
| 111 | 126.9 | 3.81 | A | Raman and infrared | 20.0 | Br 85% |
| 112 | 127.6 | 3.83 | A | Raman and infrared | 24.2 | Br 87% |
| 113 | 128.0 | 3.84 | A | Raman and infrared | 9.4 | Br 99% |
| 114 | 128.6 | 3.85 | A | Raman and infrared | 23.9 | Br 82% |
| 115 | 129.9 | 3.89 | A | Raman and infrared | 22.4 | Br 88% |
| 116 | 131.0 | 3.93 | A | Raman and infrared | 7.9 | Br 96%; stretches Ho–Br |
| 117 | 131.3 | 3.94 | A | Raman and infrared | 26.0 | Br 94% |
| 118 | 132.1 | 3.96 | A | Raman and infrared | 30.0 | Br 92% |
| 119 | 133.6 | 4.00 | A | Raman and infrared | 24.9 | Br 93% |
| 120 | 134.3 | 4.02 | A | Raman and infrared | 21.6 | Br 96% |
| 121 | 135.1 | 4.05 | A | Raman and infrared | 22.1 | Br 84% |
| 122 | 135.9 | 4.07 | A | Raman and infrared | 18.2 | Br 92% |
| 123 | 136.0 | 4.08 | A | Raman and infrared | 10.0 | Br 93%; stretches Ho–Br |
| 124 | 136.9 | 4.10 | A | Raman and infrared | 22.3 | Br 87% |
| 125 | 139.6 | 4.19 | A | Raman and infrared | 18.7 | Br 94% |
| 126 | 141.6 | 4.25 | A | Raman and infrared | 30.5 | Br 76%; stretches Ho–Br |
| 127 | 141.8 | 4.25 | A | Raman and infrared | 31.0 | Br 84% |
| 128 | 143.3 | 4.29 | A | Raman and infrared | 21.2 | Br 76% |
| 129 | 143.5 | 4.30 | A | Raman and infrared | 23.3 | Br 74% |
| 130 | 144.4 | 4.33 | A | Raman and infrared | 23.5 | Br 79% |
| 131 | 144.7 | 4.34 | A | Raman and infrared | 16.7 | Br 73% |
| 132 | 145.3 | 4.36 | A | Raman and infrared | 26.0 | Br 78% |
| 133 | 146.4 | 4.39 | A | Raman and infrared | 27.9 | Br 72% |
| 134 | 147.3 | 4.42 | A | Raman and infrared | 12.2 | Br 73%, Ho 23%; stretches Ho–Br |
| 135 | 148.9 | 4.46 | A | Raman and infrared | 28.8 | Br 78% |
| 136 | 149.6 | 4.48 | A | Raman and infrared | 29.8 | Br 79% |
| 137 | 150.1 | 4.50 | A | Raman and infrared | 20.8 | Br 82% |
| 138 | 150.8 | 4.52 | A | Raman and infrared | 26.4 | Br 82% |
| 139 | 151.8 | 4.55 | A | Raman and infrared | 35.5 | Br 83% |
| 140 | 154.2 | 4.62 | A | Raman and infrared | 22.4 | Br 85% |
| 141 | 154.5 | 4.63 | A | Raman and infrared | 30.7 | Br 86% |
| 142 | 156.2 | 4.68 | A | Raman and infrared | 29.5 | Br 90% |
| 143 | 156.9 | 4.70 | A | Raman and infrared | 38.0 | Br 87% |
| 144 | 157.3 | 4.72 | A | Raman and infrared | 23.0 | Br 85% |
| 145 | 160.8 | 4.82 | A | Raman and infrared | 6.9 | Br 66%, Gd 27% |
| 146 | 161.6 | 4.85 | A | Raman and infrared | 21.7 | Br 86% |
| 147 | 162.2 | 4.86 | A | Raman and infrared | 10.0 | Br 71% |
| 148 | 163.6 | 4.91 | A | Raman and infrared | 12.0 | Br 63%, Ho 31%; stretches Ho–Br |
| 149 | 165.9 | 4.97 | A | Raman and infrared | 23.4 | Br 69%, Ho 18%; stretches Ho–Br |
| 150 | 167.7 | 5.03 | A | Raman and infrared | 19.8 | Br 63%, Gd 22% |
| 151 | 169.1 | 5.07 | A | Raman and infrared | 20.4 | Br 65%, Gd 17% |
| 152 | 169.2 | 5.07 | A | Raman and infrared | 21.4 | Br 59%, Gd 22% |
| 153 | 170.3 | 5.11 | A | Raman and infrared | 14.1 | Br 58%, Gd 22% |
| 154 | 171.5 | 5.14 | A | Raman and infrared | 17.1 | Br 59%, Ho 22%; stretches Ho–Br |
| 155 | 172.9 | 5.18 | A | Raman and infrared | 16.9 | Br 58%, Gd 22% |
| 156 | 174.7 | 5.24 | A | Raman and infrared | 22.5 | Br 59%, Ho 19%; stretches Ho–Br |
| 157 | 177.0 | 5.31 | A | Raman and infrared | 23.2 | Br 76%; stretches Ho–Br |
| 158 | 177.3 | 5.32 | A | Raman and infrared | 9.1 | Br 79% |
| 159 | 179.5 | 5.38 | A | Raman and infrared | 16.6 | Br 78%, Ho 16%; stretches Ho–Br |
| 160 | 179.9 | 5.39 | A | Raman and infrared | 19.8 | Br 71%, Ho 16%; stretches Ho–Br |
| 161 | 180.5 | 5.41 | A | Raman and infrared | 18.9 | Br 86%; stretches Ho–Br |
| 162 | 184.5 | 5.53 | A | Raman and infrared | 15.5 | Br 85%; stretches Ho–Br |
| 163 | 188.3 | 5.64 | A | Raman and infrared | 14.9 | Br 60%, Ho 29%; stretches Ho–Br |
| 164 | 191.7 | 5.75 | A | Raman and infrared | 14.1 | Br 51%, Sc 32%; stretches Sc–Br |
| 165 | 193.3 | 5.80 | A | Raman and infrared | 13.8 | Br 69%, Ho 18%; stretches Ho–Br |
| 166 | 196.3 | 5.89 | A | Raman and infrared | 13.5 | Br 57%, Sc 22%; stretches Sc–Br |
| 167 | 218.6 | 6.55 | A | Raman and infrared | 8.5 | Sc 52%, Br 31%; stretches Sc–Br |
| 168 | 226.8 | 6.80 | A | Raman and infrared | 3.5 | Sc 75%, Br 25%; stretches Sc–Br |
| 169 | 236.4 | 7.09 | A | Raman and infrared | 5.0 | Sc 74%, Br 22%; stretches Sc–Br |
| 170 | 238.2 | 7.14 | A | Raman and infrared | 4.9 | Sc 73%, Br 23%; stretches Sc–Br |
| 171 | 239.3 | 7.17 | A | Raman and infrared | 5.5 | Sc 74%, Br 21%; stretches Sc–Br |
| 172 | 246.8 | 7.40 | A | Raman and infrared | 2.9 | Sc 73%, Br 22%; stretches Sc–Br |
| 173 | 253.3 | 7.59 | A | Raman and infrared | 4.7 | Sc 76%, Br 22%; stretches Sc–Br |
| 174 | 260.0 | 7.80 | A | Raman and infrared | 3.2 | Sc 78%, Br 19%; stretches Sc–Br |
| 175 | 267.3 | 8.01 | A | Raman and infrared | 5.6 | Sc 77%, Br 20%; stretches Sc–Br |
| 176 | 269.4 | 8.08 | A | Raman and infrared | 5.3 | Sc 78%, Br 20%; stretches Sc–Br |
| 177 | 274.9 | 8.24 | A | Raman and infrared | 3.4 | Sc 85%; stretches Sc–Br |

The eigenvectors of the lowest and highest modes follow, weighted by mass and of unit length, with one partner of any degenerate set:

| Atom | 21 cm⁻¹ (A) | 26 cm⁻¹ (A) | 27 cm⁻¹ (A) | 269 cm⁻¹ (A) | 275 cm⁻¹ (A) |
| --- | --- | --- | --- | --- | --- |
| Br1 | -0.035 0.005 -0.053 | 0.079 0.011 0.015 | 0.024 0.036 0.021 | -0.038 0.010 0.054 | 0.002 -0.030 0.017 |
| Br2 | 0.114 -0.058 -0.061 | -0.105 0.135 -0.014 | -0.063 -0.027 0.032 | 0.106 0.055 0.048 | 0.059 0.031 0.021 |
| Br3 | -0.022 -0.003 -0.047 | 0.123 -0.033 0.021 | -0.100 -0.025 -0.012 | 0.004 0.008 -0.029 | 0.000 -0.005 -0.001 |
| Br4 | 0.148 -0.050 -0.074 | 0.152 -0.004 0.027 | -0.009 -0.148 -0.024 | 0.008 0.015 -0.002 | -0.009 -0.025 -0.002 |
| Br5 | -0.097 0.027 0.034 | 0.085 -0.020 0.009 | -0.002 -0.091 0.004 | 0.010 -0.015 -0.013 | -0.008 -0.018 -0.001 |
| Br6 | -0.124 0.035 -0.002 | 0.087 -0.056 -0.005 | -0.090 -0.052 0.010 | 0.001 0.004 -0.021 | -0.001 -0.005 -0.005 |
| Br7 | 0.048 -0.021 0.065 | 0.058 0.036 0.041 | 0.048 -0.052 0.032 | 0.081 -0.096 0.056 | -0.115 -0.001 -0.047 |
| Br8 | 0.065 -0.026 0.048 | -0.049 0.012 -0.059 | -0.125 -0.078 -0.022 | 0.011 -0.035 -0.007 | -0.023 0.035 -0.011 |
| Br9 | 0.195 -0.051 0.046 | 0.192 -0.073 0.077 | -0.057 0.018 -0.009 | -0.044 0.014 0.103 | 0.012 -0.010 -0.017 |
| Br10 | -0.117 0.040 -0.002 | 0.124 -0.022 0.010 | 0.058 0.062 -0.003 | -0.003 -0.005 -0.023 | 0.001 -0.010 -0.004 |
| Br11 | -0.088 0.035 0.033 | 0.135 0.018 0.027 | -0.037 0.099 -0.009 | 0.002 0.007 -0.004 | -0.001 -0.006 -0.001 |
| Br12 | -0.040 0.022 -0.050 | -0.013 0.041 0.003 | -0.052 0.027 0.002 | -0.059 0.039 0.126 | 0.001 0.002 -0.019 |
| Br13 | 0.118 -0.033 -0.082 | 0.070 0.048 -0.002 | -0.060 0.069 0.044 | 0.018 0.069 0.008 | -0.108 -0.030 -0.050 |
| Br14 | -0.035 0.019 -0.048 | -0.058 -0.015 -0.012 | -0.117 0.042 -0.014 | 0.008 -0.011 -0.061 | -0.001 0.003 0.010 |
| Br15 | 0.120 -0.046 -0.058 | 0.033 -0.112 -0.021 | -0.191 -0.007 -0.012 | 0.007 0.030 -0.008 | 0.003 -0.013 0.003 |
| Br16 | -0.113 0.030 0.042 | -0.050 -0.087 -0.013 | -0.077 0.004 -0.008 | 0.000 0.032 -0.003 | 0.009 0.002 -0.008 |
| Br17 | -0.127 0.039 -0.008 | -0.106 -0.021 -0.017 | -0.071 0.069 0.015 | -0.001 0.001 -0.007 | 0.001 0.002 -0.007 |
| Br18 | 0.047 -0.021 0.042 | -0.003 -0.044 0.071 | -0.046 -0.009 -0.045 | 0.134 0.024 0.061 | 0.119 -0.095 0.053 |
| Br19 | 0.074 -0.014 0.050 | 0.085 0.083 0.032 | -0.149 0.059 -0.065 | -0.004 0.031 -0.016 | -0.003 -0.013 0.000 |
| Br20 | 0.170 -0.063 0.042 | -0.038 0.016 -0.004 | -0.202 0.070 -0.064 | -0.041 0.020 0.088 | -0.013 0.006 0.028 |
| Br21 | -0.127 0.041 -0.004 | 0.046 0.060 0.010 | -0.103 0.050 -0.004 | 0.001 0.019 -0.033 | -0.001 0.000 -0.005 |
| Br22 | -0.106 0.026 0.034 | -0.021 0.058 -0.012 | -0.134 -0.038 -0.031 | 0.010 -0.002 -0.007 | -0.003 0.001 0.002 |
| Br23 | -0.042 0.001 -0.050 | -0.153 0.022 -0.027 | 0.039 -0.023 -0.004 | -0.012 -0.010 0.071 | 0.001 0.001 -0.002 |
| Br24 | 0.121 -0.032 -0.079 | 0.049 -0.043 -0.015 | 0.099 0.046 -0.004 | 0.013 -0.080 0.022 | 0.156 -0.093 0.076 |
| Br25 | -0.018 0.004 -0.049 | -0.057 0.010 -0.002 | 0.034 0.029 0.007 | 0.049 -0.023 -0.093 | -0.006 0.011 0.002 |
| Br26 | 0.137 -0.034 -0.075 | -0.081 0.020 0.010 | -0.058 0.105 -0.003 | -0.070 -0.024 -0.043 | 0.024 0.017 0.011 |
| Br27 | -0.095 0.041 0.024 | -0.126 0.044 -0.012 | 0.063 0.081 0.019 | -0.011 0.011 0.010 | 0.001 0.004 -0.002 |
| Br28 | -0.113 0.042 -0.006 | -0.072 0.038 -0.013 | 0.097 0.042 -0.001 | 0.004 -0.007 0.007 | 0.000 0.005 -0.002 |
| Br29 | 0.066 0.004 0.063 | -0.163 -0.048 -0.045 | 0.014 0.074 -0.036 | -0.005 0.068 0.005 | -0.021 0.044 -0.016 |
| Br30 | 0.093 -0.024 0.040 | 0.110 -0.061 0.085 | 0.049 0.101 0.043 | -0.004 0.019 -0.009 | -0.005 -0.021 -0.002 |
| Br31 | 0.211 -0.055 0.056 | -0.138 0.057 -0.039 | 0.031 -0.039 0.009 | 0.035 -0.012 -0.073 | -0.009 0.004 0.021 |
| Br32 | -0.126 0.031 -0.006 | -0.126 0.001 -0.005 | -0.034 -0.059 -0.010 | 0.004 0.001 -0.002 | 0.001 0.005 -0.002 |
| Br33 | -0.089 0.023 0.037 | -0.081 -0.040 -0.005 | 0.004 -0.098 -0.010 | -0.001 -0.013 -0.002 | 0.002 0.007 0.000 |
| Br34 | -0.026 0.015 -0.050 | -0.051 -0.019 -0.010 | 0.116 -0.022 0.016 | -0.008 -0.011 0.026 | -0.017 0.027 0.068 |
| Br35 | 0.153 -0.038 -0.082 | -0.140 -0.073 -0.043 | 0.111 -0.049 -0.019 | 0.058 -0.101 0.050 | -0.031 0.078 -0.024 |
| Br36 | -0.012 0.013 -0.047 | 0.104 -0.005 0.026 | 0.070 -0.058 0.009 | 0.003 -0.001 -0.015 | 0.004 -0.006 -0.024 |
| Br37 | 0.141 -0.036 -0.070 | 0.028 0.060 0.017 | 0.122 0.021 -0.001 | 0.013 -0.040 0.003 | -0.027 0.045 -0.018 |
| Br38 | -0.099 0.026 0.041 | 0.000 0.085 -0.032 | 0.141 -0.006 0.027 | -0.003 -0.026 0.001 | -0.004 0.010 0.002 |
| Br39 | -0.117 0.033 -0.009 | 0.117 0.013 -0.003 | 0.085 -0.070 0.002 | 0.000 0.002 -0.019 | 0.002 -0.002 0.003 |
| Br40 | 0.079 -0.040 0.054 | -0.082 0.143 -0.027 | 0.103 0.029 0.064 | -0.015 -0.056 0.011 | 0.088 0.052 0.030 |
| Br41 | 0.074 -0.026 0.065 | -0.012 -0.066 0.003 | 0.069 -0.093 0.039 | -0.061 -0.025 -0.033 | 0.023 0.020 0.005 |
| Br42 | 0.210 -0.083 0.052 | 0.076 -0.007 0.029 | 0.230 -0.057 0.078 | 0.000 -0.002 0.001 | 0.005 0.002 -0.016 |
| Br43 | -0.115 0.036 -0.009 | -0.044 -0.056 0.002 | 0.133 -0.058 -0.007 | -0.002 -0.015 0.001 | 0.001 0.005 -0.007 |
| Br44 | -0.090 0.029 0.038 | 0.076 -0.090 0.038 | 0.104 0.035 0.006 | 0.000 0.004 -0.002 | 0.003 -0.002 -0.002 |
| Gd1 | -0.154 0.051 0.011 | 0.118 -0.028 -0.033 | -0.080 0.022 0.027 | 0.004 -0.027 0.046 | -0.004 0.031 0.025 |
| Gd2 | -0.132 0.045 0.018 | 0.230 -0.057 0.000 | 0.033 -0.006 -0.013 | 0.000 -0.012 0.025 | 0.001 0.011 0.006 |
| Gd3 | -0.145 0.046 0.010 | -0.156 0.016 0.012 | -0.071 0.000 -0.023 | -0.003 0.028 0.014 | 0.000 -0.015 -0.001 |
| Gd4 | 0.172 -0.056 0.026 | -0.364 0.105 -0.113 | 0.088 0.011 0.013 | -0.016 0.019 -0.071 | 0.008 0.041 -0.004 |
| Ho1 | 0.154 -0.049 0.008 | 0.252 -0.060 0.069 | -0.184 0.019 -0.040 | -0.001 -0.037 0.008 | 0.004 0.027 0.000 |
| Ho2 | 0.126 -0.040 0.007 | -0.091 0.028 -0.029 | -0.303 0.054 -0.071 | -0.010 -0.041 0.058 | 0.012 0.016 -0.012 |
| Ho3 | -0.143 0.046 0.004 | -0.165 0.029 -0.030 | 0.159 -0.025 -0.012 | 0.001 0.030 -0.022 | -0.004 -0.014 0.005 |
| Ho4 | 0.170 -0.048 0.009 | 0.131 -0.036 0.042 | 0.242 -0.088 0.061 | -0.003 -0.021 0.028 | 0.002 0.028 0.036 |
| Sc1 | 0.051 -0.017 -0.003 | -0.021 0.010 0.005 | -0.066 0.030 -0.008 | -0.124 -0.425 -0.388 | -0.129 -0.294 -0.033 |
| Sc2 | 0.061 -0.020 -0.004 | 0.070 -0.006 0.016 | -0.003 0.011 0.010 | -0.071 0.089 -0.307 | 0.106 0.673 -0.010 |
| Sc3 | 0.074 -0.022 -0.001 | -0.051 0.008 -0.004 | 0.015 -0.011 0.001 | 0.028 0.261 0.293 | -0.008 -0.195 -0.020 |
| Sc4 | 0.068 -0.021 -0.003 | 0.007 0.003 0.001 | 0.102 -0.013 0.016 | -0.049 0.381 -0.148 | -0.156 -0.453 -0.116 |
| Sn1 | -0.156 0.049 0.001 | -0.166 0.024 -0.006 | -0.086 0.033 0.020 | -0.002 -0.044 -0.004 | -0.003 -0.014 0.005 |
| Sn2 | -0.143 0.043 0.002 | 0.059 -0.013 -0.004 | -0.207 0.045 0.013 | -0.001 -0.015 0.029 | 0.002 0.007 0.004 |
| Sn3 | -0.137 0.040 -0.005 | 0.093 -0.018 0.001 | 0.173 -0.032 -0.016 | 0.008 0.040 0.026 | 0.003 0.004 -0.018 |
| Sn4 | -0.123 0.037 -0.006 | 0.008 -0.014 -0.002 | 0.169 -0.049 -0.009 | -0.006 0.006 0.000 | 0.000 -0.005 0.008 |

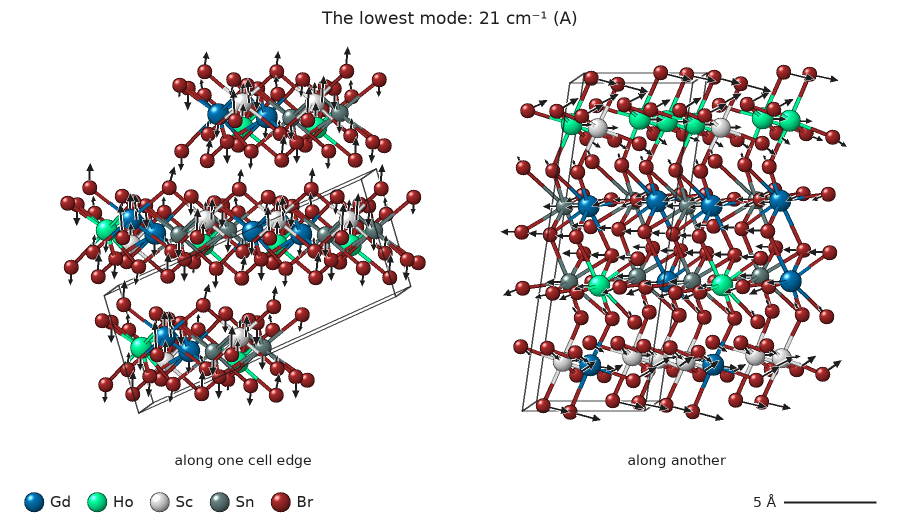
The lowest mode of ordering F1-156 (P1), at 21 cm⁻¹ (A). Its kinetic energy and motion: Br 70%. The arrows give the atoms' displacements, much enlarged and seen along two edges of the cell. Those under 15% of the largest are left out.

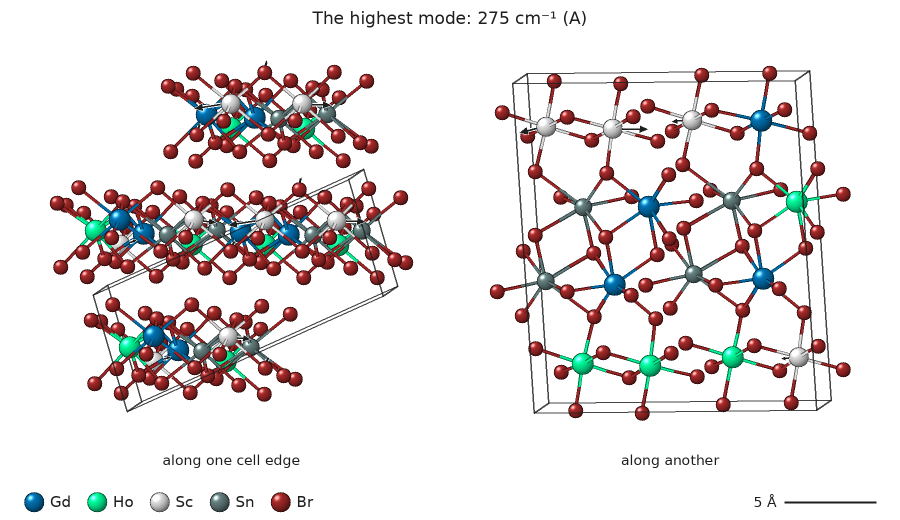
The highest mode of ordering F1-156 (P1), at 275 cm⁻¹ (A). Its kinetic energy and motion: Sc 85%; stretches Sc–Br. The arrows give the atoms' displacements, much enlarged and seen along two edges of the cell. Those under 15% of the largest are left out.

#### Convergence and error bars

To test the settings, a mode was frozen in, by 0.03 Å for the atom that moves most, in both senses. The table has its normal coordinate Q in Å √amu, and the returned forces projected on it, in eV/(Å √amu). The frequency is 521.47 times the root of (F₋ − F₊)/2Q.

| Mode | k-mesh | Cutoff (eV) | Q | F₊ | F₋ | cm⁻¹ |
| --- | --- | --- | --- | --- | --- | --- |
| 83 cm⁻¹ (A) | 4×2×2 | 500 | 1.10424 | -0.028187 | 0.028399 | 83.47 |
| 83 cm⁻¹ (A) | 7×3×3 | 500 | 1.10424 | -0.028187 | 0.028400 | 83.47 |
| 83 cm⁻¹ (A) | 4×2×2 | 650 | 1.10424 | -0.028165 | 0.028385 | 83.44 |
| 275 cm⁻¹ (A) | 4×2×2 | 500 | 0.29514 | -0.082030 | 0.082127 | 275.00 |
| 275 cm⁻¹ (A) | 7×3×3 | 500 | 0.29514 | -0.082030 | 0.082128 | 275.00 |
| 275 cm⁻¹ (A) | 4×2×2 | 650 | 0.29514 | -0.082034 | 0.082138 | 275.01 |

So the mode at 83 cm⁻¹ (A) moves by 0.00 for the finer mesh, 0.03 for the higher cutoff, 0.03 for freezing the mode in place of single atoms and 0.02 for the noise in the force constants, which add in quadrature to ±0.1 cm⁻¹.

So the mode at 275 cm⁻¹ (A) moves by 0.00 for the finer mesh, 0.01 for the higher cutoff, 0.11 for freezing the mode in place of single atoms and 0.02 for the noise in the force constants, which add in quadrature to ±0.2 cm⁻¹.

The error bars are numerical, and rounded up. They leave out the functional's own error, which is usually the larger, and all effects of temperature.

#### Against the learned potential

The search kept no frequencies for this cell, so they can't be compared.

### Ordering F1-1 (P-1)

#### The relaxed cell

A calculation with spin can converge on a state that isn't the lowest. With a U, here 3.78 eV on Gd, several fillings of a partly filled shell can each be self-consistent too. So a single point in r²SCAN+rVV10+U came before the relaxation, on a coarse k-mesh and with scf.lower_state_search set to standard. At that setting our DFT code can try other magnetic orders of the same cell and keep a lower one. It doesn't always try any, and no setting proves that a state is the lowest.

That run ended at an energy of -225851.5942 eV, with a net moment of 0.00 μB in its cell. The magnetic atoms kept the relative signs that they started with. The relaxed cell has a net moment of 0.00 μB, with opposed moments (2 Gd up, 2 Gd down). Ho can keep no 4f moment, as that shell is in the core, so its starting moment isn't counted or listed. The table has each atom that was given a starting moment or ended either run with at least 0.3 μB. These moments needn't add up to the cell's.

| Atom | Start (μB) | After the single point (μB) | Relaxed (μB) |
|---|---:|---:|---:|
| Gd1 | 7.02 | 7.02 | 7.02 |
| Gd2 | 7.02 | 7.02 | 7.02 |
| Gd3 | -7.02 | -7.02 | -7.02 |
| Gd4 | -7.02 | -7.02 | -7.02 |

Frequencies are curvatures of the energy at its minimum, and a low one moves a lot with a small error in the structure. So the cell and the atoms were relaxed again with the settings that give the forces: r²SCAN+rVV10 with a Hubbard U of 3.78 eV on Gd in our DFT code, with projector-augmented waves up to 500 eV and a mesh of 4×2×2 k-points through Γ. All the runs here are without spin–orbit coupling. Our DFT code's steps follow, between which the energy can also shift slightly as the basis follows the cell. The aim was forces under 0.004 eV/Å and stresses under 0.01 GPa.

| Step | Energy above the lowest (meV/atom) | Largest force component (eV/Å) | Pressure (GPa) |
| --- | --- | --- | --- |
| 1 | 1.036 | 0.0484 | -0.404 |
| 2 | 0.447 | 0.1150 | 0.130 |
| 3 | 0.419 | 0.2292 | 0.145 |
| 4 | 0.029 | 0.0388 | 0.020 |
| 5 | 0.008 | 0.0193 | -0.004 |
| 6 | 0.000 | 0.0030 | 0.003 |

The volume went from 31.347 to 30.585 Å³ per atom. The total energy at rest is -3764.1944 eV per atom, which compares only with runs of the same build and settings and the same U. The space group is P-1 and the point group -1. The gap on this mesh is 2.00 eV. The primitive cell that it returned, averaged over that symmetry, has these vectors, as rows in Å. They fix the Cartesian axes x, y and z of every tensor below:

```
 6.7038   0.0196  -0.0143
-1.9609  15.3101   0.0140
-2.4463  -1.3356  17.8777
```

| Atom | Fractional coordinates in the primitive cell | Moment (μB) |
| --- | --- | --- |
| Sc1 | 0.97504 0.33701 0.86153 | 0.00 |
| Sc2 | 0.73394 0.09361 0.86086 | 0.00 |
| Sc3 | 0.02572 0.66322 0.13829 | 0.00 |
| Sc4 | 0.26682 0.90662 0.13896 | 0.00 |
| Br1 | 0.84105 0.06742 0.72835 | -0.01 |
| Br2 | 0.34278 0.42727 0.90177 | 0.00 |
| Br3 | 0.42850 0.20335 0.27357 | -0.01 |
| Br4 | 0.13833 0.05544 0.09781 | 0.00 |
| Br5 | 0.32820 0.12223 0.63514 | -0.02 |
| Br6 | 0.48879 0.21719 0.46929 | -0.02 |
| Br7 | 0.36928 0.00136 0.81569 | 0.00 |
| Br8 | 0.14803 0.51369 0.18389 | 0.00 |
| Br9 | 0.62206 0.12153 0.99456 | 0.00 |
| Br10 | 0.77914 0.04384 0.53318 | -0.01 |
| Br11 | 0.93440 0.13993 0.35898 | -0.02 |
| Br12 | 0.06974 0.29706 0.72920 | -0.01 |
| Br13 | 0.09178 0.18840 0.90907 | 0.00 |
| Br14 | 0.65714 0.43315 0.27408 | -0.01 |
| Br15 | 0.39565 0.31344 0.08754 | 0.00 |
| Br16 | 0.56325 0.36049 0.64018 | -0.02 |
| Br17 | 0.72295 0.45738 0.46799 | -0.01 |
| Br18 | 0.60857 0.24374 0.81936 | 0.00 |
| Br19 | 0.90194 0.25385 0.17756 | 0.00 |
| Br20 | 0.87564 0.37740 0.99457 | 0.00 |
| Br21 | 0.01049 0.28255 0.53208 | -0.02 |
| Br22 | 0.16895 0.37761 0.36402 | -0.02 |
| Br23 | 0.34361 0.56708 0.72574 | 0.01 |
| Br24 | 0.86242 0.94479 0.90201 | 0.00 |
| Br25 | 0.93102 0.70317 0.27062 | 0.01 |
| Br26 | 0.65798 0.57296 0.09805 | 0.00 |
| Br27 | 0.83181 0.62262 0.63580 | 0.02 |
| Br28 | 0.99027 0.71768 0.46774 | 0.02 |
| Br29 | 0.85273 0.48654 0.81593 | 0.00 |
| Br30 | 0.63148 0.99887 0.18414 | 0.00 |
| Br31 | 0.12512 0.62283 0.00525 | 0.00 |
| Br32 | 0.27780 0.54284 0.53184 | 0.01 |
| Br33 | 0.43750 0.63973 0.35964 | 0.02 |
| Br34 | 0.57225 0.79687 0.72625 | 0.01 |
| Br35 | 0.60511 0.68679 0.91228 | 0.00 |
| Br36 | 0.15970 0.93280 0.27147 | 0.01 |
| Br37 | 0.90897 0.81183 0.09075 | 0.00 |
| Br38 | 0.06636 0.86030 0.64084 | 0.02 |
| Br39 | 0.22161 0.95639 0.46664 | 0.01 |
| Br40 | 0.09882 0.74637 0.82226 | 0.00 |
| Br41 | 0.39218 0.75648 0.18046 | 0.00 |
| Br42 | 0.37870 0.87870 0.00526 | 0.00 |
| Br43 | 0.51197 0.78304 0.53053 | 0.02 |
| Br44 | 0.67256 0.87800 0.36468 | 0.02 |
| Sn1 | 0.56248 0.04945 0.38687 | 0.00 |
| Sn2 | 0.93792 0.45088 0.61373 | 0.00 |
| Sn3 | 0.06284 0.54935 0.38609 | 0.00 |
| Sn4 | 0.43827 0.95078 0.61295 | 0.00 |
| Gd1 | 0.72307 0.20069 0.62138 | 7.02 |
| Gd2 | 0.77451 0.29984 0.38034 | 7.02 |
| Gd3 | 0.22625 0.70039 0.61948 | -7.02 |
| Gd4 | 0.27769 0.79954 0.37844 | -7.02 |
| Ho1 | 0.51838 0.15658 0.13417 | 0.00 |
| Ho2 | 0.77360 0.41161 0.13500 | 0.00 |
| Ho3 | 0.48238 0.84365 0.86565 | 0.00 |
| Ho4 | 0.22715 0.58862 0.86482 | 0.00 |

The PAW data set of Ho is a trivalent one, with the 4f shell in the core. That fixes the shell's number of electrons, and leaves it with no bands and no magnetic moment in this calculation. So transitions from or to 4f levels are in none of the results, and nor is any coupling of those transitions to the vibrations.

The spins are collinear and not all parallel, with 0.0 μB in the cell: opposed moments (2 Gd up, 2 Gd down); started from the lowest order of the magnetic calculations.

The U is the same as in the magnetic calculations, where it is matched to HSE06. A U belongs to its program's projectors, so this one is our DFT code's alone.

The tensors are averaged over the crystal's symmetry without its spins, which this order may break slightly.

#### Displaced cells and force constants

Each atom that symmetry doesn't relate to an earlier one was moved by 0.015 Å, in as many directions as its site's symmetry needs, and in both senses unless symmetry turns one into the other. That takes 180 cells, where there would be 360 without symmetry. Our DFT code returned these energies in eV (at zero smearing) and forces along x, y and z in eV/Å, with the shifts in Å:

```
at rest; energy -225851.664884
Sc1 -0.00078 -0.00053 0.00028
Sc2 0.00054 0.00134 -0.00035
Sc3 0.00077 0.00053 -0.00028
Sc4 -0.00054 -0.00134 0.00035
Br1 0.00050 -0.00063 -0.00079
Br2 0.00033 0.00008 0.00044
Br3 -0.00133 -0.00004 0.00150
Br4 -0.00034 0.00015 0.00008
Br5 -0.00011 -0.00096 -0.00034
Br6 -0.00232 -0.00015 0.00003
Br7 -0.00077 -0.00005 -0.00065
Br8 0.00115 -0.00032 0.00010
Br9 -0.00040 -0.00018 0.00090
Br10 0.00068 -0.00131 -0.00021
Br11 0.00084 -0.00131 0.00001
Br12 0.00063 0.00005 -0.00083
Br13 0.00036 -0.00050 0.00026
Br14 -0.00065 -0.00021 0.00033
Br15 -0.00024 -0.00045 0.00035
Br16 -0.00065 0.00175 -0.00027
Br17 -0.00080 0.00102 0.00001
Br18 -0.00023 -0.00012 -0.00010
Br19 0.00007 -0.00041 0.00020
Br20 0.00060 0.00000 -0.00093
Br21 0.00197 -0.00062 0.00032
Br22 0.00069 0.00077 -0.00021
Br23 0.00065 0.00021 -0.00033
Br24 0.00034 -0.00015 -0.00008
Br25 -0.00063 -0.00005 0.00083
Br26 -0.00033 -0.00008 -0.00044
Br27 -0.00069 -0.00077 0.00021
Br28 -0.00196 0.00062 -0.00032
Br29 -0.00115 0.00032 -0.00010
Br30 0.00077 0.00005 0.00065
Br31 -0.00060 0.00000 0.00093
Br32 0.00080 -0.00102 -0.00001
Br33 0.00066 -0.00175 0.00027
Br34 0.00133 0.00004 -0.00150
Br35 0.00024 0.00045 -0.00035
Br36 -0.00050 0.00063 0.00079
Br37 -0.00036 0.00050 -0.00026
Br38 -0.00084 0.00131 -0.00001
Br39 -0.00068 0.00131 0.00021
Br40 -0.00007 0.00041 -0.00020
Br41 0.00023 0.00012 0.00010
Br42 0.00040 0.00018 -0.00090
Br43 0.00232 0.00015 -0.00003
Br44 0.00011 0.00096 0.00034
Sn1 -0.00045 0.00066 -0.00101
Sn2 0.00093 -0.00222 0.00147
Sn3 -0.00093 0.00222 -0.00147
Sn4 0.00045 -0.00066 0.00101
Gd1 -0.00046 0.00072 0.00079
Gd2 0.00008 0.00042 -0.00086
Gd3 -0.00008 -0.00042 0.00086
Gd4 0.00046 -0.00072 -0.00079
Ho1 0.00092 0.00137 -0.00173
Ho2 -0.00087 -0.00052 0.00131
Ho3 -0.00092 -0.00137 0.00173
Ho4 0.00087 0.00052 -0.00131

Sc1 moved by 0.01500 0.00004 -0.00003; energy -225851.664104
Sc1 -0.10316 -0.00607 0.00578
Sc2 -0.01482 0.01440 -0.00776
Sc3 0.00087 -0.00039 0.00069
Sc4 -0.00024 -0.00127 0.00040
Br1 0.00277 -0.00101 -0.00217
Br2 0.03890 0.00771 0.01292
Br3 -0.00142 -0.00001 0.00194
Br4 -0.00060 0.00011 -0.00002
Br5 0.00020 -0.00130 -0.00152
Br6 -0.00218 -0.00020 0.00048
Br7 -0.00053 -0.00188 -0.00050
Br8 0.00133 0.00108 0.00080
Br9 -0.00005 -0.00067 0.00233
Br10 0.00064 -0.00100 0.00004
Br11 0.00079 -0.00128 0.00026
Br12 0.01702 -0.00204 -0.01634
Br13 0.01703 -0.01151 0.00859
Br14 -0.00113 -0.00039 0.00214
Br15 -0.00160 -0.00073 0.00048
Br16 0.00082 0.00194 -0.00075
Br17 -0.00045 0.00103 0.00115
Br18 0.03463 0.00564 0.00982
Br19 -0.00046 -0.00143 0.00114
Br20 0.00539 -0.00174 -0.01092
Br21 0.00239 -0.00114 0.00181
Br22 0.00062 0.00075 0.00005
Br23 0.00150 -0.00087 0.00122
Br24 0.00119 -0.00159 0.00037
Br25 -0.00064 0.00000 0.00093
Br26 -0.00106 0.00108 -0.00045
Br27 -0.00012 -0.00163 -0.00025
Br28 -0.00194 0.00063 -0.00013
Br29 0.01543 -0.01053 0.00699
Br30 0.00062 -0.00023 0.00077
Br31 0.00095 -0.00048 -0.00073
Br32 0.00075 -0.00117 0.00050
Br33 0.00060 -0.00173 0.00040
Br34 0.00135 -0.00028 -0.00162
Br35 0.00041 -0.00102 -0.00015
Br36 -0.00052 0.00064 0.00085
Br37 -0.00038 0.00042 -0.00037
Br38 -0.00074 0.00105 -0.00003
Br39 -0.00067 0.00123 0.00024
Br40 0.00066 -0.00160 0.00027
Br41 0.00018 0.00020 0.00009
Br42 0.00045 0.00004 -0.00101
Br43 0.00228 0.00004 0.00010
Br44 0.00010 0.00098 0.00038
Sn1 -0.00044 0.00060 -0.00137
Sn2 -0.00171 0.00122 0.00041
Sn3 -0.00094 0.00225 -0.00233
Sn4 0.00014 -0.00025 0.00118
Gd1 -0.00773 -0.00275 0.00166
Gd2 -0.00018 0.00061 -0.00256
Gd3 -0.00040 0.00040 0.00022
Gd4 0.00044 -0.00073 -0.00105
Ho1 0.00257 0.00189 -0.00245
Ho2 0.00506 -0.00229 -0.00720
Ho3 -0.00110 0.00066 0.00176
Ho4 -0.01285 0.01459 -0.00752

Sc1 moved by -0.01500 -0.00004 0.00003; energy -225851.664129
Sc1 0.10137 0.00487 -0.00526
Sc2 0.01602 -0.01181 0.00712
Sc3 0.00068 0.00146 -0.00124
Sc4 -0.00084 -0.00140 0.00030
Br1 -0.00179 -0.00023 0.00060
Br2 -0.03610 -0.00612 -0.01123
Br3 -0.00124 -0.00008 0.00105
Br4 -0.00008 0.00019 0.00019
Br5 -0.00042 -0.00061 0.00086
Br6 -0.00246 -0.00011 -0.00042
Br7 -0.00100 0.00179 -0.00080
Br8 0.00096 -0.00172 -0.00059
Br9 -0.00075 0.00031 -0.00056
Br10 0.00072 -0.00161 -0.00047
Br11 0.00089 -0.00135 -0.00024
Br12 -0.01582 0.00205 0.01427
Br13 -0.01642 0.01025 -0.00802
Br14 -0.00017 -0.00003 -0.00148
Br15 0.00110 -0.00017 0.00021
Br16 -0.00214 0.00154 0.00021
Br17 -0.00115 0.00100 -0.00114
Br18 -0.03699 -0.00718 -0.01075
Br19 0.00060 0.00060 -0.00074
Br20 -0.00420 0.00181 0.00944
Br21 0.00153 -0.00009 -0.00118
Br22 0.00075 0.00080 -0.00046
Br23 -0.00020 0.00128 -0.00185
Br24 -0.00051 0.00131 -0.00054
Br25 -0.00062 -0.00010 0.00073
Br26 0.00039 -0.00124 -0.00043
Br27 -0.00126 0.00010 0.00066
Br28 -0.00199 0.00060 -0.00051
Br29 -0.01761 0.01146 -0.00726
Br30 0.00091 0.00032 0.00053
Br31 -0.00213 0.00046 0.00257
Br32 0.00085 -0.00086 -0.00052
Br33 0.00071 -0.00176 0.00015
Br34 0.00131 0.00036 -0.00137
Br35 0.00007 0.00192 -0.00055
Br36 -0.00048 0.00063 0.00074
Br37 -0.00034 0.00058 -0.00015
Br38 -0.00094 0.00158 0.00001
Br39 -0.00070 0.00138 0.00019
Br40 -0.00079 0.00240 -0.00066
Br41 0.00027 0.00004 0.00010
Br42 0.00035 0.00032 -0.00079
Br43 0.00236 0.00027 -0.00017
Br44 0.00012 0.00093 0.00029
Sn1 -0.00046 0.00073 -0.00065
Sn2 0.00360 -0.00569 0.00255
Sn3 -0.00093 0.00219 -0.00061
Sn4 0.00076 -0.00108 0.00084
Gd1 0.00687 0.00420 -0.00011
Gd2 0.00035 0.00024 0.00084
Gd3 0.00023 -0.00125 0.00150
Gd4 0.00047 -0.00072 -0.00054
Ho1 -0.00072 0.00085 -0.00100
Ho2 -0.00677 0.00124 0.00980
Ho3 -0.00074 -0.00340 0.00171
Ho4 0.01450 -0.01345 0.00486

Sc1 moved by -0.00191 0.01488 0.00001; energy -225851.663917
Sc1 0.00719 -0.12866 -0.00607
Sc2 0.01607 0.02534 0.00490
Sc3 -0.00016 0.00372 0.00471
Sc4 -0.00042 0.00319 -0.00029
Br1 0.00041 -0.00102 -0.00602
Br2 0.01180 0.01195 0.00427
Br3 -0.00138 0.00057 0.00239
Br4 0.00030 -0.00161 0.00108
Br5 0.00013 -0.00200 -0.00128
Br6 -0.00229 0.00035 -0.00068
Br7 -0.00270 -0.00609 -0.00083
Br8 0.00120 -0.00018 -0.00063
Br9 -0.00338 -0.00022 0.00726
Br10 0.00046 -0.00163 -0.00144
Br11 0.00085 -0.00086 -0.00007
Br12 -0.00556 0.00779 0.00865
Br13 -0.02186 0.03048 -0.01476
Br14 -0.00029 0.00063 -0.00084
Br15 0.00113 0.00281 0.00026
Br16 -0.00098 0.00552 -0.00041
Br17 -0.00067 0.00158 0.00048
Br18 0.01070 0.01115 0.00289
Br19 0.00063 0.00203 -0.00020
Br20 -0.00219 0.00302 0.00403
Br21 0.00189 0.00140 -0.00040
Br22 0.00088 0.00145 -0.00028
Br23 -0.00018 -0.00233 0.00458
Br24 -0.00114 -0.00677 0.00018
Br25 -0.00063 -0.00066 -0.00041
Br26 -0.00078 -0.00014 -0.00120
Br27 -0.00192 -0.00016 0.00165
Br28 -0.00215 0.00018 0.00007
Br29 -0.02310 0.03180 -0.01298
Br30 0.00061 -0.00074 0.00105
Br31 0.00125 -0.00168 -0.00487
Br32 0.00094 -0.00100 0.00079
Br33 0.00072 -0.00223 0.00013
Br34 0.00105 -0.00176 -0.00201
Br35 -0.00142 -0.00617 -0.00044
Br36 -0.00052 -0.00008 0.00093
Br37 -0.00068 -0.00148 -0.00045
Br38 -0.00107 -0.00080 -0.00002
Br39 -0.00077 0.00073 -0.00085
Br40 -0.00134 -0.00557 0.00002
Br41 -0.00008 -0.00167 -0.00023
Br42 0.00045 -0.00083 -0.00096
Br43 0.00214 -0.00123 -0.00021
Br44 -0.00003 0.00029 0.00023
Sn1 -0.00040 0.00090 -0.00005
Sn2 0.00203 -0.00934 -0.00365
Sn3 -0.00102 0.00192 -0.00163
Sn4 0.00143 0.00360 0.00332
Gd1 0.00074 -0.00222 0.00845
Gd2 -0.00009 -0.00163 -0.00039
Gd3 0.00032 0.00479 -0.00193
Gd4 0.00081 0.00125 -0.00009
Ho1 0.00139 -0.00189 -0.00863
Ho2 -0.00412 -0.00303 0.00812
Ho3 0.00114 0.01170 0.00151
Ho4 0.01467 0.02549 0.00326

Sc1 moved by 0.00191 -0.01488 -0.00001; energy -225851.663929
Sc1 -0.00878 0.12772 0.00654
Sc2 -0.01519 -0.02291 -0.00566
Sc3 0.00170 -0.00267 -0.00525
Sc4 -0.00066 -0.00588 0.00100
Br1 0.00061 -0.00028 0.00446
Br2 -0.01092 -0.01170 -0.00334
Br3 -0.00128 -0.00066 0.00060
Br4 -0.00099 0.00192 -0.00092
Br5 -0.00035 0.00007 0.00061
Br6 -0.00234 -0.00066 0.00074
Br7 0.00118 0.00601 -0.00047
Br8 0.00109 -0.00045 0.00084
Br9 0.00260 -0.00015 -0.00548
Br10 0.00091 -0.00099 0.00102
Br11 0.00082 -0.00177 0.00009
Br12 0.00670 -0.00753 -0.01017
Br13 0.02385 -0.03434 0.01645
Br14 -0.00102 -0.00106 0.00151
Br15 -0.00163 -0.00373 0.00043
Br16 -0.00033 -0.00201 -0.00011
Br17 -0.00093 0.00045 -0.00046
Br18 -0.01140 -0.01147 -0.00315
Br19 -0.00049 -0.00286 0.00061
Br20 0.00346 -0.00315 -0.00603
Br21 0.00203 -0.00262 0.00103
Br22 0.00050 0.00010 -0.00014
Br23 0.00147 0.00274 -0.00522
Br24 0.00184 0.00647 -0.00035
Br25 -0.00063 0.00056 0.00208
Br26 0.00011 -0.00001 0.00032
Br27 0.00054 -0.00137 -0.00122
Br28 -0.00178 0.00106 -0.00071
Br29 0.01957 -0.02844 0.01172
Br30 0.00092 0.00083 0.00024
Br31 -0.00243 0.00169 0.00670
Br32 0.00065 -0.00103 -0.00080
Br33 0.00059 -0.00126 0.00042
Br34 0.00162 0.00184 -0.00097
Br35 0.00190 0.00704 -0.00026
Br36 -0.00049 0.00135 0.00065
Br37 -0.00005 0.00247 -0.00007
Br38 -0.00061 0.00343 0.00000
Br39 -0.00059 0.00188 0.00128
Br40 0.00120 0.00638 -0.00042
Br41 0.00054 0.00192 0.00042
Br42 0.00035 0.00120 -0.00085
Br43 0.00250 0.00154 0.00015
Br44 0.00026 0.00163 0.00044
Sn1 -0.00050 0.00043 -0.00197
Sn2 -0.00015 0.00483 0.00658
Sn3 -0.00085 0.00251 -0.00132
Sn4 -0.00053 -0.00492 -0.00130
Gd1 -0.00162 0.00371 -0.00682
Gd2 0.00026 0.00247 -0.00133
Gd3 -0.00048 -0.00563 0.00364
Gd4 0.00010 -0.00270 -0.00151
Ho1 0.00047 0.00465 0.00519
Ho2 0.00242 0.00197 -0.00558
Ho3 -0.00299 -0.01443 0.00196
Ho4 -0.01274 -0.02419 -0.00583

Sc1 moved by -0.00203 -0.00111 0.01482; energy -225851.663976
Sc1 0.01860 0.00427 -0.11995
Sc2 -0.00617 -0.00008 -0.01271
Sc3 0.00177 0.00552 0.00132
Sc4 -0.00040 -0.00206 0.00123
Br1 -0.00061 -0.00303 0.00415
Br2 0.00656 -0.00012 0.00766
Br3 -0.00129 0.00014 -0.00178
Br4 -0.00019 0.00160 -0.00023
Br5 -0.00016 -0.00366 -0.00020
Br6 -0.00232 -0.00025 -0.00310
Br7 -0.00028 0.00052 0.00050
Br8 0.00017 -0.00376 -0.00196
Br9 -0.00113 0.00062 0.00372
Br10 0.00071 -0.00291 -0.00256
Br11 0.00115 -0.00126 -0.00112
Br12 -0.02658 0.00663 0.03841
Br13 0.01036 -0.01097 0.01109
Br14 0.00067 0.00048 -0.00678
Br15 0.00083 0.00264 -0.00157
Br16 -0.00042 0.00269 -0.00158
Br17 -0.00135 0.00117 -0.00523
Br18 0.00551 -0.00053 0.00800
Br19 0.00079 0.00263 -0.00249
Br20 -0.01160 0.00515 0.02645
Br21 0.00143 0.00040 -0.00367
Br22 0.00098 0.00090 -0.00132
Br23 0.00038 0.00093 0.00106
Br24 0.00101 0.00055 0.00088
Br25 -0.00067 -0.00064 -0.00164
Br26 -0.00049 -0.00411 -0.00178
Br27 -0.00090 0.00238 0.00055
Br28 -0.00186 0.00063 -0.00166
Br29 0.00673 -0.00825 0.01041
Br30 0.00064 0.00129 0.00007
Br31 -0.00157 -0.00047 0.00381
Br32 0.00151 0.00043 -0.00276
Br33 0.00107 -0.00165 -0.00052
Br34 0.00125 0.00047 0.00006
Br35 0.00075 0.00107 0.00062
Br36 -0.00044 0.00066 -0.00088
Br37 -0.00036 -0.00033 -0.00035
Br38 -0.00102 0.00134 0.00002
Br39 -0.00053 0.00101 -0.00105
Br40 0.00052 0.00082 0.00084
Br41 -0.00008 -0.00057 -0.00027
Br42 -0.00018 0.00047 0.00054
Br43 0.00244 -0.00011 -0.00122
Br44 0.00020 0.00041 -0.00016
Sn1 -0.00054 0.00121 0.00272
Sn2 0.00209 -0.01299 0.01027
Sn3 -0.00109 0.00174 0.00359
Sn4 0.00039 0.00245 0.00181
Gd1 0.00860 0.01148 0.01154
Gd2 0.00063 -0.00036 0.00747
Gd3 -0.00094 -0.00244 0.00149
Gd4 0.00091 -0.00025 0.00254
Ho1 -0.00002 -0.00526 0.00165
Ho2 -0.00984 0.00419 0.02739
Ho3 -0.00105 -0.00277 -0.00155
Ho4 -0.00460 -0.00002 -0.01175

Sc1 moved by 0.00203 0.00111 -0.01482; energy -225851.663961
Sc1 -0.02032 -0.00518 0.12100
Sc2 0.00727 0.00288 0.01201
Sc3 -0.00022 -0.00443 -0.00189
Sc4 -0.00068 -0.00062 -0.00055
Br1 0.00165 0.00179 -0.00578
Br2 -0.00615 0.00018 -0.00693
Br3 -0.00137 -0.00022 0.00478
Br4 -0.00049 -0.00130 0.00041
Br5 -0.00007 0.00176 -0.00048
Br6 -0.00231 -0.00006 0.00318
Br7 -0.00126 -0.00063 -0.00181
Br8 0.00212 0.00308 0.00215
Br9 0.00032 -0.00098 -0.00188
Br10 0.00065 0.00030 0.00213
Br11 0.00053 -0.00137 0.00114
Br12 0.02958 -0.00733 -0.04362
Br13 -0.00958 0.00985 -0.01070
Br14 -0.00197 -0.00090 0.00745
Br15 -0.00131 -0.00353 0.00226
Br16 -0.00088 0.00080 0.00105
Br17 -0.00024 0.00086 0.00526
Br18 -0.00572 0.00040 -0.00804
Br19 -0.00064 -0.00343 0.00287
Br20 0.01129 -0.00449 -0.02525
Br21 0.00249 -0.00164 0.00429
Br22 0.00040 0.00065 0.00091
Br23 0.00092 -0.00051 -0.00175
Br24 -0.00032 -0.00087 -0.00104
Br25 -0.00059 0.00054 0.00331
Br26 -0.00017 0.00393 0.00089
Br27 -0.00048 -0.00394 -0.00015
Br28 -0.00207 0.00060 0.00101
Br29 -0.00904 0.00899 -0.01051
Br30 0.00089 -0.00119 0.00124
Br31 0.00036 0.00047 -0.00190
Br32 0.00007 -0.00247 0.00274
Br33 0.00024 -0.00185 0.00106
Br34 0.00141 -0.00038 -0.00307
Br35 -0.00025 -0.00015 -0.00131
Br36 -0.00057 0.00061 0.00247
Br37 -0.00036 0.00132 -0.00015
Br38 -0.00065 0.00129 -0.00005
Br39 -0.00084 0.00160 0.00148
Br40 -0.00066 0.00002 -0.00124
Br41 0.00054 0.00081 0.00047
Br42 0.00097 -0.00010 -0.00232
Br43 0.00219 0.00042 0.00115
Br44 0.00002 0.00151 0.00083
Sn1 -0.00037 0.00011 -0.00474
Sn2 -0.00022 0.00863 -0.00736
Sn3 -0.00077 0.00271 -0.00653
Sn4 0.00050 -0.00379 0.00023
Gd1 -0.00958 -0.01011 -0.01002
Gd2 -0.00046 0.00121 -0.00919
Gd3 0.00078 0.00160 0.00026
Gd4 0.00000 -0.00119 -0.00413
Ho1 0.00186 0.00795 -0.00514
Ho2 0.00803 -0.00518 -0.02460
Ho3 -0.00080 0.00003 0.00501
Ho4 0.00631 0.00094 0.00912

Sc2 moved by 0.01500 0.00004 -0.00003; energy -225851.664109
Sc1 -0.01624 0.01335 -0.00760
Sc2 -0.10384 -0.00498 0.00376
Sc3 0.00107 0.00071 -0.00009
Sc4 0.00116 -0.00044 -0.00053
Br1 0.01605 -0.00515 -0.01767
Br2 0.00037 -0.00185 0.00058
Br3 -0.00159 0.00037 0.00349
Br4 -0.00148 -0.00028 0.00028
Br5 0.00137 -0.00076 -0.00064
Br6 -0.00212 -0.00021 0.00083
Br7 0.03354 0.00634 0.01167
Br8 0.00108 -0.00029 0.00005
Br9 0.00450 -0.00069 -0.00820
Br10 0.00158 -0.00069 0.00160
Br11 0.00073 -0.00144 0.00028
Br12 0.00213 -0.00099 0.00049
Br13 0.03690 0.00773 0.01560
Br14 -0.00067 -0.00010 0.00032
Br15 -0.00136 0.00096 0.00016
Br16 -0.00005 0.00150 -0.00090
Br17 -0.00070 0.00101 0.00041
Br18 0.01787 -0.01208 0.00640
Br19 0.00034 0.00121 0.00114
Br20 0.00246 -0.00084 -0.00270
Br21 0.00183 -0.00101 0.00095
Br22 0.00066 0.00082 -0.00003
Br23 0.00066 -0.00006 -0.00019
Br24 0.01880 -0.01305 0.00747
Br25 -0.00066 -0.00008 0.00084
Br26 -0.00037 -0.00018 -0.00056
Br27 -0.00060 -0.00127 0.00016
Br28 -0.00193 0.00056 -0.00037
Br29 -0.00032 -0.00132 0.00031
Br30 0.00022 -0.00101 0.00150
Br31 -0.00051 -0.00016 0.00072
Br32 0.00073 -0.00115 0.00015
Br33 0.00062 -0.00179 0.00032
Br34 0.00250 -0.00091 -0.00245
Br35 0.00092 -0.00146 0.00012
Br36 -0.00062 0.00059 0.00137
Br37 -0.00075 0.00038 -0.00039
Br38 0.00004 0.00148 -0.00102
Br39 -0.00059 0.00132 0.00079
Br40 0.00013 -0.00079 -0.00003
Br41 0.00005 -0.00028 0.00026
Br42 0.00036 -0.00039 0.00046
Br43 0.00226 0.00023 -0.00008
Br44 0.00012 0.00107 0.00051
Sn1 -0.00077 0.00086 -0.00270
Sn2 0.00044 -0.00119 0.00084
Sn3 -0.00089 0.00227 -0.00171
Sn4 -0.00390 -0.00302 0.00280
Gd1 -0.00444 0.00601 -0.00196
Gd2 -0.00006 0.00029 -0.00204
Gd3 0.00000 0.00034 0.00117
Gd4 0.00045 -0.00079 -0.00116
Ho1 0.00701 -0.00121 -0.01094
Ho2 -0.00078 -0.00157 0.00259
Ho3 -0.01449 0.01155 -0.00519
Ho4 0.00079 0.00251 -0.00124

Sc2 moved by -0.01500 -0.00004 0.00003; energy -225851.664092
Sc1 0.01461 -0.01434 0.00811
Sc2 0.10495 0.00769 -0.00445
Sc3 0.00047 0.00036 -0.00047
Sc4 -0.00225 -0.00224 0.00124
Br1 -0.01504 0.00385 0.01556
Br2 0.00030 0.00202 0.00030
Br3 -0.00107 -0.00045 -0.00049
Br4 0.00078 0.00058 -0.00011
Br5 -0.00160 -0.00116 -0.00002
Br6 -0.00252 -0.00010 -0.00077
Br7 -0.03697 -0.00775 -0.01379
Br8 0.00121 -0.00036 0.00016
Br9 -0.00534 0.00037 0.01042
Br10 -0.00022 -0.00193 -0.00205
Br11 0.00094 -0.00119 -0.00026
Br12 -0.00087 0.00109 -0.00213
Br13 -0.03431 -0.00735 -0.01420
Br14 -0.00063 -0.00032 0.00033
Br15 0.00087 -0.00185 0.00053
Br16 -0.00126 0.00199 0.00035
Br17 -0.00089 0.00103 -0.00039
Br18 -0.01825 0.01216 -0.00667
Br19 -0.00020 -0.00202 -0.00074
Br20 -0.00125 0.00082 0.00081
Br21 0.00211 -0.00022 -0.00031
Br22 0.00072 0.00072 -0.00038
Br23 0.00064 0.00048 -0.00046
Br24 -0.01819 0.01236 -0.00753
Br25 -0.00059 -0.00002 0.00082
Br26 -0.00030 0.00001 -0.00032
Br27 -0.00078 -0.00027 0.00026
Br28 -0.00200 0.00068 -0.00028
Br29 -0.00196 0.00196 -0.00051
Br30 0.00131 0.00109 -0.00020
Br31 -0.00068 0.00016 0.00115
Br32 0.00086 -0.00088 -0.00017
Br33 0.00069 -0.00171 0.00022
Br34 0.00015 0.00101 -0.00053
Br35 -0.00044 0.00238 -0.00082
Br36 -0.00039 0.00068 0.00022
Br37 0.00003 0.00061 -0.00012
Br38 -0.00171 0.00115 0.00100
Br39 -0.00078 0.00129 -0.00037
Br40 -0.00027 0.00162 -0.00038
Br41 0.00040 0.00051 -0.00006
Br42 0.00044 0.00076 -0.00228
Br43 0.00237 0.00008 0.00001
Br44 0.00011 0.00084 0.00016
Sn1 -0.00012 0.00047 0.00068
Sn2 0.00143 -0.00325 0.00210
Sn3 -0.00097 0.00217 -0.00123
Sn4 0.00483 0.00171 -0.00080
Gd1 0.00354 -0.00459 0.00357
Gd2 0.00022 0.00055 0.00032
Gd3 -0.00017 -0.00119 0.00055
Gd4 0.00046 -0.00065 -0.00043
Ho1 -0.00515 0.00394 0.00746
Ho2 -0.00096 0.00052 0.00004
Ho3 0.01274 -0.01439 0.00871
Ho4 0.00094 -0.00147 -0.00138

Sc2 moved by -0.00191 0.01488 0.00001; energy -225851.663924
Sc1 0.01422 0.02362 0.00350
Sc2 0.00787 -0.12929 -0.00231
Sc3 0.00079 0.00506 -0.00067
Sc4 0.00013 -0.00346 -0.00587
Br1 -0.00499 0.00877 0.00388
Br2 -0.00131 -0.00631 0.00036
Br3 -0.00108 0.00048 0.00078
Br4 0.00074 0.00270 0.00017
Br5 0.00021 0.00248 0.00015
Br6 -0.00231 0.00043 0.00033
Br7 0.01004 0.01157 0.00306
Br8 0.00087 -0.00210 -0.00019
Br9 -0.00282 0.00224 0.00496
Br10 0.00080 -0.00012 -0.00084
Br11 0.00102 -0.00048 -0.00004
Br12 -0.00066 0.00046 0.00465
Br13 0.01317 0.01226 0.00568
Br14 -0.00050 -0.00034 -0.00080
Br15 -0.00094 0.00013 -0.00059
Br16 -0.00214 0.00081 0.00178
Br17 -0.00089 0.00074 0.00091
Br18 -0.02493 0.03396 -0.01144
Br19 0.00025 0.00016 -0.00040
Br20 0.00241 -0.00176 -0.00702
Br21 0.00216 -0.00071 0.00095
Br22 0.00073 0.00027 -0.00027
Br23 0.00060 -0.00180 0.00004
Br24 -0.02328 0.03194 -0.01265
Br25 -0.00070 -0.00060 0.00102
Br26 -0.00067 -0.00192 -0.00067
Br27 -0.00088 -0.00298 0.00000
Br28 -0.00198 0.00007 -0.00088
Br29 -0.00250 -0.00599 0.00026
Br30 0.00138 0.00211 0.00060
Br31 -0.00041 -0.00105 0.00048
Br32 0.00049 -0.00224 0.00001
Br33 0.00048 -0.00254 0.00025
Br34 0.00037 -0.00212 -0.00661
Br35 -0.00111 -0.00575 -0.00019
Br36 -0.00064 0.00071 0.00169
Br37 0.00030 -0.00121 0.00073
Br38 -0.00020 0.00083 -0.00086
Br39 -0.00085 0.00160 -0.00099
Br40 -0.00160 -0.00609 -0.00058
Br41 0.00010 -0.00084 0.00058
Br42 -0.00214 0.00025 0.00533
Br43 0.00221 0.00001 -0.00082
Br44 0.00006 0.00139 0.00033
Sn1 -0.00065 -0.00120 -0.00064
Sn2 0.00203 0.00234 -0.00064
Sn3 -0.00058 0.00401 -0.00138
Sn4 0.00054 -0.00380 0.00572
Gd1 0.00149 -0.00783 -0.00605
Gd2 0.00019 -0.00033 -0.00094
Gd3 0.00125 0.00400 0.00372
Gd4 0.00035 0.00006 -0.00042
Ho1 -0.00129 -0.00212 0.00286
Ho2 -0.00178 0.00210 0.00679
Ho3 0.01389 0.02356 0.00457
Ho4 0.00268 0.01386 -0.00135

Sc2 moved by 0.00191 -0.01488 -0.00001; energy -225851.663885
Sc1 -0.01556 -0.02444 -0.00289
Sc2 -0.00695 0.13213 0.00148
Sc3 0.00076 -0.00399 0.00013
Sc4 -0.00121 0.00081 0.00660
Br1 0.00581 -0.00991 -0.00516
Br2 0.00197 0.00645 0.00051
Br3 -0.00158 -0.00056 0.00223
Br4 -0.00144 -0.00242 -0.00001
Br5 -0.00044 -0.00438 -0.00080
Br6 -0.00233 -0.00073 -0.00027
Br7 -0.01180 -0.01176 -0.00443
Br8 0.00142 0.00146 0.00039
Br9 0.00215 -0.00272 -0.00340
Br10 0.00056 -0.00249 0.00040
Br11 0.00065 -0.00215 0.00006
Br12 0.00190 -0.00035 -0.00630
Br13 -0.01214 -0.01314 -0.00507
Br14 -0.00080 -0.00008 0.00145
Br15 0.00045 -0.00101 0.00129
Br16 0.00082 0.00268 -0.00230
Br17 -0.00070 0.00129 -0.00088
Br18 0.02313 -0.03139 0.01026
Br19 -0.00011 -0.00096 0.00080
Br20 -0.00122 0.00176 0.00513
Br21 0.00178 -0.00051 -0.00030
Br22 0.00065 0.00128 -0.00014
Br23 0.00070 0.00222 -0.00069
Br24 0.02539 -0.03519 0.01353
Br25 -0.00056 0.00049 0.00063
Br26 0.00000 0.00176 -0.00021
Br27 -0.00050 0.00143 0.00042
Br28 -0.00195 0.00116 0.00024
Br29 0.00020 0.00663 -0.00047
Br30 0.00014 -0.00204 0.00071
Br31 -0.00078 0.00105 0.00137
Br32 0.00110 0.00021 -0.00003
Br33 0.00083 -0.00095 0.00029
Br34 0.00231 0.00221 0.00364
Br35 0.00160 0.00665 -0.00051
Br36 -0.00036 0.00056 -0.00011
Br37 -0.00103 0.00221 -0.00125
Br38 -0.00148 0.00178 0.00084
Br39 -0.00052 0.00101 0.00141
Br40 0.00147 0.00693 0.00018
Br41 0.00036 0.00108 -0.00039
Br42 0.00295 0.00011 -0.00715
Br43 0.00242 0.00029 0.00076
Br44 0.00016 0.00052 0.00034
Sn1 -0.00025 0.00253 -0.00137
Sn2 -0.00016 -0.00679 0.00357
Sn3 -0.00129 0.00043 -0.00157
Sn4 0.00038 0.00250 -0.00367
Gd1 -0.00238 0.00918 0.00762
Gd2 -0.00003 0.00116 -0.00080
Gd3 -0.00142 -0.00483 -0.00202
Gd4 0.00057 -0.00150 -0.00116
Ho1 0.00318 0.00485 -0.00641
Ho2 0.00003 -0.00317 -0.00415
Ho3 -0.01593 -0.02655 -0.00114
Ho4 -0.00095 -0.01281 -0.00127

Sc2 moved by -0.00203 -0.00111 0.01482; energy -225851.663974
Sc1 -0.00705 -0.00005 -0.01185
Sc2 0.01878 0.01059 -0.11883
Sc3 0.00078 -0.00047 0.00056
Sc4 -0.00169 -0.00765 0.00420
Br1 -0.02563 0.00826 0.03903
Br2 0.00073 0.00059 0.00143
Br3 -0.00070 -0.00107 -0.00547
Br4 0.00040 0.00357 -0.00166
Br5 -0.00021 -0.00161 -0.00166
Br6 -0.00230 0.00037 -0.00353
Br7 0.00595 -0.00024 0.00804
Br8 0.00080 -0.00097 -0.00022
Br9 -0.01231 0.00184 0.02610
Br10 -0.00058 -0.00198 -0.00545
Br11 0.00141 -0.00052 -0.00112
Br12 0.00087 0.00264 0.00315
Br13 0.00953 -0.00054 0.00899
Br14 -0.00058 -0.00055 -0.00181
Br15 0.00006 -0.00467 -0.00099
Br16 -0.00075 0.00417 -0.00017
Br17 -0.00075 0.00114 -0.00141
Br18 0.00790 -0.00824 0.00947
Br19 -0.00082 -0.00385 -0.00224
Br20 -0.00045 -0.00001 0.00286
Br21 0.00272 0.00091 -0.00180
Br22 0.00092 0.00040 -0.00100
Br23 0.00044 0.00016 0.00094
Br24 0.00859 -0.00944 0.00895
Br25 -0.00063 -0.00013 -0.00082
Br26 -0.00037 -0.00079 -0.00048
Br27 -0.00088 -0.00064 0.00029
Br28 -0.00191 0.00016 -0.00149
Br29 -0.00054 0.00082 0.00098
Br30 0.00135 0.00307 -0.00170
Br31 -0.00114 0.00034 0.00233
Br32 0.00084 -0.00117 -0.00143
Br33 0.00083 -0.00205 -0.00034
Br34 0.00115 -0.00002 0.00111
Br35 0.00080 0.00087 0.00053
Br36 -0.00015 0.00131 -0.00297
Br37 -0.00013 0.00191 -0.00067
Br38 -0.00151 -0.00153 0.00038
Br39 -0.00096 0.00084 -0.00436
Br40 0.00026 0.00117 0.00090
Br41 0.00018 0.00141 -0.00053
Br42 0.00000 0.00129 0.00097
Br43 0.00248 -0.00177 -0.00166
Br44 0.00017 0.00060 -0.00054
Sn1 -0.00021 -0.00047 0.00632
Sn2 0.00034 -0.00465 0.00265
Sn3 -0.00089 0.00294 0.00113
Sn4 0.00573 0.00771 0.00818
Gd1 0.00193 -0.01368 0.01334
Gd2 0.00058 0.00008 0.00512
Gd3 -0.00060 0.00226 0.00068
Gd4 0.00069 -0.00003 0.00387
Ho1 -0.00823 0.00626 0.02425
Ho2 0.00031 0.00464 0.00234
Ho3 -0.00636 -0.00252 -0.00858
Ho4 0.00078 -0.00099 -0.00430

Sc2 moved by 0.00203 0.00111 -0.01482; energy -225851.663985
Sc1 0.00547 -0.00114 0.01243
Sc2 -0.01802 -0.00790 0.11885
Sc3 0.00077 0.00153 -0.00114
Sc4 0.00060 0.00493 -0.00352
Br1 0.02854 -0.00996 -0.04430
Br2 -0.00005 -0.00041 -0.00054
Br3 -0.00196 0.00098 0.00848
Br4 -0.00109 -0.00326 0.00182
Br5 -0.00001 -0.00030 0.00099
Br6 -0.00233 -0.00068 0.00361
Br7 -0.00727 0.00024 -0.00917
Br8 0.00149 0.00032 0.00043
Br9 0.00998 -0.00183 -0.02132
Br10 0.00194 -0.00062 0.00501
Br11 0.00027 -0.00211 0.00114
Br12 0.00039 -0.00256 -0.00487
Br13 -0.00898 -0.00055 -0.00868
Br14 -0.00072 0.00012 0.00247
Br15 -0.00054 0.00375 0.00168
Br16 -0.00056 -0.00069 -0.00039
Br17 -0.00084 0.00089 0.00142
Br18 -0.00834 0.00801 -0.00955
Br19 0.00096 0.00300 0.00262
Br20 0.00162 0.00001 -0.00468
Br21 0.00121 -0.00216 0.00244
Br22 0.00046 0.00114 0.00059
Br23 0.00086 0.00027 -0.00160
Br24 -0.00792 0.00914 -0.00924
Br25 -0.00063 0.00003 0.00249
Br26 -0.00030 0.00063 -0.00040
Br27 -0.00050 -0.00091 0.00012
Br28 -0.00202 0.00107 0.00084
Br29 -0.00175 -0.00016 -0.00119
Br30 0.00019 -0.00296 0.00299
Br31 -0.00006 -0.00033 -0.00045
Br32 0.00075 -0.00086 0.00140
Br33 0.00048 -0.00144 0.00089
Br34 0.00152 0.00009 -0.00414
Br35 -0.00031 0.00001 -0.00122
Br36 -0.00085 -0.00004 0.00455
Br37 -0.00059 -0.00091 0.00016
Br38 -0.00016 0.00418 -0.00040
Br39 -0.00040 0.00178 0.00479
Br40 -0.00040 -0.00037 -0.00130
Br41 0.00028 -0.00117 0.00073
Br42 0.00078 -0.00092 -0.00272
Br43 0.00215 0.00209 0.00160
Br44 0.00005 0.00132 0.00121
Sn1 -0.00069 0.00180 -0.00834
Sn2 0.00152 0.00022 0.00031
Sn3 -0.00098 0.00151 -0.00407
Sn4 -0.00486 -0.00910 -0.00618
Gd1 -0.00286 0.01523 -0.01182
Gd2 -0.00042 0.00077 -0.00684
Gd3 0.00044 -0.00312 0.00107
Gd4 0.00023 -0.00142 -0.00546
Ho1 0.00999 -0.00349 -0.02753
Ho2 -0.00204 -0.00565 0.00027
Ho3 0.00455 -0.00010 0.01201
Ho4 0.00096 0.00203 0.00167

Br1 moved by 0.01500 0.00004 -0.00003; energy -225851.664552
Sc1 0.00150 -0.00033 -0.00055
Sc2 0.01611 -0.00207 -0.02563
Sc3 0.00075 0.00051 -0.00021
Sc4 -0.00065 -0.00149 0.00068
Br1 -0.04470 0.00762 0.01832
Br2 0.00039 0.00002 0.00056
Br3 -0.00128 0.00001 0.00103
Br4 -0.00028 0.00025 0.00000
Br5 0.00716 -0.00119 0.00175
Br6 -0.00226 0.00001 -0.00003
Br7 0.00658 0.00312 -0.00318
Br8 0.00114 -0.00035 0.00007
Br9 0.00128 -0.00055 -0.00175
Br10 -0.00045 -0.00126 -0.00325
Br11 0.00088 -0.00119 -0.00010
Br12 0.00065 0.00434 0.00028
Br13 -0.00036 0.00113 0.00321
Br14 -0.00064 -0.00020 0.00021
Br15 -0.00018 -0.00059 0.00030
Br16 -0.00078 0.00187 -0.00011
Br17 -0.00083 0.00100 -0.00016
Br18 0.00147 -0.00563 -0.00345
Br19 0.00003 -0.00052 0.00009
Br20 0.00041 0.00000 -0.00097
Br21 0.00177 -0.00067 0.00035
Br22 0.00070 0.00078 -0.00023
Br23 0.00059 0.00019 -0.00022
Br24 -0.00051 0.00012 0.00053
Br25 -0.00061 -0.00005 0.00076
Br26 -0.00034 -0.00009 -0.00045
Br27 -0.00073 -0.00064 0.00024
Br28 -0.00195 0.00064 -0.00040
Br29 -0.00128 0.00040 0.00004
Br30 0.00076 0.00015 0.00052
Br31 -0.00060 0.00001 0.00096
Br32 0.00084 -0.00099 -0.00012
Br33 0.00066 -0.00168 0.00028
Br34 0.00115 -0.00010 -0.00123
Br35 0.00023 0.00058 -0.00032
Br36 -0.00058 0.00055 0.00066
Br37 -0.00035 0.00053 -0.00028
Br38 0.00059 0.00111 -0.00054
Br39 -0.00035 0.00125 0.00151
Br40 -0.00009 0.00057 -0.00013
Br41 0.00023 0.00017 0.00005
Br42 0.00039 0.00028 -0.00109
Br43 0.00224 0.00073 0.00021
Br44 0.00007 0.00079 0.00027
Sn1 0.00028 0.00063 0.00011
Sn2 0.00117 -0.00252 0.00185
Sn3 -0.00096 0.00217 -0.00134
Sn4 0.00414 0.00063 0.00332
Gd1 0.00542 -0.00833 0.00717
Gd2 0.00010 0.00032 -0.00070
Gd3 -0.00008 -0.00034 0.00105
Gd4 0.00060 -0.00087 -0.00092
Ho1 0.00050 0.00162 -0.00048
Ho2 -0.00090 -0.00038 0.00148
Ho3 0.00007 -0.00251 0.00152
Ho4 0.00088 0.00045 -0.00155

Br1 moved by -0.01500 -0.00004 0.00003; energy -225851.664537
Sc1 -0.00305 -0.00073 0.00112
Sc2 -0.01493 0.00476 0.02554
Sc3 0.00080 0.00056 -0.00034
Sc4 -0.00043 -0.00118 0.00001
Br1 0.04576 -0.00889 -0.02037
Br2 0.00028 0.00014 0.00032
Br3 -0.00139 -0.00009 0.00196
Br4 -0.00041 0.00005 0.00017
Br5 -0.00741 -0.00064 -0.00257
Br6 -0.00237 -0.00032 0.00011
Br7 -0.00819 -0.00333 0.00204
Br8 0.00115 -0.00030 0.00013
Br9 -0.00207 0.00018 0.00351
Br10 0.00180 -0.00135 0.00288
Br11 0.00080 -0.00144 0.00012
Br12 0.00058 -0.00424 -0.00194
Br13 0.00107 -0.00211 -0.00270
Br14 -0.00066 -0.00022 0.00044
Br15 -0.00031 -0.00031 0.00039
Br16 -0.00053 0.00161 -0.00043
Br17 -0.00076 0.00103 0.00018
Br18 -0.00195 0.00547 0.00330
Br19 0.00011 -0.00030 0.00031
Br20 0.00078 0.00000 -0.00090
Br21 0.00216 -0.00057 0.00030
Br22 0.00068 0.00076 -0.00018
Br23 0.00071 0.00023 -0.00044
Br24 0.00119 -0.00040 -0.00071
Br25 -0.00064 -0.00005 0.00090
Br26 -0.00033 -0.00007 -0.00043
Br27 -0.00065 -0.00091 0.00017
Br28 -0.00198 0.00059 -0.00025
Br29 -0.00101 0.00025 -0.00025
Br30 0.00077 -0.00005 0.00079
Br31 -0.00059 -0.00001 0.00090
Br32 0.00075 -0.00104 0.00010
Br33 0.00065 -0.00181 0.00026
Br34 0.00151 0.00019 -0.00177
Br35 0.00026 0.00032 -0.00037
Br36 -0.00043 0.00072 0.00093
Br37 -0.00038 0.00046 -0.00023
Br38 -0.00224 0.00150 0.00051
Br39 -0.00102 0.00137 -0.00109
Br40 -0.00005 0.00025 -0.00027
Br41 0.00022 0.00006 0.00015
Br42 0.00040 0.00008 -0.00070
Br43 0.00239 -0.00042 -0.00027
Br44 0.00016 0.00113 0.00040
Sn1 -0.00118 0.00069 -0.00213
Sn2 0.00070 -0.00191 0.00109
Sn3 -0.00091 0.00228 -0.00160
Sn4 -0.00334 -0.00207 -0.00143
Gd1 -0.00623 0.00982 -0.00566
Gd2 0.00007 0.00053 -0.00103
Gd3 -0.00009 -0.00049 0.00067
Gd4 0.00031 -0.00058 -0.00067
Ho1 0.00135 0.00112 -0.00298
Ho2 -0.00084 -0.00067 0.00115
Ho3 -0.00192 -0.00022 0.00195
Ho4 0.00085 0.00060 -0.00108

Br1 moved by -0.00191 0.01488 0.00001; energy -225851.664530
Sc1 -0.00146 -0.00094 -0.00212
Sc2 -0.00587 0.01043 0.01203
Sc3 0.00079 -0.00018 -0.00031
Sc4 -0.00057 -0.00126 0.00099
Br1 0.01467 -0.04508 -0.00249
Br2 0.00045 0.00082 0.00065
Br3 -0.00132 -0.00028 0.00111
Br4 -0.00046 -0.00012 0.00001
Br5 -0.00313 -0.00268 -0.00185
Br6 -0.00276 -0.00043 -0.00233
Br7 0.00054 0.00034 -0.00259
Br8 0.00117 -0.00006 0.00012
Br9 -0.00029 -0.00002 0.00036
Br10 0.00108 -0.00295 0.00008
Br11 0.00071 -0.00176 -0.00006
Br12 0.00276 0.00898 0.00067
Br13 0.00088 -0.00078 0.00306
Br14 -0.00066 -0.00011 0.00025
Br15 -0.00020 -0.00062 0.00042
Br16 -0.00100 0.00342 -0.00002
Br17 -0.00077 0.00127 -0.00043
Br18 -0.00413 0.00489 0.00563
Br19 0.00002 -0.00058 0.00018
Br20 0.00038 0.00021 0.00001
Br21 0.00271 0.00017 -0.00048
Br22 0.00072 0.00114 -0.00030
Br23 0.00066 0.00079 -0.00042
Br24 0.00170 0.00274 -0.00510
Br25 -0.00059 0.00011 0.00085
Br26 -0.00028 0.00017 -0.00041
Br27 -0.00062 0.00027 0.00028
Br28 -0.00195 0.00094 -0.00011
Br29 -0.00104 0.00105 0.00006
Br30 0.00070 -0.00018 0.00057
Br31 -0.00066 0.00018 0.00109
Br32 0.00094 -0.00041 -0.00004
Br33 0.00072 -0.00133 0.00033
Br34 0.00180 0.00040 -0.00094
Br35 0.00037 0.00126 -0.00039
Br36 -0.00057 0.00060 0.00094
Br37 -0.00043 0.00080 -0.00038
Br38 -0.00048 0.00389 0.00021
Br39 -0.00011 0.00112 0.00299
Br40 0.00010 0.00118 -0.00022
Br41 0.00025 0.00031 0.00005
Br42 0.00075 0.00023 -0.00160
Br43 0.00212 0.00094 0.00044
Br44 0.00016 0.00058 0.00034
Sn1 -0.00020 0.00220 -0.00094
Sn2 0.00064 -0.00462 0.00208
Sn3 -0.00108 0.00131 -0.00136
Sn4 -0.00067 0.00106 -0.00062
Gd1 -0.00540 0.01813 -0.00956
Gd2 -0.00021 0.00026 0.00030
Gd3 -0.00026 -0.00254 0.00047
Gd4 0.00067 -0.00143 -0.00153
Ho1 0.00090 0.00220 -0.00135
Ho2 -0.00076 -0.00074 0.00081
Ho3 -0.00205 -0.00379 0.00208
Ho4 0.00062 -0.00146 -0.00151

Br1 moved by 0.00191 -0.01488 -0.00001; energy -225851.664556
Sc1 -0.00010 -0.00005 0.00267
Sc2 0.00704 -0.00796 -0.01289
Sc3 0.00076 0.00125 -0.00024
Sc4 -0.00051 -0.00143 -0.00027
Br1 -0.01348 0.04295 0.00174
Br2 0.00022 -0.00066 0.00024
Br3 -0.00134 0.00020 0.00187
Br4 -0.00022 0.00043 0.00015
Br5 0.00290 0.00077 0.00120
Br6 -0.00188 0.00012 0.00235
Br7 -0.00204 -0.00037 0.00129
Br8 0.00112 -0.00059 0.00008
Br9 -0.00046 -0.00035 0.00134
Br10 0.00028 0.00034 -0.00048
Br11 0.00096 -0.00087 0.00007
Br12 -0.00141 -0.00860 -0.00230
Br13 -0.00015 -0.00026 -0.00255
Br14 -0.00065 -0.00031 0.00040
Br15 -0.00029 -0.00028 0.00027
Br16 -0.00031 0.00008 -0.00052
Br17 -0.00082 0.00076 0.00045
Br18 0.00354 -0.00501 -0.00569
Br19 0.00012 -0.00024 0.00022
Br20 0.00082 -0.00022 -0.00188
Br21 0.00123 -0.00140 0.00113
Br22 0.00066 0.00041 -0.00011
Br23 0.00064 -0.00037 -0.00023
Br24 -0.00103 -0.00306 0.00505
Br25 -0.00066 -0.00021 0.00081
Br26 -0.00039 -0.00034 -0.00047
Br27 -0.00076 -0.00182 0.00013
Br28 -0.00198 0.00029 -0.00054
Br29 -0.00125 -0.00041 -0.00026
Br30 0.00083 0.00027 0.00073
Br31 -0.00053 -0.00018 0.00077
Br32 0.00065 -0.00162 0.00001
Br33 0.00059 -0.00216 0.00021
Br34 0.00084 -0.00035 -0.00205
Br35 0.00011 -0.00036 -0.00031
Br36 -0.00043 0.00067 0.00064
Br37 -0.00030 0.00020 -0.00014
Br38 -0.00117 -0.00132 -0.00025
Br39 -0.00127 0.00149 -0.00260
Br40 -0.00024 -0.00036 -0.00018
Br41 0.00021 -0.00007 0.00014
Br42 0.00005 0.00014 -0.00020
Br43 0.00252 -0.00063 -0.00051
Br44 0.00006 0.00133 0.00033
Sn1 -0.00071 -0.00087 -0.00106
Sn2 0.00122 0.00018 0.00086
Sn3 -0.00078 0.00313 -0.00158
Sn4 0.00160 -0.00239 0.00264
Gd1 0.00418 -0.01594 0.01028
Gd2 0.00037 0.00058 -0.00201
Gd3 0.00009 0.00171 0.00125
Gd4 0.00025 -0.00001 -0.00005
Ho1 0.00094 0.00054 -0.00207
Ho2 -0.00098 -0.00029 0.00183
Ho3 0.00021 0.00102 0.00138
Ho4 0.00112 0.00251 -0.00112

Br1 moved by -0.00203 -0.00111 0.01482; energy -225851.664153
Sc1 -0.00240 -0.00593 0.00499
Sc2 -0.01845 0.00374 0.04378
Sc3 0.00083 0.00074 -0.00194
Sc4 0.00004 -0.00034 -0.00336
Br1 0.02599 0.00136 -0.09464
Br2 0.00037 0.00081 0.00001
Br3 -0.00153 -0.00003 0.00450
Br4 -0.00021 -0.00057 0.00082
Br5 0.00101 -0.00092 0.00121
Br6 -0.00213 -0.00047 0.00275
Br7 -0.00676 -0.00513 0.00072
Br8 0.00134 -0.00015 0.00052
Br9 -0.00522 0.00103 0.01165
Br10 0.00322 0.00027 0.01616
Br11 0.00056 -0.00209 0.00065
Br12 0.00040 -0.00317 -0.00579
Br13 0.00347 0.00773 0.00625
Br14 -0.00074 -0.00037 0.00171
Br15 0.00006 0.00023 0.00111
Br16 0.00045 -0.00146 -0.00155
Br17 -0.00088 0.00063 0.00014
Br18 -0.00269 0.00747 0.00016
Br19 0.00033 0.00006 0.00107
Br20 0.00019 0.00061 -0.00003
Br21 0.00093 -0.00219 0.00144
Br22 0.00052 0.00048 0.00014
Br23 0.00074 0.00017 -0.00167
Br24 -0.00102 -0.00843 0.00615
Br25 -0.00064 0.00013 0.00204
Br26 -0.00024 0.00015 -0.00017
Br27 -0.00052 -0.00109 -0.00003
Br28 -0.00192 0.00090 -0.00020
Br29 -0.00124 0.00097 -0.00079
Br30 0.00088 -0.00050 0.00159
Br31 -0.00073 0.00004 0.00130
Br32 0.00081 -0.00105 0.00029
Br33 0.00055 -0.00145 0.00058
Br34 0.00128 -0.00047 -0.00394
Br35 0.00012 -0.00052 -0.00053
Br36 -0.00062 0.00077 0.00317
Br37 -0.00018 0.00008 0.00029
Br38 0.00068 0.00418 -0.00070
Br39 -0.00028 0.00173 0.00303
Br40 -0.00045 -0.00048 -0.00074
Br41 0.00033 -0.00015 0.00064
Br42 -0.00028 -0.00008 0.00064
Br43 0.00220 0.00160 0.00036
Br44 0.00025 0.00183 0.00086
Sn1 -0.00150 0.00110 -0.00614
Sn2 0.00150 -0.00020 0.00227
Sn3 -0.00100 0.00228 -0.00248
Sn4 -0.00208 -0.00583 0.00251
Gd1 0.00074 -0.00031 0.00911
Gd2 0.00006 0.00192 -0.00367
Gd3 0.00052 -0.00159 0.00266
Gd4 0.00010 -0.00215 -0.00301
Ho1 0.00250 0.00059 -0.00869
Ho2 -0.00084 -0.00166 -0.00112
Ho3 0.00067 0.00447 0.00391
Ho4 0.00091 0.00073 0.00004

Br1 moved by 0.00203 0.00111 -0.01482; energy -225851.664192
Sc1 0.00085 0.00484 -0.00436
Sc2 0.01779 -0.00065 -0.04097
Sc3 0.00072 0.00033 0.00138
Sc4 -0.00112 -0.00231 0.00405
Br1 -0.02287 -0.00354 0.09031
Br2 0.00030 -0.00065 0.00087
Br3 -0.00114 -0.00005 -0.00149
Br4 -0.00048 0.00086 -0.00065
Br5 -0.00117 -0.00099 -0.00186
Br6 -0.00250 0.00015 -0.00267
Br7 0.00513 0.00499 -0.00206
Br8 0.00096 -0.00049 -0.00031
Br9 0.00436 -0.00139 -0.00971
Br10 -0.00190 -0.00290 -0.01715
Br11 0.00111 -0.00053 -0.00063
Br12 0.00085 0.00318 0.00412
Br13 -0.00267 -0.00857 -0.00559
Br14 -0.00056 -0.00005 -0.00104
Br15 -0.00055 -0.00111 -0.00041
Br16 -0.00177 0.00498 0.00102
Br17 -0.00071 0.00141 -0.00011
Br18 0.00221 -0.00765 -0.00041
Br19 -0.00018 -0.00087 -0.00066
Br20 0.00100 -0.00061 -0.00185
Br21 0.00300 0.00095 -0.00078
Br22 0.00086 0.00107 -0.00055
Br23 0.00056 0.00026 0.00100
Br24 0.00168 0.00793 -0.00614
Br25 -0.00062 -0.00023 -0.00037
Br26 -0.00043 -0.00031 -0.00071
Br27 -0.00086 -0.00046 0.00045
Br28 -0.00201 0.00034 -0.00044
Br29 -0.00105 -0.00032 0.00058
Br30 0.00065 0.00059 -0.00028
Br31 -0.00046 -0.00004 0.00056
Br32 0.00079 -0.00097 -0.00030
Br33 0.00076 -0.00204 -0.00003
Br34 0.00139 0.00056 0.00093
Br35 0.00036 0.00141 -0.00018
Br36 -0.00039 0.00049 -0.00157
Br37 -0.00054 0.00091 -0.00080
Br38 -0.00235 -0.00154 0.00068
Br39 -0.00109 0.00088 -0.00256
Br40 0.00031 0.00130 0.00034
Br41 0.00013 0.00038 -0.00044
Br42 0.00108 0.00044 -0.00244
Br43 0.00243 -0.00127 -0.00041
Br44 -0.00003 0.00008 -0.00019
Sn1 0.00063 0.00022 0.00412
Sn2 0.00036 -0.00425 0.00066
Sn3 -0.00087 0.00215 -0.00048
Sn4 0.00291 0.00445 -0.00059
Gd1 -0.00191 0.00244 -0.00811
Gd2 0.00010 -0.00108 0.00192
Gd3 -0.00068 0.00072 -0.00094
Gd4 0.00082 0.00071 0.00139
Ho1 -0.00063 0.00214 0.00517
Ho2 -0.00089 0.00060 0.00374
Ho3 -0.00250 -0.00720 -0.00038
Ho4 0.00083 0.00032 -0.00265

Br2 moved by 0.01500 0.00004 -0.00003; energy -225851.664294
Sc1 0.03568 0.01497 0.01262
Sc2 0.00057 -0.00030 -0.00008
Sc3 0.00004 -0.00001 -0.00057
Sc4 -0.00058 -0.00168 0.00029
Br1 0.00056 -0.00051 -0.00075
Br2 -0.07868 0.00687 -0.02270
Br3 -0.00129 -0.00010 0.00168
Br4 -0.00039 0.00023 0.00004
Br5 -0.00017 -0.00066 -0.00018
Br6 -0.00233 -0.00015 0.00023
Br7 -0.00073 0.00066 -0.00075
Br8 0.00114 -0.00053 0.00000
Br9 -0.00020 -0.00012 0.00036
Br10 0.00070 -0.00120 -0.00003
Br11 0.00084 -0.00130 0.00005
Br12 0.00041 0.00124 0.00242
Br13 0.00006 0.00192 -0.00027
Br14 -0.00054 -0.00028 0.00036
Br15 0.00048 -0.00111 0.00079
Br16 -0.00079 0.00162 -0.00001
Br17 -0.00079 0.00097 0.00020
Br18 0.00533 0.00188 0.00059
Br19 0.00019 -0.00045 0.00014
Br20 0.01015 0.00042 -0.00639
Br21 0.00200 -0.00073 0.00060
Br22 0.00067 0.00069 -0.00017
Br23 0.00011 0.00144 -0.00183
Br24 0.00043 0.00033 -0.00016
Br25 -0.00057 0.00005 0.00113
Br26 0.00059 0.00003 0.00012
Br27 -0.00086 -0.00101 0.00023
Br28 -0.00199 0.00061 -0.00031
Br29 0.01048 -0.00408 0.00472
Br30 0.00082 0.00002 0.00068
Br31 -0.00010 -0.00101 0.00007
Br32 0.00070 -0.00115 -0.00003
Br33 0.00063 -0.00176 0.00031
Br34 0.00134 0.00020 -0.00162
Br35 -0.00008 0.00273 -0.00079
Br36 -0.00051 0.00069 0.00090
Br37 -0.00027 0.00065 -0.00024
Br38 -0.00086 0.00148 0.00003
Br39 -0.00069 0.00137 0.00034
Br40 0.00068 -0.00032 -0.00001
Br41 0.00031 0.00028 0.00013
Br42 0.00036 0.00027 -0.00090
Br43 0.00234 0.00028 0.00002
Br44 0.00012 0.00105 0.00037
Sn1 -0.00047 0.00056 -0.00127
Sn2 0.00130 -0.00151 0.00104
Sn3 -0.00089 0.00236 -0.00163
Sn4 0.00045 -0.00117 0.00085
Gd1 -0.00074 0.00042 -0.00005
Gd2 0.00004 0.00052 -0.00122
Gd3 0.00029 -0.00093 0.00124
Gd4 0.00038 -0.00087 -0.00105
Ho1 0.00054 0.00205 -0.00150
Ho2 -0.00243 0.00043 0.00237
Ho3 -0.00042 -0.00294 0.00232
Ho4 0.01662 -0.02341 0.00729

Br2 moved by -0.01500 -0.00004 0.00003; energy -225851.664274
Sc1 -0.03926 -0.01759 -0.01291
Sc2 0.00050 0.00303 -0.00063
Sc3 0.00148 0.00107 0.00005
Sc4 -0.00050 -0.00099 0.00042
Br1 0.00045 -0.00076 -0.00085
Br2 0.08137 -0.00555 0.02460
Br3 -0.00138 0.00001 0.00132
Br4 -0.00030 0.00007 0.00013
Br5 -0.00005 -0.00126 -0.00049
Br6 -0.00231 -0.00016 -0.00017
Br7 -0.00080 -0.00077 -0.00055
Br8 0.00115 -0.00011 0.00020
Br9 -0.00060 -0.00024 0.00145
Br10 0.00066 -0.00141 -0.00040
Br11 0.00083 -0.00133 -0.00003
Br12 0.00089 -0.00112 -0.00408
Br13 0.00068 -0.00292 0.00078
Br14 -0.00077 -0.00014 0.00030
Br15 -0.00097 0.00022 -0.00010
Br16 -0.00052 0.00187 -0.00053
Br17 -0.00079 0.00107 -0.00018
Br18 -0.00581 -0.00220 -0.00082
Br19 -0.00005 -0.00037 0.00027
Br20 -0.00901 -0.00051 0.00470
Br21 0.00193 -0.00051 0.00004
Br22 0.00071 0.00086 -0.00024
Br23 0.00119 -0.00105 0.00123
Br24 0.00025 -0.00064 0.00000
Br25 -0.00069 -0.00015 0.00053
Br26 -0.00125 -0.00018 -0.00099
Br27 -0.00052 -0.00054 0.00019
Br28 -0.00194 0.00062 -0.00033
Br29 -0.01289 0.00488 -0.00511
Br30 0.00072 0.00007 0.00063
Br31 -0.00106 0.00100 0.00175
Br32 0.00090 -0.00087 0.00001
Br33 0.00068 -0.00173 0.00024
Br34 0.00132 -0.00012 -0.00138
Br35 0.00055 -0.00182 0.00009
Br36 -0.00050 0.00058 0.00069
Br37 -0.00046 0.00033 -0.00027
Br38 -0.00082 0.00115 -0.00005
Br39 -0.00068 0.00124 0.00009
Br40 -0.00082 0.00106 -0.00037
Br41 0.00014 -0.00005 0.00006
Br42 0.00044 0.00009 -0.00090
Br43 0.00229 0.00003 -0.00008
Br44 0.00011 0.00087 0.00030
Sn1 -0.00043 0.00077 -0.00075
Sn2 0.00055 -0.00295 0.00190
Sn3 -0.00098 0.00207 -0.00131
Sn4 0.00045 -0.00014 0.00118
Gd1 -0.00018 0.00103 0.00165
Gd2 0.00012 0.00032 -0.00050
Gd3 -0.00046 0.00010 0.00047
Gd4 0.00054 -0.00057 -0.00054
Ho1 0.00132 0.00069 -0.00198
Ho2 0.00069 -0.00149 0.00022
Ho3 -0.00140 0.00023 0.00115
Ho4 -0.01474 0.02493 -0.01007

Br2 moved by -0.00191 0.01488 0.00001; energy -225851.664305
Sc1 0.00109 0.01002 0.00033
Sc2 -0.00135 -0.00509 -0.00063
Sc3 0.00202 0.00070 -0.00413
Sc4 -0.00063 -0.00315 -0.00051
Br1 0.00044 0.00009 -0.00002
Br2 0.01781 -0.07607 0.01276
Br3 -0.00132 0.00005 0.00107
Br4 -0.00033 0.00105 -0.00003
Br5 -0.00009 -0.00007 -0.00009
Br6 -0.00231 -0.00015 0.00040
Br7 -0.00002 0.00257 -0.00071
Br8 0.00091 -0.00157 0.00030
Br9 0.00001 0.00007 0.00005
Br10 0.00078 -0.00088 0.00007
Br11 0.00090 -0.00118 -0.00001
Br12 0.00299 0.00214 0.00619
Br13 0.00377 0.00644 0.00065
Br14 -0.00057 -0.00048 -0.00022
Br15 -0.00084 0.00080 -0.00184
Br16 -0.00076 0.00070 -0.00005
Br17 -0.00085 0.00072 -0.00006
Br18 0.00100 0.00594 0.00166
Br19 0.00004 -0.00043 -0.00005
Br20 0.00316 -0.00090 -0.00545
Br21 0.00203 -0.00126 0.00079
Br22 0.00063 0.00033 -0.00023
Br23 0.00096 0.00223 -0.00610
Br24 0.00074 0.00254 -0.00022
Br25 -0.00073 0.00005 0.00147
Br26 -0.00035 -0.00110 -0.00005
Br27 -0.00066 -0.00169 -0.00015
Br28 -0.00194 0.00059 -0.00067
Br29 -0.00648 -0.00465 -0.00257
Br30 0.00091 0.00083 0.00061
Br31 -0.00454 0.00277 0.00717
Br32 0.00052 -0.00145 -0.00056
Br33 0.00060 -0.00183 0.00030
Br34 0.00149 0.00068 -0.00210
Br35 0.00181 0.00495 -0.00023
Br36 -0.00052 0.00088 0.00103
Br37 -0.00023 0.00119 0.00013
Br38 -0.00057 0.00217 -0.00031
Br39 -0.00064 0.00158 0.00027
Br40 -0.00148 0.01006 -0.00222
Br41 0.00035 0.00056 0.00037
Br42 0.00005 0.00069 0.00005
Br43 0.00241 0.00065 -0.00018
Br44 0.00014 0.00135 0.00039
Sn1 -0.00056 -0.00007 -0.00125
Sn2 0.00144 0.00109 0.00176
Sn3 -0.00072 0.00294 -0.00112
Sn4 0.00004 -0.00288 0.00091
Gd1 -0.00179 0.00005 -0.00191
Gd2 0.00020 0.00084 -0.00081
Gd3 0.00032 -0.00176 0.00344
Gd4 0.00027 -0.00117 -0.00099
Ho1 0.00086 -0.00028 -0.00037
Ho2 -0.00100 0.00218 0.00421
Ho3 -0.00288 -0.00781 0.00142
Ho4 -0.01650 0.04342 -0.01196

Br2 moved by 0.00191 -0.01488 -0.00001; energy -225851.664320
Sc1 -0.00303 -0.01125 0.00009
Sc2 0.00246 0.00774 -0.00006
Sc3 -0.00045 0.00039 0.00354
Sc4 -0.00045 0.00046 0.00120
Br1 0.00057 -0.00135 -0.00157
Br2 -0.01535 0.07324 -0.01074
Br3 -0.00134 -0.00014 0.00193
Br4 -0.00036 -0.00074 0.00020
Br5 -0.00014 -0.00184 -0.00058
Br6 -0.00232 -0.00016 -0.00033
Br7 -0.00151 -0.00265 -0.00059
Br8 0.00138 0.00090 -0.00009
Br9 -0.00081 -0.00043 0.00175
Br10 0.00059 -0.00173 -0.00050
Br11 0.00077 -0.00145 0.00003
Br12 -0.00174 -0.00202 -0.00786
Br13 -0.00314 -0.00760 -0.00015
Br14 -0.00073 0.00006 0.00087
Br15 0.00035 -0.00169 0.00257
Br16 -0.00055 0.00279 -0.00049
Br17 -0.00074 0.00131 0.00009
Br18 -0.00136 -0.00622 -0.00189
Br19 0.00010 -0.00038 0.00044
Br20 -0.00190 0.00093 0.00354
Br21 0.00191 0.00002 -0.00014
Br22 0.00075 0.00121 -0.00018
Br23 0.00035 -0.00181 0.00538
Br24 -0.00005 -0.00282 0.00005
Br25 -0.00053 -0.00015 0.00019
Br26 -0.00033 0.00093 -0.00083
Br27 -0.00072 0.00013 0.00056
Br28 -0.00199 0.00065 0.00002
Br29 0.00418 0.00523 0.00236
Br30 0.00063 -0.00073 0.00069
Br31 0.00328 -0.00272 -0.00521
Br32 0.00107 -0.00059 0.00054
Br33 0.00071 -0.00166 0.00025
Br34 0.00118 -0.00060 -0.00091
Br35 -0.00129 -0.00398 -0.00046
Br36 -0.00049 0.00039 0.00056
Br37 -0.00050 -0.00019 -0.00063
Br38 -0.00110 0.00046 0.00028
Br39 -0.00073 0.00104 0.00015
Br40 0.00132 -0.00908 0.00179
Br41 0.00011 -0.00033 -0.00017
Br42 0.00074 -0.00032 -0.00183
Br43 0.00223 -0.00034 0.00011
Br44 0.00008 0.00056 0.00028
Sn1 -0.00035 0.00139 -0.00077
Sn2 0.00043 -0.00552 0.00118
Sn3 -0.00114 0.00151 -0.00182
Sn4 0.00085 0.00154 0.00112
Gd1 0.00087 0.00138 0.00348
Gd2 -0.00004 0.00000 -0.00091
Gd3 -0.00049 0.00092 -0.00169
Gd4 0.00065 -0.00027 -0.00060
Ho1 0.00099 0.00299 -0.00310
Ho2 -0.00073 -0.00322 -0.00153
Ho3 0.00100 0.00502 0.00204
Ho4 0.01686 -0.03922 0.00838

Br2 moved by -0.00203 -0.00111 0.01482; energy -225851.664693
Sc1 0.00568 0.00167 0.00785
Sc2 0.00082 0.00199 0.00064
Sc3 0.00077 -0.00016 -0.00134
Sc4 -0.00065 -0.00140 0.00035
Br1 0.00062 -0.00049 -0.00125
Br2 -0.01283 0.01344 -0.02694
Br3 -0.00130 -0.00011 0.00199
Br4 -0.00038 -0.00002 0.00009
Br5 -0.00002 -0.00085 -0.00039
Br6 -0.00232 -0.00017 0.00038
Br7 -0.00090 -0.00033 -0.00079
Br8 0.00130 -0.00014 0.00028
Br9 -0.00026 -0.00029 0.00054
Br10 0.00066 -0.00121 0.00008
Br11 0.00080 -0.00133 0.00013
Br12 0.00391 0.00358 0.00406
Br13 -0.00044 -0.00143 -0.00032
Br14 -0.00074 -0.00027 0.00104
Br15 0.00002 -0.00282 0.00324
Br16 -0.00052 0.00179 -0.00038
Br17 -0.00075 0.00105 0.00053
Br18 -0.00066 0.00085 0.00065
Br19 0.00010 -0.00065 0.00038
Br20 -0.00387 -0.00155 0.00201
Br21 0.00194 -0.00059 0.00069
Br22 0.00067 0.00083 -0.00007
Br23 0.00117 -0.00312 0.00333
Br24 0.00025 -0.00043 -0.00019
Br25 -0.00063 0.00007 0.00135
Br26 0.00009 0.00044 0.00010
Br27 -0.00063 -0.00076 0.00028
Br28 -0.00196 0.00061 0.00008
Br29 0.00265 -0.00061 0.00020
Br30 0.00079 -0.00017 0.00074
Br31 -0.00195 0.00196 0.00156
Br32 0.00085 -0.00096 0.00056
Br33 0.00060 -0.00177 0.00039
Br34 0.00130 -0.00023 -0.00173
Br35 -0.00016 0.00023 -0.00072
Br36 -0.00051 0.00063 0.00103
Br37 -0.00041 0.00083 -0.00016
Br38 -0.00085 0.00107 0.00003
Br39 -0.00071 0.00130 0.00043
Br40 0.00010 -0.00131 0.00053
Br41 0.00032 0.00029 0.00018
Br42 0.00057 0.00011 -0.00134
Br43 0.00224 0.00004 0.00022
Br44 0.00009 0.00097 0.00042
Sn1 -0.00044 0.00070 -0.00150
Sn2 0.00059 -0.00233 0.00054
Sn3 -0.00098 0.00221 -0.00231
Sn4 0.00054 -0.00053 0.00082
Gd1 -0.00117 0.00005 0.00021
Gd2 -0.00001 0.00044 -0.00177
Gd3 -0.00035 0.00059 -0.00023
Gd4 0.00041 -0.00072 -0.00143
Ho1 0.00079 0.00250 -0.00206
Ho2 -0.00053 -0.00090 -0.00097
Ho3 -0.00056 -0.00068 0.00261
Ho4 0.00685 -0.01191 0.00535

Br2 moved by 0.00203 0.00111 -0.01482; energy -225851.664683
Sc1 -0.00703 -0.00266 -0.00708
Sc2 0.00027 0.00068 -0.00133
Sc3 0.00077 0.00122 0.00078
Sc4 -0.00043 -0.00128 0.00035
Br1 0.00039 -0.00078 -0.00033
Br2 0.01336 -0.01324 0.02742
Br3 -0.00136 0.00003 0.00101
Br4 -0.00031 0.00031 0.00007
Br5 -0.00021 -0.00106 -0.00028
Br6 -0.00232 -0.00014 -0.00031
Br7 -0.00064 0.00024 -0.00051
Br8 0.00099 -0.00051 -0.00007
Br9 -0.00054 -0.00008 0.00125
Br10 0.00070 -0.00140 -0.00050
Br11 0.00087 -0.00130 -0.00011
Br12 -0.00273 -0.00357 -0.00583
Br13 0.00117 0.00045 0.00082
Br14 -0.00057 -0.00015 -0.00038
Br15 -0.00049 0.00183 -0.00243
Br16 -0.00080 0.00171 -0.00016
Br17 -0.00084 0.00098 -0.00051
Br18 0.00025 -0.00107 -0.00084
Br19 0.00004 -0.00017 0.00002
Br20 0.00497 0.00152 -0.00385
Br21 0.00199 -0.00065 -0.00004
Br22 0.00071 0.00072 -0.00034
Br23 0.00012 0.00363 -0.00408
Br24 0.00044 0.00013 0.00002
Br25 -0.00063 -0.00017 0.00032
Br26 -0.00074 -0.00059 -0.00096
Br27 -0.00075 -0.00079 0.00013
Br28 -0.00197 0.00063 -0.00073
Br29 -0.00492 0.00126 -0.00037
Br30 0.00074 0.00026 0.00057
Br31 0.00074 -0.00192 0.00031
Br32 0.00073 -0.00107 -0.00058
Br33 0.00071 -0.00172 0.00015
Br34 0.00136 0.00031 -0.00126
Br35 0.00064 0.00066 0.00002
Br36 -0.00050 0.00064 0.00055
Br37 -0.00031 0.00017 -0.00035
Br38 -0.00082 0.00156 -0.00005
Br39 -0.00066 0.00132 0.00000
Br40 -0.00023 0.00209 -0.00093
Br41 0.00014 -0.00005 0.00002
Br42 0.00023 0.00025 -0.00047
Br43 0.00240 0.00027 -0.00029
Br44 0.00013 0.00094 0.00026
Sn1 -0.00046 0.00063 -0.00053
Sn2 0.00128 -0.00211 0.00240
Sn3 -0.00089 0.00224 -0.00064
Sn4 0.00036 -0.00080 0.00120
Gd1 0.00026 0.00139 0.00138
Gd2 0.00017 0.00040 0.00004
Gd3 0.00019 -0.00144 0.00195
Gd4 0.00051 -0.00073 -0.00016
Ho1 0.00106 0.00026 -0.00140
Ho2 -0.00120 -0.00015 0.00358
Ho3 -0.00128 -0.00205 0.00086
Ho4 -0.00509 0.01293 -0.00776

Br3 moved by 0.01500 0.00004 -0.00003; energy -225851.664482
Sc1 -0.00087 -0.00059 0.00031
Sc2 0.00029 0.00156 0.00027
Sc3 0.00079 0.00024 -0.00038
Sc4 0.00062 -0.00216 0.00025
Br1 0.00056 -0.00062 -0.00099
Br2 0.00038 0.00010 0.00048
Br3 -0.05218 -0.00003 0.01590
Br4 -0.00061 0.00191 0.00222
Br5 -0.00006 -0.00100 -0.00039
Br6 -0.00367 -0.00024 -0.00201
Br7 -0.00079 -0.00012 -0.00067
Br8 0.00111 -0.00014 0.00010
Br9 0.00091 -0.00038 -0.00086
Br10 0.00056 -0.00138 -0.00064
Br11 0.00865 -0.00411 0.00297
Br12 0.00057 0.00001 -0.00076
Br13 0.00045 -0.00047 0.00023
Br14 -0.00059 0.00218 0.00011
Br15 -0.00108 -0.00107 0.00118
Br16 -0.00067 0.00159 -0.00033
Br17 -0.00104 0.00179 0.00047
Br18 -0.00022 -0.00010 -0.00014
Br19 0.00756 0.00183 -0.00319
Br20 0.00056 0.00008 -0.00112
Br21 0.00201 -0.00109 0.00155
Br22 0.00356 -0.00056 -0.00147
Br23 0.00067 0.00025 -0.00029
Br24 0.00043 -0.00027 -0.00006
Br25 -0.00063 0.00005 0.00090
Br26 -0.00033 0.00008 -0.00046
Br27 -0.00067 -0.00061 0.00023
Br28 -0.00194 0.00058 -0.00047
Br29 -0.00112 0.00037 -0.00011
Br30 0.00092 -0.00207 -0.00032
Br31 -0.00062 0.00004 0.00101
Br32 0.00079 -0.00095 -0.00003
Br33 0.00064 -0.00158 0.00027
Br34 0.00133 0.00006 -0.00148
Br35 0.00025 0.00048 -0.00033
Br36 -0.00068 0.00109 0.00075
Br37 -0.00034 0.00065 -0.00023
Br38 -0.00084 0.00134 -0.00003
Br39 -0.00061 0.00125 0.00014
Br40 -0.00006 0.00043 -0.00019
Br41 0.00017 0.00026 0.00012
Br42 0.00021 0.00025 -0.00071
Br43 0.00233 0.00017 -0.00011
Br44 -0.00006 0.00138 0.00041
Sn1 0.00260 -0.00245 0.00187
Sn2 0.00097 -0.00244 0.00112
Sn3 -0.00105 0.00226 -0.00133
Sn4 0.00043 -0.00067 0.00113
Gd1 0.00007 0.00101 0.00117
Gd2 0.01515 0.00952 0.01109
Gd3 -0.00012 -0.00059 0.00093
Gd4 0.00050 -0.00107 -0.00047
Ho1 0.01462 -0.00396 -0.02951
Ho2 0.00025 -0.00122 0.00175
Ho3 -0.00091 -0.00135 0.00159
Ho4 0.00084 0.00046 -0.00142

Br3 moved by -0.01500 -0.00004 0.00003; energy -225851.664523
Sc1 -0.00068 -0.00047 0.00025
Sc2 0.00081 0.00112 -0.00099
Sc3 0.00075 0.00082 -0.00018
Sc4 -0.00172 -0.00052 0.00044
Br1 0.00045 -0.00065 -0.00060
Br2 0.00029 0.00007 0.00041
Br3 0.04932 -0.00037 -0.01312
Br4 -0.00007 -0.00164 -0.00208
Br5 -0.00016 -0.00092 -0.00029
Br6 -0.00095 -0.00007 0.00203
Br7 -0.00074 0.00003 -0.00063
Br8 0.00118 -0.00050 0.00011
Br9 -0.00174 0.00002 0.00273
Br10 0.00080 -0.00123 0.00019
Br11 -0.00692 0.00139 -0.00280
Br12 0.00069 0.00009 -0.00090
Br13 0.00027 -0.00052 0.00028
Br14 -0.00074 -0.00262 0.00055
Br15 0.00060 0.00014 -0.00045
Br16 -0.00064 0.00190 -0.00022
Br17 -0.00055 0.00025 -0.00044
Br18 -0.00024 -0.00014 -0.00006
Br19 -0.00737 -0.00256 0.00341
Br20 0.00063 -0.00008 -0.00075
Br21 0.00192 -0.00015 -0.00089
Br22 -0.00223 0.00215 0.00109
Br23 0.00064 0.00017 -0.00037
Br24 0.00026 -0.00002 -0.00011
Br25 -0.00063 -0.00015 0.00076
Br26 -0.00034 -0.00024 -0.00042
Br27 -0.00071 -0.00093 0.00018
Br28 -0.00199 0.00066 -0.00018
Br29 -0.00117 0.00028 -0.00010
Br30 0.00061 0.00216 0.00161
Br31 -0.00057 -0.00003 0.00086
Br32 0.00079 -0.00108 0.00001
Br33 0.00067 -0.00191 0.00028
Br34 0.00133 0.00002 -0.00151
Br35 0.00023 0.00041 -0.00037
Br36 -0.00032 0.00017 0.00083
Br37 -0.00039 0.00034 -0.00028
Br38 -0.00084 0.00129 0.00001
Br39 -0.00075 0.00137 0.00028
Br40 -0.00008 0.00039 -0.00022
Br41 0.00029 -0.00002 0.00008
Br42 0.00059 0.00011 -0.00109
Br43 0.00231 0.00014 0.00005
Br44 0.00028 0.00056 0.00026
Sn1 -0.00352 0.00376 -0.00385
Sn2 0.00090 -0.00200 0.00182
Sn3 -0.00082 0.00216 -0.00161
Sn4 0.00046 -0.00066 0.00089
Gd1 -0.00099 0.00045 0.00042
Gd2 -0.01460 -0.00822 -0.01216
Gd3 -0.00004 -0.00026 0.00079
Gd4 0.00041 -0.00038 -0.00112
Ho1 -0.01297 0.00662 0.02558
Ho2 -0.00196 0.00015 0.00087
Ho3 -0.00094 -0.00140 0.00188
Ho4 0.00089 0.00059 -0.00121

Br3 moved by -0.00191 0.01488 0.00001; energy -225851.664622
Sc1 -0.00073 0.00009 0.00050
Sc2 0.00099 0.00188 -0.00138
Sc3 0.00046 -0.00127 -0.00001
Sc4 -0.00163 -0.00354 0.00001
Br1 0.00054 -0.00087 -0.00076
Br2 0.00027 0.00017 0.00037
Br3 0.00524 -0.03472 -0.01344
Br4 0.00033 0.00164 0.00208
Br5 -0.00028 -0.00141 -0.00027
Br6 -0.00255 -0.00185 0.00193
Br7 -0.00073 0.00003 -0.00053
Br8 0.00138 0.00033 -0.00014
Br9 -0.00183 0.00032 0.00384
Br10 -0.00021 -0.00193 -0.00404
Br11 -0.00068 -0.00262 -0.00197
Br12 0.00057 -0.00007 -0.00056
Br13 0.00021 -0.00098 0.00030
Br14 0.00375 0.00955 -0.00129
Br15 0.00043 0.00009 -0.00322
Br16 -0.00064 0.00142 -0.00014
Br17 -0.00081 0.00171 0.00089
Br18 -0.00029 -0.00054 -0.00002
Br19 0.00021 -0.00152 -0.00161
Br20 0.00095 -0.00013 -0.00169
Br21 0.00206 -0.00126 0.00218
Br22 -0.00075 0.00416 0.00087
Br23 0.00066 0.00037 -0.00011
Br24 0.00041 -0.00004 0.00006
Br25 -0.00051 0.00040 0.00083
Br26 -0.00018 0.00055 -0.00064
Br27 -0.00062 -0.00037 0.00031
Br28 -0.00193 0.00152 -0.00014
Br29 -0.00111 0.00035 -0.00007
Br30 -0.00080 0.00405 0.00310
Br31 -0.00059 0.00014 0.00091
Br32 0.00084 -0.00067 0.00063
Br33 0.00100 -0.00067 0.00020
Br34 0.00135 0.00025 -0.00132
Br35 0.00028 0.00076 -0.00032
Br36 -0.00063 0.00092 0.00028
Br37 -0.00024 0.00130 -0.00032
Br38 -0.00077 0.00179 0.00000
Br39 0.00014 0.00221 -0.00044
Br40 -0.00002 0.00070 -0.00014
Br41 0.00042 0.00085 0.00007
Br42 0.00021 0.00041 -0.00024
Br43 0.00241 0.00043 -0.00016
Br44 -0.00022 0.00378 0.00076
Sn1 -0.00115 0.00459 -0.00179
Sn2 0.00093 -0.00250 0.00040
Sn3 -0.00183 -0.00056 -0.00244
Sn4 0.00006 -0.00102 0.00167
Gd1 -0.00071 0.00288 0.00014
Gd2 0.00266 0.00684 0.00165
Gd3 -0.00021 -0.00146 0.00050
Gd4 -0.00021 -0.00280 -0.00063
Ho1 -0.00377 0.00874 0.01175
Ho2 -0.00217 -0.00047 0.00396
Ho3 -0.00087 -0.00199 0.00113
Ho4 0.00086 0.00000 -0.00146

Br3 moved by 0.00191 -0.01488 -0.00001; energy -225851.664619
Sc1 -0.00082 -0.00116 0.00005
Sc2 0.00011 0.00079 0.00065
Sc3 0.00109 0.00234 -0.00053
Sc4 0.00056 0.00084 0.00069
Br1 0.00046 -0.00040 -0.00081
Br2 0.00039 -0.00001 0.00052
Br3 -0.00816 0.03443 0.01618
Br4 -0.00102 -0.00133 -0.00194
Br5 0.00006 -0.00050 -0.00040
Br6 -0.00208 0.00154 -0.00193
Br7 -0.00080 -0.00012 -0.00077
Br8 0.00091 -0.00099 0.00034
Br9 0.00099 -0.00068 -0.00197
Br10 0.00160 -0.00067 0.00369
Br11 0.00236 0.00002 0.00198
Br12 0.00069 0.00018 -0.00110
Br13 0.00051 -0.00002 0.00021
Br14 -0.00491 -0.00966 0.00192
Br15 -0.00092 -0.00100 0.00387
Br16 -0.00067 0.00207 -0.00040
Br17 -0.00078 0.00032 -0.00087
Br18 -0.00016 0.00030 -0.00018
Br19 -0.00010 0.00066 0.00203
Br20 0.00024 0.00012 -0.00017
Br21 0.00187 0.00002 -0.00153
Br22 0.00205 -0.00255 -0.00123
Br23 0.00064 0.00005 -0.00054
Br24 0.00028 -0.00025 -0.00023
Br25 -0.00075 -0.00051 0.00083
Br26 -0.00049 -0.00072 -0.00024
Br27 -0.00076 -0.00118 0.00011
Br28 -0.00200 -0.00029 -0.00051
Br29 -0.00118 0.00029 -0.00013
Br30 0.00240 -0.00405 -0.00189
Br31 -0.00060 -0.00014 0.00095
Br32 0.00075 -0.00136 -0.00065
Br33 0.00032 -0.00282 0.00034
Br34 0.00131 -0.00017 -0.00167
Br35 0.00021 0.00014 -0.00038
Br36 -0.00038 0.00033 0.00130
Br37 -0.00049 -0.00030 -0.00019
Br38 -0.00091 0.00084 -0.00002
Br39 -0.00153 0.00039 0.00088
Br40 -0.00012 0.00012 -0.00026
Br41 0.00003 -0.00061 0.00013
Br42 0.00059 -0.00005 -0.00155
Br43 0.00222 -0.00012 0.00010
Br44 0.00045 -0.00191 -0.00011
Sn1 0.00030 -0.00343 -0.00006
Sn2 0.00094 -0.00194 0.00254
Sn3 -0.00004 0.00500 -0.00051
Sn4 0.00085 -0.00031 0.00033
Gd1 -0.00020 -0.00146 0.00144
Gd2 -0.00238 -0.00597 -0.00322
Gd3 0.00004 0.00062 0.00122
Gd4 0.00113 0.00136 -0.00095
Ho1 0.00558 -0.00585 -0.01522
Ho2 0.00044 -0.00052 -0.00132
Ho3 -0.00098 -0.00076 0.00232
Ho4 0.00088 0.00105 -0.00117

Br3 moved by -0.00203 -0.00111 0.01482; energy -225851.664202
Sc1 -0.00034 0.00037 -0.00289
Sc2 0.00249 0.00081 -0.00707
Sc3 0.00068 0.00018 0.00121
Sc4 -0.00156 -0.00626 0.00247
Br1 0.00004 -0.00106 0.00212
Br2 0.00051 -0.00033 0.00093
Br3 0.01873 -0.00998 -0.09141
Br4 0.00162 0.00553 0.00257
Br5 -0.00035 -0.00154 0.00030
Br6 -0.00054 -0.00300 0.01622
Br7 -0.00042 0.00048 0.00017
Br8 0.00079 -0.00088 -0.00046
Br9 -0.00580 0.00097 0.01291
Br10 0.00143 -0.00152 0.00375
Br11 0.00206 -0.00361 0.00109
Br12 0.00064 0.00032 0.00121
Br13 0.00041 -0.00115 0.00097
Br14 -0.00022 0.00007 -0.00380
Br15 -0.00174 -0.00741 0.00574
Br16 -0.00069 0.00225 0.00038
Br17 -0.00091 0.00255 0.00128
Br18 -0.00023 -0.00072 0.00079
Br19 -0.00436 -0.00466 0.00164
Br20 0.00011 -0.00020 0.00013
Br21 0.00205 -0.00070 0.00225
Br22 0.00104 0.00455 -0.00057
Br23 0.00063 0.00019 0.00074
Br24 0.00048 0.00045 0.00049
Br25 -0.00051 -0.00006 -0.00069
Br26 -0.00046 -0.00076 -0.00072
Br27 -0.00072 -0.00030 0.00048
Br28 -0.00194 0.00087 -0.00004
Br29 -0.00100 -0.00002 0.00042
Br30 -0.00021 0.00536 0.00070
Br31 -0.00067 0.00005 0.00110
Br32 0.00072 -0.00077 0.00013
Br33 0.00086 -0.00163 0.00005
Br34 0.00135 0.00020 -0.00020
Br35 0.00031 0.00068 -0.00007
Br36 -0.00021 0.00114 -0.00151
Br37 -0.00023 0.00147 -0.00058
Br38 -0.00108 0.00101 0.00031
Br39 -0.00152 0.00006 0.00099
Br40 0.00008 0.00060 0.00023
Br41 0.00020 0.00099 -0.00039
Br42 0.00000 0.00065 0.00008
Br43 0.00228 0.00002 0.00016
Br44 0.00085 -0.00299 -0.00068
Sn1 -0.00081 0.00585 0.00084
Sn2 0.00067 -0.00329 -0.00051
Sn3 -0.00095 -0.00026 -0.00075
Sn4 0.00082 0.00053 -0.00096
Gd1 -0.00145 0.00102 -0.00421
Gd2 0.00221 0.00067 0.00792
Gd3 -0.00040 -0.00050 -0.00052
Gd4 0.00149 -0.00025 0.00114
Ho1 -0.01639 0.01092 0.04270
Ho2 0.00016 0.00482 0.00477
Ho3 -0.00085 -0.00264 -0.00055
Ho4 0.00091 0.00085 -0.00280

Br3 moved by 0.00203 0.00111 -0.01482; energy -225851.664138
Sc1 -0.00121 -0.00146 0.00346
Sc2 -0.00143 0.00188 0.00644
Sc3 0.00087 0.00090 -0.00179
Sc4 0.00048 0.00362 -0.00182
Br1 0.00097 -0.00021 -0.00373
Br2 0.00016 0.00050 -0.00005
Br3 -0.02333 0.01068 0.09706
Br4 -0.00234 -0.00532 -0.00246
Br5 0.00013 -0.00038 -0.00097
Br6 -0.00404 0.00267 -0.01556
Br7 -0.00111 -0.00059 -0.00148
Br8 0.00150 0.00022 0.00067
Br9 0.00508 -0.00134 -0.01129
Br10 -0.00006 -0.00110 -0.00417
Br11 -0.00043 0.00099 -0.00110
Br12 0.00061 -0.00022 -0.00288
Br13 0.00032 0.00016 -0.00047
Br14 -0.00114 -0.00060 0.00448
Br15 0.00127 0.00667 -0.00521
Br16 -0.00061 0.00125 -0.00092
Br17 -0.00068 -0.00053 -0.00127
Br18 -0.00022 0.00050 -0.00099
Br19 0.00458 0.00388 -0.00121
Br20 0.00108 0.00020 -0.00198
Br21 0.00188 -0.00053 -0.00163
Br22 0.00033 -0.00297 0.00015
Br23 0.00067 0.00023 -0.00141
Br24 0.00020 -0.00076 -0.00066
Br25 -0.00075 -0.00004 0.00236
Br26 -0.00021 0.00059 -0.00016
Br27 -0.00066 -0.00125 -0.00007
Br28 -0.00199 0.00036 -0.00061
Br29 -0.00129 0.00067 -0.00063
Br30 0.00174 -0.00530 0.00064
Br31 -0.00052 -0.00004 0.00077
Br32 0.00087 -0.00126 -0.00016
Br33 0.00045 -0.00187 0.00049
Br34 0.00131 -0.00012 -0.00281
Br35 0.00018 0.00021 -0.00062
Br36 -0.00080 0.00014 0.00312
Br37 -0.00050 -0.00048 0.00007
Br38 -0.00059 0.00162 -0.00033
Br39 0.00015 0.00256 -0.00058
Br40 -0.00023 0.00022 -0.00063
Br41 0.00026 -0.00076 0.00060
Br42 0.00080 -0.00029 -0.00187
Br43 0.00236 0.00028 -0.00024
Br44 -0.00062 0.00490 0.00135
Sn1 -0.00006 -0.00466 -0.00275
Sn2 0.00119 -0.00116 0.00348
Sn3 -0.00090 0.00472 -0.00218
Sn4 0.00008 -0.00185 0.00301
Gd1 0.00051 0.00043 0.00582
Gd2 -0.00168 0.00044 -0.00922
Gd3 0.00024 -0.00034 0.00226
Gd4 -0.00057 -0.00119 -0.00272
Ho1 0.01974 -0.00912 -0.04955
Ho2 -0.00190 -0.00588 -0.00223
Ho3 -0.00099 -0.00008 0.00402
Ho4 0.00083 0.00020 0.00018

Br4 moved by 0.01500 0.00004 -0.00003; energy -225851.664259
Sc1 -0.00104 0.00007 0.00045
Sc2 -0.00059 0.00231 0.00035
Sc3 0.00162 -0.00089 0.00040
Sc4 0.01795 -0.02365 0.00966
Br1 0.00057 -0.00075 -0.00066
Br2 0.00029 0.00010 0.00040
Br3 -0.00160 0.00059 0.00352
Br4 -0.08335 0.00174 -0.02443
Br5 -0.00013 -0.00101 -0.00031
Br6 -0.00229 -0.00023 0.00025
Br7 -0.00073 -0.00014 -0.00080
Br8 0.00113 0.00028 0.00002
Br9 0.00486 -0.00039 -0.00210
Br10 0.00069 -0.00133 -0.00004
Br11 0.00074 -0.00142 0.00023
Br12 0.00065 0.00000 -0.00070
Br13 0.00095 -0.00086 0.00042
Br14 -0.00061 -0.00011 0.00037
Br15 -0.00062 0.00096 -0.00007
Br16 -0.00065 0.00174 -0.00024
Br17 -0.00078 0.00109 0.00015
Br18 -0.00014 -0.00021 -0.00012
Br19 0.00599 0.00190 0.00120
Br20 0.00076 0.00000 -0.00138
Br21 0.00196 -0.00062 0.00048
Br22 0.00063 0.00101 -0.00008
Br23 0.00065 0.00025 -0.00027
Br24 0.00142 -0.00005 0.00097
Br25 -0.00064 0.00005 0.00070
Br26 -0.00024 0.00035 -0.00049
Br27 -0.00068 -0.00071 0.00022
Br28 -0.00194 0.00072 -0.00030
Br29 -0.00111 0.00029 -0.00010
Br30 0.01272 -0.00369 0.00559
Br31 -0.00069 0.00007 0.00100
Br32 0.00078 -0.00096 0.00008
Br33 0.00061 -0.00161 0.00032
Br34 0.00141 0.00011 -0.00134
Br35 0.00034 0.00047 -0.00041
Br36 -0.00136 0.00194 -0.00067
Br37 -0.00096 0.00371 -0.00089
Br38 -0.00086 0.00131 0.00001
Br39 -0.00077 0.00119 0.00019
Br40 -0.00001 0.00052 -0.00020
Br41 0.00085 -0.00090 0.00029
Br42 0.00240 -0.00296 -0.00357
Br43 0.00229 0.00016 -0.00004
Br44 -0.00011 0.00076 0.00038
Sn1 -0.00011 0.00123 -0.00145
Sn2 0.00092 -0.00228 0.00129
Sn3 -0.00092 0.00181 -0.00158
Sn4 0.00048 -0.00058 0.00089
Gd1 -0.00050 0.00084 0.00048
Gd2 -0.00011 0.00019 -0.00154
Gd3 -0.00014 -0.00055 0.00071
Gd4 0.00084 -0.00121 -0.00048
Ho1 0.04089 0.02303 0.01088
Ho2 -0.00074 -0.00205 0.00162
Ho3 -0.00186 -0.00195 0.00211
Ho4 0.00089 0.00035 -0.00135

Br4 moved by -0.01500 -0.00004 0.00003; energy -225851.664279
Sc1 -0.00052 -0.00114 0.00012
Sc2 0.00167 0.00038 -0.00102
Sc3 -0.00008 0.00194 -0.00097
Sc4 -0.01910 0.02039 -0.00874
Br1 0.00044 -0.00052 -0.00093
Br2 0.00038 0.00007 0.00048
Br3 -0.00108 -0.00069 -0.00053
Br4 0.08070 -0.00249 0.02363
Br5 -0.00010 -0.00090 -0.00036
Br6 -0.00234 -0.00008 -0.00018
Br7 -0.00081 0.00004 -0.00050
Br8 0.00117 -0.00092 0.00018
Br9 -0.00567 0.00008 0.00380
Br10 0.00068 -0.00128 -0.00039
Br11 0.00093 -0.00121 -0.00020
Br12 0.00061 0.00010 -0.00097
Br13 -0.00023 -0.00014 0.00009
Br14 -0.00069 -0.00031 0.00030
Br15 0.00013 -0.00186 0.00077
Br16 -0.00066 0.00175 -0.00030
Br17 -0.00081 0.00094 -0.00012
Br18 -0.00031 -0.00003 -0.00008
Br19 -0.00582 -0.00263 -0.00077
Br20 0.00043 0.00000 -0.00049
Br21 0.00197 -0.00061 0.00017
Br22 0.00075 0.00054 -0.00033
Br23 0.00065 0.00017 -0.00038
Br24 -0.00074 -0.00025 -0.00115
Br25 -0.00061 -0.00015 0.00096
Br26 -0.00042 -0.00050 -0.00039
Br27 -0.00069 -0.00083 0.00019
Br28 -0.00199 0.00052 -0.00035
Br29 -0.00118 0.00036 -0.00011
Br30 -0.01109 0.00363 -0.00410
Br31 -0.00050 -0.00007 0.00087
Br32 0.00081 -0.00107 -0.00010
Br33 0.00070 -0.00187 0.00022
Br34 0.00125 -0.00003 -0.00165
Br35 0.00015 0.00044 -0.00028
Br36 0.00036 -0.00063 0.00218
Br37 0.00025 -0.00274 0.00039
Br38 -0.00082 0.00131 -0.00003
Br39 -0.00060 0.00142 0.00023
Br40 -0.00013 0.00030 -0.00020
Br41 -0.00040 0.00120 -0.00011
Br42 -0.00162 0.00330 0.00179
Br43 0.00234 0.00015 -0.00002
Br44 0.00033 0.00115 0.00029
Sn1 -0.00079 0.00011 -0.00057
Sn2 0.00095 -0.00217 0.00166
Sn3 -0.00095 0.00262 -0.00136
Sn4 0.00043 -0.00074 0.00114
Gd1 -0.00042 0.00061 0.00111
Gd2 0.00027 0.00066 -0.00020
Gd3 -0.00003 -0.00030 0.00102
Gd4 0.00008 -0.00025 -0.00110
Ho1 -0.03712 -0.01864 -0.01363
Ho2 -0.00098 0.00096 0.00101
Ho3 0.00004 -0.00078 0.00132
Ho4 0.00085 0.00069 -0.00128

Br4 moved by -0.00191 0.01488 0.00001; energy -225851.664354
Sc1 -0.00077 -0.00237 0.00158
Sc2 0.00026 0.00372 0.00310
Sc3 -0.00074 -0.00607 -0.00035
Sc4 -0.01492 0.03200 -0.00899
Br1 0.00059 -0.00088 -0.00153
Br2 0.00041 0.00098 0.00036
Br3 0.00047 0.00158 0.00706
Br4 0.01143 -0.06947 0.00991
Br5 -0.00015 -0.00141 -0.00041
Br6 -0.00226 -0.00081 0.00038
Br7 -0.00112 -0.00135 -0.00066
Br8 0.00173 0.00252 0.00006
Br9 0.00157 -0.00049 -0.00370
Br10 0.00062 -0.00161 -0.00042
Br11 0.00067 -0.00238 0.00024
Br12 0.00065 0.00018 -0.00136
Br13 -0.00031 0.00060 -0.00115
Br14 -0.00072 0.00062 0.00100
Br15 0.00173 0.00416 0.00055
Br16 -0.00058 0.00190 -0.00033
Br17 -0.00070 0.00145 0.00019
Br18 -0.00029 -0.00002 -0.00039
Br19 0.00180 0.00696 0.00222
Br20 0.00087 0.00029 -0.00161
Br21 0.00197 -0.00059 0.00061
Br22 0.00070 0.00170 0.00005
Br23 0.00063 0.00045 -0.00010
Br24 0.00032 -0.00136 0.00066
Br25 -0.00044 0.00057 0.00012
Br26 0.00013 0.00260 -0.00044
Br27 -0.00066 -0.00037 0.00024
Br28 -0.00186 0.00112 -0.00057
Br29 -0.00105 0.00122 -0.00019
Br30 -0.00497 -0.00505 -0.00161
Br31 -0.00105 0.00062 0.00216
Br32 0.00084 -0.00074 -0.00006
Br33 0.00092 -0.00085 -0.00005
Br34 0.00120 0.00012 -0.00092
Br35 0.00038 0.00109 0.00014
Br36 -0.00017 0.00340 -0.00694
Br37 0.00168 0.00781 -0.00027
Br38 -0.00088 0.00119 -0.00002
Br39 -0.00100 0.00084 -0.00055
Br40 -0.00001 0.00073 0.00010
Br41 -0.00085 0.00815 -0.00149
Br42 -0.00575 0.00463 0.00698
Br43 0.00234 0.00010 -0.00049
Br44 0.00014 0.00003 -0.00006
Sn1 0.00012 0.00413 -0.00068
Sn2 0.00081 -0.00300 0.00138
Sn3 -0.00135 -0.00006 -0.00141
Sn4 0.00066 0.00011 0.00165
Gd1 -0.00032 0.00108 0.00112
Gd2 -0.00108 -0.00029 -0.00347
Gd3 -0.00027 -0.00083 0.00087
Gd4 0.00097 -0.00222 0.00211
Ho1 0.00835 0.01309 -0.00096
Ho2 -0.00214 -0.00769 0.00124
Ho3 0.00066 -0.00036 -0.00241
Ho4 0.00076 -0.00146 -0.00248

Br4 moved by 0.00191 -0.01488 -0.00001; energy -225851.664333
Sc1 -0.00078 0.00133 -0.00102
Sc2 0.00083 -0.00104 -0.00384
Sc3 0.00231 0.00718 -0.00020
Sc4 0.01524 -0.03749 0.01072
Br1 0.00041 -0.00039 -0.00005
Br2 0.00025 -0.00082 0.00052
Br3 -0.00313 -0.00167 -0.00406
Br4 -0.01408 0.07254 -0.01095
Br5 -0.00007 -0.00050 -0.00026
Br6 -0.00237 0.00050 -0.00032
Br7 -0.00041 0.00127 -0.00064
Br8 0.00056 -0.00319 0.00015
Br9 -0.00241 0.00011 0.00552
Br10 0.00074 -0.00100 -0.00001
Br11 0.00101 -0.00025 -0.00022
Br12 0.00061 -0.00008 -0.00030
Br13 0.00103 -0.00159 0.00164
Br14 -0.00058 -0.00105 -0.00034
Br15 -0.00217 -0.00499 0.00016
Br16 -0.00073 0.00158 -0.00021
Br17 -0.00089 0.00058 -0.00017
Br18 -0.00017 -0.00022 0.00020
Br19 -0.00176 -0.00772 -0.00179
Br20 0.00032 -0.00030 -0.00027
Br21 0.00196 -0.00064 0.00003
Br22 0.00067 -0.00016 -0.00046
Br23 0.00067 -0.00003 -0.00056
Br24 0.00038 0.00107 -0.00082
Br25 -0.00082 -0.00067 0.00155
Br26 -0.00080 -0.00278 -0.00044
Br27 -0.00072 -0.00117 0.00017
Br28 -0.00207 0.00011 -0.00008
Br29 -0.00124 -0.00058 -0.00002
Br30 0.00652 0.00523 0.00291
Br31 -0.00014 -0.00062 -0.00031
Br32 0.00075 -0.00130 0.00004
Br33 0.00039 -0.00265 0.00059
Br34 0.00146 -0.00004 -0.00207
Br35 0.00011 -0.00019 -0.00084
Br36 -0.00085 -0.00214 0.00862
Br37 -0.00246 -0.00698 -0.00024
Br38 -0.00079 0.00144 0.00001
Br39 -0.00037 0.00178 0.00099
Br40 -0.00013 0.00009 -0.00051
Br41 0.00132 -0.00803 0.00171
Br42 0.00667 -0.00435 -0.00891
Br43 0.00229 0.00021 0.00043
Br44 0.00009 0.00190 0.00073
Sn1 -0.00102 -0.00282 -0.00134
Sn2 0.00106 -0.00144 0.00156
Sn3 -0.00051 0.00451 -0.00154
Sn4 0.00024 -0.00144 0.00036
Gd1 -0.00060 0.00037 0.00047
Gd2 0.00125 0.00115 0.00176
Gd3 0.00010 -0.00002 0.00085
Gd4 -0.00005 0.00077 -0.00372
Ho1 -0.00596 -0.01015 -0.00234
Ho2 0.00039 0.00667 0.00138
Ho3 -0.00253 -0.00241 0.00590
Ho4 0.00097 0.00252 -0.00013

Br4 moved by -0.00203 -0.00111 0.01482; energy -225851.664694
Sc1 -0.00085 0.00049 -0.00010
Sc2 0.00091 0.00114 -0.00240
Sc3 0.00121 0.00155 0.00067
Sc4 0.00537 -0.01283 0.00886
Br1 0.00041 -0.00068 -0.00005
Br2 0.00029 -0.00010 0.00045
Br3 0.00071 0.00204 0.00380
Br4 -0.01313 0.01259 -0.02653
Br5 -0.00013 -0.00086 -0.00020
Br6 -0.00234 -0.00005 0.00034
Br7 -0.00059 0.00012 -0.00045
Br8 0.00101 -0.00077 -0.00003
Br9 -0.00270 -0.00112 0.00317
Br10 0.00073 -0.00124 0.00032
Br11 0.00100 -0.00115 -0.00012
Br12 0.00062 -0.00001 -0.00037
Br13 0.00057 -0.00169 0.00150
Br14 -0.00055 -0.00016 -0.00008
Br15 -0.00081 -0.00121 0.00001
Br16 -0.00070 0.00171 -0.00015
Br17 -0.00082 0.00106 0.00027
Br18 -0.00020 -0.00037 0.00009
Br19 -0.00050 -0.00012 0.00073
Br20 0.00069 -0.00013 -0.00118
Br21 0.00196 -0.00063 0.00060
Br22 0.00075 0.00077 -0.00026
Br23 0.00066 0.00019 -0.00011
Br24 0.00122 0.00078 0.00167
Br25 -0.00067 -0.00039 0.00055
Br26 -0.00046 -0.00048 -0.00056
Br27 -0.00071 -0.00079 0.00029
Br28 -0.00207 0.00044 -0.00004
Br29 -0.00112 0.00010 -0.00002
Br30 0.00448 -0.00064 0.00093
Br31 -0.00038 -0.00013 0.00037
Br32 0.00077 -0.00105 0.00021
Br33 0.00064 -0.00211 0.00032
Br34 0.00135 0.00017 -0.00097
Br35 0.00016 0.00080 -0.00026
Br36 0.00025 -0.00482 0.00752
Br37 -0.00094 -0.00010 -0.00081
Br38 -0.00089 0.00130 0.00011
Br39 -0.00059 0.00142 0.00088
Br40 0.00003 0.00059 -0.00011
Br41 0.00036 -0.00177 0.00083
Br42 -0.00216 0.00362 0.00024
Br43 0.00232 0.00015 0.00045
Br44 0.00021 0.00108 0.00043
Sn1 -0.00088 0.00015 -0.00194
Sn2 0.00095 -0.00213 0.00102
Sn3 -0.00081 0.00257 -0.00166
Sn4 0.00038 -0.00074 0.00009
Gd1 -0.00055 0.00073 -0.00010
Gd2 -0.00037 -0.00008 -0.00116
Gd3 -0.00011 -0.00038 0.00021
Gd4 0.00004 0.00062 -0.00220
Ho1 0.00677 0.00359 0.00347
Ho2 -0.00064 0.00059 0.00213
Ho3 -0.00090 -0.00218 0.00057
Ho4 0.00075 0.00054 -0.00123

Br4 moved by 0.00203 0.00111 -0.01482; energy -225851.664689
Sc1 -0.00070 -0.00158 0.00066
Sc2 0.00016 0.00154 0.00172
Sc3 0.00033 -0.00049 -0.00123
Sc4 -0.00643 0.01008 -0.00836
Br1 0.00060 -0.00058 -0.00155
Br2 0.00038 0.00027 0.00043
Br3 -0.00334 -0.00208 -0.00075
Br4 0.01266 -0.01200 0.02702
Br5 -0.00009 -0.00105 -0.00047
Br6 -0.00230 -0.00026 -0.00028
Br7 -0.00095 -0.00022 -0.00085
Br8 0.00128 0.00012 0.00024
Br9 0.00195 0.00078 -0.00139
Br10 0.00064 -0.00138 -0.00075
Br11 0.00068 -0.00148 0.00014
Br12 0.00063 0.00011 -0.00130
Br13 0.00015 0.00074 -0.00104
Br14 -0.00075 -0.00027 0.00073
Br15 0.00033 0.00031 0.00069
Br16 -0.00061 0.00178 -0.00039
Br17 -0.00077 0.00097 -0.00025
Br18 -0.00026 0.00014 -0.00029
Br19 0.00059 -0.00072 -0.00034
Br20 0.00050 0.00013 -0.00067
Br21 0.00197 -0.00061 0.00004
Br22 0.00063 0.00077 -0.00015
Br23 0.00064 0.00023 -0.00055
Br24 -0.00057 -0.00112 -0.00191
Br25 -0.00058 0.00029 0.00111
Br26 -0.00021 0.00032 -0.00032
Br27 -0.00067 -0.00076 0.00012
Br28 -0.00186 0.00079 -0.00061
Br29 -0.00117 0.00055 -0.00018
Br30 -0.00297 0.00072 0.00034
Br31 -0.00081 0.00013 0.00150
Br32 0.00082 -0.00098 -0.00023
Br33 0.00067 -0.00139 0.00023
Br34 0.00131 -0.00009 -0.00203
Br35 0.00033 0.00009 -0.00044
Br36 -0.00124 0.00593 -0.00576
Br37 0.00022 0.00111 0.00031
Br38 -0.00079 0.00133 -0.00013
Br39 -0.00078 0.00119 -0.00046
Br40 -0.00017 0.00023 -0.00029
Br41 0.00009 0.00204 -0.00063
Br42 0.00299 -0.00330 -0.00203
Br43 0.00231 0.00016 -0.00051
Br44 0.00001 0.00083 0.00024
Sn1 -0.00003 0.00117 -0.00008
Sn2 0.00092 -0.00231 0.00193
Sn3 -0.00105 0.00188 -0.00128
Sn4 0.00052 -0.00058 0.00194
Gd1 -0.00036 0.00072 0.00170
Gd2 0.00053 0.00093 -0.00055
Gd3 -0.00005 -0.00046 0.00152
Gd4 0.00087 -0.00206 0.00061
Ho1 -0.00516 -0.00097 -0.00713
Ho2 -0.00110 -0.00163 0.00048
Ho3 -0.00094 -0.00054 0.00289
Ho4 0.00098 0.00051 -0.00140

Br5 moved by 0.01500 0.00004 -0.00003; energy -225851.664263
Sc1 -0.00045 -0.00025 0.00027
Sc2 0.00204 0.00187 -0.00022
Sc3 0.00076 0.00038 -0.00020
Sc4 -0.00054 -0.00139 0.00041
Br1 0.00781 -0.00280 0.00125
Br2 0.00027 0.00011 0.00053
Br3 -0.00128 -0.00021 0.00124
Br4 -0.00036 0.00010 0.00006
Br5 -0.08318 -0.00275 0.00704
Br6 -0.00154 0.00139 -0.00379
Br7 -0.00143 0.00063 -0.00134
Br8 0.00112 -0.00027 0.00006
Br9 -0.00030 -0.00028 0.00061
Br10 0.00521 -0.00315 0.00059
Br11 0.00069 -0.00166 -0.00014
Br12 0.00325 -0.00062 0.00003
Br13 0.00021 -0.00060 0.00034
Br14 -0.00065 -0.00017 0.00015
Br15 -0.00025 -0.00050 0.00031
Br16 -0.00141 0.00418 0.00001
Br17 -0.00067 0.00095 0.00002
Br18 -0.00014 0.00026 0.00157
Br19 0.00005 -0.00046 0.00014
Br20 0.00066 -0.00004 -0.00104
Br21 0.00622 0.00031 -0.00206
Br22 0.00073 0.00109 -0.00046
Br23 0.00061 0.00027 -0.00017
Br24 0.00012 -0.00016 -0.00001
Br25 -0.00061 0.00002 0.00080
Br26 -0.00033 -0.00005 -0.00046
Br27 -0.00069 -0.00045 0.00024
Br28 -0.00201 0.00082 -0.00035
Br29 -0.00108 0.00015 -0.00010
Br30 0.00075 0.00000 0.00062
Br31 -0.00060 0.00002 0.00094
Br32 0.00073 -0.00092 -0.00003
Br33 0.00059 -0.00155 0.00011
Br34 0.00117 -0.00030 -0.00083
Br35 0.00021 0.00065 -0.00033
Br36 -0.00055 0.00067 0.00094
Br37 -0.00035 0.00058 -0.00026
Br38 -0.00291 0.00255 0.00044
Br39 -0.00147 0.00268 0.00120
Br40 -0.00007 0.00059 -0.00018
Br41 0.00023 0.00020 0.00007
Br42 0.00043 0.00023 -0.00106
Br43 0.00230 -0.00150 -0.00112
Br44 0.00008 0.00085 0.00026
Sn1 0.00015 0.00169 -0.00130
Sn2 0.00071 -0.00306 0.00135
Sn3 -0.00086 0.00184 -0.00132
Sn4 0.01688 -0.02015 -0.00221
Gd1 0.04750 0.02186 -0.00252
Gd2 0.00003 0.00031 -0.00019
Gd3 0.00070 -0.00094 0.00040
Gd4 0.00102 -0.00183 -0.00052
Ho1 0.00085 0.00155 -0.00139
Ho2 -0.00089 -0.00049 0.00154
Ho3 -0.00044 -0.00257 0.00159
Ho4 0.00095 0.00036 -0.00151

Br5 moved by -0.01500 -0.00004 0.00003; energy -225851.664280
Sc1 -0.00107 -0.00081 0.00024
Sc2 -0.00092 0.00082 -0.00051
Sc3 0.00079 0.00068 -0.00036
Sc4 -0.00054 -0.00128 0.00029
Br1 -0.00678 0.00143 -0.00264
Br2 0.00040 0.00007 0.00035
Br3 -0.00138 0.00013 0.00175
Br4 -0.00033 0.00019 0.00011
Br5 0.08012 -0.00026 -0.00734
Br6 -0.00313 -0.00171 0.00385
Br7 -0.00012 -0.00070 0.00001
Br8 0.00117 -0.00037 0.00015
Br9 -0.00050 -0.00009 0.00120
Br10 -0.00390 0.00042 -0.00115
Br11 0.00098 -0.00097 0.00016
Br12 -0.00202 0.00080 -0.00158
Br13 0.00051 -0.00040 0.00017
Br14 -0.00065 -0.00025 0.00050
Br15 -0.00023 -0.00040 0.00038
Br16 0.00008 -0.00068 -0.00055
Br17 -0.00092 0.00110 -0.00001
Br18 -0.00034 -0.00050 -0.00177
Br19 0.00009 -0.00035 0.00026
Br20 0.00052 0.00004 -0.00082
Br21 -0.00228 -0.00143 0.00259
Br22 0.00065 0.00047 0.00005
Br23 0.00069 0.00016 -0.00049
Br24 0.00056 -0.00015 -0.00016
Br25 -0.00065 -0.00011 0.00087
Br26 -0.00034 -0.00011 -0.00042
Br27 -0.00069 -0.00107 0.00017
Br28 -0.00191 0.00043 -0.00029
Br29 -0.00122 0.00051 -0.00011
Br30 0.00078 0.00009 0.00068
Br31 -0.00059 -0.00002 0.00093
Br32 0.00087 -0.00109 0.00001
Br33 0.00073 -0.00192 0.00044
Br34 0.00150 0.00041 -0.00220
Br35 0.00028 0.00025 -0.00037
Br36 -0.00046 0.00059 0.00065
Br37 -0.00038 0.00042 -0.00025
Br38 0.00124 0.00006 -0.00046
Br39 0.00009 -0.00003 -0.00072
Br40 -0.00007 0.00023 -0.00023
Br41 0.00022 0.00004 0.00013
Br42 0.00037 0.00014 -0.00074
Br43 0.00233 0.00192 0.00112
Br44 0.00014 0.00105 0.00042
Sn1 -0.00103 -0.00034 -0.00070
Sn2 0.00116 -0.00145 0.00159
Sn3 -0.00101 0.00257 -0.00162
Sn4 -0.01597 0.01825 0.00407
Gd1 -0.04551 -0.01883 0.00381
Gd2 0.00015 0.00054 -0.00150
Gd3 -0.00090 0.00004 0.00134
Gd4 -0.00011 0.00038 -0.00112
Ho1 0.00100 0.00119 -0.00208
Ho2 -0.00084 -0.00057 0.00108
Ho3 -0.00142 -0.00016 0.00191
Ho4 0.00077 0.00066 -0.00111

Br5 moved by -0.00191 0.01488 0.00001; energy -225851.664441
Sc1 -0.00116 -0.00163 -0.00256
Sc2 0.00054 0.00472 -0.00072
Sc3 0.00080 -0.00011 -0.00088
Sc4 -0.00043 -0.00089 0.00003
Br1 -0.00069 -0.00211 -0.00118
Br2 0.00064 0.00100 0.00065
Br3 -0.00137 -0.00048 0.00091
Br4 -0.00040 -0.00030 0.00014
Br5 0.00864 -0.05713 -0.00149
Br6 0.00068 0.00100 -0.00575
Br7 -0.00145 0.00043 -0.00317
Br8 0.00126 0.00009 0.00022
Br9 -0.00049 -0.00044 0.00108
Br10 -0.00003 -0.00505 -0.00017
Br11 0.00057 -0.00243 -0.00005
Br12 -0.00090 0.00297 0.00289
Br13 0.00040 -0.00130 0.00040
Br14 -0.00065 0.00018 0.00010
Br15 -0.00020 -0.00051 0.00041
Br16 0.00378 0.01040 -0.00079
Br17 -0.00066 0.00194 -0.00065
Br18 0.00149 -0.00007 0.00276
Br19 0.00004 -0.00047 0.00020
Br20 0.00025 0.00028 0.00020
Br21 0.00113 0.00361 -0.00387
Br22 0.00101 0.00198 -0.00041
Br23 0.00084 0.00143 -0.00064
Br24 0.00018 -0.00110 -0.00007
Br25 -0.00050 0.00034 0.00139
Br26 -0.00025 0.00032 -0.00038
Br27 -0.00037 0.00162 0.00028
Br28 -0.00163 0.00155 0.00039
Br29 -0.00092 0.00135 0.00017
Br30 0.00068 -0.00038 0.00070
Br31 -0.00067 0.00021 0.00117
Br32 0.00149 0.00090 -0.00026
Br33 0.00106 -0.00021 0.00104
Br34 0.00174 0.00297 -0.00525
Br35 0.00046 0.00123 -0.00068
Br36 -0.00066 0.00024 0.00160
Br37 -0.00035 0.00058 -0.00020
Br38 0.00071 0.00233 -0.00039
Br39 -0.00121 0.00304 0.00437
Br40 0.00000 0.00107 -0.00052
Br41 0.00030 0.00019 0.00024
Br42 0.00060 0.00010 -0.00143
Br43 0.00211 0.00996 0.00647
Br44 0.00003 -0.00034 0.00056
Sn1 -0.00010 0.00472 -0.00124
Sn2 -0.00171 -0.00794 0.00230
Sn3 -0.00161 -0.00077 -0.00149
Sn4 -0.01295 0.02141 0.00010
Gd1 0.00489 0.00780 0.00227
Gd2 -0.00073 -0.00024 0.00178
Gd3 -0.00286 -0.00583 0.00205
Gd4 -0.00027 -0.00087 -0.00509
Ho1 0.00093 0.00211 -0.00166
Ho2 -0.00083 -0.00112 0.00076
Ho3 -0.00165 -0.00054 0.00474
Ho4 0.00039 -0.00180 -0.00135

Br5 moved by 0.00191 -0.01488 -0.00001; energy -225851.664460
Sc1 -0.00039 0.00059 0.00314
Sc2 0.00054 -0.00206 0.00007
Sc3 0.00075 0.00118 0.00033
Sc4 -0.00066 -0.00180 0.00068
Br1 0.00170 0.00087 -0.00042
Br2 0.00003 -0.00084 0.00023
Br3 -0.00129 0.00039 0.00208
Br4 -0.00029 0.00061 0.00002
Br5 -0.01002 0.05703 0.00123
Br6 -0.00531 -0.00133 0.00582
Br7 -0.00009 -0.00053 0.00193
Br8 0.00103 -0.00074 -0.00002
Br9 -0.00031 0.00008 0.00071
Br10 0.00142 0.00249 -0.00026
Br11 0.00110 -0.00019 0.00007
Br12 0.00208 -0.00283 -0.00452
Br13 0.00033 0.00030 0.00011
Br14 -0.00065 -0.00061 0.00055
Br15 -0.00029 -0.00039 0.00028
Br16 -0.00497 -0.00671 0.00024
Br17 -0.00093 0.00009 0.00067
Br18 -0.00196 -0.00018 -0.00295
Br19 0.00010 -0.00035 0.00020
Br20 0.00094 -0.00029 -0.00207
Br21 0.00272 -0.00482 0.00449
Br22 0.00037 -0.00045 0.00001
Br23 0.00046 -0.00101 -0.00001
Br24 0.00051 0.00082 -0.00011
Br25 -0.00076 -0.00044 0.00026
Br26 -0.00042 -0.00049 -0.00050
Br27 -0.00101 -0.00318 0.00013
Br28 -0.00231 -0.00032 -0.00104
Br29 -0.00137 -0.00071 -0.00037
Br30 0.00085 0.00047 0.00060
Br31 -0.00053 -0.00021 0.00070
Br32 0.00010 -0.00294 0.00023
Br33 0.00025 -0.00329 -0.00051
Br34 0.00092 -0.00291 0.00231
Br35 0.00002 -0.00033 -0.00002
Br36 -0.00034 0.00104 -0.00002
Br37 -0.00038 0.00042 -0.00031
Br38 -0.00238 0.00027 0.00037
Br39 -0.00016 -0.00047 -0.00404
Br40 -0.00014 -0.00025 0.00013
Br41 0.00016 0.00005 -0.00004
Br42 0.00019 0.00027 -0.00036
Br43 0.00254 -0.00979 -0.00664
Br44 0.00020 0.00227 0.00011
Sn1 -0.00080 -0.00342 -0.00080
Sn2 0.00354 0.00354 0.00066
Sn3 -0.00025 0.00523 -0.00144
Sn4 0.01479 -0.02463 0.00165
Gd1 -0.00564 -0.00636 -0.00073
Gd2 0.00091 0.00111 -0.00352
Gd3 0.00273 0.00502 -0.00034
Gd4 0.00119 -0.00059 0.00354
Ho1 0.00091 0.00062 -0.00180
Ho2 -0.00090 0.00008 0.00187
Ho3 -0.00019 -0.00223 -0.00130
Ho4 0.00135 0.00286 -0.00128

Br5 moved by -0.00203 -0.00111 0.01482; energy -225851.664669
Sc1 -0.00197 -0.00159 0.00038
Sc2 0.00001 0.00145 -0.00167
Sc3 0.00082 0.00050 -0.00074
Sc4 -0.00037 -0.00135 -0.00049
Br1 0.00167 -0.00147 0.00069
Br2 0.00048 0.00028 0.00040
Br3 -0.00138 0.00008 0.00221
Br4 -0.00031 0.00012 0.00022
Br5 0.01806 0.00294 -0.02604
Br6 -0.00718 -0.00478 0.00729
Br7 0.00003 -0.00307 0.00301
Br8 0.00117 -0.00031 0.00022
Br9 -0.00072 -0.00010 0.00177
Br10 -0.00048 0.00041 0.00064
Br11 0.00065 -0.00131 0.00006
Br12 -0.00076 0.00073 -0.00167
Br13 0.00060 -0.00031 0.00025
Br14 -0.00068 -0.00035 0.00071
Br15 -0.00022 -0.00046 0.00050
Br16 -0.00034 0.00119 -0.00068
Br17 -0.00086 0.00076 -0.00029
Br18 0.00201 0.00180 0.00323
Br19 0.00009 -0.00043 0.00039
Br20 0.00043 0.00021 -0.00026
Br21 0.00277 -0.00151 0.00075
Br22 0.00040 0.00041 -0.00025
Br23 0.00068 0.00024 -0.00056
Br24 0.00044 -0.00047 -0.00003
Br25 -0.00062 0.00001 0.00110
Br26 -0.00031 -0.00005 -0.00035
Br27 -0.00068 -0.00086 0.00012
Br28 -0.00192 0.00069 -0.00052
Br29 -0.00116 0.00060 -0.00016
Br30 0.00080 0.00004 0.00082
Br31 -0.00068 0.00005 0.00117
Br32 0.00081 -0.00105 -0.00017
Br33 0.00056 -0.00160 0.00022
Br34 0.00139 0.00032 -0.00231
Br35 0.00030 0.00021 -0.00033
Br36 -0.00055 0.00065 0.00123
Br37 -0.00033 0.00048 -0.00015
Br38 -0.00003 0.00114 -0.00004
Br39 -0.00193 0.00507 0.00255
Br40 -0.00012 0.00026 -0.00026
Br41 0.00024 0.00011 0.00023
Br42 0.00021 0.00014 -0.00033
Br43 0.00241 -0.00008 -0.00035
Br44 0.00004 0.00128 0.00040
Sn1 -0.00004 -0.00009 -0.00195
Sn2 0.00096 -0.00206 0.00207
Sn3 -0.00094 0.00249 -0.00144
Sn4 -0.00308 0.00273 0.00491
Gd1 -0.01212 -0.00496 0.00606
Gd2 0.00123 0.00139 -0.00124
Gd3 -0.00014 -0.00032 0.00128
Gd4 0.00064 -0.00145 -0.00084
Ho1 0.00118 0.00128 -0.00292
Ho2 -0.00071 -0.00058 0.00049
Ho3 -0.00127 0.00021 0.00191
Ho4 0.00082 0.00040 -0.00123

Br5 moved by 0.00203 0.00111 -0.01482; energy -225851.664677
Sc1 0.00041 0.00051 0.00017
Sc2 0.00106 0.00123 0.00098
Sc3 0.00073 0.00057 0.00018
Sc4 -0.00071 -0.00133 0.00118
Br1 -0.00069 0.00019 -0.00227
Br2 0.00020 -0.00011 0.00048
Br3 -0.00128 -0.00016 0.00079
Br4 -0.00038 0.00018 -0.00005
Br5 -0.01827 -0.00501 0.02522
Br6 0.00269 0.00464 -0.00745
Br7 -0.00154 0.00286 -0.00418
Br8 0.00112 -0.00034 -0.00001
Br9 -0.00008 -0.00026 0.00003
Br10 0.00189 -0.00303 -0.00109
Br11 0.00103 -0.00132 -0.00004
Br12 0.00199 -0.00060 0.00001
Br13 0.00012 -0.00069 0.00026
Br14 -0.00062 -0.00007 -0.00005
Br15 -0.00027 -0.00043 0.00020
Br16 -0.00098 0.00228 0.00013
Br17 -0.00073 0.00127 0.00032
Br18 -0.00241 -0.00198 -0.00333
Br19 0.00005 -0.00039 0.00001
Br20 0.00075 -0.00021 -0.00160
Br21 0.00113 0.00026 -0.00008
Br22 0.00099 0.00114 -0.00016
Br23 0.00062 0.00019 -0.00010
Br24 0.00026 0.00017 -0.00014
Br25 -0.00063 -0.00011 0.00057
Br26 -0.00036 -0.00011 -0.00053
Br27 -0.00070 -0.00068 0.00029
Br28 -0.00201 0.00055 -0.00012
Br29 -0.00113 0.00005 -0.00005
Br30 0.00073 0.00005 0.00048
Br31 -0.00051 -0.00004 0.00070
Br32 0.00079 -0.00098 0.00015
Br33 0.00076 -0.00189 0.00032
Br34 0.00127 -0.00023 -0.00071
Br35 0.00019 0.00068 -0.00037
Br36 -0.00046 0.00062 0.00036
Br37 -0.00039 0.00052 -0.00036
Br38 -0.00163 0.00148 0.00002
Br39 0.00057 -0.00257 -0.00222
Br40 -0.00002 0.00056 -0.00014
Br41 0.00021 0.00013 -0.00003
Br42 0.00059 0.00023 -0.00146
Br43 0.00222 0.00044 0.00032
Br44 0.00018 0.00064 0.00027
Sn1 -0.00086 0.00142 -0.00008
Sn2 0.00090 -0.00238 0.00088
Sn3 -0.00093 0.00195 -0.00151
Sn4 0.00387 -0.00394 -0.00281
Gd1 0.01116 0.00638 -0.00433
Gd2 -0.00109 -0.00054 -0.00050
Gd3 -0.00004 -0.00054 0.00045
Gd4 0.00027 0.00001 -0.00078
Ho1 0.00067 0.00146 -0.00055
Ho2 -0.00102 -0.00047 0.00212
Ho3 -0.00059 -0.00292 0.00157
Ho4 0.00091 0.00065 -0.00139

Br6 moved by 0.01500 0.00004 -0.00003; energy -225851.664334
Sc1 -0.00064 -0.00048 0.00031
Sc2 0.00074 0.00138 -0.00029
Sc3 0.00073 0.00034 -0.00017
Sc4 -0.00060 -0.00145 0.00050
Br1 0.00056 -0.00106 -0.00064
Br2 0.00032 0.00008 0.00044
Br3 -0.00268 -0.00047 0.00303
Br4 -0.00032 0.00021 0.00007
Br5 0.00068 0.00216 -0.00499
Br6 -0.07115 -0.00590 0.00870
Br7 -0.00085 0.00009 -0.00080
Br8 0.00115 -0.00023 0.00004
Br9 -0.00047 -0.00019 0.00100
Br10 0.00286 -0.00663 0.00162
Br11 0.00384 -0.00352 -0.00092
Br12 0.00065 0.00014 -0.00074
Br13 0.00033 -0.00057 0.00025
Br14 -0.00086 0.00059 -0.00073
Br15 -0.00032 -0.00068 0.00037
Br16 -0.00167 0.00009 -0.00218
Br17 -0.00095 0.00246 0.00070
Br18 -0.00033 -0.00017 -0.00009
Br19 -0.00007 -0.00057 0.00002
Br20 0.00066 -0.00004 -0.00113
Br21 0.01954 0.00422 0.00579
Br22 0.00481 0.00072 0.00108
Br23 0.00067 0.00023 -0.00027
Br24 0.00032 -0.00013 -0.00009
Br25 -0.00061 -0.00001 0.00085
Br26 -0.00031 0.00002 -0.00051
Br27 -0.00073 -0.00043 0.00027
Br28 -0.00195 0.00079 -0.00027
Br29 -0.00123 0.00029 -0.00018
Br30 0.00075 0.00013 0.00064
Br31 -0.00055 0.00000 0.00082
Br32 0.00066 -0.00088 0.00020
Br33 0.00061 -0.00156 0.00030
Br34 0.00134 0.00014 -0.00153
Br35 0.00023 0.00050 -0.00038
Br36 -0.00057 0.00043 0.00066
Br37 -0.00036 0.00056 -0.00028
Br38 -0.00080 0.00141 -0.00001
Br39 -0.00103 0.00210 0.00066
Br40 -0.00006 0.00045 -0.00021
Br41 0.00024 0.00017 0.00008
Br42 0.00043 0.00019 -0.00099
Br43 0.00227 0.00045 0.00007
Br44 0.00009 0.00079 0.00041
Sn1 0.00649 -0.00621 -0.00632
Sn2 0.00232 -0.00266 0.00054
Sn3 -0.00087 0.00158 -0.00157
Sn4 0.00122 -0.00192 0.00097
Gd1 0.01043 -0.00041 0.01381
Gd2 0.02421 0.01539 -0.01901
Gd3 -0.00017 -0.00073 0.00078
Gd4 0.00074 -0.00116 -0.00124
Ho1 0.00127 0.00136 -0.00211
Ho2 -0.00103 -0.00037 0.00208
Ho3 -0.00091 -0.00157 0.00184
Ho4 0.00090 0.00054 -0.00124

Br6 moved by -0.01500 -0.00004 0.00003; energy -225851.664408
Sc1 -0.00092 -0.00058 0.00026
Sc2 0.00034 0.00130 -0.00040
Sc3 0.00082 0.00072 -0.00039
Sc4 -0.00049 -0.00122 0.00019
Br1 0.00045 -0.00020 -0.00096
Br2 0.00034 0.00008 0.00044
Br3 0.00002 0.00037 0.00001
Br4 -0.00037 0.00009 0.00010
Br5 -0.00089 -0.00411 0.00437
Br6 0.06553 0.00491 -0.00826
Br7 -0.00068 -0.00018 -0.00050
Br8 0.00114 -0.00041 0.00016
Br9 -0.00033 -0.00017 0.00079
Br10 -0.00147 0.00395 -0.00201
Br11 -0.00218 0.00082 0.00086
Br12 0.00060 -0.00005 -0.00094
Br13 0.00040 -0.00043 0.00026
Br14 -0.00045 -0.00099 0.00137
Br15 -0.00017 -0.00022 0.00033
Br16 0.00039 0.00336 0.00159
Br17 -0.00065 -0.00044 -0.00067
Br18 -0.00012 -0.00007 -0.00011
Br19 0.00021 -0.00025 0.00037
Br20 0.00053 0.00003 -0.00074
Br21 -0.01534 -0.00523 -0.00488
Br22 -0.00347 0.00085 -0.00150
Br23 0.00063 0.00020 -0.00038
Br24 0.00037 -0.00017 -0.00008
Br25 -0.00065 -0.00009 0.00081
Br26 -0.00036 -0.00018 -0.00037
Br27 -0.00064 -0.00111 0.00014
Br28 -0.00198 0.00045 -0.00038
Br29 -0.00106 0.00036 -0.00003
Br30 0.00078 -0.00004 0.00067
Br31 -0.00064 0.00001 0.00105
Br32 0.00093 -0.00115 -0.00022
Br33 0.00071 -0.00193 0.00025
Br34 0.00132 -0.00006 -0.00147
Br35 0.00026 0.00040 -0.00032
Br36 -0.00042 0.00085 0.00094
Br37 -0.00037 0.00044 -0.00023
Br38 -0.00087 0.00122 -0.00001
Br39 -0.00034 0.00049 -0.00024
Br40 -0.00008 0.00037 -0.00019
Br41 0.00022 0.00007 0.00012
Br42 0.00036 0.00017 -0.00080
Br43 0.00237 -0.00014 -0.00013
Br44 0.00012 0.00120 0.00026
Sn1 -0.00741 0.00740 0.00420
Sn2 -0.00045 -0.00179 0.00240
Sn3 -0.00100 0.00283 -0.00139
Sn4 -0.00034 0.00060 0.00106
Gd1 -0.01135 0.00183 -0.01185
Gd2 -0.02327 -0.01376 0.01640
Gd3 0.00000 -0.00012 0.00094
Gd4 0.00016 -0.00030 -0.00034
Ho1 0.00058 0.00139 -0.00134
Ho2 -0.00071 -0.00068 0.00056
Ho3 -0.00094 -0.00117 0.00162
Ho4 0.00084 0.00051 -0.00139

Br6 moved by -0.00191 0.01488 0.00001; energy -225851.664535
Sc1 -0.00084 -0.00004 0.00022
Sc2 0.00046 0.00191 0.00022
Sc3 0.00067 -0.00084 -0.00067
Sc4 -0.00046 -0.00146 -0.00159
Br1 0.00066 -0.00083 -0.00113
Br2 0.00034 0.00009 0.00043
Br3 -0.00125 -0.00170 -0.00164
Br4 -0.00042 -0.00052 0.00013
Br5 0.00131 0.00002 -0.00414
Br6 0.00082 -0.04681 0.00440
Br7 -0.00085 -0.00005 -0.00078
Br8 0.00114 0.00028 -0.00004
Br9 -0.00023 -0.00035 0.00051
Br10 -0.00479 0.00618 -0.00404
Br11 0.00016 -0.00585 0.00047
Br12 0.00016 -0.00059 -0.00100
Br13 0.00030 -0.00079 0.00025
Br14 -0.00071 0.00059 -0.00108
Br15 -0.00025 -0.00066 0.00018
Br16 -0.00009 0.00429 0.00587
Br17 0.00275 0.00822 0.00091
Br18 -0.00026 -0.00046 -0.00013
Br19 0.00001 -0.00069 -0.00008
Br20 0.00070 -0.00006 -0.00120
Br21 0.00444 -0.00154 0.00369
Br22 0.00124 0.00505 -0.00084
Br23 0.00069 0.00056 -0.00002
Br24 0.00035 -0.00020 -0.00009
Br25 -0.00065 0.00071 0.00112
Br26 -0.00022 0.00041 -0.00049
Br27 -0.00048 0.00016 0.00036
Br28 -0.00182 0.00193 -0.00054
Br29 -0.00094 0.00038 0.00015
Br30 0.00098 -0.00059 0.00129
Br31 -0.00070 0.00017 0.00123
Br32 0.00096 -0.00028 0.00028
Br33 0.00148 0.00019 0.00015
Br34 0.00134 0.00031 -0.00160
Br35 0.00031 0.00073 -0.00030
Br36 0.00007 0.00151 0.00238
Br37 -0.00024 0.00096 -0.00009
Br38 -0.00076 0.00223 -0.00007
Br39 -0.00098 0.00165 0.00006
Br40 -0.00003 0.00069 -0.00016
Br41 0.00042 0.00052 0.00029
Br42 0.00025 0.00027 -0.00040
Br43 0.00261 0.00072 -0.00058
Br44 -0.00159 0.01058 0.00055
Sn1 -0.00141 0.00813 0.00458
Sn2 -0.00008 -0.00351 -0.00076
Sn3 -0.00246 -0.00211 -0.00107
Sn4 -0.00039 -0.00160 0.00238
Gd1 -0.00222 0.00931 -0.00384
Gd2 0.00360 0.00871 -0.00620
Gd3 -0.00040 -0.00249 0.00090
Gd4 -0.00191 -0.00418 -0.00023
Ho1 0.00048 0.00331 -0.00062
Ho2 -0.00125 -0.00084 0.00270
Ho3 -0.00088 -0.00174 0.00161
Ho4 0.00082 -0.00002 -0.00187

Br6 moved by 0.00191 -0.01488 -0.00001; energy -225851.664527
Sc1 -0.00072 -0.00102 0.00036
Sc2 0.00062 0.00077 -0.00089
Sc3 0.00088 0.00192 0.00013
Sc4 -0.00062 -0.00122 0.00232
Br1 0.00034 -0.00042 -0.00048
Br2 0.00033 0.00007 0.00045
Br3 -0.00141 0.00161 0.00469
Br4 -0.00027 0.00083 0.00004
Br5 -0.00154 -0.00190 0.00350
Br6 -0.00614 0.04723 -0.00395
Br7 -0.00069 -0.00004 -0.00052
Br8 0.00115 -0.00094 0.00025
Br9 -0.00056 -0.00001 0.00128
Br10 0.00636 -0.00901 0.00374
Br11 0.00153 0.00326 -0.00044
Br12 0.00109 0.00068 -0.00068
Br13 0.00042 -0.00020 0.00026
Br14 -0.00059 -0.00102 0.00174
Br15 -0.00023 -0.00024 0.00051
Br16 -0.00123 -0.00079 -0.00631
Br17 -0.00423 -0.00598 -0.00088
Br18 -0.00020 0.00022 -0.00007
Br19 0.00013 -0.00013 0.00048
Br20 0.00049 0.00005 -0.00067
Br21 -0.00060 0.00022 -0.00307
Br22 0.00007 -0.00345 0.00039
Br23 0.00061 -0.00014 -0.00064
Br24 0.00034 -0.00009 -0.00008
Br25 -0.00060 -0.00082 0.00054
Br26 -0.00045 -0.00058 -0.00039
Br27 -0.00090 -0.00171 0.00005
Br28 -0.00211 -0.00070 -0.00010
Br29 -0.00135 0.00027 -0.00036
Br30 0.00055 0.00069 0.00001
Br31 -0.00049 -0.00017 0.00063
Br32 0.00064 -0.00176 -0.00029
Br33 -0.00017 -0.00368 0.00040
Br34 0.00132 -0.00022 -0.00139
Br35 0.00017 0.00017 -0.00040
Br36 -0.00109 -0.00025 -0.00081
Br37 -0.00049 0.00003 -0.00042
Br38 -0.00092 0.00040 0.00005
Br39 -0.00039 0.00093 0.00038
Br40 -0.00011 0.00013 -0.00024
Br41 0.00003 -0.00029 -0.00010
Br42 0.00056 0.00010 -0.00141
Br43 0.00202 -0.00041 0.00053
Br44 0.00185 -0.00880 0.00012
Sn1 0.00077 -0.00742 -0.00712
Sn2 0.00195 -0.00088 0.00369
Sn3 0.00057 0.00656 -0.00188
Sn4 0.00129 0.00024 -0.00037
Gd1 0.00133 -0.00787 0.00553
Gd2 -0.00324 -0.00785 0.00428
Gd3 0.00024 0.00166 0.00082
Gd4 0.00285 0.00274 -0.00138
Ho1 0.00138 -0.00059 -0.00283
Ho2 -0.00048 -0.00020 -0.00007
Ho3 -0.00097 -0.00101 0.00186
Ho4 0.00091 0.00107 -0.00074

Br6 moved by -0.00203 -0.00111 0.01482; energy -225851.664329
Sc1 -0.00035 -0.00123 -0.00286
Sc2 0.00130 0.00170 -0.00384
Sc3 0.00092 0.00050 -0.00145
Sc4 -0.00058 -0.00210 -0.00124
Br1 0.00042 -0.00292 0.00175
Br2 0.00054 0.00048 0.00085
Br3 -0.00309 0.00179 0.01694
Br4 -0.00013 0.00056 0.00045
Br5 -0.00414 -0.00783 0.00714
Br6 0.01473 0.00929 -0.07256
Br7 -0.00070 -0.00052 -0.00012
Br8 0.00113 -0.00055 0.00034
Br9 -0.00142 0.00003 0.00346
Br10 0.00363 -0.00693 -0.00214
Br11 0.00096 0.00017 0.00068
Br12 0.00179 0.00196 0.00143
Br13 0.00051 -0.00058 0.00067
Br14 -0.00062 -0.00127 0.00167
Br15 -0.00024 -0.00092 0.00092
Br16 -0.00023 0.00961 0.00713
Br17 -0.00099 -0.00037 -0.00291
Br18 -0.00007 -0.00019 0.00063
Br19 0.00001 -0.00067 0.00065
Br20 -0.00007 0.00025 0.00087
Br21 0.00441 0.00273 -0.00177
Br22 -0.00236 -0.00386 -0.00049
Br23 0.00057 0.00042 -0.00030
Br24 0.00034 -0.00061 0.00036
Br25 -0.00076 0.00002 0.00112
Br26 -0.00029 -0.00027 -0.00017
Br27 -0.00072 -0.00021 0.00000
Br28 -0.00194 0.00028 -0.00146
Br29 -0.00090 0.00074 0.00037
Br30 0.00092 0.00050 0.00121
Br31 -0.00101 0.00020 0.00206
Br32 0.00098 -0.00082 -0.00144
Br33 0.00082 -0.00168 0.00005
Br34 0.00125 -0.00013 -0.00131
Br35 0.00036 0.00044 -0.00011
Br36 -0.00030 0.00111 0.00116
Br37 -0.00024 0.00064 -0.00003
Br38 -0.00093 0.00056 -0.00020
Br39 -0.00019 0.00067 -0.00170
Br40 -0.00008 0.00043 -0.00001
Br41 0.00030 0.00026 0.00029
Br42 -0.00009 0.00032 0.00040
Br43 0.00240 -0.00047 -0.00111
Br44 -0.00089 0.00668 0.00029
Sn1 -0.00317 0.00141 0.01020
Sn2 -0.00045 -0.00596 0.00389
Sn3 -0.00125 0.00439 0.00049
Sn4 0.00065 0.00336 0.00260
Gd1 0.00271 -0.00086 0.01147
Gd2 -0.01433 -0.00933 0.02127
Gd3 -0.00023 -0.00007 0.00211
Gd4 -0.00103 -0.00105 0.00109
Ho1 0.00220 0.00074 -0.00565
Ho2 -0.00023 0.00008 -0.00105
Ho3 -0.00068 -0.00078 0.00041
Ho4 0.00082 -0.00015 -0.00252

Br6 moved by 0.00203 0.00111 -0.01482; energy -225851.664318
Sc1 -0.00120 0.00016 0.00339
Sc2 -0.00022 0.00099 0.00312
Sc3 0.00063 0.00056 0.00088
Sc4 -0.00050 -0.00057 0.00191
Br1 0.00058 0.00161 -0.00331
Br2 0.00013 -0.00030 0.00004
Br3 0.00047 -0.00188 -0.01458
Br4 -0.00056 -0.00027 -0.00028
Br5 0.00379 0.00571 -0.00756
Br6 -0.02093 -0.00980 0.07237
Br7 -0.00083 0.00042 -0.00118
Br8 0.00116 -0.00010 -0.00013
Br9 0.00062 -0.00039 -0.00167
Br10 -0.00227 0.00433 0.00165
Br11 0.00072 -0.00284 -0.00068
Br12 -0.00052 -0.00182 -0.00306
Br13 0.00022 -0.00042 -0.00016
Br14 -0.00068 0.00084 -0.00101
Br15 -0.00024 0.00002 -0.00023
Br16 -0.00107 -0.00592 -0.00747
Br17 -0.00063 0.00236 0.00293
Br18 -0.00039 -0.00005 -0.00082
Br19 0.00013 -0.00015 -0.00024
Br20 0.00126 -0.00025 -0.00272
Br21 -0.00058 -0.00398 0.00234
Br22 0.00379 0.00545 0.00007
Br23 0.00073 0.00000 -0.00036
Br24 0.00035 0.00031 -0.00053
Br25 -0.00050 -0.00012 0.00055
Br26 -0.00037 0.00011 -0.00071
Br27 -0.00066 -0.00134 0.00041
Br28 -0.00199 0.00096 0.00081
Br29 -0.00139 -0.00009 -0.00057
Br30 0.00061 -0.00042 0.00009
Br31 -0.00018 -0.00020 -0.00019
Br32 0.00061 -0.00120 0.00140
Br33 0.00049 -0.00181 0.00050
Br34 0.00141 0.00021 -0.00169
Br35 0.00013 0.00045 -0.00059
Br36 -0.00070 0.00017 0.00045
Br37 -0.00049 0.00036 -0.00048
Br38 -0.00074 0.00206 0.00017
Br39 -0.00118 0.00195 0.00211
Br40 -0.00006 0.00039 -0.00039
Br41 0.00016 -0.00002 -0.00009
Br42 0.00088 0.00004 -0.00219
Br43 0.00223 0.00077 0.00103
Br44 0.00111 -0.00471 0.00038
Sn1 0.00243 -0.00042 -0.01230
Sn2 0.00229 0.00150 -0.00090
Sn3 -0.00061 0.00004 -0.00343
Sn4 0.00024 -0.00465 -0.00053
Gd1 -0.00303 0.00210 -0.00866
Gd2 0.01547 0.01090 -0.02362
Gd3 0.00007 -0.00078 -0.00037
Gd4 0.00193 -0.00042 -0.00268
Ho1 -0.00036 0.00202 0.00217
Ho2 -0.00151 -0.00114 0.00366
Ho3 -0.00117 -0.00195 0.00305
Ho4 0.00091 0.00118 -0.00011

Br7 moved by 0.01500 0.00004 -0.00003; energy -225851.664294
Sc1 -0.00053 -0.00250 0.00066
Sc2 0.03667 0.01762 0.01275
Sc3 0.00063 0.00036 -0.00043
Sc4 -0.00110 -0.00077 0.00092
Br1 0.00792 0.00168 -0.00573
Br2 0.00037 0.00085 0.00037
Br3 -0.00135 -0.00001 0.00185
Br4 -0.00030 -0.00021 0.00025
Br5 -0.00076 -0.00173 0.00030
Br6 -0.00240 -0.00025 0.00007
Br7 -0.07822 0.00226 -0.02691
Br8 0.00120 -0.00018 0.00016
Br9 -0.00139 0.00067 0.00403
Br10 0.00040 -0.00166 -0.00031
Br11 0.00078 -0.00142 0.00005
Br12 0.00059 0.00038 -0.00124
Br13 0.00534 0.00253 0.00142
Br14 -0.00065 -0.00017 0.00054
Br15 -0.00012 -0.00031 0.00055
Br16 -0.00063 0.00185 -0.00037
Br17 -0.00080 0.00106 -0.00004
Br18 -0.00069 0.00211 -0.00060
Br19 0.00011 -0.00034 0.00034
Br20 0.00049 0.00012 -0.00065
Br21 0.00198 -0.00059 0.00029
Br22 0.00067 0.00091 -0.00017
Br23 0.00056 0.00040 -0.00048
Br24 0.01231 -0.00450 0.00509
Br25 -0.00061 0.00000 0.00099
Br26 -0.00028 0.00007 -0.00040
Br27 -0.00064 -0.00043 0.00024
Br28 -0.00204 0.00081 -0.00003
Br29 -0.00110 0.00088 -0.00019
Br30 0.00073 -0.00025 0.00070
Br31 -0.00056 0.00007 0.00086
Br32 0.00083 -0.00082 0.00008
Br33 0.00067 -0.00164 0.00031
Br34 0.00148 -0.00154 -0.00255
Br35 0.00097 -0.00012 -0.00024
Br36 -0.00051 0.00057 0.00090
Br37 -0.00025 0.00047 -0.00022
Br38 -0.00106 0.00286 0.00206
Br39 -0.00069 0.00129 0.00065
Br40 -0.00031 0.00246 -0.00057
Br41 0.00033 0.00022 0.00002
Br42 0.00067 0.00073 -0.00278
Br43 0.00230 0.00037 0.00014
Br44 0.00010 0.00087 0.00036
Sn1 -0.00030 0.00094 -0.00120
Sn2 0.00094 -0.00274 0.00168
Sn3 -0.00095 0.00188 -0.00166
Sn4 0.00273 -0.00026 -0.00119
Gd1 0.00070 0.00045 0.00210
Gd2 0.00003 0.00045 -0.00108
Gd3 0.00057 -0.00172 0.00079
Gd4 0.00052 -0.00078 -0.00123
Ho1 0.00116 0.00158 -0.00285
Ho2 -0.00093 -0.00093 0.00082
Ho3 0.01311 -0.02282 0.01161
Ho4 0.00132 -0.00104 -0.00081

Br7 moved by -0.01500 -0.00004 0.00003; energy -225851.664326
Sc1 -0.00101 0.00138 -0.00010
Sc2 -0.03377 -0.01347 -0.01257
Sc3 0.00092 0.00071 -0.00012
Sc4 0.00001 -0.00189 -0.00021
Br1 -0.00685 -0.00284 0.00399
Br2 0.00030 -0.00067 0.00051
Br3 -0.00131 -0.00007 0.00115
Br4 -0.00039 0.00050 -0.00008
Br5 0.00054 -0.00021 -0.00096
Br6 -0.00223 -0.00006 -0.00001
Br7 0.07485 -0.00350 0.02460
Br8 0.00109 -0.00047 0.00005
Br9 0.00057 -0.00105 -0.00225
Br10 0.00096 -0.00096 -0.00011
Br11 0.00089 -0.00121 -0.00003
Br12 0.00067 -0.00027 -0.00043
Br13 -0.00458 -0.00345 -0.00089
Br14 -0.00065 -0.00025 0.00012
Br15 -0.00037 -0.00058 0.00015
Br16 -0.00068 0.00165 -0.00018
Br17 -0.00079 0.00097 0.00006
Br18 0.00022 -0.00233 0.00040
Br19 0.00003 -0.00048 0.00006
Br20 0.00070 -0.00012 -0.00120
Br21 0.00195 -0.00064 0.00036
Br22 0.00071 0.00064 -0.00024
Br23 0.00074 0.00003 -0.00018
Br24 -0.01150 0.00405 -0.00506
Br25 -0.00065 -0.00010 0.00067
Br26 -0.00038 -0.00023 -0.00048
Br27 -0.00074 -0.00111 0.00018
Br28 -0.00189 0.00043 -0.00061
Br29 -0.00119 -0.00022 -0.00002
Br30 0.00080 0.00033 0.00060
Br31 -0.00063 -0.00007 0.00100
Br32 0.00076 -0.00121 -0.00011
Br33 0.00065 -0.00185 0.00023
Br34 0.00117 0.00163 -0.00041
Br35 -0.00049 0.00109 -0.00047
Br36 -0.00050 0.00070 0.00069
Br37 -0.00048 0.00052 -0.00030
Br38 -0.00060 -0.00025 -0.00210
Br39 -0.00067 0.00132 -0.00021
Br40 0.00018 -0.00166 0.00017
Br41 0.00013 0.00002 0.00018
Br42 0.00015 -0.00035 0.00094
Br43 0.00233 -0.00006 -0.00020
Br44 0.00013 0.00105 0.00031
Sn1 -0.00060 0.00040 -0.00082
Sn2 0.00093 -0.00172 0.00127
Sn3 -0.00092 0.00256 -0.00128
Sn4 -0.00184 -0.00104 0.00315
Gd1 -0.00161 0.00099 -0.00049
Gd2 0.00013 0.00039 -0.00064
Gd3 -0.00076 0.00087 0.00092
Gd4 0.00040 -0.00067 -0.00036
Ho1 0.00069 0.00116 -0.00062
Ho2 -0.00081 -0.00012 0.00179
Ho3 -0.01513 0.01972 -0.00798
Ho4 0.00039 0.00207 -0.00182

Br7 moved by -0.00191 0.01488 0.00001; energy -225851.664345
Sc1 -0.00262 -0.00656 0.00009
Sc2 0.00321 0.01200 -0.00022
Sc3 0.00053 -0.00026 0.00088
Sc4 -0.00151 0.00052 0.00330
Br1 0.00273 -0.00018 -0.00475
Br2 0.00103 0.00268 0.00046
Br3 -0.00140 0.00002 0.00199
Br4 -0.00044 -0.00112 0.00013
Br5 0.00062 -0.00029 -0.00328
Br6 -0.00217 -0.00013 -0.00042
Br7 0.01123 -0.07055 0.01166
Br8 0.00124 0.00034 0.00005
Br9 -0.00041 0.00132 0.00887
Br10 0.00044 -0.00171 -0.00075
Br11 0.00079 -0.00142 0.00001
Br12 0.00088 0.00054 -0.00141
Br13 0.00232 0.00480 0.00161
Br14 -0.00068 0.00003 0.00052
Br15 -0.00006 -0.00006 0.00063
Br16 -0.00042 0.00255 -0.00049
Br17 -0.00076 0.00129 0.00003
Br18 0.00314 0.00671 0.00017
Br19 0.00012 0.00005 0.00060
Br20 0.00018 0.00058 0.00017
Br21 0.00204 -0.00010 0.00015
Br22 0.00073 0.00117 -0.00016
Br23 0.00078 0.00095 0.00018
Br24 -0.00478 -0.00518 -0.00233
Br25 -0.00058 0.00000 0.00054
Br26 -0.00036 0.00068 -0.00061
Br27 -0.00082 0.00017 0.00046
Br28 -0.00200 0.00070 0.00007
Br29 -0.00071 0.00275 -0.00013
Br30 0.00049 -0.00097 0.00060
Br31 -0.00028 0.00023 0.00011
Br32 0.00089 -0.00060 0.00022
Br33 0.00073 -0.00162 0.00024
Br34 -0.00075 0.00398 0.00395
Br35 -0.00095 0.00986 -0.00201
Br36 -0.00040 0.00043 0.00024
Br37 -0.00047 0.00056 -0.00052
Br38 -0.00060 0.00130 0.00184
Br39 -0.00072 0.00101 0.00006
Br40 0.00142 0.00445 0.00005
Br41 0.00031 0.00024 -0.00025
Br42 0.00223 0.00035 -0.00693
Br43 0.00241 -0.00049 0.00038
Br44 0.00007 0.00054 0.00029
Sn1 -0.00031 0.00138 -0.00050
Sn2 0.00057 -0.00441 0.00142
Sn3 -0.00104 0.00151 -0.00166
Sn4 0.00064 0.00390 0.00146
Gd1 -0.00084 -0.00080 0.00310
Gd2 -0.00011 -0.00002 -0.00088
Gd3 -0.00120 -0.00159 -0.00168
Gd4 0.00053 -0.00032 -0.00071
Ho1 0.00239 0.00204 -0.00497
Ho2 -0.00081 -0.00232 0.00040
Ho3 -0.01535 0.03469 -0.01045
Ho4 -0.00114 -0.00561 -0.00176

Br7 moved by 0.00191 -0.01488 -0.00001; energy -225851.664329
Sc1 0.00104 0.00552 0.00047
Sc2 -0.00175 -0.00917 -0.00032
Sc3 0.00102 0.00133 -0.00146
Sc4 0.00043 -0.00321 -0.00262
Br1 -0.00177 -0.00114 0.00319
Br2 -0.00036 -0.00253 0.00042
Br3 -0.00126 -0.00010 0.00101
Br4 -0.00025 0.00143 0.00004
Br5 -0.00085 -0.00161 0.00256
Br6 -0.00246 -0.00018 0.00049
Br7 -0.01441 0.07317 -0.01425
Br8 0.00105 -0.00100 0.00016
Br9 -0.00037 -0.00171 -0.00707
Br10 0.00092 -0.00091 0.00033
Br11 0.00088 -0.00121 0.00001
Br12 0.00038 -0.00045 -0.00026
Br13 -0.00166 -0.00578 -0.00109
Br14 -0.00062 -0.00045 0.00014
Br15 -0.00043 -0.00085 0.00006
Br16 -0.00089 0.00094 -0.00005
Br17 -0.00083 0.00074 -0.00001
Br18 -0.00349 -0.00678 -0.00035
Br19 0.00002 -0.00087 -0.00020
Br20 0.00101 -0.00058 -0.00203
Br21 0.00189 -0.00114 0.00050
Br22 0.00065 0.00037 -0.00025
Br23 0.00052 -0.00052 -0.00085
Br24 0.00548 0.00494 0.00216
Br25 -0.00067 -0.00010 0.00113
Br26 -0.00030 -0.00084 -0.00027
Br27 -0.00056 -0.00172 -0.00005
Br28 -0.00193 0.00054 -0.00071
Br29 -0.00158 -0.00211 -0.00007
Br30 0.00105 0.00107 0.00070
Br31 -0.00091 -0.00022 0.00177
Br32 0.00070 -0.00143 -0.00025
Br33 0.00058 -0.00187 0.00030
Br34 0.00348 -0.00398 -0.00703
Br35 0.00146 -0.00912 0.00133
Br36 -0.00060 0.00084 0.00136
Br37 -0.00026 0.00044 0.00001
Br38 -0.00109 0.00134 -0.00186
Br39 -0.00064 0.00161 0.00039
Br40 -0.00159 -0.00370 -0.00045
Br41 0.00015 0.00000 0.00045
Br42 -0.00145 0.00002 0.00518
Br43 0.00222 0.00081 -0.00044
Br44 0.00015 0.00138 0.00039
Sn1 -0.00059 -0.00006 -0.00153
Sn2 0.00130 -0.00002 0.00153
Sn3 -0.00083 0.00294 -0.00128
Sn4 0.00027 -0.00526 0.00049
Gd1 -0.00008 0.00228 -0.00152
Gd2 0.00027 0.00087 -0.00084
Gd3 0.00105 0.00072 0.00343
Gd4 0.00038 -0.00114 -0.00089
Ho1 -0.00055 0.00070 0.00152
Ho2 -0.00093 0.00129 0.00222
Ho3 0.01469 -0.04022 0.01511
Ho4 0.00290 0.00671 -0.00085

Br7 moved by -0.00203 -0.00111 0.01482; energy -225851.664635
Sc1 -0.00052 0.00005 0.00140
Sc2 0.00779 0.00363 0.00843
Sc3 0.00093 0.00104 -0.00087
Sc4 0.00045 -0.00151 -0.00218
Br1 -0.00327 -0.00324 0.00108
Br2 0.00018 -0.00029 0.00029
Br3 -0.00134 0.00007 0.00224
Br4 -0.00049 0.00027 0.00023
Br5 -0.00072 -0.00347 0.00304
Br6 -0.00246 -0.00029 0.00056
Br7 -0.01621 0.01457 -0.03405
Br8 0.00119 -0.00042 0.00022
Br9 0.00152 0.00369 0.00802
Br10 0.00048 -0.00163 0.00061
Br11 0.00075 -0.00144 0.00018
Br12 0.00063 -0.00028 -0.00137
Br13 0.00021 0.00012 0.00094
Br14 -0.00067 -0.00022 0.00068
Br15 -0.00027 -0.00017 0.00043
Br16 -0.00066 0.00143 -0.00030
Br17 -0.00081 0.00098 0.00017
Br18 -0.00088 -0.00077 -0.00072
Br19 0.00016 -0.00002 0.00058
Br20 0.00075 -0.00006 -0.00137
Br21 0.00190 -0.00083 0.00057
Br22 0.00064 0.00082 -0.00009
Br23 0.00076 0.00032 -0.00092
Br24 0.00379 -0.00079 0.00016
Br25 -0.00065 -0.00003 0.00133
Br26 -0.00031 -0.00020 -0.00035
Br27 -0.00068 -0.00065 0.00015
Br28 -0.00201 0.00079 0.00005
Br29 -0.00127 -0.00002 -0.00028
Br30 0.00084 0.00012 0.00094
Br31 -0.00058 -0.00010 0.00088
Br32 0.00080 -0.00091 0.00021
Br33 0.00062 -0.00169 0.00044
Br34 0.00051 0.00233 -0.00167
Br35 0.00054 -0.00225 0.00051
Br36 -0.00064 0.00056 0.00173
Br37 -0.00041 0.00024 -0.00007
Br38 -0.00006 0.00329 0.00208
Br39 -0.00055 0.00139 0.00130
Br40 -0.00056 -0.00024 -0.00066
Br41 0.00013 -0.00025 0.00050
Br42 -0.00033 -0.00169 0.00377
Br43 0.00230 0.00080 0.00051
Br44 0.00009 0.00104 0.00051
Sn1 -0.00041 0.00077 -0.00220
Sn2 0.00102 -0.00199 0.00146
Sn3 -0.00091 0.00209 -0.00197
Sn4 0.00032 -0.00146 -0.00239
Gd1 0.00004 0.00243 0.00018
Gd2 0.00006 0.00058 -0.00169
Gd3 -0.00012 -0.00167 0.00098
Gd4 0.00041 -0.00089 -0.00207
Ho1 0.00180 0.00073 -0.00386
Ho2 -0.00090 -0.00074 0.00113
Ho3 0.00570 -0.01558 0.01086
Ho4 0.00140 0.00165 -0.00028

Br7 moved by 0.00203 0.00111 -0.01482; energy -225851.664650
Sc1 -0.00103 -0.00109 -0.00085
Sc2 -0.00680 -0.00097 -0.00935
Sc3 0.00062 0.00003 0.00033
Sc4 -0.00153 -0.00118 0.00288
Br1 0.00434 0.00201 -0.00265
Br2 0.00049 0.00045 0.00059
Br3 -0.00132 -0.00015 0.00074
Br4 -0.00020 0.00003 -0.00007
Br5 0.00051 0.00166 -0.00383
Br6 -0.00217 -0.00002 -0.00050
Br7 0.01463 -0.01451 0.03314
Br8 0.00110 -0.00023 -0.00001
Br9 -0.00225 -0.00395 -0.00608
Br10 0.00090 -0.00096 -0.00105
Br11 0.00093 -0.00119 -0.00016
Br12 0.00062 0.00038 -0.00028
Br13 0.00047 -0.00115 -0.00043
Br14 -0.00063 -0.00020 -0.00004
Br15 -0.00022 -0.00073 0.00026
Br16 -0.00065 0.00206 -0.00024
Br17 -0.00078 0.00106 -0.00015
Br18 0.00042 0.00051 0.00053
Br19 -0.00002 -0.00080 -0.00018
Br20 0.00045 0.00005 -0.00050
Br21 0.00203 -0.00040 0.00008
Br22 0.00074 0.00072 -0.00032
Br23 0.00054 0.00010 0.00028
Br24 -0.00312 0.00050 -0.00036
Br25 -0.00060 -0.00007 0.00032
Br26 -0.00036 0.00003 -0.00054
Br27 -0.00070 -0.00089 0.00026
Br28 -0.00192 0.00044 -0.00069
Br29 -0.00102 0.00066 0.00007
Br30 0.00069 -0.00003 0.00035
Br31 -0.00061 0.00010 0.00098
Br32 0.00079 -0.00112 -0.00024
Br33 0.00069 -0.00181 0.00010
Br34 0.00216 -0.00226 -0.00131
Br35 -0.00006 0.00319 -0.00120
Br36 -0.00036 0.00071 -0.00015
Br37 -0.00031 0.00076 -0.00044
Br38 -0.00164 -0.00072 -0.00216
Br39 -0.00082 0.00122 -0.00091
Br40 0.00043 0.00106 0.00026
Br41 0.00032 0.00049 -0.00030
Br42 0.00113 0.00198 -0.00548
Br43 0.00234 -0.00051 -0.00059
Br44 0.00013 0.00087 0.00016
Sn1 -0.00050 0.00055 0.00019
Sn2 0.00085 -0.00245 0.00147
Sn3 -0.00095 0.00236 -0.00097
Sn4 0.00059 0.00013 0.00444
Gd1 -0.00097 -0.00100 0.00139
Gd2 0.00010 0.00026 -0.00003
Gd3 -0.00004 0.00085 0.00073
Gd4 0.00051 -0.00054 0.00050
Ho1 0.00005 0.00201 0.00042
Ho2 -0.00083 -0.00031 0.00151
Ho3 -0.00747 0.01261 -0.00759
Ho4 0.00033 -0.00060 -0.00235

Br8 moved by 0.01500 0.00004 -0.00003; energy -225851.664320
Sc1 -0.00059 -0.00045 -0.00068
Sc2 0.00047 0.00105 -0.00073
Sc3 0.01737 -0.01850 0.00838
Sc4 0.00029 -0.00261 0.00098
Br1 0.00050 -0.00061 -0.00060
Br2 0.00033 -0.00016 0.00058
Br3 -0.00136 0.00019 0.00115
Br4 -0.00037 0.00074 -0.00002
Br5 -0.00013 -0.00084 -0.00030
Br6 -0.00232 -0.00016 0.00002
Br7 -0.00071 0.00006 -0.00059
Br8 -0.07609 -0.00043 -0.02618
Br9 -0.00048 -0.00010 0.00111
Br10 0.00068 -0.00128 -0.00025
Br11 0.00085 -0.00127 -0.00006
Br12 0.00060 0.00007 -0.00054
Br13 0.00048 -0.00039 0.00041
Br14 0.00415 0.00087 -0.00242
Br15 0.00509 0.00262 0.00144
Br16 -0.00070 0.00165 -0.00023
Br17 -0.00099 0.00076 -0.00006
Br18 -0.00019 -0.00006 0.00000
Br19 -0.00036 0.00091 -0.00024
Br20 -0.00023 0.00032 0.00090
Br21 0.00190 -0.00069 0.00038
Br22 0.00019 0.00022 0.00024
Br23 0.00066 0.00017 -0.00024
Br24 0.00038 -0.00005 -0.00005
Br25 0.00021 -0.00310 -0.00134
Br26 0.01129 -0.00389 0.00460
Br27 -0.00070 -0.00084 0.00023
Br28 -0.00199 0.00083 -0.00022
Br29 -0.00117 0.00007 -0.00003
Br30 0.00081 0.00049 0.00057
Br31 -0.00083 0.00067 -0.00114
Br32 0.00078 -0.00103 0.00035
Br33 0.00052 0.00008 0.00278
Br34 0.00135 0.00008 -0.00135
Br35 0.00035 0.00038 -0.00026
Br36 -0.00064 0.00072 0.00069
Br37 0.00023 -0.00055 -0.00003
Br38 -0.00083 0.00140 0.00002
Br39 -0.00066 0.00146 0.00029
Br40 0.00003 0.00052 -0.00028
Br41 -0.00030 0.00292 -0.00038
Br42 0.00043 0.00023 -0.00099
Br43 0.00223 0.00035 0.00022
Br44 0.00018 0.00119 0.00035
Sn1 -0.00042 0.00034 -0.00085
Sn2 0.00106 -0.00200 0.00127
Sn3 0.00122 0.00240 -0.00331
Sn4 0.00045 -0.00096 0.00085
Gd1 -0.00051 0.00077 0.00057
Gd2 0.00098 0.00032 0.00005
Gd3 -0.00002 -0.00048 0.00050
Gd4 0.00133 -0.00185 -0.00064
Ho1 0.00120 -0.00029 -0.00137
Ho2 0.03477 0.01826 0.01562
Ho3 -0.00109 -0.00151 0.00156
Ho4 0.00031 0.00101 -0.00076

Br8 moved by -0.01500 -0.00004 0.00003; energy -225851.664277
Sc1 -0.00096 -0.00061 0.00125
Sc2 0.00061 0.00163 0.00004
Sc3 -0.01572 0.02003 -0.00914
Sc4 -0.00135 -0.00005 -0.00028
Br1 0.00051 -0.00066 -0.00099
Br2 0.00034 0.00033 0.00030
Br3 -0.00130 -0.00028 0.00185
Br4 -0.00033 -0.00045 0.00018
Br5 -0.00009 -0.00107 -0.00037
Br6 -0.00232 -0.00015 0.00005
Br7 -0.00082 -0.00015 -0.00071
Br8 0.08009 0.00080 0.02744
Br9 -0.00031 -0.00026 0.00068
Br10 0.00069 -0.00134 -0.00018
Br11 0.00083 -0.00136 0.00008
Br12 0.00066 0.00004 -0.00113
Br13 0.00025 -0.00060 0.00010
Br14 -0.00545 -0.00138 0.00317
Br15 -0.00562 -0.00358 -0.00076
Br16 -0.00061 0.00184 -0.00031
Br17 -0.00059 0.00128 0.00008
Br18 -0.00027 -0.00017 -0.00019
Br19 0.00050 -0.00173 0.00065
Br20 0.00143 -0.00031 -0.00276
Br21 0.00203 -0.00054 0.00027
Br22 0.00118 0.00135 -0.00066
Br23 0.00064 0.00026 -0.00041
Br24 0.00031 -0.00026 -0.00012
Br25 -0.00147 0.00301 0.00299
Br26 -0.01208 0.00389 -0.00568
Br27 -0.00068 -0.00070 0.00018
Br28 -0.00194 0.00040 -0.00043
Br29 -0.00112 0.00059 -0.00018
Br30 0.00072 -0.00041 0.00074
Br31 -0.00038 -0.00069 0.00308
Br32 0.00080 -0.00101 -0.00039
Br33 0.00077 -0.00356 -0.00221
Br34 0.00131 0.00000 -0.00165
Br35 0.00014 0.00052 -0.00043
Br36 -0.00037 0.00054 0.00090
Br37 -0.00096 0.00149 -0.00046
Br38 -0.00084 0.00122 -0.00004
Br39 -0.00071 0.00115 0.00014
Br40 -0.00017 0.00030 -0.00012
Br41 0.00074 -0.00266 0.00057
Br42 0.00036 0.00013 -0.00081
Br43 0.00240 -0.00004 -0.00029
Br44 0.00004 0.00072 0.00032
Sn1 -0.00048 0.00100 -0.00117
Sn2 0.00080 -0.00245 0.00168
Sn3 -0.00307 0.00202 0.00043
Sn4 0.00046 -0.00036 0.00118
Gd1 -0.00041 0.00068 0.00102
Gd2 -0.00083 0.00053 -0.00180
Gd3 -0.00014 -0.00036 0.00123
Gd4 -0.00039 0.00041 -0.00094
Ho1 0.00065 0.00307 -0.00211
Ho2 -0.03816 -0.02082 -0.01388
Ho3 -0.00076 -0.00123 0.00190
Ho4 0.00143 0.00002 -0.00188

Br8 moved by -0.00191 0.01488 0.00001; energy -225851.664353
Sc1 0.00058 -0.00023 -0.00283
Sc2 0.00059 -0.00040 -0.00107
Sc3 -0.01296 0.03300 -0.00994
Sc4 -0.00226 -0.00772 0.00005
Br1 0.00048 -0.00038 -0.00063
Br2 0.00013 -0.00115 0.00048
Br3 -0.00115 0.00062 0.00107
Br4 0.00025 0.00301 -0.00005
Br5 -0.00006 -0.00055 -0.00029
Br6 -0.00223 0.00047 -0.00013
Br7 -0.00063 0.00063 -0.00069
Br8 0.01158 -0.06991 0.01008
Br9 -0.00080 0.00037 0.00188
Br10 0.00072 -0.00101 -0.00011
Br11 0.00107 -0.00039 -0.00018
Br12 0.00056 0.00010 -0.00042
Br13 0.00058 -0.00007 0.00050
Br14 0.00059 0.00073 -0.00342
Br15 0.00247 0.00593 0.00174
Br16 -0.00069 0.00170 -0.00028
Br17 -0.00098 0.00070 -0.00063
Br18 -0.00016 0.00038 0.00024
Br19 0.00207 0.00409 0.00032
Br20 -0.00012 0.00118 0.00499
Br21 0.00212 -0.00055 -0.00018
Br22 0.00156 0.00121 -0.00273
Br23 0.00078 0.00001 -0.00105
Br24 0.00030 0.00074 -0.00026
Br25 -0.00437 0.00558 0.00792
Br26 -0.00627 -0.00514 -0.00305
Br27 -0.00074 -0.00123 0.00015
Br28 -0.00186 -0.00024 0.00005
Br29 -0.00140 -0.00078 -0.00005
Br30 0.00130 0.00250 0.00058
Br31 0.00136 0.00095 -0.00793
Br32 0.00074 -0.00136 -0.00031
Br33 0.00117 -0.00198 0.00236
Br34 0.00138 0.00007 -0.00186
Br35 0.00011 0.00049 -0.00071
Br36 -0.00041 0.00136 0.00153
Br37 -0.00123 0.00874 -0.00196
Br38 -0.00076 0.00141 -0.00006
Br39 -0.00058 0.00171 0.00051
Br40 0.00004 0.00056 -0.00064
Br41 0.00224 0.00656 0.00032
Br42 0.00080 0.00048 -0.00187
Br43 0.00229 0.00018 0.00035
Br44 -0.00008 0.00193 0.00066
Sn1 -0.00083 -0.00173 -0.00124
Sn2 0.00109 -0.00153 0.00208
Sn3 -0.00099 0.00715 -0.00016
Sn4 0.00035 -0.00135 0.00077
Gd1 -0.00065 0.00018 0.00077
Gd2 -0.00045 -0.00156 0.00142
Gd3 0.00000 0.00010 0.00104
Gd4 -0.00091 -0.00148 -0.00381
Ho1 -0.00035 -0.00544 -0.00172
Ho2 0.00599 0.01098 0.00307
Ho3 -0.00128 -0.00244 0.00317
Ho4 -0.00007 0.00285 0.00213

Br8 moved by 0.00191 -0.01488 -0.00001; energy -225851.664381
Sc1 -0.00213 -0.00084 0.00338
Sc2 0.00049 0.00307 0.00038
Sc3 0.01329 -0.02933 0.00833
Sc4 0.00116 0.00500 0.00064
Br1 0.00053 -0.00089 -0.00096
Br2 0.00054 0.00131 0.00040
Br3 -0.00151 -0.00069 0.00193
Br4 -0.00093 -0.00270 0.00022
Br5 -0.00016 -0.00137 -0.00038
Br6 -0.00241 -0.00078 0.00020
Br7 -0.00090 -0.00072 -0.00062
Br8 -0.00748 0.06666 -0.00869
Br9 0.00000 -0.00073 -0.00009
Br10 0.00065 -0.00161 -0.00031
Br11 0.00060 -0.00223 0.00021
Br12 0.00070 0.00001 -0.00124
Br13 0.00015 -0.00092 0.00001
Br14 -0.00186 -0.00112 0.00406
Br15 -0.00289 -0.00685 -0.00105
Br16 -0.00061 0.00179 -0.00027
Br17 -0.00061 0.00134 0.00064
Br18 -0.00030 -0.00061 -0.00044
Br19 -0.00199 -0.00499 0.00007
Br20 0.00130 -0.00117 -0.00685
Br21 0.00181 -0.00069 0.00082
Br22 -0.00018 0.00032 0.00235
Br23 0.00052 0.00041 0.00038
Br24 0.00039 -0.00103 0.00009
Br25 0.00300 -0.00556 -0.00612
Br26 0.00557 0.00490 0.00217
Br27 -0.00063 -0.00032 0.00026
Br28 -0.00207 0.00146 -0.00070
Br29 -0.00089 0.00142 -0.00016
Br30 0.00023 -0.00239 0.00072
Br31 -0.00253 -0.00096 0.00971
Br32 0.00084 -0.00068 0.00027
Br33 0.00016 -0.00154 -0.00181
Br34 0.00129 0.00001 -0.00115
Br35 0.00038 0.00041 0.00002
Br36 -0.00059 -0.00009 0.00007
Br37 0.00049 -0.00762 0.00143
Br38 -0.00091 0.00121 0.00004
Br39 -0.00078 0.00091 -0.00008
Br40 -0.00018 0.00026 0.00024
Br41 -0.00173 -0.00617 -0.00012
Br42 0.00001 -0.00011 0.00005
Br43 0.00234 0.00013 -0.00042
Br44 0.00030 -0.00001 0.00001
Sn1 -0.00008 0.00305 -0.00080
Sn2 0.00078 -0.00292 0.00087
Sn3 -0.00089 -0.00269 -0.00270
Sn4 0.00055 0.00003 0.00125
Gd1 -0.00027 0.00126 0.00082
Gd2 0.00062 0.00237 -0.00314
Gd3 -0.00016 -0.00093 0.00069
Gd4 0.00180 0.00007 0.00219
Ho1 0.00221 0.00816 -0.00174
Ho2 -0.00824 -0.01220 -0.00067
Ho3 -0.00057 -0.00030 0.00031
Ho4 0.00180 -0.00179 -0.00473

Br8 moved by -0.00203 -0.00111 0.01482; energy -225851.664648
Sc1 -0.00022 -0.00121 -0.00137
Sc2 0.00049 0.00121 -0.00060
Sc3 0.00641 -0.01027 0.00980
Sc4 -0.00012 -0.00026 0.00145
Br1 0.00048 -0.00064 -0.00042
Br2 0.00025 0.00038 0.00060
Br3 -0.00135 -0.00036 0.00099
Br4 -0.00046 -0.00020 -0.00004
Br5 -0.00016 -0.00089 -0.00023
Br6 -0.00238 -0.00036 0.00026
Br7 -0.00073 -0.00016 -0.00054
Br8 -0.01487 0.01061 -0.03309
Br9 -0.00029 -0.00022 0.00060
Br10 0.00066 -0.00134 -0.00006
Br11 0.00084 -0.00161 -0.00002
Br12 0.00060 0.00014 -0.00014
Br13 0.00037 -0.00027 0.00034
Br14 -0.00256 -0.00220 0.00154
Br15 0.00004 0.00034 0.00105
Br16 -0.00075 0.00161 -0.00010
Br17 -0.00101 0.00064 0.00086
Br18 -0.00015 0.00018 0.00018
Br19 -0.00039 -0.00073 -0.00026
Br20 0.00128 0.00163 0.00216
Br21 0.00185 -0.00075 0.00081
Br22 0.00015 -0.00100 0.00208
Br23 0.00051 0.00010 0.00072
Br24 0.00035 -0.00031 0.00000
Br25 -0.00220 0.00342 0.00100
Br26 0.00329 -0.00098 -0.00016
Br27 -0.00071 -0.00069 0.00038
Br28 -0.00199 0.00132 0.00026
Br29 -0.00105 0.00051 0.00018
Br30 0.00063 -0.00024 0.00048
Br31 -0.00151 -0.00441 0.00996
Br32 0.00096 -0.00093 0.00117
Br33 0.00190 0.00113 0.00370
Br34 0.00132 0.00006 -0.00097
Br35 0.00018 0.00018 -0.00014
Br36 -0.00034 0.00075 0.00010
Br37 -0.00028 -0.00151 0.00047
Br38 -0.00088 0.00138 0.00018
Br39 -0.00068 0.00144 0.00044
Br40 -0.00021 -0.00004 0.00032
Br41 -0.00032 -0.00079 -0.00048
Br42 0.00043 0.00006 -0.00104
Br43 0.00225 0.00037 0.00038
Br44 0.00012 0.00112 0.00027
Sn1 -0.00037 0.00084 -0.00099
Sn2 0.00097 -0.00209 0.00028
Sn3 -0.00106 0.00156 -0.00499
Sn4 0.00048 -0.00083 0.00050
Gd1 -0.00050 0.00088 -0.00002
Gd2 0.00055 0.00204 -0.00142
Gd3 -0.00012 -0.00061 -0.00049
Gd4 0.00044 -0.00220 -0.00058
Ho1 0.00114 0.00184 -0.00072
Ho2 0.00737 0.00313 0.00875
Ho3 -0.00071 -0.00068 0.00110
Ho4 0.00205 -0.00003 -0.00449

Br8 moved by 0.00203 0.00111 -0.01482; energy -225851.664650
Sc1 -0.00133 0.00014 0.00191
Sc2 0.00059 0.00147 -0.00011
Sc3 -0.00494 0.01154 -0.01017
Sc4 -0.00095 -0.00240 -0.00075
Br1 0.00053 -0.00063 -0.00116
Br2 0.00042 -0.00022 0.00029
Br3 -0.00131 0.00028 0.00199
Br4 -0.00023 0.00050 0.00021
Br5 -0.00006 -0.00102 -0.00044
Br6 -0.00225 0.00004 -0.00020
Br7 -0.00080 0.00007 -0.00076
Br8 0.01710 -0.01161 0.03294
Br9 -0.00051 -0.00014 0.00121
Br10 0.00070 -0.00128 -0.00037
Br11 0.00084 -0.00102 0.00004
Br12 0.00066 -0.00004 -0.00151
Br13 0.00035 -0.00072 0.00017
Br14 0.00123 0.00176 -0.00089
Br15 -0.00048 -0.00120 -0.00035
Br16 -0.00057 0.00188 -0.00044
Br17 -0.00059 0.00137 -0.00082
Br18 -0.00031 -0.00041 -0.00037
Br19 0.00053 -0.00007 0.00065
Br20 -0.00012 -0.00167 -0.00408
Br21 0.00208 -0.00049 -0.00016
Br22 0.00122 0.00248 -0.00242
Br23 0.00079 0.00032 -0.00136
Br24 0.00034 0.00002 -0.00016
Br25 0.00092 -0.00349 0.00065
Br26 -0.00393 0.00082 -0.00069
Br27 -0.00067 -0.00085 0.00003
Br28 -0.00194 -0.00006 -0.00089
Br29 -0.00124 0.00014 -0.00038
Br30 0.00090 0.00033 0.00082
Br31 0.00033 0.00457 -0.00833
Br32 0.00064 -0.00110 -0.00115
Br33 -0.00054 -0.00453 -0.00306
Br34 0.00134 0.00002 -0.00202
Br35 0.00031 0.00072 -0.00055
Br36 -0.00066 0.00052 0.00148
Br37 -0.00043 0.00247 -0.00098
Br38 -0.00080 0.00125 -0.00020
Br39 -0.00068 0.00118 -0.00001
Br40 0.00007 0.00087 -0.00072
Br41 0.00077 0.00101 0.00067
Br42 0.00037 0.00031 -0.00075
Br43 0.00238 -0.00005 -0.00044
Br44 0.00011 0.00080 0.00040
Sn1 -0.00053 0.00049 -0.00102
Sn2 0.00090 -0.00234 0.00265
Sn3 -0.00082 0.00287 0.00202
Sn4 0.00042 -0.00050 0.00152
Gd1 -0.00042 0.00057 0.00160
Gd2 -0.00038 -0.00117 -0.00029
Gd3 -0.00005 -0.00024 0.00219
Gd4 0.00048 0.00074 -0.00099
Ho1 0.00071 0.00088 -0.00273
Ho2 -0.00900 -0.00415 -0.00589
Ho3 -0.00114 -0.00206 0.00235
Ho4 -0.00032 0.00109 0.00185

Br9 moved by 0.01500 0.00004 -0.00003; energy -225851.664625
Sc1 -0.00041 -0.00352 -0.00063
Sc2 0.00547 -0.00054 -0.01134
Sc3 0.00082 0.00059 -0.00086
Sc4 -0.00058 -0.00392 -0.00024
Br1 0.00218 -0.00033 -0.00541
Br2 0.00053 0.00052 0.00064
Br3 -0.00002 -0.00129 -0.00393
Br4 0.00490 0.00280 -0.00130
Br5 -0.00001 -0.00104 -0.00065
Br6 -0.00239 0.00000 -0.00101
Br7 -0.00174 -0.00020 0.00112
Br8 0.00106 -0.00074 0.00017
Br9 -0.03411 0.00446 0.04238
Br10 0.00050 -0.00135 -0.00155
Br11 0.00098 -0.00115 -0.00032
Br12 0.00058 0.00046 -0.00140
Br13 0.00974 0.00404 -0.00290
Br14 -0.00082 -0.00047 -0.00007
Br15 0.00090 -0.00521 -0.00147
Br16 -0.00057 0.00205 -0.00054
Br17 -0.00081 0.00088 -0.00066
Br18 -0.00034 0.00182 -0.00071
Br19 -0.00077 -0.00090 0.00123
Br20 0.00001 0.00064 0.00088
Br21 0.00203 -0.00049 -0.00037
Br22 0.00075 0.00043 -0.00039
Br23 0.00063 0.00016 -0.00046
Br24 0.00238 -0.00620 -0.00288
Br25 -0.00063 -0.00004 0.00071
Br26 -0.00038 -0.00043 -0.00030
Br27 -0.00070 -0.00082 0.00011
Br28 -0.00193 0.00053 -0.00076
Br29 -0.00111 0.00073 -0.00004
Br30 0.00103 0.00195 0.00007
Br31 -0.00091 0.00015 0.00177
Br32 0.00083 -0.00107 -0.00056
Br33 0.00067 -0.00178 0.00015
Br34 0.00114 -0.00017 -0.00195
Br35 0.00023 0.00009 -0.00015
Br36 -0.00051 0.00099 0.00013
Br37 -0.00016 0.00084 -0.00012
Br38 -0.00077 0.00107 -0.00018
Br39 -0.00064 0.00136 -0.00069
Br40 -0.00011 -0.00002 -0.00011
Br41 0.00028 0.00048 0.00013
Br42 -0.00004 0.00143 0.00078
Br43 0.00235 0.00000 -0.00053
Br44 0.00015 0.00117 0.00016
Sn1 -0.00035 -0.00024 0.00086
Sn2 0.00086 -0.00254 0.00238
Sn3 -0.00090 0.00270 -0.00067
Sn4 0.00075 -0.00012 0.00246
Gd1 -0.00013 -0.00039 0.00318
Gd2 0.00089 0.00115 0.00112
Gd3 -0.00002 0.00001 0.00169
Gd4 0.00042 -0.00096 0.00018
Ho1 0.00639 -0.00051 -0.01645
Ho2 0.00069 0.00155 0.00059
Ho3 0.00081 0.00085 0.00071
Ho4 0.00091 0.00055 -0.00199

Br9 moved by -0.01500 -0.00004 0.00003; energy -225851.664637
Sc1 -0.00112 0.00244 0.00119
Sc2 -0.00438 0.00318 0.01020
Sc3 0.00073 0.00048 0.00030
Sc4 -0.00051 0.00125 0.00094
Br1 -0.00116 -0.00094 0.00382
Br2 0.00014 -0.00036 0.00024
Br3 -0.00266 0.00121 0.00694
Br4 -0.00561 -0.00258 0.00158
Br5 -0.00021 -0.00088 -0.00002
Br6 -0.00224 -0.00031 0.00107
Br7 0.00021 0.00012 -0.00240
Br8 0.00123 0.00009 0.00004
Br9 0.03317 -0.00485 -0.04053
Br10 0.00087 -0.00127 0.00112
Br11 0.00069 -0.00148 0.00034
Br12 0.00067 -0.00036 -0.00027
Br13 -0.00889 -0.00489 0.00323
Br14 -0.00047 0.00005 0.00072
Br15 -0.00140 0.00436 0.00220
Br16 -0.00074 0.00144 0.00000
Br17 -0.00078 0.00116 0.00068
Br18 -0.00014 -0.00207 0.00055
Br19 0.00091 0.00006 -0.00085
Br20 0.00118 -0.00065 -0.00274
Br21 0.00190 -0.00074 0.00101
Br22 0.00062 0.00111 -0.00003
Br23 0.00067 0.00026 -0.00020
Br24 -0.00166 0.00581 0.00266
Br25 -0.00062 -0.00006 0.00095
Br26 -0.00029 0.00027 -0.00058
Br27 -0.00068 -0.00073 0.00030
Br28 -0.00200 0.00071 0.00012
Br29 -0.00118 -0.00008 -0.00017
Br30 0.00052 -0.00185 0.00122
Br31 -0.00028 -0.00014 0.00009
Br32 0.00076 -0.00096 0.00053
Br33 0.00064 -0.00171 0.00039
Br34 0.00152 0.00026 -0.00105
Br35 0.00025 0.00080 -0.00054
Br36 -0.00049 0.00028 0.00146
Br37 -0.00057 0.00016 -0.00040
Br38 -0.00091 0.00156 0.00016
Br39 -0.00072 0.00125 0.00111
Br40 -0.00003 0.00084 -0.00029
Br41 0.00017 -0.00024 0.00006
Br42 0.00084 -0.00106 -0.00258
Br43 0.00228 0.00031 0.00047
Br44 0.00008 0.00074 0.00051
Sn1 -0.00055 0.00157 -0.00288
Sn2 0.00101 -0.00190 0.00057
Sn3 -0.00097 0.00175 -0.00227
Sn4 0.00015 -0.00121 -0.00044
Gd1 -0.00078 0.00184 -0.00158
Gd2 -0.00073 -0.00031 -0.00284
Gd3 -0.00014 -0.00086 0.00003
Gd4 0.00049 -0.00049 -0.00177
Ho1 -0.00452 0.00330 0.01345
Ho2 -0.00244 -0.00258 0.00203
Ho3 -0.00264 -0.00359 0.00275
Ho4 0.00083 0.00050 -0.00063

Br9 moved by -0.00191 0.01488 0.00001; energy -225851.664727
Sc1 -0.00131 -0.00024 0.00113
Sc2 -0.00067 0.00403 0.00309
Sc3 0.00063 -0.00051 -0.00002
Sc4 -0.00110 -0.00102 0.00146
Br1 -0.00008 -0.00056 0.00098
Br2 0.00037 0.00028 0.00033
Br3 -0.00170 0.00059 0.00336
Br4 -0.00124 -0.00052 -0.00074
Br5 -0.00022 -0.00122 -0.00025
Br6 -0.00232 -0.00035 0.00036
Br7 0.00021 0.00161 0.00319
Br8 0.00123 0.00029 0.00011
Br9 0.00855 -0.01987 -0.01728
Br10 0.00071 -0.00144 0.00021
Br11 0.00074 -0.00163 0.00016
Br12 0.00076 -0.00006 -0.00108
Br13 0.00029 -0.00120 -0.00105
Br14 -0.00062 -0.00003 0.00084
Br15 -0.00239 0.00355 0.00312
Br16 -0.00060 0.00173 -0.00035
Br17 -0.00077 0.00110 0.00025
Br18 0.00061 0.00099 -0.00395
Br19 0.00068 0.00094 0.00268
Br20 0.00133 0.00125 -0.00173
Br21 0.00193 -0.00067 0.00056
Br22 0.00065 0.00105 -0.00001
Br23 0.00066 0.00040 -0.00030
Br24 -0.00297 0.00466 0.00357
Br25 -0.00060 0.00008 0.00088
Br26 -0.00024 0.00048 -0.00048
Br27 -0.00066 -0.00055 0.00026
Br28 -0.00197 0.00078 -0.00011
Br29 -0.00110 0.00057 -0.00021
Br30 0.00126 0.00004 -0.00102
Br31 -0.00048 0.00013 0.00068
Br32 0.00081 -0.00087 0.00024
Br33 0.00068 -0.00155 0.00031
Br34 0.00142 0.00031 -0.00094
Br35 0.00029 0.00100 -0.00040
Br36 -0.00040 0.00065 0.00063
Br37 -0.00031 0.00074 -0.00037
Br38 -0.00092 0.00150 0.00017
Br39 -0.00069 0.00127 0.00058
Br40 -0.00002 0.00101 -0.00018
Br41 0.00028 0.00035 -0.00002
Br42 0.00166 0.00298 -0.00184
Br43 0.00232 0.00026 0.00018
Br44 0.00015 0.00085 0.00031
Sn1 -0.00042 0.00142 -0.00143
Sn2 0.00088 -0.00246 0.00124
Sn3 -0.00102 0.00164 -0.00188
Sn4 0.00045 -0.00057 0.00012
Gd1 -0.00057 0.00168 0.00048
Gd2 -0.00010 0.00046 -0.00197
Gd3 -0.00019 -0.00102 0.00034
Gd4 0.00046 -0.00098 -0.00100
Ho1 -0.00180 0.00286 0.00531
Ho2 -0.00164 -0.00248 0.00096
Ho3 -0.00164 -0.00314 0.00157
Ho4 0.00073 -0.00059 -0.00107

Br9 moved by 0.00191 -0.01488 -0.00001; energy -225851.664730
Sc1 -0.00024 -0.00081 -0.00057
Sc2 0.00164 -0.00127 -0.00357
Sc3 0.00092 0.00157 -0.00054
Sc4 0.00002 -0.00167 -0.00076
Br1 0.00108 -0.00071 -0.00255
Br2 0.00030 -0.00012 0.00055
Br3 -0.00096 -0.00067 -0.00038
Br4 0.00057 0.00082 0.00091
Br5 -0.00001 -0.00069 -0.00043
Br6 -0.00232 0.00004 -0.00030
Br7 -0.00175 -0.00169 -0.00453
Br8 0.00106 -0.00094 0.00010
Br9 -0.00934 0.01963 0.01913
Br10 0.00066 -0.00117 -0.00064
Br11 0.00093 -0.00100 -0.00014
Br12 0.00049 0.00016 -0.00058
Br13 0.00040 0.00019 0.00156
Br14 -0.00068 -0.00039 -0.00019
Br15 0.00183 -0.00436 -0.00234
Br16 -0.00071 0.00176 -0.00020
Br17 -0.00082 0.00093 -0.00022
Br18 -0.00106 -0.00121 0.00369
Br19 -0.00053 -0.00176 -0.00225
Br20 -0.00011 -0.00118 -0.00014
Br21 0.00200 -0.00057 0.00009
Br22 0.00073 0.00050 -0.00040
Br23 0.00064 0.00002 -0.00036
Br24 0.00377 -0.00506 -0.00384
Br25 -0.00066 -0.00019 0.00078
Br26 -0.00043 -0.00064 -0.00040
Br27 -0.00071 -0.00099 0.00015
Br28 -0.00196 0.00046 -0.00054
Br29 -0.00119 0.00008 0.00000
Br30 0.00027 0.00005 0.00234
Br31 -0.00071 -0.00013 0.00118
Br32 0.00078 -0.00116 -0.00026
Br33 0.00063 -0.00194 0.00023
Br34 0.00124 -0.00022 -0.00205
Br35 0.00019 -0.00011 -0.00029
Br36 -0.00060 0.00062 0.00096
Br37 -0.00041 0.00026 -0.00014
Br38 -0.00075 0.00113 -0.00019
Br39 -0.00067 0.00135 -0.00015
Br40 -0.00012 -0.00020 -0.00022
Br41 0.00018 -0.00012 0.00021
Br42 -0.00091 -0.00274 0.00006
Br43 0.00231 0.00005 -0.00025
Br44 0.00007 0.00106 0.00036
Sn1 -0.00048 -0.00010 -0.00059
Sn2 0.00098 -0.00198 0.00170
Sn3 -0.00085 0.00281 -0.00106
Sn4 0.00044 -0.00076 0.00191
Gd1 -0.00035 -0.00023 0.00111
Gd2 0.00026 0.00039 0.00025
Gd3 0.00003 0.00018 0.00138
Gd4 0.00046 -0.00047 -0.00059
Ho1 0.00375 -0.00026 -0.00898
Ho2 -0.00011 0.00144 0.00166
Ho3 -0.00020 0.00039 0.00188
Ho4 0.00100 0.00164 -0.00156

Br9 moved by -0.00203 -0.00111 0.01482; energy -225851.664044
Sc1 0.00063 0.00641 0.00379
Sc2 -0.00852 0.00418 0.02219
Sc3 0.00067 0.00053 0.00120
Sc4 0.00085 0.00538 0.00289
Br1 -0.00225 -0.00151 0.00993
Br2 -0.00023 -0.00091 -0.00008
Br3 -0.00327 0.00277 0.01428
Br4 -0.00397 -0.00516 0.00185
Br5 -0.00041 -0.00078 0.00054
Br6 -0.00219 -0.00054 0.00271
Br7 0.00235 0.00811 0.00683
Br8 0.00135 0.00070 -0.00011
Br9 0.04468 -0.01233 -0.10924
Br10 0.00105 -0.00127 0.00325
Br11 0.00037 -0.00186 0.00095
Br12 0.00029 -0.00079 0.00021
Br13 -0.00629 -0.00655 0.00236
Br14 -0.00057 0.00067 0.00121
Br15 -0.00198 0.00654 0.00120
Br16 -0.00099 0.00084 0.00058
Br17 -0.00079 0.00139 0.00174
Br18 -0.00239 -0.00872 0.00680
Br19 0.00240 0.00626 0.00496
Br20 0.00237 -0.00079 -0.00564
Br21 0.00178 -0.00095 0.00214
Br22 0.00056 0.00186 0.00051
Br23 0.00072 0.00034 -0.00004
Br24 -0.00235 0.00790 0.00140
Br25 -0.00060 -0.00008 0.00114
Br26 -0.00034 0.00086 -0.00083
Br27 -0.00068 -0.00059 0.00045
Br28 -0.00208 0.00090 0.00087
Br29 -0.00124 -0.00072 -0.00033
Br30 -0.00113 -0.00654 0.00481
Br31 0.00022 -0.00034 -0.00122
Br32 0.00071 -0.00084 0.00142
Br33 0.00061 -0.00162 0.00059
Br34 0.00154 0.00073 -0.00042
Br35 0.00016 0.00141 -0.00087
Br36 -0.00070 -0.00014 0.00235
Br37 -0.00093 -0.00037 -0.00063
Br38 -0.00104 0.00213 0.00062
Br39 -0.00079 0.00114 0.00272
Br40 0.00009 0.00142 -0.00046
Br41 0.00012 -0.00086 -0.00005
Br42 0.00203 -0.00092 -0.00552
Br43 0.00222 0.00066 0.00134
Br44 -0.00005 0.00038 0.00086
Sn1 -0.00045 0.00290 -0.00606
Sn2 0.00128 -0.00144 -0.00086
Sn3 -0.00095 0.00080 -0.00355
Sn4 0.00008 -0.00201 -0.00346
Gd1 -0.00082 0.00330 -0.00553
Gd2 -0.00144 -0.00137 -0.00645
Gd3 -0.00018 -0.00177 -0.00125
Gd4 0.00062 -0.00012 -0.00340
Ho1 -0.01541 0.00532 0.03516
Ho2 -0.00259 -0.00667 0.00428
Ho3 -0.00291 -0.00781 0.00542
Ho4 0.00077 0.00057 0.00042

Br9 moved by 0.00203 0.00111 -0.01482; energy -225851.664017
Sc1 -0.00219 -0.00746 -0.00331
Sc2 0.01108 -0.00191 -0.02578
Sc3 0.00087 0.00053 -0.00174
Sc4 -0.00193 -0.00808 -0.00212
Br1 0.00329 0.00025 -0.01167
Br2 0.00090 0.00107 0.00097
Br3 0.00058 -0.00281 -0.01112
Br4 0.00321 0.00544 -0.00171
Br5 0.00019 -0.00114 -0.00121
Br6 -0.00244 0.00023 -0.00264
Br7 -0.00397 -0.00835 -0.00829
Br8 0.00093 -0.00135 0.00031
Br9 -0.04531 0.01174 0.11061
Br10 0.00032 -0.00134 -0.00368
Br11 0.00130 -0.00077 -0.00093
Br12 0.00097 0.00090 -0.00185
Br13 0.00714 0.00559 -0.00179
Br14 -0.00073 -0.00108 -0.00058
Br15 0.00148 -0.00741 -0.00055
Br16 -0.00032 0.00266 -0.00112
Br17 -0.00080 0.00064 -0.00172
Br18 0.00196 0.00867 -0.00716
Br19 -0.00222 -0.00700 -0.00450
Br20 -0.00119 0.00076 0.00378
Br21 0.00215 -0.00028 -0.00149
Br22 0.00082 -0.00030 -0.00092
Br23 0.00058 0.00008 -0.00061
Br24 0.00307 -0.00827 -0.00153
Br25 -0.00066 -0.00002 0.00051
Br26 -0.00033 -0.00103 -0.00006
Br27 -0.00070 -0.00096 -0.00004
Br28 -0.00185 0.00034 -0.00151
Br29 -0.00105 0.00137 0.00013
Br30 0.00264 0.00653 -0.00342
Br31 -0.00141 0.00034 0.00308
Br32 0.00088 -0.00120 -0.00145
Br33 0.00071 -0.00187 -0.00005
Br34 0.00112 -0.00065 -0.00256
Br35 0.00033 -0.00052 0.00018
Br36 -0.00031 0.00141 -0.00078
Br37 0.00020 0.00137 0.00011
Br38 -0.00064 0.00049 -0.00064
Br39 -0.00058 0.00147 -0.00230
Br40 -0.00023 -0.00060 0.00007
Br41 0.00034 0.00111 0.00024
Br42 -0.00121 0.00133 0.00372
Br43 0.00241 -0.00035 -0.00141
Br44 0.00028 0.00153 -0.00019
Sn1 -0.00045 -0.00154 0.00404
Sn2 0.00059 -0.00301 0.00379
Sn3 -0.00092 0.00363 0.00061
Sn4 0.00083 0.00070 0.00550
Gd1 -0.00010 -0.00189 0.00713
Gd2 0.00158 0.00218 0.00471
Gd3 0.00002 0.00094 0.00297
Gd4 0.00030 -0.00132 0.00182
Ho1 0.01557 -0.00199 -0.03514
Ho2 0.00086 0.00563 -0.00159
Ho3 0.00107 0.00507 -0.00203
Ho4 0.00096 0.00048 -0.00307

Br10 moved by 0.01500 0.00004 -0.00003; energy -225851.664516
Sc1 -0.00082 -0.00077 0.00029
Sc2 0.00143 0.00158 -0.00148
Sc3 0.00079 0.00044 -0.00012
Sc4 -0.00045 -0.00149 0.00007
Br1 -0.00061 -0.00038 0.00160
Br2 0.00035 0.00018 0.00043
Br3 -0.00145 -0.00097 0.00217
Br4 -0.00034 0.00009 0.00012
Br5 0.00444 -0.00108 -0.00087
Br6 -0.00017 -0.00542 0.00288
Br7 -0.00104 -0.00032 -0.00092
Br8 0.00114 -0.00029 0.00008
Br9 -0.00058 -0.00018 0.00124
Br10 -0.04977 0.01025 -0.00244
Br11 0.00045 0.00101 -0.00379
Br12 0.00038 0.00001 -0.00098
Br13 0.00042 -0.00035 0.00037
Br14 -0.00069 -0.00020 0.00025
Br15 -0.00028 -0.00052 0.00041
Br16 -0.00050 0.00162 -0.00009
Br17 -0.00098 0.00119 0.00002
Br18 -0.00027 0.00003 -0.00007
Br19 -0.00005 -0.00033 0.00004
Br20 0.00058 0.00003 -0.00092
Br21 0.00182 0.00309 0.00039
Br22 0.00081 0.00093 -0.00024
Br23 0.00072 0.00039 -0.00032
Br24 0.00026 -0.00048 -0.00003
Br25 -0.00063 -0.00002 0.00075
Br26 -0.00034 -0.00003 -0.00046
Br27 -0.00076 -0.00003 0.00025
Br28 -0.00210 0.00075 -0.00011
Br29 -0.00112 0.00043 -0.00009
Br30 0.00076 0.00000 0.00078
Br31 -0.00057 0.00002 0.00085
Br32 0.00071 -0.00090 0.00011
Br33 0.00062 -0.00182 0.00030
Br34 0.00140 0.00089 -0.00227
Br35 0.00027 0.00058 -0.00043
Br36 -0.00016 0.00126 0.00130
Br37 -0.00035 0.00060 -0.00022
Br38 0.00380 0.00409 0.00017
Br39 0.00787 0.00189 0.00047
Br40 -0.00008 0.00052 -0.00027
Br41 0.00016 0.00018 0.00002
Br42 0.00044 0.00018 -0.00100
Br43 0.00198 -0.00018 0.00040
Br44 -0.00067 0.00033 -0.00107
Sn1 0.01190 -0.00221 0.01738
Sn2 0.00158 -0.00335 0.00085
Sn3 -0.00081 0.00205 -0.00148
Sn4 0.00787 0.00259 -0.00562
Gd1 0.00851 -0.01327 -0.00804
Gd2 0.00172 -0.00031 -0.00049
Gd3 0.00056 -0.00165 0.00018
Gd4 0.00151 -0.00060 -0.00077
Ho1 0.00125 0.00152 -0.00215
Ho2 -0.00079 -0.00063 0.00134
Ho3 -0.00094 -0.00114 0.00250
Ho4 0.00080 0.00019 -0.00126

Br10 moved by -0.01500 -0.00004 0.00003; energy -225851.664494
Sc1 -0.00074 -0.00030 0.00027
Sc2 -0.00036 0.00110 0.00077
Sc3 0.00076 0.00062 -0.00044
Sc4 -0.00063 -0.00119 0.00061
Br1 0.00161 -0.00088 -0.00324
Br2 0.00031 -0.00002 0.00045
Br3 -0.00122 0.00087 0.00084
Br4 -0.00035 0.00021 0.00005
Br5 -0.00464 -0.00077 0.00031
Br6 -0.00450 0.00521 -0.00285
Br7 -0.00049 0.00023 -0.00038
Br8 0.00115 -0.00036 0.00012
Br9 -0.00022 -0.00018 0.00056
Br10 0.05137 -0.01269 0.00211
Br11 0.00122 -0.00361 0.00379
Br12 0.00087 0.00009 -0.00068
Br13 0.00031 -0.00064 0.00014
Br14 -0.00061 -0.00023 0.00041
Br15 -0.00021 -0.00038 0.00029
Br16 -0.00080 0.00183 -0.00045
Br17 -0.00061 0.00084 0.00000
Br18 -0.00019 -0.00026 -0.00012
Br19 0.00019 -0.00049 0.00036
Br20 0.00061 -0.00003 -0.00095
Br21 0.00210 -0.00432 0.00025
Br22 0.00057 0.00062 -0.00017
Br23 0.00058 0.00002 -0.00033
Br24 0.00043 0.00018 -0.00014
Br25 -0.00063 -0.00008 0.00091
Br26 -0.00033 -0.00013 -0.00042
Br27 -0.00062 -0.00153 0.00016
Br28 -0.00183 0.00048 -0.00054
Br29 -0.00117 0.00022 -0.00011
Br30 0.00078 0.00009 0.00052
Br31 -0.00062 -0.00001 0.00102
Br32 0.00088 -0.00114 -0.00014
Br33 0.00070 -0.00167 0.00024
Br34 0.00126 -0.00082 -0.00071
Br35 0.00021 0.00032 -0.00027
Br36 -0.00084 0.00002 0.00030
Br37 -0.00037 0.00039 -0.00029
Br38 -0.00548 -0.00151 -0.00019
Br39 -0.00923 0.00055 -0.00020
Br40 -0.00006 0.00029 -0.00013
Br41 0.00029 0.00006 0.00018
Br42 0.00035 0.00019 -0.00079
Br43 0.00266 0.00049 -0.00047
Br44 0.00088 0.00160 0.00176
Sn1 -0.01277 0.00353 -0.01981
Sn2 0.00029 -0.00108 0.00209
Sn3 -0.00105 0.00241 -0.00146
Sn4 -0.00733 -0.00422 0.00796
Gd1 -0.00932 0.01485 0.00974
Gd2 -0.00155 0.00117 -0.00123
Gd3 -0.00073 0.00083 0.00155
Gd4 -0.00060 -0.00084 -0.00081
Ho1 0.00060 0.00122 -0.00133
Ho2 -0.00095 -0.00042 0.00128
Ho3 -0.00090 -0.00160 0.00095
Ho4 0.00093 0.00087 -0.00137

Br10 moved by -0.00191 0.01488 0.00001; energy -225851.664440
Sc1 -0.00047 -0.00079 -0.00133
Sc2 0.00104 0.00258 -0.00073
Sc3 0.00070 -0.00005 -0.00065
Sc4 -0.00054 -0.00103 -0.00009
Br1 0.00069 -0.00231 0.00039
Br2 0.00043 0.00051 0.00059
Br3 -0.00139 -0.00059 0.00116
Br4 -0.00037 -0.00015 0.00012
Br5 -0.00246 -0.00494 0.00092
Br6 -0.00797 0.00755 -0.00626
Br7 -0.00108 -0.00046 -0.00103
Br8 0.00117 -0.00003 0.00010
Br9 -0.00042 -0.00032 0.00089
Br10 0.01898 -0.05602 -0.00595
Br11 0.00110 -0.00152 -0.00227
Br12 0.00134 0.00078 0.00090
Br13 0.00030 -0.00089 0.00037
Br14 -0.00067 0.00006 -0.00003
Br15 -0.00024 -0.00053 0.00036
Br16 -0.00241 0.00617 -0.00092
Br17 -0.00061 0.00171 -0.00035
Br18 -0.00020 -0.00051 0.00029
Br19 0.00001 -0.00045 0.00011
Br20 0.00046 0.00008 -0.00054
Br21 0.00355 0.00681 -0.00030
Br22 0.00062 0.00166 -0.00041
Br23 0.00069 0.00087 -0.00037
Br24 0.00024 -0.00060 -0.00002
Br25 -0.00057 0.00026 0.00113
Br26 -0.00027 0.00019 -0.00042
Br27 -0.00060 0.00111 0.00029
Br28 -0.00182 0.00134 -0.00006
Br29 -0.00100 0.00073 0.00008
Br30 0.00075 -0.00025 0.00071
Br31 -0.00066 0.00014 0.00113
Br32 0.00090 0.00006 0.00003
Br33 0.00086 -0.00085 0.00027
Br34 0.00126 0.00084 -0.00260
Br35 0.00033 0.00083 -0.00044
Br36 -0.00060 0.00038 0.00115
Br37 -0.00033 0.00058 -0.00022
Br38 0.00304 0.00710 -0.00081
Br39 -0.00108 0.00273 0.00242
Br40 -0.00010 0.00085 -0.00039
Br41 0.00041 0.00024 0.00031
Br42 0.00045 0.00015 -0.00104
Br43 0.00314 0.00063 -0.00059
Br44 0.00155 0.00294 0.00463
Sn1 -0.00491 0.00966 -0.00967
Sn2 0.00054 -0.00623 0.00103
Sn3 -0.00125 0.00013 -0.00130
Sn4 -0.00300 0.00210 0.00122
Gd1 -0.00815 0.02459 0.01639
Gd2 -0.00101 -0.00009 0.00186
Gd3 0.00017 -0.00435 0.00063
Gd4 -0.00038 -0.00265 -0.00202
Ho1 0.00093 0.00196 -0.00153
Ho2 -0.00090 -0.00085 0.00135
Ho3 -0.00099 -0.00123 0.00303
Ho4 0.00075 -0.00071 -0.00156

Br10 moved by 0.00191 -0.01488 -0.00001; energy -225851.664489
Sc1 -0.00108 -0.00029 0.00186
Sc2 0.00005 0.00011 0.00000
Sc3 0.00085 0.00110 0.00009
Sc4 -0.00054 -0.00166 0.00075
Br1 0.00031 0.00103 -0.00197
Br2 0.00024 -0.00034 0.00030
Br3 -0.00127 0.00046 0.00187
Br4 -0.00032 0.00045 0.00005
Br5 0.00221 0.00302 -0.00160
Br6 0.00315 -0.00765 0.00619
Br7 -0.00045 0.00036 -0.00027
Br8 0.00112 -0.00062 0.00011
Br9 -0.00039 -0.00005 0.00093
Br10 -0.01692 0.05198 0.00460
Br11 0.00058 -0.00115 0.00227
Br12 -0.00007 -0.00067 -0.00254
Br13 0.00043 -0.00011 0.00015
Br14 -0.00063 -0.00049 0.00068
Br15 -0.00025 -0.00038 0.00034
Br16 0.00108 -0.00264 0.00035
Br17 -0.00098 0.00031 0.00036
Br18 -0.00026 0.00027 -0.00048
Br19 0.00013 -0.00037 0.00030
Br20 0.00073 -0.00008 -0.00131
Br21 0.00044 -0.00783 0.00093
Br22 0.00076 -0.00012 -0.00001
Br23 0.00061 -0.00045 -0.00028
Br24 0.00045 0.00029 -0.00014
Br25 -0.00069 -0.00036 0.00053
Br26 -0.00040 -0.00036 -0.00046
Br27 -0.00078 -0.00265 0.00012
Br28 -0.00212 -0.00010 -0.00060
Br29 -0.00129 -0.00008 -0.00028
Br30 0.00078 0.00034 0.00061
Br31 -0.00053 -0.00014 0.00074
Br32 0.00069 -0.00209 -0.00006
Br33 0.00045 -0.00264 0.00027
Br34 0.00141 -0.00075 -0.00040
Br35 0.00016 0.00007 -0.00025
Br36 -0.00039 0.00092 0.00047
Br37 -0.00040 0.00042 -0.00029
Br38 -0.00469 -0.00453 0.00082
Br39 -0.00025 -0.00008 -0.00203
Br40 -0.00004 -0.00003 -0.00001
Br41 0.00004 0.00000 -0.00011
Br42 0.00034 0.00022 -0.00074
Br43 0.00145 -0.00038 0.00052
Br44 -0.00134 -0.00107 -0.00406
Sn1 0.00402 -0.00844 0.00761
Sn2 0.00132 0.00176 0.00192
Sn3 -0.00061 0.00431 -0.00163
Sn4 0.00389 -0.00344 0.00086
Gd1 0.00667 -0.02190 -0.01365
Gd2 0.00116 0.00099 -0.00355
Gd3 -0.00033 0.00350 0.00110
Gd4 0.00130 0.00118 0.00045
Ho1 0.00093 0.00078 -0.00198
Ho2 -0.00083 -0.00019 0.00127
Ho3 -0.00085 -0.00151 0.00042
Ho4 0.00098 0.00175 -0.00108

Br10 moved by -0.00203 -0.00111 0.01482; energy -225851.664367
Sc1 -0.00054 -0.00168 -0.00199
Sc2 0.00218 0.00083 -0.00516
Sc3 0.00080 -0.00046 -0.00161
Sc4 0.00001 -0.00245 -0.00414
Br1 -0.00237 -0.00065 0.01530
Br2 0.00051 0.00034 0.00077
Br3 -0.00170 -0.00376 0.00503
Br4 -0.00017 0.00000 0.00062
Br5 0.00026 -0.00049 0.00065
Br6 -0.00042 -0.00360 -0.00182
Br7 -0.00080 -0.00053 0.00019
Br8 0.00111 -0.00026 0.00026
Br9 -0.00169 0.00008 0.00416
Br10 0.00492 -0.00478 -0.06916
Br11 -0.00101 -0.00657 0.00450
Br12 0.00103 0.00083 0.00045
Br13 0.00069 0.00003 0.00083
Br14 -0.00087 -0.00077 0.00047
Br15 -0.00025 -0.00109 0.00101
Br16 -0.00219 0.00652 -0.00087
Br17 -0.00078 0.00057 -0.00147
Br18 -0.00010 0.00030 0.00037
Br19 0.00007 -0.00108 0.00086
Br20 -0.00003 0.00026 0.00073
Br21 0.00252 -0.00076 -0.00247
Br22 0.00069 0.00000 -0.00053
Br23 0.00051 0.00010 -0.00008
Br24 0.00034 -0.00084 0.00051
Br25 -0.00065 0.00045 0.00104
Br26 -0.00021 -0.00003 -0.00020
Br27 -0.00069 -0.00131 0.00000
Br28 -0.00177 0.00086 -0.00177
Br29 -0.00108 0.00058 0.00014
Br30 0.00119 -0.00004 0.00178
Br31 -0.00112 0.00027 0.00233
Br32 0.00090 -0.00108 -0.00140
Br33 0.00077 -0.00118 -0.00005
Br34 0.00126 -0.00081 -0.00059
Br35 0.00034 0.00019 0.00005
Br36 0.00074 0.00350 0.00388
Br37 -0.00008 0.00115 0.00029
Br38 -0.00572 -0.00497 0.00041
Br39 -0.00153 0.00337 -0.00183
Br40 -0.00005 0.00013 0.00019
Br41 0.00043 0.00072 0.00054
Br42 -0.00049 0.00043 0.00152
Br43 0.00275 0.00007 -0.00191
Br44 0.00105 0.00516 0.00301
Sn1 0.00722 -0.00143 0.01815
Sn2 -0.00024 -0.00307 0.00335
Sn3 -0.00112 0.00253 0.00017
Sn4 -0.00005 0.00176 0.01043
Gd1 -0.00504 0.00791 0.01665
Gd2 0.00042 0.00444 0.00238
Gd3 -0.00121 0.00214 0.00306
Gd4 -0.00082 -0.00401 0.00196
Ho1 0.00195 0.00185 -0.00679
Ho2 -0.00053 0.00025 -0.00021
Ho3 -0.00035 -0.00044 -0.00119
Ho4 0.00101 0.00051 -0.00280

Br10 moved by 0.00203 0.00111 -0.01482; energy -225851.664369
Sc1 -0.00101 0.00060 0.00257
Sc2 -0.00108 0.00185 0.00448
Sc3 0.00075 0.00154 0.00106
Sc4 -0.00110 -0.00021 0.00487
Br1 0.00333 -0.00058 -0.01629
Br2 0.00016 -0.00018 0.00011
Br3 -0.00095 0.00371 -0.00206
Br4 -0.00052 0.00030 -0.00046
Br5 -0.00050 -0.00143 -0.00132
Br6 -0.00422 0.00327 0.00193
Br7 -0.00074 0.00043 -0.00150
Br8 0.00118 -0.00039 -0.00006
Br9 0.00089 -0.00045 -0.00236
Br10 -0.00227 0.00153 0.06957
Br11 0.00275 0.00408 -0.00467
Br12 0.00022 -0.00074 -0.00213
Br13 0.00004 -0.00101 -0.00032
Br14 -0.00043 0.00036 0.00019
Br15 -0.00024 0.00020 -0.00031
Br16 0.00087 -0.00301 0.00034
Br17 -0.00081 0.00146 0.00150
Br18 -0.00036 -0.00053 -0.00058
Br19 0.00007 0.00027 -0.00046
Br20 0.00122 -0.00026 -0.00260
Br21 0.00140 -0.00054 0.00313
Br22 0.00069 0.00155 0.00012
Br23 0.00079 0.00032 -0.00058
Br24 0.00034 0.00054 -0.00068
Br25 -0.00061 -0.00056 0.00063
Br26 -0.00046 -0.00013 -0.00068
Br27 -0.00068 -0.00024 0.00041
Br28 -0.00216 0.00038 0.00113
Br29 -0.00121 0.00007 -0.00035
Br30 0.00034 0.00013 -0.00049
Br31 -0.00007 -0.00027 -0.00048
Br32 0.00069 -0.00095 0.00138
Br33 0.00053 -0.00231 0.00060
Br34 0.00140 0.00090 -0.00243
Br35 0.00015 0.00071 -0.00075
Br36 -0.00175 -0.00226 -0.00231
Br37 -0.00065 -0.00016 -0.00080
Br38 0.00402 0.00758 -0.00042
Br39 0.00023 -0.00075 0.00230
Br40 -0.00009 0.00068 -0.00060
Br41 0.00003 -0.00049 -0.00035
Br42 0.00130 -0.00007 -0.00334
Br43 0.00190 0.00025 0.00185
Br44 -0.00085 -0.00334 -0.00243
Sn1 -0.00888 0.00291 -0.02178
Sn2 0.00210 -0.00136 -0.00040
Sn3 -0.00074 0.00191 -0.00313
Sn4 0.00066 -0.00328 -0.00827
Gd1 0.00390 -0.00581 -0.01476
Gd2 -0.00025 -0.00360 -0.00416
Gd3 0.00105 -0.00300 -0.00133
Gd4 0.00174 0.00257 -0.00360
Ho1 -0.00010 0.00088 0.00335
Ho2 -0.00120 -0.00130 0.00284
Ho3 -0.00150 -0.00229 0.00468
Ho4 0.00072 0.00054 0.00019

Br11 moved by 0.01500 0.00004 -0.00003; energy -225851.664342
Sc1 -0.00083 -0.00052 0.00059
Sc2 0.00044 0.00151 0.00023
Sc3 0.00087 0.00031 -0.00047
Sc4 0.00032 -0.00058 -0.00015
Br1 0.00054 -0.00076 -0.00108
Br2 0.00034 0.00015 0.00041
Br3 0.00642 -0.00052 0.00369
Br4 -0.00044 -0.00004 0.00022
Br5 -0.00025 -0.00124 -0.00057
Br6 0.00071 -0.00045 0.00058
Br7 -0.00082 -0.00010 -0.00076
Br8 0.00115 -0.00008 0.00012
Br9 -0.00025 -0.00026 0.00044
Br10 0.00032 -0.00108 -0.00218
Br11 -0.07273 0.00758 0.00991
Br12 0.00061 0.00007 -0.00088
Br13 0.00033 -0.00054 0.00019
Br14 -0.00077 -0.00057 0.00130
Br15 -0.00043 -0.00033 0.00036
Br16 -0.00064 0.00167 -0.00039
Br17 -0.00068 -0.00075 -0.00164
Br18 -0.00025 -0.00016 -0.00017
Br19 -0.00072 0.00046 -0.00045
Br20 0.00068 0.00005 -0.00126
Br21 0.00099 -0.00015 0.00070
Br22 0.00000 0.00519 0.00032
Br23 0.00066 0.00029 -0.00042
Br24 0.00033 -0.00020 -0.00014
Br25 -0.00065 0.00023 0.00107
Br26 -0.00036 0.00018 -0.00044
Br27 -0.00076 -0.00037 0.00012
Br28 -0.00202 0.00148 -0.00007
Br29 -0.00114 0.00040 -0.00014
Br30 0.00055 0.00026 0.00144
Br31 -0.00059 0.00003 0.00089
Br32 0.00075 -0.00081 0.00013
Br33 0.00056 -0.00140 0.00031
Br34 0.00133 0.00012 -0.00174
Br35 0.00025 0.00049 -0.00039
Br36 0.00093 0.00116 0.00255
Br37 -0.00042 0.00053 -0.00012
Br38 -0.00082 0.00179 -0.00038
Br39 0.00393 0.00579 -0.00374
Br40 -0.00010 0.00047 -0.00030
Br41 0.00026 -0.00005 0.00010
Br42 0.00047 0.00011 -0.00110
Br43 0.00235 0.00024 -0.00012
Br44 -0.00195 0.00225 0.00095
Sn1 0.03315 0.01243 -0.00509
Sn2 0.00148 -0.00329 0.00178
Sn3 0.00011 0.00052 -0.00228
Sn4 0.00136 -0.00057 0.00274
Gd1 0.00011 0.00163 0.00077
Gd2 0.02250 -0.02766 -0.00564
Gd3 -0.00002 -0.00103 0.00100
Gd4 0.00085 -0.00240 -0.00186
Ho1 0.00240 0.00139 -0.00121
Ho2 -0.00032 -0.00189 0.00127
Ho3 -0.00097 -0.00129 0.00216
Ho4 0.00083 0.00035 -0.00116

Br11 moved by -0.01500 -0.00004 0.00003; energy -225851.664307
Sc1 -0.00073 -0.00055 -0.00003
Sc2 0.00065 0.00116 -0.00093
Sc3 0.00068 0.00076 -0.00008
Sc4 -0.00143 -0.00210 0.00088
Br1 0.00046 -0.00051 -0.00051
Br2 0.00033 0.00002 0.00047
Br3 -0.00913 0.00056 -0.00085
Br4 -0.00025 0.00034 -0.00005
Br5 0.00003 -0.00067 -0.00010
Br6 -0.00531 0.00019 -0.00045
Br7 -0.00071 0.00001 -0.00055
Br8 0.00114 -0.00057 0.00008
Br9 -0.00055 -0.00011 0.00136
Br10 0.00107 -0.00153 0.00174
Br11 0.07643 -0.01003 -0.01039
Br12 0.00065 0.00003 -0.00079
Br13 0.00040 -0.00045 0.00032
Br14 -0.00054 0.00013 -0.00063
Br15 -0.00005 -0.00057 0.00034
Br16 -0.00067 0.00182 -0.00015
Br17 -0.00092 0.00277 0.00165
Br18 -0.00020 -0.00007 -0.00003
Br19 0.00087 -0.00131 0.00089
Br20 0.00051 -0.00005 -0.00060
Br21 0.00297 -0.00113 -0.00014
Br22 0.00135 -0.00363 -0.00073
Br23 0.00064 0.00013 -0.00023
Br24 0.00036 -0.00010 -0.00003
Br25 -0.00061 -0.00034 0.00059
Br26 -0.00031 -0.00035 -0.00044
Br27 -0.00062 -0.00119 0.00029
Br28 -0.00191 -0.00025 -0.00057
Br29 -0.00115 0.00025 -0.00007
Br30 0.00101 -0.00016 -0.00014
Br31 -0.00060 -0.00002 0.00097
Br32 0.00084 -0.00123 -0.00015
Br33 0.00075 -0.00210 0.00023
Br34 0.00133 -0.00003 -0.00125
Br35 0.00024 0.00041 -0.00030
Br36 -0.00191 0.00008 -0.00100
Br37 -0.00030 0.00046 -0.00039
Br38 -0.00086 0.00083 0.00036
Br39 -0.00532 -0.00324 0.00422
Br40 -0.00004 0.00035 -0.00010
Br41 0.00020 0.00028 0.00009
Br42 0.00033 0.00026 -0.00070
Br43 0.00228 0.00006 0.00006
Br44 0.00220 -0.00034 -0.00029
Sn1 -0.03581 -0.01224 0.00350
Sn2 0.00038 -0.00113 0.00117
Sn3 -0.00197 0.00393 -0.00067
Sn4 -0.00048 -0.00076 -0.00075
Gd1 -0.00105 -0.00019 0.00082
Gd2 -0.02258 0.02944 0.00410
Gd3 -0.00014 0.00019 0.00072
Gd4 0.00005 0.00099 0.00028
Ho1 -0.00059 0.00135 -0.00226
Ho2 -0.00142 0.00086 0.00135
Ho3 -0.00088 -0.00144 0.00131
Ho4 0.00090 0.00070 -0.00147

Br11 moved by -0.00191 0.01488 0.00001; energy -225851.664373
Sc1 -0.00074 -0.00008 0.00033
Sc2 0.00043 0.00213 0.00042
Sc3 0.00050 -0.00159 -0.00042
Sc4 -0.00049 -0.00189 -0.00247
Br1 0.00062 -0.00105 -0.00156
Br2 0.00035 0.00021 0.00044
Br3 -0.00506 -0.00166 -0.00161
Br4 -0.00043 -0.00091 0.00014
Br5 -0.00043 -0.00209 -0.00044
Br6 -0.00485 -0.00496 0.00083
Br7 -0.00087 -0.00015 -0.00079
Br8 0.00118 0.00057 -0.00012
Br9 -0.00025 -0.00047 0.00042
Br10 0.00300 -0.00122 -0.00498
Br11 0.02019 -0.06511 -0.00485
Br12 0.00046 -0.00023 -0.00035
Br13 0.00025 -0.00094 0.00022
Br14 -0.00053 0.00165 -0.00283
Br15 -0.00036 -0.00096 0.00018
Br16 -0.00073 0.00074 -0.00023
Br17 -0.00086 0.00576 0.00535
Br18 -0.00031 -0.00053 -0.00013
Br19 -0.00059 0.00083 -0.00382
Br20 0.00086 -0.00003 -0.00169
Br21 0.00059 0.00138 0.00776
Br22 0.00322 0.00941 0.00013
Br23 0.00075 0.00065 0.00004
Br24 0.00035 -0.00027 -0.00010
Br25 -0.00047 0.00085 0.00098
Br26 -0.00017 0.00076 -0.00060
Br27 -0.00048 0.00074 0.00050
Br28 -0.00179 0.00251 -0.00008
Br29 -0.00106 0.00043 -0.00002
Br30 0.00234 0.00020 0.00278
Br31 -0.00065 0.00022 0.00111
Br32 0.00073 -0.00013 0.00061
Br33 0.00102 0.00027 0.00022
Br34 0.00136 0.00052 -0.00174
Br35 0.00032 0.00083 -0.00032
Br36 -0.00085 0.00313 0.00361
Br37 -0.00011 0.00136 -0.00004
Br38 -0.00037 0.00285 -0.00040
Br39 0.00151 0.00691 -0.00475
Br40 -0.00002 0.00080 -0.00019
Br41 0.00036 0.00096 0.00036
Br42 0.00015 0.00035 -0.00007
Br43 0.00240 0.00108 -0.00069
Br44 0.00156 0.00196 0.00035
Sn1 0.00049 0.00737 0.00220
Sn2 0.00098 -0.00325 -0.00118
Sn3 -0.00120 -0.00343 -0.00202
Sn4 0.00024 -0.00144 0.00465
Gd1 0.00040 0.00511 0.00076
Gd2 -0.02227 0.03757 0.00182
Gd3 -0.00052 -0.00319 0.00073
Gd4 0.00017 -0.00599 -0.00129
Ho1 0.00094 0.00498 -0.00060
Ho2 -0.00125 -0.00150 0.00362
Ho3 -0.00085 -0.00176 0.00161
Ho4 0.00085 -0.00024 -0.00176

Br11 moved by 0.00191 -0.01488 -0.00001; energy -225851.664428
Sc1 -0.00081 -0.00099 0.00022
Sc2 0.00066 0.00055 -0.00112
Sc3 0.00105 0.00265 -0.00013
Sc4 -0.00059 -0.00080 0.00316
Br1 0.00038 -0.00022 -0.00003
Br2 0.00032 -0.00005 0.00044
Br3 0.00237 0.00154 0.00458
Br4 -0.00026 0.00120 0.00003
Br5 0.00021 0.00017 -0.00023
Br6 0.00019 0.00462 -0.00075
Br7 -0.00067 0.00006 -0.00052
Br8 0.00111 -0.00122 0.00033
Br9 -0.00055 0.00010 0.00138
Br10 -0.00165 -0.00139 0.00457
Br11 -0.01663 0.06009 0.00433
Br12 0.00080 0.00032 -0.00131
Br13 0.00047 -0.00005 0.00029
Br14 -0.00076 -0.00205 0.00343
Br15 -0.00013 0.00005 0.00051
Br16 -0.00058 0.00274 -0.00032
Br17 -0.00072 -0.00365 -0.00524
Br18 -0.00015 0.00029 -0.00007
Br19 0.00073 -0.00165 0.00416
Br20 0.00033 0.00003 -0.00018
Br21 0.00333 -0.00261 -0.00703
Br22 -0.00178 -0.00765 -0.00054
Br23 0.00055 -0.00023 -0.00069
Br24 0.00034 -0.00003 -0.00007
Br25 -0.00079 -0.00095 0.00068
Br26 -0.00050 -0.00093 -0.00028
Br27 -0.00090 -0.00227 -0.00009
Br28 -0.00213 -0.00125 -0.00056
Br29 -0.00123 0.00022 -0.00019
Br30 -0.00081 -0.00010 -0.00150
Br31 -0.00054 -0.00021 0.00076
Br32 0.00086 -0.00189 -0.00062
Br33 0.00030 -0.00375 0.00033
Br34 0.00130 -0.00043 -0.00126
Br35 0.00017 0.00007 -0.00037
Br36 -0.00011 -0.00188 -0.00203
Br37 -0.00062 -0.00036 -0.00047
Br38 -0.00130 -0.00020 0.00037
Br39 -0.00281 -0.00429 0.00517
Br40 -0.00012 0.00002 -0.00021
Br41 0.00010 -0.00072 -0.00016
Br42 0.00064 0.00002 -0.00172
Br43 0.00223 -0.00076 0.00063
Br44 -0.00142 -0.00008 0.00033
Sn1 -0.00163 -0.00625 -0.00415
Sn2 0.00087 -0.00117 0.00409
Sn3 -0.00067 0.00782 -0.00093
Sn4 0.00067 0.00010 -0.00260
Gd1 -0.00131 -0.00364 0.00084
Gd2 0.02077 -0.03430 -0.00310
Gd3 0.00035 0.00232 0.00099
Gd4 0.00076 0.00450 -0.00030
Ho1 0.00090 -0.00223 -0.00289
Ho2 -0.00050 0.00047 -0.00097
Ho3 -0.00100 -0.00098 0.00185
Ho4 0.00089 0.00128 -0.00087

Br11 moved by -0.00203 -0.00111 0.01482; energy -225851.664656
Sc1 -0.00052 -0.00062 -0.00086
Sc2 0.00082 0.00124 -0.00158
Sc3 0.00076 0.00071 -0.00021
Sc4 -0.00166 -0.00238 0.00081
Br1 0.00038 -0.00067 -0.00008
Br2 0.00037 0.00005 0.00057
Br3 0.00069 -0.00144 0.00277
Br4 -0.00011 0.00051 -0.00002
Br5 -0.00021 -0.00091 -0.00027
Br6 -0.00346 0.00059 0.00050
Br7 -0.00071 -0.00002 -0.00045
Br8 0.00107 -0.00063 0.00006
Br9 -0.00075 -0.00004 0.00190
Br10 -0.00322 -0.00414 0.00439
Br11 0.02028 -0.00116 -0.02801
Br12 0.00056 0.00019 -0.00022
Br13 0.00042 -0.00051 0.00044
Br14 -0.00051 0.00001 -0.00078
Br15 -0.00014 -0.00073 0.00045
Br16 -0.00078 0.00185 -0.00012
Br17 -0.00065 0.00040 -0.00067
Br18 -0.00020 -0.00012 0.00010
Br19 0.00090 -0.00437 0.00530
Br20 0.00031 -0.00006 -0.00004
Br21 0.00045 0.00461 0.00696
Br22 0.00090 -0.00099 -0.00075
Br23 0.00067 0.00023 -0.00006
Br24 0.00037 -0.00015 0.00005
Br25 -0.00063 -0.00021 0.00056
Br26 -0.00030 -0.00047 -0.00040
Br27 -0.00084 -0.00021 0.00017
Br28 -0.00194 0.00024 -0.00062
Br29 -0.00112 0.00026 0.00008
Br30 0.00271 0.00208 0.00290
Br31 -0.00070 0.00002 0.00121
Br32 0.00083 -0.00111 -0.00039
Br33 0.00068 -0.00197 0.00018
Br34 0.00131 0.00000 -0.00113
Br35 0.00027 0.00045 -0.00023
Br36 -0.00120 0.00053 -0.00041
Br37 -0.00025 0.00061 -0.00031
Br38 -0.00124 0.00070 0.00016
Br39 -0.00132 -0.00053 0.00152
Br40 -0.00003 0.00040 -0.00005
Br41 0.00023 0.00029 0.00004
Br42 0.00024 0.00033 -0.00031
Br43 0.00231 0.00001 -0.00016
Br44 0.00074 0.00038 0.00026
Sn1 -0.01040 -0.00320 0.00354
Sn2 0.00152 -0.00375 0.00163
Sn3 -0.00122 0.00323 -0.00074
Sn4 0.00119 0.00014 0.00027
Gd1 0.00011 0.00050 -0.00026
Gd2 -0.00576 0.00835 0.00490
Gd3 -0.00032 -0.00004 0.00095
Gd4 0.00044 0.00000 0.00005
Ho1 0.00002 0.00075 -0.00377
Ho2 -0.00148 0.00162 0.00121
Ho3 -0.00080 -0.00147 0.00089
Ho4 0.00092 0.00058 -0.00190

Br11 moved by 0.00203 0.00111 -0.01482; energy -225851.664656
Sc1 -0.00103 -0.00045 0.00144
Sc2 0.00026 0.00144 0.00089
Sc3 0.00079 0.00036 -0.00035
Sc4 0.00059 -0.00029 -0.00011
Br1 0.00063 -0.00060 -0.00151
Br2 0.00030 0.00012 0.00031
Br3 -0.00332 0.00138 0.00024
Br4 -0.00058 -0.00021 0.00019
Br5 -0.00001 -0.00100 -0.00040
Br6 -0.00121 -0.00089 -0.00041
Br7 -0.00082 -0.00007 -0.00086
Br8 0.00122 -0.00002 0.00015
Br9 -0.00004 -0.00033 -0.00011
Br10 0.00448 0.00142 -0.00463
Br11 -0.01852 -0.00135 0.02812
Br12 0.00069 -0.00009 -0.00145
Br13 0.00031 -0.00049 0.00007
Br14 -0.00079 -0.00043 0.00145
Br15 -0.00035 -0.00017 0.00025
Br16 -0.00053 0.00164 -0.00042
Br17 -0.00094 0.00160 0.00066
Br18 -0.00025 -0.00011 -0.00030
Br19 -0.00078 0.00370 -0.00507
Br20 0.00088 0.00006 -0.00184
Br21 0.00346 -0.00570 -0.00615
Br22 0.00047 0.00251 0.00034
Br23 0.00063 0.00019 -0.00060
Br24 0.00032 -0.00015 -0.00022
Br25 -0.00063 0.00011 0.00111
Br26 -0.00036 0.00031 -0.00048
Br27 -0.00054 -0.00133 0.00024
Br28 -0.00199 0.00099 -0.00003
Br29 -0.00117 0.00039 -0.00029
Br30 -0.00123 -0.00205 -0.00166
Br31 -0.00049 -0.00002 0.00066
Br32 0.00076 -0.00092 0.00037
Br33 0.00062 -0.00152 0.00037
Br34 0.00135 0.00008 -0.00187
Br35 0.00022 0.00045 -0.00046
Br36 0.00020 0.00073 0.00201
Br37 -0.00048 0.00038 -0.00020
Br38 -0.00044 0.00193 -0.00018
Br39 -0.00002 0.00317 -0.00112
Br40 -0.00011 0.00042 -0.00036
Br41 0.00023 -0.00006 0.00015
Br42 0.00056 0.00003 -0.00149
Br43 0.00232 0.00030 0.00009
Br44 -0.00053 0.00154 0.00042
Sn1 0.00941 0.00443 -0.00568
Sn2 0.00035 -0.00070 0.00133
Sn3 -0.00064 0.00122 -0.00221
Sn4 -0.00026 -0.00147 0.00177
Gd1 -0.00103 0.00095 0.00187
Gd2 0.00605 -0.00765 -0.00675
Gd3 0.00016 -0.00081 0.00078
Gd4 0.00048 -0.00146 -0.00166
Ho1 0.00185 0.00199 0.00032
Ho2 -0.00024 -0.00270 0.00140
Ho3 -0.00105 -0.00127 0.00258
Ho4 0.00081 0.00047 -0.00072

Br12 moved by 0.01500 0.00004 -0.00003; energy -225851.664489
Sc1 0.01570 -0.00455 -0.02597
Sc2 0.00202 0.00024 0.00002
Sc3 0.00076 0.00054 -0.00032
Sc4 -0.00058 -0.00142 0.00034
Br1 0.00055 0.00151 -0.00086
Br2 0.00008 0.00244 0.00396
Br3 -0.00139 -0.00011 0.00150
Br4 -0.00033 0.00018 0.00008
Br5 0.00254 -0.00214 -0.00147
Br6 -0.00229 -0.00062 0.00117
Br7 -0.00080 0.00020 -0.00063
Br8 0.00112 -0.00040 0.00006
Br9 -0.00044 -0.00005 0.00056
Br10 0.00044 -0.00064 0.00021
Br11 0.00082 -0.00149 -0.00007
Br12 -0.05325 -0.00139 0.01487
Br13 -0.00081 -0.00091 0.00097
Br14 -0.00058 -0.00017 0.00004
Br15 -0.00015 -0.00046 0.00032
Br16 0.00614 -0.00072 0.00213
Br17 -0.00092 0.00096 -0.00050
Br18 0.00850 0.00344 -0.00478
Br19 0.00008 -0.00039 0.00013
Br20 0.00191 -0.00034 -0.00274
Br21 0.00066 -0.00063 -0.00199
Br22 0.00074 0.00076 -0.00028
Br23 0.00049 0.00066 -0.00035
Br24 0.00033 0.00004 -0.00012
Br25 -0.00063 -0.00004 0.00080
Br26 -0.00027 -0.00017 -0.00044
Br27 -0.00086 -0.00024 0.00030
Br28 -0.00195 0.00064 -0.00040
Br29 -0.00031 -0.00327 -0.00182
Br30 0.00079 0.00009 0.00063
Br31 -0.00075 0.00006 0.00105
Br32 0.00088 -0.00101 -0.00011
Br33 0.00067 -0.00169 0.00024
Br34 0.00133 0.00017 -0.00137
Br35 0.00027 0.00053 -0.00032
Br36 -0.00049 0.00067 0.00079
Br37 -0.00036 0.00054 -0.00025
Br38 -0.00086 0.00147 0.00000
Br39 -0.00069 0.00137 0.00020
Br40 -0.00012 0.00054 -0.00017
Br41 0.00024 0.00014 0.00009
Br42 0.00039 0.00021 -0.00087
Br43 0.00234 0.00013 -0.00016
Br44 0.00013 0.00109 0.00035
Sn1 -0.00040 0.00051 -0.00129
Sn2 0.00384 -0.00544 0.00417
Sn3 -0.00096 0.00216 -0.00129
Sn4 0.00036 -0.00060 0.00109
Gd1 0.01420 0.00945 0.01173
Gd2 0.00066 0.00070 -0.00032
Gd3 -0.00007 -0.00079 0.00109
Gd4 0.00043 -0.00089 -0.00069
Ho1 0.00079 0.00135 -0.00153
Ho2 -0.00118 -0.00030 0.00204
Ho3 -0.00092 -0.00165 0.00158
Ho4 0.00214 -0.00026 -0.00140

Br12 moved by -0.01500 -0.00004 0.00003; energy -225851.664468
Sc1 -0.01709 0.00357 0.02708
Sc2 -0.00097 0.00246 -0.00071
Sc3 0.00079 0.00053 -0.00024
Sc4 -0.00051 -0.00126 0.00036
Br1 0.00047 -0.00275 -0.00073
Br2 0.00057 -0.00225 -0.00305
Br3 -0.00127 0.00002 0.00150
Br4 -0.00036 0.00012 0.00009
Br5 -0.00272 0.00019 0.00077
Br6 -0.00235 0.00032 -0.00111
Br7 -0.00073 -0.00030 -0.00067
Br8 0.00117 -0.00025 0.00014
Br9 -0.00036 -0.00031 0.00125
Br10 0.00093 -0.00199 -0.00064
Br11 0.00086 -0.00114 0.00009
Br12 0.05482 0.00178 -0.01648
Br13 0.00154 -0.00005 -0.00050
Br14 -0.00072 -0.00025 0.00061
Br15 -0.00033 -0.00043 0.00038
Br16 -0.00750 0.00429 -0.00281
Br17 -0.00066 0.00108 0.00054
Br18 -0.00908 -0.00379 0.00479
Br19 0.00006 -0.00043 0.00027
Br20 -0.00071 0.00033 0.00082
Br21 0.00326 -0.00060 0.00267
Br22 0.00064 0.00078 -0.00013
Br23 0.00081 -0.00023 -0.00030
Br24 0.00036 -0.00034 -0.00005
Br25 -0.00063 -0.00007 0.00086
Br26 -0.00040 0.00001 -0.00044
Br27 -0.00051 -0.00133 0.00011
Br28 -0.00198 0.00059 -0.00025
Br29 -0.00199 0.00394 0.00163
Br30 0.00075 0.00000 0.00067
Br31 -0.00044 -0.00006 0.00081
Br32 0.00070 -0.00103 0.00009
Br33 0.00064 -0.00180 0.00030
Br34 0.00133 -0.00008 -0.00163
Br35 0.00022 0.00036 -0.00038
Br36 -0.00052 0.00060 0.00080
Br37 -0.00037 0.00045 -0.00026
Br38 -0.00082 0.00115 -0.00002
Br39 -0.00068 0.00124 0.00023
Br40 -0.00002 0.00028 -0.00024
Br41 0.00022 0.00009 0.00011
Br42 0.00041 0.00016 -0.00093
Br43 0.00229 0.00017 0.00010
Br44 0.00009 0.00082 0.00032
Sn1 -0.00050 0.00082 -0.00073
Sn2 -0.00195 0.00102 -0.00127
Sn3 -0.00090 0.00229 -0.00165
Sn4 0.00054 -0.00070 0.00093
Gd1 -0.01549 -0.00845 -0.01077
Gd2 -0.00050 0.00013 -0.00140
Gd3 -0.00009 -0.00004 0.00063
Gd4 0.00049 -0.00055 -0.00090
Ho1 0.00106 0.00138 -0.00193
Ho2 -0.00056 -0.00075 0.00060
Ho3 -0.00093 -0.00108 0.00188
Ho4 -0.00039 0.00131 -0.00122

Br12 moved by -0.00191 0.01488 0.00001; energy -225851.664606
Sc1 -0.00488 0.00732 0.01092
Sc2 -0.00067 0.00172 0.00209
Sc3 0.00082 -0.00007 -0.00090
Sc4 -0.00057 -0.00188 0.00022
Br1 0.00465 0.00828 -0.00268
Br2 0.00154 0.00201 0.00394
Br3 -0.00136 -0.00016 0.00175
Br4 -0.00040 0.00027 0.00002
Br5 -0.00112 0.00198 0.00056
Br6 -0.00222 -0.00072 0.00175
Br7 -0.00044 0.00046 -0.00090
Br8 0.00116 -0.00027 0.00021
Br9 0.00001 -0.00025 0.00014
Br10 0.00068 -0.00067 0.00057
Br11 0.00086 -0.00157 0.00015
Br12 0.00615 -0.03656 -0.01375
Br13 0.00129 0.00043 -0.00414
Br14 -0.00062 -0.00044 0.00036
Br15 -0.00034 -0.00092 0.00041
Br16 -0.00203 0.00063 -0.00201
Br17 -0.00167 0.00045 -0.00351
Br18 0.00046 -0.00123 -0.00212
Br19 0.00003 -0.00078 0.00028
Br20 -0.00037 0.00056 0.00112
Br21 0.00179 -0.00203 0.00234
Br22 0.00054 0.00035 -0.00014
Br23 0.00052 0.00045 -0.00088
Br24 0.00044 0.00046 -0.00036
Br25 -0.00061 0.00012 0.00101
Br26 -0.00024 0.00004 -0.00030
Br27 -0.00097 0.00172 0.00057
Br28 -0.00188 0.00085 -0.00044
Br29 -0.00435 0.00604 0.00362
Br30 0.00081 0.00010 0.00068
Br31 -0.00080 0.00027 0.00162
Br32 0.00151 -0.00023 -0.00062
Br33 0.00071 -0.00133 0.00028
Br34 0.00143 0.00049 -0.00147
Br35 0.00033 0.00124 -0.00039
Br36 -0.00051 0.00079 0.00099
Br37 -0.00031 0.00081 -0.00022
Br38 -0.00056 0.00223 -0.00006
Br39 -0.00065 0.00162 0.00075
Br40 0.00009 0.00111 -0.00024
Br41 0.00029 0.00041 0.00016
Br42 0.00041 0.00032 -0.00092
Br43 0.00235 0.00093 0.00011
Br44 0.00017 0.00134 0.00043
Sn1 -0.00046 0.00035 -0.00196
Sn2 0.00013 0.00180 0.00050
Sn3 -0.00128 0.00196 -0.00089
Sn4 -0.00028 -0.00308 0.00022
Gd1 0.00199 0.00667 0.00346
Gd2 -0.00016 0.00245 -0.00152
Gd3 -0.00068 -0.00223 0.00101
Gd4 0.00034 -0.00164 -0.00112
Ho1 0.00091 0.00192 -0.00146
Ho2 -0.00056 -0.00007 0.00036
Ho3 -0.00121 -0.00312 0.00199
Ho4 -0.00023 -0.00167 -0.00155

Br12 moved by 0.00191 -0.01488 -0.00001; energy -225851.664606
Sc1 0.00338 -0.00851 -0.01042
Sc2 0.00176 0.00089 -0.00280
Sc3 0.00073 0.00114 0.00035
Sc4 -0.00052 -0.00080 0.00048
Br1 -0.00379 -0.00985 0.00113
Br2 -0.00087 -0.00186 -0.00301
Br3 -0.00130 0.00008 0.00123
Br4 -0.00029 0.00003 0.00014
Br5 0.00096 -0.00395 -0.00128
Br6 -0.00242 0.00041 -0.00169
Br7 -0.00109 -0.00054 -0.00040
Br8 0.00112 -0.00038 0.00000
Br9 -0.00081 -0.00011 0.00165
Br10 0.00069 -0.00194 -0.00100
Br11 0.00081 -0.00107 -0.00013
Br12 -0.00463 0.03680 0.01232
Br13 -0.00056 -0.00142 0.00472
Br14 -0.00068 0.00002 0.00028
Br15 -0.00015 0.00003 0.00028
Br16 0.00072 0.00284 0.00148
Br17 0.00006 0.00157 0.00346
Br18 -0.00088 0.00104 0.00190
Br19 0.00011 -0.00004 0.00012
Br20 0.00159 -0.00057 -0.00306
Br21 0.00213 0.00080 -0.00165
Br22 0.00084 0.00119 -0.00027
Br23 0.00078 -0.00002 0.00023
Br24 0.00025 -0.00075 0.00019
Br25 -0.00064 -0.00022 0.00064
Br26 -0.00043 -0.00021 -0.00058
Br27 -0.00042 -0.00322 -0.00014
Br28 -0.00205 0.00039 -0.00021
Br29 0.00194 -0.00525 -0.00370
Br30 0.00072 0.00000 0.00062
Br31 -0.00039 -0.00027 0.00024
Br32 0.00010 -0.00179 0.00059
Br33 0.00060 -0.00216 0.00026
Br34 0.00123 -0.00041 -0.00152
Br35 0.00016 -0.00035 -0.00030
Br36 -0.00050 0.00048 0.00060
Br37 -0.00041 0.00018 -0.00029
Br38 -0.00112 0.00040 0.00005
Br39 -0.00072 0.00100 -0.00032
Br40 -0.00023 -0.00029 -0.00016
Br41 0.00017 -0.00017 0.00004
Br42 0.00039 0.00005 -0.00088
Br43 0.00228 -0.00062 -0.00018
Br44 0.00005 0.00058 0.00024
Sn1 -0.00044 0.00098 -0.00006
Sn2 0.00169 -0.00609 0.00228
Sn3 -0.00059 0.00248 -0.00204
Sn4 0.00118 0.00176 0.00181
Gd1 -0.00301 -0.00523 -0.00202
Gd2 0.00032 -0.00158 -0.00019
Gd3 0.00052 0.00138 0.00071
Gd4 0.00057 0.00018 -0.00046
Ho1 0.00093 0.00082 -0.00199
Ho2 -0.00118 -0.00097 0.00230
Ho3 -0.00063 0.00038 0.00147
Ho4 0.00195 0.00274 -0.00107

Br12 moved by -0.00203 -0.00111 0.01482; energy -225851.664161
Sc1 -0.01870 0.00729 0.04451
Sc2 0.00171 0.00709 0.00407
Sc3 0.00087 -0.00065 -0.00279
Sc4 -0.00053 -0.00109 -0.00128
Br1 0.00130 0.00006 -0.00534
Br2 0.00352 0.00708 0.00568
Br3 -0.00125 0.00025 0.00356
Br4 -0.00021 -0.00038 0.00053
Br5 0.00037 0.00276 -0.00069
Br6 -0.00222 -0.00020 0.00201
Br7 -0.00118 -0.00074 -0.00128
Br8 0.00144 0.00013 0.00087
Br9 -0.00098 -0.00052 0.00193
Br10 0.00057 0.00025 0.00107
Br11 0.00079 -0.00080 0.00065
Br12 0.02439 -0.00829 -0.09442
Br13 -0.00157 -0.00955 0.00743
Br14 -0.00109 -0.00071 0.00331
Br15 -0.00010 -0.00107 0.00119
Br16 0.00069 -0.00055 0.00100
Br17 -0.00004 0.00079 0.00401
Br18 -0.00675 -0.00533 0.00129
Br19 0.00007 -0.00096 0.00113
Br20 -0.00397 0.00163 0.00966
Br21 0.00350 -0.00332 0.01459
Br22 0.00046 0.00020 0.00043
Br23 0.00090 0.00073 -0.00267
Br24 0.00021 -0.00095 -0.00042
Br25 -0.00065 0.00011 0.00226
Br26 -0.00005 0.00060 0.00016
Br27 0.00003 -0.00475 -0.00079
Br28 -0.00200 0.00045 -0.00008
Br29 -0.00320 0.00717 0.00023
Br30 0.00092 -0.00024 0.00116
Br31 -0.00107 0.00059 0.00219
Br32 0.00000 -0.00231 0.00086
Br33 0.00040 -0.00211 0.00062
Br34 0.00139 0.00000 -0.00303
Br35 0.00040 0.00144 -0.00063
Br36 -0.00057 0.00063 0.00199
Br37 -0.00027 0.00074 0.00005
Br38 -0.00062 0.00141 -0.00024
Br39 -0.00076 0.00157 0.00040
Br40 -0.00016 0.00129 -0.00077
Br41 0.00040 0.00031 0.00053
Br42 0.00028 0.00020 -0.00060
Br43 0.00233 0.00039 0.00028
Br44 0.00007 0.00147 0.00063
Sn1 -0.00068 -0.00049 -0.00304
Sn2 0.00046 0.00347 0.00294
Sn3 -0.00056 0.00348 -0.00353
Sn4 0.00045 -0.00324 0.00175
Gd1 0.00016 -0.00010 0.00856
Gd2 -0.00080 0.00062 -0.00576
Gd3 0.00090 0.00015 0.00265
Gd4 0.00009 -0.00076 -0.00238
Ho1 0.00134 0.00245 -0.00514
Ho2 0.00070 -0.00122 -0.00545
Ho3 -0.00092 -0.00148 0.00327
Ho4 -0.00018 -0.00502 0.00091

Br12 moved by 0.00203 0.00111 -0.01482; energy -225851.664203
Sc1 0.01557 -0.00755 -0.04057
Sc2 -0.00062 -0.00440 -0.00467
Sc3 0.00067 0.00171 0.00222
Sc4 -0.00055 -0.00158 0.00198
Br1 -0.00024 -0.00123 0.00372
Br2 -0.00278 -0.00677 -0.00467
Br3 -0.00141 -0.00034 -0.00056
Br4 -0.00048 0.00067 -0.00037
Br5 -0.00059 -0.00471 0.00002
Br6 -0.00240 -0.00012 -0.00191
Br7 -0.00035 0.00065 -0.00003
Br8 0.00085 -0.00077 -0.00065
Br9 0.00018 0.00015 -0.00014
Br10 0.00080 -0.00285 -0.00148
Br11 0.00088 -0.00184 -0.00063
Br12 -0.02112 0.00773 0.08998
Br13 0.00227 0.00835 -0.00670
Br14 -0.00021 0.00029 -0.00264
Br15 -0.00039 0.00016 -0.00049
Br16 -0.00196 0.00403 -0.00152
Br17 -0.00156 0.00124 -0.00399
Br18 0.00618 0.00505 -0.00153
Br19 0.00007 0.00014 -0.00073
Br20 0.00510 -0.00162 -0.01137
Br21 0.00039 0.00210 -0.01449
Br22 0.00092 0.00135 -0.00084
Br23 0.00041 -0.00032 0.00200
Br24 0.00048 0.00065 0.00024
Br25 -0.00060 -0.00021 -0.00059
Br26 -0.00062 -0.00076 -0.00104
Br27 -0.00141 0.00321 0.00121
Br28 -0.00193 0.00078 -0.00056
Br29 0.00089 -0.00647 -0.00049
Br30 0.00061 0.00033 0.00014
Br31 -0.00012 -0.00059 -0.00032
Br32 0.00159 0.00027 -0.00087
Br33 0.00091 -0.00138 -0.00007
Br34 0.00127 0.00008 0.00003
Br35 0.00009 -0.00054 -0.00007
Br36 -0.00044 0.00064 -0.00039
Br37 -0.00046 0.00026 -0.00056
Br38 -0.00105 0.00123 0.00022
Br39 -0.00061 0.00105 0.00004
Br40 0.00002 -0.00047 0.00037
Br41 0.00006 -0.00007 -0.00033
Br42 0.00052 0.00016 -0.00120
Br43 0.00230 -0.00008 -0.00034
Br44 0.00016 0.00045 0.00005
Sn1 -0.00021 0.00182 0.00100
Sn2 0.00138 -0.00778 -0.00011
Sn3 -0.00131 0.00095 0.00057
Sn4 0.00044 0.00189 0.00026
Gd1 -0.00144 0.00128 -0.00739
Gd2 0.00098 0.00023 0.00401
Gd3 -0.00107 -0.00100 -0.00092
Gd4 0.00082 -0.00070 0.00077
Ho1 0.00051 0.00031 0.00167
Ho2 -0.00242 0.00017 0.00802
Ho3 -0.00093 -0.00127 0.00021
Ho4 0.00191 0.00604 -0.00349

Br13 moved by 0.01500 0.00004 -0.00003; energy -225851.664310
Sc1 0.01604 -0.02106 0.01096
Sc2 0.03525 0.01792 0.01470
Sc3 0.00076 0.00021 -0.00031
Sc4 -0.00093 -0.00072 0.00058
Br1 -0.00019 -0.00021 0.00226
Br2 0.00001 0.00356 -0.00016
Br3 -0.00124 -0.00018 0.00154
Br4 0.00024 -0.00045 0.00032
Br5 -0.00026 -0.00094 -0.00011
Br6 -0.00235 -0.00022 0.00017
Br7 0.00418 0.00258 0.00009
Br8 0.00126 -0.00010 0.00014
Br9 0.00888 0.00091 -0.00448
Br10 0.00074 -0.00136 0.00012
Br11 0.00081 -0.00143 0.00005
Br12 -0.00056 0.00083 -0.00288
Br13 -0.07658 0.00129 -0.02783
Br14 -0.00058 -0.00018 0.00065
Br15 0.00130 0.00020 0.00207
Br16 -0.00088 0.00152 -0.00018
Br17 -0.00084 0.00100 -0.00005
Br18 0.01064 -0.00448 0.00574
Br19 0.00004 -0.00060 0.00010
Br20 0.00218 -0.00288 -0.00310
Br21 0.00188 -0.00067 0.00031
Br22 0.00068 0.00080 -0.00018
Br23 0.00065 0.00037 -0.00052
Br24 -0.00025 0.00188 -0.00060
Br25 -0.00062 0.00000 0.00093
Br26 -0.00024 0.00006 -0.00047
Br27 -0.00072 -0.00053 0.00026
Br28 -0.00197 0.00069 -0.00021
Br29 -0.00055 -0.00047 0.00000
Br30 0.00088 -0.00004 0.00061
Br31 -0.00065 0.00006 0.00094
Br32 0.00083 -0.00092 0.00007
Br33 0.00066 -0.00166 0.00031
Br34 0.00135 0.00017 -0.00135
Br35 0.00030 0.00094 -0.00043
Br36 -0.00048 0.00057 0.00097
Br37 -0.00039 0.00055 -0.00030
Br38 -0.00090 0.00156 0.00012
Br39 -0.00067 0.00134 0.00051
Br40 -0.00008 0.00108 -0.00029
Br41 0.00027 0.00011 0.00010
Br42 0.00060 0.00026 -0.00143
Br43 0.00232 0.00028 0.00010
Br44 0.00013 0.00098 0.00037
Sn1 -0.00046 0.00082 -0.00137
Sn2 0.00127 -0.00261 0.00166
Sn3 -0.00099 0.00204 -0.00165
Sn4 0.00043 -0.00090 0.00043
Gd1 0.00013 0.00180 0.00021
Gd2 0.00008 0.00063 -0.00113
Gd3 -0.00008 -0.00092 0.00072
Gd4 0.00043 -0.00085 -0.00108
Ho1 -0.00060 0.00277 -0.00072
Ho2 -0.00189 -0.00128 0.00129
Ho3 -0.00079 -0.00313 0.00218
Ho4 0.00154 -0.00104 -0.00073

Br13 moved by -0.01500 -0.00004 0.00003; energy -225851.664290
Sc1 -0.01748 0.02046 -0.01060
Sc2 -0.03591 -0.01676 -0.01634
Sc3 0.00079 0.00087 -0.00025
Sc4 -0.00015 -0.00195 0.00011
Br1 0.00123 -0.00104 -0.00384
Br2 0.00064 -0.00336 0.00104
Br3 -0.00142 0.00010 0.00146
Br4 -0.00093 0.00074 -0.00015
Br5 0.00004 -0.00097 -0.00056
Br6 -0.00228 -0.00009 -0.00010
Br7 -0.00574 -0.00273 -0.00141
Br8 0.00103 -0.00056 0.00006
Br9 -0.00975 -0.00138 0.00643
Br10 0.00063 -0.00125 -0.00055
Br11 0.00087 -0.00120 -0.00003
Br12 0.00181 -0.00076 0.00130
Br13 0.07914 -0.00122 0.02945
Br14 -0.00072 -0.00024 0.00000
Br15 -0.00177 -0.00108 -0.00134
Br16 -0.00043 0.00198 -0.00036
Br17 -0.00074 0.00103 0.00007
Br18 -0.01125 0.00439 -0.00614
Br19 0.00011 -0.00021 0.00030
Br20 -0.00097 0.00289 0.00121
Br21 0.00205 -0.00057 0.00034
Br22 0.00070 0.00075 -0.00023
Br23 0.00065 0.00005 -0.00013
Br24 0.00095 -0.00219 0.00043
Br25 -0.00063 -0.00010 0.00073
Br26 -0.00043 -0.00023 -0.00042
Br27 -0.00066 -0.00102 0.00015
Br28 -0.00196 0.00054 -0.00043
Br29 -0.00174 0.00106 -0.00019
Br30 0.00065 0.00014 0.00069
Br31 -0.00054 -0.00006 0.00092
Br32 0.00076 -0.00112 -0.00009
Br33 0.00065 -0.00184 0.00024
Br34 0.00131 -0.00009 -0.00165
Br35 0.00019 -0.00006 -0.00027
Br36 -0.00052 0.00069 0.00062
Br37 -0.00033 0.00044 -0.00021
Br38 -0.00078 0.00106 -0.00014
Br39 -0.00069 0.00127 -0.00009
Br40 -0.00006 -0.00027 -0.00011
Br41 0.00018 0.00012 0.00010
Br42 0.00019 0.00010 -0.00036
Br43 0.00231 0.00002 -0.00017
Br44 0.00010 0.00094 0.00030
Sn1 -0.00044 0.00050 -0.00066
Sn2 0.00059 -0.00183 0.00128
Sn3 -0.00088 0.00240 -0.00129
Sn4 0.00047 -0.00042 0.00160
Gd1 -0.00106 -0.00037 0.00138
Gd2 0.00008 0.00021 -0.00059
Gd3 -0.00007 0.00009 0.00101
Gd4 0.00048 -0.00059 -0.00051
Ho1 0.00244 -0.00004 -0.00277
Ho2 0.00013 0.00022 0.00138
Ho3 -0.00106 0.00043 0.00128
Ho4 0.00021 0.00211 -0.00188

Br13 moved by -0.00191 0.01488 0.00001; energy -225851.664331
Sc1 -0.01443 0.03450 -0.01131
Sc2 0.00323 0.01270 -0.00037
Sc3 0.00070 -0.00141 -0.00127
Sc4 -0.00060 -0.00316 0.00159
Br1 0.00222 -0.00073 0.00723
Br2 0.00279 0.00705 0.00044
Br3 -0.00132 -0.00050 0.00080
Br4 -0.00078 0.00127 -0.00112
Br5 -0.00019 -0.00177 -0.00025
Br6 -0.00238 -0.00045 -0.00010
Br7 0.00159 0.00528 0.00071
Br8 0.00123 0.00008 0.00038
Br9 0.00286 -0.00044 -0.00392
Br10 0.00082 -0.00167 0.00026
Br11 0.00080 -0.00175 -0.00004
Br12 0.00034 0.00081 -0.00959
Br13 0.01262 -0.07267 0.01217
Br14 -0.00083 -0.00041 0.00092
Br15 0.00000 -0.00142 0.00150
Br16 -0.00049 0.00119 -0.00058
Br17 -0.00089 0.00093 -0.00078
Br18 -0.00606 -0.00546 -0.00280
Br19 -0.00019 -0.00169 0.00028
Br20 -0.00560 0.00552 0.00701
Br21 0.00171 -0.00087 -0.00026
Br22 0.00065 0.00072 -0.00025
Br23 0.00069 0.00110 -0.00124
Br24 0.00355 0.00731 0.00038
Br25 -0.00059 0.00026 0.00109
Br26 -0.00019 0.00061 -0.00003
Br27 -0.00050 0.00012 0.00006
Br28 -0.00191 0.00090 -0.00032
Br29 -0.00227 0.00854 -0.00166
Br30 0.00072 0.00012 0.00039
Br31 -0.00099 0.00058 0.00205
Br32 0.00094 -0.00057 -0.00029
Br33 0.00070 -0.00134 0.00030
Br34 0.00148 0.00085 -0.00046
Br35 0.00068 0.00297 -0.00039
Br36 -0.00047 0.00095 0.00038
Br37 -0.00030 0.00143 -0.00035
Br38 -0.00080 0.00215 0.00016
Br39 -0.00058 0.00139 0.00086
Br40 0.00052 0.00309 -0.00019
Br41 0.00034 0.00095 0.00004
Br42 0.00070 0.00046 -0.00163
Br43 0.00237 0.00061 0.00013
Br44 0.00019 0.00105 0.00033
Sn1 -0.00041 0.00115 -0.00112
Sn2 0.00116 -0.00337 0.00339
Sn3 -0.00107 0.00174 -0.00130
Sn4 -0.00033 -0.00115 -0.00068
Gd1 0.00047 0.00540 0.00120
Gd2 0.00025 0.00138 -0.00029
Gd3 -0.00046 -0.00273 0.00086
Gd4 0.00041 -0.00165 -0.00093
Ho1 0.00060 0.00391 0.00180
Ho2 0.00072 0.00019 -0.00296
Ho3 -0.00275 -0.00797 0.00152
Ho4 -0.00069 -0.00611 -0.00171

Br13 moved by 0.00191 -0.01488 -0.00001; energy -225851.664361
Sc1 0.01165 -0.03282 0.01070
Sc2 -0.00262 -0.01021 -0.00052
Sc3 0.00085 0.00247 0.00070
Sc4 -0.00049 0.00045 -0.00089
Br1 -0.00122 -0.00051 -0.00881
Br2 -0.00205 -0.00673 0.00044
Br3 -0.00134 0.00041 0.00218
Br4 0.00009 -0.00097 0.00131
Br5 -0.00004 -0.00015 -0.00042
Br6 -0.00225 0.00014 0.00016
Br7 -0.00306 -0.00539 -0.00203
Br8 0.00105 -0.00074 -0.00017
Br9 -0.00360 0.00011 0.00569
Br10 0.00055 -0.00094 -0.00069
Br11 0.00088 -0.00088 0.00006
Br12 0.00093 -0.00073 0.00784
Br13 -0.01012 0.06899 -0.01030
Br14 -0.00047 -0.00001 -0.00026
Br15 -0.00050 0.00051 -0.00080
Br16 -0.00082 0.00229 0.00004
Br17 -0.00070 0.00110 0.00080
Br18 0.00558 0.00515 0.00261
Br19 0.00032 0.00086 0.00012
Br20 0.00665 -0.00540 -0.00873
Br21 0.00222 -0.00037 0.00090
Br22 0.00073 0.00082 -0.00016
Br23 0.00061 -0.00068 0.00057
Br24 -0.00296 -0.00779 -0.00057
Br25 -0.00067 -0.00036 0.00058
Br26 -0.00048 -0.00077 -0.00085
Br27 -0.00087 -0.00166 0.00034
Br28 -0.00202 0.00033 -0.00033
Br29 -0.00004 -0.00777 0.00143
Br30 0.00081 -0.00001 0.00091
Br31 -0.00021 -0.00058 -0.00017
Br32 0.00065 -0.00146 0.00026
Br33 0.00061 -0.00215 0.00025
Br34 0.00118 -0.00076 -0.00254
Br35 -0.00019 -0.00206 -0.00031
Br36 -0.00053 0.00032 0.00120
Br37 -0.00042 -0.00043 -0.00016
Br38 -0.00087 0.00049 -0.00017
Br39 -0.00079 0.00122 -0.00043
Br40 -0.00066 -0.00225 -0.00022
Br41 0.00012 -0.00071 0.00016
Br42 0.00009 -0.00009 -0.00016
Br43 0.00226 -0.00030 -0.00020
Br44 0.00004 0.00087 0.00034
Sn1 -0.00049 0.00017 -0.00090
Sn2 0.00071 -0.00107 -0.00043
Sn3 -0.00080 0.00270 -0.00163
Sn4 0.00122 -0.00019 0.00270
Gd1 -0.00138 -0.00393 0.00038
Gd2 -0.00009 -0.00053 -0.00142
Gd3 0.00030 0.00187 0.00088
Gd4 0.00050 0.00020 -0.00066
Ho1 0.00125 -0.00117 -0.00521
Ho2 -0.00243 -0.00121 0.00555
Ho3 0.00093 0.00520 0.00195
Ho4 0.00240 0.00711 -0.00093

Br13 moved by -0.00203 -0.00111 0.01482; energy -225851.664622
Sc1 0.00599 -0.01440 0.01058
Sc2 0.00995 0.00523 0.00892
Sc3 0.00067 0.00052 -0.00033
Sc4 -0.00062 -0.00031 -0.00014
Br1 0.00337 0.00243 0.00466
Br2 -0.00033 -0.00060 -0.00009
Br3 -0.00137 0.00005 0.00226
Br4 -0.00022 -0.00124 0.00135
Br5 0.00000 -0.00075 -0.00035
Br6 -0.00231 -0.00013 0.00044
Br7 -0.00050 0.00068 0.00009
Br8 0.00128 -0.00012 0.00020
Br9 -0.00504 -0.00203 0.00358
Br10 0.00078 -0.00114 0.00031
Br11 0.00078 -0.00131 0.00018
Br12 0.00156 -0.00437 0.00685
Br13 -0.01759 0.01199 -0.03709
Br14 -0.00068 -0.00016 0.00093
Br15 0.00116 0.00115 0.00257
Br16 -0.00062 0.00169 -0.00018
Br17 -0.00071 0.00103 0.00073
Br18 0.00408 -0.00082 0.00055
Br19 0.00024 -0.00024 0.00033
Br20 -0.00159 0.00336 -0.00025
Br21 0.00202 -0.00073 0.00086
Br22 0.00066 0.00081 -0.00007
Br23 0.00068 0.00008 -0.00042
Br24 -0.00044 -0.00109 -0.00070
Br25 -0.00063 -0.00005 0.00111
Br26 -0.00035 0.00023 -0.00034
Br27 -0.00068 -0.00122 0.00019
Br28 -0.00199 0.00061 -0.00012
Br29 -0.00093 -0.00184 0.00063
Br30 0.00079 -0.00021 0.00085
Br31 -0.00042 -0.00008 0.00049
Br32 0.00070 -0.00118 0.00035
Br33 0.00061 -0.00179 0.00037
Br34 0.00134 -0.00010 -0.00192
Br35 0.00013 0.00010 -0.00047
Br36 -0.00053 0.00050 0.00133
Br37 -0.00041 0.00032 -0.00022
Br38 -0.00070 0.00145 -0.00006
Br39 -0.00066 0.00134 0.00068
Br40 -0.00022 0.00005 -0.00036
Br41 0.00025 -0.00009 0.00020
Br42 0.00049 0.00005 -0.00113
Br43 0.00229 0.00026 0.00017
Br44 0.00010 0.00100 0.00044
Sn1 -0.00048 0.00067 -0.00181
Sn2 0.00067 -0.00100 0.00044
Sn3 -0.00091 0.00226 -0.00208
Sn4 -0.00007 -0.00138 0.00059
Gd1 -0.00142 0.00036 -0.00071
Gd2 -0.00004 0.00034 -0.00197
Gd3 0.00011 -0.00019 0.00084
Gd4 0.00041 -0.00066 -0.00143
Ho1 0.00142 0.00112 -0.00424
Ho2 -0.00093 -0.00133 0.00017
Ho3 -0.00054 -0.00050 0.00264
Ho4 0.00138 0.00143 -0.00037

Br13 moved by 0.00203 0.00111 -0.01482; energy -225851.664616
Sc1 -0.00762 0.01353 -0.00981
Sc2 -0.00876 -0.00252 -0.00935
Sc3 0.00087 0.00054 -0.00022
Sc4 -0.00047 -0.00235 0.00084
Br1 -0.00243 -0.00379 -0.00639
Br2 0.00099 0.00075 0.00097
Br3 -0.00129 -0.00013 0.00074
Br4 -0.00046 0.00149 -0.00113
Br5 -0.00022 -0.00116 -0.00032
Br6 -0.00233 -0.00018 -0.00037
Br7 -0.00100 -0.00074 -0.00139
Br8 0.00101 -0.00052 0.00000
Br9 0.00417 0.00163 -0.00178
Br10 0.00059 -0.00147 -0.00073
Br11 0.00090 -0.00132 -0.00016
Br12 -0.00032 0.00463 -0.00873
Br13 0.01835 -0.01328 0.03737
Br14 -0.00062 -0.00025 -0.00027
Br15 -0.00160 -0.00199 -0.00180
Br16 -0.00069 0.00180 -0.00036
Br17 -0.00088 0.00100 -0.00070
Br18 -0.00453 0.00058 -0.00072
Br19 -0.00010 -0.00058 0.00007
Br20 0.00276 -0.00332 -0.00163
Br21 0.00191 -0.00050 -0.00021
Br22 0.00071 0.00074 -0.00034
Br23 0.00062 0.00035 -0.00023
Br24 0.00113 0.00081 0.00052
Br25 -0.00063 -0.00005 0.00056
Br26 -0.00032 -0.00039 -0.00054
Br27 -0.00070 -0.00032 0.00022
Br28 -0.00194 0.00062 -0.00052
Br29 -0.00136 0.00246 -0.00084
Br30 0.00074 0.00030 0.00046
Br31 -0.00077 0.00008 0.00137
Br32 0.00089 -0.00085 -0.00037
Br33 0.00070 -0.00170 0.00017
Br34 0.00132 0.00018 -0.00107
Br35 0.00036 0.00080 -0.00023
Br36 -0.00047 0.00077 0.00026
Br37 -0.00032 0.00068 -0.00029
Br38 -0.00098 0.00118 0.00005
Br39 -0.00071 0.00128 -0.00024
Br40 0.00008 0.00078 -0.00004
Br41 0.00021 0.00032 0.00000
Br42 0.00032 0.00031 -0.00068
Br43 0.00235 0.00005 -0.00023
Br44 0.00013 0.00092 0.00023
Sn1 -0.00042 0.00066 -0.00022
Sn2 0.00120 -0.00345 0.00250
Sn3 -0.00096 0.00218 -0.00086
Sn4 0.00097 0.00005 0.00143
Gd1 0.00051 0.00110 0.00229
Gd2 0.00020 0.00051 0.00023
Gd3 -0.00028 -0.00066 0.00088
Gd4 0.00050 -0.00078 -0.00016
Ho1 0.00043 0.00162 0.00076
Ho2 -0.00081 0.00027 0.00245
Ho3 -0.00130 -0.00225 0.00084
Ho4 0.00036 -0.00038 -0.00224

Br14 moved by 0.01500 0.00004 -0.00003; energy -225851.664549
Sc1 -0.00125 -0.00023 0.00158
Sc2 0.00052 0.00149 -0.00027
Sc3 0.00163 -0.00021 -0.00049
Sc4 -0.00053 -0.00140 0.00013
Br1 0.00052 -0.00064 -0.00089
Br2 0.00045 0.00018 0.00038
Br3 -0.00125 0.00436 0.00231
Br4 -0.00030 0.00008 0.00018
Br5 -0.00011 -0.00095 -0.00036
Br6 -0.00251 -0.00023 0.00002
Br7 -0.00077 -0.00007 -0.00067
Br8 0.00595 0.00158 -0.00109
Br9 -0.00057 -0.00018 0.00095
Br10 0.00065 -0.00133 -0.00044
Br11 0.00072 -0.00119 0.00015
Br12 0.00070 0.00009 -0.00127
Br13 0.00044 -0.00067 0.00022
Br14 -0.04394 0.00684 0.02026
Br15 -0.00075 0.00106 0.00298
Br16 -0.00062 0.00183 -0.00037
Br17 -0.00200 0.00101 -0.00272
Br18 -0.00028 -0.00025 -0.00019
Br19 0.00124 -0.00453 -0.00245
Br20 0.00245 -0.00064 -0.00422
Br21 0.00201 -0.00047 0.00022
Br22 0.00895 0.00039 0.00237
Br23 0.00055 0.00012 -0.00035
Br24 0.00034 -0.00016 -0.00008
Br25 -0.00079 -0.00020 0.00105
Br26 -0.00087 0.00017 0.00002
Br27 -0.00074 -0.00093 0.00016
Br28 -0.00204 0.00135 -0.00002
Br29 -0.00114 0.00045 -0.00024
Br30 0.00068 0.00016 0.00076
Br31 -0.00066 0.00010 0.00087
Br32 0.00121 -0.00107 0.00158
Br33 0.00243 -0.00187 -0.00033
Br34 0.00135 0.00005 -0.00152
Br35 0.00027 0.00048 -0.00035
Br36 -0.00057 0.00064 0.00088
Br37 -0.00036 0.00054 -0.00022
Br38 -0.00083 0.00141 0.00002
Br39 -0.00062 0.00136 0.00009
Br40 -0.00007 0.00046 -0.00023
Br41 0.00019 0.00024 0.00014
Br42 0.00038 0.00019 -0.00083
Br43 0.00234 0.00020 -0.00011
Br44 0.00007 0.00115 0.00037
Sn1 -0.00020 0.00027 -0.00052
Sn2 0.00165 -0.00219 0.00250
Sn3 0.00286 0.00357 0.00103
Sn4 0.00041 -0.00075 0.00114
Gd1 -0.00045 0.00068 0.00097
Gd2 0.00602 -0.00850 0.00595
Gd3 0.00006 -0.00067 0.00059
Gd4 0.00044 -0.00076 -0.00054
Ho1 0.00283 0.00133 -0.00254
Ho2 0.01408 -0.00270 -0.02715
Ho3 -0.00093 -0.00139 0.00172
Ho4 0.00078 0.00034 -0.00115

Br14 moved by -0.01500 -0.00004 0.00003; energy -225851.664569
Sc1 -0.00029 -0.00084 -0.00103
Sc2 0.00056 0.00118 -0.00043
Sc3 -0.00007 0.00126 -0.00006
Sc4 -0.00055 -0.00128 0.00057
Br1 0.00049 -0.00063 -0.00070
Br2 0.00022 -0.00001 0.00050
Br3 -0.00139 -0.00445 0.00068
Br4 -0.00039 0.00022 -0.00002
Br5 -0.00011 -0.00096 -0.00031
Br6 -0.00212 -0.00008 0.00004
Br7 -0.00076 -0.00002 -0.00063
Br8 -0.00365 -0.00214 0.00118
Br9 -0.00022 -0.00019 0.00084
Br10 0.00072 -0.00128 0.00001
Br11 0.00095 -0.00142 -0.00013
Br12 0.00056 0.00001 -0.00039
Br13 0.00029 -0.00032 0.00029
Br14 0.04265 -0.00728 -0.01919
Br15 0.00028 -0.00197 -0.00229
Br16 -0.00069 0.00166 -0.00018
Br17 0.00042 0.00101 0.00268
Br18 -0.00018 0.00002 -0.00001
Br19 -0.00108 0.00366 0.00281
Br20 -0.00127 0.00065 0.00239
Br21 0.00192 -0.00077 0.00041
Br22 -0.00755 0.00107 -0.00261
Br23 0.00075 0.00030 -0.00030
Br24 0.00035 -0.00013 -0.00009
Br25 -0.00047 0.00010 0.00061
Br26 0.00020 -0.00034 -0.00089
Br27 -0.00064 -0.00061 0.00026
Br28 -0.00189 -0.00011 -0.00063
Br29 -0.00115 0.00019 0.00003
Br30 0.00086 -0.00007 0.00054
Br31 -0.00053 -0.00010 0.00099
Br32 0.00039 -0.00097 -0.00159
Br33 -0.00114 -0.00160 0.00088
Br34 0.00132 0.00003 -0.00147
Br35 0.00022 0.00042 -0.00035
Br36 -0.00044 0.00064 0.00071
Br37 -0.00036 0.00045 -0.00029
Br38 -0.00084 0.00122 -0.00004
Br39 -0.00075 0.00125 0.00034
Br40 -0.00007 0.00036 -0.00017
Br41 0.00027 0.00000 0.00006
Br42 0.00042 0.00018 -0.00097
Br43 0.00229 0.00011 0.00005
Br44 0.00016 0.00077 0.00030
Sn1 -0.00071 0.00105 -0.00150
Sn2 0.00022 -0.00225 0.00044
Sn3 -0.00462 0.00099 -0.00383
Sn4 0.00049 -0.00058 0.00089
Gd1 -0.00047 0.00076 0.00062
Gd2 -0.00597 0.00929 -0.00759
Gd3 -0.00022 -0.00018 0.00113
Gd4 0.00048 -0.00069 -0.00105
Ho1 -0.00099 0.00140 -0.00093
Ho2 -0.01591 0.00166 0.02914
Ho3 -0.00092 -0.00136 0.00174
Ho4 0.00095 0.00071 -0.00147

Br14 moved by -0.00191 0.01488 0.00001; energy -225851.664577
Sc1 -0.00089 0.00025 0.00081
Sc2 0.00066 0.00120 -0.00070
Sc3 -0.00040 -0.00203 0.00013
Sc4 -0.00081 -0.00337 0.00014
Br1 0.00051 -0.00053 -0.00093
Br2 0.00025 -0.00021 0.00036
Br3 0.00097 0.00916 0.00278
Br4 -0.00025 0.00101 0.00020
Br5 -0.00008 -0.00056 -0.00044
Br6 -0.00152 0.00075 -0.00085
Br7 -0.00073 0.00020 -0.00063
Br8 0.00163 0.00048 -0.00152
Br9 -0.00063 -0.00003 0.00175
Br10 0.00070 -0.00102 -0.00073
Br11 0.00050 0.00047 0.00030
Br12 0.00066 -0.00018 -0.00128
Br13 0.00039 -0.00067 0.00030
Br14 0.01192 -0.03940 -0.00047
Br15 0.00007 -0.00105 0.00249
Br16 -0.00079 0.00129 -0.00035
Br17 -0.00045 -0.00089 0.00009
Br18 -0.00028 -0.00029 -0.00013
Br19 -0.00272 0.00288 0.00467
Br20 0.00090 0.00005 -0.00190
Br21 0.00150 -0.00089 -0.00218
Br22 -0.00258 -0.00119 -0.00199
Br23 0.00057 0.00015 -0.00016
Br24 0.00038 0.00010 -0.00008
Br25 -0.00016 0.00027 0.00140
Br26 0.00096 0.00207 -0.00359
Br27 -0.00066 -0.00120 0.00020
Br28 -0.00219 0.00141 0.00019
Br29 -0.00119 0.00010 -0.00021
Br30 0.00096 0.00079 0.00083
Br31 -0.00023 0.00002 0.00017
Br32 0.00145 -0.00125 0.00300
Br33 0.00089 0.00130 0.00062
Br34 0.00137 0.00021 -0.00149
Br35 0.00016 0.00075 -0.00051
Br36 -0.00051 0.00122 0.00077
Br37 -0.00021 0.00140 -0.00031
Br38 -0.00076 0.00175 0.00006
Br39 -0.00051 0.00199 0.00019
Br40 -0.00005 0.00059 -0.00026
Br41 0.00043 0.00095 0.00006
Br42 0.00035 0.00036 -0.00077
Br43 0.00233 0.00051 0.00022
Br44 0.00017 0.00216 0.00045
Sn1 -0.00071 -0.00210 -0.00033
Sn2 0.00126 -0.00064 0.00164
Sn3 -0.00208 0.00450 -0.00323
Sn4 0.00030 -0.00167 0.00114
Gd1 -0.00076 0.00054 0.00210
Gd2 -0.00446 0.01694 -0.01013
Gd3 0.00016 -0.00114 0.00005
Gd4 0.00029 -0.00306 -0.00128
Ho1 0.00044 0.00056 -0.00436
Ho2 -0.00646 0.00638 0.01249
Ho3 -0.00092 -0.00211 0.00177
Ho4 0.00085 0.00075 -0.00058

Br14 moved by 0.00191 -0.01488 -0.00001; energy -225851.664577
Sc1 -0.00065 -0.00132 -0.00030
Sc2 0.00042 0.00147 -0.00001
Sc3 0.00193 0.00312 -0.00068
Sc4 -0.00028 0.00069 0.00057
Br1 0.00049 -0.00074 -0.00065
Br2 0.00042 0.00037 0.00052
Br3 -0.00373 -0.00954 0.00019
Br4 -0.00044 -0.00071 -0.00004
Br5 -0.00015 -0.00136 -0.00023
Br6 -0.00313 -0.00107 0.00092
Br7 -0.00080 -0.00029 -0.00067
Br8 0.00063 -0.00117 0.00171
Br9 -0.00017 -0.00033 0.00006
Br10 0.00066 -0.00159 0.00030
Br11 0.00118 -0.00311 -0.00028
Br12 0.00060 0.00029 -0.00036
Br13 0.00034 -0.00032 0.00022
Br14 -0.01336 0.03986 0.00014
Br15 -0.00055 0.00021 -0.00179
Br16 -0.00052 0.00220 -0.00019
Br17 -0.00114 0.00292 -0.00012
Br18 -0.00017 0.00005 -0.00006
Br19 0.00296 -0.00376 -0.00438
Br20 0.00024 -0.00003 0.00015
Br21 0.00244 -0.00034 0.00287
Br22 0.00397 0.00274 0.00156
Br23 0.00073 0.00027 -0.00048
Br24 0.00031 -0.00040 -0.00009
Br25 -0.00108 -0.00035 0.00025
Br26 -0.00161 -0.00221 0.00264
Br27 -0.00072 -0.00034 0.00021
Br28 -0.00175 -0.00017 -0.00083
Br29 -0.00110 0.00054 0.00001
Br30 0.00058 -0.00069 0.00047
Br31 -0.00096 -0.00002 0.00169
Br32 0.00015 -0.00078 -0.00299
Br33 0.00038 -0.00473 -0.00005
Br34 0.00130 -0.00013 -0.00150
Br35 0.00032 0.00015 -0.00019
Br36 -0.00049 0.00006 0.00081
Br37 -0.00052 -0.00041 -0.00021
Br38 -0.00091 0.00088 -0.00007
Br39 -0.00086 0.00063 0.00024
Br40 -0.00009 0.00023 -0.00014
Br41 0.00002 -0.00071 0.00013
Br42 0.00045 0.00000 -0.00103
Br43 0.00230 -0.00019 -0.00028
Br44 0.00006 -0.00024 0.00022
Sn1 -0.00019 0.00344 -0.00170
Sn2 0.00062 -0.00381 0.00129
Sn3 0.00019 -0.00005 0.00029
Sn4 0.00060 0.00034 0.00087
Gd1 -0.00016 0.00091 -0.00054
Gd2 0.00494 -0.01688 0.00929
Gd3 -0.00032 0.00029 0.00166
Gd4 0.00063 0.00161 -0.00031
Ho1 0.00141 0.00211 0.00090
Ho2 0.00461 -0.00726 -0.00965
Ho3 -0.00093 -0.00064 0.00169
Ho4 0.00088 0.00031 -0.00205

Br14 moved by -0.00203 -0.00111 0.01482; energy -225851.664167
Sc1 0.00107 -0.00156 -0.00686
Sc2 0.00053 0.00022 -0.00256
Sc3 0.00224 0.00590 0.00169
Sc4 -0.00039 -0.00080 0.00170
Br1 0.00039 -0.00073 0.00058
Br2 0.00036 -0.00045 0.00113
Br3 -0.00173 -0.00295 -0.00301
Br4 -0.00033 0.00076 -0.00029
Br5 -0.00028 -0.00123 0.00001
Br6 -0.00338 -0.00174 0.00118
Br7 -0.00056 0.00015 -0.00025
Br8 -0.00231 -0.00472 0.00093
Br9 -0.00075 0.00027 0.00171
Br10 0.00061 -0.00169 -0.00004
Br11 0.00184 -0.00447 -0.00125
Br12 0.00034 0.00006 0.00219
Br13 0.00067 0.00016 0.00094
Br14 0.02289 0.00435 -0.09326
Br15 0.00217 0.00613 0.00514
Br16 -0.00094 0.00092 0.00038
Br17 0.00203 0.00269 0.01826
Br18 0.00006 0.00040 0.00071
Br19 -0.00180 0.00568 0.00048
Br20 -0.00460 0.00211 0.01152
Br21 0.00217 -0.00092 0.00307
Br22 0.00166 0.00092 0.00119
Br23 0.00065 0.00039 0.00189
Br24 0.00040 0.00007 0.00016
Br25 -0.00067 -0.00061 -0.00162
Br26 -0.00182 -0.00613 0.00274
Br27 -0.00052 0.00010 0.00071
Br28 -0.00208 0.00194 -0.00006
Br29 -0.00106 -0.00038 0.00092
Br30 0.00061 0.00046 0.00004
Br31 -0.00115 -0.00018 0.00218
Br32 0.00120 -0.00060 0.00252
Br33 0.00213 0.00112 -0.00035
Br34 0.00137 0.00024 -0.00040
Br35 0.00040 0.00004 0.00020
Br36 -0.00039 0.00051 -0.00054
Br37 -0.00056 -0.00050 -0.00045
Br38 -0.00094 0.00162 0.00026
Br39 -0.00070 0.00120 0.00048
Br40 0.00003 0.00017 0.00033
Br41 -0.00015 -0.00076 -0.00034
Br42 0.00028 0.00018 -0.00064
Br43 0.00237 0.00044 0.00002
Br44 0.00028 0.00054 0.00009
Sn1 0.00012 0.00284 -0.00033
Sn2 -0.00028 -0.00177 -0.00369
Sn3 -0.00305 -0.00266 0.00051
Sn4 0.00039 -0.00062 0.00007
Gd1 -0.00052 0.00221 -0.00212
Gd2 0.00199 -0.00257 0.00828
Gd3 -0.00043 -0.00188 -0.00100
Gd4 0.00115 -0.00167 0.00119
Ho1 -0.00041 -0.00342 0.00220
Ho2 -0.02110 -0.00009 0.04605
Ho3 -0.00090 -0.00123 0.00016
Ho4 0.00141 0.00153 -0.00476

Br14 moved by 0.00203 0.00111 -0.01482; energy -225851.664140
Sc1 -0.00264 0.00051 0.00748
Sc2 0.00055 0.00248 0.00187
Sc3 -0.00071 -0.00485 -0.00230
Sc4 -0.00069 -0.00187 -0.00102
Br1 0.00062 -0.00054 -0.00218
Br2 0.00032 0.00062 -0.00025
Br3 -0.00092 0.00296 0.00601
Br4 -0.00036 -0.00047 0.00046
Br5 0.00006 -0.00068 -0.00068
Br6 -0.00126 0.00144 -0.00112
Br7 -0.00097 -0.00025 -0.00106
Br8 0.00465 0.00410 -0.00069
Br9 -0.00005 -0.00063 0.00010
Br10 0.00075 -0.00093 -0.00039
Br11 -0.00016 0.00181 0.00125
Br12 0.00092 0.00004 -0.00387
Br13 0.00005 -0.00117 -0.00044
Br14 -0.02636 -0.00396 0.09659
Br15 -0.00272 -0.00714 -0.00455
Br16 -0.00037 0.00256 -0.00092
Br17 -0.00357 -0.00064 -0.01763
Br18 -0.00052 -0.00065 -0.00091
Br19 0.00196 -0.00654 -0.00004
Br20 0.00586 -0.00214 -0.01356
Br21 0.00175 -0.00031 -0.00244
Br22 -0.00035 0.00063 -0.00163
Br23 0.00065 0.00004 -0.00255
Br24 0.00029 -0.00037 -0.00033
Br25 -0.00059 0.00050 0.00330
Br26 0.00119 0.00609 -0.00371
Br27 -0.00085 -0.00163 -0.00030
Br28 -0.00185 -0.00073 -0.00060
Br29 -0.00123 0.00104 -0.00113
Br30 0.00092 -0.00037 0.00127
Br31 -0.00004 0.00019 -0.00030
Br32 0.00039 -0.00143 -0.00258
Br33 -0.00082 -0.00463 0.00089
Br34 0.00129 -0.00016 -0.00260
Br35 0.00009 0.00086 -0.00090
Br36 -0.00062 0.00075 0.00214
Br37 -0.00016 0.00150 -0.00006
Br38 -0.00073 0.00101 -0.00029
Br39 -0.00066 0.00141 -0.00006
Br40 -0.00017 0.00066 -0.00074
Br41 0.00061 0.00100 0.00054
Br42 0.00052 0.00018 -0.00115
Br43 0.00227 -0.00013 -0.00009
Br44 -0.00005 0.00137 0.00058
Sn1 -0.00101 -0.00152 -0.00168
Sn2 0.00211 -0.00268 0.00663
Sn3 0.00126 0.00717 -0.00335
Sn4 0.00051 -0.00070 0.00197
Gd1 -0.00039 -0.00075 0.00374
Gd2 -0.00158 0.00272 -0.00941
Gd3 0.00026 0.00104 0.00276
Gd4 -0.00023 0.00025 -0.00277
Ho1 0.00226 0.00617 -0.00573
Ho2 0.02118 -0.00121 -0.04697
Ho3 -0.00094 -0.00151 0.00330
Ho4 0.00032 -0.00051 0.00214

Br15 moved by 0.01500 0.00004 -0.00003; energy -225851.664302
Sc1 -0.00213 0.00070 0.00130
Sc2 -0.00056 0.00050 -0.00029
Sc3 0.00095 -0.00116 0.00013
Sc4 0.00012 -0.00265 0.00090
Br1 0.00056 -0.00058 -0.00047
Br2 0.00106 -0.00042 0.00075
Br3 -0.00218 0.00055 -0.00017
Br4 -0.00071 0.00207 -0.00040
Br5 -0.00012 -0.00091 -0.00031
Br6 -0.00239 -0.00018 0.00001
Br7 -0.00064 0.00016 -0.00064
Br8 0.00652 0.00312 0.00136
Br9 0.00073 -0.00216 -0.00081
Br10 0.00065 -0.00130 -0.00023
Br11 0.00065 -0.00146 0.00008
Br12 0.00072 -0.00004 -0.00069
Br13 0.00189 -0.00007 0.00188
Br14 -0.00117 0.00002 0.00275
Br15 -0.07773 -0.00038 -0.02800
Br16 -0.00068 0.00164 -0.00023
Br17 -0.00075 0.00095 0.00030
Br18 -0.00021 -0.00026 -0.00020
Br19 0.01019 -0.00336 0.00380
Br20 0.00819 0.00028 -0.00495
Br21 0.00194 -0.00068 0.00045
Br22 0.00058 0.00076 -0.00001
Br23 0.00067 0.00014 -0.00018
Br24 0.00044 0.00001 -0.00014
Br25 -0.00060 0.00005 0.00101
Br26 -0.00065 0.00146 -0.00077
Br27 -0.00068 -0.00078 0.00024
Br28 -0.00197 0.00071 -0.00019
Br29 -0.00104 0.00020 -0.00017
Br30 0.00150 -0.00101 0.00095
Br31 -0.00040 0.00003 0.00038
Br32 0.00080 -0.00100 0.00026
Br33 0.00058 -0.00155 0.00041
Br34 0.00134 0.00008 -0.00143
Br35 0.00020 0.00049 -0.00041
Br36 -0.00052 0.00077 0.00068
Br37 -0.00031 0.00096 -0.00033
Br38 -0.00083 0.00139 0.00002
Br39 -0.00065 0.00140 0.00032
Br40 -0.00003 0.00037 -0.00020
Br41 0.00022 0.00072 0.00002
Br42 0.00039 0.00024 -0.00098
Br43 0.00230 0.00022 0.00009
Br44 0.00008 0.00118 0.00040
Sn1 -0.00017 0.00024 -0.00091
Sn2 0.00092 -0.00205 0.00114
Sn3 -0.00094 0.00211 -0.00204
Sn4 0.00040 -0.00085 0.00082
Gd1 -0.00049 0.00087 0.00051
Gd2 0.00056 0.00134 -0.00128
Gd3 -0.00009 -0.00051 0.00060
Gd4 0.00045 -0.00115 -0.00101
Ho1 0.01573 -0.02045 0.00789
Ho2 0.03772 0.01966 0.01720
Ho3 -0.00096 -0.00167 0.00180
Ho4 0.00054 0.00126 -0.00103

Br15 moved by -0.01500 -0.00004 0.00003; energy -225851.664318
Sc1 0.00057 -0.00176 -0.00071
Sc2 0.00167 0.00218 -0.00044
Sc3 0.00061 0.00218 -0.00068
Sc4 -0.00123 -0.00005 -0.00021
Br1 0.00044 -0.00069 -0.00112
Br2 -0.00038 0.00058 0.00013
Br3 -0.00048 -0.00061 0.00309
Br4 0.00004 -0.00179 0.00058
Br5 -0.00010 -0.00100 -0.00036
Br6 -0.00224 -0.00013 0.00005
Br7 -0.00089 -0.00025 -0.00066
Br8 -0.00419 -0.00369 -0.00114
Br9 -0.00155 0.00179 0.00264
Br10 0.00072 -0.00131 -0.00020
Br11 0.00102 -0.00117 -0.00006
Br12 0.00054 0.00014 -0.00098
Br13 -0.00118 -0.00095 -0.00139
Br14 -0.00015 -0.00046 -0.00211
Br15 0.07546 -0.00167 0.02763
Br16 -0.00063 0.00185 -0.00031
Br17 -0.00084 0.00108 -0.00028
Br18 -0.00025 0.00002 0.00000
Br19 -0.01001 0.00242 -0.00323
Br20 -0.00699 -0.00020 0.00295
Br21 0.00199 -0.00056 0.00019
Br22 0.00080 0.00079 -0.00040
Br23 0.00063 0.00029 -0.00048
Br24 0.00025 -0.00030 -0.00002
Br25 -0.00066 -0.00014 0.00066
Br26 -0.00003 -0.00161 -0.00011
Br27 -0.00070 -0.00077 0.00018
Br28 -0.00196 0.00053 -0.00046
Br29 -0.00125 0.00045 -0.00004
Br30 0.00003 0.00118 0.00033
Br31 -0.00079 -0.00002 0.00148
Br32 0.00079 -0.00103 -0.00028
Br33 0.00073 -0.00194 0.00013
Br34 0.00132 0.00000 -0.00156
Br35 0.00029 0.00042 -0.00029
Br36 -0.00049 0.00051 0.00091
Br37 -0.00042 0.00005 -0.00018
Br38 -0.00084 0.00124 -0.00004
Br39 -0.00071 0.00122 0.00011
Br40 -0.00011 0.00045 -0.00020
Br41 0.00024 -0.00047 0.00017
Br42 0.00041 0.00013 -0.00082
Br43 0.00233 0.00009 -0.00015
Br44 0.00015 0.00074 0.00027
Sn1 -0.00073 0.00108 -0.00110
Sn2 0.00094 -0.00240 0.00180
Sn3 -0.00092 0.00234 -0.00091
Sn4 0.00050 -0.00048 0.00120
Gd1 -0.00042 0.00058 0.00109
Gd2 -0.00039 -0.00049 -0.00044
Gd3 -0.00007 -0.00034 0.00112
Gd4 0.00046 -0.00030 -0.00059
Ho1 -0.01400 0.02276 -0.01117
Ho2 -0.03760 -0.01916 -0.01365
Ho3 -0.00089 -0.00108 0.00166
Ho4 0.00119 -0.00022 -0.00159

Br15 moved by -0.00191 0.01488 0.00001; energy -225851.664352
Sc1 -0.00088 0.00254 0.00343
Sc2 0.00205 0.00218 -0.00433
Sc3 -0.00070 -0.00603 -0.00043
Sc4 -0.00250 -0.00759 -0.00002
Br1 0.00036 -0.00083 -0.00019
Br2 -0.00043 0.00131 -0.00196
Br3 -0.00184 0.00036 -0.00539
Br4 0.00107 0.00462 -0.00008
Br5 -0.00016 -0.00102 -0.00037
Br6 -0.00253 -0.00039 -0.00048
Br7 -0.00065 0.00034 -0.00033
Br8 0.00349 0.00604 0.00165
Br9 -0.00524 0.00337 0.00767
Br10 0.00062 -0.00139 -0.00087
Br11 0.00098 -0.00178 -0.00030
Br12 0.00060 -0.00041 -0.00150
Br13 0.00082 -0.00143 0.00165
Br14 0.00093 -0.00069 0.00685
Br15 0.00944 -0.06937 0.01167
Br16 -0.00069 0.00133 -0.00032
Br17 -0.00068 0.00068 0.00044
Br18 -0.00049 -0.00144 0.00000
Br19 -0.00405 -0.00505 -0.00187
Br20 0.00265 -0.00054 -0.00554
Br21 0.00191 -0.00088 0.00020
Br22 0.00063 0.00007 -0.00011
Br23 0.00068 0.00052 -0.00073
Br24 0.00035 0.00047 0.00033
Br25 -0.00055 0.00074 0.00188
Br26 0.00198 0.00451 0.00005
Br27 -0.00062 -0.00068 0.00020
Br28 -0.00191 0.00101 -0.00017
Br29 -0.00123 0.00037 -0.00037
Br30 0.00005 0.00953 -0.00149
Br31 -0.00033 0.00024 0.00037
Br32 0.00089 -0.00093 0.00054
Br33 0.00067 -0.00099 0.00044
Br34 0.00136 0.00035 -0.00124
Br35 0.00028 0.00133 -0.00045
Br36 -0.00038 0.00144 -0.00008
Br37 0.00012 0.00301 -0.00034
Br38 -0.00080 0.00169 0.00002
Br39 -0.00056 0.00170 -0.00001
Br40 0.00002 0.00121 -0.00026
Br41 0.00087 0.00270 0.00009
Br42 0.00005 0.00068 0.00006
Br43 0.00237 0.00043 -0.00002
Br44 0.00031 0.00173 0.00018
Sn1 -0.00029 -0.00031 0.00072
Sn2 0.00097 -0.00181 0.00142
Sn3 -0.00161 0.00182 -0.00307
Sn4 0.00033 -0.00111 0.00111
Gd1 -0.00028 0.00166 0.00126
Gd2 0.00087 0.00458 -0.00046
Gd3 -0.00013 -0.00130 0.00074
Gd4 0.00009 -0.00288 -0.00081
Ho1 -0.01495 0.03786 -0.01329
Ho2 0.00675 0.01101 0.00322
Ho3 -0.00096 -0.00329 0.00081
Ho4 0.00088 -0.00132 -0.00013

Br15 moved by 0.00191 -0.01488 -0.00001; energy -225851.664349
Sc1 -0.00067 -0.00361 -0.00291
Sc2 -0.00100 0.00047 0.00366
Sc3 0.00223 0.00712 -0.00013
Sc4 0.00144 0.00496 0.00073
Br1 0.00065 -0.00044 -0.00139
Br2 0.00109 -0.00114 0.00280
Br3 -0.00082 -0.00043 0.00843
Br4 -0.00179 -0.00439 0.00025
Br5 -0.00006 -0.00089 -0.00030
Br6 -0.00210 0.00009 0.00055
Br7 -0.00088 -0.00043 -0.00098
Br8 -0.00127 -0.00667 -0.00143
Br9 0.00454 -0.00381 -0.00598
Br10 0.00075 -0.00122 0.00045
Br11 0.00069 -0.00084 0.00032
Br12 0.00065 0.00052 -0.00015
Br13 -0.00008 0.00045 -0.00114
Br14 -0.00223 0.00025 -0.00621
Br15 -0.01177 0.07133 -0.01228
Br16 -0.00062 0.00216 -0.00022
Br17 -0.00091 0.00135 -0.00041
Br18 0.00004 0.00121 -0.00019
Br19 0.00420 0.00429 0.00226
Br20 -0.00151 0.00051 0.00371
Br21 0.00202 -0.00035 0.00045
Br22 0.00075 0.00147 -0.00030
Br23 0.00062 -0.00011 0.00008
Br24 0.00034 -0.00077 -0.00050
Br25 -0.00071 -0.00085 -0.00021
Br26 -0.00259 -0.00461 -0.00092
Br27 -0.00076 -0.00087 0.00021
Br28 -0.00202 0.00022 -0.00048
Br29 -0.00106 0.00027 0.00017
Br30 0.00150 -0.00958 0.00282
Br31 -0.00085 -0.00024 0.00149
Br32 0.00070 -0.00110 -0.00056
Br33 0.00064 -0.00251 0.00010
Br34 0.00130 -0.00027 -0.00175
Br35 0.00020 -0.00044 -0.00025
Br36 -0.00063 -0.00018 0.00168
Br37 -0.00085 -0.00202 -0.00017
Br38 -0.00087 0.00094 -0.00004
Br39 -0.00081 0.00092 0.00044
Br40 -0.00016 -0.00040 -0.00015
Br41 -0.00042 -0.00248 0.00011
Br42 0.00075 -0.00032 -0.00188
Br43 0.00226 -0.00012 -0.00004
Br44 -0.00009 0.00018 0.00049
Sn1 -0.00061 0.00163 -0.00276
Sn2 0.00090 -0.00264 0.00152
Sn3 -0.00025 0.00263 0.00013
Sn4 0.00057 -0.00022 0.00091
Gd1 -0.00063 -0.00022 0.00032
Gd2 -0.00072 -0.00376 -0.00126
Gd3 -0.00003 0.00046 0.00099
Gd4 0.00083 0.00145 -0.00079
Ho1 0.01813 -0.03801 0.01098
Ho2 -0.00800 -0.01190 -0.00041
Ho3 -0.00089 0.00055 0.00267
Ho4 0.00085 0.00239 -0.00250

Br15 moved by -0.00203 -0.00111 0.01482; energy -225851.664658
Sc1 -0.00044 -0.00100 -0.00200
Sc2 0.00041 0.00044 -0.00150
Sc3 0.00105 0.00121 0.00066
Sc4 -0.00003 -0.00047 0.00125
Br1 0.00046 -0.00056 -0.00013
Br2 0.00073 -0.00203 0.00326
Br3 -0.00034 -0.00365 0.00766
Br4 -0.00081 -0.00032 -0.00022
Br5 -0.00014 -0.00090 -0.00018
Br6 -0.00226 -0.00029 0.00064
Br7 -0.00060 0.00020 -0.00054
Br8 0.00126 0.00022 0.00077
Br9 -0.00201 0.00231 0.00146
Br10 0.00076 -0.00129 0.00051
Br11 0.00086 -0.00142 0.00011
Br12 0.00059 0.00016 0.00003
Br13 0.00177 0.00084 0.00240
Br14 0.00194 0.00229 0.00493
Br15 -0.01747 0.01318 -0.03227
Br16 -0.00073 0.00172 -0.00008
Br17 -0.00069 0.00118 0.00064
Br18 -0.00003 0.00008 0.00006
Br19 0.00207 -0.00106 0.00059
Br20 -0.00253 -0.00131 0.00160
Br21 0.00198 -0.00062 0.00080
Br22 0.00080 0.00098 -0.00022
Br23 0.00065 0.00004 0.00021
Br24 0.00027 0.00026 0.00001
Br25 -0.00061 -0.00016 0.00045
Br26 -0.00089 -0.00059 -0.00085
Br27 -0.00070 -0.00075 0.00031
Br28 -0.00200 0.00074 -0.00009
Br29 -0.00107 -0.00001 0.00012
Br30 0.00083 -0.00213 0.00151
Br31 -0.00044 -0.00015 0.00049
Br32 0.00082 -0.00099 0.00049
Br33 0.00078 -0.00158 0.00024
Br34 0.00135 0.00004 -0.00124
Br35 0.00019 0.00027 -0.00035
Br36 -0.00048 0.00052 0.00070
Br37 -0.00049 0.00019 -0.00037
Br38 -0.00088 0.00129 0.00009
Br39 -0.00078 0.00116 0.00060
Br40 -0.00004 0.00019 -0.00011
Br41 0.00009 -0.00021 -0.00005
Br42 0.00062 0.00011 -0.00145
Br43 0.00229 0.00017 0.00019
Br44 0.00012 0.00054 0.00033
Sn1 -0.00069 0.00190 -0.00207
Sn2 0.00089 -0.00215 0.00055
Sn3 -0.00147 0.00146 -0.00201
Sn4 0.00047 -0.00068 0.00036
Gd1 -0.00061 0.00066 -0.00046
Gd2 -0.00087 0.00018 -0.00255
Gd3 -0.00012 -0.00038 0.00021
Gd4 0.00065 -0.00056 -0.00086
Ho1 0.00806 -0.01300 0.00679
Ho2 0.00775 0.00338 0.00844
Ho3 -0.00106 -0.00151 0.00179
Ho4 0.00077 0.00185 -0.00162

Br15 moved by 0.00203 0.00111 -0.01482; energy -225851.664644
Sc1 -0.00111 -0.00006 0.00257
Sc2 0.00068 0.00225 0.00080
Sc3 0.00049 -0.00012 -0.00123
Sc4 -0.00106 -0.00221 -0.00055
Br1 0.00054 -0.00071 -0.00146
Br2 -0.00008 0.00228 -0.00249
Br3 -0.00231 0.00344 -0.00450
Br4 0.00013 0.00062 0.00039
Br5 -0.00008 -0.00101 -0.00049
Br6 -0.00237 -0.00001 -0.00058
Br7 -0.00093 -0.00030 -0.00076
Br8 0.00099 -0.00091 -0.00057
Br9 0.00123 -0.00270 0.00035
Br10 0.00061 -0.00133 -0.00093
Br11 0.00081 -0.00121 -0.00010
Br12 0.00067 -0.00005 -0.00170
Br13 -0.00109 -0.00188 -0.00196
Br14 -0.00319 -0.00264 -0.00417
Br15 0.01709 -0.01387 0.03333
Br16 -0.00058 0.00177 -0.00046
Br17 -0.00090 0.00085 -0.00062
Br18 -0.00044 -0.00032 -0.00025
Br19 -0.00196 0.00023 -0.00020
Br20 0.00378 0.00134 -0.00348
Br21 0.00196 -0.00062 -0.00016
Br22 0.00058 0.00056 -0.00020
Br23 0.00065 0.00039 -0.00087
Br24 0.00042 -0.00056 -0.00018
Br25 -0.00065 0.00006 0.00121
Br26 0.00023 0.00042 -0.00003
Br27 -0.00068 -0.00080 0.00010
Br28 -0.00193 0.00050 -0.00055
Br29 -0.00122 0.00067 -0.00032
Br30 0.00069 0.00226 -0.00021
Br31 -0.00076 0.00015 0.00139
Br32 0.00078 -0.00104 -0.00051
Br33 0.00053 -0.00191 0.00030
Br34 0.00131 0.00004 -0.00175
Br35 0.00030 0.00063 -0.00035
Br36 -0.00052 0.00075 0.00089
Br37 -0.00024 0.00080 -0.00014
Br38 -0.00079 0.00133 -0.00011
Br39 -0.00059 0.00145 -0.00017
Br40 -0.00010 0.00063 -0.00029
Br41 0.00037 0.00044 0.00025
Br42 0.00018 0.00026 -0.00034
Br43 0.00235 0.00014 -0.00025
Br44 0.00010 0.00137 0.00033
Sn1 -0.00022 -0.00057 0.00005
Sn2 0.00097 -0.00229 0.00240
Sn3 -0.00040 0.00299 -0.00092
Sn4 0.00043 -0.00064 0.00167
Gd1 -0.00030 0.00079 0.00206
Gd2 0.00103 0.00066 0.00084
Gd3 -0.00004 -0.00047 0.00152
Gd4 0.00027 -0.00088 -0.00072
Ho1 -0.00616 0.01560 -0.01046
Ho2 -0.00964 -0.00448 -0.00606
Ho3 -0.00078 -0.00122 0.00167
Ho4 0.00096 -0.00083 -0.00101

Br16 moved by 0.01500 0.00004 -0.00003; energy -225851.664319
Sc1 0.00073 -0.00066 0.00071
Sc2 0.00115 -0.00009 -0.00046
Sc3 0.00072 0.00059 0.00014
Sc4 -0.00057 -0.00152 0.00050
Br1 0.00038 -0.00099 0.00027
Br2 0.00020 -0.00004 0.00056
Br3 -0.00135 -0.00003 0.00146
Br4 -0.00034 0.00023 0.00005
Br5 -0.00085 0.00338 0.00021
Br6 -0.00337 0.00031 0.00040
Br7 -0.00074 0.00020 -0.00063
Br8 0.00110 -0.00037 0.00000
Br9 -0.00031 -0.00012 0.00057
Br10 0.00084 -0.00302 -0.00185
Br11 0.00086 -0.00139 -0.00012
Br12 0.00746 -0.00052 0.00147
Br13 0.00013 -0.00037 0.00027
Br14 -0.00061 -0.00034 0.00003
Br15 -0.00027 -0.00049 0.00027
Br16 -0.07508 0.01192 0.00882
Br17 -0.00109 0.00134 -0.00211
Br18 -0.00106 0.00069 -0.00056
Br19 0.00005 -0.00045 0.00012
Br20 0.00076 -0.00008 -0.00142
Br21 0.00524 -0.00095 0.00085
Br22 0.00054 0.00048 -0.00043
Br23 0.00243 0.00072 0.00147
Br24 0.00030 0.00011 -0.00009
Br25 -0.00062 0.00001 0.00057
Br26 -0.00036 -0.00014 -0.00050
Br27 -0.00274 0.00059 0.00083
Br28 -0.00193 0.00071 -0.00042
Br29 -0.00129 0.00081 0.00115
Br30 0.00078 0.00012 0.00062
Br31 -0.00053 -0.00006 0.00074
Br32 0.00517 0.00328 -0.00387
Br33 0.00069 -0.00124 -0.00010
Br34 0.00131 0.00039 -0.00127
Br35 0.00017 0.00045 -0.00023
Br36 -0.00050 0.00071 0.00069
Br37 -0.00036 0.00054 -0.00030
Br38 -0.00093 0.00167 0.00003
Br39 -0.00072 0.00151 0.00035
Br40 -0.00003 0.00028 -0.00017
Br41 0.00020 0.00018 0.00001
Br42 0.00041 0.00021 -0.00095
Br43 0.00227 0.00099 0.00019
Br44 0.00004 0.00137 0.00026
Sn1 0.00011 -0.00042 -0.00072
Sn2 0.03556 0.01000 -0.00277
Sn3 -0.00005 0.00230 0.00025
Sn4 0.00149 -0.00236 0.00024
Gd1 0.02242 -0.02907 -0.00375
Gd2 0.00067 0.00138 -0.00090
Gd3 0.00028 -0.00214 -0.00013
Gd4 0.00053 -0.00134 -0.00063
Ho1 0.00087 0.00135 -0.00141
Ho2 -0.00097 -0.00032 0.00193
Ho3 -0.00086 -0.00165 0.00153
Ho4 0.00166 0.00135 -0.00177

Br16 moved by -0.01500 -0.00004 0.00003; energy -225851.664348
Sc1 -0.00224 -0.00041 -0.00016
Sc2 -0.00006 0.00276 -0.00023
Sc3 0.00082 0.00048 -0.00070
Sc4 -0.00051 -0.00116 0.00019
Br1 0.00062 -0.00027 -0.00187
Br2 0.00047 0.00021 0.00032
Br3 -0.00132 -0.00005 0.00154
Br4 -0.00034 0.00007 0.00012
Br5 0.00065 -0.00530 -0.00088
Br6 -0.00130 -0.00057 -0.00025
Br7 -0.00079 -0.00029 -0.00067
Br8 0.00119 -0.00028 0.00020
Br9 -0.00049 -0.00024 0.00122
Br10 0.00053 0.00043 0.00144
Br11 0.00082 -0.00124 0.00014
Br12 -0.00616 0.00051 -0.00298
Br13 0.00059 -0.00063 0.00024
Br14 -0.00069 -0.00008 0.00063
Br15 -0.00021 -0.00041 0.00043
Br16 0.07177 -0.00858 -0.00889
Br17 -0.00053 0.00069 0.00213
Br18 0.00058 -0.00089 0.00032
Br19 0.00009 -0.00037 0.00028
Br20 0.00043 0.00008 -0.00044
Br21 -0.00134 -0.00034 -0.00028
Br22 0.00083 0.00106 0.00002
Br23 -0.00115 -0.00026 -0.00210
Br24 0.00039 -0.00041 -0.00008
Br25 -0.00064 -0.00011 0.00109
Br26 -0.00031 -0.00002 -0.00038
Br27 0.00133 -0.00214 -0.00041
Br28 -0.00200 0.00053 -0.00023
Br29 -0.00103 -0.00016 -0.00136
Br30 0.00076 -0.00003 0.00068
Br31 -0.00066 0.00007 0.00113
Br32 -0.00357 -0.00526 0.00379
Br33 0.00062 -0.00225 0.00064
Br34 0.00135 -0.00030 -0.00172
Br35 0.00032 0.00044 -0.00046
Br36 -0.00051 0.00056 0.00089
Br37 -0.00037 0.00045 -0.00021
Br38 -0.00074 0.00096 -0.00005
Br39 -0.00064 0.00110 0.00008
Br40 -0.00011 0.00055 -0.00022
Br41 0.00025 0.00006 0.00019
Br42 0.00038 0.00016 -0.00085
Br43 0.00237 -0.00068 -0.00026
Br44 0.00018 0.00056 0.00042
Sn1 -0.00100 0.00173 -0.00130
Sn2 -0.03194 -0.01333 0.00530
Sn3 -0.00180 0.00215 -0.00317
Sn4 -0.00060 0.00102 0.00179
Gd1 -0.02310 0.02956 0.00518
Gd2 -0.00048 -0.00053 -0.00082
Gd3 -0.00043 0.00126 0.00185
Gd4 0.00038 -0.00012 -0.00095
Ho1 0.00098 0.00139 -0.00206
Ho2 -0.00077 -0.00072 0.00069
Ho3 -0.00099 -0.00110 0.00192
Ho4 0.00010 -0.00029 -0.00087

Br16 moved by -0.00191 0.01488 0.00001; energy -225851.664419
Sc1 -0.00077 0.00327 0.00149
Sc2 0.00024 0.00054 0.00199
Sc3 0.00080 0.00005 -0.00027
Sc4 -0.00057 -0.00212 -0.00004
Br1 0.00063 0.00109 -0.00399
Br2 0.00023 -0.00096 0.00037
Br3 -0.00148 -0.00039 0.00196
Br4 -0.00035 0.00030 0.00007
Br5 0.00234 0.00725 0.00004
Br6 -0.00379 0.00212 0.00770
Br7 -0.00067 0.00074 -0.00089
Br8 0.00106 -0.00038 -0.00003
Br9 -0.00011 -0.00016 0.00007
Br10 0.00056 0.00326 0.00505
Br11 0.00076 -0.00231 0.00004
Br12 -0.00271 -0.00129 -0.00385
Br13 0.00017 -0.00109 0.00012
Br14 -0.00057 -0.00064 -0.00048
Br15 -0.00034 -0.00087 0.00029
Br16 0.01808 -0.06156 -0.00538
Br17 0.00172 0.00119 -0.00491
Br18 -0.00114 0.00131 -0.00419
Br19 0.00000 -0.00080 0.00015
Br20 0.00072 -0.00036 -0.00136
Br21 -0.00057 -0.00535 0.00111
Br22 0.00037 -0.00033 -0.00031
Br23 0.00026 0.00316 0.00255
Br24 0.00047 0.00073 -0.00036
Br25 -0.00058 0.00036 0.00054
Br26 -0.00035 -0.00016 -0.00046
Br27 0.00077 0.00022 0.00019
Br28 -0.00189 0.00153 -0.00099
Br29 0.00069 0.00027 0.00284
Br30 0.00087 0.00018 0.00074
Br31 -0.00082 0.00017 0.00163
Br32 0.00271 0.00441 -0.00485
Br33 0.00114 -0.00019 -0.00012
Br34 0.00150 0.00109 -0.00130
Br35 0.00045 0.00123 -0.00011
Br36 -0.00044 0.00105 0.00114
Br37 -0.00028 0.00091 -0.00025
Br38 -0.00049 0.00332 -0.00004
Br39 -0.00076 0.00216 0.00082
Br40 0.00004 0.00120 0.00010
Br41 0.00029 0.00052 0.00009
Br42 0.00036 0.00037 -0.00076
Br43 0.00250 0.00200 0.00017
Br44 0.00030 0.00247 0.00063
Sn1 -0.00033 -0.00040 -0.00359
Sn2 0.00159 0.00413 0.00451
Sn3 -0.00123 0.00141 0.00215
Sn4 0.00021 -0.00623 0.00052
Gd1 -0.02199 0.03723 0.00272
Gd2 0.00098 0.00492 -0.00083
Gd3 -0.00038 -0.00574 0.00049
Gd4 0.00005 -0.00344 -0.00089
Ho1 0.00092 0.00176 -0.00156
Ho2 -0.00096 0.00022 0.00209
Ho3 -0.00120 -0.00351 0.00152
Ho4 0.00100 0.00017 -0.00409

Br16 moved by 0.00191 -0.01488 -0.00001; energy -225851.664351
Sc1 -0.00078 -0.00435 -0.00091
Sc2 0.00086 0.00212 -0.00271
Sc3 0.00075 0.00102 -0.00029
Sc4 -0.00051 -0.00056 0.00074
Br1 0.00036 -0.00238 0.00246
Br2 0.00044 0.00113 0.00051
Br3 -0.00118 0.00031 0.00103
Br4 -0.00034 0.00000 0.00010
Br5 -0.00263 -0.00937 -0.00071
Br6 -0.00083 -0.00244 -0.00773
Br7 -0.00086 -0.00083 -0.00041
Br8 0.00123 -0.00027 0.00024
Br9 -0.00069 -0.00020 0.00173
Br10 0.00081 -0.00595 -0.00557
Br11 0.00091 -0.00031 -0.00002
Br12 0.00399 0.00142 0.00221
Br13 0.00056 0.00010 0.00039
Br14 -0.00073 0.00022 0.00114
Br15 -0.00015 -0.00003 0.00041
Br16 -0.02132 0.06754 0.00534
Br17 -0.00329 0.00084 0.00491
Br18 0.00069 -0.00155 0.00406
Br19 0.00014 -0.00001 0.00025
Br20 0.00047 0.00036 -0.00051
Br21 0.00453 0.00415 -0.00048
Br22 0.00101 0.00188 -0.00010
Br23 0.00099 -0.00271 -0.00319
Br24 0.00021 -0.00104 0.00019
Br25 -0.00068 -0.00046 0.00113
Br26 -0.00032 0.00000 -0.00042
Br27 -0.00207 -0.00173 0.00021
Br28 -0.00204 -0.00030 0.00035
Br29 -0.00297 0.00037 -0.00302
Br30 0.00066 -0.00008 0.00056
Br31 -0.00037 -0.00016 0.00023
Br32 -0.00118 -0.00645 0.00483
Br33 0.00016 -0.00331 0.00066
Br34 0.00116 -0.00101 -0.00170
Br35 0.00004 -0.00034 -0.00059
Br36 -0.00057 0.00022 0.00044
Br37 -0.00045 0.00008 -0.00026
Br38 -0.00119 -0.00070 0.00002
Br39 -0.00061 0.00044 -0.00040
Br40 -0.00018 -0.00039 -0.00050
Br41 0.00017 -0.00029 0.00010
Br42 0.00044 -0.00001 -0.00104
Br43 0.00213 -0.00171 -0.00024
Br44 -0.00008 -0.00056 0.00004
Sn1 -0.00055 0.00171 0.00160
Sn2 0.00051 -0.00836 -0.00163
Sn3 -0.00064 0.00305 -0.00512
Sn4 0.00069 0.00496 0.00151
Gd1 0.02280 -0.03830 -0.00153
Gd2 -0.00082 -0.00410 -0.00091
Gd3 0.00020 0.00495 0.00124
Gd4 0.00087 0.00201 -0.00070
Ho1 0.00093 0.00097 -0.00190
Ho2 -0.00077 -0.00127 0.00053
Ho3 -0.00065 0.00079 0.00194
Ho4 0.00073 0.00089 0.00148

Br16 moved by -0.00203 -0.00111 0.01482; energy -225851.664643
Sc1 -0.00147 -0.00101 -0.00127
Sc2 -0.00016 0.00357 -0.00033
Sc3 0.00090 0.00043 -0.00113
Sc4 -0.00049 -0.00127 -0.00026
Br1 0.00067 -0.00044 -0.00196
Br2 0.00062 0.00043 0.00037
Br3 -0.00137 0.00010 0.00212
Br4 -0.00031 0.00007 0.00021
Br5 0.00010 -0.00267 -0.00085
Br6 -0.00391 0.00535 0.00681
Br7 -0.00087 -0.00037 -0.00070
Br8 0.00120 -0.00031 0.00030
Br9 -0.00070 -0.00030 0.00182
Br10 0.00085 -0.00199 -0.00098
Br11 0.00072 -0.00120 0.00016
Br12 0.00232 -0.00121 0.00055
Br13 0.00050 -0.00077 0.00035
Br14 -0.00075 -0.00025 0.00106
Br15 -0.00019 -0.00046 0.00056
Br16 0.01715 0.00077 -0.02983
Br17 -0.00479 -0.00186 0.00463
Br18 0.00097 -0.00410 0.00488
Br19 0.00009 -0.00042 0.00042
Br20 0.00024 0.00017 0.00008
Br21 0.00085 0.00021 0.00080
Br22 0.00059 0.00082 -0.00014
Br23 -0.00019 0.00018 -0.00149
Br24 0.00039 -0.00057 -0.00003
Br25 -0.00066 -0.00008 0.00123
Br26 -0.00029 -0.00004 -0.00030
Br27 -0.00011 -0.00136 0.00012
Br28 -0.00198 0.00047 -0.00044
Br29 0.00124 0.00269 0.00345
Br30 0.00080 0.00000 0.00083
Br31 -0.00076 0.00016 0.00151
Br32 0.00024 -0.00281 0.00128
Br33 0.00025 -0.00237 0.00044
Br34 0.00131 -0.00016 -0.00177
Br35 0.00038 0.00058 -0.00038
Br36 -0.00050 0.00066 0.00109
Br37 -0.00034 0.00049 -0.00014
Br38 -0.00081 0.00106 -0.00011
Br39 -0.00065 0.00122 -0.00017
Br40 -0.00009 0.00055 -0.00027
Br41 0.00026 0.00011 0.00024
Br42 0.00028 0.00019 -0.00060
Br43 0.00234 -0.00023 -0.00031
Br44 -0.00005 0.00153 0.00031
Sn1 0.00018 -0.00092 -0.00084
Sn2 -0.00816 -0.00555 0.00582
Sn3 -0.00015 0.00305 -0.00225
Sn4 0.00018 0.00034 0.00174
Gd1 -0.00616 0.00837 0.00638
Gd2 0.00062 0.00017 -0.00187
Gd3 -0.00008 0.00037 0.00165
Gd4 0.00020 -0.00033 -0.00076
Ho1 0.00117 0.00134 -0.00293
Ho2 -0.00060 -0.00067 0.00000
Ho3 -0.00089 -0.00109 0.00180
Ho4 -0.00016 -0.00065 -0.00092

Br16 moved by 0.00203 0.00111 -0.01482; energy -225851.664652
Sc1 -0.00009 -0.00006 0.00183
Sc2 0.00122 -0.00086 -0.00036
Sc3 0.00065 0.00063 0.00056
Sc4 -0.00060 -0.00141 0.00095
Br1 0.00034 -0.00083 0.00035
Br2 0.00005 -0.00027 0.00051
Br3 -0.00129 -0.00019 0.00088
Br4 -0.00038 0.00022 -0.00004
Br5 -0.00031 0.00078 0.00017
Br6 -0.00070 -0.00583 -0.00691
Br7 -0.00066 0.00028 -0.00061
Br8 0.00109 -0.00033 -0.00009
Br9 -0.00010 -0.00006 -0.00001
Br10 0.00052 -0.00059 0.00058
Br11 0.00095 -0.00143 -0.00014
Br12 -0.00110 0.00129 -0.00223
Br13 0.00023 -0.00022 0.00016
Br14 -0.00055 -0.00017 -0.00040
Br15 -0.00029 -0.00044 0.00014
Br16 -0.01856 0.00257 0.02918
Br17 0.00332 0.00401 -0.00480
Br18 -0.00140 0.00373 -0.00492
Br19 0.00005 -0.00040 -0.00001
Br20 0.00095 -0.00017 -0.00194
Br21 0.00312 -0.00147 -0.00017
Br22 0.00079 0.00072 -0.00026
Br23 0.00148 0.00025 0.00082
Br24 0.00030 0.00026 -0.00013
Br25 -0.00059 -0.00002 0.00044
Br26 -0.00037 -0.00013 -0.00058
Br27 -0.00126 -0.00019 0.00028
Br28 -0.00195 0.00077 -0.00021
Br29 -0.00346 -0.00196 -0.00355
Br30 0.00073 0.00009 0.00048
Br31 -0.00043 -0.00016 0.00036
Br32 0.00132 0.00076 -0.00128
Br33 0.00107 -0.00112 0.00011
Br34 0.00135 0.00024 -0.00123
Br35 0.00011 0.00032 -0.00032
Br36 -0.00051 0.00061 0.00050
Br37 -0.00039 0.00051 -0.00037
Br38 -0.00086 0.00156 0.00009
Br39 -0.00072 0.00140 0.00060
Br40 -0.00005 0.00027 -0.00013
Br41 0.00019 0.00013 -0.00005
Br42 0.00051 0.00018 -0.00120
Br43 0.00230 0.00053 0.00025
Br44 0.00028 0.00038 0.00036
Sn1 -0.00109 0.00226 -0.00120
Sn2 0.01009 0.00119 -0.00276
Sn3 -0.00174 0.00139 -0.00071
Sn4 0.00072 -0.00168 0.00029
Gd1 0.00511 -0.00676 -0.00467
Gd2 -0.00045 0.00068 0.00013
Gd3 -0.00009 -0.00120 0.00009
Gd4 0.00071 -0.00112 -0.00084
Ho1 0.00068 0.00140 -0.00055
Ho2 -0.00114 -0.00038 0.00262
Ho3 -0.00095 -0.00165 0.00167
Ho4 0.00188 0.00169 -0.00170

Br17 moved by 0.01500 0.00004 -0.00003; energy -225851.664494
Sc1 -0.00043 -0.00036 -0.00020
Sc2 0.00064 0.00125 -0.00029
Sc3 0.00072 0.00067 0.00047
Sc4 -0.00061 -0.00167 0.00037
Br1 0.00047 -0.00061 -0.00088
Br2 0.00033 0.00003 0.00048
Br3 -0.00157 -0.00008 0.00135
Br4 -0.00033 0.00025 0.00007
Br5 0.00001 -0.00080 -0.00037
Br6 -0.00247 0.00336 0.00010
Br7 -0.00077 -0.00001 -0.00067
Br8 0.00094 -0.00054 -0.00015
Br9 -0.00041 -0.00016 0.00090
Br10 0.00050 -0.00114 -0.00021
Br11 0.00095 -0.00135 0.00017
Br12 0.00050 -0.00082 -0.00016
Br13 0.00031 -0.00060 0.00032
Br14 -0.00185 -0.00002 0.00301
Br15 -0.00020 -0.00033 0.00047
Br16 -0.00094 0.00424 -0.00423
Br17 -0.05121 0.01316 -0.00344
Br18 -0.00037 -0.00005 -0.00025
Br19 0.00002 -0.00029 0.00024
Br20 0.00042 0.00002 -0.00055
Br21 0.00400 -0.00581 0.00312
Br22 0.00485 0.00044 -0.00104
Br23 0.00105 0.00090 0.00018
Br24 0.00033 -0.00010 -0.00011
Br25 -0.00054 0.00068 0.00008
Br26 -0.00043 -0.00037 -0.00042
Br27 -0.00147 -0.00141 -0.00124
Br28 -0.00229 0.00029 0.00009
Br29 -0.00116 0.00027 0.00005
Br30 0.00080 0.00015 0.00067
Br31 -0.00055 0.00000 0.00080
Br32 0.01024 -0.00008 0.00048
Br33 0.00504 0.00082 0.00051
Br34 0.00133 0.00009 -0.00157
Br35 0.00025 0.00055 -0.00032
Br36 -0.00045 0.00079 0.00082
Br37 -0.00033 0.00065 -0.00034
Br38 -0.00088 0.00125 0.00001
Br39 -0.00077 0.00141 0.00032
Br40 -0.00013 0.00047 -0.00029
Br41 0.00023 0.00024 0.00005
Br42 0.00043 0.00020 -0.00098
Br43 0.00218 0.00030 0.00016
Br44 0.00004 0.00166 0.00039
Sn1 0.00017 -0.00042 -0.00161
Sn2 0.01342 -0.00536 0.02089
Sn3 0.00642 0.00540 -0.00805
Sn4 0.00057 -0.00085 0.00101
Gd1 0.00116 -0.00006 0.00118
Gd2 0.00882 -0.01382 -0.00976
Gd3 0.00102 -0.00037 0.00090
Gd4 0.00109 -0.00187 -0.00140
Ho1 0.00089 0.00114 -0.00175
Ho2 -0.00007 -0.00023 0.00027
Ho3 -0.00091 -0.00147 0.00189
Ho4 0.00096 0.00039 -0.00154

Br17 moved by -0.01500 -0.00004 0.00003; energy -225851.664519
Sc1 -0.00112 -0.00071 0.00078
Sc2 0.00044 0.00142 -0.00041
Sc3 0.00082 0.00040 -0.00101
Sc4 -0.00048 -0.00102 0.00033
Br1 0.00054 -0.00066 -0.00070
Br2 0.00033 0.00014 0.00040
Br3 -0.00108 0.00000 0.00165
Br4 -0.00036 0.00005 0.00010
Br5 -0.00024 -0.00111 -0.00030
Br6 -0.00215 -0.00368 -0.00003
Br7 -0.00076 -0.00008 -0.00063
Br8 0.00135 -0.00011 0.00036
Br9 -0.00039 -0.00020 0.00089
Br10 0.00087 -0.00148 -0.00022
Br11 0.00071 -0.00124 -0.00015
Br12 0.00075 0.00094 -0.00152
Br13 0.00041 -0.00040 0.00018
Br14 0.00056 -0.00040 -0.00230
Br15 -0.00028 -0.00057 0.00022
Br16 -0.00036 -0.00078 0.00372
Br17 0.04940 -0.01132 0.00332
Br18 -0.00008 -0.00018 0.00006
Br19 0.00012 -0.00054 0.00015
Br20 0.00077 -0.00002 -0.00133
Br21 -0.00004 0.00448 -0.00244
Br22 -0.00349 0.00105 0.00052
Br23 0.00024 -0.00050 -0.00085
Br24 0.00036 -0.00020 -0.00006
Br25 -0.00072 -0.00078 0.00157
Br26 -0.00023 0.00021 -0.00047
Br27 0.00010 -0.00015 0.00163
Br28 -0.00165 0.00094 -0.00074
Br29 -0.00113 0.00038 -0.00026
Br30 0.00073 -0.00005 0.00064
Br31 -0.00063 0.00000 0.00106
Br32 -0.00866 -0.00176 -0.00033
Br33 -0.00373 -0.00427 0.00003
Br34 0.00133 0.00000 -0.00142
Br35 0.00024 0.00035 -0.00038
Br36 -0.00055 0.00049 0.00077
Br37 -0.00040 0.00035 -0.00018
Br38 -0.00080 0.00138 -0.00003
Br39 -0.00059 0.00121 0.00011
Br40 -0.00001 0.00035 -0.00011
Br41 0.00022 0.00000 0.00014
Br42 0.00037 0.00016 -0.00082
Br43 0.00245 0.00001 -0.00022
Br44 0.00018 0.00026 0.00028
Sn1 -0.00108 0.00173 -0.00041
Sn2 -0.01159 0.00092 -0.01753
Sn3 -0.00794 -0.00068 0.00480
Sn4 0.00033 -0.00048 0.00101
Gd1 -0.00209 0.00150 0.00042
Gd2 -0.00878 0.01455 0.00794
Gd3 -0.00117 -0.00048 0.00081
Gd4 -0.00017 0.00040 -0.00020
Ho1 0.00096 0.00160 -0.00171
Ho2 -0.00166 -0.00081 0.00236
Ho3 -0.00094 -0.00127 0.00158
Ho4 0.00077 0.00067 -0.00108

Br17 moved by -0.00191 0.01488 0.00001; energy -225851.664480
Sc1 -0.00081 0.00001 0.00056
Sc2 0.00052 0.00107 -0.00025
Sc3 0.00063 0.00051 0.00107
Sc4 -0.00067 -0.00254 0.00008
Br1 0.00050 -0.00038 -0.00115
Br2 0.00029 -0.00022 0.00044
Br3 -0.00054 0.00075 0.00322
Br4 -0.00027 0.00058 0.00017
Br5 -0.00020 -0.00006 -0.00053
Br6 -0.00090 0.00659 -0.00060
Br7 -0.00072 0.00023 -0.00066
Br8 0.00091 -0.00065 -0.00029
Br9 -0.00053 -0.00012 0.00126
Br10 0.00087 -0.00060 -0.00058
Br11 -0.00093 0.00316 -0.00051
Br12 0.00059 -0.00039 -0.00121
Br13 0.00036 -0.00057 0.00025
Br14 -0.00049 -0.00213 0.00154
Br15 -0.00031 -0.00080 0.00046
Br16 -0.00031 0.00166 -0.00264
Br17 0.01755 -0.05295 -0.00533
Br18 -0.00029 -0.00015 -0.00020
Br19 0.00012 -0.00078 0.00053
Br20 0.00059 -0.00012 -0.00095
Br21 -0.00335 0.00672 -0.00586
Br22 -0.00173 -0.00312 0.00114
Br23 0.00054 -0.00014 -0.00002
Br24 0.00040 0.00013 -0.00009
Br25 -0.00064 0.00064 -0.00031
Br26 -0.00046 -0.00049 -0.00045
Br27 0.00084 0.00137 0.00487
Br28 -0.00108 0.00118 -0.00092
Br29 -0.00115 -0.00001 -0.00007
Br30 0.00096 0.00047 0.00081
Br31 -0.00053 -0.00002 0.00071
Br32 0.00041 0.00041 0.00220
Br33 0.00430 0.00393 -0.00054
Br34 0.00140 0.00039 -0.00120
Br35 0.00026 0.00052 -0.00032
Br36 -0.00049 0.00122 0.00080
Br37 -0.00027 0.00094 -0.00037
Br38 -0.00062 0.00223 -0.00001
Br39 -0.00056 0.00239 0.00024
Br40 0.00012 0.00055 0.00003
Br41 0.00022 0.00058 -0.00006
Br42 0.00034 0.00032 -0.00071
Br43 0.00247 0.00089 0.00021
Br44 0.00020 0.00280 0.00045
Sn1 -0.00087 -0.00332 -0.00137
Sn2 -0.00373 0.00711 -0.00769
Sn3 -0.00468 0.00489 -0.00100
Sn4 0.00014 -0.00279 0.00120
Gd1 -0.00152 0.00015 0.00347
Gd2 -0.00718 0.02416 0.01408
Gd3 -0.00096 -0.00237 -0.00034
Gd4 0.00070 -0.00454 -0.00095
Ho1 0.00117 0.00101 -0.00331
Ho2 -0.00041 0.00075 0.00099
Ho3 -0.00101 -0.00199 0.00138
Ho4 0.00086 0.00094 -0.00167

Br17 moved by 0.00191 -0.01488 -0.00001; energy -225851.664439
Sc1 -0.00075 -0.00108 0.00005
Sc2 0.00056 0.00160 -0.00044
Sc3 0.00092 0.00056 -0.00161
Sc4 -0.00042 -0.00014 0.00063
Br1 0.00051 -0.00088 -0.00043
Br2 0.00038 0.00038 0.00043
Br3 -0.00213 -0.00084 -0.00024
Br4 -0.00042 -0.00029 0.00000
Br5 -0.00002 -0.00185 -0.00014
Br6 -0.00379 -0.00710 0.00069
Br7 -0.00081 -0.00032 -0.00064
Br8 0.00138 0.00001 0.00050
Br9 -0.00026 -0.00025 0.00053
Br10 0.00049 -0.00200 0.00017
Br11 0.00262 -0.00583 0.00055
Br12 0.00067 0.00053 -0.00049
Br13 0.00037 -0.00042 0.00026
Br14 -0.00081 0.00172 -0.00088
Br15 -0.00018 -0.00009 0.00023
Br16 -0.00101 0.00187 0.00212
Br17 -0.01982 0.05644 0.00630
Br18 -0.00017 -0.00008 -0.00001
Br19 0.00002 -0.00004 -0.00014
Br20 0.00061 0.00012 -0.00094
Br21 0.00747 -0.00816 0.00664
Br22 0.00313 0.00467 -0.00154
Br23 0.00074 0.00052 -0.00067
Br24 0.00029 -0.00043 -0.00008
Br25 -0.00062 -0.00075 0.00197
Br26 -0.00021 0.00033 -0.00044
Br27 -0.00221 -0.00287 -0.00434
Br28 -0.00281 0.00011 0.00027
Br29 -0.00114 0.00066 -0.00015
Br30 0.00058 -0.00038 0.00049
Br31 -0.00066 0.00002 0.00113
Br32 0.00114 -0.00248 -0.00219
Br33 -0.00301 -0.00736 0.00106
Br34 0.00126 -0.00031 -0.00179
Br35 0.00022 0.00037 -0.00038
Br36 -0.00052 0.00005 0.00079
Br37 -0.00046 0.00006 -0.00015
Br38 -0.00105 0.00040 0.00000
Br39 -0.00081 0.00022 0.00020
Br40 -0.00026 0.00026 -0.00043
Br41 0.00024 -0.00034 0.00025
Br42 0.00046 0.00004 -0.00110
Br43 0.00217 -0.00059 -0.00027
Br44 0.00003 -0.00089 0.00023
Sn1 -0.00003 0.00467 -0.00066
Sn2 0.00559 -0.01143 0.01067
Sn3 0.00281 -0.00044 -0.00199
Sn4 0.00077 0.00147 0.00081
Gd1 0.00062 0.00123 -0.00192
Gd2 0.00792 -0.02461 -0.01699
Gd3 0.00078 0.00156 0.00204
Gd4 0.00022 0.00309 -0.00065
Ho1 0.00067 0.00173 -0.00012
Ho2 -0.00133 -0.00181 0.00167
Ho3 -0.00084 -0.00074 0.00209
Ho4 0.00087 0.00012 -0.00092

Br17 moved by -0.00203 -0.00111 0.01482; energy -225851.664342
Sc1 0.00030 0.00002 -0.00473
Sc2 0.00092 0.00232 -0.00165
Sc3 0.00129 0.00137 -0.00311
Sc4 -0.00037 -0.00117 -0.00103
Br1 0.00034 -0.00111 -0.00069
Br2 0.00053 0.00006 0.00098
Br3 -0.00090 0.00084 0.00280
Br4 -0.00022 0.00030 0.00037
Br5 -0.00011 -0.00170 -0.00067
Br6 -0.00173 -0.00016 -0.00269
Br7 -0.00082 -0.00005 -0.00049
Br8 0.00113 -0.00091 0.00096
Br9 -0.00105 -0.00004 0.00253
Br10 0.00071 -0.00173 -0.00170
Br11 -0.00069 0.00342 -0.00049
Br12 0.00015 -0.00334 0.00278
Br13 0.00032 -0.00128 0.00090
Br14 -0.00310 -0.00036 0.01709
Br15 0.00004 0.00002 0.00103
Br16 -0.00274 -0.00384 0.00462
Br17 0.00097 -0.00253 -0.07329
Br18 -0.00024 -0.00084 0.00048
Br19 0.00017 -0.00004 0.00074
Br20 -0.00065 0.00038 0.00239
Br21 0.00376 -0.00398 -0.00168
Br22 0.00082 0.00121 0.00078
Br23 0.00217 0.00333 0.00258
Br24 0.00043 -0.00021 0.00015
Br25 -0.00074 -0.00082 0.00184
Br26 -0.00032 -0.00056 0.00008
Br27 0.00038 0.00351 0.00305
Br28 -0.00159 0.00052 -0.00221
Br29 -0.00077 0.00011 0.00107
Br30 0.00084 0.00025 0.00090
Br31 -0.00146 0.00031 0.00332
Br32 -0.00019 0.00099 -0.00194
Br33 -0.00401 -0.00782 0.00066
Br34 0.00130 0.00065 -0.00132
Br35 0.00051 0.00102 0.00023
Br36 -0.00062 0.00053 0.00107
Br37 -0.00029 0.00018 0.00012
Br38 -0.00071 0.00189 -0.00033
Br39 -0.00056 0.00127 -0.00118
Br40 0.00010 0.00099 0.00029
Br41 0.00024 -0.00017 0.00045
Br42 -0.00014 0.00035 0.00048
Br43 0.00253 0.00039 -0.00145
Br44 0.00010 0.00048 0.00014
Sn1 -0.00162 -0.00031 0.00087
Sn2 0.01003 -0.00513 0.02408
Sn3 -0.00058 0.00524 0.00759
Sn4 0.00024 -0.00043 0.00267
Gd1 -0.00025 0.00467 0.00394
Gd2 -0.00428 0.00732 0.01481
Gd3 -0.00130 -0.00375 0.00384
Gd4 -0.00067 0.00179 0.00124
Ho1 0.00119 0.00037 -0.00415
Ho2 0.00060 -0.00103 -0.00361
Ho3 -0.00084 -0.00218 0.00030
Ho4 0.00143 -0.00063 -0.00578

Br17 moved by 0.00203 0.00111 -0.01482; energy -225851.664345
Sc1 -0.00184 -0.00108 0.00526
Sc2 0.00016 0.00037 0.00096
Sc3 0.00026 -0.00031 0.00253
Sc4 -0.00071 -0.00151 0.00171
Br1 0.00066 -0.00016 -0.00090
Br2 0.00014 0.00010 -0.00009
Br3 -0.00175 -0.00092 0.00021
Br4 -0.00047 0.00000 -0.00020
Br5 -0.00012 -0.00022 -0.00001
Br6 -0.00290 -0.00009 0.00274
Br7 -0.00072 -0.00004 -0.00081
Br8 0.00116 0.00026 -0.00075
Br9 0.00025 -0.00032 -0.00072
Br10 0.00066 -0.00088 0.00127
Br11 0.00237 -0.00606 0.00050
Br12 0.00110 0.00340 -0.00441
Br13 0.00041 0.00027 -0.00038
Br14 0.00183 -0.00010 -0.01708
Br15 -0.00053 -0.00092 -0.00033
Br16 0.00137 0.00719 -0.00497
Br17 -0.00384 0.00524 0.07247
Br18 -0.00022 0.00060 -0.00068
Br19 -0.00003 -0.00078 -0.00033
Br20 0.00184 -0.00038 -0.00425
Br21 0.00017 0.00277 0.00227
Br22 0.00058 0.00034 -0.00119
Br23 -0.00085 -0.00287 -0.00322
Br24 0.00026 -0.00009 -0.00032
Br25 -0.00052 0.00071 -0.00016
Br26 -0.00034 0.00040 -0.00096
Br27 -0.00174 -0.00497 -0.00254
Br28 -0.00235 0.00070 0.00156
Br29 -0.00152 0.00054 -0.00126
Br30 0.00069 -0.00016 0.00041
Br31 0.00027 -0.00031 -0.00144
Br32 0.00171 -0.00303 0.00186
Br33 0.00534 0.00435 -0.00012
Br34 0.00136 -0.00056 -0.00168
Br35 -0.00002 -0.00011 -0.00092
Br36 -0.00039 0.00074 0.00052
Br37 -0.00043 0.00081 -0.00062
Br38 -0.00096 0.00074 0.00031
Br39 -0.00081 0.00134 0.00160
Br40 -0.00023 -0.00016 -0.00069
Br41 0.00021 0.00040 -0.00025
Br42 0.00093 0.00002 -0.00227
Br43 0.00210 -0.00009 0.00138
Br44 0.00012 0.00144 0.00053
Sn1 0.00072 0.00161 -0.00290
Sn2 -0.00737 0.00050 -0.01946
Sn3 -0.00101 -0.00062 -0.01068
Sn4 0.00066 -0.00090 -0.00063
Gd1 -0.00068 -0.00321 -0.00229
Gd2 0.00466 -0.00714 -0.01682
Gd3 0.00113 0.00290 -0.00207
Gd4 0.00159 -0.00323 -0.00283
Ho1 0.00066 0.00237 0.00066
Ho2 -0.00234 -0.00002 0.00621
Ho3 -0.00101 -0.00057 0.00316
Ho4 0.00030 0.00166 0.00313

Br18 moved by 0.01500 0.00004 -0.00003; energy -225851.664248
Sc1 0.03591 0.01596 0.01243
Sc2 0.01859 -0.02070 0.00878
Sc3 0.00073 0.00021 -0.00062
Sc4 -0.00072 -0.00150 0.00027
Br1 0.00221 -0.00429 -0.00329
Br2 0.00592 0.00204 0.00090
Br3 -0.00132 -0.00011 0.00149
Br4 -0.00026 0.00010 0.00012
Br5 0.00000 0.00078 0.00204
Br6 -0.00242 -0.00020 0.00018
Br7 -0.00121 0.00324 -0.00112
Br8 0.00119 -0.00025 0.00020
Br9 -0.00049 0.00067 -0.00133
Br10 0.00065 -0.00128 -0.00008
Br11 0.00081 -0.00140 0.00003
Br12 0.00947 0.00190 -0.00614
Br13 0.01138 -0.00505 0.00587
Br14 -0.00070 -0.00027 0.00061
Br15 -0.00022 -0.00072 0.00054
Br16 -0.00146 0.00072 0.00073
Br17 -0.00094 0.00093 -0.00003
Br18 -0.08495 0.00512 -0.02231
Br19 0.00003 -0.00067 0.00024
Br20 -0.00027 0.00080 0.00179
Br21 0.00181 -0.00070 0.00022
Br22 0.00067 0.00075 -0.00019
Br23 0.00061 0.00042 -0.00071
Br24 0.00097 -0.00111 0.00005
Br25 -0.00062 0.00001 0.00101
Br26 -0.00025 0.00005 -0.00033
Br27 -0.00069 -0.00063 0.00016
Br28 -0.00195 0.00067 -0.00031
Br29 -0.00166 0.00228 -0.00058
Br30 0.00086 0.00014 0.00057
Br31 -0.00067 0.00010 0.00115
Br32 0.00080 -0.00102 0.00000
Br33 0.00063 -0.00169 0.00031
Br34 0.00127 0.00023 -0.00152
Br35 0.00024 0.00111 -0.00044
Br36 -0.00050 0.00066 0.00090
Br37 -0.00032 0.00062 -0.00022
Br38 -0.00080 0.00145 0.00000
Br39 -0.00075 0.00149 0.00043
Br40 -0.00001 0.00083 -0.00028
Br41 0.00027 0.00024 0.00014
Br42 0.00046 0.00024 -0.00100
Br43 0.00233 0.00036 0.00005
Br44 0.00012 0.00103 0.00036
Sn1 -0.00037 0.00066 -0.00123
Sn2 0.00188 -0.00214 0.00202
Sn3 -0.00093 0.00221 -0.00161
Sn4 0.00099 -0.00176 0.00084
Gd1 0.00273 0.00101 -0.00075
Gd2 0.00018 0.00064 -0.00101
Gd3 -0.00012 -0.00080 0.00105
Gd4 0.00042 -0.00095 -0.00101
Ho1 0.00031 0.00197 -0.00100
Ho2 -0.00067 -0.00040 0.00036
Ho3 -0.00024 -0.00276 0.00236
Ho4 0.00108 -0.00123 -0.00106

Br18 moved by -0.01500 -0.00004 0.00003; energy -225851.664265
Sc1 -0.03564 -0.01554 -0.01104
Sc2 -0.01760 0.02286 -0.00926
Sc3 0.00082 0.00085 0.00006
Sc4 -0.00037 -0.00118 0.00043
Br1 -0.00121 0.00300 0.00170
Br2 -0.00523 -0.00180 0.00000
Br3 -0.00134 0.00002 0.00151
Br4 -0.00043 0.00020 0.00005
Br5 -0.00020 -0.00270 -0.00272
Br6 -0.00221 -0.00011 -0.00011
Br7 -0.00030 -0.00336 -0.00018
Br8 0.00110 -0.00040 0.00001
Br9 -0.00029 -0.00101 0.00306
Br10 0.00072 -0.00133 -0.00034
Br11 0.00086 -0.00123 -0.00001
Br12 -0.00812 -0.00171 0.00430
Br13 -0.01051 0.00391 -0.00517
Br14 -0.00060 -0.00015 0.00005
Br15 -0.00027 -0.00018 0.00016
Br16 0.00016 0.00275 -0.00125
Br17 -0.00065 0.00110 0.00005
Br18 0.08249 -0.00631 0.02122
Br19 0.00011 -0.00015 0.00016
Br20 0.00144 -0.00082 -0.00366
Br21 0.00212 -0.00054 0.00043
Br22 0.00071 0.00080 -0.00022
Br23 0.00069 0.00001 0.00005
Br24 -0.00028 0.00087 -0.00023
Br25 -0.00064 -0.00011 0.00066
Br26 -0.00042 -0.00021 -0.00055
Br27 -0.00069 -0.00091 0.00025
Br28 -0.00198 0.00057 -0.00033
Br29 -0.00064 -0.00162 0.00037
Br30 0.00067 -0.00005 0.00073
Br31 -0.00052 -0.00010 0.00073
Br32 0.00079 -0.00101 -0.00003
Br33 0.00068 -0.00180 0.00023
Br34 0.00139 -0.00015 -0.00147
Br35 0.00025 -0.00020 -0.00026
Br36 -0.00051 0.00061 0.00069
Br37 -0.00041 0.00038 -0.00029
Br38 -0.00087 0.00118 -0.00002
Br39 -0.00062 0.00113 0.00001
Br40 -0.00013 0.00001 -0.00013
Br41 0.00019 0.00000 0.00006
Br42 0.00034 0.00013 -0.00080
Br43 0.00231 -0.00004 -0.00012
Br44 0.00011 0.00089 0.00031
Sn1 -0.00053 0.00067 -0.00080
Sn2 -0.00001 -0.00231 0.00094
Sn3 -0.00094 0.00223 -0.00134
Sn4 -0.00011 0.00043 0.00118
Gd1 -0.00363 0.00047 0.00221
Gd2 -0.00002 0.00021 -0.00071
Gd3 -0.00004 -0.00005 0.00068
Gd4 0.00049 -0.00050 -0.00058
Ho1 0.00153 0.00078 -0.00245
Ho2 -0.00106 -0.00065 0.00225
Ho3 -0.00163 0.00000 0.00110
Ho4 0.00067 0.00223 -0.00156

Br18 moved by -0.00191 0.01488 0.00001; energy -225851.664331
Sc1 0.00119 0.00966 0.00018
Sc2 -0.01324 0.03389 -0.00850
Sc3 0.00086 -0.00121 -0.00105
Sc4 -0.00090 -0.00233 0.00152
Br1 -0.00516 0.00403 0.00661
Br2 0.00159 0.00620 0.00211
Br3 -0.00131 -0.00045 0.00086
Br4 -0.00045 0.00024 -0.00018
Br5 0.00026 -0.00106 0.00133
Br6 -0.00235 -0.00049 -0.00009
Br7 0.00145 0.00648 -0.00041
Br8 0.00119 0.00016 0.00043
Br9 0.00151 0.00106 -0.00714
Br10 0.00083 -0.00168 0.00018
Br11 0.00080 -0.00172 -0.00003
Br12 0.00305 -0.00088 -0.00493
Br13 -0.00540 -0.00576 -0.00218
Br14 -0.00077 -0.00039 0.00079
Br15 -0.00038 -0.00176 0.00041
Br16 0.00022 0.00340 -0.00412
Br17 -0.00071 0.00100 -0.00070
Br18 0.01542 -0.07181 0.00934
Br19 -0.00017 -0.00143 0.00022
Br20 0.00060 0.00192 0.00668
Br21 0.00180 -0.00090 -0.00002
Br22 0.00065 0.00073 -0.00024
Br23 0.00077 0.00103 -0.00108
Br24 -0.00079 0.00787 -0.00156
Br25 -0.00061 0.00023 0.00103
Br26 -0.00018 0.00037 -0.00022
Br27 -0.00050 -0.00005 0.00012
Br28 -0.00193 0.00090 -0.00028
Br29 0.00171 0.00688 -0.00007
Br30 0.00085 0.00017 0.00031
Br31 -0.00099 0.00056 0.00194
Br32 0.00091 -0.00054 -0.00024
Br33 0.00072 -0.00134 0.00030
Br34 0.00148 0.00077 -0.00055
Br35 0.00082 0.00302 -0.00039
Br36 -0.00045 0.00083 0.00054
Br37 -0.00037 0.00131 -0.00040
Br38 -0.00101 0.00212 0.00020
Br39 -0.00061 0.00142 0.00081
Br40 0.00028 0.00274 -0.00020
Br41 0.00034 0.00077 0.00005
Br42 0.00075 0.00046 -0.00180
Br43 0.00237 0.00054 0.00014
Br44 0.00019 0.00103 0.00034
Sn1 -0.00045 0.00118 -0.00121
Sn2 0.00022 -0.00350 0.00302
Sn3 -0.00108 0.00172 -0.00130
Sn4 -0.00007 -0.00111 -0.00064
Gd1 -0.00049 0.00640 0.00137
Gd2 0.00020 0.00130 -0.00034
Gd3 -0.00036 -0.00266 0.00073
Gd4 0.00042 -0.00154 -0.00099
Ho1 -0.00002 0.00358 0.00136
Ho2 0.00057 -0.00004 -0.00202
Ho3 -0.00261 -0.00757 0.00162
Ho4 -0.00062 -0.00574 -0.00163

Br18 moved by 0.00191 -0.01488 -0.00001; energy -225851.664319
Sc1 -0.00237 -0.01059 0.00054
Sc2 0.01564 -0.03391 0.00880
Sc3 0.00069 0.00228 0.00049
Sc4 -0.00018 -0.00035 -0.00084
Br1 0.00629 -0.00539 -0.00834
Br2 -0.00101 -0.00599 -0.00120
Br3 -0.00135 0.00037 0.00214
Br4 -0.00024 0.00006 0.00035
Br5 -0.00048 -0.00082 -0.00199
Br6 -0.00228 0.00019 0.00016
Br7 -0.00304 -0.00673 -0.00090
Br8 0.00110 -0.00081 -0.00022
Br9 -0.00233 -0.00143 0.00903
Br10 0.00053 -0.00093 -0.00061
Br11 0.00088 -0.00091 0.00005
Br12 -0.00186 0.00093 0.00329
Br13 0.00615 0.00484 0.00270
Br14 -0.00053 -0.00003 -0.00014
Br15 -0.00011 0.00086 0.00029
Br16 -0.00153 0.00009 0.00354
Br17 -0.00088 0.00103 0.00072
Br18 -0.01767 0.07428 -0.01059
Br19 0.00031 0.00061 0.00019
Br20 0.00061 -0.00193 -0.00853
Br21 0.00213 -0.00035 0.00068
Br22 0.00073 0.00082 -0.00016
Br23 0.00053 -0.00061 0.00042
Br24 0.00150 -0.00830 0.00140
Br25 -0.00065 -0.00034 0.00064
Br26 -0.00049 -0.00053 -0.00066
Br27 -0.00087 -0.00151 0.00029
Br28 -0.00200 0.00034 -0.00037
Br29 -0.00391 -0.00607 -0.00013
Br30 0.00068 -0.00007 0.00099
Br31 -0.00020 -0.00056 -0.00007
Br32 0.00068 -0.00149 0.00023
Br33 0.00059 -0.00215 0.00025
Br34 0.00118 -0.00069 -0.00246
Br35 -0.00034 -0.00214 -0.00031
Br36 -0.00055 0.00044 0.00106
Br37 -0.00035 -0.00032 -0.00011
Br38 -0.00066 0.00051 -0.00022
Br39 -0.00075 0.00120 -0.00038
Br40 -0.00042 -0.00193 -0.00020
Br41 0.00012 -0.00053 0.00015
Br42 0.00005 -0.00009 0.00001
Br43 0.00227 -0.00023 -0.00020
Br44 0.00004 0.00089 0.00034
Sn1 -0.00045 0.00014 -0.00082
Sn2 0.00165 -0.00091 -0.00008
Sn3 -0.00078 0.00273 -0.00165
Sn4 0.00098 -0.00025 0.00267
Gd1 -0.00037 -0.00500 0.00010
Gd2 -0.00004 -0.00046 -0.00139
Gd3 0.00020 0.00183 0.00101
Gd4 0.00049 0.00010 -0.00060
Ho1 0.00187 -0.00086 -0.00484
Ho2 -0.00231 -0.00101 0.00466
Ho3 0.00079 0.00488 0.00186
Ho4 0.00234 0.00681 -0.00100

Br18 moved by -0.00203 -0.00111 0.01482; energy -225851.664651
Sc1 0.00402 0.00072 0.00822
Sc2 0.00551 -0.00805 0.00854
Sc3 0.00077 0.00039 -0.00057
Sc4 -0.00033 -0.00074 -0.00029
Br1 -0.00265 0.00472 -0.00076
Br2 0.00010 0.00120 0.00123
Br3 -0.00137 0.00007 0.00243
Br4 -0.00037 -0.00015 0.00026
Br5 0.00147 0.00181 0.00288
Br6 -0.00229 -0.00015 0.00074
Br7 -0.00136 -0.00081 -0.00128
Br8 0.00123 -0.00002 0.00038
Br9 -0.00113 -0.00436 0.00851
Br10 0.00070 -0.00090 0.00024
Br11 0.00077 -0.00131 0.00020
Br12 -0.00549 -0.00272 0.00081
Br13 0.00508 -0.00140 0.00092
Br14 -0.00072 -0.00024 0.00104
Br15 -0.00034 -0.00023 0.00046
Br16 -0.00102 -0.00232 0.00432
Br17 -0.00093 0.00092 0.00062
Br18 -0.01091 0.01171 -0.03193
Br19 0.00013 -0.00027 0.00049
Br20 0.00233 0.00331 0.00449
Br21 0.00178 -0.00091 0.00071
Br22 0.00064 0.00076 -0.00004
Br23 0.00069 0.00009 -0.00065
Br24 0.00054 -0.00216 0.00065
Br25 -0.00064 -0.00002 0.00122
Br26 -0.00033 0.00014 -0.00037
Br27 -0.00069 -0.00112 0.00015
Br28 -0.00198 0.00061 -0.00014
Br29 -0.00175 -0.00028 -0.00066
Br30 0.00067 -0.00034 0.00105
Br31 -0.00049 -0.00001 0.00064
Br32 0.00074 -0.00121 0.00034
Br33 0.00057 -0.00180 0.00040
Br34 0.00135 -0.00006 -0.00206
Br35 0.00013 0.00014 -0.00049
Br36 -0.00056 0.00056 0.00133
Br37 -0.00037 0.00036 -0.00016
Br38 -0.00083 0.00149 -0.00006
Br39 -0.00076 0.00147 0.00059
Br40 -0.00017 0.00014 -0.00039
Br41 0.00025 0.00001 0.00021
Br42 0.00040 0.00004 -0.00096
Br43 0.00229 0.00028 0.00015
Br44 0.00008 0.00108 0.00047
Sn1 -0.00042 0.00051 -0.00199
Sn2 0.00170 -0.00070 0.00093
Sn3 -0.00085 0.00238 -0.00219
Sn4 0.00054 -0.00201 0.00090
Gd1 0.00139 -0.00049 -0.00612
Gd2 0.00005 0.00046 -0.00218
Gd3 0.00008 -0.00024 0.00102
Gd4 0.00040 -0.00076 -0.00147
Ho1 0.00196 0.00093 -0.00461
Ho2 -0.00019 -0.00112 -0.00057
Ho3 -0.00051 -0.00036 0.00272
Ho4 0.00104 0.00100 -0.00034

Br18 moved by 0.00203 0.00111 -0.01482; energy -225851.664652
Sc1 -0.00569 -0.00182 -0.00787
Sc2 -0.00439 0.01060 -0.00943
Sc3 0.00078 0.00068 0.00002
Sc4 -0.00075 -0.00194 0.00100
Br1 0.00369 -0.00605 -0.00080
Br2 0.00052 -0.00106 -0.00035
Br3 -0.00129 -0.00016 0.00056
Br4 -0.00032 0.00045 -0.00010
Br5 -0.00175 -0.00380 -0.00365
Br6 -0.00234 -0.00015 -0.00068
Br7 -0.00017 0.00073 -0.00002
Br8 0.00106 -0.00063 -0.00018
Br9 0.00032 0.00385 -0.00653
Br10 0.00067 -0.00172 -0.00068
Br11 0.00090 -0.00131 -0.00018
Br12 0.00685 0.00287 -0.00245
Br13 -0.00436 0.00040 -0.00043
Br14 -0.00058 -0.00018 -0.00040
Br15 -0.00015 -0.00066 0.00023
Br16 -0.00030 0.00596 -0.00502
Br17 -0.00066 0.00112 -0.00060
Br18 0.01050 -0.01181 0.03198
Br19 0.00001 -0.00055 -0.00010
Br20 -0.00109 -0.00323 -0.00625
Br21 0.00216 -0.00031 -0.00007
Br22 0.00074 0.00079 -0.00037
Br23 0.00061 0.00033 0.00000
Br24 0.00014 0.00189 -0.00081
Br25 -0.00062 -0.00008 0.00043
Br26 -0.00034 -0.00031 -0.00052
Br27 -0.00069 -0.00042 0.00026
Br28 -0.00195 0.00063 -0.00050
Br29 -0.00054 0.00092 0.00046
Br30 0.00086 0.00043 0.00025
Br31 -0.00070 0.00001 0.00122
Br32 0.00085 -0.00082 -0.00036
Br33 0.00075 -0.00169 0.00015
Br34 0.00132 0.00015 -0.00093
Br35 0.00036 0.00075 -0.00021
Br36 -0.00045 0.00071 0.00026
Br37 -0.00036 0.00064 -0.00035
Br38 -0.00085 0.00113 0.00004
Br39 -0.00061 0.00114 -0.00016
Br40 0.00003 0.00068 -0.00001
Br41 0.00020 0.00023 -0.00002
Br42 0.00040 0.00032 -0.00084
Br43 0.00234 0.00002 -0.00021
Br44 0.00014 0.00084 0.00020
Sn1 -0.00048 0.00083 -0.00002
Sn2 0.00015 -0.00376 0.00200
Sn3 -0.00102 0.00206 -0.00075
Sn4 0.00036 0.00070 0.00111
Gd1 -0.00234 0.00196 0.00781
Gd2 0.00011 0.00039 0.00047
Gd3 -0.00024 -0.00060 0.00070
Gd4 0.00052 -0.00068 -0.00011
Ho1 -0.00011 0.00180 0.00115
Ho2 -0.00154 0.00008 0.00322
Ho3 -0.00134 -0.00239 0.00074
Ho4 0.00069 0.00007 -0.00230

Br19 moved by 0.01500 0.00004 -0.00003; energy -225851.664283
Sc1 -0.00131 -0.00004 0.00098
Sc2 0.00081 0.00156 -0.00120
Sc3 0.00151 -0.00066 0.00033
Sc4 -0.00034 -0.00286 0.00059
Br1 0.00046 -0.00069 -0.00055
Br2 0.00045 0.00006 0.00049
Br3 0.00613 0.00104 -0.00186
Br4 0.00554 0.00267 0.00053
Br5 -0.00013 -0.00099 -0.00032
Br6 -0.00245 -0.00023 -0.00005
Br7 -0.00073 0.00001 -0.00055
Br8 0.00070 0.00169 -0.00028
Br9 -0.00123 0.00032 0.00317
Br10 0.00057 -0.00138 -0.00023
Br11 0.00005 -0.00205 0.00066
Br12 0.00063 0.00001 -0.00083
Br13 0.00033 -0.00076 0.00041
Br14 0.00052 -0.00292 -0.00161
Br15 0.00984 -0.00326 0.00347
Br16 -0.00067 0.00167 -0.00026
Br17 -0.00085 0.00106 0.00011
Br18 -0.00026 -0.00037 -0.00006
Br19 -0.07993 0.00418 -0.02226
Br20 0.00065 0.00052 -0.00263
Br21 0.00186 -0.00066 0.00047
Br22 0.00060 0.00232 0.00196
Br23 0.00065 0.00023 -0.00023
Br24 0.00040 -0.00008 0.00003
Br25 -0.00068 0.00010 0.00075
Br26 0.00042 -0.00140 -0.00027
Br27 -0.00069 -0.00070 0.00023
Br28 -0.00195 0.00081 -0.00025
Br29 -0.00105 0.00045 -0.00023
Br30 0.00053 0.00154 0.00023
Br31 -0.00058 0.00006 0.00089
Br32 0.00073 -0.00084 0.00016
Br33 0.00070 -0.00163 0.00027
Br34 0.00134 0.00010 -0.00134
Br35 0.00028 0.00054 -0.00031
Br36 -0.00052 0.00080 0.00042
Br37 -0.00038 0.00109 -0.00036
Br38 -0.00086 0.00136 0.00003
Br39 -0.00069 0.00127 0.00023
Br40 -0.00004 0.00051 -0.00016
Br41 0.00029 0.00048 0.00003
Br42 0.00036 0.00022 -0.00075
Br43 0.00233 0.00020 -0.00003
Br44 0.00012 0.00103 0.00029
Sn1 0.00039 0.00086 -0.00056
Sn2 0.00100 -0.00225 0.00129
Sn3 -0.00040 0.00114 -0.00155
Sn4 0.00046 -0.00066 0.00089
Gd1 -0.00037 0.00092 0.00064
Gd2 0.00266 0.00055 -0.00159
Gd3 -0.00011 -0.00063 0.00068
Gd4 0.00044 -0.00103 -0.00057
Ho1 0.03766 0.01881 0.01095
Ho2 0.01506 -0.02282 0.00977
Ho3 -0.00096 -0.00164 0.00141
Ho4 0.00072 0.00036 -0.00145

Br19 moved by -0.01500 -0.00004 0.00003; energy -225851.664272
Sc1 -0.00023 -0.00104 -0.00043
Sc2 0.00027 0.00112 0.00050
Sc3 0.00006 0.00175 -0.00087
Sc4 -0.00075 0.00023 0.00010
Br1 0.00055 -0.00058 -0.00104
Br2 0.00021 0.00010 0.00040
Br3 -0.00880 -0.00119 0.00501
Br4 -0.00626 -0.00247 -0.00037
Br5 -0.00009 -0.00092 -0.00035
Br6 -0.00218 -0.00007 0.00012
Br7 -0.00081 -0.00010 -0.00075
Br8 0.00157 -0.00232 0.00048
Br9 0.00045 -0.00068 -0.00136
Br10 0.00080 -0.00123 -0.00019
Br11 0.00162 -0.00054 -0.00067
Br12 0.00062 0.00010 -0.00083
Br13 0.00040 -0.00023 0.00010
Br14 -0.00181 0.00251 0.00225
Br15 -0.01036 0.00249 -0.00293
Br16 -0.00064 0.00182 -0.00029
Br17 -0.00075 0.00097 -0.00009
Br18 -0.00019 0.00013 -0.00014
Br19 0.08195 -0.00392 0.02358
Br20 0.00052 -0.00053 0.00083
Br21 0.00207 -0.00057 0.00018
Br22 0.00076 -0.00078 -0.00237
Br23 0.00065 0.00019 -0.00043
Br24 0.00029 -0.00022 -0.00020
Br25 -0.00058 -0.00020 0.00091
Br26 -0.00109 0.00116 -0.00060
Br27 -0.00069 -0.00085 0.00019
Br28 -0.00198 0.00042 -0.00040
Br29 -0.00124 0.00020 0.00002
Br30 0.00101 -0.00145 0.00107
Br31 -0.00061 -0.00006 0.00098
Br32 0.00086 -0.00120 -0.00018
Br33 0.00061 -0.00187 0.00027
Br34 0.00132 -0.00001 -0.00166
Br35 0.00020 0.00035 -0.00039
Br36 -0.00049 0.00046 0.00118
Br37 -0.00035 -0.00011 -0.00015
Br38 -0.00081 0.00126 -0.00005
Br39 -0.00068 0.00134 0.00020
Br40 -0.00011 0.00031 -0.00025
Br41 0.00016 -0.00025 0.00016
Br42 0.00045 0.00014 -0.00106
Br43 0.00230 0.00011 -0.00003
Br44 0.00011 0.00088 0.00038
Sn1 -0.00130 0.00047 -0.00148
Sn2 0.00087 -0.00220 0.00165
Sn3 -0.00146 0.00331 -0.00138
Sn4 0.00044 -0.00067 0.00114
Gd1 -0.00055 0.00052 0.00095
Gd2 -0.00252 0.00027 -0.00003
Gd3 -0.00005 -0.00021 0.00105
Gd4 0.00048 -0.00041 -0.00103
Ho1 -0.03770 -0.01758 -0.01525
Ho2 -0.01667 0.02226 -0.00734
Ho3 -0.00089 -0.00109 0.00207
Ho4 0.00102 0.00069 -0.00118

Br19 moved by -0.00191 0.01488 0.00001; energy -225851.664314
Sc1 -0.00172 0.00173 0.00328
Sc2 0.00210 0.00208 -0.00341
Sc3 -0.00130 -0.00556 -0.00070
Sc4 -0.00173 -0.00782 0.00043
Br1 0.00040 -0.00081 -0.00039
Br2 0.00027 0.00005 0.00019
Br3 -0.00008 -0.00097 -0.00213
Br4 0.00118 0.00742 0.00119
Br5 -0.00016 -0.00102 -0.00037
Br6 -0.00246 -0.00044 -0.00027
Br7 -0.00070 0.00042 -0.00023
Br8 0.00251 0.00416 0.00035
Br9 -0.00076 0.00104 0.00730
Br10 0.00078 -0.00133 -0.00089
Br11 0.00180 0.00014 -0.00388
Br12 0.00065 -0.00031 -0.00141
Br13 0.00018 -0.00177 0.00028
Br14 -0.00490 0.00296 0.00642
Br15 -0.00439 -0.00515 -0.00147
Br16 -0.00069 0.00135 -0.00032
Br17 -0.00066 0.00065 0.00036
Br18 -0.00048 -0.00114 -0.00008
Br19 0.01554 -0.07467 0.01156
Br20 0.00231 0.00046 -0.00775
Br21 0.00193 -0.00096 0.00020
Br22 0.00100 0.00076 0.00174
Br23 0.00070 0.00039 -0.00057
Br24 0.00045 0.00018 0.00012
Br25 -0.00050 0.00065 0.00180
Br26 -0.00115 0.00964 -0.00156
Br27 -0.00062 -0.00071 0.00021
Br28 -0.00192 0.00099 -0.00014
Br29 -0.00105 0.00047 -0.00052
Br30 0.00280 0.00416 0.00065
Br31 -0.00029 0.00024 0.00016
Br32 0.00086 -0.00089 0.00056
Br33 0.00051 -0.00099 0.00045
Br34 0.00135 0.00033 -0.00130
Br35 0.00020 0.00124 -0.00052
Br36 -0.00035 0.00141 0.00003
Br37 0.00030 0.00318 -0.00031
Br38 -0.00078 0.00171 0.00002
Br39 -0.00057 0.00176 -0.00002
Br40 0.00002 0.00102 -0.00024
Br41 0.00062 0.00246 0.00007
Br42 -0.00002 0.00073 0.00007
Br43 0.00235 0.00043 0.00001
Br44 0.00029 0.00164 0.00027
Sn1 -0.00126 -0.00063 0.00043
Sn2 0.00093 -0.00175 0.00130
Sn3 -0.00141 0.00167 -0.00305
Sn4 0.00032 -0.00115 0.00117
Gd1 -0.00035 0.00159 0.00128
Gd2 0.00014 0.00582 -0.00054
Gd3 -0.00012 -0.00123 0.00065
Gd4 0.00018 -0.00289 -0.00094
Ho1 0.00734 0.01172 -0.00003
Ho2 -0.01936 0.03895 -0.01034
Ho3 -0.00081 -0.00310 0.00097
Ho4 0.00058 -0.00033 -0.00017

Br19 moved by 0.00191 -0.01488 -0.00001; energy -225851.664342
Sc1 0.00016 -0.00278 -0.00270
Sc2 -0.00101 0.00060 0.00270
Sc3 0.00282 0.00659 0.00013
Sc4 0.00067 0.00512 0.00027
Br1 0.00060 -0.00045 -0.00120
Br2 0.00039 0.00011 0.00069
Br3 -0.00252 0.00093 0.00510
Br4 -0.00177 -0.00717 -0.00105
Br5 -0.00006 -0.00089 -0.00031
Br6 -0.00218 0.00014 0.00033
Br7 -0.00083 -0.00051 -0.00107
Br8 -0.00019 -0.00474 -0.00014
Br9 -0.00005 -0.00140 -0.00551
Br10 0.00059 -0.00129 0.00045
Br11 -0.00013 -0.00276 0.00394
Br12 0.00061 0.00041 -0.00026
Br13 0.00055 0.00077 0.00023
Br14 0.00351 -0.00333 -0.00566
Br15 0.00389 0.00419 0.00217
Br16 -0.00062 0.00214 -0.00023
Br17 -0.00093 0.00137 -0.00034
Br18 0.00002 0.00090 -0.00012
Br19 -0.01354 0.07100 -0.01005
Br20 -0.00111 -0.00046 0.00583
Br21 0.00200 -0.00028 0.00044
Br22 0.00038 0.00075 -0.00216
Br23 0.00061 0.00003 -0.00009
Br24 0.00024 -0.00047 -0.00029
Br25 -0.00076 -0.00075 -0.00012
Br26 0.00047 -0.00965 0.00067
Br27 -0.00076 -0.00084 0.00020
Br28 -0.00201 0.00024 -0.00050
Br29 -0.00124 0.00018 0.00031
Br30 -0.00132 -0.00413 0.00065
Br31 -0.00090 -0.00024 0.00169
Br32 0.00073 -0.00115 -0.00058
Br33 0.00080 -0.00251 0.00009
Br34 0.00131 -0.00025 -0.00170
Br35 0.00029 -0.00034 -0.00018
Br36 -0.00066 -0.00013 0.00156
Br37 -0.00103 -0.00217 -0.00020
Br38 -0.00089 0.00092 -0.00004
Br39 -0.00080 0.00085 0.00044
Br40 -0.00016 -0.00020 -0.00017
Br41 -0.00016 -0.00222 0.00013
Br42 0.00082 -0.00036 -0.00187
Br43 0.00228 -0.00012 -0.00008
Br44 -0.00006 0.00029 0.00040
Sn1 0.00035 0.00192 -0.00244
Sn2 0.00093 -0.00269 0.00165
Sn3 -0.00046 0.00280 0.00010
Sn4 0.00058 -0.00018 0.00086
Gd1 -0.00056 -0.00014 0.00032
Gd2 -0.00002 -0.00494 -0.00108
Gd3 -0.00004 0.00038 0.00108
Gd4 0.00073 0.00143 -0.00066
Ho1 -0.00592 -0.00911 -0.00360
Ho2 0.01623 -0.03715 0.01191
Ho3 -0.00104 0.00035 0.00250
Ho4 0.00115 0.00138 -0.00244

Br19 moved by -0.00203 -0.00111 0.01482; energy -225851.664683
Sc1 0.00030 -0.00105 -0.00262
Sc2 0.00131 0.00078 -0.00235
Sc3 0.00129 0.00143 0.00079
Sc4 -0.00030 -0.00100 0.00141
Br1 0.00041 -0.00065 -0.00001
Br2 0.00026 -0.00017 0.00061
Br3 -0.00579 -0.00238 0.00307
Br4 -0.00032 0.00138 0.00077
Br5 -0.00017 -0.00096 -0.00015
Br6 -0.00246 -0.00043 0.00047
Br7 -0.00064 0.00032 -0.00026
Br8 0.00066 -0.00088 -0.00038
Br9 0.00076 0.00221 0.00512
Br10 0.00054 -0.00141 0.00048
Br11 0.00024 -0.00545 0.00508
Br12 0.00056 0.00015 0.00014
Br13 0.00029 -0.00030 0.00036
Br14 -0.00313 0.00415 0.00036
Br15 0.00209 -0.00130 0.00078
Br16 -0.00073 0.00173 -0.00007
Br17 -0.00075 0.00138 0.00054
Br18 -0.00016 0.00001 0.00020
Br19 -0.01209 0.01220 -0.02818
Br20 -0.00010 -0.00274 0.00489
Br21 0.00196 -0.00061 0.00106
Br22 0.00209 0.00363 0.00328
Br23 0.00062 0.00013 0.00020
Br24 0.00033 0.00012 0.00000
Br25 -0.00060 -0.00016 0.00020
Br26 -0.00019 -0.00260 0.00022
Br27 -0.00072 -0.00066 0.00034
Br28 -0.00199 0.00080 -0.00012
Br29 -0.00124 -0.00015 0.00042
Br30 0.00028 -0.00027 0.00021
Br31 -0.00055 -0.00012 0.00076
Br32 0.00071 -0.00083 0.00042
Br33 0.00068 -0.00152 0.00021
Br34 0.00134 0.00008 -0.00110
Br35 0.00025 0.00032 -0.00025
Br36 -0.00045 0.00054 0.00037
Br37 -0.00050 0.00022 -0.00041
Br38 -0.00093 0.00128 0.00013
Br39 -0.00076 0.00108 0.00060
Br40 -0.00004 0.00032 -0.00008
Br41 0.00012 -0.00011 -0.00009
Br42 0.00052 0.00017 -0.00124
Br43 0.00231 0.00016 0.00015
Br44 0.00012 0.00057 0.00026
Sn1 0.00046 0.00237 -0.00162
Sn2 0.00098 -0.00234 0.00039
Sn3 -0.00084 0.00068 -0.00164
Sn4 0.00054 -0.00054 0.00022
Gd1 -0.00050 0.00077 -0.00068
Gd2 0.00189 -0.00077 -0.00736
Gd3 -0.00013 -0.00050 0.00017
Gd4 0.00065 -0.00059 -0.00054
Ho1 0.00644 0.00331 0.00522
Ho2 0.00501 -0.01133 0.00971
Ho3 -0.00097 -0.00165 0.00145
Ho4 0.00107 0.00119 -0.00189

Br19 moved by 0.00203 0.00111 -0.01482; energy -225851.664678
Sc1 -0.00185 -0.00001 0.00318
Sc2 -0.00023 0.00190 0.00163
Sc3 0.00027 -0.00036 -0.00134
Sc4 -0.00077 -0.00170 -0.00070
Br1 0.00060 -0.00062 -0.00157
Br2 0.00041 0.00033 0.00028
Br3 0.00305 0.00226 -0.00008
Br4 -0.00032 -0.00104 -0.00060
Br5 -0.00006 -0.00095 -0.00051
Br6 -0.00218 0.00011 -0.00040
Br7 -0.00089 -0.00042 -0.00104
Br8 0.00162 0.00022 0.00058
Br9 -0.00160 -0.00263 -0.00340
Br10 0.00083 -0.00121 -0.00090
Br11 0.00143 0.00267 -0.00489
Br12 0.00070 -0.00005 -0.00180
Br13 0.00044 -0.00070 0.00016
Br14 0.00180 -0.00451 0.00027
Br15 -0.00256 0.00040 -0.00007
Br16 -0.00058 0.00176 -0.00047
Br17 -0.00084 0.00066 -0.00052
Br18 -0.00029 -0.00025 -0.00039
Br19 0.01210 -0.01314 0.02822
Br20 0.00129 0.00283 -0.00688
Br21 0.00197 -0.00062 -0.00040
Br22 -0.00066 -0.00200 -0.00359
Br23 0.00068 0.00029 -0.00085
Br24 0.00036 -0.00042 -0.00017
Br25 -0.00066 0.00005 0.00146
Br26 -0.00047 0.00240 -0.00111
Br27 -0.00066 -0.00088 0.00007
Br28 -0.00194 0.00044 -0.00052
Br29 -0.00104 0.00080 -0.00063
Br30 0.00125 0.00037 0.00108
Br31 -0.00064 0.00012 0.00111
Br32 0.00088 -0.00120 -0.00044
Br33 0.00063 -0.00197 0.00033
Br34 0.00132 0.00001 -0.00189
Br35 0.00024 0.00058 -0.00044
Br36 -0.00056 0.00073 0.00121
Br37 -0.00023 0.00078 -0.00010
Br38 -0.00074 0.00135 -0.00014
Br39 -0.00061 0.00153 -0.00017
Br40 -0.00010 0.00050 -0.00032
Br41 0.00034 0.00035 0.00029
Br42 0.00027 0.00020 -0.00055
Br43 0.00233 0.00014 -0.00022
Br44 0.00010 0.00134 0.00041
Sn1 -0.00134 -0.00102 -0.00040
Sn2 0.00089 -0.00211 0.00254
Sn3 -0.00102 0.00374 -0.00129
Sn4 0.00036 -0.00078 0.00180
Gd1 -0.00041 0.00068 0.00225
Gd2 -0.00169 0.00160 0.00553
Gd3 -0.00003 -0.00035 0.00155
Gd4 0.00027 -0.00086 -0.00104
Ho1 -0.00446 -0.00052 -0.00848
Ho2 -0.00678 0.01039 -0.00688
Ho3 -0.00088 -0.00109 0.00201
Ho4 0.00066 -0.00014 -0.00074

Br20 moved by 0.01500 0.00004 -0.00003; energy -225851.664637
Sc1 0.00401 -0.00278 -0.01103
Sc2 0.00240 0.00341 -0.00100
Sc3 0.00231 0.00260 -0.00090
Sc4 -0.00046 -0.00114 -0.00017
Br1 0.00031 -0.00088 -0.00125
Br2 0.00996 0.00392 -0.00254
Br3 -0.00137 0.00032 0.00103
Br4 -0.00018 0.00045 0.00023
Br5 -0.00004 -0.00129 -0.00051
Br6 -0.00225 -0.00004 -0.00063
Br7 -0.00087 -0.00048 -0.00055
Br8 0.00032 -0.00116 0.00063
Br9 -0.00098 0.00047 0.00267
Br10 0.00067 -0.00144 -0.00086
Br11 0.00092 -0.00104 -0.00025
Br12 0.00194 -0.00077 -0.00533
Br13 0.00195 -0.00651 -0.00219
Br14 0.00119 0.00037 -0.00469
Br15 0.00732 0.00258 -0.00151
Br16 -0.00049 0.00189 -0.00060
Br17 -0.00097 0.00098 -0.00128
Br18 -0.00108 -0.00024 0.00151
Br19 0.00014 0.00135 -0.00040
Br20 -0.03344 0.00523 0.04034
Br21 0.00189 -0.00047 -0.00067
Br22 0.00078 0.00071 -0.00052
Br23 0.00058 0.00057 -0.00088
Br24 0.00025 -0.00062 0.00009
Br25 -0.00078 -0.00028 0.00031
Br26 0.00015 -0.00395 -0.00201
Br27 -0.00066 -0.00053 0.00004
Br28 -0.00194 0.00048 -0.00081
Br29 -0.00138 0.00227 -0.00093
Br30 0.00080 0.00037 0.00069
Br31 -0.00105 0.00113 0.00267
Br32 0.00083 -0.00094 -0.00088
Br33 0.00072 -0.00197 0.00010
Br34 0.00131 0.00005 -0.00158
Br35 0.00044 0.00074 -0.00014
Br36 -0.00051 0.00057 0.00065
Br37 -0.00042 0.00010 -0.00011
Br38 -0.00083 0.00126 -0.00011
Br39 -0.00066 0.00125 -0.00032
Br40 -0.00006 0.00072 -0.00013
Br41 0.00015 -0.00029 0.00017
Br42 0.00008 0.00026 -0.00011
Br43 0.00236 0.00006 -0.00045
Br44 0.00010 0.00089 0.00024
Sn1 -0.00053 0.00039 -0.00014
Sn2 0.00102 -0.00310 0.00327
Sn3 -0.00065 0.00272 -0.00001
Sn4 0.00049 -0.00017 0.00178
Gd1 0.00030 0.00141 0.00268
Gd2 0.00038 -0.00068 0.00141
Gd3 -0.00012 -0.00065 0.00176
Gd4 0.00054 -0.00028 0.00004
Ho1 0.00102 -0.00131 -0.00263
Ho2 0.00382 -0.00316 -0.01281
Ho3 -0.00080 -0.00108 0.00107
Ho4 0.00105 -0.00224 -0.00246

Br20 moved by -0.01500 -0.00004 0.00003; energy -225851.664619
Sc1 -0.00559 0.00166 0.01120
Sc2 -0.00130 -0.00073 0.00030
Sc3 -0.00077 -0.00152 0.00034
Sc4 -0.00063 -0.00154 0.00087
Br1 0.00069 -0.00039 -0.00034
Br2 -0.00919 -0.00365 0.00324
Br3 -0.00129 -0.00040 0.00197
Br4 -0.00051 -0.00015 -0.00006
Br5 -0.00018 -0.00062 -0.00016
Br6 -0.00238 -0.00027 0.00069
Br7 -0.00066 0.00039 -0.00076
Br8 0.00197 0.00050 -0.00044
Br9 0.00019 -0.00084 -0.00088
Br10 0.00070 -0.00117 0.00043
Br11 0.00075 -0.00159 0.00026
Br12 -0.00067 0.00087 0.00366
Br13 -0.00121 0.00544 0.00266
Br14 -0.00251 -0.00079 0.00535
Br15 -0.00786 -0.00358 0.00235
Br16 -0.00082 0.00160 0.00005
Br17 -0.00062 0.00105 0.00130
Br18 0.00062 0.00001 -0.00169
Br19 0.00001 -0.00215 0.00077
Br20 0.03457 -0.00520 -0.04218
Br21 0.00204 -0.00076 0.00131
Br22 0.00060 0.00084 0.00011
Br23 0.00072 -0.00015 0.00022
Br24 0.00044 0.00032 -0.00026
Br25 -0.00047 0.00018 0.00136
Br26 -0.00082 0.00382 0.00115
Br27 -0.00072 -0.00101 0.00037
Br28 -0.00199 0.00076 0.00017
Br29 -0.00093 -0.00164 0.00076
Br30 0.00074 -0.00028 0.00061
Br31 -0.00014 -0.00113 -0.00081
Br32 0.00076 -0.00109 0.00086
Br33 0.00059 -0.00153 0.00044
Br34 0.00136 0.00004 -0.00142
Br35 0.00005 0.00016 -0.00056
Br36 -0.00050 0.00070 0.00094
Br37 -0.00031 0.00089 -0.00040
Br38 -0.00084 0.00137 0.00010
Br39 -0.00071 0.00137 0.00075
Br40 -0.00008 0.00010 -0.00027
Br41 0.00030 0.00052 0.00003
Br42 0.00072 0.00011 -0.00169
Br43 0.00228 0.00025 0.00039
Br44 0.00012 0.00103 0.00043
Sn1 -0.00037 0.00094 -0.00189
Sn2 0.00085 -0.00134 -0.00032
Sn3 -0.00122 0.00172 -0.00293
Sn4 0.00041 -0.00116 0.00024
Gd1 -0.00122 0.00004 -0.00109
Gd2 -0.00022 0.00152 -0.00313
Gd3 -0.00004 -0.00020 -0.00003
Gd4 0.00038 -0.00116 -0.00163
Ho1 0.00081 0.00406 -0.00083
Ho2 -0.00552 0.00217 0.01586
Ho3 -0.00105 -0.00166 0.00239
Ho4 0.00070 0.00327 -0.00017

Br20 moved by -0.00191 0.01488 0.00001; energy -225851.664725
Sc1 -0.00318 0.00268 0.00657
Sc2 -0.00051 -0.00080 -0.00053
Sc3 0.00011 -0.00147 -0.00087
Sc4 -0.00071 -0.00244 0.00065
Br1 0.00053 -0.00038 -0.00011
Br2 -0.00044 -0.00127 -0.00073
Br3 -0.00125 -0.00020 0.00136
Br4 -0.00036 0.00041 -0.00005
Br5 -0.00016 -0.00063 -0.00009
Br6 -0.00236 -0.00023 0.00036
Br7 -0.00064 0.00061 -0.00066
Br8 0.00156 0.00100 0.00184
Br9 0.00030 0.00100 0.00008
Br10 0.00071 -0.00121 0.00014
Br11 0.00087 -0.00137 -0.00001
Br12 0.00013 0.00067 0.00138
Br13 -0.00265 0.00529 0.00386
Br14 -0.00152 -0.00032 0.00301
Br15 -0.00096 -0.00133 -0.00074
Br16 -0.00076 0.00135 -0.00010
Br17 -0.00075 0.00090 0.00055
Br18 0.00068 0.00193 0.00323
Br19 0.00057 -0.00011 -0.00239
Br20 0.01009 -0.01996 -0.01857
Br21 0.00198 -0.00085 0.00078
Br22 0.00061 0.00056 -0.00009
Br23 0.00076 0.00020 -0.00043
Br24 0.00043 0.00054 -0.00018
Br25 -0.00055 0.00025 0.00152
Br26 -0.00142 0.00306 0.00180
Br27 -0.00063 -0.00088 0.00019
Br28 -0.00196 0.00072 -0.00006
Br29 -0.00045 0.00112 -0.00436
Br30 0.00083 0.00024 0.00058
Br31 0.00060 0.00287 0.00040
Br32 0.00079 -0.00105 0.00041
Br33 0.00058 -0.00156 0.00046
Br34 0.00137 0.00019 -0.00143
Br35 0.00024 0.00065 -0.00050
Br36 -0.00050 0.00082 0.00087
Br37 -0.00030 0.00114 -0.00030
Br38 -0.00081 0.00154 0.00005
Br39 -0.00067 0.00146 0.00056
Br40 -0.00001 0.00062 -0.00031
Br41 0.00034 0.00074 0.00014
Br42 0.00058 0.00032 -0.00131
Br43 0.00231 0.00034 0.00023
Br44 0.00013 0.00118 0.00041
Sn1 -0.00048 0.00048 -0.00141
Sn2 0.00091 -0.00135 0.00100
Sn3 -0.00101 0.00227 -0.00243
Sn4 0.00036 -0.00134 0.00045
Gd1 -0.00069 0.00079 -0.00067
Gd2 -0.00008 0.00144 -0.00154
Gd3 -0.00010 -0.00071 0.00055
Gd4 0.00032 -0.00133 -0.00146
Ho1 0.00048 0.00182 -0.00069
Ho2 -0.00261 0.00105 0.00671
Ho3 -0.00113 -0.00260 0.00214
Ho4 0.00046 0.00117 -0.00026

Br20 moved by 0.00191 -0.01488 -0.00001; energy -225851.664727
Sc1 0.00156 -0.00361 -0.00589
Sc2 0.00160 0.00347 -0.00018
Sc3 0.00143 0.00255 0.00030
Sc4 -0.00038 -0.00024 0.00005
Br1 0.00048 -0.00088 -0.00148
Br2 0.00108 0.00141 0.00162
Br3 -0.00141 0.00012 0.00164
Br4 -0.00033 -0.00010 0.00021
Br5 -0.00006 -0.00128 -0.00058
Br6 -0.00227 -0.00008 -0.00030
Br7 -0.00089 -0.00070 -0.00064
Br8 0.00073 -0.00165 -0.00161
Br9 -0.00112 -0.00143 0.00172
Br10 0.00065 -0.00141 -0.00057
Br11 0.00080 -0.00125 0.00003
Br12 0.00113 -0.00057 -0.00303
Br13 0.00349 -0.00642 -0.00345
Br14 0.00022 -0.00009 -0.00237
Br15 0.00050 0.00044 0.00144
Br16 -0.00055 0.00214 -0.00044
Br17 -0.00084 0.00113 -0.00053
Br18 -0.00115 -0.00217 -0.00346
Br19 -0.00043 -0.00072 0.00283
Br20 -0.00901 0.01995 0.01686
Br21 0.00195 -0.00039 -0.00013
Br22 0.00077 0.00098 -0.00032
Br23 0.00054 0.00022 -0.00023
Br24 0.00026 -0.00084 0.00001
Br25 -0.00071 -0.00036 0.00014
Br26 0.00071 -0.00317 -0.00262
Br27 -0.00075 -0.00067 0.00022
Br28 -0.00197 0.00052 -0.00059
Br29 -0.00184 -0.00046 0.00409
Br30 0.00070 -0.00015 0.00073
Br31 -0.00175 -0.00274 0.00147
Br32 0.00080 -0.00099 -0.00043
Br33 0.00073 -0.00193 0.00009
Br34 0.00129 -0.00011 -0.00157
Br35 0.00024 0.00024 -0.00019
Br36 -0.00051 0.00045 0.00072
Br37 -0.00043 -0.00014 -0.00021
Br38 -0.00086 0.00109 -0.00006
Br39 -0.00070 0.00116 -0.00014
Br40 -0.00013 0.00020 -0.00010
Br41 0.00012 -0.00050 0.00006
Br42 0.00022 0.00005 -0.00049
Br43 0.00233 -0.00003 -0.00030
Br44 0.00009 0.00074 0.00026
Sn1 -0.00042 0.00084 -0.00061
Sn2 0.00095 -0.00309 0.00194
Sn3 -0.00085 0.00218 -0.00052
Sn4 0.00054 0.00001 0.00157
Gd1 -0.00023 0.00065 0.00226
Gd2 0.00024 -0.00060 -0.00018
Gd3 -0.00006 -0.00013 0.00117
Gd4 0.00059 -0.00011 -0.00013
Ho1 0.00137 0.00091 -0.00277
Ho2 0.00097 -0.00220 -0.00428
Ho3 -0.00072 -0.00014 0.00132
Ho4 0.00128 -0.00010 -0.00237

Br20 moved by -0.00203 -0.00111 0.01482; energy -225851.664010
Sc1 -0.01060 0.00293 0.02469
Sc2 -0.00136 -0.00507 0.00279
Sc3 -0.00101 -0.00559 0.00208
Sc4 -0.00075 -0.00176 0.00174
Br1 0.00049 0.00032 0.00020
Br2 -0.00639 -0.00552 0.00276
Br3 -0.00151 -0.00086 0.00254
Br4 -0.00080 -0.00063 -0.00030
Br5 -0.00023 0.00018 0.00041
Br6 -0.00251 -0.00046 0.00185
Br7 -0.00049 0.00110 -0.00097
Br8 0.00305 0.00586 0.00375
Br9 0.00141 -0.00091 -0.00380
Br10 0.00070 -0.00091 0.00155
Br11 0.00050 -0.00215 0.00085
Br12 -0.00125 0.00196 0.00999
Br13 -0.00178 0.00747 0.00132
Br14 -0.00411 -0.00175 0.01292
Br15 -0.00521 -0.00595 0.00232
Br16 -0.00115 0.00127 0.00067
Br17 -0.00038 0.00108 0.00354
Br18 0.00247 0.00760 0.00570
Br19 -0.00166 -0.00773 0.00566
Br20 0.04548 -0.01161 -0.11158
Br21 0.00210 -0.00095 0.00297
Br22 0.00043 0.00097 0.00067
Br23 0.00060 -0.00060 0.00094
Br24 0.00041 0.00111 -0.00056
Br25 -0.00049 0.00066 0.00217
Br26 -0.00118 0.00632 0.00057
Br27 -0.00089 -0.00146 0.00075
Br28 -0.00206 0.00103 0.00105
Br29 -0.00319 -0.00896 0.00841
Br30 0.00069 -0.00085 0.00052
Br31 0.00109 -0.00070 -0.00360
Br32 0.00067 -0.00125 0.00243
Br33 0.00046 -0.00105 0.00088
Br34 0.00141 0.00002 -0.00131
Br35 -0.00032 -0.00024 -0.00094
Br36 -0.00047 0.00080 0.00119
Br37 -0.00035 0.00161 -0.00063
Br38 -0.00088 0.00147 0.00029
Br39 -0.00077 0.00149 0.00167
Br40 -0.00012 -0.00042 -0.00044
Br41 0.00043 0.00116 -0.00010
Br42 0.00126 0.00002 -0.00303
Br43 0.00220 0.00044 0.00114
Br44 0.00012 0.00118 0.00059
Sn1 -0.00011 0.00138 -0.00341
Sn2 0.00100 -0.00009 -0.00370
Sn3 -0.00144 0.00095 -0.00584
Sn4 0.00044 -0.00214 -0.00105
Gd1 -0.00179 -0.00100 -0.00487
Gd2 -0.00039 0.00309 -0.00714
Gd3 0.00015 0.00022 -0.00155
Gd4 0.00030 -0.00200 -0.00305
Ho1 0.00217 0.00822 0.00156
Ho2 -0.01536 0.00524 0.03649
Ho3 -0.00122 -0.00202 0.00353
Ho4 0.00223 0.00749 0.00273

Br20 moved by 0.00203 0.00111 -0.01482; energy -225851.664042
Sc1 0.01050 -0.00468 -0.02710
Sc2 0.00244 0.00775 -0.00355
Sc3 0.00255 0.00665 -0.00256
Sc4 -0.00033 -0.00092 -0.00102
Br1 0.00051 -0.00159 -0.00178
Br2 0.00719 0.00574 -0.00184
Br3 -0.00115 0.00077 0.00044
Br4 0.00012 0.00094 0.00046
Br5 0.00000 -0.00210 -0.00108
Br6 -0.00212 0.00014 -0.00179
Br7 -0.00104 -0.00119 -0.00032
Br8 -0.00072 -0.00644 -0.00349
Br9 -0.00221 0.00057 0.00561
Br10 0.00066 -0.00171 -0.00198
Br11 0.00117 -0.00049 -0.00083
Br12 0.00254 -0.00188 -0.01180
Br13 0.00252 -0.00851 -0.00076
Br14 0.00277 0.00130 -0.01211
Br15 0.00464 0.00502 -0.00166
Br16 -0.00016 0.00222 -0.00121
Br17 -0.00121 0.00096 -0.00351
Br18 -0.00300 -0.00795 -0.00599
Br19 0.00179 0.00679 -0.00515
Br20 -0.04414 0.01168 0.10943
Br21 0.00183 -0.00029 -0.00233
Br22 0.00095 0.00057 -0.00108
Br23 0.00070 0.00102 -0.00158
Br24 0.00028 -0.00141 0.00040
Br25 -0.00076 -0.00076 -0.00053
Br26 0.00049 -0.00645 -0.00148
Br27 -0.00049 -0.00007 -0.00034
Br28 -0.00187 0.00021 -0.00169
Br29 0.00093 0.00982 -0.00884
Br30 0.00084 0.00095 0.00077
Br31 -0.00229 0.00066 0.00544
Br32 0.00093 -0.00078 -0.00245
Br33 0.00086 -0.00243 -0.00034
Br34 0.00126 0.00006 -0.00167
Br35 0.00081 0.00113 0.00025
Br36 -0.00053 0.00047 0.00039
Br37 -0.00037 -0.00062 0.00012
Br38 -0.00080 0.00116 -0.00030
Br39 -0.00059 0.00113 -0.00124
Br40 -0.00002 0.00123 0.00005
Br41 0.00002 -0.00092 0.00029
Br42 -0.00046 0.00035 0.00123
Br43 0.00243 -0.00013 -0.00120
Br44 0.00011 0.00073 0.00007
Sn1 -0.00079 -0.00005 0.00139
Sn2 0.00086 -0.00437 0.00665
Sn3 -0.00043 0.00347 0.00289
Sn4 0.00046 0.00083 0.00307
Gd1 0.00090 0.00247 0.00647
Gd2 0.00055 -0.00221 0.00541
Gd3 -0.00032 -0.00108 0.00326
Gd4 0.00062 0.00055 0.00147
Ho1 -0.00032 -0.00551 -0.00495
Ho2 0.01202 -0.00568 -0.03047
Ho3 -0.00063 -0.00071 -0.00009
Ho4 -0.00050 -0.00642 -0.00544

Br21 moved by 0.01500 0.00004 -0.00003; energy -225851.664406
Sc1 -0.00035 -0.00055 -0.00019
Sc2 0.00040 0.00151 0.00041
Sc3 0.00080 0.00035 -0.00018
Sc4 -0.00051 -0.00135 0.00041
Br1 0.00031 0.00008 -0.00181
Br2 0.00037 0.00015 0.00043
Br3 -0.00129 0.00006 0.00160
Br4 -0.00035 0.00015 0.00008
Br5 0.00417 -0.00121 0.00106
Br6 0.01499 0.00449 0.00519
Br7 -0.00075 0.00003 -0.00071
Br8 0.00108 -0.00017 -0.00002
Br9 -0.00034 -0.00021 0.00071
Br10 0.00056 0.00027 0.00046
Br11 -0.00016 -0.00281 -0.00174
Br12 -0.00066 -0.00029 0.00048
Br13 0.00028 -0.00076 0.00028
Br14 -0.00060 -0.00068 0.00051
Br15 -0.00027 -0.00051 0.00035
Br16 0.00265 -0.00038 -0.00108
Br17 0.00122 -0.00411 0.00170
Br18 -0.00038 -0.00030 -0.00032
Br19 -0.00003 -0.00046 0.00018
Br20 0.00052 0.00000 -0.00081
Br21 -0.06546 -0.00489 0.00786
Br22 0.00131 0.00368 -0.00456
Br23 0.00057 -0.00002 -0.00047
Br24 0.00037 -0.00004 -0.00018
Br25 -0.00062 0.00004 0.00080
Br26 -0.00036 -0.00006 -0.00044
Br27 -0.00070 -0.00101 0.00028
Br28 -0.00201 0.00090 -0.00023
Br29 -0.00117 0.00043 -0.00012
Br30 0.00069 0.00000 0.00059
Br31 -0.00056 0.00001 0.00084
Br32 0.00047 -0.00018 0.00040
Br33 0.00069 -0.00166 0.00027
Br34 0.00135 0.00008 -0.00147
Br35 0.00024 0.00050 -0.00038
Br36 -0.00049 0.00065 0.00085
Br37 -0.00037 0.00055 -0.00028
Br38 -0.00090 0.00148 0.00002
Br39 -0.00082 0.00144 0.00041
Br40 -0.00006 0.00046 -0.00022
Br41 0.00024 0.00016 0.00009
Br42 0.00044 0.00018 -0.00101
Br43 0.00233 0.00030 0.00001
Br44 0.00006 0.00129 0.00040
Sn1 0.00092 0.00022 -0.00191
Sn2 0.00779 -0.00910 -0.00364
Sn3 -0.00017 0.00100 -0.00150
Sn4 0.00053 -0.00122 0.00096
Gd1 0.02224 0.01427 -0.01592
Gd2 0.01097 -0.00069 0.01166
Gd3 0.00022 -0.00083 0.00040
Gd4 0.00038 -0.00102 -0.00086
Ho1 0.00106 0.00142 -0.00169
Ho2 -0.00068 -0.00052 0.00138
Ho3 -0.00097 -0.00156 0.00184
Ho4 0.00081 0.00041 -0.00115

Br21 moved by -0.01500 -0.00004 0.00003; energy -225851.664342
Sc1 -0.00120 -0.00053 0.00074
Sc2 0.00068 0.00117 -0.00113
Sc3 0.00075 0.00072 -0.00038
Sc4 -0.00057 -0.00133 0.00029
Br1 0.00071 -0.00137 0.00024
Br2 0.00030 0.00002 0.00045
Br3 -0.00137 -0.00013 0.00141
Br4 -0.00033 0.00015 0.00009
Br5 -0.00435 -0.00074 -0.00172
Br6 -0.01989 -0.00502 -0.00538
Br7 -0.00078 -0.00013 -0.00059
Br8 0.00121 -0.00047 0.00022
Br9 -0.00046 -0.00016 0.00109
Br10 0.00082 -0.00287 -0.00089
Br11 0.00181 0.00022 0.00180
Br12 0.00192 0.00040 -0.00218
Br13 0.00045 -0.00023 0.00023
Br14 -0.00070 0.00025 0.00016
Br15 -0.00022 -0.00039 0.00035
Br16 -0.00394 0.00394 0.00063
Br17 -0.00283 0.00621 -0.00171
Br18 -0.00008 0.00006 0.00013
Br19 0.00017 -0.00036 0.00022
Br20 0.00066 0.00000 -0.00105
Br21 0.07036 0.00433 -0.00759
Br22 0.00005 -0.00210 0.00411
Br23 0.00072 0.00044 -0.00019
Br24 0.00032 -0.00026 0.00001
Br25 -0.00064 -0.00014 0.00086
Br26 -0.00031 -0.00010 -0.00044
Br27 -0.00067 -0.00061 0.00013
Br28 -0.00192 0.00033 -0.00042
Br29 -0.00112 0.00023 -0.00009
Br30 0.00084 0.00009 0.00071
Br31 -0.00063 -0.00001 0.00102
Br32 0.00112 -0.00183 -0.00042
Br33 0.00062 -0.00183 0.00028
Br34 0.00131 0.00000 -0.00153
Br35 0.00024 0.00039 -0.00032
Br36 -0.00051 0.00062 0.00074
Br37 -0.00036 0.00044 -0.00023
Br38 -0.00078 0.00114 -0.00004
Br39 -0.00055 0.00117 0.00002
Br40 -0.00008 0.00036 -0.00018
Br41 0.00021 0.00008 0.00010
Br42 0.00036 0.00018 -0.00079
Br43 0.00230 0.00000 -0.00007
Br44 0.00016 0.00062 0.00027
Sn1 -0.00183 0.00112 -0.00010
Sn2 -0.00590 0.00479 0.00667
Sn3 -0.00168 0.00344 -0.00145
Sn4 0.00037 -0.00008 0.00107
Gd1 -0.02394 -0.01358 0.01838
Gd2 -0.01081 0.00156 -0.01376
Gd3 -0.00035 0.00000 0.00132
Gd4 0.00054 -0.00042 -0.00073
Ho1 0.00079 0.00132 -0.00179
Ho2 -0.00105 -0.00053 0.00124
Ho3 -0.00088 -0.00117 0.00163
Ho4 0.00092 0.00064 -0.00146

Br21 moved by -0.00191 0.01488 0.00001; energy -225851.664514
Sc1 -0.00135 0.00142 0.00144
Sc2 0.00017 0.00117 0.00103
Sc3 0.00079 0.00012 -0.00031
Sc4 -0.00060 -0.00189 -0.00017
Br1 0.00047 0.00006 -0.00219
Br2 0.00022 -0.00058 0.00041
Br3 -0.00179 -0.00074 0.00130
Br4 -0.00035 0.00018 0.00008
Br5 0.00023 0.00337 -0.00094
Br6 0.00022 -0.00100 0.00336
Br7 -0.00074 0.00047 -0.00081
Br8 0.00108 -0.00029 -0.00001
Br9 -0.00028 -0.00021 0.00061
Br10 0.00430 0.00617 0.00067
Br11 0.00146 0.00093 0.00559
Br12 0.00077 -0.00132 -0.00384
Br13 0.00032 -0.00072 0.00011
Br14 -0.00051 -0.00042 0.00002
Br15 -0.00030 -0.00071 0.00032
Br16 -0.00137 -0.00279 0.00028
Br17 -0.00628 0.00857 -0.00386
Br18 -0.00028 -0.00038 -0.00040
Br19 0.00004 -0.00075 0.00018
Br20 0.00074 -0.00021 -0.00127
Br21 0.00652 -0.04819 0.00358
Br22 0.00192 0.00160 -0.00371
Br23 0.00139 0.00113 0.00120
Br24 0.00044 0.00036 -0.00019
Br25 -0.00060 0.00017 0.00069
Br26 -0.00034 -0.00012 -0.00045
Br27 -0.00230 0.00914 0.00032
Br28 -0.00168 0.00118 -0.00090
Br29 -0.00092 -0.00052 0.00057
Br30 0.00097 0.00016 0.00087
Br31 -0.00074 0.00008 0.00135
Br32 0.00051 -0.00061 -0.00016
Br33 0.00073 -0.00083 0.00020
Br34 0.00129 0.00094 -0.00118
Br35 0.00033 0.00085 -0.00018
Br36 -0.00048 0.00096 0.00110
Br37 -0.00029 0.00079 -0.00023
Br38 0.00002 0.00328 -0.00013
Br39 -0.00053 0.00203 0.00050
Br40 0.00012 0.00080 0.00004
Br41 0.00028 0.00040 0.00012
Br42 0.00030 0.00033 -0.00060
Br43 0.00248 0.00148 -0.00026
Br44 0.00031 0.00188 0.00050
Sn1 -0.00143 -0.00063 -0.00321
Sn2 -0.00054 0.00597 0.00777
Sn3 -0.00176 0.00133 -0.00006
Sn4 -0.00110 -0.00503 0.00147
Gd1 0.00242 0.00865 -0.00394
Gd2 -0.00173 0.00903 -0.00560
Gd3 -0.00251 -0.00394 0.00154
Gd4 0.00015 -0.00275 -0.00073
Ho1 0.00083 0.00178 -0.00177
Ho2 -0.00094 -0.00002 0.00187
Ho3 -0.00104 -0.00273 0.00128
Ho4 0.00099 0.00060 -0.00323

Br21 moved by 0.00191 -0.01488 -0.00001; energy -225851.664544
Sc1 -0.00020 -0.00247 -0.00088
Sc2 0.00091 0.00151 -0.00173
Sc3 0.00076 0.00095 -0.00026
Sc4 -0.00048 -0.00079 0.00086
Br1 0.00053 -0.00132 0.00060
Br2 0.00045 0.00074 0.00048
Br3 -0.00086 0.00067 0.00171
Br4 -0.00034 0.00013 0.00009
Br5 -0.00038 -0.00534 0.00031
Br6 -0.00476 0.00077 -0.00328
Br7 -0.00079 -0.00056 -0.00049
Br8 0.00121 -0.00037 0.00022
Br9 -0.00052 -0.00015 0.00120
Br10 -0.00304 -0.00901 -0.00110
Br11 0.00022 -0.00357 -0.00566
Br12 0.00048 0.00142 0.00213
Br13 0.00040 -0.00027 0.00040
Br14 -0.00079 -0.00002 0.00066
Br15 -0.00019 -0.00018 0.00038
Br16 0.00004 0.00624 -0.00083
Br17 0.00449 -0.00632 0.00375
Br18 -0.00017 0.00014 0.00020
Br19 0.00010 -0.00007 0.00023
Br20 0.00044 0.00021 -0.00058
Br21 -0.00192 0.04623 -0.00334
Br22 -0.00054 -0.00009 0.00326
Br23 -0.00008 -0.00070 -0.00184
Br24 0.00025 -0.00065 0.00003
Br25 -0.00065 -0.00027 0.00097
Br26 -0.00033 -0.00005 -0.00043
Br27 0.00090 -0.01055 0.00008
Br28 -0.00225 0.00005 0.00024
Br29 -0.00137 0.00116 -0.00076
Br30 0.00057 -0.00006 0.00044
Br31 -0.00046 -0.00008 0.00052
Br32 0.00108 -0.00139 0.00014
Br33 0.00057 -0.00266 0.00034
Br34 0.00137 -0.00085 -0.00181
Br35 0.00016 0.00005 -0.00051
Br36 -0.00052 0.00031 0.00049
Br37 -0.00044 0.00021 -0.00028
Br38 -0.00169 -0.00065 0.00011
Br39 -0.00084 0.00059 -0.00008
Br40 -0.00026 0.00002 -0.00044
Br41 0.00018 -0.00016 0.00008
Br42 0.00049 0.00004 -0.00119
Br43 0.00215 -0.00116 0.00018
Br44 -0.00009 0.00005 0.00017
Sn1 0.00053 0.00190 0.00120
Sn2 0.00214 -0.00979 -0.00431
Sn3 -0.00011 0.00314 -0.00287
Sn4 0.00202 0.00369 0.00055
Gd1 -0.00352 -0.00722 0.00572
Gd2 0.00186 -0.00818 0.00378
Gd3 0.00232 0.00309 0.00021
Gd4 0.00076 0.00129 -0.00085
Ho1 0.00102 0.00095 -0.00171
Ho2 -0.00079 -0.00103 0.00074
Ho3 -0.00080 -0.00002 0.00217
Ho4 0.00075 0.00045 0.00058

Br21 moved by -0.00203 -0.00111 0.01482; energy -225851.664352
Sc1 0.00069 -0.00121 -0.00355
Sc2 0.00121 0.00203 -0.00254
Sc3 0.00096 0.00100 -0.00157
Sc4 -0.00059 -0.00186 -0.00083
Br1 0.00056 -0.00159 0.00051
Br2 0.00062 0.00063 0.00088
Br3 -0.00011 0.00198 0.00374
Br4 -0.00019 0.00045 0.00041
Br5 -0.00306 -0.00572 -0.00073
Br6 0.00028 0.00327 -0.00198
Br7 -0.00080 -0.00028 -0.00041
Br8 0.00122 -0.00084 0.00059
Br9 -0.00109 -0.00003 0.00267
Br10 0.00050 -0.00267 -0.00321
Br11 0.00134 0.00605 0.00691
Br12 -0.00150 0.00189 0.01383
Br13 0.00036 -0.00103 0.00075
Br14 -0.00075 -0.00263 0.00287
Br15 -0.00011 -0.00053 0.00083
Br16 -0.00053 0.00327 0.00044
Br17 0.00208 -0.00467 -0.00196
Br18 -0.00030 -0.00043 0.00030
Br19 0.00023 -0.00048 0.00095
Br20 -0.00038 0.00034 0.00162
Br21 0.01972 0.00810 -0.06851
Br22 -0.00290 -0.00562 0.00658
Br23 0.00090 0.00072 -0.00008
Br24 0.00036 -0.00044 0.00021
Br25 -0.00071 -0.00020 0.00107
Br26 -0.00032 -0.00042 -0.00006
Br27 -0.00164 0.00506 0.00008
Br28 -0.00189 -0.00002 -0.00143
Br29 -0.00106 0.00076 0.00046
Br30 0.00105 0.00046 0.00108
Br31 -0.00107 0.00019 0.00223
Br32 0.00127 -0.00171 -0.00191
Br33 0.00055 -0.00251 0.00010
Br34 0.00119 0.00013 -0.00125
Br35 0.00037 0.00058 -0.00010
Br36 -0.00058 0.00081 0.00089
Br37 -0.00026 0.00049 -0.00004
Br38 -0.00065 0.00141 -0.00024
Br39 -0.00047 0.00153 -0.00123
Br40 -0.00001 0.00056 0.00001
Br41 0.00023 0.00014 0.00028
Br42 -0.00003 0.00033 0.00023
Br43 0.00235 -0.00018 -0.00116
Br44 0.00007 0.00155 0.00016
Sn1 -0.00183 -0.00322 0.00140
Sn2 -0.00196 -0.00092 0.01283
Sn3 -0.00068 0.00630 0.00010
Sn4 0.00008 0.00144 0.00299
Gd1 -0.01517 -0.00912 0.02304
Gd2 0.00244 -0.00089 0.00816
Gd3 -0.00157 -0.00075 0.00289
Gd4 0.00029 -0.00036 0.00037
Ho1 0.00132 0.00069 -0.00501
Ho2 -0.00013 -0.00017 -0.00232
Ho3 -0.00074 -0.00128 0.00053
Ho4 0.00082 -0.00039 -0.00291

Br21 moved by 0.00203 0.00111 -0.01482; energy -225851.664349
Sc1 -0.00222 0.00012 0.00412
Sc2 -0.00012 0.00065 0.00185
Sc3 0.00059 0.00006 0.00101
Sc4 -0.00049 -0.00081 0.00153
Br1 0.00045 0.00032 -0.00210
Br2 0.00006 -0.00045 -0.00001
Br3 -0.00257 -0.00210 -0.00077
Br4 -0.00050 -0.00016 -0.00025
Br5 0.00279 0.00376 0.00005
Br6 -0.00482 -0.00356 0.00211
Br7 -0.00073 0.00018 -0.00090
Br8 0.00107 0.00020 -0.00038
Br9 0.00030 -0.00033 -0.00088
Br10 0.00089 0.00011 0.00279
Br11 0.00033 -0.00887 -0.00709
Br12 0.00270 -0.00178 -0.01492
Br13 0.00036 0.00003 -0.00024
Br14 -0.00055 0.00225 -0.00224
Br15 -0.00038 -0.00037 -0.00014
Br16 -0.00079 0.00026 -0.00097
Br17 -0.00366 0.00668 0.00205
Br18 -0.00015 0.00020 -0.00051
Br19 -0.00009 -0.00034 -0.00055
Br20 0.00157 -0.00034 -0.00348
Br21 -0.01423 -0.00916 0.06944
Br22 0.00439 0.00735 -0.00722
Br23 0.00039 -0.00031 -0.00060
Br24 0.00033 0.00014 -0.00038
Br25 -0.00055 0.00010 0.00060
Br26 -0.00035 0.00026 -0.00082
Br27 0.00027 -0.00665 0.00033
Br28 -0.00204 0.00126 0.00079
Br29 -0.00124 -0.00010 -0.00068
Br30 0.00048 -0.00038 0.00022
Br31 -0.00012 -0.00019 -0.00037
Br32 0.00032 -0.00033 0.00191
Br33 0.00076 -0.00098 0.00045
Br34 0.00148 -0.00005 -0.00175
Br35 0.00012 0.00032 -0.00060
Br36 -0.00043 0.00045 0.00070
Br37 -0.00047 0.00051 -0.00047
Br38 -0.00103 0.00121 0.00023
Br39 -0.00090 0.00108 0.00166
Br40 -0.00013 0.00026 -0.00041
Br41 0.00022 0.00010 -0.00009
Br42 0.00083 0.00004 -0.00204
Br43 0.00228 0.00048 0.00110
Br44 0.00015 0.00036 0.00051
Sn1 0.00095 0.00456 -0.00347
Sn2 0.00367 -0.00319 -0.00981
Sn3 -0.00118 -0.00188 -0.00309
Sn4 0.00081 -0.00276 -0.00097
Gd1 0.01329 0.00987 -0.02083
Gd2 -0.00287 0.00195 -0.01109
Gd3 0.00142 -0.00007 -0.00118
Gd4 0.00063 -0.00108 -0.00197
Ho1 0.00053 0.00205 0.00157
Ho2 -0.00161 -0.00089 0.00496
Ho3 -0.00111 -0.00144 0.00295
Ho4 0.00090 0.00143 0.00032

Br22 moved by 0.01500 0.00004 -0.00003; energy -225851.664292
Sc1 -0.00084 -0.00035 0.00058
Sc2 0.00051 0.00138 -0.00012
Sc3 0.00135 -0.00063 -0.00051
Sc4 -0.00045 -0.00152 0.00016
Br1 0.00051 -0.00060 -0.00097
Br2 0.00031 0.00002 0.00041
Br3 0.00159 -0.00112 0.00214
Br4 -0.00040 0.00016 0.00014
Br5 -0.00008 -0.00063 -0.00060
Br6 0.00181 0.00092 -0.00238
Br7 -0.00079 -0.00001 -0.00070
Br8 0.00065 0.00049 -0.00044
Br9 -0.00033 -0.00022 0.00077
Br10 0.00081 -0.00137 -0.00020
Br11 0.00018 0.00114 0.00031
Br12 0.00067 -0.00010 -0.00107
Br13 0.00035 -0.00054 0.00023
Br14 0.00759 -0.00240 0.00220
Br15 -0.00035 -0.00053 0.00044
Br16 -0.00080 0.00141 -0.00042
Br17 0.00340 -0.00086 0.00062
Br18 -0.00025 -0.00016 -0.00015
Br19 0.00000 -0.00011 0.00161
Br20 0.00069 -0.00007 -0.00119
Br21 0.00261 0.00072 -0.00321
Br22 -0.07914 0.00160 0.00759
Br23 0.00060 0.00024 -0.00017
Br24 0.00035 -0.00012 -0.00010
Br25 -0.00080 -0.00036 0.00152
Br26 -0.00050 -0.00007 -0.00040
Br27 -0.00073 -0.00088 0.00013
Br28 -0.00198 -0.00102 -0.00142
Br29 -0.00116 0.00027 -0.00013
Br30 0.00082 -0.00008 0.00066
Br31 -0.00056 0.00006 0.00074
Br32 0.00002 0.00040 0.00104
Br33 -0.00139 -0.00056 0.00066
Br34 0.00135 0.00012 -0.00152
Br35 0.00025 0.00052 -0.00036
Br36 -0.00055 0.00069 0.00097
Br37 -0.00039 0.00068 -0.00023
Br38 -0.00091 0.00151 -0.00016
Br39 -0.00075 0.00139 0.00020
Br40 -0.00007 0.00048 -0.00023
Br41 0.00022 0.00030 0.00012
Br42 0.00039 0.00021 -0.00089
Br43 0.00227 0.00036 -0.00006
Br44 0.00011 0.00127 0.00037
Sn1 -0.00067 -0.00015 -0.00118
Sn2 0.00155 -0.00122 0.00123
Sn3 0.01540 -0.01704 -0.00454
Sn4 0.00052 -0.00106 0.00116
Gd1 -0.00048 0.00061 0.00149
Gd2 0.04418 0.01922 -0.00436
Gd3 0.00049 -0.00154 0.00111
Gd4 0.00120 -0.00122 -0.00126
Ho1 0.00120 0.00162 -0.00174
Ho2 0.00045 -0.00024 0.00155
Ho3 -0.00093 -0.00152 0.00180
Ho4 0.00087 0.00051 -0.00124

Br22 moved by -0.01500 -0.00004 0.00003; energy -225851.664257
Sc1 -0.00071 -0.00072 -0.00003
Sc2 0.00057 0.00131 -0.00058
Sc3 0.00021 0.00170 -0.00008
Sc4 -0.00062 -0.00114 0.00054
Br1 0.00050 -0.00067 -0.00062
Br2 0.00035 0.00015 0.00047
Br3 -0.00421 0.00094 0.00075
Br4 -0.00029 0.00013 0.00003
Br5 -0.00015 -0.00129 -0.00006
Br6 -0.00645 -0.00134 0.00256
Br7 -0.00075 -0.00009 -0.00060
Br8 0.00165 -0.00115 0.00067
Br9 -0.00046 -0.00015 0.00102
Br10 0.00056 -0.00126 -0.00022
Br11 0.00152 -0.00378 -0.00030
Br12 0.00058 0.00020 -0.00059
Br13 0.00037 -0.00045 0.00028
Br14 -0.00892 0.00210 -0.00176
Br15 -0.00013 -0.00037 0.00025
Br16 -0.00051 0.00209 -0.00013
Br17 -0.00495 0.00300 -0.00047
Br18 -0.00021 -0.00007 -0.00004
Br19 0.00016 -0.00070 -0.00120
Br20 0.00050 0.00007 -0.00068
Br21 0.00135 -0.00195 0.00386
Br22 0.08330 0.00100 -0.00838
Br23 0.00070 0.00019 -0.00050
Br24 0.00034 -0.00019 -0.00006
Br25 -0.00046 0.00023 0.00018
Br26 -0.00016 -0.00008 -0.00048
Br27 -0.00064 -0.00065 0.00028
Br28 -0.00195 0.00215 0.00071
Br29 -0.00113 0.00039 -0.00008
Br30 0.00072 0.00016 0.00064
Br31 -0.00063 -0.00006 0.00113
Br32 0.00158 -0.00246 -0.00112
Br33 0.00268 -0.00291 -0.00012
Br34 0.00131 -0.00004 -0.00148
Br35 0.00023 0.00038 -0.00034
Br36 -0.00046 0.00056 0.00062
Br37 -0.00034 0.00031 -0.00027
Br38 -0.00077 0.00110 0.00013
Br39 -0.00062 0.00121 0.00023
Br40 -0.00007 0.00034 -0.00017
Br41 0.00023 -0.00007 0.00008
Br42 0.00041 0.00016 -0.00091
Br43 0.00236 -0.00006 -0.00001
Br44 0.00012 0.00062 0.00030
Sn1 -0.00023 0.00155 -0.00084
Sn2 0.00030 -0.00324 0.00169
Sn3 -0.01727 0.02204 0.00175
Sn4 0.00039 -0.00024 0.00087
Gd1 -0.00046 0.00083 0.00006
Gd2 -0.04687 -0.01992 0.00298
Gd3 -0.00064 0.00071 0.00066
Gd4 -0.00025 -0.00018 -0.00034
Ho1 0.00062 0.00112 -0.00167
Ho2 -0.00223 -0.00082 0.00109
Ho3 -0.00092 -0.00121 0.00167
Ho4 0.00086 0.00053 -0.00138

Br22 moved by -0.00191 0.01488 0.00001; energy -225851.664447
Sc1 -0.00079 0.00012 0.00041
Sc2 0.00059 0.00084 -0.00079
Sc3 -0.00016 0.00119 0.00286
Sc4 -0.00104 -0.00359 0.00028
Br1 0.00051 -0.00027 -0.00103
Br2 0.00025 -0.00036 0.00045
Br3 -0.00300 0.00325 0.00522
Br4 -0.00010 0.00112 0.00018
Br5 0.00019 0.00027 -0.00054
Br6 -0.00289 0.00394 -0.00401
Br7 -0.00063 0.00037 -0.00054
Br8 0.00064 -0.00005 -0.00164
Br9 -0.00074 0.00006 0.00197
Br10 0.00082 -0.00038 -0.00090
Br11 0.00521 0.00736 -0.00051
Br12 0.00061 -0.00035 -0.00142
Br13 0.00039 -0.00054 0.00029
Br14 -0.00204 -0.00195 0.00003
Br15 -0.00024 -0.00114 0.00050
Br16 -0.00092 0.00064 -0.00033
Br17 -0.00163 -0.00270 0.00004
Br18 -0.00025 -0.00016 -0.00012
Br19 0.00163 -0.00024 0.00308
Br20 0.00052 -0.00021 -0.00072
Br21 0.00474 0.00044 -0.00526
Br22 0.01207 -0.05823 -0.00320
Br23 0.00050 -0.00025 0.00047
Br24 0.00040 0.00026 -0.00006
Br25 -0.00008 0.00254 -0.00302
Br26 -0.00055 -0.00103 -0.00053
Br27 -0.00080 -0.00211 0.00044
Br28 -0.00219 0.01070 0.00645
Br29 -0.00121 -0.00013 -0.00006
Br30 0.00110 0.00105 0.00089
Br31 -0.00036 -0.00009 0.00029
Br32 0.00027 0.00086 0.00423
Br33 0.00226 -0.00074 -0.00010
Br34 0.00149 0.00046 -0.00096
Br35 0.00024 0.00053 -0.00032
Br36 -0.00037 0.00169 0.00055
Br37 -0.00012 0.00140 -0.00061
Br38 -0.00042 0.00285 0.00075
Br39 0.00006 0.00328 -0.00007
Br40 0.00000 0.00048 -0.00007
Br41 0.00036 0.00085 -0.00018
Br42 0.00036 0.00039 -0.00071
Br43 0.00266 0.00111 0.00066
Br44 0.00041 0.00336 0.00047
Sn1 -0.00307 -0.00517 -0.00007
Sn2 0.00130 0.00182 0.00135
Sn3 -0.01564 0.02756 -0.00228
Sn4 -0.00020 -0.00371 0.00103
Gd1 -0.00128 0.00006 0.00348
Gd2 0.00462 0.00725 0.00062
Gd3 -0.00085 -0.00052 -0.00343
Gd4 -0.00228 -0.00607 0.00052
Ho1 0.00049 0.00004 -0.00453
Ho2 -0.00089 0.00289 0.00084
Ho3 -0.00093 -0.00210 0.00119
Ho4 0.00098 0.00109 -0.00149

Br22 moved by 0.00191 -0.01488 -0.00001; energy -225851.664436
Sc1 -0.00076 -0.00118 0.00015
Sc2 0.00049 0.00183 0.00008
Sc3 0.00169 -0.00009 -0.00338
Sc4 -0.00004 0.00090 0.00043
Br1 0.00049 -0.00099 -0.00055
Br2 0.00042 0.00052 0.00043
Br3 0.00043 -0.00338 -0.00226
Br4 -0.00058 -0.00081 -0.00001
Br5 -0.00041 -0.00216 -0.00013
Br6 -0.00167 -0.00427 0.00410
Br7 -0.00090 -0.00046 -0.00076
Br8 0.00165 -0.00060 0.00181
Br9 -0.00006 -0.00042 -0.00017
Br10 0.00055 -0.00222 0.00048
Br11 -0.00366 -0.01020 0.00053
Br12 0.00064 0.00045 -0.00025
Br13 0.00034 -0.00045 0.00022
Br14 0.00072 0.00149 0.00064
Br15 -0.00025 0.00025 0.00020
Br16 -0.00039 0.00284 -0.00022
Br17 0.00001 0.00468 -0.00003
Br18 -0.00020 -0.00008 -0.00008
Br19 -0.00148 -0.00056 -0.00268
Br20 0.00067 0.00021 -0.00114
Br21 -0.00081 -0.00165 0.00589
Br22 -0.00955 0.05790 0.00237
Br23 0.00080 0.00066 -0.00111
Br24 0.00029 -0.00055 -0.00011
Br25 -0.00117 -0.00262 0.00463
Br26 -0.00013 0.00085 -0.00035
Br27 -0.00058 0.00055 -0.00003
Br28 -0.00176 -0.00933 -0.00699
Br29 -0.00108 0.00078 -0.00014
Br30 0.00044 -0.00095 0.00041
Br31 -0.00083 0.00009 0.00158
Br32 0.00132 -0.00285 -0.00416
Br33 -0.00095 -0.00273 0.00064
Br34 0.00117 -0.00037 -0.00203
Br35 0.00025 0.00036 -0.00038
Br36 -0.00064 -0.00041 0.00103
Br37 -0.00060 -0.00040 0.00010
Br38 -0.00125 -0.00021 -0.00075
Br39 -0.00143 -0.00066 0.00050
Br40 -0.00014 0.00034 -0.00033
Br41 0.00009 -0.00061 0.00037
Br42 0.00044 -0.00003 -0.00109
Br43 0.00198 -0.00080 -0.00071
Br44 -0.00019 -0.00143 0.00021
Sn1 0.00220 0.00646 -0.00196
Sn2 0.00057 -0.00623 0.00162
Sn3 0.01283 -0.02114 -0.00039
Sn4 0.00110 0.00236 0.00099
Gd1 0.00035 0.00136 -0.00187
Gd2 -0.00461 -0.00640 -0.00228
Gd3 0.00068 -0.00031 0.00511
Gd4 0.00316 0.00460 -0.00209
Ho1 0.00135 0.00267 0.00105
Ho2 -0.00084 -0.00392 0.00173
Ho3 -0.00092 -0.00064 0.00227
Ho4 0.00076 -0.00004 -0.00113

Br22 moved by -0.00203 -0.00111 0.01482; energy -225851.664678
Sc1 -0.00052 -0.00064 -0.00086
Sc2 0.00071 0.00133 -0.00112
Sc3 0.00032 0.00201 -0.00009
Sc4 -0.00056 -0.00136 0.00044
Br1 0.00047 -0.00076 -0.00042
Br2 0.00038 0.00010 0.00058
Br3 -0.00288 0.00073 0.00065
Br4 -0.00023 0.00034 0.00005
Br5 -0.00039 -0.00134 -0.00038
Br6 -0.00158 -0.00107 0.00054
Br7 -0.00074 -0.00003 -0.00053
Br8 0.00171 -0.00289 0.00239
Br9 -0.00056 -0.00003 0.00153
Br10 0.00062 -0.00157 -0.00051
Br11 0.00112 -0.00191 -0.00044
Br12 0.00055 0.00016 -0.00013
Br13 0.00039 -0.00053 0.00039
Br14 0.00074 -0.00120 0.00171
Br15 -0.00004 -0.00027 0.00035
Br16 -0.00084 0.00175 -0.00023
Br17 -0.00213 0.00281 0.00091
Br18 -0.00021 -0.00015 0.00008
Br19 0.00208 0.00171 0.00363
Br20 0.00028 0.00010 -0.00007
Br21 -0.00265 -0.00499 0.00736
Br22 0.01947 0.00337 -0.02444
Br23 0.00062 0.00023 0.00008
Br24 0.00036 -0.00015 0.00000
Br25 -0.00056 0.00016 0.00007
Br26 -0.00027 -0.00036 -0.00039
Br27 -0.00075 -0.00044 0.00026
Br28 -0.00187 0.00021 -0.00079
Br29 -0.00111 0.00031 0.00007
Br30 0.00076 0.00024 0.00060
Br31 -0.00078 -0.00004 0.00153
Br32 -0.00048 0.00309 0.00250
Br33 0.00144 -0.00192 0.00026
Br34 0.00134 0.00010 -0.00125
Br35 0.00027 0.00043 -0.00024
Br36 -0.00047 0.00063 0.00056
Br37 -0.00032 0.00027 -0.00025
Br38 -0.00095 0.00145 -0.00007
Br39 -0.00068 0.00124 0.00004
Br40 -0.00006 0.00040 -0.00007
Br41 0.00018 -0.00005 0.00005
Br42 0.00031 0.00021 -0.00068
Br43 0.00236 0.00022 -0.00026
Br44 0.00012 0.00082 0.00025
Sn1 -0.00042 0.00093 -0.00042
Sn2 0.00133 -0.00299 0.00052
Sn3 -0.00435 0.00585 0.00270
Sn4 0.00045 -0.00037 0.00106
Gd1 0.00066 0.00169 0.00034
Gd2 -0.01179 -0.00539 0.00454
Gd3 0.00013 -0.00121 0.00095
Gd4 0.00046 -0.00051 -0.00035
Ho1 -0.00016 0.00038 -0.00166
Ho2 -0.00143 -0.00018 -0.00048
Ho3 -0.00087 -0.00139 0.00127
Ho4 0.00103 0.00047 -0.00215

Br22 moved by 0.00203 0.00111 -0.01482; energy -225851.664688
Sc1 -0.00104 -0.00042 0.00142
Sc2 0.00037 0.00135 0.00043
Sc3 0.00125 -0.00097 -0.00048
Sc4 -0.00052 -0.00131 0.00025
Br1 0.00053 -0.00051 -0.00117
Br2 0.00029 0.00006 0.00030
Br3 0.00024 -0.00085 0.00234
Br4 -0.00046 -0.00005 0.00012
Br5 0.00016 -0.00058 -0.00029
Br6 -0.00302 0.00077 -0.00050
Br7 -0.00080 -0.00006 -0.00077
Br8 0.00057 0.00234 -0.00228
Br9 -0.00024 -0.00034 0.00026
Br10 0.00075 -0.00104 0.00008
Br11 0.00055 -0.00070 0.00046
Br12 0.00070 -0.00006 -0.00154
Br13 0.00033 -0.00046 0.00012
Br14 -0.00201 0.00080 -0.00105
Br15 -0.00045 -0.00063 0.00035
Br16 -0.00047 0.00175 -0.00032
Br17 0.00050 -0.00077 -0.00087
Br18 -0.00025 -0.00009 -0.00027
Br19 -0.00199 -0.00260 -0.00332
Br20 0.00091 -0.00010 -0.00180
Br21 0.00645 0.00360 -0.00651
Br22 -0.01809 -0.00164 0.02415
Br23 0.00068 0.00019 -0.00074
Br24 0.00033 -0.00015 -0.00017
Br25 -0.00071 -0.00027 0.00162
Br26 -0.00040 0.00020 -0.00049
Br27 -0.00063 -0.00111 0.00014
Br28 -0.00206 0.00098 0.00011
Br29 -0.00118 0.00034 -0.00028
Br30 0.00077 -0.00016 0.00070
Br31 -0.00041 0.00004 0.00033
Br32 0.00207 -0.00502 -0.00242
Br33 -0.00014 -0.00157 0.00029
Br34 0.00132 -0.00002 -0.00175
Br35 0.00021 0.00047 -0.00046
Br36 -0.00053 0.00064 0.00103
Br37 -0.00040 0.00072 -0.00026
Br38 -0.00073 0.00117 0.00005
Br39 -0.00068 0.00137 0.00038
Br40 -0.00008 0.00042 -0.00033
Br41 0.00028 0.00029 0.00015
Br42 0.00049 0.00016 -0.00112
Br43 0.00227 0.00009 0.00019
Br44 0.00010 0.00110 0.00042
Sn1 -0.00048 0.00039 -0.00161
Sn2 0.00053 -0.00145 0.00243
Sn3 0.00259 -0.00152 -0.00573
Sn4 0.00045 -0.00095 0.00097
Gd1 -0.00156 -0.00024 0.00127
Gd2 0.01197 0.00624 -0.00641
Gd3 -0.00028 0.00036 0.00080
Gd4 0.00047 -0.00093 -0.00125
Ho1 0.00202 0.00237 -0.00180
Ho2 -0.00029 -0.00087 0.00312
Ho3 -0.00097 -0.00135 0.00220
Ho4 0.00071 0.00058 -0.00047

Sn1 moved by 0.01500 0.00004 -0.00003; energy -225851.664473
Sc1 -0.00077 -0.00049 0.00019
Sc2 0.00022 0.00109 -0.00019
Sc3 0.00046 0.00149 -0.00030
Sc4 -0.00487 -0.00183 0.00506
Br1 0.00122 -0.00028 -0.00172
Br2 0.00031 -0.00003 0.00044
Br3 0.00173 -0.00036 0.00151
Br4 -0.00001 0.00077 -0.00025
Br5 0.00048 -0.00052 0.00020
Br6 0.00461 -0.00031 -0.00186
Br7 -0.00062 0.00012 -0.00057
Br8 0.00117 -0.00071 0.00016
Br9 -0.00031 -0.00013 0.00093
Br10 0.01303 -0.00420 0.00956
Br11 0.03630 0.00473 -0.00510
Br12 0.00068 0.00005 -0.00106
Br13 0.00036 -0.00046 0.00023
Br14 -0.00039 -0.00045 0.00093
Br15 0.00004 -0.00025 0.00017
Br16 -0.00010 0.00194 0.00046
Br17 -0.00017 0.00066 -0.00113
Br18 -0.00015 -0.00011 -0.00005
Br19 0.00092 -0.00113 0.00119
Br20 0.00051 -0.00004 -0.00060
Br21 0.00335 -0.00143 -0.00099
Br22 0.00047 -0.00193 -0.00041
Br23 0.00061 0.00005 -0.00040
Br24 0.00037 0.00007 -0.00013
Br25 -0.00071 -0.00080 0.00076
Br26 -0.00033 -0.00049 -0.00038
Br27 -0.00062 -0.00143 0.00017
Br28 -0.00188 -0.00095 -0.00079
Br29 -0.00115 0.00022 -0.00008
Br30 0.00305 0.00053 0.00086
Br31 -0.00055 -0.00009 0.00092
Br32 0.00092 -0.00132 -0.00023
Br33 0.00169 -0.00187 0.00014
Br34 0.00132 -0.00036 -0.00115
Br35 0.00019 0.00032 -0.00035
Br36 0.00319 -0.00003 -0.00128
Br37 -0.00038 -0.00028 -0.00084
Br38 0.00008 0.00120 0.00084
Br39 0.00678 -0.00125 0.00076
Br40 -0.00006 0.00028 -0.00012
Br41 0.00077 -0.00033 0.00023
Br42 0.00069 0.00023 -0.00122
Br43 0.00309 -0.00059 0.00023
Br44 0.01656 -0.01106 -0.00184
Sn1 -0.05457 -0.00593 -0.00427
Sn2 0.00026 -0.00139 0.00206
Sn3 -0.00203 0.00422 -0.00079
Sn4 -0.00718 -0.00246 -0.00597
Gd1 -0.00482 0.00476 -0.00013
Gd2 -0.01238 0.01232 0.00324
Gd3 -0.00001 0.00066 0.00071
Gd4 -0.00837 0.00776 0.00253
Ho1 -0.00168 0.00188 -0.00127
Ho2 -0.00131 0.00057 0.00074
Ho3 -0.00092 -0.00150 0.00152
Ho4 0.00090 0.00086 -0.00124

Sn1 moved by -0.01500 -0.00004 0.00003; energy -225851.664495
Sc1 -0.00078 -0.00058 0.00037
Sc2 0.00086 0.00159 -0.00051
Sc3 0.00109 -0.00043 -0.00026
Sc4 0.00385 -0.00083 -0.00442
Br1 -0.00023 -0.00099 0.00016
Br2 0.00036 0.00019 0.00045
Br3 -0.00437 0.00030 0.00146
Br4 -0.00069 -0.00049 0.00042
Br5 -0.00071 -0.00141 -0.00087
Br6 -0.00926 0.00008 0.00198
Br7 -0.00092 -0.00021 -0.00073
Br8 0.00112 0.00006 0.00004
Br9 -0.00049 -0.00023 0.00087
Br10 -0.01160 0.00157 -0.00956
Br11 -0.03271 -0.00631 0.00474
Br12 0.00058 0.00005 -0.00060
Br13 0.00037 -0.00054 0.00028
Br14 -0.00091 0.00003 -0.00027
Br15 -0.00052 -0.00064 0.00053
Br16 -0.00120 0.00157 -0.00099
Br17 -0.00142 0.00137 0.00114
Br18 -0.00031 -0.00013 -0.00014
Br19 -0.00077 0.00030 -0.00077
Br20 0.00068 0.00004 -0.00127
Br21 0.00059 0.00019 0.00161
Br22 0.00090 0.00348 -0.00001
Br23 0.00069 0.00037 -0.00025
Br24 0.00032 -0.00037 -0.00004
Br25 -0.00054 0.00070 0.00090
Br26 -0.00034 0.00033 -0.00050
Br27 -0.00076 -0.00011 0.00024
Br28 -0.00204 0.00220 0.00015
Br29 -0.00114 0.00043 -0.00013
Br30 -0.00153 -0.00045 0.00042
Br31 -0.00064 0.00009 0.00095
Br32 0.00067 -0.00071 0.00021
Br33 -0.00039 -0.00162 0.00041
Br34 0.00135 0.00045 -0.00185
Br35 0.00030 0.00058 -0.00035
Br36 -0.00428 0.00128 0.00288
Br37 -0.00035 0.00128 0.00034
Br38 -0.00175 0.00143 -0.00087
Br39 -0.00850 0.00373 -0.00020
Br40 -0.00008 0.00054 -0.00029
Br41 -0.00032 0.00058 -0.00003
Br42 0.00010 0.00014 -0.00057
Br43 0.00153 0.00091 -0.00030
Br44 -0.01626 0.01255 0.00246
Sn1 0.05193 0.00674 0.00210
Sn2 0.00160 -0.00306 0.00089
Sn3 0.00017 0.00022 -0.00216
Sn4 0.00816 0.00117 0.00808
Gd1 0.00392 -0.00338 0.00166
Gd2 0.01243 -0.01146 -0.00493
Gd3 -0.00016 -0.00151 0.00101
Gd4 0.00940 -0.00927 -0.00415
Ho1 0.00352 0.00085 -0.00217
Ho2 -0.00043 -0.00161 0.00188
Ho3 -0.00093 -0.00123 0.00195
Ho4 0.00083 0.00018 -0.00138

Sn1 moved by -0.00191 0.01488 0.00001; energy -225851.664333
Sc1 -0.00084 -0.00032 0.00085
Sc2 0.00078 -0.00048 -0.00163
Sc3 0.00122 0.00473 0.00322
Sc4 -0.00231 -0.00472 0.00762
Br1 0.00037 0.00086 -0.00011
Br2 0.00024 -0.00065 0.00041
Br3 -0.00483 0.00370 0.00659
Br4 0.00016 0.00362 -0.00004
Br5 0.00081 0.00319 -0.00072
Br6 -0.01011 0.00714 0.00100
Br7 -0.00052 0.00069 -0.00046
Br8 0.00083 -0.00271 0.00005
Br9 -0.00131 0.00046 0.00306
Br10 -0.00377 0.00778 -0.00329
Br11 0.00878 0.00647 -0.00092
Br12 0.00047 -0.00028 -0.00201
Br13 0.00052 0.00001 0.00033
Br14 -0.00106 -0.00300 0.00218
Br15 -0.00069 -0.00150 0.00148
Br16 -0.00180 0.00054 -0.00220
Br17 -0.00194 -0.00308 -0.00127
Br18 -0.00025 0.00040 -0.00023
Br19 0.00016 -0.00157 0.00172
Br20 0.00033 -0.00021 -0.00030
Br21 0.00134 -0.00183 -0.00359
Br22 -0.00011 -0.00480 -0.00046
Br23 0.00058 -0.00078 -0.00037
Br24 0.00041 0.00060 -0.00009
Br25 -0.00057 -0.00237 -0.00190
Br26 -0.00084 -0.00231 -0.00055
Br27 -0.00109 -0.00378 0.00021
Br28 -0.00252 -0.00362 0.00143
Br29 -0.00144 -0.00039 -0.00037
Br30 0.00084 0.00461 0.00022
Br31 -0.00011 -0.00060 -0.00053
Br32 0.00060 -0.00313 0.00006
Br33 -0.00114 -0.00754 0.00064
Br34 0.00133 -0.00027 -0.00038
Br35 0.00006 -0.00001 -0.00043
Br36 0.00035 0.00259 -0.00379
Br37 -0.00060 0.00008 -0.00097
Br38 -0.00086 0.00055 0.00065
Br39 0.00167 0.00476 0.00342
Br40 -0.00007 -0.00006 -0.00012
Br41 -0.00092 -0.00039 -0.00146
Br42 0.00090 0.00034 -0.00213
Br43 0.00099 -0.00083 0.00369
Br44 -0.02059 0.02198 0.00273
Sn1 -0.00019 -0.07458 0.00124
Sn2 0.00191 0.00369 0.00371
Sn3 0.00121 0.01352 -0.00146
Sn4 -0.00037 -0.00417 -0.00739
Gd1 0.00377 -0.00853 0.01201
Gd2 0.00952 0.02456 -0.00309
Gd3 0.00114 0.00402 -0.00192
Gd4 0.01542 0.01868 -0.00191
Ho1 0.00400 -0.00608 -0.01290
Ho2 0.00025 0.00442 -0.00075
Ho3 -0.00100 -0.00186 0.00150
Ho4 0.00091 0.00242 -0.00028

Sn1 moved by 0.00191 -0.01488 -0.00001; energy -225851.664306
Sc1 -0.00071 -0.00076 -0.00030
Sc2 0.00031 0.00315 0.00090
Sc3 0.00032 -0.00365 -0.00380
Sc4 0.00122 0.00206 -0.00691
Br1 0.00062 -0.00212 -0.00144
Br2 0.00043 0.00081 0.00047
Br3 0.00210 -0.00361 -0.00365
Br4 -0.00084 -0.00331 0.00022
Br5 -0.00102 -0.00509 0.00004
Br6 0.00521 -0.00674 -0.00053
Br7 -0.00101 -0.00078 -0.00084
Br8 0.00146 0.00206 0.00016
Br9 0.00050 -0.00082 -0.00124
Br10 0.00509 -0.01032 0.00294
Br11 -0.00685 -0.00888 0.00090
Br12 0.00079 0.00039 0.00035
Br13 0.00021 -0.00100 0.00019
Br14 -0.00024 0.00258 -0.00152
Br15 0.00020 0.00060 -0.00078
Br16 0.00048 0.00296 0.00165
Br17 0.00034 0.00510 0.00128
Br18 -0.00021 -0.00063 0.00003
Br19 -0.00002 0.00075 -0.00131
Br20 0.00085 0.00021 -0.00155
Br21 0.00258 0.00060 0.00421
Br22 0.00149 0.00636 0.00005
Br23 0.00072 0.00120 -0.00029
Br24 0.00027 -0.00090 -0.00008
Br25 -0.00069 0.00227 0.00357
Br26 0.00017 0.00214 -0.00033
Br27 -0.00028 0.00223 0.00019
Br28 -0.00140 0.00485 -0.00209
Br29 -0.00085 0.00104 0.00016
Br30 0.00068 -0.00451 0.00108
Br31 -0.00108 0.00060 0.00240
Br32 0.00099 0.00109 -0.00009
Br33 0.00245 0.00405 -0.00010
Br34 0.00133 0.00034 -0.00262
Br35 0.00042 0.00090 -0.00027
Br36 -0.00136 -0.00136 0.00535
Br37 -0.00013 0.00090 0.00046
Br38 -0.00083 0.00204 -0.00066
Br39 -0.00312 -0.00226 -0.00293
Br40 -0.00007 0.00088 -0.00028
Br41 0.00139 0.00063 0.00167
Br42 -0.00010 0.00002 0.00033
Br43 0.00366 0.00114 -0.00379
Br44 0.02183 -0.02218 -0.00236
Sn1 -0.00165 0.07702 -0.00331
Sn2 -0.00004 -0.00813 -0.00075
Sn3 -0.00307 -0.00907 -0.00148
Sn4 0.00131 0.00291 0.00938
Gd1 -0.00463 0.00984 -0.01039
Gd2 -0.00915 -0.02350 0.00134
Gd3 -0.00131 -0.00484 0.00366
Gd4 -0.01466 -0.02029 0.00034
Ho1 -0.00211 0.00876 0.00937
Ho2 -0.00197 -0.00547 0.00336
Ho3 -0.00085 -0.00087 0.00196
Ho4 0.00082 -0.00137 -0.00235

Sn1 moved by -0.00203 -0.00111 0.01482; energy -225851.664470
Sc1 -0.00113 0.00036 0.00400
Sc2 -0.00108 0.00165 0.00682
Sc3 0.00094 0.00240 0.00046
Sc4 0.00195 0.00384 0.00692
Br1 0.00150 -0.00059 -0.00565
Br2 0.00009 -0.00012 -0.00010
Br3 0.00130 -0.00072 0.00320
Br4 -0.00087 0.00008 -0.00083
Br5 -0.00057 -0.00159 -0.00138
Br6 -0.00798 0.00460 0.01123
Br7 -0.00100 0.00036 -0.00186
Br8 0.00132 -0.00029 0.00012
Br9 0.00149 -0.00041 -0.00406
Br10 0.01812 -0.00791 0.02156
Br11 -0.00890 0.00002 0.00504
Br12 0.00035 -0.00091 -0.00284
Br13 0.00000 -0.00070 -0.00060
Br14 -0.00018 0.00077 0.00090
Br15 -0.00017 0.00134 -0.00063
Br16 -0.00035 -0.00074 -0.00020
Br17 -0.00139 0.00094 0.00205
Br18 -0.00045 -0.00038 -0.00113
Br19 0.00039 0.00126 -0.00049
Br20 0.00149 -0.00026 -0.00333
Br21 0.00093 -0.00273 0.00295
Br22 0.00062 0.00250 0.00049
Br23 0.00078 0.00046 -0.00123
Br24 0.00021 0.00039 -0.00097
Br25 -0.00053 -0.00056 0.00173
Br26 -0.00046 0.00002 -0.00066
Br27 -0.00053 -0.00042 0.00028
Br28 -0.00198 0.00160 0.00163
Br29 -0.00129 0.00013 -0.00064
Br30 -0.00169 -0.00015 -0.00301
Br31 0.00012 -0.00040 -0.00095
Br32 0.00080 -0.00062 0.00168
Br33 -0.00013 -0.00190 0.00084
Br34 0.00145 0.00081 -0.00355
Br35 0.00008 0.00058 -0.00102
Br36 0.00123 -0.00075 0.00316
Br37 -0.00092 -0.00111 -0.00075
Br38 0.00075 0.00522 -0.00041
Br39 -0.00879 0.00064 0.00837
Br40 -0.00020 0.00060 -0.00101
Br41 0.00007 -0.00144 -0.00006
Br42 0.00174 -0.00054 -0.00509
Br43 0.00226 0.00171 0.00132
Br44 -0.00382 -0.00015 0.00382
Sn1 0.00362 0.00908 -0.05406
Sn2 0.00152 -0.00058 0.00070
Sn3 -0.00029 0.00098 -0.00467
Sn4 -0.00530 -0.00941 0.00910
Gd1 -0.00172 0.01349 0.00834
Gd2 0.00459 -0.00707 -0.01320
Gd3 0.00035 -0.00400 0.00022
Gd4 0.00441 -0.00250 -0.01155
Ho1 -0.00014 -0.00294 0.00797
Ho2 -0.00143 -0.00283 0.00280
Ho3 -0.00185 -0.00172 0.00693
Ho4 0.00065 0.00063 0.00132

Sn1 moved by 0.00203 0.00111 -0.01482; energy -225851.664509
Sc1 -0.00043 -0.00142 -0.00344
Sc2 0.00217 0.00103 -0.00754
Sc3 0.00060 -0.00134 -0.00099
Sc4 -0.00313 -0.00661 -0.00621
Br1 -0.00050 -0.00068 0.00409
Br2 0.00058 0.00028 0.00098
Br3 -0.00399 0.00073 -0.00032
Br4 0.00019 0.00023 0.00100
Br5 0.00034 -0.00033 0.00071
Br6 0.00326 -0.00472 -0.01106
Br7 -0.00054 -0.00046 0.00056
Br8 0.00097 -0.00036 0.00008
Br9 -0.00229 0.00005 0.00588
Br10 -0.01586 0.00512 -0.02017
Br11 0.01071 -0.00249 -0.00497
Br12 0.00090 0.00101 0.00118
Br13 0.00072 -0.00030 0.00111
Br14 -0.00113 -0.00120 -0.00026
Br15 -0.00032 -0.00225 0.00133
Br16 -0.00095 0.00423 -0.00033
Br17 -0.00020 0.00110 -0.00201
Br18 -0.00001 0.00014 0.00093
Br19 -0.00025 -0.00209 0.00089
Br20 -0.00030 0.00026 0.00146
Br21 0.00300 0.00148 -0.00229
Br22 0.00077 -0.00095 -0.00090
Br23 0.00052 -0.00004 0.00058
Br24 0.00048 -0.00069 0.00080
Br25 -0.00072 0.00045 -0.00010
Br26 -0.00021 -0.00018 -0.00022
Br27 -0.00085 -0.00113 0.00014
Br28 -0.00195 -0.00038 -0.00226
Br29 -0.00100 0.00052 0.00043
Br30 0.00328 0.00025 0.00438
Br31 -0.00131 0.00040 0.00281
Br32 0.00079 -0.00141 -0.00170
Br33 0.00143 -0.00161 -0.00030
Br34 0.00121 -0.00072 0.00056
Br35 0.00041 0.00033 0.00032
Br36 -0.00227 0.00199 -0.00167
Br37 0.00019 0.00212 0.00023
Br38 -0.00241 -0.00258 0.00040
Br39 0.00715 0.00181 -0.00778
Br40 0.00006 0.00022 0.00061
Br41 0.00039 0.00169 0.00025
Br42 -0.00094 0.00091 0.00331
Br43 0.00237 -0.00139 -0.00137
Br44 0.00397 0.00205 -0.00312
Sn1 -0.00512 -0.00778 0.04992
Sn2 0.00034 -0.00386 0.00223
Sn3 -0.00156 0.00348 0.00172
Sn4 0.00616 0.00802 -0.00702
Gd1 0.00081 -0.01198 -0.00671
Gd2 -0.00438 0.00780 0.01149
Gd3 -0.00051 0.00314 0.00148
Gd4 -0.00338 0.00112 0.00993
Ho1 0.00197 0.00579 -0.01148
Ho2 -0.00031 0.00179 -0.00016
Ho3 0.00000 -0.00103 -0.00348
Ho4 0.00108 0.00042 -0.00394

Sn2 moved by 0.01500 0.00004 -0.00003; energy -225851.664509
Sc1 -0.00341 0.00022 0.00108
Sc2 0.00005 0.00239 -0.00095
Sc3 0.00077 0.00045 -0.00046
Sc4 -0.00050 -0.00097 0.00043
Br1 0.00074 -0.00090 -0.00020
Br2 0.00071 0.00066 0.00018
Br3 -0.00130 -0.00004 0.00124
Br4 -0.00036 0.00002 0.00009
Br5 -0.00033 -0.00365 -0.00054
Br6 -0.00093 -0.00100 -0.00124
Br7 -0.00076 -0.00042 -0.00059
Br8 0.00128 -0.00015 0.00018
Br9 -0.00048 -0.00024 0.00124
Br10 0.00132 -0.00162 -0.00133
Br11 0.00138 -0.00119 0.00068
Br12 0.00350 -0.00036 -0.00091
Br13 0.00070 -0.00024 0.00006
Br14 0.00007 0.00021 -0.00075
Br15 -0.00025 -0.00041 0.00031
Br16 0.03216 0.00613 -0.00437
Br17 0.01166 -0.00204 0.01002
Br18 0.00072 -0.00073 0.00077
Br19 0.00014 -0.00040 0.00026
Br20 0.00067 -0.00001 -0.00083
Br21 0.00880 -0.00112 -0.00167
Br22 0.00132 0.00124 0.00032
Br23 0.00444 -0.00044 -0.00207
Br24 0.00036 -0.00058 0.00001
Br25 -0.00066 -0.00041 0.00119
Br26 -0.00029 0.00014 -0.00047
Br27 0.01560 -0.01274 -0.00196
Br28 -0.00120 -0.00013 -0.00001
Br29 0.00101 0.00056 0.00010
Br30 0.00075 -0.00006 0.00066
Br31 -0.00031 -0.00004 0.00046
Br32 0.00818 -0.00380 0.00091
Br33 0.00153 -0.00194 0.00119
Br34 0.00121 -0.00088 -0.00161
Br35 0.00024 -0.00024 -0.00094
Br36 -0.00053 0.00048 0.00072
Br37 -0.00042 0.00035 -0.00025
Br38 0.00021 0.00116 -0.00017
Br39 -0.00057 0.00099 0.00001
Br40 0.00046 0.00000 -0.00008
Br41 0.00024 -0.00003 0.00017
Br42 0.00044 0.00010 -0.00092
Br43 0.00238 -0.00138 -0.00046
Br44 0.00019 0.00028 0.00029
Sn1 -0.00112 0.00157 -0.00043
Sn2 -0.05058 -0.00673 -0.00323
Sn3 -0.00876 0.00026 -0.00850
Sn4 -0.00065 0.00139 0.00166
Gd1 -0.01256 0.01272 0.00458
Gd2 -0.00427 0.00458 -0.00161
Gd3 -0.00882 0.00845 0.00396
Gd4 0.00052 0.00039 -0.00097
Ho1 0.00094 0.00147 -0.00182
Ho2 -0.00115 -0.00084 0.00142
Ho3 -0.00120 -0.00033 0.00183
Ho4 -0.00326 -0.00011 0.00333

Sn2 moved by -0.01500 -0.00004 0.00003; energy -225851.664473
Sc1 0.00187 -0.00128 -0.00055
Sc2 0.00104 0.00028 0.00025
Sc3 0.00078 0.00062 -0.00010
Sc4 -0.00058 -0.00170 0.00028
Br1 0.00027 -0.00036 -0.00139
Br2 -0.00004 -0.00048 0.00070
Br3 -0.00137 -0.00005 0.00175
Br4 -0.00033 0.00028 0.00008
Br5 0.00011 0.00174 -0.00013
Br6 -0.00371 0.00069 0.00132
Br7 -0.00077 0.00033 -0.00071
Br8 0.00101 -0.00050 0.00003
Br9 -0.00032 -0.00012 0.00056
Br10 0.00004 -0.00098 0.00092
Br11 0.00029 -0.00145 -0.00066
Br12 -0.00226 0.00045 -0.00073
Br13 0.00002 -0.00076 0.00046
Br14 -0.00136 -0.00062 0.00138
Br15 -0.00024 -0.00048 0.00038
Br16 -0.03539 -0.00366 0.00418
Br17 -0.01331 0.00409 -0.01043
Br18 -0.00118 0.00050 -0.00098
Br19 0.00000 -0.00042 0.00014
Br20 0.00052 0.00001 -0.00103
Br21 -0.00485 -0.00020 0.00227
Br22 0.00006 0.00032 -0.00073
Br23 -0.00304 0.00087 0.00141
Br24 0.00033 0.00028 -0.00018
Br25 -0.00060 0.00030 0.00048
Br26 -0.00038 -0.00030 -0.00042
Br27 -0.01703 0.01161 0.00242
Br28 -0.00271 0.00136 -0.00063
Br29 -0.00329 0.00009 -0.00029
Br30 0.00078 0.00015 0.00064
Br31 -0.00088 0.00004 0.00140
Br32 -0.00625 0.00189 -0.00105
Br33 -0.00022 -0.00156 -0.00064
Br34 0.00144 0.00096 -0.00138
Br35 0.00025 0.00113 0.00024
Br36 -0.00048 0.00079 0.00087
Br37 -0.00031 0.00064 -0.00026
Br38 -0.00187 0.00146 0.00015
Br39 -0.00080 0.00162 0.00042
Br40 -0.00059 0.00081 -0.00033
Br41 0.00022 0.00027 0.00002
Br42 0.00036 0.00026 -0.00088
Br43 0.00225 0.00168 0.00039
Br44 0.00004 0.00164 0.00038
Sn1 0.00023 -0.00024 -0.00159
Sn2 0.05417 0.00279 0.00634
Sn3 0.00681 0.00415 0.00547
Sn4 0.00154 -0.00271 0.00037
Gd1 0.01175 -0.01129 -0.00302
Gd2 0.00442 -0.00367 -0.00006
Gd3 0.00854 -0.00923 -0.00221
Gd4 0.00040 -0.00182 -0.00062
Ho1 0.00091 0.00128 -0.00164
Ho2 -0.00059 -0.00021 0.00121
Ho3 -0.00065 -0.00240 0.00164
Ho4 0.00494 0.00114 -0.00589

Sn2 moved by -0.00191 0.01488 0.00001; energy -225851.664275
Sc1 0.00296 -0.00724 -0.01067
Sc2 0.00160 0.00590 -0.00222
Sc3 0.00080 0.00025 -0.00075
Sc4 -0.00050 0.00041 0.00120
Br1 0.00018 -0.00304 0.00094
Br2 0.00099 0.00340 0.00071
Br3 -0.00155 -0.00035 0.00040
Br4 -0.00040 -0.00062 0.00011
Br5 -0.00086 -0.00646 -0.00069
Br6 -0.00293 -0.00142 -0.00370
Br7 -0.00126 -0.00225 -0.00066
Br8 0.00135 0.00038 0.00030
Br9 -0.00070 -0.00046 0.00157
Br10 -0.00052 -0.00540 -0.00138
Br11 -0.00030 -0.00251 -0.00183
Br12 -0.00290 0.00356 0.00468
Br13 -0.00006 -0.00172 0.00137
Br14 -0.00070 0.00133 0.00102
Br15 -0.00007 -0.00002 0.00048
Br16 0.00647 0.00874 -0.00094
Br17 -0.00550 0.01024 -0.00390
Br18 -0.00026 -0.00133 0.00124
Br19 0.00003 0.00005 0.00010
Br20 -0.00028 0.00075 0.00113
Br21 -0.00568 0.00609 0.00109
Br22 0.00160 0.00486 -0.00060
Br23 0.00145 0.00276 -0.00467
Br24 -0.00005 -0.00243 0.00002
Br25 -0.00068 -0.00027 0.00203
Br26 -0.00020 0.00062 -0.00038
Br27 -0.02273 0.02374 0.00332
Br28 -0.00326 -0.00035 0.00352
Br29 -0.00124 0.00524 -0.00039
Br30 0.00043 -0.00070 0.00041
Br31 -0.00014 0.00011 -0.00020
Br32 0.00293 0.00245 0.00342
Br33 0.00063 -0.00252 0.00094
Br34 0.00140 -0.00261 -0.00419
Br35 0.00013 0.00012 -0.00109
Br36 -0.00055 -0.00026 0.00079
Br37 -0.00053 0.00002 -0.00028
Br38 -0.00264 -0.00452 0.00035
Br39 -0.00087 -0.00076 0.00038
Br40 -0.00122 -0.00024 -0.00196
Br41 0.00022 -0.00036 0.00020
Br42 0.00087 -0.00033 -0.00230
Br43 0.00170 -0.00407 0.00180
Br44 -0.00025 -0.00200 0.00033
Sn1 0.00045 0.00656 0.00111
Sn2 0.00358 -0.07922 0.00317
Sn3 -0.00191 -0.00132 -0.00976
Sn4 0.00254 0.01063 0.00080
Gd1 0.00850 0.02410 -0.00204
Gd2 0.00426 -0.00877 0.01029
Gd3 0.01508 0.01899 -0.00102
Gd4 0.00162 0.00355 -0.00367
Ho1 0.00096 0.00187 -0.00134
Ho2 -0.00069 -0.00238 -0.00009
Ho3 -0.00036 0.00306 0.00532
Ho4 -0.00091 -0.00381 0.00618

Sn2 moved by 0.00191 -0.01488 -0.00001; energy -225851.664352
Sc1 -0.00456 0.00624 0.01130
Sc2 -0.00053 -0.00322 0.00154
Sc3 0.00074 0.00081 0.00020
Sc4 -0.00058 -0.00309 -0.00050
Br1 0.00082 0.00178 -0.00253
Br2 -0.00032 -0.00325 0.00017
Br3 -0.00111 0.00026 0.00259
Br4 -0.00029 0.00092 0.00006
Br5 0.00064 0.00454 0.00002
Br6 -0.00170 0.00111 0.00379
Br7 -0.00027 0.00216 -0.00064
Br8 0.00094 -0.00102 -0.00010
Br9 -0.00009 0.00009 0.00022
Br10 0.00189 0.00279 0.00097
Br11 0.00198 -0.00012 0.00186
Br12 0.00423 -0.00361 -0.00629
Br13 0.00079 0.00073 -0.00087
Br14 -0.00058 -0.00175 -0.00040
Br15 -0.00042 -0.00088 0.00022
Br16 -0.00803 -0.00548 0.00044
Br17 0.00394 -0.00828 0.00385
Br18 -0.00020 0.00109 -0.00144
Br19 0.00011 -0.00088 0.00029
Br20 0.00148 -0.00076 -0.00301
Br21 0.00989 -0.00803 -0.00086
Br22 -0.00023 -0.00333 0.00020
Br23 -0.00013 -0.00229 0.00405
Br24 0.00074 0.00213 -0.00019
Br25 -0.00057 0.00018 -0.00037
Br26 -0.00047 -0.00078 -0.00050
Br27 0.02033 -0.02309 -0.00260
Br28 -0.00068 0.00158 -0.00413
Br29 -0.00103 -0.00460 0.00019
Br30 0.00110 0.00079 0.00089
Br31 -0.00105 -0.00011 0.00207
Br32 -0.00126 -0.00437 -0.00350
Br33 0.00070 -0.00094 -0.00040
Br34 0.00126 0.00270 0.00119
Br35 0.00036 0.00079 0.00039
Br36 -0.00045 0.00153 0.00080
Br37 -0.00020 0.00098 -0.00024
Br38 0.00097 0.00714 -0.00037
Br39 -0.00050 0.00338 0.00006
Br40 0.00107 0.00106 0.00155
Br41 0.00024 0.00061 -0.00001
Br42 -0.00007 0.00070 0.00049
Br43 0.00292 0.00438 -0.00185
Br44 0.00048 0.00392 0.00034
Sn1 -0.00135 -0.00524 -0.00315
Sn2 -0.00077 0.07357 -0.00018
Sn3 0.00000 0.00570 0.00685
Sn4 -0.00164 -0.01196 0.00122
Gd1 -0.00963 -0.02286 0.00366
Gd2 -0.00415 0.00975 -0.01204
Gd3 -0.01509 -0.01968 0.00272
Gd4 -0.00070 -0.00502 0.00206
Ho1 0.00089 0.00088 -0.00212
Ho2 -0.00105 0.00134 0.00274
Ho3 -0.00148 -0.00580 -0.00184
Ho4 0.00265 0.00484 -0.00882

Sn2 moved by -0.00203 -0.00111 0.01482; energy -225851.664508
Sc1 -0.00168 -0.00544 0.00928
Sc2 -0.00008 -0.00134 0.00079
Sc3 -0.00007 0.00030 0.00471
Sc4 -0.00078 -0.00146 0.00285
Br1 0.00087 0.00024 -0.00009
Br2 -0.00020 -0.00001 -0.00051
Br3 -0.00167 -0.00113 -0.00051
Br4 -0.00052 0.00012 -0.00041
Br5 -0.00015 0.00063 0.00035
Br6 -0.00337 -0.00226 0.00259
Br7 -0.00053 0.00015 -0.00063
Br8 0.00090 0.00017 -0.00109
Br9 0.00052 -0.00027 -0.00141
Br10 0.00008 -0.00148 0.00179
Br11 0.00115 -0.00383 0.00005
Br12 0.00319 -0.00074 0.00069
Br13 0.00053 0.00149 -0.00066
Br14 0.00026 -0.00008 -0.00459
Br15 -0.00058 -0.00058 -0.00063
Br16 -0.01011 0.00298 0.00431
Br17 0.01634 -0.00585 0.02174
Br18 0.00017 0.00168 -0.00066
Br19 -0.00012 -0.00064 -0.00092
Br20 0.00242 -0.00029 -0.00606
Br21 -0.00349 0.00418 0.01151
Br22 0.00030 0.00024 -0.00125
Br23 0.00248 -0.00131 0.00244
Br24 0.00026 0.00014 -0.00031
Br25 -0.00045 0.00060 -0.00129
Br26 -0.00051 0.00016 -0.00127
Br27 -0.00451 -0.00209 0.00398
Br28 -0.00200 0.00218 0.00104
Br29 -0.00334 0.00096 -0.00383
Br30 0.00061 -0.00009 0.00012
Br31 0.00077 -0.00077 -0.00315
Br32 -0.00659 -0.00110 0.00774
Br33 0.00220 0.00217 -0.00016
Br34 0.00148 -0.00057 -0.00060
Br35 -0.00031 -0.00110 -0.00095
Br36 -0.00037 0.00085 -0.00017
Br37 -0.00052 0.00069 -0.00088
Br38 -0.00164 0.00113 0.00057
Br39 -0.00070 0.00166 0.00189
Br40 -0.00014 -0.00107 -0.00039
Br41 0.00009 0.00033 -0.00065
Br42 0.00114 -0.00008 -0.00278
Br43 0.00227 0.00108 0.00186
Br44 0.00028 0.00127 0.00039
Sn1 0.00015 0.00239 -0.00177
Sn2 0.00379 0.00522 -0.05095
Sn3 -0.00657 -0.00636 0.00650
Sn4 0.00112 -0.00170 -0.00216
Gd1 0.00394 -0.00637 -0.01114
Gd2 -0.00116 0.01342 0.00657
Gd3 0.00369 -0.00220 -0.01004
Gd4 0.00097 -0.00427 -0.00123
Ho1 0.00055 0.00203 0.00217
Ho2 -0.00243 -0.00008 0.00877
Ho3 -0.00092 0.00013 0.00262
Ho4 0.00302 0.00595 0.00584

Sn2 moved by 0.00203 0.00111 -0.01482; energy -225851.664453
Sc1 0.00015 0.00425 -0.00868
Sc2 0.00116 0.00400 -0.00150
Sc3 0.00161 0.00078 -0.00526
Sc4 -0.00030 -0.00122 -0.00215
Br1 0.00014 -0.00150 -0.00148
Br2 0.00086 0.00017 0.00139
Br3 -0.00099 0.00105 0.00350
Br4 -0.00017 0.00018 0.00057
Br5 -0.00008 -0.00256 -0.00103
Br6 -0.00125 0.00197 -0.00253
Br7 -0.00100 -0.00023 -0.00066
Br8 0.00139 -0.00083 0.00130
Br9 -0.00132 -0.00010 0.00321
Br10 0.00129 -0.00114 -0.00223
Br11 0.00052 0.00120 -0.00004
Br12 -0.00190 0.00076 -0.00224
Br13 0.00020 -0.00247 0.00117
Br14 -0.00155 -0.00034 0.00521
Br15 0.00010 -0.00031 0.00133
Br16 0.00868 0.00036 -0.00491
Br17 -0.01886 0.00808 -0.02361
Br18 -0.00062 -0.00190 0.00047
Br19 0.00026 -0.00018 0.00132
Br20 -0.00122 0.00029 0.00417
Br21 0.00750 -0.00561 -0.01096
Br22 0.00108 0.00131 0.00084
Br23 -0.00114 0.00176 -0.00301
Br24 0.00043 -0.00043 0.00014
Br25 -0.00081 -0.00072 0.00295
Br26 -0.00016 -0.00033 0.00039
Br27 0.00322 0.00054 -0.00360
Br28 -0.00193 -0.00096 -0.00170
Br29 0.00100 -0.00030 0.00355
Br30 0.00093 0.00019 0.00118
Br31 -0.00196 0.00076 0.00500
Br32 0.00846 -0.00077 -0.00794
Br33 -0.00090 -0.00568 0.00070
Br34 0.00118 0.00066 -0.00237
Br35 0.00079 0.00198 0.00026
Br36 -0.00063 0.00042 0.00175
Br37 -0.00020 0.00030 0.00037
Br38 -0.00002 0.00152 -0.00059
Br39 -0.00067 0.00095 -0.00147
Br40 0.00000 0.00187 0.00000
Br41 0.00036 -0.00010 0.00084
Br42 -0.00035 0.00044 0.00099
Br43 0.00237 -0.00077 -0.00195
Br44 -0.00005 0.00064 0.00027
Sn1 -0.00105 -0.00107 -0.00024
Sn2 -0.00130 -0.00967 0.05610
Sn3 0.00475 0.01087 -0.00949
Sn4 -0.00023 0.00036 0.00419
Gd1 -0.00491 0.00793 0.01271
Gd2 0.00132 -0.01264 -0.00833
Gd3 -0.00396 0.00129 0.01180
Gd4 -0.00005 0.00283 -0.00034
Ho1 0.00130 0.00070 -0.00564
Ho2 0.00069 -0.00097 -0.00612
Ho3 -0.00093 -0.00286 0.00081
Ho4 -0.00119 -0.00481 -0.00846

Gd1 moved by 0.01500 0.00004 -0.00003; energy -225851.664117
Sc1 -0.00807 -0.00032 0.00850
Sc2 -0.00340 0.00277 0.00153
Sc3 0.00076 0.00089 0.00020
Sc4 -0.00054 -0.00145 0.00056
Br1 0.00628 -0.00469 0.00108
Br2 0.00006 -0.00128 -0.00042
Br3 -0.00080 -0.00022 0.00058
Br4 -0.00038 0.00028 -0.00001
Br5 0.04495 0.00967 -0.00477
Br6 0.00852 -0.00051 0.00425
Br7 0.00038 -0.00029 0.00000
Br8 0.00110 -0.00052 0.00004
Br9 -0.00009 -0.00025 0.00060
Br10 0.00957 -0.00767 -0.00405
Br11 0.00142 -0.00036 0.00074
Br12 0.01570 0.00468 0.00263
Br13 0.00096 0.00053 -0.00056
Br14 -0.00064 -0.00051 0.00025
Br15 -0.00028 -0.00027 0.00020
Br16 0.02199 -0.01743 -0.00425
Br17 0.00084 0.00013 0.00039
Br18 0.00294 0.00024 0.00227
Br19 0.00016 -0.00029 0.00018
Br20 0.00135 -0.00013 -0.00219
Br21 0.02556 0.00575 -0.01096
Br22 0.00068 -0.00005 0.00085
Br23 0.00063 0.00003 0.00034
Br24 0.00072 0.00039 -0.00040
Br25 -0.00066 -0.00017 0.00046
Br26 -0.00041 -0.00029 -0.00052
Br27 0.00005 -0.00344 0.00010
Br28 -0.00204 0.00030 -0.00053
Br29 -0.00029 -0.00093 -0.00011
Br30 0.00082 0.00013 0.00061
Br31 -0.00052 -0.00012 0.00077
Br32 0.00142 -0.00070 -0.00104
Br33 0.00073 -0.00215 0.00000
Br34 0.00138 -0.00063 -0.00052
Br35 0.00024 0.00007 -0.00018
Br36 -0.00036 0.00086 0.00047
Br37 -0.00039 0.00045 -0.00031
Br38 -0.00044 0.00105 0.00001
Br39 0.00037 0.00060 -0.00100
Br40 -0.00009 0.00012 -0.00003
Br41 0.00020 0.00007 0.00003
Br42 0.00036 0.00018 -0.00073
Br43 0.00261 -0.00219 -0.00165
Br44 0.00068 0.00030 0.00055
Sn1 -0.00481 0.00429 -0.00257
Sn2 -0.01123 0.00542 0.00487
Sn3 -0.00087 0.00341 -0.00087
Sn4 -0.00838 0.01331 0.00478
Gd1 -0.10144 -0.01000 0.00512
Gd2 -0.00785 -0.00127 -0.00579
Gd3 0.00065 0.00079 0.00031
Gd4 0.00043 -0.00030 0.00048
Ho1 0.00073 0.00110 -0.00125
Ho2 -0.00096 -0.00037 0.00189
Ho3 -0.00125 -0.00109 0.00082
Ho4 0.00096 0.00210 -0.00176

Gd1 moved by -0.01500 -0.00004 0.00003; energy -225851.664122
Sc1 0.00653 -0.00076 -0.00795
Sc2 0.00453 -0.00009 -0.00230
Sc3 0.00079 0.00017 -0.00076
Sc4 -0.00054 -0.00122 0.00013
Br1 -0.00532 0.00334 -0.00253
Br2 0.00061 0.00146 0.00131
Br3 -0.00186 0.00014 0.00241
Br4 -0.00031 0.00001 0.00018
Br5 -0.04811 -0.01294 0.00444
Br6 -0.01322 0.00023 -0.00441
Br7 -0.00193 0.00020 -0.00131
Br8 0.00119 -0.00013 0.00017
Br9 -0.00072 -0.00011 0.00121
Br10 -0.00825 0.00490 0.00352
Br11 0.00025 -0.00226 -0.00072
Br12 -0.01398 -0.00418 -0.00368
Br13 -0.00023 -0.00151 0.00107
Br14 -0.00066 0.00009 0.00041
Br15 -0.00021 -0.00062 0.00050
Br16 -0.02347 0.02166 0.00383
Br17 -0.00242 0.00189 -0.00036
Br18 -0.00343 -0.00048 -0.00245
Br19 -0.00002 -0.00053 0.00022
Br20 -0.00016 0.00013 0.00033
Br21 -0.02070 -0.00626 0.01077
Br22 0.00069 0.00161 -0.00127
Br23 0.00067 0.00039 -0.00101
Br24 -0.00004 -0.00071 0.00024
Br25 -0.00060 0.00007 0.00121
Br26 -0.00025 0.00012 -0.00036
Br27 -0.00142 0.00189 0.00030
Br28 -0.00189 0.00094 -0.00011
Br29 -0.00200 0.00158 -0.00011
Br30 0.00071 -0.00004 0.00069
Br31 -0.00067 0.00013 0.00109
Br32 0.00017 -0.00133 0.00102
Br33 0.00059 -0.00133 0.00055
Br34 0.00128 0.00072 -0.00251
Br35 0.00024 0.00083 -0.00052
Br36 -0.00065 0.00040 0.00113
Br37 -0.00034 0.00055 -0.00020
Br38 -0.00123 0.00157 -0.00003
Br39 -0.00174 0.00202 0.00144
Br40 -0.00005 0.00070 -0.00037
Br41 0.00026 0.00016 0.00016
Br42 0.00044 0.00019 -0.00107
Br43 0.00202 0.00255 0.00162
Br44 -0.00046 0.00160 0.00012
Sn1 0.00394 -0.00295 0.00060
Sn2 0.01305 -0.00988 -0.00192
Sn3 -0.00099 0.00102 -0.00208
Sn4 0.00942 -0.01485 -0.00282
Gd1 0.10226 0.01133 -0.00352
Gd2 0.00799 0.00210 0.00405
Gd3 -0.00083 -0.00164 0.00143
Gd4 0.00049 -0.00114 -0.00210
Ho1 0.00112 0.00164 -0.00222
Ho2 -0.00077 -0.00068 0.00073
Ho3 -0.00059 -0.00164 0.00267
Ho4 0.00078 -0.00106 -0.00086

Gd1 moved by -0.00191 0.01488 0.00001; energy -225851.663904
Sc1 -0.00325 -0.00398 0.00933
Sc2 0.00629 -0.00665 -0.01495
Sc3 0.00077 0.00246 0.00028
Sc4 -0.00061 -0.00055 0.00107
Br1 -0.00912 0.01534 -0.00203
Br2 0.00007 -0.00043 -0.00021
Br3 -0.00112 0.00218 0.00210
Br4 -0.00023 0.00050 0.00014
Br5 0.01406 0.00732 -0.00195
Br6 -0.00481 0.00834 -0.00157
Br7 -0.00117 -0.00159 0.00083
Br8 0.00120 -0.00083 0.00023
Br9 -0.00154 0.00064 0.00345
Br10 -0.01413 0.02028 0.00631
Br11 0.00165 0.00304 0.00015
Br12 0.00769 0.00659 -0.00007
Br13 0.00135 0.00417 0.00048
Br14 -0.00069 -0.00036 0.00180
Br15 -0.00010 0.00048 0.00039
Br16 -0.03368 0.03955 0.00662
Br17 -0.00177 0.00050 0.00379
Br18 -0.00038 0.00557 -0.00116
Br19 0.00026 0.00047 0.00034
Br20 0.00118 0.00018 -0.00241
Br21 0.01291 0.00833 -0.00531
Br22 0.00059 0.00023 0.00056
Br23 0.00062 -0.00211 -0.00156
Br24 -0.00018 -0.00178 0.00113
Br25 -0.00079 -0.00097 0.00076
Br26 -0.00047 -0.00052 -0.00048
Br27 -0.00129 -0.00583 -0.00004
Br28 -0.00224 -0.00140 -0.00012
Br29 -0.00239 -0.00043 -0.00181
Br30 0.00070 0.00044 0.00050
Br31 -0.00017 -0.00054 -0.00032
Br32 -0.00040 -0.00503 0.00221
Br33 0.00005 -0.00450 0.00041
Br34 0.00099 -0.00200 -0.00136
Br35 -0.00017 -0.00172 -0.00043
Br36 -0.00066 -0.00012 -0.00067
Br37 -0.00049 -0.00044 -0.00028
Br38 -0.00256 -0.00411 0.00009
Br39 -0.00069 -0.00050 -0.00305
Br40 -0.00037 -0.00175 -0.00029
Br41 0.00001 -0.00072 -0.00003
Br42 0.00018 -0.00010 -0.00038
Br43 0.00186 -0.00306 -0.00046
Br44 -0.00105 0.00075 -0.00060
Sn1 0.00418 -0.00843 0.01187
Sn2 0.01442 0.02194 -0.00269
Sn3 0.00014 0.00649 -0.00465
Sn4 0.00990 0.01805 0.00140
Gd1 0.00262 -0.13227 -0.00057
Gd2 -0.00067 -0.00279 -0.00957
Gd3 0.00104 0.00994 0.00116
Gd4 0.00087 0.00489 0.00125
Ho1 0.00113 -0.00060 -0.00285
Ho2 -0.00092 -0.00108 0.00094
Ho3 -0.00007 0.00380 0.00041
Ho4 0.00147 0.00472 0.00189

Gd1 moved by 0.00191 -0.01488 -0.00001; energy -225851.663885
Sc1 0.00172 0.00288 -0.00883
Sc2 -0.00522 0.00936 0.01428
Sc3 0.00078 -0.00140 -0.00084
Sc4 -0.00047 -0.00212 -0.00037
Br1 0.01046 -0.01743 0.00129
Br2 0.00060 0.00062 0.00110
Br3 -0.00154 -0.00228 0.00087
Br4 -0.00046 -0.00020 0.00002
Br5 -0.01441 -0.00914 0.00130
Br6 0.00020 -0.00865 0.00153
Br7 -0.00036 0.00150 -0.00214
Br8 0.00110 0.00018 -0.00002
Br9 0.00074 -0.00101 -0.00165
Br10 0.01616 -0.02425 -0.00784
Br11 0.00002 -0.00569 -0.00012
Br12 -0.00628 -0.00646 -0.00139
Br13 -0.00062 -0.00518 0.00001
Br14 -0.00061 -0.00005 -0.00114
Br15 -0.00039 -0.00138 0.00031
Br16 0.03048 -0.03349 -0.00672
Br17 0.00017 0.00156 -0.00373
Br18 -0.00007 -0.00580 0.00099
Br19 -0.00012 -0.00129 0.00006
Br20 0.00001 -0.00018 0.00056
Br21 -0.00874 -0.00955 0.00576
Br22 0.00079 0.00134 -0.00097
Br23 0.00068 0.00252 0.00089
Br24 0.00086 0.00147 -0.00129
Br25 -0.00047 0.00087 0.00091
Br26 -0.00020 0.00036 -0.00040
Br27 -0.00010 0.00429 0.00045
Br28 -0.00169 0.00263 -0.00051
Br29 0.00008 0.00109 0.00158
Br30 0.00083 -0.00035 0.00080
Br31 -0.00102 0.00054 0.00218
Br32 0.00198 0.00297 -0.00220
Br33 0.00126 0.00100 0.00013
Br34 0.00167 0.00208 -0.00164
Br35 0.00066 0.00262 -0.00027
Br36 -0.00034 0.00139 0.00227
Br37 -0.00024 0.00143 -0.00023
Br38 0.00088 0.00675 -0.00010
Br39 -0.00067 0.00311 0.00350
Br40 0.00023 0.00257 -0.00011
Br41 0.00044 0.00096 0.00022
Br42 0.00062 0.00047 -0.00142
Br43 0.00278 0.00336 0.00039
Br44 0.00128 0.00115 0.00126
Sn1 -0.00511 0.00983 -0.01394
Sn2 -0.01233 -0.02612 0.00557
Sn3 -0.00200 -0.00206 0.00168
Sn4 -0.00915 -0.01950 0.00064
Gd1 -0.00297 0.13304 0.00208
Gd2 0.00080 0.00357 0.00789
Gd3 -0.00120 -0.01078 0.00057
Gd4 0.00005 -0.00633 -0.00286
Ho1 0.00071 0.00335 -0.00061
Ho2 -0.00081 0.00003 0.00167
Ho3 -0.00177 -0.00653 0.00307
Ho4 0.00027 -0.00369 -0.00449

Gd1 moved by -0.00203 -0.00111 0.01482; energy -225851.664266
Sc1 0.00140 0.00743 0.00986
Sc2 -0.00197 -0.00550 0.01213
Sc3 0.00053 0.00101 0.00295
Sc4 -0.00088 -0.00107 0.00490
Br1 0.00689 -0.01068 0.00818
Br2 -0.00044 -0.00247 -0.00028
Br3 -0.00106 -0.00078 -0.00343
Br4 -0.00066 0.00039 -0.00083
Br5 -0.01105 -0.00217 0.00527
Br6 0.00870 -0.00367 0.01048
Br7 0.00037 0.00257 -0.00110
Br8 0.00093 -0.00032 -0.00074
Br9 0.00198 -0.00024 -0.00526
Br10 -0.00819 0.01149 0.01523
Br11 0.00067 -0.00182 -0.00118
Br12 0.00927 0.00323 0.00869
Br13 -0.00038 -0.00066 -0.00120
Br14 -0.00048 0.00118 -0.00258
Br15 -0.00054 -0.00011 -0.00090
Br16 -0.00592 0.00340 0.00485
Br17 -0.00059 0.00390 0.00303
Br18 -0.00217 -0.00014 -0.00755
Br19 -0.00012 -0.00003 -0.00126
Br20 0.00230 -0.00122 -0.00614
Br21 -0.01857 -0.00881 0.02112
Br22 0.00139 0.00368 -0.00059
Br23 0.00091 -0.00004 0.00165
Br24 0.00062 0.00284 -0.00126
Br25 -0.00051 -0.00028 -0.00069
Br26 -0.00056 -0.00024 -0.00111
Br27 -0.00120 0.00122 0.00072
Br28 -0.00200 0.00086 0.00085
Br29 -0.00102 -0.00241 0.00003
Br30 0.00033 0.00004 -0.00067
Br31 0.00018 -0.00049 -0.00114
Br32 0.00021 -0.00099 0.00190
Br33 0.00085 -0.00156 0.00035
Br34 0.00167 0.00048 0.00034
Br35 0.00007 0.00063 -0.00047
Br36 -0.00064 -0.00009 -0.00132
Br37 -0.00063 0.00040 -0.00093
Br38 -0.00182 0.00112 0.00064
Br39 -0.00081 0.00032 0.00331
Br40 0.00018 0.00050 0.00006
Br41 0.00004 -0.00003 -0.00061
Br42 0.00137 0.00012 -0.00344
Br43 0.00187 0.00124 0.00209
Br44 0.00042 -0.00317 0.00006
Sn1 -0.00105 0.01179 0.00648
Sn2 0.00538 -0.00749 -0.01025
Sn3 -0.00118 -0.00113 -0.00200
Sn4 0.00429 -0.00471 -0.00988
Gd1 0.01755 0.01148 -0.08073
Gd2 -0.00360 -0.00848 0.01034
Gd3 -0.00087 -0.00110 -0.00251
Gd4 0.00170 0.00100 -0.00092
Ho1 -0.00067 0.00164 0.00684
Ho2 -0.00194 -0.00042 0.00764
Ho3 -0.00177 -0.00523 0.00231
Ho4 0.00125 0.00355 -0.00135

Gd1 moved by 0.00203 0.00111 -0.01482; energy -225851.664235
Sc1 -0.00283 -0.00842 -0.00936
Sc2 0.00311 0.00805 -0.01284
Sc3 0.00102 0.00006 -0.00352
Sc4 -0.00020 -0.00162 -0.00422
Br1 -0.00566 0.00872 -0.00915
Br2 0.00111 0.00264 0.00118
Br3 -0.00160 0.00070 0.00641
Br4 -0.00003 -0.00009 0.00100
Br5 0.01074 0.00014 -0.00599
Br6 -0.01395 0.00359 -0.01164
Br7 -0.00190 -0.00266 -0.00020
Br8 0.00136 -0.00034 0.00094
Br9 -0.00278 -0.00012 0.00706
Br10 0.00974 -0.01466 -0.01588
Br11 0.00101 -0.00081 0.00120
Br12 -0.00765 -0.00282 -0.00992
Br13 0.00110 -0.00034 0.00171
Br14 -0.00082 -0.00161 0.00324
Br15 0.00005 -0.00079 0.00159
Br16 0.00472 0.00006 -0.00540
Br17 -0.00101 -0.00189 -0.00304
Br18 0.00168 -0.00010 0.00724
Br19 0.00026 -0.00079 0.00166
Br20 -0.00111 0.00121 0.00428
Br21 0.02347 0.00823 -0.02104
Br22 -0.00002 -0.00215 0.00017
Br23 0.00039 0.00046 -0.00230
Br24 0.00006 -0.00314 0.00111
Br25 -0.00075 0.00018 0.00235
Br26 -0.00010 0.00008 0.00023
Br27 -0.00017 -0.00277 -0.00031
Br28 -0.00193 0.00037 -0.00151
Br29 -0.00127 0.00305 -0.00023
Br30 0.00120 0.00006 0.00198
Br31 -0.00138 0.00050 0.00302
Br32 0.00139 -0.00103 -0.00195
Br33 0.00046 -0.00193 0.00018
Br34 0.00099 -0.00040 -0.00333
Br35 0.00042 0.00027 -0.00023
Br36 -0.00036 0.00137 0.00291
Br37 -0.00009 0.00059 0.00042
Br38 0.00015 0.00150 -0.00066
Br39 -0.00056 0.00230 -0.00290
Br40 -0.00033 0.00032 -0.00046
Br41 0.00042 0.00027 0.00081
Br42 -0.00058 0.00025 0.00166
Br43 0.00277 -0.00094 -0.00217
Br44 -0.00020 0.00512 0.00060
Sn1 0.00017 -0.01058 -0.00852
Sn2 -0.00363 0.00297 0.01329
Sn3 -0.00068 0.00560 -0.00092
Sn4 -0.00342 0.00352 0.01195
Gd1 -0.01966 -0.00981 0.08353
Gd2 0.00379 0.00940 -0.01214
Gd3 0.00071 0.00025 0.00424
Gd4 -0.00079 -0.00246 -0.00065
Ho1 0.00251 0.00110 -0.01031
Ho2 0.00021 -0.00062 -0.00502
Ho3 -0.00007 0.00248 0.00114
Ho4 0.00049 -0.00251 -0.00130

Gd2 moved by 0.01500 0.00004 -0.00003; energy -225851.664118
Sc1 -0.00103 -0.00075 0.00076
Sc2 0.00040 0.00143 0.00013
Sc3 0.00046 0.00091 -0.00118
Sc4 -0.00046 0.00003 -0.00006
Br1 0.00052 -0.00093 -0.00082
Br2 0.00030 0.00020 0.00035
Br3 0.01330 0.00420 0.00549
Br4 -0.00053 -0.00105 -0.00049
Br5 -0.00017 -0.00181 0.00078
Br6 0.02099 0.00602 -0.01096
Br7 -0.00082 -0.00024 -0.00069
Br8 0.00206 -0.00076 0.00068
Br9 0.00041 -0.00026 -0.00051
Br10 0.00232 -0.00219 0.00028
Br11 0.02344 -0.02036 -0.00434
Br12 0.00120 -0.00011 -0.00165
Br13 0.00036 -0.00033 0.00015
Br14 0.00534 -0.00407 0.00256
Br15 0.00023 0.00042 -0.00048
Br16 -0.00008 0.00274 0.00042
Br17 0.00802 -0.00535 -0.00376
Br18 -0.00013 0.00001 -0.00011
Br19 0.00268 0.00001 0.00241
Br20 0.00089 -0.00012 -0.00136
Br21 0.01287 -0.00102 0.00456
Br22 0.04768 0.01195 -0.00544
Br23 0.00079 0.00047 -0.00064
Br24 0.00029 -0.00035 -0.00014
Br25 -0.00062 -0.00067 0.00179
Br26 0.00004 0.00037 -0.00063
Br27 -0.00012 -0.00145 0.00044
Br28 -0.00167 -0.00182 -0.00201
Br29 -0.00108 0.00042 -0.00012
Br30 0.00143 -0.00100 0.00062
Br31 -0.00064 -0.00002 0.00117
Br32 0.00190 -0.00176 -0.00117
Br33 0.00100 -0.00200 0.00031
Br34 0.00129 -0.00009 -0.00184
Br35 0.00023 0.00040 -0.00039
Br36 -0.00049 0.00045 0.00138
Br37 -0.00037 0.00011 -0.00009
Br38 -0.00078 0.00087 -0.00028
Br39 -0.00005 0.00163 -0.00082
Br40 -0.00010 0.00037 -0.00026
Br41 0.00018 -0.00017 0.00024
Br42 0.00046 0.00008 -0.00100
Br43 0.00223 -0.00019 -0.00022
Br44 0.00091 -0.00178 0.00019
Sn1 -0.01283 0.00857 0.00242
Sn2 -0.00343 0.00140 -0.00011
Sn3 -0.00970 0.01648 0.00232
Sn4 0.00052 0.00061 0.00155
Gd1 -0.00837 -0.00102 -0.00420
Gd2 -0.10247 -0.01105 0.00448
Gd3 -0.00010 0.00003 0.00212
Gd4 0.00120 0.00054 -0.00140
Ho1 -0.00541 0.00191 0.00580
Ho2 -0.00445 0.00069 0.00279
Ho3 -0.00092 -0.00098 0.00213
Ho4 0.00087 0.00038 -0.00117

Gd2 moved by -0.01500 -0.00004 0.00003; energy -225851.664123
Sc1 -0.00052 -0.00032 -0.00020
Sc2 0.00068 0.00125 -0.00083
Sc3 0.00109 0.00014 0.00060
Sc4 -0.00062 -0.00270 0.00075
Br1 0.00049 -0.00034 -0.00077
Br2 0.00037 -0.00003 0.00053
Br3 -0.01645 -0.00471 -0.00315
Br4 -0.00016 0.00134 0.00065
Br5 -0.00005 -0.00012 -0.00144
Br6 -0.02657 -0.00708 0.01188
Br7 -0.00072 0.00015 -0.00062
Br8 0.00024 0.00011 -0.00046
Br9 -0.00121 -0.00011 0.00232
Br10 -0.00096 -0.00041 -0.00072
Br11 -0.02160 0.01702 0.00423
Br12 0.00005 0.00021 -0.00001
Br13 0.00036 -0.00067 0.00036
Br14 -0.00659 0.00374 -0.00205
Br15 -0.00072 -0.00133 0.00117
Br16 -0.00123 0.00074 -0.00097
Br17 -0.00956 0.00753 0.00387
Br18 -0.00033 -0.00025 -0.00009
Br19 -0.00252 -0.00083 -0.00201
Br20 0.00030 0.00012 -0.00052
Br21 -0.00887 -0.00025 -0.00368
Br22 -0.04343 -0.00910 0.00465
Br23 0.00052 -0.00004 -0.00002
Br24 0.00040 0.00005 -0.00003
Br25 -0.00064 0.00055 -0.00011
Br26 -0.00070 -0.00052 -0.00026
Br27 -0.00125 -0.00008 -0.00003
Br28 -0.00225 0.00300 0.00132
Br29 -0.00121 0.00024 -0.00009
Br30 0.00010 0.00110 0.00069
Br31 -0.00055 0.00002 0.00070
Br32 -0.00030 -0.00028 0.00113
Br33 0.00030 -0.00148 0.00024
Br34 0.00137 0.00018 -0.00116
Br35 0.00026 0.00050 -0.00031
Br36 -0.00051 0.00082 0.00021
Br37 -0.00036 0.00089 -0.00042
Br38 -0.00090 0.00175 0.00026
Br39 -0.00132 0.00099 0.00124
Br40 -0.00004 0.00045 -0.00015
Br41 0.00027 0.00041 -0.00004
Br42 0.00034 0.00029 -0.00080
Br43 0.00240 0.00049 0.00015
Br44 -0.00070 0.00370 0.00048
Sn1 0.01196 -0.00722 -0.00445
Sn2 0.00526 -0.00586 0.00300
Sn3 0.00769 -0.01182 -0.00520
Sn4 0.00037 -0.00192 0.00048
Gd1 0.00747 0.00247 0.00581
Gd2 0.10099 0.01208 -0.00615
Gd3 -0.00007 -0.00088 -0.00037
Gd4 -0.00028 -0.00197 -0.00020
Ho1 0.00724 0.00085 -0.00925
Ho2 0.00266 -0.00174 -0.00009
Ho3 -0.00093 -0.00176 0.00134
Ho4 0.00086 0.00066 -0.00145

Gd2 moved by -0.00191 0.01488 0.00001; energy -225851.663898
Sc1 -0.00056 -0.00254 -0.00069
Sc2 0.00043 0.00057 -0.00083
Sc3 0.00161 0.00580 -0.00169
Sc4 0.00020 0.00300 0.00353
Br1 0.00040 -0.00077 0.00069
Br2 0.00044 0.00050 0.00052
Br3 0.00548 0.00690 0.00273
Br4 -0.00056 -0.00046 -0.00044
Br5 -0.00021 -0.00155 0.00043
Br6 0.00894 0.00914 -0.00583
Br7 -0.00073 -0.00047 -0.00052
Br8 0.00094 -0.00225 0.00148
Br9 0.00022 -0.00005 -0.00061
Br10 -0.00024 -0.00184 0.00360
Br11 -0.02954 0.03212 0.00688
Br12 0.00083 0.00213 -0.00033
Br13 0.00057 0.00046 0.00028
Br14 -0.01046 0.01649 -0.00309
Br15 0.00059 0.00373 0.00066
Br16 0.00021 0.00626 -0.00014
Br17 -0.01638 0.02513 0.00809
Br18 -0.00003 0.00077 0.00004
Br19 -0.00014 0.00493 -0.00086
Br20 -0.00053 0.00089 0.00170
Br21 -0.00056 0.00789 -0.00108
Br22 0.01433 0.00870 -0.00207
Br23 0.00039 -0.00057 -0.00185
Br24 0.00023 -0.00055 -0.00009
Br25 -0.00100 -0.00182 0.00110
Br26 -0.00088 -0.00154 0.00043
Br27 -0.00188 -0.00092 -0.00078
Br28 -0.00241 -0.00264 -0.00077
Br29 -0.00122 0.00082 -0.00026
Br30 -0.00060 -0.00114 -0.00088
Br31 -0.00081 -0.00031 0.00150
Br32 0.00071 -0.00288 -0.00335
Br33 -0.00106 -0.00728 0.00041
Br34 0.00118 -0.00101 -0.00164
Br35 0.00016 -0.00044 -0.00037
Br36 -0.00043 -0.00145 -0.00058
Br37 -0.00085 -0.00181 -0.00028
Br38 -0.00144 -0.00146 0.00012
Br39 -0.00197 -0.00281 0.00244
Br40 -0.00027 -0.00041 -0.00036
Br41 -0.00013 -0.00213 0.00004
Br42 0.00082 -0.00035 -0.00223
Br43 0.00204 -0.00192 0.00015
Br44 -0.00046 -0.00418 -0.00001
Sn1 0.01274 0.02507 -0.00538
Sn2 0.00564 -0.01146 0.01470
Sn3 0.00896 0.02094 -0.00100
Sn4 0.00149 0.00376 -0.00214
Gd1 -0.00112 -0.00242 -0.00804
Gd2 0.00174 -0.13257 -0.00242
Gd3 0.00036 0.00538 0.00301
Gd4 0.00153 0.00963 -0.00045
Ho1 -0.00096 -0.00128 0.00728
Ho2 0.00447 -0.00734 -0.01252
Ho3 -0.00097 0.00053 0.00240
Ho4 0.00076 0.00107 -0.00059

Gd2 moved by 0.00191 -0.01488 -0.00001; energy -225851.663883
Sc1 -0.00099 0.00146 0.00124
Sc2 0.00065 0.00211 0.00013
Sc3 -0.00007 -0.00473 0.00112
Sc4 -0.00129 -0.00567 -0.00285
Br1 0.00060 -0.00050 -0.00227
Br2 0.00023 -0.00033 0.00036
Br3 -0.00831 -0.00702 0.00006
Br4 -0.00013 0.00074 0.00061
Br5 -0.00001 -0.00039 -0.00110
Br6 -0.01383 -0.00946 0.00610
Br7 -0.00081 0.00037 -0.00078
Br8 0.00135 0.00160 -0.00127
Br9 -0.00101 -0.00032 0.00239
Br10 0.00162 -0.00079 -0.00406
Br11 0.03304 -0.03724 -0.00734
Br12 0.00042 -0.00201 -0.00131
Br13 0.00016 -0.00146 0.00023
Br14 0.00881 -0.01606 0.00287
Br15 -0.00108 -0.00462 0.00004
Br16 -0.00152 -0.00275 -0.00041
Br17 0.01413 -0.02169 -0.00694
Br18 -0.00043 -0.00101 -0.00023
Br19 0.00028 -0.00576 0.00125
Br20 0.00172 -0.00089 -0.00355
Br21 0.00447 -0.00913 0.00184
Br22 -0.01284 -0.00725 0.00163
Br23 0.00091 0.00099 0.00119
Br24 0.00046 0.00025 -0.00008
Br25 -0.00026 0.00172 0.00057
Br26 0.00022 0.00138 -0.00131
Br27 0.00050 -0.00060 0.00120
Br28 -0.00153 0.00389 0.00013
Br29 -0.00107 -0.00017 0.00005
Br30 0.00214 0.00123 0.00220
Br31 -0.00038 0.00032 0.00037
Br32 0.00088 0.00085 0.00331
Br33 0.00237 0.00377 0.00013
Br34 0.00148 0.00109 -0.00136
Br35 0.00032 0.00133 -0.00032
Br36 -0.00058 0.00273 0.00218
Br37 0.00013 0.00281 -0.00023
Br38 -0.00023 0.00409 -0.00014
Br39 0.00061 0.00544 -0.00204
Br40 0.00013 0.00123 -0.00004
Br41 0.00059 0.00237 0.00016
Br42 -0.00002 0.00072 0.00043
Br43 0.00260 0.00223 -0.00022
Br44 0.00069 0.00610 0.00068
Sn1 -0.01386 -0.02401 0.00342
Sn2 -0.00375 0.00694 -0.01170
Sn3 -0.01068 -0.01638 -0.00196
Sn4 -0.00060 -0.00507 0.00419
Gd1 0.00024 0.00392 0.00959
Gd2 -0.00203 0.13392 0.00080
Gd3 -0.00052 -0.00622 -0.00127
Gd4 -0.00063 -0.01108 -0.00114
Ho1 0.00279 0.00405 -0.01069
Ho2 -0.00619 0.00626 0.01512
Ho3 -0.00088 -0.00327 0.00106
Ho4 0.00098 -0.00003 -0.00203

Gd2 moved by -0.00203 -0.00111 0.01482; energy -225851.664217
Sc1 -0.00241 -0.00011 0.00841
Sc2 -0.00058 0.00116 0.00542
Sc3 0.00013 -0.00276 0.00028
Sc4 -0.00031 0.00104 0.00025
Br1 0.00066 0.00060 -0.00359
Br2 -0.00002 0.00004 -0.00051
Br3 0.00731 0.00252 0.01099
Br4 -0.00096 -0.00232 -0.00040
Br5 0.00054 0.00194 -0.00063
Br6 -0.02451 -0.00959 0.02191
Br7 -0.00098 -0.00003 -0.00152
Br8 0.00193 0.00227 -0.00035
Br9 0.00139 -0.00103 -0.00417
Br10 0.00088 0.00161 0.00297
Br11 -0.00496 0.00065 0.00541
Br12 0.00105 -0.00067 -0.00560
Br13 0.00008 -0.00007 -0.00083
Br14 0.00582 -0.00931 0.00901
Br15 -0.00079 -0.00054 -0.00128
Br16 -0.00085 0.00130 -0.00139
Br17 -0.00977 0.01482 0.01579
Br18 -0.00041 0.00030 -0.00142
Br19 -0.00108 -0.00069 -0.00651
Br20 0.00287 -0.00044 -0.00706
Br21 0.01348 -0.00438 0.01155
Br22 -0.01046 -0.00030 0.00574
Br23 0.00038 -0.00061 -0.00215
Br24 0.00021 -0.00010 -0.00076
Br25 -0.00037 0.00034 0.00250
Br26 0.00003 0.00256 -0.00133
Br27 -0.00044 -0.00490 0.00005
Br28 -0.00243 0.00182 0.00198
Br29 -0.00151 0.00040 -0.00147
Br30 0.00071 -0.00227 0.00069
Br31 0.00031 -0.00017 -0.00145
Br32 0.00069 -0.00195 0.00329
Br33 -0.00024 -0.00180 0.00087
Br34 0.00141 -0.00021 -0.00284
Br35 -0.00001 0.00036 -0.00104
Br36 -0.00031 0.00045 0.00260
Br37 -0.00047 0.00070 -0.00032
Br38 -0.00066 0.00147 0.00012
Br39 -0.00136 0.00123 0.00229
Br40 -0.00023 0.00024 -0.00091
Br41 0.00045 0.00021 0.00026
Br42 0.00118 -0.00018 -0.00282
Br43 0.00227 0.00039 0.00122
Br44 -0.00043 0.00287 0.00082
Sn1 0.00443 -0.00394 -0.01315
Sn2 0.00043 0.00900 0.00889
Sn3 0.00264 -0.00274 -0.01268
Sn4 0.00022 -0.00398 0.00030
Gd1 -0.00409 -0.00815 0.01209
Gd2 0.02031 0.01098 -0.08572
Gd3 0.00112 0.00138 0.00028
Gd4 -0.00029 -0.00144 -0.00417
Ho1 0.00241 0.00899 0.00819
Ho2 -0.00375 -0.00691 0.01396
Ho3 -0.00119 -0.00102 0.00487
Ho4 0.00055 0.00097 0.00309

Gd2 moved by 0.00203 0.00111 -0.01482; energy -225851.664250
Sc1 0.00086 -0.00096 -0.00784
Sc2 0.00166 0.00151 -0.00612
Sc3 0.00141 0.00383 -0.00082
Sc4 -0.00077 -0.00371 0.00047
Br1 0.00034 -0.00185 0.00199
Br2 0.00069 0.00012 0.00139
Br3 -0.01035 -0.00294 -0.00843
Br4 0.00027 0.00262 0.00055
Br5 -0.00076 -0.00384 -0.00004
Br6 0.01890 0.00861 -0.02127
Br7 -0.00055 -0.00005 0.00022
Br8 0.00035 -0.00292 0.00055
Br9 -0.00218 0.00067 0.00596
Br10 0.00049 -0.00420 -0.00337
Br11 0.00653 -0.00327 -0.00538
Br12 0.00020 0.00077 0.00395
Br13 0.00065 -0.00093 0.00134
Br14 -0.00735 0.00960 -0.00897
Br15 0.00031 -0.00036 0.00197
Br16 -0.00047 0.00218 0.00085
Br17 0.00801 -0.01224 -0.01556
Br18 -0.00005 -0.00054 0.00122
Br19 0.00122 -0.00012 0.00705
Br20 -0.00168 0.00043 0.00520
Br21 -0.00894 0.00291 -0.00970
Br22 0.01195 0.00197 -0.00610
Br23 0.00091 0.00102 0.00149
Br24 0.00048 -0.00019 0.00059
Br25 -0.00088 -0.00044 -0.00084
Br26 -0.00069 -0.00273 0.00044
Br27 -0.00093 0.00333 0.00038
Br28 -0.00150 -0.00057 -0.00260
Br29 -0.00078 0.00024 0.00126
Br30 0.00082 0.00236 0.00060
Br31 -0.00149 0.00017 0.00330
Br32 0.00089 -0.00008 -0.00329
Br33 0.00155 -0.00169 -0.00032
Br34 0.00125 0.00029 -0.00015
Br35 0.00049 0.00053 0.00034
Br36 -0.00069 0.00081 -0.00103
Br37 -0.00026 0.00030 -0.00019
Br38 -0.00102 0.00116 -0.00013
Br39 -0.00002 0.00137 -0.00184
Br40 0.00009 0.00057 0.00051
Br41 0.00001 0.00003 -0.00007
Br42 -0.00038 0.00054 0.00101
Br43 0.00236 -0.00008 -0.00127
Br44 0.00065 -0.00094 -0.00015
Sn1 -0.00522 0.00534 0.01103
Sn2 0.00143 -0.01333 -0.00593
Sn3 -0.00448 0.00704 0.00969
Sn4 0.00068 0.00263 0.00170
Gd1 0.00315 0.00952 -0.01042
Gd2 -0.01895 -0.01034 0.08280
Gd3 -0.00127 -0.00221 0.00142
Gd4 0.00121 0.00000 0.00257
Ho1 -0.00067 -0.00633 -0.01160
Ho2 0.00197 0.00598 -0.01132
Ho3 -0.00066 -0.00172 -0.00139
Ho4 0.00119 0.00009 -0.00570

Ho1 moved by 0.01500 0.00004 -0.00003; energy -225851.664127
Sc1 0.00087 0.00015 -0.00043
Sc2 0.00660 -0.00015 -0.00887
Sc3 0.00060 0.00264 -0.00027
Sc4 -0.01411 0.01198 -0.00600
Br1 0.00008 -0.00071 0.00074
Br2 -0.00006 -0.00004 0.00025
Br3 0.01254 -0.00295 -0.01501
Br4 0.03767 0.01163 0.01203
Br5 -0.00019 -0.00096 -0.00008
Br6 -0.00197 -0.00056 0.00136
Br7 -0.00053 0.00147 0.00038
Br8 0.00142 -0.00160 0.00026
Br9 0.00505 -0.00231 -0.01445
Br10 0.00101 -0.00126 0.00089
Br11 0.00233 -0.00109 -0.00071
Br12 0.00050 0.00002 -0.00042
Br13 -0.00115 -0.00102 0.00052
Br14 0.00127 -0.00046 -0.00081
Br15 0.01468 -0.01495 0.00839
Br16 -0.00071 0.00173 -0.00003
Br17 -0.00083 0.00127 0.00029
Br18 -0.00083 -0.00114 0.00080
Br19 0.03876 0.01183 0.01211
Br20 0.00069 -0.00044 0.00034
Br21 0.00210 -0.00069 0.00074
Br22 0.00098 0.00038 -0.00131
Br23 0.00064 0.00021 -0.00031
Br24 -0.00061 0.00135 -0.00008
Br25 -0.00062 -0.00035 0.00081
Br26 0.00016 -0.00200 -0.00015
Br27 -0.00070 -0.00078 0.00025
Br28 -0.00201 0.00049 -0.00015
Br29 -0.00131 -0.00006 0.00007
Br30 0.01477 -0.01323 0.00821
Br31 -0.00047 -0.00019 0.00063
Br32 0.00081 -0.00110 0.00007
Br33 0.00072 -0.00202 0.00029
Br34 0.00134 0.00010 -0.00142
Br35 0.00020 0.00040 -0.00050
Br36 0.00049 -0.00038 0.00246
Br37 -0.00023 -0.00136 0.00001
Br38 -0.00088 0.00138 0.00012
Br39 -0.00071 0.00123 0.00079
Br40 -0.00011 0.00052 -0.00024
Br41 0.00092 -0.00152 0.00049
Br42 0.00212 -0.00031 -0.00273
Br43 0.00233 0.00020 0.00022
Br44 0.00060 0.00028 0.00001
Sn1 -0.00307 0.00342 -0.00227
Sn2 0.00094 -0.00219 0.00109
Sn3 -0.00121 0.00276 -0.00146
Sn4 0.00046 -0.00074 0.00006
Gd1 -0.00066 0.00090 -0.00084
Gd2 -0.00628 -0.00231 -0.00036
Gd3 -0.00007 -0.00046 0.00058
Gd4 0.00013 0.00011 -0.00165
Ho1 -0.10175 -0.00746 0.00760
Ho2 -0.01291 0.01234 -0.00414
Ho3 -0.00097 -0.00266 0.00290
Ho4 0.00114 0.00069 -0.00106

Ho1 moved by -0.01500 -0.00004 0.00003; energy -225851.664099
Sc1 -0.00242 -0.00121 0.00097
Sc2 -0.00556 0.00283 0.00821
Sc3 0.00095 -0.00157 -0.00029
Sc4 0.01312 -0.01474 0.00674
Br1 0.00093 -0.00056 -0.00233
Br2 0.00072 0.00020 0.00064
Br3 -0.01508 0.00293 0.01833
Br4 -0.04040 -0.01286 -0.01255
Br5 -0.00004 -0.00096 -0.00059
Br6 -0.00266 0.00025 -0.00128
Br7 -0.00100 -0.00157 -0.00169
Br8 0.00087 0.00095 -0.00006
Br9 -0.00587 0.00188 0.01582
Br10 0.00036 -0.00135 -0.00131
Br11 -0.00065 -0.00153 0.00071
Br12 0.00076 0.00008 -0.00124
Br13 0.00189 0.00003 0.00000
Br14 -0.00255 0.00002 0.00145
Br15 -0.01501 0.01431 -0.00776
Br16 -0.00060 0.00176 -0.00051
Br17 -0.00076 0.00077 -0.00027
Br18 0.00038 0.00091 -0.00099
Br19 -0.03664 -0.01125 -0.01095
Br20 0.00049 0.00043 -0.00218
Br21 0.00183 -0.00054 -0.00010
Br22 0.00040 0.00116 0.00089
Br23 0.00066 0.00021 -0.00035
Br24 0.00130 -0.00165 -0.00009
Br25 -0.00064 0.00025 0.00085
Br26 -0.00082 0.00182 -0.00073
Br27 -0.00068 -0.00077 0.00016
Br28 -0.00192 0.00075 -0.00050
Br29 -0.00098 0.00071 -0.00028
Br30 -0.01342 0.01316 -0.00689
Br31 -0.00072 0.00019 0.00123
Br32 0.00078 -0.00093 -0.00009
Br33 0.00059 -0.00147 0.00025
Br34 0.00132 -0.00001 -0.00158
Br35 0.00028 0.00050 -0.00020
Br36 -0.00150 0.00166 -0.00089
Br37 -0.00050 0.00235 -0.00052
Br38 -0.00079 0.00124 -0.00014
Br39 -0.00066 0.00138 -0.00037
Br40 -0.00003 0.00030 -0.00016
Br41 -0.00047 0.00177 -0.00030
Br42 -0.00134 0.00070 0.00095
Br43 0.00230 0.00011 -0.00029
Br44 -0.00038 0.00163 0.00066
Sn1 0.00215 -0.00208 0.00023
Sn2 0.00092 -0.00226 0.00186
Sn3 -0.00066 0.00169 -0.00148
Sn4 0.00044 -0.00059 0.00197
Gd1 -0.00025 0.00054 0.00243
Gd2 0.00639 0.00315 -0.00134
Gd3 -0.00009 -0.00038 0.00114
Gd4 0.00079 -0.00156 0.00007
Ho1 0.10366 0.01022 -0.01100
Ho2 0.01107 -0.01330 0.00671
Ho3 -0.00087 -0.00007 0.00055
Ho4 0.00060 0.00036 -0.00157

Ho1 moved by -0.00191 0.01488 0.00001; energy -225851.663857
Sc1 -0.00048 -0.00384 -0.00645
Sc2 -0.00280 -0.00228 0.00506
Sc3 0.00277 0.01359 -0.00042
Sc4 0.01389 0.02354 0.00366
Br1 0.00080 0.00024 -0.00168
Br2 0.00107 -0.00145 0.00157
Br3 -0.00830 0.00685 0.01341
Br4 0.01517 0.01281 0.00467
Br5 0.00007 -0.00019 -0.00038
Br6 -0.00238 0.00184 -0.00064
Br7 -0.00060 0.00045 -0.00135
Br8 -0.00054 -0.00719 -0.00019
Br9 -0.00304 0.00147 0.00645
Br10 0.00079 -0.00070 0.00020
Br11 0.00066 0.00226 -0.00026
Br12 0.00063 0.00060 0.00023
Br13 0.00195 0.00230 0.00036
Br14 -0.00094 -0.00095 -0.00442
Br15 -0.02436 0.03811 -0.01594
Br16 -0.00067 0.00214 -0.00031
Br17 -0.00102 0.00060 -0.00109
Br18 0.00043 0.00232 -0.00040
Br19 0.01343 0.01089 0.00411
Br20 -0.00208 0.00017 0.00546
Br21 0.00200 -0.00019 -0.00038
Br22 0.00091 -0.00045 -0.00113
Br23 0.00064 -0.00053 -0.00025
Br24 -0.00012 0.00060 -0.00092
Br25 -0.00091 -0.00180 0.00055
Br26 -0.00195 -0.00645 -0.00050
Br27 -0.00084 -0.00152 0.00010
Br28 -0.00215 -0.00075 -0.00040
Br29 -0.00126 -0.00071 0.00046
Br30 -0.02168 0.03502 -0.01419
Br31 -0.00032 -0.00117 0.00027
Br32 0.00069 -0.00164 -0.00090
Br33 0.00038 -0.00389 0.00035
Br34 0.00135 -0.00058 -0.00283
Br35 -0.00004 -0.00150 -0.00066
Br36 -0.00174 -0.00178 0.00609
Br37 -0.00213 -0.00607 -0.00015
Br38 -0.00076 0.00092 -0.00015
Br39 -0.00045 0.00148 0.00111
Br40 -0.00033 -0.00137 -0.00065
Br41 -0.00121 -0.00607 0.00040
Br42 0.00237 -0.00123 -0.00692
Br43 0.00212 -0.00024 0.00046
Br44 -0.00114 0.00173 0.00183
Sn1 0.00040 -0.00701 -0.00570
Sn2 0.00103 -0.00173 0.00224
Sn3 0.00012 0.00671 0.00051
Sn4 0.00032 -0.00116 0.00073
Gd1 -0.00070 -0.00131 0.00109
Gd2 0.00143 -0.00185 0.00664
Gd3 0.00030 0.00154 0.00145
Gd4 0.00075 0.00438 -0.00413
Ho1 0.00579 -0.13852 -0.00768
Ho2 0.01387 0.02678 0.00546
Ho3 -0.00219 0.00127 0.00751
Ho4 0.00097 0.00552 -0.00144

Ho1 moved by 0.00191 -0.01488 -0.00001; energy -225851.663821
Sc1 -0.00108 0.00274 0.00698
Sc2 0.00383 0.00497 -0.00566
Sc3 -0.00122 -0.01253 -0.00014
Sc4 -0.01516 -0.02646 -0.00300
Br1 0.00020 -0.00150 0.00008
Br2 -0.00039 0.00162 -0.00068
Br3 0.00574 -0.00714 -0.01053
Br4 -0.01620 -0.01261 -0.00457
Br5 -0.00030 -0.00172 -0.00029
Br6 -0.00225 -0.00216 0.00071
Br7 -0.00094 -0.00056 0.00004
Br8 0.00283 0.00652 0.00039
Br9 0.00214 -0.00171 -0.00445
Br10 0.00058 -0.00191 -0.00062
Br11 0.00102 -0.00491 0.00027
Br12 0.00063 -0.00050 -0.00189
Br13 -0.00121 -0.00328 0.00016
Br14 -0.00037 0.00055 0.00504
Br15 0.02257 -0.03600 0.01550
Br16 -0.00064 0.00135 -0.00023
Br17 -0.00057 0.00144 0.00111
Br18 -0.00088 -0.00254 0.00020
Br19 -0.01304 -0.01164 -0.00365
Br20 0.00325 -0.00017 -0.00730
Br21 0.00193 -0.00105 0.00102
Br22 0.00048 0.00201 0.00071
Br23 0.00066 0.00095 -0.00040
Br24 0.00081 -0.00092 0.00075
Br25 -0.00035 0.00170 0.00110
Br26 0.00127 0.00629 -0.00039
Br27 -0.00054 -0.00002 0.00031
Br28 -0.00178 0.00199 -0.00025
Br29 -0.00103 0.00137 -0.00067
Br30 0.02439 -0.03784 0.01668
Br31 -0.00087 0.00117 0.00160
Br32 0.00090 -0.00039 0.00087
Br33 0.00093 0.00040 0.00019
Br34 0.00131 0.00066 -0.00016
Br35 0.00053 0.00240 -0.00003
Br36 0.00075 0.00306 -0.00452
Br37 0.00141 0.00708 -0.00036
Br38 -0.00092 0.00170 0.00013
Br39 -0.00092 0.00113 -0.00068
Br40 0.00019 0.00218 0.00025
Br41 0.00167 0.00632 -0.00021
Br42 -0.00158 0.00160 0.00516
Br43 0.00251 0.00055 -0.00053
Br44 0.00137 0.00018 -0.00117
Sn1 -0.00131 0.00840 0.00369
Sn2 0.00084 -0.00273 0.00071
Sn3 -0.00199 -0.00228 -0.00345
Sn4 0.00058 -0.00015 0.00130
Gd1 -0.00022 0.00275 0.00050
Gd2 -0.00129 0.00265 -0.00839
Gd3 -0.00047 -0.00238 0.00027
Gd4 0.00017 -0.00582 0.00256
Ho1 -0.00368 0.14120 0.00404
Ho2 -0.01541 -0.02754 -0.00279
Ho3 0.00036 -0.00398 -0.00408
Ho4 0.00077 -0.00447 -0.00120

Ho1 moved by -0.00203 -0.00111 0.01482; energy -225851.663880
Sc1 -0.00173 -0.00734 0.00366
Sc2 -0.00912 0.00524 0.02534
Sc3 0.00067 -0.00095 -0.00356
Sc4 -0.00653 -0.00309 -0.01007
Br1 0.00176 -0.00017 -0.00769
Br2 0.00057 0.00160 0.00019
Br3 -0.03080 0.01026 0.04795
Br4 0.00511 -0.00025 0.00515
Br5 0.00022 -0.00090 -0.00150
Br6 -0.00275 0.00081 -0.00398
Br7 -0.00191 -0.00367 -0.00329
Br8 0.00160 0.00043 0.00116
Br9 -0.01487 0.00492 0.03443
Br10 0.00021 -0.00118 -0.00552
Br11 0.00114 -0.00040 -0.00177
Br12 0.00084 0.00030 -0.00433
Br13 0.00146 0.00299 -0.00187
Br14 -0.00170 -0.00286 0.00452
Br15 0.00880 -0.01192 0.00952
Br16 -0.00033 0.00193 -0.00143
Br17 -0.00079 -0.00058 -0.00248
Br18 0.00050 0.00302 -0.00274
Br19 0.00645 0.00045 0.00703
Br20 -0.00010 0.00096 0.00160
Br21 0.00199 -0.00066 -0.00298
Br22 0.00061 -0.00187 -0.00012
Br23 0.00064 0.00030 -0.00191
Br24 0.00091 -0.00450 -0.00143
Br25 -0.00075 0.00036 0.00239
Br26 0.00030 0.00044 0.00046
Br27 -0.00061 -0.00125 -0.00029
Br28 -0.00184 0.00031 -0.00156
Br29 -0.00129 0.00186 -0.00072
Br30 0.01018 -0.01228 0.01034
Br31 -0.00128 0.00044 0.00276
Br32 0.00095 -0.00129 -0.00139
Br33 0.00047 -0.00178 0.00028
Br34 0.00118 -0.00053 -0.00376
Br35 0.00034 -0.00031 -0.00031
Br36 -0.00077 0.00128 0.00232
Br37 0.00019 0.00109 0.00065
Br38 -0.00042 0.00127 -0.00081
Br39 0.00006 0.00271 -0.00266
Br40 -0.00037 -0.00028 -0.00055
Br41 0.00086 0.00076 0.00109
Br42 -0.00099 0.00008 0.00336
Br43 0.00244 0.00007 -0.00142
Br44 -0.00004 0.00400 0.00064
Sn1 0.00036 -0.01023 0.00850
Sn2 0.00084 -0.00188 0.00539
Sn3 -0.00088 0.00540 -0.00044
Sn4 0.00026 -0.00088 0.00633
Gd1 0.00009 -0.00021 0.00957
Gd2 0.00834 0.01091 0.01019
Gd3 0.00029 0.00016 0.00410
Gd4 -0.00043 -0.00267 -0.00008
Ho1 0.02432 0.00823 -0.12961
Ho2 -0.00586 -0.00237 -0.01038
Ho3 0.00032 0.00452 0.00256
Ho4 0.00088 -0.00080 -0.00084

Ho1 moved by 0.00203 0.00111 -0.01482; energy -225851.663938
Sc1 0.00018 0.00632 -0.00309
Sc2 0.01024 -0.00260 -0.02614
Sc3 0.00088 0.00203 0.00300
Sc4 0.00547 0.00054 0.01076
Br1 -0.00075 -0.00110 0.00608
Br2 0.00010 -0.00144 0.00069
Br3 0.02649 -0.00940 -0.04139
Br4 -0.00550 0.00071 -0.00486
Br5 -0.00045 -0.00101 0.00083
Br6 -0.00188 -0.00112 0.00407
Br7 0.00038 0.00359 0.00200
Br8 0.00070 -0.00107 -0.00095
Br9 0.01579 -0.00587 -0.03618
Br10 0.00116 -0.00143 0.00508
Br11 0.00053 -0.00222 0.00176
Br12 0.00042 -0.00020 0.00266
Br13 -0.00073 -0.00400 0.00240
Br14 0.00037 0.00241 -0.00383
Br15 -0.00931 0.01107 -0.00869
Br16 -0.00099 0.00156 0.00089
Br17 -0.00080 0.00260 0.00250
Br18 -0.00097 -0.00327 0.00256
Br19 -0.00658 -0.00141 -0.00681
Br20 0.00130 -0.00097 -0.00350
Br21 0.00195 -0.00058 0.00361
Br22 0.00078 0.00341 -0.00029
Br23 0.00066 0.00012 0.00125
Br24 -0.00023 0.00421 0.00127
Br25 -0.00050 -0.00046 -0.00071
Br26 -0.00097 -0.00059 -0.00134
Br27 -0.00077 -0.00030 0.00070
Br28 -0.00209 0.00092 0.00092
Br29 -0.00100 -0.00121 0.00051
Br30 -0.00861 0.01224 -0.00915
Br31 0.00010 -0.00044 -0.00091
Br32 0.00064 -0.00074 0.00138
Br33 0.00084 -0.00171 0.00026
Br34 0.00148 0.00061 0.00077
Br35 0.00014 0.00121 -0.00040
Br36 -0.00024 -0.00001 -0.00069
Br37 -0.00093 -0.00011 -0.00116
Br38 -0.00126 0.00136 0.00079
Br39 -0.00142 -0.00009 0.00309
Br40 0.00023 0.00110 0.00014
Br41 -0.00040 -0.00055 -0.00089
Br42 0.00181 0.00030 -0.00519
Br43 0.00220 0.00024 0.00136
Br44 0.00026 -0.00206 0.00004
Sn1 -0.00126 0.01148 -0.01049
Sn2 0.00102 -0.00255 -0.00245
Sn3 -0.00098 -0.00094 -0.00251
Sn4 0.00064 -0.00046 -0.00431
Gd1 -0.00101 0.00166 -0.00798
Gd2 -0.00814 -0.00999 -0.01185
Gd3 -0.00045 -0.00100 -0.00237
Gd4 0.00134 0.00122 -0.00153
Ho1 -0.02263 -0.00577 0.12612
Ho2 0.00410 0.00120 0.01301
Ho3 -0.00217 -0.00729 0.00092
Ho4 0.00085 0.00185 -0.00176

Ho2 moved by 0.01500 0.00004 -0.00003; energy -225851.664087
Sc1 0.00513 -0.00308 -0.00816
Sc2 0.00063 0.00044 0.00079
Sc3 -0.01294 0.01271 -0.00676
Sc4 -0.00062 0.00052 0.00039
Br1 0.00047 -0.00053 -0.00076
Br2 -0.00121 -0.00025 0.00055
Br3 -0.00022 -0.00122 0.00260
Br4 -0.00022 -0.00113 0.00024
Br5 -0.00014 -0.00093 -0.00018
Br6 -0.00247 -0.00057 0.00063
Br7 -0.00083 0.00000 -0.00069
Br8 0.03851 0.01224 0.01467
Br9 0.00116 -0.00075 -0.00069
Br10 0.00076 -0.00133 0.00014
Br11 0.00138 -0.00163 -0.00056
Br12 0.00032 0.00032 0.00073
Br13 -0.00065 0.00096 0.00017
Br14 0.01438 -0.00384 -0.01911
Br15 0.03646 0.01112 0.01479
Br16 -0.00076 0.00164 -0.00002
Br17 0.00001 0.00159 0.00166
Br18 -0.00004 0.00136 0.00073
Br19 0.01585 -0.01633 0.00714
Br20 0.00526 -0.00123 -0.01448
Br21 0.00215 -0.00067 0.00110
Br22 0.00203 0.00093 -0.00059
Br23 0.00056 0.00018 0.00022
Br24 0.00036 -0.00026 -0.00021
Br25 0.00064 -0.00100 -0.00015
Br26 0.01540 -0.01462 0.00657
Br27 -0.00068 -0.00066 0.00038
Br28 -0.00202 0.00073 -0.00036
Br29 -0.00170 -0.00068 0.00095
Br30 0.00123 -0.00194 0.00111
Br31 -0.00043 -0.00039 0.00233
Br32 0.00090 -0.00100 0.00058
Br33 0.00144 -0.00151 -0.00064
Br34 0.00131 0.00003 -0.00146
Br35 -0.00008 0.00041 -0.00049
Br36 -0.00049 0.00038 0.00082
Br37 0.00031 -0.00100 0.00024
Br38 -0.00087 0.00129 0.00004
Br39 -0.00075 0.00118 0.00034
Br40 -0.00022 0.00010 -0.00003
Br41 0.00043 -0.00136 0.00019
Br42 0.00044 0.00005 -0.00100
Br43 0.00235 0.00011 -0.00008
Br44 0.00020 0.00048 0.00026
Sn1 -0.00089 0.00174 -0.00157
Sn2 0.00065 -0.00208 -0.00015
Sn3 -0.00505 -0.00013 -0.00007
Sn4 0.00049 -0.00061 0.00080
Gd1 -0.00055 0.00066 -0.00032
Gd2 -0.00350 0.00536 -0.00393
Gd3 -0.00008 -0.00053 0.00052
Gd4 0.00056 -0.00010 -0.00034
Ho1 -0.01103 0.01463 -0.00738
Ho2 -0.10529 -0.00966 0.00895
Ho3 -0.00066 -0.00122 0.00179
Ho4 0.00262 0.00108 -0.00226

Ho2 moved by -0.01500 -0.00004 0.00003; energy -225851.664112
Sc1 -0.00671 0.00202 0.00877
Sc2 0.00045 0.00225 -0.00150
Sc3 0.01440 -0.01156 0.00616
Sc4 -0.00046 -0.00320 0.00031
Br1 0.00053 -0.00074 -0.00082
Br2 0.00190 0.00042 0.00034
Br3 -0.00244 0.00114 0.00037
Br4 -0.00046 0.00143 -0.00007
Br5 -0.00009 -0.00099 -0.00050
Br6 -0.00216 0.00026 -0.00057
Br7 -0.00070 -0.00010 -0.00061
Br8 -0.03446 -0.01151 -0.01365
Br9 -0.00198 0.00040 0.00251
Br10 0.00060 -0.00128 -0.00057
Br11 0.00029 -0.00100 0.00058
Br12 0.00093 -0.00022 -0.00241
Br13 0.00138 -0.00197 0.00035
Br14 -0.01566 0.00344 0.02028
Br15 -0.03891 -0.01346 -0.01496
Br16 -0.00055 0.00185 -0.00052
Br17 -0.00160 0.00045 -0.00163
Br18 -0.00042 -0.00160 -0.00092
Br19 -0.01584 0.01521 -0.00668
Br20 -0.00408 0.00117 0.01221
Br21 0.00178 -0.00057 -0.00046
Br22 -0.00065 0.00062 0.00016
Br23 0.00074 0.00024 -0.00088
Br24 0.00032 -0.00004 0.00004
Br25 -0.00189 0.00088 0.00180
Br26 -0.01591 0.01470 -0.00750
Br27 -0.00069 -0.00089 0.00003
Br28 -0.00191 0.00050 -0.00029
Br29 -0.00059 0.00134 -0.00116
Br30 0.00030 0.00205 0.00019
Br31 -0.00077 0.00039 -0.00044
Br32 0.00070 -0.00103 -0.00060
Br33 -0.00013 -0.00199 0.00118
Br34 0.00136 0.00005 -0.00154
Br35 0.00056 0.00048 -0.00021
Br36 -0.00052 0.00089 0.00077
Br37 -0.00103 0.00198 -0.00075
Br38 -0.00080 0.00134 -0.00006
Br39 -0.00062 0.00143 0.00008
Br40 0.00008 0.00072 -0.00037
Br41 0.00002 0.00160 0.00000
Br42 0.00036 0.00031 -0.00080
Br43 0.00229 0.00020 0.00001
Br44 0.00002 0.00144 0.00041
Sn1 -0.00001 -0.00042 -0.00045
Sn2 0.00122 -0.00236 0.00310
Sn3 0.00316 0.00457 -0.00286
Sn4 0.00041 -0.00072 0.00123
Gd1 -0.00036 0.00079 0.00192
Gd2 0.00365 -0.00450 0.00219
Gd3 -0.00008 -0.00031 0.00120
Gd4 0.00036 -0.00134 -0.00125
Ho1 0.01296 -0.01197 0.00396
Ho2 0.10378 0.00875 -0.00642
Ho3 -0.00119 -0.00152 0.00167
Ho4 -0.00088 -0.00003 -0.00037

Ho2 moved by -0.00191 0.01488 0.00001; energy -225851.663816
Sc1 -0.00329 -0.00292 0.00568
Sc2 -0.00049 0.00397 0.00471
Sc3 0.01644 0.02574 0.00395
Sc4 0.00140 0.01202 0.00011
Br1 0.00065 -0.00086 -0.00193
Br2 0.00148 0.00296 0.00039
Br3 -0.00213 0.00004 0.00663
Br4 -0.00183 -0.00705 0.00043
Br5 -0.00007 -0.00155 -0.00045
Br6 -0.00214 -0.00040 0.00056
Br7 -0.00116 -0.00191 -0.00106
Br8 0.01603 0.01229 0.00572
Br9 0.00144 -0.00180 -0.00490
Br10 0.00057 -0.00165 0.00048
Br11 -0.00059 -0.00243 0.00197
Br12 0.00089 0.00049 -0.00167
Br13 -0.00026 -0.00009 -0.00060
Br14 -0.00465 0.00676 0.00342
Br15 0.01406 0.01186 0.00604
Br16 -0.00045 0.00253 -0.00037
Br17 -0.00061 0.00226 -0.00057
Br18 -0.00014 0.00018 -0.00075
Br19 -0.02376 0.03529 -0.01154
Br20 -0.00269 0.00150 0.00611
Br21 0.00195 -0.00011 0.00062
Br22 0.00080 0.00419 0.00047
Br23 0.00048 0.00041 0.00062
Br24 0.00018 -0.00215 -0.00022
Br25 -0.00158 -0.00224 -0.00489
Br26 -0.02715 0.04167 -0.01474
Br27 -0.00070 -0.00022 0.00017
Br28 -0.00208 0.00067 -0.00124
Br29 -0.00059 0.00285 -0.00056
Br30 -0.00081 -0.00606 0.00104
Br31 -0.00334 0.00033 0.00740
Br32 0.00064 -0.00062 -0.00123
Br33 0.00137 -0.00203 -0.00070
Br34 0.00127 -0.00049 -0.00122
Br35 0.00103 -0.00131 0.00099
Br36 -0.00057 -0.00133 0.00084
Br37 -0.00199 -0.00613 -0.00013
Br38 -0.00101 0.00054 -0.00004
Br39 -0.00101 0.00005 0.00004
Br40 -0.00021 -0.00043 0.00036
Br41 -0.00150 -0.00620 -0.00016
Br42 0.00042 -0.00091 -0.00091
Br43 0.00233 -0.00038 -0.00074
Br44 -0.00004 -0.00133 0.00002
Sn1 0.00067 0.00561 -0.00273
Sn2 0.00066 -0.00414 0.00195
Sn3 -0.00101 -0.00190 0.00334
Sn4 0.00078 0.00127 0.00134
Gd1 -0.00029 0.00020 0.00103
Gd2 0.00174 -0.00681 -0.00727
Gd3 -0.00022 0.00012 0.00137
Gd4 0.00201 0.00360 0.00275
Ho1 0.01499 0.02833 0.00105
Ho2 0.00373 -0.14269 -0.00320
Ho3 -0.00081 0.00363 0.00078
Ho4 0.00119 -0.00321 -0.00855

Ho2 moved by 0.00191 -0.01488 -0.00001; energy -225851.663830
Sc1 0.00170 0.00188 -0.00503
Sc2 0.00159 -0.00127 -0.00543
Sc3 -0.01471 -0.02442 -0.00447
Sc4 -0.00248 -0.01469 0.00059
Br1 0.00036 -0.00042 0.00034
Br2 -0.00080 -0.00277 0.00050
Br3 -0.00052 -0.00013 -0.00365
Br4 0.00115 0.00737 -0.00026
Br5 -0.00016 -0.00036 -0.00022
Br6 -0.00249 0.00009 -0.00050
Br7 -0.00038 0.00181 -0.00024
Br8 -0.01343 -0.01283 -0.00540
Br9 -0.00224 0.00144 0.00673
Br10 0.00079 -0.00097 -0.00091
Br11 0.00227 -0.00020 -0.00197
Br12 0.00037 -0.00040 0.00000
Br13 0.00098 -0.00092 0.00111
Br14 0.00356 -0.00726 -0.00313
Br15 -0.01484 -0.01286 -0.00543
Br16 -0.00086 0.00096 -0.00018
Br17 -0.00097 -0.00023 0.00060
Br18 -0.00032 -0.00044 0.00055
Br19 0.02527 -0.03910 0.01295
Br20 0.00377 -0.00137 -0.00775
Br21 0.00198 -0.00113 0.00003
Br22 0.00058 -0.00265 -0.00090
Br23 0.00082 0.00002 -0.00127
Br24 0.00051 0.00185 0.00006
Br25 0.00031 0.00213 0.00652
Br26 0.02510 -0.03856 0.01290
Br27 -0.00068 -0.00132 0.00024
Br28 -0.00185 0.00058 0.00060
Br29 -0.00170 -0.00218 0.00034
Br30 0.00235 0.00615 0.00026
Br31 0.00213 -0.00033 -0.00551
Br32 0.00095 -0.00141 0.00121
Br33 -0.00006 -0.00145 0.00124
Br34 0.00139 0.00058 -0.00177
Br35 -0.00054 0.00221 -0.00168
Br36 -0.00043 0.00260 0.00074
Br37 0.00126 0.00711 -0.00038
Br38 -0.00067 0.00209 0.00002
Br39 -0.00036 0.00256 0.00038
Br40 0.00008 0.00125 -0.00075
Br41 0.00195 0.00642 0.00036
Br42 0.00037 0.00127 -0.00087
Br43 0.00231 0.00069 0.00067
Br44 0.00027 0.00324 0.00064
Sn1 -0.00157 -0.00428 0.00072
Sn2 0.00120 -0.00030 0.00099
Sn3 -0.00088 0.00630 -0.00630
Sn4 0.00012 -0.00259 0.00069
Gd1 -0.00062 0.00126 0.00057
Gd2 -0.00160 0.00774 0.00555
Gd3 0.00006 -0.00097 0.00035
Gd4 -0.00109 -0.00505 -0.00431
Ho1 -0.01334 -0.02588 -0.00455
Ho2 -0.00549 0.14129 0.00584
Ho3 -0.00104 -0.00637 0.00267
Ho4 0.00054 0.00422 0.00589

Ho2 moved by -0.00203 -0.00111 0.01482; energy -225851.663939
Sc1 -0.00979 0.00572 0.02632
Sc2 0.00185 0.00687 0.00075
Sc3 -0.00457 0.00061 -0.01064
Sc4 -0.00061 -0.00263 -0.00262
Br1 0.00066 -0.00112 -0.00316
Br2 0.00153 0.00291 -0.00146
Br3 -0.00100 0.00282 0.00474
Br4 0.00005 0.00083 0.00090
Br5 0.00011 -0.00144 -0.00117
Br6 -0.00156 0.00140 -0.00224
Br7 -0.00120 -0.00088 -0.00094
Br8 0.00925 0.00069 0.00715
Br9 -0.00146 -0.00042 0.00435
Br10 0.00071 -0.00123 -0.00183
Br11 0.00081 0.00110 0.00002
Br12 0.00135 -0.00089 -0.00771
Br13 0.00052 -0.00497 -0.00112
Br14 -0.03125 0.00737 0.04806
Br15 0.00860 0.00068 0.00748
Br16 -0.00005 0.00256 -0.00146
Br17 -0.00196 0.00037 -0.00526
Br18 -0.00119 -0.00379 -0.00244
Br19 0.00808 -0.01085 0.00874
Br20 -0.01313 0.00342 0.03056
Br21 0.00200 -0.00007 -0.00340
Br22 0.00071 0.00009 -0.00201
Br23 0.00083 0.00095 -0.00385
Br24 0.00032 -0.00116 -0.00006
Br25 -0.00083 0.00000 0.00358
Br26 0.00797 -0.00998 0.00669
Br27 -0.00062 -0.00100 -0.00066
Br28 -0.00179 -0.00128 -0.00198
Br29 -0.00057 0.00377 -0.00305
Br30 0.00132 0.00039 0.00163
Br31 -0.00154 0.00093 0.00423
Br32 0.00056 -0.00145 -0.00453
Br33 0.00005 -0.00460 0.00060
Br34 0.00123 -0.00007 -0.00304
Br35 0.00050 0.00180 -0.00061
Br36 -0.00073 0.00059 0.00209
Br37 0.00023 0.00090 0.00065
Br38 -0.00067 0.00095 -0.00062
Br39 -0.00060 0.00119 -0.00129
Br40 -0.00018 0.00163 -0.00078
Br41 0.00058 0.00053 0.00110
Br42 -0.00027 0.00044 0.00077
Br43 0.00238 -0.00035 -0.00121
Br44 -0.00009 0.00113 0.00042
Sn1 -0.00103 -0.00198 0.00044
Sn2 0.00112 -0.00350 0.00903
Sn3 0.00423 0.01094 0.00635
Sn4 0.00049 0.00022 0.00373
Gd1 0.00013 0.00047 0.00732
Gd2 0.00196 -0.01338 0.01191
Gd3 0.00008 0.00029 0.00534
Gd4 -0.00013 0.00199 -0.00099
Ho1 -0.00377 0.00093 -0.01330
Ho2 0.02140 0.00800 -0.12552
Ho3 -0.00072 -0.00185 0.00229
Ho4 -0.00031 -0.00657 0.00172

Ho2 moved by 0.00203 0.00111 -0.01482; energy -225851.663897
Sc1 0.00827 -0.00682 -0.02587
Sc2 -0.00077 -0.00422 -0.00143
Sc3 0.00607 0.00033 0.01010
Sc4 -0.00047 -0.00006 0.00331
Br1 0.00035 -0.00015 0.00157
Br2 -0.00085 -0.00275 0.00236
Br3 -0.00166 -0.00288 -0.00170
Br4 -0.00074 -0.00054 -0.00073
Br5 -0.00034 -0.00047 0.00050
Br6 -0.00307 -0.00170 0.00230
Br7 -0.00033 0.00079 -0.00037
Br8 -0.00717 -0.00145 -0.00712
Br9 0.00068 0.00006 -0.00258
Br10 0.00066 -0.00138 0.00141
Br11 0.00086 -0.00372 0.00001
Br12 -0.00009 0.00099 0.00603
Br13 0.00020 0.00399 0.00165
Br14 0.02799 -0.00753 -0.04368
Br15 -0.00884 -0.00144 -0.00659
Br16 -0.00126 0.00093 0.00092
Br17 0.00038 0.00166 0.00530
Br18 0.00073 0.00357 0.00226
Br19 -0.00796 0.01007 -0.00849
Br20 0.01597 -0.00400 -0.03590
Br21 0.00193 -0.00116 0.00404
Br22 0.00066 0.00146 0.00158
Br23 0.00048 -0.00053 0.00319
Br24 0.00036 0.00087 -0.00011
Br25 -0.00043 -0.00009 -0.00188
Br26 -0.00860 0.00974 -0.00743
Br27 -0.00076 -0.00055 0.00107
Br28 -0.00214 0.00251 0.00134
Br29 -0.00173 -0.00313 0.00286
Br30 0.00022 -0.00031 -0.00033
Br31 0.00036 -0.00094 -0.00241
Br32 0.00103 -0.00059 0.00450
Br33 0.00125 0.00109 -0.00005
Br34 0.00143 0.00015 0.00004
Br35 -0.00002 -0.00090 -0.00009
Br36 -0.00028 0.00068 -0.00049
Br37 -0.00096 0.00012 -0.00116
Br38 -0.00101 0.00167 0.00060
Br39 -0.00077 0.00143 0.00172
Br40 0.00003 -0.00081 0.00037
Br41 -0.00012 -0.00027 -0.00090
Br42 0.00108 -0.00008 -0.00259
Br43 0.00225 0.00066 0.00115
Br44 0.00031 0.00078 0.00026
Sn1 0.00013 0.00330 -0.00247
Sn2 0.00074 -0.00095 -0.00608
Sn3 -0.00607 -0.00643 -0.00927
Sn4 0.00041 -0.00155 -0.00171
Gd1 -0.00105 0.00096 -0.00574
Gd2 -0.00180 0.01413 -0.01356
Gd3 -0.00024 -0.00112 -0.00362
Gd4 0.00104 -0.00342 -0.00063
Ho1 0.00565 0.00193 0.00982
Ho2 -0.02292 -0.00870 0.12787
Ho3 -0.00113 -0.00089 0.00119
Ho4 0.00205 0.00766 -0.00432
```

The force constants are Φ(iα, jβ) = −ΔF(jβ)/Δu(iα), with the forces at rest taken off. In the first cell the force on Sc1 changes by -0.10241 eV/Å along its shift, so its spring that way is 0.10241/0.015 = 6.827 eV/Å² from this one sense. The two senses are averaged, and symmetry supplies the other atoms.

An exact Φ is symmetric, and each row sums to zero over the atoms, since moving the whole crystal costs nothing. The raw one is asymmetric by 0.00019 eV/Å² in root mean square and 0.0036 at most, and its sums miss zero by up to 0.00053. Both faults were taken out. That repair, weighted by the masses and applied to a mode's eigenvector, measures the mode's noise, which is taken as no less than the root-mean-square asymmetry divided by the mode's mean mass, weighted by the squared displacements. For the lowest mode its size is 5.34e-06 eV/Å²/amu, which is worth 521.47 × √5.34e-06 = 1.2 cm⁻¹. A mode whose frequency is under its own noise can't be told from zero.

Each site's own block of Φ gives the springs that hold it when all other atoms stand still, and the frequencies at which it would rattle alone:

| Site | Atoms | Principal springs (eV/Å²) | Lone frequencies (cm⁻¹) |
| --- | --- | --- | --- |
| Sc1 | 2 | 6.64 8.09 8.86 | 200 221 231 |
| Sc2 | 2 | 6.82 8.05 8.92 | 203 221 232 |
| Br1 | 2 | 2.16 3.27 6.53 | 86 106 149 |
| Br2 | 2 | 1.33 4.71 6.27 | 67 127 146 |
| Br3 | 2 | 2.11 3.15 6.74 | 85 104 151 |
| Br4 | 2 | 1.31 4.72 6.18 | 67 127 145 |
| Br5 | 2 | 1.61 3.84 5.50 | 74 114 137 |
| Br6 | 2 | 3.09 4.11 5.35 | 103 118 135 |
| Br7 | 2 | 1.53 4.70 6.13 | 72 127 144 |
| Br8 | 2 | 1.52 4.62 6.11 | 72 125 144 |
| Br9 | 2 | 0.97 1.19 8.46 | 58 64 170 |
| Br10 | 2 | 2.61 4.19 4.84 | 94 119 128 |
| Br11 | 2 | 1.68 3.82 5.42 | 76 114 136 |
| Br12 | 2 | 2.25 3.35 6.61 | 88 107 150 |
| Br13 | 2 | 1.64 4.73 6.31 | 75 127 147 |
| Br14 | 2 | 2.01 3.03 6.66 | 83 102 151 |
| Br15 | 2 | 1.40 4.72 6.13 | 69 127 144 |
| Br16 | 2 | 1.81 3.81 5.46 | 78 114 136 |
| Br17 | 2 | 2.55 4.27 5.09 | 93 120 132 |
| Br18 | 2 | 1.73 4.69 6.34 | 77 126 147 |
| Br19 | 2 | 1.43 4.74 6.17 | 70 127 145 |
| Br20 | 2 | 1.03 1.18 8.49 | 59 64 170 |
| Br21 | 2 | 3.12 4.04 5.14 | 103 117 132 |
| Br22 | 2 | 1.50 3.90 5.49 | 71 115 137 |
| Sn1 | 2 | 3.24 3.74 5.25 | 86 93 110 |
| Sn2 | 2 | 3.19 3.90 5.23 | 86 94 109 |
| Gd1 | 2 | 5.44 6.66 9.20 | 97 107 126 |
| Gd2 | 2 | 5.53 6.67 9.27 | 98 107 127 |
| Ho1 | 2 | 6.52 8.74 9.62 | 104 120 126 |
| Ho2 | 2 | 6.69 8.64 9.76 | 105 119 127 |

#### The modes

Dividing Φ by the square roots of the two masses gives the dynamical matrix, whose eigenvalues are the squared frequencies. Three are the crystal's rigid translations, which leaves 177 optical modes. The matrix was first split by the point group's representations, so that each mode has a label however close two frequencies lie. By symmetry the optical modes are 90Ag, allowed in Raman spectra alone; 87Au, allowed in infrared spectra alone.

For the highest mode the eigenvalue is 0.2841 eV/Å²/amu, and 521.47 × √0.2841 = 277.9 cm⁻¹. These are transverse frequencies, without the field of a long polar wave. The number of atoms that take part is the inverse of the sum of the squares of their shares of the kinetic energy.

| Mode | cm⁻¹ | THz | Symmetry | Allowed in | Atoms taking part | Kinetic energy and motion |
| --- | --- | --- | --- | --- | --- | --- |
| 1 | 21.4 | 0.64 | Au | infrared | 38.8 | Br 71% |
| 2 | 26.6 | 0.80 | Ag | Raman | 29.5 | Br 62%, Ho 21% |
| 3 | 27.3 | 0.82 | Au | infrared | 34.9 | Br 60%, Ho 21%, Sn 15% |
| 4 | 28.4 | 0.85 | Ag | Raman | 43.2 | Br 63% |
| 5 | 29.9 | 0.90 | Ag | Raman | 30.7 | Br 58%, Ho 27% |
| 6 | 31.7 | 0.95 | Au | infrared | 42.7 | Br 58%, Ho 15% |
| 7 | 33.1 | 0.99 | Au | infrared | 29.8 | Br 54%, Sn 24%, Ho 16% |
| 8 | 33.3 | 1.00 | Ag | Raman | 28.6 | Br 47%, Ho 25%, Gd 22% |
| 9 | 34.3 | 1.03 | Au | infrared | 25.5 | Br 72% |
| 10 | 34.9 | 1.05 | Ag | Raman | 32.6 | Br 57%, Gd 22%, Ho 18% |
| 11 | 35.5 | 1.06 | Ag | Raman | 29.4 | Br 55%, Ho 17% |
| 12 | 37.0 | 1.11 | Au | infrared | 32.4 | Br 62%, Sn 18% |
| 13 | 39.0 | 1.17 | Ag | Raman | 20.8 | Br 76% |
| 14 | 39.6 | 1.19 | Au | infrared | 30.4 | Br 71%, Sn 18% |
| 15 | 40.2 | 1.20 | Au | infrared | 30.6 | Br 77% |
| 16 | 41.8 | 1.25 | Au | infrared | 37.4 | Br 67% |
| 17 | 42.4 | 1.27 | Ag | Raman | 11.9 | Br 42%, Sn 42% |
| 18 | 42.7 | 1.28 | Ag | Raman | 24.7 | Br 60%, Sn 23% |
| 19 | 43.9 | 1.32 | Ag | Raman | 31.3 | Br 68% |
| 20 | 44.8 | 1.34 | Au | infrared | 21.2 | Br 74%, Ho 15% |
| 21 | 46.4 | 1.39 | Au | infrared | 18.6 | Br 40%, Sn 34%, Gd 24% |
| 22 | 47.0 | 1.41 | Ag | Raman | 22.8 | Br 84% |
| 23 | 47.2 | 1.42 | Ag | Raman | 23.9 | Br 60%, Gd 20% |
| 24 | 48.6 | 1.46 | Au | infrared | 26.3 | Br 52%, Gd 18%, Sn 15% |
| 25 | 48.8 | 1.46 | Ag | Raman | 24.2 | Br 70% |
| 26 | 49.3 | 1.48 | Ag | Raman | 29.1 | Br 52%, Gd 20%, Sn 20% |
| 27 | 53.8 | 1.61 | Au | infrared | 8.7 | Br 79% |
| 28 | 54.1 | 1.62 | Au | infrared | 25.9 | Br 50%, Sn 32% |
| 29 | 54.1 | 1.62 | Ag | Raman | 29.5 | Br 66%, Gd 17% |
| 30 | 55.9 | 1.68 | Ag | Raman | 33.6 | Br 64%, Sn 17%, Gd 15% |
| 31 | 57.1 | 1.71 | Ag | Raman | 27.4 | Br 78% |
| 32 | 57.1 | 1.71 | Au | infrared | 31.6 | Br 62%, Gd 26% |
| 33 | 57.5 | 1.72 | Ag | Raman | 26.0 | Br 57%, Ho 29% |
| 34 | 58.5 | 1.75 | Ag | Raman | 31.2 | Br 84% |
| 35 | 58.7 | 1.76 | Au | infrared | 19.1 | Br 80% |
| 36 | 60.0 | 1.80 | Ag | Raman | 30.1 | Br 76% |
| 37 | 61.6 | 1.85 | Au | infrared | 22.0 | Br 74% |
| 38 | 61.8 | 1.85 | Au | infrared | 21.6 | Br 86% |
| 39 | 63.3 | 1.90 | Ag | Raman | 22.3 | Br 85% |
| 40 | 64.6 | 1.94 | Au | infrared | 11.7 | Br 86% |
| 41 | 64.8 | 1.94 | Ag | Raman | 13.0 | Br 92% |
| 42 | 65.4 | 1.96 | Au | infrared | 14.6 | Br 95% |
| 43 | 66.8 | 2.00 | Ag | Raman | 25.7 | Br 81% |
| 44 | 67.0 | 2.01 | Au | infrared | 14.7 | Br 88% |
| 45 | 67.5 | 2.02 | Ag | Raman | 26.0 | Br 80% |
| 46 | 68.3 | 2.05 | Au | infrared | 29.7 | Br 70% |
| 47 | 68.8 | 2.06 | Au | infrared | 20.3 | Br 76% |
| 48 | 69.3 | 2.08 | Ag | Raman | 19.1 | Br 84% |
| 49 | 70.9 | 2.13 | Au | infrared | 23.1 | Br 83% |
| 50 | 71.4 | 2.14 | Ag | Raman | 28.5 | Br 69%, Sn 19% |
| 51 | 72.3 | 2.17 | Au | infrared | 32.2 | Br 78% |
| 52 | 72.6 | 2.18 | Ag | Raman | 26.6 | Br 87% |
| 53 | 73.8 | 2.21 | Au | infrared | 30.5 | Br 78% |
| 54 | 74.2 | 2.22 | Ag | Raman | 24.9 | Br 84% |
| 55 | 75.1 | 2.25 | Au | infrared | 19.4 | Br 71%, Sn 19% |
| 56 | 75.9 | 2.28 | Ag | Raman | 31.0 | Br 68%, Sn 20% |
| 57 | 76.1 | 2.28 | Ag | Raman | 28.6 | Br 78% |
| 58 | 76.2 | 2.28 | Au | infrared | 32.3 | Br 82% |
| 59 | 77.3 | 2.32 | Ag | Raman | 32.1 | Br 79%, Sn 15% |
| 60 | 78.8 | 2.36 | Au | infrared | 27.1 | Br 86% |
| 61 | 80.1 | 2.40 | Au | infrared | 30.9 | Br 73%, Gd 18% |
| 62 | 80.6 | 2.42 | Ag | Raman | 31.2 | Br 61%, Ho 26% |
| 63 | 81.0 | 2.43 | Au | infrared | 34.4 | Br 77% |
| 64 | 81.8 | 2.45 | Ag | Raman | 26.2 | Br 75%, Sn 16% |
| 65 | 82.1 | 2.46 | Au | infrared | 28.1 | Br 74%, Gd 16% |
| 66 | 82.2 | 2.46 | Ag | Raman | 31.7 | Br 60%, Sn 24% |
| 67 | 83.6 | 2.51 | Ag | Raman | 23.0 | Br 88% |
| 68 | 84.2 | 2.52 | Au | infrared | 37.8 | Br 63%, Ho 16% |
| 69 | 84.3 | 2.53 | Ag | Raman | 32.2 | Br 75%, Gd 19% |
| 70 | 84.8 | 2.54 | Au | infrared | 37.0 | Br 76% |
| 71 | 85.9 | 2.58 | Ag | Raman | 28.4 | Br 73%, Gd 19% |
| 72 | 88.4 | 2.65 | Au | infrared | 25.8 | Br 70%, Sn 19% |
| 73 | 88.4 | 2.65 | Ag | Raman | 29.0 | Br 72%, Gd 18% |
| 74 | 90.0 | 2.70 | Au | infrared | 15.4 | Br 58%, Sn 37% |
| 75 | 91.3 | 2.74 | Ag | Raman | 35.0 | Br 83% |
| 76 | 92.5 | 2.77 | Au | infrared | 29.5 | Br 85% |
| 77 | 93.3 | 2.80 | Au | infrared | 28.0 | Br 80% |
| 78 | 93.4 | 2.80 | Ag | Raman | 34.0 | Br 82% |
| 79 | 96.5 | 2.89 | Ag | Raman | 9.5 | Br 87% |
| 80 | 98.2 | 2.94 | Au | infrared | 14.3 | Br 93% |
| 81 | 98.3 | 2.95 | Ag | Raman | 16.3 | Br 92% |
| 82 | 99.1 | 2.97 | Au | infrared | 26.1 | Br 86% |
| 83 | 100.1 | 3.00 | Au | infrared | 24.4 | Br 87% |
| 84 | 100.2 | 3.00 | Ag | Raman | 10.4 | Br 92% |
| 85 | 101.7 | 3.05 | Ag | Raman | 18.2 | Br 92% |
| 86 | 102.4 | 3.07 | Ag | Raman | 15.2 | Br 91% |
| 87 | 103.1 | 3.09 | Au | infrared | 23.3 | Br 92% |
| 88 | 103.6 | 3.11 | Ag | Raman | 14.2 | Br 91% |
| 89 | 103.9 | 3.11 | Au | infrared | 19.8 | Br 92% |
| 90 | 106.7 | 3.20 | Au | infrared | 21.8 | Br 87% |
| 91 | 107.9 | 3.23 | Au | infrared | 23.1 | Br 87% |
| 92 | 108.2 | 3.24 | Ag | Raman | 17.3 | Br 89% |
| 93 | 111.7 | 3.35 | Au | infrared | 19.8 | Br 87% |
| 94 | 111.7 | 3.35 | Ag | Raman | 21.2 | Br 80%, Sn 19% |
| 95 | 113.3 | 3.40 | Ag | Raman | 32.2 | Br 83% |
| 96 | 113.9 | 3.41 | Ag | Raman | 31.4 | Br 87% |
| 97 | 114.0 | 3.42 | Au | infrared | 27.5 | Br 85% |
| 98 | 114.7 | 3.44 | Au | infrared | 22.0 | Br 88% |
| 99 | 115.8 | 3.47 | Au | infrared | 25.0 | Br 90% |
| 100 | 116.9 | 3.50 | Ag | Raman | 22.3 | Br 86% |
| 101 | 117.4 | 3.52 | Ag | Raman | 25.2 | Br 90% |
| 102 | 118.9 | 3.56 | Au | infrared | 39.7 | Br 88% |
| 103 | 120.3 | 3.61 | Ag | Raman | 34.8 | Br 85% |
| 104 | 120.9 | 3.62 | Au | infrared | 13.3 | Br 98% |
| 105 | 121.8 | 3.65 | Ag | Raman | 18.3 | Br 95% |
| 106 | 122.7 | 3.68 | Ag | Raman | 29.3 | Br 90% |
| 107 | 123.3 | 3.70 | Au | infrared | 26.0 | Br 84% |
| 108 | 124.4 | 3.73 | Au | infrared | 28.0 | Br 84% |
| 109 | 126.8 | 3.80 | Ag | Raman | 17.5 | Br 88% |
| 110 | 127.1 | 3.81 | Au | infrared | 31.4 | Br 82% |
| 111 | 127.9 | 3.83 | Ag | Raman | 22.4 | Br 91% |
| 112 | 127.9 | 3.83 | Au | infrared | 29.2 | Br 90% |
| 113 | 128.8 | 3.86 | Au | infrared | 17.9 | Br 97% |
| 114 | 128.9 | 3.86 | Ag | Raman | 21.6 | Br 96% |
| 115 | 130.6 | 3.91 | Au | infrared | 12.5 | Br 94% |
| 116 | 130.8 | 3.92 | Ag | Raman | 9.5 | Br 96%; stretches Ho–Br |
| 117 | 130.9 | 3.92 | Au | infrared | 19.2 | Br 88% |
| 118 | 132.0 | 3.96 | Au | infrared | 30.5 | Br 82% |
| 119 | 132.2 | 3.96 | Ag | Raman | 27.8 | Br 82% |
| 120 | 132.8 | 3.98 | Ag | Raman | 27.4 | Br 87% |
| 121 | 134.1 | 4.02 | Au | infrared | 29.4 | Br 86% |
| 122 | 134.2 | 4.02 | Ag | Raman | 33.2 | Br 89% |
| 123 | 136.2 | 4.08 | Ag | Raman | 29.2 | Br 88% |
| 124 | 137.0 | 4.11 | Au | infrared | 17.5 | Br 98% |
| 125 | 137.6 | 4.13 | Ag | Raman | 21.2 | Br 90%; stretches Ho–Br |
| 126 | 139.6 | 4.18 | Ag | Raman | 28.0 | Br 77%; stretches Ho–Br |
| 127 | 142.2 | 4.26 | Ag | Raman | 38.8 | Br 89% |
| 128 | 143.0 | 4.29 | Ag | Raman | 22.3 | Br 71%, Sn 19% |
| 129 | 143.8 | 4.31 | Au | infrared | 32.1 | Br 79% |
| 130 | 144.4 | 4.33 | Au | infrared | 20.9 | Br 71%, Ho 24%; stretches Ho–Br |
| 131 | 145.1 | 4.35 | Ag | Raman | 21.5 | Br 72%, Ho 24%; stretches Ho–Br |
| 132 | 145.5 | 4.36 | Au | infrared | 25.8 | Br 76% |
| 133 | 145.9 | 4.37 | Ag | Raman | 33.1 | Br 76% |
| 134 | 147.3 | 4.42 | Ag | Raman | 27.2 | Br 85% |
| 135 | 147.5 | 4.42 | Au | infrared | 28.2 | Br 76%; stretches Ho–Br |
| 136 | 148.6 | 4.45 | Au | infrared | 28.3 | Br 85% |
| 137 | 151.9 | 4.55 | Ag | Raman | 15.4 | Br 86% |
| 138 | 151.9 | 4.55 | Au | infrared | 19.2 | Br 84% |
| 139 | 153.2 | 4.59 | Au | infrared | 33.5 | Br 86% |
| 140 | 154.2 | 4.62 | Ag | Raman | 23.7 | Br 86% |
| 141 | 156.4 | 4.69 | Au | infrared | 33.7 | Br 83% |
| 142 | 156.4 | 4.69 | Ag | Raman | 19.8 | Br 77%, Gd 16% |
| 143 | 156.7 | 4.70 | Au | infrared | 22.9 | Br 97% |
| 144 | 158.9 | 4.76 | Au | infrared | 31.3 | Br 77% |
| 145 | 160.3 | 4.80 | Ag | Raman | 18.3 | Br 62%, Gd 30% |
| 146 | 161.0 | 4.83 | Au | infrared | 19.2 | Br 64%, Gd 24% |
| 147 | 161.5 | 4.84 | Ag | Raman | 20.1 | Br 87% |
| 148 | 165.2 | 4.95 | Au | infrared | 24.7 | Br 62%, Gd 22% |
| 149 | 165.8 | 4.97 | Ag | Raman | 24.6 | Br 72%; stretches Ho–Br |
| 150 | 166.0 | 4.98 | Au | infrared | 20.0 | Br 61%, Ho 24%; stretches Ho–Br |
| 151 | 166.8 | 5.00 | Ag | Raman | 19.3 | Br 65%, Ho 26%; stretches Ho–Br |
| 152 | 169.2 | 5.07 | Au | infrared | 23.9 | Br 55%, Gd 32% |
| 153 | 170.0 | 5.10 | Ag | Raman | 22.5 | Br 62%, Gd 23% |
| 154 | 171.4 | 5.14 | Ag | Raman | 17.5 | Br 57%, Gd 32% |
| 155 | 173.3 | 5.19 | Au | infrared | 21.8 | Br 56%, Gd 27% |
| 156 | 173.8 | 5.21 | Ag | Raman | 20.1 | Br 60%, Gd 22% |
| 157 | 174.8 | 5.24 | Au | infrared | 22.6 | Br 70%; stretches Ho–Br |
| 158 | 176.0 | 5.28 | Ag | Raman | 24.9 | Br 69%, Ho 25%; stretches Ho–Br |
| 159 | 181.0 | 5.43 | Au | infrared | 19.8 | Br 88% |
| 160 | 181.4 | 5.44 | Ag | Raman | 22.1 | Br 84% |
| 161 | 182.0 | 5.46 | Au | infrared | 15.9 | Br 84%; stretches Ho–Br |
| 162 | 185.0 | 5.55 | Au | infrared | 18.9 | Br 52%, Ho 38%; stretches Ho–Br |
| 163 | 185.0 | 5.55 | Ag | Raman | 14.3 | Br 87%; stretches Ho–Br |
| 164 | 191.7 | 5.75 | Ag | Raman | 18.7 | Br 69%, Ho 26%; stretches Ho–Br |
| 165 | 196.1 | 5.88 | Au | infrared | 15.0 | Br 74%, Ho 19%; stretches Ho–Br |
| 166 | 207.9 | 6.23 | Au | infrared | 8.9 | Sc 64%, Br 30%; stretches Sc–Br |
| 167 | 208.7 | 6.26 | Ag | Raman | 8.6 | Sc 65%, Br 30%; stretches Sc–Br |
| 168 | 226.6 | 6.79 | Au | infrared | 8.1 | Sc 68%, Br 25%; stretches Sc–Br |
| 169 | 231.0 | 6.92 | Ag | Raman | 7.7 | Sc 70%, Br 22%; stretches Sc–Br |
| 170 | 239.5 | 7.18 | Au | infrared | 7.8 | Sc 70%, Br 25%; stretches Sc–Br |
| 171 | 246.6 | 7.39 | Ag | Raman | 6.1 | Sc 73%, Br 22%; stretches Sc–Br |
| 172 | 248.2 | 7.44 | Au | infrared | 6.9 | Sc 75%, Br 23%; stretches Sc–Br |
| 173 | 253.1 | 7.59 | Ag | Raman | 6.9 | Sc 74%, Br 21%; stretches Sc–Br |
| 174 | 258.6 | 7.75 | Au | infrared | 7.0 | Sc 74%, Br 22%; stretches Sc–Br |
| 175 | 264.2 | 7.92 | Ag | Raman | 6.6 | Sc 77%, Br 20%; stretches Sc–Br |
| 176 | 273.6 | 8.20 | Ag | Raman | 5.7 | Sc 82%, Br 16%; stretches Sc–Br |
| 177 | 277.9 | 8.33 | Au | infrared | 5.4 | Sc 85%; stretches Sc–Br |

The eigenvectors of the lowest and highest modes follow, weighted by mass and of unit length, with one partner of any degenerate set:

| Atom | 21 cm⁻¹ (Au) | 27 cm⁻¹ (Ag) | 27 cm⁻¹ (Au) | 274 cm⁻¹ (Ag) | 278 cm⁻¹ (Au) |
| --- | --- | --- | --- | --- | --- |
| Sc1 | -0.058 0.018 0.001 | 0.062 -0.018 0.018 | 0.060 -0.020 -0.003 | 0.103 0.401 0.248 | 0.094 0.399 -0.057 |
| Sc2 | -0.073 0.022 0.001 | 0.043 -0.007 0.007 | -0.058 0.004 -0.012 | -0.078 -0.376 0.178 | -0.095 -0.477 -0.120 |
| Sc3 | -0.058 0.018 0.001 | -0.062 0.018 -0.018 | 0.060 -0.020 -0.003 | -0.103 -0.401 -0.248 | 0.094 0.399 -0.057 |
| Sc4 | -0.073 0.022 0.001 | -0.043 0.007 -0.007 | -0.058 0.004 -0.012 | 0.078 0.376 -0.178 | -0.095 -0.477 -0.120 |
| Br1 | 0.020 -0.008 0.049 | 0.017 -0.015 -0.007 | -0.098 -0.023 -0.023 | 0.024 0.007 -0.047 | -0.021 0.023 0.039 |
| Br2 | -0.111 0.035 0.070 | 0.035 0.069 0.004 | 0.127 -0.075 -0.024 | -0.084 -0.048 -0.035 | -0.052 -0.058 -0.014 |
| Br3 | 0.025 -0.010 0.047 | 0.129 -0.025 0.024 | -0.037 0.053 -0.006 | -0.002 0.004 0.033 | 0.002 -0.005 -0.027 |
| Br4 | -0.143 0.038 0.078 | 0.083 0.084 0.050 | -0.115 0.003 -0.001 | 0.050 -0.081 0.033 | -0.042 0.098 -0.027 |
| Br5 | 0.088 -0.028 -0.037 | 0.052 0.070 -0.001 | -0.097 0.077 -0.018 | 0.000 0.016 0.005 | 0.002 0.016 0.003 |
| Br6 | 0.115 -0.034 0.003 | 0.123 -0.012 -0.011 | -0.033 0.084 0.009 | -0.001 -0.008 0.013 | 0.001 0.002 -0.003 |
| Br7 | -0.073 0.028 -0.066 | -0.036 0.118 -0.003 | -0.097 0.035 -0.044 | 0.037 0.045 0.005 | 0.073 0.059 0.026 |
| Br8 | -0.050 0.012 -0.057 | 0.033 0.072 -0.021 | 0.130 -0.003 0.044 | -0.018 0.062 -0.007 | 0.034 -0.083 0.026 |
| Br9 | -0.224 0.077 -0.061 | 0.179 -0.056 0.067 | -0.130 0.057 -0.050 | 0.026 -0.004 -0.066 | -0.014 0.008 0.028 |
| Br10 | 0.110 -0.036 0.008 | 0.022 -0.065 0.011 | -0.163 -0.006 0.000 | 0.004 0.006 0.010 | -0.001 0.007 -0.009 |
| Br11 | 0.090 -0.031 -0.036 | 0.114 -0.059 0.026 | -0.096 -0.074 0.013 | -0.006 -0.010 0.006 | 0.005 0.003 -0.005 |
| Br12 | 0.036 -0.020 0.048 | 0.060 -0.005 0.010 | 0.041 -0.052 -0.007 | 0.037 -0.025 -0.069 | -0.008 -0.006 0.027 |
| Br13 | -0.135 0.032 0.080 | 0.100 -0.042 -0.030 | -0.026 -0.072 -0.007 | 0.059 -0.021 0.026 | 0.120 -0.024 0.068 |
| Br14 | 0.045 -0.002 0.051 | 0.069 -0.030 0.006 | 0.123 0.013 0.013 | -0.008 -0.005 0.042 | 0.003 -0.001 -0.018 |
| Br15 | -0.136 0.058 0.077 | 0.151 -0.086 -0.008 | 0.058 0.111 0.019 | -0.009 -0.010 0.002 | -0.003 -0.012 -0.002 |
| Br16 | 0.103 -0.019 -0.043 | 0.063 -0.044 0.005 | 0.073 0.091 0.013 | -0.003 -0.020 0.005 | -0.007 -0.011 0.006 |
| Br17 | 0.134 -0.032 0.009 | 0.025 -0.062 -0.009 | 0.130 0.026 0.009 | 0.002 0.003 0.005 | -0.001 -0.006 -0.007 |
| Br18 | -0.054 0.027 -0.065 | 0.056 0.003 0.087 | 0.033 0.049 -0.041 | -0.127 0.035 -0.058 | -0.093 0.043 -0.032 |
| Br19 | -0.081 0.012 -0.050 | 0.132 0.012 0.100 | -0.017 -0.126 0.001 | 0.008 -0.008 0.013 | -0.004 -0.010 -0.004 |
| Br20 | -0.190 0.054 -0.050 | 0.167 -0.057 0.066 | 0.133 -0.052 0.025 | 0.036 -0.017 -0.079 | 0.002 -0.005 0.000 |
| Br21 | 0.115 -0.044 0.004 | 0.114 -0.005 0.001 | -0.003 -0.063 0.003 | -0.001 -0.012 0.017 | 0.001 -0.005 -0.006 |
| Br22 | 0.101 -0.039 -0.025 | 0.100 0.053 0.023 | 0.070 -0.061 0.022 | -0.006 0.011 0.006 | 0.003 -0.010 -0.004 |
| Br23 | 0.045 -0.002 0.051 | -0.069 0.030 -0.006 | 0.123 0.013 0.013 | 0.008 0.005 -0.042 | 0.003 -0.001 -0.018 |
| Br24 | -0.143 0.038 0.078 | -0.083 -0.084 -0.050 | -0.115 0.003 -0.001 | -0.050 0.081 -0.033 | -0.042 0.098 -0.027 |
| Br25 | 0.036 -0.020 0.048 | -0.060 0.005 -0.010 | 0.041 -0.052 -0.007 | -0.037 0.025 0.069 | -0.008 -0.006 0.027 |
| Br26 | -0.111 0.035 0.070 | -0.035 -0.069 -0.004 | 0.127 -0.075 -0.024 | 0.084 0.048 0.035 | -0.052 -0.058 -0.014 |
| Br27 | 0.101 -0.039 -0.025 | -0.100 -0.053 -0.023 | 0.070 -0.061 0.022 | 0.006 -0.011 -0.006 | 0.003 -0.010 -0.004 |
| Br28 | 0.115 -0.044 0.004 | -0.114 0.005 -0.001 | -0.003 -0.063 0.003 | 0.001 0.012 -0.017 | 0.001 -0.005 -0.006 |
| Br29 | -0.050 0.012 -0.057 | -0.033 -0.072 0.021 | 0.130 -0.003 0.044 | 0.018 -0.062 0.007 | 0.034 -0.083 0.026 |
| Br30 | -0.073 0.028 -0.066 | 0.036 -0.118 0.003 | -0.097 0.035 -0.044 | -0.037 -0.045 -0.005 | 0.073 0.059 0.026 |
| Br31 | -0.190 0.054 -0.050 | -0.167 0.057 -0.066 | 0.133 -0.052 0.025 | -0.036 0.017 0.079 | 0.002 -0.005 0.000 |
| Br32 | 0.134 -0.032 0.009 | -0.025 0.062 0.009 | 0.130 0.026 0.009 | -0.002 -0.003 -0.005 | -0.001 -0.006 -0.007 |
| Br33 | 0.103 -0.019 -0.043 | -0.063 0.044 -0.005 | 0.073 0.091 0.013 | 0.003 0.020 -0.005 | -0.007 -0.011 0.006 |
| Br34 | 0.025 -0.010 0.047 | -0.129 0.025 -0.024 | -0.037 0.053 -0.006 | 0.002 -0.004 -0.033 | 0.002 -0.005 -0.027 |
| Br35 | -0.136 0.058 0.077 | -0.151 0.086 0.008 | 0.058 0.111 0.019 | 0.009 0.010 -0.002 | -0.003 -0.012 -0.002 |
| Br36 | 0.020 -0.008 0.049 | -0.017 0.015 0.007 | -0.098 -0.023 -0.023 | -0.024 -0.007 0.047 | -0.021 0.023 0.039 |
| Br37 | -0.135 0.032 0.080 | -0.100 0.042 0.030 | -0.026 -0.072 -0.007 | -0.059 0.021 -0.026 | 0.120 -0.024 0.068 |
| Br38 | 0.090 -0.031 -0.036 | -0.114 0.059 -0.026 | -0.096 -0.074 0.013 | 0.006 0.010 -0.006 | 0.005 0.003 -0.005 |
| Br39 | 0.110 -0.036 0.008 | -0.022 0.065 -0.011 | -0.163 -0.006 0.000 | -0.004 -0.006 -0.010 | -0.001 0.007 -0.009 |
| Br40 | -0.081 0.012 -0.050 | -0.132 -0.012 -0.100 | -0.017 -0.126 0.001 | -0.008 0.008 -0.013 | -0.004 -0.010 -0.004 |
| Br41 | -0.054 0.027 -0.065 | -0.056 -0.003 -0.087 | 0.033 0.049 -0.041 | 0.127 -0.035 0.058 | -0.093 0.043 -0.032 |
| Br42 | -0.224 0.077 -0.061 | -0.179 0.056 -0.067 | -0.130 0.057 -0.050 | -0.026 0.004 0.066 | -0.014 0.008 0.028 |
| Br43 | 0.115 -0.034 0.003 | -0.123 0.012 0.011 | -0.033 0.084 0.009 | 0.001 0.008 -0.013 | 0.001 0.002 -0.003 |
| Br44 | 0.088 -0.028 -0.037 | -0.052 -0.070 0.001 | -0.097 0.077 -0.018 | 0.000 -0.016 -0.005 | 0.002 0.016 0.003 |
| Sn1 | 0.125 -0.040 0.001 | 0.094 -0.033 -0.002 | -0.208 0.050 0.010 | 0.007 0.026 -0.012 | -0.002 -0.018 0.015 |
| Sn2 | 0.153 -0.048 0.002 | 0.031 -0.011 -0.013 | 0.173 -0.024 0.000 | 0.000 0.033 0.003 | 0.004 0.025 0.011 |
| Sn3 | 0.153 -0.048 0.002 | -0.031 0.011 0.013 | 0.173 -0.024 0.000 | 0.000 -0.033 -0.003 | 0.004 0.025 0.011 |
| Sn4 | 0.125 -0.040 0.001 | -0.094 0.033 0.002 | -0.208 0.050 0.010 | -0.007 -0.026 0.012 | -0.002 -0.018 0.015 |
| Gd1 | 0.135 -0.043 -0.002 | 0.147 -0.025 -0.036 | -0.087 0.026 0.025 | -0.004 0.002 -0.032 | 0.005 -0.014 -0.015 |
| Gd2 | 0.144 -0.045 -0.008 | 0.207 -0.043 -0.013 | 0.046 -0.006 0.008 | -0.003 0.008 -0.026 | 0.001 0.004 0.015 |
| Gd3 | 0.144 -0.045 -0.008 | -0.207 0.043 0.013 | 0.046 -0.006 0.008 | 0.003 -0.008 0.026 | 0.001 0.004 0.015 |
| Gd4 | 0.135 -0.043 -0.002 | -0.147 0.025 0.036 | -0.087 0.026 0.025 | 0.004 -0.002 0.032 | 0.005 -0.014 -0.015 |
| Ho1 | -0.169 0.050 -0.014 | 0.269 -0.075 0.081 | -0.183 0.040 -0.051 | -0.016 -0.010 -0.017 | 0.006 0.023 0.020 |
| Ho2 | -0.122 0.041 -0.004 | 0.131 -0.027 0.026 | 0.249 -0.069 0.052 | 0.007 0.029 -0.029 | -0.012 0.005 0.006 |
| Ho3 | -0.169 0.050 -0.014 | -0.269 0.075 -0.081 | -0.183 0.040 -0.051 | 0.016 0.010 0.017 | 0.006 0.023 0.020 |
| Ho4 | -0.122 0.041 -0.004 | -0.131 0.027 -0.026 | 0.249 -0.069 0.052 | -0.007 -0.029 0.029 | -0.012 0.005 0.006 |

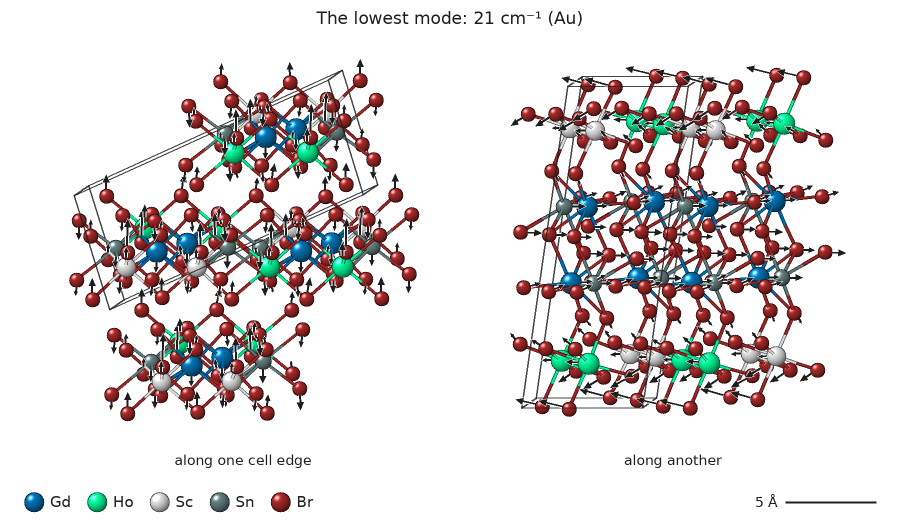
The lowest mode of ordering F1-1 (P-1), at 21 cm⁻¹ (Au). Its kinetic energy and motion: Br 71%. The arrows give the atoms' displacements, much enlarged and seen along two edges of the cell. Those under 15% of the largest are left out.

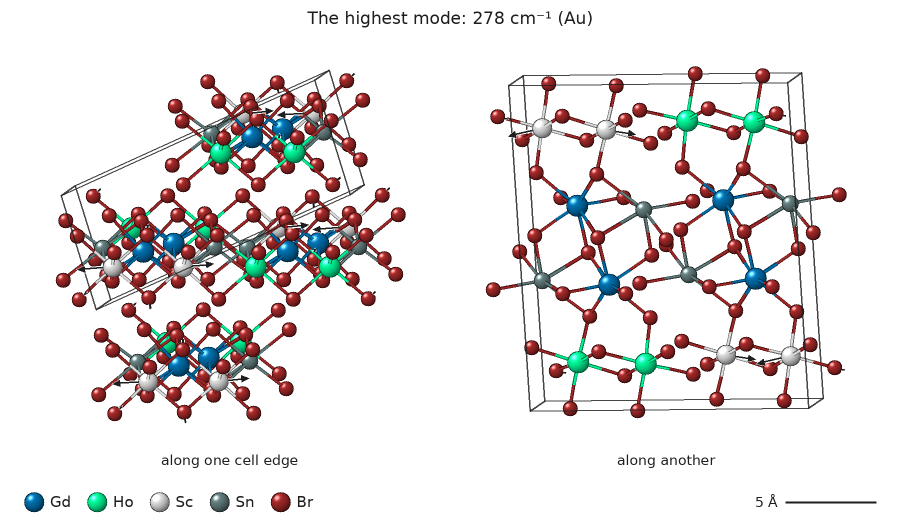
The highest mode of ordering F1-1 (P-1), at 278 cm⁻¹ (Au). Its kinetic energy and motion: Sc 85%; stretches Sc–Br. The arrows give the atoms' displacements, much enlarged and seen along two edges of the cell. Those under 15% of the largest are left out.

#### Convergence and error bars

To test the settings, a mode was frozen in, by 0.03 Å for the atom that moves most, in both senses. The table has its normal coordinate Q in Å √amu, and the returned forces projected on it, in eV/(Å √amu). The frequency is 521.47 times the root of (F₋ − F₊)/2Q.

| Mode | k-mesh | Cutoff (eV) | Q | F₊ | F₋ | cm⁻¹ |
| --- | --- | --- | --- | --- | --- | --- |
| 81 cm⁻¹ (Au) | 4×2×2 | 500 | 1.08130 | -0.026088 | 0.026088 | 81.00 |
| 81 cm⁻¹ (Au) | 5×3×2 | 500 | 1.08130 | -0.026088 | 0.026088 | 81.00 |
| 81 cm⁻¹ (Au) | 4×2×2 | 650 | 1.08130 | -0.026074 | 0.026074 | 80.98 |
| 278 cm⁻¹ (Au) | 4×2×2 | 500 | 0.40143 | -0.114125 | 0.114124 | 278.04 |
| 278 cm⁻¹ (Au) | 5×3×2 | 500 | 0.40143 | -0.114125 | 0.114124 | 278.04 |
| 278 cm⁻¹ (Au) | 4×2×2 | 650 | 0.40143 | -0.114130 | 0.114130 | 278.05 |

So the mode at 81 cm⁻¹ (Au) moves by 0.00 for the finer mesh, 0.02 for the higher cutoff, 0.04 for freezing the mode in place of single atoms and 0.03 for the noise in the force constants, which add in quadrature to ±0.1 cm⁻¹.

So the mode at 278 cm⁻¹ (Au) moves by 0.00 for the finer mesh, 0.01 for the higher cutoff, 0.10 for freezing the mode in place of single atoms and 0.02 for the noise in the force constants, which add in quadrature to ±0.2 cm⁻¹.

The error bars are numerical, and rounded up. They leave out the functional's own error, which is usually the larger, and all effects of temperature.

#### Against the learned potential

The search for structures calculated the same modes in its learned interatomic potential, which is neither PET-MAD nor PET-OMat, and returned the frequencies in the last column.

| Place | DFT (cm⁻¹) | Potential (cm⁻¹) |
| --- | --- | --- |
| 1 | 21 | 20 |
| 2 | 27 | 26 |
| 3 | 27 | 26 |
| 4 | 28 | 28 |
| 5 | 30 | 30 |
| 6 | 32 | 32 |
| 7 | 33 | 32 |
| 8 | 33 | 33 |
| 9 | 34 | 33 |
| 10 | 35 | 34 |
| 11 | 35 | 35 |
| 12 | 37 | 36 |
| 13 | 39 | 37 |
| 14 | 40 | 39 |
| 15 | 40 | 39 |
| 16 | 42 | 41 |
| 17 | 42 | 42 |
| 18 | 43 | 42 |
| 19 | 44 | 43 |
| 20 | 45 | 43 |
| 21 | 46 | 46 |
| 22 | 47 | 46 |
| 23 | 47 | 47 |
| 24 | 49 | 47 |
| 25 | 49 | 48 |
| 26 | 49 | 49 |
| 27 | 54 | 52 |
| 28 | 54 | 53 |
| 29 | 54 | 54 |
| 30 | 56 | 55 |
| 31 | 57 | 56 |
| 32 | 57 | 57 |
| 33 | 58 | 57 |
| 34 | 58 | 58 |
| 35 | 59 | 59 |
| 36 | 60 | 60 |
| 37 | 62 | 60 |
| 38 | 62 | 61 |
| 39 | 63 | 63 |
| 40 | 65 | 64 |
| 41 | 65 | 64 |
| 42 | 65 | 65 |
| 43 | 67 | 66 |
| 44 | 67 | 67 |
| 45 | 68 | 67 |
| 46 | 68 | 68 |
| 47 | 69 | 69 |
| 48 | 69 | 69 |
| 49 | 71 | 70 |
| 50 | 71 | 71 |
| 51 | 72 | 72 |
| 52 | 73 | 73 |
| 53 | 74 | 73 |
| 54 | 74 | 74 |
| 55 | 75 | 75 |
| 56 | 76 | 76 |
| 57 | 76 | 76 |
| 58 | 76 | 76 |
| 59 | 77 | 77 |
| 60 | 79 | 78 |
| 61 | 80 | 80 |
| 62 | 81 | 81 |
| 63 | 81 | 81 |
| 64 | 82 | 82 |
| 65 | 82 | 82 |
| 66 | 82 | 83 |
| 67 | 84 | 84 |
| 68 | 84 | 84 |
| 69 | 84 | 85 |
| 70 | 85 | 86 |
| 71 | 86 | 86 |
| 72 | 88 | 88 |
| 73 | 88 | 89 |
| 74 | 90 | 91 |
| 75 | 91 | 91 |
| 76 | 92 | 92 |
| 77 | 93 | 94 |
| 78 | 93 | 94 |
| 79 | 97 | 96 |
| 80 | 98 | 99 |
| 81 | 98 | 100 |
| 82 | 99 | 100 |
| 83 | 100 | 101 |
| 84 | 100 | 101 |
| 85 | 102 | 102 |
| 86 | 102 | 103 |
| 87 | 103 | 105 |
| 88 | 104 | 105 |
| 89 | 104 | 105 |
| 90 | 107 | 108 |
| 91 | 108 | 109 |
| 92 | 108 | 110 |
| 93 | 112 | 113 |
| 94 | 112 | 113 |
| 95 | 113 | 115 |
| 96 | 114 | 115 |
| 97 | 114 | 116 |
| 98 | 115 | 117 |
| 99 | 116 | 117 |
| 100 | 117 | 118 |
| 101 | 117 | 119 |
| 102 | 119 | 120 |
| 103 | 120 | 122 |
| 104 | 121 | 124 |
| 105 | 122 | 124 |
| 106 | 123 | 125 |
| 107 | 123 | 125 |
| 108 | 124 | 127 |
| 109 | 127 | 128 |
| 110 | 127 | 130 |
| 111 | 128 | 130 |
| 112 | 128 | 131 |
| 113 | 129 | 131 |
| 114 | 129 | 131 |
| 115 | 131 | 131 |
| 116 | 131 | 132 |
| 117 | 131 | 133 |
| 118 | 132 | 134 |
| 119 | 132 | 135 |
| 120 | 133 | 135 |
| 121 | 134 | 136 |
| 122 | 134 | 137 |
| 123 | 136 | 139 |
| 124 | 137 | 139 |
| 125 | 138 | 140 |
| 126 | 140 | 143 |
| 127 | 142 | 145 |
| 128 | 143 | 146 |
| 129 | 144 | 147 |
| 130 | 144 | 149 |
| 131 | 145 | 149 |
| 132 | 145 | 149 |
| 133 | 146 | 150 |
| 134 | 147 | 150 |
| 135 | 147 | 151 |
| 136 | 149 | 152 |
| 137 | 152 | 154 |
| 138 | 152 | 155 |
| 139 | 153 | 156 |
| 140 | 154 | 157 |
| 141 | 156 | 157 |
| 142 | 156 | 159 |
| 143 | 157 | 160 |
| 144 | 159 | 161 |
| 145 | 160 | 163 |
| 146 | 161 | 164 |
| 147 | 162 | 165 |
| 148 | 165 | 168 |
| 149 | 166 | 168 |
| 150 | 166 | 169 |
| 151 | 167 | 170 |
| 152 | 169 | 173 |
| 153 | 170 | 173 |
| 154 | 171 | 176 |
| 155 | 173 | 177 |
| 156 | 174 | 177 |
| 157 | 175 | 178 |
| 158 | 176 | 180 |
| 159 | 181 | 183 |
| 160 | 181 | 184 |
| 161 | 182 | 186 |
| 162 | 185 | 188 |
| 163 | 185 | 190 |
| 164 | 192 | 196 |
| 165 | 196 | 200 |
| 166 | 208 | 219 |
| 167 | 209 | 220 |
| 168 | 227 | 236 |
| 169 | 231 | 240 |
| 170 | 239 | 248 |
| 171 | 247 | 256 |
| 172 | 248 | 258 |
| 173 | 253 | 262 |
| 174 | 259 | 269 |
| 175 | 264 | 275 |
| 176 | 274 | 285 |
| 177 | 278 | 289 |

Paired in order of frequency, the learned potential's 177 optical modes differ from DFT's by 3 cm⁻¹ in root mean square, and by 11 at most. Above 100 cm⁻¹ the potential is 1.9% higher at the median. Its lowest is 20 cm⁻¹ and its highest 289. Each method is on its own relaxed cell.

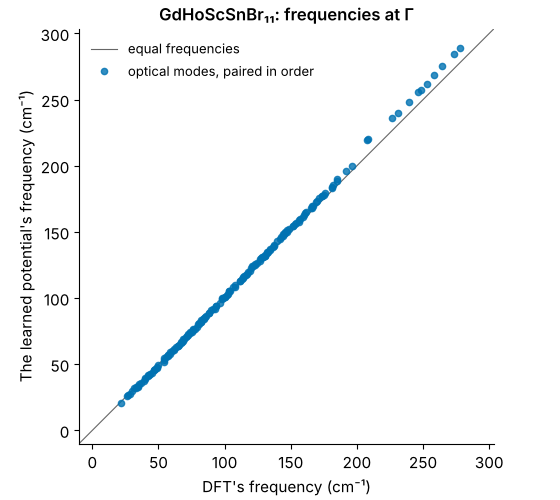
The optical frequencies at Γ of ordering F1-1 (P-1), in the learned potential against DFT, paired in order of frequency and not by symmetry. An imaginary frequency is drawn as negative.

```
Our DFT code, r²SCAN+rVV10+U with spin, the search for a lower electronic state: 60 atoms (P1 at rest), 3×1×1 k-points, 500 eV, 24 s on one NVIDIA H100 GPU
Our DFT code, r²SCAN+rVV10+U with spin, a relaxation of the cell and the atoms: 60 atoms (P1 at rest), 4×2×2 k-points, 500 eV, 23 s on one NVIDIA H100 GPU
Our DFT code, r²SCAN+rVV10+U with spin, the forces and stress at rest: 60 atoms (P1 at rest), 4×2×2 k-points, 500 eV, 8 s on one NVIDIA H100 GPU
Our DFT code, r²SCAN+rVV10+U with spin, the forces of a displaced cell: 60 atoms (P1 at rest), 4×2×2 k-points, 500 eV, 8 s (median of 360 runs) on one NVIDIA H100 GPU
Our DFT code, r²SCAN+rVV10+U with spin, the forces of a frozen mode: 60 atoms (P1 at rest), 4×2×2 k-points, 500 eV, 8 s (median of 4 runs) on one NVIDIA H100 GPU
Our DFT code, r²SCAN+rVV10+U with spin, the forces of a frozen mode: 60 atoms (P1 at rest), 7×3×3 k-points, 500 eV, 18 s (median of 4 runs) on one NVIDIA H100 GPU
Our DFT code, r²SCAN+rVV10+U with spin, the forces of a frozen mode: 60 atoms (P1 at rest), 4×2×2 k-points, 650 eV, 10 s (median of 4 runs) on one NVIDIA H100 GPU
Our DFT code, r²SCAN+rVV10+U with spin, the search for a lower electronic state: 60 atoms (P-1 at rest), 3×1×1 k-points, 500 eV, 17 s on one NVIDIA H100 GPU
Our DFT code, r²SCAN+rVV10+U with spin, a relaxation of the cell and the atoms: 60 atoms (P-1 at rest), 4×2×2 k-points, 500 eV, 27 s on one NVIDIA H100 GPU
Our DFT code, r²SCAN+rVV10+U with spin, the forces and stress at rest: 60 atoms (P-1 at rest), 4×2×2 k-points, 500 eV, 8 s on one NVIDIA H100 GPU
Our DFT code, r²SCAN+rVV10+U with spin, the forces of a displaced cell: 60 atoms (P-1 at rest), 4×2×2 k-points, 500 eV, 8 s (median of 180 runs) on one NVIDIA H100 GPU
Our DFT code, r²SCAN+rVV10+U with spin, the forces of a frozen mode: 60 atoms (P-1 at rest), 4×2×2 k-points, 500 eV, 8 s (median of 4 runs) on one NVIDIA H100 GPU
Our DFT code, r²SCAN+rVV10+U with spin, the forces of a frozen mode: 60 atoms (P-1 at rest), 5×3×2 k-points, 500 eV, 11 s (median of 4 runs) on one NVIDIA H100 GPU
Our DFT code, r²SCAN+rVV10+U with spin, the forces of a frozen mode: 60 atoms (P-1 at rest), 4×2×2 k-points, 650 eV, 11 s (median of 4 runs) on one NVIDIA H100 GPU
```

### Limits

Only Γ was calculated, so these modes say nothing of distortions that enlarge the cell. They are harmonic, at 0 K.
